# Simulated properties of Rb3SrCaCdCl9, polymorph F4 (part 2 of 7)

The nominal charges in Rb3SrCaCdCl9 are Rb +1, Sr +2, Ca +2, Cd +2 and Cl -1. A structure search gave the polymorphs and their orderings their names. “The learned potential” is the interatomic potential of that search. Our DFT code, like VASP, is a plane-wave DFT code. These logs supplement a report on the compound, whose other calculations supply the inputs that aren't derived here.

F4-294, an ordering of polymorph F4, as relaxed in r²SCAN+rVV10 with no U, in fractional coordinates:
P1; a 10.451, b 12.120, c 16.546, α 82.1, β 71.6, γ 64.5
Rb 0.828 0.007 0.337
Rb 0.009 0.998 0.999
Rb 0.626 0.000 0.668
Rb 0.913 0.506 0.669
Rb 0.250 0.508 0.998
Rb 0.081 0.502 0.333
Rb 0.341 0.003 0.337
Rb 0.502 0.995 0.999
Rb 0.164 0.999 0.668
Rb 0.419 0.509 0.664
Rb 0.733 0.507 0.004
Rb 0.575 0.502 0.330
Sr 0.124 0.754 0.496
Sr 0.784 0.759 0.172
Sr 0.703 0.254 0.837
Sr 0.044 0.246 0.165
Ca 0.208 0.253 0.831
Ca 0.957 0.749 0.834
Ca 0.375 0.248 0.499
Ca 0.870 0.259 0.502
Cd 0.292 0.747 0.162
Cd 0.534 0.258 0.170
Cd 0.622 0.752 0.505
Cd 0.453 0.756 0.834
Cl 0.835 0.996 0.841
Cl 0.006 0.011 0.493
Cl 0.170 0.989 0.163
Cl 0.430 0.752 0.999
Cl 0.715 0.757 0.797
Cl 0.073 0.750 0.120
Cl 0.143 0.749 0.322
Cl 0.838 0.756 0.547
Cl 0.102 0.752 0.670
Cl 0.415 0.504 0.167
Cl 0.084 0.502 0.828
Cl 0.253 0.495 0.500
Cl 0.143 0.256 0.456
Cl 0.937 0.256 0.885
Cl 0.520 0.253 0.331
Cl 0.545 0.258 0.011
Cl 0.229 0.244 0.665
Cl 0.277 0.253 0.215
Cl 0.328 0.999 0.836
Cl 0.495 0.998 0.500
Cl 0.657 0.016 0.169
Cl 0.813 0.745 0.998
Cl 0.193 0.752 0.870
Cl 0.503 0.754 0.208
Cl 0.767 0.755 0.346
Cl 0.411 0.748 0.459
Cl 0.478 0.761 0.669
Cl 0.912 0.503 0.170
Cl 0.575 0.516 0.832
Cl 0.743 0.509 0.508
Cl 0.603 0.248 0.542
Cl 0.476 0.253 0.782
Cl 0.881 0.260 0.338
Cl 0.204 0.252 0.993
Cl 0.865 0.254 0.665
Cl 0.797 0.254 0.124
Rb has 8 Cl at 3.27–3.94 Å; Sr has 6 Cl at 2.80–2.86 Å; Ca has 6 Cl at 2.66–2.78 Å; Cd has 6 Cl at 2.58–2.70 Å.
By those neighbours, the Rb polyhedra share corners, edges and faces with one another and form a three-dimensional network; the Sr polyhedra share corners with one another and form isolated groups; the Ca polyhedra share corners with one another and form chains; the Cd polyhedra share corners with one another and form isolated groups. All the bonds between cations and anions together form a three-dimensional network.

F4-1518, an ordering of polymorph F4, as relaxed in r²SCAN+rVV10 with no U, in fractional coordinates:
P1; a 10.495, b 12.033, c 16.583, α 82.0, β 72.1, γ 64.3
Rb 0.147 0.983 0.688
Rb 0.002 0.986 0.009
Rb 0.340 0.989 0.334
Rb 0.098 0.502 0.316
Rb 0.744 0.512 0.000
Rb 0.927 0.514 0.663
Rb 0.621 0.989 0.676
Rb 0.490 0.986 0.013
Rb 0.829 0.993 0.334
Rb 0.596 0.499 0.316
Rb 0.248 0.511 0.995
Rb 0.436 0.511 0.653
Sr 0.202 0.250 0.833
Sr 0.133 0.744 0.499
Sr 0.699 0.249 0.835
Sr 0.883 0.252 0.500
Ca 0.383 0.238 0.496
Ca 0.541 0.248 0.168
Ca 0.793 0.747 0.168
Ca 0.044 0.245 0.164
Cd 0.293 0.747 0.162
Cd 0.948 0.750 0.836
Cd 0.451 0.749 0.833
Cd 0.628 0.751 0.499
Cl 0.673 0.996 0.173
Cl 0.503 0.989 0.483
Cl 0.338 0.987 0.846
Cl 0.198 0.249 0.004
Cl 0.275 0.239 0.208
Cl 0.927 0.241 0.893
Cl 0.240 0.219 0.660
Cl 0.162 0.259 0.440
Cl 0.528 0.254 0.332
Cl 0.061 0.511 0.847
Cl 0.418 0.502 0.166
Cl 0.256 0.486 0.509
Cl 0.840 0.771 0.535
Cl 0.065 0.738 0.134
Cl 0.092 0.729 0.677
Cl 0.824 0.760 0.999
Cl 0.163 0.751 0.323
Cl 0.718 0.738 0.806
Cl 0.165 0.991 0.161
Cl 0.050 0.996 0.504
Cl 0.818 0.987 0.824
Cl 0.546 0.244 0.006
Cl 0.809 0.253 0.124
Cl 0.476 0.262 0.771
Cl 0.875 0.260 0.671
Cl 0.614 0.228 0.541
Cl 0.896 0.245 0.328
Cl 0.557 0.513 0.832
Cl 0.916 0.498 0.163
Cl 0.757 0.513 0.513
Cl 0.425 0.721 0.460
Cl 0.521 0.754 0.192
Cl 0.484 0.768 0.667
Cl 0.418 0.741 0.000
Cl 0.770 0.736 0.335
Cl 0.179 0.764 0.864
Rb has 6 to 9 Cl at 3.27–3.97 Å (uncounted ones from 3.97); Sr has 6 Cl at 2.78–2.86 Å; Ca has 6 Cl at 2.66–2.75 Å; Cd has 6 Cl at 2.57–2.71 Å.
By those neighbours, the Rb polyhedra share corners, edges and faces with one another and form a three-dimensional network; the Sr polyhedra share corners with one another and form chains; the Ca polyhedra share corners with one another and form sheets; the Cd polyhedra share corners with one another and form chains. All the bonds between cations and anions together form a three-dimensional network.

F4-916, an ordering of polymorph F4, as relaxed in r²SCAN+rVV10 with no U, in fractional coordinates:
P1; a 10.531, b 12.037, c 16.603, α 81.9, β 71.6, γ 64.2
Rb 0.174 0.992 0.662
Rb 0.023 0.989 0.999
Rb 0.305 0.990 0.340
Rb 0.583 0.515 0.336
Rb 0.212 0.524 0.002
Rb 0.413 0.516 0.665
Rb 0.644 0.994 0.666
Rb 0.509 0.981 0.997
Rb 0.827 0.989 0.362
Rb 0.071 0.527 0.336
Rb 0.747 0.499 0.984
Rb 0.921 0.510 0.663
Sr 0.543 0.255 0.166
Sr 0.372 0.257 0.501
Sr 0.047 0.250 0.165
Sr 0.711 0.250 0.831
Ca 0.961 0.745 0.833
Ca 0.459 0.753 0.833
Ca 0.789 0.756 0.167
Ca 0.874 0.256 0.500
Cd 0.121 0.759 0.501
Cd 0.213 0.250 0.833
Cd 0.294 0.750 0.169
Cd 0.623 0.752 0.500
Cl 0.187 0.988 0.154
Cl 0.998 0.000 0.508
Cl 0.828 0.991 0.852
Cl 0.844 0.719 0.000
Cl 0.520 0.759 0.199
Cl 0.197 0.748 0.861
Cl 0.086 0.753 0.664
Cl 0.387 0.752 0.475
Cl 0.159 0.774 0.337
Cl 0.087 0.496 0.825
Cl 0.400 0.517 0.193
Cl 0.240 0.519 0.498
Cl 0.607 0.254 0.551
Cl 0.824 0.256 0.106
Cl 0.227 0.243 0.675
Cl 0.208 0.253 0.990
Cl 0.554 0.245 0.334
Cl 0.473 0.251 0.784
Cl 0.685 0.998 0.134
Cl 0.498 0.994 0.502
Cl 0.337 0.001 0.839
Cl 0.423 0.734 0.003
Cl 0.059 0.752 0.142
Cl 0.723 0.755 0.801
Cl 0.496 0.762 0.663
Cl 0.859 0.757 0.526
Cl 0.739 0.765 0.337
Cl 0.604 0.510 0.811
Cl 0.913 0.509 0.183
Cl 0.746 0.511 0.499
Cl 0.139 0.260 0.452
Cl 0.268 0.248 0.225
Cl 0.877 0.250 0.661
Cl 0.531 0.308 0.998
Cl 0.895 0.237 0.338
Cl 0.958 0.241 0.874
Rb has 7 to 10 Cl at 3.22–4.04 Å (uncounted ones from 3.99); Sr has 6 Cl at 2.79–2.87 Å; Ca has 6 Cl at 2.66–2.77 Å; Cd has 6 Cl at 2.56–2.70 Å.
By those neighbours, the Rb polyhedra share corners, edges and faces with one another and form a three-dimensional network; the Sr polyhedra share corners with one another and form chains; the Ca polyhedra share corners with one another and form isolated groups and chains; the Cd polyhedra share corners with one another and form isolated groups and chains. All the bonds between cations and anions together form a three-dimensional network.

A calculation below may use another cell or other axes, or relax the structure again.

## Vibrations at the zone centre, in DFT: polymorph F4 of Rb3SrCaCdCl9

Polymorph F4 of Rb3SrCaCdCl9 has several orderings, and each that is calculated stands for those nearest to it. At 300 K, ordering F4-294 (P1) stands for 46%, ordering F4-1518 (P1) stands for 21% and ordering F4-916 (P1) stands for 17% of the polymorph. Orderings that stand for the other 16% weren't taken further.

### Ordering F4-294 (P1)

#### The relaxed cell

Frequencies are curvatures of the energy at its minimum, and a low one moves a lot with a small error in the structure. So the cell and the atoms were relaxed again with the settings that give the forces: r²SCAN+rVV10 in our DFT code, with projector-augmented waves up to 500 eV and a mesh of 3×2×2 k-points through Γ. All the runs here are without spin polarisation or spin–orbit coupling. Our DFT code's steps follow, between which the energy can also shift slightly as the basis follows the cell. The aim was forces under 0.004 eV/Å and stresses under 0.01 GPa.

| Step | Energy above the lowest (meV/atom) | Largest force component (eV/Å) | Pressure (GPa) |
| --- | --- | --- | --- |
| 1 | 0.023 | 0.0125 | -0.012 |
| 2 | 0.015 | 0.0062 | -0.001 |
| 3 | 0.011 | 0.0045 | 0.003 |
| 4 | 0.005 | 0.0028 | -0.002 |
| 5 | 0.002 | 0.0040 | -0.002 |
| 6 | 0.001 | 0.0047 | 0.000 |
| 7 | 0.000 | 0.0017 | 0.000 |
| 8 | 0.003 | 0.0017 | 0.000 |

The volume went from 29.915 to 29.888 Å³ per atom. The total energy at rest is -2216.7232 eV per atom, which compares only with runs of the same build and settings. The space group is P1 and the point group 1. The gap on this mesh is 4.73 eV. The primitive cell that it returned, averaged over that symmetry, has these vectors, as rows in Å. They fix the Cartesian axes x, y and z of every tensor below:

```
10.4446  -0.0005  -0.0024
 5.2141  10.9419   0.0021
 5.2172   0.0274  15.6899
```

| Atom | Fractional coordinates in the primitive cell |
| --- | --- |
| Cl1 | 0.83491 0.99577 0.83766 |
| Cl2 | 0.00158 0.01141 0.49539 |
| Cl3 | 0.17173 0.98867 0.16153 |
| Cl4 | 0.43170 0.75111 0.99819 |
| Cl5 | 0.71620 0.75608 0.79619 |
| Cl6 | 0.07397 0.74900 0.11960 |
| Cl7 | 0.14256 0.75095 0.32212 |
| Cl8 | 0.83767 0.75571 0.54736 |
| Cl9 | 0.10380 0.75007 0.66929 |
| Cl10 | 0.41614 0.50351 0.16609 |
| Cl11 | 0.08209 0.50155 0.82992 |
| Cl12 | 0.25113 0.49532 0.49911 |
| Cl13 | 0.14325 0.25473 0.45620 |
| Cl14 | 0.93721 0.25558 0.88490 |
| Cl15 | 0.51905 0.25412 0.33145 |
| Cl16 | 0.54533 0.25511 0.01069 |
| Cl17 | 0.22648 0.24555 0.66545 |
| Cl18 | 0.27581 0.25389 0.21532 |
| Cl19 | 0.32919 0.99901 0.83576 |
| Cl20 | 0.49675 0.99849 0.49959 |
| Cl21 | 0.65608 0.01569 0.17124 |
| Cl22 | 0.81169 0.74866 0.99776 |
| Cl23 | 0.19251 0.75312 0.87042 |
| Cl24 | 0.50299 0.75395 0.20864 |
| Cl25 | 0.76779 0.75374 0.34577 |
| Cl26 | 0.41010 0.74856 0.45889 |
| Cl27 | 0.47681 0.76080 0.66879 |
| Cl28 | 0.91061 0.50282 0.16912 |
| Cl29 | 0.57417 0.51594 0.83216 |
| Cl30 | 0.74302 0.50872 0.50763 |
| Cl31 | 0.60157 0.25005 0.54268 |
| Cl32 | 0.47539 0.25374 0.78155 |
| Cl33 | 0.88109 0.25858 0.33822 |
| Cl34 | 0.20324 0.25226 0.99341 |
| Cl35 | 0.86391 0.25476 0.66484 |
| Cl36 | 0.79756 0.25302 0.12368 |
| Ca1 | 0.20734 0.25239 0.83087 |
| Ca2 | 0.95695 0.74920 0.83330 |
| Ca3 | 0.37409 0.24845 0.49914 |
| Ca4 | 0.86900 0.25889 0.50205 |
| Rb1 | 0.82607 0.00718 0.33752 |
| Rb2 | 0.00881 0.99801 0.99886 |
| Rb3 | 0.63236 1.00020 0.66805 |
| Rb4 | 0.91276 0.50635 0.66890 |
| Rb5 | 0.25196 0.50744 0.99748 |
| Rb6 | 0.08208 0.50152 0.33385 |
| Rb7 | 0.34112 0.00341 0.33656 |
| Rb8 | 0.50104 0.99554 0.99836 |
| Rb9 | 0.16359 0.99872 0.66750 |
| Rb10 | 0.42005 0.50836 0.66395 |
| Rb11 | 0.73609 0.50701 0.00398 |
| Rb12 | 0.57631 0.50248 0.33061 |
| Sr1 | 0.12362 0.75398 0.49562 |
| Sr2 | 0.78444 0.75881 0.17170 |
| Sr3 | 0.70272 0.25462 0.83690 |
| Sr4 | 0.04424 0.24626 0.16534 |
| Cd1 | 0.29242 0.74705 0.16191 |
| Cd2 | 0.53425 0.25835 0.16975 |
| Cd3 | 0.62168 0.75200 0.50571 |
| Cd4 | 0.45323 0.75631 0.83395 |

#### Displaced cells and force constants

Each atom that symmetry doesn't relate to an earlier one was moved by 0.015 Å, in as many directions as its site's symmetry needs, and in both senses unless symmetry turns one into the other. That takes 360 cells, where there would be 360 without symmetry. Our DFT code returned these energies in eV (at zero smearing) and forces along x, y and z in eV/Å, with the shifts in Å:

```
at rest; energy -133003.392056
Cl1 -0.00060 0.00029 0.00020
Cl2 -0.00006 0.00024 0.00015
Cl3 0.00020 -0.00013 -0.00039
Cl4 -0.00009 -0.00039 0.00013
Cl5 -0.00028 0.00045 -0.00027
Cl6 -0.00046 -0.00076 0.00029
Cl7 -0.00007 0.00116 0.00030
Cl8 0.00004 0.00052 0.00030
Cl9 0.00030 -0.00043 0.00028
Cl10 -0.00067 0.00080 -0.00013
Cl11 -0.00077 0.00033 -0.00050
Cl12 0.00050 0.00050 0.00058
Cl13 -0.00011 0.00004 0.00008
Cl14 0.00079 -0.00023 0.00030
Cl15 0.00037 0.00014 0.00039
Cl16 -0.00047 0.00003 -0.00050
Cl17 0.00071 -0.00103 -0.00007
Cl18 -0.00004 0.00010 0.00011
Cl19 0.00055 -0.00139 -0.00041
Cl20 0.00044 -0.00021 0.00052
Cl21 0.00068 0.00123 0.00002
Cl22 0.00036 0.00073 -0.00006
Cl23 0.00001 0.00004 -0.00080
Cl24 0.00024 0.00018 0.00004
Cl25 -0.00005 0.00015 0.00046
Cl26 0.00035 -0.00001 0.00044
Cl27 0.00028 -0.00019 0.00038
Cl28 0.00023 -0.00010 0.00073
Cl29 0.00020 -0.00006 -0.00039
Cl30 -0.00152 -0.00039 -0.00037
Cl31 0.00008 0.00018 0.00041
Cl32 0.00029 -0.00039 -0.00074
Cl33 0.00019 -0.00067 0.00012
Cl34 0.00035 -0.00013 -0.00046
Cl35 -0.00066 0.00050 0.00009
Cl36 0.00025 0.00008 0.00022
Ca1 -0.00136 0.00068 0.00085
Ca2 0.00038 -0.00044 -0.00046
Ca3 -0.00038 0.00026 -0.00026
Ca4 0.00054 -0.00034 0.00019
Rb1 -0.00073 -0.00040 0.00009
Rb2 -0.00050 0.00129 -0.00022
Rb3 0.00018 -0.00074 -0.00094
Rb4 0.00040 -0.00051 0.00083
Rb5 0.00079 -0.00022 0.00125
Rb6 0.00010 -0.00133 -0.00148
Rb7 -0.00043 0.00002 -0.00015
Rb8 -0.00043 0.00011 0.00002
Rb9 -0.00088 0.00038 -0.00026
Rb10 -0.00114 0.00078 -0.00052
Rb11 -0.00064 -0.00112 -0.00049
Rb12 0.00025 0.00051 -0.00026
Sr1 0.00039 -0.00041 -0.00030
Sr2 -0.00054 -0.00069 0.00053
Sr3 0.00124 -0.00070 0.00064
Sr4 -0.00048 0.00095 -0.00051
Cd1 0.00083 -0.00079 0.00030
Cd2 0.00032 -0.00125 0.00035
Cd3 0.00042 0.00109 -0.00052
Cd4 0.00010 0.00172 -0.00014

Cl1 moved by 0.01500 0.00000 0.00000; energy -133003.391972
Cl1 -0.01070 0.00026 0.00114
Cl2 -0.00029 0.00025 0.00009
Cl3 0.00060 -0.00013 -0.00037
Cl4 0.00041 -0.00021 0.00007
Cl5 0.00269 0.00379 0.00031
Cl6 -0.00043 -0.00097 0.00053
Cl7 -0.00007 0.00115 0.00028
Cl8 0.00006 0.00067 0.00050
Cl9 -0.00044 -0.00119 -0.00038
Cl10 -0.00067 0.00072 -0.00017
Cl11 -0.00058 0.00043 -0.00055
Cl12 0.00050 0.00044 0.00054
Cl13 -0.00008 0.00008 0.00000
Cl14 0.00242 0.00240 0.00068
Cl15 0.00036 0.00013 0.00041
Cl16 -0.00102 -0.00061 -0.00118
Cl17 0.00115 -0.00083 -0.00014
Cl18 0.00002 0.00007 0.00001
Cl19 0.00181 -0.00139 -0.00046
Cl20 0.00074 -0.00021 0.00052
Cl21 0.00042 0.00122 -0.00002
Cl22 -0.00045 0.00176 -0.00100
Cl23 0.00316 -0.00370 -0.00028
Cl24 0.00028 0.00022 -0.00005
Cl25 -0.00005 0.00015 0.00043
Cl26 0.00037 -0.00005 0.00036
Cl27 0.00076 -0.00036 0.00030
Cl28 0.00021 -0.00003 0.00067
Cl29 0.00064 -0.00016 -0.00050
Cl30 -0.00153 -0.00032 -0.00041
Cl31 0.00005 0.00004 0.00061
Cl32 0.00188 -0.00285 -0.00031
Cl33 0.00018 -0.00066 0.00009
Cl34 0.00082 -0.00035 -0.00054
Cl35 -0.00125 0.00115 -0.00046
Cl36 0.00009 0.00027 0.00045
Ca1 -0.00386 0.00063 0.00130
Ca2 0.00383 0.00010 -0.00074
Ca3 -0.00064 0.00027 -0.00021
Ca4 0.00085 -0.00034 0.00042
Rb1 -0.00071 -0.00040 0.00004
Rb2 -0.00045 0.00134 -0.00141
Rb3 -0.00100 -0.00076 -0.00282
Rb4 0.00041 -0.00096 0.00072
Rb5 0.00081 0.00025 0.00113
Rb6 0.00011 -0.00133 -0.00147
Rb7 -0.00045 0.00002 -0.00005
Rb8 -0.00054 0.00011 0.00080
Rb9 -0.00103 0.00038 0.00068
Rb10 -0.00114 0.00122 -0.00056
Rb11 -0.00065 -0.00158 -0.00054
Rb12 0.00024 0.00050 -0.00025
Sr1 0.00069 -0.00041 -0.00009
Sr2 -0.00017 -0.00066 0.00082
Sr3 0.00405 -0.00126 0.00062
Sr4 -0.00079 0.00091 -0.00047
Cd1 0.00052 -0.00077 0.00035
Cd2 0.00068 -0.00126 0.00064
Cd3 0.00015 0.00109 -0.00045
Cd4 -0.00299 0.00176 0.00035

Cl1 moved by -0.01500 0.00000 0.00000; energy -133003.391990
Cl1 0.00945 0.00036 -0.00081
Cl2 0.00017 0.00023 0.00021
Cl3 -0.00019 -0.00013 -0.00041
Cl4 -0.00059 -0.00057 0.00020
Cl5 -0.00330 -0.00296 -0.00086
Cl6 -0.00048 -0.00056 0.00005
Cl7 -0.00008 0.00117 0.00032
Cl8 0.00002 0.00037 0.00009
Cl9 0.00104 0.00035 0.00096
Cl10 -0.00066 0.00089 -0.00008
Cl11 -0.00096 0.00027 -0.00044
Cl12 0.00050 0.00055 0.00062
Cl13 -0.00014 0.00000 0.00015
Cl14 -0.00083 -0.00282 -0.00006
Cl15 0.00037 0.00014 0.00038
Cl16 0.00009 0.00066 0.00016
Cl17 0.00028 -0.00122 -0.00001
Cl18 -0.00009 0.00013 0.00020
Cl19 -0.00071 -0.00138 -0.00036
Cl20 0.00015 -0.00021 0.00052
Cl21 0.00095 0.00123 0.00006
Cl22 0.00117 -0.00028 0.00085
Cl23 -0.00311 0.00370 -0.00131
Cl24 0.00020 0.00013 0.00013
Cl25 -0.00005 0.00015 0.00048
Cl26 0.00032 0.00003 0.00051
Cl27 -0.00021 -0.00002 0.00045
Cl28 0.00024 -0.00017 0.00079
Cl29 -0.00025 0.00000 -0.00029
Cl30 -0.00152 -0.00045 -0.00033
Cl31 0.00011 0.00032 0.00020
Cl32 -0.00132 0.00211 -0.00119
Cl33 0.00020 -0.00068 0.00016
Cl34 -0.00012 0.00009 -0.00039
Cl35 -0.00007 -0.00016 0.00065
Cl36 0.00041 -0.00011 -0.00001
Ca1 0.00115 0.00072 0.00041
Ca2 -0.00306 -0.00077 -0.00018
Ca3 -0.00012 0.00026 -0.00030
Ca4 0.00022 -0.00033 -0.00004
Rb1 -0.00075 -0.00039 0.00014
Rb2 -0.00048 0.00124 0.00103
Rb3 0.00134 -0.00072 0.00093
Rb4 0.00039 -0.00006 0.00095
Rb5 0.00078 -0.00069 0.00137
Rb6 0.00010 -0.00134 -0.00149
Rb7 -0.00042 0.00002 -0.00025
Rb8 -0.00040 0.00011 -0.00070
Rb9 -0.00068 0.00038 -0.00125
Rb10 -0.00114 0.00033 -0.00047
Rb11 -0.00063 -0.00065 -0.00044
Rb12 0.00025 0.00052 -0.00026
Sr1 0.00009 -0.00042 -0.00052
Sr2 -0.00091 -0.00072 0.00026
Sr3 -0.00156 -0.00035 0.00065
Sr4 -0.00017 0.00098 -0.00056
Cd1 0.00114 -0.00082 0.00024
Cd2 -0.00004 -0.00123 0.00006
Cd3 0.00068 0.00110 -0.00059
Cd4 0.00318 0.00169 -0.00063

Cl1 moved by 0.00645 0.01354 0.00000; energy -133003.391402
Cl1 -0.00493 -0.09429 0.00038
Cl2 -0.00016 -0.00056 0.00009
Cl3 0.00038 -0.00055 -0.00039
Cl4 0.00012 -0.00016 -0.00044
Cl5 0.00651 0.00400 0.00056
Cl6 -0.00082 -0.00085 0.00014
Cl7 -0.00004 0.00118 0.00054
Cl8 0.00039 0.00058 0.00062
Cl9 -0.00095 0.00148 0.00471
Cl10 -0.00061 0.00170 0.00001
Cl11 -0.00067 0.00621 -0.00042
Cl12 0.00055 0.00108 0.00077
Cl13 0.00016 0.00005 -0.00021
Cl14 0.00541 0.00281 0.00112
Cl15 0.00037 0.00015 0.00046
Cl16 -0.00129 0.00138 0.00326
Cl17 0.00095 -0.00085 -0.00045
Cl18 -0.00036 0.00008 0.00041
Cl19 0.00110 -0.00300 -0.00043
Cl20 0.00057 -0.00062 0.00053
Cl21 0.00058 0.00027 0.00007
Cl22 0.00115 0.00395 -0.00566
Cl23 -0.00455 0.00097 -0.00114
Cl24 0.00055 0.00019 -0.00024
Cl25 -0.00008 0.00015 0.00023
Cl26 0.00009 -0.00003 0.00065
Cl27 0.00048 -0.00017 0.00088
Cl28 0.00016 0.00055 0.00046
Cl29 0.00035 0.00680 -0.00056
Cl30 -0.00158 0.00040 -0.00055
Cl31 -0.00024 0.00013 0.00021
Cl32 -0.00276 0.00022 -0.00136
Cl33 0.00014 -0.00064 -0.00007
Cl34 0.00048 -0.00009 -0.00018
Cl35 -0.00024 0.00239 -0.00391
Cl36 0.00056 0.00019 0.00062
Ca1 -0.00249 -0.00033 0.00113
Ca2 0.00233 0.03031 0.00001
Ca3 -0.00047 0.00014 0.00001
Ca4 0.00111 -0.00027 0.00204
Rb1 -0.00073 -0.00016 0.00005
Rb2 -0.00060 0.00343 -0.00081
Rb3 -0.00024 0.00102 -0.00168
Rb4 -0.00033 -0.00201 0.00064
Rb5 0.00153 -0.00136 0.00136
Rb6 0.00011 -0.00159 -0.00149
Rb7 -0.00043 0.00030 -0.00013
Rb8 -0.00042 0.00230 0.00032
Rb9 -0.00100 0.00257 0.00019
Rb10 -0.00042 -0.00036 -0.00045
Rb11 -0.00138 -0.00272 -0.00060
Rb12 0.00023 0.00025 -0.00027
Sr1 0.00013 -0.00019 -0.00199
Sr2 0.00004 -0.00033 0.00253
Sr3 0.00198 0.03386 0.00072
Sr4 -0.00062 0.00080 -0.00076
Cd1 0.00074 -0.00100 0.00064
Cd2 0.00001 -0.00118 -0.00144
Cd3 0.00027 0.00092 -0.00081
Cd4 -0.00112 0.00055 0.00004

Cl1 moved by -0.00645 -0.01354 0.00000; energy -133003.391401
Cl1 0.00382 0.09507 0.00007
Cl2 0.00004 0.00104 0.00022
Cl3 0.00003 0.00028 -0.00040
Cl4 -0.00030 -0.00060 0.00072
Cl5 -0.00718 -0.00316 -0.00112
Cl6 -0.00009 -0.00067 0.00043
Cl7 -0.00011 0.00114 0.00005
Cl8 -0.00031 0.00047 -0.00003
Cl9 0.00158 -0.00232 -0.00418
Cl10 -0.00072 -0.00010 -0.00027
Cl11 -0.00087 -0.00562 -0.00058
Cl12 0.00045 -0.00008 0.00038
Cl13 -0.00037 0.00002 0.00036
Cl14 -0.00377 -0.00323 -0.00050
Cl15 0.00036 0.00013 0.00032
Cl16 0.00034 -0.00134 -0.00424
Cl17 0.00047 -0.00121 0.00030
Cl18 0.00029 0.00013 -0.00019
Cl19 0.00000 0.00023 -0.00039
Cl20 0.00031 0.00020 0.00051
Cl21 0.00078 0.00219 -0.00004
Cl22 -0.00045 -0.00251 0.00561
Cl23 0.00456 -0.00086 -0.00046
Cl24 -0.00008 0.00016 0.00032
Cl25 -0.00001 0.00015 0.00068
Cl26 0.00061 0.00001 0.00022
Cl27 0.00007 -0.00021 -0.00014
Cl28 0.00029 -0.00075 0.00100
Cl29 0.00004 -0.00685 -0.00023
Cl30 -0.00147 -0.00117 -0.00019
Cl31 0.00040 0.00023 0.00060
Cl32 0.00334 -0.00103 -0.00013
Cl33 0.00024 -0.00069 0.00031
Cl34 0.00022 -0.00018 -0.00074
Cl35 -0.00107 -0.00140 0.00406
Cl36 -0.00006 -0.00003 -0.00018
Ca1 -0.00024 0.00172 0.00058
Ca2 -0.00144 -0.03374 -0.00101
Ca3 -0.00028 0.00040 -0.00052
Ca4 -0.00003 -0.00040 -0.00165
Rb1 -0.00073 -0.00063 0.00013
Rb2 -0.00036 -0.00086 0.00041
Rb3 0.00057 -0.00251 -0.00023
Rb4 0.00114 0.00099 0.00104
Rb5 0.00006 0.00092 0.00113
Rb6 0.00009 -0.00107 -0.00147
Rb7 -0.00043 -0.00026 -0.00017
Rb8 -0.00049 -0.00209 -0.00025
Rb9 -0.00073 -0.00181 -0.00074
Rb10 -0.00187 0.00192 -0.00057
Rb11 0.00010 0.00048 -0.00039
Rb12 0.00026 0.00077 -0.00024
Sr1 0.00066 -0.00064 0.00139
Sr2 -0.00113 -0.00106 -0.00146
Sr3 0.00033 -0.03290 0.00055
Sr4 -0.00034 0.00110 -0.00026
Cd1 0.00093 -0.00059 -0.00004
Cd2 0.00062 -0.00130 0.00213
Cd3 0.00056 0.00126 -0.00023
Cd4 0.00134 0.00286 -0.00033

Cl1 moved by 0.00473 0.00002 0.01423; energy -133003.391984
Cl1 -0.00290 -0.00015 -0.00919
Cl2 -0.00008 0.00021 0.00084
Cl3 0.00034 -0.00020 0.00006
Cl4 -0.00009 -0.00051 -0.00042
Cl5 0.00166 0.00218 -0.00105
Cl6 -0.00012 -0.00104 0.00066
Cl7 -0.00007 0.00120 0.00119
Cl8 0.00037 0.00072 0.00066
Cl9 -0.00048 0.00264 0.00202
Cl10 -0.00063 0.00104 0.00015
Cl11 -0.00061 0.00054 -0.00104
Cl12 0.00054 0.00071 0.00093
Cl13 -0.00026 -0.00001 0.00045
Cl14 0.00187 0.00116 -0.00049
Cl15 0.00038 0.00017 0.00120
Cl16 -0.00099 0.00216 0.00044
Cl17 0.00066 -0.00117 -0.00037
Cl18 -0.00021 0.00015 0.00048
Cl19 0.00099 -0.00140 -0.00119
Cl20 0.00051 -0.00019 0.00095
Cl21 0.00061 0.00131 0.00073
Cl22 -0.00065 -0.00283 0.00161
Cl23 0.00164 -0.00165 -0.00173
Cl24 0.00005 0.00013 0.00037
Cl25 -0.00005 0.00011 0.00133
Cl26 0.00015 0.00002 0.00079
Cl27 0.00028 -0.00006 -0.00004
Cl28 0.00027 -0.00031 0.00107
Cl29 0.00044 -0.00006 -0.00086
Cl30 -0.00149 -0.00060 -0.00007
Cl31 0.00029 -0.00001 0.00077
Cl32 0.00141 -0.00179 -0.00141
Cl33 0.00023 -0.00070 0.00088
Cl34 0.00030 0.00001 -0.00090
Cl35 -0.00116 -0.00167 0.00101
Cl36 0.00042 0.00034 0.00058
Ca1 -0.00262 0.00063 0.00233
Ca2 0.00125 0.00053 0.00382
Ca3 -0.00045 0.00031 -0.00092
Ca4 0.00042 0.00004 -0.00122
Rb1 -0.00085 -0.00039 -0.00052
Rb2 -0.00127 0.00138 -0.00016
Rb3 -0.00181 -0.00075 -0.00202
Rb4 0.00043 -0.00059 0.00102
Rb5 0.00082 -0.00015 0.00152
Rb6 0.00011 -0.00134 -0.00197
Rb7 -0.00033 0.00003 -0.00082
Rb8 0.00062 0.00012 0.00085
Rb9 0.00041 0.00041 0.00022
Rb10 -0.00101 0.00079 -0.00033
Rb11 -0.00052 -0.00115 -0.00024
Rb12 0.00023 0.00050 -0.00075
Sr1 0.00022 -0.00077 -0.00198
Sr2 -0.00065 -0.00029 -0.00109
Sr3 0.00217 -0.00103 0.00391
Sr4 -0.00060 0.00083 -0.00110
Cd1 0.00066 -0.00070 -0.00019
Cd2 0.00027 -0.00164 -0.00102
Cd3 0.00030 0.00106 -0.00109
Cd4 -0.00143 0.00175 0.00127

Cl1 moved by -0.00473 -0.00002 -0.01423; energy -133003.391985
Cl1 0.00162 0.00077 0.00950
Cl2 -0.00004 0.00027 -0.00054
Cl3 0.00007 -0.00006 -0.00084
Cl4 -0.00009 -0.00026 0.00068
Cl5 -0.00223 -0.00129 0.00053
Cl6 -0.00079 -0.00048 -0.00008
Cl7 -0.00008 0.00111 -0.00060
Cl8 -0.00029 0.00033 -0.00007
Cl9 0.00111 -0.00353 -0.00147
Cl10 -0.00070 0.00056 -0.00041
Cl11 -0.00093 0.00015 0.00005
Cl12 0.00047 0.00028 0.00022
Cl13 0.00005 0.00008 -0.00030
Cl14 -0.00030 -0.00162 0.00109
Cl15 0.00036 0.00011 -0.00042
Cl16 0.00004 -0.00208 -0.00144
Cl17 0.00077 -0.00088 0.00023
Cl18 0.00014 0.00005 -0.00026
Cl19 0.00012 -0.00137 0.00037
Cl20 0.00038 -0.00023 0.00009
Cl21 0.00075 0.00115 -0.00069
Cl22 0.00134 0.00424 -0.00173
Cl23 -0.00164 0.00173 0.00012
Cl24 0.00042 0.00023 -0.00029
Cl25 -0.00005 0.00019 -0.00042
Cl26 0.00055 -0.00005 0.00008
Cl27 0.00028 -0.00033 0.00080
Cl28 0.00018 0.00010 0.00039
Cl29 -0.00005 -0.00009 0.00007
Cl30 -0.00155 -0.00017 -0.00067
Cl31 -0.00013 0.00037 0.00004
Cl32 -0.00084 0.00103 -0.00007
Cl33 0.00015 -0.00063 -0.00064
Cl34 0.00040 -0.00028 -0.00004
Cl35 -0.00014 0.00269 -0.00083
Cl36 0.00008 -0.00017 -0.00014
Ca1 -0.00009 0.00073 -0.00062
Ca2 -0.00048 -0.00119 -0.00474
Ca3 -0.00030 0.00022 0.00041
Ca4 0.00066 -0.00072 0.00161
Rb1 -0.00061 -0.00040 0.00070
Rb2 0.00037 0.00120 -0.00018
Rb3 0.00215 -0.00073 0.00012
Rb4 0.00037 -0.00043 0.00064
Rb5 0.00076 -0.00029 0.00099
Rb6 0.00010 -0.00133 -0.00099
Rb7 -0.00054 0.00001 0.00051
Rb8 -0.00151 0.00010 -0.00079
Rb9 -0.00216 0.00035 -0.00077
Rb10 -0.00128 0.00077 -0.00070
Rb11 -0.00077 -0.00108 -0.00073
Rb12 0.00026 0.00052 0.00024
Sr1 0.00057 -0.00005 0.00137
Sr2 -0.00042 -0.00108 0.00216
Sr3 0.00032 -0.00058 -0.00263
Sr4 -0.00036 0.00107 0.00008
Cd1 0.00099 -0.00088 0.00079
Cd2 0.00036 -0.00086 0.00172
Cd3 0.00054 0.00113 0.00004
Cd4 0.00163 0.00170 -0.00156

Cl2 moved by 0.01500 0.00000 0.00000; energy -133003.391978
Cl1 -0.00082 0.00028 0.00025
Cl2 -0.01038 -0.00028 -0.00070
Cl3 -0.00006 -0.00012 -0.00034
Cl4 -0.00009 -0.00038 0.00012
Cl5 -0.00027 0.00057 -0.00044
Cl6 -0.00040 -0.00073 0.00038
Cl7 -0.00062 0.00178 0.00095
Cl8 0.00182 0.00284 -0.00013
Cl9 -0.00032 -0.00096 0.00072
Cl10 -0.00067 0.00089 -0.00008
Cl11 -0.00077 0.00028 -0.00046
Cl12 0.00092 0.00066 0.00067
Cl13 0.00288 0.00423 -0.00062
Cl14 0.00082 -0.00019 0.00038
Cl15 0.00085 -0.00005 0.00049
Cl16 -0.00046 0.00004 -0.00049
Cl17 0.00118 -0.00083 0.00001
Cl18 0.00000 0.00031 -0.00015
Cl19 0.00084 -0.00138 -0.00040
Cl20 0.00172 -0.00022 0.00057
Cl21 0.00108 0.00123 0.00000
Cl22 0.00035 0.00072 -0.00003
Cl23 0.00003 -0.00001 -0.00073
Cl24 0.00007 -0.00003 -0.00018
Cl25 0.00044 0.00034 0.00049
Cl26 0.00211 -0.00252 0.00017
Cl27 0.00071 -0.00037 0.00043
Cl28 0.00020 -0.00019 0.00080
Cl29 0.00019 -0.00002 -0.00036
Cl30 -0.00133 -0.00052 -0.00031
Cl31 0.00284 -0.00328 -0.00023
Cl32 0.00027 -0.00053 -0.00097
Cl33 -0.00055 -0.00188 0.00121
Cl34 0.00034 -0.00014 -0.00042
Cl35 -0.00137 0.00133 0.00080
Cl36 0.00030 0.00005 0.00031
Ca1 -0.00164 0.00067 0.00079
Ca2 0.00064 -0.00044 -0.00067
Ca3 -0.00341 0.00018 -0.00078
Ca4 0.00439 -0.00116 0.00035
Rb1 -0.00081 -0.00040 -0.00063
Rb2 -0.00051 0.00129 -0.00032
Rb3 -0.00105 -0.00081 0.00093
Rb4 0.00040 -0.00094 0.00088
Rb5 0.00080 -0.00022 0.00124
Rb6 0.00012 -0.00182 -0.00134
Rb7 -0.00029 0.00001 0.00093
Rb8 -0.00042 0.00011 0.00007
Rb9 -0.00099 0.00043 -0.00119
Rb10 -0.00112 0.00125 -0.00042
Rb11 -0.00064 -0.00111 -0.00050
Rb12 0.00022 0.00096 -0.00021
Sr1 0.00282 0.00069 -0.00016
Sr2 -0.00084 -0.00065 0.00050
Sr3 0.00157 -0.00070 0.00043
Sr4 -0.00005 0.00091 -0.00083
Cd1 0.00118 -0.00079 0.00000
Cd2 -0.00002 -0.00128 0.00029
Cd3 -0.00209 0.00118 -0.00092
Cd4 -0.00013 0.00172 -0.00021

Cl2 moved by -0.01500 0.00000 0.00000; energy -133003.391980
Cl1 -0.00037 0.00029 0.00015
Cl2 0.01019 0.00066 0.00110
Cl3 0.00046 -0.00014 -0.00044
Cl4 -0.00009 -0.00039 0.00014
Cl5 -0.00030 0.00032 -0.00009
Cl6 -0.00051 -0.00079 0.00020
Cl7 0.00048 0.00054 -0.00035
Cl8 -0.00175 -0.00183 0.00074
Cl9 0.00092 0.00011 -0.00017
Cl10 -0.00066 0.00072 -0.00018
Cl11 -0.00077 0.00039 -0.00054
Cl12 0.00008 0.00036 0.00049
Cl13 -0.00306 -0.00408 0.00076
Cl14 0.00076 -0.00027 0.00023
Cl15 -0.00012 0.00033 0.00030
Cl16 -0.00048 0.00002 -0.00052
Cl17 0.00024 -0.00122 -0.00016
Cl18 -0.00007 -0.00011 0.00037
Cl19 0.00026 -0.00139 -0.00042
Cl20 -0.00083 -0.00021 0.00047
Cl21 0.00028 0.00123 0.00004
Cl22 0.00036 0.00074 -0.00010
Cl23 -0.00002 0.00008 -0.00087
Cl24 0.00040 0.00038 0.00026
Cl25 -0.00054 -0.00004 0.00042
Cl26 -0.00139 0.00245 0.00070
Cl27 -0.00016 -0.00001 0.00032
Cl28 0.00025 -0.00002 0.00066
Cl29 0.00020 -0.00011 -0.00043
Cl30 -0.00172 -0.00028 -0.00043
Cl31 -0.00271 0.00371 0.00106
Cl32 0.00031 -0.00024 -0.00051
Cl33 0.00095 0.00053 -0.00095
Cl34 0.00035 -0.00013 -0.00051
Cl35 0.00004 -0.00035 -0.00064
Cl36 0.00021 0.00012 0.00012
Ca1 -0.00107 0.00069 0.00092
Ca2 0.00012 -0.00045 -0.00026
Ca3 0.00266 0.00033 0.00026
Ca4 -0.00331 0.00029 0.00003
Rb1 -0.00073 -0.00040 0.00074
Rb2 -0.00048 0.00129 -0.00012
Rb3 0.00139 -0.00067 -0.00281
Rb4 0.00040 -0.00007 0.00078
Rb5 0.00079 -0.00022 0.00126
Rb6 0.00008 -0.00084 -0.00162
Rb7 -0.00051 0.00002 -0.00130
Rb8 -0.00045 0.00011 -0.00003
Rb9 -0.00072 0.00033 0.00072
Rb10 -0.00116 0.00030 -0.00061
Rb11 -0.00064 -0.00112 -0.00048
Rb12 0.00027 0.00006 -0.00030
Sr1 -0.00202 -0.00128 -0.00044
Sr2 -0.00024 -0.00073 0.00057
Sr3 0.00091 -0.00069 0.00085
Sr4 -0.00090 0.00099 -0.00020
Cd1 0.00049 -0.00080 0.00059
Cd2 0.00065 -0.00122 0.00041
Cd3 0.00293 0.00102 -0.00013
Cd4 0.00033 0.00172 -0.00008

Cl2 moved by 0.00645 0.01354 0.00000; energy -133003.391395
Cl1 -0.00069 -0.00052 0.00019
Cl2 -0.00489 -0.09557 -0.00081
Cl3 0.00007 -0.00107 -0.00030
Cl4 -0.00010 -0.00037 0.00020
Cl5 0.00006 0.00051 -0.00057
Cl6 -0.00010 -0.00075 0.00067
Cl7 0.00033 0.00300 0.00457
Cl8 0.00498 0.00300 -0.00050
Cl9 -0.00051 0.00088 -0.00327
Cl10 -0.00073 0.00174 0.00007
Cl11 -0.00071 0.00095 -0.00068
Cl12 0.00070 0.00709 0.00051
Cl13 0.00673 0.00491 -0.00121
Cl14 0.00103 -0.00023 0.00059
Cl15 0.00054 0.00017 0.00001
Cl16 -0.00049 0.00006 -0.00025
Cl17 0.00100 -0.00088 0.00034
Cl18 0.00036 0.00019 -0.00029
Cl19 0.00067 -0.00180 -0.00041
Cl20 0.00098 -0.00172 0.00056
Cl21 0.00086 0.00082 0.00003
Cl22 0.00041 0.00074 -0.00022
Cl23 -0.00028 0.00001 -0.00102
Cl24 -0.00021 0.00012 0.00022
Cl25 0.00017 0.00040 0.00092
Cl26 -0.00331 0.00074 0.00057
Cl27 0.00048 -0.00015 -0.00013
Cl28 0.00028 0.00050 0.00051
Cl29 0.00014 0.00067 -0.00021
Cl30 -0.00144 0.00577 -0.00019
Cl31 -0.00363 0.00093 0.00094
Cl32 -0.00004 -0.00045 -0.00055
Cl33 -0.00141 0.00173 -0.00464
Cl34 0.00040 -0.00014 -0.00066
Cl35 0.00004 0.00309 0.00510
Cl36 -0.00004 0.00006 0.00002
Ca1 -0.00144 0.00056 0.00053
Ca2 0.00007 -0.00029 0.00118
Ca3 -0.00186 -0.00064 -0.00049
Ca4 0.00139 0.02999 0.00125
Rb1 -0.00079 0.00183 -0.00023
Rb2 -0.00052 0.00156 -0.00028
Rb3 -0.00040 0.00092 -0.00006
Rb4 -0.00034 -0.00201 0.00095
Rb5 0.00079 -0.00049 0.00124
Rb6 -0.00061 -0.00294 -0.00126
Rb7 -0.00028 0.00215 0.00026
Rb8 -0.00041 0.00034 0.00002
Rb9 -0.00089 0.00259 -0.00058
Rb10 -0.00040 -0.00035 -0.00058
Rb11 -0.00063 -0.00136 -0.00050
Rb12 0.00099 -0.00066 -0.00037
Sr1 0.00232 0.03534 0.00001
Sr2 -0.00069 -0.00083 0.00024
Sr3 0.00179 -0.00055 -0.00124
Sr4 -0.00074 0.00129 0.00126
Cd1 0.00143 -0.00074 -0.00170
Cd2 0.00011 -0.00147 0.00062
Cd3 -0.00056 -0.00020 -0.00054
Cd4 0.00000 0.00156 0.00010

Cl2 moved by -0.00645 -0.01354 0.00000; energy -133003.391388
Cl1 -0.00051 0.00109 0.00020
Cl2 0.00480 0.09624 0.00104
Cl3 0.00033 0.00081 -0.00048
Cl4 -0.00008 -0.00040 0.00007
Cl5 -0.00063 0.00039 0.00004
Cl6 -0.00082 -0.00077 -0.00009
Cl7 -0.00048 -0.00068 -0.00402
Cl8 -0.00494 -0.00198 0.00111
Cl9 0.00113 -0.00171 0.00386
Cl10 -0.00060 -0.00014 -0.00033
Cl11 -0.00083 -0.00029 -0.00031
Cl12 0.00031 -0.00619 0.00065
Cl13 -0.00682 -0.00473 0.00133
Cl14 0.00055 -0.00024 0.00002
Cl15 0.00019 0.00010 0.00077
Cl16 -0.00045 -0.00001 -0.00075
Cl17 0.00042 -0.00118 -0.00048
Cl18 -0.00043 0.00001 0.00050
Cl19 0.00043 -0.00097 -0.00041
Cl20 -0.00009 0.00130 0.00048
Cl21 0.00051 0.00163 0.00002
Cl22 0.00030 0.00073 0.00009
Cl23 0.00029 0.00006 -0.00058
Cl24 0.00068 0.00024 -0.00014
Cl25 -0.00027 -0.00009 -0.00002
Cl26 0.00400 -0.00073 0.00030
Cl27 0.00007 -0.00023 0.00089
Cl28 0.00017 -0.00071 0.00095
Cl29 0.00025 -0.00080 -0.00058
Cl30 -0.00160 -0.00647 -0.00055
Cl31 0.00379 -0.00061 -0.00012
Cl32 0.00061 -0.00033 -0.00094
Cl33 0.00177 -0.00307 0.00485
Cl34 0.00030 -0.00013 -0.00027
Cl35 -0.00135 -0.00208 -0.00485
Cl36 0.00054 0.00010 0.00042
Ca1 -0.00127 0.00081 0.00118
Ca2 0.00069 -0.00059 -0.00211
Ca3 0.00108 0.00120 -0.00003
Ca4 -0.00052 -0.02834 -0.00076
Rb1 -0.00071 -0.00263 0.00038
Rb2 -0.00047 0.00101 -0.00016
Rb3 0.00073 -0.00242 -0.00181
Rb4 0.00114 0.00099 0.00070
Rb5 0.00080 0.00005 0.00126
Rb6 0.00082 0.00028 -0.00169
Rb7 -0.00055 -0.00211 -0.00060
Rb8 -0.00045 -0.00012 0.00001
Rb9 -0.00085 -0.00183 0.00010
Rb10 -0.00188 0.00191 -0.00046
Rb11 -0.00066 -0.00087 -0.00048
Rb12 -0.00050 0.00168 -0.00013
Sr1 -0.00143 -0.03875 -0.00062
Sr2 -0.00039 -0.00056 0.00083
Sr3 0.00070 -0.00084 0.00251
Sr4 -0.00021 0.00061 -0.00228
Cd1 0.00022 -0.00086 0.00231
Cd2 0.00053 -0.00102 0.00008
Cd3 0.00142 0.00236 -0.00049
Cd4 0.00019 0.00188 -0.00039

Cl2 moved by 0.00473 0.00002 0.01423; energy -133003.391979
Cl1 -0.00073 0.00024 0.00093
Cl2 -0.00416 -0.00069 -0.00965
Cl3 0.00011 -0.00001 0.00035
Cl4 -0.00009 -0.00036 0.00104
Cl5 -0.00058 0.00036 -0.00003
Cl6 -0.00026 -0.00069 0.00072
Cl7 0.00013 0.00365 0.00163
Cl8 0.00001 0.00076 -0.00062
Cl9 0.00037 -0.00299 0.00153
Cl10 -0.00070 0.00106 0.00020
Cl11 -0.00080 0.00011 -0.00014
Cl12 0.00053 0.00063 0.00017
Cl13 0.00007 0.00056 -0.00127
Cl14 0.00095 -0.00017 0.00075
Cl15 0.00069 -0.00012 0.00001
Cl16 -0.00047 0.00007 0.00040
Cl17 0.00107 -0.00076 -0.00035
Cl18 -0.00034 -0.00005 0.00031
Cl19 0.00068 -0.00146 0.00002
Cl20 0.00081 -0.00021 -0.00024
Cl21 0.00079 0.00118 0.00047
Cl22 0.00031 0.00069 0.00072
Cl23 0.00023 -0.00004 -0.00041
Cl24 -0.00002 0.00031 0.00029
Cl25 0.00028 0.00043 -0.00004
Cl26 0.00036 -0.00040 -0.00056
Cl27 0.00057 -0.00045 0.00004
Cl28 0.00017 -0.00037 0.00109
Cl29 0.00015 0.00022 -0.00004
Cl30 -0.00155 -0.00020 -0.00086
Cl31 -0.00010 -0.00007 -0.00075
Cl32 0.00004 -0.00028 -0.00052
Cl33 0.00076 -0.00489 0.00227
Cl34 0.00033 -0.00018 0.00034
Cl35 -0.00030 0.00407 0.00230
Cl36 0.00045 0.00001 0.00061
Ca1 -0.00145 0.00065 0.00018
Ca2 0.00070 -0.00008 -0.00203
Ca3 -0.00082 0.00023 0.00091
Ca4 0.00184 0.00034 0.00467
Rb1 -0.00183 -0.00037 0.00048
Rb2 -0.00061 0.00130 -0.00094
Rb3 0.00142 -0.00068 -0.00090
Rb4 0.00031 -0.00081 0.00106
Rb5 0.00079 -0.00022 0.00076
Rb6 0.00006 -0.00155 -0.00116
Rb7 0.00034 0.00007 0.00071
Rb8 -0.00030 0.00010 -0.00056
Rb9 -0.00222 0.00050 -0.00033
Rb10 -0.00120 0.00096 -0.00027
Rb11 -0.00062 -0.00112 -0.00098
Rb12 0.00013 0.00078 0.00003
Sr1 0.00126 0.00000 0.00284
Sr2 -0.00060 -0.00080 -0.00003
Sr3 0.00162 -0.00108 -0.00117
Sr4 -0.00012 0.00134 -0.00225
Cd1 0.00110 -0.00118 -0.00131
Cd2 0.00027 -0.00118 -0.00025
Cd3 0.00012 0.00104 0.00061
Cd4 0.00003 0.00176 -0.00080

Cl2 moved by -0.00473 -0.00002 -0.01423; energy -133003.391975
Cl1 -0.00047 0.00033 -0.00053
Cl2 0.00405 0.00108 0.00999
Cl3 0.00029 -0.00025 -0.00114
Cl4 -0.00009 -0.00041 -0.00077
Cl5 0.00001 0.00053 -0.00051
Cl6 -0.00066 -0.00083 -0.00014
Cl7 -0.00028 -0.00137 -0.00105
Cl8 0.00009 0.00029 0.00122
Cl9 0.00025 0.00210 -0.00095
Cl10 -0.00063 0.00054 -0.00046
Cl11 -0.00074 0.00055 -0.00085
Cl12 0.00048 0.00038 0.00098
Cl13 -0.00031 -0.00050 0.00143
Cl14 0.00063 -0.00029 -0.00014
Cl15 0.00004 0.00040 0.00078
Cl16 -0.00047 -0.00002 -0.00141
Cl17 0.00035 -0.00128 0.00020
Cl18 0.00027 0.00026 -0.00009
Cl19 0.00042 -0.00131 -0.00084
Cl20 0.00008 -0.00021 0.00128
Cl21 0.00057 0.00128 -0.00043
Cl22 0.00040 0.00077 -0.00085
Cl23 -0.00022 0.00011 -0.00119
Cl24 0.00050 0.00004 -0.00021
Cl25 -0.00038 -0.00013 0.00096
Cl26 0.00032 0.00038 0.00144
Cl27 -0.00001 0.00006 0.00070
Cl28 0.00028 0.00016 0.00037
Cl29 0.00024 -0.00035 -0.00074
Cl30 -0.00150 -0.00060 0.00012
Cl31 0.00028 0.00042 0.00156
Cl32 0.00054 -0.00049 -0.00097
Cl33 -0.00039 0.00364 -0.00206
Cl34 0.00037 -0.00009 -0.00127
Cl35 -0.00101 -0.00301 -0.00209
Cl36 0.00005 0.00016 -0.00017
Ca1 -0.00127 0.00072 0.00154
Ca2 0.00007 -0.00080 0.00110
Ca3 0.00007 0.00028 -0.00142
Ca4 -0.00077 -0.00122 -0.00430
Rb1 0.00027 -0.00043 -0.00040
Rb2 -0.00038 0.00127 0.00050
Rb3 -0.00107 -0.00080 -0.00097
Rb4 0.00050 -0.00021 0.00061
Rb5 0.00080 -0.00022 0.00174
Rb6 0.00014 -0.00112 -0.00181
Rb7 -0.00118 -0.00004 -0.00105
Rb8 -0.00056 0.00012 0.00059
Rb9 0.00054 0.00025 -0.00009
Rb10 -0.00108 0.00060 -0.00076
Rb11 -0.00066 -0.00112 0.00001
Rb12 0.00036 0.00024 -0.00055
Sr1 -0.00047 -0.00059 -0.00344
Sr2 -0.00048 -0.00058 0.00110
Sr3 0.00087 -0.00032 0.00244
Sr4 -0.00083 0.00055 0.00123
Cd1 0.00056 -0.00041 0.00191
Cd2 0.00037 -0.00132 0.00094
Cd3 0.00072 0.00115 -0.00165
Cd4 0.00016 0.00168 0.00052

Cl3 moved by 0.01500 0.00000 0.00000; energy -133003.391972
Cl1 -0.00020 0.00029 0.00021
Cl2 -0.00032 0.00022 0.00014
Cl3 -0.01144 -0.00041 -0.00106
Cl4 -0.00094 -0.00131 -0.00119
Cl5 -0.00021 0.00041 -0.00036
Cl6 0.00372 0.00382 0.00135
Cl7 -0.00085 0.00235 -0.00110
Cl8 0.00008 0.00055 0.00022
Cl9 0.00030 -0.00042 0.00024
Cl10 -0.00071 0.00076 -0.00020
Cl11 -0.00078 0.00038 -0.00054
Cl12 0.00049 0.00057 0.00053
Cl13 -0.00014 0.00020 0.00027
Cl14 0.00072 -0.00047 0.00055
Cl15 0.00075 -0.00002 0.00033
Cl16 -0.00005 0.00023 -0.00054
Cl17 0.00070 -0.00102 -0.00009
Cl18 0.00141 0.00217 0.00044
Cl19 0.00025 -0.00136 -0.00041
Cl20 0.00074 -0.00021 0.00054
Cl21 0.00191 0.00124 -0.00002
Cl22 0.00087 0.00054 -0.00015
Cl23 -0.00015 0.00023 -0.00055
Cl24 0.00481 -0.00482 0.00149
Cl25 0.00035 0.00031 0.00035
Cl26 0.00038 -0.00014 0.00066
Cl27 0.00027 -0.00019 0.00042
Cl28 0.00062 -0.00005 0.00063
Cl29 0.00016 -0.00019 -0.00046
Cl30 -0.00151 -0.00042 -0.00040
Cl31 0.00010 0.00014 0.00034
Cl32 0.00032 -0.00035 -0.00082
Cl33 -0.00030 -0.00115 -0.00026
Cl34 -0.00019 0.00057 -0.00108
Cl35 -0.00066 0.00049 0.00009
Cl36 0.00187 -0.00221 0.00045
Ca1 -0.00098 0.00071 0.00109
Ca2 0.00008 -0.00046 -0.00042
Ca3 -0.00062 0.00024 -0.00023
Ca4 0.00080 -0.00034 0.00036
Rb1 -0.00116 -0.00036 0.00133
Rb2 0.00046 0.00127 -0.00065
Rb3 0.00017 -0.00074 -0.00086
Rb4 0.00040 -0.00050 0.00083
Rb5 0.00081 -0.00072 0.00109
Rb6 0.00007 -0.00176 -0.00150
Rb7 -0.00110 -0.00004 -0.00186
Rb8 -0.00034 0.00023 0.00068
Rb9 -0.00087 0.00038 -0.00033
Rb10 -0.00113 0.00077 -0.00052
Rb11 -0.00065 -0.00066 -0.00049
Rb12 0.00029 0.00101 -0.00039
Sr1 0.00075 -0.00038 -0.00004
Sr2 -0.00363 -0.00073 0.00111
Sr3 0.00093 -0.00067 0.00065
Sr4 0.00153 0.00122 -0.00062
Cd1 0.00314 -0.00065 0.00027
Cd2 -0.00198 -0.00125 0.00073
Cd3 0.00016 0.00110 -0.00048
Cd4 0.00048 0.00166 0.00020

Cl3 moved by -0.01500 0.00000 0.00000; energy -133003.391966
Cl1 -0.00099 0.00028 0.00018
Cl2 0.00020 0.00026 0.00016
Cl3 0.01187 0.00029 0.00038
Cl4 0.00074 0.00056 0.00150
Cl5 -0.00037 0.00049 -0.00017
Cl6 -0.00466 -0.00543 -0.00079
Cl7 0.00072 -0.00002 0.00165
Cl8 0.00001 0.00049 0.00037
Cl9 0.00030 -0.00043 0.00032
Cl10 -0.00062 0.00084 -0.00006
Cl11 -0.00076 0.00028 -0.00045
Cl12 0.00052 0.00043 0.00062
Cl13 -0.00008 -0.00012 -0.00011
Cl14 0.00086 0.00001 0.00006
Cl15 -0.00002 0.00030 0.00045
Cl16 -0.00089 -0.00017 -0.00047
Cl17 0.00072 -0.00103 -0.00006
Cl18 -0.00147 -0.00193 -0.00022
Cl19 0.00086 -0.00142 -0.00041
Cl20 0.00015 -0.00022 0.00051
Cl21 -0.00055 0.00121 0.00006
Cl22 -0.00015 0.00092 0.00002
Cl23 0.00016 -0.00016 -0.00105
Cl24 -0.00431 0.00507 -0.00139
Cl25 -0.00045 -0.00001 0.00056
Cl26 0.00031 0.00012 0.00021
Cl27 0.00028 -0.00019 0.00034
Cl28 -0.00016 -0.00017 0.00083
Cl29 0.00023 0.00006 -0.00033
Cl30 -0.00153 -0.00035 -0.00034
Cl31 0.00006 0.00022 0.00047
Cl32 0.00026 -0.00042 -0.00067
Cl33 0.00069 -0.00019 0.00049
Cl34 0.00089 -0.00085 0.00016
Cl35 -0.00065 0.00050 0.00010
Cl36 -0.00138 0.00241 -0.00002
Ca1 -0.00173 0.00066 0.00061
Ca2 0.00068 -0.00042 -0.00050
Ca3 -0.00014 0.00028 -0.00029
Ca4 0.00027 -0.00033 0.00003
Rb1 -0.00034 -0.00043 -0.00111
Rb2 -0.00155 0.00131 0.00013
Rb3 0.00019 -0.00074 -0.00102
Rb4 0.00041 -0.00052 0.00083
Rb5 0.00078 0.00028 0.00141
Rb6 0.00013 -0.00090 -0.00146
Rb7 0.00026 0.00007 0.00157
Rb8 -0.00046 -0.00001 -0.00071
Rb9 -0.00090 0.00038 -0.00019
Rb10 -0.00115 0.00078 -0.00051
Rb11 -0.00063 -0.00158 -0.00048
Rb12 0.00021 0.00001 -0.00012
Sr1 0.00005 -0.00045 -0.00056
Sr2 0.00255 -0.00064 -0.00004
Sr3 0.00155 -0.00073 0.00063
Sr4 -0.00249 0.00045 -0.00040
Cd1 -0.00148 -0.00074 0.00033
Cd2 0.00261 -0.00125 -0.00004
Cd3 0.00068 0.00109 -0.00056
Cd4 -0.00029 0.00178 -0.00050

Cl3 moved by 0.00645 0.01354 0.00000; energy -133003.391406
Cl1 -0.00042 -0.00013 0.00014
Cl2 -0.00016 -0.00072 0.00026
Cl3 -0.00508 -0.09360 -0.00062
Cl4 -0.00176 0.00270 0.00870
Cl5 -0.00086 0.00037 0.00019
Cl6 0.01059 0.00563 0.00264
Cl7 0.00150 0.00559 -0.00902
Cl8 0.00038 0.00050 0.00001
Cl9 0.00024 -0.00041 0.00001
Cl10 -0.00072 0.00319 -0.00021
Cl11 -0.00084 0.00109 -0.00074
Cl12 0.00043 0.00128 0.00036
Cl13 0.00018 0.00015 0.00048
Cl14 0.00042 -0.00029 0.00005
Cl15 0.00055 0.00019 0.00111
Cl16 -0.00027 0.00029 -0.00124
Cl17 0.00066 -0.00104 -0.00025
Cl18 0.00472 0.00259 0.00086
Cl19 0.00043 -0.00265 -0.00042
Cl20 0.00056 -0.00071 0.00062
Cl21 0.00119 -0.00047 0.00000
Cl22 0.00064 0.00073 0.00033
Cl23 0.00046 0.00007 -0.00040
Cl24 -0.00768 0.00259 -0.00186
Cl25 0.00016 0.00026 -0.00006
Cl26 -0.00001 -0.00010 0.00025
Cl27 0.00029 -0.00022 0.00052
Cl28 0.00029 0.00702 0.00088
Cl29 0.00029 0.00104 -0.00007
Cl30 -0.00147 0.00037 -0.00017
Cl31 -0.00016 0.00017 0.00070
Cl32 0.00055 -0.00036 -0.00111
Cl33 -0.00064 0.00064 0.00371
Cl34 0.00095 0.00201 -0.00493
Cl35 -0.00060 0.00053 0.00029
Cl36 -0.00348 0.00094 -0.00007
Ca1 -0.00070 0.00091 0.00295
Ca2 0.00029 -0.00059 -0.00070
Ca3 -0.00046 0.00008 -0.00070
Ca4 0.00020 -0.00029 -0.00159
Rb1 -0.00047 0.00172 0.00012
Rb2 0.00023 0.00356 0.00004
Rb3 0.00019 -0.00038 -0.00095
Rb4 0.00043 -0.00082 0.00080
Rb5 0.00014 -0.00213 0.00108
Rb6 -0.00063 -0.00309 -0.00171
Rb7 -0.00112 0.00195 -0.00133
Rb8 -0.00074 0.00243 0.00073
Rb9 -0.00089 0.00066 -0.00032
Rb10 -0.00116 0.00047 -0.00056
Rb11 0.00008 -0.00250 -0.00025
Rb12 0.00093 -0.00090 -0.00022
Sr1 0.00111 -0.00005 0.00188
Sr2 -0.00185 -0.00125 0.00092
Sr3 0.00109 -0.00098 0.00112
Sr4 0.00079 0.03714 -0.00014
Cd1 0.00192 0.02365 0.00031
Cd2 -0.00059 -0.00198 0.00047
Cd3 0.00031 0.00099 -0.00025
Cd4 -0.00042 0.00218 -0.00266

Cl3 moved by -0.00645 -0.01354 0.00000; energy -133003.391406
Cl1 -0.00077 0.00070 0.00026
Cl2 0.00004 0.00119 0.00004
Cl3 0.00557 0.09344 -0.00021
Cl4 0.00161 -0.00349 -0.00855
Cl5 0.00029 0.00053 -0.00073
Cl6 -0.01178 -0.00731 -0.00213
Cl7 -0.00168 -0.00334 0.00979
Cl8 -0.00030 0.00055 0.00059
Cl9 0.00037 -0.00044 0.00056
Cl10 -0.00060 -0.00153 -0.00005
Cl11 -0.00070 -0.00043 -0.00026
Cl12 0.00058 -0.00029 0.00079
Cl13 -0.00039 -0.00008 -0.00033
Cl14 0.00115 -0.00018 0.00056
Cl15 0.00019 0.00008 -0.00032
Cl16 -0.00067 -0.00024 0.00023
Cl17 0.00076 -0.00101 0.00010
Cl18 -0.00473 -0.00236 -0.00063
Cl19 0.00067 -0.00012 -0.00039
Cl20 0.00032 0.00029 0.00042
Cl21 0.00017 0.00293 0.00004
Cl22 0.00006 0.00074 -0.00047
Cl23 -0.00045 0.00001 -0.00120
Cl24 0.00822 -0.00221 0.00196
Cl25 -0.00025 0.00005 0.00098
Cl26 0.00071 0.00008 0.00062
Cl27 0.00026 -0.00016 0.00023
Cl28 0.00016 -0.00714 0.00058
Cl29 0.00010 -0.00117 -0.00072
Cl30 -0.00157 -0.00114 -0.00057
Cl31 0.00032 0.00020 0.00012
Cl32 0.00003 -0.00042 -0.00037
Cl33 0.00102 -0.00199 -0.00345
Cl34 -0.00025 -0.00227 0.00396
Cl35 -0.00072 0.00046 -0.00011
Cl36 0.00398 -0.00081 0.00051
Ca1 -0.00201 0.00046 -0.00123
Ca2 0.00047 -0.00030 -0.00022
Ca3 -0.00029 0.00045 0.00019
Ca4 0.00087 -0.00038 0.00198
Rb1 -0.00102 -0.00251 0.00009
Rb2 -0.00127 -0.00099 -0.00051
Rb3 0.00017 -0.00110 -0.00093
Rb4 0.00038 -0.00019 0.00087
Rb5 0.00144 0.00169 0.00143
Rb6 0.00083 0.00042 -0.00126
Rb7 0.00028 -0.00191 0.00105
Rb8 -0.00009 -0.00221 -0.00072
Rb9 -0.00088 0.00009 -0.00019
Rb10 -0.00112 0.00109 -0.00047
Rb11 -0.00135 0.00027 -0.00073
Rb12 -0.00043 0.00192 -0.00029
Sr1 -0.00033 -0.00079 -0.00249
Sr2 0.00080 -0.00016 0.00014
Sr3 0.00140 -0.00040 0.00015
Sr4 -0.00186 -0.03272 -0.00082
Cd1 -0.00006 -0.02776 0.00029
Cd2 0.00120 -0.00052 0.00023
Cd3 0.00053 0.00119 -0.00079
Cd4 0.00062 0.00125 0.00238

Cl3 moved by 0.00473 0.00002 0.01423; energy -133003.391963
Cl1 -0.00046 0.00029 0.00065
Cl2 -0.00010 0.00030 0.00088
Cl3 -0.00410 -0.00023 -0.01137
Cl4 -0.00121 0.00329 0.00324
Cl5 -0.00055 0.00051 0.00015
Cl6 0.00219 0.00174 -0.00049
Cl7 -0.00135 -0.00278 0.00330
Cl8 -0.00019 0.00049 0.00068
Cl9 0.00032 -0.00046 0.00112
Cl10 -0.00062 0.00078 -0.00078
Cl11 -0.00074 0.00018 -0.00021
Cl12 0.00055 0.00027 0.00092
Cl13 0.00010 0.00025 0.00043
Cl14 0.00098 -0.00056 0.00066
Cl15 0.00035 0.00027 0.00005
Cl16 -0.00051 -0.00010 -0.00104
Cl17 0.00073 -0.00107 0.00071
Cl18 0.00109 0.00128 -0.00051
Cl19 0.00044 -0.00138 0.00030
Cl20 0.00054 -0.00026 0.00098
Cl21 0.00110 0.00121 -0.00073
Cl22 0.00035 0.00087 -0.00046
Cl23 0.00025 0.00032 -0.00038
Cl24 0.00313 -0.00264 -0.00059
Cl25 -0.00012 0.00004 0.00019
Cl26 0.00068 -0.00021 0.00084
Cl27 0.00028 -0.00014 0.00134
Cl28 0.00045 0.00008 0.00028
Cl29 0.00024 0.00026 -0.00001
Cl30 -0.00150 -0.00019 -0.00004
Cl31 -0.00008 0.00023 0.00077
Cl32 0.00016 -0.00044 -0.00038
Cl33 -0.00020 0.00114 0.00088
Cl34 -0.00020 -0.00226 0.00022
Cl35 -0.00061 0.00054 0.00086
Cl36 0.00112 -0.00098 -0.00058
Ca1 -0.00138 0.00109 -0.00047
Ca2 0.00029 -0.00058 -0.00103
Ca3 -0.00049 0.00023 -0.00086
Ca4 0.00045 -0.00076 -0.00117
Rb1 0.00066 -0.00041 0.00028
Rb2 -0.00021 0.00125 0.00075
Rb3 0.00028 -0.00073 -0.00161
Rb4 0.00040 -0.00052 0.00032
Rb5 0.00082 -0.00039 0.00147
Rb6 0.00021 -0.00131 -0.00128
Rb7 -0.00208 0.00001 -0.00115
Rb8 0.00058 0.00010 0.00081
Rb9 -0.00101 0.00040 -0.00090
Rb10 -0.00116 0.00076 -0.00102
Rb11 -0.00051 -0.00116 -0.00013
Rb12 0.00030 0.00064 -0.00010
Sr1 0.00023 -0.00001 -0.00198
Sr2 -0.00202 -0.00070 0.00206
Sr3 0.00109 -0.00060 0.00010
Sr4 0.00006 0.00157 0.00222
Cd1 0.00156 -0.00079 0.00320
Cd2 -0.00089 -0.00125 0.00169
Cd3 0.00032 0.00114 -0.00126
Cd4 -0.00003 0.00140 -0.00187

Cl3 moved by -0.00473 -0.00002 -0.01423; energy -133003.391972
Cl1 -0.00074 0.00028 -0.00025
Cl2 -0.00002 0.00017 -0.00057
Cl3 0.00462 0.00010 0.01072
Cl4 0.00105 -0.00412 -0.00298
Cl5 -0.00002 0.00039 -0.00068
Cl6 -0.00308 -0.00327 0.00109
Cl7 0.00119 0.00504 -0.00270
Cl8 0.00028 0.00056 -0.00009
Cl9 0.00029 -0.00039 -0.00056
Cl10 -0.00071 0.00082 0.00052
Cl11 -0.00080 0.00048 -0.00079
Cl12 0.00046 0.00072 0.00023
Cl13 -0.00031 -0.00017 -0.00028
Cl14 0.00060 0.00010 -0.00005
Cl15 0.00039 0.00001 0.00074
Cl16 -0.00042 0.00015 0.00004
Cl17 0.00069 -0.00098 -0.00085
Cl18 -0.00116 -0.00107 0.00072
Cl19 0.00066 -0.00139 -0.00113
Cl20 0.00035 -0.00016 0.00006
Cl21 0.00026 0.00124 0.00077
Cl22 0.00036 0.00059 0.00034
Cl23 -0.00023 -0.00025 -0.00122
Cl24 -0.00268 0.00298 0.00065
Cl25 0.00002 0.00026 0.00072
Cl26 0.00002 0.00018 0.00004
Cl27 0.00027 -0.00024 -0.00059
Cl28 0.00000 -0.00030 0.00118
Cl29 0.00015 -0.00038 -0.00077
Cl30 -0.00154 -0.00058 -0.00070
Cl31 0.00023 0.00013 0.00004
Cl32 0.00041 -0.00033 -0.00111
Cl33 0.00058 -0.00245 -0.00063
Cl34 0.00091 0.00202 -0.00115
Cl35 -0.00070 0.00045 -0.00067
Cl36 -0.00061 0.00114 0.00102
Ca1 -0.00133 0.00027 0.00217
Ca2 0.00048 -0.00030 0.00010
Ca3 -0.00027 0.00030 0.00035
Ca4 0.00063 0.00009 0.00156
Rb1 -0.00213 -0.00038 -0.00008
Rb2 -0.00094 0.00133 -0.00133
Rb3 0.00008 -0.00076 -0.00027
Rb4 0.00040 -0.00049 0.00134
Rb5 0.00077 -0.00006 0.00103
Rb6 0.00000 -0.00135 -0.00168
Rb7 0.00125 0.00002 0.00088
Rb8 -0.00142 0.00012 -0.00080
Rb9 -0.00076 0.00036 0.00038
Rb10 -0.00113 0.00079 -0.00001
Rb11 -0.00077 -0.00108 -0.00085
Rb12 0.00019 0.00038 -0.00040
Sr1 0.00056 -0.00082 0.00138
Sr2 0.00094 -0.00067 -0.00099
Sr3 0.00140 -0.00079 0.00117
Sr4 -0.00102 0.00009 -0.00325
Cd1 0.00010 -0.00061 -0.00261
Cd2 0.00152 -0.00124 -0.00099
Cd3 0.00051 0.00105 0.00022
Cd4 0.00022 0.00204 0.00158

Cl4 moved by 0.01500 0.00000 0.00000; energy -133003.391846
Cl1 -0.00010 0.00029 0.00003
Cl2 -0.00006 0.00023 0.00015
Cl3 -0.00063 -0.00162 -0.00131
Cl4 -0.02800 0.00061 0.00179
Cl5 0.00131 0.00047 -0.00333
Cl6 0.00749 -0.00084 -0.00372
Cl7 -0.00037 0.00117 0.00028
Cl8 -0.00001 0.00052 0.00018
Cl9 0.00063 -0.00042 0.00041
Cl10 -0.00139 0.00204 -0.00074
Cl11 -0.00034 0.00031 -0.00065
Cl12 0.00050 0.00051 0.00057
Cl13 -0.00011 0.00006 0.00009
Cl14 0.00079 -0.00063 0.00010
Cl15 0.00035 0.00019 0.00037
Cl16 -0.00033 0.00048 -0.00046
Cl17 0.00073 -0.00110 -0.00006
Cl18 -0.00002 0.00017 0.00014
Cl19 -0.00020 -0.00286 0.00038
Cl20 0.00044 -0.00023 0.00053
Cl21 0.00106 0.00119 0.00015
Cl22 0.00387 0.00073 -0.00021
Cl23 0.00680 0.00009 0.00238
Cl24 0.00163 0.00024 0.00267
Cl25 0.00015 0.00015 0.00035
Cl26 0.00040 -0.00001 0.00057
Cl27 0.00005 -0.00019 0.00044
Cl28 0.00070 -0.00010 0.00090
Cl29 -0.00064 0.00150 0.00054
Cl30 -0.00153 -0.00037 -0.00035
Cl31 0.00008 0.00020 0.00040
Cl32 0.00027 -0.00032 -0.00078
Cl33 0.00021 -0.00073 0.00013
Cl34 0.00027 0.00007 -0.00049
Cl35 -0.00067 0.00054 0.00011
Cl36 0.00019 -0.00026 0.00042
Ca1 -0.00143 0.00107 0.00105
Ca2 -0.00237 -0.00044 0.00029
Ca3 -0.00038 0.00026 -0.00027
Ca4 0.00053 -0.00033 0.00018
Rb1 -0.00078 -0.00027 0.00022
Rb2 -0.00145 0.00280 -0.00023
Rb3 0.00029 -0.00094 -0.00082
Rb4 0.00048 -0.00031 0.00096
Rb5 -0.00019 -0.00175 0.00125
Rb6 0.00006 -0.00147 -0.00133
Rb7 -0.00039 -0.00017 -0.00028
Rb8 0.00290 0.00343 0.00003
Rb9 -0.00094 0.00052 -0.00041
Rb10 -0.00120 0.00065 -0.00069
Rb11 0.00328 -0.00531 -0.00031
Rb12 0.00031 0.00070 -0.00039
Sr1 0.00041 -0.00041 -0.00028
Sr2 -0.00314 -0.00068 -0.00004
Sr3 0.00129 -0.00108 0.00087
Sr4 -0.00053 0.00129 -0.00069
Cd1 0.00490 -0.00063 -0.00908
Cd2 0.00037 -0.00161 0.00014
Cd3 0.00043 0.00109 -0.00058
Cd4 0.00405 0.00154 0.00841

Cl4 moved by -0.01500 0.00000 0.00000; energy -133003.391851
Cl1 -0.00109 0.00029 0.00036
Cl2 -0.00006 0.00025 0.00015
Cl3 0.00104 0.00132 0.00050
Cl4 0.02743 -0.00136 -0.00156
Cl5 -0.00188 0.00042 0.00275
Cl6 -0.00853 -0.00068 0.00441
Cl7 0.00022 0.00114 0.00032
Cl8 0.00009 0.00052 0.00042
Cl9 -0.00002 -0.00043 0.00015
Cl10 0.00006 -0.00041 0.00046
Cl11 -0.00120 0.00035 -0.00035
Cl12 0.00051 0.00049 0.00058
Cl13 -0.00010 0.00001 0.00007
Cl14 0.00078 0.00017 0.00051
Cl15 0.00039 0.00009 0.00042
Cl16 -0.00061 -0.00043 -0.00055
Cl17 0.00070 -0.00096 -0.00009
Cl18 -0.00005 0.00003 0.00007
Cl19 0.00131 0.00006 -0.00118
Cl20 0.00044 -0.00019 0.00051
Cl21 0.00031 0.00127 -0.00011
Cl22 -0.00306 0.00074 0.00008
Cl23 -0.00688 -0.00001 -0.00407
Cl24 -0.00117 0.00012 -0.00256
Cl25 -0.00025 0.00015 0.00057
Cl26 0.00030 -0.00001 0.00030
Cl27 0.00051 -0.00019 0.00031
Cl28 -0.00025 -0.00011 0.00057
Cl29 0.00104 -0.00160 -0.00131
Cl30 -0.00152 -0.00040 -0.00038
Cl31 0.00008 0.00016 0.00041
Cl32 0.00030 -0.00045 -0.00070
Cl33 0.00018 -0.00061 0.00012
Cl34 0.00042 -0.00034 -0.00044
Cl35 -0.00064 0.00046 0.00008
Cl36 0.00031 0.00042 0.00002
Ca1 -0.00128 0.00031 0.00066
Ca2 0.00314 -0.00044 -0.00121
Ca3 -0.00038 0.00026 -0.00025
Ca4 0.00054 -0.00034 0.00021
Rb1 -0.00068 -0.00052 -0.00004
Rb2 0.00044 -0.00023 -0.00021
Rb3 0.00007 -0.00054 -0.00106
Rb4 0.00033 -0.00071 0.00071
Rb5 0.00177 0.00131 0.00126
Rb6 0.00014 -0.00120 -0.00163
Rb7 -0.00048 0.00020 -0.00002
Rb8 -0.00367 -0.00303 0.00001
Rb9 -0.00083 0.00024 -0.00010
Rb10 -0.00109 0.00091 -0.00034
Rb11 -0.00447 0.00288 -0.00066
Rb12 0.00019 0.00032 -0.00012
Sr1 0.00038 -0.00041 -0.00033
Sr2 0.00206 -0.00070 0.00110
Sr3 0.00120 -0.00032 0.00041
Sr4 -0.00043 0.00062 -0.00033
Cd1 -0.00307 -0.00096 0.00968
Cd2 0.00027 -0.00090 0.00055
Cd3 0.00041 0.00109 -0.00047
Cd4 -0.00369 0.00190 -0.00869

Cl4 moved by 0.00645 0.01354 0.00000; energy -133003.391868
Cl1 -0.00022 0.00042 -0.00005
Cl2 -0.00006 0.00025 0.00018
Cl3 -0.00102 0.00274 0.00304
Cl4 -0.01145 -0.02211 0.00044
Cl5 0.00067 -0.00050 -0.00176
Cl6 0.00324 -0.00199 -0.00149
Cl7 -0.00021 0.00083 0.00031
Cl8 0.00002 0.00046 0.00022
Cl9 0.00046 -0.00050 0.00029
Cl10 -0.00043 0.00470 -0.00329
Cl11 -0.00071 0.00044 -0.00041
Cl12 0.00051 0.00050 0.00052
Cl13 -0.00010 0.00010 0.00006
Cl14 0.00037 0.00031 0.00045
Cl15 0.00031 0.00044 0.00002
Cl16 -0.00002 0.00112 -0.00036
Cl17 0.00065 -0.00078 -0.00036
Cl18 0.00049 0.00054 0.00014
Cl19 -0.00049 0.00155 -0.00343
Cl20 0.00044 -0.00021 0.00047
Cl21 0.00098 0.00133 0.00024
Cl22 0.00184 0.00006 -0.00006
Cl23 0.00271 -0.00094 0.00056
Cl24 0.00070 -0.00068 0.00109
Cl25 0.00003 0.00008 0.00037
Cl26 0.00037 -0.00007 0.00047
Cl27 0.00017 -0.00052 0.00035
Cl28 0.00026 0.00005 0.00064
Cl29 0.00059 0.00381 0.00370
Cl30 -0.00152 -0.00041 -0.00034
Cl31 0.00009 0.00025 0.00038
Cl32 0.00069 0.00005 -0.00081
Cl33 0.00014 -0.00046 0.00030
Cl34 0.00023 0.00074 -0.00044
Cl35 -0.00071 0.00075 0.00031
Cl36 -0.00019 0.00062 0.00017
Ca1 -0.00116 -0.00068 0.00098
Ca2 -0.00083 -0.00012 -0.00020
Ca3 -0.00044 0.00017 0.00004
Ca4 0.00047 -0.00043 0.00002
Rb1 -0.00053 -0.00036 -0.00002
Rb2 0.00056 0.00126 -0.00029
Rb3 0.00002 -0.00082 -0.00057
Rb4 0.00066 -0.00037 0.00067
Rb5 -0.00111 -0.00152 0.00120
Rb6 -0.00010 -0.00137 -0.00121
Rb7 -0.00060 -0.00006 -0.00039
Rb8 0.00415 0.00654 -0.00006
Rb9 -0.00069 0.00044 -0.00011
Rb10 -0.00137 0.00075 -0.00078
Rb11 -0.00284 0.00304 -0.00069
Rb12 0.00048 0.00062 -0.00005
Sr1 0.00039 -0.00031 -0.00024
Sr2 -0.00168 -0.00032 0.00026
Sr3 0.00105 -0.00236 0.00070
Sr4 -0.00026 -0.00047 -0.00073
Cd1 0.00254 0.00137 -0.00382
Cd2 0.00015 -0.00299 0.00022
Cd3 0.00043 0.00118 -0.00047
Cd4 0.00184 0.00386 0.00358

Cl4 moved by -0.00645 -0.01354 0.00000; energy -133003.391883
Cl1 -0.00097 0.00014 0.00044
Cl2 -0.00006 0.00023 0.00013
Cl3 0.00140 -0.00299 -0.00378
Cl4 0.01062 0.02082 -0.00018
Cl5 -0.00126 0.00139 0.00124
Cl6 -0.00413 0.00048 0.00207
Cl7 0.00006 0.00149 0.00029
Cl8 0.00006 0.00059 0.00038
Cl9 0.00015 -0.00035 0.00027
Cl10 -0.00090 -0.00312 0.00308
Cl11 -0.00083 0.00023 -0.00059
Cl12 0.00049 0.00050 0.00064
Cl13 -0.00012 -0.00003 0.00009
Cl14 0.00121 -0.00078 0.00016
Cl15 0.00042 -0.00016 0.00077
Cl16 -0.00091 -0.00105 -0.00064
Cl17 0.00077 -0.00127 0.00021
Cl18 -0.00056 -0.00034 0.00008
Cl19 0.00157 -0.00431 0.00256
Cl20 0.00044 -0.00021 0.00057
Cl21 0.00038 0.00112 -0.00020
Cl22 -0.00112 0.00140 -0.00007
Cl23 -0.00267 0.00103 -0.00216
Cl24 -0.00025 0.00103 -0.00102
Cl25 -0.00013 0.00022 0.00054
Cl26 0.00033 0.00004 0.00041
Cl27 0.00038 0.00013 0.00040
Cl28 0.00020 -0.00026 0.00083
Cl29 -0.00020 -0.00396 -0.00456
Cl30 -0.00152 -0.00036 -0.00040
Cl31 0.00007 0.00011 0.00044
Cl32 -0.00012 -0.00082 -0.00068
Cl33 0.00024 -0.00087 -0.00005
Cl34 0.00047 -0.00100 -0.00049
Cl35 -0.00060 0.00024 -0.00012
Cl36 0.00070 -0.00046 0.00027
Ca1 -0.00155 0.00204 0.00073
Ca2 0.00159 -0.00076 -0.00073
Ca3 -0.00031 0.00035 -0.00055
Ca4 0.00060 -0.00024 0.00037
Rb1 -0.00093 -0.00043 0.00021
Rb2 -0.00156 0.00132 -0.00015
Rb3 0.00033 -0.00066 -0.00131
Rb4 0.00015 -0.00064 0.00099
Rb5 0.00269 0.00107 0.00131
Rb6 0.00030 -0.00129 -0.00176
Rb7 -0.00027 0.00010 0.00008
Rb8 -0.00463 -0.00584 0.00009
Rb9 -0.00108 0.00032 -0.00041
Rb10 -0.00091 0.00081 -0.00025
Rb11 0.00166 -0.00536 -0.00029
Rb12 0.00001 0.00040 -0.00047
Sr1 0.00040 -0.00052 -0.00036
Sr2 0.00060 -0.00105 0.00081
Sr3 0.00143 0.00097 0.00058
Sr4 -0.00069 0.00236 -0.00030
Cd1 -0.00079 -0.00289 0.00425
Cd2 0.00048 0.00049 0.00047
Cd3 0.00041 0.00100 -0.00057
Cd4 -0.00156 -0.00036 -0.00369

Cl4 moved by 0.00473 0.00002 0.01423; energy -133003.391469
Cl1 -0.00050 -0.00030 -0.00038
Cl2 -0.00007 0.00031 0.00106
Cl3 -0.00136 0.00914 0.00286
Cl4 -0.00662 -0.00053 -0.08026
Cl5 -0.00925 0.00046 0.00549
Cl6 -0.00855 -0.00063 -0.00003
Cl7 -0.00019 0.00111 0.00154
Cl8 -0.00014 0.00053 0.00148
Cl9 0.00016 -0.00042 0.00202
Cl10 -0.00172 -0.00823 0.00252
Cl11 -0.00072 0.00093 -0.00096
Cl12 0.00045 0.00045 0.00151
Cl13 -0.00013 0.00009 0.00084
Cl14 0.00087 -0.00046 -0.00057
Cl15 0.00041 -0.00028 0.00200
Cl16 -0.00057 0.00003 -0.00301
Cl17 0.00070 -0.00137 0.00117
Cl18 -0.00027 -0.00002 0.00011
Cl19 0.00135 -0.01112 0.00286
Cl20 0.00050 -0.00041 0.00151
Cl21 0.00087 0.00199 -0.00029
Cl22 0.00150 0.00069 -0.00347
Cl23 0.01158 0.00019 0.00113
Cl24 0.00946 0.00051 0.00781
Cl25 0.00017 0.00014 0.00211
Cl26 0.00069 -0.00001 0.00178
Cl27 0.00027 -0.00018 0.00215
Cl28 0.00044 -0.00050 0.00041
Cl29 0.00115 0.01025 0.00358
Cl30 -0.00149 -0.00022 0.00056
Cl31 0.00010 0.00015 0.00117
Cl32 0.00028 -0.00039 -0.00082
Cl33 0.00026 -0.00045 0.00128
Cl34 0.00028 -0.00011 -0.00262
Cl35 -0.00061 0.00083 0.00119
Cl36 0.00044 -0.00011 -0.00042
Ca1 -0.00132 0.00293 0.00200
Ca2 0.00019 -0.00054 0.00143
Ca3 -0.00028 0.00039 -0.00234
Ca4 0.00045 -0.00051 -0.00176
Rb1 -0.00036 -0.00059 -0.00093
Rb2 -0.00084 0.00177 0.00271
Rb3 0.00049 -0.00006 -0.00241
Rb4 0.00077 -0.00118 -0.00046
Rb5 0.00046 -0.00071 0.00395
Rb6 0.00048 -0.00110 -0.00255
Rb7 -0.00076 -0.00072 -0.00162
Rb8 0.00068 0.00125 0.00260
Rb9 -0.00129 0.00075 -0.00135
Rb10 -0.00156 0.00042 -0.00174
Rb11 0.00061 -0.00251 0.00229
Rb12 -0.00008 0.00128 -0.00164
Sr1 0.00044 -0.00041 -0.00328
Sr2 -0.00213 -0.00078 0.00149
Sr3 0.00125 -0.00282 0.00208
Sr4 -0.00060 -0.00094 0.00047
Cd1 -0.00236 -0.00136 0.02214
Cd2 0.00035 0.00129 0.00133
Cd3 0.00028 0.00109 -0.00364
Cd4 0.00536 0.00101 0.02391

Cl4 moved by -0.00473 -0.00002 -0.01423; energy -133003.391460
Cl1 -0.00069 0.00087 0.00078
Cl2 -0.00005 0.00016 -0.00076
Cl3 0.00173 -0.00929 -0.00362
Cl4 0.00772 -0.00027 0.08142
Cl5 0.00886 0.00043 -0.00611
Cl6 0.00763 -0.00089 0.00056
Cl7 0.00005 0.00120 -0.00100
Cl8 0.00022 0.00052 -0.00088
Cl9 0.00045 -0.00043 -0.00146
Cl10 0.00037 0.00973 -0.00277
Cl11 -0.00083 -0.00027 -0.00003
Cl12 0.00055 0.00054 -0.00036
Cl13 -0.00008 -0.00001 -0.00068
Cl14 0.00070 0.00000 0.00119
Cl15 0.00032 0.00056 -0.00122
Cl16 -0.00037 0.00002 0.00201
Cl17 0.00072 -0.00068 -0.00132
Cl18 0.00020 0.00023 0.00010
Cl19 -0.00026 0.00853 -0.00373
Cl20 0.00038 -0.00001 -0.00046
Cl21 0.00050 0.00047 0.00033
Cl22 -0.00081 0.00077 0.00334
Cl23 -0.01180 -0.00012 -0.00276
Cl24 -0.00877 -0.00015 -0.00753
Cl25 -0.00026 0.00016 -0.00120
Cl26 0.00000 -0.00001 -0.00091
Cl27 0.00030 -0.00020 -0.00134
Cl28 0.00002 0.00030 0.00105
Cl29 -0.00077 -0.01058 -0.00443
Cl30 -0.00155 -0.00055 -0.00130
Cl31 0.00006 0.00021 -0.00036
Cl32 0.00029 -0.00038 -0.00066
Cl33 0.00012 -0.00088 -0.00104
Cl34 0.00042 -0.00016 0.00170
Cl35 -0.00070 0.00015 -0.00101
Cl36 0.00007 0.00028 0.00085
Ca1 -0.00139 -0.00158 -0.00030
Ca2 0.00058 -0.00034 -0.00238
Ca3 -0.00047 0.00013 0.00183
Ca4 0.00063 -0.00017 0.00215
Rb1 -0.00110 -0.00019 0.00112
Rb2 -0.00017 0.00081 -0.00315
Rb3 -0.00014 -0.00142 0.00053
Rb4 0.00004 0.00016 0.00213
Rb5 0.00111 0.00026 -0.00145
Rb6 -0.00028 -0.00157 -0.00041
Rb7 -0.00010 0.00074 0.00131
Rb8 -0.00153 -0.00101 -0.00258
Rb9 -0.00048 0.00000 0.00084
Rb10 -0.00072 0.00114 0.00072
Rb11 -0.00188 0.00026 -0.00328
Rb12 0.00058 -0.00025 0.00112
Sr1 0.00035 -0.00042 0.00268
Sr2 0.00102 -0.00059 -0.00040
Sr3 0.00123 0.00144 -0.00082
Sr4 -0.00035 0.00284 -0.00148
Cd1 0.00333 -0.00027 -0.01942
Cd2 0.00028 -0.00378 -0.00063
Cd3 0.00055 0.00110 0.00259
Cd4 -0.00579 0.00251 -0.02712

Cl5 moved by 0.01500 0.00000 0.00000; energy -133003.391381
Cl1 0.00241 0.00647 0.00125
Cl2 -0.00004 0.00061 -0.00016
Cl3 0.00028 -0.00080 -0.00069
Cl4 0.00151 -0.00008 -0.00988
Cl5 -0.08963 0.00119 -0.00042
Cl6 0.00087 -0.00080 0.00031
Cl7 -0.00008 0.00116 -0.00014
Cl8 -0.00157 0.00056 0.00013
Cl9 0.00474 -0.00050 -0.00474
Cl10 -0.00061 0.00150 -0.00040
Cl11 0.00164 -0.00551 0.00008
Cl12 0.00052 0.00009 0.00024
Cl13 -0.00010 0.00002 0.00005
Cl14 0.00096 -0.00044 0.00030
Cl15 0.00037 0.00014 0.00035
Cl16 -0.00046 0.00053 -0.00050
Cl17 0.00075 -0.00162 -0.00001
Cl18 -0.00001 0.00012 0.00011
Cl19 0.00444 -0.01142 -0.00145
Cl20 0.00032 -0.00079 0.00081
Cl21 0.00070 0.00155 0.00025
Cl22 0.00148 0.00076 0.00593
Cl23 0.00573 0.00017 -0.00015
Cl24 -0.00076 0.00015 -0.00019
Cl25 -0.00007 0.00015 0.00077
Cl26 0.00153 0.00002 0.00078
Cl27 0.00708 -0.00030 0.01048
Cl28 0.00027 -0.00044 0.00100
Cl29 0.00453 0.01050 -0.00160
Cl30 -0.00168 0.00019 -0.00011
Cl31 0.00007 0.00015 0.00040
Cl32 0.00042 -0.00039 -0.00072
Cl33 0.00018 -0.00065 0.00010
Cl34 0.00029 -0.00074 -0.00046
Cl35 -0.00075 0.00090 0.00011
Cl36 0.00023 0.00009 0.00026
Ca1 -0.00111 0.00543 0.00071
Ca2 0.02576 -0.00134 0.00410
Ca3 -0.00040 0.00078 -0.00019
Ca4 0.00056 -0.00081 0.00028
Rb1 -0.00071 -0.00040 0.00012
Rb2 -0.00165 0.00116 -0.00034
Rb3 0.00206 -0.00162 -0.00034
Rb4 0.00235 0.00022 0.00139
Rb5 -0.00034 -0.00007 0.00116
Rb6 0.00011 -0.00133 -0.00144
Rb7 -0.00045 0.00009 -0.00015
Rb8 0.00129 -0.00021 -0.00034
Rb9 -0.00253 0.00036 -0.00013
Rb10 -0.00272 0.00078 -0.00046
Rb11 0.00093 -0.00086 -0.00082
Rb12 0.00025 0.00044 -0.00024
Sr1 0.00063 -0.00044 0.00227
Sr2 -0.00091 -0.00075 -0.00139
Sr3 0.00149 -0.00515 0.00061
Sr4 -0.00048 0.00138 -0.00054
Cd1 0.00001 -0.00082 0.00305
Cd2 0.00033 -0.00172 0.00031
Cd3 0.00171 0.00096 -0.00346
Cd4 0.02824 0.00142 -0.00628

Cl5 moved by -0.01500 0.00000 0.00000; energy -133003.391386
Cl1 -0.00358 -0.00583 -0.00084
Cl2 -0.00008 -0.00013 0.00047
Cl3 0.00012 0.00054 -0.00009
Cl4 -0.00168 -0.00070 0.01026
Cl5 0.08982 -0.00022 -0.00155
Cl6 -0.00178 -0.00073 0.00026
Cl7 -0.00008 0.00116 0.00074
Cl8 0.00166 0.00049 0.00050
Cl9 -0.00407 -0.00035 0.00523
Cl10 -0.00072 0.00010 0.00014
Cl11 -0.00318 0.00612 -0.00107
Cl12 0.00048 0.00090 0.00091
Cl13 -0.00011 0.00006 0.00011
Cl14 0.00061 -0.00001 0.00031
Cl15 0.00037 0.00013 0.00043
Cl16 -0.00048 -0.00048 -0.00050
Cl17 0.00067 -0.00043 -0.00014
Cl18 -0.00006 0.00009 0.00011
Cl19 -0.00337 0.00882 0.00065
Cl20 0.00057 0.00037 0.00023
Cl21 0.00066 0.00091 -0.00021
Cl22 -0.00079 0.00070 -0.00602
Cl23 -0.00555 -0.00009 -0.00146
Cl24 0.00124 0.00021 0.00027
Cl25 -0.00003 0.00015 0.00015
Cl26 -0.00084 -0.00005 0.00008
Cl27 -0.00665 -0.00009 -0.00996
Cl28 0.00018 0.00024 0.00046
Cl29 -0.00418 -0.01082 0.00083
Cl30 -0.00136 -0.00097 -0.00063
Cl31 0.00009 0.00021 0.00042
Cl32 0.00016 -0.00039 -0.00077
Cl33 0.00020 -0.00068 0.00015
Cl34 0.00041 0.00047 -0.00046
Cl35 -0.00056 0.00009 0.00007
Cl36 0.00027 0.00008 0.00018
Ca1 -0.00160 -0.00406 0.00100
Ca2 -0.02254 0.00038 -0.00445
Ca3 -0.00036 -0.00025 -0.00033
Ca4 0.00051 0.00013 0.00011
Rb1 -0.00075 -0.00039 0.00006
Rb2 0.00065 0.00141 -0.00010
Rb3 -0.00170 0.00016 -0.00155
Rb4 -0.00154 -0.00125 0.00027
Rb5 0.00193 -0.00037 0.00133
Rb6 0.00010 -0.00133 -0.00153
Rb7 -0.00042 -0.00006 -0.00016
Rb8 -0.00216 0.00045 0.00040
Rb9 0.00076 0.00039 -0.00038
Rb10 0.00043 0.00079 -0.00056
Rb11 -0.00221 -0.00139 -0.00014
Rb12 0.00024 0.00059 -0.00028
Sr1 0.00019 -0.00039 -0.00286
Sr2 -0.00017 -0.00063 0.00246
Sr3 0.00100 0.00376 0.00067
Sr4 -0.00047 0.00051 -0.00049
Cd1 0.00166 -0.00077 -0.00246
Cd2 0.00030 -0.00077 0.00038
Cd3 -0.00092 0.00123 0.00243
Cd4 -0.03131 0.00203 0.00686

Cl5 moved by 0.00645 0.01354 0.00000; energy -133003.391812
Cl1 0.00380 0.00510 0.00130
Cl2 0.00006 0.00040 -0.00010
Cl3 0.00020 -0.00049 -0.00045
Cl4 0.00062 -0.00120 -0.00420
Cl5 -0.03811 -0.01820 0.00112
Cl6 0.00009 -0.00086 0.00029
Cl7 -0.00007 0.00110 0.00012
Cl8 -0.00061 -0.00013 0.00025
Cl9 0.00209 -0.00120 -0.00174
Cl10 -0.00061 0.00108 -0.00030
Cl11 -0.00242 0.00008 -0.00072
Cl12 0.00034 0.00037 0.00063
Cl13 -0.00012 0.00017 0.00013
Cl14 0.00074 0.00056 0.00029
Cl15 0.00035 0.00020 0.00035
Cl16 -0.00039 0.00062 -0.00054
Cl17 0.00043 -0.00059 -0.00011
Cl18 -0.00002 0.00017 0.00013
Cl19 -0.00138 -0.00182 -0.00012
Cl20 0.00019 -0.00051 0.00042
Cl21 0.00073 0.00137 0.00017
Cl22 0.00077 -0.00027 0.00228
Cl23 0.00228 -0.00045 -0.00054
Cl24 -0.00018 0.00010 -0.00006
Cl25 -0.00006 0.00009 0.00057
Cl26 0.00082 -0.00008 0.00058
Cl27 0.00310 -0.00126 0.00458
Cl28 0.00021 -0.00024 0.00079
Cl29 0.00599 0.00852 -0.00173
Cl30 -0.00141 -0.00019 -0.00006
Cl31 0.00016 0.00067 0.00013
Cl32 0.00042 0.00063 -0.00055
Cl33 0.00021 -0.00060 0.00010
Cl34 0.00027 0.00008 -0.00043
Cl35 -0.00041 0.00131 0.00013
Cl36 0.00025 0.00024 0.00019
Ca1 -0.00104 -0.00001 0.00088
Ca2 0.01044 0.00233 0.00135
Ca3 -0.00007 0.00009 -0.00020
Ca4 0.00021 -0.00085 0.00012
Rb1 -0.00073 -0.00038 0.00017
Rb2 -0.00095 0.00127 -0.00069
Rb3 0.00050 0.00335 -0.00342
Rb4 0.00105 0.00333 0.00300
Rb5 0.00026 -0.00015 0.00161
Rb6 0.00010 -0.00132 -0.00152
Rb7 -0.00043 0.00004 -0.00014
Rb8 0.00029 -0.00061 -0.00169
Rb9 -0.00152 0.00034 0.00016
Rb10 -0.00185 0.00073 -0.00087
Rb11 -0.00001 -0.00163 0.00084
Rb12 0.00025 0.00046 -0.00025
Sr1 0.00049 -0.00007 0.00073
Sr2 -0.00069 -0.00058 -0.00025
Sr3 0.00108 -0.00521 0.00073
Sr4 -0.00041 0.00097 -0.00057
Cd1 0.00049 -0.00071 0.00148
Cd2 0.00027 -0.00157 0.00035
Cd3 0.00095 0.00143 -0.00173
Cd4 0.01300 0.00401 -0.00300

Cl5 moved by -0.00645 -0.01354 0.00000; energy -133003.391803
Cl1 -0.00488 -0.00445 -0.00087
Cl2 -0.00018 0.00007 0.00040
Cl3 0.00021 0.00022 -0.00033
Cl4 -0.00079 0.00044 0.00444
Cl5 0.03777 0.01911 -0.00147
Cl6 -0.00101 -0.00066 0.00029
Cl7 -0.00007 0.00121 0.00047
Cl8 0.00069 0.00117 0.00036
Cl9 -0.00148 0.00034 0.00230
Cl10 -0.00072 0.00053 0.00004
Cl11 0.00087 0.00060 -0.00028
Cl12 0.00067 0.00063 0.00052
Cl13 -0.00009 -0.00009 0.00002
Cl14 0.00085 -0.00102 0.00032
Cl15 0.00038 0.00008 0.00044
Cl16 -0.00055 -0.00057 -0.00045
Cl17 0.00100 -0.00146 -0.00004
Cl18 -0.00005 0.00004 0.00009
Cl19 0.00248 -0.00100 -0.00070
Cl20 0.00069 0.00008 0.00062
Cl21 0.00064 0.00108 -0.00013
Cl22 -0.00007 0.00173 -0.00242
Cl23 -0.00226 0.00052 -0.00106
Cl24 0.00065 0.00025 0.00014
Cl25 -0.00004 0.00021 0.00034
Cl26 -0.00012 0.00005 0.00029
Cl27 -0.00254 0.00090 -0.00384
Cl28 0.00024 0.00004 0.00067
Cl29 -0.00576 -0.00882 0.00098
Cl30 -0.00164 -0.00058 -0.00068
Cl31 0.00000 -0.00030 0.00068
Cl32 0.00014 -0.00140 -0.00093
Cl33 0.00017 -0.00073 0.00014
Cl34 0.00043 -0.00034 -0.00050
Cl35 -0.00090 -0.00032 0.00005
Cl36 0.00025 -0.00007 0.00025
Ca1 -0.00167 0.00137 0.00082
Ca2 -0.00942 -0.00331 -0.00223
Ca3 -0.00068 0.00044 -0.00031
Ca4 0.00086 0.00018 0.00028
Rb1 -0.00073 -0.00041 0.00002
Rb2 -0.00006 0.00130 0.00025
Rb3 -0.00019 -0.00463 0.00136
Rb4 -0.00022 -0.00455 -0.00152
Rb5 0.00133 -0.00029 0.00088
Rb6 0.00010 -0.00134 -0.00144
Rb7 -0.00044 0.00000 -0.00017
Rb8 -0.00114 0.00084 0.00173
Rb9 -0.00026 0.00042 -0.00067
Rb10 -0.00043 0.00083 -0.00016
Rb11 -0.00127 -0.00061 -0.00181
Rb12 0.00024 0.00056 -0.00026
Sr1 0.00030 -0.00076 -0.00134
Sr2 -0.00038 -0.00079 0.00132
Sr3 0.00140 0.00382 0.00054
Sr4 -0.00054 0.00093 -0.00045
Cd1 0.00117 -0.00088 -0.00087
Cd2 0.00036 -0.00092 0.00034
Cd3 -0.00011 0.00076 0.00068
Cd4 -0.01322 -0.00037 0.00282

Cl5 moved by 0.00473 0.00002 0.01423; energy -133003.391820
Cl1 0.00091 0.00286 -0.00045
Cl2 -0.00022 0.00012 0.00035
Cl3 0.00014 0.00019 -0.00004
Cl4 -0.00249 -0.00049 0.00372
Cl5 -0.02841 0.00173 -0.02336
Cl6 -0.00037 -0.00077 0.00071
Cl7 -0.00018 0.00117 0.00120
Cl8 -0.00026 0.00054 0.00358
Cl9 -0.00012 -0.00041 -0.00125
Cl10 -0.00072 0.00043 0.00022
Cl11 0.00032 -0.00201 -0.00127
Cl12 0.00034 0.00062 0.00079
Cl13 -0.00011 0.00008 0.00029
Cl14 0.00084 -0.00030 -0.00001
Cl15 0.00038 0.00010 0.00106
Cl16 -0.00042 0.00023 -0.00063
Cl17 0.00060 -0.00107 -0.00054
Cl18 -0.00004 0.00012 0.00035
Cl19 0.00095 -0.00287 -0.00181
Cl20 0.00063 -0.00071 0.00099
Cl21 0.00075 0.00163 0.00045
Cl22 0.00406 0.00069 0.00590
Cl23 0.00241 0.00009 -0.00114
Cl24 0.00011 0.00017 0.00063
Cl25 0.00009 0.00014 0.00185
Cl26 0.00070 0.00001 0.00098
Cl27 0.00555 -0.00029 0.00454
Cl28 0.00031 -0.00046 0.00120
Cl29 0.00070 0.00163 -0.00191
Cl30 -0.00137 0.00014 0.00002
Cl31 0.00003 -0.00013 0.00068
Cl32 0.00030 -0.00060 -0.00125
Cl33 0.00019 -0.00065 0.00070
Cl34 0.00026 -0.00022 -0.00063
Cl35 -0.00049 0.00082 -0.00035
Cl36 0.00024 0.00000 0.00041
Ca1 -0.00140 0.00197 0.00171
Ca2 0.01498 -0.00088 0.00625
Ca3 -0.00046 0.00050 -0.00068
Ca4 0.00062 -0.00056 -0.00017
Rb1 -0.00069 -0.00029 -0.00048
Rb2 -0.00082 0.00096 -0.00014
Rb3 0.00105 -0.00353 0.00243
Rb4 0.00088 0.00160 0.00373
Rb5 0.00047 0.00013 0.00136
Rb6 0.00014 -0.00142 -0.00207
Rb7 -0.00047 0.00002 -0.00072
Rb8 0.00012 -0.00153 -0.00082
Rb9 -0.00143 0.00072 0.00019
Rb10 -0.00165 0.00044 -0.00008
Rb11 -0.00012 0.00043 -0.00131
Rb12 0.00021 0.00052 -0.00079
Sr1 0.00136 -0.00042 -0.00088
Sr2 -0.00097 -0.00077 -0.00196
Sr3 0.00138 -0.00201 0.00151
Sr4 -0.00048 0.00099 -0.00101
Cd1 0.00097 -0.00076 -0.00140
Cd2 0.00035 -0.00127 -0.00016
Cd3 -0.00022 0.00102 -0.00283
Cd4 0.00054 0.00166 0.00233

Cl5 moved by -0.00473 -0.00002 -0.01423; energy -133003.391831
Cl1 -0.00210 -0.00227 0.00084
Cl2 0.00010 0.00036 -0.00005
Cl3 0.00027 -0.00045 -0.00074
Cl4 0.00227 -0.00028 -0.00345
Cl5 0.02712 -0.00087 0.02304
Cl6 -0.00054 -0.00075 -0.00014
Cl7 0.00003 0.00114 -0.00061
Cl8 0.00036 0.00051 -0.00310
Cl9 0.00072 -0.00045 0.00182
Cl10 -0.00061 0.00118 -0.00048
Cl11 -0.00186 0.00266 0.00027
Cl12 0.00067 0.00038 0.00036
Cl13 -0.00010 0.00000 -0.00014
Cl14 0.00073 -0.00016 0.00062
Cl15 0.00035 0.00018 -0.00028
Cl16 -0.00052 -0.00017 -0.00038
Cl17 0.00082 -0.00098 0.00040
Cl18 -0.00003 0.00008 -0.00013
Cl19 0.00018 0.00005 0.00099
Cl20 0.00025 0.00029 0.00006
Cl21 0.00062 0.00083 -0.00041
Cl22 -0.00324 0.00077 -0.00587
Cl23 -0.00240 -0.00002 -0.00045
Cl24 0.00035 0.00018 -0.00055
Cl25 -0.00019 0.00016 -0.00094
Cl26 -0.00001 -0.00003 -0.00010
Cl27 -0.00511 -0.00009 -0.00383
Cl28 0.00014 0.00025 0.00026
Cl29 -0.00028 -0.00171 0.00112
Cl30 -0.00168 -0.00092 -0.00075
Cl31 0.00013 0.00049 0.00014
Cl32 0.00027 -0.00017 -0.00024
Cl33 0.00020 -0.00069 -0.00045
Cl34 0.00044 -0.00005 -0.00031
Cl35 -0.00082 0.00017 0.00054
Cl36 0.00026 0.00017 0.00003
Ca1 -0.00131 -0.00059 0.00000
Ca2 -0.01371 -0.00002 -0.00724
Ca3 -0.00029 0.00003 0.00017
Ca4 0.00046 -0.00011 0.00055
Rb1 -0.00077 -0.00050 0.00066
Rb2 -0.00019 0.00161 -0.00029
Rb3 -0.00070 0.00222 -0.00440
Rb4 -0.00006 -0.00275 -0.00214
Rb5 0.00111 -0.00057 0.00115
Rb6 0.00006 -0.00124 -0.00089
Rb7 -0.00039 0.00001 0.00042
Rb8 -0.00098 0.00175 0.00086
Rb9 -0.00034 0.00003 -0.00071
Rb10 -0.00064 0.00112 -0.00095
Rb11 -0.00116 -0.00266 0.00034
Rb12 0.00028 0.00050 0.00028
Sr1 -0.00058 -0.00041 0.00027
Sr2 -0.00011 -0.00061 0.00301
Sr3 0.00111 0.00061 -0.00024
Sr4 -0.00047 0.00091 -0.00001
Cd1 0.00068 -0.00083 0.00200
Cd2 0.00028 -0.00122 0.00086
Cd3 0.00106 0.00117 0.00179
Cd4 -0.00016 0.00178 -0.00264

Cl6 moved by 0.01500 0.00000 0.00000; energy -133003.391254
Cl1 -0.00057 -0.00013 0.00055
Cl2 0.00000 0.00061 0.00034
Cl3 0.00441 0.01035 0.00098
Cl4 0.00800 -0.00011 -0.01119
Cl5 0.00104 0.00043 -0.00063
Cl6 -0.10675 -0.00060 -0.00232
Cl7 0.00124 0.00132 0.01081
Cl8 -0.00070 0.00052 0.00018
Cl9 0.00035 -0.00043 0.00094
Cl10 0.00275 -0.00905 0.00125
Cl11 -0.00076 0.00073 -0.00017
Cl12 0.00056 0.00014 0.00077
Cl13 -0.00012 0.00004 0.00006
Cl14 0.00080 -0.00029 0.00035
Cl15 0.00039 -0.00050 0.00066
Cl16 -0.00057 -0.00049 -0.00070
Cl17 0.00071 -0.00101 -0.00008
Cl18 0.00000 -0.00003 0.00014
Cl19 0.00039 -0.00077 -0.00072
Cl20 0.00047 -0.00060 0.00031
Cl21 0.00213 -0.00338 -0.00059
Cl22 0.00457 0.00085 0.00433
Cl23 -0.00157 0.00002 -0.00057
Cl24 0.00601 0.00032 -0.00056
Cl25 -0.00005 0.00017 -0.00354
Cl26 0.00124 -0.00001 0.00033
Cl27 0.00023 -0.00019 0.00022
Cl28 0.00243 0.00490 0.00003
Cl29 0.00002 -0.00068 -0.00072
Cl30 -0.00148 -0.00004 -0.00060
Cl31 0.00010 0.00019 0.00041
Cl32 0.00028 -0.00037 -0.00074
Cl33 0.00016 -0.00018 0.00013
Cl34 0.00036 0.00037 -0.00054
Cl35 -0.00066 0.00048 0.00008
Cl36 0.00061 -0.00030 0.00011
Ca1 -0.00133 0.00018 0.00084
Ca2 0.00061 -0.00043 -0.00309
Ca3 -0.00034 0.00060 -0.00031
Ca4 0.00054 -0.00068 0.00022
Rb1 0.00057 -0.00016 0.00045
Rb2 0.00107 0.00206 -0.00076
Rb3 0.00016 -0.00078 -0.00086
Rb4 0.00038 -0.00046 0.00087
Rb5 0.00232 -0.00086 0.00081
Rb6 0.00149 -0.00155 -0.00112
Rb7 -0.00134 0.00026 -0.00002
Rb8 -0.00199 0.00010 -0.00004
Rb9 -0.00086 0.00038 -0.00026
Rb10 -0.00112 0.00077 -0.00050
Rb11 -0.00219 -0.00105 -0.00058
Rb12 -0.00077 0.00031 -0.00016
Sr1 -0.00018 -0.00042 -0.00205
Sr2 0.03241 -0.00223 -0.00864
Sr3 0.00120 -0.00021 0.00062
Sr4 -0.00032 -0.00318 -0.00059
Cd1 0.04165 -0.00139 0.01122
Cd2 0.00057 0.00372 0.00039
Cd3 0.00002 0.00110 0.00127
Cd4 0.00139 0.00168 0.00297

Cl6 moved by -0.01500 0.00000 0.00000; energy -133003.391273
Cl1 -0.00062 0.00070 -0.00014
Cl2 -0.00011 -0.00013 -0.00004
Cl3 -0.00397 -0.01043 -0.00175
Cl4 -0.00802 -0.00065 0.01119
Cl5 -0.00161 0.00047 0.00008
Cl6 0.10475 -0.00103 0.00091
Cl7 -0.00142 0.00099 -0.01010
Cl8 0.00078 0.00053 0.00042
Cl9 0.00026 -0.00042 -0.00038
Cl10 -0.00406 0.01049 -0.00149
Cl11 -0.00077 -0.00007 -0.00083
Cl12 0.00045 0.00085 0.00039
Cl13 -0.00010 0.00004 0.00010
Cl14 0.00077 -0.00018 0.00027
Cl15 0.00034 0.00078 0.00014
Cl16 -0.00037 0.00055 -0.00032
Cl17 0.00072 -0.00104 -0.00006
Cl18 -0.00007 0.00024 0.00008
Cl19 0.00071 -0.00200 -0.00010
Cl20 0.00041 0.00018 0.00074
Cl21 -0.00076 0.00587 0.00063
Cl22 -0.00393 0.00062 -0.00453
Cl23 0.00157 0.00005 -0.00099
Cl24 -0.00573 0.00002 0.00063
Cl25 -0.00003 0.00014 0.00447
Cl26 -0.00054 -0.00002 0.00055
Cl27 0.00032 -0.00019 0.00054
Cl28 -0.00198 -0.00515 0.00144
Cl29 0.00036 0.00055 -0.00006
Cl30 -0.00156 -0.00074 -0.00014
Cl31 0.00006 0.00018 0.00041
Cl32 0.00029 -0.00040 -0.00074
Cl33 0.00022 -0.00116 0.00011
Cl34 0.00034 -0.00063 -0.00040
Cl35 -0.00066 0.00051 0.00011
Cl36 -0.00011 0.00046 0.00032
Ca1 -0.00138 0.00118 0.00086
Ca2 0.00012 -0.00045 0.00217
Ca3 -0.00041 -0.00008 -0.00021
Ca4 0.00054 0.00001 0.00017
Rb1 -0.00204 -0.00062 -0.00025
Rb2 -0.00207 0.00051 0.00033
Rb3 0.00020 -0.00070 -0.00102
Rb4 0.00043 -0.00055 0.00079
Rb5 -0.00074 0.00043 0.00171
Rb6 -0.00129 -0.00113 -0.00183
Rb7 0.00048 -0.00023 -0.00029
Rb8 0.00113 0.00011 0.00008
Rb9 -0.00091 0.00037 -0.00026
Rb10 -0.00116 0.00079 -0.00053
Rb11 0.00091 -0.00117 -0.00039
Rb12 0.00126 0.00071 -0.00036
Sr1 0.00096 -0.00041 0.00145
Sr2 -0.03604 0.00097 0.01059
Sr3 0.00128 -0.00118 0.00065
Sr4 -0.00063 0.00508 -0.00043
Cd1 -0.03630 -0.00024 -0.00948
Cd2 0.00007 -0.00620 0.00032
Cd3 0.00082 0.00109 -0.00232
Cd4 -0.00116 0.00176 -0.00323

Cl6 moved by 0.00645 0.01354 0.00000; energy -133003.391753
Cl1 -0.00077 0.00010 0.00014
Cl2 0.00000 0.00040 0.00029
Cl3 0.00626 0.00891 0.00120
Cl4 0.00328 -0.00148 -0.00453
Cl5 0.00025 0.00035 -0.00042
Cl6 -0.04589 -0.02193 -0.00193
Cl7 0.00050 -0.00004 0.00468
Cl8 -0.00026 0.00047 0.00025
Cl9 0.00032 -0.00049 0.00055
Cl10 -0.00257 0.00086 -0.00049
Cl11 -0.00057 0.00050 -0.00017
Cl12 0.00050 0.00033 0.00060
Cl13 -0.00010 0.00019 0.00001
Cl14 0.00080 0.00034 0.00002
Cl15 0.00031 0.00030 0.00038
Cl16 -0.00081 0.00055 -0.00058
Cl17 0.00073 -0.00096 -0.00011
Cl18 0.00009 0.00087 0.00009
Cl19 0.00068 -0.00118 -0.00075
Cl20 0.00043 -0.00038 0.00048
Cl21 -0.00062 0.00090 0.00024
Cl22 0.00211 0.00005 0.00172
Cl23 -0.00065 -0.00063 -0.00074
Cl24 0.00255 -0.00022 -0.00017
Cl25 -0.00006 -0.00039 -0.00112
Cl26 0.00071 -0.00008 0.00039
Cl27 0.00026 -0.00025 0.00031
Cl28 0.00368 0.00370 -0.00014
Cl29 -0.00009 -0.00041 -0.00031
Cl30 -0.00148 -0.00028 -0.00050
Cl31 0.00007 0.00024 0.00042
Cl32 0.00030 -0.00022 -0.00066
Cl33 0.00023 -0.00008 0.00016
Cl34 0.00072 0.00080 -0.00057
Cl35 -0.00068 0.00055 0.00008
Cl36 0.00004 0.00091 0.00040
Ca1 -0.00172 0.00010 0.00082
Ca2 0.00047 -0.00002 -0.00155
Ca3 -0.00032 0.00028 -0.00023
Ca4 0.00048 -0.00060 0.00020
Rb1 -0.00017 -0.00089 -0.00108
Rb2 0.00012 0.00728 -0.00381
Rb3 0.00017 -0.00078 -0.00089
Rb4 0.00039 -0.00050 0.00084
Rb5 0.00150 0.00616 0.00550
Rb6 0.00068 -0.00199 0.00008
Rb7 -0.00087 0.00009 -0.00047
Rb8 -0.00118 0.00005 0.00033
Rb9 -0.00088 0.00040 -0.00019
Rb10 -0.00113 0.00080 -0.00058
Rb11 -0.00121 -0.00111 -0.00088
Rb12 -0.00013 0.00046 0.00015
Sr1 0.00016 -0.00029 -0.00104
Sr2 0.01290 0.00067 -0.00322
Sr3 0.00164 -0.00093 0.00051
Sr4 -0.00068 -0.00344 -0.00050
Cd1 0.01798 0.00054 0.00491
Cd2 0.00062 -0.00184 0.00049
Cd3 0.00026 0.00118 0.00019
Cd4 0.00062 0.00212 0.00115

Cl6 moved by -0.00645 -0.01354 0.00000; energy -133003.391780
Cl1 -0.00042 0.00046 0.00026
Cl2 -0.00011 0.00008 0.00001
Cl3 -0.00569 -0.00900 -0.00194
Cl4 -0.00346 0.00069 0.00480
Cl5 -0.00082 0.00054 -0.00012
Cl6 0.04467 0.02041 0.00280
Cl7 -0.00067 0.00234 -0.00413
Cl8 0.00034 0.00058 0.00034
Cl9 0.00029 -0.00036 0.00001
Cl10 0.00125 0.00080 0.00024
Cl11 -0.00098 0.00017 -0.00082
Cl12 0.00051 0.00066 0.00055
Cl13 -0.00011 -0.00011 0.00015
Cl14 0.00078 -0.00080 0.00059
Cl15 0.00042 -0.00003 0.00041
Cl16 -0.00012 -0.00050 -0.00041
Cl17 0.00069 -0.00109 -0.00004
Cl18 -0.00015 -0.00066 0.00012
Cl19 0.00042 -0.00160 -0.00007
Cl20 0.00046 -0.00005 0.00056
Cl21 0.00199 0.00154 -0.00020
Cl22 -0.00141 0.00143 -0.00185
Cl23 0.00067 0.00071 -0.00084
Cl24 -0.00208 0.00057 0.00026
Cl25 -0.00003 0.00070 0.00202
Cl26 -0.00001 0.00006 0.00048
Cl27 0.00030 -0.00013 0.00044
Cl28 -0.00332 -0.00397 0.00163
Cl29 0.00048 0.00028 -0.00048
Cl30 -0.00156 -0.00049 -0.00023
Cl31 0.00008 0.00012 0.00039
Cl32 0.00027 -0.00055 -0.00083
Cl33 0.00016 -0.00126 0.00009
Cl34 -0.00002 -0.00107 -0.00037
Cl35 -0.00064 0.00044 0.00011
Cl36 0.00045 -0.00074 0.00004
Ca1 -0.00099 0.00126 0.00090
Ca2 0.00028 -0.00086 0.00062
Ca3 -0.00043 0.00025 -0.00028
Ca4 0.00059 -0.00007 0.00018
Rb1 -0.00129 0.00011 0.00126
Rb2 -0.00115 -0.00442 0.00313
Rb3 0.00019 -0.00071 -0.00099
Rb4 0.00041 -0.00051 0.00083
Rb5 0.00011 -0.00691 -0.00328
Rb6 -0.00048 -0.00068 -0.00305
Rb7 0.00000 -0.00005 0.00016
Rb8 0.00031 0.00017 -0.00029
Rb9 -0.00089 0.00036 -0.00033
Rb10 -0.00115 0.00076 -0.00045
Rb11 -0.00006 -0.00112 -0.00009
Rb12 0.00063 0.00055 -0.00067
Sr1 0.00063 -0.00054 0.00045
Sr2 -0.01417 -0.00190 0.00436
Sr3 0.00084 -0.00045 0.00076
Sr4 -0.00027 0.00534 -0.00052
Cd1 -0.01589 -0.00239 -0.00418
Cd2 0.00001 -0.00066 0.00021
Cd3 0.00057 0.00101 -0.00123
Cd4 -0.00042 0.00132 -0.00145

Cl6 moved by 0.00473 0.00002 0.01423; energy -133003.391783
Cl1 -0.00037 -0.00010 0.00060
Cl2 0.00005 0.00072 0.00061
Cl3 0.00255 0.00518 -0.00110
Cl4 -0.00143 -0.00033 -0.00238
Cl5 0.00015 0.00043 0.00004
Cl6 -0.03605 -0.00245 -0.02653
Cl7 0.00412 0.00131 0.01182
Cl8 -0.00031 0.00053 0.00087
Cl9 0.00050 -0.00043 0.00173
Cl10 0.00126 -0.00426 -0.00061
Cl11 -0.00057 0.00070 -0.00008
Cl12 0.00060 0.00003 0.00106
Cl13 -0.00010 -0.00006 0.00028
Cl14 0.00080 -0.00060 0.00057
Cl15 0.00034 -0.00004 0.00044
Cl16 -0.00076 0.00008 -0.00131
Cl17 0.00070 -0.00103 0.00052
Cl18 -0.00004 0.00002 -0.00017
Cl19 0.00027 -0.00150 -0.00016
Cl20 0.00039 -0.00005 0.00084
Cl21 0.00079 0.00048 -0.00092
Cl22 0.00352 0.00075 0.00117
Cl23 -0.00065 0.00000 0.00257
Cl24 0.00096 0.00016 -0.00065
Cl25 -0.00139 0.00019 0.00141
Cl26 0.00067 -0.00002 0.00080
Cl27 0.00015 -0.00019 0.00154
Cl28 0.00039 0.00078 -0.00035
Cl29 -0.00009 0.00004 -0.00016
Cl30 -0.00158 -0.00055 -0.00005
Cl31 0.00009 0.00021 0.00066
Cl32 0.00029 -0.00032 -0.00051
Cl33 0.00024 -0.00045 0.00007
Cl34 0.00056 0.00028 -0.00100
Cl35 -0.00064 0.00049 0.00066
Cl36 0.00049 -0.00025 -0.00032
Ca1 -0.00126 0.00055 0.00045
Ca2 -0.00048 -0.00045 -0.00251
Ca3 -0.00038 0.00043 -0.00080
Ca4 0.00055 -0.00050 -0.00033
Rb1 -0.00024 -0.00170 -0.00053
Rb2 0.00002 -0.00166 0.00297
Rb3 0.00019 -0.00077 -0.00147
Rb4 0.00041 -0.00048 0.00031
Rb5 0.00136 0.00388 0.00544
Rb6 0.00060 0.00009 -0.00215
Rb7 -0.00078 -0.00017 -0.00009
Rb8 -0.00090 0.00045 0.00046
Rb9 -0.00090 0.00050 -0.00084
Rb10 -0.00115 0.00067 -0.00113
Rb11 -0.00110 -0.00145 0.00001
Rb12 -0.00017 0.00073 -0.00019
Sr1 -0.00024 -0.00042 -0.00303
Sr2 -0.00129 -0.00066 0.00315
Sr3 0.00116 -0.00059 0.00029
Sr4 -0.00039 -0.00045 0.00036
Cd1 0.02658 -0.00107 0.00899
Cd2 0.00036 0.00053 0.00122
Cd3 0.00060 0.00109 -0.00192
Cd4 0.00154 0.00175 -0.00059

Cl6 moved by -0.00473 -0.00002 -0.01423; energy -133003.391781
Cl1 -0.00083 0.00068 -0.00020
Cl2 -0.00016 -0.00024 -0.00031
Cl3 -0.00214 -0.00543 0.00030
Cl4 0.00123 -0.00044 0.00270
Cl5 -0.00073 0.00046 -0.00057
Cl6 0.03373 0.00099 0.02727
Cl7 -0.00414 0.00101 -0.01094
Cl8 0.00039 0.00052 -0.00027
Cl9 0.00011 -0.00042 -0.00117
Cl10 -0.00259 0.00585 0.00034
Cl11 -0.00097 -0.00004 -0.00092
Cl12 0.00041 0.00096 0.00010
Cl13 -0.00011 0.00013 -0.00012
Cl14 0.00077 0.00014 0.00004
Cl15 0.00040 0.00032 0.00034
Cl16 -0.00018 -0.00003 0.00031
Cl17 0.00072 -0.00102 -0.00067
Cl18 -0.00003 0.00018 0.00038
Cl19 0.00083 -0.00127 -0.00066
Cl20 0.00050 -0.00037 0.00020
Cl21 0.00058 0.00195 0.00096
Cl22 -0.00289 0.00071 -0.00132
Cl23 0.00067 0.00008 -0.00426
Cl24 -0.00047 0.00019 0.00072
Cl25 0.00128 0.00012 -0.00049
Cl26 0.00003 -0.00001 0.00007
Cl27 0.00041 -0.00020 -0.00080
Cl28 0.00008 -0.00096 0.00182
Cl29 0.00048 -0.00016 -0.00063
Cl30 -0.00146 -0.00022 -0.00069
Cl31 0.00007 0.00016 0.00016
Cl32 0.00029 -0.00046 -0.00097
Cl33 0.00015 -0.00088 0.00017
Cl34 0.00014 -0.00055 0.00007
Cl35 -0.00068 0.00050 -0.00047
Cl36 0.00001 0.00042 0.00076
Ca1 -0.00145 0.00082 0.00126
Ca2 0.00125 -0.00044 0.00159
Ca3 -0.00037 0.00010 0.00029
Ca4 0.00052 -0.00017 0.00072
Rb1 -0.00121 0.00090 0.00072
Rb2 -0.00100 0.00438 -0.00348
Rb3 0.00016 -0.00071 -0.00041
Rb4 0.00040 -0.00054 0.00136
Rb5 0.00024 -0.00451 -0.00303
Rb6 -0.00039 -0.00275 -0.00080
Rb7 -0.00009 0.00021 -0.00021
Rb8 0.00004 -0.00023 -0.00043
Rb9 -0.00087 0.00025 0.00033
Rb10 -0.00114 0.00089 0.00010
Rb11 -0.00018 -0.00078 -0.00099
Rb12 0.00066 0.00029 -0.00032
Sr1 0.00103 -0.00040 0.00242
Sr2 0.00046 -0.00073 -0.00218
Sr3 0.00133 -0.00080 0.00098
Sr4 -0.00056 0.00235 -0.00138
Cd1 -0.02387 -0.00053 -0.00847
Cd2 0.00028 -0.00302 -0.00053
Cd3 0.00024 0.00110 0.00088
Cd4 -0.00137 0.00169 0.00029

Cl7 moved by 0.01500 0.00000 0.00000; energy -133003.391868
Cl1 -0.00059 0.00032 0.00020
Cl2 -0.00061 0.00094 0.00055
Cl3 -0.00059 0.00199 -0.00147
Cl4 -0.00038 -0.00040 0.00010
Cl5 -0.00028 0.00045 -0.00038
Cl6 0.00089 -0.00075 0.00417
Cl7 -0.02491 -0.00049 0.00206
Cl8 0.00005 0.00051 -0.00118
Cl9 0.00051 -0.00045 0.00109
Cl10 -0.00135 -0.00149 -0.00105
Cl11 -0.00077 0.00029 -0.00049
Cl12 -0.00009 -0.00017 0.00096
Cl13 -0.00016 0.00043 -0.00013
Cl14 0.00079 -0.00026 0.00029
Cl15 0.00053 -0.00033 0.00056
Cl16 -0.00051 -0.00007 -0.00061
Cl17 0.00071 -0.00107 -0.00013
Cl18 -0.00014 0.00045 0.00036
Cl19 0.00054 -0.00135 -0.00045
Cl20 0.00083 -0.00028 0.00033
Cl21 0.00112 0.00123 0.00020
Cl22 0.00068 0.00073 -0.00016
Cl23 -0.00001 0.00003 -0.00064
Cl24 0.00913 0.00037 -0.00375
Cl25 0.00503 0.00010 -0.00027
Cl26 0.00327 0.00002 0.00175
Cl27 0.00049 -0.00018 0.00053
Cl28 0.00075 -0.00006 0.00094
Cl29 0.00018 -0.00009 -0.00043
Cl30 -0.00112 -0.00035 -0.00058
Cl31 0.00006 0.00010 0.00034
Cl32 0.00028 -0.00041 -0.00078
Cl33 0.00015 -0.00084 0.00018
Cl34 0.00037 -0.00005 -0.00050
Cl35 -0.00064 0.00056 0.00003
Cl36 0.00032 -0.00002 0.00027
Ca1 -0.00135 0.00069 0.00092
Ca2 0.00042 -0.00044 -0.00061
Ca3 -0.00031 0.00063 -0.00009
Ca4 0.00045 -0.00071 0.00037
Rb1 0.00146 -0.00220 -0.00021
Rb2 -0.00040 0.00152 -0.00034
Rb3 0.00022 -0.00061 -0.00076
Rb4 0.00049 -0.00063 0.00099
Rb5 0.00088 -0.00045 0.00112
Rb6 0.00344 0.00197 -0.00181
Rb7 -0.00158 -0.00132 -0.00033
Rb8 -0.00050 -0.00005 0.00022
Rb9 -0.00098 0.00025 -0.00031
Rb10 -0.00124 0.00091 -0.00058
Rb11 -0.00072 -0.00095 -0.00027
Rb12 -0.00090 0.00206 -0.00037
Sr1 0.00464 -0.00028 0.01124
Sr2 -0.00360 -0.00067 -0.00033
Sr3 0.00124 -0.00071 0.00072
Sr4 -0.00053 0.00047 -0.00078
Cd1 0.00558 -0.00105 -0.01136
Cd2 0.00040 -0.00060 0.00005
Cd3 -0.00180 0.00107 0.00060
Cd4 0.00014 0.00172 -0.00002

Cl7 moved by -0.01500 0.00000 0.00000; energy -133003.391868
Cl1 -0.00060 0.00025 0.00020
Cl2 0.00049 -0.00048 -0.00025
Cl3 0.00098 -0.00229 0.00070
Cl4 0.00020 -0.00037 0.00016
Cl5 -0.00028 0.00045 -0.00015
Cl6 -0.00177 -0.00077 -0.00364
Cl7 0.02519 0.00286 -0.00129
Cl8 0.00003 0.00054 0.00179
Cl9 0.00009 -0.00040 -0.00055
Cl10 0.00001 0.00313 0.00081
Cl11 -0.00077 0.00038 -0.00050
Cl12 0.00109 0.00117 0.00018
Cl13 -0.00006 -0.00036 0.00028
Cl14 0.00078 -0.00020 0.00032
Cl15 0.00020 0.00061 0.00022
Cl16 -0.00042 0.00012 -0.00039
Cl17 0.00072 -0.00098 -0.00001
Cl18 0.00007 -0.00025 -0.00015
Cl19 0.00056 -0.00142 -0.00037
Cl20 0.00006 -0.00014 0.00071
Cl21 0.00024 0.00123 -0.00017
Cl22 0.00004 0.00074 0.00003
Cl23 0.00002 0.00004 -0.00096
Cl24 -0.00849 -0.00002 0.00372
Cl25 -0.00529 0.00021 0.00120
Cl26 -0.00255 -0.00004 -0.00085
Cl27 0.00007 -0.00020 0.00022
Cl28 -0.00030 -0.00015 0.00052
Cl29 0.00021 -0.00004 -0.00036
Cl30 -0.00193 -0.00043 -0.00015
Cl31 0.00010 0.00026 0.00047
Cl32 0.00029 -0.00037 -0.00071
Cl33 0.00023 -0.00050 0.00006
Cl34 0.00033 -0.00022 -0.00043
Cl35 -0.00067 0.00043 0.00016
Cl36 0.00018 0.00019 0.00017
Ca1 -0.00136 0.00067 0.00078
Ca2 0.00034 -0.00044 -0.00031
Ca3 -0.00044 -0.00011 -0.00042
Ca4 0.00062 0.00005 0.00002
Rb1 -0.00298 0.00153 0.00040
Rb2 -0.00060 0.00105 -0.00010
Rb3 0.00013 -0.00088 -0.00112
Rb4 0.00031 -0.00038 0.00067
Rb5 0.00070 0.00002 0.00138
Rb6 -0.00331 -0.00480 -0.00114
Rb7 0.00071 0.00134 0.00003
Rb8 -0.00036 0.00026 -0.00018
Rb9 -0.00079 0.00051 -0.00021
Rb10 -0.00104 0.00065 -0.00045
Rb11 -0.00056 -0.00128 -0.00070
Rb12 0.00140 -0.00103 -0.00013
Sr1 -0.00401 -0.00055 -0.01189
Sr2 0.00251 -0.00071 0.00142
Sr3 0.00125 -0.00068 0.00055
Sr4 -0.00042 0.00143 -0.00024
Cd1 -0.00409 -0.00054 0.01187
Cd2 0.00023 -0.00191 0.00065
Cd3 0.00263 0.00111 -0.00166
Cd4 0.00005 0.00172 -0.00027

Cl7 moved by 0.00645 0.01354 0.00000; energy -133003.391903
Cl1 -0.00060 0.00032 0.00024
Cl2 0.00027 0.00212 0.00254
Cl3 0.00094 0.00477 -0.00499
Cl4 -0.00020 -0.00073 0.00007
Cl5 -0.00029 0.00039 -0.00030
Cl6 0.00029 -0.00201 0.00208
Cl7 -0.01205 -0.01790 0.00032
Cl8 -0.00005 -0.00006 -0.00026
Cl9 0.00042 -0.00052 0.00078
Cl10 -0.00198 0.00413 0.00297
Cl11 -0.00078 0.00031 -0.00052
Cl12 -0.00023 0.00162 -0.00147
Cl13 0.00021 0.00090 -0.00025
Cl14 0.00075 -0.00018 0.00031
Cl15 0.00002 0.00086 0.00031
Cl16 -0.00040 0.00033 -0.00014
Cl17 0.00074 -0.00083 -0.00030
Cl18 0.00037 0.00100 0.00039
Cl19 0.00055 -0.00137 -0.00046
Cl20 0.00044 -0.00015 0.00060
Cl21 0.00069 0.00139 -0.00009
Cl22 0.00050 0.00065 -0.00008
Cl23 0.00000 -0.00003 -0.00071
Cl24 0.00397 -0.00100 -0.00161
Cl25 0.00206 -0.00066 0.00012
Cl26 0.00163 -0.00055 0.00098
Cl27 0.00036 -0.00026 0.00047
Cl28 0.00062 0.00008 0.00100
Cl29 0.00018 -0.00012 -0.00036
Cl30 -0.00120 -0.00034 -0.00062
Cl31 -0.00031 0.00054 0.00043
Cl32 0.00028 -0.00034 -0.00075
Cl33 0.00031 0.00008 0.00017
Cl34 0.00044 0.00018 -0.00069
Cl35 -0.00058 0.00076 0.00028
Cl36 -0.00035 0.00054 0.00024
Ca1 -0.00129 0.00059 0.00107
Ca2 0.00041 -0.00034 -0.00058
Ca3 -0.00011 -0.00092 -0.00013
Ca4 0.00023 -0.00186 0.00019
Rb1 -0.00156 0.00245 0.00037
Rb2 -0.00021 0.00139 0.00000
Rb3 0.00034 -0.00069 -0.00106
Rb4 0.00027 -0.00052 0.00110
Rb5 0.00061 -0.00028 0.00091
Rb6 0.00477 0.00546 -0.00196
Rb7 -0.00226 -0.00122 -0.00022
Rb8 -0.00074 0.00004 0.00031
Rb9 -0.00112 0.00031 -0.00046
Rb10 -0.00102 0.00086 -0.00039
Rb11 -0.00044 -0.00100 -0.00065
Rb12 0.00127 0.00048 -0.00027
Sr1 0.00224 0.00171 0.00488
Sr2 -0.00184 -0.00024 0.00023
Sr3 0.00130 -0.00080 0.00040
Sr4 -0.00075 -0.00098 -0.00057
Cd1 0.00270 0.00123 -0.00407
Cd2 0.00054 -0.00279 0.00032
Cd3 -0.00049 0.00139 -0.00004
Cd4 0.00012 0.00182 -0.00011

Cl7 moved by -0.00645 -0.01354 0.00000; energy -133003.391869
Cl1 -0.00059 0.00024 0.00016
Cl2 -0.00038 -0.00163 -0.00219
Cl3 -0.00053 -0.00498 0.00410
Cl4 0.00002 -0.00004 0.00019
Cl5 -0.00028 0.00050 -0.00023
Cl6 -0.00116 0.00050 -0.00147
Cl7 0.01253 0.02077 0.00032
Cl8 0.00014 0.00111 0.00085
Cl9 0.00019 -0.00033 -0.00024
Cl10 0.00067 -0.00252 -0.00328
Cl11 -0.00076 0.00036 -0.00047
Cl12 0.00125 -0.00064 0.00265
Cl13 -0.00042 -0.00083 0.00041
Cl14 0.00082 -0.00029 0.00030
Cl15 0.00072 -0.00058 0.00048
Cl16 -0.00054 -0.00028 -0.00087
Cl17 0.00069 -0.00123 0.00016
Cl18 -0.00043 -0.00080 -0.00018
Cl19 0.00056 -0.00140 -0.00036
Cl20 0.00044 -0.00028 0.00044
Cl21 0.00067 0.00106 0.00013
Cl22 0.00022 0.00081 -0.00004
Cl23 0.00001 0.00010 -0.00088
Cl24 -0.00353 0.00133 0.00169
Cl25 -0.00218 0.00097 0.00079
Cl26 -0.00095 0.00052 -0.00011
Cl27 0.00019 -0.00013 0.00028
Cl28 -0.00017 -0.00028 0.00045
Cl29 0.00021 -0.00001 -0.00042
Cl30 -0.00185 -0.00042 -0.00012
Cl31 0.00047 -0.00017 0.00038
Cl32 0.00029 -0.00043 -0.00074
Cl33 0.00007 -0.00141 0.00007
Cl34 0.00026 -0.00044 -0.00024
Cl35 -0.00073 0.00023 -0.00009
Cl36 0.00085 -0.00037 0.00020
Ca1 -0.00142 0.00077 0.00064
Ca2 0.00035 -0.00054 -0.00034
Ca3 -0.00065 0.00145 -0.00038
Ca4 0.00085 0.00119 0.00019
Rb1 0.00001 -0.00316 -0.00018
Rb2 -0.00078 0.00118 -0.00043
Rb3 0.00001 -0.00079 -0.00082
Rb4 0.00053 -0.00050 0.00056
Rb5 0.00098 -0.00016 0.00159
Rb6 -0.00496 -0.00867 -0.00096
Rb7 0.00138 0.00125 -0.00008
Rb8 -0.00013 0.00018 -0.00027
Rb9 -0.00065 0.00045 -0.00006
Rb10 -0.00126 0.00069 -0.00065
Rb11 -0.00084 -0.00124 -0.00033
Rb12 -0.00078 0.00053 -0.00024
Sr1 -0.00154 -0.00260 -0.00567
Sr2 0.00077 -0.00114 0.00084
Sr3 0.00119 -0.00059 0.00087
Sr4 -0.00020 0.00287 -0.00045
Cd1 -0.00113 -0.00289 0.00484
Cd2 0.00008 0.00030 0.00038
Cd3 0.00132 0.00079 -0.00100
Cd4 0.00008 0.00162 -0.00018

Cl7 moved by 0.00473 0.00002 0.01423; energy -133003.391357
Cl1 -0.00061 0.00056 0.00110
Cl2 0.00039 0.00470 0.00141
Cl3 -0.00134 -0.00866 0.00270
Cl4 -0.00020 -0.00037 0.00143
Cl5 -0.00071 0.00047 0.00075
Cl6 0.00975 -0.00086 0.00947
Cl7 -0.00717 -0.00015 -0.09636
Cl8 -0.00391 0.00058 0.00214
Cl9 0.00130 -0.00055 0.00714
Cl10 -0.00209 0.00960 0.00203
Cl11 -0.00076 0.00004 0.00040
Cl12 0.00091 -0.00401 0.00198
Cl13 -0.00009 0.00014 -0.00052
Cl14 0.00075 -0.00030 0.00097
Cl15 0.00032 0.00016 -0.00179
Cl16 -0.00037 0.00044 0.00082
Cl17 0.00075 -0.00125 0.00082
Cl18 0.00012 0.00023 -0.00054
Cl19 0.00051 -0.00143 0.00042
Cl20 0.00047 0.00035 0.00014
Cl21 0.00086 0.00055 -0.00044
Cl22 0.00067 0.00076 0.00148
Cl23 0.00030 0.00004 0.00055
Cl24 -0.00696 -0.00002 -0.00067
Cl25 0.00094 0.00017 -0.00312
Cl26 0.00505 -0.00002 0.00063
Cl27 0.00022 -0.00015 0.00215
Cl28 0.00045 0.00025 0.00031
Cl29 0.00016 -0.00003 0.00043
Cl30 -0.00149 -0.00098 -0.00067
Cl31 0.00006 0.00014 0.00030
Cl32 0.00031 -0.00038 -0.00010
Cl33 0.00018 -0.00064 -0.00165
Cl34 0.00041 -0.00037 0.00055
Cl35 -0.00069 0.00072 0.00102
Cl36 -0.00001 0.00022 0.00016
Ca1 -0.00139 0.00086 -0.00083
Ca2 0.00075 -0.00049 -0.00395
Ca3 -0.00042 0.00193 0.00071
Ca4 0.00060 -0.00194 0.00095
Rb1 0.00030 -0.00148 0.00238
Rb2 -0.00080 0.00205 -0.00164
Rb3 0.00053 -0.00125 -0.00193
Rb4 0.00079 0.00001 -0.00018
Rb5 0.00054 -0.00099 -0.00003
Rb6 0.00135 0.00014 0.00093
Rb7 -0.00112 -0.00060 0.00207
Rb8 -0.00006 0.00027 -0.00088
Rb9 -0.00139 -0.00012 -0.00111
Rb10 -0.00164 0.00128 -0.00141
Rb11 -0.00028 -0.00132 -0.00142
Rb12 -0.00037 0.00118 0.00198
Sr1 0.01043 0.00031 0.04112
Sr2 -0.00224 -0.00057 0.00218
Sr3 0.00131 -0.00084 -0.00113
Sr4 -0.00049 0.00266 0.00052
Cd1 -0.00564 -0.00030 0.02704
Cd2 0.00020 -0.00354 0.00147
Cd3 0.00043 0.00104 0.00054
Cd4 0.00014 0.00175 -0.00284

Cl7 moved by -0.00473 -0.00002 -0.01423; energy -133003.391355
Cl1 -0.00058 0.00001 -0.00070
Cl2 -0.00050 -0.00418 -0.00110
Cl3 0.00177 0.00850 -0.00351
Cl4 0.00002 -0.00040 -0.00110
Cl5 0.00013 0.00043 -0.00128
Cl6 -0.01094 -0.00067 -0.00916
Cl7 0.00551 0.00244 0.09630
Cl8 0.00395 0.00047 -0.00154
Cl9 -0.00067 -0.00031 -0.00646
Cl10 0.00078 -0.00809 -0.00229
Cl11 -0.00079 0.00061 -0.00139
Cl12 0.00009 0.00496 -0.00083
Cl13 -0.00013 -0.00006 0.00066
Cl14 0.00082 -0.00016 -0.00036
Cl15 0.00042 0.00012 0.00257
Cl16 -0.00057 -0.00038 -0.00182
Cl17 0.00068 -0.00081 -0.00097
Cl18 -0.00019 -0.00002 0.00076
Cl19 0.00059 -0.00134 -0.00124
Cl20 0.00042 -0.00077 0.00089
Cl21 0.00050 0.00190 0.00048
Cl22 0.00003 0.00070 -0.00159
Cl23 -0.00028 0.00003 -0.00214
Cl24 0.00743 0.00037 0.00080
Cl25 -0.00100 0.00013 0.00402
Cl26 -0.00430 0.00000 0.00023
Cl27 0.00034 -0.00023 -0.00140
Cl28 0.00000 -0.00045 0.00116
Cl29 0.00023 -0.00010 -0.00122
Cl30 -0.00155 0.00020 -0.00008
Cl31 0.00010 0.00022 0.00051
Cl32 0.00027 -0.00039 -0.00139
Cl33 0.00020 -0.00069 0.00189
Cl34 0.00029 0.00010 -0.00148
Cl35 -0.00063 0.00027 -0.00083
Cl36 0.00052 -0.00006 0.00028
Ca1 -0.00132 0.00050 0.00253
Ca2 0.00002 -0.00039 0.00299
Ca3 -0.00033 -0.00139 -0.00121
Ca4 0.00048 0.00126 -0.00054
Rb1 -0.00176 0.00071 -0.00218
Rb2 -0.00020 0.00051 0.00120
Rb3 -0.00017 -0.00024 0.00005
Rb4 0.00002 -0.00102 0.00184
Rb5 0.00104 0.00056 0.00253
Rb6 -0.00114 -0.00281 -0.00387
Rb7 0.00026 0.00064 -0.00236
Rb8 -0.00080 -0.00005 0.00090
Rb9 -0.00038 0.00086 0.00060
Rb10 -0.00065 0.00029 0.00038
Rb11 -0.00100 -0.00092 0.00043
Rb12 0.00087 -0.00018 -0.00248
Sr1 -0.00891 -0.00108 -0.03875
Sr2 0.00119 -0.00081 -0.00115
Sr3 0.00117 -0.00056 0.00240
Sr4 -0.00046 -0.00076 -0.00155
Cd1 0.00818 -0.00134 -0.02869
Cd2 0.00044 0.00105 -0.00079
Cd3 0.00040 0.00114 -0.00155
Cd4 0.00005 0.00169 0.00253

Cl8 moved by 0.01500 0.00000 0.00000; energy -133003.391267
Cl1 -0.00058 0.00066 0.00054
Cl2 0.00172 0.00490 -0.00049
Cl3 0.00024 0.00023 -0.00065
Cl4 -0.00014 -0.00038 -0.00004
Cl5 -0.00190 0.00050 -0.00008
Cl6 -0.00120 -0.00074 0.00016
Cl7 -0.00007 0.00105 -0.00386
Cl8 -0.10517 0.00081 -0.00007
Cl9 0.00452 -0.00054 0.00473
Cl10 -0.00062 0.00040 -0.00035
Cl11 -0.00075 -0.00009 -0.00015
Cl12 0.00221 -0.00419 -0.00001
Cl13 0.00005 -0.00004 0.00010
Cl14 0.00078 -0.00026 0.00032
Cl15 0.00032 -0.00037 0.00042
Cl16 -0.00047 0.00002 -0.00053
Cl17 0.00075 -0.00159 -0.00014
Cl18 -0.00003 0.00008 0.00008
Cl19 0.00041 -0.00204 -0.00074
Cl20 0.00395 -0.00938 0.00193
Cl21 0.00073 0.00082 0.00020
Cl22 0.00040 0.00076 0.00060
Cl23 0.00136 0.00009 -0.00115
Cl24 0.00114 0.00021 -0.00007
Cl25 0.00137 0.00011 0.01139
Cl26 0.00637 -0.00011 -0.00014
Cl27 0.00839 -0.00056 -0.01115
Cl28 0.00029 0.00028 0.00094
Cl29 0.00003 0.00056 -0.00073
Cl30 0.00213 0.00948 0.00073
Cl31 0.00020 0.00029 0.00040
Cl32 0.00030 -0.00042 -0.00075
Cl33 0.00020 -0.00010 0.00022
Cl34 0.00035 -0.00017 -0.00049
Cl35 -0.00076 0.00093 0.00002
Cl36 0.00026 0.00006 0.00021
Ca1 -0.00137 0.00122 0.00082
Ca2 0.00065 -0.00046 -0.00312
Ca3 -0.00016 0.00456 -0.00022
Ca4 0.00078 -0.00471 0.00011
Rb1 0.00076 -0.00063 0.00048
Rb2 -0.00053 0.00133 -0.00015
Rb3 0.00183 -0.00184 -0.00175
Rb4 0.00211 0.00008 0.00041
Rb5 0.00077 -0.00027 0.00130
Rb6 0.00149 -0.00111 -0.00110
Rb7 -0.00148 -0.00013 -0.00011
Rb8 -0.00040 0.00011 0.00004
Rb9 -0.00248 0.00043 -0.00040
Rb10 -0.00272 0.00074 -0.00057
Rb11 -0.00062 -0.00112 -0.00047
Rb12 -0.00069 0.00070 -0.00011
Sr1 0.03545 -0.00059 -0.01020
Sr2 -0.00111 -0.00069 -0.00128
Sr3 0.00126 -0.00117 0.00061
Sr4 -0.00046 0.00060 -0.00049
Cd1 0.00041 -0.00076 0.00215
Cd2 0.00031 -0.00085 0.00038
Cd3 0.03807 0.00166 0.00922
Cd4 0.00137 0.00165 0.00303

Cl8 moved by -0.01500 0.00000 0.00000; energy -133003.391259
Cl1 -0.00062 -0.00009 -0.00014
Cl2 -0.00184 -0.00439 0.00079
Cl3 0.00017 -0.00049 -0.00014
Cl4 -0.00004 -0.00039 0.00030
Cl5 0.00134 0.00040 -0.00050
Cl6 0.00028 -0.00078 0.00041
Cl7 -0.00009 0.00126 0.00443
Cl8 0.10640 0.00034 0.00262
Cl9 -0.00384 -0.00032 -0.00410
Cl10 -0.00071 0.00120 0.00009
Cl11 -0.00079 0.00075 -0.00084
Cl12 -0.00120 0.00514 0.00116
Cl13 -0.00026 0.00012 0.00006
Cl14 0.00079 -0.00020 0.00029
Cl15 0.00041 0.00065 0.00036
Cl16 -0.00046 0.00003 -0.00048
Cl17 0.00068 -0.00046 0.00000
Cl18 -0.00004 0.00013 0.00014
Cl19 0.00070 -0.00073 -0.00009
Cl20 -0.00309 0.00911 -0.00091
Cl21 0.00064 0.00164 -0.00016
Cl22 0.00030 0.00071 -0.00072
Cl23 -0.00135 -0.00001 -0.00043
Cl24 -0.00067 0.00015 0.00015
Cl25 -0.00143 0.00019 -0.01060
Cl26 -0.00548 0.00008 0.00103
Cl27 -0.00800 0.00019 0.01218
Cl28 0.00016 -0.00049 0.00052
Cl29 0.00036 -0.00069 -0.00006
Cl30 -0.00520 -0.01042 -0.00149
Cl31 -0.00005 0.00007 0.00042
Cl32 0.00028 -0.00036 -0.00074
Cl33 0.00018 -0.00123 0.00002
Cl34 0.00035 -0.00010 -0.00045
Cl35 -0.00055 0.00007 0.00017
Cl36 0.00024 0.00011 0.00023
Ca1 -0.00134 0.00014 0.00089
Ca2 0.00014 -0.00042 0.00217
Ca3 -0.00059 -0.00403 -0.00029
Ca4 0.00029 0.00403 0.00027
Rb1 -0.00222 -0.00015 -0.00032
Rb2 -0.00047 0.00124 -0.00028
Rb3 -0.00146 0.00036 -0.00014
Rb4 -0.00130 -0.00110 0.00125
Rb5 0.00082 -0.00017 0.00120
Rb6 -0.00128 -0.00157 -0.00188
Rb7 0.00061 0.00016 -0.00020
Rb8 -0.00046 0.00011 0.00000
Rb9 0.00071 0.00032 -0.00012
Rb10 0.00044 0.00083 -0.00046
Rb11 -0.00066 -0.00112 -0.00050
Rb12 0.00118 0.00032 -0.00040
Sr1 -0.03212 -0.00026 0.00873
Sr2 0.00003 -0.00069 0.00235
Sr3 0.00122 -0.00022 0.00067
Sr4 -0.00049 0.00130 -0.00053
Cd1 0.00125 -0.00083 -0.00155
Cd2 0.00032 -0.00164 0.00032
Cd3 -0.04096 0.00046 -0.01140
Cd4 -0.00121 0.00180 -0.00334

Cl8 moved by 0.00645 0.01354 0.00000; energy -133003.391784
Cl1 -0.00045 0.00044 0.00049
Cl2 0.00285 0.00374 -0.00061
Cl3 0.00024 -0.00002 -0.00055
Cl4 -0.00011 -0.00045 0.00007
Cl5 -0.00095 -0.00020 -0.00019
Cl6 -0.00078 -0.00081 0.00024
Cl7 -0.00009 0.00053 -0.00142
Cl8 -0.04506 -0.01925 -0.00171
Cl9 0.00206 -0.00120 0.00215
Cl10 -0.00067 0.00063 -0.00018
Cl11 -0.00099 0.00017 -0.00057
Cl12 -0.00091 0.00018 0.00084
Cl13 -0.00020 0.00087 0.00011
Cl14 0.00076 -0.00009 0.00023
Cl15 0.00029 0.00031 0.00034
Cl16 -0.00045 0.00008 -0.00050
Cl17 0.00038 -0.00056 -0.00001
Cl18 -0.00006 0.00025 0.00014
Cl19 0.00026 -0.00175 -0.00030
Cl20 -0.00154 -0.00033 0.00016
Cl21 0.00067 0.00104 0.00003
Cl22 0.00038 0.00068 0.00022
Cl23 0.00056 -0.00003 -0.00095
Cl24 0.00062 0.00011 0.00000
Cl25 0.00059 -0.00118 0.00535
Cl26 0.00288 -0.00050 0.00019
Cl27 0.00369 -0.00159 -0.00457
Cl28 0.00028 0.00006 0.00088
Cl29 0.00032 0.00014 -0.00074
Cl30 0.00378 0.00828 0.00093
Cl31 0.00032 0.00124 0.00022
Cl32 0.00037 0.00023 -0.00042
Cl33 0.00028 0.00002 0.00026
Cl34 0.00032 -0.00008 -0.00044
Cl35 -0.00040 0.00138 0.00003
Cl36 0.00027 0.00013 0.00019
Ca1 -0.00098 0.00048 0.00081
Ca2 0.00049 -0.00005 -0.00157
Ca3 -0.00005 -0.00050 -0.00028
Ca4 0.00040 -0.00484 -0.00001
Rb1 -0.00009 -0.00113 0.00174
Rb2 -0.00050 0.00130 -0.00021
Rb3 0.00026 0.00507 0.00265
Rb4 0.00096 0.00482 -0.00235
Rb5 0.00078 -0.00026 0.00128
Rb6 0.00072 -0.00186 -0.00272
Rb7 -0.00082 -0.00003 0.00026
Rb8 -0.00043 0.00013 -0.00005
Rb9 -0.00149 0.00036 -0.00064
Rb10 -0.00192 0.00071 -0.00017
Rb11 -0.00064 -0.00110 -0.00042
Rb12 -0.00020 0.00058 -0.00055
Sr1 0.01480 0.00137 -0.00437
Sr2 -0.00079 -0.00056 -0.00026
Sr3 0.00086 -0.00126 0.00073
Sr4 -0.00051 0.00065 -0.00052
Cd1 0.00066 -0.00070 0.00106
Cd2 0.00038 -0.00120 0.00039
Cd3 0.01792 0.00343 0.00406
Cd4 0.00065 0.00211 0.00120

Cl8 moved by -0.00645 -0.01354 0.00000; energy -133003.391768
Cl1 -0.00074 0.00013 -0.00008
Cl2 -0.00290 -0.00322 0.00090
Cl3 0.00016 -0.00025 -0.00024
Cl4 -0.00007 -0.00032 0.00020
Cl5 0.00038 0.00109 -0.00037
Cl6 -0.00014 -0.00072 0.00034
Cl7 -0.00006 0.00178 0.00203
Cl8 0.04548 0.02032 0.00212
Cl9 -0.00144 0.00034 -0.00158
Cl10 -0.00066 0.00098 -0.00008
Cl11 -0.00055 0.00050 -0.00042
Cl12 0.00191 0.00083 0.00032
Cl13 0.00000 -0.00079 0.00004
Cl14 0.00081 -0.00037 0.00038
Cl15 0.00044 -0.00004 0.00045
Cl16 -0.00048 -0.00002 -0.00050
Cl17 0.00105 -0.00150 -0.00014
Cl18 -0.00001 -0.00004 0.00007
Cl19 0.00084 -0.00103 -0.00052
Cl20 0.00242 -0.00014 0.00088
Cl21 0.00070 0.00141 0.00001
Cl22 0.00033 0.00078 -0.00035
Cl23 -0.00055 0.00010 -0.00065
Cl24 -0.00015 0.00024 0.00008
Cl25 -0.00067 0.00149 -0.00440
Cl26 -0.00217 0.00049 0.00068
Cl27 -0.00313 0.00123 0.00532
Cl28 0.00017 -0.00026 0.00058
Cl29 0.00007 -0.00026 -0.00004
Cl30 -0.00697 -0.00922 -0.00171
Cl31 -0.00017 -0.00088 0.00060
Cl32 0.00020 -0.00100 -0.00106
Cl33 0.00010 -0.00135 -0.00003
Cl34 0.00038 -0.00018 -0.00049
Cl35 -0.00091 -0.00039 0.00016
Cl36 0.00023 0.00004 0.00025
Ca1 -0.00173 0.00088 0.00090
Ca2 0.00028 -0.00083 0.00064
Ca3 -0.00070 0.00103 -0.00022
Ca4 0.00067 0.00417 0.00040
Rb1 -0.00136 0.00035 -0.00156
Rb2 -0.00050 0.00127 -0.00022
Rb3 0.00004 -0.00629 -0.00431
Rb4 -0.00012 -0.00610 0.00424
Rb5 0.00080 -0.00018 0.00122
Rb6 -0.00051 -0.00081 -0.00025
Rb7 -0.00005 0.00006 -0.00056
Rb8 -0.00044 0.00009 0.00008
Rb9 -0.00029 0.00040 0.00013
Rb10 -0.00036 0.00084 -0.00087
Rb11 -0.00064 -0.00113 -0.00056
Rb12 0.00069 0.00043 0.00004
Sr1 -0.01374 -0.00234 0.00367
Sr2 -0.00029 -0.00082 0.00132
Sr3 0.00163 -0.00013 0.00053
Sr4 -0.00044 0.00124 -0.00050
Cd1 0.00100 -0.00089 -0.00047
Cd2 0.00026 -0.00130 0.00030
Cd3 -0.01760 -0.00100 -0.00525
Cd4 -0.00046 0.00133 -0.00147

Cl8 moved by 0.00473 0.00002 0.01423; energy -133003.391791
Cl1 -0.00039 0.00065 0.00061
Cl2 0.00009 0.00104 -0.00083
Cl3 0.00015 -0.00029 -0.00007
Cl4 -0.00022 -0.00042 0.00130
Cl5 -0.00098 0.00049 0.00324
Cl6 -0.00080 -0.00075 0.00086
Cl7 -0.00147 0.00121 0.00129
Cl8 -0.03390 -0.00083 -0.02625
Cl9 0.00345 -0.00050 0.00150
Cl10 -0.00072 0.00101 0.00017
Cl11 -0.00055 -0.00004 -0.00009
Cl12 0.00064 -0.00032 -0.00041
Cl13 -0.00005 0.00001 -0.00021
Cl14 0.00077 -0.00030 0.00054
Cl15 0.00040 -0.00010 0.00031
Cl16 -0.00044 0.00003 0.00013
Cl17 0.00086 -0.00136 -0.00067
Cl18 -0.00004 0.00018 0.00029
Cl19 0.00026 -0.00130 -0.00015
Cl20 0.00244 -0.00497 0.00002
Cl21 0.00077 0.00069 0.00047
Cl22 0.00056 0.00077 0.00137
Cl23 0.00045 0.00005 -0.00050
Cl24 0.00057 0.00019 0.00041
Cl25 0.00414 0.00013 0.01206
Cl26 0.00111 -0.00003 -0.00026
Cl27 -0.00103 -0.00023 -0.00229
Cl28 0.00033 0.00037 0.00123
Cl29 -0.00007 -0.00017 -0.00017
Cl30 0.00047 0.00455 -0.00110
Cl31 0.00015 0.00042 -0.00010
Cl32 0.00035 -0.00002 -0.00047
Cl33 0.00013 -0.00054 0.00007
Cl34 0.00035 -0.00013 0.00010
Cl35 -0.00092 0.00043 -0.00049
Cl36 0.00023 0.00005 0.00046
Ca1 -0.00126 0.00081 0.00047
Ca2 -0.00049 -0.00045 -0.00251
Ca3 -0.00020 0.00176 0.00064
Ca4 0.00057 -0.00181 0.00102
Rb1 -0.00021 0.00104 -0.00053
Rb2 -0.00049 0.00132 -0.00076
Rb3 0.00027 0.00284 0.00264
Rb4 0.00111 -0.00342 0.00409
Rb5 0.00079 -0.00025 0.00074
Rb6 0.00062 -0.00271 -0.00209
Rb7 -0.00087 0.00026 -0.00012
Rb8 -0.00045 -0.00002 -0.00057
Rb9 -0.00134 0.00005 0.00016
Rb10 -0.00163 0.00109 -0.00002
Rb11 -0.00065 -0.00101 -0.00109
Rb12 -0.00012 0.00029 -0.00018
Sr1 -0.00053 -0.00042 0.00240
Sr2 -0.00116 -0.00068 -0.00221
Sr3 0.00118 -0.00079 0.00021
Sr4 -0.00046 0.00079 -0.00105
Cd1 0.00101 -0.00082 -0.00110
Cd2 0.00033 -0.00107 -0.00016
Cd3 0.02535 0.00150 0.00817
Cd4 0.00155 0.00172 -0.00055

Cl8 moved by -0.00473 -0.00002 -0.01423; energy -133003.391781
Cl1 -0.00080 -0.00008 -0.00021
Cl2 -0.00022 -0.00059 0.00114
Cl3 0.00026 0.00003 -0.00072
Cl4 0.00004 -0.00035 -0.00103
Cl5 0.00039 0.00041 -0.00369
Cl6 -0.00011 -0.00078 -0.00028
Cl7 0.00134 0.00111 -0.00071
Cl8 0.03539 0.00189 0.02670
Cl9 -0.00276 -0.00036 -0.00092
Cl10 -0.00061 0.00059 -0.00042
Cl11 -0.00098 0.00071 -0.00091
Cl12 0.00035 0.00133 0.00156
Cl13 -0.00016 0.00006 0.00037
Cl14 0.00081 -0.00017 0.00007
Cl15 0.00033 0.00038 0.00048
Cl16 -0.00050 0.00003 -0.00113
Cl17 0.00057 -0.00069 0.00052
Cl18 -0.00003 0.00002 -0.00008
Cl19 0.00084 -0.00147 -0.00067
Cl20 -0.00156 0.00456 0.00104
Cl21 0.00059 0.00177 -0.00043
Cl22 0.00016 0.00070 -0.00150
Cl23 -0.00043 0.00002 -0.00110
Cl24 -0.00010 0.00016 -0.00033
Cl25 -0.00437 0.00017 -0.01144
Cl26 -0.00043 0.00000 0.00115
Cl27 0.00160 -0.00016 0.00299
Cl28 0.00012 -0.00058 0.00024
Cl29 0.00046 0.00004 -0.00062
Cl30 -0.00352 -0.00533 0.00037
Cl31 0.00001 -0.00005 0.00091
Cl32 0.00022 -0.00075 -0.00102
Cl33 0.00025 -0.00079 0.00018
Cl34 0.00035 -0.00014 -0.00103
Cl35 -0.00040 0.00056 0.00067
Cl36 0.00027 0.00011 -0.00002
Ca1 -0.00145 0.00055 0.00124
Ca2 0.00124 -0.00043 0.00157
Ca3 -0.00055 -0.00124 -0.00115
Ca4 0.00050 0.00114 -0.00063
Rb1 -0.00126 -0.00183 0.00070
Rb2 -0.00051 0.00125 0.00032
Rb3 0.00006 -0.00417 -0.00445
Rb4 -0.00031 0.00225 -0.00235
Rb5 0.00079 -0.00019 0.00176
Rb6 -0.00041 0.00004 -0.00088
Rb7 0.00000 -0.00022 -0.00020
Rb8 -0.00041 0.00023 0.00060
Rb9 -0.00043 0.00071 -0.00067
Rb10 -0.00066 0.00047 -0.00101
Rb11 -0.00063 -0.00122 0.00011
Rb12 0.00061 0.00073 -0.00034
Sr1 0.00108 -0.00041 -0.00290
Sr2 0.00009 -0.00069 0.00329
Sr3 0.00131 -0.00060 0.00106
Sr4 -0.00050 0.00111 0.00002
Cd1 0.00065 -0.00077 0.00169
Cd2 0.00030 -0.00142 0.00085
Cd3 -0.02556 0.00067 -0.00913
Cd4 -0.00134 0.00172 0.00028

Cl9 moved by 0.01500 0.00000 0.00000; energy -133003.391895
Cl1 -0.00134 -0.00077 -0.00039
Cl2 -0.00068 -0.00038 0.00043
Cl3 0.00020 -0.00021 -0.00037
Cl4 0.00024 -0.00037 -0.00012
Cl5 0.00409 0.00033 -0.00215
Cl6 -0.00041 -0.00076 0.00048
Cl7 0.00013 0.00119 0.00127
Cl8 0.00419 0.00047 0.00216
Cl9 -0.02192 -0.00030 0.00077
Cl10 -0.00067 0.00089 -0.00012
Cl11 -0.00157 0.00161 -0.00122
Cl12 -0.00015 0.00125 0.00098
Cl13 -0.00011 0.00011 0.00001
Cl14 0.00079 -0.00014 0.00037
Cl15 0.00035 0.00018 0.00033
Cl16 -0.00045 -0.00004 -0.00047
Cl17 0.00094 -0.00051 -0.00004
Cl18 -0.00003 0.00013 0.00008
Cl19 0.00102 -0.00145 -0.00023
Cl20 0.00090 -0.00027 0.00036
Cl21 0.00068 0.00116 -0.00002
Cl22 0.00056 0.00071 -0.00122
Cl23 0.00116 0.00008 0.00280
Cl24 0.00018 0.00018 -0.00013
Cl25 0.00028 0.00016 0.00069
Cl26 0.00098 -0.00002 -0.00203
Cl27 0.00379 -0.00006 0.00043
Cl28 0.00022 -0.00004 0.00068
Cl29 0.00073 0.00000 -0.00018
Cl30 -0.00099 -0.00030 -0.00058
Cl31 0.00003 -0.00017 0.00021
Cl32 0.00023 -0.00077 -0.00050
Cl33 0.00021 -0.00073 0.00005
Cl34 0.00033 -0.00008 -0.00045
Cl35 -0.00070 0.00072 0.00012
Cl36 0.00024 0.00011 0.00022
Ca1 -0.00130 0.00020 0.00057
Ca2 0.00583 -0.00033 -0.01275
Ca3 -0.00033 -0.00008 -0.00001
Ca4 0.00045 -0.00001 0.00042
Rb1 -0.00081 -0.00023 0.00003
Rb2 -0.00040 0.00108 -0.00040
Rb3 -0.00108 0.00050 -0.00097
Rb4 -0.00092 -0.00218 0.00078
Rb5 0.00090 -0.00002 0.00107
Rb6 0.00002 -0.00149 -0.00155
Rb7 -0.00037 -0.00015 0.00005
Rb8 -0.00055 0.00030 0.00013
Rb9 0.00224 0.00355 -0.00032
Rb10 0.00235 -0.00252 -0.00068
Rb11 -0.00076 -0.00129 -0.00037
Rb12 0.00034 0.00067 -0.00007
Sr1 0.00481 -0.00057 0.01132
Sr2 -0.00047 -0.00068 0.00082
Sr3 0.00116 -0.00028 0.00036
Sr4 -0.00048 0.00095 -0.00047
Cd1 0.00090 -0.00080 0.00010
Cd2 0.00031 -0.00125 0.00038
Cd3 -0.00244 0.00106 0.00024
Cd4 -0.00285 0.00171 -0.00092

Cl9 moved by -0.01500 0.00000 0.00000; energy -133003.391888
Cl1 0.00015 0.00132 0.00078
Cl2 0.00057 0.00084 -0.00011
Cl3 0.00020 -0.00005 -0.00041
Cl4 -0.00042 -0.00040 0.00040
Cl5 -0.00472 0.00057 0.00167
Cl6 -0.00050 -0.00076 0.00010
Cl7 -0.00028 0.00113 -0.00066
Cl8 -0.00417 0.00058 -0.00161
Cl9 0.02202 -0.00054 -0.00025
Cl10 -0.00066 0.00071 -0.00014
Cl11 0.00004 -0.00092 0.00021
Cl12 0.00116 -0.00024 0.00018
Cl13 -0.00010 -0.00003 0.00015
Cl14 0.00079 -0.00032 0.00024
Cl15 0.00038 0.00010 0.00045
Cl16 -0.00048 0.00010 -0.00054
Cl17 0.00049 -0.00154 -0.00011
Cl18 -0.00004 0.00008 0.00013
Cl19 0.00008 -0.00131 -0.00059
Cl20 -0.00001 -0.00015 0.00068
Cl21 0.00068 0.00130 0.00006
Cl22 0.00016 0.00075 0.00108
Cl23 -0.00114 0.00000 -0.00434
Cl24 0.00029 0.00018 0.00021
Cl25 -0.00038 0.00015 0.00021
Cl26 -0.00028 -0.00001 0.00287
Cl27 -0.00314 -0.00032 0.00033
Cl28 0.00023 -0.00017 0.00078
Cl29 -0.00034 -0.00014 -0.00061
Cl30 -0.00205 -0.00048 -0.00015
Cl31 0.00013 0.00053 0.00060
Cl32 0.00035 0.00000 -0.00098
Cl33 0.00018 -0.00061 0.00020
Cl34 0.00036 -0.00019 -0.00048
Cl35 -0.00061 0.00027 0.00006
Cl36 0.00026 0.00006 0.00022
Ca1 -0.00141 0.00115 0.00114
Ca2 -0.00492 -0.00055 0.01182
Ca3 -0.00042 0.00060 -0.00049
Ca4 0.00062 -0.00065 -0.00003
Rb1 -0.00065 -0.00057 0.00015
Rb2 -0.00059 0.00149 -0.00003
Rb3 0.00144 -0.00199 -0.00091
Rb4 0.00171 0.00117 0.00089
Rb5 0.00069 -0.00042 0.00143
Rb6 0.00018 -0.00117 -0.00141
Rb7 -0.00050 0.00019 -0.00035
Rb8 -0.00032 -0.00008 -0.00010
Rb9 -0.00392 -0.00262 -0.00020
Rb10 -0.00452 0.00389 -0.00036
Rb11 -0.00052 -0.00094 -0.00061
Rb12 0.00015 0.00035 -0.00044
Sr1 -0.00387 -0.00026 -0.01189
Sr2 -0.00061 -0.00070 0.00026
Sr3 0.00132 -0.00110 0.00091
Sr4 -0.00047 0.00095 -0.00055
Cd1 0.00076 -0.00079 0.00049
Cd2 0.00032 -0.00124 0.00032
Cd3 0.00328 0.00113 -0.00127
Cd4 0.00305 0.00174 0.00061

Cl9 moved by 0.00645 0.01354 0.00000; energy -133003.391900
Cl1 -0.00162 0.00207 0.00313
Cl2 -0.00081 0.00150 -0.00201
Cl3 0.00021 -0.00016 -0.00042
Cl4 0.00005 -0.00046 0.00003
Cl5 0.00155 -0.00034 -0.00104
Cl6 -0.00044 -0.00083 0.00037
Cl7 0.00000 0.00108 0.00062
Cl8 0.00175 -0.00022 0.00107
Cl9 -0.00935 -0.01853 0.00116
Cl10 -0.00066 0.00084 -0.00009
Cl11 -0.00028 0.00371 -0.00432
Cl12 0.00079 0.00261 0.00330
Cl13 0.00029 0.00048 0.00000
Cl14 0.00124 0.00026 0.00037
Cl15 0.00033 0.00039 0.00061
Cl16 -0.00052 0.00023 -0.00028
Cl17 0.00127 0.00021 -0.00002
Cl18 -0.00002 0.00017 0.00010
Cl19 0.00093 -0.00131 -0.00015
Cl20 0.00082 -0.00014 0.00027
Cl21 0.00069 0.00122 0.00005
Cl22 0.00044 0.00053 -0.00059
Cl23 0.00052 -0.00097 0.00079
Cl24 0.00022 0.00012 -0.00003
Cl25 0.00009 0.00007 0.00055
Cl26 0.00063 -0.00078 -0.00061
Cl27 0.00187 -0.00080 0.00040
Cl28 0.00023 -0.00008 0.00066
Cl29 0.00026 -0.00001 -0.00050
Cl30 -0.00149 -0.00031 -0.00024
Cl31 -0.00028 0.00069 0.00050
Cl32 -0.00010 0.00017 -0.00082
Cl33 0.00012 -0.00043 -0.00012
Cl34 0.00029 0.00019 -0.00073
Cl35 -0.00082 0.00145 0.00009
Cl36 0.00026 0.00015 0.00023
Ca1 -0.00155 -0.00121 0.00066
Ca2 0.00279 0.00269 -0.00593
Ca3 -0.00058 -0.00134 -0.00013
Ca4 0.00079 -0.00162 0.00036
Rb1 -0.00055 -0.00034 0.00024
Rb2 -0.00068 0.00120 -0.00055
Rb3 0.00085 -0.00077 -0.00096
Rb4 -0.00178 -0.00197 0.00077
Rb5 0.00107 -0.00009 0.00144
Rb6 -0.00012 -0.00139 -0.00171
Rb7 -0.00060 -0.00005 0.00017
Rb8 -0.00023 0.00019 -0.00013
Rb9 0.00339 0.00694 -0.00030
Rb10 -0.00261 0.00421 -0.00049
Rb11 -0.00090 -0.00116 -0.00022
Rb12 0.00048 0.00060 -0.00042
Sr1 0.00221 0.00170 0.00434
Sr2 -0.00051 -0.00056 0.00066
Sr3 0.00148 -0.00209 0.00043
Sr4 -0.00053 0.00083 -0.00026
Cd1 0.00085 -0.00070 0.00023
Cd2 0.00025 -0.00133 0.00015
Cd3 -0.00079 0.00145 -0.00015
Cd4 -0.00117 0.00206 -0.00052

Cl9 moved by -0.00645 -0.01354 0.00000; energy -133003.391911
Cl1 0.00041 -0.00149 -0.00269
Cl2 0.00069 -0.00102 0.00228
Cl3 0.00020 -0.00011 -0.00037
Cl4 -0.00023 -0.00031 0.00024
Cl5 -0.00210 0.00124 0.00051
Cl6 -0.00047 -0.00070 0.00021
Cl7 -0.00014 0.00124 0.00000
Cl8 -0.00165 0.00128 -0.00048
Cl9 0.00934 0.01716 -0.00063
Cl10 -0.00067 0.00077 -0.00017
Cl11 -0.00127 -0.00309 0.00341
Cl12 0.00021 -0.00164 -0.00220
Cl13 -0.00051 -0.00040 0.00015
Cl14 0.00034 -0.00072 0.00025
Cl15 0.00041 -0.00011 0.00017
Cl16 -0.00042 -0.00018 -0.00072
Cl17 0.00017 -0.00225 -0.00012
Cl18 -0.00005 0.00003 0.00012
Cl19 0.00018 -0.00147 -0.00066
Cl20 0.00007 -0.00029 0.00077
Cl21 0.00068 0.00123 -0.00001
Cl22 0.00028 0.00093 0.00043
Cl23 -0.00053 0.00103 -0.00240
Cl24 0.00025 0.00024 0.00011
Cl25 -0.00019 0.00023 0.00036
Cl26 0.00006 0.00075 0.00149
Cl27 -0.00130 0.00041 0.00035
Cl28 0.00022 -0.00012 0.00080
Cl29 0.00013 -0.00011 -0.00029
Cl30 -0.00155 -0.00045 -0.00050
Cl31 0.00044 -0.00032 0.00032
Cl32 0.00068 -0.00094 -0.00066
Cl33 0.00026 -0.00090 0.00036
Cl34 0.00041 -0.00046 -0.00019
Cl35 -0.00050 -0.00045 0.00010
Cl36 0.00024 0.00001 0.00021
Ca1 -0.00117 0.00258 0.00104
Ca2 -0.00195 -0.00351 0.00479
Ca3 -0.00018 0.00187 -0.00037
Ca4 0.00029 0.00095 0.00003
Rb1 -0.00091 -0.00045 -0.00005
Rb2 -0.00032 0.00137 0.00011
Rb3 -0.00050 -0.00070 -0.00093
Rb4 0.00259 0.00094 0.00089
Rb5 0.00051 -0.00035 0.00106
Rb6 0.00032 -0.00128 -0.00125
Rb7 -0.00027 0.00009 -0.00047
Rb8 -0.00063 0.00003 0.00016
Rb9 -0.00478 -0.00567 -0.00022
Rb10 0.00043 -0.00272 -0.00054
Rb11 -0.00038 -0.00107 -0.00076
Rb12 0.00001 0.00042 -0.00009
Sr1 -0.00134 -0.00248 -0.00472
Sr2 -0.00057 -0.00081 0.00041
Sr3 0.00101 0.00070 0.00084
Sr4 -0.00042 0.00106 -0.00076
Cd1 0.00081 -0.00089 0.00036
Cd2 0.00038 -0.00116 0.00055
Cd3 0.00162 0.00074 -0.00089
Cd4 0.00137 0.00138 0.00023

Cl9 moved by 0.00473 0.00002 0.01423; energy -133003.391295
Cl1 -0.00147 0.00495 0.00196
Cl2 0.00016 -0.00388 0.00135
Cl3 0.00016 -0.00043 0.00046
Cl4 0.00014 -0.00043 0.00175
Cl5 -0.00362 0.00054 -0.00085
Cl6 0.00018 -0.00078 0.00159
Cl7 0.00076 0.00133 0.00709
Cl8 0.00552 0.00047 0.00071
Cl9 -0.00539 0.00030 -0.10532
Cl10 -0.00070 0.00112 0.00068
Cl11 -0.00184 -0.00482 0.00123
Cl12 0.00086 0.00494 0.00207
Cl13 -0.00010 0.00007 -0.00001
Cl14 0.00070 -0.00028 0.00029
Cl15 0.00038 0.00036 0.00130
Cl16 -0.00040 0.00022 0.00044
Cl17 0.00077 -0.00090 -0.00169
Cl18 -0.00006 0.00011 0.00066
Cl19 0.00077 -0.00084 -0.00075
Cl20 0.00050 -0.00074 0.00014
Cl21 0.00070 0.00140 0.00079
Cl22 -0.00062 0.00082 0.00561
Cl23 0.00617 0.00019 0.00458
Cl24 -0.00022 0.00017 0.00106
Cl25 -0.00005 0.00013 0.00213
Cl26 -0.00368 0.00000 0.00226
Cl27 0.00123 -0.00020 -0.00301
Cl28 0.00025 -0.00027 0.00153
Cl29 0.00043 -0.00059 -0.00071
Cl30 -0.00144 0.00019 -0.00080
Cl31 0.00007 0.00009 -0.00012
Cl32 0.00032 -0.00051 -0.00126
Cl33 0.00019 -0.00091 0.00093
Cl34 0.00033 -0.00038 0.00038
Cl35 -0.00070 0.00055 -0.00147
Cl36 0.00020 0.00011 0.00079
Ca1 -0.00140 0.00222 0.00166
Ca2 -0.00773 -0.00066 0.03642
Ca3 -0.00034 -0.00133 0.00055
Ca4 0.00051 0.00115 0.00107
Rb1 -0.00121 0.00009 -0.00066
Rb2 -0.00086 0.00069 -0.00137
Rb3 -0.00022 -0.00032 0.00097
Rb4 0.00002 -0.00105 0.00293
Rb5 0.00042 0.00040 0.00018
Rb6 -0.00035 -0.00181 -0.00230
Rb7 -0.00005 0.00048 -0.00110
Rb8 0.00003 -0.00027 -0.00074
Rb9 0.00013 0.00146 0.00197
Rb10 -0.00013 -0.00028 0.00188
Rb11 -0.00019 -0.00074 -0.00130
Rb12 0.00060 0.00004 -0.00119
Sr1 0.01007 -0.00105 0.04075
Sr2 -0.00086 -0.00074 -0.00243
Sr3 0.00125 -0.00206 0.00134
Sr4 -0.00041 0.00114 -0.00200
Cd1 0.00127 -0.00081 -0.00321
Cd2 0.00030 -0.00147 -0.00114
Cd3 0.00006 0.00113 0.00099
Cd4 -0.00146 0.00167 0.00095

Cl9 moved by -0.00473 -0.00002 -0.01423; energy -133003.391278
Cl1 0.00027 -0.00435 -0.00157
Cl2 -0.00028 0.00439 -0.00103
Cl3 0.00024 0.00017 -0.00125
Cl4 -0.00032 -0.00034 -0.00149
Cl5 0.00307 0.00036 0.00028
Cl6 -0.00110 -0.00075 -0.00102
Cl7 -0.00093 0.00098 -0.00660
Cl8 -0.00549 0.00058 -0.00011
Cl9 0.00754 -0.00118 0.10666
Cl10 -0.00063 0.00047 -0.00094
Cl11 0.00028 0.00545 -0.00224
Cl12 0.00014 -0.00399 -0.00092
Cl13 -0.00012 0.00000 0.00017
Cl14 0.00087 -0.00019 0.00031
Cl15 0.00035 -0.00008 -0.00051
Cl16 -0.00053 -0.00017 -0.00145
Cl17 0.00065 -0.00115 0.00155
Cl18 -0.00001 0.00010 -0.00045
Cl19 0.00033 -0.00193 -0.00008
Cl20 0.00038 0.00032 0.00091
Cl21 0.00067 0.00106 -0.00075
Cl22 0.00132 0.00065 -0.00568
Cl23 -0.00605 -0.00011 -0.00603
Cl24 0.00070 0.00019 -0.00098
Cl25 -0.00005 0.00018 -0.00121
Cl26 0.00442 -0.00003 -0.00139
Cl27 -0.00070 -0.00019 0.00376
Cl28 0.00021 0.00006 -0.00007
Cl29 -0.00004 0.00046 -0.00009
Cl30 -0.00161 -0.00097 0.00008
Cl31 0.00009 0.00027 0.00095
Cl32 0.00025 -0.00026 -0.00024
Cl33 0.00020 -0.00042 -0.00068
Cl34 0.00036 0.00011 -0.00131
Cl35 -0.00061 0.00044 0.00166
Cl36 0.00031 0.00005 -0.00035
Ca1 -0.00132 -0.00085 0.00006
Ca2 0.00766 -0.00023 -0.03505
Ca3 -0.00042 0.00187 -0.00108
Ca4 0.00056 -0.00183 -0.00070
Rb1 -0.00025 -0.00089 0.00084
Rb2 -0.00014 0.00187 0.00094
Rb3 0.00056 -0.00116 -0.00286
Rb4 0.00077 0.00002 -0.00128
Rb5 0.00116 -0.00083 0.00233
Rb6 0.00056 -0.00084 -0.00066
Rb7 -0.00082 -0.00045 0.00079
Rb8 -0.00090 0.00049 0.00078
Rb9 -0.00189 -0.00069 -0.00251
Rb10 -0.00215 0.00181 -0.00292
Rb11 -0.00108 -0.00149 0.00033
Rb12 -0.00011 0.00098 0.00067
Sr1 -0.00999 0.00027 -0.04444
Sr2 -0.00022 -0.00063 0.00349
Sr3 0.00123 0.00067 -0.00005
Sr4 -0.00055 0.00075 0.00098
Cd1 0.00037 -0.00078 0.00384
Cd2 0.00033 -0.00102 0.00184
Cd3 0.00079 0.00106 -0.00206
Cd4 0.00163 0.00177 -0.00121

Cl10 moved by 0.01500 0.00000 0.00000; energy -133003.391939
Cl1 -0.00061 0.00035 0.00024
Cl2 -0.00006 0.00017 0.00011
Cl3 0.00016 -0.00018 -0.00033
Cl4 -0.00082 0.00021 -0.00071
Cl5 -0.00023 0.00049 -0.00034
Cl6 0.00294 -0.00447 0.00119
Cl7 -0.00075 0.00000 -0.00100
Cl8 0.00009 0.00050 0.00022
Cl9 0.00030 -0.00041 0.00024
Cl10 -0.01499 0.00124 -0.00004
Cl11 -0.00047 0.00034 -0.00051
Cl12 0.00023 0.00057 0.00058
Cl13 -0.00016 0.00024 -0.00014
Cl14 0.00077 -0.00048 0.00006
Cl15 -0.00032 -0.00057 0.00123
Cl16 -0.00113 0.00116 0.00073
Cl17 0.00071 -0.00102 -0.00008
Cl18 0.00297 0.00357 -0.00077
Cl19 0.00054 -0.00131 -0.00045
Cl20 0.00044 -0.00027 0.00055
Cl21 0.00068 0.00124 -0.00005
Cl22 0.00084 0.00094 -0.00014
Cl23 -0.00013 -0.00016 -0.00060
Cl24 0.00353 0.00423 0.00105
Cl25 0.00033 0.00000 0.00036
Cl26 0.00038 0.00020 0.00066
Cl27 0.00028 -0.00020 0.00043
Cl28 0.00147 -0.00010 0.00074
Cl29 -0.00008 -0.00015 -0.00040
Cl30 -0.00126 -0.00039 -0.00037
Cl31 0.00011 0.00014 0.00048
Cl32 0.00034 -0.00036 -0.00067
Cl33 0.00064 -0.00088 0.00021
Cl34 0.00074 0.00004 -0.00038
Cl35 -0.00067 0.00049 0.00011
Cl36 0.00341 -0.00382 -0.00069
Ca1 -0.00166 0.00067 0.00082
Ca2 0.00011 -0.00049 -0.00040
Ca3 -0.00006 0.00021 -0.00046
Ca4 0.00025 -0.00029 0.00013
Rb1 -0.00082 -0.00004 0.00007
Rb2 -0.00043 0.00187 -0.00024
Rb3 0.00016 -0.00074 -0.00094
Rb4 0.00041 -0.00051 0.00091
Rb5 0.00087 -0.00028 0.00033
Rb6 0.00002 -0.00129 -0.00047
Rb7 -0.00035 -0.00055 -0.00017
Rb8 -0.00051 -0.00025 0.00005
Rb9 -0.00086 0.00038 -0.00026
Rb10 -0.00114 0.00078 -0.00059
Rb11 0.00038 -0.00122 -0.00049
Rb12 0.00098 0.00063 -0.00054
Sr1 0.00076 -0.00048 -0.00001
Sr2 -0.00318 -0.00071 0.00099
Sr3 0.00163 -0.00063 0.00038
Sr4 -0.00302 0.00098 -0.00093
Cd1 0.00309 -0.00133 0.00027
Cd2 0.00259 -0.00094 0.00038
Cd3 0.00014 0.00111 -0.00047
Cd4 0.00041 0.00178 0.00011

Cl10 moved by -0.01500 0.00000 0.00000; energy -133003.391959
Cl1 -0.00059 0.00022 0.00016
Cl2 -0.00005 0.00031 0.00019
Cl3 0.00024 -0.00009 -0.00045
Cl4 0.00063 -0.00100 0.00101
Cl5 -0.00034 0.00041 -0.00019
Cl6 -0.00387 0.00301 -0.00062
Cl7 0.00061 0.00229 0.00157
Cl8 0.00000 0.00055 0.00037
Cl9 0.00031 -0.00044 0.00032
Cl10 0.01357 0.00037 -0.00020
Cl11 -0.00107 0.00033 -0.00049
Cl12 0.00078 0.00042 0.00057
Cl13 -0.00005 -0.00017 0.00029
Cl14 0.00080 0.00001 0.00055
Cl15 0.00104 0.00086 -0.00047
Cl16 0.00021 -0.00109 -0.00171
Cl17 0.00072 -0.00103 -0.00006
Cl18 -0.00305 -0.00342 0.00100
Cl19 0.00056 -0.00147 -0.00037
Cl20 0.00045 -0.00016 0.00049
Cl21 0.00068 0.00122 0.00009
Cl22 -0.00012 0.00052 0.00001
Cl23 0.00014 0.00023 -0.00100
Cl24 -0.00304 -0.00381 -0.00095
Cl25 -0.00043 0.00031 0.00056
Cl26 0.00031 -0.00022 0.00021
Cl27 0.00028 -0.00019 0.00032
Cl28 -0.00102 -0.00010 0.00072
Cl29 0.00047 0.00002 -0.00039
Cl30 -0.00179 -0.00039 -0.00036
Cl31 0.00005 0.00022 0.00034
Cl32 0.00024 -0.00042 -0.00081
Cl33 -0.00025 -0.00046 0.00003
Cl34 -0.00004 -0.00031 -0.00055
Cl35 -0.00065 0.00050 0.00008
Cl36 -0.00289 0.00392 0.00112
Ca1 -0.00105 0.00070 0.00089
Ca2 0.00065 -0.00040 -0.00053
Ca3 -0.00070 0.00032 -0.00004
Ca4 0.00082 -0.00038 0.00025
Rb1 -0.00064 -0.00075 0.00011
Rb2 -0.00057 0.00070 -0.00020
Rb3 0.00020 -0.00074 -0.00095
Rb4 0.00040 -0.00051 0.00075
Rb5 0.00065 -0.00015 0.00211
Rb6 0.00012 -0.00138 -0.00244
Rb7 -0.00051 0.00058 -0.00014
Rb8 -0.00035 0.00046 -0.00001
Rb9 -0.00091 0.00038 -0.00026
Rb10 -0.00114 0.00078 -0.00044
Rb11 -0.00157 -0.00101 -0.00058
Rb12 -0.00041 0.00039 0.00011
Sr1 0.00003 -0.00034 -0.00058
Sr2 0.00210 -0.00067 0.00008
Sr3 0.00085 -0.00076 0.00089
Sr4 0.00206 0.00092 -0.00009
Cd1 -0.00142 -0.00046 0.00033
Cd2 -0.00195 -0.00136 0.00031
Cd3 0.00069 0.00107 -0.00057
Cd4 -0.00021 0.00166 -0.00041

Cl10 moved by 0.00645 0.01354 0.00000; energy -133003.391553
Cl1 -0.00068 0.00125 0.00047
Cl2 0.00002 0.00111 0.00036
Cl3 0.00014 0.00220 -0.00038
Cl4 0.00070 0.00328 -0.00922
Cl5 0.00037 0.00044 -0.00087
Cl6 -0.00784 0.00186 -0.00121
Cl7 -0.00247 0.00499 0.00890
Cl8 -0.00030 0.00051 0.00059
Cl9 0.00039 -0.00043 0.00055
Cl10 -0.00639 -0.07181 -0.00057
Cl11 -0.00064 -0.00020 -0.00050
Cl12 0.00047 -0.00065 0.00051
Cl13 0.00028 0.00012 -0.00043
Cl14 0.00037 -0.00033 0.00064
Cl15 -0.00134 0.00356 -0.00768
Cl16 0.00136 0.00486 0.00918
Cl17 0.00078 -0.00098 -0.00041
Cl18 0.00955 0.00574 -0.00221
Cl19 0.00046 -0.00003 -0.00077
Cl20 0.00051 0.00085 0.00024
Cl21 0.00073 0.00386 -0.00003
Cl22 0.00048 0.00084 -0.00078
Cl23 -0.00061 -0.00006 -0.00107
Cl24 0.01128 0.00687 0.00287
Cl25 0.00007 0.00014 0.00114
Cl26 0.00079 0.00007 0.00088
Cl27 0.00026 -0.00018 0.00023
Cl28 0.00076 -0.00194 0.00072
Cl29 -0.00001 -0.00154 -0.00047
Cl30 -0.00141 -0.00103 -0.00040
Cl31 -0.00028 0.00015 -0.00002
Cl32 0.00062 -0.00038 -0.00036
Cl33 0.00038 -0.00076 -0.00058
Cl34 0.00063 0.00002 0.00030
Cl35 -0.00074 0.00047 0.00041
Cl36 -0.00755 0.00314 0.00200
Ca1 -0.00149 0.00039 0.00034
Ca2 0.00021 -0.00064 -0.00002
Ca3 -0.00091 0.00044 0.00227
Ca4 0.00044 -0.00045 0.00067
Rb1 0.00014 -0.00220 0.00013
Rb2 0.00004 -0.00045 -0.00026
Rb3 0.00015 -0.00118 -0.00085
Rb4 0.00039 -0.00011 0.00092
Rb5 0.00073 0.00224 0.00097
Rb6 0.00010 0.00112 -0.00083
Rb7 -0.00090 -0.00219 -0.00016
Rb8 -0.00136 -0.00199 0.00003
Rb9 -0.00085 0.00003 -0.00022
Rb10 -0.00112 0.00116 -0.00050
Rb11 -0.00036 0.00134 -0.00066
Rb12 0.00079 0.00307 -0.00044
Sr1 -0.00009 -0.00017 -0.00259
Sr2 -0.00181 -0.00111 0.00058
Sr3 0.00203 -0.00032 -0.00201
Sr4 -0.00146 0.00055 -0.00075
Cd1 0.00150 0.01839 -0.00039
Cd2 0.00143 0.01314 -0.00024
Cd3 0.00032 0.00091 -0.00091
Cd4 0.00095 0.00206 0.00290

Cl10 moved by -0.00645 -0.01354 0.00000; energy -133003.391540
Cl1 -0.00051 -0.00068 -0.00007
Cl2 -0.00013 -0.00064 -0.00005
Cl3 0.00025 -0.00251 -0.00041
Cl4 -0.00088 -0.00401 0.00935
Cl5 -0.00094 0.00046 0.00033
Cl6 0.00687 -0.00340 0.00178
Cl7 0.00228 -0.00266 -0.00820
Cl8 0.00038 0.00054 0.00001
Cl9 0.00022 -0.00042 0.00001
Cl10 0.00511 0.07331 0.00031
Cl11 -0.00090 0.00087 -0.00049
Cl12 0.00053 0.00164 0.00064
Cl13 -0.00049 -0.00004 0.00059
Cl14 0.00120 -0.00013 -0.00002
Cl15 0.00211 -0.00331 0.00857
Cl16 -0.00233 -0.00488 -0.01037
Cl17 0.00065 -0.00107 0.00027
Cl18 -0.00985 -0.00566 0.00250
Cl19 0.00064 -0.00273 -0.00005
Cl20 0.00038 -0.00127 0.00081
Cl21 0.00065 -0.00136 0.00007
Cl22 0.00023 0.00062 0.00066
Cl23 0.00061 0.00013 -0.00052
Cl24 -0.01054 -0.00636 -0.00271
Cl25 -0.00017 0.00016 -0.00023
Cl26 -0.00009 -0.00010 -0.00001
Cl27 0.00030 -0.00020 0.00052
Cl28 -0.00030 0.00173 0.00074
Cl29 0.00040 0.00141 -0.00031
Cl30 -0.00163 0.00025 -0.00034
Cl31 0.00044 0.00021 0.00084
Cl32 -0.00005 -0.00039 -0.00113
Cl33 0.00000 -0.00057 0.00082
Cl34 0.00007 -0.00029 -0.00123
Cl35 -0.00057 0.00052 -0.00022
Cl36 0.00812 -0.00296 -0.00158
Ca1 -0.00122 0.00097 0.00137
Ca2 0.00055 -0.00024 -0.00091
Ca3 0.00016 0.00009 -0.00279
Ca4 0.00064 -0.00022 -0.00028
Rb1 -0.00160 0.00141 0.00006
Rb2 -0.00104 0.00302 -0.00018
Rb3 0.00021 -0.00030 -0.00103
Rb4 0.00042 -0.00090 0.00074
Rb5 0.00082 -0.00268 0.00149
Rb6 0.00007 -0.00379 -0.00211
Rb7 0.00003 0.00223 -0.00016
Rb8 0.00050 0.00221 0.00001
Rb9 -0.00091 0.00073 -0.00030
Rb10 -0.00116 0.00039 -0.00053
Rb11 -0.00088 -0.00357 -0.00035
Rb12 -0.00026 -0.00205 -0.00003
Sr1 0.00087 -0.00065 0.00199
Sr2 0.00070 -0.00026 0.00050
Sr3 0.00045 -0.00107 0.00329
Sr4 0.00053 0.00134 -0.00026
Cd1 -0.00001 -0.01774 0.00091
Cd2 -0.00070 -0.01776 0.00100
Cd3 0.00051 0.00128 -0.00013
Cd4 -0.00074 0.00139 -0.00317

Cl10 moved by 0.00473 0.00002 0.01423; energy -133003.391944
Cl1 -0.00064 0.00048 0.00051
Cl2 -0.00001 0.00040 0.00046
Cl3 0.00012 -0.00019 -0.00100
Cl4 -0.00088 -0.00325 0.00269
Cl5 -0.00052 0.00040 0.00014
Cl6 0.00191 -0.00293 -0.00033
Cl7 -0.00118 0.00453 0.00235
Cl8 -0.00015 0.00056 0.00064
Cl9 0.00031 -0.00039 0.00107
Cl10 -0.00513 0.00031 -0.01378
Cl11 -0.00068 0.00036 -0.00008
Cl12 0.00040 0.00052 0.00128
Cl13 -0.00035 -0.00010 0.00031
Cl14 0.00057 -0.00007 0.00050
Cl15 0.00079 -0.00326 0.00323
Cl16 0.00019 0.00402 0.00217
Cl17 0.00068 -0.00107 0.00073
Cl18 -0.00033 0.00020 -0.00099
Cl19 0.00059 -0.00167 -0.00005
Cl20 0.00041 -0.00052 0.00089
Cl21 0.00075 0.00116 -0.00063
Cl22 0.00032 0.00058 -0.00040
Cl23 0.00021 -0.00022 -0.00042
Cl24 0.00208 0.00230 -0.00072
Cl25 -0.00011 0.00027 0.00013
Cl26 0.00065 0.00026 0.00083
Cl27 0.00029 -0.00022 0.00131
Cl28 0.00061 -0.00006 -0.00002
Cl29 0.00013 -0.00013 0.00028
Cl30 -0.00144 -0.00031 0.00005
Cl31 0.00028 0.00011 0.00085
Cl32 0.00045 -0.00032 -0.00034
Cl33 0.00054 -0.00095 -0.00012
Cl34 0.00069 0.00010 -0.00076
Cl35 -0.00068 0.00053 0.00087
Cl36 0.00048 -0.00032 -0.00110
Ca1 -0.00140 0.00063 0.00022
Ca2 0.00032 -0.00038 -0.00105
Ca3 -0.00004 0.00063 -0.00192
Ca4 0.00045 -0.00028 -0.00048
Rb1 -0.00077 -0.00025 0.00035
Rb2 -0.00050 0.00155 -0.00002
Rb3 0.00017 -0.00071 -0.00147
Rb4 0.00051 -0.00053 0.00022
Rb5 -0.00004 -0.00020 0.00130
Rb6 0.00103 -0.00127 -0.00092
Rb7 -0.00040 -0.00008 0.00001
Rb8 -0.00044 0.00003 0.00033
Rb9 -0.00088 0.00040 -0.00072
Rb10 -0.00125 0.00076 -0.00117
Rb11 -0.00024 -0.00129 0.00075
Rb12 0.00018 0.00043 0.00063
Sr1 0.00030 -0.00084 -0.00175
Sr2 -0.00179 -0.00069 0.00195
Sr3 0.00154 -0.00106 -0.00093
Sr4 -0.00087 0.00098 0.00063
Cd1 0.00153 -0.00110 0.00317
Cd2 0.00106 -0.00090 0.00328
Cd3 0.00028 0.00105 -0.00120
Cd4 -0.00006 0.00206 -0.00177

Cl10 moved by -0.00473 -0.00002 -0.01423; energy -133003.391954
Cl1 -0.00055 0.00009 -0.00011
Cl2 -0.00010 0.00007 -0.00015
Cl3 0.00028 -0.00007 0.00022
Cl4 0.00071 0.00252 -0.00242
Cl5 -0.00005 0.00049 -0.00067
Cl6 -0.00281 0.00141 0.00092
Cl7 0.00102 -0.00217 -0.00176
Cl8 0.00024 0.00049 -0.00005
Cl9 0.00030 -0.00046 -0.00051
Cl10 0.00374 0.00130 0.01350
Cl11 -0.00086 0.00031 -0.00091
Cl12 0.00061 0.00047 -0.00012
Cl13 0.00014 0.00017 -0.00016
Cl14 0.00100 -0.00039 0.00011
Cl15 -0.00005 0.00348 -0.00243
Cl16 -0.00114 -0.00403 -0.00319
Cl17 0.00074 -0.00098 -0.00088
Cl18 0.00029 0.00003 0.00120
Cl19 0.00051 -0.00110 -0.00077
Cl20 0.00047 0.00009 0.00015
Cl21 0.00061 0.00129 0.00067
Cl22 0.00040 0.00089 0.00028
Cl23 -0.00020 0.00029 -0.00118
Cl24 -0.00162 -0.00195 0.00078
Cl25 0.00001 0.00003 0.00078
Cl26 0.00005 -0.00028 0.00004
Cl27 0.00027 -0.00016 -0.00056
Cl28 -0.00016 -0.00014 0.00148
Cl29 0.00026 0.00000 -0.00107
Cl30 -0.00161 -0.00046 -0.00079
Cl31 -0.00012 0.00025 -0.00003
Cl32 0.00013 -0.00045 -0.00115
Cl33 -0.00015 -0.00039 0.00036
Cl34 0.00001 -0.00037 -0.00016
Cl35 -0.00064 0.00046 -0.00069
Cl36 0.00000 0.00051 0.00154
Ca1 -0.00131 0.00074 0.00149
Ca2 0.00044 -0.00050 0.00012
Ca3 -0.00071 -0.00010 0.00140
Ca4 0.00063 -0.00039 0.00087
Rb1 -0.00069 -0.00054 -0.00016
Rb2 -0.00050 0.00102 -0.00042
Rb3 0.00018 -0.00077 -0.00041
Rb4 0.00030 -0.00048 0.00144
Rb5 0.00153 -0.00024 0.00110
Rb6 -0.00084 -0.00140 -0.00202
Rb7 -0.00047 0.00011 -0.00031
Rb8 -0.00042 0.00019 -0.00030
Rb9 -0.00089 0.00036 0.00020
Rb10 -0.00104 0.00080 0.00014
Rb11 -0.00100 -0.00094 -0.00176
Rb12 0.00045 0.00059 -0.00101
Sr1 0.00049 0.00001 0.00115
Sr2 0.00071 -0.00069 -0.00088
Sr3 0.00094 -0.00033 0.00220
Sr4 -0.00008 0.00092 -0.00166
Cd1 0.00013 -0.00069 -0.00256
Cd2 -0.00042 -0.00141 -0.00259
Cd3 0.00055 0.00113 0.00016
Cd4 0.00025 0.00138 0.00148

Cl11 moved by 0.01500 0.00000 0.00000; energy -133003.391957
Cl1 -0.00040 0.00029 0.00030
Cl2 -0.00005 0.00030 0.00012
Cl3 0.00019 -0.00021 -0.00036
Cl4 0.00034 -0.00053 0.00005
Cl5 0.00211 -0.00250 0.00008
Cl6 -0.00045 -0.00054 0.00050
Cl7 -0.00008 0.00115 0.00031
Cl8 0.00006 0.00028 0.00052
Cl9 -0.00051 0.00050 -0.00056
Cl10 -0.00037 0.00081 -0.00013
Cl11 -0.01245 0.00034 -0.00082
Cl12 0.00023 0.00043 0.00060
Cl13 -0.00007 0.00008 0.00016
Cl14 0.00323 0.00355 -0.00057
Cl15 0.00036 0.00013 0.00038
Cl16 -0.00006 -0.00016 -0.00039
Cl17 0.00003 -0.00022 0.00063
Cl18 0.00001 0.00008 0.00019
Cl19 0.00079 -0.00140 -0.00050
Cl20 0.00043 -0.00014 0.00056
Cl21 0.00069 0.00117 0.00000
Cl22 -0.00038 -0.00003 -0.00079
Cl23 0.00245 0.00302 -0.00034
Cl24 0.00027 0.00014 -0.00002
Cl25 -0.00005 0.00016 0.00048
Cl26 0.00039 0.00002 0.00037
Cl27 0.00071 -0.00005 0.00029
Cl28 -0.00002 -0.00002 0.00074
Cl29 0.00142 -0.00007 -0.00043
Cl30 -0.00113 -0.00039 -0.00036
Cl31 0.00001 0.00000 0.00019
Cl32 0.00266 -0.00401 -0.00139
Cl33 0.00019 -0.00065 0.00016
Cl34 -0.00031 -0.00119 0.00047
Cl35 -0.00018 0.00073 0.00020
Cl36 0.00027 0.00024 0.00000
Ca1 0.00279 0.00067 0.00098
Ca2 0.00387 -0.00053 -0.00058
Ca3 -0.00003 0.00031 -0.00052
Ca4 0.00023 -0.00038 0.00011
Rb1 -0.00070 -0.00039 0.00009
Rb2 -0.00040 0.00071 -0.00020
Rb3 0.00027 -0.00017 -0.00092
Rb4 0.00078 -0.00057 0.00020
Rb5 0.00038 -0.00021 -0.00007
Rb6 0.00010 -0.00133 -0.00156
Rb7 -0.00046 0.00001 -0.00016
Rb8 -0.00054 0.00050 0.00004
Rb9 -0.00098 -0.00001 -0.00024
Rb10 -0.00156 0.00065 0.00082
Rb11 -0.00125 -0.00100 0.00107
Rb12 0.00025 0.00051 -0.00020
Sr1 0.00072 -0.00034 -0.00008
Sr2 -0.00026 -0.00075 0.00074
Sr3 -0.00155 -0.00070 0.00015
Sr4 -0.00012 0.00089 -0.00081
Cd1 0.00056 -0.00076 0.00034
Cd2 0.00003 -0.00121 0.00027
Cd3 0.00013 0.00108 -0.00047
Cd4 -0.00264 0.00172 0.00031

Cl11 moved by -0.01500 0.00000 0.00000; energy -133003.391980
Cl1 -0.00079 0.00025 0.00010
Cl2 -0.00006 0.00018 0.00019
Cl3 0.00021 -0.00006 -0.00043
Cl4 -0.00052 -0.00024 0.00022
Cl5 -0.00271 0.00345 -0.00063
Cl6 -0.00046 -0.00098 0.00008
Cl7 -0.00007 0.00117 0.00028
Cl8 0.00002 0.00078 0.00008
Cl9 0.00111 -0.00136 0.00114
Cl10 -0.00096 0.00080 -0.00012
Cl11 0.01093 0.00037 -0.00013
Cl12 0.00078 0.00057 0.00055
Cl13 -0.00014 0.00000 -0.00001
Cl14 -0.00168 -0.00408 0.00120
Cl15 0.00037 0.00014 0.00040
Cl16 -0.00088 0.00021 -0.00062
Cl17 0.00140 -0.00182 -0.00076
Cl18 -0.00008 0.00013 0.00003
Cl19 0.00031 -0.00135 -0.00032
Cl20 0.00045 -0.00028 0.00048
Cl21 0.00067 0.00128 0.00004
Cl22 0.00110 0.00148 0.00064
Cl23 -0.00242 -0.00289 -0.00125
Cl24 0.00020 0.00021 0.00010
Cl25 -0.00005 0.00014 0.00043
Cl26 0.00030 -0.00005 0.00051
Cl27 -0.00015 -0.00033 0.00046
Cl28 0.00047 -0.00018 0.00072
Cl29 -0.00103 -0.00006 -0.00036
Cl30 -0.00191 -0.00038 -0.00038
Cl31 0.00014 0.00036 0.00063
Cl32 -0.00206 0.00317 -0.00012
Cl33 0.00020 -0.00068 0.00009
Cl34 0.00100 0.00093 -0.00141
Cl35 -0.00113 0.00026 -0.00002
Cl36 0.00023 -0.00008 0.00044
Ca1 -0.00551 0.00087 0.00073
Ca2 -0.00311 -0.00056 -0.00036
Ca3 -0.00072 0.00021 0.00000
Ca4 0.00084 -0.00029 0.00028
Rb1 -0.00076 -0.00040 0.00009
Rb2 -0.00060 0.00186 -0.00023
Rb3 0.00008 -0.00131 -0.00096
Rb4 -0.00006 -0.00044 0.00138
Rb5 0.00125 -0.00023 0.00262
Rb6 0.00010 -0.00133 -0.00140
Rb7 -0.00041 0.00002 -0.00014
Rb8 -0.00032 -0.00028 -0.00001
Rb9 -0.00079 0.00077 -0.00027
Rb10 -0.00067 0.00090 -0.00189
Rb11 -0.00007 -0.00123 -0.00202
Rb12 0.00024 0.00051 -0.00032
Sr1 0.00006 -0.00049 -0.00053
Sr2 -0.00082 -0.00063 0.00034
Sr3 0.00404 -0.00068 0.00113
Sr4 -0.00084 0.00100 -0.00021
Cd1 0.00109 -0.00083 0.00025
Cd2 0.00060 -0.00128 0.00042
Cd3 0.00071 0.00111 -0.00057
Cd4 0.00284 0.00171 -0.00060

Cl11 moved by 0.00645 0.01354 0.00000; energy -133003.391444
Cl1 -0.00044 0.00621 0.00039
Cl2 -0.00011 0.00091 -0.00006
Cl3 0.00024 0.00058 -0.00054
Cl4 0.00008 -0.00034 0.00068
Cl5 -0.00450 0.00139 -0.00059
Cl6 -0.00010 -0.00067 0.00061
Cl7 -0.00012 0.00115 0.00005
Cl8 -0.00033 0.00043 0.00016
Cl9 0.00110 0.00284 -0.00539
Cl10 -0.00054 0.00027 -0.00011
Cl11 -0.00580 -0.08766 -0.00038
Cl12 0.00032 -0.00043 0.00063
Cl13 0.00018 0.00004 0.00040
Cl14 0.00683 0.00424 -0.00141
Cl15 0.00034 0.00013 0.00062
Cl16 -0.00038 0.00002 -0.00087
Cl17 0.00121 0.00176 0.00485
Cl18 -0.00028 0.00008 -0.00008
Cl19 0.00067 0.00460 -0.00055
Cl20 0.00040 0.00063 0.00075
Cl21 0.00073 0.00190 0.00018
Cl22 -0.00092 0.00281 0.00449
Cl23 0.00631 0.00350 -0.00003
Cl24 -0.00002 0.00015 0.00026
Cl25 -0.00001 0.00017 0.00069
Cl26 0.00066 -0.00001 0.00015
Cl27 0.00048 0.00002 -0.00023
Cl28 0.00019 -0.00089 0.00074
Cl29 0.00072 -0.00166 -0.00041
Cl30 -0.00136 -0.00084 -0.00037
Cl31 -0.00028 0.00010 0.00065
Cl32 -0.00352 0.00076 -0.00002
Cl33 0.00023 -0.00067 -0.00007
Cl34 -0.00099 0.00189 -0.00479
Cl35 -0.00037 0.00069 0.00052
Cl36 0.00060 0.00013 -0.00018
Ca1 0.00041 0.02606 0.00099
Ca2 0.00175 0.03036 -0.00011
Ca3 0.00018 0.00046 -0.00234
Ca4 0.00046 -0.00046 -0.00015
Rb1 -0.00070 -0.00063 0.00009
Rb2 -0.00103 -0.00034 -0.00021
Rb3 0.00078 -0.00194 -0.00098
Rb4 0.00040 0.00169 0.00067
Rb5 0.00071 0.00191 0.00055
Rb6 0.00010 -0.00107 -0.00153
Rb7 -0.00046 -0.00026 -0.00017
Rb8 0.00041 -0.00118 -0.00004
Rb9 -0.00184 -0.00129 -0.00019
Rb10 -0.00142 0.00289 -0.00006
Rb11 -0.00075 0.00101 0.00025
Rb12 0.00025 0.00078 -0.00024
Sr1 0.00099 -0.00019 0.00172
Sr2 -0.00083 -0.00063 -0.00119
Sr3 0.00002 -0.00156 0.00050
Sr4 -0.00076 0.00104 0.00119
Cd1 0.00070 -0.00088 0.00000
Cd2 0.00015 -0.00131 0.00061
Cd3 0.00030 0.00094 -0.00017
Cd4 -0.00107 0.00056 0.00002

Cl11 moved by -0.00645 -0.01354 0.00000; energy -133003.391446
Cl1 -0.00075 -0.00557 0.00001
Cl2 -0.00001 -0.00043 0.00036
Cl3 0.00016 -0.00084 -0.00025
Cl4 -0.00026 -0.00044 -0.00040
Cl5 0.00393 -0.00053 0.00006
Cl6 -0.00082 -0.00086 -0.00003
Cl7 -0.00003 0.00117 0.00055
Cl8 0.00041 0.00061 0.00043
Cl9 -0.00049 -0.00367 0.00588
Cl10 -0.00080 0.00134 -0.00015
Cl11 0.00428 0.08819 -0.00066
Cl12 0.00068 0.00142 0.00053
Cl13 -0.00039 0.00004 -0.00025
Cl14 -0.00536 -0.00479 0.00205
Cl15 0.00040 0.00015 0.00017
Cl16 -0.00056 0.00004 -0.00013
Cl17 0.00021 -0.00383 -0.00506
Cl18 0.00021 0.00013 0.00030
Cl19 0.00044 -0.00744 -0.00027
Cl20 0.00049 -0.00105 0.00029
Cl21 0.00063 0.00055 -0.00014
Cl22 0.00161 -0.00135 -0.00458
Cl23 -0.00622 -0.00337 -0.00155
Cl24 0.00050 0.00020 -0.00018
Cl25 -0.00009 0.00013 0.00022
Cl26 0.00004 -0.00002 0.00073
Cl27 0.00008 -0.00041 0.00097
Cl28 0.00026 0.00068 0.00072
Cl29 -0.00033 0.00153 -0.00038
Cl30 -0.00169 0.00007 -0.00037
Cl31 0.00044 0.00027 0.00017
Cl32 0.00410 -0.00149 -0.00147
Cl33 0.00015 -0.00066 0.00031
Cl34 0.00170 -0.00214 0.00389
Cl35 -0.00095 0.00031 -0.00034
Cl36 -0.00010 0.00004 0.00062
Ca1 -0.00299 -0.02692 0.00073
Ca2 -0.00113 -0.02882 -0.00077
Ca3 -0.00093 0.00006 0.00183
Ca4 0.00062 -0.00021 0.00054
Rb1 -0.00076 -0.00016 0.00010
Rb2 0.00003 0.00291 -0.00024
Rb3 -0.00043 0.00046 -0.00090
Rb4 0.00037 -0.00271 0.00096
Rb5 0.00091 -0.00234 0.00199
Rb6 0.00011 -0.00159 -0.00144
Rb7 -0.00041 0.00030 -0.00014
Rb8 -0.00128 0.00140 0.00006
Rb9 0.00007 0.00204 -0.00032
Rb10 -0.00083 -0.00133 -0.00100
Rb11 -0.00056 -0.00325 -0.00120
Rb12 0.00024 0.00024 -0.00028
Sr1 -0.00020 -0.00063 -0.00232
Sr2 -0.00025 -0.00074 0.00225
Sr3 0.00249 0.00015 0.00078
Sr4 -0.00019 0.00085 -0.00221
Cd1 0.00096 -0.00071 0.00060
Cd2 0.00048 -0.00118 0.00008
Cd3 0.00053 0.00125 -0.00087
Cd4 0.00124 0.00291 -0.00030

Cl11 moved by 0.00473 0.00002 0.01423; energy -133003.391953
Cl1 -0.00059 0.00040 -0.00029
Cl2 -0.00002 0.00005 0.00049
Cl3 0.00016 -0.00039 -0.00008
Cl4 -0.00010 -0.00027 -0.00031
Cl5 0.00102 -0.00098 -0.00111
Cl6 -0.00014 -0.00050 0.00067
Cl7 -0.00007 0.00113 0.00119
Cl8 0.00038 0.00021 0.00067
Cl9 -0.00062 -0.00384 0.00196
Cl10 -0.00058 0.00080 0.00029
Cl11 -0.00476 0.00047 -0.01214
Cl12 0.00040 0.00049 0.00132
Cl13 0.00007 0.00011 0.00050
Cl14 0.00060 -0.00008 -0.00092
Cl15 0.00035 0.00017 0.00127
Cl16 -0.00014 -0.00020 -0.00072
Cl17 0.00089 0.00217 0.00162
Cl18 0.00016 0.00006 0.00050
Cl19 0.00072 -0.00134 -0.00096
Cl20 0.00040 0.00007 0.00087
Cl21 0.00072 0.00144 0.00036
Cl22 -0.00043 0.00383 0.00166
Cl23 0.00161 0.00160 -0.00155
Cl24 0.00004 0.00021 0.00039
Cl25 -0.00005 0.00018 0.00136
Cl26 0.00015 -0.00006 0.00077
Cl27 0.00027 -0.00030 -0.00016
Cl28 0.00015 -0.00007 0.00144
Cl29 0.00063 -0.00008 -0.00115
Cl30 -0.00138 -0.00043 0.00008
Cl31 -0.00016 0.00032 0.00062
Cl32 0.00016 -0.00061 -0.00193
Cl33 0.00017 -0.00069 0.00093
Cl34 0.00072 -0.00372 0.00149
Cl35 -0.00028 0.00078 -0.00020
Cl36 0.00000 -0.00004 0.00044
Ca1 0.00000 0.00055 0.00539
Ca2 0.00140 -0.00002 0.00390
Ca3 -0.00004 -0.00011 -0.00193
Ca4 0.00044 -0.00043 -0.00045
Rb1 -0.00072 -0.00039 -0.00036
Rb2 -0.00049 0.00111 -0.00005
Rb3 0.00023 -0.00064 -0.00071
Rb4 -0.00010 -0.00042 0.00137
Rb5 -0.00061 -0.00031 0.00083
Rb6 0.00000 -0.00133 -0.00214
Rb7 -0.00044 0.00001 -0.00069
Rb8 -0.00043 0.00023 0.00031
Rb9 -0.00089 0.00026 0.00007
Rb10 0.00002 0.00072 -0.00004
Rb11 0.00067 -0.00102 -0.00031
Rb12 0.00035 0.00051 -0.00087
Sr1 0.00026 0.00001 -0.00191
Sr2 -0.00069 -0.00109 -0.00109
Sr3 0.00083 -0.00072 0.00188
Sr4 -0.00012 0.00132 -0.00217
Cd1 0.00068 -0.00083 -0.00026
Cd2 0.00026 -0.00120 -0.00035
Cd3 0.00025 0.00119 -0.00102
Cd4 -0.00131 0.00173 0.00122

Cl11 moved by -0.00473 -0.00002 -0.01423; energy -133003.391974
Cl1 -0.00061 0.00015 0.00069
Cl2 -0.00010 0.00043 -0.00018
Cl3 0.00024 0.00012 -0.00071
Cl4 -0.00009 -0.00050 0.00057
Cl5 -0.00158 0.00187 0.00058
Cl6 -0.00077 -0.00102 -0.00009
Cl7 -0.00008 0.00119 -0.00060
Cl8 -0.00029 0.00084 -0.00007
Cl9 0.00124 0.00304 -0.00141
Cl10 -0.00075 0.00080 -0.00055
Cl11 0.00328 0.00019 0.01121
Cl12 0.00061 0.00050 -0.00017
Cl13 -0.00028 -0.00004 -0.00035
Cl14 0.00100 -0.00037 0.00153
Cl15 0.00039 0.00011 -0.00049
Cl16 -0.00079 0.00025 -0.00029
Cl17 0.00054 -0.00427 -0.00179
Cl18 -0.00023 0.00015 -0.00029
Cl19 0.00038 -0.00141 0.00014
Cl20 0.00048 -0.00049 0.00017
Cl21 0.00065 0.00102 -0.00032
Cl22 0.00112 -0.00232 -0.00178
Cl23 -0.00160 -0.00153 -0.00005
Cl24 0.00043 0.00015 -0.00031
Cl25 -0.00005 0.00012 -0.00045
Cl26 0.00055 0.00003 0.00010
Cl27 0.00028 -0.00008 0.00092
Cl28 0.00030 -0.00013 0.00002
Cl29 -0.00024 -0.00005 0.00036
Cl30 -0.00166 -0.00034 -0.00082
Cl31 0.00032 0.00004 0.00019
Cl32 0.00040 -0.00014 0.00044
Cl33 0.00021 -0.00065 -0.00068
Cl34 -0.00001 0.00339 -0.00239
Cl35 -0.00104 0.00021 0.00039
Cl36 0.00050 0.00020 0.00000
Ca1 -0.00271 0.00100 -0.00369
Ca2 -0.00064 -0.00106 -0.00484
Ca3 -0.00071 0.00064 0.00142
Ca4 0.00064 -0.00024 0.00084
Rb1 -0.00074 -0.00040 0.00055
Rb2 -0.00051 0.00146 -0.00038
Rb3 0.00012 -0.00084 -0.00118
Rb4 0.00078 -0.00059 0.00017
Rb5 0.00227 -0.00013 0.00174
Rb6 0.00020 -0.00133 -0.00082
Rb7 -0.00043 0.00002 0.00039
Rb8 -0.00044 -0.00001 -0.00027
Rb9 -0.00088 0.00049 -0.00059
Rb10 -0.00228 0.00083 -0.00101
Rb11 -0.00196 -0.00121 -0.00064
Rb12 0.00014 0.00051 0.00036
Sr1 0.00052 -0.00084 0.00131
Sr2 -0.00038 -0.00029 0.00215
Sr3 0.00165 -0.00066 -0.00060
Sr4 -0.00083 0.00058 0.00115
Cd1 0.00098 -0.00076 0.00086
Cd2 0.00037 -0.00129 0.00105
Cd3 0.00059 0.00100 -0.00003
Cd4 0.00150 0.00171 -0.00150

Cl12 moved by 0.01500 0.00000 0.00000; energy -133003.391983
Cl1 -0.00060 0.00034 0.00024
Cl2 0.00036 0.00023 0.00004
Cl3 0.00019 -0.00021 -0.00034
Cl4 -0.00009 -0.00037 0.00008
Cl5 -0.00027 0.00026 -0.00045
Cl6 -0.00040 -0.00079 0.00037
Cl7 -0.00066 0.00061 0.00093
Cl8 0.00174 -0.00183 -0.00011
Cl9 -0.00036 0.00021 0.00087
Cl10 -0.00094 0.00090 -0.00015
Cl11 -0.00105 0.00026 -0.00052
Cl12 -0.01026 0.00000 0.00040
Cl13 0.00274 0.00393 0.00081
Cl14 0.00082 -0.00020 0.00022
Cl15 -0.00039 -0.00067 -0.00058
Cl16 -0.00048 0.00003 -0.00046
Cl17 0.00002 -0.00021 -0.00085
Cl18 -0.00021 0.00033 0.00035
Cl19 0.00054 -0.00131 -0.00045
Cl20 0.00062 -0.00015 0.00060
Cl21 0.00065 0.00112 -0.00004
Cl22 0.00035 0.00073 -0.00005
Cl23 0.00004 0.00007 -0.00073
Cl24 0.00010 0.00039 -0.00017
Cl25 0.00044 -0.00004 0.00049
Cl26 0.00237 0.00256 0.00013
Cl27 0.00069 -0.00003 0.00046
Cl28 0.00059 -0.00010 0.00073
Cl29 0.00051 -0.00007 -0.00038
Cl30 -0.00029 -0.00040 -0.00040
Cl31 0.00273 -0.00351 0.00108
Cl32 0.00021 -0.00060 -0.00050
Cl33 0.00072 -0.00087 0.00004
Cl34 0.00033 -0.00014 -0.00047
Cl35 -0.00018 0.00069 -0.00001
Cl36 0.00032 0.00005 0.00012
Ca1 -0.00099 0.00074 0.00111
Ca2 0.00067 -0.00037 -0.00069
Ca3 0.00342 0.00042 -0.00027
Ca4 -0.00245 -0.00035 0.00068
Rb1 -0.00081 -0.00002 0.00013
Rb2 -0.00052 0.00129 -0.00022
Rb3 0.00027 -0.00020 -0.00099
Rb4 0.00022 -0.00052 0.00204
Rb5 0.00080 -0.00022 0.00118
Rb6 0.00016 -0.00124 -0.00252
Rb7 -0.00034 -0.00056 -0.00021
Rb8 -0.00041 0.00011 0.00002
Rb9 -0.00096 0.00001 -0.00024
Rb10 -0.00145 0.00062 -0.00175
Rb11 -0.00064 -0.00112 -0.00041
Rb12 0.00034 0.00055 0.00075
Sr1 0.00279 -0.00050 -0.00021
Sr2 -0.00082 -0.00065 0.00049
Sr3 0.00094 -0.00072 0.00068
Sr4 -0.00078 0.00098 -0.00047
Cd1 0.00116 -0.00087 0.00003
Cd2 0.00071 -0.00132 0.00067
Cd3 -0.00210 0.00111 -0.00094
Cd4 -0.00014 0.00169 -0.00020

Cl12 moved by -0.01500 0.00000 0.00000; energy -133003.391968
Cl1 -0.00059 0.00023 0.00016
Cl2 -0.00048 0.00021 0.00026
Cl3 0.00022 -0.00005 -0.00044
Cl4 -0.00009 -0.00040 0.00019
Cl5 -0.00030 0.00064 -0.00008
Cl6 -0.00051 -0.00073 0.00020
Cl7 0.00052 0.00169 -0.00033
Cl8 -0.00167 0.00292 0.00071
Cl9 0.00096 -0.00107 -0.00032
Cl10 -0.00039 0.00070 -0.00011
Cl11 -0.00049 0.00040 -0.00048
Cl12 0.01127 0.00104 0.00077
Cl13 -0.00299 -0.00393 -0.00067
Cl14 0.00076 -0.00026 0.00038
Cl15 0.00112 0.00096 0.00139
Cl16 -0.00046 0.00002 -0.00054
Cl17 0.00141 -0.00183 0.00068
Cl18 0.00014 -0.00013 -0.00014
Cl19 0.00056 -0.00146 -0.00037
Cl20 0.00026 -0.00024 0.00044
Cl21 0.00072 0.00134 0.00008
Cl22 0.00036 0.00074 -0.00008
Cl23 -0.00003 0.00000 -0.00087
Cl24 0.00037 -0.00004 0.00025
Cl25 -0.00054 0.00035 0.00042
Cl26 -0.00165 -0.00254 0.00074
Cl27 -0.00013 -0.00035 0.00030
Cl28 -0.00013 -0.00010 0.00073
Cl29 -0.00012 -0.00006 -0.00040
Cl30 -0.00276 -0.00037 -0.00033
Cl31 -0.00254 0.00381 -0.00025
Cl32 0.00036 -0.00018 -0.00098
Cl33 -0.00034 -0.00047 0.00020
Cl34 0.00036 -0.00013 -0.00046
Cl35 -0.00114 0.00030 0.00019
Cl36 0.00018 0.00012 0.00032
Ca1 -0.00172 0.00063 0.00061
Ca2 0.00009 -0.00051 -0.00023
Ca3 -0.00417 0.00032 -0.00024
Ca4 0.00353 -0.00031 -0.00029
Rb1 -0.00065 -0.00077 0.00005
Rb2 -0.00048 0.00128 -0.00022
Rb3 0.00008 -0.00128 -0.00090
Rb4 0.00053 -0.00049 -0.00033
Rb5 0.00079 -0.00022 0.00132
Rb6 -0.00003 -0.00142 -0.00050
Rb7 -0.00052 0.00059 -0.00009
Rb8 -0.00045 0.00011 0.00002
Rb9 -0.00080 0.00075 -0.00028
Rb10 -0.00078 0.00093 0.00077
Rb11 -0.00064 -0.00111 -0.00057
Rb12 0.00022 0.00047 -0.00132
Sr1 -0.00200 -0.00055 -0.00039
Sr2 -0.00026 -0.00073 0.00058
Sr3 0.00154 -0.00067 0.00059
Sr4 -0.00018 0.00092 -0.00054
Cd1 0.00050 -0.00072 0.00056
Cd2 -0.00008 -0.00117 0.00001
Cd3 0.00294 0.00106 -0.00011
Cd4 0.00034 0.00175 -0.00009

Cl12 moved by 0.00645 0.01354 0.00000; energy -133003.391404
Cl1 -0.00065 0.00091 0.00044
Cl2 0.00026 0.00686 0.00017
Cl3 0.00026 0.00059 -0.00061
Cl4 -0.00008 -0.00038 0.00006
Cl5 -0.00064 0.00041 -0.00011
Cl6 -0.00075 -0.00079 -0.00001
Cl7 -0.00094 0.00234 -0.00351
Cl8 -0.00343 0.00117 0.00073
Cl9 0.00070 0.00166 0.00458
Cl10 -0.00071 -0.00034 -0.00013
Cl11 -0.00095 -0.00059 -0.00049
Cl12 -0.00457 -0.09486 0.00053
Cl13 0.00633 0.00436 0.00138
Cl14 0.00102 -0.00025 0.00001
Cl15 -0.00080 0.00206 0.00529
Cl16 -0.00047 -0.00001 -0.00044
Cl17 0.00128 0.00165 -0.00507
Cl18 0.00033 0.00017 0.00051
Cl19 0.00050 -0.00059 -0.00064
Cl20 0.00054 0.00596 0.00044
Cl21 0.00073 0.00203 0.00027
Cl22 0.00029 0.00073 0.00014
Cl23 0.00033 0.00006 -0.00050
Cl24 0.00055 0.00028 -0.00031
Cl25 0.00014 0.00028 0.00000
Cl26 0.00567 0.00282 0.00001
Cl27 0.00044 0.00008 0.00093
Cl28 0.00038 -0.00040 0.00071
Cl29 0.00033 -0.00046 -0.00036
Cl30 -0.00099 -0.00193 -0.00040
Cl31 -0.00380 0.00118 -0.00022
Cl32 -0.00008 -0.00051 -0.00096
Cl33 0.00036 -0.00063 0.00043
Cl34 0.00029 -0.00013 -0.00067
Cl35 -0.00036 0.00066 -0.00029
Cl36 -0.00008 0.00004 0.00053
Ca1 -0.00077 0.00094 0.00286
Ca2 0.00096 -0.00022 -0.00238
Ca3 0.00134 0.03046 -0.00025
Ca4 -0.00071 -0.00118 0.00040
Rb1 0.00011 -0.00159 0.00011
Rb2 -0.00049 0.00100 -0.00022
Rb3 0.00078 -0.00184 -0.00087
Rb4 0.00029 0.00153 0.00114
Rb5 0.00080 0.00005 0.00122
Rb6 0.00034 0.00091 -0.00197
Rb7 -0.00101 -0.00156 -0.00021
Rb8 -0.00044 -0.00012 0.00001
Rb9 -0.00180 -0.00116 -0.00027
Rb10 -0.00148 0.00279 -0.00105
Rb11 -0.00065 -0.00085 -0.00046
Rb12 0.00034 0.00265 0.00035
Sr1 0.00123 0.03488 -0.00106
Sr2 -0.00062 -0.00092 0.00079
Sr3 0.00115 -0.00081 0.00092
Sr4 -0.00062 0.00077 -0.00075
Cd1 0.00051 -0.00053 0.00205
Cd2 0.00001 -0.00090 -0.00161
Cd3 -0.00066 -0.00015 -0.00077
Cd4 -0.00002 0.00151 -0.00046

Cl12 moved by -0.00645 -0.01354 0.00000; energy -133003.391384
Cl1 -0.00055 -0.00034 -0.00004
Cl2 -0.00037 -0.00630 0.00014
Cl3 0.00015 -0.00085 -0.00018
Cl4 -0.00010 -0.00039 0.00020
Cl5 0.00007 0.00049 -0.00042
Cl6 -0.00016 -0.00074 0.00059
Cl7 0.00078 -0.00004 0.00409
Cl8 0.00352 -0.00015 -0.00014
Cl9 -0.00009 -0.00250 -0.00397
Cl10 -0.00062 0.00194 -0.00012
Cl11 -0.00059 0.00125 -0.00051
Cl12 0.00562 0.09598 0.00068
Cl13 -0.00666 -0.00437 -0.00126
Cl14 0.00055 -0.00021 0.00060
Cl15 0.00155 -0.00177 -0.00454
Cl16 -0.00047 0.00006 -0.00057
Cl17 0.00014 -0.00371 0.00499
Cl18 -0.00040 0.00004 -0.00030
Cl19 0.00060 -0.00218 -0.00018
Cl20 0.00035 -0.00646 0.00060
Cl21 0.00063 0.00042 -0.00024
Cl22 0.00042 0.00073 -0.00026
Cl23 -0.00031 0.00001 -0.00109
Cl24 -0.00008 0.00006 0.00039
Cl25 -0.00023 0.00001 0.00090
Cl26 -0.00491 -0.00281 0.00085
Cl27 0.00011 -0.00047 -0.00017
Cl28 0.00007 0.00019 0.00075
Cl29 0.00006 0.00033 -0.00043
Cl30 -0.00205 0.00116 -0.00034
Cl31 0.00396 -0.00078 0.00103
Cl32 0.00066 -0.00026 -0.00053
Cl33 0.00002 -0.00070 -0.00020
Cl34 0.00041 -0.00014 -0.00026
Cl35 -0.00096 0.00034 0.00048
Cl36 0.00059 0.00013 -0.00009
Ca1 -0.00194 0.00042 -0.00116
Ca2 -0.00019 -0.00065 0.00145
Ca3 -0.00194 -0.03238 -0.00026
Ca4 0.00181 0.00048 -0.00002
Rb1 -0.00156 0.00080 0.00008
Rb2 -0.00051 0.00158 -0.00022
Rb3 -0.00042 0.00036 -0.00102
Rb4 0.00048 -0.00255 0.00056
Rb5 0.00079 -0.00049 0.00128
Rb6 -0.00017 -0.00358 -0.00103
Rb7 0.00014 0.00160 -0.00008
Rb8 -0.00043 0.00034 0.00002
Rb9 0.00003 0.00191 -0.00025
Rb10 -0.00076 -0.00122 0.00005
Rb11 -0.00063 -0.00138 -0.00051
Rb12 0.00018 -0.00163 -0.00089
Sr1 -0.00060 -0.03330 0.00040
Sr2 -0.00046 -0.00046 0.00028
Sr3 0.00134 -0.00059 0.00035
Sr4 -0.00033 0.00112 -0.00027
Cd1 0.00115 -0.00106 -0.00145
Cd2 0.00062 -0.00159 0.00231
Cd3 0.00147 0.00237 -0.00028
Cd4 0.00021 0.00193 0.00017

Cl12 moved by 0.00473 0.00002 0.01423; energy -133003.391985
Cl1 -0.00064 0.00052 0.00058
Cl2 0.00016 0.00013 -0.00031
Cl3 0.00015 -0.00036 -0.00002
Cl4 -0.00009 -0.00044 0.00105
Cl5 -0.00060 0.00059 0.00000
Cl6 -0.00026 -0.00084 0.00074
Cl7 0.00011 -0.00133 0.00177
Cl8 0.00003 0.00031 -0.00063
Cl9 0.00048 0.00251 0.00185
Cl10 -0.00075 0.00076 0.00056
Cl11 -0.00083 0.00035 0.00023
Cl12 -0.00307 0.00018 -0.00979
Cl13 0.00162 0.00209 -0.00074
Cl14 0.00061 -0.00028 0.00073
Cl15 -0.00047 0.00332 0.00229
Cl16 -0.00043 0.00008 0.00032
Cl17 -0.00001 -0.00400 0.00152
Cl18 0.00018 0.00042 0.00049
Cl19 0.00058 -0.00166 -0.00006
Cl20 0.00041 -0.00024 0.00002
Cl21 0.00072 0.00151 0.00037
Cl22 0.00032 0.00079 0.00075
Cl23 0.00026 0.00011 -0.00040
Cl24 -0.00003 0.00002 0.00029
Cl25 0.00029 -0.00009 -0.00003
Cl26 0.00037 0.00033 -0.00057
Cl27 0.00054 0.00001 0.00001
Cl28 0.00033 -0.00010 0.00118
Cl29 0.00029 0.00001 0.00007
Cl30 -0.00112 -0.00039 -0.00113
Cl31 0.00180 -0.00182 -0.00038
Cl32 0.00052 -0.00068 -0.00034
Cl33 0.00015 -0.00052 -0.00031
Cl34 0.00039 -0.00019 0.00036
Cl35 -0.00073 0.00036 -0.00028
Cl36 0.00003 0.00014 0.00063
Ca1 -0.00147 0.00109 -0.00077
Ca2 0.00070 -0.00084 -0.00214
Ca3 0.00086 0.00072 0.00394
Ca4 -0.00091 -0.00028 0.00169
Rb1 -0.00072 -0.00032 0.00046
Rb2 -0.00050 0.00129 -0.00078
Rb3 0.00016 -0.00047 -0.00078
Rb4 0.00154 -0.00065 0.00131
Rb5 0.00067 -0.00022 0.00057
Rb6 -0.00085 -0.00139 -0.00142
Rb7 -0.00044 -0.00023 0.00008
Rb8 -0.00043 0.00010 -0.00046
Rb9 -0.00089 0.00029 0.00003
Rb10 -0.00248 0.00071 -0.00079
Rb11 -0.00052 -0.00110 -0.00113
Rb12 0.00128 0.00060 0.00040
Sr1 0.00121 -0.00118 0.00293
Sr2 -0.00061 -0.00060 -0.00004
Sr3 0.00113 -0.00063 -0.00009
Sr4 -0.00057 0.00085 -0.00113
Cd1 0.00112 -0.00046 -0.00136
Cd2 0.00021 -0.00157 -0.00124
Cd3 0.00014 0.00108 0.00062
Cd4 0.00006 0.00166 -0.00078

Cl12 moved by -0.00473 -0.00002 -0.01423; energy -133003.391963
Cl1 -0.00056 0.00005 -0.00018
Cl2 -0.00028 0.00032 0.00062
Cl3 0.00025 0.00010 -0.00077
Cl4 -0.00009 -0.00033 -0.00079
Cl5 0.00003 0.00030 -0.00053
Cl6 -0.00065 -0.00069 -0.00016
Cl7 -0.00026 0.00369 -0.00119
Cl8 0.00007 0.00073 0.00122
Cl9 0.00014 -0.00331 -0.00127
Cl10 -0.00058 0.00084 -0.00082
Cl11 -0.00071 0.00032 -0.00123
Cl12 0.00409 0.00085 0.01096
Cl13 -0.00182 -0.00202 0.00091
Cl14 0.00097 -0.00018 -0.00012
Cl15 0.00123 -0.00309 -0.00152
Cl16 -0.00050 -0.00003 -0.00133
Cl17 0.00142 0.00191 -0.00166
Cl18 -0.00026 -0.00021 -0.00027
Cl19 0.00052 -0.00111 -0.00076
Cl20 0.00048 -0.00016 0.00102
Cl21 0.00064 0.00094 -0.00033
Cl22 0.00040 0.00067 -0.00088
Cl23 -0.00024 -0.00004 -0.00120
Cl24 0.00050 0.00034 -0.00021
Cl25 -0.00039 0.00040 0.00094
Cl26 0.00031 -0.00037 0.00144
Cl27 0.00002 -0.00039 0.00074
Cl28 0.00012 -0.00010 0.00028
Cl29 0.00011 -0.00014 -0.00085
Cl30 -0.00193 -0.00038 0.00039
Cl31 -0.00164 0.00218 0.00118
Cl32 0.00006 -0.00010 -0.00114
Cl33 0.00024 -0.00081 0.00056
Cl34 0.00031 -0.00008 -0.00129
Cl35 -0.00058 0.00063 0.00045
Cl36 0.00047 0.00003 -0.00019
Ca1 -0.00124 0.00027 0.00248
Ca2 0.00006 -0.00004 0.00120
Ca3 -0.00161 0.00003 -0.00445
Ca4 0.00198 -0.00038 -0.00131
Rb1 -0.00074 -0.00047 -0.00028
Rb2 -0.00050 0.00128 0.00034
Rb3 0.00020 -0.00101 -0.00110
Rb4 -0.00075 -0.00037 0.00039
Rb5 0.00092 -0.00022 0.00193
Rb6 0.00096 -0.00127 -0.00165
Rb7 -0.00043 0.00026 -0.00039
Rb8 -0.00043 0.00012 0.00050
Rb9 -0.00088 0.00046 -0.00054
Rb10 0.00027 0.00085 -0.00017
Rb11 -0.00077 -0.00113 0.00015
Rb12 -0.00076 0.00042 -0.00094
Sr1 -0.00042 0.00013 -0.00353
Sr2 -0.00047 -0.00078 0.00110
Sr3 0.00135 -0.00076 0.00136
Sr4 -0.00038 0.00105 0.00010
Cd1 0.00053 -0.00113 0.00196
Cd2 0.00042 -0.00092 0.00193
Cd3 0.00070 0.00110 -0.00166
Cd4 0.00013 0.00178 0.00050

Cl13 moved by 0.01500 0.00000 0.00000; energy -133003.391316
Cl1 -0.00057 0.00056 0.00002
Cl2 0.00291 0.00629 -0.00064
Cl3 0.00017 0.00020 -0.00017
Cl4 -0.00009 -0.00037 0.00011
Cl5 -0.00028 0.00042 -0.00027
Cl6 -0.00047 -0.00075 0.00030
Cl7 -0.00013 0.00152 0.00033
Cl8 0.00020 0.00034 0.00031
Cl9 0.00030 0.00002 0.00030
Cl10 -0.00073 0.00126 -0.00037
Cl11 -0.00074 0.00063 -0.00032
Cl12 0.00337 0.00636 0.00143
Cl13 -0.09870 0.00033 0.00006
Cl14 0.00032 -0.00022 0.00031
Cl15 0.00498 0.00025 -0.00480
Cl16 -0.00045 0.00003 -0.00081
Cl17 0.00143 -0.00114 0.00486
Cl18 -0.00152 0.00009 0.00001
Cl19 0.00057 -0.00171 -0.00024
Cl20 0.00252 -0.00561 0.00131
Cl21 0.00063 0.00078 -0.00026
Cl22 0.00036 0.00072 -0.00007
Cl23 0.00001 0.00003 -0.00080
Cl24 0.00024 0.00016 0.00002
Cl25 -0.00003 -0.00037 0.00044
Cl26 0.00051 -0.00019 0.00049
Cl27 0.00026 -0.00069 0.00035
Cl28 0.00019 -0.00047 0.00100
Cl29 0.00024 -0.00037 -0.00056
Cl30 0.00051 -0.00565 -0.00132
Cl31 0.01099 0.00052 0.00060
Cl32 0.00101 -0.00036 -0.00070
Cl33 0.00504 -0.00058 0.00481
Cl34 0.00034 -0.00014 0.00002
Cl35 0.00008 0.00049 -0.00505
Cl36 0.00110 0.00007 0.00008
Ca1 -0.00177 0.00064 -0.00074
Ca2 0.00038 -0.00074 -0.00046
Ca3 0.03479 -0.00074 0.00785
Ca4 0.03005 -0.00108 -0.00714
Rb1 -0.00215 -0.00042 0.00003
Rb2 -0.00051 0.00130 -0.00020
Rb3 -0.00066 -0.00062 -0.00105
Rb4 0.00175 -0.00045 0.00089
Rb5 0.00081 -0.00022 0.00126
Rb6 0.00187 -0.00122 -0.00157
Rb7 0.00135 -0.00007 -0.00021
Rb8 -0.00042 0.00011 0.00003
Rb9 0.00048 0.00036 -0.00024
Rb10 -0.00206 0.00078 -0.00051
Rb11 -0.00067 -0.00113 -0.00047
Rb12 -0.00108 0.00054 -0.00020
Sr1 0.00050 -0.00430 -0.00024
Sr2 -0.00056 -0.00025 0.00053
Sr3 0.00084 -0.00069 0.00213
Sr4 0.00002 0.00086 -0.00275
Cd1 0.00086 -0.00122 0.00027
Cd2 0.00099 -0.00129 0.00273
Cd3 0.00050 0.00538 -0.00064
Cd4 0.00010 0.00204 -0.00011

Cl13 moved by -0.01500 0.00000 0.00000; energy -133003.391320
Cl1 -0.00062 0.00001 0.00038
Cl2 -0.00303 -0.00589 0.00096
Cl3 0.00024 -0.00047 -0.00062
Cl4 -0.00009 -0.00040 0.00016
Cl5 -0.00029 0.00047 -0.00026
Cl6 -0.00045 -0.00077 0.00028
Cl7 -0.00003 0.00078 0.00026
Cl8 -0.00011 0.00070 0.00029
Cl9 0.00031 -0.00087 0.00027
Cl10 -0.00061 0.00035 0.00011
Cl11 -0.00080 0.00004 -0.00067
Cl12 -0.00236 -0.00530 -0.00027
Cl13 0.09832 -0.00021 -0.00164
Cl14 0.00125 -0.00024 0.00030
Cl15 -0.00417 0.00003 0.00549
Cl16 -0.00049 0.00002 -0.00019
Cl17 -0.00003 -0.00092 -0.00498
Cl18 0.00144 0.00011 0.00026
Cl19 0.00053 -0.00106 -0.00058
Cl20 -0.00164 0.00512 -0.00026
Cl21 0.00072 0.00167 0.00031
Cl22 0.00035 0.00074 -0.00005
Cl23 0.00000 0.00005 -0.00079
Cl24 0.00024 0.00021 0.00006
Cl25 -0.00006 0.00067 0.00046
Cl26 0.00018 0.00017 0.00038
Cl27 0.00029 0.00031 0.00040
Cl28 0.00027 0.00027 0.00046
Cl29 0.00016 0.00024 -0.00023
Cl30 -0.00355 0.00493 0.00059
Cl31 -0.01083 -0.00016 0.00024
Cl32 -0.00043 -0.00041 -0.00078
Cl33 -0.00474 -0.00076 -0.00465
Cl34 0.00036 -0.00013 -0.00095
Cl35 -0.00136 0.00050 0.00526
Cl36 -0.00059 0.00010 0.00035
Ca1 -0.00094 0.00072 0.00244
Ca2 0.00038 -0.00015 -0.00047
Ca3 -0.03263 0.00117 -0.00753
Ca4 -0.03171 0.00047 0.00837
Rb1 0.00069 -0.00035 0.00016
Rb2 -0.00048 0.00127 -0.00023
Rb3 0.00101 -0.00085 -0.00085
Rb4 -0.00095 -0.00055 0.00080
Rb5 0.00078 -0.00021 0.00124
Rb6 -0.00167 -0.00144 -0.00139
Rb7 -0.00221 0.00010 -0.00010
Rb8 -0.00045 0.00010 -0.00001
Rb9 -0.00225 0.00038 -0.00026
Rb10 -0.00022 0.00076 -0.00053
Rb11 -0.00062 -0.00110 -0.00051
Rb12 0.00157 0.00047 -0.00030
Sr1 0.00029 0.00347 -0.00035
Sr2 -0.00052 -0.00112 0.00054
Sr3 0.00164 -0.00070 -0.00087
Sr4 -0.00101 0.00103 0.00174
Cd1 0.00080 -0.00037 0.00032
Cd2 -0.00032 -0.00120 -0.00202
Cd3 0.00034 -0.00319 -0.00039
Cd4 0.00009 0.00141 -0.00018

Cl13 moved by 0.00645 0.01354 0.00000; energy -133003.391783
Cl1 -0.00055 0.00040 0.00007
Cl2 0.00490 0.00583 -0.00092
Cl3 0.00034 0.00006 -0.00014
Cl4 -0.00007 -0.00033 0.00016
Cl5 -0.00030 0.00058 -0.00023
Cl6 -0.00046 -0.00061 0.00020
Cl7 0.00026 0.00202 0.00029
Cl8 0.00003 0.00131 0.00030
Cl9 0.00036 0.00018 0.00030
Cl10 -0.00051 0.00099 -0.00042
Cl11 -0.00072 0.00044 -0.00036
Cl12 0.00535 0.00573 0.00173
Cl13 -0.04222 -0.02023 0.00128
Cl14 0.00060 -0.00029 0.00030
Cl15 0.00225 -0.00074 -0.00170
Cl16 -0.00046 -0.00003 -0.00062
Cl17 0.00094 -0.00200 0.00180
Cl18 -0.00066 -0.00070 0.00011
Cl19 0.00053 -0.00151 -0.00039
Cl20 -0.00145 0.00015 0.00017
Cl21 0.00047 0.00099 0.00013
Cl22 0.00034 0.00079 -0.00006
Cl23 0.00001 0.00009 -0.00082
Cl24 0.00037 0.00068 0.00033
Cl25 -0.00039 0.00069 0.00055
Cl26 0.00028 0.00090 0.00024
Cl27 0.00022 0.00002 0.00035
Cl28 0.00000 -0.00026 0.00062
Cl29 0.00018 -0.00017 -0.00040
Cl30 -0.00333 -0.00014 0.00004
Cl31 0.00444 -0.00002 0.00047
Cl32 0.00057 -0.00047 -0.00073
Cl33 0.00216 -0.00157 0.00202
Cl34 0.00035 -0.00019 -0.00028
Cl35 -0.00035 -0.00053 -0.00204
Cl36 0.00058 -0.00001 0.00016
Ca1 -0.00151 0.00077 0.00025
Ca2 0.00033 -0.00071 -0.00046
Ca3 0.01368 0.00310 0.00297
Ca4 0.01343 0.00270 -0.00306
Rb1 -0.00134 -0.00045 -0.00030
Rb2 -0.00050 0.00127 -0.00022
Rb3 -0.00016 -0.00070 -0.00059
Rb4 0.00096 -0.00114 -0.00065
Rb5 0.00079 -0.00020 0.00132
Rb6 0.00080 0.00421 -0.00494
Rb7 0.00007 0.00460 0.00222
Rb8 -0.00043 0.00012 -0.00004
Rb9 -0.00033 -0.00031 0.00122
Rb10 -0.00153 0.00078 -0.00091
Rb11 -0.00064 -0.00114 -0.00047
Rb12 -0.00035 0.00047 0.00011
Sr1 0.00013 -0.00489 -0.00036
Sr2 -0.00018 -0.00099 0.00056
Sr3 0.00108 -0.00057 0.00125
Sr4 -0.00029 0.00135 -0.00145
Cd1 0.00048 -0.00130 0.00039
Cd2 0.00058 -0.00088 0.00133
Cd3 0.00067 0.00017 -0.00061
Cd4 0.00015 0.00172 -0.00012

Cl13 moved by -0.00645 -0.01354 0.00000; energy -133003.391783
Cl1 -0.00064 0.00017 0.00033
Cl2 -0.00516 -0.00547 0.00126
Cl3 0.00007 -0.00032 -0.00065
Cl4 -0.00011 -0.00045 0.00010
Cl5 -0.00027 0.00032 -0.00031
Cl6 -0.00045 -0.00092 0.00037
Cl7 -0.00041 0.00030 0.00030
Cl8 0.00005 -0.00026 0.00029
Cl9 0.00025 -0.00103 0.00027
Cl10 -0.00083 0.00061 0.00017
Cl11 -0.00082 0.00022 -0.00063
Cl12 -0.00421 -0.00463 -0.00054
Cl13 0.04201 0.02030 -0.00090
Cl14 0.00098 -0.00017 0.00030
Cl15 -0.00152 0.00100 0.00249
Cl16 -0.00048 0.00009 -0.00038
Cl17 0.00047 -0.00006 -0.00197
Cl18 0.00058 0.00091 0.00014
Cl19 0.00057 -0.00126 -0.00043
Cl20 0.00234 -0.00056 0.00087
Cl21 0.00089 0.00147 -0.00009
Cl22 0.00037 0.00067 -0.00007
Cl23 0.00000 -0.00002 -0.00077
Cl24 0.00010 -0.00033 -0.00026
Cl25 0.00028 -0.00038 0.00036
Cl26 0.00042 -0.00092 0.00063
Cl27 0.00034 -0.00040 0.00041
Cl28 0.00045 0.00005 0.00084
Cl29 0.00021 0.00004 -0.00039
Cl30 0.00029 -0.00065 -0.00078
Cl31 -0.00428 0.00038 0.00034
Cl32 0.00000 -0.00031 -0.00076
Cl33 -0.00178 0.00025 -0.00178
Cl34 0.00035 -0.00007 -0.00065
Cl35 -0.00095 0.00153 0.00220
Cl36 -0.00007 0.00017 0.00028
Ca1 -0.00119 0.00059 0.00147
Ca2 0.00043 -0.00018 -0.00047
Ca3 -0.01415 -0.00273 -0.00340
Ca4 -0.01264 -0.00322 0.00353
Rb1 -0.00012 -0.00034 0.00049
Rb2 -0.00050 0.00129 -0.00021
Rb3 0.00052 -0.00078 -0.00129
Rb4 -0.00015 0.00013 0.00231
Rb5 0.00079 -0.00023 0.00118
Rb6 -0.00062 -0.00660 0.00173
Rb7 -0.00091 -0.00483 -0.00274
Rb8 -0.00043 0.00010 0.00007
Rb9 -0.00145 0.00106 -0.00174
Rb10 -0.00076 0.00078 -0.00013
Rb11 -0.00064 -0.00109 -0.00050
Rb12 0.00084 0.00055 -0.00062
Sr1 0.00066 0.00407 -0.00025
Sr2 -0.00090 -0.00039 0.00051
Sr3 0.00141 -0.00082 0.00003
Sr4 -0.00067 0.00055 0.00042
Cd1 0.00118 -0.00029 0.00021
Cd2 0.00005 -0.00161 -0.00063
Cd3 0.00016 0.00202 -0.00044
Cd4 0.00004 0.00172 -0.00017

Cl13 moved by 0.00473 0.00002 0.01423; energy -133003.391806
Cl1 -0.00066 0.00010 0.00054
Cl2 0.00024 0.00116 -0.00123
Cl3 0.00037 0.00031 -0.00002
Cl4 -0.00008 -0.00040 0.00088
Cl5 -0.00031 0.00051 -0.00005
Cl6 -0.00048 -0.00082 0.00050
Cl7 -0.00028 0.00102 -0.00021
Cl8 0.00011 0.00050 0.00000
Cl9 0.00023 -0.00033 0.00022
Cl10 -0.00089 0.00051 0.00010
Cl11 -0.00068 0.00073 -0.00005
Cl12 0.00211 0.00340 -0.00022
Cl13 -0.03088 0.00085 -0.02490
Cl14 0.00062 -0.00022 0.00092
Cl15 -0.00071 0.00019 -0.00120
Cl16 -0.00062 0.00003 0.00076
Cl17 0.00352 -0.00120 0.00547
Cl18 -0.00096 0.00009 0.00452
Cl19 0.00062 -0.00186 0.00005
Cl20 0.00157 -0.00289 -0.00015
Cl21 0.00041 0.00144 0.00024
Cl22 0.00034 0.00074 0.00051
Cl23 0.00001 0.00001 -0.00056
Cl24 0.00031 0.00044 0.00030
Cl25 0.00016 -0.00020 -0.00026
Cl26 0.00032 0.00013 -0.00006
Cl27 0.00032 -0.00041 0.00031
Cl28 0.00044 -0.00048 0.00111
Cl29 0.00014 0.00018 -0.00006
Cl30 -0.00143 -0.00097 -0.00147
Cl31 0.00350 0.00026 0.00038
Cl32 0.00057 -0.00037 -0.00028
Cl33 0.00413 -0.00065 0.00152
Cl34 0.00051 -0.00014 0.00079
Cl35 -0.00337 0.00053 0.00288
Cl36 0.00059 0.00007 0.00056
Ca1 -0.00180 0.00065 -0.00171
Ca2 0.00039 -0.00056 -0.00099
Ca3 0.02054 -0.00032 0.00834
Ca4 0.00055 -0.00037 0.00431
Rb1 -0.00115 -0.00073 0.00055
Rb2 -0.00049 0.00131 -0.00076
Rb3 -0.00015 -0.00033 -0.00098
Rb4 0.00082 -0.00203 -0.00001
Rb5 0.00078 -0.00010 0.00065
Rb6 0.00067 -0.00443 0.00211
Rb7 -0.00003 0.00259 0.00291
Rb8 -0.00045 -0.00001 -0.00054
Rb9 -0.00044 0.00192 -0.00106
Rb10 -0.00141 0.00043 -0.00051
Rb11 -0.00063 -0.00113 -0.00100
Rb12 -0.00017 0.00085 0.00025
Sr1 0.00041 -0.00167 0.00063
Sr2 -0.00047 -0.00060 0.00020
Sr3 0.00146 -0.00071 -0.00095
Sr4 -0.00138 0.00084 -0.00258
Cd1 0.00076 -0.00084 -0.00013
Cd2 0.00177 -0.00121 -0.00018
Cd3 0.00052 0.00238 0.00029
Cd4 0.00011 0.00184 -0.00070

Cl13 moved by -0.00473 -0.00002 -0.01423; energy -133003.391805
Cl1 -0.00053 0.00047 -0.00014
Cl2 -0.00034 -0.00065 0.00154
Cl3 0.00003 -0.00058 -0.00076
Cl4 -0.00010 -0.00037 -0.00062
Cl5 -0.00025 0.00038 -0.00049
Cl6 -0.00043 -0.00070 0.00008
Cl7 0.00014 0.00129 0.00081
Cl8 -0.00003 0.00055 0.00059
Cl9 0.00037 -0.00052 0.00034
Cl10 -0.00044 0.00110 -0.00036
Cl11 -0.00086 -0.00006 -0.00095
Cl12 -0.00111 -0.00240 0.00136
Cl13 0.02964 -0.00078 0.02532
Cl14 0.00095 -0.00024 -0.00031
Cl15 0.00143 0.00009 0.00199
Cl16 -0.00032 0.00002 -0.00177
Cl17 -0.00201 -0.00085 -0.00548
Cl18 0.00091 0.00012 -0.00443
Cl19 0.00048 -0.00092 -0.00087
Cl20 -0.00068 0.00246 0.00119
Cl21 0.00095 0.00101 -0.00019
Cl22 0.00038 0.00073 -0.00063
Cl23 0.00000 0.00006 -0.00104
Cl24 0.00016 -0.00009 -0.00021
Cl25 -0.00026 0.00050 0.00118
Cl26 0.00038 -0.00016 0.00093
Cl27 0.00024 0.00002 0.00043
Cl28 0.00002 0.00028 0.00035
Cl29 0.00025 -0.00031 -0.00074
Cl30 -0.00160 0.00018 0.00074
Cl31 -0.00331 0.00011 0.00043
Cl32 0.00001 -0.00040 -0.00121
Cl33 -0.00383 -0.00068 -0.00130
Cl34 0.00019 -0.00013 -0.00172
Cl35 0.00201 0.00047 -0.00266
Cl36 -0.00009 0.00009 -0.00012
Ca1 -0.00091 0.00072 0.00341
Ca2 0.00037 -0.00033 0.00007
Ca3 -0.02054 0.00082 -0.00888
Ca4 0.00072 -0.00030 -0.00400
Rb1 -0.00031 -0.00006 -0.00038
Rb2 -0.00050 0.00126 0.00033
Rb3 0.00050 -0.00115 -0.00090
Rb4 -0.00001 0.00101 0.00168
Rb5 0.00081 -0.00034 0.00185
Rb6 -0.00045 0.00193 -0.00516
Rb7 -0.00082 -0.00269 -0.00328
Rb8 -0.00042 0.00023 0.00058
Rb9 -0.00132 -0.00117 0.00055
Rb10 -0.00088 0.00112 -0.00052
Rb11 -0.00066 -0.00110 0.00003
Rb12 0.00066 0.00016 -0.00077
Sr1 0.00038 0.00083 -0.00124
Sr2 -0.00061 -0.00078 0.00086
Sr3 0.00102 -0.00068 0.00224
Sr4 0.00044 0.00105 0.00156
Cd1 0.00090 -0.00075 0.00072
Cd2 -0.00115 -0.00128 0.00087
Cd3 0.00032 -0.00018 -0.00133
Cd4 0.00009 0.00161 0.00042

Cl14 moved by 0.01500 0.00000 0.00000; energy -133003.391257
Cl1 0.00103 0.00458 0.00079
Cl2 -0.00003 0.00049 0.00031
Cl3 0.00013 -0.00050 -0.00017
Cl4 -0.00009 -0.00085 0.00023
Cl5 -0.00011 0.00030 -0.00027
Cl6 -0.00044 -0.00075 0.00030
Cl7 -0.00007 0.00112 0.00026
Cl8 0.00004 0.00050 0.00028
Cl9 0.00031 0.00007 0.00019
Cl10 -0.00068 0.00035 -0.00035
Cl11 0.00169 0.00594 -0.00154
Cl12 0.00053 0.00074 0.00037
Cl13 -0.00057 0.00005 0.00006
Cl14 -0.10742 -0.00003 0.00412
Cl15 0.00040 0.00014 0.00008
Cl16 0.00276 -0.00001 -0.00428
Cl17 0.00110 -0.00118 -0.00433
Cl18 0.00072 0.00012 0.00001
Cl19 0.00248 -0.00675 -0.00114
Cl20 0.00046 -0.00049 0.00034
Cl21 0.00066 0.00162 -0.00025
Cl22 0.00031 0.00114 0.00002
Cl23 0.00012 -0.00001 -0.00078
Cl24 0.00023 0.00014 0.00003
Cl25 -0.00005 0.00015 0.00042
Cl26 0.00035 -0.00002 0.00041
Cl27 0.00025 -0.00064 0.00032
Cl28 0.00013 0.00024 0.00098
Cl29 0.00170 -0.00424 0.00022
Cl30 -0.00148 -0.00068 -0.00023
Cl31 0.00069 0.00020 0.00037
Cl32 0.01201 -0.00029 -0.00059
Cl33 0.00016 -0.00065 0.00053
Cl34 0.00608 -0.00024 0.00455
Cl35 -0.00031 0.00047 0.00380
Cl36 -0.00115 0.00013 -0.00027
Ca1 0.03847 0.00008 -0.01173
Ca2 0.00048 -0.00422 -0.00064
Ca3 -0.00071 0.00025 0.00123
Ca4 0.00011 -0.00032 -0.00116
Rb1 -0.00071 -0.00042 0.00014
Rb2 0.00112 0.00116 -0.00025
Rb3 -0.00059 -0.00065 -0.00080
Rb4 0.00169 -0.00041 0.00079
Rb5 -0.00048 -0.00032 0.00118
Rb6 0.00008 -0.00132 -0.00145
Rb7 -0.00045 0.00000 -0.00011
Rb8 -0.00171 0.00027 -0.00001
Rb9 0.00034 0.00031 -0.00035
Rb10 -0.00194 0.00080 -0.00048
Rb11 0.00099 -0.00111 -0.00059
Rb12 0.00027 0.00053 -0.00020
Sr1 0.00040 -0.00067 -0.00022
Sr2 -0.00053 -0.00107 0.00054
Sr3 0.03883 -0.00051 0.01002
Sr4 0.00023 0.00096 -0.00282
Cd1 0.00081 -0.00035 0.00028
Cd2 0.00068 -0.00121 0.00244
Cd3 0.00042 0.00137 -0.00047
Cd4 0.00022 0.00574 -0.00014

Cl14 moved by -0.01500 0.00000 0.00000; energy -133003.391234
Cl1 -0.00221 -0.00404 -0.00040
Cl2 -0.00009 -0.00002 -0.00001
Cl3 0.00027 0.00024 -0.00062
Cl4 -0.00009 0.00008 0.00005
Cl5 -0.00046 0.00059 -0.00027
Cl6 -0.00047 -0.00076 0.00028
Cl7 -0.00008 0.00120 0.00033
Cl8 0.00005 0.00055 0.00032
Cl9 0.00030 -0.00092 0.00037
Cl10 -0.00065 0.00126 0.00009
Cl11 -0.00323 -0.00521 0.00053
Cl12 0.00047 0.00025 0.00078
Cl13 0.00036 0.00003 0.00009
Cl14 0.10878 -0.00037 -0.00142
Cl15 0.00034 0.00014 0.00069
Cl16 -0.00374 0.00007 0.00334
Cl17 0.00029 -0.00087 0.00416
Cl18 -0.00080 0.00008 0.00021
Cl19 -0.00139 0.00393 0.00031
Cl20 0.00042 0.00007 0.00070
Cl21 0.00071 0.00084 0.00028
Cl22 0.00040 0.00032 -0.00014
Cl23 -0.00011 0.00009 -0.00081
Cl24 0.00024 0.00021 0.00005
Cl25 -0.00005 0.00015 0.00048
Cl26 0.00034 0.00000 0.00046
Cl27 0.00030 0.00026 0.00043
Cl28 0.00032 -0.00044 0.00048
Cl29 -0.00130 0.00415 -0.00101
Cl30 -0.00156 -0.00009 -0.00051
Cl31 -0.00053 0.00016 0.00043
Cl32 -0.01145 -0.00048 -0.00093
Cl33 0.00022 -0.00068 -0.00029
Cl34 -0.00527 -0.00003 -0.00538
Cl35 -0.00097 0.00052 -0.00363
Cl36 0.00167 0.00004 0.00065
Ca1 -0.03819 0.00123 0.01229
Ca2 0.00028 0.00334 -0.00030
Ca3 -0.00004 0.00028 -0.00174
Ca4 0.00096 -0.00036 0.00155
Rb1 -0.00075 -0.00038 0.00005
Rb2 -0.00212 0.00141 -0.00019
Rb3 0.00094 -0.00082 -0.00107
Rb4 -0.00088 -0.00059 0.00086
Rb5 0.00206 -0.00013 0.00131
Rb6 0.00012 -0.00135 -0.00151
Rb7 -0.00042 0.00003 -0.00019
Rb8 0.00085 -0.00004 0.00004
Rb9 -0.00211 0.00043 -0.00019
Rb10 -0.00034 0.00074 -0.00054
Rb11 -0.00228 -0.00111 -0.00039
Rb12 0.00022 0.00049 -0.00031
Sr1 0.00039 -0.00016 -0.00038
Sr2 -0.00055 -0.00030 0.00053
Sr3 -0.03921 -0.00090 -0.00964
Sr4 -0.00115 0.00093 0.00179
Cd1 0.00085 -0.00124 0.00032
Cd2 -0.00009 -0.00128 -0.00176
Cd3 0.00042 0.00082 -0.00057
Cd4 -0.00003 -0.00230 -0.00015

Cl14 moved by 0.00645 0.01354 0.00000; energy -133003.391789
Cl1 0.00242 0.00401 0.00098
Cl2 -0.00001 0.00034 0.00027
Cl3 -0.00004 -0.00024 -0.00054
Cl4 -0.00045 0.00013 0.00008
Cl5 -0.00041 0.00127 -0.00027
Cl6 -0.00050 -0.00017 -0.00004
Cl7 -0.00010 0.00121 0.00023
Cl8 0.00001 0.00067 0.00024
Cl9 0.00039 0.00024 0.00017
Cl10 -0.00089 0.00061 0.00000
Cl11 0.00379 0.00565 -0.00198
Cl12 0.00054 0.00057 0.00043
Cl13 -0.00030 -0.00002 0.00008
Cl14 -0.04554 -0.01784 0.00110
Cl15 0.00038 0.00008 0.00027
Cl16 0.00088 -0.00072 -0.00212
Cl17 0.00081 -0.00193 -0.00171
Cl18 0.00029 0.00003 0.00006
Cl19 -0.00148 -0.00074 0.00004
Cl20 0.00042 -0.00032 0.00050
Cl21 0.00082 0.00136 -0.00027
Cl22 0.00069 0.00165 -0.00002
Cl23 0.00006 0.00100 -0.00058
Cl24 0.00021 0.00033 0.00013
Cl25 -0.00003 0.00021 0.00043
Cl26 0.00037 0.00004 0.00045
Cl27 0.00022 0.00002 0.00043
Cl28 0.00040 0.00004 0.00106
Cl29 -0.00125 -0.00005 -0.00068
Cl30 -0.00154 -0.00051 -0.00037
Cl31 0.00033 0.00011 0.00040
Cl32 0.00524 -0.00053 -0.00064
Cl33 0.00018 -0.00072 0.00030
Cl34 0.00271 -0.00131 0.00161
Cl35 -0.00051 -0.00028 0.00168
Cl36 -0.00032 -0.00071 -0.00002
Ca1 0.01476 0.00314 -0.00421
Ca2 0.00017 -0.00479 -0.00048
Ca3 -0.00051 0.00037 0.00032
Ca4 0.00036 -0.00022 -0.00039
Rb1 -0.00073 -0.00039 0.00017
Rb2 0.00024 0.00604 -0.00258
Rb3 -0.00009 -0.00072 -0.00126
Rb4 0.00102 -0.00112 0.00235
Rb5 0.00021 -0.00033 0.00088
Rb6 0.00009 -0.00134 -0.00148
Rb7 -0.00044 0.00000 -0.00012
Rb8 -0.00093 0.00009 0.00034
Rb9 -0.00041 -0.00032 -0.00173
Rb10 -0.00155 0.00079 -0.00014
Rb11 -0.00017 0.00389 0.00237
Rb12 0.00026 0.00054 -0.00031
Sr1 0.00035 -0.00066 -0.00023
Sr2 -0.00091 -0.00127 0.00047
Sr3 0.01813 0.00145 0.00491
Sr4 -0.00018 0.00147 -0.00145
Cd1 0.00122 -0.00103 0.00025
Cd2 0.00048 -0.00087 0.00122
Cd3 0.00048 0.00108 -0.00054
Cd4 0.00038 0.00074 -0.00008

Cl14 moved by -0.00645 -0.01354 0.00000; energy -133003.391786
Cl1 -0.00369 -0.00349 -0.00060
Cl2 -0.00010 0.00014 0.00004
Cl3 0.00045 -0.00002 -0.00025
Cl4 0.00027 -0.00090 0.00019
Cl5 -0.00017 -0.00037 -0.00026
Cl6 -0.00041 -0.00136 0.00062
Cl7 -0.00005 0.00111 0.00037
Cl8 0.00007 0.00038 0.00036
Cl9 0.00022 -0.00109 0.00039
Cl10 -0.00044 0.00099 -0.00026
Cl11 -0.00521 -0.00489 0.00094
Cl12 0.00046 0.00042 0.00072
Cl13 0.00009 0.00009 0.00008
Cl14 0.04711 0.01739 -0.00064
Cl15 0.00036 0.00020 0.00052
Cl16 -0.00182 0.00078 0.00111
Cl17 0.00060 -0.00013 0.00159
Cl18 -0.00036 0.00018 0.00015
Cl19 0.00259 -0.00202 -0.00086
Cl20 0.00047 -0.00010 0.00054
Cl21 0.00054 0.00110 0.00031
Cl22 0.00002 -0.00019 -0.00010
Cl23 -0.00004 -0.00093 -0.00102
Cl24 0.00027 0.00002 -0.00005
Cl25 -0.00007 0.00009 0.00048
Cl26 0.00033 -0.00006 0.00042
Cl27 0.00034 -0.00040 0.00032
Cl28 0.00006 -0.00025 0.00040
Cl29 0.00164 -0.00009 -0.00011
Cl30 -0.00151 -0.00027 -0.00037
Cl31 -0.00017 0.00025 0.00041
Cl32 -0.00467 -0.00025 -0.00084
Cl33 0.00020 -0.00061 -0.00006
Cl34 -0.00201 0.00102 -0.00255
Cl35 -0.00079 0.00128 -0.00148
Cl36 0.00083 0.00088 0.00043
Ca1 -0.01717 -0.00197 0.00580
Ca2 0.00059 0.00391 -0.00044
Ca3 -0.00024 0.00016 -0.00084
Ca4 0.00072 -0.00045 0.00077
Rb1 -0.00073 -0.00041 0.00001
Rb2 -0.00122 -0.00376 0.00237
Rb3 0.00045 -0.00077 -0.00062
Rb4 -0.00020 0.00012 -0.00069
Rb5 0.00137 -0.00010 0.00162
Rb6 0.00012 -0.00132 -0.00149
Rb7 -0.00043 0.00004 -0.00019
Rb8 0.00007 0.00013 -0.00031
Rb9 -0.00137 0.00106 0.00122
Rb10 -0.00074 0.00077 -0.00089
Rb11 -0.00115 -0.00586 -0.00314
Rb12 0.00023 0.00048 -0.00021
Sr1 0.00044 -0.00016 -0.00037
Sr2 -0.00017 -0.00011 0.00059
Sr3 -0.01596 -0.00266 -0.00374
Sr4 -0.00077 0.00043 0.00044
Cd1 0.00044 -0.00056 0.00034
Cd2 0.00014 -0.00163 -0.00052
Cd3 0.00035 0.00110 -0.00050
Cd4 -0.00019 0.00270 -0.00020

Cl14 moved by 0.00473 0.00002 0.01423; energy -133003.391822
Cl1 0.00027 0.00233 -0.00051
Cl2 0.00002 0.00058 0.00063
Cl3 0.00041 -0.00063 -0.00005
Cl4 -0.00029 -0.00028 -0.00066
Cl5 -0.00024 0.00039 -0.00058
Cl6 -0.00041 -0.00108 0.00054
Cl7 -0.00009 0.00116 0.00095
Cl8 0.00005 0.00043 0.00052
Cl9 0.00037 -0.00024 0.00022
Cl10 -0.00091 0.00112 0.00007
Cl11 -0.00084 0.00066 -0.00177
Cl12 0.00044 0.00030 0.00097
Cl13 -0.00024 0.00004 0.00069
Cl14 -0.03013 -0.00054 -0.02337
Cl15 0.00019 0.00011 0.00167
Cl16 -0.00116 0.00001 -0.00210
Cl17 -0.00121 -0.00092 0.00215
Cl18 0.00031 0.00011 0.00045
Cl19 0.00057 -0.00174 -0.00156
Cl20 0.00039 0.00003 0.00089
Cl21 0.00043 0.00098 0.00024
Cl22 0.00056 0.00104 -0.00064
Cl23 0.00007 -0.00017 -0.00131
Cl24 0.00024 0.00023 0.00023
Cl25 -0.00008 0.00014 0.00109
Cl26 0.00038 0.00000 0.00069
Cl27 0.00022 -0.00026 0.00032
Cl28 0.00042 0.00030 0.00113
Cl29 0.00101 -0.00218 -0.00100
Cl30 -0.00144 -0.00081 0.00006
Cl31 0.00023 0.00019 0.00087
Cl32 0.00353 -0.00036 -0.00043
Cl33 0.00036 -0.00064 0.00137
Cl34 0.00518 -0.00020 0.00086
Cl35 0.00134 0.00047 0.00401
Cl36 -0.00092 0.00011 0.00516
Ca1 -0.00377 0.00071 0.00533
Ca2 0.00042 -0.00142 0.00036
Ca3 -0.00014 0.00028 -0.00198
Ca4 0.00008 -0.00031 -0.00217
Rb1 -0.00074 -0.00026 -0.00050
Rb2 -0.00010 -0.00139 0.00270
Rb3 0.00003 -0.00111 -0.00095
Rb4 0.00074 0.00110 -0.00010
Rb5 0.00043 -0.00055 0.00179
Rb6 0.00011 -0.00131 -0.00201
Rb7 -0.00042 0.00001 -0.00070
Rb8 -0.00084 0.00046 0.00052
Rb9 -0.00057 -0.00118 -0.00113
Rb10 -0.00137 0.00115 -0.00057
Rb11 -0.00033 0.00160 0.00270
Rb12 0.00024 0.00037 -0.00088
Sr1 0.00038 -0.00049 -0.00091
Sr2 -0.00048 -0.00079 0.00015
Sr3 0.02574 -0.00055 0.00963
Sr4 -0.00146 0.00099 -0.00263
Cd1 0.00073 -0.00072 0.00005
Cd2 0.00185 -0.00127 -0.00022
Cd3 0.00039 0.00119 -0.00106
Cd4 0.00005 0.00284 0.00076

Cl14 moved by -0.00473 -0.00002 -0.01423; energy -133003.391806
Cl1 -0.00146 -0.00176 0.00092
Cl2 -0.00014 -0.00011 -0.00032
Cl3 -0.00001 0.00037 -0.00074
Cl4 0.00010 -0.00049 0.00092
Cl5 -0.00033 0.00050 0.00004
Cl6 -0.00050 -0.00045 0.00003
Cl7 -0.00006 0.00116 -0.00036
Cl8 0.00003 0.00062 0.00007
Cl9 0.00024 -0.00062 0.00035
Cl10 -0.00043 0.00049 -0.00033
Cl11 -0.00072 -0.00003 0.00078
Cl12 0.00057 0.00069 0.00019
Cl13 0.00003 0.00004 -0.00053
Cl14 0.03282 0.00008 0.02365
Cl15 0.00054 0.00017 -0.00088
Cl16 0.00023 0.00004 0.00109
Cl17 0.00267 -0.00113 -0.00232
Cl18 -0.00037 0.00009 -0.00023
Cl19 0.00051 -0.00100 0.00074
Cl20 0.00050 -0.00045 0.00015
Cl21 0.00093 0.00147 -0.00020
Cl22 0.00016 0.00042 0.00051
Cl23 -0.00006 0.00024 -0.00029
Cl24 0.00024 0.00012 -0.00015
Cl25 -0.00002 0.00016 -0.00018
Cl26 0.00032 -0.00003 0.00018
Cl27 0.00033 -0.00012 0.00044
Cl28 0.00003 -0.00050 0.00033
Cl29 -0.00062 0.00205 0.00022
Cl30 -0.00160 0.00004 -0.00080
Cl31 -0.00007 0.00018 -0.00006
Cl32 -0.00300 -0.00041 -0.00105
Cl33 0.00002 -0.00070 -0.00112
Cl34 -0.00438 -0.00007 -0.00177
Cl35 -0.00271 0.00052 -0.00391
Cl36 0.00140 0.00006 -0.00456
Ca1 0.00082 0.00066 -0.00350
Ca2 0.00034 0.00055 -0.00128
Ca3 -0.00061 0.00024 0.00146
Ca4 0.00100 -0.00036 0.00257
Rb1 -0.00072 -0.00052 0.00068
Rb2 -0.00091 0.00383 -0.00308
Rb3 0.00033 -0.00037 -0.00094
Rb4 0.00006 -0.00212 0.00176
Rb5 0.00116 0.00011 0.00071
Rb6 0.00009 -0.00135 -0.00096
Rb7 -0.00044 0.00003 0.00040
Rb8 -0.00003 -0.00024 -0.00048
Rb9 -0.00121 0.00194 0.00061
Rb10 -0.00091 0.00041 -0.00047
Rb11 -0.00097 -0.00370 -0.00361
Rb12 0.00025 0.00065 0.00037
Sr1 0.00041 -0.00034 0.00030
Sr2 -0.00059 -0.00059 0.00092
Sr3 -0.02407 -0.00084 -0.00831
Sr4 0.00050 0.00091 0.00161
Cd1 0.00093 -0.00087 0.00055
Cd2 -0.00120 -0.00123 0.00092
Cd3 0.00045 0.00099 0.00001
Cd4 0.00014 0.00059 -0.00104

Cl15 moved by 0.01500 0.00000 0.00000; energy -133003.391853
Cl1 -0.00060 0.00029 0.00021
Cl2 0.00043 0.00020 0.00033
Cl3 0.00059 -0.00012 -0.00054
Cl4 -0.00011 -0.00044 0.00019
Cl5 -0.00029 0.00043 -0.00025
Cl6 -0.00043 -0.00084 0.00025
Cl7 0.00010 0.00069 0.00019
Cl8 0.00000 0.00047 0.00035
Cl9 0.00029 -0.00047 0.00030
Cl10 -0.00134 -0.00080 0.00055
Cl11 -0.00077 0.00030 -0.00052
Cl12 -0.00025 -0.00045 -0.00007
Cl13 0.00442 -0.00005 -0.00253
Cl14 0.00082 -0.00023 0.00011
Cl15 -0.02757 -0.00050 -0.00156
Cl16 -0.00077 0.00001 -0.00051
Cl17 0.00078 -0.00101 -0.00083
Cl18 0.00868 0.00026 0.00386
Cl19 0.00055 -0.00135 -0.00042
Cl20 -0.00018 0.00068 0.00002
Cl21 -0.00016 0.00310 0.00103
Cl22 0.00037 0.00080 -0.00005
Cl23 0.00001 0.00002 -0.00080
Cl24 0.00016 0.00051 -0.00018
Cl25 -0.00013 -0.00001 0.00046
Cl26 0.00038 0.00035 0.00063
Cl27 0.00029 -0.00012 0.00039
Cl28 0.00072 -0.00007 0.00054
Cl29 0.00019 -0.00007 -0.00038
Cl30 -0.00114 -0.00035 -0.00021
Cl31 0.00076 0.00018 0.00270
Cl32 0.00024 -0.00039 -0.00061
Cl33 0.00478 -0.00062 0.00032
Cl34 0.00058 -0.00013 -0.00038
Cl35 -0.00035 0.00049 0.00003
Cl36 0.00161 0.00004 -0.00286
Ca1 -0.00130 0.00069 0.00102
Ca2 0.00038 -0.00043 -0.00048
Ca3 0.00495 0.00045 -0.00914
Ca4 -0.00205 -0.00035 -0.00074
Rb1 0.00245 -0.00358 0.00026
Rb2 -0.00044 0.00149 -0.00010
Rb3 0.00029 -0.00058 -0.00108
Rb4 0.00032 -0.00036 0.00095
Rb5 0.00074 -0.00009 0.00110
Rb6 -0.00098 0.00018 -0.00147
Rb7 -0.00145 -0.00157 -0.00011
Rb8 -0.00049 -0.00002 -0.00013
Rb9 -0.00097 0.00022 -0.00016
Rb10 -0.00107 0.00061 -0.00065
Rb11 -0.00057 -0.00133 -0.00036
Rb12 0.00372 0.00417 -0.00024
Sr1 0.00042 -0.00004 -0.00052
Sr2 -0.00059 -0.00112 0.00075
Sr3 0.00126 -0.00069 0.00058
Sr4 -0.00330 0.00097 0.00021
Cd1 0.00087 -0.00033 0.00054
Cd2 0.00471 -0.00146 0.01084
Cd3 0.00036 0.00070 -0.00070
Cd4 0.00009 0.00171 -0.00017

Cl15 moved by -0.01500 0.00000 0.00000; energy -133003.391844
Cl1 -0.00059 0.00028 0.00019
Cl2 -0.00054 0.00027 -0.00003
Cl3 -0.00018 -0.00015 -0.00025
Cl4 -0.00007 -0.00034 0.00008
Cl5 -0.00028 0.00046 -0.00028
Cl6 -0.00048 -0.00069 0.00033
Cl7 -0.00024 0.00162 0.00040
Cl8 0.00009 0.00058 0.00024
Cl9 0.00032 -0.00039 0.00026
Cl10 0.00002 0.00237 -0.00079
Cl11 -0.00077 0.00036 -0.00048
Cl12 0.00126 0.00143 0.00121
Cl13 -0.00472 0.00013 0.00276
Cl14 0.00076 -0.00023 0.00050
Cl15 0.02793 0.00077 0.00245
Cl16 -0.00016 0.00005 -0.00050
Cl17 0.00064 -0.00104 0.00066
Cl18 -0.00890 -0.00005 -0.00376
Cl19 0.00055 -0.00142 -0.00040
Cl20 0.00107 -0.00108 0.00101
Cl21 0.00154 -0.00061 -0.00097
Cl22 0.00034 0.00066 -0.00007
Cl23 0.00000 0.00006 -0.00080
Cl24 0.00031 -0.00015 0.00026
Cl25 0.00003 0.00031 0.00045
Cl26 0.00032 -0.00037 0.00024
Cl27 0.00027 -0.00026 0.00036
Cl28 -0.00027 -0.00013 0.00092
Cl29 0.00020 -0.00006 -0.00041
Cl30 -0.00190 -0.00042 -0.00053
Cl31 -0.00059 0.00019 -0.00185
Cl32 0.00033 -0.00039 -0.00088
Cl33 -0.00425 -0.00071 -0.00007
Cl34 0.00012 -0.00014 -0.00055
Cl35 -0.00096 0.00050 0.00016
Cl36 -0.00114 0.00013 0.00326
Ca1 -0.00140 0.00068 0.00069
Ca2 0.00038 -0.00045 -0.00045
Ca3 -0.00556 0.00008 0.00860
Ca4 0.00313 -0.00032 0.00111
Rb1 -0.00382 0.00262 -0.00007
Rb2 -0.00055 0.00108 -0.00034
Rb3 0.00006 -0.00090 -0.00081
Rb4 0.00048 -0.00066 0.00071
Rb5 0.00084 -0.00035 0.00140
Rb6 0.00117 -0.00285 -0.00149
Rb7 0.00057 0.00161 -0.00019
Rb8 -0.00037 0.00024 0.00016
Rb9 -0.00081 0.00053 -0.00036
Rb10 -0.00122 0.00095 -0.00038
Rb11 -0.00071 -0.00090 -0.00062
Rb12 -0.00314 -0.00298 -0.00027
Sr1 0.00037 -0.00078 -0.00009
Sr2 -0.00049 -0.00027 0.00032
Sr3 0.00122 -0.00070 0.00069
Sr4 0.00235 0.00092 -0.00121
Cd1 0.00079 -0.00125 0.00006
Cd2 -0.00391 -0.00104 -0.01018
Cd3 0.00048 0.00147 -0.00035
Cd4 0.00010 0.00173 -0.00011

Cl15 moved by 0.00645 0.01354 0.00000; energy -133003.391874
Cl1 -0.00060 0.00030 0.00024
Cl2 -0.00002 0.00034 0.00005
Cl3 0.00022 0.00000 -0.00029
Cl4 -0.00006 -0.00013 -0.00025
Cl5 -0.00028 0.00050 -0.00030
Cl6 -0.00102 -0.00035 0.00029
Cl7 -0.00043 0.00188 0.00041
Cl8 -0.00044 0.00089 0.00024
Cl9 0.00033 -0.00021 0.00049
Cl10 -0.00161 0.00386 -0.00286
Cl11 -0.00078 0.00031 -0.00048
Cl12 -0.00057 0.00237 0.00361
Cl13 0.00196 -0.00091 -0.00104
Cl14 0.00080 -0.00029 0.00019
Cl15 -0.01247 -0.02140 -0.00105
Cl16 -0.00059 -0.00034 -0.00047
Cl17 0.00078 -0.00120 -0.00057
Cl18 0.00353 -0.00111 0.00174
Cl19 0.00055 -0.00133 -0.00048
Cl20 0.00075 0.00250 -0.00231
Cl21 0.00131 0.00597 0.00449
Cl22 0.00042 0.00102 0.00014
Cl23 -0.00001 0.00008 -0.00083
Cl24 0.00066 0.00104 -0.00019
Cl25 0.00005 0.00086 0.00044
Cl26 0.00088 0.00082 0.00078
Cl27 0.00034 0.00009 0.00008
Cl28 0.00063 0.00008 0.00047
Cl29 0.00018 -0.00006 -0.00045
Cl30 -0.00123 -0.00029 -0.00016
Cl31 0.00023 -0.00064 0.00127
Cl32 0.00027 -0.00045 -0.00071
Cl33 0.00218 -0.00142 0.00025
Cl34 0.00045 -0.00021 -0.00047
Cl35 -0.00053 0.00042 0.00003
Cl36 0.00100 -0.00102 -0.00119
Ca1 -0.00133 0.00078 0.00100
Ca2 0.00044 -0.00054 -0.00066
Ca3 0.00194 0.00348 -0.00446
Ca4 -0.00056 0.00000 -0.00026
Rb1 -0.00214 0.00307 -0.00012
Rb2 -0.00026 0.00138 -0.00037
Rb3 0.00041 -0.00067 -0.00070
Rb4 0.00057 -0.00044 0.00071
Rb5 0.00097 -0.00014 0.00141
Rb6 0.00113 -0.00136 -0.00151
Rb7 -0.00244 -0.00144 -0.00020
Rb8 -0.00071 0.00003 -0.00023
Rb9 -0.00112 0.00029 -0.00002
Rb10 -0.00133 0.00073 -0.00079
Rb11 -0.00084 -0.00119 -0.00014
Rb12 0.00535 0.00797 -0.00031
Sr1 0.00064 -0.00180 -0.00043
Sr2 -0.00081 -0.00260 0.00050
Sr3 0.00126 -0.00059 0.00065
Sr4 -0.00169 0.00134 -0.00024
Cd1 0.00105 -0.00231 0.00035
Cd2 0.00227 0.00096 0.00497
Cd3 0.00015 -0.00054 -0.00049
Cd4 0.00017 0.00163 0.00018

Cl15 moved by -0.00645 -0.01354 0.00000; energy -133003.391870
Cl1 -0.00059 0.00027 0.00016
Cl2 -0.00009 0.00014 0.00026
Cl3 0.00019 -0.00026 -0.00050
Cl4 -0.00012 -0.00064 0.00052
Cl5 -0.00029 0.00040 -0.00024
Cl6 0.00011 -0.00117 0.00028
Cl7 0.00028 0.00043 0.00018
Cl8 0.00052 0.00015 0.00035
Cl9 0.00028 -0.00064 0.00007
Cl10 0.00027 -0.00226 0.00256
Cl11 -0.00076 0.00035 -0.00052
Cl12 0.00156 -0.00136 -0.00242
Cl13 -0.00217 0.00100 0.00120
Cl14 0.00077 -0.00017 0.00042
Cl15 0.01257 0.02111 0.00187
Cl16 -0.00035 0.00039 -0.00053
Cl17 0.00065 -0.00085 0.00041
Cl18 -0.00357 0.00134 -0.00153
Cl19 0.00055 -0.00143 -0.00034
Cl20 0.00014 -0.00294 0.00340
Cl21 0.00005 -0.00356 -0.00454
Cl22 0.00029 0.00044 -0.00027
Cl23 0.00002 -0.00001 -0.00077
Cl24 -0.00019 -0.00068 0.00026
Cl25 -0.00014 -0.00055 0.00047
Cl26 -0.00018 -0.00084 0.00010
Cl27 0.00022 -0.00047 0.00068
Cl28 -0.00017 -0.00030 0.00099
Cl29 0.00021 -0.00007 -0.00034
Cl30 -0.00181 -0.00048 -0.00057
Cl31 -0.00008 0.00100 -0.00046
Cl32 0.00031 -0.00032 -0.00077
Cl33 -0.00178 0.00008 -0.00001
Cl34 0.00024 -0.00006 -0.00046
Cl35 -0.00078 0.00057 0.00015
Cl36 -0.00053 0.00117 0.00165
Ca1 -0.00138 0.00059 0.00071
Ca2 0.00032 -0.00034 -0.00027
Ca3 -0.00262 -0.00290 0.00379
Ca4 0.00163 -0.00067 0.00065
Rb1 0.00078 -0.00394 0.00031
Rb2 -0.00073 0.00119 -0.00006
Rb3 -0.00005 -0.00082 -0.00118
Rb4 0.00024 -0.00057 0.00096
Rb5 0.00062 -0.00029 0.00109
Rb6 -0.00093 -0.00129 -0.00146
Rb7 0.00157 0.00146 -0.00010
Rb8 -0.00016 0.00018 0.00026
Rb9 -0.00065 0.00046 -0.00050
Rb10 -0.00096 0.00083 -0.00025
Rb11 -0.00044 -0.00104 -0.00083
Rb12 -0.00445 -0.00640 -0.00020
Sr1 0.00016 0.00098 -0.00018
Sr2 -0.00027 0.00122 0.00057
Sr3 0.00122 -0.00080 0.00062
Sr4 0.00073 0.00056 -0.00078
Cd1 0.00061 0.00072 0.00025
Cd2 -0.00155 -0.00339 -0.00410
Cd3 0.00068 0.00273 -0.00056
Cd4 0.00003 0.00181 -0.00047

Cl15 moved by 0.00473 0.00002 0.01423; energy -133003.391407
Cl1 -0.00059 0.00035 0.00101
Cl2 0.00019 -0.00022 -0.00021
Cl3 0.00027 0.00065 -0.00076
Cl4 -0.00012 -0.00078 0.00177
Cl5 -0.00032 0.00041 0.00042
Cl6 -0.00021 -0.00092 0.00025
Cl7 0.00013 0.00085 -0.00197
Cl8 0.00006 0.00044 0.00022
Cl9 0.00024 -0.00018 0.00121
Cl10 -0.00008 -0.00854 0.00264
Cl11 -0.00078 0.00057 0.00038
Cl12 -0.00068 0.00584 0.00259
Cl13 -0.00354 0.00013 -0.00075
Cl14 0.00051 -0.00022 0.00162
Cl15 -0.00956 -0.00068 -0.08832
Cl16 -0.00059 -0.00005 0.00043
Cl17 -0.00021 -0.00109 0.00550
Cl18 0.01327 0.00040 0.00199
Cl19 0.00053 -0.00166 0.00051
Cl20 -0.00045 -0.00542 0.00205
Cl21 0.00165 0.01127 0.00361
Cl22 0.00031 0.00099 0.00099
Cl23 -0.00002 0.00006 -0.00012
Cl24 -0.00001 0.00022 -0.00069
Cl25 -0.00002 0.00000 -0.00167
Cl26 0.00025 0.00002 -0.00008
Cl27 0.00027 -0.00043 0.00171
Cl28 0.00032 -0.00049 0.00023
Cl29 0.00024 -0.00011 0.00044
Cl30 -0.00131 0.00033 -0.00061
Cl31 0.00514 0.00022 0.00510
Cl32 0.00055 -0.00038 0.00047
Cl33 0.00185 -0.00070 -0.00280
Cl34 0.00033 -0.00014 0.00116
Cl35 -0.00055 0.00051 0.00137
Cl36 -0.00850 0.00034 0.00641
Ca1 -0.00144 0.00066 -0.00250
Ca2 0.00049 -0.00063 -0.00217
Ca3 -0.00441 -0.00021 0.02597
Ca4 -0.00109 -0.00046 0.00107
Rb1 -0.00015 -0.00085 0.00258
Rb2 -0.00016 0.00067 -0.00150
Rb3 -0.00010 0.00002 -0.00220
Rb4 0.00084 -0.00090 -0.00006
Rb5 0.00043 0.00009 0.00018
Rb6 -0.00003 -0.00094 0.00088
Rb7 -0.00045 -0.00028 0.00249
Rb8 -0.00082 -0.00019 -0.00099
Rb9 -0.00046 0.00079 -0.00106
Rb10 -0.00149 0.00006 -0.00162
Rb11 -0.00031 -0.00047 -0.00167
Rb12 0.00098 0.00112 0.00237
Sr1 0.00046 -0.00197 0.00070
Sr2 -0.00046 -0.00267 0.00171
Sr3 0.00111 -0.00068 -0.00206
Sr4 -0.00065 0.00088 0.00101
Cd1 0.00085 0.00179 0.00125
Cd2 0.00792 -0.00208 0.03142
Cd3 0.00034 0.00281 0.00019
Cd4 0.00001 0.00188 -0.00210

Cl15 moved by -0.00473 -0.00002 -0.01423; energy -133003.391383
Cl1 -0.00061 0.00022 -0.00061
Cl2 -0.00030 0.00069 0.00051
Cl3 0.00014 -0.00092 -0.00002
Cl4 -0.00006 0.00001 -0.00150
Cl5 -0.00025 0.00048 -0.00095
Cl6 -0.00071 -0.00060 0.00033
Cl7 -0.00029 0.00147 0.00257
Cl8 0.00003 0.00061 0.00037
Cl9 0.00037 -0.00067 -0.00065
Cl10 -0.00126 0.01029 -0.00293
Cl11 -0.00076 0.00010 -0.00137
Cl12 0.00167 -0.00480 -0.00144
Cl13 0.00334 -0.00006 0.00086
Cl14 0.00106 -0.00024 -0.00100
Cl15 0.01182 0.00099 0.09053
Cl16 -0.00033 0.00011 -0.00136
Cl17 0.00163 -0.00097 -0.00559
Cl18 -0.01361 -0.00020 -0.00180
Cl19 0.00058 -0.00112 -0.00133
Cl20 0.00132 0.00496 -0.00102
Cl21 -0.00030 -0.00900 -0.00362
Cl22 0.00041 0.00047 -0.00112
Cl23 0.00003 0.00001 -0.00148
Cl24 0.00048 0.00013 0.00078
Cl25 -0.00008 0.00030 0.00258
Cl26 0.00044 -0.00005 0.00095
Cl27 0.00028 0.00004 -0.00096
Cl28 0.00013 0.00029 0.00124
Cl29 0.00015 -0.00002 -0.00122
Cl30 -0.00174 -0.00110 -0.00013
Cl31 -0.00489 0.00015 -0.00418
Cl32 0.00003 -0.00040 -0.00195
Cl33 -0.00149 -0.00063 0.00304
Cl34 0.00037 -0.00013 -0.00209
Cl35 -0.00076 0.00048 -0.00119
Cl36 0.00917 -0.00018 -0.00608
Ca1 -0.00128 0.00071 0.00419
Ca2 0.00027 -0.00025 0.00124
Ca3 0.00304 0.00069 -0.02455
Ca4 0.00213 -0.00021 -0.00065
Rb1 -0.00130 0.00004 -0.00241
Rb2 -0.00084 0.00190 0.00106
Rb3 0.00045 -0.00150 0.00031
Rb4 -0.00003 -0.00012 0.00173
Rb5 0.00116 -0.00053 0.00232
Rb6 0.00021 -0.00171 -0.00385
Rb7 -0.00044 0.00030 -0.00280
Rb8 -0.00005 0.00041 0.00103
Rb9 -0.00130 -0.00002 0.00054
Rb10 -0.00079 0.00149 0.00059
Rb11 -0.00097 -0.00177 0.00070
Rb12 -0.00048 -0.00009 -0.00290
Sr1 0.00032 0.00114 -0.00130
Sr2 -0.00061 0.00130 -0.00066
Sr3 0.00138 -0.00071 0.00332
Sr4 -0.00030 0.00101 -0.00205
Cd1 0.00081 -0.00340 -0.00066
Cd2 -0.00809 -0.00034 -0.03402
Cd3 0.00049 -0.00062 -0.00122
Cd4 0.00019 0.00157 0.00182

Cl16 moved by 0.01500 0.00000 0.00000; energy -133003.391847
Cl1 -0.00115 -0.00035 -0.00016
Cl2 -0.00005 0.00021 0.00015
Cl3 0.00063 -0.00012 -0.00058
Cl4 0.00005 0.00004 -0.00002
Cl5 -0.00027 0.00053 -0.00022
Cl6 -0.00055 -0.00110 0.00002
Cl7 -0.00012 0.00126 0.00041
Cl8 0.00004 0.00054 0.00033
Cl9 0.00032 -0.00049 0.00035
Cl10 -0.00134 0.00315 0.00078
Cl11 -0.00036 0.00024 -0.00029
Cl12 0.00049 0.00050 0.00062
Cl13 -0.00008 0.00004 -0.00009
Cl14 0.00406 -0.00029 -0.00154
Cl15 0.00006 0.00015 0.00036
Cl16 -0.02734 0.00185 -0.00285
Cl17 0.00095 -0.00103 -0.00002
Cl18 0.00116 0.00014 -0.00341
Cl19 0.00090 -0.00127 -0.00024
Cl20 0.00044 -0.00022 0.00056
Cl21 -0.00003 -0.00093 0.00110
Cl22 0.00032 0.00088 -0.00014
Cl23 -0.00007 -0.00030 -0.00061
Cl24 0.00031 0.00029 0.00000
Cl25 -0.00004 0.00007 0.00050
Cl26 0.00035 0.00001 0.00046
Cl27 0.00027 -0.00015 0.00044
Cl28 0.00071 -0.00016 0.00054
Cl29 -0.00033 0.00054 -0.00070
Cl30 -0.00153 -0.00034 -0.00037
Cl31 0.00005 0.00018 0.00053
Cl32 0.00038 -0.00037 0.00052
Cl33 0.00047 -0.00066 0.00021
Cl34 0.00685 -0.00005 -0.00002
Cl35 -0.00046 0.00050 -0.00064
Cl36 0.00911 -0.00010 0.00367
Ca1 -0.00360 0.00067 -0.00031
Ca2 0.00030 -0.00008 -0.00062
Ca3 -0.00033 0.00027 -0.00039
Ca4 0.00058 -0.00034 0.00032
Rb1 -0.00080 -0.00026 -0.00010
Rb2 -0.00156 0.00259 -0.00008
Rb3 0.00022 -0.00087 -0.00110
Rb4 0.00032 -0.00064 0.00090
Rb5 0.00403 -0.00351 0.00163
Rb6 0.00018 -0.00111 -0.00137
Rb7 -0.00033 -0.00020 -0.00006
Rb8 0.00151 0.00156 0.00024
Rb9 -0.00097 0.00051 -0.00020
Rb10 -0.00106 0.00090 -0.00066
Rb11 -0.00173 -0.00263 -0.00039
Rb12 0.00017 0.00036 -0.00047
Sr1 0.00038 -0.00040 -0.00039
Sr2 -0.00060 -0.00021 0.00078
Sr3 0.00580 -0.00069 -0.01069
Sr4 -0.00341 0.00095 0.00048
Cd1 0.00093 -0.00147 0.00059
Cd2 0.00518 -0.00100 0.01307
Cd3 0.00042 0.00108 -0.00060
Cd4 0.00017 0.00135 -0.00028

Cl16 moved by -0.01500 0.00000 0.00000; energy -133003.391859
Cl1 -0.00004 0.00093 0.00056
Cl2 -0.00007 0.00027 0.00015
Cl3 -0.00022 -0.00015 -0.00020
Cl4 -0.00023 -0.00081 0.00029
Cl5 -0.00030 0.00037 -0.00032
Cl6 -0.00036 -0.00042 0.00056
Cl7 -0.00003 0.00106 0.00018
Cl8 0.00005 0.00051 0.00026
Cl9 0.00029 -0.00036 0.00022
Cl10 0.00000 -0.00158 -0.00105
Cl11 -0.00118 0.00043 -0.00070
Cl12 0.00051 0.00049 0.00054
Cl13 -0.00013 0.00004 0.00024
Cl14 -0.00244 -0.00018 0.00210
Cl15 0.00067 0.00013 0.00042
Cl16 0.02686 -0.00185 0.00167
Cl17 0.00048 -0.00103 -0.00014
Cl18 -0.00119 0.00007 0.00366
Cl19 0.00020 -0.00150 -0.00058
Cl20 0.00045 -0.00020 0.00048
Cl21 0.00138 0.00342 -0.00108
Cl22 0.00040 0.00059 0.00002
Cl23 0.00008 0.00037 -0.00099
Cl24 0.00017 0.00006 0.00008
Cl25 -0.00006 0.00023 0.00041
Cl26 0.00034 -0.00004 0.00041
Cl27 0.00029 -0.00024 0.00031
Cl28 -0.00026 -0.00004 0.00092
Cl29 0.00072 -0.00068 -0.00008
Cl30 -0.00152 -0.00043 -0.00037
Cl31 0.00011 0.00018 0.00028
Cl32 0.00020 -0.00040 -0.00202
Cl33 -0.00009 -0.00067 0.00004
Cl34 -0.00637 -0.00022 -0.00093
Cl35 -0.00086 0.00049 0.00085
Cl36 -0.00845 0.00027 -0.00312
Ca1 0.00088 0.00069 0.00204
Ca2 0.00046 -0.00081 -0.00031
Ca3 -0.00042 0.00026 -0.00011
Ca4 0.00049 -0.00033 0.00006
Rb1 -0.00065 -0.00053 0.00028
Rb2 0.00057 -0.00001 -0.00036
Rb3 0.00014 -0.00061 -0.00078
Rb4 0.00049 -0.00037 0.00076
Rb5 -0.00252 0.00323 0.00086
Rb6 0.00002 -0.00155 -0.00159
Rb7 -0.00054 0.00023 -0.00025
Rb8 -0.00243 -0.00146 -0.00021
Rb9 -0.00080 0.00024 -0.00031
Rb10 -0.00123 0.00066 -0.00037
Rb11 0.00046 0.00039 -0.00059
Rb12 0.00033 0.00066 -0.00004
Sr1 0.00041 -0.00043 -0.00021
Sr2 -0.00048 -0.00118 0.00028
Sr3 -0.00346 -0.00070 0.01200
Sr4 0.00244 0.00094 -0.00152
Cd1 0.00073 -0.00011 0.00000
Cd2 -0.00472 -0.00149 -0.01227
Cd3 0.00041 0.00111 -0.00044
Cd4 0.00002 0.00210 0.00000

Cl16 moved by 0.00645 0.01354 0.00000; energy -133003.391907
Cl1 -0.00140 0.00164 0.00224
Cl2 -0.00005 0.00026 0.00019
Cl3 0.00056 0.00006 -0.00065
Cl4 0.00038 0.00068 -0.00006
Cl5 0.00018 0.00086 -0.00021
Cl6 -0.00097 -0.00016 0.00038
Cl7 -0.00018 0.00154 0.00077
Cl8 0.00004 0.00058 0.00031
Cl9 0.00025 -0.00022 0.00051
Cl10 0.00007 0.00623 0.00379
Cl11 -0.00076 0.00036 -0.00057
Cl12 0.00050 0.00046 0.00064
Cl13 -0.00009 -0.00002 0.00001
Cl14 0.00214 -0.00099 -0.00048
Cl15 0.00022 -0.00021 0.00031
Cl16 -0.01019 -0.01688 -0.00200
Cl17 0.00082 -0.00110 -0.00004
Cl18 0.00045 -0.00113 -0.00144
Cl19 0.00086 -0.00120 -0.00018
Cl20 0.00044 -0.00019 0.00049
Cl21 -0.00069 0.00427 -0.00341
Cl22 0.00019 0.00159 -0.00006
Cl23 -0.00038 0.00054 -0.00094
Cl24 0.00091 0.00073 0.00003
Cl25 -0.00011 0.00037 0.00025
Cl26 0.00038 0.00006 0.00045
Cl27 0.00025 0.00004 0.00015
Cl28 0.00029 0.00003 0.00081
Cl29 0.00040 0.00166 -0.00249
Cl30 -0.00151 -0.00037 -0.00040
Cl31 0.00007 0.00013 0.00047
Cl32 0.00039 -0.00097 -0.00014
Cl33 0.00031 -0.00074 0.00016
Cl34 0.00331 -0.00103 -0.00027
Cl35 -0.00059 0.00042 -0.00013
Cl36 0.00402 -0.00124 0.00165
Ca1 -0.00235 0.00101 0.00032
Ca2 0.00061 -0.00168 -0.00062
Ca3 -0.00036 0.00036 -0.00031
Ca4 0.00055 -0.00025 0.00021
Rb1 -0.00049 -0.00035 0.00022
Rb2 0.00039 0.00113 -0.00016
Rb3 0.00004 -0.00082 -0.00120
Rb4 0.00022 -0.00054 0.00102
Rb5 -0.00122 0.00414 0.00100
Rb6 0.00037 -0.00118 -0.00170
Rb7 -0.00063 -0.00009 0.00016
Rb8 0.00166 0.00370 0.00036
Rb9 -0.00072 0.00041 -0.00040
Rb10 -0.00094 0.00087 -0.00037
Rb11 -0.00265 -0.00247 -0.00042
Rb12 -0.00002 0.00050 -0.00059
Sr1 0.00033 -0.00051 -0.00060
Sr2 -0.00033 -0.00219 0.00071
Sr3 0.00325 0.00131 -0.00420
Sr4 -0.00177 0.00134 -0.00002
Cd1 0.00068 -0.00296 0.00051
Cd2 0.00262 0.00099 0.00639
Cd3 0.00035 0.00101 -0.00034
Cd4 -0.00009 0.00025 -0.00013

Cl16 moved by -0.00645 -0.01354 0.00000; energy -133003.391909
Cl1 0.00022 -0.00107 -0.00187
Cl2 -0.00007 0.00022 0.00012
Cl3 -0.00016 -0.00032 -0.00013
Cl4 -0.00057 -0.00146 0.00033
Cl5 -0.00075 0.00003 -0.00033
Cl6 0.00006 -0.00137 0.00020
Cl7 0.00003 0.00077 -0.00017
Cl8 0.00005 0.00047 0.00028
Cl9 0.00036 -0.00063 0.00005
Cl10 -0.00139 -0.00457 -0.00396
Cl11 -0.00078 0.00030 -0.00043
Cl12 0.00050 0.00053 0.00051
Cl13 -0.00012 0.00010 0.00014
Cl14 -0.00058 0.00052 0.00109
Cl15 0.00052 0.00049 0.00048
Cl16 0.00979 0.01732 0.00092
Cl17 0.00061 -0.00095 -0.00011
Cl18 -0.00047 0.00135 0.00162
Cl19 0.00023 -0.00157 -0.00064
Cl20 0.00044 -0.00024 0.00055
Cl21 0.00208 -0.00181 0.00350
Cl22 0.00053 -0.00013 -0.00007
Cl23 0.00039 -0.00047 -0.00066
Cl24 -0.00044 -0.00038 0.00006
Cl25 0.00001 -0.00007 0.00067
Cl26 0.00032 -0.00008 0.00043
Cl27 0.00030 -0.00042 0.00060
Cl28 0.00017 -0.00024 0.00065
Cl29 -0.00001 -0.00178 0.00167
Cl30 -0.00153 -0.00040 -0.00033
Cl31 0.00009 0.00023 0.00035
Cl32 0.00020 0.00020 -0.00135
Cl33 0.00007 -0.00059 0.00008
Cl34 -0.00264 0.00078 -0.00066
Cl35 -0.00073 0.00057 0.00034
Cl36 -0.00356 0.00139 -0.00121
Ca1 -0.00036 0.00036 0.00139
Ca2 0.00015 0.00080 -0.00030
Ca3 -0.00039 0.00016 -0.00020
Ca4 0.00052 -0.00042 0.00017
Rb1 -0.00097 -0.00044 -0.00004
Rb2 -0.00138 0.00143 -0.00027
Rb3 0.00031 -0.00066 -0.00068
Rb4 0.00059 -0.00047 0.00065
Rb5 0.00268 -0.00447 0.00149
Rb6 -0.00016 -0.00148 -0.00126
Rb7 -0.00024 0.00012 -0.00047
Rb8 -0.00278 -0.00387 -0.00036
Rb9 -0.00104 0.00034 -0.00011
Rb10 -0.00134 0.00069 -0.00066
Rb11 0.00137 0.00024 -0.00056
Rb12 0.00051 0.00052 0.00008
Sr1 0.00046 -0.00032 0.00000
Sr2 -0.00076 0.00081 0.00035
Sr3 -0.00085 -0.00276 0.00567
Sr4 0.00081 0.00055 -0.00100
Cd1 0.00098 0.00137 0.00008
Cd2 -0.00208 -0.00357 -0.00584
Cd3 0.00048 0.00118 -0.00070
Cd4 0.00029 0.00319 -0.00015

Cl16 moved by 0.00473 0.00002 0.01423; energy -133003.391325
Cl1 -0.00140 0.00432 0.00124
Cl2 -0.00004 0.00048 0.00105
Cl3 0.00031 -0.00088 -0.00099
Cl4 0.00000 -0.00012 -0.00244
Cl5 -0.00028 0.00043 -0.00038
Cl6 -0.00067 -0.00087 -0.00055
Cl7 -0.00019 0.00163 0.00169
Cl8 0.00002 0.00054 0.00095
Cl9 0.00034 -0.00023 0.00124
Cl10 0.00029 0.01136 0.00246
Cl11 -0.00053 -0.00014 -0.00068
Cl12 0.00054 0.00055 0.00140
Cl13 -0.00039 0.00005 0.00138
Cl14 -0.00181 -0.00023 -0.00065
Cl15 0.00026 0.00018 0.00124
Cl16 -0.01208 0.00007 -0.09851
Cl17 0.00080 -0.00100 0.00121
Cl18 -0.00981 -0.00014 0.00717
Cl19 0.00075 -0.00063 -0.00066
Cl20 0.00049 -0.00031 0.00136
Cl21 0.00179 -0.00861 0.00368
Cl22 0.00034 0.00085 -0.00189
Cl23 -0.00003 -0.00013 -0.00120
Cl24 0.00056 0.00040 -0.00007
Cl25 -0.00010 -0.00011 0.00160
Cl26 0.00044 -0.00006 0.00112
Cl27 0.00028 -0.00039 0.00160
Cl28 0.00032 0.00024 0.00025
Cl29 -0.00046 -0.00433 0.00058
Cl30 -0.00155 -0.00064 0.00050
Cl31 0.00039 0.00020 0.00153
Cl32 0.00370 -0.00033 0.00197
Cl33 0.00009 -0.00062 0.00171
Cl34 0.00325 -0.00007 -0.00342
Cl35 -0.00171 0.00044 0.00626
Cl36 0.01330 -0.00020 0.00170
Ca1 -0.00281 0.00058 0.00123
Ca2 0.00027 -0.00188 0.00020
Ca3 -0.00046 0.00031 -0.00283
Ca4 0.00027 -0.00036 -0.00320
Rb1 -0.00113 -0.00011 -0.00093
Rb2 -0.00054 0.00150 0.00211
Rb3 -0.00017 -0.00138 -0.00202
Rb4 0.00081 -0.00007 0.00001
Rb5 0.00166 -0.00084 0.00389
Rb6 0.00042 -0.00201 -0.00265
Rb7 -0.00009 0.00069 -0.00151
Rb8 -0.00019 0.00002 0.00249
Rb9 -0.00043 -0.00003 -0.00105
Rb10 -0.00143 0.00141 -0.00160
Rb11 -0.00075 -0.00141 0.00180
Rb12 -0.00015 0.00018 -0.00131
Sr1 0.00027 -0.00055 -0.00208
Sr2 -0.00057 0.00129 0.00160
Sr3 -0.00493 -0.00046 0.03087
Sr4 -0.00064 0.00107 0.00160
Cd1 0.00100 -0.00354 0.00174
Cd2 0.01177 -0.00064 0.03970
Cd3 0.00047 0.00128 -0.00230
Cd4 0.00017 0.00332 0.00075

Cl16 moved by -0.00473 -0.00002 -0.01423; energy -133003.391355
Cl1 0.00022 -0.00377 -0.00082
Cl2 -0.00007 -0.00001 -0.00075
Cl3 0.00010 0.00061 0.00020
Cl4 -0.00018 -0.00064 0.00271
Cl5 -0.00029 0.00047 -0.00015
Cl6 -0.00025 -0.00065 0.00112
Cl7 0.00004 0.00069 -0.00109
Cl8 0.00007 0.00051 -0.00035
Cl9 0.00027 -0.00062 -0.00067
Cl10 -0.00161 -0.00959 -0.00269
Cl11 -0.00101 0.00081 -0.00031
Cl12 0.00047 0.00044 -0.00025
Cl13 0.00019 0.00002 -0.00123
Cl14 0.00337 -0.00024 0.00129
Cl15 0.00046 0.00010 -0.00054
Cl16 0.00935 -0.00005 0.09573
Cl17 0.00062 -0.00105 -0.00136
Cl18 0.00955 0.00034 -0.00683
Cl19 0.00035 -0.00214 -0.00015
Cl20 0.00040 -0.00011 -0.00032
Cl21 -0.00041 0.01089 -0.00359
Cl22 0.00037 0.00062 0.00176
Cl23 0.00004 0.00020 -0.00040
Cl24 -0.00008 -0.00005 0.00015
Cl25 0.00000 0.00041 -0.00069
Cl26 0.00025 0.00003 -0.00024
Cl27 0.00028 0.00001 -0.00085
Cl28 0.00013 -0.00045 0.00121
Cl29 0.00086 0.00423 -0.00136
Cl30 -0.00150 -0.00012 -0.00124
Cl31 -0.00023 0.00016 -0.00072
Cl32 -0.00317 -0.00045 -0.00351
Cl33 0.00029 -0.00072 -0.00147
Cl34 -0.00253 -0.00019 0.00251
Cl35 0.00041 0.00055 -0.00615
Cl36 -0.01255 0.00036 -0.00125
Ca1 0.00012 0.00079 0.00045
Ca2 0.00050 0.00100 -0.00114
Ca3 -0.00030 0.00022 0.00233
Ca4 0.00081 -0.00031 0.00360
Rb1 -0.00033 -0.00068 0.00111
Rb2 -0.00045 0.00106 -0.00254
Rb3 0.00053 -0.00009 0.00014
Rb4 -0.00001 -0.00095 0.00165
Rb5 -0.00007 0.00043 -0.00138
Rb6 -0.00022 -0.00066 -0.00031
Rb7 -0.00077 -0.00065 0.00121
Rb8 -0.00068 0.00017 -0.00245
Rb9 -0.00134 0.00080 0.00053
Rb10 -0.00085 0.00014 0.00057
Rb11 -0.00052 -0.00081 -0.00278
Rb12 0.00064 0.00084 0.00080
Sr1 0.00051 -0.00028 0.00148
Sr2 -0.00050 -0.00266 -0.00052
Sr3 0.00812 -0.00094 -0.03154
Sr4 -0.00032 0.00083 -0.00260
Cd1 0.00066 0.00193 -0.00114
Cd2 -0.01013 -0.00179 -0.03541
Cd3 0.00037 0.00090 0.00126
Cd4 0.00002 0.00012 -0.00104

Cl17 moved by 0.01500 0.00000 0.00000; energy -133003.391873
Cl1 -0.00016 0.00034 0.00000
Cl2 0.00041 0.00033 0.00038
Cl3 0.00019 -0.00018 -0.00037
Cl4 -0.00008 -0.00046 0.00012
Cl5 -0.00024 0.00011 -0.00040
Cl6 -0.00046 -0.00074 0.00028
Cl7 -0.00008 0.00119 0.00033
Cl8 0.00008 0.00014 0.00043
Cl9 0.00053 0.00007 0.00027
Cl10 -0.00067 0.00088 -0.00016
Cl11 -0.00146 0.00120 -0.00009
Cl12 -0.00019 0.00145 0.00005
Cl13 0.00062 -0.00005 0.00273
Cl14 0.00120 -0.00031 -0.00186
Cl15 0.00044 0.00018 -0.00059
Cl16 -0.00023 0.00003 -0.00048
Cl17 -0.02513 -0.00368 -0.00194
Cl18 -0.00011 0.00010 0.00027
Cl19 -0.00014 -0.00231 0.00012
Cl20 -0.00029 -0.00126 -0.00008
Cl21 0.00067 0.00116 -0.00001
Cl22 0.00035 0.00077 -0.00010
Cl23 -0.00005 0.00010 -0.00087
Cl24 0.00024 0.00020 0.00005
Cl25 -0.00003 0.00006 0.00047
Cl26 0.00030 0.00003 0.00050
Cl27 0.00014 -0.00007 0.00037
Cl28 0.00022 -0.00006 0.00076
Cl29 0.00059 -0.00011 -0.00058
Cl30 -0.00111 -0.00050 -0.00017
Cl31 0.00464 0.00032 -0.00207
Cl32 0.00576 -0.00018 0.00258
Cl33 0.00054 -0.00066 0.00012
Cl34 0.00047 -0.00014 0.00045
Cl35 0.00494 0.00031 0.00028
Cl36 0.00032 0.00008 0.00002
Ca1 0.00460 0.00094 0.01179
Ca2 0.00035 -0.00080 -0.00022
Ca3 0.00528 0.00024 -0.01034
Ca4 -0.00220 -0.00033 -0.00094
Rb1 -0.00083 -0.00022 0.00022
Rb2 -0.00041 0.00112 -0.00006
Rb3 -0.00075 0.00106 -0.00094
Rb4 0.00228 -0.00165 0.00077
Rb5 0.00071 -0.00040 0.00114
Rb6 0.00019 -0.00115 -0.00164
Rb7 -0.00032 -0.00016 -0.00032
Rb8 -0.00052 0.00029 -0.00009
Rb9 0.00232 0.00351 -0.00030
Rb10 -0.00220 -0.00059 -0.00049
Rb11 -0.00058 -0.00095 -0.00034
Rb12 0.00016 0.00035 -0.00014
Sr1 0.00037 -0.00081 -0.00055
Sr2 -0.00054 -0.00068 0.00054
Sr3 -0.00142 -0.00067 0.00160
Sr4 -0.00040 0.00095 -0.00073
Cd1 0.00083 -0.00080 0.00030
Cd2 0.00040 -0.00125 0.00060
Cd3 0.00039 0.00157 -0.00072
Cd4 0.00008 0.00214 0.00004

Cl17 moved by -0.01500 0.00000 0.00000; energy -133003.391849
Cl1 -0.00103 0.00023 0.00040
Cl2 -0.00053 0.00014 -0.00007
Cl3 0.00021 -0.00008 -0.00042
Cl4 -0.00010 -0.00031 0.00015
Cl5 -0.00033 0.00079 -0.00014
Cl6 -0.00045 -0.00079 0.00030
Cl7 -0.00007 0.00112 0.00026
Cl8 0.00001 0.00091 0.00016
Cl9 0.00008 -0.00093 0.00030
Cl10 -0.00066 0.00073 -0.00010
Cl11 -0.00008 -0.00056 -0.00091
Cl12 0.00119 -0.00047 0.00111
Cl13 -0.00084 0.00012 -0.00261
Cl14 0.00038 -0.00015 0.00250
Cl15 0.00030 0.00010 0.00139
Cl16 -0.00071 0.00002 -0.00052
Cl17 0.02698 0.00170 0.00178
Cl18 0.00004 0.00010 -0.00005
Cl19 0.00123 -0.00044 -0.00095
Cl20 0.00117 0.00086 0.00113
Cl21 0.00069 0.00129 0.00005
Cl22 0.00036 0.00069 -0.00003
Cl23 0.00007 -0.00002 -0.00073
Cl24 0.00023 0.00016 0.00003
Cl25 -0.00007 0.00024 0.00044
Cl26 0.00040 -0.00006 0.00037
Cl27 0.00042 -0.00031 0.00038
Cl28 0.00023 -0.00015 0.00070
Cl29 -0.00019 -0.00001 -0.00021
Cl30 -0.00194 -0.00026 -0.00057
Cl31 -0.00440 0.00004 0.00282
Cl32 -0.00507 -0.00059 -0.00397
Cl33 -0.00016 -0.00067 0.00011
Cl34 0.00022 -0.00012 -0.00140
Cl35 -0.00644 0.00069 -0.00010
Cl36 0.00018 0.00008 0.00041
Ca1 -0.00745 0.00042 -0.01007
Ca2 0.00041 -0.00007 -0.00072
Ca3 -0.00616 0.00028 0.00982
Ca4 0.00327 -0.00034 0.00134
Rb1 -0.00063 -0.00057 -0.00003
Rb2 -0.00059 0.00145 -0.00038
Rb3 0.00113 -0.00256 -0.00094
Rb4 -0.00153 0.00074 0.00090
Rb5 0.00088 -0.00003 0.00136
Rb6 0.00001 -0.00152 -0.00132
Rb7 -0.00055 0.00020 0.00002
Rb8 -0.00034 -0.00007 0.00012
Rb9 -0.00418 -0.00293 -0.00021
Rb10 -0.00008 0.00214 -0.00054
Rb11 -0.00070 -0.00128 -0.00063
Rb12 0.00033 0.00067 -0.00037
Sr1 0.00042 -0.00001 -0.00005
Sr2 -0.00054 -0.00070 0.00053
Sr3 0.00390 -0.00072 -0.00034
Sr4 -0.00055 0.00095 -0.00028
Cd1 0.00083 -0.00079 0.00030
Cd2 0.00023 -0.00124 0.00009
Cd3 0.00045 0.00061 -0.00032
Cd4 0.00011 0.00129 -0.00033

Cl17 moved by 0.00645 0.01354 0.00000; energy -133003.391878
Cl1 -0.00024 0.00041 -0.00008
Cl2 0.00032 0.00035 0.00044
Cl3 0.00020 -0.00017 -0.00043
Cl4 -0.00015 -0.00014 -0.00018
Cl5 -0.00081 0.00099 -0.00018
Cl6 -0.00044 -0.00069 0.00027
Cl7 -0.00012 0.00139 0.00011
Cl8 -0.00045 0.00107 0.00020
Cl9 0.00087 0.00079 0.00024
Cl10 -0.00066 0.00088 -0.00019
Cl11 -0.00034 0.00317 0.00253
Cl12 0.00094 0.00326 -0.00274
Cl13 0.00012 -0.00091 0.00110
Cl14 0.00083 -0.00110 -0.00049
Cl15 0.00041 -0.00003 -0.00008
Cl16 -0.00037 -0.00005 -0.00047
Cl17 -0.01263 -0.01942 -0.00186
Cl18 -0.00006 0.00004 0.00018
Cl19 -0.00042 0.00063 -0.00308
Cl20 -0.00060 0.00190 0.00342
Cl21 0.00068 0.00116 0.00005
Cl22 0.00031 0.00103 0.00016
Cl23 0.00051 0.00050 -0.00092
Cl24 0.00025 0.00025 0.00005
Cl25 -0.00013 0.00043 0.00076
Cl26 0.00082 0.00044 0.00057
Cl27 0.00007 0.00062 0.00037
Cl28 0.00023 -0.00006 0.00079
Cl29 0.00020 0.00010 -0.00033
Cl30 -0.00151 -0.00027 -0.00045
Cl31 0.00209 -0.00070 -0.00068
Cl32 0.00282 -0.00142 0.00074
Cl33 0.00034 -0.00075 0.00012
Cl34 0.00045 -0.00031 0.00012
Cl35 0.00158 -0.00045 0.00015
Cl36 0.00028 0.00003 0.00015
Ca1 0.00134 0.00393 0.00629
Ca2 0.00019 -0.00222 -0.00030
Ca3 0.00204 0.00368 -0.00471
Ca4 -0.00058 0.00002 -0.00024
Rb1 -0.00055 -0.00028 -0.00006
Rb2 -0.00065 0.00127 0.00011
Rb3 0.00149 -0.00079 -0.00091
Rb4 0.00007 0.00168 0.00091
Rb5 0.00054 -0.00034 0.00101
Rb6 0.00037 -0.00128 -0.00130
Rb7 -0.00059 0.00000 -0.00051
Rb8 -0.00026 0.00021 0.00016
Rb9 0.00325 0.00659 -0.00030
Rb10 -0.00301 -0.00059 -0.00048
Rb11 -0.00040 -0.00108 -0.00066
Rb12 -0.00001 0.00041 0.00000
Sr1 0.00019 -0.00213 -0.00044
Sr2 -0.00059 -0.00080 0.00029
Sr3 0.00014 -0.00028 0.00102
Sr4 -0.00043 0.00107 -0.00065
Cd1 0.00076 -0.00089 0.00053
Cd2 0.00036 -0.00116 0.00046
Cd3 0.00065 -0.00030 -0.00071
Cd4 0.00031 0.00032 0.00009

Cl17 moved by -0.00645 -0.01354 0.00000; energy -133003.391893
Cl1 -0.00096 0.00016 0.00048
Cl2 -0.00044 0.00013 -0.00013
Cl3 0.00020 -0.00009 -0.00036
Cl4 -0.00003 -0.00063 0.00045
Cl5 0.00024 -0.00010 -0.00035
Cl6 -0.00047 -0.00083 0.00030
Cl7 -0.00003 0.00092 0.00047
Cl8 0.00053 -0.00002 0.00039
Cl9 -0.00027 -0.00165 0.00033
Cl10 -0.00067 0.00072 -0.00007
Cl11 -0.00120 -0.00248 -0.00346
Cl12 0.00007 -0.00223 0.00383
Cl13 -0.00031 0.00100 -0.00094
Cl14 0.00076 0.00064 0.00109
Cl15 0.00032 0.00031 0.00089
Cl16 -0.00057 0.00010 -0.00054
Cl17 0.01466 0.01793 0.00170
Cl18 -0.00001 0.00017 0.00004
Cl19 0.00154 -0.00341 0.00230
Cl20 0.00151 -0.00234 -0.00242
Cl21 0.00068 0.00130 -0.00001
Cl22 0.00040 0.00044 -0.00028
Cl23 -0.00049 -0.00043 -0.00067
Cl24 0.00022 0.00011 0.00004
Cl25 0.00003 -0.00013 0.00015
Cl26 -0.00012 -0.00046 0.00030
Cl27 0.00049 -0.00101 0.00039
Cl28 0.00022 -0.00015 0.00067
Cl29 0.00019 -0.00023 -0.00046
Cl30 -0.00154 -0.00050 -0.00029
Cl31 -0.00194 0.00105 0.00149
Cl32 -0.00225 0.00063 -0.00222
Cl33 0.00005 -0.00058 0.00012
Cl34 0.00024 0.00004 -0.00107
Cl35 -0.00291 0.00145 0.00003
Cl36 0.00023 0.00014 0.00029
Ca1 -0.00414 -0.00264 -0.00474
Ca2 0.00057 0.00134 -0.00064
Ca3 -0.00287 -0.00321 0.00436
Ca4 0.00166 -0.00069 0.00063
Rb1 -0.00091 -0.00052 0.00025
Rb2 -0.00035 0.00130 -0.00055
Rb3 -0.00113 -0.00071 -0.00097
Rb4 0.00066 -0.00261 0.00075
Rb5 0.00104 -0.00009 0.00149
Rb6 -0.00017 -0.00138 -0.00166
Rb7 -0.00027 0.00003 0.00021
Rb8 -0.00060 0.00000 -0.00013
Rb9 -0.00541 -0.00635 -0.00021
Rb10 0.00072 0.00215 -0.00055
Rb11 -0.00088 -0.00115 -0.00031
Rb12 0.00050 0.00061 -0.00051
Sr1 0.00060 0.00131 -0.00016
Sr2 -0.00048 -0.00058 0.00078
Sr3 0.00235 -0.00112 0.00025
Sr4 -0.00052 0.00083 -0.00036
Cd1 0.00090 -0.00070 0.00006
Cd2 0.00027 -0.00134 0.00023
Cd3 0.00019 0.00249 -0.00032
Cd4 -0.00012 0.00313 -0.00039

Cl17 moved by 0.00473 0.00002 0.01423; energy -133003.391352
Cl1 -0.00052 -0.00006 -0.00015
Cl2 0.00017 0.00066 -0.00008
Cl3 0.00019 -0.00033 0.00040
Cl4 -0.00007 -0.00071 0.00136
Cl5 -0.00021 0.00028 -0.00080
Cl6 -0.00047 -0.00079 0.00088
Cl7 -0.00013 0.00095 0.00123
Cl8 -0.00001 0.00050 -0.00023
Cl9 0.00041 -0.00023 -0.00136
Cl10 -0.00068 0.00047 0.00067
Cl11 -0.00032 0.00554 0.00111
Cl12 -0.00043 -0.00413 0.00225
Cl13 0.00475 -0.00023 0.00478
Cl14 -0.00314 -0.00007 0.00320
Cl15 -0.00031 -0.00003 0.00583
Cl16 -0.00034 0.00004 0.00077
Cl17 -0.01008 -0.00297 -0.09600
Cl18 0.00040 0.00012 0.00127
Cl19 0.00109 -0.00722 0.00157
Cl20 -0.00057 0.00512 0.00220
Cl21 0.00069 0.00150 0.00085
Cl22 0.00038 0.00101 0.00082
Cl23 -0.00003 0.00000 -0.00095
Cl24 0.00033 0.00019 0.00065
Cl25 -0.00010 0.00044 0.00152
Cl26 0.00038 0.00010 0.00033
Cl27 0.00023 -0.00018 -0.00188
Cl28 0.00023 0.00012 0.00156
Cl29 0.00026 0.00056 -0.00079
Cl30 -0.00131 -0.00107 -0.00074
Cl31 -0.00317 0.00012 -0.00026
Cl32 0.00702 -0.00020 0.00047
Cl33 0.00033 -0.00064 0.00144
Cl34 0.00162 -0.00021 0.00563
Cl35 0.00103 0.00044 -0.00252
Cl36 -0.00036 0.00010 0.00140
Ca1 0.00882 0.00190 0.04005
Ca2 0.00035 -0.00219 0.00037
Ca3 -0.00560 0.00014 0.02746
Ca4 -0.00098 -0.00019 0.00105
Rb1 -0.00030 -0.00073 -0.00066
Rb2 -0.00011 0.00185 -0.00128
Rb3 -0.00010 -0.00015 0.00163
Rb4 0.00105 -0.00089 0.00346
Rb5 0.00029 -0.00071 0.00039
Rb6 -0.00020 -0.00066 -0.00255
Rb7 -0.00076 -0.00067 -0.00132
Rb8 -0.00094 0.00059 -0.00079
Rb9 0.00010 0.00136 0.00201
Rb10 -0.00146 0.00037 0.00149
Rb11 -0.00025 -0.00163 -0.00146
Rb12 0.00065 0.00086 -0.00108
Sr1 0.00037 0.00092 0.00036
Sr2 -0.00062 -0.00093 -0.00104
Sr3 0.00111 -0.00074 0.00185
Sr4 -0.00018 0.00089 -0.00365
Cd1 0.00086 -0.00053 -0.00131
Cd2 0.00012 -0.00120 -0.00286
Cd3 0.00041 -0.00059 0.00055
Cd4 0.00012 0.00376 0.00086

Cl17 moved by -0.00473 -0.00002 -0.01423; energy -133003.391356
Cl1 -0.00067 0.00063 0.00054
Cl2 -0.00029 -0.00019 0.00039
Cl3 0.00022 0.00006 -0.00118
Cl4 -0.00011 -0.00006 -0.00110
Cl5 -0.00036 0.00062 0.00026
Cl6 -0.00044 -0.00074 -0.00031
Cl7 -0.00001 0.00136 -0.00063
Cl8 0.00010 0.00055 0.00083
Cl9 0.00020 -0.00062 0.00192
Cl10 -0.00065 0.00114 -0.00093
Cl11 -0.00122 -0.00482 -0.00211
Cl12 0.00145 0.00515 -0.00109
Cl13 -0.00506 0.00031 -0.00475
Cl14 0.00466 -0.00039 -0.00257
Cl15 0.00105 0.00031 -0.00510
Cl16 -0.00060 0.00001 -0.00178
Cl17 0.00995 0.00079 0.09472
Cl18 -0.00047 0.00009 -0.00105
Cl19 0.00002 0.00438 -0.00238
Cl20 0.00147 -0.00558 -0.00114
Cl21 0.00068 0.00095 -0.00081
Cl22 0.00034 0.00045 -0.00095
Cl23 0.00004 0.00008 -0.00065
Cl24 0.00015 0.00016 -0.00057
Cl25 0.00000 -0.00014 -0.00060
Cl26 0.00032 -0.00012 0.00055
Cl27 0.00032 -0.00020 0.00263
Cl28 0.00022 -0.00032 -0.00009
Cl29 0.00014 -0.00068 -0.00001
Cl30 -0.00173 0.00030 0.00001
Cl31 0.00330 0.00024 0.00111
Cl32 -0.00636 -0.00057 -0.00195
Cl33 0.00005 -0.00070 -0.00118
Cl34 -0.00090 -0.00006 -0.00647
Cl35 -0.00230 0.00055 0.00272
Cl36 0.00086 0.00007 -0.00097
Ca1 -0.01075 -0.00043 -0.03524
Ca2 0.00041 0.00130 -0.00129
Ca3 0.00555 0.00041 -0.02999
Ca4 0.00208 -0.00048 -0.00070
Rb1 -0.00116 -0.00006 0.00083
Rb2 -0.00089 0.00072 0.00085
Rb3 0.00048 -0.00136 -0.00350
Rb4 -0.00025 -0.00009 -0.00178
Rb5 0.00129 0.00026 0.00211
Rb6 0.00041 -0.00201 -0.00041
Rb7 -0.00011 0.00071 0.00101
Rb8 0.00007 -0.00036 0.00083
Rb9 -0.00187 -0.00062 -0.00251
Rb10 -0.00081 0.00120 -0.00251
Rb11 -0.00103 -0.00061 0.00048
Rb12 -0.00016 0.00016 0.00056
Sr1 0.00042 -0.00175 -0.00098
Sr2 -0.00046 -0.00045 0.00211
Sr3 0.00136 -0.00064 -0.00054
Sr4 -0.00077 0.00100 0.00260
Cd1 0.00080 -0.00106 0.00190
Cd2 0.00052 -0.00130 0.00357
Cd3 0.00043 0.00278 -0.00160
Cd4 0.00008 -0.00030 -0.00113

Cl18 moved by 0.01500 0.00000 0.00000; energy -133003.391288
Cl1 -0.00054 -0.00010 0.00000
Cl2 -0.00002 0.00066 -0.00018
Cl3 0.00165 0.00439 0.00031
Cl4 -0.00008 0.00019 -0.00012
Cl5 -0.00026 0.00045 -0.00029
Cl6 -0.00042 -0.00065 0.00028
Cl7 -0.00018 0.00164 0.00049
Cl8 0.00005 0.00049 0.00029
Cl9 0.00031 -0.00041 0.00026
Cl10 0.00235 0.01019 -0.00148
Cl11 -0.00073 0.00004 -0.00030
Cl12 0.00033 0.00099 0.00086
Cl13 -0.00159 0.00006 -0.00044
Cl14 0.00155 -0.00024 0.00041
Cl15 0.00926 -0.00012 0.01177
Cl16 0.00069 -0.00002 -0.01115
Cl17 0.00064 -0.00102 0.00041
Cl18 -0.10253 0.00021 0.00324
Cl19 0.00058 -0.00105 -0.00024
Cl20 0.00029 -0.00070 0.00077
Cl21 0.00486 -0.00908 -0.00129
Cl22 0.00032 0.00025 -0.00009
Cl23 -0.00001 0.00005 -0.00079
Cl24 0.00057 0.00057 0.00017
Cl25 -0.00004 -0.00033 0.00056
Cl26 0.00035 0.00003 0.00040
Cl27 0.00028 -0.00021 0.00035
Cl28 0.00231 -0.00500 0.00130
Cl29 0.00024 0.00031 -0.00057
Cl30 -0.00150 -0.00080 -0.00067
Cl31 0.00103 0.00021 0.00060
Cl32 -0.00027 -0.00039 -0.00071
Cl33 0.00396 -0.00088 -0.00392
Cl34 0.00037 -0.00014 0.00353
Cl35 -0.00060 0.00050 -0.00063
Cl36 0.00620 -0.00009 0.00089
Ca1 -0.00175 0.00066 -0.00073
Ca2 0.00038 -0.00010 -0.00045
Ca3 0.00102 0.00032 -0.00314
Ca4 0.00070 -0.00032 0.00265
Rb1 -0.00228 -0.00028 0.00010
Rb2 -0.00142 0.00109 -0.00032
Rb3 0.00017 -0.00071 -0.00096
Rb4 0.00042 -0.00049 0.00087
Rb5 0.00214 -0.00006 0.00095
Rb6 0.00173 -0.00077 -0.00116
Rb7 0.00121 -0.00081 0.00035
Rb8 0.00091 -0.00015 -0.00034
Rb9 -0.00086 0.00036 -0.00021
Rb10 -0.00117 0.00074 -0.00050
Rb11 -0.00163 -0.00095 -0.00057
Rb12 -0.00129 0.00035 -0.00018
Sr1 0.00037 -0.00088 -0.00028
Sr2 -0.00037 0.00343 0.00050
Sr3 0.00065 -0.00071 0.00245
Sr4 0.03144 0.00221 0.00792
Cd1 0.00110 -0.00569 0.00023
Cd2 0.03859 -0.00019 -0.01063
Cd3 0.00043 0.00157 -0.00051
Cd4 0.00013 0.00138 -0.00006

Cl18 moved by -0.01500 0.00000 0.00000; energy -133003.391294
Cl1 -0.00065 0.00067 0.00040
Cl2 -0.00009 -0.00019 0.00048
Cl3 -0.00124 -0.00470 -0.00110
Cl4 -0.00010 -0.00096 0.00038
Cl5 -0.00031 0.00044 -0.00025
Cl6 -0.00049 -0.00088 0.00030
Cl7 0.00002 0.00067 0.00011
Cl8 0.00004 0.00056 0.00031
Cl9 0.00030 -0.00044 0.00030
Cl10 -0.00366 -0.00843 0.00121
Cl11 -0.00081 0.00062 -0.00069
Cl12 0.00067 0.00001 0.00029
Cl13 0.00137 0.00002 0.00054
Cl14 0.00003 -0.00022 0.00020
Cl15 -0.00833 0.00039 -0.01071
Cl16 -0.00166 0.00007 0.01003
Cl17 0.00078 -0.00103 -0.00056
Cl18 0.10147 0.00004 -0.00105
Cl19 0.00053 -0.00173 -0.00058
Cl20 0.00059 0.00028 0.00027
Cl21 -0.00346 0.01135 0.00131
Cl22 0.00040 0.00121 -0.00004
Cl23 0.00002 0.00003 -0.00081
Cl24 -0.00010 -0.00021 -0.00008
Cl25 -0.00006 0.00063 0.00036
Cl26 0.00035 -0.00005 0.00047
Cl27 0.00028 -0.00018 0.00040
Cl28 -0.00186 0.00483 0.00016
Cl29 0.00015 -0.00044 -0.00021
Cl30 -0.00153 0.00003 -0.00007
Cl31 -0.00087 0.00016 0.00022
Cl32 0.00085 -0.00038 -0.00078
Cl33 -0.00362 -0.00045 0.00422
Cl34 0.00034 -0.00013 -0.00448
Cl35 -0.00071 0.00049 0.00081
Cl36 -0.00589 0.00027 -0.00044
Ca1 -0.00096 0.00070 0.00244
Ca2 0.00038 -0.00079 -0.00047
Ca3 -0.00173 0.00021 0.00262
Ca4 0.00034 -0.00035 -0.00228
Rb1 0.00083 -0.00050 0.00008
Rb2 0.00043 0.00149 -0.00011
Rb3 0.00019 -0.00077 -0.00092
Rb4 0.00039 -0.00052 0.00080
Rb5 -0.00055 -0.00037 0.00153
Rb6 -0.00152 -0.00190 -0.00182
Rb7 -0.00208 0.00084 -0.00066
Rb8 -0.00178 0.00035 0.00036
Rb9 -0.00091 0.00039 -0.00031
Rb10 -0.00112 0.00081 -0.00053
Rb11 0.00035 -0.00129 -0.00040
Rb12 0.00179 0.00065 -0.00034
Sr1 0.00042 0.00006 -0.00033
Sr2 -0.00071 -0.00482 0.00056
Sr3 0.00184 -0.00068 -0.00118
Sr4 -0.03493 -0.00041 -0.00976
Cd1 0.00056 0.00410 0.00036
Cd2 -0.03444 -0.00222 0.01015
Cd3 0.00041 0.00061 -0.00053
Cd4 0.00006 0.00207 -0.00022

Cl18 moved by 0.00645 0.01354 0.00000; energy -133003.391781
Cl1 -0.00060 0.00011 0.00017
Cl2 0.00015 0.00042 -0.00020
Cl3 0.00265 0.00339 0.00040
Cl4 -0.00002 0.00027 -0.00012
Cl5 -0.00026 0.00050 -0.00026
Cl6 -0.00057 0.00011 0.00025
Cl7 0.00020 0.00211 0.00039
Cl8 0.00002 0.00066 0.00038
Cl9 0.00033 -0.00036 0.00027
Cl10 0.00384 0.00908 -0.00171
Cl11 -0.00077 0.00019 -0.00045
Cl12 0.00064 0.00067 0.00093
Cl13 -0.00075 -0.00075 -0.00016
Cl14 0.00113 -0.00032 0.00035
Cl15 0.00429 -0.00127 0.00548
Cl16 0.00005 -0.00126 -0.00527
Cl17 0.00068 -0.00109 0.00015
Cl18 -0.04390 -0.01980 -0.00021
Cl19 0.00059 -0.00121 -0.00029
Cl20 0.00016 -0.00041 0.00041
Cl21 -0.00168 0.00121 0.00046
Cl22 0.00029 0.00090 -0.00003
Cl23 -0.00001 0.00017 -0.00084
Cl24 0.00077 0.00134 0.00033
Cl25 -0.00042 0.00063 0.00046
Cl26 0.00029 0.00053 0.00013
Cl27 0.00026 -0.00014 0.00032
Cl28 -0.00129 -0.00060 0.00047
Cl29 0.00024 0.00010 -0.00053
Cl30 -0.00170 -0.00053 -0.00031
Cl31 0.00051 0.00011 0.00049
Cl32 0.00004 -0.00044 -0.00073
Cl33 0.00187 -0.00144 -0.00173
Cl34 0.00036 -0.00083 0.00139
Cl35 -0.00063 0.00043 -0.00024
Cl36 0.00302 -0.00045 0.00055
Ca1 -0.00154 0.00076 0.00012
Ca2 0.00043 -0.00042 -0.00048
Ca3 0.00025 0.00072 -0.00153
Ca4 0.00063 0.00006 0.00128
Rb1 -0.00132 -0.00040 0.00043
Rb2 -0.00085 0.00117 -0.00064
Rb3 0.00018 -0.00074 -0.00093
Rb4 0.00042 -0.00048 0.00078
Rb5 0.00139 -0.00071 0.00249
Rb6 0.00059 0.00530 0.00265
Rb7 0.00031 0.00453 -0.00264
Rb8 0.00013 -0.00062 -0.00149
Rb9 -0.00087 0.00038 -0.00017
Rb10 -0.00116 0.00074 -0.00052
Rb11 -0.00114 -0.00102 -0.00016
Rb12 -0.00050 0.00041 -0.00057
Sr1 -0.00001 -0.00109 -0.00042
Sr2 -0.00017 -0.00156 0.00059
Sr3 0.00097 -0.00058 0.00145
Sr4 0.01442 0.00369 0.00346
Cd1 0.00074 -0.00563 0.00039
Cd2 0.01647 0.00106 -0.00422
Cd3 0.00078 0.00094 -0.00056
Cd4 0.00008 0.00145 -0.00004

Cl18 moved by -0.00645 -0.01354 0.00000; energy -133003.391780
Cl1 -0.00059 0.00046 0.00023
Cl2 -0.00026 0.00006 0.00051
Cl3 -0.00230 -0.00370 -0.00120
Cl4 -0.00016 -0.00104 0.00037
Cl5 -0.00031 0.00039 -0.00027
Cl6 -0.00035 -0.00163 0.00033
Cl7 -0.00035 0.00020 0.00021
Cl8 0.00006 0.00039 0.00022
Cl9 0.00028 -0.00049 0.00030
Cl10 -0.00506 -0.00733 0.00141
Cl11 -0.00077 0.00047 -0.00054
Cl12 0.00037 0.00032 0.00022
Cl13 0.00054 0.00083 0.00028
Cl14 0.00044 -0.00015 0.00026
Cl15 -0.00355 0.00153 -0.00468
Cl16 -0.00101 0.00129 0.00431
Cl17 0.00074 -0.00096 -0.00030
Cl18 0.04366 0.01994 0.00024
Cl19 0.00052 -0.00156 -0.00053
Cl20 0.00072 -0.00001 0.00064
Cl21 0.00305 0.00129 -0.00042
Cl22 0.00042 0.00056 -0.00009
Cl23 0.00002 -0.00010 -0.00075
Cl24 -0.00029 -0.00099 -0.00025
Cl25 0.00032 -0.00033 0.00044
Cl26 0.00040 -0.00056 0.00075
Cl27 0.00030 -0.00024 0.00044
Cl28 0.00176 0.00038 0.00100
Cl29 0.00015 -0.00024 -0.00026
Cl30 -0.00134 -0.00024 -0.00042
Cl31 -0.00036 0.00026 0.00032
Cl32 0.00054 -0.00033 -0.00076
Cl33 -0.00149 0.00012 0.00197
Cl34 0.00035 0.00057 -0.00230
Cl35 -0.00068 0.00056 0.00042
Cl36 -0.00253 0.00061 -0.00011
Ca1 -0.00117 0.00061 0.00158
Ca2 0.00033 -0.00047 -0.00045
Ca3 -0.00100 -0.00019 0.00103
Ca4 0.00044 -0.00073 -0.00090
Rb1 -0.00013 -0.00039 -0.00025
Rb2 -0.00015 0.00140 0.00021
Rb3 0.00018 -0.00074 -0.00096
Rb4 0.00039 -0.00053 0.00088
Rb5 0.00020 0.00028 0.00001
Rb6 -0.00042 -0.00766 -0.00536
Rb7 -0.00116 -0.00476 0.00255
Rb8 -0.00100 0.00083 0.00153
Rb9 -0.00090 0.00037 -0.00035
Rb10 -0.00113 0.00082 -0.00051
Rb11 -0.00015 -0.00121 -0.00081
Rb12 0.00099 0.00061 0.00005
Sr1 0.00080 0.00026 -0.00020
Sr2 -0.00091 0.00018 0.00048
Sr3 0.00151 -0.00081 -0.00019
Sr4 -0.01573 -0.00166 -0.00459
Cd1 0.00092 0.00404 0.00021
Cd2 -0.01533 -0.00378 0.00476
Cd3 0.00006 0.00125 -0.00049
Cd4 0.00011 0.00200 -0.00024

Cl18 moved by 0.00473 0.00002 0.01423; energy -133003.391798
Cl1 -0.00067 0.00052 0.00054
Cl2 -0.00030 0.00007 0.00033
Cl3 0.00098 0.00193 -0.00089
Cl4 -0.00005 -0.00019 0.00005
Cl5 -0.00028 0.00047 -0.00003
Cl6 -0.00042 -0.00075 0.00000
Cl7 0.00014 0.00149 -0.00038
Cl8 0.00002 0.00057 0.00049
Cl9 0.00028 -0.00042 0.00084
Cl10 -0.00057 0.00165 -0.00136
Cl11 -0.00068 0.00001 -0.00007
Cl12 0.00068 0.00097 0.00097
Cl13 -0.00070 0.00008 0.00451
Cl14 0.00093 -0.00023 0.00071
Cl15 0.00682 0.00006 0.00465
Cl16 -0.00342 0.00000 0.00426
Cl17 0.00084 -0.00102 0.00119
Cl18 -0.02972 -0.00110 -0.02654
Cl19 0.00062 -0.00098 0.00001
Cl20 0.00063 -0.00076 0.00094
Cl21 0.00089 0.00021 -0.00148
Cl22 0.00029 0.00066 -0.00012
Cl23 -0.00003 -0.00004 -0.00058
Cl24 0.00019 0.00008 -0.00044
Cl25 -0.00022 0.00023 -0.00005
Cl26 0.00039 -0.00030 0.00069
Cl27 0.00028 -0.00020 0.00111
Cl28 0.00131 -0.00223 0.00004
Cl29 0.00013 -0.00035 -0.00004
Cl30 -0.00171 -0.00016 -0.00015
Cl31 0.00041 0.00018 0.00090
Cl32 0.00022 -0.00038 -0.00012
Cl33 -0.00012 -0.00073 -0.00144
Cl34 0.00207 -0.00010 0.00319
Cl35 -0.00084 0.00049 0.00114
Cl36 0.00314 -0.00004 -0.00004
Ca1 -0.00179 0.00064 -0.00142
Ca2 0.00039 -0.00039 -0.00099
Ca3 -0.00110 0.00034 -0.00246
Ca4 0.00177 -0.00037 -0.00026
Rb1 -0.00122 -0.00004 0.00054
Rb2 -0.00073 0.00095 -0.00025
Rb3 0.00015 -0.00075 -0.00148
Rb4 0.00042 -0.00063 0.00024
Rb5 0.00116 0.00125 0.00041
Rb6 0.00040 0.00262 0.00245
Rb7 0.00003 -0.00317 0.00320
Rb8 -0.00009 -0.00135 -0.00081
Rb9 -0.00086 0.00050 -0.00081
Rb10 -0.00115 0.00079 -0.00103
Rb11 -0.00085 -0.00078 -0.00049
Rb12 -0.00025 0.00013 0.00028
Sr1 0.00046 -0.00057 -0.00060
Sr2 -0.00053 0.00042 0.00143
Sr3 0.00150 -0.00068 -0.00100
Sr4 0.02055 0.00177 0.00786
Cd1 0.00095 -0.00205 0.00110
Cd2 -0.00125 -0.00120 0.00287
Cd3 0.00034 0.00125 -0.00093
Cd4 0.00011 0.00167 -0.00069

Cl18 moved by -0.00473 -0.00002 -0.01423; energy -133003.391795
Cl1 -0.00052 0.00005 -0.00014
Cl2 0.00018 0.00040 -0.00003
Cl3 -0.00057 -0.00221 0.00010
Cl4 -0.00013 -0.00058 0.00022
Cl5 -0.00029 0.00042 -0.00050
Cl6 -0.00050 -0.00077 0.00058
Cl7 -0.00029 0.00082 0.00097
Cl8 0.00007 0.00048 0.00011
Cl9 0.00033 -0.00043 -0.00027
Cl10 -0.00079 -0.00010 0.00111
Cl11 -0.00086 0.00066 -0.00093
Cl12 0.00032 0.00003 0.00018
Cl13 0.00047 -0.00001 -0.00420
Cl14 0.00064 -0.00023 -0.00010
Cl15 -0.00595 0.00022 -0.00383
Cl16 0.00254 0.00006 -0.00529
Cl17 0.00058 -0.00103 -0.00134
Cl18 0.03058 0.00131 0.02645
Cl19 0.00048 -0.00179 -0.00083
Cl20 0.00025 0.00033 0.00010
Cl21 0.00044 0.00230 0.00153
Cl22 0.00043 0.00081 -0.00001
Cl23 0.00004 0.00011 -0.00102
Cl24 0.00028 0.00027 0.00052
Cl25 0.00012 0.00007 0.00095
Cl26 0.00031 0.00027 0.00018
Cl27 0.00027 -0.00018 -0.00036
Cl28 -0.00086 0.00204 0.00142
Cl29 0.00026 0.00022 -0.00074
Cl30 -0.00134 -0.00061 -0.00058
Cl31 -0.00025 0.00018 -0.00008
Cl32 0.00036 -0.00039 -0.00136
Cl33 0.00051 -0.00061 0.00168
Cl34 -0.00142 -0.00017 -0.00421
Cl35 -0.00047 0.00050 -0.00095
Cl36 -0.00266 0.00021 0.00047
Ca1 -0.00092 0.00072 0.00314
Ca2 0.00038 -0.00049 0.00005
Ca3 0.00034 0.00019 0.00195
Ca4 -0.00069 -0.00030 0.00065
Rb1 -0.00024 -0.00075 -0.00036
Rb2 -0.00027 0.00162 -0.00019
Rb3 0.00020 -0.00073 -0.00040
Rb4 0.00039 -0.00039 0.00142
Rb5 0.00041 -0.00169 0.00208
Rb6 -0.00022 -0.00512 -0.00535
Rb7 -0.00091 0.00305 -0.00344
Rb8 -0.00078 0.00157 0.00084
Rb9 -0.00091 0.00026 0.00030
Rb10 -0.00113 0.00077 0.00000
Rb11 -0.00043 -0.00146 -0.00049
Rb12 0.00074 0.00089 -0.00079
Sr1 0.00033 -0.00025 0.00000
Sr2 -0.00055 -0.00181 -0.00036
Sr3 0.00099 -0.00071 0.00226
Sr4 -0.02222 0.00010 -0.00886
Cd1 0.00070 0.00048 -0.00050
Cd2 0.00165 -0.00130 -0.00209
Cd3 0.00050 0.00093 -0.00011
Cd4 0.00008 0.00178 0.00040

Cl19 moved by 0.01500 0.00000 0.00000; energy -133003.391947
Cl1 0.00066 0.00029 0.00024
Cl2 0.00023 0.00023 0.00019
Cl3 -0.00010 -0.00012 -0.00041
Cl4 -0.00085 -0.00116 0.00121
Cl5 0.00364 -0.00359 -0.00116
Cl6 -0.00061 -0.00054 0.00004
Cl7 -0.00008 0.00115 0.00026
Cl8 -0.00011 0.00028 0.00004
Cl9 0.00078 -0.00024 0.00036
Cl10 -0.00067 0.00071 -0.00009
Cl11 -0.00053 0.00034 -0.00040
Cl12 0.00049 0.00045 0.00061
Cl13 -0.00008 0.00001 0.00014
Cl14 0.00271 -0.00338 -0.00030
Cl15 0.00036 0.00014 0.00037
Cl16 -0.00012 0.00021 -0.00041
Cl17 0.00003 -0.00179 0.00072
Cl18 -0.00001 0.00013 0.00017
Cl19 -0.01509 -0.00141 0.00204
Cl20 0.00015 -0.00023 0.00050
Cl21 0.00098 0.00124 0.00001
Cl22 0.00085 0.00055 -0.00001
Cl23 0.00391 0.00413 -0.00159
Cl24 0.00029 0.00014 0.00013
Cl25 -0.00006 0.00015 0.00041
Cl26 0.00041 0.00002 0.00052
Cl27 -0.00054 0.00056 0.00152
Cl28 0.00022 -0.00005 0.00077
Cl29 0.00011 -0.00007 -0.00031
Cl30 -0.00154 -0.00030 -0.00032
Cl31 0.00005 0.00040 0.00016
Cl32 0.00212 0.00256 -0.00131
Cl33 0.00019 -0.00066 0.00013
Cl34 -0.00030 0.00086 0.00040
Cl35 -0.00027 0.00029 0.00020
Cl36 0.00031 -0.00011 -0.00003
Ca1 0.00240 0.00089 0.00079
Ca2 -0.00259 -0.00046 -0.00097
Ca3 -0.00002 0.00021 -0.00047
Ca4 0.00024 -0.00034 0.00016
Rb1 -0.00073 -0.00039 0.00018
Rb2 0.00040 0.00122 0.00021
Rb3 0.00204 -0.00067 -0.00144
Rb4 0.00041 -0.00001 0.00094
Rb5 0.00080 -0.00072 0.00138
Rb6 0.00010 -0.00133 -0.00147
Rb7 -0.00043 0.00002 -0.00022
Rb8 -0.00023 0.00019 -0.00053
Rb9 -0.00104 0.00032 -0.00117
Rb10 -0.00115 0.00032 -0.00049
Rb11 -0.00065 -0.00065 -0.00044
Rb12 0.00025 0.00051 -0.00024
Sr1 0.00011 -0.00041 -0.00031
Sr2 -0.00083 -0.00071 0.00053
Sr3 -0.00123 -0.00068 0.00017
Sr4 -0.00010 0.00099 -0.00072
Cd1 0.00119 -0.00084 0.00002
Cd2 0.00003 -0.00122 0.00032
Cd3 0.00079 0.00115 -0.00082
Cd4 0.00272 0.00147 -0.00026

Cl19 moved by -0.01500 0.00000 0.00000; energy -133003.391931
Cl1 -0.00185 0.00028 0.00016
Cl2 -0.00034 0.00025 0.00011
Cl3 0.00051 -0.00015 -0.00038
Cl4 0.00066 0.00041 -0.00098
Cl5 -0.00418 0.00441 0.00061
Cl6 -0.00030 -0.00098 0.00053
Cl7 -0.00007 0.00116 0.00033
Cl8 0.00019 0.00077 0.00055
Cl9 -0.00017 -0.00062 0.00021
Cl10 -0.00066 0.00090 -0.00017
Cl11 -0.00101 0.00031 -0.00060
Cl12 0.00052 0.00054 0.00054
Cl13 -0.00013 0.00007 0.00001
Cl14 -0.00115 0.00297 0.00092
Cl15 0.00037 0.00014 0.00042
Cl16 -0.00082 -0.00015 -0.00060
Cl17 0.00140 -0.00027 -0.00086
Cl18 -0.00006 0.00008 0.00004
Cl19 0.01618 -0.00134 -0.00286
Cl20 0.00074 -0.00019 0.00055
Cl21 0.00038 0.00122 0.00003
Cl22 -0.00013 0.00091 -0.00011
Cl23 -0.00392 -0.00414 0.00001
Cl24 0.00018 0.00021 -0.00004
Cl25 -0.00004 0.00015 0.00050
Cl26 0.00029 -0.00005 0.00036
Cl27 0.00111 -0.00093 -0.00072
Cl28 0.00024 -0.00015 0.00069
Cl29 0.00028 -0.00006 -0.00048
Cl30 -0.00151 -0.00047 -0.00041
Cl31 0.00011 -0.00004 0.00066
Cl32 -0.00153 -0.00329 -0.00019
Cl33 0.00019 -0.00067 0.00011
Cl34 0.00099 -0.00114 -0.00134
Cl35 -0.00104 0.00070 -0.00002
Cl36 0.00019 0.00027 0.00047
Ca1 -0.00512 0.00034 0.00092
Ca2 0.00335 -0.00041 0.00005
Ca3 -0.00073 0.00032 -0.00005
Ca4 0.00084 -0.00033 0.00024
Rb1 -0.00073 -0.00040 0.00000
Rb2 -0.00148 0.00135 -0.00055
Rb3 -0.00159 -0.00081 -0.00056
Rb4 0.00040 -0.00100 0.00073
Rb5 0.00079 0.00028 0.00112
Rb6 0.00010 -0.00133 -0.00149
Rb7 -0.00043 0.00002 -0.00009
Rb8 -0.00056 0.00003 0.00063
Rb9 -0.00078 0.00043 0.00059
Rb10 -0.00114 0.00123 -0.00054
Rb11 -0.00063 -0.00158 -0.00054
Rb12 0.00024 0.00051 -0.00027
Sr1 0.00068 -0.00041 -0.00029
Sr2 -0.00025 -0.00067 0.00053
Sr3 0.00371 -0.00071 0.00110
Sr4 -0.00085 0.00090 -0.00029
Cd1 0.00046 -0.00075 0.00059
Cd2 0.00060 -0.00128 0.00037
Cd3 0.00005 0.00104 -0.00023
Cd4 -0.00254 0.00216 -0.00003

Cl19 moved by 0.00645 0.01354 0.00000; energy -133003.391516
Cl1 -0.00006 -0.00132 0.00020
Cl2 0.00007 -0.00018 0.00010
Cl3 0.00010 -0.00141 -0.00040
Cl4 -0.00172 0.00283 -0.00825
Cl5 -0.00771 0.00268 0.00099
Cl6 0.00003 -0.00072 -0.00011
Cl7 -0.00005 0.00115 0.00023
Cl8 -0.00061 0.00034 0.00047
Cl9 0.00045 -0.00023 0.00085
Cl10 -0.00060 0.00207 -0.00041
Cl11 -0.00069 0.00640 -0.00042
Cl12 0.00056 0.00124 0.00031
Cl13 -0.00039 0.00004 -0.00025
Cl14 -0.00321 0.00132 0.00129
Cl15 0.00039 0.00017 0.00011
Cl16 -0.00021 0.00024 0.00023
Cl17 -0.00044 0.00106 -0.00499
Cl18 0.00028 0.00014 0.00042
Cl19 -0.00621 -0.07568 0.00046
Cl20 0.00030 -0.00153 0.00048
Cl21 0.00080 0.00072 0.00008
Cl22 0.00063 0.00073 -0.00059
Cl23 0.01092 0.00598 -0.00266
Cl24 -0.00028 0.00010 -0.00042
Cl25 -0.00008 0.00013 0.00051
Cl26 0.00098 -0.00002 0.00100
Cl27 0.00111 0.00334 0.00999
Cl28 0.00015 0.00062 0.00101
Cl29 0.00015 0.00151 -0.00038
Cl30 -0.00162 0.00084 -0.00008
Cl31 0.00041 0.00030 -0.00010
Cl32 0.00564 0.00345 -0.00211
Cl33 0.00014 -0.00062 0.00036
Cl34 0.00128 0.00327 0.00520
Cl35 -0.00058 0.00054 -0.00047
Cl36 -0.00012 0.00006 0.00050
Ca1 0.00034 0.01934 0.00027
Ca2 -0.00091 -0.00121 -0.00070
Ca3 -0.00068 0.00050 0.00187
Ca4 0.00038 -0.00066 0.00065
Rb1 -0.00073 -0.00010 0.00013
Rb2 0.00028 0.00363 -0.00054
Rb3 0.00054 0.00183 -0.00053
Rb4 0.00106 -0.00196 0.00081
Rb5 0.00012 -0.00217 0.00142
Rb6 0.00011 -0.00165 -0.00147
Rb7 -0.00043 0.00040 -0.00018
Rb8 -0.00075 0.00247 -0.00061
Rb9 -0.00052 0.00263 -0.00023
Rb10 -0.00181 -0.00106 -0.00028
Rb11 0.00005 -0.00259 -0.00072
Rb12 0.00025 0.00015 -0.00024
Sr1 0.00021 -0.00054 -0.00058
Sr2 -0.00062 -0.00077 0.00080
Sr3 0.00025 -0.00110 0.00038
Sr4 0.00018 0.00122 -0.00275
Cd1 0.00025 -0.00052 0.00283
Cd2 0.00023 -0.00161 -0.00014
Cd3 0.00134 0.00140 -0.00333
Cd4 0.00106 0.02282 -0.00003

Cl19 moved by -0.00645 -0.01354 0.00000; energy -133003.391544
Cl1 -0.00113 0.00189 0.00020
Cl2 -0.00019 0.00066 0.00021
Cl3 0.00031 0.00114 -0.00039
Cl4 0.00157 -0.00362 0.00863
Cl5 0.00719 -0.00176 -0.00154
Cl6 -0.00094 -0.00080 0.00069
Cl7 -0.00010 0.00116 0.00036
Cl8 0.00070 0.00071 0.00013
Cl9 0.00016 -0.00061 -0.00030
Cl10 -0.00073 -0.00047 0.00015
Cl11 -0.00085 -0.00567 -0.00057
Cl12 0.00044 -0.00025 0.00085
Cl13 0.00017 0.00004 0.00040
Cl14 0.00477 -0.00182 -0.00068
Cl15 0.00034 0.00010 0.00067
Cl16 -0.00072 -0.00019 -0.00123
Cl17 0.00185 -0.00312 0.00481
Cl18 -0.00035 0.00006 -0.00020
Cl19 0.00730 0.07339 -0.00121
Cl20 0.00059 0.00111 0.00056
Cl21 0.00056 0.00173 -0.00004
Cl22 0.00007 0.00074 0.00047
Cl23 -0.01117 -0.00604 0.00112
Cl24 0.00076 0.00026 0.00050
Cl25 -0.00002 0.00018 0.00040
Cl26 -0.00029 -0.00001 -0.00013
Cl27 -0.00056 -0.00376 -0.00939
Cl28 0.00030 -0.00083 0.00046
Cl29 0.00025 -0.00158 -0.00041
Cl30 -0.00142 -0.00162 -0.00066
Cl31 -0.00025 0.00006 0.00091
Cl32 -0.00497 -0.00416 0.00060
Cl33 0.00025 -0.00072 -0.00011
Cl34 -0.00058 -0.00351 -0.00606
Cl35 -0.00073 0.00045 0.00065
Cl36 0.00062 0.00011 -0.00007
Ca1 -0.00310 -0.01612 0.00138
Ca2 0.00170 0.00030 -0.00022
Ca3 -0.00007 0.00003 -0.00238
Ca4 0.00070 0.00000 -0.00026
Rb1 -0.00073 -0.00069 0.00005
Rb2 -0.00132 -0.00106 0.00015
Rb3 -0.00016 -0.00331 -0.00138
Rb4 -0.00025 0.00094 0.00086
Rb5 0.00146 0.00174 0.00108
Rb6 0.00010 -0.00101 -0.00149
Rb7 -0.00044 -0.00037 -0.00012
Rb8 -0.00008 -0.00224 0.00068
Rb9 -0.00128 -0.00188 -0.00032
Rb10 -0.00048 0.00261 -0.00075
Rb11 -0.00132 0.00035 -0.00026
Rb12 0.00024 0.00088 -0.00027
Sr1 0.00058 -0.00029 -0.00002
Sr2 -0.00046 -0.00062 0.00026
Sr3 0.00220 -0.00029 0.00088
Sr4 -0.00113 0.00068 0.00172
Cd1 0.00141 -0.00108 -0.00224
Cd2 0.00040 -0.00088 0.00084
Cd3 -0.00051 0.00078 0.00230
Cd4 -0.00068 -0.02176 -0.00029

Cl19 moved by 0.00473 0.00002 0.01423; energy -133003.391938
Cl1 -0.00024 0.00028 -0.00055
Cl2 0.00004 0.00023 0.00059
Cl3 0.00010 -0.00015 0.00032
Cl4 0.00041 -0.00416 0.00353
Cl5 -0.00008 -0.00002 -0.00161
Cl6 -0.00080 -0.00091 0.00055
Cl7 -0.00011 0.00112 0.00113
Cl8 -0.00031 0.00071 0.00058
Cl9 0.00062 -0.00018 -0.00008
Cl10 -0.00070 0.00042 0.00026
Cl11 -0.00078 0.00024 -0.00099
Cl12 0.00046 0.00026 0.00095
Cl13 0.00006 -0.00003 0.00050
Cl14 0.00071 -0.00043 -0.00081
Cl15 0.00036 0.00007 0.00131
Cl16 -0.00019 0.00025 -0.00078
Cl17 0.00100 -0.00430 0.00197
Cl18 0.00014 0.00016 0.00049
Cl19 -0.00209 -0.00177 -0.01565
Cl20 0.00038 -0.00023 0.00120
Cl21 0.00076 0.00129 0.00047
Cl22 0.00069 0.00047 -0.00043
Cl23 0.00025 0.00057 -0.00215
Cl24 0.00054 0.00011 0.00054
Cl25 -0.00009 0.00019 0.00128
Cl26 0.00067 0.00006 0.00094
Cl27 0.00074 0.00369 0.00414
Cl28 0.00019 0.00010 0.00108
Cl29 0.00012 -0.00009 -0.00102
Cl30 -0.00158 -0.00001 0.00001
Cl31 -0.00015 0.00000 0.00067
Cl32 0.00011 -0.00024 -0.00179
Cl33 0.00018 -0.00061 0.00093
Cl34 0.00078 0.00343 0.00130
Cl35 -0.00036 0.00025 -0.00020
Cl36 0.00001 0.00023 0.00044
Ca1 -0.00028 0.00014 0.00512
Ca2 -0.00006 -0.00040 0.00060
Ca3 -0.00008 0.00061 -0.00196
Ca4 0.00050 -0.00032 -0.00042
Rb1 -0.00061 -0.00039 -0.00051
Rb2 -0.00023 0.00130 0.00097
Rb3 -0.00009 -0.00080 0.00089
Rb4 0.00035 -0.00027 0.00115
Rb5 0.00075 -0.00043 0.00156
Rb6 0.00014 -0.00133 -0.00200
Rb7 -0.00054 0.00002 -0.00089
Rb8 -0.00125 0.00020 0.00047
Rb9 -0.00212 0.00029 -0.00022
Rb10 -0.00126 0.00053 -0.00024
Rb11 -0.00077 -0.00084 -0.00023
Rb12 0.00022 0.00051 -0.00078
Sr1 0.00032 -0.00050 -0.00099
Sr2 -0.00063 -0.00059 -0.00017
Sr3 0.00092 -0.00071 0.00185
Sr4 -0.00017 0.00049 -0.00212
Cd1 0.00117 -0.00046 -0.00152
Cd2 0.00029 -0.00123 -0.00031
Cd3 0.00077 0.00083 -0.00240
Cd4 0.00081 0.00244 0.00300

Cl19 moved by -0.00473 -0.00002 -0.01423; energy -133003.391945
Cl1 -0.00095 0.00028 0.00095
Cl2 -0.00016 0.00024 -0.00028
Cl3 0.00030 -0.00012 -0.00110
Cl4 -0.00059 0.00332 -0.00324
Cl5 -0.00053 0.00094 0.00108
Cl6 -0.00012 -0.00061 0.00002
Cl7 -0.00004 0.00120 -0.00053
Cl8 0.00040 0.00034 0.00002
Cl9 -0.00002 -0.00067 0.00065
Cl10 -0.00063 0.00119 -0.00052
Cl11 -0.00076 0.00042 -0.00001
Cl12 0.00054 0.00073 0.00020
Cl13 -0.00027 0.00011 -0.00035
Cl14 0.00088 -0.00004 0.00141
Cl15 0.00038 0.00021 -0.00052
Cl16 -0.00074 -0.00019 -0.00023
Cl17 0.00042 0.00231 -0.00214
Cl18 -0.00021 0.00004 -0.00028
Cl19 0.00314 -0.00101 0.01483
Cl20 0.00051 -0.00020 -0.00016
Cl21 0.00060 0.00117 -0.00043
Cl22 0.00003 0.00099 0.00030
Cl23 -0.00020 -0.00047 0.00055
Cl24 -0.00007 0.00024 -0.00046
Cl25 -0.00001 0.00012 -0.00037
Cl26 0.00003 -0.00008 -0.00007
Cl27 -0.00019 -0.00415 -0.00342
Cl28 0.00026 -0.00030 0.00038
Cl29 0.00027 -0.00005 0.00023
Cl30 -0.00147 -0.00077 -0.00075
Cl31 0.00031 0.00036 0.00015
Cl32 0.00045 -0.00055 0.00031
Cl33 0.00021 -0.00073 -0.00069
Cl34 -0.00008 -0.00364 -0.00221
Cl35 -0.00096 0.00074 0.00039
Cl36 0.00049 -0.00006 -0.00001
Ca1 -0.00243 0.00108 -0.00340
Ca2 0.00083 -0.00047 -0.00153
Ca3 -0.00068 -0.00008 0.00144
Ca4 0.00058 -0.00035 0.00081
Rb1 -0.00085 -0.00040 0.00069
Rb2 -0.00081 0.00127 -0.00137
Rb3 0.00051 -0.00068 -0.00284
Rb4 0.00046 -0.00074 0.00051
Rb5 0.00083 -0.00001 0.00095
Rb6 0.00006 -0.00133 -0.00096
Rb7 -0.00033 0.00002 0.00058
Rb8 0.00049 0.00001 -0.00034
Rb9 0.00027 0.00047 -0.00039
Rb10 -0.00102 0.00103 -0.00079
Rb11 -0.00052 -0.00139 -0.00074
Rb12 0.00027 0.00051 0.00027
Sr1 0.00047 -0.00032 0.00038
Sr2 -0.00045 -0.00078 0.00124
Sr3 0.00156 -0.00068 -0.00058
Sr4 -0.00078 0.00140 0.00109
Cd1 0.00049 -0.00113 0.00211
Cd2 0.00034 -0.00126 0.00101
Cd3 0.00007 0.00136 0.00135
Cd4 -0.00062 0.00120 -0.00327

Cl20 moved by 0.01500 0.00000 0.00000; energy -133003.391946
Cl1 -0.00030 0.00029 0.00017
Cl2 0.00122 0.00022 0.00012
Cl3 0.00050 -0.00014 -0.00039
Cl4 -0.00009 -0.00039 0.00020
Cl5 -0.00041 0.00023 -0.00002
Cl6 -0.00043 -0.00079 0.00022
Cl7 0.00031 0.00097 0.00019
Cl8 0.00357 -0.00338 0.00125
Cl9 0.00076 -0.00023 0.00019
Cl10 -0.00067 0.00087 -0.00016
Cl11 -0.00078 0.00028 -0.00054
Cl12 0.00068 0.00051 0.00048
Cl13 0.00196 -0.00303 0.00058
Cl14 0.00081 -0.00026 0.00024
Cl15 -0.00026 0.00077 -0.00032
Cl16 -0.00047 0.00003 -0.00045
Cl17 -0.00001 -0.00186 -0.00092
Cl18 -0.00018 -0.00013 0.00036
Cl19 0.00025 -0.00141 -0.00038
Cl20 -0.01516 0.00036 -0.00205
Cl21 0.00037 0.00123 0.00003
Cl22 0.00035 0.00073 -0.00009
Cl23 0.00006 0.00007 -0.00087
Cl24 0.00030 0.00038 0.00030
Cl25 -0.00081 -0.00109 -0.00092
Cl26 0.00378 0.00419 0.00142
Cl27 -0.00053 0.00053 -0.00070
Cl28 0.00021 -0.00017 0.00068
Cl29 0.00018 0.00003 -0.00044
Cl30 -0.00151 -0.00040 -0.00045
Cl31 0.00234 0.00341 0.00095
Cl32 0.00024 -0.00014 -0.00048
Cl33 0.00064 -0.00048 0.00006
Cl34 0.00034 -0.00014 -0.00046
Cl35 -0.00024 0.00028 0.00001
Cl36 0.00029 0.00012 0.00014
Ca1 -0.00097 0.00064 0.00108
Ca2 0.00010 -0.00044 -0.00043
Ca3 0.00331 0.00047 -0.00017
Ca4 -0.00210 -0.00027 0.00064
Rb1 -0.00059 -0.00035 0.00070
Rb2 -0.00050 0.00129 -0.00015
Rb3 0.00189 -0.00068 -0.00063
Rb4 0.00040 -0.00001 0.00074
Rb5 0.00079 -0.00022 0.00124
Rb6 0.00008 -0.00085 -0.00156
Rb7 0.00078 -0.00005 -0.00029
Rb8 -0.00043 0.00011 -0.00008
Rb9 -0.00102 0.00027 0.00064
Rb10 -0.00114 0.00030 -0.00055
Rb11 -0.00063 -0.00112 -0.00051
Rb12 0.00026 0.00004 -0.00035
Sr1 -0.00241 -0.00043 0.00021
Sr2 -0.00015 -0.00074 0.00078
Sr3 0.00094 -0.00070 0.00065
Sr4 -0.00079 0.00097 -0.00050
Cd1 0.00054 -0.00081 0.00032
Cd2 0.00068 -0.00122 0.00058
Cd3 0.00321 0.00057 -0.00044
Cd4 0.00045 0.00178 0.00013

Cl20 moved by -0.01500 0.00000 0.00000; energy -133003.391932
Cl1 -0.00089 0.00028 0.00023
Cl2 -0.00133 0.00025 0.00019
Cl3 -0.00009 -0.00013 -0.00040
Cl4 -0.00009 -0.00038 0.00007
Cl5 -0.00016 0.00066 -0.00051
Cl6 -0.00049 -0.00074 0.00035
Cl7 -0.00046 0.00134 0.00040
Cl8 -0.00347 0.00436 -0.00064
Cl9 -0.00015 -0.00062 0.00037
Cl10 -0.00066 0.00073 -0.00010
Cl11 -0.00076 0.00038 -0.00046
Cl12 0.00032 0.00047 0.00067
Cl13 -0.00219 0.00315 -0.00043
Cl14 0.00077 -0.00020 0.00037
Cl15 0.00099 -0.00051 0.00113
Cl16 -0.00046 0.00002 -0.00055
Cl17 0.00144 -0.00021 0.00075
Cl18 0.00012 0.00034 -0.00014
Cl19 0.00085 -0.00136 -0.00044
Cl20 0.01606 -0.00071 0.00310
Cl21 0.00099 0.00122 0.00001
Cl22 0.00036 0.00073 -0.00004
Cl23 -0.00005 0.00000 -0.00073
Cl24 0.00018 -0.00003 -0.00022
Cl25 0.00069 0.00141 0.00186
Cl26 -0.00311 -0.00429 -0.00056
Cl27 0.00110 -0.00090 0.00141
Cl28 0.00024 -0.00004 0.00078
Cl29 0.00021 -0.00015 -0.00035
Cl30 -0.00154 -0.00037 -0.00028
Cl31 -0.00217 -0.00300 -0.00013
Cl32 0.00033 -0.00063 -0.00100
Cl33 -0.00026 -0.00085 0.00019
Cl34 0.00036 -0.00013 -0.00047
Cl35 -0.00107 0.00071 0.00018
Cl36 0.00021 0.00005 0.00030
Ca1 -0.00173 0.00073 0.00063
Ca2 0.00066 -0.00044 -0.00050
Ca3 -0.00407 -0.00011 -0.00035
Ca4 0.00317 -0.00041 -0.00025
Rb1 -0.00079 -0.00044 -0.00058
Rb2 -0.00050 0.00128 -0.00028
Rb3 -0.00144 -0.00081 -0.00114
Rb4 0.00041 -0.00100 0.00093
Rb5 0.00080 -0.00022 0.00126
Rb6 0.00013 -0.00181 -0.00141
Rb7 -0.00174 0.00009 -0.00011
Rb8 -0.00043 0.00011 0.00011
Rb9 -0.00080 0.00049 -0.00111
Rb10 -0.00115 0.00126 -0.00048
Rb11 -0.00065 -0.00111 -0.00047
Rb12 0.00024 0.00099 -0.00016
Sr1 0.00320 -0.00038 -0.00082
Sr2 -0.00093 -0.00063 0.00028
Sr3 0.00155 -0.00069 0.00062
Sr4 -0.00017 0.00092 -0.00052
Cd1 0.00112 -0.00077 0.00028
Cd2 -0.00005 -0.00128 0.00011
Cd3 -0.00239 0.00177 -0.00061
Cd4 -0.00025 0.00166 -0.00041

Cl20 moved by 0.00645 0.01354 0.00000; energy -133003.391527
Cl1 -0.00047 -0.00013 0.00020
Cl2 0.00049 -0.00128 0.00014
Cl3 0.00033 -0.00064 -0.00044
Cl4 -0.00011 -0.00038 -0.00002
Cl5 -0.00086 0.00031 -0.00047
Cl6 -0.00080 -0.00077 0.00053
Cl7 0.00003 0.00118 0.00080
Cl8 -0.00676 0.00275 -0.00105
Cl9 0.00044 -0.00023 -0.00024
Cl10 -0.00072 0.00191 -0.00042
Cl11 -0.00071 0.00112 -0.00027
Cl12 0.00062 0.00673 0.00047
Cl13 -0.00406 0.00135 -0.00065
Cl14 0.00054 -0.00024 0.00059
Cl15 0.00089 0.00276 -0.00515
Cl16 -0.00048 0.00006 -0.00057
Cl17 -0.00056 0.00119 0.00499
Cl18 -0.00054 0.00001 -0.00016
Cl19 0.00041 -0.00271 -0.00041
Cl20 -0.00578 -0.07551 -0.00096
Cl21 0.00055 0.00006 -0.00009
Cl22 0.00043 0.00075 0.00017
Cl23 0.00064 0.00003 -0.00135
Cl24 0.00068 0.00025 0.00046
Cl25 -0.00243 0.00389 0.00874
Cl26 0.01072 0.00638 0.00300
Cl27 0.00102 0.00317 -0.00888
Cl28 0.00030 0.00063 0.00095
Cl29 0.00010 0.00111 -0.00075
Cl30 -0.00152 0.00188 -0.00040
Cl31 0.00599 0.00414 0.00163
Cl32 0.00063 -0.00027 -0.00024
Cl33 0.00042 -0.00048 -0.00048
Cl34 0.00041 -0.00015 -0.00027
Cl35 -0.00056 0.00055 0.00065
Cl36 0.00065 0.00009 -0.00022
Ca1 -0.00169 0.00089 -0.00123
Ca2 0.00022 -0.00062 -0.00015
Ca3 0.00134 0.02528 -0.00018
Ca4 -0.00061 -0.00090 0.00031
Rb1 -0.00106 0.00192 0.00073
Rb2 -0.00052 0.00165 -0.00012
Rb3 0.00067 0.00177 -0.00122
Rb4 0.00108 -0.00196 0.00086
Rb5 0.00078 -0.00056 0.00130
Rb6 0.00083 -0.00282 -0.00127
Rb7 0.00048 0.00236 0.00022
Rb8 -0.00041 0.00040 0.00003
Rb9 -0.00070 0.00259 -0.00020
Rb10 -0.00184 -0.00106 -0.00074
Rb11 -0.00063 -0.00144 -0.00044
Rb12 -0.00042 -0.00134 -0.00042
Sr1 -0.00092 -0.00108 -0.00022
Sr2 -0.00096 -0.00031 -0.00157
Sr3 0.00110 -0.00096 0.00023
Sr4 -0.00060 0.00081 -0.00008
Cd1 0.00071 -0.00106 0.00002
Cd2 0.00096 -0.00111 0.00275
Cd3 0.00138 0.01594 -0.00114
Cd4 0.00092 0.00209 0.00268

Cl20 moved by -0.00645 -0.01354 0.00000; energy -133003.391528
Cl1 -0.00073 0.00070 0.00019
Cl2 -0.00060 0.00176 0.00016
Cl3 0.00007 0.00038 -0.00034
Cl4 -0.00008 -0.00039 0.00029
Cl5 0.00030 0.00059 -0.00007
Cl6 -0.00011 -0.00075 0.00005
Cl7 -0.00018 0.00114 -0.00021
Cl8 0.00690 -0.00168 0.00166
Cl9 0.00016 -0.00061 0.00081
Cl10 -0.00062 -0.00031 0.00016
Cl11 -0.00083 -0.00046 -0.00072
Cl12 0.00039 -0.00567 0.00068
Cl13 0.00384 -0.00131 0.00080
Cl14 0.00103 -0.00022 0.00002
Cl15 -0.00016 -0.00247 0.00588
Cl16 -0.00046 0.00000 -0.00043
Cl17 0.00197 -0.00325 -0.00510
Cl18 0.00047 0.00019 0.00037
Cl19 0.00070 -0.00006 -0.00042
Cl20 0.00668 0.07486 0.00195
Cl21 0.00082 0.00240 0.00014
Cl22 0.00028 0.00071 -0.00030
Cl23 -0.00063 0.00004 -0.00025
Cl24 -0.00020 0.00011 -0.00037
Cl25 0.00238 -0.00361 -0.00794
Cl26 -0.01028 -0.00656 -0.00220
Cl27 -0.00047 -0.00359 0.00979
Cl28 0.00016 -0.00084 0.00051
Cl29 0.00029 -0.00125 -0.00003
Cl30 -0.00152 -0.00261 -0.00034
Cl31 -0.00573 -0.00371 -0.00079
Cl32 -0.00006 -0.00051 -0.00124
Cl33 -0.00003 -0.00086 0.00072
Cl34 0.00029 -0.00012 -0.00065
Cl35 -0.00075 0.00044 -0.00047
Cl36 -0.00015 0.00008 0.00066
Ca1 -0.00102 0.00048 0.00294
Ca2 0.00054 -0.00026 -0.00078
Ca3 -0.00217 -0.02259 -0.00034
Ca4 0.00166 0.00023 0.00009
Rb1 -0.00036 -0.00270 -0.00058
Rb2 -0.00048 0.00092 -0.00032
Rb3 -0.00029 -0.00325 -0.00062
Rb4 -0.00027 0.00095 0.00080
Rb5 0.00081 0.00012 0.00120
Rb6 -0.00062 0.00016 -0.00169
Rb7 -0.00138 -0.00233 -0.00057
Rb8 -0.00045 -0.00019 0.00001
Rb9 -0.00110 -0.00184 -0.00028
Rb10 -0.00045 0.00262 -0.00030
Rb11 -0.00065 -0.00079 -0.00054
Rb12 0.00091 0.00236 -0.00009
Sr1 0.00174 0.00022 -0.00039
Sr2 -0.00011 -0.00107 0.00264
Sr3 0.00139 -0.00043 0.00105
Sr4 -0.00035 0.00109 -0.00094
Cd1 0.00095 -0.00054 0.00058
Cd2 -0.00032 -0.00138 -0.00204
Cd3 -0.00038 -0.01570 0.00018
Cd4 -0.00073 0.00135 -0.00298

Cl20 moved by 0.00473 0.00002 0.01423; energy -133003.391927
Cl1 -0.00050 0.00030 0.00062
Cl2 0.00039 0.00025 -0.00063
Cl3 0.00031 -0.00004 0.00006
Cl4 -0.00008 -0.00045 0.00114
Cl5 -0.00005 0.00014 0.00018
Cl6 -0.00065 -0.00072 0.00066
Cl7 -0.00013 0.00127 -0.00004
Cl8 0.00248 -0.00171 -0.00037
Cl9 0.00029 -0.00055 -0.00009
Cl10 -0.00064 0.00051 0.00022
Cl11 -0.00073 0.00054 -0.00017
Cl12 0.00063 0.00039 0.00003
Cl13 0.00129 -0.00165 -0.00068
Cl14 0.00062 -0.00018 0.00071
Cl15 -0.00029 -0.00242 0.00185
Cl16 -0.00043 -0.00002 0.00034
Cl17 -0.00010 0.00209 0.00153
Cl18 0.00016 -0.00021 0.00053
Cl19 0.00043 -0.00143 0.00029
Cl20 -0.00694 -0.00050 -0.01658
Cl21 0.00058 0.00118 0.00076
Cl22 0.00037 0.00078 0.00078
Cl23 -0.00026 -0.00001 -0.00037
Cl24 0.00056 0.00046 0.00047
Cl25 -0.00130 0.00392 0.00278
Cl26 0.00230 0.00222 -0.00035
Cl27 -0.00067 -0.00359 0.00346
Cl28 0.00027 0.00009 0.00107
Cl29 0.00024 -0.00038 0.00000
Cl30 -0.00145 -0.00042 -0.00103
Cl31 0.00139 0.00181 -0.00040
Cl32 0.00052 -0.00003 -0.00033
Cl33 0.00016 -0.00082 -0.00027
Cl34 0.00039 -0.00009 0.00035
Cl35 -0.00073 0.00061 -0.00033
Cl36 0.00003 0.00003 0.00063
Ca1 -0.00142 0.00032 -0.00069
Ca2 0.00027 -0.00037 -0.00106
Ca3 0.00090 0.00063 0.00392
Ca4 -0.00077 -0.00027 0.00161
Rb1 0.00032 -0.00044 0.00082
Rb2 -0.00039 0.00126 -0.00091
Rb3 0.00151 -0.00068 0.00107
Rb4 0.00048 -0.00040 0.00106
Rb5 0.00078 -0.00019 0.00072
Rb6 0.00018 -0.00126 -0.00126
Rb7 0.00016 -0.00014 0.00109
Rb8 -0.00056 0.00008 -0.00065
Rb9 0.00022 0.00039 0.00042
Rb10 -0.00104 0.00076 -0.00021
Rb11 -0.00064 -0.00109 -0.00102
Rb12 0.00032 0.00047 -0.00006
Sr1 -0.00096 -0.00046 0.00120
Sr2 -0.00062 -0.00115 -0.00105
Sr3 0.00109 -0.00075 -0.00004
Sr4 -0.00060 0.00103 -0.00119
Cd1 0.00068 -0.00083 -0.00042
Cd2 0.00027 -0.00084 -0.00118
Cd3 0.00138 0.00054 0.00290
Cd4 -0.00003 0.00204 -0.00192

Cl20 moved by -0.00473 -0.00002 -0.01423; energy -133003.391908
Cl1 -0.00069 0.00027 -0.00022
Cl2 -0.00051 0.00022 0.00094
Cl3 0.00009 -0.00022 -0.00085
Cl4 -0.00010 -0.00032 -0.00087
Cl5 -0.00052 0.00075 -0.00072
Cl6 -0.00026 -0.00081 -0.00008
Cl7 -0.00001 0.00104 0.00064
Cl8 -0.00241 0.00276 0.00095
Cl9 0.00032 -0.00030 0.00064
Cl10 -0.00069 0.00109 -0.00048
Cl11 -0.00081 0.00013 -0.00082
Cl12 0.00037 0.00059 0.00113
Cl13 -0.00149 0.00173 0.00084
Cl14 0.00095 -0.00028 -0.00010
Cl15 0.00104 0.00272 -0.00107
Cl16 -0.00050 0.00008 -0.00135
Cl17 0.00151 -0.00410 -0.00167
Cl18 -0.00023 0.00042 -0.00031
Cl19 0.00067 -0.00134 -0.00111
Cl20 0.00781 0.00016 0.01758
Cl21 0.00079 0.00128 -0.00072
Cl22 0.00034 0.00068 -0.00090
Cl23 0.00027 0.00009 -0.00123
Cl24 -0.00009 -0.00011 -0.00039
Cl25 0.00122 -0.00368 -0.00186
Cl26 -0.00159 -0.00224 0.00125
Cl27 0.00121 0.00315 -0.00270
Cl28 0.00019 -0.00030 0.00039
Cl29 0.00015 0.00026 -0.00079
Cl30 -0.00159 -0.00036 0.00029
Cl31 -0.00124 -0.00145 0.00120
Cl32 0.00006 -0.00074 -0.00115
Cl33 0.00022 -0.00051 0.00051
Cl34 0.00031 -0.00017 -0.00128
Cl35 -0.00059 0.00038 0.00051
Cl36 0.00047 0.00014 -0.00019
Ca1 -0.00129 0.00104 0.00240
Ca2 0.00049 -0.00051 0.00013
Ca3 -0.00166 -0.00027 -0.00444
Ca4 0.00184 -0.00040 -0.00122
Rb1 -0.00176 -0.00035 -0.00067
Rb2 -0.00061 0.00131 0.00048
Rb3 -0.00095 -0.00080 -0.00273
Rb4 0.00033 -0.00062 0.00060
Rb5 0.00081 -0.00025 0.00178
Rb6 0.00002 -0.00140 -0.00170
Rb7 -0.00121 0.00017 -0.00157
Rb8 -0.00031 0.00014 0.00068
Rb9 -0.00201 0.00036 -0.00091
Rb10 -0.00124 0.00080 -0.00082
Rb11 -0.00064 -0.00114 0.00005
Rb12 0.00017 0.00055 -0.00046
Sr1 0.00174 -0.00036 -0.00181
Sr2 -0.00046 -0.00022 0.00212
Sr3 0.00139 -0.00064 0.00132
Sr4 -0.00034 0.00086 0.00017
Cd1 0.00099 -0.00076 0.00101
Cd2 0.00036 -0.00165 0.00187
Cd3 -0.00055 0.00179 -0.00396
Cd4 0.00022 0.00141 0.00163

Cl21 moved by 0.01500 0.00000 0.00000; energy -133003.391981
Cl1 -0.00086 0.00030 0.00021
Cl2 0.00034 0.00024 0.00014
Cl3 0.00143 -0.00015 -0.00036
Cl4 0.00028 -0.00023 0.00020
Cl5 -0.00027 0.00049 -0.00020
Cl6 0.00099 -0.00291 -0.00008
Cl7 0.00037 0.00095 0.00034
Cl8 0.00009 0.00049 0.00038
Cl9 0.00030 -0.00042 0.00030
Cl10 -0.00067 0.00085 -0.00006
Cl11 -0.00076 0.00038 -0.00046
Cl12 0.00047 0.00056 0.00063
Cl13 -0.00015 -0.00017 -0.00019
Cl14 0.00076 -0.00007 0.00004
Cl15 -0.00049 0.00123 0.00167
Cl16 -0.00116 -0.00118 0.00091
Cl17 0.00070 -0.00102 -0.00006
Cl18 0.00411 -0.00446 -0.00102
Cl19 0.00085 -0.00140 -0.00043
Cl20 0.00013 -0.00021 0.00051
Cl21 -0.01072 0.00116 0.00067
Cl22 -0.00019 0.00124 0.00037
Cl23 0.00002 -0.00012 -0.00098
Cl24 0.00193 0.00247 -0.00018
Cl25 -0.00061 -0.00040 0.00105
Cl26 0.00021 0.00019 0.00022
Cl27 0.00028 -0.00020 0.00034
Cl28 0.00061 -0.00011 0.00083
Cl29 0.00018 -0.00012 -0.00035
Cl30 -0.00153 -0.00046 -0.00033
Cl31 0.00012 0.00023 0.00049
Cl32 0.00033 -0.00041 -0.00067
Cl33 0.00067 -0.00046 0.00022
Cl34 0.00076 -0.00031 -0.00037
Cl35 -0.00066 0.00049 0.00012
Cl36 0.00453 0.00493 -0.00112
Ca1 -0.00165 0.00067 0.00083
Ca2 0.00064 -0.00043 -0.00065
Ca3 0.00003 0.00032 -0.00052
Ca4 0.00021 -0.00032 0.00015
Rb1 -0.00071 -0.00049 -0.00067
Rb2 -0.00095 0.00133 0.00136
Rb3 0.00017 -0.00074 -0.00102
Rb4 0.00041 -0.00050 0.00084
Rb5 0.00077 0.00021 0.00129
Rb6 0.00012 -0.00083 -0.00135
Rb7 0.00034 0.00006 0.00049
Rb8 -0.00086 0.00007 -0.00117
Rb9 -0.00087 0.00038 -0.00018
Rb10 -0.00115 0.00077 -0.00051
Rb11 -0.00060 -0.00161 -0.00037
Rb12 0.00023 0.00006 -0.00023
Sr1 0.00010 -0.00043 -0.00033
Sr2 0.00143 -0.00055 0.00059
Sr3 0.00162 -0.00072 0.00038
Sr4 -0.00353 0.00094 -0.00106
Cd1 -0.00151 -0.00076 -0.00010
Cd2 0.00271 -0.00158 0.00039
Cd3 0.00075 0.00106 -0.00076
Cd4 -0.00013 0.00175 -0.00017

Cl21 moved by -0.01500 0.00000 0.00000; energy -133003.391960
Cl1 -0.00033 0.00027 0.00019
Cl2 -0.00046 0.00023 0.00017
Cl3 -0.00103 -0.00011 -0.00043
Cl4 -0.00047 -0.00054 0.00006
Cl5 -0.00030 0.00041 -0.00033
Cl6 -0.00190 0.00136 0.00065
Cl7 -0.00052 0.00136 0.00026
Cl8 0.00000 0.00056 0.00022
Cl9 0.00031 -0.00043 0.00027
Cl10 -0.00066 0.00075 -0.00020
Cl11 -0.00078 0.00028 -0.00053
Cl12 0.00054 0.00042 0.00052
Cl13 -0.00006 0.00025 0.00035
Cl14 0.00081 -0.00039 0.00057
Cl15 0.00121 -0.00097 -0.00093
Cl16 0.00024 0.00121 -0.00187
Cl17 0.00072 -0.00103 -0.00008
Cl18 -0.00421 0.00476 0.00126
Cl19 0.00025 -0.00137 -0.00040
Cl20 0.00075 -0.00021 0.00053
Cl21 0.01210 0.00113 -0.00070
Cl22 0.00091 0.00023 -0.00048
Cl23 -0.00001 0.00019 -0.00061
Cl24 -0.00147 -0.00215 0.00027
Cl25 0.00051 0.00071 -0.00015
Cl26 0.00049 -0.00022 0.00065
Cl27 0.00028 -0.00019 0.00041
Cl28 -0.00016 -0.00007 0.00063
Cl29 0.00021 -0.00001 -0.00043
Cl30 -0.00152 -0.00031 -0.00041
Cl31 0.00004 0.00014 0.00032
Cl32 0.00025 -0.00036 -0.00081
Cl33 -0.00029 -0.00087 0.00002
Cl34 -0.00006 0.00005 -0.00056
Cl35 -0.00065 0.00050 0.00007
Cl36 -0.00401 -0.00467 0.00154
Ca1 -0.00106 0.00069 0.00088
Ca2 0.00013 -0.00045 -0.00028
Ca3 -0.00079 0.00020 0.00002
Ca4 0.00086 -0.00036 0.00023
Rb1 -0.00069 -0.00030 0.00092
Rb2 -0.00001 0.00124 -0.00182
Rb3 0.00019 -0.00074 -0.00087
Rb4 0.00040 -0.00051 0.00082
Rb5 0.00082 -0.00065 0.00121
Rb6 0.00009 -0.00184 -0.00162
Rb7 -0.00129 -0.00003 -0.00072
Rb8 -0.00005 0.00014 0.00117
Rb9 -0.00089 0.00038 -0.00033
Rb10 -0.00114 0.00078 -0.00052
Rb11 -0.00068 -0.00062 -0.00060
Rb12 0.00026 0.00097 -0.00028
Sr1 0.00069 -0.00039 -0.00028
Sr2 -0.00251 -0.00059 0.00048
Sr3 0.00087 -0.00067 0.00088
Sr4 0.00258 0.00094 0.00004
Cd1 0.00317 -0.00082 0.00069
Cd2 -0.00207 -0.00109 0.00031
Cd3 0.00008 0.00112 -0.00028
Cd4 0.00033 0.00170 -0.00011

Cl21 moved by 0.00645 0.01354 0.00000; energy -133003.391428
Cl1 -0.00072 -0.00067 0.00029
Cl2 0.00011 -0.00017 0.00010
Cl3 0.00074 -0.00185 -0.00039
Cl4 0.00003 -0.00020 0.00089
Cl5 0.00001 0.00047 0.00004
Cl6 -0.00401 0.00001 0.00082
Cl7 0.00011 0.00124 -0.00033
Cl8 -0.00031 0.00050 -0.00006
Cl9 0.00024 -0.00039 0.00047
Cl10 -0.00066 0.00341 -0.00017
Cl11 -0.00081 0.00105 -0.00027
Cl12 0.00039 0.00138 0.00090
Cl13 -0.00052 -0.00010 0.00030
Cl14 0.00113 -0.00021 -0.00016
Cl15 0.00169 0.00461 0.01013
Cl16 -0.00275 0.00349 -0.00859
Cl17 0.00065 -0.00107 0.00021
Cl18 -0.00750 0.00246 0.00169
Cl19 0.00069 -0.00190 -0.00036
Cl20 0.00032 -0.00139 0.00047
Cl21 -0.00427 -0.09225 0.00073
Cl22 0.00072 0.00256 0.00396
Cl23 -0.00033 0.00001 -0.00060
Cl24 0.00533 0.00290 -0.00035
Cl25 -0.00088 0.00154 -0.00360
Cl26 0.00070 0.00012 0.00004
Cl27 0.00029 -0.00019 0.00028
Cl28 0.00046 0.00704 0.00095
Cl29 0.00025 0.00077 -0.00057
Cl30 -0.00146 0.00047 -0.00057
Cl31 0.00047 0.00015 0.00084
Cl32 0.00003 -0.00044 -0.00101
Cl33 0.00041 -0.00046 0.00064
Cl34 0.00044 -0.00018 -0.00088
Cl35 -0.00059 0.00051 -0.00020
Cl36 0.01184 0.00676 -0.00276
Ca1 -0.00150 0.00061 0.00117
Ca2 0.00092 -0.00033 -0.00239
Ca3 0.00046 0.00078 -0.00278
Ca4 0.00040 -0.00050 -0.00014
Rb1 -0.00041 0.00181 0.00012
Rb2 -0.00032 0.00332 0.00002
Rb3 0.00019 -0.00039 -0.00097
Rb4 0.00043 -0.00082 0.00084
Rb5 0.00149 -0.00160 0.00106
Rb6 0.00078 -0.00277 -0.00154
Rb7 -0.00042 0.00230 0.00049
Rb8 -0.00102 0.00219 -0.00093
Rb9 -0.00089 0.00066 -0.00023
Rb10 -0.00117 0.00047 -0.00051
Rb11 -0.00129 -0.00295 -0.00033
Rb12 -0.00052 -0.00130 -0.00004
Sr1 0.00031 -0.00066 0.00008
Sr2 0.00031 0.03454 0.00015
Sr3 0.00085 -0.00043 0.00267
Sr4 -0.00181 0.00038 -0.00071
Cd1 -0.00017 -0.00155 0.00002
Cd2 0.00109 0.02349 0.00020
Cd3 0.00007 0.00124 0.00141
Cd4 -0.00001 0.00153 -0.00056

Cl21 moved by -0.00645 -0.01354 0.00000; energy -133003.391386
Cl1 -0.00048 0.00124 0.00012
Cl2 -0.00023 0.00064 0.00020
Cl3 -0.00034 0.00158 -0.00039
Cl4 -0.00022 -0.00057 -0.00063
Cl5 -0.00058 0.00043 -0.00058
Cl6 0.00310 -0.00150 -0.00024
Cl7 -0.00026 0.00108 0.00092
Cl8 0.00039 0.00055 0.00065
Cl9 0.00037 -0.00046 0.00010
Cl10 -0.00068 -0.00185 -0.00009
Cl11 -0.00073 -0.00038 -0.00073
Cl12 0.00061 -0.00039 0.00025
Cl13 0.00031 0.00017 -0.00014
Cl14 0.00044 -0.00026 0.00077
Cl15 -0.00094 -0.00427 -0.00916
Cl16 0.00177 -0.00342 0.00748
Cl17 0.00078 -0.00099 -0.00036
Cl18 0.00737 -0.00228 -0.00145
Cl19 0.00041 -0.00087 -0.00046
Cl20 0.00057 0.00096 0.00057
Cl21 0.00552 0.09477 -0.00068
Cl22 0.00000 -0.00110 -0.00412
Cl23 0.00034 0.00007 -0.00099
Cl24 -0.00492 -0.00258 0.00044
Cl25 0.00079 -0.00122 0.00453
Cl26 -0.00001 -0.00014 0.00083
Cl27 0.00027 -0.00019 0.00047
Cl28 -0.00001 -0.00733 0.00051
Cl29 0.00014 -0.00090 -0.00022
Cl30 -0.00159 -0.00124 -0.00016
Cl31 -0.00031 0.00022 -0.00002
Cl32 0.00055 -0.00034 -0.00048
Cl33 -0.00002 -0.00088 -0.00039
Cl34 0.00026 -0.00009 -0.00005
Cl35 -0.00072 0.00048 0.00038
Cl36 -0.01106 -0.00644 0.00311
Ca1 -0.00121 0.00076 0.00054
Ca2 -0.00017 -0.00056 0.00147
Ca3 -0.00121 -0.00025 0.00226
Ca4 0.00068 -0.00017 0.00053
Rb1 -0.00102 -0.00260 0.00010
Rb2 -0.00065 -0.00074 -0.00049
Rb3 0.00017 -0.00109 -0.00091
Rb4 0.00038 -0.00020 0.00083
Rb5 0.00009 0.00116 0.00144
Rb6 -0.00058 0.00010 -0.00143
Rb7 -0.00049 -0.00227 -0.00076
Rb8 0.00013 -0.00198 0.00093
Rb9 -0.00088 0.00010 -0.00029
Rb10 -0.00111 0.00109 -0.00052
Rb11 0.00001 0.00072 -0.00064
Rb12 0.00101 0.00232 -0.00048
Sr1 0.00048 -0.00017 -0.00069
Sr2 -0.00123 -0.03850 0.00093
Sr3 0.00163 -0.00096 -0.00140
Sr4 0.00083 0.00155 -0.00032
Cd1 0.00185 -0.00004 0.00058
Cd2 -0.00065 -0.02360 0.00047
Cd3 0.00077 0.00094 -0.00246
Cd4 0.00021 0.00191 0.00027

Cl21 moved by 0.00473 0.00002 0.01423; energy -133003.391977
Cl1 -0.00071 0.00037 0.00093
Cl2 0.00005 0.00025 0.00060
Cl3 0.00055 -0.00014 -0.00112
Cl4 0.00015 -0.00016 -0.00019
Cl5 -0.00006 0.00052 0.00011
Cl6 -0.00059 -0.00092 -0.00058
Cl7 0.00024 0.00089 -0.00022
Cl8 0.00023 0.00044 0.00072
Cl9 0.00027 -0.00038 0.00107
Cl10 -0.00073 0.00080 -0.00073
Cl11 -0.00079 0.00053 -0.00014
Cl12 0.00044 0.00081 0.00096
Cl13 -0.00039 0.00022 0.00030
Cl14 0.00053 -0.00036 0.00053
Cl15 0.00106 0.00484 0.00413
Cl16 0.00034 -0.00443 0.00321
Cl17 0.00068 -0.00097 0.00077
Cl18 0.00005 -0.00031 -0.00135
Cl19 0.00063 -0.00132 0.00003
Cl20 0.00035 -0.00034 0.00126
Cl21 -0.00228 0.00142 -0.01058
Cl22 0.00044 0.00303 0.00103
Cl23 -0.00028 0.00014 -0.00054
Cl24 0.00034 0.00057 -0.00092
Cl25 0.00011 -0.00231 0.00174
Cl26 0.00010 -0.00017 0.00068
Cl27 0.00027 -0.00023 0.00129
Cl28 0.00024 -0.00011 0.00034
Cl29 0.00015 -0.00036 -0.00004
Cl30 -0.00156 -0.00060 -0.00002
Cl31 0.00030 0.00027 0.00086
Cl32 0.00048 -0.00044 -0.00029
Cl33 0.00054 -0.00040 -0.00020
Cl34 0.00070 -0.00036 -0.00067
Cl35 -0.00069 0.00045 0.00094
Cl36 0.00004 0.00030 -0.00121
Ca1 -0.00142 0.00072 0.00013
Ca2 0.00065 -0.00085 -0.00198
Ca3 0.00000 -0.00004 -0.00206
Ca4 0.00045 -0.00045 -0.00042
Rb1 -0.00177 -0.00049 0.00036
Rb2 0.00066 0.00127 -0.00001
Rb3 0.00007 -0.00075 -0.00166
Rb4 0.00041 -0.00050 0.00033
Rb5 0.00069 0.00009 0.00146
Rb6 0.00007 -0.00116 -0.00115
Rb7 -0.00002 -0.00006 0.00099
Rb8 -0.00207 0.00005 -0.00049
Rb9 -0.00075 0.00039 -0.00085
Rb10 -0.00113 0.00077 -0.00102
Rb11 -0.00069 -0.00128 -0.00025
Rb12 0.00012 0.00019 0.00010
Sr1 0.00034 -0.00030 -0.00084
Sr2 0.00013 -0.00074 0.00328
Sr3 0.00160 -0.00030 -0.00118
Sr4 -0.00093 0.00097 0.00068
Cd1 0.00058 -0.00079 0.00138
Cd2 0.00108 -0.00140 0.00338
Cd3 0.00068 0.00147 -0.00209
Cd4 0.00007 0.00169 -0.00079

Cl21 moved by -0.00473 -0.00002 -0.01423; energy -133003.391971
Cl1 -0.00048 0.00021 -0.00053
Cl2 -0.00017 0.00022 -0.00029
Cl3 -0.00015 -0.00012 0.00033
Cl4 -0.00033 -0.00061 0.00047
Cl5 -0.00051 0.00038 -0.00065
Cl6 -0.00033 -0.00059 0.00116
Cl7 -0.00039 0.00142 0.00080
Cl8 -0.00014 0.00060 -0.00012
Cl9 0.00034 -0.00047 -0.00050
Cl10 -0.00060 0.00080 0.00047
Cl11 -0.00075 0.00013 -0.00086
Cl12 0.00057 0.00018 0.00019
Cl13 0.00018 -0.00014 -0.00014
Cl14 0.00105 -0.00010 0.00008
Cl15 -0.00031 -0.00446 -0.00331
Cl16 -0.00128 0.00457 -0.00424
Cl17 0.00075 -0.00108 -0.00092
Cl18 -0.00007 0.00048 0.00155
Cl19 0.00047 -0.00145 -0.00086
Cl20 0.00053 -0.00008 -0.00022
Cl21 0.00363 0.00089 0.01057
Cl22 0.00027 -0.00160 -0.00116
Cl23 0.00029 -0.00007 -0.00106
Cl24 0.00014 -0.00021 0.00101
Cl25 -0.00020 0.00257 -0.00081
Cl26 0.00060 0.00014 0.00019
Cl27 0.00028 -0.00015 -0.00054
Cl28 0.00021 -0.00008 0.00112
Cl29 0.00024 0.00024 -0.00075
Cl30 -0.00148 -0.00017 -0.00072
Cl31 -0.00014 0.00010 -0.00004
Cl32 0.00009 -0.00033 -0.00119
Cl33 -0.00015 -0.00093 0.00044
Cl34 0.00000 0.00010 -0.00025
Cl35 -0.00063 0.00054 -0.00076
Cl36 0.00041 -0.00016 0.00166
Ca1 -0.00129 0.00064 0.00157
Ca2 0.00011 -0.00003 0.00105
Ca3 -0.00075 0.00057 0.00155
Ca4 0.00062 -0.00023 0.00081
Rb1 0.00040 -0.00031 -0.00008
Rb2 -0.00164 0.00130 -0.00044
Rb3 0.00029 -0.00074 -0.00022
Rb4 0.00040 -0.00051 0.00133
Rb5 0.00090 -0.00052 0.00104
Rb6 0.00014 -0.00150 -0.00180
Rb7 -0.00089 0.00009 -0.00125
Rb8 0.00115 0.00016 0.00046
Rb9 -0.00102 0.00037 0.00033
Rb10 -0.00115 0.00078 -0.00001
Rb11 -0.00059 -0.00095 -0.00074
Rb12 0.00037 0.00083 -0.00060
Sr1 0.00045 -0.00052 0.00024
Sr2 -0.00121 -0.00040 -0.00221
Sr3 0.00088 -0.00109 0.00245
Sr4 -0.00002 0.00092 -0.00170
Cd1 0.00108 -0.00079 -0.00078
Cd2 -0.00045 -0.00128 -0.00268
Cd3 0.00016 0.00072 0.00105
Cd4 0.00013 0.00175 0.00050

Cl22 moved by 0.01500 0.00000 0.00000; energy -133003.391900
Cl1 -0.00141 0.00155 -0.00057
Cl2 -0.00006 0.00030 0.00011
Cl3 0.00071 -0.00005 -0.00057
Cl4 0.00333 -0.00039 0.00020
Cl5 0.00085 0.00037 0.00318
Cl6 0.00383 -0.00084 0.00228
Cl7 0.00024 0.00116 0.00054
Cl8 0.00009 0.00053 0.00049
Cl9 0.00050 -0.00043 -0.00079
Cl10 -0.00019 0.00071 -0.00033
Cl11 -0.00152 -0.00071 -0.00106
Cl12 0.00050 0.00043 0.00054
Cl13 -0.00010 0.00001 0.00006
Cl14 0.00074 0.00017 0.00053
Cl15 0.00038 0.00020 0.00033
Cl16 -0.00051 -0.00015 -0.00050
Cl17 0.00071 -0.00107 -0.00005
Cl18 -0.00008 0.00005 0.00005
Cl19 0.00104 -0.00131 -0.00023
Cl20 0.00044 -0.00013 0.00053
Cl21 0.00013 0.00188 0.00029
Cl22 -0.02116 -0.00002 0.00043
Cl23 0.00452 0.00014 -0.00281
Cl24 0.00084 0.00015 -0.00236
Cl25 0.00014 0.00013 0.00139
Cl26 0.00029 -0.00001 0.00027
Cl27 0.00061 -0.00019 0.00011
Cl28 -0.00051 -0.00084 0.00118
Cl29 0.00073 -0.00013 -0.00019
Cl30 -0.00152 -0.00046 -0.00035
Cl31 0.00007 0.00016 0.00041
Cl32 0.00027 -0.00047 -0.00068
Cl33 0.00018 -0.00070 0.00007
Cl34 0.00055 -0.00068 -0.00041
Cl35 -0.00064 0.00057 0.00011
Cl36 0.00026 0.00046 0.00001
Ca1 -0.00131 0.00109 0.00058
Ca2 0.00551 -0.00041 -0.01231
Ca3 -0.00038 0.00027 -0.00022
Ca4 0.00054 -0.00034 0.00022
Rb1 -0.00080 -0.00055 0.00004
Rb2 -0.00179 -0.00025 -0.00025
Rb3 0.00023 -0.00054 -0.00113
Rb4 0.00051 -0.00070 0.00066
Rb5 -0.00053 0.00140 0.00121
Rb6 0.00002 -0.00117 -0.00156
Rb7 -0.00034 0.00017 0.00003
Rb8 0.00256 -0.00272 -0.00003
Rb9 -0.00100 0.00019 -0.00014
Rb10 -0.00125 0.00095 -0.00040
Rb11 0.00273 0.00193 -0.00061
Rb12 0.00033 0.00034 -0.00006
Sr1 0.00046 -0.00041 -0.00004
Sr2 0.00372 -0.00016 0.01171
Sr3 0.00117 -0.00113 0.00038
Sr4 -0.00045 0.00126 -0.00027
Cd1 -0.00203 -0.00080 0.00104
Cd2 0.00023 -0.00159 0.00056
Cd3 0.00049 0.00109 -0.00071
Cd4 -0.00289 0.00172 -0.00093

Cl22 moved by -0.01500 0.00000 0.00000; energy -133003.391886
Cl1 0.00021 -0.00100 0.00099
Cl2 -0.00005 0.00018 0.00020
Cl3 -0.00031 -0.00021 -0.00022
Cl4 -0.00361 -0.00038 0.00007
Cl5 -0.00142 0.00053 -0.00376
Cl6 -0.00467 -0.00069 -0.00165
Cl7 -0.00039 0.00115 0.00007
Cl8 -0.00001 0.00052 0.00010
Cl9 0.00010 -0.00042 0.00138
Cl10 -0.00115 0.00088 0.00008
Cl11 -0.00003 0.00139 0.00008
Cl12 0.00051 0.00056 0.00062
Cl13 -0.00011 0.00006 0.00010
Cl14 0.00083 -0.00063 0.00008
Cl15 0.00035 0.00007 0.00045
Cl16 -0.00043 0.00020 -0.00050
Cl17 0.00072 -0.00098 -0.00010
Cl18 0.00000 0.00016 0.00017
Cl19 0.00006 -0.00146 -0.00060
Cl20 0.00045 -0.00029 0.00051
Cl21 0.00123 0.00056 -0.00026
Cl22 0.02237 0.00150 -0.00053
Cl23 -0.00445 -0.00007 0.00116
Cl24 -0.00037 0.00020 0.00247
Cl25 -0.00024 0.00018 -0.00050
Cl26 0.00041 -0.00001 0.00060
Cl27 -0.00005 -0.00019 0.00063
Cl28 0.00096 0.00065 0.00027
Cl29 -0.00034 0.00000 -0.00060
Cl30 -0.00152 -0.00031 -0.00039
Cl31 0.00009 0.00021 0.00040
Cl32 0.00030 -0.00030 -0.00081
Cl33 0.00021 -0.00063 0.00017
Cl34 0.00014 0.00041 -0.00052
Cl35 -0.00067 0.00041 0.00007
Cl36 0.00024 -0.00030 0.00043
Ca1 -0.00140 0.00026 0.00114
Ca2 -0.00490 -0.00048 0.01140
Ca3 -0.00037 0.00026 -0.00029
Ca4 0.00053 -0.00033 0.00016
Rb1 -0.00066 -0.00024 0.00014
Rb2 0.00080 0.00282 -0.00019
Rb3 0.00012 -0.00095 -0.00075
Rb4 0.00030 -0.00031 0.00101
Rb5 0.00213 -0.00183 0.00130
Rb6 0.00018 -0.00149 -0.00141
Rb7 -0.00053 -0.00014 -0.00034
Rb8 -0.00351 0.00311 0.00007
Rb9 -0.00077 0.00057 -0.00038
Rb10 -0.00103 0.00060 -0.00063
Rb11 -0.00413 -0.00434 -0.00036
Rb12 0.00016 0.00068 -0.00045
Sr1 0.00032 -0.00041 -0.00058
Sr2 -0.00494 -0.00122 -0.01068
Sr3 0.00131 -0.00024 0.00090
Sr4 -0.00050 0.00062 -0.00075
Cd1 0.00368 -0.00079 -0.00046
Cd2 0.00040 -0.00090 0.00014
Cd3 0.00035 0.00109 -0.00033
Cd4 0.00307 0.00172 0.00066

Cl22 moved by 0.00645 0.01354 0.00000; energy -133003.391915
Cl1 -0.00002 0.00365 -0.00386
Cl2 -0.00007 0.00027 0.00010
Cl3 0.00025 -0.00002 -0.00027
Cl4 0.00139 -0.00105 0.00012
Cl5 0.00024 -0.00059 0.00119
Cl6 0.00147 -0.00153 0.00112
Cl7 0.00006 0.00108 0.00043
Cl8 0.00009 0.00046 0.00041
Cl9 0.00037 -0.00062 -0.00008
Cl10 -0.00027 0.00079 -0.00042
Cl11 -0.00176 0.00228 0.00239
Cl12 0.00049 0.00047 0.00062
Cl13 -0.00011 0.00009 0.00008
Cl14 0.00114 0.00068 0.00057
Cl15 0.00044 0.00042 0.00059
Cl16 -0.00036 0.00075 -0.00044
Cl17 0.00075 -0.00077 0.00019
Cl18 -0.00048 0.00045 0.00015
Cl19 0.00060 -0.00129 -0.00053
Cl20 0.00044 -0.00016 0.00058
Cl21 0.00090 0.00313 0.00220
Cl22 -0.00938 -0.01710 0.00002
Cl23 0.00187 -0.00067 -0.00166
Cl24 0.00037 -0.00058 -0.00093
Cl25 0.00007 0.00004 0.00114
Cl26 0.00031 -0.00007 0.00038
Cl27 0.00042 -0.00027 0.00029
Cl28 -0.00074 0.00141 -0.00201
Cl29 0.00057 -0.00003 -0.00012
Cl30 -0.00153 -0.00043 -0.00038
Cl31 0.00006 0.00023 0.00041
Cl32 -0.00016 0.00001 -0.00076
Cl33 0.00023 -0.00044 -0.00012
Cl34 0.00000 0.00064 -0.00051
Cl35 -0.00058 0.00079 -0.00012
Cl36 0.00071 0.00091 -0.00009
Ca1 -0.00112 -0.00074 0.00079
Ca2 0.00270 0.00265 -0.00580
Ca3 -0.00033 0.00016 -0.00048
Ca4 0.00061 -0.00043 0.00042
Rb1 -0.00095 -0.00049 -0.00011
Rb2 -0.00253 -0.00006 -0.00021
Rb3 0.00040 -0.00064 -0.00082
Rb4 0.00020 -0.00057 0.00047
Rb5 0.00178 -0.00023 0.00128
Rb6 0.00026 -0.00125 -0.00133
Rb7 -0.00023 0.00009 -0.00032
Rb8 -0.00180 0.00363 0.00002
Rb9 -0.00119 0.00031 0.00001
Rb10 -0.00097 0.00087 -0.00068
Rb11 0.00363 0.00473 -0.00057
Rb12 0.00007 0.00046 0.00006
Sr1 0.00042 -0.00029 -0.00023
Sr2 0.00163 0.00181 0.00675
Sr3 0.00096 -0.00258 0.00059
Sr4 -0.00023 -0.00042 -0.00041
Cd1 -0.00038 -0.00043 0.00066
Cd2 0.00002 -0.00276 0.00037
Cd3 0.00047 0.00119 -0.00068
Cd4 -0.00118 0.00207 -0.00048

Cl22 moved by -0.00645 -0.01354 0.00000; energy -133003.391887
Cl1 -0.00117 -0.00303 0.00417
Cl2 -0.00005 0.00020 0.00021
Cl3 0.00016 -0.00025 -0.00051
Cl4 -0.00158 0.00029 0.00014
Cl5 -0.00079 0.00150 -0.00171
Cl6 -0.00239 0.00000 -0.00054
Cl7 -0.00020 0.00123 0.00017
Cl8 0.00000 0.00059 0.00019
Cl9 0.00023 -0.00023 0.00068
Cl10 -0.00106 0.00082 0.00017
Cl11 0.00024 -0.00163 -0.00342
Cl12 0.00051 0.00052 0.00054
Cl13 -0.00010 -0.00002 0.00008
Cl14 0.00044 -0.00115 0.00003
Cl15 0.00030 -0.00015 0.00020
Cl16 -0.00058 -0.00070 -0.00057
Cl17 0.00068 -0.00128 -0.00034
Cl18 0.00041 -0.00025 0.00007
Cl19 0.00050 -0.00149 -0.00030
Cl20 0.00045 -0.00027 0.00047
Cl21 0.00046 -0.00066 -0.00212
Cl22 0.01073 0.01909 -0.00017
Cl23 -0.00187 0.00074 0.00006
Cl24 0.00011 0.00094 0.00101
Cl25 -0.00017 0.00026 -0.00025
Cl26 0.00039 0.00005 0.00049
Cl27 0.00014 -0.00012 0.00047
Cl28 0.00121 -0.00163 0.00351
Cl29 -0.00019 -0.00009 -0.00067
Cl30 -0.00151 -0.00033 -0.00036
Cl31 0.00010 0.00013 0.00040
Cl32 0.00073 -0.00079 -0.00073
Cl33 0.00016 -0.00089 0.00036
Cl34 0.00070 -0.00091 -0.00043
Cl35 -0.00073 0.00020 0.00030
Cl36 -0.00021 -0.00075 0.00054
Ca1 -0.00160 0.00211 0.00093
Ca2 -0.00203 -0.00360 0.00508
Ca3 -0.00042 0.00037 -0.00004
Ca4 0.00047 -0.00024 -0.00003
Rb1 -0.00051 -0.00030 0.00029
Rb2 0.00153 0.00263 -0.00022
Rb3 -0.00004 -0.00084 -0.00107
Rb4 0.00061 -0.00045 0.00120
Rb5 -0.00019 -0.00022 0.00122
Rb6 -0.00005 -0.00141 -0.00164
Rb7 -0.00064 -0.00005 0.00001
Rb8 0.00084 -0.00333 0.00001
Rb9 -0.00058 0.00045 -0.00052
Rb10 -0.00131 0.00069 -0.00035
Rb11 -0.00531 -0.00745 -0.00039
Rb12 0.00042 0.00055 -0.00057
Sr1 0.00037 -0.00053 -0.00038
Sr2 -0.00278 -0.00327 -0.00586
Sr3 0.00153 0.00118 0.00069
Sr4 -0.00073 0.00232 -0.00061
Cd1 0.00205 -0.00116 -0.00007
Cd2 0.00061 0.00026 0.00033
Cd3 0.00037 0.00100 -0.00036
Cd4 0.00137 0.00137 0.00020

Cl22 moved by 0.00473 0.00002 0.01423; energy -133003.391293
Cl1 -0.00172 -0.00480 0.00192
Cl2 -0.00002 0.00008 0.00091
Cl3 0.00028 0.00036 -0.00083
Cl4 0.00088 -0.00032 -0.00320
Cl5 0.00569 0.00019 0.00476
Cl6 0.00512 -0.00091 0.00075
Cl7 -0.00006 0.00118 0.00193
Cl8 0.00069 0.00053 0.00159
Cl9 -0.00072 -0.00044 0.00592
Cl10 -0.00058 0.00005 -0.00051
Cl11 -0.00168 0.00508 0.00127
Cl12 0.00051 0.00068 0.00137
Cl13 -0.00011 0.00004 0.00064
Cl14 0.00085 -0.00010 -0.00022
Cl15 0.00038 0.00037 0.00142
Cl16 -0.00056 0.00001 -0.00231
Cl17 0.00068 -0.00080 0.00083
Cl18 -0.00007 0.00013 0.00004
Cl19 0.00075 -0.00194 -0.00072
Cl20 0.00042 0.00008 0.00137
Cl21 0.00091 0.00551 0.00106
Cl22 -0.00683 0.00030 -0.10526
Cl23 -0.00337 -0.00005 -0.00133
Cl24 -0.00376 0.00010 0.00186
Cl25 0.00073 0.00000 0.00719
Cl26 -0.00012 -0.00001 0.00145
Cl27 0.00050 -0.00019 0.00201
Cl28 0.00066 -0.00476 0.00259
Cl29 0.00043 0.00046 -0.00071
Cl30 -0.00157 -0.00067 0.00046
Cl31 0.00008 0.00017 0.00099
Cl32 0.00022 -0.00035 -0.00078
Cl33 0.00023 -0.00092 0.00095
Cl34 0.00036 -0.00023 -0.00203
Cl35 -0.00059 0.00030 0.00094
Cl36 0.00034 0.00026 -0.00035
Ca1 -0.00134 -0.00084 0.00157
Ca2 -0.00647 -0.00040 0.03412
Ca3 -0.00033 0.00006 -0.00178
Ca4 0.00047 -0.00014 -0.00127
Rb1 -0.00116 -0.00084 -0.00066
Rb2 -0.00092 0.00076 0.00190
Rb3 -0.00016 -0.00017 -0.00203
Rb4 0.00002 -0.00110 -0.00027
Rb5 0.00046 0.00024 0.00329
Rb6 -0.00036 -0.00087 -0.00231
Rb7 -0.00008 -0.00045 -0.00113
Rb8 0.00059 -0.00092 0.00229
Rb9 -0.00043 0.00077 -0.00102
Rb10 -0.00068 0.00041 -0.00134
Rb11 0.00035 -0.00015 0.00190
Rb12 0.00063 0.00096 -0.00115
Sr1 0.00006 -0.00040 -0.00326
Sr2 0.00955 0.00129 0.04340
Sr3 0.00115 0.00068 0.00148
Sr4 -0.00052 0.00248 0.00038
Cd1 0.00043 -0.00070 0.00180
Cd2 0.00032 -0.00284 0.00116
Cd3 0.00087 0.00108 -0.00403
Cd4 -0.00140 0.00175 0.00093

Cl22 moved by -0.00473 -0.00002 -0.01423; energy -133003.391297
Cl1 0.00054 0.00540 -0.00151
Cl2 -0.00009 0.00040 -0.00060
Cl3 0.00013 -0.00062 0.00003
Cl4 -0.00103 -0.00045 0.00347
Cl5 -0.00637 0.00071 -0.00543
Cl6 -0.00597 -0.00061 -0.00018
Cl7 -0.00009 0.00114 -0.00135
Cl8 -0.00060 0.00052 -0.00099
Cl9 0.00134 -0.00041 -0.00541
Cl10 -0.00075 0.00155 0.00024
Cl11 0.00015 -0.00445 -0.00225
Cl12 0.00049 0.00031 -0.00022
Cl13 -0.00010 0.00003 -0.00049
Cl14 0.00073 -0.00036 0.00084
Cl15 0.00035 -0.00010 -0.00064
Cl16 -0.00038 0.00004 0.00130
Cl17 0.00074 -0.00126 -0.00097
Cl18 0.00000 0.00008 0.00017
Cl19 0.00035 -0.00083 -0.00009
Cl20 0.00047 -0.00049 -0.00033
Cl21 0.00045 -0.00302 -0.00103
Cl22 0.00603 0.00103 0.10444
Cl23 0.00336 0.00012 -0.00023
Cl24 0.00419 0.00026 -0.00177
Cl25 -0.00081 0.00029 -0.00617
Cl26 0.00082 -0.00001 -0.00058
Cl27 0.00005 -0.00020 -0.00124
Cl28 -0.00021 0.00450 -0.00113
Cl29 -0.00004 -0.00059 -0.00007
Cl30 -0.00148 -0.00011 -0.00119
Cl31 0.00008 0.00020 -0.00018
Cl32 0.00035 -0.00043 -0.00071
Cl33 0.00016 -0.00042 -0.00071
Cl34 0.00035 -0.00004 0.00109
Cl35 -0.00073 0.00069 -0.00074
Cl36 0.00016 -0.00009 0.00078
Ca1 -0.00137 0.00220 0.00012
Ca2 0.00804 -0.00048 -0.03737
Ca3 -0.00042 0.00047 0.00126
Ca4 0.00060 -0.00053 0.00166
Rb1 -0.00030 0.00004 0.00084
Rb2 -0.00006 0.00183 -0.00233
Rb3 0.00051 -0.00132 0.00014
Rb4 0.00079 0.00010 0.00193
Rb5 0.00114 -0.00069 -0.00078
Rb6 0.00056 -0.00178 -0.00065
Rb7 -0.00078 0.00048 0.00083
Rb8 -0.00146 0.00116 -0.00224
Rb9 -0.00134 -0.00001 0.00050
Rb10 -0.00160 0.00115 0.00030
Rb11 -0.00164 -0.00210 -0.00286
Rb12 -0.00014 0.00006 0.00064
Sr1 0.00073 -0.00043 0.00267
Sr2 -0.00994 -0.00252 -0.03931
Sr3 0.00133 -0.00207 -0.00022
Sr4 -0.00044 -0.00057 -0.00139
Cd1 0.00123 -0.00089 -0.00118
Cd2 0.00031 0.00033 -0.00045
Cd3 -0.00002 0.00111 0.00295
Cd4 0.00162 0.00169 -0.00125

Cl23 moved by 0.01500 0.00000 0.00000; energy -133003.391376
Cl1 0.00253 -0.00622 0.00090
Cl2 -0.00004 -0.00008 0.00038
Cl3 0.00004 0.00045 -0.00009
Cl4 0.00682 -0.00067 0.01029
Cl5 0.00527 0.00027 0.00039
Cl6 -0.00203 -0.00074 0.00010
Cl7 -0.00009 0.00116 0.00060
Cl8 0.00140 0.00050 0.00031
Cl9 0.00146 -0.00039 0.00632
Cl10 -0.00080 0.00019 0.00013
Cl11 0.00166 0.00608 0.00037
Cl12 0.00054 0.00083 0.00083
Cl13 -0.00010 0.00004 0.00008
Cl14 0.00090 -0.00023 0.00034
Cl15 0.00037 0.00012 0.00036
Cl16 -0.00055 -0.00036 -0.00051
Cl17 0.00065 -0.00045 -0.00009
Cl18 -0.00005 0.00010 0.00008
Cl19 0.00448 0.00908 -0.00150
Cl20 0.00050 0.00047 0.00022
Cl21 0.00070 0.00085 -0.00029
Cl22 0.00481 0.00067 -0.00506
Cl23 -0.09091 0.00021 0.00064
Cl24 0.00138 0.00021 0.00037
Cl25 -0.00004 0.00015 0.00001
Cl26 -0.00068 -0.00004 0.00019
Cl27 0.00191 -0.00014 -0.00963
Cl28 0.00023 0.00029 0.00039
Cl29 0.00472 -0.01111 -0.00160
Cl30 -0.00146 -0.00103 -0.00063
Cl31 0.00008 0.00021 0.00043
Cl32 0.00044 -0.00022 -0.00075
Cl33 0.00020 -0.00067 0.00008
Cl34 0.00039 0.00050 -0.00038
Cl35 -0.00063 -0.00007 0.00005
Cl36 0.00027 0.00003 0.00017
Ca1 -0.00111 -0.00407 0.00088
Ca2 0.02302 0.00011 0.00344
Ca3 -0.00038 -0.00019 -0.00028
Ca4 0.00055 0.00009 0.00020
Rb1 -0.00073 -0.00040 0.00013
Rb2 0.00134 0.00199 0.00030
Rb3 -0.00092 -0.00070 -0.00092
Rb4 -0.00076 -0.00068 0.00071
Rb5 0.00268 -0.00101 0.00181
Rb6 0.00011 -0.00133 -0.00144
Rb7 -0.00043 -0.00006 -0.00012
Rb8 -0.00211 0.00012 0.00013
Rb9 0.00077 0.00072 -0.00064
Rb10 0.00047 0.00050 -0.00084
Rb11 -0.00220 -0.00107 -0.00045
Rb12 0.00023 0.00059 -0.00024
Sr1 0.00002 -0.00039 -0.00223
Sr2 -0.00032 -0.00062 0.00307
Sr3 0.00143 0.00385 0.00046
Sr4 -0.00047 0.00046 -0.00045
Cd1 0.00214 -0.00075 -0.00262
Cd2 0.00031 -0.00073 0.00045
Cd3 -0.00039 0.00122 0.00223
Cd4 0.03238 0.00237 -0.00709

Cl23 moved by -0.01500 0.00000 0.00000; energy -133003.391380
Cl1 -0.00373 0.00686 -0.00051
Cl2 -0.00008 0.00056 -0.00008
Cl3 0.00036 -0.00071 -0.00070
Cl4 -0.00687 -0.00011 -0.00979
Cl5 -0.00601 0.00062 -0.00092
Cl6 0.00111 -0.00078 0.00044
Cl7 -0.00007 0.00116 -0.00002
Cl8 -0.00131 0.00055 0.00028
Cl9 -0.00084 -0.00046 -0.00579
Cl10 -0.00054 0.00141 -0.00039
Cl11 -0.00321 -0.00548 -0.00137
Cl12 0.00047 0.00016 0.00033
Cl13 -0.00011 0.00003 0.00008
Cl14 0.00067 -0.00024 0.00028
Cl15 0.00037 0.00015 0.00042
Cl16 -0.00039 0.00042 -0.00049
Cl17 0.00077 -0.00161 -0.00006
Cl18 -0.00002 0.00011 0.00014
Cl19 -0.00335 -0.01167 0.00066
Cl20 0.00039 -0.00089 0.00082
Cl21 0.00067 0.00161 0.00033
Cl22 -0.00416 0.00080 0.00501
Cl23 0.09009 -0.00015 -0.00080
Cl24 -0.00090 0.00015 -0.00028
Cl25 -0.00005 0.00015 0.00090
Cl26 0.00138 0.00001 0.00068
Cl27 -0.00137 -0.00024 0.01027
Cl28 0.00022 -0.00050 0.00107
Cl29 -0.00429 0.01079 0.00080
Cl30 -0.00159 0.00025 -0.00011
Cl31 0.00008 0.00016 0.00038
Cl32 0.00014 -0.00055 -0.00074
Cl33 0.00019 -0.00066 0.00016
Cl34 0.00031 -0.00076 -0.00054
Cl35 -0.00068 0.00105 0.00013
Cl36 0.00024 0.00013 0.00026
Ca1 -0.00160 0.00543 0.00082
Ca2 -0.02470 -0.00104 -0.00494
Ca3 -0.00037 0.00072 -0.00022
Ca4 0.00052 -0.00076 0.00019
Rb1 -0.00073 -0.00039 0.00006
Rb2 -0.00234 0.00059 -0.00073
Rb3 0.00128 -0.00078 -0.00096
Rb4 0.00156 -0.00034 0.00096
Rb5 -0.00110 0.00056 0.00069
Rb6 0.00010 -0.00133 -0.00152
Rb7 -0.00043 0.00009 -0.00018
Rb8 0.00124 0.00009 -0.00010
Rb9 -0.00254 0.00005 0.00010
Rb10 -0.00276 0.00104 -0.00021
Rb11 0.00092 -0.00115 -0.00053
Rb12 0.00026 0.00043 -0.00027
Sr1 0.00077 -0.00044 0.00163
Sr2 -0.00078 -0.00076 -0.00202
Sr3 0.00106 -0.00524 0.00081
Sr4 -0.00048 0.00144 -0.00057
Cd1 -0.00045 -0.00084 0.00319
Cd2 0.00032 -0.00176 0.00024
Cd3 0.00122 0.00096 -0.00327
Cd4 -0.02885 0.00112 0.00594

Cl23 moved by 0.00645 0.01354 0.00000; energy -133003.391795
Cl1 -0.00259 -0.00003 0.00000
Cl2 -0.00009 0.00009 0.00020
Cl3 0.00031 0.00006 -0.00005
Cl4 0.00290 -0.00153 0.00459
Cl5 0.00225 -0.00017 0.00003
Cl6 -0.00115 -0.00142 0.00017
Cl7 -0.00008 0.00110 0.00044
Cl8 0.00067 0.00043 0.00030
Cl9 0.00084 -0.00142 0.00303
Cl10 -0.00090 0.00053 -0.00020
Cl11 0.00290 0.00495 0.00047
Cl12 0.00055 0.00065 0.00074
Cl13 -0.00011 0.00010 0.00005
Cl14 0.00078 0.00075 0.00014
Cl15 0.00035 0.00019 0.00041
Cl16 -0.00080 0.00051 -0.00057
Cl17 0.00074 -0.00034 -0.00014
Cl18 -0.00003 0.00023 0.00002
Cl19 0.00604 0.00739 -0.00165
Cl20 0.00050 0.00005 0.00033
Cl21 0.00055 0.00110 0.00004
Cl22 0.00238 -0.00004 -0.00234
Cl23 -0.03882 -0.02016 -0.00046
Cl24 0.00076 0.00011 0.00018
Cl25 -0.00005 0.00010 0.00025
Cl26 -0.00013 -0.00009 0.00032
Cl27 0.00105 -0.00110 -0.00420
Cl28 0.00039 0.00007 0.00040
Cl29 -0.00198 -0.00065 -0.00007
Cl30 -0.00153 -0.00073 -0.00042
Cl31 0.00010 0.00035 0.00046
Cl32 0.00048 0.00056 -0.00075
Cl33 0.00021 -0.00061 0.00012
Cl34 0.00068 0.00087 -0.00034
Cl35 -0.00073 0.00068 0.00012
Cl36 0.00014 0.00053 0.00045
Ca1 -0.00146 -0.00408 0.00081
Ca2 0.01065 0.00300 0.00131
Ca3 -0.00044 -0.00008 -0.00023
Ca4 0.00059 -0.00029 0.00018
Rb1 -0.00073 -0.00038 0.00005
Rb2 0.00036 0.00600 0.00265
Rb3 -0.00037 -0.00070 -0.00052
Rb4 -0.00006 -0.00057 0.00037
Rb5 0.00169 0.00393 -0.00130
Rb6 0.00011 -0.00132 -0.00140
Rb7 -0.00044 -0.00003 -0.00015
Rb8 -0.00121 0.00010 -0.00031
Rb9 -0.00013 -0.00008 0.00107
Rb10 -0.00040 0.00005 -0.00215
Rb11 -0.00127 -0.00115 -0.00011
Rb12 0.00024 0.00053 -0.00025
Sr1 0.00023 -0.00027 -0.00117
Sr2 -0.00044 -0.00028 0.00166
Sr3 0.00159 -0.00141 0.00052
Sr4 -0.00079 0.00032 -0.00047
Cd1 0.00143 -0.00041 -0.00097
Cd2 0.00064 -0.00133 0.00050
Cd3 0.00005 0.00125 0.00076
Cd4 0.01357 0.00411 -0.00299

Cl23 moved by -0.00645 -0.01354 0.00000; energy -133003.391794
Cl1 0.00141 0.00058 0.00040
Cl2 -0.00003 0.00038 0.00011
Cl3 0.00009 -0.00033 -0.00074
Cl4 -0.00308 0.00074 -0.00431
Cl5 -0.00283 0.00106 -0.00056
Cl6 0.00024 -0.00011 0.00038
Cl7 -0.00007 0.00122 0.00016
Cl8 -0.00059 0.00062 0.00029
Cl9 -0.00022 0.00059 -0.00245
Cl10 -0.00043 0.00108 -0.00006
Cl11 -0.00453 -0.00436 -0.00148
Cl12 0.00046 0.00034 0.00041
Cl13 -0.00010 -0.00002 0.00010
Cl14 0.00078 -0.00122 0.00047
Cl15 0.00038 0.00009 0.00038
Cl16 -0.00013 -0.00046 -0.00044
Cl17 0.00068 -0.00172 -0.00001
Cl18 -0.00004 -0.00003 0.00019
Cl19 -0.00479 -0.00999 0.00080
Cl20 0.00038 -0.00048 0.00071
Cl21 0.00082 0.00136 0.00000
Cl22 -0.00167 0.00152 0.00222
Cl23 0.03866 0.02023 -0.00136
Cl24 -0.00028 0.00024 -0.00010
Cl25 -0.00005 0.00020 0.00066
Cl26 0.00082 0.00006 0.00055
Cl27 -0.00051 0.00071 0.00498
Cl28 0.00006 -0.00027 0.00106
Cl29 0.00237 0.00057 -0.00072
Cl30 -0.00151 -0.00004 -0.00032
Cl31 0.00006 0.00002 0.00035
Cl32 0.00011 -0.00133 -0.00074
Cl33 0.00018 -0.00072 0.00013
Cl34 0.00002 -0.00114 -0.00059
Cl35 -0.00059 0.00032 0.00006
Cl36 0.00036 -0.00036 -0.00001
Ca1 -0.00125 0.00544 0.00090
Ca2 -0.01023 -0.00380 -0.00231
Ca3 -0.00031 0.00060 -0.00028
Ca4 0.00048 -0.00038 0.00021
Rb1 -0.00073 -0.00041 0.00013
Rb2 -0.00137 -0.00319 -0.00287
Rb3 0.00072 -0.00078 -0.00136
Rb4 0.00088 -0.00045 0.00130
Rb5 -0.00009 -0.00460 0.00401
Rb6 0.00010 -0.00134 -0.00156
Rb7 -0.00043 0.00006 -0.00016
Rb8 0.00034 0.00012 0.00035
Rb9 -0.00163 0.00086 -0.00159
Rb10 -0.00189 0.00149 0.00112
Rb11 -0.00001 -0.00109 -0.00087
Rb12 0.00025 0.00049 -0.00027
Sr1 0.00056 -0.00055 0.00056
Sr2 -0.00065 -0.00110 -0.00060
Sr3 0.00089 0.00002 0.00076
Sr4 -0.00016 0.00157 -0.00056
Cd1 0.00024 -0.00118 0.00157
Cd2 -0.00001 -0.00116 0.00019
Cd3 0.00079 0.00093 -0.00181
Cd4 -0.01291 -0.00086 0.00259

Cl23 moved by 0.00473 0.00002 0.01423; energy -133003.391813
Cl1 0.00088 -0.00236 -0.00066
Cl2 0.00002 -0.00012 0.00059
Cl3 0.00039 0.00036 0.00004
Cl4 0.00518 -0.00050 0.00425
Cl5 0.00211 0.00037 -0.00061
Cl6 -0.00075 -0.00080 0.00364
Cl7 0.00007 0.00117 0.00169
Cl8 0.00012 0.00052 0.00072
Cl9 0.00400 -0.00036 0.00629
Cl10 -0.00052 0.00023 0.00027
Cl11 0.00044 0.00275 -0.00111
Cl12 0.00058 0.00088 0.00103
Cl13 -0.00011 0.00002 0.00032
Cl14 0.00084 -0.00001 -0.00020
Cl15 0.00037 0.00010 0.00106
Cl16 -0.00031 -0.00033 -0.00097
Cl17 0.00063 -0.00094 -0.00021
Cl18 -0.00003 0.00005 0.00031
Cl19 0.00102 0.00025 -0.00185
Cl20 0.00039 -0.00055 0.00088
Cl21 0.00051 0.00140 0.00024
Cl22 -0.00011 0.00070 -0.00158
Cl23 -0.02749 0.00022 -0.02427
Cl24 0.00057 0.00018 0.00057
Cl25 -0.00015 0.00015 0.00136
Cl26 0.00022 -0.00001 0.00102
Cl27 -0.00202 -0.00026 0.00385
Cl28 0.00004 -0.00020 0.00094
Cl29 0.00059 -0.00162 -0.00192
Cl30 -0.00159 -0.00007 -0.00004
Cl31 0.00009 0.00027 0.00060
Cl32 0.00032 -0.00030 -0.00106
Cl33 0.00021 -0.00065 0.00069
Cl34 0.00017 -0.00016 -0.00096
Cl35 -0.00058 0.00028 -0.00004
Cl36 0.00020 0.00034 0.00046
Ca1 -0.00137 -0.00067 0.00172
Ca2 0.01427 -0.00013 0.00625
Ca3 -0.00038 0.00021 -0.00078
Ca4 0.00055 -0.00029 -0.00029
Rb1 -0.00070 -0.00047 -0.00046
Rb2 0.00009 0.00413 0.00316
Rb3 -0.00007 -0.00042 -0.00082
Rb4 0.00005 -0.00085 0.00090
Rb5 0.00131 -0.00329 0.00486
Rb6 0.00014 -0.00124 -0.00207
Rb7 -0.00046 0.00003 -0.00072
Rb8 -0.00097 -0.00022 0.00046
Rb9 -0.00038 0.00201 -0.00108
Rb10 -0.00059 -0.00078 -0.00136
Rb11 -0.00114 -0.00076 -0.00006
Rb12 0.00021 0.00050 -0.00079
Sr1 -0.00005 -0.00040 -0.00280
Sr2 0.00043 -0.00072 -0.00005
Sr3 0.00133 0.00056 0.00151
Sr4 -0.00054 0.00072 -0.00090
Cd1 0.00018 -0.00074 -0.00198
Cd2 0.00040 -0.00101 -0.00004
Cd3 0.00056 0.00105 -0.00220
Cd4 0.00081 0.00180 0.00219

Cl23 moved by -0.00473 -0.00002 -0.01423; energy -133003.391835
Cl1 -0.00207 0.00294 0.00107
Cl2 -0.00013 0.00060 -0.00029
Cl3 0.00002 -0.00062 -0.00083
Cl4 -0.00525 -0.00027 -0.00394
Cl5 -0.00269 0.00053 0.00007
Cl6 -0.00017 -0.00072 -0.00295
Cl7 -0.00022 0.00114 -0.00109
Cl8 -0.00005 0.00053 -0.00012
Cl9 -0.00351 -0.00050 -0.00589
Cl10 -0.00081 0.00137 -0.00053
Cl11 -0.00198 -0.00209 0.00013
Cl12 0.00043 0.00011 0.00012
Cl13 -0.00010 0.00006 -0.00016
Cl14 0.00074 -0.00045 0.00080
Cl15 0.00037 0.00017 -0.00028
Cl16 -0.00063 0.00038 -0.00004
Cl17 0.00080 -0.00111 0.00006
Cl18 -0.00004 0.00016 -0.00010
Cl19 0.00006 -0.00307 0.00103
Cl20 0.00049 0.00012 0.00016
Cl21 0.00085 0.00106 -0.00020
Cl22 0.00083 0.00076 0.00145
Cl23 0.02824 -0.00014 0.02247
Cl24 -0.00009 0.00017 -0.00049
Cl25 0.00005 0.00015 -0.00045
Cl26 0.00048 -0.00002 -0.00015
Cl27 0.00262 -0.00012 -0.00310
Cl28 0.00041 -0.00001 0.00052
Cl29 -0.00024 0.00155 0.00113
Cl30 -0.00145 -0.00070 -0.00070
Cl31 0.00007 0.00009 0.00021
Cl32 0.00025 -0.00047 -0.00043
Cl33 0.00017 -0.00068 -0.00045
Cl34 0.00053 -0.00011 0.00003
Cl35 -0.00073 0.00072 0.00023
Cl36 0.00031 -0.00018 -0.00002
Ca1 -0.00134 0.00205 -0.00001
Ca2 -0.01401 -0.00076 -0.00712
Ca3 -0.00038 0.00032 0.00026
Ca4 0.00053 -0.00038 0.00067
Rb1 -0.00076 -0.00033 0.00065
Rb2 -0.00110 -0.00141 -0.00351
Rb3 0.00043 -0.00107 -0.00107
Rb4 0.00076 -0.00016 0.00076
Rb5 0.00026 0.00269 -0.00228
Rb6 0.00007 -0.00142 -0.00089
Rb7 -0.00041 0.00000 0.00041
Rb8 0.00011 0.00044 -0.00042
Rb9 -0.00140 -0.00125 0.00055
Rb10 -0.00170 0.00234 0.00032
Rb11 -0.00014 -0.00147 -0.00092
Rb12 0.00028 0.00052 0.00028
Sr1 0.00083 -0.00043 0.00221
Sr2 -0.00150 -0.00065 0.00112
Sr3 0.00115 -0.00196 -0.00023
Sr4 -0.00041 0.00117 -0.00011
Cd1 0.00147 -0.00085 0.00258
Cd2 0.00023 -0.00149 0.00074
Cd3 0.00028 0.00113 0.00114
Cd4 -0.00080 0.00164 -0.00245

Cl24 moved by 0.01500 0.00000 0.00000; energy -133003.391286
Cl1 -0.00055 0.00062 -0.00001
Cl2 -0.00022 -0.00018 -0.00007
Cl3 0.00474 -0.01101 0.00116
Cl4 0.00131 -0.00052 0.00923
Cl5 -0.00129 0.00046 -0.00006
Cl6 0.00551 -0.00100 -0.00091
Cl7 0.00863 0.00111 -0.01009
Cl8 0.00095 0.00052 0.00035
Cl9 0.00025 -0.00042 -0.00018
Cl10 0.00261 0.01124 0.00071
Cl11 -0.00073 0.00003 -0.00071
Cl12 0.00037 0.00091 0.00035
Cl13 -0.00011 0.00018 0.00015
Cl14 0.00078 -0.00026 0.00031
Cl15 0.00029 0.00065 0.00017
Cl16 -0.00040 0.00074 -0.00020
Cl17 0.00072 -0.00102 0.00002
Cl18 0.00030 0.00052 -0.00005
Cl19 0.00061 -0.00199 -0.00011
Cl20 0.00050 0.00025 0.00084
Cl21 0.00238 0.00612 -0.00045
Cl22 0.00096 0.00059 -0.00447
Cl23 0.00114 0.00007 -0.00083
Cl24 -0.10288 -0.00077 -0.00304
Cl25 0.00287 0.00011 0.00444
Cl26 -0.00094 -0.00004 0.00109
Cl27 0.00032 -0.00019 0.00072
Cl28 0.00235 -0.00518 0.00001
Cl29 0.00027 0.00054 -0.00008
Cl30 -0.00151 -0.00081 -0.00007
Cl31 0.00007 0.00017 0.00043
Cl32 0.00030 -0.00040 -0.00071
Cl33 0.00020 -0.00118 0.00003
Cl34 0.00029 -0.00063 -0.00040
Cl35 -0.00066 0.00048 0.00018
Cl36 0.00031 0.00022 0.00020
Ca1 -0.00136 0.00108 0.00079
Ca2 0.00000 -0.00047 0.00131
Ca3 -0.00044 -0.00020 -0.00029
Ca4 0.00057 0.00010 0.00014
Rb1 -0.00217 -0.00023 0.00012
Rb2 -0.00152 0.00109 -0.00021
Rb3 0.00016 -0.00072 -0.00106
Rb4 0.00040 -0.00054 0.00076
Rb5 -0.00018 -0.00002 0.00137
Rb6 -0.00133 -0.00153 -0.00151
Rb7 0.00119 -0.00071 -0.00057
Rb8 0.00107 -0.00026 0.00041
Rb9 -0.00087 0.00035 -0.00036
Rb10 -0.00113 0.00081 -0.00063
Rb11 0.00088 -0.00084 -0.00019
Rb12 0.00202 0.00124 -0.00058
Sr1 0.00159 -0.00039 0.00234
Sr2 0.03502 0.00036 -0.00564
Sr3 0.00128 -0.00107 0.00053
Sr4 -0.00030 0.00518 -0.00030
Cd1 0.03492 0.00043 0.01059
Cd2 0.00050 -0.00644 0.00059
Cd3 0.00056 0.00110 -0.00284
Cd4 -0.00059 0.00176 -0.00277

Cl24 moved by -0.01500 0.00000 0.00000; energy -133003.391274
Cl1 -0.00064 -0.00005 0.00041
Cl2 0.00011 0.00065 0.00037
Cl3 -0.00438 0.01094 -0.00197
Cl4 -0.00148 -0.00025 -0.00905
Cl5 0.00072 0.00043 -0.00047
Cl6 -0.00623 -0.00053 0.00148
Cl7 -0.00898 0.00120 0.01094
Cl8 -0.00086 0.00053 0.00025
Cl9 0.00037 -0.00043 0.00074
Cl10 -0.00396 -0.00980 -0.00097
Cl11 -0.00081 0.00064 -0.00028
Cl12 0.00064 0.00008 0.00081
Cl13 -0.00011 -0.00012 0.00000
Cl14 0.00079 -0.00020 0.00030
Cl15 0.00044 -0.00036 0.00063
Cl16 -0.00054 -0.00069 -0.00082
Cl17 0.00071 -0.00104 -0.00017
Cl18 -0.00037 -0.00033 0.00027
Cl19 0.00050 -0.00078 -0.00072
Cl20 0.00038 -0.00067 0.00020
Cl21 -0.00102 -0.00362 0.00048
Cl22 -0.00026 0.00088 0.00432
Cl23 -0.00113 0.00000 -0.00077
Cl24 0.10418 0.00115 0.00489
Cl25 -0.00294 0.00019 -0.00348
Cl26 0.00162 0.00002 -0.00025
Cl27 0.00023 -0.00019 0.00003
Cl28 -0.00189 0.00493 0.00144
Cl29 0.00012 -0.00067 -0.00071
Cl30 -0.00154 0.00004 -0.00067
Cl31 0.00009 0.00020 0.00038
Cl32 0.00028 -0.00038 -0.00078
Cl33 0.00018 -0.00014 0.00022
Cl34 0.00041 0.00036 -0.00053
Cl35 -0.00065 0.00051 0.00000
Cl36 0.00020 -0.00005 0.00024
Ca1 -0.00135 0.00028 0.00092
Ca2 0.00076 -0.00041 -0.00223
Ca3 -0.00031 0.00072 -0.00022
Ca4 0.00051 -0.00077 0.00025
Rb1 0.00071 -0.00057 0.00006
Rb2 0.00052 0.00148 -0.00022
Rb3 0.00019 -0.00077 -0.00083
Rb4 0.00041 -0.00048 0.00091
Rb5 0.00177 -0.00041 0.00113
Rb6 0.00154 -0.00112 -0.00146
Rb7 -0.00205 0.00076 0.00027
Rb8 -0.00193 0.00049 -0.00040
Rb9 -0.00090 0.00040 -0.00015
Rb10 -0.00116 0.00074 -0.00040
Rb11 -0.00216 -0.00141 -0.00080
Rb12 -0.00153 -0.00023 0.00006
Sr1 -0.00083 -0.00043 -0.00296
Sr2 -0.03341 -0.00167 0.00609
Sr3 0.00121 -0.00032 0.00075
Sr4 -0.00066 -0.00328 -0.00073
Cd1 -0.03673 -0.00215 -0.01120
Cd2 0.00013 0.00395 0.00010
Cd3 0.00031 0.00108 0.00178
Cd4 0.00079 0.00169 0.00249

Cl24 moved by 0.00645 0.01354 0.00000; energy -133003.391789
Cl1 -0.00054 0.00042 0.00005
Cl2 -0.00031 0.00008 0.00025
Cl3 -0.00230 -0.00036 -0.00092
Cl4 0.00057 -0.00132 0.00438
Cl5 -0.00074 0.00039 -0.00017
Cl6 0.00222 -0.00132 -0.00028
Cl7 0.00389 -0.00010 -0.00446
Cl8 0.00046 0.00045 0.00033
Cl9 0.00028 -0.00048 0.00007
Cl10 0.00431 0.01013 0.00102
Cl11 -0.00078 0.00019 -0.00055
Cl12 0.00064 0.00069 0.00026
Cl13 -0.00013 0.00062 0.00037
Cl14 0.00076 -0.00007 0.00037
Cl15 0.00063 0.00107 0.00024
Cl16 -0.00034 0.00084 -0.00020
Cl17 0.00073 -0.00096 -0.00002
Cl18 0.00045 0.00128 -0.00017
Cl19 0.00054 -0.00171 -0.00033
Cl20 0.00065 -0.00003 0.00087
Cl21 0.00353 0.00509 -0.00051
Cl22 0.00059 -0.00009 -0.00201
Cl23 0.00052 -0.00003 -0.00081
Cl24 -0.04505 -0.01833 -0.00096
Cl25 0.00128 -0.00043 0.00227
Cl26 -0.00025 -0.00065 0.00071
Cl27 0.00030 -0.00025 0.00054
Cl28 -0.00136 -0.00056 0.00091
Cl29 0.00026 0.00015 -0.00019
Cl30 -0.00165 -0.00062 -0.00038
Cl31 0.00006 0.00033 0.00034
Cl32 0.00030 -0.00033 -0.00075
Cl33 -0.00015 -0.00022 0.00013
Cl34 0.00028 0.00005 -0.00049
Cl35 -0.00068 0.00055 0.00017
Cl36 0.00013 0.00101 0.00024
Ca1 -0.00129 0.00074 0.00086
Ca2 0.00021 -0.00034 0.00032
Ca3 -0.00075 -0.00033 -0.00019
Ca4 0.00087 -0.00048 0.00026
Rb1 -0.00132 -0.00041 -0.00023
Rb2 -0.00085 0.00120 0.00019
Rb3 0.00017 -0.00074 -0.00101
Rb4 0.00039 -0.00053 0.00080
Rb5 0.00029 -0.00010 0.00094
Rb6 -0.00059 -0.00146 -0.00114
Rb7 0.00065 0.00312 0.00154
Rb8 0.00019 -0.00063 0.00170
Rb9 -0.00088 0.00038 -0.00037
Rb10 -0.00113 0.00081 -0.00051
Rb11 0.00005 -0.00162 -0.00186
Rb12 0.00091 0.00540 -0.00305
Sr1 0.00094 0.00006 0.00088
Sr2 0.01468 0.00174 -0.00201
Sr3 0.00121 -0.00102 0.00053
Sr4 -0.00014 0.00015 -0.00058
Cd1 0.01677 0.00168 0.00514
Cd2 0.00022 -0.00637 0.00043
Cd3 0.00049 0.00143 -0.00158
Cd4 -0.00022 0.00184 -0.00136

Cl24 moved by -0.00645 -0.01354 0.00000; energy -133003.391780
Cl1 -0.00065 0.00014 0.00035
Cl2 0.00020 0.00039 0.00006
Cl3 0.00270 0.00004 0.00013
Cl4 -0.00074 0.00056 -0.00408
Cl5 0.00017 0.00051 -0.00036
Cl6 -0.00311 -0.00020 0.00086
Cl7 -0.00404 0.00244 0.00506
Cl8 -0.00037 0.00060 0.00027
Cl9 0.00033 -0.00037 0.00049
Cl10 -0.00577 -0.00870 -0.00131
Cl11 -0.00076 0.00047 -0.00044
Cl12 0.00037 0.00030 0.00089
Cl13 -0.00008 -0.00054 -0.00021
Cl14 0.00082 -0.00039 0.00024
Cl15 0.00010 -0.00079 0.00056
Cl16 -0.00060 -0.00079 -0.00082
Cl17 0.00069 -0.00109 -0.00012
Cl18 -0.00054 -0.00108 0.00039
Cl19 0.00056 -0.00106 -0.00049
Cl20 0.00023 -0.00039 0.00017
Cl21 -0.00210 -0.00259 0.00054
Cl22 0.00011 0.00154 0.00190
Cl23 -0.00051 0.00010 -0.00078
Cl24 0.04571 0.01876 0.00092
Cl25 -0.00138 0.00072 -0.00136
Cl26 0.00094 0.00063 0.00014
Cl27 0.00026 -0.00014 0.00021
Cl28 0.00180 0.00036 0.00056
Cl29 0.00013 -0.00028 -0.00059
Cl30 -0.00139 -0.00015 -0.00035
Cl31 0.00010 0.00004 0.00048
Cl32 0.00027 -0.00044 -0.00074
Cl33 0.00053 -0.00112 0.00011
Cl34 0.00042 -0.00032 -0.00043
Cl35 -0.00063 0.00044 0.00002
Cl36 0.00038 -0.00084 0.00020
Ca1 -0.00143 0.00063 0.00084
Ca2 0.00055 -0.00054 -0.00125
Ca3 -0.00001 0.00086 -0.00033
Ca4 0.00020 -0.00020 0.00013
Rb1 -0.00014 -0.00038 0.00042
Rb2 -0.00016 0.00137 -0.00062
Rb3 0.00019 -0.00074 -0.00088
Rb4 0.00041 -0.00048 0.00086
Rb5 0.00130 -0.00035 0.00156
Rb6 0.00080 -0.00121 -0.00183
Rb7 -0.00150 -0.00287 -0.00167
Rb8 -0.00105 0.00086 -0.00166
Rb9 -0.00089 0.00038 -0.00015
Rb10 -0.00115 0.00074 -0.00052
Rb11 -0.00134 -0.00063 0.00088
Rb12 -0.00039 -0.00463 0.00275
Sr1 -0.00016 -0.00088 -0.00148
Sr2 -0.01539 -0.00325 0.00300
Sr3 0.00128 -0.00038 0.00075
Sr4 -0.00081 0.00175 -0.00044
Cd1 -0.01564 -0.00304 -0.00472
Cd2 0.00041 0.00389 0.00026
Cd3 0.00035 0.00076 0.00054
Cd4 0.00041 0.00160 0.00106

Cl24 moved by 0.00473 0.00002 0.01423; energy -133003.391815
Cl1 -0.00067 0.00013 0.00050
Cl2 -0.00032 0.00039 0.00041
Cl3 0.00299 -0.00623 -0.00096
Cl4 0.00279 -0.00050 0.00976
Cl5 -0.00081 0.00045 0.00046
Cl6 0.00083 -0.00079 -0.00058
Cl7 -0.00083 0.00109 -0.00260
Cl8 0.00023 0.00053 0.00072
Cl9 0.00013 -0.00043 0.00121
Cl10 0.00132 0.00660 -0.00092
Cl11 -0.00082 0.00049 -0.00019
Cl12 0.00026 0.00035 0.00082
Cl13 -0.00013 0.00041 0.00036
Cl14 0.00078 -0.00014 0.00050
Cl15 0.00014 0.00016 -0.00035
Cl16 -0.00049 0.00026 -0.00049
Cl17 0.00073 -0.00102 0.00056
Cl18 0.00019 0.00049 -0.00046
Cl19 0.00065 -0.00209 0.00016
Cl20 0.00071 0.00025 0.00097
Cl21 0.00100 0.00244 -0.00102
Cl22 -0.00173 0.00076 0.00112
Cl23 0.00067 0.00005 -0.00038
Cl24 -0.03551 0.00067 -0.02217
Cl25 0.00218 0.00015 0.00152
Cl26 0.00061 -0.00006 0.00400
Cl27 0.00042 -0.00017 0.00181
Cl28 0.00054 -0.00139 -0.00044
Cl29 0.00031 0.00065 0.00020
Cl30 -0.00132 -0.00084 0.00005
Cl31 0.00007 0.00012 0.00062
Cl32 0.00029 -0.00041 -0.00047
Cl33 0.00041 -0.00110 -0.00040
Cl34 0.00040 -0.00041 -0.00052
Cl35 -0.00066 0.00050 0.00072
Cl36 0.00028 0.00016 -0.00009
Ca1 -0.00133 0.00089 0.00030
Ca2 0.00056 -0.00047 -0.00163
Ca3 -0.00050 0.00009 -0.00062
Ca4 0.00062 -0.00018 -0.00022
Rb1 -0.00122 -0.00068 0.00051
Rb2 -0.00093 0.00148 -0.00014
Rb3 0.00017 -0.00071 -0.00156
Rb4 0.00040 -0.00056 0.00026
Rb5 0.00040 -0.00043 0.00137
Rb6 -0.00038 -0.00106 -0.00104
Rb7 0.00040 0.00148 0.00225
Rb8 0.00011 0.00149 -0.00065
Rb9 -0.00088 0.00028 -0.00089
Rb10 -0.00114 0.00090 -0.00119
Rb11 -0.00011 -0.00257 -0.00112
Rb12 0.00103 -0.00177 0.00276
Sr1 0.00177 -0.00041 -0.00089
Sr2 0.00163 -0.00049 0.00305
Sr3 0.00124 -0.00088 0.00008
Sr4 -0.00035 0.00266 0.00047
Cd1 0.02385 0.00001 0.00953
Cd2 0.00032 -0.00342 0.00132
Cd3 -0.00070 0.00108 -0.00259
Cd4 -0.00058 0.00178 -0.00376

Cl24 moved by -0.00473 -0.00002 -0.01423; energy -133003.391809
Cl1 -0.00053 0.00044 -0.00009
Cl2 0.00021 0.00008 -0.00010
Cl3 -0.00260 0.00600 0.00019
Cl4 -0.00306 -0.00026 -0.00970
Cl5 0.00025 0.00044 -0.00099
Cl6 -0.00175 -0.00073 0.00117
Cl7 0.00070 0.00122 0.00315
Cl8 -0.00014 0.00052 -0.00013
Cl9 0.00048 -0.00043 -0.00064
Cl10 -0.00266 -0.00502 0.00068
Cl11 -0.00072 0.00017 -0.00080
Cl12 0.00074 0.00065 0.00033
Cl13 -0.00009 -0.00033 -0.00021
Cl14 0.00080 -0.00032 0.00011
Cl15 0.00059 0.00012 0.00113
Cl16 -0.00045 -0.00021 -0.00050
Cl17 0.00070 -0.00103 -0.00071
Cl18 -0.00026 -0.00029 0.00068
Cl19 0.00045 -0.00067 -0.00098
Cl20 0.00018 -0.00067 0.00007
Cl21 0.00035 0.00000 0.00106
Cl22 0.00247 0.00071 -0.00126
Cl23 -0.00067 0.00002 -0.00122
Cl24 0.03732 -0.00027 0.02221
Cl25 -0.00223 0.00015 -0.00060
Cl26 0.00009 0.00003 -0.00302
Cl27 0.00014 -0.00021 -0.00105
Cl28 -0.00010 0.00120 0.00190
Cl29 0.00008 -0.00079 -0.00099
Cl30 -0.00172 0.00007 -0.00078
Cl31 0.00009 0.00024 0.00019
Cl32 0.00028 -0.00036 -0.00101
Cl33 -0.00002 -0.00023 0.00064
Cl34 0.00030 0.00014 -0.00040
Cl35 -0.00066 0.00049 -0.00053
Cl36 0.00023 0.00001 0.00053
Ca1 -0.00138 0.00047 0.00141
Ca2 0.00020 -0.00041 0.00069
Ca3 -0.00025 0.00044 0.00011
Ca4 0.00046 -0.00049 0.00061
Rb1 -0.00024 -0.00011 -0.00032
Rb2 -0.00006 0.00109 -0.00030
Rb3 0.00019 -0.00078 -0.00032
Rb4 0.00041 -0.00046 0.00141
Rb5 0.00119 -0.00001 0.00112
Rb6 0.00059 -0.00161 -0.00192
Rb7 -0.00126 -0.00131 -0.00247
Rb8 -0.00098 -0.00127 0.00067
Rb9 -0.00089 0.00048 0.00037
Rb10 -0.00114 0.00066 0.00016
Rb11 -0.00117 0.00034 0.00013
Rb12 -0.00054 0.00265 -0.00320
Sr1 -0.00097 -0.00041 0.00029
Sr2 -0.00289 -0.00089 -0.00196
Sr3 0.00125 -0.00051 0.00119
Sr4 -0.00061 -0.00077 -0.00149
Cd1 -0.02331 -0.00164 -0.00893
Cd2 0.00031 0.00093 -0.00062
Cd3 0.00152 0.00111 0.00155
Cd4 0.00078 0.00166 0.00349

Cl25 moved by 0.01500 0.00000 0.00000; energy -133003.391866
Cl1 -0.00059 0.00025 0.00020
Cl2 0.00043 0.00025 0.00034
Cl3 0.00060 -0.00009 -0.00060
Cl4 0.00011 -0.00039 0.00029
Cl5 -0.00030 0.00045 -0.00011
Cl6 -0.00046 -0.00077 -0.00113
Cl7 0.00517 0.00105 -0.00041
Cl8 0.00142 0.00055 0.00434
Cl9 0.00063 -0.00043 0.00017
Cl10 -0.00028 0.00075 -0.00032
Cl11 -0.00077 0.00037 -0.00049
Cl12 0.00099 0.00046 0.00078
Cl13 -0.00009 -0.00034 0.00029
Cl14 0.00079 -0.00021 0.00027
Cl15 0.00028 0.00028 0.00045
Cl16 -0.00045 -0.00004 -0.00056
Cl17 0.00073 -0.00113 -0.00013
Cl18 -0.00003 -0.00031 -0.00007
Cl19 0.00054 -0.00142 -0.00045
Cl20 -0.00030 -0.00254 -0.00056
Cl21 0.00012 0.00056 0.00038
Cl22 0.00055 0.00078 0.00069
Cl23 0.00001 0.00004 -0.00091
Cl24 0.00312 0.00026 0.00138
Cl25 -0.02541 0.00032 0.00260
Cl26 0.00949 0.00012 -0.00338
Cl27 -0.00003 -0.00018 0.00034
Cl28 -0.00037 0.00056 0.00114
Cl29 0.00019 -0.00003 -0.00043
Cl30 -0.00223 0.00157 -0.00123
Cl31 0.00005 0.00026 0.00048
Cl32 0.00029 -0.00035 -0.00076
Cl33 0.00038 -0.00018 0.00022
Cl34 0.00034 -0.00010 -0.00052
Cl35 -0.00068 0.00056 0.00005
Cl36 0.00020 0.00013 0.00016
Ca1 -0.00135 0.00067 0.00092
Ca2 0.00041 -0.00044 -0.00059
Ca3 -0.00042 0.00082 -0.00052
Ca4 0.00057 -0.00083 -0.00012
Rb1 0.00196 0.00219 -0.00017
Rb2 -0.00043 0.00116 -0.00005
Rb3 0.00031 -0.00097 -0.00105
Rb4 0.00048 -0.00028 0.00071
Rb5 0.00087 -0.00009 0.00140
Rb6 0.00289 -0.00385 -0.00176
Rb7 -0.00153 0.00161 -0.00028
Rb8 -0.00052 0.00023 -0.00004
Rb9 -0.00097 0.00054 -0.00007
Rb10 -0.00121 0.00060 -0.00028
Rb11 -0.00073 -0.00124 -0.00055
Rb12 -0.00089 -0.00090 -0.00044
Sr1 -0.00271 -0.00037 -0.00117
Sr2 0.00369 -0.00101 0.01165
Sr3 0.00123 -0.00068 0.00071
Sr4 -0.00046 0.00061 -0.00031
Cd1 -0.00136 -0.00080 0.00142
Cd2 0.00024 -0.00087 0.00051
Cd3 0.00533 0.00114 -0.01245
Cd4 0.00014 0.00172 -0.00001

Cl25 moved by -0.01500 0.00000 0.00000; energy -133003.391869
Cl1 -0.00060 0.00032 0.00020
Cl2 -0.00055 0.00023 -0.00003
Cl3 -0.00020 -0.00017 -0.00019
Cl4 -0.00029 -0.00038 -0.00003
Cl5 -0.00027 0.00045 -0.00043
Cl6 -0.00045 -0.00075 0.00169
Cl7 -0.00516 0.00127 0.00098
Cl8 -0.00137 0.00050 -0.00370
Cl9 -0.00002 -0.00042 0.00040
Cl10 -0.00105 0.00085 0.00006
Cl11 -0.00077 0.00029 -0.00050
Cl12 0.00001 0.00053 0.00038
Cl13 -0.00012 0.00042 -0.00013
Cl14 0.00079 -0.00025 0.00034
Cl15 0.00045 -0.00001 0.00034
Cl16 -0.00048 0.00009 -0.00044
Cl17 0.00070 -0.00093 -0.00002
Cl18 -0.00004 0.00051 0.00028
Cl19 0.00056 -0.00135 -0.00038
Cl20 0.00120 0.00208 0.00159
Cl21 0.00125 0.00188 -0.00033
Cl22 0.00017 0.00069 -0.00080
Cl23 0.00000 0.00004 -0.00069
Cl24 -0.00268 0.00009 -0.00133
Cl25 0.02489 -0.00001 -0.00189
Cl26 -0.00896 -0.00015 0.00437
Cl27 0.00059 -0.00020 0.00041
Cl28 0.00083 -0.00076 0.00033
Cl29 0.00021 -0.00010 -0.00036
Cl30 -0.00080 -0.00230 0.00048
Cl31 0.00010 0.00010 0.00034
Cl32 0.00029 -0.00042 -0.00073
Cl33 0.00001 -0.00115 0.00002
Cl34 0.00036 -0.00017 -0.00041
Cl35 -0.00064 0.00043 0.00013
Cl36 0.00030 0.00003 0.00027
Ca1 -0.00136 0.00069 0.00079
Ca2 0.00036 -0.00044 -0.00034
Ca3 -0.00034 -0.00028 0.00000
Ca4 0.00051 0.00014 0.00050
Rb1 -0.00335 -0.00283 0.00035
Rb2 -0.00057 0.00141 -0.00038
Rb3 0.00005 -0.00051 -0.00083
Rb4 0.00033 -0.00074 0.00096
Rb5 0.00072 -0.00035 0.00110
Rb6 -0.00261 0.00104 -0.00121
Rb7 0.00065 -0.00158 -0.00003
Rb8 -0.00035 -0.00002 0.00007
Rb9 -0.00081 0.00022 -0.00045
Rb10 -0.00107 0.00096 -0.00075
Rb11 -0.00055 -0.00099 -0.00043
Rb12 0.00137 0.00193 -0.00007
Sr1 0.00351 -0.00045 0.00054
Sr2 -0.00461 -0.00037 -0.01053
Sr3 0.00125 -0.00071 0.00057
Sr4 -0.00049 0.00128 -0.00071
Cd1 0.00302 -0.00079 -0.00081
Cd2 0.00039 -0.00161 0.00019
Cd3 -0.00433 0.00104 0.01148
Cd4 0.00005 0.00172 -0.00027

Cl25 moved by 0.00645 0.01354 0.00000; energy -133003.391900
Cl1 -0.00059 0.00027 0.00016
Cl2 0.00033 0.00040 0.00044
Cl3 0.00052 -0.00009 -0.00064
Cl4 -0.00001 -0.00046 0.00019
Cl5 -0.00029 0.00038 -0.00021
Cl6 -0.00045 -0.00132 -0.00029
Cl7 0.00210 0.00031 0.00003
Cl8 0.00059 -0.00079 0.00201
Cl9 0.00045 -0.00051 0.00021
Cl10 -0.00064 0.00084 -0.00006
Cl11 -0.00076 0.00037 -0.00047
Cl12 0.00054 0.00071 0.00049
Cl13 -0.00057 0.00063 -0.00001
Cl14 0.00079 -0.00017 0.00028
Cl15 0.00019 0.00098 0.00032
Cl16 -0.00053 0.00025 -0.00076
Cl17 0.00064 -0.00074 0.00021
Cl18 -0.00046 0.00061 0.00025
Cl19 0.00055 -0.00143 -0.00039
Cl20 -0.00102 0.00309 0.00407
Cl21 -0.00006 0.00256 -0.00200
Cl22 0.00042 0.00065 0.00014
Cl23 0.00001 -0.00002 -0.00085
Cl24 0.00145 -0.00034 0.00064
Cl25 -0.01100 -0.01813 0.00157
Cl26 0.00457 -0.00125 -0.00129
Cl27 0.00014 -0.00054 0.00038
Cl28 0.00050 0.00165 0.00325
Cl29 0.00020 -0.00007 -0.00046
Cl30 -0.00090 0.00422 -0.00421
Cl31 0.00057 0.00070 0.00052
Cl32 0.00032 -0.00030 -0.00074
Cl33 0.00073 0.00053 0.00027
Cl34 0.00031 0.00007 -0.00031
Cl35 -0.00074 0.00084 -0.00021
Cl36 0.00066 0.00047 0.00010
Ca1 -0.00142 0.00059 0.00067
Ca2 0.00038 -0.00035 -0.00049
Ca3 -0.00017 -0.00128 -0.00041
Ca4 0.00035 -0.00225 -0.00005
Rb1 0.00294 0.00539 -0.00032
Rb2 -0.00061 0.00126 0.00006
Rb3 0.00001 -0.00079 -0.00131
Rb4 0.00069 -0.00040 0.00106
Rb5 0.00099 -0.00016 0.00112
Rb6 -0.00117 0.00187 -0.00134
Rb7 0.00064 -0.00002 -0.00021
Rb8 -0.00030 0.00018 0.00015
Rb9 -0.00066 0.00048 -0.00039
Rb10 -0.00142 0.00071 -0.00017
Rb11 -0.00085 -0.00117 -0.00068
Rb12 -0.00164 -0.00080 -0.00040
Sr1 -0.00096 0.00006 -0.00066
Sr2 0.00111 0.00132 0.00477
Sr3 0.00118 -0.00079 0.00091
Sr4 -0.00069 -0.00053 -0.00045
Cd1 -0.00008 -0.00050 0.00074
Cd2 0.00056 -0.00243 0.00053
Cd3 0.00249 0.00343 -0.00570
Cd4 0.00012 0.00182 -0.00008

Cl25 moved by -0.00645 -0.01354 0.00000; energy -133003.391900
Cl1 -0.00060 0.00030 0.00024
Cl2 -0.00044 0.00007 -0.00013
Cl3 -0.00012 -0.00018 -0.00015
Cl4 -0.00017 -0.00031 0.00007
Cl5 -0.00027 0.00051 -0.00033
Cl6 -0.00047 -0.00021 0.00086
Cl7 -0.00224 0.00199 0.00056
Cl8 -0.00055 0.00182 -0.00144
Cl9 0.00016 -0.00034 0.00035
Cl10 -0.00069 0.00077 -0.00020
Cl11 -0.00078 0.00030 -0.00052
Cl12 0.00047 0.00029 0.00067
Cl13 0.00036 -0.00056 0.00017
Cl14 0.00078 -0.00030 0.00033
Cl15 0.00054 -0.00070 0.00047
Cl16 -0.00040 -0.00020 -0.00025
Cl17 0.00079 -0.00131 -0.00035
Cl18 0.00039 -0.00041 -0.00003
Cl19 0.00055 -0.00135 -0.00043
Cl20 0.00188 -0.00351 -0.00297
Cl21 0.00142 -0.00010 0.00201
Cl22 0.00030 0.00081 -0.00024
Cl23 0.00000 0.00009 -0.00075
Cl24 -0.00097 0.00070 -0.00055
Cl25 0.01034 0.01795 -0.00074
Cl26 -0.00384 0.00125 0.00217
Cl27 0.00042 0.00015 0.00038
Cl28 -0.00005 -0.00187 -0.00183
Cl29 0.00020 -0.00005 -0.00033
Cl30 -0.00215 -0.00503 0.00356
Cl31 -0.00041 -0.00033 0.00030
Cl32 0.00025 -0.00047 -0.00074
Cl33 -0.00034 -0.00185 -0.00002
Cl34 0.00039 -0.00034 -0.00062
Cl35 -0.00057 0.00015 0.00040
Cl36 -0.00016 -0.00030 0.00033
Ca1 -0.00129 0.00078 0.00104
Ca2 0.00038 -0.00054 -0.00044
Ca3 -0.00058 0.00181 -0.00011
Ca4 0.00072 0.00158 0.00043
Rb1 -0.00407 -0.00571 0.00048
Rb2 -0.00038 0.00131 -0.00049
Rb3 0.00035 -0.00069 -0.00058
Rb4 0.00011 -0.00062 0.00060
Rb5 0.00059 -0.00028 0.00139
Rb6 0.00147 -0.00462 -0.00163
Rb7 -0.00151 0.00007 -0.00010
Rb8 -0.00056 0.00004 -0.00012
Rb9 -0.00111 0.00028 -0.00013
Rb10 -0.00086 0.00084 -0.00086
Rb11 -0.00043 -0.00106 -0.00030
Rb12 0.00214 0.00181 -0.00012
Sr1 0.00175 -0.00088 0.00005
Sr2 -0.00211 -0.00266 -0.00349
Sr3 0.00130 -0.00060 0.00037
Sr4 -0.00027 0.00243 -0.00056
Cd1 0.00174 -0.00109 -0.00014
Cd2 0.00008 -0.00007 0.00017
Cd3 -0.00157 -0.00117 0.00449
Cd4 0.00007 0.00162 -0.00021

Cl25 moved by 0.00473 0.00002 0.01423; energy -133003.391363
Cl1 -0.00062 0.00005 0.00108
Cl2 0.00013 0.00072 -0.00030
Cl3 0.00023 -0.00061 -0.00068
Cl4 -0.00014 -0.00043 0.00187
Cl5 0.00000 0.00043 0.00108
Cl6 -0.00424 -0.00060 0.00206
Cl7 0.00083 0.00110 -0.00326
Cl8 0.01106 0.00068 0.00998
Cl9 0.00064 -0.00044 0.00184
Cl10 -0.00064 0.00155 -0.00048
Cl11 -0.00075 0.00058 0.00040
Cl12 0.00069 0.00000 0.00014
Cl13 -0.00011 0.00003 -0.00057
Cl14 0.00076 -0.00024 0.00094
Cl15 0.00035 0.00016 -0.00171
Cl16 -0.00042 -0.00023 0.00061
Cl17 0.00073 -0.00074 0.00096
Cl18 0.00006 -0.00006 -0.00047
Cl19 0.00051 -0.00132 0.00041
Cl20 -0.00113 0.00851 0.00293
Cl21 0.00107 -0.00350 0.00122
Cl22 0.00130 0.00104 0.00650
Cl23 -0.00041 0.00002 0.00021
Cl24 0.00488 0.00032 0.00028
Cl25 -0.00513 0.00037 -0.09603
Cl26 -0.00729 -0.00011 -0.00036
Cl27 0.00016 -0.00020 0.00161
Cl28 0.00068 0.00428 0.00232
Cl29 0.00016 -0.00014 0.00044
Cl30 -0.00289 -0.00855 0.00223
Cl31 0.00004 0.00020 0.00027
Cl32 0.00030 -0.00032 -0.00008
Cl33 0.00017 -0.00059 -0.00165
Cl34 0.00041 0.00007 0.00043
Cl35 -0.00066 0.00014 0.00111
Cl36 0.00017 0.00003 0.00016
Ca1 -0.00138 0.00051 -0.00081
Ca2 0.00072 -0.00045 -0.00390
Ca3 -0.00048 -0.00158 0.00088
Ca4 0.00051 0.00152 0.00127
Rb1 0.00045 0.00092 0.00238
Rb2 -0.00014 0.00177 -0.00126
Rb3 -0.00003 -0.00159 -0.00238
Rb4 0.00009 0.00030 -0.00047
Rb5 0.00116 -0.00069 0.00026
Rb6 0.00119 -0.00253 0.00097
Rb7 -0.00111 0.00071 0.00229
Rb8 -0.00091 0.00055 -0.00083
Rb9 -0.00054 0.00017 -0.00112
Rb10 -0.00075 0.00102 -0.00147
Rb11 -0.00114 -0.00157 -0.00136
Rb12 -0.00042 -0.00009 0.00185
Sr1 -0.00134 -0.00040 0.00142
Sr2 0.00835 -0.00179 0.03809
Sr3 0.00130 -0.00052 -0.00110
Sr4 -0.00047 -0.00057 0.00025
Cd1 0.00081 -0.00090 0.00132
Cd2 0.00030 0.00051 0.00122
Cd3 -0.00723 0.00078 0.02985
Cd4 0.00016 0.00176 -0.00284

Cl25 moved by -0.00473 -0.00002 -0.01423; energy -133003.391345
Cl1 -0.00057 0.00053 -0.00069
Cl2 -0.00025 -0.00024 0.00060
Cl3 0.00017 0.00035 -0.00009
Cl4 -0.00005 -0.00034 -0.00161
Cl5 -0.00058 0.00046 -0.00162
Cl6 0.00337 -0.00092 -0.00148
Cl7 -0.00103 0.00121 0.00386
Cl8 -0.01070 0.00037 -0.00911
Cl9 -0.00002 -0.00041 -0.00129
Cl10 -0.00069 0.00005 0.00023
Cl11 -0.00079 0.00008 -0.00140
Cl12 0.00031 0.00099 0.00101
Cl13 -0.00010 0.00005 0.00072
Cl14 0.00082 -0.00023 -0.00033
Cl15 0.00039 0.00011 0.00251
Cl16 -0.00052 0.00029 -0.00161
Cl17 0.00069 -0.00131 -0.00112
Cl18 -0.00013 0.00027 0.00070
Cl19 0.00059 -0.00145 -0.00124
Cl20 0.00199 -0.00884 -0.00189
Cl21 0.00029 0.00600 -0.00118
Cl22 -0.00061 0.00041 -0.00674
Cl23 0.00043 0.00006 -0.00181
Cl24 -0.00446 0.00003 -0.00020
Cl25 0.00652 -0.00012 0.09748
Cl26 0.00800 0.00009 0.00118
Cl27 0.00040 -0.00019 -0.00092
Cl28 -0.00023 -0.00453 -0.00086
Cl29 0.00023 0.00001 -0.00123
Cl30 -0.00018 0.00768 -0.00295
Cl31 0.00012 0.00016 0.00054
Cl32 0.00027 -0.00045 -0.00141
Cl33 0.00021 -0.00075 0.00190
Cl34 0.00029 -0.00034 -0.00136
Cl35 -0.00065 0.00085 -0.00093
Cl36 0.00033 0.00013 0.00028
Ca1 -0.00133 0.00085 0.00253
Ca2 0.00003 -0.00043 0.00300
Ca3 -0.00027 0.00211 -0.00138
Ca4 0.00056 -0.00219 -0.00087
Rb1 -0.00191 -0.00169 -0.00221
Rb2 -0.00086 0.00079 0.00083
Rb3 0.00039 0.00010 0.00050
Rb4 0.00072 -0.00130 0.00213
Rb5 0.00042 0.00026 0.00224
Rb6 -0.00099 -0.00015 -0.00395
Rb7 0.00023 -0.00066 -0.00261
Rb8 0.00006 -0.00035 0.00087
Rb9 -0.00123 0.00059 0.00061
Rb10 -0.00154 0.00054 0.00045
Rb11 -0.00014 -0.00065 0.00039
Rb12 0.00090 0.00110 -0.00237
Sr1 0.00210 -0.00042 -0.00198
Sr2 -0.01013 0.00049 -0.03994
Sr3 0.00119 -0.00088 0.00238
Sr4 -0.00049 0.00247 -0.00129
Cd1 0.00086 -0.00069 -0.00076
Cd2 0.00034 -0.00302 -0.00054
Cd3 0.00716 0.00139 -0.02856
Cd4 0.00005 0.00169 0.00257

Cl26 moved by 0.01500 0.00000 0.00000; energy -133003.391270
Cl1 -0.00057 -0.00001 -0.00002
Cl2 0.00169 -0.00463 -0.00039
Cl3 0.00024 -0.00055 -0.00006
Cl4 -0.00004 -0.00039 0.00048
Cl5 0.00089 0.00041 -0.00029
Cl6 0.00043 -0.00079 0.00033
Cl7 0.00282 0.00120 0.00423
Cl8 0.00587 0.00050 -0.00086
Cl9 0.00094 -0.00041 -0.00419
Cl10 -0.00063 0.00127 0.00017
Cl11 -0.00072 0.00065 -0.00072
Cl12 0.00251 0.00538 -0.00007
Cl13 0.00006 -0.00012 -0.00001
Cl14 0.00079 -0.00021 0.00034
Cl15 0.00040 0.00071 0.00028
Cl16 -0.00046 0.00006 -0.00040
Cl17 0.00066 -0.00048 -0.00003
Cl18 -0.00004 0.00004 0.00015
Cl19 0.00061 -0.00071 -0.00009
Cl20 0.00390 0.00986 0.00142
Cl21 0.00054 0.00169 -0.00020
Cl22 0.00029 0.00071 -0.00054
Cl23 -0.00103 0.00000 -0.00059
Cl24 -0.00104 0.00013 0.00076
Cl25 0.00927 0.00042 -0.01080
Cl26 -0.10535 -0.00012 -0.00462
Cl27 0.00170 0.00011 0.01003
Cl28 0.00005 -0.00054 0.00049
Cl29 0.00026 -0.00067 -0.00008
Cl30 0.00251 -0.01105 0.00104
Cl31 0.00022 0.00031 0.00039
Cl32 0.00028 -0.00035 -0.00075
Cl33 0.00011 -0.00109 0.00000
Cl34 0.00035 -0.00013 -0.00038
Cl35 -0.00062 -0.00013 0.00024
Cl36 0.00025 0.00013 0.00026
Ca1 -0.00136 0.00026 0.00083
Ca2 -0.00002 -0.00042 0.00134
Ca3 -0.00018 -0.00419 -0.00013
Ca4 0.00074 0.00420 0.00056
Rb1 -0.00226 -0.00063 0.00007
Rb2 -0.00051 0.00125 -0.00031
Rb3 -0.00080 -0.00068 -0.00098
Rb4 -0.00066 -0.00071 0.00092
Rb5 0.00079 -0.00018 0.00117
Rb6 -0.00138 -0.00111 -0.00149
Rb7 0.00133 0.00083 -0.00057
Rb8 -0.00043 0.00013 -0.00009
Rb9 0.00059 0.00072 0.00017
Rb10 0.00047 0.00047 -0.00016
Rb11 -0.00062 -0.00114 -0.00061
Rb12 0.00195 -0.00015 -0.00061
Sr1 0.03334 -0.00111 -0.00589
Sr2 0.00072 -0.00070 0.00326
Sr3 0.00127 -0.00032 0.00054
Sr4 -0.00048 0.00138 -0.00059
Cd1 0.00093 -0.00083 -0.00200
Cd2 0.00032 -0.00175 0.00028
Cd3 0.03968 0.00172 0.01161
Cd4 -0.00060 0.00180 -0.00287

Cl26 moved by -0.01500 0.00000 0.00000; energy -133003.391264
Cl1 -0.00062 0.00059 0.00042
Cl2 -0.00181 0.00514 0.00071
Cl3 0.00017 0.00029 -0.00073
Cl4 -0.00014 -0.00038 -0.00021
Cl5 -0.00147 0.00049 -0.00025
Cl6 -0.00134 -0.00074 0.00024
Cl7 -0.00300 0.00111 -0.00369
Cl8 -0.00598 0.00055 0.00146
Cl9 -0.00031 -0.00045 0.00477
Cl10 -0.00070 0.00033 -0.00043
Cl11 -0.00082 0.00001 -0.00027
Cl12 -0.00151 -0.00443 0.00123
Cl13 -0.00027 0.00019 0.00016
Cl14 0.00078 -0.00025 0.00027
Cl15 0.00034 -0.00043 0.00050
Cl16 -0.00047 0.00000 -0.00060
Cl17 0.00076 -0.00157 -0.00012
Cl18 -0.00004 0.00016 0.00007
Cl19 0.00049 -0.00206 -0.00073
Cl20 -0.00299 -0.01012 -0.00036
Cl21 0.00082 0.00077 0.00024
Cl22 0.00042 0.00075 0.00041
Cl23 0.00104 0.00007 -0.00100
Cl24 0.00153 0.00022 -0.00064
Cl25 -0.00917 -0.00011 0.01144
Cl26 0.10512 -0.00002 0.00368
Cl27 -0.00116 -0.00050 -0.00918
Cl28 0.00040 0.00033 0.00098
Cl29 0.00013 0.00054 -0.00071
Cl30 -0.00552 0.01010 -0.00176
Cl31 -0.00006 0.00006 0.00043
Cl32 0.00029 -0.00042 -0.00073
Cl33 0.00028 -0.00024 0.00024
Cl34 0.00034 -0.00014 -0.00055
Cl35 -0.00069 0.00112 -0.00005
Cl36 0.00026 0.00004 0.00018
Ca1 -0.00135 0.00111 0.00088
Ca2 0.00078 -0.00046 -0.00227
Ca3 -0.00057 0.00472 -0.00038
Ca4 0.00033 -0.00487 -0.00017
Rb1 0.00080 -0.00017 0.00012
Rb2 -0.00049 0.00132 -0.00012
Rb3 0.00116 -0.00081 -0.00091
Rb4 0.00147 -0.00030 0.00074
Rb5 0.00080 -0.00025 0.00133
Rb6 0.00158 -0.00154 -0.00147
Rb7 -0.00220 -0.00079 0.00026
Rb8 -0.00044 0.00009 0.00012
Rb9 -0.00237 0.00005 -0.00067
Rb10 -0.00276 0.00107 -0.00085
Rb11 -0.00066 -0.00109 -0.00037
Rb12 -0.00147 0.00116 0.00010
Sr1 -0.03525 0.00035 0.00589
Sr2 -0.00176 -0.00068 -0.00218
Sr3 0.00122 -0.00107 0.00073
Sr4 -0.00047 0.00051 -0.00043
Cd1 0.00070 -0.00076 0.00261
Cd2 0.00032 -0.00074 0.00041
Cd3 -0.03527 0.00053 -0.01141
Cd4 0.00079 0.00165 0.00257

Cl26 moved by 0.00645 0.01354 0.00000; energy -133003.391791
Cl1 -0.00062 0.00015 0.00015
Cl2 -0.00154 -0.00007 0.00029
Cl3 0.00010 -0.00035 -0.00039
Cl4 -0.00007 -0.00044 0.00029
Cl5 0.00025 0.00035 -0.00027
Cl6 -0.00007 -0.00085 0.00030
Cl7 0.00120 0.00063 0.00198
Cl8 0.00250 0.00006 -0.00019
Cl9 0.00057 -0.00117 -0.00163
Cl10 -0.00046 0.00100 0.00020
Cl11 -0.00072 0.00046 -0.00065
Cl12 0.00363 0.00429 -0.00013
Cl13 -0.00021 0.00096 0.00023
Cl14 0.00078 -0.00017 0.00034
Cl15 0.00070 0.00106 0.00026
Cl16 -0.00045 0.00010 -0.00051
Cl17 0.00073 -0.00036 0.00004
Cl18 0.00000 0.00061 -0.00016
Cl19 0.00061 -0.00112 -0.00022
Cl20 0.00583 0.00882 0.00176
Cl21 0.00081 0.00146 -0.00028
Cl22 0.00033 0.00066 -0.00027
Cl23 -0.00046 -0.00004 -0.00070
Cl24 -0.00034 -0.00047 0.00032
Cl25 0.00404 -0.00106 -0.00447
Cl26 -0.04508 -0.01786 -0.00185
Cl27 0.00098 -0.00097 0.00485
Cl28 -0.00004 -0.00030 0.00083
Cl29 0.00019 -0.00041 -0.00032
Cl30 -0.00386 -0.00047 -0.00087
Cl31 0.00033 0.00113 0.00040
Cl32 0.00031 -0.00019 -0.00081
Cl33 -0.00013 -0.00016 0.00011
Cl34 0.00034 -0.00008 -0.00043
Cl35 -0.00073 0.00070 0.00004
Cl36 0.00028 0.00025 0.00031
Ca1 -0.00144 0.00036 0.00079
Ca2 0.00021 -0.00032 0.00031
Ca3 -0.00050 -0.00437 -0.00011
Ca4 0.00082 -0.00107 0.00033
Rb1 -0.00147 -0.00056 0.00043
Rb2 -0.00051 0.00126 -0.00025
Rb3 -0.00035 -0.00071 -0.00135
Rb4 0.00004 -0.00056 0.00126
Rb5 0.00080 -0.00021 0.00121
Rb6 -0.00048 -0.00129 -0.00184
Rb7 0.00023 0.00440 -0.00246
Rb8 -0.00042 0.00013 0.00002
Rb9 -0.00018 -0.00009 -0.00152
Rb10 -0.00048 0.00005 0.00119
Rb11 -0.00064 -0.00111 -0.00060
Rb12 0.00124 0.00411 0.00194
Sr1 0.01419 0.00134 -0.00263
Sr2 0.00000 -0.00023 0.00175
Sr3 0.00130 -0.00067 0.00066
Sr4 -0.00014 0.00076 -0.00062
Cd1 0.00087 -0.00050 -0.00071
Cd2 -0.00002 -0.00182 0.00029
Cd3 0.01742 0.00311 0.00471
Cd4 -0.00022 0.00186 -0.00141

Cl26 moved by -0.00645 -0.01354 0.00000; energy -133003.391788
Cl1 -0.00057 0.00042 0.00025
Cl2 0.00143 0.00053 0.00002
Cl3 0.00030 0.00008 -0.00039
Cl4 -0.00011 -0.00033 -0.00002
Cl5 -0.00083 0.00054 -0.00027
Cl6 -0.00084 -0.00068 0.00027
Cl7 -0.00135 0.00169 -0.00139
Cl8 -0.00243 0.00099 0.00078
Cl9 0.00005 0.00033 0.00218
Cl10 -0.00087 0.00061 -0.00046
Cl11 -0.00082 0.00021 -0.00034
Cl12 -0.00271 -0.00335 0.00130
Cl13 -0.00002 -0.00089 -0.00007
Cl14 0.00079 -0.00029 0.00027
Cl15 0.00003 -0.00079 0.00052
Cl16 -0.00049 -0.00005 -0.00049
Cl17 0.00069 -0.00169 -0.00018
Cl18 -0.00007 -0.00040 0.00037
Cl19 0.00049 -0.00166 -0.00060
Cl20 -0.00479 -0.00907 -0.00068
Cl21 0.00056 0.00099 0.00032
Cl22 0.00038 0.00080 0.00014
Cl23 0.00047 0.00012 -0.00090
Cl24 0.00082 0.00082 -0.00022
Cl25 -0.00414 0.00133 0.00537
Cl26 0.04550 0.01780 0.00286
Cl27 -0.00044 0.00057 -0.00413
Cl28 0.00050 0.00010 0.00063
Cl29 0.00020 0.00029 -0.00047
Cl30 0.00083 -0.00025 0.00013
Cl31 -0.00016 -0.00076 0.00041
Cl32 0.00026 -0.00058 -0.00068
Cl33 0.00052 -0.00118 0.00014
Cl34 0.00036 -0.00019 -0.00050
Cl35 -0.00058 0.00029 0.00014
Cl36 0.00023 -0.00009 0.00012
Ca1 -0.00127 0.00101 0.00091
Ca2 0.00055 -0.00056 -0.00124
Ca3 -0.00025 0.00490 -0.00040
Ca4 0.00025 0.00040 0.00005
Rb1 0.00001 -0.00022 -0.00025
Rb2 -0.00049 0.00132 -0.00019
Rb3 0.00070 -0.00077 -0.00054
Rb4 0.00077 -0.00046 0.00040
Rb5 0.00079 -0.00023 0.00129
Rb6 0.00069 -0.00138 -0.00112
Rb7 -0.00111 -0.00413 0.00197
Rb8 -0.00044 0.00009 0.00001
Rb9 -0.00158 0.00086 0.00101
Rb10 -0.00181 0.00149 -0.00222
Rb11 -0.00064 -0.00113 -0.00037
Rb12 -0.00076 -0.00331 -0.00265
Sr1 -0.01367 -0.00203 0.00208
Sr2 -0.00108 -0.00115 -0.00069
Sr3 0.00118 -0.00072 0.00062
Sr4 -0.00081 0.00113 -0.00040
Cd1 0.00078 -0.00109 0.00130
Cd2 0.00065 -0.00067 0.00041
Cd3 -0.01609 -0.00116 -0.00558
Cd4 0.00042 0.00158 0.00113

Cl26 moved by 0.00473 0.00002 0.01423; energy -133003.391814
Cl1 -0.00066 0.00045 0.00051
Cl2 0.00025 -0.00105 -0.00094
Cl3 0.00043 -0.00056 0.00004
Cl4 0.00005 -0.00042 0.00154
Cl5 0.00042 0.00043 0.00016
Cl6 -0.00028 -0.00076 0.00071
Cl7 0.00206 0.00116 0.00133
Cl8 0.00136 0.00052 -0.00060
Cl9 -0.00184 -0.00042 0.00147
Cl10 -0.00044 0.00131 0.00029
Cl11 -0.00082 0.00016 -0.00021
Cl12 0.00086 0.00175 -0.00053
Cl13 0.00000 -0.00024 -0.00046
Cl14 0.00077 -0.00020 0.00057
Cl15 0.00056 0.00059 -0.00021
Cl16 -0.00045 0.00004 0.00020
Cl17 0.00076 -0.00073 -0.00019
Cl18 -0.00007 -0.00022 0.00038
Cl19 0.00065 -0.00061 0.00017
Cl20 0.00248 0.00524 -0.00032
Cl21 0.00043 0.00105 0.00027
Cl22 0.00018 0.00074 0.00085
Cl23 -0.00055 0.00001 -0.00007
Cl24 0.00046 0.00016 0.00351
Cl25 -0.00083 0.00016 -0.00258
Cl26 -0.03747 -0.00065 -0.02215
Cl27 0.00330 0.00017 0.01060
Cl28 -0.00004 0.00002 0.00099
Cl29 0.00031 -0.00078 0.00020
Cl30 0.00100 -0.00635 -0.00094
Cl31 0.00012 0.00020 0.00008
Cl32 0.00028 -0.00048 -0.00055
Cl33 -0.00006 -0.00063 -0.00045
Cl34 0.00037 -0.00012 0.00015
Cl35 -0.00070 0.00030 0.00004
Cl36 0.00024 0.00016 0.00045
Ca1 -0.00133 0.00046 0.00036
Ca2 0.00055 -0.00044 -0.00160
Ca3 -0.00022 -0.00152 0.00068
Ca4 0.00060 0.00157 0.00119
Rb1 -0.00123 -0.00015 0.00050
Rb2 -0.00049 0.00124 -0.00083
Rb3 -0.00029 -0.00102 -0.00085
Rb4 -0.00002 -0.00030 0.00094
Rb5 0.00079 -0.00016 0.00068
Rb6 -0.00041 -0.00159 -0.00104
Rb7 0.00031 -0.00158 0.00229
Rb8 -0.00044 0.00020 -0.00062
Rb9 -0.00031 -0.00101 -0.00083
Rb10 -0.00057 0.00222 -0.00114
Rb11 -0.00064 -0.00122 -0.00116
Rb12 0.00108 0.00240 0.00256
Sr1 0.00278 -0.00043 0.00215
Sr2 0.00082 -0.00066 -0.00002
Sr3 0.00124 -0.00049 0.00004
Sr4 -0.00053 0.00108 -0.00095
Cd1 -0.00026 -0.00083 -0.00175
Cd2 0.00039 -0.00145 -0.00005
Cd3 0.02564 0.00149 0.00895
Cd4 -0.00058 0.00181 -0.00384

Cl26 moved by -0.00473 -0.00002 -0.01423; energy -133003.391801
Cl1 -0.00054 0.00012 -0.00011
Cl2 -0.00035 0.00151 0.00125
Cl3 -0.00003 0.00030 -0.00083
Cl4 -0.00024 -0.00035 -0.00128
Cl5 -0.00098 0.00047 -0.00069
Cl6 -0.00063 -0.00076 -0.00013
Cl7 -0.00225 0.00116 -0.00074
Cl8 -0.00127 0.00053 0.00118
Cl9 0.00242 -0.00044 -0.00089
Cl10 -0.00089 0.00028 -0.00055
Cl11 -0.00072 0.00050 -0.00078
Cl12 0.00016 -0.00074 0.00169
Cl13 -0.00021 0.00032 0.00062
Cl14 0.00081 -0.00026 0.00003
Cl15 0.00017 -0.00032 0.00101
Cl16 -0.00049 0.00002 -0.00121
Cl17 0.00067 -0.00132 0.00004
Cl18 0.00000 0.00043 -0.00017
Cl19 0.00045 -0.00215 -0.00099
Cl20 -0.00159 -0.00565 0.00135
Cl21 0.00093 0.00140 -0.00023
Cl22 0.00053 0.00072 -0.00098
Cl23 0.00056 0.00006 -0.00152
Cl24 0.00000 0.00020 -0.00352
Cl25 0.00071 0.00014 0.00354
Cl26 0.03678 0.00064 0.02307
Cl27 -0.00266 -0.00054 -0.00963
Cl28 0.00050 -0.00023 0.00048
Cl29 0.00009 0.00064 -0.00099
Cl30 -0.00403 0.00555 0.00018
Cl31 0.00003 0.00016 0.00074
Cl32 0.00029 -0.00029 -0.00094
Cl33 0.00044 -0.00071 0.00070
Cl34 0.00033 -0.00014 -0.00108
Cl35 -0.00061 0.00069 0.00014
Cl36 0.00026 0.00001 -0.00001
Ca1 -0.00138 0.00090 0.00135
Ca2 0.00021 -0.00044 0.00068
Ca3 -0.00053 0.00204 -0.00119
Ca4 0.00047 -0.00224 -0.00081
Rb1 -0.00022 -0.00064 -0.00032
Rb2 -0.00050 0.00133 0.00039
Rb3 0.00065 -0.00047 -0.00102
Rb4 0.00082 -0.00071 0.00073
Rb5 0.00080 -0.00028 0.00182
Rb6 0.00062 -0.00107 -0.00193
Rb7 -0.00117 0.00174 -0.00266
Rb8 -0.00042 0.00002 0.00065
Rb9 -0.00145 0.00177 0.00033
Rb10 -0.00171 -0.00067 0.00013
Rb11 -0.00065 -0.00101 0.00018
Rb12 -0.00059 -0.00152 -0.00316
Sr1 -0.00181 -0.00040 -0.00278
Sr2 -0.00192 -0.00072 0.00107
Sr3 0.00124 -0.00089 0.00124
Sr4 -0.00042 0.00081 -0.00008
Cd1 0.00194 -0.00076 0.00235
Cd2 0.00025 -0.00104 0.00075
Cd3 -0.02364 0.00071 -0.01000
Cd4 0.00077 0.00164 0.00353

Cl27 moved by 0.01500 0.00000 0.00000; energy -133003.391852
Cl1 -0.00011 0.00029 0.00004
Cl2 0.00038 0.00025 0.00031
Cl3 0.00020 -0.00012 -0.00039
Cl4 -0.00032 -0.00039 0.00020
Cl5 0.00663 0.00030 0.00311
Cl6 -0.00050 -0.00076 0.00017
Cl7 0.00014 0.00115 0.00016
Cl8 0.00830 0.00040 -0.00387
Cl9 0.00372 -0.00033 0.00015
Cl10 -0.00067 0.00078 -0.00012
Cl11 -0.00034 0.00035 -0.00064
Cl12 0.00091 0.00048 0.00072
Cl13 -0.00012 -0.00002 0.00013
Cl14 0.00076 -0.00028 0.00026
Cl15 0.00038 0.00020 0.00039
Cl16 -0.00048 0.00000 -0.00050
Cl17 0.00057 -0.00119 -0.00007
Cl18 -0.00004 0.00008 0.00012
Cl19 -0.00028 -0.00009 0.00034
Cl20 -0.00038 0.00099 -0.00020
Cl21 0.00068 0.00124 0.00001
Cl22 0.00068 0.00073 0.00006
Cl23 0.00165 0.00012 -0.00377
Cl24 0.00028 0.00018 0.00017
Cl25 -0.00036 0.00014 0.00043
Cl26 0.00179 0.00009 0.00308
Cl27 -0.02741 0.00222 0.00286
Cl28 0.00022 -0.00011 0.00073
Cl29 -0.00060 -0.00144 0.00036
Cl30 -0.00226 -0.00173 -0.00101
Cl31 0.00009 0.00054 0.00053
Cl32 0.00030 0.00002 -0.00088
Cl33 0.00018 -0.00070 0.00012
Cl34 0.00036 -0.00006 -0.00046
Cl35 -0.00044 -0.00002 0.00011
Cl36 0.00025 0.00006 0.00021
Ca1 -0.00138 0.00033 0.00104
Ca2 -0.00237 -0.00043 0.00026
Ca3 -0.00039 -0.00006 -0.00042
Ca4 0.00051 -0.00001 -0.00003
Rb1 -0.00078 -0.00054 0.00025
Rb2 -0.00042 0.00148 -0.00008
Rb3 -0.00033 -0.00224 -0.00097
Rb4 -0.00053 0.00091 0.00081
Rb5 0.00087 -0.00042 0.00138
Rb6 0.00006 -0.00119 -0.00133
Rb7 -0.00036 0.00021 -0.00028
Rb8 -0.00048 -0.00004 -0.00015
Rb9 0.00306 -0.00362 -0.00023
Rb10 0.00153 0.00319 -0.00041
Rb11 -0.00068 -0.00099 -0.00065
Rb12 0.00029 0.00032 -0.00038
Sr1 -0.00225 -0.00040 -0.00086
Sr2 -0.00052 -0.00069 0.00057
Sr3 0.00122 -0.00038 0.00086
Sr4 -0.00048 0.00094 -0.00051
Cd1 0.00084 -0.00079 0.00026
Cd2 0.00032 -0.00125 0.00035
Cd3 0.00432 0.00072 -0.01026
Cd4 0.00378 0.00159 0.00792

Cl27 moved by -0.01500 0.00000 0.00000; energy -133003.391842
Cl1 -0.00108 0.00029 0.00036
Cl2 -0.00050 0.00023 0.00000
Cl3 0.00021 -0.00015 -0.00040
Cl4 0.00014 -0.00038 0.00007
Cl5 -0.00710 0.00060 -0.00356
Cl6 -0.00041 -0.00076 0.00041
Cl7 -0.00028 0.00116 0.00043
Cl8 -0.00809 0.00065 0.00435
Cl9 -0.00321 -0.00053 0.00042
Cl10 -0.00067 0.00082 -0.00014
Cl11 -0.00120 0.00031 -0.00035
Cl12 0.00009 0.00051 0.00043
Cl13 -0.00009 0.00010 0.00003
Cl14 0.00081 -0.00018 0.00035
Cl15 0.00035 0.00008 0.00040
Cl16 -0.00046 0.00005 -0.00050
Cl17 0.00085 -0.00086 -0.00008
Cl18 -0.00003 0.00013 0.00010
Cl19 0.00137 -0.00272 -0.00118
Cl20 0.00126 -0.00144 0.00126
Cl21 0.00068 0.00122 0.00003
Cl22 0.00003 0.00073 -0.00018
Cl23 -0.00164 -0.00005 0.00222
Cl24 0.00019 0.00018 -0.00009
Cl25 0.00026 0.00016 0.00048
Cl26 -0.00108 -0.00012 -0.00224
Cl27 0.02833 -0.00269 -0.00207
Cl28 0.00023 -0.00009 0.00074
Cl29 0.00098 0.00135 -0.00117
Cl30 -0.00079 0.00099 0.00029
Cl31 0.00007 -0.00018 0.00029
Cl32 0.00027 -0.00080 -0.00060
Cl33 0.00020 -0.00063 0.00013
Cl34 0.00033 -0.00021 -0.00047
Cl35 -0.00087 0.00102 0.00007
Cl36 0.00025 0.00010 0.00023
Ca1 -0.00133 0.00104 0.00067
Ca2 0.00313 -0.00045 -0.00120
Ca3 -0.00036 0.00060 -0.00009
Ca4 0.00056 -0.00067 0.00043
Rb1 -0.00068 -0.00025 -0.00006
Rb2 -0.00058 0.00109 -0.00035
Rb3 0.00072 0.00077 -0.00092
Rb4 0.00134 -0.00192 0.00085
Rb5 0.00072 -0.00001 0.00112
Rb6 0.00015 -0.00147 -0.00163
Rb7 -0.00051 -0.00017 -0.00003
Rb8 -0.00038 0.00025 0.00019
Rb9 -0.00494 0.00459 -0.00029
Rb10 -0.00389 -0.00178 -0.00063
Rb11 -0.00060 -0.00125 -0.00033
Rb12 0.00020 0.00070 -0.00013
Sr1 0.00303 -0.00043 0.00027
Sr2 -0.00055 -0.00069 0.00049
Sr3 0.00126 -0.00103 0.00041
Sr4 -0.00048 0.00095 -0.00051
Cd1 0.00082 -0.00080 0.00033
Cd2 0.00032 -0.00124 0.00035
Cd3 -0.00366 0.00147 0.00922
Cd4 -0.00374 0.00185 -0.00822

Cl27 moved by 0.00645 0.01354 0.00000; energy -133003.391891
Cl1 -0.00054 0.00038 0.00031
Cl2 -0.00003 0.00036 0.00003
Cl3 0.00020 -0.00016 -0.00034
Cl4 -0.00019 -0.00071 0.00017
Cl5 0.00256 -0.00066 0.00111
Cl6 -0.00048 -0.00082 0.00024
Cl7 0.00002 0.00108 0.00028
Cl8 0.00321 -0.00078 -0.00139
Cl9 0.00191 -0.00104 0.00018
Cl10 -0.00067 0.00081 -0.00015
Cl11 -0.00046 0.00050 -0.00071
Cl12 0.00082 0.00070 0.00078
Cl13 -0.00057 0.00044 0.00004
Cl14 0.00037 0.00015 0.00035
Cl15 0.00043 0.00042 0.00015
Cl16 -0.00043 0.00023 -0.00070
Cl17 0.00076 -0.00033 -0.00010
Cl18 -0.00005 0.00015 0.00011
Cl19 0.00087 0.00242 0.00345
Cl20 0.00074 0.00339 -0.00324
Cl21 0.00068 0.00123 -0.00002
Cl22 0.00050 0.00065 -0.00001
Cl23 0.00076 -0.00085 -0.00217
Cl24 0.00026 0.00012 0.00012
Cl25 -0.00017 -0.00020 0.00044
Cl26 0.00125 -0.00087 0.00184
Cl27 -0.00922 -0.01985 0.00078
Cl28 0.00022 -0.00010 0.00078
Cl29 -0.00082 0.00272 -0.00350
Cl30 -0.00255 0.00262 0.00245
Cl31 0.00052 0.00103 0.00057
Cl32 0.00070 0.00051 -0.00094
Cl33 0.00024 -0.00041 0.00037
Cl34 0.00044 0.00019 -0.00020
Cl35 -0.00099 0.00123 0.00004
Cl36 0.00024 0.00013 0.00022
Ca1 -0.00159 -0.00098 0.00083
Ca2 -0.00082 -0.00012 -0.00010
Ca3 -0.00058 -0.00139 -0.00016
Ca4 0.00068 -0.00178 0.00017
Rb1 -0.00098 -0.00044 0.00034
Rb2 -0.00026 0.00142 -0.00043
Rb3 -0.00146 -0.00192 -0.00092
Rb4 0.00140 -0.00059 0.00086
Rb5 0.00060 -0.00030 0.00155
Rb6 0.00028 -0.00128 -0.00163
Rb7 -0.00020 0.00015 0.00004
Rb8 -0.00068 0.00008 -0.00026
Rb9 -0.00301 0.00420 -0.00025
Rb10 0.00225 0.00577 -0.00030
Rb11 -0.00046 -0.00106 -0.00036
Rb12 0.00007 0.00041 -0.00054
Sr1 -0.00078 -0.00004 -0.00055
Sr2 -0.00053 -0.00058 0.00052
Sr3 0.00141 -0.00202 0.00071
Sr4 -0.00042 0.00084 -0.00075
Cd1 0.00083 -0.00071 0.00025
Cd2 0.00038 -0.00133 0.00056
Cd3 0.00185 0.00314 -0.00355
Cd4 0.00150 0.00390 0.00262

Cl27 moved by -0.00645 -0.01354 0.00000; energy -133003.391889
Cl1 -0.00065 0.00019 0.00009
Cl2 -0.00008 0.00011 0.00027
Cl3 0.00020 -0.00011 -0.00044
Cl4 0.00001 -0.00006 0.00010
Cl5 -0.00316 0.00154 -0.00164
Cl6 -0.00044 -0.00070 0.00033
Cl7 -0.00017 0.00123 0.00032
Cl8 -0.00316 0.00181 0.00199
Cl9 -0.00131 0.00019 0.00038
Cl10 -0.00066 0.00080 -0.00010
Cl11 -0.00108 0.00017 -0.00028
Cl12 0.00018 0.00030 0.00037
Cl13 0.00035 -0.00036 0.00011
Cl14 0.00121 -0.00061 0.00026
Cl15 0.00030 -0.00014 0.00064
Cl16 -0.00051 -0.00017 -0.00030
Cl17 0.00066 -0.00172 -0.00005
Cl18 -0.00002 0.00005 0.00011
Cl19 0.00023 -0.00517 -0.00420
Cl20 0.00015 -0.00379 0.00422
Cl21 0.00069 0.00122 0.00006
Cl22 0.00021 0.00081 -0.00012
Cl23 -0.00073 0.00093 0.00056
Cl24 0.00021 0.00023 -0.00003
Cl25 0.00008 0.00050 0.00047
Cl26 -0.00054 0.00085 -0.00096
Cl27 0.01033 0.01990 -0.00005
Cl28 0.00024 -0.00011 0.00069
Cl29 0.00123 -0.00286 0.00276
Cl30 -0.00048 -0.00340 -0.00323
Cl31 -0.00036 -0.00067 0.00024
Cl32 -0.00012 -0.00128 -0.00054
Cl33 0.00015 -0.00092 -0.00013
Cl34 0.00026 -0.00046 -0.00073
Cl35 -0.00032 -0.00024 0.00014
Cl36 0.00026 0.00003 0.00022
Ca1 -0.00112 0.00234 0.00087
Ca2 0.00159 -0.00076 -0.00083
Ca3 -0.00016 0.00192 -0.00034
Ca4 0.00039 0.00111 0.00023
Rb1 -0.00048 -0.00034 -0.00016
Rb2 -0.00074 0.00116 -0.00001
Rb3 0.00185 0.00048 -0.00096
Rb4 -0.00059 -0.00043 0.00081
Rb5 0.00098 -0.00014 0.00095
Rb6 -0.00007 -0.00138 -0.00133
Rb7 -0.00067 -0.00012 -0.00034
Rb8 -0.00018 0.00014 0.00029
Rb9 0.00114 -0.00338 -0.00027
Rb10 -0.00486 -0.00466 -0.00074
Rb11 -0.00082 -0.00117 -0.00062
Rb12 0.00042 0.00061 0.00003
Sr1 0.00157 -0.00079 -0.00006
Sr2 -0.00055 -0.00080 0.00055
Sr3 0.00107 0.00063 0.00056
Sr4 -0.00054 0.00105 -0.00027
Cd1 0.00083 -0.00088 0.00034
Cd2 0.00025 -0.00116 0.00014
Cd3 -0.00110 -0.00100 0.00271
Cd4 -0.00139 -0.00051 -0.00308

Cl27 moved by 0.00473 0.00002 0.01423; energy -133003.391474
Cl1 -0.00051 0.00085 -0.00025
Cl2 0.00013 -0.00032 -0.00015
Cl3 0.00024 0.00001 0.00056
Cl4 -0.00011 -0.00045 0.00185
Cl5 0.01170 0.00020 0.00176
Cl6 -0.00062 -0.00076 0.00147
Cl7 0.00014 0.00118 0.00198
Cl8 -0.00844 0.00056 0.00006
Cl9 0.00145 -0.00039 -0.00316
Cl10 -0.00062 0.00062 0.00079
Cl11 -0.00072 -0.00025 -0.00106
Cl12 0.00071 0.00104 0.00023
Cl13 -0.00014 0.00000 0.00004
Cl14 0.00072 -0.00016 0.00024
Cl15 0.00038 -0.00017 0.00172
Cl16 -0.00040 -0.00025 0.00070
Cl17 0.00066 -0.00109 -0.00233
Cl18 -0.00006 0.00004 0.00085
Cl19 0.00136 0.00881 0.00327
Cl20 -0.00080 -0.00910 0.00371
Cl21 0.00065 0.00115 0.00094
Cl22 0.00021 0.00076 0.00169
Cl23 -0.00900 -0.00027 0.00491
Cl24 0.00058 0.00019 0.00140
Cl25 -0.00018 0.00016 0.00175
Cl26 0.00981 0.00038 0.00826
Cl27 -0.00681 -0.00004 -0.08023
Cl28 0.00018 -0.00001 0.00166
Cl29 0.00098 -0.00992 0.00315
Cl30 -0.00274 0.00808 0.00201
Cl31 0.00006 0.00026 -0.00021
Cl32 0.00033 -0.00018 -0.00157
Cl33 0.00018 -0.00035 0.00128
Cl34 0.00037 0.00025 0.00070
Cl35 -0.00063 0.00039 -0.00203
Cl36 0.00018 0.00011 0.00095
Ca1 -0.00136 -0.00167 0.00225
Ca2 0.00011 -0.00031 0.00144
Ca3 -0.00038 0.00237 0.00076
Ca4 0.00050 -0.00234 0.00113
Rb1 -0.00031 -0.00011 -0.00093
Rb2 -0.00012 0.00063 -0.00166
Rb3 -0.00003 -0.00116 0.00223
Rb4 0.00013 -0.00010 0.00347
Rb5 0.00112 0.00046 -0.00005
Rb6 0.00048 -0.00161 -0.00256
Rb7 -0.00077 0.00083 -0.00169
Rb8 -0.00088 -0.00026 -0.00112
Rb9 0.00043 -0.00096 0.00223
Rb10 -0.00029 0.00159 0.00240
Rb11 -0.00102 -0.00075 -0.00168
Rb12 -0.00007 -0.00029 -0.00163
Sr1 -0.00118 -0.00041 0.00066
Sr2 -0.00049 -0.00073 -0.00248
Sr3 0.00129 0.00127 0.00174
Sr4 -0.00037 0.00078 -0.00250
Cd1 0.00069 -0.00076 -0.00282
Cd2 0.00028 -0.00110 -0.00165
Cd3 -0.00244 0.00182 0.02061
Cd4 0.00542 0.00147 0.02484

Cl27 moved by -0.00473 -0.00002 -0.01423; energy -133003.391466
Cl1 -0.00068 -0.00028 0.00065
Cl2 -0.00025 0.00079 0.00046
Cl3 0.00016 -0.00028 -0.00135
Cl4 -0.00009 -0.00032 -0.00163
Cl5 -0.01203 0.00069 -0.00226
Cl6 -0.00029 -0.00076 -0.00089
Cl7 -0.00029 0.00113 -0.00138
Cl8 0.00853 0.00049 0.00058
Cl9 -0.00082 -0.00046 0.00372
Cl10 -0.00072 0.00098 -0.00105
Cl11 -0.00082 0.00091 0.00006
Cl12 0.00030 -0.00004 0.00093
Cl13 -0.00008 0.00008 0.00012
Cl14 0.00085 -0.00030 0.00036
Cl15 0.00035 0.00044 -0.00093
Cl16 -0.00053 0.00030 -0.00170
Cl17 0.00076 -0.00097 0.00218
Cl18 -0.00001 0.00016 -0.00064
Cl19 -0.00025 -0.01139 -0.00404
Cl20 0.00171 0.00879 -0.00269
Cl21 0.00072 0.00130 -0.00090
Cl22 0.00050 0.00071 -0.00180
Cl23 0.00884 0.00034 -0.00642
Cl24 -0.00011 0.00016 -0.00132
Cl25 0.00007 0.00014 -0.00079
Cl26 -0.00933 -0.00042 -0.00759
Cl27 0.00612 -0.00021 0.08033
Cl28 0.00027 -0.00019 -0.00020
Cl29 -0.00058 0.00961 -0.00389
Cl30 -0.00029 -0.00894 -0.00276
Cl31 0.00010 0.00011 0.00103
Cl32 0.00024 -0.00059 0.00008
Cl33 0.00021 -0.00099 -0.00103
Cl34 0.00033 -0.00052 -0.00163
Cl35 -0.00068 0.00059 0.00221
Cl36 0.00032 0.00006 -0.00051
Ca1 -0.00135 0.00301 -0.00053
Ca2 0.00064 -0.00057 -0.00234
Ca3 -0.00037 -0.00184 -0.00128
Ca4 0.00057 0.00167 -0.00075
Rb1 -0.00115 -0.00067 0.00111
Rb2 -0.00088 0.00194 0.00122
Rb3 0.00041 -0.00031 -0.00410
Rb4 0.00069 -0.00093 -0.00179
Rb5 0.00047 -0.00090 0.00254
Rb6 -0.00027 -0.00106 -0.00041
Rb7 -0.00010 -0.00080 0.00139
Rb8 0.00001 0.00048 0.00115
Rb9 -0.00220 0.00174 -0.00272
Rb10 -0.00200 -0.00006 -0.00342
Rb11 -0.00027 -0.00148 0.00070
Rb12 0.00056 0.00131 0.00111
Sr1 0.00200 -0.00042 -0.00130
Sr2 -0.00060 -0.00065 0.00353
Sr3 0.00120 -0.00265 -0.00046
Sr4 -0.00059 0.00111 0.00147
Cd1 0.00097 -0.00083 0.00342
Cd2 0.00035 -0.00139 0.00235
Cd3 0.00400 0.00027 -0.02387
Cd4 -0.00465 0.00192 -0.02233

Cl28 moved by 0.01500 0.00000 0.00000; energy -133003.392000
Cl1 -0.00061 0.00022 0.00025
Cl2 -0.00008 0.00031 0.00011
Cl3 0.00059 -0.00022 -0.00028
Cl4 0.00038 -0.00057 0.00020
Cl5 -0.00024 0.00041 -0.00020
Cl6 0.00176 0.00209 -0.00029
Cl7 0.00045 0.00135 0.00036
Cl8 0.00011 0.00056 0.00039
Cl9 0.00030 -0.00042 0.00031
Cl10 0.00058 0.00080 -0.00013
Cl11 -0.00101 0.00041 -0.00049
Cl12 0.00086 0.00050 0.00057
Cl13 -0.00014 -0.00019 0.00031
Cl14 0.00069 0.00000 0.00054
Cl15 0.00086 0.00035 0.00033
Cl16 0.00002 -0.00014 -0.00056
Cl17 0.00071 -0.00102 -0.00007
Cl18 0.00207 -0.00261 0.00057
Cl19 0.00054 -0.00146 -0.00045
Cl20 0.00043 -0.00013 0.00057
Cl21 0.00106 0.00129 -0.00009
Cl22 -0.00037 0.00000 0.00065
Cl23 0.00001 0.00022 -0.00099
Cl24 0.00234 -0.00256 -0.00032
Cl25 -0.00066 0.00074 0.00112
Cl26 0.00018 -0.00023 0.00021
Cl27 0.00027 -0.00020 0.00033
Cl28 -0.00767 -0.00019 0.00064
Cl29 0.00050 -0.00006 -0.00038
Cl30 -0.00177 -0.00046 -0.00035
Cl31 0.00013 0.00022 0.00033
Cl32 0.00033 -0.00041 -0.00082
Cl33 -0.00055 0.00015 -0.00065
Cl34 -0.00021 -0.00083 -0.00114
Cl35 -0.00067 0.00049 0.00010
Cl36 0.00235 0.00286 0.00065
Ca1 -0.00099 0.00062 0.00111
Ca2 0.00069 -0.00051 -0.00074
Ca3 -0.00067 0.00023 -0.00021
Ca4 0.00091 -0.00026 0.00045
Rb1 -0.00081 -0.00074 0.00011
Rb2 -0.00040 0.00076 -0.00019
Rb3 0.00016 -0.00074 -0.00095
Rb4 0.00040 -0.00051 0.00075
Rb5 0.00020 -0.00019 0.00282
Rb6 -0.00002 -0.00139 -0.00262
Rb7 -0.00035 0.00054 -0.00015
Rb8 -0.00053 0.00046 0.00000
Rb9 -0.00086 0.00038 -0.00026
Rb10 -0.00114 0.00078 -0.00045
Rb11 -0.00095 -0.00100 -0.00174
Rb12 0.00018 0.00040 0.00079
Sr1 0.00009 -0.00044 -0.00035
Sr2 0.00159 -0.00031 0.00066
Sr3 0.00094 -0.00067 0.00066
Sr4 0.00174 0.00052 -0.00065
Cd1 -0.00192 -0.00076 -0.00016
Cd2 -0.00240 -0.00128 0.00082
Cd3 0.00077 0.00116 -0.00080
Cd4 -0.00015 0.00176 -0.00020

Cl28 moved by -0.01500 0.00000 0.00000; energy -133003.391993
Cl1 -0.00058 0.00035 0.00015
Cl2 -0.00003 0.00017 0.00020
Cl3 -0.00019 -0.00001 -0.00050
Cl4 -0.00056 -0.00019 0.00007
Cl5 -0.00033 0.00049 -0.00034
Cl6 -0.00264 -0.00356 0.00085
Cl7 -0.00060 0.00097 0.00024
Cl8 -0.00002 0.00049 0.00021
Cl9 0.00031 -0.00043 0.00026
Cl10 -0.00191 0.00081 -0.00012
Cl11 -0.00053 0.00026 -0.00050
Cl12 0.00014 0.00050 0.00059
Cl13 -0.00007 0.00027 -0.00016
Cl14 0.00088 -0.00046 0.00007
Cl15 -0.00013 -0.00007 0.00046
Cl16 -0.00096 0.00019 -0.00044
Cl17 0.00072 -0.00103 -0.00008
Cl18 -0.00211 0.00276 -0.00034
Cl19 0.00056 -0.00131 -0.00037
Cl20 0.00046 -0.00030 0.00047
Cl21 0.00030 0.00113 0.00013
Cl22 0.00109 0.00145 -0.00076
Cl23 0.00000 -0.00014 -0.00061
Cl24 -0.00190 0.00297 0.00041
Cl25 0.00055 -0.00044 -0.00023
Cl26 0.00052 0.00021 0.00066
Cl27 0.00028 -0.00018 0.00042
Cl28 0.00816 -0.00001 0.00079
Cl29 -0.00011 -0.00007 -0.00041
Cl30 -0.00128 -0.00031 -0.00039
Cl31 0.00004 0.00014 0.00048
Cl32 0.00025 -0.00036 -0.00067
Cl33 0.00094 -0.00147 0.00088
Cl34 0.00090 0.00057 0.00022
Cl35 -0.00064 0.00050 0.00009
Cl36 -0.00187 -0.00275 -0.00022
Ca1 -0.00172 0.00074 0.00059
Ca2 0.00008 -0.00038 -0.00020
Ca3 -0.00008 0.00030 -0.00030
Ca4 0.00017 -0.00041 -0.00006
Rb1 -0.00065 -0.00005 0.00008
Rb2 -0.00060 0.00181 -0.00024
Rb3 0.00020 -0.00074 -0.00093
Rb4 0.00040 -0.00051 0.00092
Rb5 0.00143 -0.00025 -0.00034
Rb6 0.00029 -0.00128 -0.00028
Rb7 -0.00052 -0.00050 -0.00015
Rb8 -0.00033 -0.00025 0.00004
Rb9 -0.00091 0.00038 -0.00025
Rb10 -0.00114 0.00078 -0.00058
Rb11 -0.00039 -0.00123 0.00072
Rb12 0.00024 0.00062 -0.00124
Sr1 0.00070 -0.00039 -0.00026
Sr2 -0.00268 -0.00133 0.00041
Sr3 0.00155 -0.00072 0.00062
Sr4 -0.00270 0.00163 -0.00037
Cd1 0.00358 -0.00085 0.00076
Cd2 0.00303 -0.00120 -0.00012
Cd3 0.00007 0.00103 -0.00023
Cd4 0.00035 0.00168 -0.00008

Cl28 moved by 0.00645 0.01354 0.00000; energy -133003.391330
Cl1 -0.00054 0.00088 0.00000
Cl2 -0.00014 0.00091 -0.00009
Cl3 0.00042 0.00683 -0.00020
Cl4 0.00012 -0.00032 -0.00023
Cl5 -0.00057 0.00044 -0.00048
Cl6 0.00506 0.00215 -0.00065
Cl7 0.00019 0.00140 0.00065
Cl8 0.00042 0.00053 0.00067
Cl9 0.00036 -0.00043 0.00012
Cl10 -0.00013 -0.00104 -0.00009
Cl11 -0.00080 -0.00045 -0.00049
Cl12 0.00066 0.00020 0.00057
Cl13 -0.00046 -0.00006 -0.00007
Cl14 0.00105 -0.00013 0.00068
Cl15 0.00061 0.00041 -0.00001
Cl16 -0.00032 0.00012 -0.00018
Cl17 0.00075 -0.00099 0.00013
Cl18 -0.00358 0.00059 -0.00026
Cl19 0.00059 -0.00072 -0.00025
Cl20 0.00038 0.00059 0.00074
Cl21 0.00083 0.00850 -0.00005
Cl22 -0.00064 0.00226 -0.00395
Cl23 0.00036 0.00012 -0.00109
Cl24 -0.00342 0.00069 0.00017
Cl25 0.00029 0.00188 0.00476
Cl26 -0.00012 -0.00012 0.00059
Cl27 0.00027 -0.00019 0.00045
Cl28 -0.00329 -0.10577 0.00051
Cl29 0.00032 -0.00043 -0.00038
Cl30 -0.00170 -0.00137 -0.00035
Cl31 0.00037 0.00020 0.00010
Cl32 0.00009 -0.00040 -0.00049
Cl33 0.00069 0.00168 -0.00455
Cl34 -0.00062 0.00110 0.00295
Cl35 -0.00072 0.00048 -0.00009
Cl36 0.00573 0.00304 0.00081
Ca1 -0.00164 0.00077 -0.00073
Ca2 0.00007 -0.00025 0.00118
Ca3 -0.00052 0.00005 0.00000
Ca4 0.00118 -0.00004 0.00213
Rb1 -0.00162 -0.00183 0.00012
Rb2 -0.00104 -0.00012 -0.00022
Rb3 0.00016 -0.00103 -0.00098
Rb4 0.00039 -0.00026 0.00078
Rb5 0.00070 0.00174 0.00200
Rb6 -0.00008 0.00070 -0.00183
Rb7 0.00019 -0.00095 -0.00018
Rb8 0.00038 -0.00103 0.00003
Rb9 -0.00086 0.00016 -0.00026
Rb10 -0.00113 0.00103 -0.00050
Rb11 -0.00069 0.00096 -0.00116
Rb12 0.00011 0.00255 0.00009
Sr1 0.00024 -0.00059 -0.00054
Sr2 0.00071 0.04041 0.00130
Sr3 0.00112 -0.00082 0.00037
Sr4 0.00002 0.03764 0.00008
Cd1 -0.00036 -0.00198 0.00020
Cd2 -0.00087 -0.00253 0.00061
Cd3 0.00102 0.00132 -0.00247
Cd4 -0.00001 0.00158 0.00004

Cl28 moved by -0.00645 -0.01354 0.00000; energy -133003.391330
Cl1 -0.00065 -0.00031 0.00040
Cl2 0.00003 -0.00043 0.00040
Cl3 -0.00002 -0.00718 -0.00059
Cl4 -0.00030 -0.00046 0.00048
Cl5 0.00000 0.00046 -0.00006
Cl6 -0.00591 -0.00363 0.00121
Cl7 -0.00034 0.00091 -0.00004
Cl8 -0.00033 0.00052 -0.00008
Cl9 0.00025 -0.00042 0.00045
Cl10 -0.00120 0.00264 -0.00017
Cl11 -0.00074 0.00112 -0.00050
Cl12 0.00035 0.00079 0.00058
Cl13 0.00024 0.00014 0.00023
Cl14 0.00052 -0.00033 -0.00008
Cl15 0.00013 -0.00012 0.00081
Cl16 -0.00062 -0.00006 -0.00083
Cl17 0.00068 -0.00106 -0.00027
Cl18 0.00350 -0.00035 0.00047
Cl19 0.00051 -0.00205 -0.00057
Cl20 0.00051 -0.00101 0.00030
Cl21 0.00054 -0.00595 0.00009
Cl22 0.00134 -0.00081 0.00381
Cl23 -0.00035 -0.00005 -0.00050
Cl24 0.00389 -0.00037 -0.00009
Cl25 -0.00039 -0.00158 -0.00381
Cl26 0.00081 0.00009 0.00028
Cl27 0.00029 -0.00020 0.00031
Cl28 0.00369 0.10542 0.00096
Cl29 0.00007 0.00031 -0.00041
Cl30 -0.00134 0.00060 -0.00039
Cl31 -0.00022 0.00016 0.00072
Cl32 0.00049 -0.00037 -0.00099
Cl33 -0.00030 -0.00303 0.00485
Cl34 0.00133 -0.00135 -0.00389
Cl35 -0.00059 0.00051 0.00028
Cl36 -0.00529 -0.00292 -0.00039
Ca1 -0.00107 0.00059 0.00244
Ca2 0.00069 -0.00063 -0.00211
Ca3 -0.00023 0.00047 -0.00052
Ca4 -0.00011 -0.00063 -0.00175
Rb1 0.00016 0.00104 0.00006
Rb2 0.00004 0.00269 -0.00020
Rb3 0.00020 -0.00045 -0.00091
Rb4 0.00041 -0.00076 0.00089
Rb5 0.00092 -0.00217 0.00047
Rb6 0.00032 -0.00336 -0.00110
Rb7 -0.00105 0.00099 -0.00013
Rb8 -0.00125 0.00125 0.00001
Rb9 -0.00091 0.00060 -0.00026
Rb10 -0.00115 0.00053 -0.00053
Rb11 -0.00063 -0.00320 0.00015
Rb12 0.00034 -0.00154 -0.00057
Sr1 0.00054 -0.00023 -0.00006
Sr2 -0.00195 -0.03914 -0.00018
Sr3 0.00137 -0.00057 0.00091
Sr4 -0.00075 -0.03827 -0.00116
Cd1 0.00199 0.00042 0.00039
Cd2 0.00153 0.00000 0.00008
Cd3 -0.00018 0.00087 0.00142
Cd4 0.00020 0.00187 -0.00032

Cl28 moved by 0.00473 0.00002 0.01423; energy -133003.392004
Cl1 -0.00066 0.00001 0.00058
Cl2 0.00000 0.00000 0.00048
Cl3 0.00023 0.00006 -0.00077
Cl4 0.00021 -0.00062 -0.00021
Cl5 -0.00002 0.00038 0.00014
Cl6 -0.00043 -0.00048 -0.00075
Cl7 0.00029 0.00142 -0.00018
Cl8 0.00026 0.00059 0.00076
Cl9 0.00026 -0.00047 0.00110
Cl10 -0.00027 0.00078 -0.00089
Cl11 -0.00083 0.00036 0.00021
Cl12 0.00062 0.00047 0.00102
Cl13 0.00014 -0.00028 0.00045
Cl14 0.00099 0.00008 0.00070
Cl15 0.00034 0.00002 -0.00007
Cl16 -0.00050 0.00014 -0.00094
Cl17 0.00074 -0.00097 0.00074
Cl18 0.00115 -0.00128 -0.00062
Cl19 0.00058 -0.00114 -0.00008
Cl20 0.00039 0.00007 0.00089
Cl21 0.00090 0.00143 -0.00044
Cl22 0.00055 -0.00257 0.00186
Cl23 -0.00032 -0.00010 -0.00054
Cl24 0.00022 -0.00019 -0.00102
Cl25 0.00015 0.00285 0.00214
Cl26 0.00006 0.00014 0.00070
Cl27 0.00027 -0.00015 0.00129
Cl28 -0.00234 -0.00052 -0.00740
Cl29 0.00029 -0.00014 0.00005
Cl30 -0.00161 -0.00033 0.00033
Cl31 -0.00010 0.00013 0.00079
Cl32 0.00014 -0.00034 -0.00033
Cl33 -0.00059 -0.00372 0.00162
Cl34 -0.00024 0.00212 0.00067
Cl35 -0.00061 0.00044 0.00089
Cl36 0.00175 0.00160 -0.00052
Ca1 -0.00145 0.00027 -0.00067
Ca2 0.00074 -0.00011 -0.00222
Ca3 -0.00051 0.00034 -0.00081
Ca4 0.00040 0.00003 -0.00137
Rb1 -0.00073 -0.00049 0.00040
Rb2 -0.00046 0.00110 -0.00003
Rb3 0.00017 -0.00076 -0.00149
Rb4 0.00028 -0.00050 0.00015
Rb5 0.00213 -0.00006 0.00147
Rb6 -0.00102 -0.00121 -0.00152
Rb7 -0.00039 0.00016 0.00009
Rb8 -0.00049 0.00022 0.00028
Rb9 -0.00087 0.00039 -0.00073
Rb10 -0.00102 0.00078 -0.00114
Rb11 -0.00201 -0.00107 -0.00075
Rb12 0.00123 0.00047 0.00056
Sr1 0.00031 -0.00051 -0.00090
Sr2 0.00021 -0.00010 0.00339
Sr3 0.00111 -0.00074 -0.00001
Sr4 0.00012 0.00162 0.00238
Cd1 0.00051 -0.00083 0.00147
Cd2 -0.00110 -0.00129 0.00184
Cd3 0.00074 0.00076 -0.00226
Cd4 0.00005 0.00180 -0.00080

Cl28 moved by -0.00473 -0.00002 -0.01423; energy -133003.391981
Cl1 -0.00053 0.00056 -0.00018
Cl2 -0.00012 0.00047 -0.00017
Cl3 0.00017 -0.00030 -0.00001
Cl4 -0.00040 -0.00015 0.00049
Cl5 -0.00055 0.00052 -0.00068
Cl6 -0.00050 -0.00105 0.00133
Cl7 -0.00044 0.00090 0.00076
Cl8 -0.00018 0.00046 -0.00016
Cl9 0.00035 -0.00038 -0.00054
Cl10 -0.00107 0.00082 0.00063
Cl11 -0.00070 0.00030 -0.00120
Cl12 0.00039 0.00052 0.00013
Cl13 -0.00035 0.00035 -0.00029
Cl14 0.00058 -0.00054 -0.00009
Cl15 0.00039 0.00026 0.00085
Cl16 -0.00044 -0.00009 -0.00006
Cl17 0.00069 -0.00108 -0.00089
Cl18 -0.00123 0.00148 0.00083
Cl19 0.00052 -0.00163 -0.00074
Cl20 0.00049 -0.00049 0.00015
Cl21 0.00046 0.00099 0.00048
Cl22 0.00015 0.00409 -0.00201
Cl23 0.00033 0.00017 -0.00105
Cl24 0.00027 0.00053 0.00110
Cl25 -0.00025 -0.00250 -0.00121
Cl26 0.00064 -0.00016 0.00017
Cl27 0.00028 -0.00024 -0.00054
Cl28 0.00281 0.00032 0.00885
Cl29 0.00010 0.00002 -0.00084
Cl30 -0.00143 -0.00044 -0.00107
Cl31 0.00026 0.00023 0.00002
Cl32 0.00044 -0.00043 -0.00116
Cl33 0.00096 0.00234 -0.00136
Cl34 0.00095 -0.00242 -0.00161
Cl35 -0.00070 0.00055 -0.00071
Cl36 -0.00125 -0.00144 0.00097
Ca1 -0.00126 0.00109 0.00238
Ca2 0.00002 -0.00078 0.00129
Ca3 -0.00025 0.00019 0.00030
Ca4 0.00068 -0.00070 0.00176
Rb1 -0.00073 -0.00031 -0.00022
Rb2 -0.00053 0.00147 -0.00041
Rb3 0.00019 -0.00073 -0.00039
Rb4 0.00053 -0.00051 0.00151
Rb5 -0.00053 -0.00038 0.00100
Rb6 0.00131 -0.00145 -0.00135
Rb7 -0.00048 -0.00012 -0.00039
Rb8 -0.00038 0.00000 -0.00025
Rb9 -0.00090 0.00037 0.00022
Rb10 -0.00127 0.00078 0.00011
Rb11 0.00065 -0.00116 -0.00031
Rb12 -0.00076 0.00055 -0.00105
Sr1 0.00047 -0.00032 0.00030
Sr2 -0.00129 -0.00154 -0.00233
Sr3 0.00138 -0.00065 0.00128
Sr4 -0.00108 0.00054 -0.00339
Cd1 0.00115 -0.00077 -0.00087
Cd2 0.00173 -0.00120 -0.00115
Cd3 0.00010 0.00142 0.00122
Cd4 0.00015 0.00164 0.00051

Cl29 moved by 0.01500 0.00000 0.00000; energy -133003.391961
Cl1 -0.00015 0.00025 0.00031
Cl2 -0.00007 0.00018 0.00011
Cl3 0.00017 -0.00001 -0.00033
Cl4 -0.00094 0.00044 0.00140
Cl5 0.00408 0.00492 -0.00122
Cl6 -0.00062 -0.00100 0.00004
Cl7 -0.00008 0.00115 0.00026
Cl8 -0.00013 0.00074 0.00007
Cl9 0.00084 -0.00060 0.00035
Cl10 -0.00094 0.00070 -0.00011
Cl11 0.00046 0.00033 -0.00044
Cl12 0.00082 0.00050 0.00056
Cl13 -0.00007 0.00001 0.00000
Cl14 0.00230 -0.00257 0.00067
Cl15 0.00036 0.00013 0.00044
Cl16 -0.00100 0.00051 -0.00103
Cl17 0.00110 -0.00121 -0.00014
Cl18 0.00001 0.00013 0.00003
Cl19 0.00047 -0.00140 -0.00046
Cl20 0.00042 -0.00031 0.00057
Cl21 0.00067 0.00129 -0.00002
Cl22 0.00089 0.00090 0.00001
Cl23 0.00450 -0.00448 -0.00184
Cl24 0.00031 0.00021 0.00014
Cl25 -0.00006 0.00016 0.00042
Cl26 0.00041 -0.00005 0.00053
Cl27 -0.00051 -0.00096 0.00148
Cl28 0.00054 -0.00011 0.00073
Cl29 -0.01283 0.00014 0.00003
Cl30 -0.00183 -0.00030 -0.00036
Cl31 0.00006 0.00038 0.00060
Cl32 0.00178 0.00201 -0.00037
Cl33 0.00018 -0.00066 0.00011
Cl34 0.00078 0.00008 -0.00054
Cl35 -0.00123 -0.00018 -0.00052
Cl36 0.00013 -0.00012 0.00042
Ca1 -0.00367 0.00069 0.00126
Ca2 -0.00279 -0.00043 -0.00099
Ca3 -0.00063 0.00030 -0.00021
Ca4 0.00088 -0.00040 0.00044
Rb1 -0.00071 -0.00040 0.00009
Rb2 -0.00042 0.00187 -0.00013
Rb3 0.00027 -0.00131 -0.00086
Rb4 0.00056 -0.00046 0.00167
Rb5 0.00122 -0.00026 0.00192
Rb6 0.00011 -0.00133 -0.00141
Rb7 -0.00045 0.00002 -0.00016
Rb8 -0.00049 -0.00025 -0.00005
Rb9 -0.00096 0.00075 -0.00032
Rb10 -0.00081 0.00090 -0.00126
Rb11 -0.00056 -0.00122 -0.00149
Rb12 0.00024 0.00051 -0.00033
Sr1 0.00011 -0.00038 -0.00033
Sr2 -0.00082 -0.00071 0.00051
Sr3 0.00375 -0.00062 0.00062
Sr4 -0.00075 0.00091 -0.00045
Cd1 0.00121 -0.00072 -0.00005
Cd2 0.00064 -0.00118 0.00058
Cd3 0.00078 0.00101 -0.00083
Cd4 0.00245 0.00153 -0.00017

Cl29 moved by -0.01500 0.00000 0.00000; energy -133003.391955
Cl1 -0.00104 0.00033 0.00009
Cl2 -0.00005 0.00030 0.00020
Cl3 0.00024 -0.00025 -0.00045
Cl4 0.00075 -0.00123 -0.00118
Cl5 -0.00463 -0.00394 0.00067
Cl6 -0.00029 -0.00052 0.00054
Cl7 -0.00006 0.00116 0.00033
Cl8 0.00021 0.00031 0.00052
Cl9 -0.00023 -0.00025 0.00021
Cl10 -0.00039 0.00090 -0.00015
Cl11 -0.00200 0.00033 -0.00055
Cl12 0.00019 0.00050 0.00059
Cl13 -0.00015 0.00007 0.00015
Cl14 -0.00071 0.00207 -0.00006
Cl15 0.00037 0.00015 0.00035
Cl16 0.00006 -0.00045 0.00002
Cl17 0.00032 -0.00085 -0.00001
Cl18 -0.00008 0.00007 0.00019
Cl19 0.00063 -0.00137 -0.00036
Cl20 0.00046 -0.00011 0.00047
Cl21 0.00069 0.00116 0.00006
Cl22 -0.00018 0.00057 -0.00013
Cl23 -0.00452 0.00464 0.00026
Cl24 0.00016 0.00014 -0.00006
Cl25 -0.00004 0.00015 0.00049
Cl26 0.00029 0.00002 0.00034
Cl27 0.00107 0.00055 -0.00069
Cl28 -0.00008 -0.00010 0.00073
Cl29 0.01325 -0.00034 -0.00080
Cl30 -0.00122 -0.00047 -0.00038
Cl31 0.00010 -0.00002 0.00021
Cl32 -0.00122 -0.00281 -0.00113
Cl33 0.00020 -0.00067 0.00013
Cl34 -0.00008 -0.00035 -0.00038
Cl35 -0.00009 0.00118 0.00071
Cl36 0.00037 0.00028 0.00002
Ca1 0.00096 0.00068 0.00045
Ca2 0.00355 -0.00046 0.00006
Ca3 -0.00012 0.00023 -0.00030
Ca4 0.00020 -0.00027 -0.00005
Rb1 -0.00075 -0.00039 0.00009
Rb2 -0.00058 0.00070 -0.00031
Rb3 0.00008 -0.00017 -0.00103
Rb4 0.00031 -0.00056 -0.00007
Rb5 0.00029 -0.00018 0.00066
Rb6 0.00010 -0.00133 -0.00155
Rb7 -0.00041 0.00002 -0.00015
Rb8 -0.00037 0.00047 0.00008
Rb9 -0.00081 0.00001 -0.00020
Rb10 -0.00154 0.00065 0.00016
Rb11 -0.00067 -0.00102 0.00056
Rb12 0.00025 0.00051 -0.00018
Sr1 0.00067 -0.00044 -0.00027
Sr2 -0.00026 -0.00067 0.00056
Sr3 -0.00127 -0.00059 0.00064
Sr4 -0.00021 0.00099 -0.00057
Cd1 0.00044 -0.00087 0.00066
Cd2 0.00000 -0.00132 0.00012
Cd3 0.00006 0.00118 -0.00023
Cd4 -0.00226 0.00170 -0.00012

Cl29 moved by 0.00645 0.01354 0.00000; energy -133003.391450
Cl1 -0.00048 0.00709 0.00028
Cl2 -0.00002 0.00093 0.00039
Cl3 0.00007 0.00108 -0.00003
Cl4 0.00095 0.00322 0.01021
Cl5 0.01135 0.00651 -0.00232
Cl6 -0.00109 -0.00095 0.00046
Cl7 -0.00010 0.00111 0.00032
Cl8 0.00054 0.00054 -0.00009
Cl9 0.00060 -0.00049 -0.00021
Cl10 -0.00086 -0.00068 -0.00016
Cl11 -0.00025 -0.00126 -0.00049
Cl12 0.00063 0.00010 0.00065
Cl13 -0.00036 0.00005 0.00037
Cl14 -0.00235 0.00061 -0.00029
Cl15 0.00036 0.00014 0.00037
Cl16 -0.00014 0.00169 -0.00497
Cl17 0.00083 -0.00091 0.00050
Cl18 0.00032 0.00013 -0.00031
Cl19 0.00051 0.00013 -0.00045
Cl20 0.00052 0.00089 0.00021
Cl21 0.00062 0.00211 -0.00027
Cl22 0.00053 0.00086 0.00049
Cl23 -0.00797 0.00216 0.00052
Cl24 0.00082 0.00014 0.00059
Cl25 -0.00002 0.00013 0.00036
Cl26 -0.00018 -0.00012 -0.00002
Cl27 -0.00134 0.00288 -0.00809
Cl28 0.00036 -0.00048 0.00065
Cl29 -0.00523 -0.08724 -0.00065
Cl30 -0.00158 -0.00163 -0.00030
Cl31 0.00042 0.00035 0.00086
Cl32 0.00479 0.00261 0.00027
Cl33 0.00025 -0.00066 0.00032
Cl34 0.00059 0.00013 -0.00108
Cl35 -0.00169 0.00216 0.00403
Cl36 -0.00018 0.00005 -0.00007
Ca1 -0.00239 0.00018 0.00099
Ca2 -0.00100 -0.00095 -0.00072
Ca3 -0.00048 -0.00005 -0.00069
Ca4 0.00020 -0.00013 -0.00175
Rb1 -0.00072 -0.00068 0.00010
Rb2 0.00006 -0.00007 -0.00016
Rb3 -0.00028 -0.00265 -0.00090
Rb4 0.00107 0.00176 0.00080
Rb5 0.00037 0.00208 0.00194
Rb6 0.00010 -0.00101 -0.00144
Rb7 -0.00044 -0.00036 -0.00013
Rb8 -0.00128 -0.00162 0.00005
Rb9 -0.00006 -0.00109 -0.00036
Rb10 -0.00132 0.00306 -0.00147
Rb11 -0.00027 0.00107 -0.00026
Rb12 0.00025 0.00087 -0.00028
Sr1 0.00032 -0.00050 -0.00004
Sr2 -0.00072 -0.00086 0.00027
Sr3 0.00242 0.02555 0.00002
Sr4 -0.00061 0.00059 -0.00004
Cd1 0.00174 -0.00021 -0.00250
Cd2 0.00092 -0.00091 0.00251
Cd3 -0.00013 0.00162 0.00194
Cd4 0.00101 0.03094 0.00003

Cl29 moved by -0.00645 -0.01354 0.00000; energy -133003.391452
Cl1 -0.00071 -0.00660 0.00012
Cl2 -0.00010 -0.00045 -0.00009
Cl3 0.00033 -0.00134 -0.00076
Cl4 -0.00112 -0.00395 -0.00978
Cl5 -0.01164 -0.00548 0.00172
Cl6 0.00017 -0.00058 0.00011
Cl7 -0.00004 0.00120 0.00027
Cl8 -0.00045 0.00050 0.00069
Cl9 0.00002 -0.00037 0.00077
Cl10 -0.00047 0.00228 -0.00010
Cl11 -0.00130 0.00192 -0.00051
Cl12 0.00037 0.00089 0.00051
Cl13 0.00015 0.00003 -0.00022
Cl14 0.00393 -0.00104 0.00090
Cl15 0.00038 0.00014 0.00042
Cl16 -0.00079 -0.00163 0.00400
Cl17 0.00059 -0.00114 -0.00065
Cl18 -0.00039 0.00008 0.00053
Cl19 0.00058 -0.00296 -0.00037
Cl20 0.00037 -0.00131 0.00083
Cl21 0.00074 0.00034 0.00031
Cl22 0.00019 0.00060 -0.00061
Cl23 0.00792 -0.00211 -0.00211
Cl24 -0.00034 0.00021 -0.00050
Cl25 -0.00007 0.00017 0.00055
Cl26 0.00087 0.00009 0.00089
Cl27 0.00186 -0.00325 0.00873
Cl28 0.00009 0.00027 0.00081
Cl29 0.00556 0.08653 -0.00022
Cl30 -0.00146 0.00086 -0.00043
Cl31 -0.00026 0.00002 -0.00005
Cl32 -0.00428 -0.00343 -0.00177
Cl33 0.00013 -0.00068 -0.00007
Cl34 0.00010 -0.00039 0.00015
Cl35 0.00039 -0.00116 -0.00387
Cl36 0.00068 0.00012 0.00050
Ca1 -0.00030 0.00118 0.00071
Ca2 0.00174 0.00010 -0.00021
Ca3 -0.00027 0.00058 0.00018
Ca4 0.00087 -0.00054 0.00214
Rb1 -0.00074 -0.00011 0.00008
Rb2 -0.00106 0.00265 -0.00028
Rb3 0.00065 0.00117 -0.00097
Rb4 -0.00022 -0.00278 0.00083
Rb5 0.00118 -0.00253 0.00059
Rb6 0.00010 -0.00166 -0.00152
Rb7 -0.00043 0.00040 -0.00018
Rb8 0.00042 0.00183 -0.00002
Rb9 -0.00171 0.00185 -0.00015
Rb10 -0.00100 -0.00151 0.00042
Rb11 -0.00098 -0.00330 -0.00068
Rb12 0.00024 0.00015 -0.00023
Sr1 0.00047 -0.00032 -0.00056
Sr2 -0.00036 -0.00051 0.00080
Sr3 0.00018 -0.02909 0.00132
Sr4 -0.00034 0.00130 -0.00098
Cd1 -0.00008 -0.00137 0.00308
Cd2 -0.00030 -0.00159 -0.00183
Cd3 0.00096 0.00057 -0.00298
Cd4 -0.00101 -0.02483 -0.00029

Cl29 moved by 0.00473 0.00002 0.01423; energy -133003.391957
Cl1 -0.00055 0.00017 -0.00020
Cl2 -0.00003 0.00040 0.00048
Cl3 0.00013 0.00028 0.00003
Cl4 0.00052 0.00385 0.00429
Cl5 -0.00007 0.00096 -0.00169
Cl6 -0.00082 -0.00060 0.00055
Cl7 -0.00011 0.00120 0.00112
Cl8 -0.00032 0.00038 0.00055
Cl9 0.00068 -0.00069 -0.00007
Cl10 -0.00076 0.00068 0.00056
Cl11 -0.00042 0.00033 -0.00123
Cl12 0.00061 0.00052 0.00103
Cl13 -0.00025 0.00009 0.00045
Cl14 0.00184 -0.00154 -0.00039
Cl15 0.00038 0.00007 0.00123
Cl16 -0.00093 -0.00188 0.00040
Cl17 0.00066 -0.00093 -0.00043
Cl18 -0.00019 0.00005 0.00049
Cl19 0.00060 -0.00140 -0.00108
Cl20 0.00039 -0.00060 0.00095
Cl21 0.00071 0.00105 0.00035
Cl22 0.00072 0.00098 -0.00043
Cl23 0.00030 -0.00052 -0.00228
Cl24 0.00056 0.00025 0.00057
Cl25 -0.00009 0.00010 0.00129
Cl26 0.00067 -0.00009 0.00096
Cl27 0.00075 -0.00402 0.00397
Cl28 0.00034 -0.00009 0.00117
Cl29 -0.00352 -0.00058 -0.01243
Cl30 -0.00165 -0.00034 0.00036
Cl31 0.00029 0.00047 0.00076
Cl32 0.00127 0.00097 -0.00144
Cl33 0.00023 -0.00060 0.00091
Cl34 0.00028 -0.00026 -0.00088
Cl35 -0.00120 0.00264 0.00091
Cl36 0.00041 -0.00020 0.00057
Ca1 -0.00253 0.00067 0.00228
Ca2 -0.00013 -0.00040 0.00064
Ca3 -0.00048 0.00025 -0.00088
Ca4 0.00046 -0.00080 -0.00118
Rb1 -0.00070 -0.00039 -0.00040
Rb2 -0.00042 0.00141 0.00004
Rb3 0.00029 -0.00081 -0.00070
Rb4 0.00130 -0.00040 0.00156
Rb5 0.00152 -0.00038 0.00220
Rb6 0.00023 -0.00134 -0.00212
Rb7 -0.00046 0.00003 -0.00073
Rb8 -0.00053 -0.00008 0.00033
Rb9 -0.00098 0.00055 0.00003
Rb10 -0.00181 0.00077 -0.00026
Rb11 -0.00157 -0.00111 -0.00051
Rb12 0.00012 0.00051 -0.00096
Sr1 0.00028 -0.00030 -0.00102
Sr2 -0.00064 -0.00080 -0.00015
Sr3 0.00208 -0.00131 0.00379
Sr4 -0.00057 0.00096 -0.00110
Cd1 0.00123 -0.00102 -0.00164
Cd2 0.00026 -0.00085 -0.00103
Cd3 0.00079 0.00138 -0.00240
Cd4 0.00079 0.00237 0.00279

Cl29 moved by -0.00473 -0.00002 -0.01423; energy -133003.391966
Cl1 -0.00064 0.00041 0.00060
Cl2 -0.00009 0.00008 -0.00017
Cl3 0.00028 -0.00054 -0.00081
Cl4 -0.00070 -0.00454 -0.00398
Cl5 -0.00055 -0.00009 0.00116
Cl6 -0.00009 -0.00093 0.00003
Cl7 -0.00004 0.00111 -0.00053
Cl8 0.00041 0.00068 0.00004
Cl9 -0.00007 -0.00016 0.00064
Cl10 -0.00058 0.00092 -0.00081
Cl11 -0.00112 0.00033 0.00023
Cl12 0.00039 0.00047 0.00012
Cl13 0.00004 -0.00002 -0.00029
Cl14 -0.00027 0.00108 0.00099
Cl15 0.00036 0.00021 -0.00045
Cl16 -0.00002 0.00191 -0.00140
Cl17 0.00076 -0.00112 0.00028
Cl18 0.00012 0.00016 -0.00027
Cl19 0.00050 -0.00136 0.00026
Cl20 0.00049 0.00017 0.00009
Cl21 0.00065 0.00140 -0.00031
Cl22 -0.00001 0.00049 0.00030
Cl23 -0.00023 0.00057 0.00068
Cl24 -0.00009 0.00010 -0.00049
Cl25 -0.00001 0.00020 -0.00038
Cl26 0.00003 0.00006 -0.00008
Cl27 -0.00020 0.00371 -0.00325
Cl28 0.00012 -0.00011 0.00029
Cl29 0.00394 0.00041 0.01167
Cl30 -0.00139 -0.00044 -0.00109
Cl31 -0.00013 -0.00011 0.00005
Cl32 -0.00070 -0.00174 -0.00004
Cl33 0.00016 -0.00074 -0.00067
Cl34 0.00042 -0.00001 -0.00006
Cl35 -0.00011 -0.00168 -0.00072
Cl36 0.00009 0.00036 -0.00013
Ca1 -0.00018 0.00069 -0.00057
Ca2 0.00089 -0.00049 -0.00157
Ca3 -0.00028 0.00028 0.00036
Ca4 0.00062 0.00014 0.00157
Rb1 -0.00076 -0.00040 0.00058
Rb2 -0.00058 0.00116 -0.00047
Rb3 0.00006 -0.00067 -0.00119
Rb4 -0.00047 -0.00061 0.00008
Rb5 0.00003 -0.00007 0.00034
Rb6 -0.00003 -0.00132 -0.00084
Rb7 -0.00041 0.00000 0.00043
Rb8 -0.00033 0.00030 -0.00030
Rb9 -0.00079 0.00021 -0.00056
Rb10 -0.00058 0.00078 -0.00089
Rb11 0.00037 -0.00112 -0.00038
Rb12 0.00037 0.00051 0.00044
Sr1 0.00051 -0.00053 0.00041
Sr2 -0.00044 -0.00058 0.00122
Sr3 0.00040 0.00011 -0.00253
Sr4 -0.00039 0.00094 0.00008
Cd1 0.00043 -0.00057 0.00224
Cd2 0.00038 -0.00164 0.00172
Cd3 0.00004 0.00080 0.00136
Cd4 -0.00060 0.00086 -0.00309

Cl30 moved by 0.01500 0.00000 0.00000; energy -133003.391931
Cl1 -0.00060 0.00023 0.00023
Cl2 0.00014 0.00024 0.00006
Cl3 0.00021 -0.00008 -0.00037
Cl4 -0.00010 -0.00038 0.00017
Cl5 -0.00044 0.00065 -0.00005
Cl6 -0.00042 -0.00074 0.00021
Cl7 0.00033 0.00133 0.00019
Cl8 0.00372 0.00477 0.00118
Cl9 0.00084 -0.00065 0.00020
Cl10 -0.00040 0.00080 -0.00013
Cl11 -0.00038 0.00033 -0.00048
Cl12 0.00174 0.00050 0.00059
Cl13 0.00193 -0.00296 -0.00051
Cl14 0.00083 -0.00027 0.00038
Cl15 0.00075 0.00028 0.00049
Cl16 -0.00047 0.00004 -0.00053
Cl17 0.00113 -0.00121 0.00001
Cl18 -0.00002 -0.00010 -0.00009
Cl19 0.00054 -0.00149 -0.00046
Cl20 0.00046 -0.00022 0.00059
Cl21 0.00068 0.00130 -0.00002
Cl22 0.00035 0.00072 -0.00011
Cl23 0.00007 0.00000 -0.00089
Cl24 0.00025 0.00003 0.00025
Cl25 -0.00077 0.00118 -0.00072
Cl26 0.00435 -0.00448 0.00175
Cl27 -0.00046 -0.00100 -0.00068
Cl28 -0.00002 -0.00018 0.00072
Cl29 -0.00011 0.00002 -0.00043
Cl30 -0.01521 -0.00002 0.00004
Cl31 0.00209 0.00305 0.00010
Cl32 0.00028 -0.00011 -0.00099
Cl33 -0.00044 0.00009 0.00084
Cl34 0.00035 -0.00014 -0.00047
Cl35 -0.00139 -0.00045 0.00091
Cl36 0.00029 0.00011 0.00028
Ca1 -0.00168 0.00072 0.00081
Ca2 0.00009 -0.00041 -0.00039
Ca3 -0.00291 0.00030 -0.00070
Ca4 0.00403 -0.00008 0.00022
Rb1 -0.00083 -0.00078 0.00009
Rb2 -0.00052 0.00129 -0.00020
Rb3 0.00027 -0.00132 -0.00100
Rb4 0.00082 -0.00049 0.00024
Rb5 0.00079 -0.00022 0.00134
Rb6 -0.00017 -0.00141 -0.00022
Rb7 -0.00033 0.00061 -0.00020
Rb8 -0.00040 0.00010 0.00002
Rb9 -0.00097 0.00076 -0.00024
Rb10 -0.00002 0.00094 -0.00059
Rb11 -0.00063 -0.00112 -0.00055
Rb12 -0.00039 0.00044 -0.00180
Sr1 -0.00250 -0.00043 0.00019
Sr2 -0.00022 -0.00063 0.00081
Sr3 0.00163 -0.00077 0.00043
Sr4 -0.00019 0.00100 -0.00072
Cd1 0.00058 -0.00083 0.00037
Cd2 0.00006 -0.00128 0.00031
Cd3 0.00296 0.00080 -0.00065
Cd4 0.00045 0.00166 0.00018

Cl30 moved by -0.01500 0.00000 0.00000; energy -133003.391976
Cl1 -0.00059 0.00034 0.00017
Cl2 -0.00026 0.00025 0.00025
Cl3 0.00019 -0.00019 -0.00041
Cl4 -0.00009 -0.00039 0.00010
Cl5 -0.00013 0.00024 -0.00048
Cl6 -0.00050 -0.00079 0.00037
Cl7 -0.00048 0.00099 0.00040
Cl8 -0.00361 -0.00364 -0.00057
Cl9 -0.00023 -0.00020 0.00037
Cl10 -0.00093 0.00081 -0.00013
Cl11 -0.00116 0.00033 -0.00051
Cl12 -0.00073 0.00050 0.00056
Cl13 -0.00213 0.00299 0.00065
Cl14 0.00075 -0.00019 0.00023
Cl15 -0.00001 0.00000 0.00029
Cl16 -0.00046 0.00002 -0.00048
Cl17 0.00030 -0.00085 -0.00016
Cl18 -0.00005 0.00031 0.00031
Cl19 0.00056 -0.00129 -0.00036
Cl20 0.00043 -0.00021 0.00045
Cl21 0.00068 0.00115 0.00006
Cl22 0.00036 0.00074 -0.00002
Cl23 -0.00006 0.00008 -0.00070
Cl24 0.00022 0.00033 -0.00016
Cl25 0.00066 -0.00090 0.00167
Cl26 -0.00368 0.00454 -0.00090
Cl27 0.00102 0.00059 0.00140
Cl28 0.00047 -0.00002 0.00074
Cl29 0.00050 -0.00014 -0.00036
Cl30 0.01218 -0.00082 -0.00090
Cl31 -0.00194 -0.00273 0.00073
Cl32 0.00029 -0.00066 -0.00049
Cl33 0.00083 -0.00141 -0.00058
Cl34 0.00035 -0.00012 -0.00046
Cl35 0.00006 0.00145 -0.00074
Cl36 0.00022 0.00006 0.00016
Ca1 -0.00103 0.00065 0.00090
Ca2 0.00068 -0.00047 -0.00054
Ca3 0.00216 0.00023 0.00019
Ca4 -0.00295 -0.00042 0.00017
Rb1 -0.00063 -0.00001 0.00010
Rb2 -0.00048 0.00128 -0.00023
Rb3 0.00009 -0.00016 -0.00089
Rb4 0.00007 -0.00052 0.00150
Rb5 0.00079 -0.00022 0.00116
Rb6 0.00042 -0.00125 -0.00278
Rb7 -0.00053 -0.00057 -0.00011
Rb8 -0.00046 0.00012 0.00001
Rb9 -0.00080 -0.00001 -0.00028
Rb10 -0.00237 0.00061 -0.00033
Rb11 -0.00065 -0.00111 -0.00043
Rb12 0.00085 0.00058 0.00127
Sr1 0.00329 -0.00040 -0.00079
Sr2 -0.00086 -0.00075 0.00025
Sr3 0.00086 -0.00062 0.00085
Sr4 -0.00076 0.00089 -0.00031
Cd1 0.00108 -0.00076 0.00023
Cd2 0.00057 -0.00121 0.00039
Cd3 -0.00212 0.00120 -0.00039
Cd4 -0.00025 0.00178 -0.00046

Cl30 moved by 0.00645 0.01354 0.00000; energy -133003.391480
Cl1 -0.00054 0.00102 -0.00001
Cl2 -0.00008 0.00637 0.00033
Cl3 0.00017 0.00066 -0.00019
Cl4 -0.00008 -0.00041 0.00030
Cl5 0.00017 0.00048 0.00016
Cl6 -0.00012 -0.00080 -0.00001
Cl7 0.00014 0.00125 -0.00032
Cl8 0.01073 0.00688 0.00241
Cl9 0.00062 -0.00050 0.00078
Cl10 -0.00055 0.00016 -0.00006
Cl11 -0.00061 -0.00012 -0.00054
Cl12 0.00102 -0.00104 0.00059
Cl13 -0.00400 0.00131 0.00086
Cl14 0.00053 -0.00024 0.00002
Cl15 0.00056 0.00028 0.00111
Cl16 -0.00043 0.00003 -0.00077
Cl17 0.00078 -0.00093 -0.00065
Cl18 -0.00040 0.00005 0.00036
Cl19 0.00062 -0.00024 -0.00010
Cl20 0.00043 0.00201 0.00052
Cl21 0.00061 0.00214 -0.00018
Cl22 0.00029 0.00071 -0.00033
Cl23 -0.00055 -0.00005 -0.00034
Cl24 -0.00014 0.00006 -0.00018
Cl25 0.00140 0.00442 -0.00844
Cl26 -0.00750 0.00248 -0.00150
Cl27 -0.00128 0.00307 0.00848
Cl28 0.00005 -0.00109 0.00080
Cl29 0.00014 -0.00131 -0.00039
Cl30 -0.00707 -0.08072 0.00035
Cl31 0.00566 0.00390 -0.00040
Cl32 0.00067 -0.00021 -0.00122
Cl33 0.00092 0.00202 0.00526
Cl34 0.00029 -0.00010 -0.00022
Cl35 -0.00226 0.00319 -0.00505
Cl36 0.00055 0.00010 0.00053
Ca1 -0.00151 0.00040 0.00131
Ca2 0.00027 -0.00055 -0.00075
Ca3 -0.00142 -0.00028 -0.00047
Ca4 0.00233 0.02215 0.00053
Rb1 -0.00167 -0.00227 -0.00001
Rb2 -0.00047 0.00094 -0.00026
Rb3 -0.00032 -0.00275 -0.00098
Rb4 0.00106 0.00191 0.00084
Rb5 0.00080 0.00012 0.00125
Rb6 0.00027 0.00086 -0.00150
Rb7 0.00014 -0.00140 -0.00020
Rb8 -0.00045 -0.00018 -0.00002
Rb9 0.00001 -0.00120 -0.00013
Rb10 -0.00090 0.00324 -0.00002
Rb11 -0.00065 -0.00080 -0.00055
Rb12 -0.00053 0.00261 -0.00120
Sr1 -0.00087 -0.00110 0.00007
Sr2 0.00015 -0.00041 0.00276
Sr3 0.00091 -0.00050 0.00273
Sr4 0.00008 0.00098 -0.00258
Cd1 0.00072 -0.00085 0.00063
Cd2 0.00025 -0.00141 -0.00013
Cd3 0.00139 0.02356 -0.00063
Cd4 -0.00038 0.00214 -0.00269

Cl30 moved by -0.00645 -0.01354 0.00000; energy -133003.391511
Cl1 -0.00065 -0.00045 0.00041
Cl2 -0.00003 -0.00597 -0.00002
Cl3 0.00023 -0.00093 -0.00060
Cl4 -0.00010 -0.00036 -0.00004
Cl5 -0.00074 0.00041 -0.00069
Cl6 -0.00079 -0.00073 0.00058
Cl7 -0.00029 0.00106 0.00091
Cl8 -0.01039 -0.00568 -0.00175
Cl9 0.00000 -0.00036 -0.00020
Cl10 -0.00078 0.00144 -0.00020
Cl11 -0.00094 0.00079 -0.00046
Cl12 -0.00002 0.00203 0.00057
Cl13 0.00379 -0.00119 -0.00071
Cl14 0.00104 -0.00022 0.00059
Cl15 0.00017 0.00000 -0.00032
Cl16 -0.00050 0.00003 -0.00023
Cl17 0.00064 -0.00111 0.00050
Cl18 0.00033 0.00016 -0.00014
Cl19 0.00048 -0.00253 -0.00072
Cl20 0.00044 -0.00248 0.00052
Cl21 0.00075 0.00032 0.00022
Cl22 0.00042 0.00075 0.00020
Cl23 0.00055 0.00012 -0.00125
Cl24 0.00061 0.00029 0.00026
Cl25 -0.00147 -0.00406 0.00919
Cl26 0.00814 -0.00253 0.00235
Cl27 0.00181 -0.00343 -0.00762
Cl28 0.00040 0.00088 0.00066
Cl29 0.00025 0.00118 -0.00041
Cl30 0.00399 0.07977 -0.00100
Cl31 -0.00560 -0.00360 0.00123
Cl32 -0.00010 -0.00056 -0.00027
Cl33 -0.00053 -0.00337 -0.00507
Cl34 0.00041 -0.00017 -0.00071
Cl35 0.00097 -0.00220 0.00528
Cl36 -0.00005 0.00007 -0.00009
Ca1 -0.00120 0.00096 0.00040
Ca2 0.00049 -0.00033 -0.00018
Ca3 0.00069 0.00080 -0.00004
Ca4 -0.00117 -0.02497 -0.00021
Rb1 0.00021 0.00148 0.00020
Rb2 -0.00053 0.00163 -0.00017
Rb3 0.00068 0.00127 -0.00092
Rb4 -0.00022 -0.00292 0.00087
Rb5 0.00078 -0.00055 0.00126
Rb6 -0.00003 -0.00352 -0.00150
Rb7 -0.00101 0.00144 -0.00010
Rb8 -0.00041 0.00040 0.00005
Rb9 -0.00178 0.00196 -0.00039
Rb10 -0.00142 -0.00168 -0.00098
Rb11 -0.00063 -0.00143 -0.00043
Rb12 0.00100 -0.00160 0.00066
Sr1 0.00163 0.00030 -0.00067
Sr2 -0.00122 -0.00096 -0.00169
Sr3 0.00157 -0.00089 -0.00146
Sr4 -0.00104 0.00091 0.00156
Cd1 0.00094 -0.00074 -0.00003
Cd2 0.00038 -0.00109 0.00082
Cd3 -0.00073 -0.01904 -0.00043
Cd4 0.00057 0.00131 0.00240

Cl30 moved by 0.00473 0.00002 0.01423; energy -133003.391945
Cl1 -0.00064 0.00010 0.00052
Cl2 0.00006 0.00042 -0.00038
Cl3 0.00018 0.00011 -0.00004
Cl4 -0.00008 -0.00036 0.00107
Cl5 -0.00009 0.00072 0.00010
Cl6 -0.00066 -0.00079 0.00066
Cl7 -0.00015 0.00105 0.00004
Cl8 0.00226 0.00275 -0.00052
Cl9 0.00027 -0.00026 -0.00012
Cl10 -0.00059 0.00077 0.00029
Cl11 -0.00063 0.00032 -0.00005
Cl12 0.00086 0.00048 -0.00017
Cl13 -0.00039 -0.00003 -0.00091
Cl14 0.00093 -0.00030 0.00071
Cl15 0.00064 0.00033 0.00014
Cl16 -0.00047 -0.00001 0.00036
Cl17 0.00103 -0.00126 -0.00048
Cl18 -0.00031 0.00023 0.00035
Cl19 0.00059 -0.00113 -0.00006
Cl20 0.00037 -0.00020 -0.00009
Cl21 0.00072 0.00102 0.00034
Cl22 0.00037 0.00071 0.00075
Cl23 -0.00022 0.00009 -0.00041
Cl24 0.00053 -0.00002 0.00042
Cl25 -0.00108 -0.00319 0.00293
Cl26 0.00293 -0.00258 -0.00014
Cl27 -0.00058 0.00287 0.00265
Cl28 0.00017 -0.00011 0.00142
Cl29 0.00011 0.00003 0.00032
Cl30 -0.00544 0.00009 -0.01293
Cl31 0.00031 0.00061 -0.00066
Cl32 0.00006 -0.00056 -0.00055
Cl33 0.00049 0.00245 0.00200
Cl34 0.00033 -0.00011 0.00032
Cl35 -0.00023 -0.00322 0.00188
Cl36 0.00045 0.00013 0.00061
Ca1 -0.00142 0.00078 0.00029
Ca2 0.00030 -0.00055 -0.00103
Ca3 -0.00070 0.00028 0.00083
Ca4 0.00162 0.00043 0.00435
Rb1 -0.00076 -0.00051 0.00036
Rb2 -0.00050 0.00127 -0.00075
Rb3 0.00015 -0.00102 -0.00070
Rb4 0.00002 -0.00063 0.00149
Rb5 0.00089 -0.00020 0.00064
Rb6 0.00127 -0.00138 -0.00122
Rb7 -0.00042 0.00020 -0.00004
Rb8 -0.00044 0.00009 -0.00044
Rb9 -0.00089 0.00049 0.00010
Rb10 -0.00092 0.00087 0.00092
Rb11 -0.00074 -0.00110 -0.00114
Rb12 -0.00148 0.00061 -0.00118
Sr1 -0.00095 -0.00045 0.00116
Sr2 -0.00069 -0.00031 -0.00101
Sr3 0.00156 -0.00029 -0.00098
Sr4 -0.00016 0.00056 -0.00215
Cd1 0.00074 -0.00076 -0.00042
Cd2 0.00029 -0.00127 -0.00031
Cd3 0.00114 0.00046 0.00254
Cd4 -0.00001 0.00135 -0.00169

Cl30 moved by -0.00473 -0.00002 -0.01423; energy -133003.391971
Cl1 -0.00056 0.00047 -0.00012
Cl2 -0.00018 0.00007 0.00069
Cl3 0.00023 -0.00038 -0.00074
Cl4 -0.00010 -0.00041 -0.00080
Cl5 -0.00048 0.00018 -0.00064
Cl6 -0.00025 -0.00073 -0.00008
Cl7 0.00000 0.00127 0.00056
Cl8 -0.00219 -0.00169 0.00110
Cl9 0.00034 -0.00059 0.00068
Cl10 -0.00075 0.00084 -0.00055
Cl11 -0.00090 0.00034 -0.00095
Cl12 0.00015 0.00052 0.00132
Cl13 0.00016 0.00012 0.00107
Cl14 0.00064 -0.00016 -0.00010
Cl15 0.00010 -0.00005 0.00065
Cl16 -0.00047 0.00006 -0.00136
Cl17 0.00039 -0.00080 0.00033
Cl18 0.00024 -0.00002 -0.00014
Cl19 0.00051 -0.00164 -0.00076
Cl20 0.00052 -0.00022 0.00113
Cl21 0.00064 0.00144 -0.00030
Cl22 0.00034 0.00075 -0.00087
Cl23 0.00023 -0.00002 -0.00118
Cl24 -0.00006 0.00038 -0.00034
Cl25 0.00099 0.00354 -0.00202
Cl26 -0.00222 0.00257 0.00103
Cl27 0.00113 -0.00321 -0.00190
Cl28 0.00029 -0.00009 0.00004
Cl29 0.00028 -0.00015 -0.00110
Cl30 0.00232 -0.00088 0.01209
Cl31 -0.00013 -0.00023 0.00147
Cl32 0.00052 -0.00021 -0.00094
Cl33 -0.00011 -0.00384 -0.00177
Cl34 0.00037 -0.00016 -0.00125
Cl35 -0.00107 0.00416 -0.00167
Cl36 0.00005 0.00004 -0.00017
Ca1 -0.00130 0.00059 0.00142
Ca2 0.00046 -0.00033 0.00010
Ca3 -0.00005 0.00025 -0.00135
Ca4 -0.00055 -0.00093 -0.00395
Rb1 -0.00070 -0.00028 -0.00018
Rb2 -0.00050 0.00130 0.00032
Rb3 0.00021 -0.00046 -0.00118
Rb4 0.00091 -0.00039 0.00030
Rb5 0.00069 -0.00024 0.00186
Rb6 -0.00105 -0.00129 -0.00176
Rb7 -0.00045 -0.00017 -0.00027
Rb8 -0.00043 0.00013 0.00047
Rb9 -0.00088 0.00027 -0.00062
Rb10 -0.00140 0.00069 -0.00191
Rb11 -0.00054 -0.00113 0.00016
Rb12 0.00194 0.00041 0.00062
Sr1 0.00174 -0.00038 -0.00176
Sr2 -0.00039 -0.00107 0.00207
Sr3 0.00092 -0.00110 0.00226
Sr4 -0.00080 0.00134 0.00113
Cd1 0.00092 -0.00083 0.00101
Cd2 0.00035 -0.00122 0.00100
Cd3 -0.00030 0.00154 -0.00357
Cd4 0.00021 0.00209 0.00141

Cl31 moved by 0.01500 0.00000 0.00000; energy -133003.391340
Cl1 -0.00063 -0.00006 0.00044
Cl2 0.00272 -0.00522 -0.00097
Cl3 0.00022 -0.00041 -0.00056
Cl4 -0.00009 -0.00037 0.00015
Cl5 -0.00029 0.00054 -0.00032
Cl6 -0.00044 -0.00077 0.00029
Cl7 -0.00009 0.00073 0.00028
Cl8 0.00017 0.00074 0.00033
Cl9 0.00026 -0.00081 0.00029
Cl10 -0.00063 0.00039 0.00007
Cl11 -0.00083 -0.00004 -0.00073
Cl12 0.00314 -0.00503 0.00152
Cl13 0.01080 -0.00033 0.00003
Cl14 0.00140 -0.00025 0.00026
Cl15 0.00106 -0.00001 0.00545
Cl16 -0.00050 0.00003 -0.00017
Cl17 0.00519 -0.00095 -0.00494
Cl18 0.00091 0.00013 0.00014
Cl19 0.00053 -0.00100 -0.00065
Cl20 0.00270 0.00518 0.00114
Cl21 0.00072 0.00164 0.00024
Cl22 0.00035 0.00071 -0.00006
Cl23 0.00001 0.00006 -0.00079
Cl24 0.00023 0.00016 0.00003
Cl25 -0.00007 0.00071 0.00042
Cl26 0.00048 0.00019 0.00044
Cl27 0.00029 0.00028 0.00036
Cl28 0.00027 0.00020 0.00053
Cl29 0.00017 0.00033 -0.00017
Cl30 0.00049 0.00492 -0.00082
Cl31 -0.09565 -0.00134 0.00202
Cl32 -0.00102 -0.00043 -0.00072
Cl33 0.00126 -0.00069 -0.00538
Cl34 0.00034 -0.00013 -0.00096
Cl35 0.00350 0.00057 0.00450
Cl36 -0.00043 0.00010 0.00033
Ca1 -0.00073 0.00075 0.00310
Ca2 0.00042 -0.00005 -0.00049
Ca3 0.02993 0.00073 0.00648
Ca4 0.03263 0.00107 -0.00673
Rb1 0.00081 -0.00039 0.00008
Rb2 -0.00052 0.00127 -0.00023
Rb3 0.00196 -0.00058 -0.00095
Rb4 -0.00090 -0.00054 0.00083
Rb5 0.00081 -0.00022 0.00123
Rb6 -0.00079 -0.00135 -0.00150
Rb7 -0.00137 -0.00003 -0.00013
Rb8 -0.00041 0.00011 0.00001
Rb9 -0.00225 0.00039 -0.00031
Rb10 0.00079 0.00065 -0.00063
Rb11 -0.00064 -0.00111 -0.00050
Rb12 0.00160 0.00049 -0.00028
Sr1 0.00056 0.00338 -0.00030
Sr2 -0.00054 -0.00101 0.00054
Sr3 0.00168 -0.00070 -0.00150
Sr4 -0.00089 0.00101 0.00107
Cd1 0.00083 -0.00045 0.00031
Cd2 -0.00017 -0.00123 -0.00155
Cd3 0.00060 -0.00321 -0.00044
Cd4 0.00006 0.00128 -0.00015

Cl31 moved by -0.01500 0.00000 0.00000; energy -133003.391337
Cl1 -0.00057 0.00063 -0.00004
Cl2 -0.00283 0.00564 0.00126
Cl3 0.00018 0.00014 -0.00022
Cl4 -0.00009 -0.00040 0.00012
Cl5 -0.00028 0.00036 -0.00022
Cl6 -0.00047 -0.00075 0.00029
Cl7 -0.00006 0.00158 0.00030
Cl8 -0.00008 0.00032 0.00027
Cl9 0.00036 -0.00005 0.00028
Cl10 -0.00070 0.00122 -0.00033
Cl11 -0.00070 0.00070 -0.00027
Cl12 -0.00213 0.00608 -0.00037
Cl13 -0.01101 0.00040 0.00010
Cl14 0.00018 -0.00021 0.00035
Cl15 -0.00029 0.00029 -0.00468
Cl16 -0.00044 0.00003 -0.00084
Cl17 -0.00384 -0.00111 0.00488
Cl18 -0.00098 0.00007 0.00007
Cl19 0.00058 -0.00177 -0.00017
Cl20 -0.00181 -0.00566 -0.00010
Cl21 0.00064 0.00082 -0.00020
Cl22 0.00036 0.00075 -0.00007
Cl23 0.00000 0.00002 -0.00081
Cl24 0.00024 0.00019 0.00005
Cl25 -0.00002 -0.00040 0.00049
Cl26 0.00021 -0.00022 0.00044
Cl27 0.00027 -0.00067 0.00040
Cl28 0.00018 -0.00041 0.00093
Cl29 0.00021 -0.00045 -0.00062
Cl30 -0.00354 -0.00563 0.00008
Cl31 0.09586 0.00162 0.00041
Cl32 0.00160 -0.00034 -0.00083
Cl33 -0.00091 -0.00065 0.00559
Cl34 0.00036 -0.00014 0.00002
Cl35 -0.00476 0.00042 -0.00424
Cl36 0.00093 0.00007 0.00010
Ca1 -0.00201 0.00062 -0.00141
Ca2 0.00034 -0.00083 -0.00044
Ca3 -0.03350 -0.00023 -0.00780
Ca4 -0.02878 -0.00162 0.00637
Rb1 -0.00227 -0.00042 0.00008
Rb2 -0.00048 0.00130 -0.00021
Rb3 -0.00160 -0.00092 -0.00093
Rb4 0.00171 -0.00049 0.00082
Rb5 0.00078 -0.00022 0.00127
Rb6 0.00099 -0.00133 -0.00145
Rb7 0.00050 0.00007 -0.00016
Rb8 -0.00045 0.00010 0.00003
Rb9 0.00048 0.00039 -0.00021
Rb10 -0.00307 0.00093 -0.00039
Rb11 -0.00064 -0.00113 -0.00047
Rb12 -0.00111 0.00055 -0.00025
Sr1 0.00023 -0.00421 -0.00031
Sr2 -0.00054 -0.00037 0.00053
Sr3 0.00084 -0.00069 0.00276
Sr4 -0.00006 0.00089 -0.00208
Cd1 0.00083 -0.00114 0.00029
Cd2 0.00081 -0.00126 0.00225
Cd3 0.00023 0.00539 -0.00062
Cd4 0.00014 0.00216 -0.00013

Cl31 moved by 0.00645 0.01354 0.00000; energy -133003.391807
Cl1 -0.00074 0.00015 0.00016
Cl2 -0.00202 0.00018 0.00049
Cl3 0.00017 -0.00025 -0.00041
Cl4 -0.00007 -0.00032 0.00011
Cl5 -0.00032 0.00099 -0.00057
Cl6 -0.00045 -0.00071 0.00031
Cl7 -0.00015 0.00136 0.00028
Cl8 0.00020 0.00163 0.00050
Cl9 -0.00004 0.00007 0.00030
Cl10 -0.00069 0.00061 -0.00010
Cl11 -0.00096 0.00017 -0.00041
Cl12 -0.00167 0.00065 0.00018
Cl13 0.00489 -0.00047 0.00003
Cl14 0.00107 -0.00032 0.00029
Cl15 0.00066 -0.00074 0.00262
Cl16 -0.00048 -0.00003 -0.00034
Cl17 0.00278 -0.00192 -0.00228
Cl18 0.00040 0.00003 0.00012
Cl19 0.00074 -0.00119 -0.00075
Cl20 0.00426 0.00463 0.00136
Cl21 0.00074 0.00135 0.00018
Cl22 0.00033 0.00078 -0.00007
Cl23 0.00003 0.00020 -0.00071
Cl24 0.00022 0.00032 -0.00002
Cl25 0.00001 0.00087 0.00043
Cl26 0.00051 0.00097 0.00041
Cl27 0.00061 0.00071 0.00033
Cl28 0.00028 0.00003 0.00058
Cl29 0.00037 0.00018 -0.00008
Cl30 0.00200 0.00442 -0.00104
Cl31 -0.04244 -0.01677 0.00158
Cl32 -0.00032 -0.00126 -0.00066
Cl33 0.00074 -0.00179 -0.00250
Cl34 0.00034 -0.00019 -0.00069
Cl35 0.00123 -0.00031 0.00209
Cl36 -0.00006 0.00003 0.00027
Ca1 -0.00106 0.00111 0.00188
Ca2 0.00072 -0.00062 -0.00059
Ca3 0.01300 0.00402 0.00270
Ca4 0.01479 0.00360 -0.00282
Rb1 -0.00004 -0.00108 -0.00158
Rb2 -0.00051 0.00127 -0.00021
Rb3 0.00136 0.00276 -0.00270
Rb4 -0.00017 -0.00059 0.00046
Rb5 0.00080 -0.00021 0.00118
Rb6 -0.00025 -0.00134 -0.00110
Rb7 -0.00084 0.00001 -0.00056
Rb8 -0.00042 0.00013 0.00007
Rb9 -0.00151 0.00031 0.00007
Rb10 -0.00020 0.00388 0.00092
Rb11 -0.00064 -0.00113 -0.00050
Rb12 0.00086 -0.00018 0.00127
Sr1 0.00077 -0.00146 -0.00019
Sr2 -0.00060 -0.00100 0.00051
Sr3 0.00142 -0.00032 -0.00034
Sr4 -0.00066 0.00111 0.00021
Cd1 0.00088 -0.00077 0.00031
Cd2 0.00010 -0.00114 -0.00049
Cd3 0.00026 -0.00354 -0.00040
Cd4 -0.00025 0.00112 -0.00015

Cl31 moved by -0.00645 -0.01354 0.00000; energy -133003.391801
Cl1 -0.00046 0.00042 0.00024
Cl2 0.00190 0.00031 -0.00018
Cl3 0.00023 -0.00001 -0.00038
Cl4 -0.00011 -0.00045 0.00016
Cl5 -0.00025 -0.00009 0.00004
Cl6 -0.00047 -0.00081 0.00027
Cl7 0.00001 0.00095 0.00031
Cl8 -0.00010 -0.00058 0.00009
Cl9 0.00064 -0.00092 0.00026
Cl10 -0.00064 0.00099 -0.00016
Cl11 -0.00058 0.00049 -0.00059
Cl12 0.00268 0.00032 0.00098
Cl13 -0.00510 0.00054 0.00012
Cl14 0.00051 -0.00014 0.00032
Cl15 0.00009 0.00102 -0.00181
Cl16 -0.00046 0.00008 -0.00066
Cl17 -0.00136 -0.00011 0.00214
Cl18 -0.00046 0.00018 0.00010
Cl19 0.00036 -0.00157 -0.00007
Cl20 -0.00347 -0.00513 -0.00034
Cl21 0.00062 0.00111 -0.00014
Cl22 0.00038 0.00068 -0.00006
Cl23 -0.00002 -0.00012 -0.00088
Cl24 0.00025 0.00003 0.00010
Cl25 -0.00011 -0.00057 0.00047
Cl26 0.00017 -0.00100 0.00046
Cl27 -0.00005 -0.00109 0.00043
Cl28 0.00017 -0.00024 0.00088
Cl29 0.00002 -0.00032 -0.00070
Cl30 -0.00496 -0.00512 0.00029
Cl31 0.04257 0.01716 -0.00090
Cl32 0.00089 0.00049 -0.00086
Cl33 -0.00037 0.00044 0.00276
Cl34 0.00036 -0.00007 -0.00024
Cl35 -0.00254 0.00129 -0.00191
Cl36 0.00056 0.00014 0.00017
Ca1 -0.00166 0.00025 -0.00017
Ca2 0.00004 -0.00027 -0.00035
Ca3 -0.01412 -0.00335 -0.00332
Ca4 -0.01328 -0.00440 0.00310
Rb1 -0.00143 0.00028 0.00176
Rb2 -0.00048 0.00130 -0.00023
Rb3 -0.00103 -0.00449 0.00102
Rb4 0.00097 -0.00042 0.00120
Rb5 0.00079 -0.00023 0.00132
Rb6 0.00045 -0.00132 -0.00186
Rb7 -0.00002 0.00002 0.00026
Rb8 -0.00045 0.00009 -0.00004
Rb9 -0.00026 0.00044 -0.00059
Rb10 -0.00208 -0.00210 -0.00178
Rb11 -0.00064 -0.00110 -0.00048
Rb12 -0.00036 0.00121 -0.00178
Sr1 0.00002 0.00063 -0.00042
Sr2 -0.00047 -0.00038 0.00056
Sr3 0.00107 -0.00107 0.00162
Sr4 -0.00029 0.00078 -0.00124
Cd1 0.00078 -0.00082 0.00029
Cd2 0.00054 -0.00135 0.00118
Cd3 0.00058 0.00573 -0.00064
Cd4 0.00044 0.00233 -0.00014

Cl31 moved by 0.00473 0.00002 0.01423; energy -133003.391830
Cl1 -0.00041 -0.00012 0.00057
Cl2 0.00019 -0.00061 -0.00115
Cl3 0.00015 0.00011 -0.00006
Cl4 -0.00009 -0.00041 0.00091
Cl5 -0.00030 0.00019 -0.00001
Cl6 -0.00045 -0.00075 0.00054
Cl7 -0.00014 0.00108 0.00021
Cl8 0.00008 0.00040 -0.00020
Cl9 0.00010 -0.00036 -0.00019
Cl10 -0.00059 0.00019 0.00035
Cl11 -0.00100 0.00057 -0.00029
Cl12 0.00196 -0.00221 -0.00011
Cl13 0.00349 -0.00009 -0.00002
Cl14 0.00095 -0.00023 0.00077
Cl15 0.00270 -0.00003 0.00585
Cl16 -0.00036 0.00003 0.00069
Cl17 -0.00017 -0.00104 -0.00154
Cl18 0.00044 0.00012 0.00055
Cl19 0.00031 -0.00168 -0.00014
Cl20 0.00167 0.00253 -0.00025
Cl21 0.00077 0.00177 0.00051
Cl22 0.00036 0.00073 0.00052
Cl23 0.00003 0.00009 -0.00061
Cl24 0.00026 0.00009 0.00025
Cl25 0.00001 0.00041 0.00029
Cl26 0.00037 0.00006 0.00011
Cl27 0.00040 0.00008 -0.00029
Cl28 0.00017 -0.00030 0.00108
Cl29 0.00038 0.00045 -0.00003
Cl30 -0.00119 0.00056 -0.00147
Cl31 -0.02887 0.00064 -0.02266
Cl32 -0.00032 -0.00035 0.00434
Cl33 -0.00271 -0.00072 0.00283
Cl34 0.00014 -0.00014 0.00064
Cl35 0.00262 0.00058 0.00135
Cl36 -0.00002 0.00009 0.00087
Ca1 0.00014 0.00070 0.00016
Ca2 0.00033 -0.00035 -0.00082
Ca3 0.01882 0.00048 0.00808
Ca4 0.00117 -0.00020 0.00430
Rb1 -0.00025 -0.00206 -0.00077
Rb2 -0.00049 0.00127 -0.00078
Rb3 0.00051 -0.00259 0.00179
Rb4 -0.00001 -0.00083 0.00129
Rb5 0.00077 -0.00034 0.00063
Rb6 -0.00017 -0.00097 -0.00144
Rb7 -0.00074 -0.00034 -0.00012
Rb8 -0.00044 0.00022 -0.00057
Rb9 -0.00130 0.00070 0.00016
Rb10 -0.00048 0.00213 0.00182
Rb11 -0.00063 -0.00108 -0.00103
Rb12 0.00063 0.00204 -0.00110
Sr1 0.00040 0.00077 0.00058
Sr2 -0.00054 -0.00082 0.00003
Sr3 0.00018 -0.00072 -0.00152
Sr4 -0.00024 0.00088 -0.00202
Cd1 0.00081 -0.00062 -0.00028
Cd2 -0.00016 -0.00119 -0.00253
Cd3 0.00058 -0.00036 0.00042
Cd4 0.00018 0.00162 -0.00051

Cl31 moved by -0.00473 -0.00002 -0.01423; energy -133003.391817
Cl1 -0.00078 0.00069 -0.00017
Cl2 -0.00033 0.00111 0.00146
Cl3 0.00026 -0.00038 -0.00072
Cl4 -0.00009 -0.00036 -0.00064
Cl5 -0.00027 0.00070 -0.00053
Cl6 -0.00046 -0.00077 0.00004
Cl7 -0.00001 0.00124 0.00039
Cl8 0.00001 0.00065 0.00079
Cl9 0.00050 -0.00049 0.00075
Cl10 -0.00074 0.00142 -0.00061
Cl11 -0.00054 0.00010 -0.00071
Cl12 -0.00095 0.00320 0.00128
Cl13 -0.00374 0.00017 0.00017
Cl14 0.00062 -0.00023 -0.00016
Cl15 -0.00204 0.00031 -0.00519
Cl16 -0.00057 0.00002 -0.00169
Cl17 0.00161 -0.00102 0.00138
Cl18 -0.00052 0.00009 -0.00033
Cl19 0.00079 -0.00109 -0.00068
Cl20 -0.00078 -0.00295 0.00130
Cl21 0.00059 0.00068 -0.00047
Cl22 0.00035 0.00073 -0.00065
Cl23 -0.00002 -0.00002 -0.00099
Cl24 0.00022 0.00027 -0.00016
Cl25 -0.00011 -0.00011 0.00062
Cl26 0.00032 -0.00009 0.00076
Cl27 0.00016 -0.00046 0.00104
Cl28 0.00028 0.00009 0.00039
Cl29 0.00002 -0.00057 -0.00076
Cl30 -0.00187 -0.00136 0.00074
Cl31 0.03002 -0.00027 0.02326
Cl32 0.00088 -0.00042 -0.00569
Cl33 0.00314 -0.00061 -0.00263
Cl34 0.00055 -0.00013 -0.00157
Cl35 -0.00386 0.00041 -0.00115
Cl36 0.00052 0.00008 -0.00044
Ca1 -0.00284 0.00066 0.00156
Ca2 0.00043 -0.00053 -0.00011
Ca3 -0.02031 0.00004 -0.00856
Ca4 -0.00027 -0.00048 -0.00387
Rb1 -0.00122 0.00127 0.00094
Rb2 -0.00051 0.00131 0.00034
Rb3 -0.00018 0.00099 -0.00362
Rb4 0.00082 -0.00019 0.00038
Rb5 0.00081 -0.00010 0.00187
Rb6 0.00038 -0.00169 -0.00152
Rb7 -0.00013 0.00038 -0.00020
Rb8 -0.00042 0.00000 0.00061
Rb9 -0.00047 0.00006 -0.00068
Rb10 -0.00181 -0.00046 -0.00279
Rb11 -0.00065 -0.00115 0.00005
Rb12 -0.00015 -0.00102 0.00057
Sr1 0.00039 -0.00161 -0.00118
Sr2 -0.00054 -0.00055 0.00103
Sr3 0.00230 -0.00067 0.00279
Sr4 -0.00071 0.00101 0.00099
Cd1 0.00085 -0.00097 0.00087
Cd2 0.00080 -0.00130 0.00325
Cd3 0.00025 0.00256 -0.00146
Cd4 0.00002 0.00182 0.00023

Cl32 moved by 0.01500 0.00000 0.00000; energy -133003.391253
Cl1 0.00099 -0.00387 0.00086
Cl2 -0.00008 -0.00011 -0.00010
Cl3 0.00023 0.00014 -0.00053
Cl4 -0.00011 0.00007 0.00014
Cl5 -0.00015 0.00054 -0.00030
Cl6 -0.00046 -0.00074 0.00029
Cl7 -0.00008 0.00116 0.00032
Cl8 0.00005 0.00062 0.00036
Cl9 0.00025 -0.00083 0.00034
Cl10 -0.00062 0.00115 0.00002
Cl11 0.00159 -0.00498 -0.00140
Cl12 0.00043 0.00012 0.00085
Cl13 0.00061 0.00001 0.00013
Cl14 0.01252 -0.00033 -0.00013
Cl15 0.00032 0.00014 0.00069
Cl16 -0.00039 0.00009 0.00309
Cl17 0.00607 -0.00080 0.00512
Cl18 -0.00060 0.00009 0.00022
Cl19 0.00238 0.00359 -0.00120
Cl20 0.00040 0.00019 0.00078
Cl21 0.00072 0.00092 0.00021
Cl22 0.00034 0.00025 -0.00012
Cl23 0.00015 0.00016 -0.00081
Cl24 0.00025 0.00019 0.00004
Cl25 -0.00005 0.00019 0.00047
Cl26 0.00034 0.00002 0.00044
Cl27 0.00029 0.00025 0.00041
Cl28 0.00027 -0.00034 0.00056
Cl29 0.00169 0.00427 0.00014
Cl30 -0.00153 0.00004 -0.00061
Cl31 -0.00123 0.00014 0.00024
Cl32 -0.10735 -0.00134 -0.00206
Cl33 0.00018 -0.00068 -0.00033
Cl34 0.00100 -0.00008 -0.00534
Cl35 0.00317 0.00054 -0.00367
Cl36 0.00096 0.00007 0.00022
Ca1 0.03573 0.00097 -0.00903
Ca2 0.00053 0.00326 -0.00041
Ca3 0.00026 0.00029 -0.00260
Ca4 0.00097 -0.00035 0.00237
Rb1 -0.00070 -0.00039 0.00008
Rb2 -0.00129 0.00128 -0.00020
Rb3 0.00178 -0.00033 -0.00075
Rb4 -0.00091 -0.00050 0.00079
Rb5 0.00201 -0.00032 0.00112
Rb6 0.00008 -0.00134 -0.00150
Rb7 -0.00046 0.00002 -0.00019
Rb8 0.00079 0.00013 -0.00007
Rb9 -0.00219 0.00033 -0.00022
Rb10 0.00055 0.00079 -0.00053
Rb11 -0.00140 -0.00115 -0.00048
Rb12 0.00027 0.00050 -0.00026
Sr1 0.00044 -0.00003 -0.00032
Sr2 -0.00053 -0.00042 0.00054
Sr3 0.04105 -0.00050 0.01303
Sr4 -0.00085 0.00094 0.00086
Cd1 0.00084 -0.00108 0.00029
Cd2 -0.00013 -0.00128 -0.00116
Cd3 0.00038 0.00064 -0.00054
Cd4 0.00022 -0.00225 -0.00018

Cl32 moved by -0.01500 0.00000 0.00000; energy -133003.391243
Cl1 -0.00220 0.00440 -0.00046
Cl2 -0.00004 0.00059 0.00041
Cl3 0.00017 -0.00040 -0.00025
Cl4 -0.00008 -0.00084 0.00014
Cl5 -0.00041 0.00036 -0.00024
Cl6 -0.00045 -0.00078 0.00029
Cl7 -0.00007 0.00116 0.00028
Cl8 0.00003 0.00044 0.00024
Cl9 0.00037 -0.00002 0.00022
Cl10 -0.00071 0.00045 -0.00028
Cl11 -0.00313 0.00571 0.00041
Cl12 0.00058 0.00087 0.00031
Cl13 -0.00083 0.00006 0.00002
Cl14 -0.01094 -0.00013 0.00078
Cl15 0.00041 0.00014 0.00011
Cl16 -0.00057 -0.00004 -0.00408
Cl17 -0.00475 -0.00126 -0.00538
Cl18 0.00052 0.00012 0.00000
Cl19 -0.00127 -0.00641 0.00039
Cl20 0.00049 -0.00062 0.00026
Cl21 0.00064 0.00154 -0.00017
Cl22 0.00037 0.00122 0.00000
Cl23 -0.00015 -0.00010 -0.00079
Cl24 0.00023 0.00016 0.00004
Cl25 -0.00005 0.00011 0.00044
Cl26 0.00035 -0.00005 0.00044
Cl27 0.00026 -0.00064 0.00033
Cl28 0.00019 0.00014 0.00090
Cl29 -0.00131 -0.00436 -0.00093
Cl30 -0.00152 -0.00081 -0.00013
Cl31 0.00139 0.00023 0.00064
Cl32 0.10827 0.00056 -0.00154
Cl33 0.00020 -0.00065 0.00058
Cl34 -0.00026 -0.00018 0.00443
Cl35 -0.00443 0.00045 0.00379
Cl36 -0.00046 0.00010 0.00022
Ca1 -0.04151 0.00037 0.01179
Ca2 0.00024 -0.00415 -0.00051
Ca3 -0.00105 0.00024 0.00210
Ca4 0.00014 -0.00032 -0.00197
Rb1 -0.00076 -0.00041 0.00010
Rb2 0.00029 0.00131 -0.00024
Rb3 -0.00142 -0.00116 -0.00113
Rb4 0.00171 -0.00053 0.00089
Rb5 -0.00042 -0.00011 0.00140
Rb6 0.00013 -0.00132 -0.00146
Rb7 -0.00040 0.00001 -0.00012
Rb8 -0.00166 0.00008 0.00012
Rb9 0.00042 0.00044 -0.00029
Rb10 -0.00283 0.00078 -0.00049
Rb11 0.00012 -0.00109 -0.00051
Rb12 0.00023 0.00052 -0.00025
Sr1 0.00035 -0.00080 -0.00028
Sr2 -0.00055 -0.00095 0.00052
Sr3 -0.03580 -0.00087 -0.01073
Sr4 -0.00010 0.00096 -0.00189
Cd1 0.00082 -0.00051 0.00030
Cd2 0.00076 -0.00122 0.00185
Cd3 0.00046 0.00155 -0.00051
Cd4 -0.00003 0.00570 -0.00010

Cl32 moved by 0.00645 0.01354 0.00000; energy -133003.391780
Cl1 -0.00215 0.00020 -0.00012
Cl2 -0.00020 0.00009 0.00019
Cl3 0.00025 0.00000 -0.00052
Cl4 -0.00004 0.00022 0.00012
Cl5 -0.00022 0.00150 -0.00049
Cl6 -0.00044 -0.00059 0.00035
Cl7 -0.00009 0.00121 0.00031
Cl8 0.00002 0.00118 0.00068
Cl9 -0.00007 0.00012 0.00030
Cl10 -0.00062 0.00094 -0.00001
Cl11 -0.00300 0.00070 -0.00004
Cl12 0.00028 0.00030 0.00048
Cl13 0.00022 -0.00006 0.00011
Cl14 0.00592 -0.00045 0.00010
Cl15 0.00035 0.00007 0.00053
Cl16 -0.00042 -0.00054 0.00109
Cl17 0.00322 -0.00203 0.00230
Cl18 -0.00028 0.00004 0.00016
Cl19 0.00393 0.00328 -0.00148
Cl20 0.00065 -0.00002 0.00089
Cl21 0.00067 0.00106 0.00006
Cl22 0.00027 0.00096 -0.00003
Cl23 0.00021 0.00097 -0.00077
Cl24 0.00023 0.00024 0.00002
Cl25 -0.00002 0.00024 0.00051
Cl26 0.00037 0.00018 0.00033
Cl27 0.00065 0.00072 0.00046
Cl28 0.00022 -0.00021 0.00071
Cl29 0.00305 0.00380 0.00041
Cl30 -0.00128 -0.00014 -0.00072
Cl31 -0.00053 -0.00069 0.00038
Cl32 -0.04688 -0.01819 -0.00141
Cl33 0.00019 -0.00074 -0.00008
Cl34 0.00065 -0.00120 -0.00262
Cl35 0.00103 -0.00031 -0.00154
Cl36 0.00056 0.00000 0.00022
Ca1 0.01516 0.00382 -0.00355
Ca2 0.00072 -0.00149 -0.00061
Ca3 -0.00010 0.00073 -0.00133
Ca4 0.00072 0.00007 0.00117
Rb1 -0.00071 -0.00037 0.00001
Rb2 -0.00086 0.00127 0.00016
Rb3 0.00143 0.00479 0.00192
Rb4 -0.00011 -0.00056 0.00117
Rb5 0.00127 -0.00095 -0.00032
Rb6 0.00009 -0.00135 -0.00148
Rb7 -0.00046 0.00000 -0.00019
Rb8 0.00010 -0.00057 0.00145
Rb9 -0.00150 0.00027 -0.00055
Rb10 -0.00026 0.00563 -0.00317
Rb11 -0.00094 -0.00114 -0.00084
Rb12 0.00026 0.00053 -0.00019
Sr1 0.00080 -0.00064 -0.00020
Sr2 -0.00049 -0.00071 0.00053
Sr3 0.01799 0.00125 0.00578
Sr4 -0.00064 0.00107 0.00010
Cd1 0.00077 -0.00104 0.00031
Cd2 0.00012 -0.00117 -0.00032
Cd3 -0.00001 0.00043 -0.00053
Cd4 -0.00010 -0.00268 -0.00022

Cl32 moved by -0.00645 -0.01354 0.00000; energy -133003.391786
Cl1 0.00096 0.00038 0.00051
Cl2 0.00008 0.00039 0.00012
Cl3 0.00016 -0.00026 -0.00027
Cl4 -0.00014 -0.00099 0.00016
Cl5 -0.00034 -0.00060 -0.00005
Cl6 -0.00047 -0.00093 0.00023
Cl7 -0.00005 0.00110 0.00028
Cl8 0.00006 -0.00014 -0.00009
Cl9 0.00068 -0.00097 0.00026
Cl10 -0.00071 0.00066 -0.00025
Cl11 0.00145 -0.00005 -0.00096
Cl12 0.00073 0.00069 0.00067
Cl13 -0.00044 0.00014 0.00005
Cl14 -0.00434 -0.00001 0.00050
Cl15 0.00039 0.00020 0.00026
Cl16 -0.00052 0.00059 -0.00211
Cl17 -0.00180 0.00000 -0.00244
Cl18 0.00021 0.00016 0.00006
Cl19 -0.00292 -0.00612 0.00068
Cl20 0.00024 -0.00040 0.00015
Cl21 0.00069 0.00140 -0.00002
Cl22 0.00044 0.00050 -0.00010
Cl23 -0.00021 -0.00090 -0.00082
Cl24 0.00024 0.00012 0.00006
Cl25 -0.00008 0.00006 0.00040
Cl26 0.00032 -0.00020 0.00054
Cl27 -0.00010 -0.00110 0.00029
Cl28 0.00024 0.00001 0.00075
Cl29 -0.00259 -0.00388 -0.00117
Cl30 -0.00177 -0.00063 -0.00002
Cl31 0.00069 0.00106 0.00046
Cl32 0.04755 0.01748 0.00013
Cl33 0.00020 -0.00060 0.00032
Cl34 0.00007 0.00094 0.00167
Cl35 -0.00234 0.00128 0.00173
Cl36 -0.00006 0.00016 0.00022
Ca1 -0.01825 -0.00227 0.00538
Ca2 0.00004 0.00060 -0.00032
Ca3 -0.00066 -0.00020 0.00082
Ca4 0.00036 -0.00074 -0.00078
Rb1 -0.00075 -0.00042 0.00017
Rb2 -0.00014 0.00130 -0.00060
Rb3 -0.00109 -0.00662 -0.00406
Rb4 0.00092 -0.00045 0.00049
Rb5 0.00032 0.00052 0.00282
Rb6 0.00011 -0.00131 -0.00148
Rb7 -0.00041 0.00003 -0.00012
Rb8 -0.00097 0.00077 -0.00142
Rb9 -0.00027 0.00049 0.00004
Rb10 -0.00202 -0.00378 0.00192
Rb11 -0.00035 -0.00109 -0.00014
Rb12 0.00024 0.00049 -0.00032
Sr1 -0.00001 -0.00019 -0.00040
Sr2 -0.00059 -0.00066 0.00054
Sr3 -0.01519 -0.00282 -0.00439
Sr4 -0.00031 0.00083 -0.00111
Cd1 0.00089 -0.00055 0.00028
Cd2 0.00052 -0.00132 0.00102
Cd3 0.00084 0.00176 -0.00050
Cd4 0.00029 0.00612 -0.00007

Cl32 moved by 0.00473 0.00002 0.01423; energy -133003.391782
Cl1 0.00032 -0.00186 -0.00040
Cl2 -0.00028 0.00044 0.00037
Cl3 0.00014 -0.00040 -0.00005
Cl4 -0.00013 -0.00029 0.00006
Cl5 -0.00022 0.00067 -0.00079
Cl6 -0.00046 -0.00067 0.00052
Cl7 -0.00011 0.00117 0.00096
Cl8 0.00004 0.00089 0.00059
Cl9 0.00051 -0.00074 -0.00028
Cl10 -0.00058 0.00129 0.00030
Cl11 -0.00062 -0.00032 -0.00177
Cl12 0.00071 0.00004 0.00099
Cl13 0.00016 0.00003 0.00054
Cl14 0.00468 -0.00024 0.00042
Cl15 0.00048 0.00011 0.00165
Cl16 0.00078 0.00010 0.00300
Cl17 0.00547 -0.00088 0.00175
Cl18 -0.00018 0.00010 0.00075
Cl19 0.00061 -0.00096 -0.00154
Cl20 0.00068 0.00032 0.00093
Cl21 0.00076 0.00082 0.00051
Cl22 0.00042 0.00053 -0.00014
Cl23 0.00005 0.00008 -0.00112
Cl24 0.00028 0.00016 0.00030
Cl25 -0.00006 0.00017 0.00113
Cl26 0.00034 -0.00007 0.00063
Cl27 0.00015 -0.00020 -0.00039
Cl28 0.00017 0.00012 0.00111
Cl29 0.00103 0.00220 -0.00105
Cl30 -0.00176 -0.00064 -0.00017
Cl31 -0.00028 0.00025 0.00526
Cl32 -0.03456 -0.00138 -0.02646
Cl33 -0.00002 -0.00064 0.00122
Cl34 -0.00252 -0.00017 0.00267
Cl35 -0.00132 0.00049 -0.00150
Cl36 0.00050 0.00008 0.00066
Ca1 -0.00264 0.00072 0.00514
Ca2 0.00046 0.00072 0.00041
Ca3 -0.00141 0.00027 -0.00246
Ca4 0.00195 -0.00031 -0.00039
Rb1 -0.00071 -0.00054 -0.00054
Rb2 -0.00070 0.00165 -0.00026
Rb3 0.00100 0.00232 0.00225
Rb4 -0.00002 -0.00020 0.00137
Rb5 0.00108 -0.00180 0.00036
Rb6 0.00010 -0.00135 -0.00202
Rb7 -0.00045 0.00003 -0.00073
Rb8 -0.00009 0.00163 -0.00083
Rb9 -0.00134 0.00004 0.00025
Rb10 -0.00071 -0.00163 0.00244
Rb11 -0.00084 -0.00149 -0.00053
Rb12 0.00025 0.00064 -0.00089
Sr1 0.00045 -0.00026 -0.00070
Sr2 -0.00055 -0.00062 -0.00007
Sr3 0.02816 -0.00061 0.01116
Sr4 -0.00019 0.00094 -0.00219
Cd1 0.00080 -0.00088 -0.00023
Cd2 -0.00013 -0.00128 -0.00218
Cd3 0.00030 0.00095 -0.00080
Cd4 0.00004 0.00051 0.00076

Cl32 moved by -0.00473 -0.00002 -0.01423; energy -133003.391801
Cl1 -0.00151 0.00243 0.00080
Cl2 0.00017 0.00004 -0.00006
Cl3 0.00026 0.00014 -0.00074
Cl4 -0.00005 -0.00048 0.00020
Cl5 -0.00035 0.00023 0.00026
Cl6 -0.00046 -0.00086 0.00006
Cl7 -0.00004 0.00115 -0.00037
Cl8 0.00004 0.00016 0.00000
Cl9 0.00010 -0.00011 0.00085
Cl10 -0.00075 0.00032 -0.00056
Cl11 -0.00090 0.00095 0.00077
Cl12 0.00030 0.00095 0.00017
Cl13 -0.00037 0.00005 -0.00039
Cl14 -0.00305 -0.00022 0.00019
Cl15 0.00025 0.00017 -0.00087
Cl16 -0.00169 -0.00005 -0.00394
Cl17 -0.00416 -0.00118 -0.00192
Cl18 0.00011 0.00010 -0.00054
Cl19 0.00051 -0.00178 0.00072
Cl20 0.00021 -0.00075 0.00011
Cl21 0.00060 0.00163 -0.00047
Cl22 0.00030 0.00093 0.00001
Cl23 -0.00004 0.00000 -0.00048
Cl24 0.00020 0.00019 -0.00022
Cl25 -0.00004 0.00013 -0.00022
Cl26 0.00036 0.00004 0.00024
Cl27 0.00041 -0.00018 0.00115
Cl28 0.00029 -0.00032 0.00035
Cl29 -0.00064 -0.00232 0.00026
Cl30 -0.00129 -0.00013 -0.00057
Cl31 0.00045 0.00012 -0.00461
Cl32 0.03396 0.00065 0.02526
Cl33 0.00041 -0.00069 -0.00099
Cl34 0.00317 -0.00010 -0.00356
Cl35 0.00000 0.00050 0.00169
Cl36 0.00001 0.00008 -0.00022
Ca1 0.00015 0.00064 -0.00352
Ca2 0.00030 -0.00159 -0.00134
Ca3 0.00066 0.00026 0.00195
Ca4 -0.00088 -0.00036 0.00077
Rb1 -0.00075 -0.00025 0.00072
Rb2 -0.00030 0.00093 -0.00017
Rb3 -0.00064 -0.00397 -0.00420
Rb4 0.00082 -0.00082 0.00029
Rb5 0.00051 0.00136 0.00214
Rb6 0.00010 -0.00131 -0.00094
Rb7 -0.00042 0.00000 0.00042
Rb8 -0.00076 -0.00141 0.00087
Rb9 -0.00043 0.00072 -0.00077
Rb10 -0.00155 0.00332 -0.00353
Rb11 -0.00044 -0.00074 -0.00045
Rb12 0.00025 0.00038 0.00038
Sr1 0.00033 -0.00057 0.00009
Sr2 -0.00053 -0.00076 0.00114
Sr3 -0.02473 -0.00078 -0.00986
Sr4 -0.00077 0.00096 0.00117
Cd1 0.00086 -0.00071 0.00083
Cd2 0.00076 -0.00121 0.00286
Cd3 0.00054 0.00123 -0.00024
Cd4 0.00016 0.00292 -0.00104

Cl33 moved by 0.01500 0.00000 0.00000; energy -133003.391879
Cl1 -0.00060 0.00023 0.00024
Cl2 -0.00081 -0.00116 0.00101
Cl3 -0.00030 -0.00081 -0.00063
Cl4 -0.00007 -0.00045 0.00020
Cl5 -0.00029 0.00047 -0.00027
Cl6 -0.00049 -0.00071 0.00035
Cl7 -0.00011 0.00131 0.00030
Cl8 0.00005 0.00062 0.00023
Cl9 0.00032 -0.00051 0.00027
Cl10 -0.00022 0.00080 0.00009
Cl11 -0.00077 0.00038 -0.00052
Cl12 0.00104 0.00044 0.00036
Cl13 0.00483 -0.00011 0.00268
Cl14 0.00076 -0.00023 0.00049
Cl15 0.00481 0.00018 0.00065
Cl16 -0.00019 0.00003 -0.00070
Cl17 0.00106 -0.00103 -0.00004
Cl18 0.00378 0.00016 -0.00150
Cl19 0.00055 -0.00145 -0.00043
Cl20 0.00089 -0.00018 0.00034
Cl21 0.00116 0.00123 0.00022
Cl22 0.00034 0.00078 -0.00002
Cl23 0.00001 0.00005 -0.00078
Cl24 0.00024 -0.00020 0.00027
Cl25 0.00014 0.00065 0.00037
Cl26 0.00026 -0.00033 0.00020
Cl27 0.00027 -0.00014 0.00037
Cl28 -0.00052 0.00079 0.00016
Cl29 0.00018 0.00001 -0.00036
Cl30 -0.00216 0.00071 0.00015
Cl31 0.00117 0.00028 -0.00302
Cl32 0.00028 -0.00039 -0.00096
Cl33 -0.02374 0.00079 -0.00096
Cl34 0.00064 -0.00010 -0.00148
Cl35 -0.00044 0.00049 0.00126
Cl36 0.00063 0.00011 0.00246
Ca1 -0.00128 0.00069 0.00108
Ca2 0.00039 -0.00044 -0.00049
Ca3 -0.00333 0.00026 0.00059
Ca4 0.00664 -0.00032 0.01264
Rb1 0.00209 0.00229 0.00015
Rb2 -0.00041 0.00114 -0.00039
Rb3 0.00023 -0.00095 -0.00076
Rb4 0.00029 -0.00070 0.00070
Rb5 0.00070 -0.00037 0.00131
Rb6 -0.00122 -0.00296 -0.00138
Rb7 -0.00168 0.00142 -0.00009
Rb8 -0.00052 0.00026 0.00006
Rb9 -0.00101 0.00057 -0.00038
Rb10 -0.00103 0.00098 -0.00035
Rb11 -0.00055 -0.00095 -0.00067
Rb12 0.00375 -0.00288 -0.00011
Sr1 0.00034 0.00010 -0.00004
Sr2 -0.00049 -0.00108 0.00031
Sr3 0.00134 -0.00070 0.00035
Sr4 0.00416 0.00030 -0.01260
Cd1 0.00073 -0.00041 0.00009
Cd2 -0.00241 -0.00126 -0.00062
Cd3 0.00048 0.00060 -0.00025
Cd4 0.00009 0.00172 -0.00018

Cl33 moved by -0.01500 0.00000 0.00000; energy -133003.391871
Cl1 -0.00059 0.00034 0.00016
Cl2 0.00069 0.00165 -0.00071
Cl3 0.00070 0.00056 -0.00015
Cl4 -0.00011 -0.00032 0.00007
Cl5 -0.00028 0.00042 -0.00027
Cl6 -0.00043 -0.00081 0.00023
Cl7 -0.00003 0.00100 0.00030
Cl8 0.00003 0.00043 0.00036
Cl9 0.00029 -0.00034 0.00029
Cl10 -0.00111 0.00081 -0.00035
Cl11 -0.00077 0.00029 -0.00048
Cl12 -0.00003 0.00056 0.00080
Cl13 -0.00495 0.00018 -0.00245
Cl14 0.00081 -0.00023 0.00012
Cl15 -0.00422 0.00009 0.00013
Cl16 -0.00075 0.00003 -0.00031
Cl17 0.00036 -0.00102 -0.00010
Cl18 -0.00380 0.00005 0.00168
Cl19 0.00055 -0.00132 -0.00039
Cl20 -0.00001 -0.00025 0.00070
Cl21 0.00020 0.00121 -0.00018
Cl22 0.00037 0.00069 -0.00011
Cl23 0.00000 0.00002 -0.00082
Cl24 0.00023 0.00056 -0.00019
Cl25 -0.00024 -0.00035 0.00054
Cl26 0.00043 0.00031 0.00067
Cl27 0.00029 -0.00025 0.00039
Cl28 0.00097 -0.00102 0.00131
Cl29 0.00021 -0.00013 -0.00043
Cl30 -0.00089 -0.00150 -0.00090
Cl31 -0.00101 0.00008 0.00388
Cl32 0.00030 -0.00038 -0.00052
Cl33 0.02462 -0.00215 0.00113
Cl34 0.00006 -0.00016 0.00057
Cl35 -0.00087 0.00050 -0.00109
Cl36 -0.00013 0.00005 -0.00205
Ca1 -0.00143 0.00068 0.00062
Ca2 0.00038 -0.00045 -0.00044
Ca3 0.00257 0.00027 -0.00112
Ca4 -0.00571 -0.00035 -0.01220
Rb1 -0.00362 -0.00324 0.00003
Rb2 -0.00059 0.00143 -0.00005
Rb3 0.00012 -0.00053 -0.00112
Rb4 0.00052 -0.00032 0.00096
Rb5 0.00089 -0.00007 0.00119
Rb6 0.00143 0.00029 -0.00158
Rb7 0.00081 -0.00138 -0.00021
Rb8 -0.00035 -0.00005 -0.00003
Rb9 -0.00076 0.00018 -0.00013
Rb10 -0.00126 0.00058 -0.00068
Rb11 -0.00073 -0.00128 -0.00031
Rb12 -0.00336 0.00409 -0.00041
Sr1 0.00045 -0.00093 -0.00056
Sr2 -0.00058 -0.00028 0.00076
Sr3 0.00114 -0.00069 0.00093
Sr4 -0.00526 0.00159 0.01159
Cd1 0.00093 -0.00119 0.00051
Cd2 0.00303 -0.00124 0.00133
Cd3 0.00035 0.00160 -0.00079
Cd4 0.00010 0.00173 -0.00011

Cl33 moved by 0.00645 0.01354 0.00000; energy -133003.391902
Cl1 -0.00059 0.00028 0.00018
Cl2 -0.00146 0.00254 -0.00315
Cl3 -0.00044 0.00110 0.00134
Cl4 -0.00014 -0.00018 0.00038
Cl5 -0.00027 0.00052 -0.00026
Cl6 -0.00003 -0.00036 0.00037
Cl7 -0.00024 0.00204 0.00037
Cl8 0.00056 0.00101 0.00022
Cl9 0.00026 -0.00020 0.00007
Cl10 -0.00066 0.00079 -0.00024
Cl11 -0.00076 0.00034 -0.00053
Cl12 0.00055 0.00059 0.00068
Cl13 0.00207 -0.00098 0.00117
Cl14 0.00079 -0.00029 0.00041
Cl15 0.00234 -0.00061 0.00046
Cl16 -0.00034 -0.00005 -0.00054
Cl17 0.00087 -0.00111 -0.00003
Cl18 0.00139 -0.00057 -0.00057
Cl19 0.00055 -0.00136 -0.00036
Cl20 0.00080 -0.00008 0.00024
Cl21 0.00107 0.00136 0.00029
Cl22 0.00032 0.00099 -0.00027
Cl23 0.00000 0.00010 -0.00077
Cl24 -0.00023 0.00069 -0.00012
Cl25 0.00047 0.00134 0.00034
Cl26 -0.00007 0.00054 0.00050
Cl27 0.00024 0.00010 0.00069
Cl28 0.00064 0.00231 -0.00267
Cl29 0.00020 -0.00003 -0.00031
Cl30 -0.00111 0.00247 0.00265
Cl31 0.00053 -0.00088 -0.00112
Cl32 0.00027 -0.00045 -0.00081
Cl33 -0.00858 -0.01793 -0.00017
Cl34 0.00039 -0.00022 -0.00052
Cl35 -0.00054 0.00031 0.00070
Cl36 0.00059 -0.00067 0.00129
Ca1 -0.00135 0.00078 0.00086
Ca2 0.00032 -0.00054 -0.00026
Ca3 -0.00166 0.00067 0.00014
Ca4 0.00303 0.00274 0.00517
Rb1 0.00277 0.00527 0.00019
Rb2 -0.00063 0.00120 -0.00054
Rb3 0.00001 -0.00084 -0.00067
Rb4 0.00014 -0.00058 0.00055
Rb5 0.00057 -0.00026 0.00146
Rb6 -0.00205 -0.00274 -0.00137
Rb7 0.00042 -0.00005 -0.00010
Rb8 -0.00028 0.00013 -0.00013
Rb9 -0.00068 0.00045 -0.00010
Rb10 -0.00085 0.00088 -0.00073
Rb11 -0.00039 -0.00100 -0.00033
Rb12 -0.00155 0.00437 -0.00028
Sr1 0.00062 -0.00196 -0.00011
Sr2 -0.00077 -0.00244 0.00046
Sr3 0.00129 -0.00058 0.00046
Sr4 0.00112 0.00303 -0.00388
Cd1 0.00106 -0.00196 0.00013
Cd2 -0.00086 -0.00089 -0.00004
Cd3 0.00023 -0.00072 -0.00037
Cd4 0.00004 0.00162 -0.00042

Cl33 moved by -0.00645 -0.01354 0.00000; energy -133003.391914
Cl1 -0.00060 0.00029 0.00022
Cl2 0.00136 -0.00209 0.00350
Cl3 0.00086 -0.00137 -0.00215
Cl4 -0.00005 -0.00059 -0.00012
Cl5 -0.00030 0.00038 -0.00028
Cl6 -0.00088 -0.00116 0.00020
Cl7 0.00010 0.00027 0.00022
Cl8 -0.00047 0.00004 0.00038
Cl9 0.00035 -0.00065 0.00050
Cl10 -0.00067 0.00081 -0.00002
Cl11 -0.00078 0.00032 -0.00047
Cl12 0.00046 0.00040 0.00048
Cl13 -0.00230 0.00104 -0.00101
Cl14 0.00079 -0.00017 0.00020
Cl15 -0.00163 0.00089 0.00033
Cl16 -0.00059 0.00010 -0.00046
Cl17 0.00056 -0.00094 -0.00011
Cl18 -0.00148 0.00077 0.00078
Cl19 0.00055 -0.00141 -0.00046
Cl20 0.00008 -0.00033 0.00080
Cl21 0.00028 0.00110 -0.00025
Cl22 0.00039 0.00047 0.00015
Cl23 0.00001 -0.00003 -0.00083
Cl24 0.00070 -0.00033 0.00020
Cl25 -0.00058 -0.00105 0.00057
Cl26 0.00077 -0.00057 0.00037
Cl27 0.00032 -0.00049 0.00007
Cl28 -0.00018 -0.00248 0.00407
Cl29 0.00019 -0.00010 -0.00047
Cl30 -0.00193 -0.00322 -0.00333
Cl31 -0.00036 0.00125 0.00193
Cl32 0.00031 -0.00032 -0.00068
Cl33 0.00958 0.01708 0.00037
Cl34 0.00030 -0.00005 -0.00038
Cl35 -0.00078 0.00068 -0.00054
Cl36 -0.00008 0.00084 -0.00085
Ca1 -0.00137 0.00058 0.00084
Ca2 0.00044 -0.00035 -0.00067
Ca3 0.00091 -0.00014 -0.00065
Ca4 -0.00204 -0.00347 -0.00497
Rb1 -0.00458 -0.00656 -0.00001
Rb2 -0.00037 0.00136 0.00011
Rb3 0.00034 -0.00065 -0.00122
Rb4 0.00066 -0.00043 0.00111
Rb5 0.00101 -0.00018 0.00104
Rb6 0.00225 0.00008 -0.00160
Rb7 -0.00128 0.00008 -0.00020
Rb8 -0.00058 0.00009 0.00017
Rb9 -0.00108 0.00030 -0.00042
Rb10 -0.00143 0.00068 -0.00030
Rb11 -0.00089 -0.00123 -0.00065
Rb12 0.00194 -0.00327 -0.00023
Sr1 0.00016 0.00113 -0.00050
Sr2 -0.00030 0.00106 0.00062
Sr3 0.00119 -0.00081 0.00082
Sr4 -0.00215 -0.00117 0.00309
Cd1 0.00060 0.00037 0.00047
Cd2 0.00149 -0.00160 0.00074
Cd3 0.00061 0.00291 -0.00069
Cd4 0.00015 0.00182 0.00013

Cl33 moved by 0.00473 0.00002 0.01423; energy -133003.391304
Cl1 -0.00063 0.00008 0.00099
Cl2 0.00073 -0.00571 0.00226
Cl3 -0.00031 0.00358 0.00041
Cl4 -0.00008 -0.00022 0.00132
Cl5 -0.00031 0.00045 0.00031
Cl6 -0.00046 -0.00072 0.00026
Cl7 -0.00003 0.00124 -0.00149
Cl8 0.00014 0.00067 0.00018
Cl9 0.00024 -0.00067 0.00110
Cl10 -0.00044 0.00003 -0.00032
Cl11 -0.00074 0.00014 0.00029
Cl12 0.00060 0.00085 0.00009
Cl13 0.00596 -0.00015 0.00081
Cl14 0.00117 -0.00023 0.00148
Cl15 0.00199 0.00020 -0.00250
Cl16 -0.00030 0.00003 0.00101
Cl17 0.00083 -0.00103 0.00124
Cl18 -0.00271 0.00001 -0.00065
Cl19 0.00056 -0.00117 0.00039
Cl20 0.00052 -0.00081 0.00009
Cl21 0.00093 0.00173 -0.00027
Cl22 0.00030 0.00052 0.00080
Cl23 -0.00003 0.00005 -0.00021
Cl24 0.00014 0.00011 -0.00038
Cl25 0.00011 0.00042 -0.00138
Cl26 0.00020 -0.00007 -0.00018
Cl27 0.00027 0.00009 0.00153
Cl28 -0.00073 -0.00439 0.00229
Cl29 0.00018 0.00017 0.00041
Cl30 -0.00105 0.00511 0.00146
Cl31 -0.00481 -0.00008 0.00379
Cl32 -0.00015 -0.00039 0.00044
Cl33 -0.00929 0.00004 -0.10320
Cl34 -0.00064 -0.00027 0.00533
Cl35 0.00064 0.00044 0.00635
Cl36 0.00441 0.00001 0.00353
Ca1 -0.00164 0.00065 -0.00221
Ca2 0.00048 -0.00024 -0.00193
Ca3 -0.00056 0.00034 0.00143
Ca4 0.01220 -0.00020 0.04330
Rb1 0.00012 0.00030 0.00240
Rb2 -0.00078 0.00071 -0.00131
Rb3 0.00054 -0.00022 -0.00189
Rb4 -0.00011 -0.00102 -0.00004
Rb5 0.00120 0.00018 0.00047
Rb6 -0.00033 -0.00185 0.00061
Rb7 -0.00079 0.00040 0.00192
Rb8 -0.00005 -0.00030 -0.00070
Rb9 -0.00140 0.00090 -0.00107
Rb10 -0.00072 0.00022 -0.00147
Rb11 -0.00097 -0.00053 -0.00150
Rb12 0.00150 -0.00065 0.00219
Sr1 0.00050 0.00130 0.00073
Sr2 -0.00047 0.00063 0.00133
Sr3 0.00155 -0.00070 -0.00258
Sr4 -0.00760 0.00272 0.03224
Cd1 0.00080 -0.00210 0.00086
Cd2 -0.00120 -0.00115 0.00106
Cd3 0.00047 -0.00093 0.00034
Cd4 0.00004 0.00151 -0.00177

Cl33 moved by -0.00473 -0.00002 -0.01423; energy -133003.391308
Cl1 -0.00056 0.00048 -0.00059
Cl2 -0.00084 0.00612 -0.00195
Cl3 0.00072 -0.00385 -0.00118
Cl4 -0.00010 -0.00055 -0.00104
Cl5 -0.00026 0.00045 -0.00085
Cl6 -0.00046 -0.00081 0.00032
Cl7 -0.00012 0.00108 0.00209
Cl8 -0.00005 0.00039 0.00041
Cl9 0.00037 -0.00019 -0.00054
Cl10 -0.00089 0.00158 0.00008
Cl11 -0.00080 0.00053 -0.00128
Cl12 0.00041 0.00015 0.00105
Cl13 -0.00610 0.00022 -0.00065
Cl14 0.00041 -0.00023 -0.00087
Cl15 -0.00123 0.00008 0.00329
Cl16 -0.00064 0.00002 -0.00200
Cl17 0.00060 -0.00102 -0.00139
Cl18 0.00262 0.00019 0.00090
Cl19 0.00054 -0.00161 -0.00121
Cl20 0.00036 0.00038 0.00094
Cl21 0.00043 0.00073 0.00031
Cl22 0.00041 0.00095 -0.00092
Cl23 0.00004 0.00002 -0.00138
Cl24 0.00033 0.00024 0.00047
Cl25 -0.00020 -0.00011 0.00229
Cl26 0.00049 0.00005 0.00104
Cl27 0.00029 -0.00047 -0.00078
Cl28 0.00120 0.00421 -0.00082
Cl29 0.00021 -0.00029 -0.00120
Cl30 -0.00199 -0.00582 -0.00219
Cl31 0.00491 0.00044 -0.00295
Cl32 0.00072 -0.00038 -0.00192
Cl33 0.00800 -0.00126 0.10205
Cl34 0.00135 0.00000 -0.00632
Cl35 -0.00193 0.00054 -0.00606
Cl36 -0.00397 0.00015 -0.00318
Ca1 -0.00106 0.00072 0.00393
Ca2 0.00029 -0.00064 0.00100
Ca3 -0.00020 0.00019 -0.00191
Ca4 -0.01025 -0.00046 -0.03962
Rb1 -0.00159 -0.00112 -0.00221
Rb2 -0.00022 0.00186 0.00087
Rb3 -0.00019 -0.00126 0.00002
Rb4 0.00091 0.00000 0.00170
Rb5 0.00039 -0.00062 0.00203
Rb6 0.00055 -0.00080 -0.00356
Rb7 -0.00006 -0.00038 -0.00222
Rb8 -0.00082 0.00052 0.00073
Rb9 -0.00037 -0.00013 0.00056
Rb10 -0.00155 0.00133 0.00045
Rb11 -0.00031 -0.00171 0.00052
Rb12 -0.00101 0.00170 -0.00269
Sr1 0.00029 -0.00212 -0.00131
Sr2 -0.00061 -0.00201 -0.00027
Sr3 0.00094 -0.00069 0.00383
Sr4 0.00738 -0.00096 -0.03527
Cd1 0.00085 0.00051 -0.00027
Cd2 0.00186 -0.00135 -0.00040
Cd3 0.00037 0.00310 -0.00137
Cd4 0.00015 0.00193 0.00148

Cl34 moved by 0.01500 0.00000 0.00000; energy -133003.391861
Cl1 -0.00013 0.00020 -0.00001
Cl2 -0.00006 0.00030 0.00013
Cl3 -0.00033 0.00079 -0.00081
Cl4 -0.00017 -0.00048 0.00009
Cl5 -0.00034 0.00038 -0.00035
Cl6 -0.00044 -0.00036 0.00050
Cl7 -0.00006 0.00125 0.00035
Cl8 0.00004 0.00050 0.00030
Cl9 0.00029 -0.00049 0.00027
Cl10 -0.00027 0.00093 0.00010
Cl11 -0.00142 -0.00085 0.00011
Cl12 0.00049 0.00044 0.00063
Cl13 -0.00011 0.00004 0.00025
Cl14 0.00641 -0.00032 0.00341
Cl15 0.00060 0.00015 0.00030
Cl16 0.00625 0.00018 0.00036
Cl17 0.00084 -0.00097 0.00122
Cl18 -0.00002 0.00010 0.00195
Cl19 -0.00009 -0.00004 0.00026
Cl20 0.00043 -0.00014 0.00057
Cl21 0.00109 0.00112 0.00026
Cl22 0.00056 0.00025 -0.00012
Cl23 0.00004 0.00038 -0.00100
Cl24 0.00018 0.00013 0.00011
Cl25 -0.00006 0.00011 0.00052
Cl26 0.00035 -0.00003 0.00046
Cl27 0.00029 -0.00010 0.00039
Cl28 -0.00032 -0.00092 0.00029
Cl29 0.00063 0.00001 -0.00061
Cl30 -0.00152 -0.00045 -0.00039
Cl31 0.00007 0.00018 0.00020
Cl32 0.00092 -0.00036 -0.00397
Cl33 0.00048 -0.00076 -0.00103
Cl34 -0.02640 -0.00016 -0.00269
Cl35 -0.00034 0.00049 0.00009
Cl36 0.00327 -0.00001 -0.00089
Ca1 0.00613 0.00069 0.01435
Ca2 0.00041 0.00005 -0.00018
Ca3 -0.00025 0.00027 -0.00060
Ca4 0.00060 -0.00034 0.00045
Rb1 -0.00085 -0.00054 0.00014
Rb2 -0.00172 -0.00028 -0.00010
Rb3 0.00033 -0.00055 -0.00079
Rb4 0.00028 -0.00030 0.00069
Rb5 0.00348 0.00218 0.00134
Rb6 0.00021 -0.00147 -0.00165
Rb7 -0.00035 0.00015 -0.00034
Rb8 0.00228 -0.00269 0.00017
Rb9 -0.00100 0.00018 -0.00037
Rb10 -0.00105 0.00058 -0.00035
Rb11 -0.00185 0.00024 -0.00034
Rb12 0.00012 0.00066 -0.00020
Sr1 0.00039 -0.00042 -0.00034
Sr2 -0.00052 -0.00025 0.00029
Sr3 -0.00174 -0.00071 0.00169
Sr4 0.00476 0.00143 -0.01373
Cd1 0.00075 -0.00130 0.00010
Cd2 -0.00203 -0.00125 -0.00102
Cd3 0.00042 0.00109 -0.00055
Cd4 0.00004 0.00115 0.00010

Cl34 moved by -0.01500 0.00000 0.00000; energy -133003.391854
Cl1 -0.00107 0.00036 0.00040
Cl2 -0.00005 0.00018 0.00017
Cl3 0.00074 -0.00105 0.00002
Cl4 -0.00002 -0.00029 0.00018
Cl5 -0.00023 0.00051 -0.00019
Cl6 -0.00047 -0.00116 0.00008
Cl7 -0.00009 0.00107 0.00024
Cl8 0.00004 0.00055 0.00030
Cl9 0.00032 -0.00037 0.00029
Cl10 -0.00106 0.00069 -0.00035
Cl11 -0.00011 0.00150 -0.00110
Cl12 0.00052 0.00056 0.00053
Cl13 -0.00010 0.00004 -0.00009
Cl14 -0.00495 -0.00014 -0.00289
Cl15 0.00014 0.00013 0.00049
Cl16 -0.00697 -0.00012 -0.00133
Cl17 0.00059 -0.00108 -0.00135
Cl18 -0.00005 0.00010 -0.00172
Cl19 0.00120 -0.00271 -0.00107
Cl20 0.00046 -0.00028 0.00047
Cl21 0.00027 0.00132 -0.00021
Cl22 0.00015 0.00121 0.00000
Cl23 -0.00003 -0.00031 -0.00060
Cl24 0.00029 0.00023 -0.00003
Cl25 -0.00004 0.00019 0.00039
Cl26 0.00034 0.00000 0.00041
Cl27 0.00026 -0.00029 0.00036
Cl28 0.00078 0.00071 0.00117
Cl29 -0.00024 -0.00013 -0.00018
Cl30 -0.00153 -0.00032 -0.00034
Cl31 0.00009 0.00018 0.00062
Cl32 -0.00035 -0.00041 0.00244
Cl33 -0.00009 -0.00058 0.00126
Cl34 0.02657 -0.00011 0.00188
Cl35 -0.00097 0.00050 0.00009
Cl36 -0.00279 0.00017 0.00136
Ca1 -0.00870 0.00067 -0.01275
Ca2 0.00035 -0.00092 -0.00075
Ca3 -0.00051 0.00026 0.00008
Ca4 0.00047 -0.00034 -0.00006
Rb1 -0.00062 -0.00025 0.00004
Rb2 0.00071 0.00286 -0.00033
Rb3 0.00003 -0.00093 -0.00109
Rb4 0.00052 -0.00071 0.00098
Rb5 -0.00182 -0.00248 0.00117
Rb6 0.00000 -0.00119 -0.00132
Rb7 -0.00052 -0.00012 0.00003
Rb8 -0.00308 0.00276 -0.00013
Rb9 -0.00077 0.00058 -0.00015
Rb10 -0.00123 0.00098 -0.00068
Rb11 0.00056 -0.00248 -0.00063
Rb12 0.00037 0.00036 -0.00031
Sr1 0.00040 -0.00041 -0.00027
Sr2 -0.00056 -0.00112 0.00077
Sr3 0.00423 -0.00068 -0.00039
Sr4 -0.00556 0.00047 0.01274
Cd1 0.00091 -0.00030 0.00050
Cd2 0.00267 -0.00124 0.00169
Cd3 0.00041 0.00109 -0.00049
Cd4 0.00015 0.00228 -0.00038

Cl34 moved by 0.00645 0.01354 0.00000; energy -133003.391902
Cl1 -0.00059 0.00039 0.00032
Cl2 -0.00006 0.00026 0.00010
Cl3 0.00061 0.00209 -0.00280
Cl4 0.00007 0.00035 0.00007
Cl5 -0.00086 0.00089 -0.00020
Cl6 0.00000 0.00013 0.00063
Cl7 0.00001 0.00147 0.00007
Cl8 0.00001 0.00058 0.00031
Cl9 0.00035 -0.00015 0.00002
Cl10 -0.00034 0.00093 0.00014
Cl11 -0.00202 0.00230 -0.00332
Cl12 0.00049 0.00047 0.00055
Cl13 -0.00011 -0.00002 0.00015
Cl14 0.00314 -0.00138 0.00163
Cl15 0.00047 0.00007 0.00035
Cl16 0.00247 -0.00086 -0.00011
Cl17 0.00076 -0.00118 0.00043
Cl18 -0.00004 -0.00059 0.00093
Cl19 0.00117 0.00213 0.00290
Cl20 0.00043 -0.00019 0.00058
Cl21 0.00070 0.00122 -0.00004
Cl22 -0.00005 0.00153 -0.00002
Cl23 0.00059 0.00092 -0.00111
Cl24 -0.00023 0.00055 -0.00004
Cl25 -0.00002 0.00033 0.00067
Cl26 0.00036 0.00003 0.00045
Cl27 0.00035 0.00014 0.00073
Cl28 -0.00065 0.00107 0.00292
Cl29 0.00058 0.00013 -0.00068
Cl30 -0.00153 -0.00037 -0.00035
Cl31 0.00008 0.00012 0.00031
Cl32 0.00059 -0.00147 -0.00217
Cl33 0.00035 -0.00080 -0.00052
Cl34 -0.01138 -0.01757 -0.00052
Cl35 -0.00052 0.00041 0.00007
Cl36 0.00157 -0.00052 -0.00024
Ca1 0.00200 0.00380 0.00705
Ca2 0.00061 -0.00192 -0.00041
Ca3 -0.00033 0.00038 -0.00039
Ca4 0.00058 -0.00024 0.00032
Rb1 -0.00095 -0.00044 0.00028
Rb2 -0.00254 -0.00014 -0.00015
Rb3 0.00045 -0.00062 -0.00119
Rb4 0.00059 -0.00044 0.00100
Rb5 0.00438 0.00521 0.00133
Rb6 -0.00004 -0.00139 -0.00179
Rb7 -0.00025 0.00011 -0.00002
Rb8 -0.00163 0.00380 -0.00008
Rb9 -0.00116 0.00030 -0.00051
Rb10 -0.00133 0.00068 -0.00018
Rb11 0.00024 -0.00125 -0.00048
Rb12 0.00038 0.00056 -0.00041
Sr1 0.00045 -0.00052 -0.00009
Sr2 -0.00028 -0.00190 0.00042
Sr3 -0.00006 -0.00020 0.00112
Sr4 0.00208 0.00353 -0.00719
Cd1 0.00050 -0.00247 0.00029
Cd2 -0.00072 -0.00093 -0.00029
Cd3 0.00049 0.00101 -0.00078
Cd4 -0.00018 -0.00027 -0.00011

Cl34 moved by -0.00645 -0.01354 0.00000; energy -133003.391904
Cl1 -0.00060 0.00018 0.00008
Cl2 -0.00005 0.00022 0.00020
Cl3 -0.00021 -0.00238 0.00206
Cl4 -0.00025 -0.00112 0.00019
Cl5 0.00029 0.00000 -0.00034
Cl6 -0.00092 -0.00164 -0.00004
Cl7 -0.00016 0.00085 0.00052
Cl8 0.00007 0.00047 0.00028
Cl9 0.00026 -0.00070 0.00054
Cl10 -0.00099 0.00067 -0.00039
Cl11 0.00046 -0.00163 0.00229
Cl12 0.00051 0.00052 0.00060
Cl13 -0.00010 0.00010 0.00001
Cl14 -0.00156 0.00094 -0.00102
Cl15 0.00027 0.00021 0.00044
Cl16 -0.00338 0.00090 -0.00089
Cl17 0.00067 -0.00088 -0.00054
Cl18 -0.00004 0.00079 -0.00072
Cl19 -0.00008 -0.00494 -0.00379
Cl20 0.00045 -0.00023 0.00046
Cl21 0.00067 0.00124 0.00008
Cl22 0.00076 -0.00007 -0.00011
Cl23 -0.00058 -0.00084 -0.00050
Cl24 0.00071 -0.00020 0.00013
Cl25 -0.00008 -0.00002 0.00024
Cl26 0.00034 -0.00006 0.00042
Cl27 0.00021 -0.00053 0.00002
Cl28 0.00109 -0.00127 -0.00143
Cl29 -0.00018 -0.00026 -0.00012
Cl30 -0.00151 -0.00040 -0.00039
Cl31 0.00008 0.00025 0.00051
Cl32 -0.00004 0.00069 0.00069
Cl33 0.00004 -0.00053 0.00074
Cl34 0.01146 0.01684 -0.00039
Cl35 -0.00079 0.00058 0.00011
Cl36 -0.00106 0.00069 0.00068
Ca1 -0.00461 -0.00236 -0.00518
Ca2 0.00015 0.00103 -0.00051
Ca3 -0.00042 0.00015 -0.00013
Ca4 0.00050 -0.00043 0.00007
Rb1 -0.00051 -0.00036 -0.00010
Rb2 0.00155 0.00270 -0.00028
Rb3 -0.00009 -0.00087 -0.00069
Rb4 0.00022 -0.00057 0.00067
Rb5 -0.00246 -0.00517 0.00118
Rb6 0.00025 -0.00127 -0.00118
Rb7 -0.00062 -0.00008 -0.00029
Rb8 0.00088 -0.00370 0.00012
Rb9 -0.00061 0.00045 -0.00001
Rb10 -0.00095 0.00088 -0.00085
Rb11 -0.00152 -0.00097 -0.00049
Rb12 0.00011 0.00046 -0.00010
Sr1 0.00034 -0.00030 -0.00052
Sr2 -0.00079 0.00052 0.00064
Sr3 0.00254 -0.00118 0.00016
Sr4 -0.00294 -0.00156 0.00600
Cd1 0.00116 0.00089 0.00030
Cd2 0.00135 -0.00156 0.00098
Cd3 0.00035 0.00118 -0.00026
Cd4 0.00036 0.00371 -0.00017

Cl34 moved by 0.00473 0.00002 0.01423; energy -133003.391317
Cl1 -0.00052 0.00059 -0.00027
Cl2 -0.00002 0.00003 0.00093
Cl3 -0.00056 -0.00423 0.00035
Cl4 -0.00014 -0.00037 -0.00203
Cl5 -0.00030 0.00047 -0.00045
Cl6 -0.00052 -0.00071 -0.00016
Cl7 -0.00010 0.00096 0.00133
Cl8 0.00002 0.00056 0.00087
Cl9 0.00031 -0.00073 0.00112
Cl10 -0.00046 0.00160 -0.00039
Cl11 -0.00009 -0.00499 0.00133
Cl12 0.00050 0.00027 0.00141
Cl13 0.00035 0.00001 0.00124
Cl14 0.00725 -0.00032 0.00105
Cl15 0.00052 0.00010 0.00196
Cl16 0.00203 0.00007 -0.00335
Cl17 0.00162 -0.00081 0.00604
Cl18 0.00380 0.00023 0.00316
Cl19 0.00117 0.00454 0.00128
Cl20 0.00044 0.00000 0.00135
Cl21 0.00090 0.00072 -0.00015
Cl22 0.00047 0.00052 -0.00166
Cl23 0.00009 0.00024 -0.00138
Cl24 0.00028 0.00010 -0.00002
Cl25 -0.00011 0.00033 0.00139
Cl26 0.00043 -0.00002 0.00103
Cl27 0.00029 0.00011 0.00154
Cl28 -0.00060 0.00355 0.00194
Cl29 0.00025 -0.00065 -0.00084
Cl30 -0.00153 -0.00014 0.00042
Cl31 -0.00039 0.00016 0.00160
Cl32 -0.00411 -0.00043 0.00289
Cl33 -0.00069 -0.00030 0.00593
Cl34 -0.00928 0.00085 -0.10007
Cl35 -0.00050 0.00048 0.00129
Cl36 -0.00232 0.00018 -0.00045
Ca1 0.01098 0.00051 0.03986
Ca2 0.00038 0.00139 0.00050
Ca3 -0.00008 0.00033 -0.00348
Ca4 0.00024 -0.00036 -0.00282
Rb1 -0.00033 -0.00001 -0.00066
Rb2 -0.00079 0.00082 0.00194
Rb3 0.00054 -0.00140 -0.00199
Rb4 -0.00013 -0.00004 -0.00002
Rb5 0.00170 0.00048 0.00369
Rb6 -0.00020 -0.00191 -0.00250
Rb7 -0.00072 0.00059 -0.00123
Rb8 0.00042 -0.00070 0.00230
Rb9 -0.00138 -0.00009 -0.00100
Rb10 -0.00073 0.00134 -0.00146
Rb11 -0.00093 -0.00077 0.00143
Rb12 0.00067 0.00012 -0.00103
Sr1 0.00031 -0.00019 -0.00184
Sr2 -0.00056 -0.00188 0.00108
Sr3 0.00117 -0.00065 0.00240
Sr4 -0.00932 -0.00029 0.03388
Cd1 0.00076 0.00060 0.00114
Cd2 -0.00112 -0.00137 0.00077
Cd3 0.00046 0.00087 -0.00207
Cd4 0.00014 -0.00030 0.00087

Cl34 moved by -0.00473 -0.00002 -0.01423; energy -133003.391318
Cl1 -0.00068 -0.00002 0.00068
Cl2 -0.00010 0.00044 -0.00063
Cl3 0.00096 0.00396 -0.00116
Cl4 -0.00004 -0.00040 0.00231
Cl5 -0.00026 0.00043 -0.00008
Cl6 -0.00040 -0.00082 0.00073
Cl7 -0.00005 0.00136 -0.00075
Cl8 0.00006 0.00049 -0.00028
Cl9 0.00030 -0.00012 -0.00055
Cl10 -0.00087 0.00000 0.00012
Cl11 -0.00146 0.00572 -0.00233
Cl12 0.00051 0.00073 -0.00026
Cl13 -0.00056 0.00006 -0.00108
Cl14 -0.00576 -0.00014 -0.00043
Cl15 0.00022 0.00018 -0.00118
Cl16 -0.00299 -0.00002 0.00233
Cl17 -0.00021 -0.00125 -0.00629
Cl18 -0.00382 -0.00002 -0.00287
Cl19 -0.00008 -0.00737 -0.00210
Cl20 0.00044 -0.00044 -0.00031
Cl21 0.00046 0.00174 0.00018
Cl22 0.00024 0.00095 0.00154
Cl23 -0.00008 -0.00017 -0.00021
Cl24 0.00020 0.00025 0.00010
Cl25 0.00001 -0.00003 -0.00049
Cl26 0.00027 -0.00001 -0.00016
Cl27 0.00027 -0.00050 -0.00079
Cl28 0.00105 -0.00374 -0.00049
Cl29 0.00013 0.00052 0.00006
Cl30 -0.00152 -0.00063 -0.00115
Cl31 0.00055 0.00020 -0.00078
Cl32 0.00475 -0.00034 -0.00441
Cl33 0.00107 -0.00102 -0.00563
Cl34 0.01182 -0.00106 0.10057
Cl35 -0.00081 0.00051 -0.00110
Cl36 0.00283 -0.00001 0.00086
Ca1 -0.01469 0.00086 -0.04140
Ca2 0.00038 -0.00228 -0.00144
Ca3 -0.00068 0.00020 0.00300
Ca4 0.00083 -0.00031 0.00320
Rb1 -0.00113 -0.00078 0.00085
Rb2 -0.00023 0.00174 -0.00238
Rb3 -0.00019 -0.00007 0.00011
Rb4 0.00094 -0.00098 0.00168
Rb5 -0.00010 -0.00089 -0.00120
Rb6 0.00041 -0.00076 -0.00045
Rb7 -0.00014 -0.00054 0.00093
Rb8 -0.00128 0.00089 -0.00228
Rb9 -0.00039 0.00085 0.00048
Rb10 -0.00155 0.00021 0.00043
Rb11 -0.00037 -0.00144 -0.00242
Rb12 -0.00017 0.00090 0.00052
Sr1 0.00048 -0.00064 0.00124
Sr2 -0.00052 0.00050 0.00000
Sr3 0.00132 -0.00074 -0.00116
Sr4 0.00759 0.00213 -0.03296
Cd1 0.00090 -0.00219 -0.00053
Cd2 0.00174 -0.00113 -0.00004
Cd3 0.00038 0.00132 0.00103
Cd4 0.00005 0.00376 -0.00118

Cl35 moved by 0.01500 0.00000 0.00000; energy -133003.391855
Cl1 -0.00118 0.00104 -0.00015
Cl2 -0.00076 0.00135 0.00077
Cl3 0.00020 -0.00007 -0.00035
Cl4 -0.00011 -0.00044 0.00019
Cl5 -0.00038 0.00076 -0.00006
Cl6 -0.00046 -0.00079 0.00031
Cl7 -0.00006 0.00123 0.00026
Cl8 -0.00006 0.00086 0.00005
Cl9 0.00026 -0.00058 0.00026
Cl10 -0.00068 0.00071 -0.00015
Cl11 -0.00029 0.00043 -0.00026
Cl12 0.00098 0.00060 0.00033
Cl13 0.00062 0.00002 -0.00302
Cl14 0.00112 -0.00024 0.00234
Cl15 0.00067 0.00013 0.00040
Cl16 -0.00027 0.00001 -0.00169
Cl17 0.00649 -0.00125 -0.00021
Cl18 0.00002 0.00010 -0.00010
Cl19 0.00094 -0.00149 -0.00022
Cl20 0.00086 -0.00031 0.00031
Cl21 0.00068 0.00130 -0.00001
Cl22 0.00037 0.00081 0.00001
Cl23 0.00003 -0.00005 -0.00073
Cl24 0.00023 0.00015 0.00004
Cl25 -0.00007 0.00007 0.00046
Cl26 0.00039 -0.00012 0.00037
Cl27 0.00049 -0.00067 0.00033
Cl28 0.00021 -0.00017 0.00078
Cl29 -0.00037 -0.00095 -0.00078
Cl30 -0.00224 -0.00184 0.00032
Cl31 0.00418 0.00030 0.00242
Cl32 0.00406 -0.00033 -0.00267
Cl33 0.00041 -0.00064 0.00141
Cl34 0.00067 -0.00014 -0.00040
Cl35 -0.02627 0.00039 -0.00002
Cl36 0.00019 0.00008 0.00039
Ca1 -0.00398 0.00068 -0.00027
Ca2 0.00031 -0.00087 -0.00070
Ca3 -0.00309 0.00027 0.00088
Ca4 0.00720 -0.00064 0.01347
Rb1 -0.00086 -0.00060 -0.00003
Rb2 -0.00042 0.00144 -0.00040
Rb3 -0.00103 -0.00186 -0.00090
Rb4 0.00368 0.00285 0.00097
Rb5 0.00069 -0.00005 0.00133
Rb6 0.00022 -0.00151 -0.00132
Rb7 -0.00033 0.00021 0.00002
Rb8 -0.00053 -0.00006 0.00008
Rb9 0.00184 -0.00242 -0.00018
Rb10 -0.00240 0.00239 -0.00048
Rb11 -0.00053 -0.00126 -0.00066
Rb12 0.00011 0.00069 -0.00037
Sr1 0.00032 -0.00089 -0.00003
Sr2 -0.00054 -0.00069 0.00050
Sr3 0.00696 -0.00075 -0.01232
Sr4 -0.00038 0.00094 -0.00084
Cd1 0.00083 -0.00079 0.00027
Cd2 0.00043 -0.00124 0.00064
Cd3 0.00048 0.00171 -0.00025
Cd4 0.00015 0.00219 -0.00036

Cl35 moved by -0.01500 0.00000 0.00000; energy -133003.391877
Cl1 0.00000 -0.00045 0.00054
Cl2 0.00065 -0.00086 -0.00045
Cl3 0.00020 -0.00020 -0.00044
Cl4 -0.00008 -0.00033 0.00008
Cl5 -0.00019 0.00014 -0.00047
Cl6 -0.00046 -0.00074 0.00027
Cl7 -0.00009 0.00108 0.00033
Cl8 0.00014 0.00020 0.00054
Cl9 0.00035 -0.00027 0.00031
Cl10 -0.00066 0.00089 -0.00011
Cl11 -0.00125 0.00024 -0.00074
Cl12 0.00002 0.00039 0.00082
Cl13 -0.00083 0.00005 0.00313
Cl14 0.00046 -0.00023 -0.00171
Cl15 0.00006 0.00015 0.00038
Cl16 -0.00067 0.00004 0.00067
Cl17 -0.00488 -0.00081 0.00006
Cl18 -0.00009 0.00010 0.00032
Cl19 0.00016 -0.00128 -0.00060
Cl20 0.00003 -0.00012 0.00073
Cl21 0.00069 0.00115 0.00005
Cl22 0.00034 0.00066 -0.00013
Cl23 -0.00002 0.00012 -0.00087
Cl24 0.00024 0.00020 0.00004
Cl25 -0.00003 0.00023 0.00045
Cl26 0.00031 0.00009 0.00050
Cl27 0.00006 0.00028 0.00042
Cl28 0.00024 -0.00004 0.00068
Cl29 0.00076 0.00081 -0.00001
Cl30 -0.00079 0.00104 -0.00105
Cl31 -0.00408 0.00006 -0.00166
Cl32 -0.00355 -0.00045 0.00124
Cl33 -0.00002 -0.00070 -0.00115
Cl34 0.00003 -0.00013 -0.00052
Cl35 0.02443 0.00059 0.00025
Cl36 0.00031 0.00008 0.00005
Ca1 0.00128 0.00069 0.00195
Ca2 0.00045 -0.00002 -0.00023
Ca3 0.00234 0.00026 -0.00138
Ca4 -0.00598 -0.00003 -0.01316
Rb1 -0.00060 -0.00019 0.00021
Rb2 -0.00058 0.00113 -0.00003
Rb3 0.00139 0.00039 -0.00098
Rb4 -0.00279 -0.00370 0.00070
Rb5 0.00089 -0.00039 0.00118
Rb6 -0.00001 -0.00115 -0.00165
Rb7 -0.00053 -0.00017 -0.00032
Rb8 -0.00033 0.00028 -0.00004
Rb9 -0.00355 0.00303 -0.00034
Rb10 0.00011 -0.00084 -0.00055
Rb11 -0.00074 -0.00097 -0.00032
Rb12 0.00037 0.00033 -0.00014
Sr1 0.00046 0.00006 -0.00057
Sr2 -0.00054 -0.00069 0.00057
Sr3 -0.00433 -0.00064 0.01363
Sr4 -0.00057 0.00096 -0.00018
Cd1 0.00083 -0.00080 0.00033
Cd2 0.00021 -0.00126 0.00006
Cd3 0.00036 0.00048 -0.00079
Cd4 0.00004 0.00126 0.00007

Cl35 moved by 0.00645 0.01354 0.00000; energy -133003.391896
Cl1 -0.00026 0.00221 -0.00220
Cl2 0.00040 0.00292 0.00349
Cl3 0.00019 -0.00006 -0.00033
Cl4 -0.00006 -0.00017 0.00047
Cl5 0.00004 0.00123 0.00001
Cl6 -0.00047 -0.00071 0.00030
Cl7 -0.00001 0.00142 0.00047
Cl8 0.00038 0.00137 0.00000
Cl9 0.00049 0.00036 0.00026
Cl10 -0.00068 0.00074 -0.00010
Cl11 -0.00035 0.00046 -0.00019
Cl12 0.00089 0.00062 0.00029
Cl13 0.00019 -0.00100 -0.00121
Cl14 0.00090 -0.00100 0.00116
Cl15 0.00050 0.00006 0.00041
Cl16 -0.00037 -0.00006 -0.00108
Cl17 0.00299 -0.00199 -0.00013
Cl18 -0.00001 0.00004 0.00002
Cl19 0.00053 -0.00129 -0.00050
Cl20 0.00043 -0.00010 0.00061
Cl21 0.00067 0.00128 -0.00003
Cl22 0.00043 0.00103 -0.00024
Cl23 -0.00049 0.00042 -0.00081
Cl24 0.00022 0.00022 0.00005
Cl25 0.00000 0.00043 0.00010
Cl26 -0.00020 0.00041 0.00041
Cl27 -0.00010 0.00056 0.00042
Cl28 0.00022 -0.00015 0.00070
Cl29 -0.00067 0.00152 0.00171
Cl30 -0.00271 0.00211 -0.00332
Cl31 0.00193 -0.00059 0.00134
Cl32 0.00197 -0.00117 -0.00160
Cl33 0.00028 -0.00084 0.00064
Cl34 0.00049 -0.00022 -0.00045
Cl35 -0.01199 -0.01832 0.00080
Cl36 0.00022 0.00003 0.00029
Ca1 -0.00247 0.00109 0.00044
Ca2 0.00006 -0.00210 -0.00049
Ca3 -0.00154 0.00064 0.00016
Ca4 0.00317 0.00266 0.00529
Rb1 -0.00104 -0.00051 -0.00015
Rb2 -0.00028 0.00134 -0.00005
Rb3 -0.00147 -0.00180 -0.00092
Rb4 0.00504 0.00665 0.00096
Rb5 0.00092 -0.00013 0.00109
Rb6 -0.00006 -0.00136 -0.00114
Rb7 -0.00016 0.00008 -0.00034
Rb8 -0.00069 0.00001 0.00021
Rb9 -0.00205 0.00395 -0.00027
Rb10 -0.00012 0.00072 -0.00052
Rb11 -0.00077 -0.00115 -0.00080
Rb12 0.00038 0.00063 -0.00010
Sr1 0.00007 -0.00222 -0.00029
Sr2 -0.00048 -0.00080 0.00077
Sr3 0.00363 0.00147 -0.00481
Sr4 -0.00044 0.00106 -0.00066
Cd1 0.00089 -0.00088 0.00006
Cd2 0.00037 -0.00115 0.00049
Cd3 0.00068 -0.00041 -0.00048
Cd4 0.00036 0.00044 -0.00023

Cl35 moved by -0.00645 -0.01354 0.00000; energy -133003.391895
Cl1 -0.00093 -0.00166 0.00264
Cl2 -0.00052 -0.00248 -0.00325
Cl3 0.00021 -0.00020 -0.00046
Cl4 -0.00012 -0.00060 -0.00020
Cl5 -0.00061 -0.00033 -0.00054
Cl6 -0.00044 -0.00081 0.00028
Cl7 -0.00014 0.00089 0.00011
Cl8 -0.00030 -0.00032 0.00059
Cl9 0.00013 -0.00121 0.00031
Cl10 -0.00065 0.00086 -0.00015
Cl11 -0.00119 0.00020 -0.00080
Cl12 0.00012 0.00037 0.00086
Cl13 -0.00042 0.00107 0.00137
Cl14 0.00067 0.00053 -0.00055
Cl15 0.00024 0.00022 0.00038
Cl16 -0.00056 0.00011 0.00005
Cl17 -0.00155 -0.00007 -0.00002
Cl18 -0.00006 0.00017 0.00020
Cl19 0.00057 -0.00147 -0.00032
Cl20 0.00046 -0.00031 0.00043
Cl21 0.00069 0.00118 0.00007
Cl22 0.00028 0.00044 0.00012
Cl23 0.00050 -0.00035 -0.00079
Cl24 0.00025 0.00013 0.00003
Cl25 -0.00010 -0.00013 0.00081
Cl26 0.00090 -0.00044 0.00046
Cl27 0.00066 -0.00095 0.00033
Cl28 0.00024 -0.00006 0.00076
Cl29 0.00104 -0.00164 -0.00247
Cl30 -0.00036 -0.00286 0.00254
Cl31 -0.00176 0.00097 -0.00053
Cl32 -0.00139 0.00041 0.00012
Cl33 0.00011 -0.00050 -0.00037
Cl34 0.00021 -0.00005 -0.00048
Cl35 0.01001 0.01876 -0.00061
Cl36 0.00028 0.00014 0.00015
Ca1 -0.00024 0.00028 0.00127
Ca2 0.00070 0.00121 -0.00045
Ca3 0.00078 -0.00011 -0.00067
Ca4 -0.00200 -0.00327 -0.00470
Rb1 -0.00042 -0.00029 0.00034
Rb2 -0.00072 0.00123 -0.00038
Rb3 0.00184 0.00032 -0.00096
Rb4 -0.00384 -0.00712 0.00072
Rb5 0.00067 -0.00031 0.00141
Rb6 0.00027 -0.00130 -0.00182
Rb7 -0.00070 -0.00005 0.00003
Rb8 -0.00017 0.00021 -0.00018
Rb9 0.00039 -0.00330 -0.00025
Rb10 -0.00217 0.00085 -0.00051
Rb11 -0.00051 -0.00108 -0.00018
Rb12 0.00011 0.00040 -0.00041
Sr1 0.00072 0.00139 -0.00031
Sr2 -0.00059 -0.00058 0.00030
Sr3 -0.00105 -0.00280 0.00589
Sr4 -0.00051 0.00084 -0.00037
Cd1 0.00077 -0.00071 0.00054
Cd2 0.00027 -0.00135 0.00021
Cd3 0.00016 0.00259 -0.00056
Cd4 -0.00016 0.00300 -0.00006

Cl35 moved by 0.00473 0.00002 0.01423; energy -133003.391319
Cl1 -0.00131 -0.00343 0.00118
Cl2 0.00040 0.00547 0.00231
Cl3 0.00020 0.00010 0.00039
Cl4 -0.00008 -0.00018 0.00125
Cl5 -0.00030 0.00058 -0.00066
Cl6 -0.00047 -0.00078 0.00086
Cl7 -0.00013 0.00140 0.00123
Cl8 -0.00006 0.00059 -0.00033
Cl9 0.00032 -0.00049 -0.00130
Cl10 -0.00066 0.00110 0.00064
Cl11 -0.00051 0.00077 -0.00075
Cl12 0.00056 0.00017 0.00017
Cl13 -0.00474 0.00013 0.00349
Cl14 0.00444 -0.00025 0.00377
Cl15 0.00040 0.00010 0.00170
Cl16 -0.00111 0.00011 0.00559
Cl17 0.00267 -0.00112 -0.00280
Cl18 -0.00070 0.00008 0.00132
Cl19 0.00078 -0.00206 -0.00068
Cl20 0.00049 0.00038 0.00006
Cl21 0.00070 0.00093 0.00085
Cl22 0.00038 0.00053 0.00079
Cl23 -0.00003 0.00006 -0.00091
Cl24 0.00032 0.00020 0.00063
Cl25 -0.00010 -0.00017 0.00149
Cl26 0.00049 -0.00016 0.00033
Cl27 0.00036 -0.00040 -0.00176
Cl28 0.00023 -0.00032 0.00154
Cl29 -0.00057 0.00410 0.00048
Cl30 -0.00097 -0.00660 0.00137
Cl31 0.00550 0.00034 0.00093
Cl32 -0.00204 -0.00040 -0.00180
Cl33 0.00137 -0.00054 0.00631
Cl34 0.00045 -0.00016 0.00074
Cl35 -0.00792 0.00123 -0.10050
Cl36 0.00072 0.00007 0.00135
Ca1 -0.00303 0.00078 0.00157
Ca2 0.00033 0.00088 0.00025
Ca3 -0.00036 0.00016 0.00124
Ca4 0.01241 -0.00110 0.04033
Rb1 -0.00129 -0.00087 -0.00073
Rb2 -0.00084 0.00193 -0.00128
Rb3 -0.00019 -0.00107 0.00093
Rb4 0.00152 0.00051 0.00331
Rb5 0.00118 -0.00060 0.00052
Rb6 0.00051 -0.00078 -0.00246
Rb7 0.00001 -0.00051 -0.00121
Rb8 -0.00001 0.00045 -0.00067
Rb9 -0.00005 -0.00041 0.00200
Rb10 -0.00160 0.00130 0.00151
Rb11 -0.00091 -0.00174 -0.00151
Rb12 -0.00026 0.00099 -0.00112
Sr1 0.00033 -0.00212 0.00052
Sr2 -0.00062 -0.00046 -0.00099
Sr3 -0.00751 -0.00070 0.03505
Sr4 -0.00017 0.00086 -0.00359
Cd1 0.00087 -0.00104 -0.00124
Cd2 0.00002 -0.00124 -0.00293
Cd3 0.00046 0.00322 0.00055
Cd4 0.00011 0.00021 0.00063

Cl35 moved by -0.00473 -0.00002 -0.01423; energy -133003.391313
Cl1 0.00011 0.00398 -0.00080
Cl2 -0.00052 -0.00505 -0.00201
Cl3 0.00021 -0.00037 -0.00118
Cl4 -0.00010 -0.00059 -0.00099
Cl5 -0.00027 0.00031 0.00012
Cl6 -0.00044 -0.00074 -0.00029
Cl7 -0.00002 0.00091 -0.00064
Cl8 0.00015 0.00045 0.00093
Cl9 0.00029 -0.00036 0.00187
Cl10 -0.00068 0.00051 -0.00090
Cl11 -0.00103 -0.00010 -0.00025
Cl12 0.00045 0.00083 0.00099
Cl13 0.00459 -0.00006 -0.00336
Cl14 -0.00281 -0.00021 -0.00308
Cl15 0.00033 0.00018 -0.00090
Cl16 0.00017 -0.00006 -0.00654
Cl17 -0.00128 -0.00093 0.00265
Cl18 0.00063 0.00012 -0.00110
Cl19 0.00032 -0.00071 -0.00015
Cl20 0.00039 -0.00081 0.00099
Cl21 0.00066 0.00152 -0.00081
Cl22 0.00033 0.00093 -0.00092
Cl23 0.00004 0.00001 -0.00070
Cl24 0.00015 0.00015 -0.00055
Cl25 0.00000 0.00048 -0.00058
Cl26 0.00020 0.00014 0.00055
Cl27 0.00019 0.00002 0.00252
Cl28 0.00023 0.00012 -0.00009
Cl29 0.00095 -0.00421 -0.00129
Cl30 -0.00207 0.00590 -0.00211
Cl31 -0.00540 0.00002 -0.00011
Cl32 0.00264 -0.00037 0.00028
Cl33 -0.00100 -0.00079 -0.00617
Cl34 0.00025 -0.00011 -0.00169
Cl35 0.00838 -0.00031 0.10215
Cl36 -0.00022 0.00010 -0.00092
Ca1 0.00030 0.00058 0.00018
Ca2 0.00043 -0.00176 -0.00117
Ca3 -0.00039 0.00037 -0.00179
Ca4 -0.01230 0.00049 -0.04327
Rb1 -0.00017 0.00009 0.00091
Rb2 -0.00016 0.00065 0.00085
Rb3 0.00054 -0.00042 -0.00282
Rb4 -0.00071 -0.00150 -0.00167
Rb5 0.00041 0.00016 0.00199
Rb6 -0.00031 -0.00189 -0.00050
Rb7 -0.00088 0.00055 0.00090
Rb8 -0.00086 -0.00022 0.00071
Rb9 -0.00171 0.00114 -0.00253
Rb10 -0.00070 0.00027 -0.00255
Rb11 -0.00038 -0.00050 0.00053
Rb12 0.00075 0.00002 0.00060
Sr1 0.00046 0.00130 -0.00114
Sr2 -0.00046 -0.00091 0.00207
Sr3 0.00922 -0.00068 -0.03181
Sr4 -0.00079 0.00104 0.00259
Cd1 0.00079 -0.00055 0.00184
Cd2 0.00061 -0.00125 0.00361
Cd3 0.00038 -0.00105 -0.00161
Cd4 0.00008 0.00323 -0.00090

Cl36 moved by 0.01500 0.00000 0.00000; energy -133003.391299
Cl1 -0.00075 0.00071 0.00043
Cl2 -0.00001 -0.00010 0.00035
Cl3 0.00182 -0.00506 -0.00001
Cl4 -0.00015 -0.00085 0.00035
Cl5 -0.00030 0.00045 -0.00027
Cl6 -0.00010 -0.00116 0.00042
Cl7 -0.00001 0.00047 0.00000
Cl8 0.00005 0.00054 0.00027
Cl9 0.00030 -0.00041 0.00023
Cl10 0.00247 -0.00930 -0.00090
Cl11 -0.00075 0.00071 -0.00077
Cl12 0.00058 0.00009 0.00032
Cl13 0.00074 0.00000 0.00016
Cl14 -0.00063 -0.00020 -0.00042
Cl15 0.00175 0.00034 -0.00932
Cl16 0.00822 0.00003 0.01007
Cl17 0.00078 -0.00103 -0.00074
Cl18 0.00610 0.00030 0.00115
Cl19 0.00061 -0.00182 -0.00068
Cl20 0.00049 0.00021 0.00028
Cl21 0.00493 0.01178 -0.00160
Cl22 0.00037 0.00124 0.00003
Cl23 0.00002 -0.00009 -0.00086
Cl24 0.00029 0.00001 0.00005
Cl25 -0.00010 0.00062 0.00039
Cl26 0.00034 0.00002 0.00043
Cl27 0.00028 -0.00020 0.00031
Cl28 0.00234 0.00502 0.00160
Cl29 0.00008 -0.00048 -0.00018
Cl30 -0.00149 -0.00007 -0.00017
Cl31 -0.00060 0.00016 0.00035
Cl32 0.00099 -0.00038 -0.00072
Cl33 0.00056 -0.00047 0.00442
Cl34 0.00340 -0.00013 -0.00421
Cl35 -0.00072 0.00049 0.00061
Cl36 -0.10115 0.00091 0.00286
Ca1 -0.00126 0.00070 0.00305
Ca2 0.00041 -0.00087 -0.00044
Ca3 -0.00103 0.00022 0.00185
Ca4 0.00013 -0.00032 -0.00150
Rb1 0.00076 -0.00012 -0.00026
Rb2 0.00118 0.00204 0.00024
Rb3 0.00016 -0.00076 -0.00089
Rb4 0.00042 -0.00054 0.00090
Rb5 -0.00062 0.00000 0.00126
Rb6 -0.00089 -0.00153 -0.00161
Rb7 -0.00142 0.00018 -0.00012
Rb8 -0.00189 -0.00003 0.00002
Rb9 -0.00087 0.00040 -0.00020
Rb10 -0.00115 0.00080 -0.00049
Rb11 0.00115 -0.00184 -0.00016
Rb12 0.00178 0.00031 -0.00054
Sr1 0.00042 -0.00007 -0.00021
Sr2 -0.00039 -0.00491 0.00043
Sr3 0.00250 -0.00069 -0.00201
Sr4 0.03392 -0.00033 0.00671
Cd1 0.00098 0.00440 0.00008
Cd2 0.03450 -0.00228 -0.00976
Cd3 0.00042 0.00071 -0.00046
Cd4 0.00004 0.00218 -0.00014

Cl36 moved by -0.01500 0.00000 0.00000; energy -133003.391286
Cl1 -0.00043 -0.00014 -0.00003
Cl2 -0.00011 0.00058 -0.00004
Cl3 -0.00142 0.00476 -0.00077
Cl4 -0.00003 0.00007 -0.00009
Cl5 -0.00027 0.00044 -0.00026
Cl6 -0.00082 -0.00035 0.00015
Cl7 -0.00014 0.00185 0.00060
Cl8 0.00003 0.00051 0.00032
Cl9 0.00031 -0.00044 0.00034
Cl10 -0.00382 0.01106 0.00065
Cl11 -0.00079 -0.00005 -0.00022
Cl12 0.00043 0.00090 0.00083
Cl13 -0.00095 0.00008 0.00000
Cl14 0.00220 -0.00027 0.00109
Cl15 -0.00099 -0.00006 0.01021
Cl16 -0.00935 0.00002 -0.01133
Cl17 0.00064 -0.00102 0.00059
Cl18 -0.00598 -0.00009 -0.00094
Cl19 0.00049 -0.00095 -0.00014
Cl20 0.00040 -0.00063 0.00076
Cl21 -0.00361 -0.00951 0.00167
Cl22 0.00034 0.00022 -0.00016
Cl23 -0.00001 0.00017 -0.00073
Cl24 0.00018 0.00034 0.00003
Cl25 0.00000 -0.00032 0.00053
Cl26 0.00035 -0.00004 0.00044
Cl27 0.00027 -0.00018 0.00045
Cl28 -0.00188 -0.00518 -0.00013
Cl29 0.00032 0.00035 -0.00061
Cl30 -0.00156 -0.00070 -0.00056
Cl31 0.00076 0.00020 0.00047
Cl32 -0.00042 -0.00039 -0.00077
Cl33 -0.00019 -0.00086 -0.00416
Cl34 -0.00267 -0.00014 0.00323
Cl35 -0.00059 0.00050 -0.00042
Cl36 0.10258 -0.00073 -0.00428
Ca1 -0.00141 0.00066 -0.00132
Ca2 0.00035 -0.00001 -0.00049
Ca3 0.00028 0.00030 -0.00237
Ca4 0.00094 -0.00035 0.00189
Rb1 -0.00221 -0.00069 0.00046
Rb2 -0.00217 0.00052 -0.00068
Rb3 0.00020 -0.00072 -0.00100
Rb4 0.00039 -0.00048 0.00076
Rb5 0.00220 -0.00045 0.00125
Rb6 0.00110 -0.00114 -0.00136
Rb7 0.00055 -0.00014 -0.00020
Rb8 0.00102 0.00026 0.00002
Rb9 -0.00090 0.00035 -0.00032
Rb10 -0.00114 0.00075 -0.00054
Rb11 -0.00243 -0.00039 -0.00081
Rb12 -0.00129 0.00073 0.00005
Sr1 0.00036 -0.00076 -0.00040
Sr2 -0.00069 0.00353 0.00065
Sr3 -0.00005 -0.00070 0.00329
Sr4 -0.03226 0.00213 -0.00705
Cd1 0.00067 -0.00599 0.00052
Cd2 -0.03737 -0.00011 0.01164
Cd3 0.00042 0.00147 -0.00059
Cd4 0.00015 0.00126 -0.00015

Cl36 moved by 0.00645 0.01354 0.00000; energy -133003.391804
Cl1 -0.00049 0.00050 0.00048
Cl2 -0.00007 0.00009 0.00018
Cl3 -0.00119 -0.00037 -0.00055
Cl4 -0.00043 0.00011 0.00014
Cl5 -0.00028 0.00060 -0.00036
Cl6 -0.00064 0.00006 0.00014
Cl7 -0.00014 0.00136 0.00033
Cl8 0.00003 0.00059 0.00026
Cl9 0.00033 -0.00036 0.00028
Cl10 -0.00281 0.00112 0.00029
Cl11 -0.00062 0.00047 -0.00078
Cl12 0.00050 0.00029 0.00053
Cl13 0.00024 -0.00006 0.00011
Cl14 0.00022 -0.00103 0.00001
Cl15 0.00093 -0.00084 -0.00356
Cl16 0.00314 -0.00120 0.00389
Cl17 0.00074 -0.00109 -0.00034
Cl18 0.00240 -0.00026 0.00050
Cl19 0.00040 -0.00151 -0.00034
Cl20 0.00049 -0.00004 0.00035
Cl21 0.00676 0.01026 -0.00188
Cl22 0.00071 0.00162 0.00003
Cl23 -0.00003 0.00045 -0.00057
Cl24 0.00037 0.00098 0.00008
Cl25 -0.00002 0.00072 0.00037
Cl26 0.00039 0.00015 0.00049
Cl27 0.00026 -0.00014 0.00037
Cl28 0.00371 0.00390 0.00171
Cl29 -0.00004 -0.00020 -0.00051
Cl30 -0.00148 -0.00024 -0.00025
Cl31 -0.00020 0.00011 0.00038
Cl32 0.00058 -0.00046 -0.00073
Cl33 0.00038 -0.00135 0.00189
Cl34 0.00158 -0.00071 -0.00195
Cl35 -0.00068 0.00044 0.00030
Cl36 -0.04270 -0.01708 0.00295
Ca1 -0.00133 0.00103 0.00173
Ca2 0.00009 -0.00098 -0.00036
Ca3 -0.00065 0.00036 0.00062
Ca4 0.00037 -0.00023 -0.00051
Rb1 -0.00007 -0.00087 0.00142
Rb2 -0.00003 0.00452 0.00133
Rb3 0.00017 -0.00077 -0.00093
Rb4 0.00041 -0.00050 0.00092
Rb5 0.00027 -0.00016 0.00160
Rb6 -0.00027 -0.00137 -0.00190
Rb7 -0.00095 0.00008 0.00026
Rb8 -0.00108 -0.00005 -0.00033
Rb9 -0.00088 0.00040 -0.00029
Rb10 -0.00114 0.00078 -0.00050
Rb11 0.00019 0.00334 -0.00309
Rb12 0.00088 -0.00021 -0.00189
Sr1 0.00045 -0.00043 -0.00031
Sr2 -0.00073 -0.00516 0.00036
Sr3 0.00177 -0.00027 -0.00046
Sr4 0.01329 0.00249 0.00241
Cd1 0.00108 -0.00149 0.00018
Cd2 0.01507 0.00034 -0.00404
Cd3 0.00035 0.00082 -0.00046
Cd4 0.00041 0.00154 -0.00003

Cl36 moved by -0.00645 -0.01354 0.00000; energy -133003.391798
Cl1 -0.00070 0.00008 -0.00008
Cl2 -0.00004 0.00039 0.00013
Cl3 0.00159 0.00012 -0.00024
Cl4 0.00024 -0.00087 0.00013
Cl5 -0.00029 0.00030 -0.00018
Cl6 -0.00026 -0.00158 0.00044
Cl7 0.00000 0.00095 0.00026
Cl8 0.00006 0.00046 0.00033
Cl9 0.00028 -0.00049 0.00028
Cl10 0.00147 0.00044 -0.00055
Cl11 -0.00092 0.00019 -0.00022
Cl12 0.00050 0.00069 0.00062
Cl13 -0.00045 0.00014 0.00005
Cl14 0.00135 0.00057 0.00063
Cl15 -0.00017 0.00113 0.00431
Cl16 -0.00408 0.00127 -0.00490
Cl17 0.00068 -0.00097 0.00019
Cl18 -0.00247 0.00048 -0.00028
Cl19 0.00070 -0.00125 -0.00049
Cl20 0.00039 -0.00038 0.00069
Cl21 -0.00557 -0.00798 0.00198
Cl22 0.00001 -0.00015 -0.00016
Cl23 0.00004 -0.00038 -0.00103
Cl24 0.00009 -0.00063 0.00001
Cl25 -0.00007 -0.00042 0.00055
Cl26 0.00031 -0.00017 0.00038
Cl27 0.00029 -0.00024 0.00037
Cl28 -0.00317 -0.00404 -0.00023
Cl29 0.00043 0.00007 -0.00028
Cl30 -0.00156 -0.00053 -0.00049
Cl31 0.00035 0.00025 0.00043
Cl32 0.00000 -0.00031 -0.00076
Cl33 0.00000 0.00001 -0.00166
Cl34 -0.00087 0.00043 0.00102
Cl35 -0.00063 0.00055 -0.00012
Cl36 0.04340 0.01721 -0.00239
Ca1 -0.00138 0.00034 -0.00002
Ca2 0.00067 0.00009 -0.00056
Ca3 -0.00011 0.00017 -0.00112
Ca4 0.00071 -0.00044 0.00090
Rb1 -0.00139 0.00007 -0.00123
Rb2 -0.00094 -0.00213 -0.00192
Rb3 0.00018 -0.00072 -0.00095
Rb4 0.00040 -0.00051 0.00074
Rb5 0.00131 -0.00027 0.00091
Rb6 0.00047 -0.00129 -0.00107
Rb7 0.00008 -0.00005 -0.00057
Rb8 0.00022 0.00026 0.00036
Rb9 -0.00089 0.00036 -0.00022
Rb10 -0.00114 0.00078 -0.00053
Rb11 -0.00148 -0.00531 0.00191
Rb12 -0.00038 0.00124 0.00138
Sr1 0.00033 -0.00040 -0.00029
Sr2 -0.00035 0.00378 0.00071
Sr3 0.00071 -0.00112 0.00173
Sr4 -0.01400 -0.00073 -0.00337
Cd1 0.00059 -0.00009 0.00041
Cd2 -0.01480 -0.00260 0.00486
Cd3 0.00049 0.00137 -0.00058
Cd4 -0.00021 0.00190 -0.00025

Cl36 moved by 0.00473 0.00002 0.01423; energy -133003.391834
Cl1 -0.00043 0.00073 0.00056
Cl2 0.00005 -0.00012 0.00058
Cl3 0.00093 -0.00209 -0.00115
Cl4 0.00007 -0.00067 -0.00049
Cl5 -0.00025 0.00040 -0.00009
Cl6 -0.00044 -0.00065 -0.00017
Cl7 -0.00001 0.00094 0.00012
Cl8 0.00003 0.00050 0.00053
Cl9 0.00030 -0.00041 0.00083
Cl10 -0.00052 -0.00014 -0.00141
Cl11 -0.00097 0.00013 -0.00029
Cl12 0.00043 0.00074 0.00094
Cl13 0.00003 0.00003 0.00049
Cl14 -0.00008 -0.00025 0.00501
Cl15 -0.00213 0.00009 0.00453
Cl16 0.00546 -0.00001 0.00327
Cl17 0.00055 -0.00101 0.00096
Cl18 0.00250 0.00021 -0.00002
Cl19 0.00034 -0.00111 -0.00019
Cl20 0.00038 -0.00051 0.00088
Cl21 0.00079 0.00214 -0.00152
Cl22 0.00016 0.00066 -0.00053
Cl23 -0.00003 0.00026 -0.00056
Cl24 0.00024 0.00016 -0.00026
Cl25 -0.00012 0.00020 0.00039
Cl26 0.00038 0.00008 0.00065
Cl27 0.00027 -0.00019 0.00109
Cl28 0.00131 0.00195 0.00012
Cl29 0.00035 -0.00058 -0.00004
Cl30 -0.00145 0.00001 0.00006
Cl31 -0.00003 0.00017 0.00101
Cl32 0.00051 -0.00038 -0.00030
Cl33 0.00249 -0.00051 0.00416
Cl34 0.00023 -0.00011 -0.00194
Cl35 -0.00051 0.00049 0.00133
Cl36 -0.02892 0.00150 -0.02192
Ca1 0.00000 0.00064 0.00023
Ca2 0.00034 -0.00057 -0.00080
Ca3 -0.00014 0.00032 -0.00191
Ca4 0.00009 -0.00036 -0.00212
Rb1 -0.00034 0.00118 -0.00083
Rb2 -0.00016 0.00280 0.00217
Rb3 0.00017 -0.00073 -0.00146
Rb4 0.00041 -0.00039 0.00024
Rb5 0.00036 0.00017 0.00168
Rb6 -0.00014 -0.00168 -0.00146
Rb7 -0.00062 0.00035 -0.00011
Rb8 -0.00087 -0.00024 0.00043
Rb9 -0.00087 0.00028 -0.00081
Rb10 -0.00115 0.00076 -0.00102
Rb11 -0.00025 -0.00364 0.00256
Rb12 0.00067 -0.00110 -0.00108
Sr1 0.00041 -0.00035 -0.00079
Sr2 -0.00056 -0.00172 0.00135
Sr3 0.00045 -0.00067 -0.00154
Sr4 0.01950 0.00035 0.00634
Cd1 0.00093 0.00040 0.00110
Cd2 -0.00075 -0.00127 0.00273
Cd3 0.00040 0.00103 -0.00108
Cd4 0.00017 0.00186 -0.00047

Cl36 moved by -0.00473 -0.00002 -0.01423; energy -133003.391825
Cl1 -0.00076 -0.00017 -0.00016
Cl2 -0.00016 0.00059 -0.00027
Cl3 -0.00053 0.00182 0.00036
Cl4 -0.00026 -0.00010 0.00077
Cl5 -0.00032 0.00050 -0.00044
Cl6 -0.00047 -0.00087 0.00075
Cl7 -0.00014 0.00138 0.00046
Cl8 0.00005 0.00054 0.00006
Cl9 0.00031 -0.00044 -0.00027
Cl10 -0.00078 0.00169 0.00115
Cl11 -0.00057 0.00054 -0.00070
Cl12 0.00057 0.00025 0.00021
Cl13 -0.00024 0.00005 -0.00033
Cl14 0.00168 -0.00021 -0.00453
Cl15 0.00281 0.00019 -0.00372
Cl16 -0.00652 0.00006 -0.00429
Cl17 0.00088 -0.00104 -0.00111
Cl18 -0.00257 -0.00001 0.00025
Cl19 0.00077 -0.00166 -0.00063
Cl20 0.00050 0.00008 0.00016
Cl21 0.00061 0.00037 0.00155
Cl22 0.00055 0.00081 0.00041
Cl23 0.00004 -0.00019 -0.00104
Cl24 0.00023 0.00020 0.00034
Cl25 0.00002 0.00010 0.00052
Cl26 0.00031 -0.00010 0.00022
Cl27 0.00028 -0.00019 -0.00034
Cl28 -0.00086 -0.00214 0.00134
Cl29 0.00004 0.00046 -0.00075
Cl30 -0.00159 -0.00078 -0.00080
Cl31 0.00018 0.00019 -0.00019
Cl32 0.00007 -0.00039 -0.00119
Cl33 -0.00204 -0.00082 -0.00383
Cl34 0.00046 -0.00016 0.00101
Cl35 -0.00080 0.00050 -0.00115
Cl36 0.02858 -0.00136 0.02271
Ca1 -0.00272 0.00072 0.00148
Ca2 0.00042 -0.00031 -0.00013
Ca3 -0.00061 0.00021 0.00141
Ca4 0.00098 -0.00031 0.00249
Rb1 -0.00111 -0.00197 0.00102
Rb2 -0.00082 -0.00033 -0.00265
Rb3 0.00018 -0.00075 -0.00042
Rb4 0.00040 -0.00063 0.00142
Rb5 0.00122 -0.00061 0.00081
Rb6 0.00034 -0.00098 -0.00150
Rb7 -0.00025 -0.00032 -0.00020
Rb8 0.00000 0.00046 -0.00040
Rb9 -0.00090 0.00048 0.00029
Rb10 -0.00114 0.00080 -0.00001
Rb11 -0.00101 0.00154 -0.00360
Rb12 -0.00018 0.00212 0.00058
Sr1 0.00038 -0.00048 0.00019
Sr2 -0.00052 0.00033 -0.00029
Sr3 0.00204 -0.00072 0.00281
Sr4 -0.01987 0.00153 -0.00744
Cd1 0.00073 -0.00197 -0.00051
Cd2 0.00163 -0.00123 -0.00211
Cd3 0.00044 0.00116 0.00004
Cd4 0.00002 0.00158 0.00018

Ca1 moved by 0.01500 0.00000 0.00000; energy -133003.391187
Cl1 -0.00311 0.00025 -0.00030
Cl2 -0.00035 0.00029 0.00015
Cl3 0.00058 0.00041 -0.00054
Cl4 -0.00017 -0.00014 0.00020
Cl5 -0.00004 0.00068 -0.00040
Cl6 -0.00043 -0.00117 0.00038
Cl7 -0.00007 0.00123 0.00026
Cl8 0.00002 0.00095 0.00040
Cl9 0.00037 -0.00066 0.00022
Cl10 -0.00097 0.00079 -0.00007
Cl11 0.00338 0.00013 -0.00045
Cl12 0.00087 0.00097 0.00034
Cl13 -0.00052 0.00006 -0.00025
Cl14 0.03759 -0.00076 -0.01428
Cl15 0.00042 0.00014 0.00029
Cl16 -0.00271 -0.00001 -0.00132
Cl17 0.00680 -0.00086 0.00822
Cl18 -0.00043 0.00009 -0.00022
Cl19 0.00431 -0.00119 -0.00053
Cl20 0.00082 -0.00076 0.00033
Cl21 0.00039 0.00121 0.00005
Cl22 0.00040 0.00098 -0.00006
Cl23 0.00025 -0.00019 -0.00089
Cl24 0.00023 0.00026 0.00007
Cl25 -0.00004 0.00008 0.00043
Cl26 0.00034 -0.00010 0.00046
Cl27 0.00025 -0.00045 0.00037
Cl28 0.00059 -0.00059 0.00051
Cl29 -0.00212 -0.00013 -0.00086
Cl30 -0.00185 -0.00040 -0.00032
Cl31 0.00072 0.00021 0.00177
Cl32 0.04046 -0.00025 -0.01559
Cl33 0.00026 -0.00069 -0.00020
Cl34 0.00770 -0.00001 0.01061
Cl35 -0.00328 0.00051 -0.00077
Cl36 0.00032 0.00008 0.00162
Ca1 -0.11454 0.00107 0.00515
Ca2 0.00063 -0.00052 -0.00039
Ca3 -0.00201 0.00023 0.00207
Ca4 0.00174 -0.00036 0.00028
Rb1 -0.00084 -0.00041 -0.00004
Rb2 -0.00041 0.00425 -0.00232
Rb3 -0.00002 -0.00399 -0.00337
Rb4 0.00135 -0.00277 0.00253
Rb5 0.00173 0.00193 0.00277
Rb6 0.00020 -0.00133 -0.00137
Rb7 -0.00035 0.00002 -0.00002
Rb8 0.00046 -0.00207 0.00150
Rb9 0.00009 0.00256 0.00131
Rb10 -0.00083 0.00367 -0.00244
Rb11 -0.00036 -0.00386 -0.00237
Rb12 0.00012 0.00051 -0.00039
Sr1 0.00043 -0.00061 -0.00035
Sr2 -0.00051 -0.00046 0.00045
Sr3 0.02129 -0.00063 0.00560
Sr4 -0.00225 0.00094 0.00166
Cd1 0.00082 -0.00109 0.00018
Cd2 0.00152 -0.00123 0.00050
Cd3 0.00038 0.00137 -0.00062
Cd4 0.00035 0.00190 0.00001

Ca1 moved by -0.01500 0.00000 0.00000; energy -133003.391228
Cl1 0.00191 0.00036 0.00070
Cl2 0.00023 0.00019 0.00015
Cl3 -0.00017 -0.00068 -0.00024
Cl4 -0.00001 -0.00064 0.00008
Cl5 -0.00053 0.00021 -0.00014
Cl6 -0.00048 -0.00035 0.00020
Cl7 -0.00008 0.00109 0.00033
Cl8 0.00006 0.00010 0.00019
Cl9 0.00025 -0.00018 0.00034
Cl10 -0.00036 0.00081 -0.00018
Cl11 -0.00492 0.00032 -0.00054
Cl12 0.00014 0.00002 0.00081
Cl13 0.00030 0.00002 0.00040
Cl14 -0.03907 0.00035 0.01606
Cl15 0.00032 0.00014 0.00049
Cl16 0.00177 0.00006 0.00028
Cl17 -0.00526 -0.00119 -0.00836
Cl18 0.00036 0.00012 0.00043
Cl19 -0.00321 -0.00142 -0.00030
Cl20 0.00006 0.00033 0.00071
Cl21 0.00098 0.00125 -0.00001
Cl22 0.00031 0.00049 -0.00006
Cl23 -0.00024 0.00026 -0.00070
Cl24 0.00024 0.00010 0.00001
Cl25 -0.00006 0.00022 0.00048
Cl26 0.00036 0.00008 0.00041
Cl27 0.00030 0.00005 0.00037
Cl28 -0.00014 0.00039 0.00095
Cl29 0.00251 -0.00003 0.00007
Cl30 -0.00120 -0.00037 -0.00041
Cl31 -0.00055 0.00015 -0.00094
Cl32 -0.03677 -0.00050 0.01304
Cl33 0.00012 -0.00064 0.00045
Cl34 -0.00713 -0.00026 -0.01147
Cl35 0.00198 0.00048 0.00098
Cl36 0.00017 0.00009 -0.00120
Ca1 0.11177 0.00027 -0.00362
Ca2 0.00013 -0.00043 -0.00054
Ca3 0.00124 0.00030 -0.00255
Ca4 -0.00066 -0.00031 0.00009
Rb1 -0.00062 -0.00038 0.00023
Rb2 -0.00058 -0.00171 0.00190
Rb3 0.00036 0.00248 0.00147
Rb4 -0.00053 0.00177 -0.00089
Rb5 -0.00015 -0.00235 -0.00026
Rb6 0.00001 -0.00133 -0.00159
Rb7 -0.00052 0.00001 -0.00029
Rb8 -0.00133 0.00227 -0.00145
Rb9 -0.00184 -0.00182 -0.00185
Rb10 -0.00147 -0.00209 0.00140
Rb11 -0.00091 0.00165 0.00140
Rb12 0.00037 0.00051 -0.00012
Sr1 0.00036 -0.00022 -0.00026
Sr2 -0.00057 -0.00093 0.00062
Sr3 -0.01880 -0.00076 -0.00432
Sr4 0.00132 0.00096 -0.00271
Cd1 0.00084 -0.00050 0.00041
Cd2 -0.00089 -0.00126 0.00021
Cd3 0.00045 0.00083 -0.00042
Cd4 -0.00016 0.00162 -0.00030

Ca1 moved by 0.00645 0.01354 0.00000; energy -133003.391435
Cl1 -0.00171 -0.00075 -0.00005
Cl2 -0.00019 0.00014 0.00012
Cl3 0.00039 0.00031 -0.00008
Cl4 0.00022 -0.00180 0.00219
Cl5 0.00411 -0.00218 -0.00052
Cl6 -0.00090 -0.00130 0.00034
Cl7 -0.00006 0.00110 0.00045
Cl8 0.00053 0.00027 0.00031
Cl9 -0.00010 -0.00222 0.00187
Cl10 -0.00081 0.00052 -0.00015
Cl11 0.00086 0.02797 -0.00071
Cl12 0.00071 0.00095 0.00085
Cl13 -0.00032 0.00016 -0.00009
Cl14 0.01661 0.00241 -0.00597
Cl15 0.00039 0.00023 0.00032
Cl16 -0.00144 0.00034 -0.00094
Cl17 0.00359 0.00225 0.00463
Cl18 -0.00022 0.00018 -0.00006
Cl19 0.00244 0.01528 -0.00100
Cl20 0.00057 -0.00023 0.00011
Cl21 0.00055 0.00114 0.00007
Cl22 0.00075 -0.00077 -0.00164
Cl23 -0.00419 -0.00278 -0.00070
Cl24 0.00060 0.00009 0.00013
Cl25 -0.00005 0.00003 0.00028
Cl26 -0.00004 -0.00019 0.00037
Cl27 -0.00006 -0.00180 -0.00174
Cl28 0.00033 -0.00019 0.00026
Cl29 -0.00080 -0.00058 -0.00061
Cl30 -0.00163 -0.00068 -0.00027
Cl31 0.00042 0.00060 0.00099
Cl32 0.01732 0.00250 -0.00701
Cl33 0.00023 -0.00058 -0.00005
Cl34 0.00350 0.00297 0.00401
Cl35 -0.00179 0.00091 -0.00019
Cl36 0.00029 0.00042 0.00078
Ca1 -0.04964 -0.06818 0.00193
Ca2 0.00051 0.00973 -0.00021
Ca3 -0.00113 -0.00021 0.00092
Ca4 0.00105 -0.00048 0.00018
Rb1 -0.00078 -0.00042 0.00004
Rb2 0.00171 0.00301 -0.00313
Rb3 -0.00230 -0.00133 0.00060
Rb4 -0.00156 -0.00082 -0.00071
Rb5 0.00333 0.00135 0.00391
Rb6 0.00015 -0.00132 -0.00143
Rb7 -0.00039 -0.00001 -0.00008
Rb8 -0.00222 -0.00033 -0.00126
Rb9 0.00175 0.00192 0.00233
Rb10 0.00135 0.00257 -0.00323
Rb11 -0.00269 -0.00178 0.00050
Rb12 0.00019 0.00054 -0.00031
Sr1 0.00021 -0.00010 -0.00119
Sr2 -0.00035 -0.00019 0.00128
Sr3 0.00979 -0.00096 0.00273
Sr4 -0.00127 0.00037 0.00053
Cd1 0.00111 -0.00058 -0.00072
Cd2 0.00084 -0.00131 0.00050
Cd3 0.00012 0.00159 0.00046
Cd4 0.00015 0.01233 0.00004

Ca1 moved by -0.00645 -0.01354 0.00000; energy -133003.391436
Cl1 0.00053 0.00131 0.00045
Cl2 0.00007 0.00033 0.00018
Cl3 0.00002 -0.00059 -0.00071
Cl4 -0.00040 0.00104 -0.00192
Cl5 -0.00467 0.00307 -0.00001
Cl6 -0.00002 -0.00022 0.00023
Cl7 -0.00008 0.00122 0.00014
Cl8 -0.00044 0.00078 0.00029
Cl9 0.00071 0.00136 -0.00129
Cl10 -0.00052 0.00109 -0.00011
Cl11 -0.00252 -0.02500 -0.00029
Cl12 0.00030 0.00006 0.00031
Cl13 0.00011 -0.00008 0.00024
Cl14 -0.01530 -0.00271 0.00668
Cl15 0.00034 0.00004 0.00046
Cl16 0.00050 -0.00029 -0.00006
Cl17 -0.00208 -0.00424 -0.00457
Cl18 0.00016 0.00002 0.00028
Cl19 -0.00129 -0.02003 0.00023
Cl20 0.00032 -0.00021 0.00093
Cl21 0.00082 0.00130 -0.00003
Cl22 -0.00004 0.00222 0.00150
Cl23 0.00418 0.00285 -0.00090
Cl24 -0.00012 0.00026 -0.00005
Cl25 -0.00004 0.00027 0.00063
Cl26 0.00074 0.00016 0.00051
Cl27 0.00061 0.00143 0.00250
Cl28 0.00012 0.00000 0.00120
Cl29 0.00118 0.00047 -0.00018
Cl30 -0.00142 -0.00008 -0.00047
Cl31 -0.00025 -0.00023 -0.00018
Cl32 -0.01641 -0.00343 0.00540
Cl33 0.00015 -0.00075 0.00030
Cl34 -0.00291 -0.00329 -0.00516
Cl35 0.00048 0.00008 0.00037
Cl36 0.00020 -0.00025 -0.00034
Ca1 0.04694 0.06912 -0.00024
Ca2 0.00025 -0.01054 -0.00071
Ca3 0.00037 0.00073 -0.00139
Ca4 0.00003 -0.00020 0.00021
Rb1 -0.00068 -0.00037 0.00014
Rb2 -0.00274 -0.00044 0.00273
Rb3 0.00267 -0.00013 -0.00250
Rb4 0.00236 -0.00022 0.00236
Rb5 -0.00172 -0.00179 -0.00138
Rb6 0.00006 -0.00135 -0.00153
Rb7 -0.00047 0.00005 -0.00023
Rb8 0.00136 0.00057 0.00130
Rb9 -0.00354 -0.00116 -0.00288
Rb10 -0.00361 -0.00102 0.00217
Rb11 0.00141 -0.00047 -0.00146
Rb12 0.00030 0.00048 -0.00020
Sr1 0.00058 -0.00073 0.00057
Sr2 -0.00073 -0.00119 -0.00020
Sr3 -0.00730 -0.00044 -0.00146
Sr4 0.00033 0.00152 -0.00158
Cd1 0.00056 -0.00101 0.00133
Cd2 -0.00020 -0.00119 0.00019
Cd3 0.00071 0.00060 -0.00151
Cd4 0.00005 -0.00892 -0.00032

Ca1 moved by 0.00473 0.00002 0.01423; energy -133003.391259
Cl1 -0.00097 0.00035 0.00138
Cl2 -0.00021 -0.00006 -0.00051
Cl3 0.00055 0.00214 -0.00184
Cl4 0.00007 -0.00027 0.00126
Cl5 -0.00034 0.00061 0.00059
Cl6 -0.00046 -0.00093 -0.00008
Cl7 -0.00001 0.00138 -0.00141
Cl8 0.00001 0.00063 -0.00005
Cl9 0.00005 -0.00057 0.00114
Cl10 -0.00080 0.00027 -0.00073
Cl11 0.00066 0.00032 0.00402
Cl12 0.00085 0.00264 -0.00120
Cl13 -0.00175 0.00012 -0.00208
Cl14 0.00164 -0.00024 0.00367
Cl15 0.00054 0.00022 -0.00304
Cl16 -0.00230 -0.00002 0.00002
Cl17 0.01260 -0.00018 0.03514
Cl18 -0.00167 0.00005 -0.00178
Cl19 0.00168 -0.00179 0.00383
Cl20 0.00078 -0.00267 -0.00115
Cl21 0.00056 0.00156 -0.00068
Cl22 0.00011 0.00086 0.00076
Cl23 0.00010 -0.00010 0.00003
Cl24 0.00017 0.00024 -0.00048
Cl25 0.00002 -0.00010 -0.00125
Cl26 0.00032 -0.00009 -0.00004
Cl27 0.00044 -0.00038 0.00169
Cl28 0.00059 -0.00205 -0.00095
Cl29 -0.00015 -0.00011 0.00076
Cl30 -0.00167 0.00011 -0.00091
Cl31 0.00241 0.00025 -0.00057
Cl32 0.00244 -0.00034 0.00240
Cl33 0.00043 -0.00077 -0.00313
Cl34 0.01609 0.00021 0.04104
Cl35 -0.00253 0.00057 0.00085
Cl36 0.00236 0.00001 -0.00065
Ca1 -0.03305 -0.00004 -0.10147
Ca2 0.00045 -0.00058 -0.00211
Ca3 -0.00305 0.00019 0.01133
Ca4 0.00102 -0.00042 0.00233
Rb1 -0.00108 -0.00039 0.00138
Rb2 -0.00205 -0.00016 -0.00072
Rb3 -0.00181 0.00129 -0.00148
Rb4 0.00274 -0.00411 0.00085
Rb5 0.00303 0.00333 0.00126
Rb6 0.00039 -0.00137 0.00006
Rb7 -0.00015 0.00006 0.00149
Rb8 0.00186 -0.00355 0.00009
Rb9 0.00154 0.00403 -0.00027
Rb10 -0.00251 -0.00046 -0.00110
Rb11 -0.00196 0.00009 -0.00095
Rb12 -0.00011 0.00051 0.00110
Sr1 0.00040 -0.00127 0.00075
Sr2 -0.00052 0.00011 0.00165
Sr3 0.00308 -0.00070 -0.00308
Sr4 -0.00330 0.00086 0.01043
Cd1 0.00096 -0.00172 0.00112
Cd2 0.00070 -0.00119 0.00282
Cd3 0.00053 0.00209 0.00017
Cd4 0.00032 0.00155 -0.00176

Ca1 moved by -0.00473 -0.00002 -0.01423; energy -133003.391249
Cl1 -0.00022 0.00021 -0.00097
Cl2 0.00009 0.00054 0.00081
Cl3 -0.00014 -0.00239 0.00105
Cl4 -0.00025 -0.00050 -0.00097
Cl5 -0.00023 0.00028 -0.00113
Cl6 -0.00045 -0.00060 0.00066
Cl7 -0.00014 0.00094 0.00201
Cl8 0.00008 0.00042 0.00064
Cl9 0.00056 -0.00028 -0.00060
Cl10 -0.00053 0.00133 0.00048
Cl11 -0.00220 0.00013 -0.00501
Cl12 0.00015 -0.00166 0.00237
Cl13 0.00154 -0.00005 0.00224
Cl14 0.00024 -0.00023 -0.00317
Cl15 0.00019 0.00006 0.00382
Cl16 0.00134 0.00007 -0.00100
Cl17 -0.01199 -0.00198 -0.03848
Cl18 0.00159 0.00016 0.00199
Cl19 -0.00058 -0.00082 -0.00466
Cl20 0.00011 0.00226 0.00220
Cl21 0.00080 0.00090 0.00072
Cl22 0.00060 0.00061 -0.00086
Cl23 -0.00009 0.00017 -0.00162
Cl24 0.00030 0.00011 0.00057
Cl25 -0.00012 0.00040 0.00216
Cl26 0.00038 0.00007 0.00091
Cl27 0.00011 -0.00001 -0.00097
Cl28 -0.00013 0.00182 0.00240
Cl29 0.00055 -0.00001 -0.00155
Cl30 -0.00137 -0.00088 0.00017
Cl31 -0.00227 0.00012 0.00139
Cl32 -0.00218 -0.00044 -0.00380
Cl33 -0.00005 -0.00056 0.00337
Cl34 -0.01435 -0.00047 -0.03864
Cl35 0.00124 0.00042 -0.00069
Cl36 -0.00184 0.00016 0.00109
Ca1 0.03013 0.00156 0.10305
Ca2 0.00032 -0.00035 0.00118
Ca3 0.00230 0.00034 -0.01193
Ca4 0.00006 -0.00025 -0.00193
Rb1 -0.00038 -0.00040 -0.00120
Rb2 0.00104 0.00273 0.00026
Rb3 0.00218 -0.00278 -0.00037
Rb4 -0.00195 0.00313 0.00082
Rb5 -0.00142 -0.00374 0.00123
Rb6 -0.00019 -0.00130 -0.00302
Rb7 -0.00072 -0.00003 -0.00180
Rb8 -0.00270 0.00373 -0.00007
Rb9 -0.00333 -0.00331 -0.00024
Rb10 0.00023 0.00202 0.00009
Rb11 0.00067 -0.00232 -0.00005
Rb12 0.00060 0.00051 -0.00161
Sr1 0.00039 0.00045 -0.00135
Sr2 -0.00056 -0.00148 -0.00059
Sr3 -0.00059 -0.00069 0.00436
Sr4 0.00234 0.00104 -0.01137
Cd1 0.00071 0.00012 -0.00054
Cd2 -0.00006 -0.00131 -0.00213
Cd3 0.00030 0.00009 -0.00120
Cd4 -0.00012 0.00194 0.00148

Ca2 moved by 0.01500 0.00000 0.00000; energy -133003.391453
Cl1 0.00285 0.00060 -0.00004
Cl2 0.00020 -0.00023 0.00040
Cl3 -0.00010 -0.00010 -0.00040
Cl4 -0.00284 -0.00041 0.00084
Cl5 0.02259 -0.00001 0.00655
Cl6 -0.00020 -0.00077 -0.00071
Cl7 -0.00003 0.00117 0.00067
Cl8 0.00029 0.00052 -0.00069
Cl9 0.00562 -0.00036 -0.00959
Cl10 -0.00093 0.00074 -0.00011
Cl11 0.00272 0.00038 -0.00058
Cl12 0.00079 0.00099 0.00082
Cl13 -0.00011 -0.00002 0.00009
Cl14 0.00088 -0.00051 0.00032
Cl15 0.00037 0.00020 0.00051
Cl16 -0.00055 0.00032 -0.00060
Cl17 0.00068 -0.00123 -0.00010
Cl18 -0.00004 0.00016 0.00011
Cl19 -0.00242 -0.00143 0.00011
Cl20 0.00016 -0.00026 0.00050
Cl21 0.00094 0.00171 0.00022
Cl22 0.00563 0.00088 -0.00947
Cl23 0.02513 0.00026 0.00646
Cl24 -0.00015 0.00017 0.00036
Cl25 -0.00002 0.00014 0.00081
Cl26 -0.00005 -0.00001 0.00075
Cl27 -0.00247 -0.00022 0.00102
Cl28 0.00053 -0.00060 0.00101
Cl29 -0.00298 -0.00006 0.00013
Cl30 -0.00182 -0.00036 -0.00035
Cl31 0.00012 0.00054 0.00034
Cl32 0.00043 -0.00008 -0.00071
Cl33 0.00020 -0.00074 0.00022
Cl34 0.00038 0.00011 -0.00047
Cl35 -0.00072 0.00018 0.00006
Cl36 0.00028 -0.00025 0.00017
Ca1 -0.00110 0.00074 0.00084
Ca2 -0.08089 -0.00090 0.01038
Ca3 -0.00034 0.00001 -0.00023
Ca4 0.00051 -0.00009 0.00021
Rb1 -0.00084 -0.00040 0.00012
Rb2 -0.00019 0.00385 0.00180
Rb3 0.00073 -0.00317 0.00093
Rb4 0.00072 0.00220 0.00297
Rb5 0.00119 -0.00294 0.00338
Rb6 -0.00001 -0.00133 -0.00146
Rb7 -0.00034 0.00002 -0.00034
Rb8 0.00055 -0.00212 -0.00163
Rb9 0.00009 0.00258 -0.00187
Rb10 -0.00012 -0.00129 -0.00213
Rb11 0.00039 0.00093 -0.00210
Rb12 0.00034 0.00051 -0.00043
Sr1 -0.00091 -0.00040 -0.00246
Sr2 -0.00182 -0.00078 -0.00161
Sr3 0.00139 -0.00065 0.00061
Sr4 -0.00046 0.00119 -0.00049
Cd1 0.00175 -0.00080 -0.00002
Cd2 0.00032 -0.00148 0.00039
Cd3 0.00134 0.00109 -0.00081
Cd4 0.02229 0.00185 -0.00468

Ca2 moved by -0.01500 0.00000 0.00000; energy -133003.391441
Cl1 -0.00405 -0.00029 0.00044
Cl2 -0.00032 0.00071 -0.00009
Cl3 0.00050 -0.00017 -0.00039
Cl4 0.00267 -0.00036 -0.00059
Cl5 -0.02571 0.00099 -0.00764
Cl6 -0.00070 -0.00075 0.00127
Cl7 -0.00012 0.00115 -0.00008
Cl8 -0.00022 0.00053 0.00130
Cl9 -0.00514 -0.00049 0.01020
Cl10 -0.00040 0.00087 -0.00015
Cl11 -0.00426 0.00051 -0.00041
Cl12 0.00021 0.00000 0.00033
Cl13 -0.00011 0.00009 0.00007
Cl14 0.00069 0.00005 0.00029
Cl15 0.00037 0.00007 0.00028
Cl16 -0.00039 -0.00026 -0.00040
Cl17 0.00074 -0.00083 -0.00006
Cl18 -0.00003 0.00005 0.00010
Cl19 0.00352 -0.00136 -0.00093
Cl20 0.00073 -0.00017 0.00054
Cl21 0.00043 0.00075 -0.00017
Cl22 -0.00479 0.00059 0.00929
Cl23 -0.02259 -0.00014 -0.00751
Cl24 0.00061 0.00018 -0.00027
Cl25 -0.00008 0.00016 0.00011
Cl26 0.00075 -0.00001 0.00012
Cl27 0.00302 -0.00017 -0.00025
Cl28 -0.00008 0.00038 0.00046
Cl29 0.00337 -0.00005 -0.00091
Cl30 -0.00123 -0.00040 -0.00038
Cl31 0.00004 -0.00017 0.00047
Cl32 0.00014 -0.00069 -0.00078
Cl33 0.00019 -0.00060 0.00002
Cl34 0.00032 -0.00038 -0.00045
Cl35 -0.00059 0.00082 0.00012
Cl36 0.00022 0.00042 0.00027
Ca1 -0.00161 0.00069 0.00087
Ca2 0.08168 -0.00008 -0.01129
Ca3 -0.00042 0.00052 -0.00028
Ca4 0.00056 -0.00059 0.00018
Rb1 -0.00062 -0.00039 0.00006
Rb2 -0.00081 -0.00125 -0.00221
Rb3 -0.00037 0.00172 -0.00283
Rb4 0.00010 -0.00324 -0.00132
Rb5 0.00038 0.00247 -0.00086
Rb6 0.00022 -0.00133 -0.00151
Rb7 -0.00053 0.00002 0.00003
Rb8 -0.00140 0.00236 0.00169
Rb9 -0.00188 -0.00181 0.00134
Rb10 -0.00217 0.00284 0.00109
Rb11 -0.00166 -0.00317 0.00114
Rb12 0.00015 0.00051 -0.00008
Sr1 0.00171 -0.00043 0.00189
Sr2 0.00073 -0.00060 0.00264
Sr3 0.00109 -0.00079 0.00067
Sr4 -0.00049 0.00071 -0.00053
Cd1 -0.00009 -0.00080 0.00064
Cd2 0.00031 -0.00102 0.00030
Cd3 -0.00051 0.00109 -0.00025
Cd4 -0.02210 0.00160 0.00440

Ca2 moved by 0.00645 0.01354 0.00000; energy -133003.391354
Cl1 0.00123 0.03357 0.00077
Cl2 0.00006 0.00019 0.00060
Cl3 0.00005 -0.00025 -0.00052
Cl4 -0.00127 -0.00008 0.00035
Cl5 0.00919 0.00347 0.00261
Cl6 -0.00034 -0.00035 -0.00015
Cl7 -0.00005 0.00126 0.00041
Cl8 0.00013 0.00092 -0.00013
Cl9 0.00267 0.00263 -0.00408
Cl10 -0.00082 0.00059 -0.00005
Cl11 0.00080 0.02867 -0.00012
Cl12 0.00069 0.00089 0.00028
Cl13 -0.00037 -0.00012 0.00006
Cl14 -0.00259 -0.00307 0.00051
Cl15 0.00038 0.00007 0.00026
Cl16 -0.00017 -0.00125 -0.00203
Cl17 0.00037 -0.00273 -0.00162
Cl18 0.00027 0.00000 0.00005
Cl19 -0.00075 -0.00213 -0.00015
Cl20 0.00032 -0.00041 0.00058
Cl21 0.00080 0.00156 -0.00029
Cl22 0.00267 0.00393 -0.00420
Cl23 0.01095 0.00323 0.00236
Cl24 0.00005 0.00028 0.00016
Cl25 -0.00004 0.00024 0.00060
Cl26 0.00019 0.00010 0.00056
Cl27 -0.00089 0.00011 0.00076
Cl28 0.00030 -0.00010 0.00119
Cl29 -0.00116 -0.00061 -0.00013
Cl30 -0.00162 -0.00050 -0.00047
Cl31 0.00045 -0.00001 0.00035
Cl32 0.00370 -0.00289 -0.00073
Cl33 0.00020 -0.00079 0.00035
Cl34 0.00080 -0.00171 0.00113
Cl35 -0.00107 -0.00112 0.00147
Cl36 -0.00013 -0.00041 0.00020
Ca1 -0.00128 0.01081 0.00073
Ca2 -0.03498 -0.08683 0.00273
Ca3 -0.00054 0.00055 0.00062
Ca4 0.00028 0.00018 -0.00054
Rb1 -0.00078 -0.00039 0.00013
Rb2 0.00198 0.00288 0.00265
Rb3 -0.00160 -0.00132 -0.00167
Rb4 0.00322 0.00117 0.00399
Rb5 -0.00155 -0.00093 0.00008
Rb6 0.00005 -0.00133 -0.00144
Rb7 -0.00039 0.00002 -0.00020
Rb8 -0.00251 -0.00032 0.00146
Rb9 0.00197 0.00189 -0.00317
Rb10 -0.00288 0.00023 0.00083
Rb11 0.00188 0.00014 -0.00321
Rb12 0.00029 0.00051 -0.00030
Sr1 -0.00017 -0.00095 -0.00120
Sr2 -0.00110 -0.00126 -0.00032
Sr3 0.00123 0.00907 0.00055
Sr4 -0.00026 0.00151 -0.00130
Cd1 0.00121 -0.00096 0.00021
Cd2 0.00056 -0.00099 0.00118
Cd3 0.00084 0.00092 -0.00069
Cd4 0.00952 0.00226 -0.00207

Ca2 moved by -0.00645 -0.01354 0.00000; energy -133003.391362
Cl1 -0.00252 -0.03048 -0.00030
Cl2 -0.00017 0.00030 -0.00030
Cl3 0.00035 -0.00001 -0.00027
Cl4 0.00109 -0.00070 -0.00007
Cl5 -0.01002 -0.00248 -0.00318
Cl6 -0.00057 -0.00117 0.00072
Cl7 -0.00010 0.00106 0.00018
Cl8 -0.00005 0.00013 0.00073
Cl9 -0.00216 -0.00353 0.00490
Cl10 -0.00051 0.00101 -0.00021
Cl11 -0.00222 -0.03043 -0.00093
Cl12 0.00031 0.00009 0.00088
Cl13 0.00016 0.00020 0.00010
Cl14 0.00416 0.00261 0.00010
Cl15 0.00036 0.00021 0.00053
Cl16 -0.00076 0.00129 0.00101
Cl17 0.00105 0.00068 0.00149
Cl18 -0.00034 0.00020 0.00016
Cl19 0.00185 -0.00061 -0.00067
Cl20 0.00056 -0.00001 0.00047
Cl21 0.00056 0.00091 0.00033
Cl22 -0.00186 -0.00241 0.00381
Cl23 -0.01060 -0.00324 -0.00389
Cl24 0.00042 0.00007 -0.00007
Cl25 -0.00006 0.00006 0.00032
Cl26 0.00051 -0.00013 0.00030
Cl27 0.00145 -0.00049 -0.00003
Cl28 0.00015 -0.00012 0.00027
Cl29 0.00155 0.00046 -0.00066
Cl30 -0.00142 -0.00028 -0.00026
Cl31 -0.00029 0.00037 0.00047
Cl32 -0.00312 0.00212 -0.00075
Cl33 0.00018 -0.00054 -0.00011
Cl34 -0.00010 0.00145 -0.00207
Cl35 -0.00024 0.00210 -0.00127
Cl36 0.00063 0.00058 0.00023
Ca1 -0.00142 -0.00952 0.00098
Ca2 0.03564 0.08578 -0.00369
Ca3 -0.00021 -0.00002 -0.00114
Ca4 0.00079 -0.00085 0.00092
Rb1 -0.00068 -0.00040 0.00005
Rb2 -0.00295 -0.00031 -0.00305
Rb3 0.00195 -0.00018 -0.00022
Rb4 -0.00244 -0.00219 -0.00236
Rb5 0.00314 0.00051 0.00243
Rb6 0.00015 -0.00133 -0.00152
Rb7 -0.00048 0.00001 -0.00010
Rb8 0.00164 0.00051 -0.00142
Rb9 -0.00372 -0.00113 0.00262
Rb10 0.00060 0.00135 -0.00187
Rb11 -0.00319 -0.00237 0.00227
Rb12 0.00020 0.00052 -0.00021
Sr1 0.00097 0.00013 0.00063
Sr2 0.00001 -0.00012 0.00136
Sr3 0.00125 -0.01039 0.00072
Sr4 -0.00069 0.00039 0.00029
Cd1 0.00045 -0.00063 0.00038
Cd2 0.00008 -0.00151 -0.00047
Cd3 0.00000 0.00126 -0.00035
Cd4 -0.00932 0.00118 0.00178

Ca2 moved by 0.00473 0.00002 0.01423; energy -133003.391270
Cl1 0.00022 0.00101 0.00448
Cl2 -0.00017 0.00191 -0.00127
Cl3 0.00015 -0.00039 -0.00097
Cl4 -0.00024 -0.00045 0.00204
Cl5 0.01110 0.00025 0.00738
Cl6 -0.00288 -0.00071 -0.00125
Cl7 -0.00020 0.00110 -0.00301
Cl8 -0.00238 0.00056 -0.00122
Cl9 -0.00924 -0.00049 0.03561
Cl10 -0.00069 0.00122 -0.00073
Cl11 0.00023 0.00088 0.00389
Cl12 0.00037 -0.00125 -0.00094
Cl13 -0.00010 0.00002 -0.00045
Cl14 0.00065 -0.00027 0.00119
Cl15 0.00035 -0.00004 -0.00127
Cl16 -0.00064 0.00002 0.00019
Cl17 0.00094 -0.00103 0.00066
Cl18 -0.00003 0.00010 -0.00041
Cl19 -0.00087 -0.00142 0.00098
Cl20 0.00039 0.00009 -0.00009
Cl21 0.00059 -0.00057 -0.00138
Cl22 -0.00966 0.00041 0.03764
Cl23 0.01178 0.00012 0.00676
Cl24 0.00180 0.00020 -0.00158
Cl25 -0.00016 0.00018 -0.00284
Cl26 0.00193 -0.00001 -0.00118
Cl27 0.00010 -0.00015 0.00222
Cl28 0.00007 0.00160 -0.00086
Cl29 -0.00130 -0.00010 0.00104
Cl30 -0.00155 -0.00071 -0.00095
Cl31 0.00007 0.00018 0.00004
Cl32 0.00039 -0.00047 0.00013
Cl33 0.00017 -0.00046 -0.00131
Cl34 0.00063 -0.00014 0.00042
Cl35 -0.00090 0.00048 0.00086
Cl36 0.00028 0.00007 -0.00014
Ca1 -0.00120 0.00096 -0.00082
Ca2 -0.01497 -0.00222 -0.10522
Ca3 -0.00036 0.00102 0.00078
Ca4 0.00050 -0.00099 0.00110
Rb1 -0.00045 -0.00043 0.00135
Rb2 0.00126 0.00406 0.00034
Rb3 0.00173 -0.00313 -0.00057
Rb4 0.00245 0.00260 0.00158
Rb5 0.00278 -0.00323 0.00190
Rb6 0.00038 -0.00132 -0.00012
Rb7 -0.00068 0.00000 0.00133
Rb8 -0.00243 0.00234 -0.00083
Rb9 -0.00280 -0.00193 -0.00111
Rb10 -0.00306 0.00296 -0.00129
Rb11 -0.00254 -0.00334 -0.00126
Rb12 0.00001 0.00052 0.00117
Sr1 0.00210 -0.00050 0.00950
Sr2 0.00115 -0.00032 0.01031
Sr3 0.00119 -0.00043 -0.00119
Sr4 -0.00043 0.00022 0.00043
Cd1 0.00122 -0.00084 0.00195
Cd2 0.00021 -0.00056 0.00136
Cd3 0.00079 0.00105 0.00113
Cd4 0.01197 0.00184 -0.00555

Ca2 moved by -0.00473 -0.00002 -0.01423; energy -133003.391279
Cl1 -0.00142 -0.00071 -0.00410
Cl2 0.00005 -0.00144 0.00158
Cl3 0.00026 0.00012 0.00018
Cl4 0.00007 -0.00032 -0.00174
Cl5 -0.01223 0.00066 -0.00788
Cl6 0.00195 -0.00081 0.00182
Cl7 0.00005 0.00121 0.00360
Cl8 0.00248 0.00049 0.00182
Cl9 0.01069 -0.00036 -0.03737
Cl10 -0.00064 0.00039 0.00048
Cl11 -0.00177 0.00003 -0.00487
Cl12 0.00063 0.00225 0.00210
Cl13 -0.00011 0.00005 0.00060
Cl14 0.00092 -0.00019 -0.00057
Cl15 0.00038 0.00031 0.00206
Cl16 -0.00030 0.00004 -0.00118
Cl17 0.00048 -0.00103 -0.00082
Cl18 -0.00004 0.00011 0.00063
Cl19 0.00197 -0.00135 -0.00180
Cl20 0.00050 -0.00052 0.00113
Cl21 0.00078 0.00302 0.00141
Cl22 0.00955 0.00105 -0.03542
Cl23 -0.01121 -0.00004 -0.00838
Cl24 -0.00132 0.00015 0.00166
Cl25 0.00006 0.00012 0.00375
Cl26 -0.00124 -0.00001 0.00205
Cl27 0.00044 -0.00024 -0.00150
Cl28 0.00039 -0.00179 0.00231
Cl29 0.00170 -0.00003 -0.00183
Cl30 -0.00150 -0.00005 0.00021
Cl31 0.00009 0.00019 0.00077
Cl32 0.00019 -0.00031 -0.00162
Cl33 0.00022 -0.00087 0.00155
Cl34 0.00007 -0.00013 -0.00134
Cl35 -0.00041 0.00052 -0.00069
Cl36 0.00022 0.00010 0.00058
Ca1 -0.00151 0.00045 0.00253
Ca2 0.01572 0.00134 0.10428
Ca3 -0.00040 -0.00050 -0.00129
Ca4 0.00057 0.00033 -0.00071
Rb1 -0.00101 -0.00036 -0.00117
Rb2 -0.00224 -0.00146 -0.00078
Rb3 -0.00139 0.00167 -0.00131
Rb4 -0.00166 -0.00365 0.00008
Rb5 -0.00117 0.00276 0.00060
Rb6 -0.00017 -0.00134 -0.00285
Rb7 -0.00019 0.00003 -0.00164
Rb8 0.00157 -0.00211 0.00085
Rb9 0.00104 0.00270 0.00061
Rb10 0.00078 -0.00141 0.00028
Rb11 0.00125 0.00110 0.00027
Rb12 0.00048 0.00050 -0.00168
Sr1 -0.00131 -0.00033 -0.01015
Sr2 -0.00223 -0.00106 -0.00919
Sr3 0.00129 -0.00100 0.00246
Sr4 -0.00053 0.00167 -0.00146
Cd1 0.00045 -0.00075 -0.00136
Cd2 0.00042 -0.00193 -0.00067
Cd3 0.00003 0.00114 -0.00217
Cd4 -0.01177 0.00160 0.00526

Ca3 moved by 0.01500 0.00000 0.00000; energy -133003.391310
Cl1 -0.00086 0.00031 0.00021
Cl2 -0.00309 0.00008 0.00070
Cl3 -0.00004 -0.00011 -0.00043
Cl4 -0.00009 -0.00046 0.00024
Cl5 -0.00030 0.00080 -0.00035
Cl6 -0.00042 -0.00072 0.00027
Cl7 -0.00001 0.00143 0.00023
Cl8 0.00026 0.00078 0.00041
Cl9 0.00035 -0.00067 0.00031
Cl10 -0.00035 0.00007 0.00012
Cl11 -0.00043 0.00079 -0.00026
Cl12 0.00430 0.00038 0.00061
Cl13 0.03213 -0.00056 0.01011
Cl14 0.00045 -0.00022 0.00066
Cl15 0.00557 0.00017 -0.00527
Cl16 -0.00042 0.00002 -0.00060
Cl17 0.00649 -0.00103 -0.00785
Cl18 0.00133 0.00014 -0.00110
Cl19 0.00091 -0.00190 -0.00021
Cl20 0.00414 0.00007 0.00065
Cl21 0.00109 0.00195 0.00028
Cl22 0.00035 0.00079 -0.00001
Cl23 0.00000 -0.00003 -0.00080
Cl24 0.00017 -0.00020 -0.00007
Cl25 -0.00009 0.00039 0.00035
Cl26 0.00054 -0.00024 0.00054
Cl27 0.00026 -0.00042 0.00038
Cl28 -0.00007 -0.00012 0.00069
Cl29 -0.00006 -0.00006 -0.00041
Cl30 -0.00405 -0.00037 0.00013
Cl31 0.03322 0.00011 0.01090
Cl32 0.00095 -0.00039 -0.00206
Cl33 -0.00276 -0.00069 0.00093
Cl34 0.00048 -0.00014 -0.00018
Cl35 -0.00337 0.00050 0.00099
Cl36 -0.00040 0.00010 0.00068
Ca1 -0.00299 0.00062 -0.00144
Ca2 0.00042 -0.00065 -0.00046
Ca3 -0.09913 0.00071 -0.00204
Ca4 0.02152 -0.00018 -0.00425
Rb1 0.00028 -0.00279 -0.00177
Rb2 -0.00043 0.00127 -0.00038
Rb3 -0.00002 -0.00374 0.00144
Rb4 0.00116 -0.00254 -0.00068
Rb5 0.00071 -0.00021 0.00133
Rb6 0.00031 -0.00425 0.00066
Rb7 -0.00017 0.00316 0.00229
Rb8 -0.00051 0.00010 0.00009
Rb9 0.00001 0.00252 -0.00186
Rb10 -0.00084 0.00357 0.00133
Rb11 -0.00056 -0.00110 -0.00063
Rb12 0.00100 0.00259 -0.00186
Sr1 0.00060 -0.00038 -0.00036
Sr2 -0.00057 -0.00094 0.00066
Sr3 0.00235 -0.00071 0.00058
Sr4 0.00056 0.00096 -0.00052
Cd1 0.00085 -0.00052 0.00038
Cd2 -0.00140 -0.00122 -0.00256
Cd3 0.00064 0.00121 -0.00065
Cd4 0.00005 0.00195 -0.00010

Ca3 moved by -0.01500 0.00000 0.00000; energy -133003.391321
Cl1 -0.00034 0.00027 0.00019
Cl2 0.00297 0.00044 -0.00039
Cl3 0.00044 -0.00015 -0.00036
Cl4 -0.00009 -0.00031 0.00003
Cl5 -0.00026 0.00010 -0.00019
Cl6 -0.00050 -0.00081 0.00031
Cl7 -0.00014 0.00090 0.00036
Cl8 -0.00017 0.00027 0.00019
Cl9 0.00026 -0.00018 0.00026
Cl10 -0.00098 0.00155 -0.00038
Cl11 -0.00111 -0.00012 -0.00073
Cl12 -0.00330 0.00036 0.00054
Cl13 -0.03530 0.00072 -0.01079
Cl14 0.00112 -0.00024 -0.00005
Cl15 -0.00494 0.00011 0.00607
Cl16 -0.00051 0.00003 -0.00040
Cl17 -0.00496 -0.00102 0.00769
Cl18 -0.00142 0.00006 0.00133
Cl19 0.00020 -0.00088 -0.00061
Cl20 -0.00324 -0.00030 0.00040
Cl21 0.00027 0.00049 -0.00024
Cl22 0.00036 0.00068 -0.00011
Cl23 0.00001 0.00011 -0.00080
Cl24 0.00030 0.00056 0.00015
Cl25 -0.00001 -0.00010 0.00055
Cl26 0.00015 0.00021 0.00034
Cl27 0.00029 0.00003 0.00038
Cl28 0.00052 -0.00009 0.00077
Cl29 0.00045 -0.00007 -0.00038
Cl30 0.00101 -0.00044 -0.00087
Cl31 -0.03021 0.00028 -0.00927
Cl32 -0.00037 -0.00039 0.00056
Cl33 0.00314 -0.00065 -0.00066
Cl34 0.00022 -0.00012 -0.00074
Cl35 0.00206 0.00048 -0.00084
Cl36 0.00092 0.00007 -0.00025
Ca1 0.00026 0.00074 0.00312
Ca2 0.00034 -0.00024 -0.00047
Ca3 0.09848 -0.00024 0.00155
Ca4 -0.02045 -0.00049 0.00464
Rb1 -0.00175 0.00198 0.00193
Rb2 -0.00057 0.00130 -0.00005
Rb3 0.00035 0.00223 -0.00331
Rb4 -0.00033 0.00153 0.00236
Rb5 0.00088 -0.00023 0.00117
Rb6 -0.00009 0.00161 -0.00364
Rb7 -0.00068 -0.00315 -0.00261
Rb8 -0.00035 0.00012 -0.00006
Rb9 -0.00177 -0.00178 0.00136
Rb10 -0.00145 -0.00199 -0.00234
Rb11 -0.00072 -0.00114 -0.00035
Rb12 -0.00052 -0.00156 0.00133
Sr1 0.00018 -0.00051 -0.00024
Sr2 -0.00051 -0.00044 0.00041
Sr3 0.00015 -0.00068 0.00072
Sr4 -0.00152 0.00094 -0.00053
Cd1 0.00081 -0.00108 0.00021
Cd2 0.00206 -0.00128 0.00329
Cd3 0.00020 0.00105 -0.00040
Cd4 0.00015 0.00149 -0.00018

Ca3 moved by 0.00645 0.01354 0.00000; energy -133003.391367
Cl1 -0.00070 0.00016 0.00024
Cl2 -0.00143 -0.00073 0.00039
Cl3 0.00008 -0.00030 -0.00043
Cl4 -0.00009 -0.00050 0.00030
Cl5 0.00017 0.00020 -0.00023
Cl6 -0.00013 -0.00087 0.00034
Cl7 0.00029 -0.00008 0.00174
Cl8 0.00402 -0.00198 0.00049
Cl9 0.00002 -0.00199 -0.00113
Cl10 -0.00058 0.00069 0.00034
Cl11 -0.00058 0.00071 -0.00077
Cl12 0.00212 0.03315 0.00085
Cl13 0.01340 0.00315 0.00427
Cl14 0.00063 -0.00011 0.00048
Cl15 0.00275 0.00324 -0.00244
Cl16 -0.00045 0.00012 -0.00050
Cl17 0.00320 0.00244 -0.00363
Cl18 0.00060 0.00055 -0.00036
Cl19 0.00066 -0.00135 0.00002
Cl20 0.00233 0.02252 0.00088
Cl21 0.00091 0.00202 -0.00018
Cl22 0.00036 0.00065 -0.00024
Cl23 -0.00041 -0.00014 -0.00072
Cl24 -0.00021 -0.00039 -0.00003
Cl25 0.00043 -0.00152 -0.00150
Cl26 -0.00360 -0.00283 0.00013
Cl27 -0.00003 -0.00180 0.00248
Cl28 0.00007 -0.00030 0.00080
Cl29 0.00012 -0.00039 -0.00043
Cl30 -0.00258 -0.00091 -0.00015
Cl31 0.01431 0.00357 0.00485
Cl32 0.00060 0.00007 -0.00131
Cl33 -0.00108 -0.00027 0.00053
Cl34 0.00041 -0.00003 -0.00029
Cl35 -0.00182 0.00087 0.00039
Cl36 -0.00006 0.00020 0.00048
Ca1 -0.00209 0.00020 -0.00020
Ca2 0.00017 -0.00013 0.00034
Ca3 -0.04244 -0.08181 0.00011
Ca4 0.00939 -0.00019 -0.00160
Rb1 -0.00276 -0.00098 0.00147
Rb2 -0.00046 0.00126 -0.00033
Rb3 -0.00226 -0.00139 -0.00254
Rb4 -0.00140 -0.00074 0.00228
Rb5 0.00077 -0.00019 0.00125
Rb6 -0.00232 -0.00190 -0.00265
Rb7 0.00215 0.00189 0.00329
Rb8 -0.00047 0.00009 0.00001
Rb9 0.00173 0.00177 -0.00292
Rb10 0.00139 0.00262 0.00215
Rb11 -0.00061 -0.00108 -0.00059
Rb12 0.00280 0.00211 -0.00313
Sr1 0.00051 0.00934 -0.00042
Sr2 -0.00034 -0.00037 0.00154
Sr3 0.00171 -0.00085 0.00063
Sr4 -0.00003 0.00075 -0.00058
Cd1 0.00108 -0.00035 -0.00049
Cd2 -0.00048 -0.00157 -0.00119
Cd3 0.00038 0.01158 -0.00089
Cd4 -0.00015 0.00216 -0.00122

Ca3 moved by -0.00645 -0.01354 0.00000; energy -133003.391366
Cl1 -0.00049 0.00041 0.00015
Cl2 0.00132 0.00119 -0.00008
Cl3 0.00033 0.00003 -0.00035
Cl4 -0.00009 -0.00027 -0.00003
Cl5 -0.00074 0.00069 -0.00030
Cl6 -0.00078 -0.00065 0.00024
Cl7 -0.00044 0.00239 -0.00113
Cl8 -0.00392 0.00302 0.00011
Cl9 0.00059 0.00113 0.00168
Cl10 -0.00075 0.00093 -0.00060
Cl11 -0.00096 -0.00003 -0.00022
Cl12 -0.00124 -0.02963 0.00030
Cl13 -0.01387 -0.00294 -0.00419
Cl14 0.00094 -0.00035 0.00013
Cl15 -0.00209 -0.00300 0.00340
Cl16 -0.00049 -0.00007 -0.00050
Cl17 -0.00169 -0.00446 0.00328
Cl18 -0.00068 -0.00035 0.00058
Cl19 0.00044 -0.00143 -0.00084
Cl20 -0.00137 -0.02525 0.00017
Cl21 0.00045 0.00041 0.00022
Cl22 0.00036 0.00081 0.00011
Cl23 0.00042 0.00021 -0.00089
Cl24 0.00068 0.00074 0.00012
Cl25 -0.00053 0.00183 0.00241
Cl26 0.00428 0.00280 0.00074
Cl27 0.00058 0.00142 -0.00173
Cl28 0.00039 0.00010 0.00067
Cl29 0.00028 0.00027 -0.00037
Cl30 -0.00047 0.00016 -0.00059
Cl31 -0.01382 -0.00333 -0.00394
Cl32 -0.00002 -0.00084 -0.00018
Cl33 0.00146 -0.00106 -0.00029
Cl34 0.00029 -0.00024 -0.00064
Cl35 0.00051 0.00011 -0.00020
Cl36 0.00057 -0.00003 -0.00005
Ca1 -0.00063 0.00116 0.00187
Ca2 0.00059 -0.00075 -0.00126
Ca3 0.04166 0.08195 -0.00061
Ca4 -0.00831 -0.00048 0.00199
Rb1 0.00130 0.00021 -0.00129
Rb2 -0.00053 0.00131 -0.00010
Rb3 0.00262 -0.00007 0.00067
Rb4 0.00220 -0.00030 -0.00060
Rb5 0.00082 -0.00025 0.00125
Rb6 0.00251 -0.00079 -0.00032
Rb7 -0.00305 -0.00186 -0.00364
Rb8 -0.00039 0.00013 0.00002
Rb9 -0.00352 -0.00101 0.00244
Rb10 -0.00364 -0.00106 -0.00316
Rb11 -0.00067 -0.00116 -0.00039
Rb12 -0.00229 -0.00109 0.00258
Sr1 0.00027 -0.01009 -0.00019
Sr2 -0.00074 -0.00101 -0.00048
Sr3 0.00077 -0.00055 0.00064
Sr4 -0.00093 0.00114 -0.00044
Cd1 0.00058 -0.00125 0.00107
Cd2 0.00113 -0.00092 0.00194
Cd3 0.00046 -0.00942 -0.00015
Cd4 0.00034 0.00128 0.00094

Ca3 moved by 0.00473 0.00002 0.01423; energy -133003.391322
Cl1 -0.00064 0.00055 -0.00048
Cl2 -0.00151 0.00018 0.00165
Cl3 0.00015 -0.00060 -0.00102
Cl4 -0.00010 -0.00009 -0.00192
Cl5 -0.00022 0.00058 -0.00074
Cl6 -0.00049 -0.00070 -0.00025
Cl7 0.00010 0.00130 0.00118
Cl8 0.00015 0.00055 0.00122
Cl9 0.00055 -0.00048 0.00103
Cl10 -0.00076 0.00332 -0.00164
Cl11 -0.00091 -0.00161 -0.00201
Cl12 0.00169 0.00044 0.00478
Cl13 0.01743 -0.00028 0.00956
Cl14 0.00209 -0.00029 -0.00177
Cl15 -0.00609 -0.00015 0.02568
Cl16 -0.00059 0.00004 -0.00307
Cl17 -0.00740 -0.00125 0.03040
Cl18 -0.00233 0.00007 -0.00157
Cl19 0.00046 0.00079 -0.00199
Cl20 0.00169 0.00003 0.00472
Cl21 0.00055 -0.00106 -0.00161
Cl22 0.00039 0.00050 -0.00158
Cl23 -0.00003 0.00006 -0.00131
Cl24 0.00018 0.00015 -0.00035
Cl25 -0.00031 0.00018 0.00162
Cl26 0.00052 0.00000 0.00136
Cl27 0.00011 -0.00010 0.00147
Cl28 0.00018 0.00014 0.00015
Cl29 0.00015 -0.00054 -0.00103
Cl30 -0.00274 -0.00040 0.00102
Cl31 0.01723 0.00010 0.00966
Cl32 -0.00174 -0.00045 -0.00262
Cl33 0.00007 -0.00064 0.00177
Cl34 0.00007 -0.00012 -0.00351
Cl35 -0.00044 0.00042 0.00154
Cl36 0.00205 0.00005 -0.00196
Ca1 0.00032 0.00083 0.01106
Ca2 0.00041 0.00041 0.00056
Ca3 -0.03318 0.00148 -0.09173
Ca4 0.01157 -0.00027 -0.00569
Rb1 -0.00266 0.00169 -0.00099
Rb2 -0.00080 0.00131 0.00138
Rb3 0.00208 -0.00466 0.00017
Rb4 -0.00131 0.00164 -0.00004
Rb5 0.00115 -0.00024 0.00270
Rb6 0.00177 -0.00452 -0.00086
Rb7 0.00151 0.00360 0.00063
Rb8 -0.00007 0.00013 0.00141
Rb9 -0.00275 -0.00188 -0.00107
Rb10 0.00042 0.00373 0.00001
Rb11 -0.00096 -0.00118 0.00101
Rb12 -0.00149 -0.00163 -0.00124
Sr1 0.00048 -0.00035 -0.00217
Sr2 -0.00063 0.00027 0.00141
Sr3 0.00154 -0.00063 0.00300
Sr4 -0.00027 0.00104 0.00148
Cd1 0.00092 -0.00185 0.00138
Cd2 0.00208 -0.00150 0.01052
Cd3 0.00032 0.00114 -0.00223
Cd4 0.00001 0.00079 0.00091

Ca3 moved by -0.00473 -0.00002 -0.01423; energy -133003.391334
Cl1 -0.00056 0.00002 0.00088
Cl2 0.00139 0.00031 -0.00135
Cl3 0.00025 0.00034 0.00023
Cl4 -0.00008 -0.00068 0.00218
Cl5 -0.00034 0.00032 0.00021
Cl6 -0.00042 -0.00083 0.00082
Cl7 -0.00025 0.00102 -0.00060
Cl8 -0.00006 0.00050 -0.00062
Cl9 0.00006 -0.00036 -0.00045
Cl10 -0.00057 -0.00172 0.00139
Cl11 -0.00063 0.00226 0.00101
Cl12 -0.00068 0.00029 -0.00364
Cl13 -0.01842 0.00038 -0.00941
Cl14 -0.00051 -0.00018 0.00238
Cl15 0.00743 0.00049 -0.02686
Cl16 -0.00035 0.00002 0.00207
Cl17 0.00812 -0.00082 -0.02850
Cl18 0.00227 0.00013 0.00179
Cl19 0.00064 -0.00355 0.00116
Cl20 -0.00081 -0.00026 -0.00367
Cl21 0.00081 0.00352 0.00165
Cl22 0.00033 0.00096 0.00145
Cl23 0.00004 0.00002 -0.00029
Cl24 0.00029 0.00021 0.00043
Cl25 0.00021 0.00011 -0.00073
Cl26 0.00017 -0.00003 -0.00049
Cl27 0.00044 -0.00029 -0.00069
Cl28 0.00028 -0.00035 0.00131
Cl29 0.00024 0.00041 0.00025
Cl30 -0.00030 -0.00037 -0.00176
Cl31 -0.01631 0.00027 -0.00883
Cl32 0.00230 -0.00032 0.00113
Cl33 0.00031 -0.00069 -0.00154
Cl34 0.00063 -0.00015 0.00258
Cl35 -0.00087 0.00057 -0.00135
Cl36 -0.00154 0.00012 0.00239
Ca1 -0.00304 0.00054 -0.00930
Ca2 0.00035 -0.00129 -0.00150
Ca3 0.03253 -0.00094 0.09111
Ca4 -0.01050 -0.00040 0.00608
Rb1 0.00120 -0.00250 0.00119
Rb2 -0.00020 0.00126 -0.00182
Rb3 -0.00170 0.00313 -0.00205
Rb4 0.00211 -0.00264 0.00169
Rb5 0.00043 -0.00020 -0.00020
Rb6 -0.00158 0.00189 -0.00210
Rb7 -0.00240 -0.00361 -0.00093
Rb8 -0.00079 0.00008 -0.00137
Rb9 0.00098 0.00263 0.00053
Rb10 -0.00268 -0.00215 -0.00105
Rb11 -0.00032 -0.00105 -0.00198
Rb12 0.00198 0.00266 0.00075
Sr1 0.00031 -0.00052 0.00157
Sr2 -0.00045 -0.00165 -0.00033
Sr3 0.00095 -0.00076 -0.00173
Sr4 -0.00069 0.00086 -0.00250
Cd1 0.00074 0.00026 -0.00078
Cd2 -0.00143 -0.00099 -0.00985
Cd3 0.00051 0.00110 0.00119
Cd4 0.00019 0.00265 -0.00121

Ca4 moved by 0.01500 0.00000 0.00000; energy -133003.391339
Cl1 -0.00028 0.00076 -0.00003
Cl2 0.00379 -0.00041 0.00025
Cl3 0.00047 -0.00063 -0.00058
Cl4 -0.00009 -0.00045 0.00004
Cl5 -0.00026 0.00008 -0.00019
Cl6 -0.00046 -0.00082 0.00030
Cl7 -0.00016 0.00085 0.00038
Cl8 0.00029 0.00026 0.00025
Cl9 0.00022 -0.00011 0.00029
Cl10 -0.00095 0.00083 -0.00013
Cl11 -0.00108 0.00038 -0.00050
Cl12 -0.00249 0.00051 0.00005
Cl13 0.03217 -0.00026 -0.01070
Cl14 0.00037 -0.00023 -0.00004
Cl15 -0.00223 0.00016 -0.00043
Cl16 -0.00043 0.00002 -0.00079
Cl17 -0.00203 -0.00096 -0.00079
Cl18 0.00015 0.00012 0.00136
Cl19 0.00025 -0.00141 -0.00036
Cl20 -0.00219 -0.00020 0.00002
Cl21 0.00036 0.00123 0.00004
Cl22 0.00036 0.00081 -0.00013
Cl23 0.00002 0.00009 -0.00079
Cl24 0.00027 0.00054 0.00011
Cl25 -0.00002 -0.00007 0.00041
Cl26 0.00055 0.00021 0.00043
Cl27 0.00026 -0.00001 0.00035
Cl28 0.00060 0.00044 0.00046
Cl29 0.00053 -0.00059 -0.00059
Cl30 0.00196 -0.00020 -0.00039
Cl31 0.02937 0.00105 -0.00868
Cl32 0.00069 -0.00038 0.00060
Cl33 0.00643 -0.00081 0.00988
Cl34 0.00041 -0.00012 -0.00080
Cl35 0.00587 0.00021 0.01092
Cl36 -0.00016 0.00009 -0.00012
Ca1 -0.00016 0.00067 0.00097
Ca2 0.00036 -0.00071 -0.00049
Ca3 0.02061 0.00006 0.00439
Ca4 -0.09623 0.00000 -0.00619
Rb1 0.00020 0.00189 0.00174
Rb2 -0.00040 0.00128 -0.00006
Rb3 0.00075 0.00187 -0.00281
Rb4 0.00136 0.00174 0.00246
Rb5 0.00067 -0.00023 0.00117
Rb6 0.00040 0.00159 -0.00371
Rb7 -0.00011 -0.00274 -0.00212
Rb8 -0.00055 0.00012 -0.00006
Rb9 0.00002 -0.00180 0.00121
Rb10 -0.00088 -0.00223 -0.00266
Rb11 -0.00055 -0.00111 -0.00034
Rb12 0.00130 -0.00159 0.00141
Sr1 0.00052 -0.00051 -0.00021
Sr2 -0.00052 -0.00096 0.00048
Sr3 -0.00047 -0.00067 0.00284
Sr4 -0.00207 0.00106 0.00167
Cd1 0.00083 -0.00054 0.00022
Cd2 0.00144 -0.00124 0.00060
Cd3 0.00074 0.00109 -0.00046
Cd4 0.00014 0.00201 -0.00019

Ca4 moved by -0.01500 0.00000 0.00000; energy -133003.391322
Cl1 -0.00092 -0.00019 0.00044
Cl2 -0.00392 0.00113 0.00006
Cl3 -0.00006 0.00036 -0.00021
Cl4 -0.00009 -0.00032 0.00023
Cl5 -0.00031 0.00082 -0.00034
Cl6 -0.00046 -0.00070 0.00027
Cl7 0.00001 0.00146 0.00020
Cl8 -0.00020 0.00079 0.00035
Cl9 0.00039 -0.00075 0.00028
Cl10 -0.00038 0.00077 -0.00013
Cl11 -0.00046 0.00027 -0.00049
Cl12 0.00349 0.00045 0.00110
Cl13 -0.02959 0.00027 0.01002
Cl14 0.00121 -0.00023 0.00065
Cl15 0.00296 0.00012 0.00124
Cl16 -0.00051 0.00003 -0.00020
Cl17 0.00345 -0.00109 0.00062
Cl18 -0.00021 0.00009 -0.00112
Cl19 0.00085 -0.00135 -0.00047
Cl20 0.00308 -0.00019 0.00102
Cl21 0.00100 0.00123 0.00000
Cl22 0.00035 0.00066 0.00001
Cl23 -0.00001 -0.00002 -0.00080
Cl24 0.00021 -0.00018 -0.00003
Cl25 -0.00008 0.00038 0.00049
Cl26 0.00014 -0.00023 0.00044
Cl27 0.00030 -0.00036 0.00041
Cl28 -0.00014 -0.00064 0.00100
Cl29 -0.00015 0.00047 -0.00020
Cl30 -0.00501 -0.00075 -0.00035
Cl31 -0.03204 -0.00080 0.01023
Cl32 -0.00013 -0.00039 -0.00211
Cl33 -0.00592 -0.00053 -0.00963
Cl34 0.00029 -0.00015 -0.00014
Cl35 -0.00731 0.00078 -0.01070
Cl36 0.00065 0.00008 0.00055
Ca1 -0.00256 0.00069 0.00076
Ca2 0.00041 -0.00017 -0.00044
Ca3 -0.02137 0.00046 -0.00491
Ca4 0.09736 -0.00054 0.00664
Rb1 -0.00165 -0.00270 -0.00157
Rb2 -0.00060 0.00129 -0.00038
Rb3 -0.00039 -0.00338 0.00095
Rb4 -0.00057 -0.00274 -0.00078
Rb5 0.00091 -0.00021 0.00133
Rb6 -0.00020 -0.00422 0.00073
Rb7 -0.00077 0.00275 0.00180
Rb8 -0.00031 0.00009 0.00010
Rb9 -0.00181 0.00254 -0.00171
Rb10 -0.00139 0.00381 0.00164
Rb11 -0.00074 -0.00112 -0.00063
Rb12 -0.00080 0.00263 -0.00194
Sr1 0.00027 -0.00025 -0.00040
Sr2 -0.00056 -0.00042 0.00059
Sr3 0.00298 -0.00072 -0.00159
Sr4 0.00110 0.00083 -0.00267
Cd1 0.00083 -0.00105 0.00038
Cd2 -0.00080 -0.00125 0.00008
Cd3 0.00009 0.00102 -0.00058
Cd4 0.00006 0.00143 -0.00010

Ca4 moved by 0.00645 0.01354 0.00000; energy -133003.391391
Cl1 -0.00046 0.00055 0.00046
Cl2 0.00103 0.02822 0.00106
Cl3 0.00031 -0.00030 -0.00087
Cl4 -0.00009 -0.00051 -0.00007
Cl5 -0.00070 -0.00003 -0.00031
Cl6 -0.00077 -0.00091 0.00025
Cl7 -0.00045 -0.00033 -0.00106
Cl8 -0.00379 -0.00222 0.00019
Cl9 0.00056 -0.00171 0.00160
Cl10 -0.00075 0.00068 -0.00009
Cl11 -0.00095 0.00026 -0.00058
Cl12 -0.00080 -0.00030 0.00040
Cl13 0.01260 0.00315 -0.00422
Cl14 0.00063 -0.00012 0.00018
Cl15 -0.00076 0.00049 -0.00008
Cl16 -0.00046 0.00012 -0.00065
Cl17 -0.00046 -0.00064 -0.00024
Cl18 0.00006 0.00050 0.00060
Cl19 0.00042 -0.00173 -0.00037
Cl20 -0.00062 -0.00082 0.00035
Cl21 0.00056 0.00105 -0.00008
Cl22 0.00036 0.00067 0.00009
Cl23 0.00040 -0.00007 -0.00089
Cl24 0.00064 0.00000 0.00009
Cl25 -0.00047 -0.00166 0.00236
Cl26 0.00453 -0.00261 0.00089
Cl27 0.00057 -0.00171 -0.00164
Cl28 0.00046 0.00040 0.00094
Cl29 0.00028 -0.00005 -0.00091
Cl30 0.00009 0.02436 0.00021
Cl31 0.01428 0.00406 -0.00388
Cl32 0.00044 0.00003 -0.00013
Cl33 0.00291 0.00239 0.00456
Cl34 0.00038 -0.00004 -0.00063
Cl35 0.00185 0.00345 0.00396
Cl36 0.00009 0.00019 0.00004
Ca1 -0.00086 0.00055 0.00082
Ca2 0.00059 -0.00015 -0.00118
Ca3 0.00879 0.00025 0.00176
Ca4 -0.04081 -0.07874 -0.00419
Rb1 0.00214 0.00123 0.00286
Rb2 -0.00047 0.00131 -0.00010
Rb3 0.00231 0.00103 -0.00315
Rb4 0.00302 0.00080 0.00367
Rb5 0.00074 -0.00025 0.00127
Rb6 0.00258 0.00029 -0.00447
Rb7 -0.00258 -0.00058 0.00084
Rb8 -0.00047 0.00015 0.00002
Rb9 -0.00284 0.00020 -0.00175
Rb10 -0.00369 -0.00001 0.00073
Rb11 -0.00060 -0.00114 -0.00038
Rb12 -0.00124 -0.00012 -0.00146
Sr1 0.00062 0.00921 -0.00039
Sr2 -0.00075 -0.00037 -0.00037
Sr3 0.00055 -0.00125 0.00143
Sr4 -0.00116 0.00046 0.00063
Cd1 0.00061 -0.00034 0.00105
Cd2 0.00080 -0.00137 0.00056
Cd3 0.00050 0.01196 -0.00064
Cd4 0.00032 0.00219 0.00091

Ca4 moved by -0.00645 -0.01354 0.00000; energy -133003.391392
Cl1 -0.00073 0.00001 -0.00006
Cl2 -0.00096 -0.03008 -0.00085
Cl3 0.00009 0.00003 0.00009
Cl4 -0.00009 -0.00026 0.00034
Cl5 0.00013 0.00092 -0.00023
Cl6 -0.00014 -0.00062 0.00034
Cl7 0.00030 0.00265 0.00167
Cl8 0.00389 0.00327 0.00040
Cl9 0.00005 0.00087 -0.00105
Cl10 -0.00058 0.00093 -0.00017
Cl11 -0.00060 0.00041 -0.00042
Cl12 0.00180 0.00131 0.00075
Cl13 -0.01255 -0.00320 0.00430
Cl14 0.00095 -0.00034 0.00044
Cl15 0.00150 -0.00021 0.00086
Cl16 -0.00048 -0.00006 -0.00035
Cl17 0.00189 -0.00141 0.00010
Cl18 -0.00012 -0.00029 -0.00038
Cl19 0.00069 -0.00105 -0.00045
Cl20 0.00151 0.00037 0.00069
Cl21 0.00080 0.00140 0.00012
Cl22 0.00036 0.00080 -0.00022
Cl23 -0.00039 0.00015 -0.00071
Cl24 -0.00017 0.00035 0.00000
Cl25 0.00038 0.00195 -0.00144
Cl26 -0.00384 0.00258 -0.00002
Cl27 -0.00001 0.00132 0.00239
Cl28 0.00000 -0.00059 0.00052
Cl29 0.00011 -0.00006 0.00012
Cl30 -0.00322 -0.02285 -0.00088
Cl31 -0.01453 -0.00358 0.00480
Cl32 0.00012 -0.00080 -0.00135
Cl33 -0.00243 -0.00368 -0.00407
Cl34 0.00032 -0.00023 -0.00030
Cl35 -0.00327 -0.00250 -0.00403
Cl36 0.00041 -0.00002 0.00039
Ca1 -0.00185 0.00081 0.00089
Ca2 0.00017 -0.00073 0.00026
Ca3 -0.00955 0.00028 -0.00227
Ca4 0.04193 0.07831 0.00460
Rb1 -0.00362 -0.00202 -0.00271
Rb2 -0.00053 0.00126 -0.00033
Rb3 -0.00198 -0.00251 0.00129
Rb4 -0.00219 -0.00181 -0.00197
Rb5 0.00085 -0.00019 0.00124
Rb6 -0.00235 -0.00295 0.00147
Rb7 0.00172 0.00063 -0.00116
Rb8 -0.00039 0.00007 0.00001
Rb9 0.00108 0.00058 0.00124
Rb10 0.00140 0.00155 -0.00175
Rb11 -0.00068 -0.00109 -0.00059
Rb12 0.00173 0.00112 0.00094
Sr1 0.00017 -0.01011 -0.00022
Sr2 -0.00033 -0.00101 0.00143
Sr3 0.00195 -0.00014 -0.00020
Sr4 0.00020 0.00144 -0.00162
Cd1 0.00105 -0.00125 -0.00046
Cd2 -0.00016 -0.00112 0.00014
Cd3 0.00033 -0.00975 -0.00040
Cd4 -0.00012 0.00125 -0.00118

Ca4 moved by 0.00473 0.00002 0.01423; energy -133003.391210
Cl1 -0.00028 0.00228 -0.00137
Cl2 0.00131 0.00116 0.00462
Cl3 0.00044 -0.00223 -0.00186
Cl4 -0.00011 -0.00058 -0.00184
Cl5 -0.00020 0.00021 -0.00062
Cl6 -0.00043 -0.00078 -0.00024
Cl7 0.00006 0.00098 0.00100
Cl8 0.00004 0.00026 0.00113
Cl9 0.00049 -0.00026 0.00111
Cl10 -0.00081 0.00133 -0.00079
Cl11 -0.00095 0.00002 -0.00111
Cl12 0.00002 0.00051 0.00176
Cl13 0.00216 0.00000 0.00344
Cl14 -0.00064 -0.00022 -0.00174
Cl15 -0.00132 0.00009 0.00127
Cl16 -0.00033 -0.00001 -0.00404
Cl17 -0.00124 -0.00095 0.00095
Cl18 0.00235 0.00014 -0.00073
Cl19 0.00042 -0.00090 -0.00099
Cl20 0.00003 -0.00031 0.00163
Cl21 0.00054 0.00089 -0.00058
Cl22 0.00038 0.00098 -0.00156
Cl23 0.00001 0.00004 -0.00128
Cl24 0.00020 0.00038 -0.00033
Cl25 -0.00033 -0.00004 0.00160
Cl26 0.00076 0.00003 0.00132
Cl27 0.00005 -0.00007 0.00139
Cl28 0.00058 0.00198 -0.00100
Cl29 0.00054 -0.00240 -0.00191
Cl30 -0.00040 0.00002 0.00377
Cl31 0.00367 0.00033 0.00355
Cl32 0.00249 -0.00034 -0.00158
Cl33 0.01348 -0.00101 0.03906
Cl34 0.00061 -0.00011 -0.00366
Cl35 0.01459 -0.00040 0.04280
Cl36 -0.00148 0.00011 -0.00166
Ca1 -0.00088 0.00061 0.00298
Ca2 0.00039 -0.00130 0.00042
Ca3 0.00202 0.00033 -0.00327
Ca4 -0.03617 -0.00205 -0.10732
Rb1 0.00173 0.00323 0.00021
Rb2 -0.00020 0.00126 0.00137
Rb3 -0.00090 -0.00160 -0.00174
Rb4 0.00284 0.00323 0.00103
Rb5 0.00045 -0.00023 0.00258
Rb6 -0.00158 -0.00275 -0.00202
Rb7 -0.00178 0.00114 -0.00080
Rb8 -0.00079 0.00014 0.00124
Rb9 0.00143 -0.00331 -0.00026
Rb10 -0.00289 0.00223 -0.00111
Rb11 -0.00036 -0.00112 0.00103
Rb12 0.00273 -0.00304 -0.00001
Sr1 0.00047 -0.00010 -0.00208
Sr2 -0.00060 -0.00161 0.00140
Sr3 -0.00150 -0.00061 0.01183
Sr4 -0.00317 0.00148 0.01033
Cd1 0.00089 -0.00003 0.00141
Cd2 0.00066 -0.00131 0.00254
Cd3 0.00042 0.00159 -0.00212
Cd4 0.00007 0.00273 0.00082

Ca4 moved by -0.00473 -0.00002 -0.01423; energy -133003.391199
Cl1 -0.00091 -0.00169 0.00176
Cl2 -0.00143 -0.00044 -0.00430
Cl3 -0.00004 0.00198 0.00108
Cl4 -0.00008 -0.00019 0.00211
Cl5 -0.00037 0.00068 0.00009
Cl6 -0.00048 -0.00074 0.00081
Cl7 -0.00021 0.00134 -0.00043
Cl8 0.00005 0.00079 -0.00053
Cl9 0.00012 -0.00059 -0.00052
Cl10 -0.00052 0.00027 0.00053
Cl11 -0.00059 0.00064 0.00012
Cl12 0.00098 0.00049 -0.00060
Cl13 -0.00262 0.00008 -0.00322
Cl14 0.00221 -0.00024 0.00235
Cl15 0.00207 0.00019 -0.00051
Cl16 -0.00061 0.00007 0.00303
Cl17 0.00265 -0.00110 -0.00108
Cl18 -0.00244 0.00006 0.00095
Cl19 0.00068 -0.00187 0.00018
Cl20 0.00085 -0.00013 -0.00059
Cl21 0.00082 0.00156 0.00061
Cl22 0.00033 0.00048 0.00143
Cl23 0.00000 0.00004 -0.00032
Cl24 0.00027 -0.00003 0.00041
Cl25 0.00024 0.00034 -0.00072
Cl26 -0.00007 -0.00006 -0.00045
Cl27 0.00050 -0.00031 -0.00061
Cl28 -0.00013 -0.00221 0.00247
Cl29 -0.00014 0.00225 0.00111
Cl30 -0.00265 -0.00099 -0.00451
Cl31 -0.00328 0.00004 -0.00278
Cl32 -0.00189 -0.00043 0.00009
Cl33 -0.01403 -0.00034 -0.04219
Cl34 0.00009 -0.00016 0.00273
Cl35 -0.01488 0.00133 -0.03922
Cl36 0.00199 0.00006 0.00210
Ca1 -0.00183 0.00075 -0.00128
Ca2 0.00038 0.00041 -0.00136
Ca3 -0.00278 0.00020 0.00275
Ca4 0.03718 0.00141 0.10766
Rb1 -0.00321 -0.00405 -0.00002
Rb2 -0.00080 0.00131 -0.00181
Rb3 0.00125 0.00012 -0.00016
Rb4 -0.00201 -0.00421 0.00063
Rb5 0.00113 -0.00020 -0.00008
Rb6 0.00180 0.00009 -0.00092
Rb7 0.00092 -0.00110 0.00052
Rb8 -0.00008 0.00008 -0.00121
Rb9 -0.00318 0.00403 -0.00027
Rb10 0.00060 -0.00067 0.00005
Rb11 -0.00092 -0.00111 -0.00201
Rb12 -0.00226 0.00409 -0.00049
Sr1 0.00032 -0.00069 0.00148
Sr2 -0.00047 0.00024 -0.00031
Sr3 0.00397 -0.00078 -0.01047
Sr4 0.00223 0.00041 -0.01144
Cd1 0.00077 -0.00157 -0.00080
Cd2 -0.00002 -0.00118 -0.00183
Cd3 0.00042 0.00055 0.00108
Cd4 0.00013 0.00072 -0.00112

Rb1 moved by 0.01500 0.00000 0.00000; energy -133003.391899
Cl1 -0.00058 0.00028 0.00007
Cl2 -0.00005 0.00021 -0.00091
Cl3 -0.00019 0.00037 0.00120
Cl4 -0.00014 -0.00014 0.00054
Cl5 -0.00027 0.00044 -0.00023
Cl6 0.00085 -0.00076 0.00036
Cl7 0.00218 -0.00084 0.00065
Cl8 0.00153 0.00051 0.00036
Cl9 0.00023 -0.00019 -0.00020
Cl10 -0.00076 0.00182 -0.00014
Cl11 -0.00074 0.00035 -0.00050
Cl12 0.00042 0.00146 0.00062
Cl13 -0.00153 0.00004 0.00010
Cl14 0.00081 -0.00024 0.00029
Cl15 0.00345 -0.00289 -0.00004
Cl16 -0.00054 0.00033 -0.00090
Cl17 0.00061 -0.00078 0.00041
Cl18 -0.00159 0.00018 0.00011
Cl19 0.00055 -0.00139 -0.00028
Cl20 0.00051 -0.00064 0.00161
Cl21 0.00064 0.00157 -0.00115
Cl22 0.00029 0.00052 -0.00049
Cl23 0.00000 0.00004 -0.00077
Cl24 -0.00121 0.00021 0.00000
Cl25 0.00256 0.00269 0.00082
Cl26 -0.00118 -0.00010 0.00041
Cl27 0.00023 -0.00044 0.00083
Cl28 0.00014 -0.00105 0.00075
Cl29 0.00022 -0.00007 -0.00037
Cl30 -0.00163 -0.00138 -0.00036
Cl31 0.00162 0.00022 0.00041
Cl32 0.00032 -0.00038 -0.00074
Cl33 0.00309 0.00212 0.00007
Cl34 0.00023 -0.00033 0.00000
Cl35 -0.00079 0.00021 -0.00045
Cl36 0.00173 0.00011 0.00013
Ca1 -0.00146 0.00068 0.00052
Ca2 0.00027 -0.00045 -0.00013
Ca3 0.00064 -0.00246 -0.00262
Ca4 0.00146 0.00242 0.00249
Rb1 -0.02020 -0.00130 -0.00062
Rb2 -0.00113 0.00136 -0.00026
Rb3 -0.00047 -0.00078 -0.00111
Rb4 0.00043 -0.00047 0.00081
Rb5 0.00083 -0.00028 0.00124
Rb6 -0.00010 -0.00136 -0.00144
Rb7 0.00290 0.00004 -0.00021
Rb8 0.00027 0.00016 0.00002
Rb9 -0.00010 0.00035 -0.00022
Rb10 -0.00110 0.00080 -0.00053
Rb11 -0.00061 -0.00117 -0.00049
Rb12 -0.00008 0.00049 -0.00024
Sr1 0.00146 -0.00354 0.00209
Sr2 0.00048 0.00215 0.00288
Sr3 0.00114 -0.00069 0.00104
Sr4 0.00066 0.00356 -0.00306
Cd1 0.00151 -0.00307 -0.00167
Cd2 0.00106 -0.00373 0.00250
Cd3 0.00111 0.00352 -0.00262
Cd4 0.00001 0.00172 -0.00062

Rb1 moved by -0.01500 0.00000 0.00000; energy -133003.391921
Cl1 -0.00061 0.00029 0.00033
Cl2 0.00002 0.00027 0.00128
Cl3 0.00064 -0.00063 -0.00201
Cl4 -0.00004 -0.00063 -0.00027
Cl5 -0.00030 0.00046 -0.00030
Cl6 -0.00176 -0.00077 0.00021
Cl7 -0.00226 0.00302 -0.00006
Cl8 -0.00145 0.00053 0.00024
Cl9 0.00038 -0.00066 0.00076
Cl10 -0.00057 -0.00021 -0.00012
Cl11 -0.00080 0.00032 -0.00050
Cl12 0.00058 -0.00047 0.00054
Cl13 0.00132 0.00003 0.00005
Cl14 0.00076 -0.00022 0.00032
Cl15 -0.00282 0.00334 0.00082
Cl16 -0.00040 -0.00027 -0.00010
Cl17 0.00081 -0.00127 -0.00056
Cl18 0.00152 0.00002 0.00011
Cl19 0.00055 -0.00138 -0.00054
Cl20 0.00030 0.00022 -0.00052
Cl21 0.00066 0.00088 0.00114
Cl22 0.00043 0.00094 0.00037
Cl23 0.00001 0.00003 -0.00083
Cl24 0.00168 0.00015 0.00008
Cl25 -0.00274 -0.00254 0.00010
Cl26 0.00188 0.00008 0.00046
Cl27 0.00033 0.00006 -0.00008
Cl28 0.00031 0.00084 0.00071
Cl29 0.00017 -0.00006 -0.00042
Cl30 -0.00142 0.00060 -0.00037
Cl31 -0.00146 0.00015 0.00041
Cl32 0.00026 -0.00040 -0.00075
Cl33 -0.00262 -0.00329 0.00018
Cl34 0.00046 0.00006 -0.00093
Cl35 -0.00053 0.00078 0.00064
Cl36 -0.00124 0.00006 0.00031
Ca1 -0.00125 0.00069 0.00119
Ca2 0.00049 -0.00044 -0.00080
Ca3 -0.00139 0.00301 0.00212
Ca4 -0.00039 -0.00307 -0.00210
Rb1 0.01879 0.00044 0.00076
Rb2 0.00013 0.00121 -0.00017
Rb3 0.00083 -0.00070 -0.00078
Rb4 0.00037 -0.00055 0.00085
Rb5 0.00076 -0.00016 0.00126
Rb6 0.00031 -0.00130 -0.00152
Rb7 -0.00377 -0.00001 -0.00010
Rb8 -0.00113 0.00006 0.00001
Rb9 -0.00166 0.00041 -0.00029
Rb10 -0.00118 0.00075 -0.00050
Rb11 -0.00067 -0.00106 -0.00049
Rb12 0.00057 0.00052 -0.00027
Sr1 -0.00069 0.00269 -0.00268
Sr2 -0.00155 -0.00354 -0.00183
Sr3 0.00134 -0.00070 0.00023
Sr4 -0.00162 -0.00165 0.00203
Cd1 0.00014 0.00147 0.00227
Cd2 -0.00042 0.00125 -0.00181
Cd3 -0.00026 -0.00135 0.00158
Cd4 0.00018 0.00172 0.00033

Rb1 moved by 0.00645 0.01354 0.00000; energy -133003.391845
Cl1 -0.00059 0.00051 0.00015
Cl2 -0.00007 0.00246 -0.00029
Cl3 0.00006 0.00219 0.00026
Cl4 0.00000 -0.00030 0.00008
Cl5 -0.00028 0.00046 -0.00015
Cl6 0.00031 -0.00137 -0.00098
Cl7 -0.00076 0.00389 -0.00005
Cl8 0.00047 -0.00012 0.00176
Cl9 0.00042 -0.00034 0.00049
Cl10 -0.00038 -0.00072 -0.00010
Cl11 -0.00075 0.00010 -0.00049
Cl12 0.00081 -0.00044 0.00055
Cl13 -0.00075 0.00000 -0.00022
Cl14 0.00078 -0.00021 0.00043
Cl15 -0.00112 0.00368 0.00070
Cl16 -0.00037 0.00014 -0.00045
Cl17 0.00083 -0.00087 -0.00024
Cl18 -0.00061 0.00009 0.00042
Cl19 0.00055 -0.00109 -0.00035
Cl20 0.00051 0.00189 0.00093
Cl21 0.00058 0.00361 -0.00054
Cl22 0.00019 0.00061 -0.00062
Cl23 0.00000 0.00005 -0.00085
Cl24 -0.00023 0.00010 -0.00029
Cl25 0.00319 0.00550 0.00110
Cl26 -0.00051 -0.00013 0.00073
Cl27 0.00012 -0.00029 0.00088
Cl28 -0.00012 -0.00180 0.00076
Cl29 0.00020 -0.00035 -0.00037
Cl30 -0.00192 -0.00252 -0.00036
Cl31 0.00076 -0.00048 -0.00118
Cl32 0.00031 -0.00036 -0.00088
Cl33 0.00410 0.00548 -0.00006
Cl34 0.00017 -0.00020 0.00014
Cl35 -0.00090 0.00035 -0.00054
Cl36 0.00115 -0.00050 0.00160
Ca1 -0.00142 0.00066 0.00072
Ca2 0.00033 -0.00043 -0.00035
Ca3 -0.00209 -0.00049 0.00143
Ca4 0.00302 0.00149 0.00397
Rb1 -0.00992 -0.02568 -0.00018
Rb2 -0.00072 0.00068 -0.00020
Rb3 -0.00013 -0.00148 -0.00105
Rb4 0.00039 -0.00002 0.00069
Rb5 0.00081 0.00020 0.00135
Rb6 0.00002 0.00069 -0.00144
Rb7 0.00101 -0.00118 -0.00015
Rb8 -0.00018 -0.00014 0.00003
Rb9 -0.00052 0.00009 -0.00026
Rb10 -0.00109 0.00130 -0.00040
Rb11 -0.00064 -0.00067 -0.00062
Rb12 0.00004 0.00264 -0.00027
Sr1 -0.00141 -0.00089 -0.00206
Sr2 0.00198 0.00125 0.00435
Sr3 0.00121 -0.00068 0.00080
Sr4 0.00210 0.00247 -0.00453
Cd1 -0.00043 -0.00123 0.00209
Cd2 -0.00107 -0.00184 -0.00141
Cd3 0.00248 0.00253 -0.00411
Cd4 0.00006 0.00172 -0.00039

Rb1 moved by -0.00645 -0.01354 0.00000; energy -133003.391866
Cl1 -0.00060 0.00006 0.00025
Cl2 -0.00003 -0.00197 0.00061
Cl3 0.00036 -0.00244 -0.00106
Cl4 -0.00018 -0.00047 0.00019
Cl5 -0.00029 0.00043 -0.00038
Cl6 -0.00123 -0.00016 0.00157
Cl7 0.00069 -0.00167 0.00063
Cl8 -0.00039 0.00116 -0.00117
Cl9 0.00018 -0.00051 0.00008
Cl10 -0.00095 0.00232 -0.00016
Cl11 -0.00079 0.00057 -0.00050
Cl12 0.00020 0.00144 0.00060
Cl13 0.00053 0.00008 0.00037
Cl14 0.00080 -0.00025 0.00018
Cl15 0.00177 -0.00332 0.00008
Cl16 -0.00056 -0.00009 -0.00056
Cl17 0.00060 -0.00118 0.00009
Cl18 0.00053 0.00012 -0.00020
Cl19 0.00055 -0.00168 -0.00047
Cl20 0.00035 -0.00233 0.00013
Cl21 0.00077 -0.00117 0.00057
Cl22 0.00052 0.00085 0.00050
Cl23 0.00001 0.00002 -0.00075
Cl24 0.00071 0.00025 0.00038
Cl25 -0.00363 -0.00568 -0.00017
Cl26 0.00122 0.00010 0.00014
Cl27 0.00043 -0.00010 -0.00013
Cl28 0.00057 0.00159 0.00070
Cl29 0.00019 0.00022 -0.00041
Cl30 -0.00113 0.00175 -0.00038
Cl31 -0.00059 0.00086 0.00199
Cl32 0.00026 -0.00041 -0.00061
Cl33 -0.00335 -0.00630 0.00031
Cl34 0.00053 -0.00007 -0.00107
Cl35 -0.00042 0.00064 0.00072
Cl36 -0.00064 0.00067 -0.00115
Ca1 -0.00129 0.00070 0.00099
Ca2 0.00044 -0.00045 -0.00058
Ca3 0.00134 0.00101 -0.00195
Ca4 -0.00192 -0.00216 -0.00355
Rb1 0.00844 0.02485 0.00036
Rb2 -0.00028 0.00189 -0.00022
Rb3 0.00049 0.00000 -0.00084
Rb4 0.00042 -0.00100 0.00097
Rb5 0.00077 -0.00064 0.00115
Rb6 0.00019 -0.00336 -0.00152
Rb7 -0.00188 0.00121 -0.00015
Rb8 -0.00068 0.00036 0.00001
Rb9 -0.00125 0.00067 -0.00026
Rb10 -0.00119 0.00026 -0.00063
Rb11 -0.00064 -0.00156 -0.00036
Rb12 0.00045 -0.00161 -0.00024
Sr1 0.00219 0.00008 0.00144
Sr2 -0.00308 -0.00263 -0.00332
Sr3 0.00128 -0.00072 0.00047
Sr4 -0.00302 -0.00057 0.00347
Cd1 0.00209 -0.00035 -0.00149
Cd2 0.00170 -0.00066 0.00211
Cd3 -0.00166 -0.00034 0.00310
Cd4 0.00013 0.00172 0.00010

Rb1 moved by 0.00473 0.00002 0.01423; energy -133003.391999
Cl1 -0.00064 0.00026 -0.00043
Cl2 -0.00067 0.00023 0.00052
Cl3 0.00124 -0.00051 -0.00010
Cl4 0.00001 -0.00048 -0.00080
Cl5 -0.00025 0.00051 -0.00084
Cl6 0.00028 -0.00215 -0.00042
Cl7 0.00033 0.00099 0.00278
Cl8 0.00090 0.00208 -0.00042
Cl9 0.00022 -0.00017 -0.00059
Cl10 -0.00071 0.00116 0.00013
Cl11 -0.00076 0.00033 -0.00095
Cl12 0.00052 0.00079 0.00095
Cl13 -0.00062 -0.00035 0.00057
Cl14 0.00084 -0.00017 -0.00030
Cl15 0.00151 -0.00114 0.00270
Cl16 -0.00067 0.00034 -0.00159
Cl17 0.00080 -0.00116 -0.00070
Cl18 -0.00051 0.00048 0.00055
Cl19 0.00064 -0.00138 -0.00100
Cl20 0.00107 0.00006 0.00142
Cl21 -0.00013 0.00171 0.00008
Cl22 0.00028 0.00048 -0.00093
Cl23 0.00004 -0.00002 -0.00135
Cl24 -0.00019 -0.00017 0.00043
Cl25 0.00055 0.00069 0.00295
Cl26 -0.00016 0.00033 0.00085
Cl27 0.00041 -0.00008 -0.00055
Cl28 0.00021 -0.00038 0.00104
Cl29 0.00020 -0.00005 -0.00088
Cl30 -0.00156 -0.00081 -0.00010
Cl31 0.00057 -0.00156 -0.00044
Cl32 0.00029 -0.00046 -0.00137
Cl33 0.00115 0.00026 0.00239
Cl34 0.00036 -0.00002 -0.00109
Cl35 -0.00081 0.00020 -0.00087
Cl36 0.00037 0.00164 -0.00062
Ca1 -0.00152 0.00069 0.00208
Ca2 0.00037 -0.00042 0.00089
Ca3 -0.00182 0.00169 -0.00152
Ca4 0.00241 0.00273 0.00051
Rb1 -0.00755 -0.00069 -0.00540
Rb2 -0.00072 0.00136 0.00146
Rb3 -0.00014 -0.00080 0.00084
Rb4 0.00043 -0.00068 0.00129
Rb5 0.00084 -0.00010 0.00171
Rb6 0.00013 -0.00133 -0.00229
Rb7 0.00066 0.00004 -0.00196
Rb8 -0.00022 0.00016 0.00081
Rb9 -0.00064 0.00035 0.00054
Rb10 -0.00114 0.00101 -0.00005
Rb11 -0.00066 -0.00134 -0.00003
Rb12 0.00006 0.00048 -0.00111
Sr1 0.00238 -0.00392 0.00001
Sr2 0.00140 0.00266 0.00106
Sr3 0.00130 -0.00070 0.00219
Sr4 -0.00189 -0.00061 -0.00135
Cd1 -0.00008 0.00037 -0.00067
Cd2 0.00191 -0.00405 0.00043
Cd3 -0.00065 -0.00007 -0.00167
Cd4 0.00003 0.00170 0.00119

Rb1 moved by -0.00473 -0.00002 -0.01423; energy -133003.392003
Cl1 -0.00055 0.00031 0.00083
Cl2 0.00066 0.00025 -0.00011
Cl3 -0.00082 0.00024 -0.00071
Cl4 -0.00020 -0.00029 0.00107
Cl5 -0.00032 0.00039 0.00030
Cl6 -0.00120 0.00063 0.00100
Cl7 -0.00049 0.00134 -0.00219
Cl8 -0.00080 -0.00102 0.00102
Cl9 0.00039 -0.00068 0.00116
Cl10 -0.00062 0.00044 -0.00039
Cl11 -0.00078 0.00033 -0.00004
Cl12 0.00049 0.00020 0.00021
Cl13 0.00040 0.00042 -0.00041
Cl14 0.00074 -0.00029 0.00091
Cl15 -0.00077 0.00141 -0.00191
Cl16 -0.00026 -0.00029 0.00058
Cl17 0.00063 -0.00089 0.00056
Cl18 0.00045 -0.00027 -0.00034
Cl19 0.00046 -0.00139 0.00018
Cl20 -0.00021 -0.00048 -0.00034
Cl21 0.00139 0.00074 -0.00014
Cl22 0.00043 0.00098 0.00081
Cl23 -0.00003 0.00009 -0.00024
Cl24 0.00067 0.00052 -0.00035
Cl25 -0.00064 -0.00037 -0.00203
Cl26 0.00085 -0.00035 0.00002
Cl27 0.00015 -0.00030 0.00130
Cl28 0.00024 0.00017 0.00042
Cl29 0.00019 -0.00008 0.00009
Cl30 -0.00149 0.00003 -0.00063
Cl31 -0.00040 0.00192 0.00127
Cl32 0.00029 -0.00031 -0.00012
Cl33 -0.00078 -0.00161 -0.00215
Cl34 0.00034 -0.00025 0.00016
Cl35 -0.00050 0.00079 0.00105
Cl36 0.00012 -0.00149 0.00105
Ca1 -0.00119 0.00067 -0.00038
Ca2 0.00039 -0.00047 -0.00182
Ca3 0.00106 -0.00117 0.00098
Ca4 -0.00132 -0.00337 -0.00013
Rb1 0.00608 -0.00011 0.00556
Rb2 -0.00028 0.00121 -0.00191
Rb3 0.00049 -0.00069 -0.00271
Rb4 0.00037 -0.00034 0.00037
Rb5 0.00075 -0.00034 0.00079
Rb6 0.00008 -0.00133 -0.00067
Rb7 -0.00153 0.00000 0.00166
Rb8 -0.00065 0.00006 -0.00078
Rb9 -0.00113 0.00041 -0.00106
Rb10 -0.00114 0.00054 -0.00098
Rb11 -0.00062 -0.00089 -0.00095
Rb12 0.00043 0.00053 0.00060
Sr1 -0.00158 0.00306 -0.00062
Sr2 -0.00249 -0.00407 0.00001
Sr3 0.00118 -0.00068 -0.00091
Sr4 0.00094 0.00250 0.00035
Cd1 0.00174 -0.00196 0.00129
Cd2 -0.00128 0.00158 0.00028
Cd3 0.00148 0.00226 0.00061
Cd4 0.00017 0.00174 -0.00148

Rb2 moved by 0.01500 0.00000 0.00000; energy -133003.392001
Cl1 -0.00062 0.00014 -0.00070
Cl2 -0.00007 0.00022 0.00004
Cl3 0.00126 0.00022 -0.00030
Cl4 -0.00103 0.00124 0.00009
Cl5 -0.00144 0.00050 -0.00021
Cl6 0.00112 -0.00079 0.00029
Cl7 0.00002 0.00143 -0.00006
Cl8 0.00002 0.00053 0.00032
Cl9 0.00040 -0.00067 -0.00012
Cl10 -0.00059 0.00137 -0.00016
Cl11 -0.00067 -0.00030 -0.00052
Cl12 0.00048 0.00052 0.00058
Cl13 -0.00012 0.00004 0.00009
Cl14 0.00241 -0.00021 0.00020
Cl15 0.00042 0.00037 0.00074
Cl16 -0.00153 0.00150 -0.00020
Cl17 0.00081 -0.00124 0.00031
Cl18 -0.00096 0.00015 0.00017
Cl19 0.00154 -0.00095 -0.00047
Cl20 0.00044 -0.00024 0.00063
Cl21 0.00019 0.00163 0.00140
Cl22 -0.00094 -0.00089 -0.00008
Cl23 0.00185 0.00013 -0.00078
Cl24 -0.00078 0.00028 -0.00008
Cl25 0.00002 -0.00001 0.00081
Cl26 0.00034 -0.00002 0.00044
Cl27 0.00036 0.00004 0.00075
Cl28 0.00032 -0.00074 0.00074
Cl29 0.00028 0.00052 -0.00033
Cl30 -0.00155 -0.00034 -0.00036
Cl31 0.00006 0.00017 0.00042
Cl32 -0.00051 -0.00041 -0.00069
Cl33 0.00029 -0.00085 -0.00020
Cl34 -0.00086 -0.00183 -0.00035
Cl35 -0.00058 0.00070 -0.00030
Cl36 0.00192 -0.00021 0.00001
Ca1 -0.00128 0.00311 -0.00081
Ca2 0.00070 0.00214 0.00127
Ca3 -0.00031 0.00027 -0.00060
Ca4 0.00064 -0.00035 0.00048
Rb1 -0.00136 -0.00034 0.00007
Rb2 -0.00690 0.00032 -0.00117
Rb3 0.00077 -0.00073 -0.00107
Rb4 0.00039 -0.00054 0.00083
Rb5 0.00085 -0.00023 0.00127
Rb6 0.00008 -0.00139 -0.00149
Rb7 0.00013 0.00009 -0.00018
Rb8 0.00289 0.00009 -0.00002
Rb9 -0.00159 0.00039 -0.00020
Rb10 -0.00118 0.00078 -0.00052
Rb11 -0.00043 -0.00125 -0.00047
Rb12 0.00023 0.00043 -0.00027
Sr1 0.00048 -0.00041 0.00005
Sr2 -0.00001 0.00179 -0.00142
Sr3 0.00185 -0.00343 0.00236
Sr4 -0.00016 0.00374 0.00150
Cd1 0.00080 -0.00335 0.00189
Cd2 0.00046 -0.00339 -0.00091
Cd3 0.00051 0.00109 -0.00086
Cd4 0.00015 -0.00083 -0.00187

Rb2 moved by -0.01500 0.00000 0.00000; energy -133003.392016
Cl1 -0.00065 0.00043 0.00104
Cl2 -0.00004 0.00026 0.00027
Cl3 -0.00075 -0.00048 -0.00039
Cl4 0.00086 -0.00201 0.00018
Cl5 0.00087 0.00039 -0.00032
Cl6 -0.00203 -0.00070 0.00026
Cl7 -0.00017 0.00089 0.00065
Cl8 0.00007 0.00051 0.00028
Cl9 0.00021 -0.00018 0.00069
Cl10 -0.00074 0.00024 -0.00010
Cl11 -0.00087 0.00097 -0.00047
Cl12 0.00052 0.00048 0.00057
Cl13 -0.00009 0.00003 0.00007
Cl14 -0.00083 -0.00029 0.00043
Cl15 0.00031 -0.00010 0.00005
Cl16 0.00059 -0.00147 -0.00081
Cl17 0.00062 -0.00081 -0.00045
Cl18 0.00089 0.00005 0.00004
Cl19 -0.00034 -0.00182 -0.00045
Cl20 0.00044 -0.00019 0.00041
Cl21 0.00113 0.00082 -0.00133
Cl22 0.00165 0.00237 -0.00004
Cl23 -0.00183 -0.00003 -0.00080
Cl24 0.00125 0.00007 0.00016
Cl25 -0.00012 0.00031 0.00010
Cl26 0.00035 -0.00001 0.00043
Cl27 0.00020 -0.00042 0.00000
Cl28 0.00013 0.00054 0.00072
Cl29 0.00012 -0.00064 -0.00045
Cl30 -0.00150 -0.00043 -0.00038
Cl31 0.00010 0.00019 0.00039
Cl32 0.00108 -0.00036 -0.00080
Cl33 0.00010 -0.00048 0.00045
Cl34 0.00156 0.00155 -0.00057
Cl35 -0.00074 0.00029 0.00048
Cl36 -0.00142 0.00036 0.00042
Ca1 -0.00145 -0.00174 0.00251
Ca2 0.00008 -0.00303 -0.00221
Ca3 -0.00045 0.00026 0.00009
Ca4 0.00044 -0.00033 -0.00009
Rb1 -0.00010 -0.00045 0.00011
Rb2 0.00581 0.00224 0.00077
Rb3 -0.00042 -0.00075 -0.00081
Rb4 0.00041 -0.00048 0.00084
Rb5 0.00074 -0.00020 0.00123
Rb6 0.00013 -0.00127 -0.00148
Rb7 -0.00099 -0.00005 -0.00012
Rb8 -0.00375 0.00012 0.00005
Rb9 -0.00018 0.00037 -0.00031
Rb10 -0.00110 0.00078 -0.00051
Rb11 -0.00085 -0.00099 -0.00051
Rb12 0.00026 0.00059 -0.00024
Sr1 0.00031 -0.00041 -0.00066
Sr2 -0.00105 -0.00318 0.00250
Sr3 0.00065 0.00205 -0.00110
Sr4 -0.00080 -0.00183 -0.00251
Cd1 0.00084 0.00175 -0.00128
Cd2 0.00019 0.00091 0.00162
Cd3 0.00033 0.00109 -0.00018
Cd4 0.00003 0.00426 0.00157

Rb2 moved by 0.00645 0.01354 0.00000; energy -133003.391888
Cl1 -0.00055 0.00234 -0.00011
Cl2 -0.00006 0.00051 0.00011
Cl3 0.00062 0.00231 -0.00040
Cl4 0.00087 -0.00037 0.00012
Cl5 -0.00089 0.00051 -0.00051
Cl6 0.00092 0.00459 -0.00271
Cl7 0.00018 0.00128 0.00081
Cl8 0.00008 0.00052 0.00032
Cl9 0.00016 -0.00053 -0.00039
Cl10 -0.00010 -0.00094 -0.00006
Cl11 -0.00125 -0.00132 -0.00049
Cl12 0.00050 0.00021 0.00058
Cl13 -0.00010 0.00002 0.00010
Cl14 0.00136 0.00489 -0.00230
Cl15 0.00057 0.00025 -0.00010
Cl16 0.00024 -0.00004 -0.00055
Cl17 0.00061 -0.00106 0.00068
Cl18 -0.00062 0.00010 -0.00012
Cl19 0.00091 0.00117 -0.00039
Cl20 0.00044 0.00014 0.00054
Cl21 0.00052 0.00341 0.00058
Cl22 -0.00157 -0.00065 -0.00012
Cl23 0.00143 0.00425 0.00153
Cl24 -0.00038 0.00022 0.00024
Cl25 -0.00013 0.00011 0.00111
Cl26 0.00031 -0.00003 0.00040
Cl27 0.00049 -0.00005 -0.00014
Cl28 -0.00021 -0.00156 0.00071
Cl29 0.00076 -0.00142 -0.00042
Cl30 -0.00153 -0.00072 -0.00038
Cl31 0.00006 0.00017 0.00040
Cl32 -0.00007 -0.00040 -0.00037
Cl33 0.00010 -0.00076 -0.00052
Cl34 -0.00160 -0.00161 -0.00038
Cl35 -0.00048 0.00057 0.00049
Cl36 0.00165 0.00305 0.00145
Ca1 0.00138 0.00217 -0.00215
Ca2 0.00281 0.00117 0.00213
Ca3 -0.00036 0.00025 -0.00038
Ca4 0.00058 -0.00031 0.00029
Rb1 -0.00093 -0.00100 0.00013
Rb2 -0.00409 -0.02391 0.00186
Rb3 0.00042 -0.00102 -0.00100
Rb4 0.00037 -0.00005 0.00064
Rb5 0.00086 0.00190 0.00127
Rb6 0.00010 -0.00089 -0.00166
Rb7 -0.00026 -0.00022 -0.00015
Rb8 0.00094 -0.00110 -0.00001
Rb9 -0.00117 -0.00031 -0.00023
Rb10 -0.00113 0.00125 -0.00032
Rb11 -0.00064 0.00086 -0.00044
Rb12 0.00023 0.00095 -0.00008
Sr1 0.00041 -0.00041 -0.00021
Sr2 0.00211 0.00074 -0.00243
Sr3 -0.00123 -0.00107 -0.00079
Sr4 0.00222 0.00279 0.00274
Cd1 -0.00182 -0.00130 -0.00110
Cd2 -0.00201 -0.00161 0.00154
Cd3 0.00044 0.00110 -0.00056
Cd4 -0.00245 0.00089 0.00119

Rb2 moved by -0.00645 -0.01354 0.00000; energy -133003.391860
Cl1 -0.00066 -0.00178 0.00050
Cl2 -0.00005 -0.00003 0.00019
Cl3 -0.00020 -0.00257 -0.00037
Cl4 -0.00105 -0.00041 0.00015
Cl5 0.00032 0.00038 -0.00002
Cl6 -0.00182 -0.00641 0.00351
Cl7 -0.00033 0.00104 -0.00022
Cl8 0.00001 0.00053 0.00027
Cl9 0.00045 -0.00032 0.00096
Cl10 -0.00123 0.00255 -0.00020
Cl11 -0.00029 0.00198 -0.00049
Cl12 0.00051 0.00078 0.00057
Cl13 -0.00011 0.00005 0.00006
Cl14 0.00020 -0.00506 0.00270
Cl15 0.00016 0.00003 0.00089
Cl16 -0.00118 0.00010 -0.00045
Cl17 0.00082 -0.00099 -0.00082
Cl18 0.00054 0.00011 0.00034
Cl19 0.00021 -0.00394 -0.00044
Cl20 0.00044 -0.00057 0.00050
Cl21 0.00083 -0.00096 -0.00053
Cl22 0.00231 0.00212 -0.00001
Cl23 -0.00142 -0.00441 -0.00332
Cl24 0.00085 0.00013 -0.00016
Cl25 0.00003 0.00019 -0.00020
Cl26 0.00038 0.00000 0.00047
Cl27 0.00007 -0.00034 0.00090
Cl28 0.00066 0.00135 0.00074
Cl29 -0.00036 0.00130 -0.00037
Cl30 -0.00152 -0.00005 -0.00036
Cl31 0.00010 0.00020 0.00041
Cl32 0.00064 -0.00037 -0.00111
Cl33 0.00029 -0.00057 0.00076
Cl34 0.00228 0.00134 -0.00055
Cl35 -0.00083 0.00042 -0.00030
Cl36 -0.00116 -0.00270 -0.00088
Ca1 -0.00407 -0.00081 0.00382
Ca2 -0.00206 -0.00205 -0.00309
Ca3 -0.00039 0.00028 -0.00013
Ca4 0.00050 -0.00036 0.00010
Rb1 -0.00053 0.00021 0.00005
Rb2 0.00310 0.02653 -0.00226
Rb3 -0.00007 -0.00046 -0.00088
Rb4 0.00044 -0.00097 0.00102
Rb5 0.00073 -0.00235 0.00123
Rb6 0.00010 -0.00177 -0.00130
Rb7 -0.00061 0.00025 -0.00016
Rb8 -0.00180 0.00131 0.00004
Rb9 -0.00059 0.00107 -0.00028
Rb10 -0.00115 0.00031 -0.00071
Rb11 -0.00064 -0.00308 -0.00053
Rb12 0.00026 0.00007 -0.00043
Sr1 0.00038 -0.00041 -0.00040
Sr2 -0.00320 -0.00212 0.00353
Sr3 0.00372 -0.00034 0.00207
Sr4 -0.00315 -0.00090 -0.00372
Cd1 0.00349 -0.00027 0.00169
Cd2 0.00264 -0.00089 -0.00084
Cd3 0.00039 0.00109 -0.00048
Cd4 0.00265 0.00257 -0.00147

Rb2 moved by 0.00473 0.00002 0.01423; energy -133003.391900
Cl1 -0.00179 0.00016 0.00027
Cl2 -0.00016 0.00021 -0.00057
Cl3 0.00022 0.00045 0.00087
Cl4 -0.00039 0.00005 0.00306
Cl5 -0.00076 0.00003 -0.00014
Cl6 -0.00048 -0.00424 0.00373
Cl7 -0.00016 0.00153 -0.00120
Cl8 0.00010 0.00051 -0.00026
Cl9 0.00016 -0.00077 -0.00094
Cl10 -0.00066 0.00094 0.00007
Cl11 -0.00072 0.00013 -0.00034
Cl12 0.00050 0.00050 0.00002
Cl13 -0.00010 0.00003 -0.00047
Cl14 0.00127 -0.00273 0.00314
Cl15 0.00050 -0.00001 -0.00082
Cl16 -0.00067 0.00049 0.00187
Cl17 0.00089 -0.00082 -0.00107
Cl18 -0.00043 -0.00028 0.00013
Cl19 0.00123 -0.00178 0.00061
Cl20 0.00051 -0.00015 -0.00016
Cl21 0.00204 0.00091 0.00018
Cl22 -0.00008 0.00023 0.00205
Cl23 0.00108 0.00266 0.00233
Cl24 -0.00009 0.00063 0.00008
Cl25 0.00013 0.00032 -0.00053
Cl26 0.00026 0.00000 -0.00014
Cl27 0.00043 -0.00040 -0.00099
Cl28 0.00028 -0.00033 0.00092
Cl29 0.00031 0.00014 -0.00015
Cl30 -0.00152 -0.00043 -0.00090
Cl31 0.00006 0.00019 -0.00015
Cl32 0.00006 0.00000 -0.00077
Cl33 0.00006 -0.00099 -0.00101
Cl34 0.00007 -0.00065 0.00170
Cl35 -0.00081 0.00082 -0.00104
Cl36 0.00122 0.00154 0.00245
Ca1 -0.00333 -0.00068 0.00051
Ca2 0.00238 0.00245 0.00001
Ca3 -0.00051 0.00022 0.00129
Ca4 0.00072 -0.00029 0.00182
Rb1 -0.00097 -0.00035 0.00179
Rb2 -0.00347 0.00359 -0.02048
Rb3 0.00031 -0.00074 0.00003
Rb4 0.00041 -0.00063 0.00138
Rb5 0.00075 -0.00020 -0.00009
Rb6 0.00005 -0.00148 -0.00092
Rb7 -0.00025 0.00002 0.00084
Rb8 0.00066 0.00006 -0.00178
Rb9 -0.00107 0.00035 0.00158
Rb10 -0.00116 0.00095 0.00007
Rb11 -0.00051 -0.00115 -0.00178
Rb12 0.00028 0.00064 0.00031
Sr1 0.00062 -0.00042 0.00149
Sr2 -0.00249 -0.00211 0.00019
Sr3 0.00348 -0.00375 0.00107
Sr4 0.00178 0.00440 0.00031
Cd1 0.00291 -0.00383 0.00048
Cd2 -0.00142 -0.00021 -0.00020
Cd3 0.00029 0.00110 0.00111
Cd4 -0.00202 0.00319 -0.00090

Rb2 moved by -0.00473 -0.00002 -0.01423; energy -133003.391911
Cl1 0.00051 0.00041 0.00003
Cl2 0.00004 0.00026 0.00088
Cl3 0.00033 -0.00071 -0.00149
Cl4 0.00022 -0.00083 -0.00278
Cl5 0.00019 0.00087 -0.00039
Cl6 -0.00044 0.00256 -0.00307
Cl7 0.00001 0.00079 0.00179
Cl8 -0.00001 0.00054 0.00085
Cl9 0.00045 -0.00008 0.00151
Cl10 -0.00067 0.00066 -0.00033
Cl11 -0.00082 0.00053 -0.00065
Cl12 0.00051 0.00049 0.00114
Cl13 -0.00012 0.00005 0.00062
Cl14 0.00031 0.00240 -0.00259
Cl15 0.00023 0.00028 0.00161
Cl16 -0.00027 -0.00043 -0.00288
Cl17 0.00053 -0.00123 0.00092
Cl18 0.00036 0.00048 0.00008
Cl19 -0.00009 -0.00099 -0.00148
Cl20 0.00038 -0.00028 0.00120
Cl21 -0.00068 0.00154 -0.00011
Cl22 0.00079 0.00123 -0.00219
Cl23 -0.00106 -0.00274 -0.00402
Cl24 0.00055 -0.00028 0.00000
Cl25 -0.00023 -0.00001 0.00144
Cl26 0.00044 -0.00002 0.00101
Cl27 0.00012 0.00002 0.00174
Cl28 0.00017 0.00012 0.00055
Cl29 0.00009 -0.00027 -0.00064
Cl30 -0.00153 -0.00035 0.00017
Cl31 0.00010 0.00017 0.00096
Cl32 0.00052 -0.00077 -0.00071
Cl33 0.00033 -0.00035 0.00126
Cl34 0.00063 0.00039 -0.00262
Cl35 -0.00051 0.00017 0.00122
Cl36 -0.00072 -0.00128 -0.00195
Ca1 0.00061 0.00204 0.00121
Ca2 -0.00163 -0.00336 -0.00093
Ca3 -0.00024 0.00031 -0.00180
Ca4 0.00035 -0.00038 -0.00144
Rb1 -0.00049 -0.00044 -0.00160
Rb2 0.00240 -0.00094 0.02002
Rb3 0.00005 -0.00074 -0.00191
Rb4 0.00040 -0.00038 0.00028
Rb5 0.00083 -0.00024 0.00259
Rb6 0.00016 -0.00118 -0.00205
Rb7 -0.00062 0.00001 -0.00115
Rb8 -0.00152 0.00016 0.00181
Rb9 -0.00069 0.00040 -0.00211
Rb10 -0.00112 0.00061 -0.00110
Rb11 -0.00077 -0.00109 0.00080
Rb12 0.00021 0.00038 -0.00082
Sr1 0.00017 -0.00041 -0.00209
Sr2 0.00141 0.00073 0.00086
Sr3 -0.00101 0.00239 0.00020
Sr4 -0.00272 -0.00247 -0.00133
Cd1 -0.00124 0.00221 0.00011
Cd2 0.00205 -0.00229 0.00088
Cd3 0.00054 0.00109 -0.00215
Cd4 0.00221 0.00025 0.00063

Rb3 moved by 0.01500 0.00000 0.00000; energy -133003.392010
Cl1 -0.00175 0.00039 -0.00150
Cl2 -0.00126 0.00019 0.00187
Cl3 0.00019 -0.00012 -0.00029
Cl4 0.00001 -0.00061 0.00043
Cl5 0.00159 -0.00006 0.00002
Cl6 -0.00048 -0.00076 0.00031
Cl7 -0.00003 0.00132 0.00065
Cl8 0.00168 -0.00012 -0.00012
Cl9 -0.00096 0.00093 0.00029
Cl10 -0.00069 0.00078 -0.00013
Cl11 -0.00068 0.00096 -0.00047
Cl12 0.00060 0.00112 0.00052
Cl13 -0.00094 0.00006 0.00001
Cl14 0.00002 -0.00017 0.00040
Cl15 0.00048 0.00034 0.00006
Cl16 -0.00043 -0.00014 -0.00088
Cl17 -0.00024 0.00087 -0.00007
Cl18 -0.00005 0.00011 0.00008
Cl19 0.00231 -0.00186 -0.00127
Cl20 0.00206 -0.00048 0.00121
Cl21 0.00067 0.00124 -0.00009
Cl22 0.00041 0.00095 -0.00044
Cl23 -0.00110 -0.00004 -0.00069
Cl24 0.00022 0.00017 0.00003
Cl25 0.00008 -0.00010 0.00019
Cl26 -0.00063 -0.00013 0.00027
Cl27 -0.00026 -0.00178 0.00032
Cl28 0.00021 -0.00011 0.00073
Cl29 0.00029 -0.00062 -0.00030
Cl30 -0.00143 -0.00098 -0.00043
Cl31 0.00186 0.00065 0.00018
Cl32 0.00189 0.00023 -0.00042
Cl33 0.00025 -0.00087 0.00049
Cl34 0.00050 0.00009 -0.00013
Cl35 -0.00187 -0.00077 0.00011
Cl36 0.00023 0.00009 0.00022
Ca1 -0.00154 -0.00197 -0.00117
Ca2 0.00093 -0.00267 0.00101
Ca3 -0.00055 -0.00235 0.00179
Ca4 0.00110 0.00178 -0.00113
Rb1 -0.00138 -0.00043 -0.00002
Rb2 0.00010 0.00127 -0.00028
Rb3 -0.00627 -0.00019 -0.00074
Rb4 0.00051 -0.00071 0.00083
Rb5 0.00079 -0.00017 0.00126
Rb6 0.00008 -0.00134 -0.00149
Rb7 0.00016 -0.00002 -0.00007
Rb8 -0.00110 0.00011 0.00013
Rb9 0.00252 0.00038 -0.00027
Rb10 -0.00093 0.00105 -0.00052
Rb11 -0.00068 -0.00114 -0.00048
Rb12 0.00023 0.00058 -0.00027
Sr1 0.00106 -0.00262 -0.00190
Sr2 -0.00047 -0.00069 0.00085
Sr3 0.00195 0.00156 0.00213
Sr4 -0.00040 0.00094 -0.00080
Cd1 0.00092 -0.00080 -0.00001
Cd2 0.00040 -0.00124 0.00065
Cd3 0.00002 0.00363 0.00130
Cd4 -0.00021 0.00430 -0.00201

Rb3 moved by -0.01500 0.00000 0.00000; energy -133003.392004
Cl1 0.00059 0.00018 0.00190
Cl2 0.00117 0.00028 -0.00156
Cl3 0.00021 -0.00015 -0.00050
Cl4 -0.00020 -0.00016 -0.00016
Cl5 -0.00217 0.00098 -0.00057
Cl6 -0.00044 -0.00076 0.00027
Cl7 -0.00012 0.00100 -0.00005
Cl8 -0.00161 0.00120 0.00074
Cl9 0.00156 -0.00176 0.00028
Cl10 -0.00065 0.00082 -0.00013
Cl11 -0.00086 -0.00030 -0.00052
Cl12 0.00041 -0.00012 0.00063
Cl13 0.00073 0.00001 0.00014
Cl14 0.00155 -0.00030 0.00021
Cl15 0.00025 -0.00006 0.00072
Cl16 -0.00051 0.00020 -0.00012
Cl17 0.00164 -0.00292 -0.00008
Cl18 -0.00002 0.00010 0.00013
Cl19 -0.00131 -0.00091 0.00057
Cl20 -0.00127 0.00005 -0.00028
Cl21 0.00069 0.00121 0.00013
Cl22 0.00030 0.00052 0.00031
Cl23 0.00111 0.00012 -0.00091
Cl24 0.00025 0.00018 0.00005
Cl25 -0.00018 0.00040 0.00072
Cl26 0.00133 0.00011 0.00061
Cl27 0.00078 0.00138 0.00043
Cl28 0.00025 -0.00009 0.00074
Cl29 0.00010 0.00050 -0.00049
Cl30 -0.00161 0.00021 -0.00031
Cl31 -0.00170 -0.00031 0.00065
Cl32 -0.00132 -0.00103 -0.00108
Cl33 0.00014 -0.00046 -0.00024
Cl34 0.00020 -0.00036 -0.00080
Cl35 0.00055 0.00174 0.00007
Cl36 0.00027 0.00008 0.00022
Ca1 -0.00115 0.00335 0.00289
Ca2 -0.00018 0.00178 -0.00192
Ca3 -0.00018 0.00288 -0.00232
Ca4 -0.00004 -0.00243 0.00151
Rb1 -0.00008 -0.00036 0.00021
Rb2 -0.00109 0.00130 -0.00015
Rb3 0.00689 -0.00130 -0.00116
Rb4 0.00030 -0.00030 0.00084
Rb5 0.00080 -0.00028 0.00124
Rb6 0.00013 -0.00133 -0.00148
Rb7 -0.00102 0.00005 -0.00024
Rb8 0.00023 0.00011 -0.00010
Rb9 -0.00430 0.00037 -0.00025
Rb10 -0.00135 0.00050 -0.00051
Rb11 -0.00060 -0.00109 -0.00050
Rb12 0.00027 0.00043 -0.00024
Sr1 -0.00028 0.00178 0.00128
Sr2 -0.00061 -0.00069 0.00022
Sr3 0.00052 -0.00293 -0.00084
Sr4 -0.00055 0.00095 -0.00022
Cd1 0.00074 -0.00079 0.00061
Cd2 0.00023 -0.00125 0.00005
Cd3 0.00084 -0.00145 -0.00236
Cd4 0.00042 -0.00086 0.00174

Rb3 moved by 0.00645 0.01354 0.00000; energy -133003.391859
Cl1 -0.00111 0.00211 -0.00053
Cl2 -0.00064 0.00193 0.00097
Cl3 0.00020 0.00023 -0.00033
Cl4 -0.00022 -0.00048 0.00097
Cl5 -0.00026 0.00450 -0.00253
Cl6 -0.00050 -0.00078 0.00028
Cl7 0.00007 0.00121 -0.00007
Cl8 -0.00022 0.00625 0.00365
Cl9 0.00089 -0.00042 0.00031
Cl10 -0.00068 0.00036 -0.00010
Cl11 -0.00022 -0.00085 -0.00056
Cl12 0.00103 -0.00057 0.00065
Cl13 -0.00037 0.00004 0.00041
Cl14 0.00054 -0.00022 -0.00003
Cl15 0.00056 0.00023 0.00093
Cl16 -0.00057 -0.00007 -0.00124
Cl17 0.00194 -0.00102 -0.00003
Cl18 -0.00001 0.00009 0.00008
Cl19 0.00138 0.00095 -0.00087
Cl20 0.00121 0.00216 0.00086
Cl21 0.00068 0.00158 -0.00003
Cl22 0.00057 0.00083 0.00027
Cl23 -0.00043 0.00002 -0.00046
Cl24 0.00025 0.00016 0.00006
Cl25 -0.00020 0.00009 -0.00040
Cl26 -0.00001 -0.00006 0.00008
Cl27 -0.00132 -0.00144 0.00040
Cl28 0.00022 -0.00039 0.00072
Cl29 -0.00028 -0.00197 -0.00025
Cl30 -0.00201 -0.00240 -0.00048
Cl31 0.00101 0.00407 -0.00155
Cl32 0.00136 0.00558 0.00238
Cl33 0.00003 -0.00076 0.00084
Cl34 0.00058 0.00001 -0.00101
Cl35 -0.00221 -0.00062 0.00013
Cl36 0.00022 0.00007 0.00023
Ca1 -0.00437 0.00033 0.00289
Ca2 -0.00159 -0.00091 -0.00139
Ca3 -0.00315 -0.00024 -0.00218
Ca4 0.00316 0.00121 -0.00200
Rb1 -0.00105 -0.00114 0.00001
Rb2 -0.00023 0.00100 -0.00024
Rb3 -0.00218 -0.02738 -0.00368
Rb4 0.00024 0.00152 0.00082
Rb5 0.00085 0.00030 0.00143
Rb6 0.00004 -0.00086 -0.00132
Rb7 -0.00015 -0.00028 -0.00012
Rb8 -0.00072 -0.00060 0.00005
Rb9 0.00062 -0.00094 -0.00025
Rb10 -0.00082 0.00299 -0.00055
Rb11 -0.00069 -0.00065 -0.00067
Rb12 0.00027 0.00102 -0.00044
Sr1 -0.00156 -0.00091 0.00074
Sr2 -0.00048 -0.00072 0.00076
Sr3 0.00403 0.00088 0.00315
Sr4 -0.00046 0.00091 -0.00060
Cd1 0.00089 -0.00076 0.00006
Cd2 0.00036 -0.00120 0.00044
Cd3 0.00298 0.00279 0.00279
Cd4 0.00256 0.00326 -0.00345

Rb3 moved by -0.00645 -0.01354 0.00000; energy -133003.391878
Cl1 -0.00007 -0.00153 0.00094
Cl2 0.00053 -0.00144 -0.00067
Cl3 0.00021 -0.00050 -0.00045
Cl4 0.00004 -0.00030 -0.00070
Cl5 -0.00027 -0.00381 0.00217
Cl6 -0.00041 -0.00074 0.00030
Cl7 -0.00022 0.00110 0.00067
Cl8 0.00035 -0.00548 -0.00328
Cl9 -0.00028 -0.00044 0.00025
Cl10 -0.00066 0.00125 -0.00016
Cl11 -0.00132 0.00151 -0.00043
Cl12 -0.00002 0.00156 0.00050
Cl13 0.00015 0.00004 -0.00025
Cl14 0.00103 -0.00024 0.00064
Cl15 0.00018 0.00005 -0.00014
Cl16 -0.00037 0.00012 0.00023
Cl17 -0.00052 -0.00102 -0.00011
Cl18 -0.00006 0.00012 0.00013
Cl19 -0.00030 -0.00372 0.00007
Cl20 -0.00034 -0.00259 0.00016
Cl21 0.00069 0.00087 0.00007
Cl22 0.00015 0.00063 -0.00039
Cl23 0.00044 0.00005 -0.00114
Cl24 0.00022 0.00019 0.00002
Cl25 0.00010 0.00021 0.00131
Cl26 0.00071 0.00004 0.00079
Cl27 0.00185 0.00102 0.00035
Cl28 0.00024 0.00019 0.00075
Cl29 0.00067 0.00184 -0.00054
Cl30 -0.00104 0.00163 -0.00025
Cl31 -0.00083 -0.00346 0.00218
Cl32 -0.00077 -0.00601 -0.00362
Cl33 0.00036 -0.00057 -0.00059
Cl34 0.00012 -0.00028 0.00008
Cl35 0.00087 0.00161 0.00005
Cl36 0.00028 0.00010 0.00020
Ca1 0.00165 0.00102 -0.00118
Ca2 0.00235 0.00004 0.00045
Ca3 0.00239 0.00075 0.00167
Ca4 -0.00207 -0.00188 0.00236
Rb1 -0.00041 0.00034 0.00018
Rb2 -0.00076 0.00157 -0.00019
Rb3 0.00248 0.02581 0.00179
Rb4 0.00058 -0.00255 0.00085
Rb5 0.00074 -0.00073 0.00107
Rb6 0.00016 -0.00181 -0.00165
Rb7 -0.00072 0.00032 -0.00019
Rb8 -0.00014 0.00082 -0.00002
Rb9 -0.00238 0.00170 -0.00027
Rb10 -0.00147 -0.00142 -0.00048
Rb11 -0.00059 -0.00158 -0.00031
Rb12 0.00022 0.00000 -0.00007
Sr1 0.00235 0.00009 -0.00134
Sr2 -0.00060 -0.00066 0.00031
Sr3 -0.00153 -0.00226 -0.00185
Sr4 -0.00049 0.00098 -0.00042
Cd1 0.00077 -0.00083 0.00054
Cd2 0.00028 -0.00129 0.00026
Cd3 -0.00215 -0.00060 -0.00387
Cd4 -0.00238 0.00019 0.00320

Rb3 moved by 0.00473 0.00002 0.01423; energy -133003.391882
Cl1 -0.00275 0.00041 -0.00080
Cl2 0.00134 0.00030 0.00013
Cl3 0.00028 -0.00018 -0.00106
Cl4 0.00005 -0.00012 -0.00128
Cl5 0.00089 -0.00258 0.00310
Cl6 -0.00039 -0.00074 -0.00026
Cl7 0.00011 0.00100 -0.00064
Cl8 -0.00019 0.00427 0.00392
Cl9 -0.00012 0.00000 0.00221
Cl10 -0.00067 0.00088 -0.00066
Cl11 -0.00072 0.00048 -0.00026
Cl12 0.00049 0.00078 0.00073
Cl13 -0.00046 0.00046 0.00005
Cl14 0.00067 -0.00061 0.00028
Cl15 0.00028 0.00052 -0.00092
Cl16 -0.00061 -0.00023 -0.00165
Cl17 0.00041 -0.00039 0.00249
Cl18 -0.00006 0.00013 -0.00044
Cl19 0.00068 -0.00089 0.00134
Cl20 0.00112 -0.00072 0.00246
Cl21 0.00061 0.00123 -0.00071
Cl22 0.00019 0.00102 -0.00121
Cl23 -0.00033 0.00045 -0.00064
Cl24 0.00012 0.00016 -0.00054
Cl25 -0.00011 -0.00026 -0.00103
Cl26 0.00001 -0.00046 0.00048
Cl27 0.00008 -0.00067 0.00353
Cl28 0.00021 -0.00014 0.00018
Cl29 0.00031 -0.00025 -0.00015
Cl30 -0.00155 -0.00058 -0.00013
Cl31 0.00064 -0.00155 0.00301
Cl32 0.00098 0.00296 0.00256
Cl33 0.00038 -0.00052 -0.00078
Cl34 0.00054 -0.00039 -0.00146
Cl35 -0.00100 0.00010 0.00196
Cl36 0.00030 0.00007 -0.00032
Ca1 -0.00371 0.00257 0.00041
Ca2 0.00234 -0.00277 -0.00023
Ca3 0.00181 -0.00330 0.00075
Ca4 -0.00107 -0.00116 -0.00041
Rb1 -0.00109 -0.00044 0.00188
Rb2 -0.00043 0.00128 0.00077
Rb3 -0.00160 -0.00356 -0.02306
Rb4 0.00041 -0.00057 -0.00050
Rb5 0.00081 -0.00009 0.00179
Rb6 0.00005 -0.00120 -0.00093
Rb7 -0.00012 0.00001 0.00090
Rb8 -0.00049 0.00012 0.00189
Rb9 0.00021 0.00041 -0.00201
Rb10 -0.00104 0.00086 -0.00183
Rb11 -0.00066 -0.00129 0.00009
Rb12 0.00027 0.00039 0.00032
Sr1 -0.00122 0.00058 -0.00072
Sr2 -0.00033 -0.00065 0.00230
Sr3 0.00327 0.00169 0.00114
Sr4 -0.00063 0.00102 0.00098
Cd1 0.00071 -0.00083 0.00192
Cd2 0.00046 -0.00131 0.00205
Cd3 0.00254 0.00447 -0.00017
Cd4 -0.00221 -0.00014 -0.00087

Rb3 moved by -0.00473 -0.00002 -0.01423; energy -133003.391906
Cl1 0.00156 0.00016 0.00123
Cl2 -0.00145 0.00018 0.00016
Cl3 0.00013 -0.00009 0.00027
Cl4 -0.00023 -0.00065 0.00155
Cl5 -0.00145 0.00331 -0.00353
Cl6 -0.00052 -0.00078 0.00084
Cl7 -0.00026 0.00131 0.00123
Cl8 0.00030 -0.00338 -0.00340
Cl9 0.00073 -0.00085 -0.00164
Cl10 -0.00066 0.00072 0.00040
Cl11 -0.00082 0.00019 -0.00073
Cl12 0.00051 0.00021 0.00042
Cl13 0.00026 -0.00039 0.00010
Cl14 0.00090 0.00014 0.00033
Cl15 0.00046 -0.00024 0.00171
Cl16 -0.00033 0.00028 0.00064
Cl17 0.00100 -0.00165 -0.00264
Cl18 -0.00001 0.00008 0.00065
Cl19 0.00037 -0.00188 -0.00209
Cl20 -0.00042 0.00030 -0.00164
Cl21 0.00076 0.00122 0.00075
Cl22 0.00052 0.00045 0.00108
Cl23 0.00033 -0.00037 -0.00095
Cl24 0.00035 0.00020 0.00062
Cl25 0.00001 0.00057 0.00195
Cl26 0.00069 0.00044 0.00039
Cl27 0.00047 0.00028 -0.00279
Cl28 0.00024 -0.00007 0.00128
Cl29 0.00009 0.00012 -0.00064
Cl30 -0.00150 -0.00019 -0.00061
Cl31 -0.00047 0.00202 -0.00226
Cl32 -0.00040 -0.00357 -0.00397
Cl33 0.00000 -0.00081 0.00102
Cl34 0.00016 0.00012 0.00053
Cl35 -0.00031 0.00089 -0.00177
Cl36 0.00020 0.00009 0.00076
Ca1 0.00100 -0.00120 0.00128
Ca2 -0.00157 0.00186 -0.00070
Ca3 -0.00257 0.00387 -0.00126
Ca4 0.00213 0.00048 0.00081
Rb1 -0.00036 -0.00035 -0.00171
Rb2 -0.00056 0.00129 -0.00121
Rb3 0.00217 0.00212 0.02131
Rb4 0.00040 -0.00045 0.00216
Rb5 0.00078 -0.00034 0.00071
Rb6 0.00016 -0.00147 -0.00203
Rb7 -0.00075 0.00003 -0.00121
Rb8 -0.00038 0.00010 -0.00184
Rb9 -0.00197 0.00035 0.00149
Rb10 -0.00124 0.00069 0.00080
Rb11 -0.00063 -0.00094 -0.00107
Rb12 0.00022 0.00063 -0.00083
Sr1 0.00201 -0.00141 0.00013
Sr2 -0.00075 -0.00073 -0.00123
Sr3 -0.00078 -0.00305 0.00013
Sr4 -0.00033 0.00088 -0.00200
Cd1 0.00095 -0.00076 -0.00132
Cd2 0.00018 -0.00119 -0.00135
Cd3 -0.00171 -0.00232 -0.00086
Cd4 0.00240 0.00358 0.00057

Rb4 moved by 0.01500 0.00000 0.00000; energy -133003.391966
Cl1 -0.00058 -0.00054 0.00023
Cl2 -0.00006 -0.00058 0.00005
Cl3 0.00020 -0.00010 -0.00039
Cl4 -0.00002 -0.00014 0.00050
Cl5 0.00166 0.00022 -0.00042
Cl6 -0.00048 -0.00076 0.00030
Cl7 0.00002 0.00097 0.00067
Cl8 0.00175 0.00030 0.00048
Cl9 -0.00101 -0.00222 0.00033
Cl10 -0.00066 0.00078 -0.00002
Cl11 -0.00031 0.00015 -0.00107
Cl12 0.00038 0.00046 0.00182
Cl13 0.00124 0.00001 0.00006
Cl14 0.00207 -0.00017 0.00024
Cl15 0.00029 0.00036 0.00088
Cl16 -0.00055 -0.00014 -0.00004
Cl17 0.00265 -0.00232 -0.00002
Cl18 -0.00002 0.00011 0.00011
Cl19 0.00056 -0.00066 -0.00048
Cl20 0.00044 0.00053 0.00060
Cl21 0.00069 0.00125 0.00003
Cl22 0.00046 0.00045 -0.00050
Cl23 -0.00115 0.00007 -0.00079
Cl24 0.00023 0.00017 0.00004
Cl25 0.00003 0.00043 0.00010
Cl26 -0.00071 0.00009 0.00035
Cl27 -0.00066 0.00135 0.00039
Cl28 0.00023 -0.00012 0.00060
Cl29 0.00028 0.00059 0.00053
Cl30 -0.00119 0.00014 -0.00100
Cl31 -0.00122 0.00018 0.00040
Cl32 -0.00102 -0.00033 -0.00075
Cl33 0.00008 -0.00090 -0.00038
Cl34 0.00023 0.00013 -0.00099
Cl35 0.00254 0.00378 0.00018
Cl36 0.00026 0.00008 0.00022
Ca1 -0.00041 -0.00194 0.00302
Ca2 0.00069 0.00255 0.00160
Ca3 0.00037 -0.00209 -0.00231
Ca4 0.00150 0.00209 0.00242
Rb1 -0.00070 -0.00042 0.00011
Rb2 -0.00051 0.00125 -0.00021
Rb3 0.00028 -0.00098 -0.00097
Rb4 -0.01243 -0.00307 -0.00015
Rb5 0.00149 -0.00018 0.00126
Rb6 -0.00056 -0.00131 -0.00147
Rb7 -0.00045 -0.00002 -0.00013
Rb8 -0.00042 0.00008 0.00002
Rb9 -0.00111 0.00046 -0.00028
Rb10 0.00219 0.00076 -0.00058
Rb11 -0.00130 -0.00109 -0.00049
Rb12 0.00089 0.00054 -0.00027
Sr1 0.00070 0.00231 -0.00232
Sr2 -0.00046 -0.00068 0.00090
Sr3 0.00223 0.00173 -0.00164
Sr4 -0.00057 0.00094 -0.00012
Cd1 0.00093 -0.00079 -0.00004
Cd2 0.00020 -0.00125 -0.00002
Cd3 0.00060 -0.00161 0.00103
Cd4 0.00022 -0.00088 -0.00164

Rb4 moved by -0.01500 0.00000 0.00000; energy -133003.391954
Cl1 -0.00061 0.00111 0.00017
Cl2 -0.00006 0.00106 0.00025
Cl3 0.00021 -0.00016 -0.00039
Cl4 -0.00017 -0.00063 -0.00023
Cl5 -0.00223 0.00066 -0.00012
Cl6 -0.00043 -0.00076 0.00028
Cl7 -0.00016 0.00135 -0.00008
Cl8 -0.00167 0.00073 0.00013
Cl9 0.00162 0.00136 0.00023
Cl10 -0.00067 0.00082 -0.00024
Cl11 -0.00115 0.00051 0.00015
Cl12 0.00069 0.00052 -0.00070
Cl13 -0.00146 0.00006 0.00009
Cl14 -0.00050 -0.00030 0.00038
Cl15 0.00045 -0.00008 -0.00009
Cl16 -0.00038 0.00019 -0.00096
Cl17 -0.00116 0.00016 -0.00013
Cl18 -0.00005 0.00010 0.00010
Cl19 0.00054 -0.00211 -0.00035
Cl20 0.00044 -0.00096 0.00044
Cl21 0.00067 0.00121 0.00001
Cl22 0.00025 0.00101 0.00038
Cl23 0.00117 0.00000 -0.00081
Cl24 0.00024 0.00018 0.00004
Cl25 -0.00013 -0.00013 0.00081
Cl26 0.00141 -0.00012 0.00053
Cl27 0.00121 -0.00175 0.00036
Cl28 0.00023 -0.00009 0.00086
Cl29 0.00004 -0.00072 -0.00126
Cl30 -0.00194 -0.00092 0.00019
Cl31 0.00138 0.00019 0.00041
Cl32 0.00160 -0.00044 -0.00074
Cl33 0.00031 -0.00043 0.00062
Cl34 0.00047 -0.00040 0.00006
Cl35 -0.00393 -0.00297 0.00000
Cl36 0.00024 0.00008 0.00022
Ca1 -0.00230 0.00329 -0.00130
Ca2 0.00006 -0.00342 -0.00251
Ca3 -0.00113 0.00260 0.00179
Ca4 -0.00042 -0.00277 -0.00204
Rb1 -0.00076 -0.00037 0.00007
Rb2 -0.00049 0.00132 -0.00022
Rb3 0.00007 -0.00051 -0.00091
Rb4 0.01327 0.00244 0.00179
Rb5 0.00009 -0.00025 0.00124
Rb6 0.00077 -0.00136 -0.00149
Rb7 -0.00042 0.00005 -0.00017
Rb8 -0.00045 0.00014 0.00002
Rb9 -0.00066 0.00031 -0.00024
Rb10 -0.00448 0.00079 -0.00045
Rb11 0.00002 -0.00115 -0.00049
Rb12 -0.00040 0.00048 -0.00024
Sr1 0.00007 -0.00312 0.00170
Sr2 -0.00062 -0.00069 0.00017
Sr3 0.00026 -0.00314 0.00293
Sr4 -0.00038 0.00095 -0.00090
Cd1 0.00073 -0.00080 0.00063
Cd2 0.00044 -0.00125 0.00071
Cd3 0.00026 0.00381 -0.00208
Cd4 -0.00001 0.00434 0.00136

Rb4 moved by 0.00645 0.01354 0.00000; energy -133003.391855
Cl1 -0.00100 -0.00137 0.00027
Cl2 -0.00045 -0.00143 -0.00004
Cl3 0.00021 -0.00044 -0.00041
Cl4 0.00012 -0.00023 -0.00041
Cl5 0.00121 0.00408 0.00159
Cl6 -0.00043 -0.00077 0.00031
Cl7 -0.00015 0.00112 0.00098
Cl8 0.00130 0.00577 -0.00262
Cl9 -0.00178 -0.00193 0.00030
Cl10 -0.00066 0.00119 -0.00011
Cl11 -0.00064 0.00249 -0.00065
Cl12 0.00043 0.00254 0.00098
Cl13 0.00052 -0.00063 -0.00138
Cl14 0.00141 -0.00087 0.00178
Cl15 0.00047 0.00024 0.00018
Cl16 -0.00063 -0.00002 0.00015
Cl17 0.00049 0.00105 -0.00008
Cl18 -0.00001 0.00012 -0.00001
Cl19 0.00100 -0.00274 -0.00036
Cl20 0.00089 -0.00156 0.00052
Cl21 0.00069 0.00093 0.00002
Cl22 0.00022 0.00063 -0.00077
Cl23 -0.00065 0.00006 -0.00107
Cl24 0.00021 0.00016 0.00000
Cl25 0.00019 0.00029 0.00099
Cl26 -0.00029 0.00007 0.00065
Cl27 0.00115 -0.00021 0.00035
Cl28 0.00023 0.00014 0.00068
Cl29 0.00028 0.00246 0.00008
Cl30 -0.00135 0.00225 -0.00075
Cl31 -0.00050 0.00010 0.00011
Cl32 -0.00026 -0.00043 -0.00046
Cl33 -0.00003 -0.00076 -0.00052
Cl34 0.00048 -0.00004 -0.00030
Cl35 0.00350 0.00714 0.00009
Cl36 0.00023 0.00010 0.00034
Ca1 -0.00300 0.00024 -0.00099
Ca2 0.00298 0.00135 0.00260
Ca3 -0.00189 -0.00008 0.00151
Ca4 0.00296 0.00105 0.00399
Rb1 -0.00068 0.00007 -0.00007
Rb2 -0.00053 0.00174 -0.00032
Rb3 0.00003 0.00128 -0.00095
Rb4 -0.00741 -0.02585 0.00186
Rb5 0.00106 -0.00048 0.00126
Rb6 -0.00015 -0.00200 -0.00146
Rb7 -0.00048 0.00048 -0.00001
Rb8 -0.00041 0.00058 0.00024
Rb9 -0.00102 0.00250 -0.00030
Rb10 0.00030 -0.00043 -0.00056
Rb11 -0.00089 -0.00178 -0.00045
Rb12 0.00050 0.00025 -0.00025
Sr1 0.00293 0.00136 -0.00342
Sr2 -0.00053 -0.00066 0.00064
Sr3 0.00375 0.00093 -0.00318
Sr4 -0.00052 0.00098 -0.00034
Cd1 0.00086 -0.00083 0.00026
Cd2 0.00026 -0.00128 0.00020
Cd3 -0.00216 0.00016 -0.00181
Cd4 -0.00235 0.00094 0.00107

Rb4 moved by -0.00645 -0.01354 0.00000; energy -133003.391862
Cl1 -0.00019 0.00195 0.00012
Cl2 0.00033 0.00191 0.00035
Cl3 0.00020 0.00018 -0.00038
Cl4 -0.00030 -0.00054 0.00068
Cl5 -0.00179 -0.00298 -0.00196
Cl6 -0.00049 -0.00075 0.00027
Cl7 0.00000 0.00120 -0.00039
Cl8 -0.00124 -0.00446 0.00300
Cl9 0.00238 0.00108 0.00026
Cl10 -0.00067 0.00041 -0.00015
Cl11 -0.00088 -0.00182 -0.00032
Cl12 0.00059 -0.00154 0.00016
Cl13 -0.00074 0.00070 0.00155
Cl14 0.00015 0.00040 -0.00118
Cl15 0.00027 0.00004 0.00060
Cl16 -0.00031 0.00008 -0.00116
Cl17 0.00100 -0.00320 -0.00007
Cl18 -0.00006 0.00008 0.00022
Cl19 0.00010 -0.00003 -0.00046
Cl20 0.00000 0.00113 0.00053
Cl21 0.00067 0.00153 0.00002
Cl22 0.00049 0.00083 0.00064
Cl23 0.00066 0.00001 -0.00053
Cl24 0.00027 0.00019 0.00008
Cl25 -0.00029 0.00001 -0.00008
Cl26 0.00099 -0.00009 0.00022
Cl27 -0.00060 -0.00017 0.00040
Cl28 0.00023 -0.00035 0.00079
Cl29 0.00009 -0.00260 -0.00086
Cl30 -0.00170 -0.00303 0.00001
Cl31 0.00067 0.00026 0.00071
Cl32 0.00084 -0.00035 -0.00103
Cl33 0.00042 -0.00057 0.00077
Cl34 0.00022 -0.00023 -0.00063
Cl35 -0.00520 -0.00671 0.00008
Cl36 0.00027 0.00006 0.00010
Ca1 0.00029 0.00114 0.00269
Ca2 -0.00220 -0.00224 -0.00348
Ca3 0.00114 0.00062 -0.00202
Ca4 -0.00191 -0.00173 -0.00365
Rb1 -0.00078 -0.00086 0.00025
Rb2 -0.00047 0.00083 -0.00011
Rb3 0.00032 -0.00276 -0.00093
Rb4 0.00862 0.02501 -0.00014
Rb5 0.00052 0.00004 0.00123
Rb6 0.00036 -0.00066 -0.00149
Rb7 -0.00038 -0.00044 -0.00030
Rb8 -0.00046 -0.00037 -0.00021
Rb9 -0.00074 -0.00175 -0.00022
Rb10 -0.00258 0.00199 -0.00047
Rb11 -0.00039 -0.00045 -0.00053
Rb12 0.00000 0.00077 -0.00026
Sr1 -0.00213 -0.00218 0.00278
Sr2 -0.00055 -0.00072 0.00043
Sr3 -0.00129 -0.00233 0.00450
Sr4 -0.00043 0.00092 -0.00069
Cd1 0.00080 -0.00076 0.00033
Cd2 0.00038 -0.00121 0.00050
Cd3 0.00299 0.00201 0.00077
Cd4 0.00254 0.00249 -0.00136

Rb4 moved by 0.00473 0.00002 0.01423; energy -133003.391959
Cl1 -0.00070 -0.00014 0.00044
Cl2 -0.00001 0.00008 0.00032
Cl3 0.00020 -0.00016 -0.00090
Cl4 0.00005 -0.00053 -0.00109
Cl5 0.00086 0.00257 0.00248
Cl6 -0.00043 -0.00077 -0.00024
Cl7 0.00010 0.00131 -0.00064
Cl8 0.00019 -0.00273 0.00367
Cl9 -0.00016 -0.00103 0.00242
Cl10 -0.00059 0.00085 -0.00073
Cl11 -0.00113 0.00039 0.00016
Cl12 0.00159 0.00026 0.00104
Cl13 0.00036 -0.00154 -0.00079
Cl14 0.00116 0.00141 -0.00064
Cl15 0.00046 0.00002 -0.00039
Cl16 -0.00043 0.00014 -0.00120
Cl17 0.00125 -0.00130 0.00258
Cl18 0.00000 0.00004 -0.00049
Cl19 0.00066 -0.00124 -0.00014
Cl20 0.00035 0.00010 0.00080
Cl21 0.00069 0.00123 -0.00048
Cl22 0.00022 0.00034 -0.00124
Cl23 -0.00048 -0.00038 -0.00068
Cl24 0.00016 0.00017 -0.00051
Cl25 -0.00014 0.00054 -0.00092
Cl26 0.00010 0.00043 0.00049
Cl27 -0.00004 0.00033 0.00301
Cl28 0.00015 -0.00013 0.00003
Cl29 0.00105 -0.00026 0.00037
Cl30 -0.00206 0.00005 0.00017
Cl31 -0.00032 -0.00021 0.00086
Cl32 -0.00017 0.00001 -0.00019
Cl33 0.00003 -0.00098 -0.00086
Cl34 0.00017 0.00019 -0.00144
Cl35 0.00050 0.00164 0.00257
Cl36 0.00032 0.00015 -0.00039
Ca1 0.00057 -0.00255 0.00100
Ca2 0.00253 0.00289 0.00026
Ca3 -0.00159 0.00173 -0.00127
Ca4 0.00238 0.00265 0.00059
Rb1 -0.00074 -0.00054 0.00057
Rb2 -0.00051 0.00107 0.00034
Rb3 0.00021 -0.00083 -0.00228
Rb4 -0.00459 -0.00010 -0.01305
Rb5 0.00104 -0.00021 0.00214
Rb6 -0.00012 -0.00135 0.00029
Rb7 -0.00043 0.00021 0.00043
Rb8 -0.00041 0.00028 0.00049
Rb9 -0.00096 0.00044 -0.00109
Rb10 -0.00002 0.00075 -0.00234
Rb11 -0.00091 -0.00107 0.00128
Rb12 0.00044 0.00051 0.00064
Sr1 -0.00147 -0.00182 -0.00065
Sr2 -0.00035 -0.00067 0.00221
Sr3 -0.00015 -0.00217 -0.00037
Sr4 -0.00044 0.00099 0.00101
Cd1 0.00073 -0.00080 0.00182
Cd2 0.00015 -0.00128 0.00164
Cd3 0.00245 -0.00186 -0.00028
Cd4 -0.00177 0.00291 -0.00088

Rb4 moved by -0.00473 -0.00002 -0.01423; energy -133003.391932
Cl1 -0.00049 0.00071 -0.00003
Cl2 -0.00011 0.00039 -0.00002
Cl3 0.00020 -0.00010 0.00012
Cl4 -0.00023 -0.00024 0.00136
Cl5 -0.00143 -0.00155 -0.00294
Cl6 -0.00049 -0.00075 0.00082
Cl7 -0.00025 0.00100 0.00123
Cl8 -0.00010 0.00394 -0.00316
Cl9 0.00078 0.00018 -0.00185
Cl10 -0.00074 0.00075 0.00047
Cl11 -0.00028 0.00028 -0.00103
Cl12 -0.00057 0.00074 0.00007
Cl13 -0.00058 0.00163 0.00094
Cl14 0.00042 -0.00186 0.00125
Cl15 0.00028 0.00026 0.00118
Cl16 -0.00051 -0.00009 0.00020
Cl17 0.00017 -0.00075 -0.00273
Cl18 -0.00008 0.00017 0.00071
Cl19 0.00045 -0.00153 -0.00068
Cl20 0.00053 -0.00052 0.00023
Cl21 0.00067 0.00122 0.00052
Cl22 0.00049 0.00112 0.00112
Cl23 0.00049 0.00046 -0.00092
Cl24 0.00031 0.00018 0.00059
Cl25 0.00005 -0.00024 0.00183
Cl26 0.00060 -0.00046 0.00038
Cl27 0.00059 -0.00071 -0.00227
Cl28 0.00031 -0.00008 0.00143
Cl29 -0.00068 0.00013 -0.00112
Cl30 -0.00110 -0.00083 -0.00103
Cl31 0.00049 0.00058 -0.00005
Cl32 0.00075 -0.00078 -0.00129
Cl33 0.00035 -0.00036 0.00111
Cl34 0.00052 -0.00045 0.00051
Cl35 -0.00181 -0.00064 -0.00238
Cl36 0.00018 0.00002 0.00083
Ca1 -0.00326 0.00388 0.00069
Ca2 -0.00175 -0.00374 -0.00119
Ca3 0.00084 -0.00120 0.00078
Ca4 -0.00132 -0.00335 -0.00019
Rb1 -0.00072 -0.00025 -0.00038
Rb2 -0.00049 0.00149 -0.00077
Rb3 0.00015 -0.00065 0.00040
Rb4 0.00538 -0.00125 0.01470
Rb5 0.00055 -0.00022 0.00037
Rb6 0.00033 -0.00132 -0.00327
Rb7 -0.00043 -0.00017 -0.00074
Rb8 -0.00045 -0.00006 -0.00046
Rb9 -0.00081 0.00032 0.00057
Rb10 -0.00226 0.00081 0.00131
Rb11 -0.00038 -0.00116 -0.00225
Rb12 0.00005 0.00050 -0.00115
Sr1 0.00226 0.00099 0.00006
Sr2 -0.00073 -0.00071 -0.00114
Sr3 0.00263 0.00078 0.00162
Sr4 -0.00051 0.00091 -0.00203
Cd1 0.00093 -0.00078 -0.00123
Cd2 0.00049 -0.00121 -0.00094
Cd3 -0.00162 0.00407 -0.00076
Cd4 0.00197 0.00053 0.00058

Rb5 moved by 0.01500 0.00000 0.00000; energy -133003.391979
Cl1 -0.00058 0.00109 0.00022
Cl2 -0.00005 0.00023 0.00015
Cl3 0.00022 -0.00086 -0.00037
Cl4 -0.00106 -0.00203 0.00012
Cl5 -0.00142 0.00040 -0.00022
Cl6 0.00108 -0.00075 0.00035
Cl7 0.00002 0.00091 0.00000
Cl8 0.00002 0.00053 0.00031
Cl9 0.00041 -0.00016 -0.00014
Cl10 -0.00052 0.00069 -0.00097
Cl11 -0.00123 0.00043 -0.00189
Cl12 0.00051 0.00050 0.00044
Cl13 -0.00009 0.00003 0.00006
Cl14 -0.00048 -0.00026 0.00034
Cl15 0.00032 0.00036 0.00003
Cl16 0.00285 -0.00378 -0.00067
Cl17 0.00063 -0.00126 -0.00057
Cl18 0.00131 0.00012 0.00006
Cl19 0.00056 -0.00213 -0.00045
Cl20 0.00044 -0.00023 0.00051
Cl21 0.00066 0.00201 -0.00009
Cl22 -0.00098 0.00245 0.00002
Cl23 0.00190 0.00012 -0.00086
Cl24 -0.00074 0.00008 -0.00005
Cl25 0.00002 0.00034 0.00082
Cl26 0.00034 -0.00001 0.00043
Cl27 0.00035 -0.00044 0.00069
Cl28 -0.00041 0.00006 0.00235
Cl29 0.00070 -0.00073 0.00020
Cl30 -0.00152 -0.00038 -0.00026
Cl31 0.00009 0.00018 0.00038
Cl32 0.00150 -0.00044 -0.00085
Cl33 0.00009 -0.00086 0.00058
Cl34 0.00296 0.00232 -0.00040
Cl35 -0.00076 0.00068 0.00053
Cl36 -0.00116 0.00018 0.00024
Ca1 -0.00041 0.00302 0.00288
Ca2 0.00079 -0.00323 0.00148
Ca3 -0.00046 0.00027 0.00015
Ca4 0.00042 -0.00034 -0.00012
Rb1 -0.00069 -0.00039 0.00013
Rb2 -0.00044 0.00133 -0.00028
Rb3 0.00017 -0.00068 -0.00092
Rb4 0.00110 -0.00054 0.00086
Rb5 -0.01111 0.00166 0.00165
Rb6 -0.00053 -0.00132 -0.00149
Rb7 -0.00045 0.00001 -0.00011
Rb8 -0.00060 0.00017 -0.00004
Rb9 -0.00087 0.00039 -0.00024
Rb10 -0.00181 0.00075 -0.00050
Rb11 0.00265 -0.00111 -0.00052
Rb12 0.00091 0.00050 -0.00022
Sr1 0.00047 -0.00042 0.00005
Sr2 -0.00025 -0.00326 -0.00128
Sr3 0.00222 -0.00338 -0.00164
Sr4 0.00047 0.00335 -0.00262
Cd1 0.00086 0.00172 0.00199
Cd2 0.00101 -0.00333 0.00236
Cd3 0.00052 0.00108 -0.00084
Cd4 0.00008 0.00440 -0.00177

Rb5 moved by -0.01500 0.00000 0.00000; energy -133003.391955
Cl1 -0.00061 -0.00052 0.00018
Cl2 -0.00006 0.00025 0.00016
Cl3 0.00019 0.00060 -0.00042
Cl4 0.00089 0.00125 0.00015
Cl5 0.00085 0.00050 -0.00031
Cl6 -0.00199 -0.00082 0.00020
Cl7 -0.00016 0.00141 0.00059
Cl8 0.00007 0.00052 0.00029
Cl9 0.00020 -0.00069 0.00071
Cl10 -0.00074 0.00091 0.00076
Cl11 -0.00036 0.00023 0.00086
Cl12 0.00050 0.00049 0.00071
Cl13 -0.00012 0.00005 0.00010
Cl14 0.00206 -0.00019 0.00027
Cl15 0.00042 -0.00008 0.00076
Cl16 -0.00371 0.00366 -0.00032
Cl17 0.00080 -0.00079 0.00043
Cl18 -0.00138 0.00008 0.00016
Cl19 0.00055 -0.00064 -0.00037
Cl20 0.00045 -0.00020 0.00054
Cl21 0.00071 0.00044 0.00013
Cl22 0.00168 -0.00100 -0.00014
Cl23 -0.00188 -0.00006 -0.00072
Cl24 0.00121 0.00027 0.00013
Cl25 -0.00013 -0.00004 0.00009
Cl26 0.00035 -0.00002 0.00044
Cl27 0.00021 0.00005 0.00006
Cl28 0.00082 -0.00027 -0.00087
Cl29 -0.00023 0.00060 -0.00106
Cl30 -0.00152 -0.00040 -0.00047
Cl31 0.00007 0.00018 0.00043
Cl32 -0.00093 -0.00034 -0.00064
Cl33 0.00029 -0.00047 -0.00034
Cl34 -0.00234 -0.00273 -0.00053
Cl35 -0.00056 0.00031 -0.00035
Cl36 0.00166 -0.00001 0.00020
Ca1 -0.00229 -0.00167 -0.00118
Ca2 -0.00001 0.00236 -0.00242
Ca3 -0.00029 0.00025 -0.00067
Ca4 0.00066 -0.00033 0.00051
Rb1 -0.00077 -0.00040 0.00006
Rb2 -0.00056 0.00124 -0.00016
Rb3 0.00019 -0.00081 -0.00096
Rb4 -0.00030 -0.00048 0.00080
Rb5 0.01264 -0.00166 0.00089
Rb6 0.00073 -0.00134 -0.00148
Rb7 -0.00041 0.00002 -0.00020
Rb8 -0.00026 0.00005 0.00007
Rb9 -0.00090 0.00037 -0.00027
Rb10 -0.00047 0.00081 -0.00052
Rb11 -0.00392 -0.00112 -0.00045
Rb12 -0.00042 0.00052 -0.00029
Sr1 0.00032 -0.00041 -0.00065
Sr2 -0.00081 0.00190 0.00236
Sr3 0.00026 0.00197 0.00290
Sr4 -0.00142 -0.00147 0.00161
Cd1 0.00078 -0.00330 -0.00139
Cd2 -0.00039 0.00083 -0.00166
Cd3 0.00032 0.00110 -0.00021
Cd4 0.00009 -0.00095 0.00147

Rb5 moved by 0.00645 0.01354 0.00000; energy -133003.391859
Cl1 -0.00016 -0.00072 0.00014
Cl2 -0.00006 -0.00003 0.00015
Cl3 -0.00024 -0.00214 -0.00039
Cl4 -0.00190 -0.00173 0.00013
Cl5 -0.00064 0.00043 0.00004
Cl6 -0.00039 0.00623 0.00463
Cl7 -0.00025 0.00109 -0.00050
Cl8 -0.00001 0.00051 0.00029
Cl9 0.00053 -0.00027 0.00063
Cl10 -0.00067 0.00325 -0.00046
Cl11 -0.00095 0.00248 -0.00118
Cl12 0.00050 0.00077 0.00052
Cl13 -0.00010 0.00005 0.00018
Cl14 0.00016 -0.00032 0.00003
Cl15 0.00046 0.00025 0.00049
Cl16 -0.00205 0.00412 -0.00017
Cl17 0.00051 -0.00117 -0.00069
Cl18 0.00068 -0.00045 0.00143
Cl19 0.00011 -0.00345 -0.00047
Cl20 0.00044 -0.00056 0.00054
Cl21 0.00106 0.00000 0.00014
Cl22 0.00124 0.00078 -0.00007
Cl23 0.00010 0.00481 -0.00354
Cl24 -0.00001 0.00018 -0.00026
Cl25 0.00010 0.00024 0.00012
Cl26 0.00038 -0.00002 0.00048
Cl27 0.00012 -0.00029 0.00122
Cl28 -0.00002 0.00190 0.00156
Cl29 0.00037 0.00198 -0.00027
Cl30 -0.00152 -0.00005 -0.00030
Cl31 0.00008 0.00019 0.00028
Cl32 0.00071 -0.00110 -0.00225
Cl33 0.00002 -0.00073 0.00074
Cl34 0.00343 0.00490 -0.00049
Cl35 -0.00055 0.00059 -0.00013
Cl36 -0.00015 0.00008 0.00053
Ca1 0.00097 0.00234 0.00442
Ca2 -0.00188 -0.00120 -0.00166
Ca3 -0.00040 0.00029 -0.00010
Ca4 0.00048 -0.00036 0.00005
Rb1 -0.00077 0.00006 0.00024
Rb2 -0.00049 0.00344 -0.00023
Rb3 0.00022 -0.00022 -0.00083
Rb4 0.00073 -0.00080 0.00084
Rb5 -0.00267 -0.02793 -0.00045
Rb6 -0.00018 -0.00201 -0.00148
Rb7 -0.00040 0.00047 -0.00028
Rb8 -0.00046 0.00217 0.00003
Rb9 -0.00089 0.00088 -0.00047
Rb10 -0.00146 0.00008 -0.00055
Rb11 0.00078 -0.00237 -0.00047
Rb12 0.00054 0.00022 -0.00027
Sr1 0.00045 -0.00042 -0.00012
Sr2 -0.00274 -0.00111 0.00183
Sr3 -0.00063 -0.00099 0.00262
Sr4 0.00189 0.00284 -0.00411
Cd1 0.00358 0.00047 0.00319
Cd2 -0.00116 -0.00202 -0.00165
Cd3 0.00048 0.00107 -0.00079
Cd4 0.00268 0.00332 -0.00289

Rb5 moved by -0.00645 -0.01354 0.00000; energy -133003.391854
Cl1 -0.00103 0.00129 0.00026
Cl2 -0.00006 0.00051 0.00015
Cl3 0.00065 0.00188 -0.00040
Cl4 0.00171 0.00096 0.00014
Cl5 0.00007 0.00047 -0.00057
Cl6 -0.00054 -0.00743 -0.00378
Cl7 0.00010 0.00122 0.00109
Cl8 0.00010 0.00054 0.00031
Cl9 0.00008 -0.00058 -0.00006
Cl10 -0.00065 -0.00164 0.00022
Cl11 -0.00060 -0.00183 0.00018
Cl12 0.00051 0.00022 0.00063
Cl13 -0.00011 0.00002 -0.00003
Cl14 0.00142 -0.00014 0.00058
Cl15 0.00027 0.00003 0.00030
Cl16 0.00122 -0.00419 -0.00082
Cl17 0.00092 -0.00088 0.00055
Cl18 -0.00076 0.00066 -0.00122
Cl19 0.00100 0.00068 -0.00034
Cl20 0.00045 0.00014 0.00050
Cl21 0.00031 0.00245 -0.00010
Cl22 -0.00053 0.00070 -0.00006
Cl23 -0.00010 -0.00448 0.00174
Cl24 0.00048 0.00018 0.00034
Cl25 -0.00020 0.00007 0.00079
Cl26 0.00032 -0.00001 0.00039
Cl27 0.00043 -0.00009 -0.00047
Cl28 0.00046 -0.00213 -0.00010
Cl29 0.00004 -0.00209 -0.00054
Cl30 -0.00152 -0.00073 -0.00044
Cl31 0.00008 0.00017 0.00053
Cl32 -0.00015 0.00032 0.00077
Cl33 0.00037 -0.00061 -0.00050
Cl34 -0.00306 -0.00565 -0.00045
Cl35 -0.00077 0.00039 0.00031
Cl36 0.00066 0.00008 -0.00009
Ca1 -0.00370 -0.00097 -0.00275
Ca2 0.00265 0.00031 0.00074
Ca3 -0.00035 0.00024 -0.00041
Ca4 0.00060 -0.00031 0.00034
Rb1 -0.00069 -0.00085 -0.00006
Rb2 -0.00052 -0.00086 -0.00021
Rb3 0.00013 -0.00126 -0.00105
Rb4 0.00007 -0.00022 0.00083
Rb5 0.00456 0.02753 0.00288
Rb6 0.00039 -0.00065 -0.00148
Rb7 -0.00047 -0.00044 -0.00002
Rb8 -0.00040 -0.00196 0.00000
Rb9 -0.00088 -0.00012 -0.00005
Rb10 -0.00082 0.00148 -0.00047
Rb11 -0.00207 0.00014 -0.00051
Rb12 -0.00005 0.00080 -0.00025
Sr1 0.00034 -0.00041 -0.00049
Sr2 0.00166 -0.00028 -0.00076
Sr3 0.00311 -0.00038 -0.00134
Sr4 -0.00287 -0.00095 0.00313
Cd1 -0.00191 -0.00206 -0.00257
Cd2 0.00179 -0.00046 0.00234
Cd3 0.00036 0.00111 -0.00026
Cd4 -0.00248 0.00012 0.00257

Rb5 moved by 0.00473 0.00002 0.01423; energy -133003.391972
Cl1 -0.00071 0.00071 0.00051
Cl2 -0.00006 0.00023 -0.00034
Cl3 0.00006 -0.00048 -0.00011
Cl4 -0.00041 -0.00096 0.00284
Cl5 -0.00072 0.00085 -0.00012
Cl6 -0.00041 0.00418 0.00474
Cl7 -0.00017 0.00078 -0.00104
Cl8 0.00008 0.00053 -0.00023
Cl9 0.00017 -0.00006 -0.00087
Cl10 -0.00143 0.00091 0.00003
Cl11 -0.00221 0.00022 -0.00100
Cl12 0.00044 0.00050 -0.00012
Cl13 -0.00009 0.00010 -0.00053
Cl14 0.00033 -0.00060 0.00087
Cl15 0.00021 0.00045 -0.00075
Cl16 0.00093 -0.00158 0.00196
Cl17 0.00058 -0.00130 -0.00106
Cl18 0.00012 0.00154 -0.00065
Cl19 0.00067 -0.00150 -0.00016
Cl20 0.00043 -0.00015 -0.00001
Cl21 0.00071 0.00126 0.00019
Cl22 -0.00011 0.00133 0.00201
Cl23 0.00114 -0.00290 0.00253
Cl24 0.00004 -0.00023 0.00010
Cl25 0.00012 0.00000 -0.00046
Cl26 0.00027 -0.00002 -0.00011
Cl27 0.00042 -0.00002 -0.00086
Cl28 0.00153 0.00005 0.00099
Cl29 0.00096 0.00015 0.00051
Cl30 -0.00144 -0.00043 -0.00097
Cl31 0.00006 0.00012 -0.00022
Cl32 0.00054 -0.00198 -0.00162
Cl33 0.00022 -0.00054 -0.00053
Cl34 0.00127 0.00071 0.00198
Cl35 -0.00062 0.00036 -0.00053
Cl36 -0.00019 0.00048 0.00066
Ca1 0.00038 0.00350 0.00104
Ca2 0.00251 -0.00350 0.00013
Ca3 -0.00033 0.00023 0.00130
Ca4 0.00042 -0.00028 0.00145
Rb1 -0.00073 -0.00029 0.00057
Rb2 -0.00046 0.00131 -0.00158
Rb3 0.00018 -0.00054 -0.00040
Rb4 0.00063 -0.00051 0.00172
Rb5 -0.00261 -0.00187 -0.01242
Rb6 -0.00013 -0.00132 0.00026
Rb7 -0.00043 -0.00018 0.00043
Rb8 -0.00053 0.00009 -0.00080
Rb9 -0.00086 0.00021 0.00021
Rb10 -0.00137 0.00074 0.00126
Rb11 0.00044 -0.00108 -0.00224
Rb12 0.00049 0.00052 0.00064
Sr1 0.00059 -0.00041 0.00136
Sr2 -0.00231 0.00057 0.00018
Sr3 -0.00022 0.00096 -0.00053
Sr4 -0.00158 -0.00047 -0.00156
Cd1 0.00297 0.00207 0.00065
Cd2 0.00182 -0.00391 0.00058
Cd3 0.00032 0.00108 0.00100
Cd4 -0.00191 0.00040 -0.00090

Rb5 moved by -0.00473 -0.00002 -0.01423; energy -133003.391929
Cl1 -0.00049 -0.00014 -0.00011
Cl2 -0.00005 0.00025 0.00064
Cl3 0.00035 0.00021 -0.00067
Cl4 0.00023 0.00019 -0.00256
Cl5 0.00016 0.00004 -0.00041
Cl6 -0.00051 -0.00550 -0.00406
Cl7 0.00002 0.00153 0.00163
Cl8 0.00000 0.00052 0.00082
Cl9 0.00044 -0.00079 0.00143
Cl10 0.00019 0.00070 -0.00018
Cl11 0.00061 0.00045 -0.00007
Cl12 0.00057 0.00050 0.00128
Cl13 -0.00012 -0.00003 0.00068
Cl14 0.00125 0.00014 -0.00027
Cl15 0.00053 -0.00017 0.00153
Cl16 -0.00186 0.00162 -0.00297
Cl17 0.00085 -0.00074 0.00091
Cl18 -0.00018 -0.00133 0.00087
Cl19 0.00043 -0.00127 -0.00066
Cl20 0.00046 -0.00027 0.00105
Cl21 0.00065 0.00120 -0.00014
Cl22 0.00081 0.00014 -0.00214
Cl23 -0.00112 0.00313 -0.00421
Cl24 0.00043 0.00058 -0.00002
Cl25 -0.00022 0.00030 0.00138
Cl26 0.00042 -0.00001 0.00099
Cl27 0.00013 -0.00037 0.00161
Cl28 -0.00108 -0.00025 0.00050
Cl29 -0.00053 -0.00028 -0.00134
Cl30 -0.00161 -0.00034 0.00024
Cl31 0.00010 0.00025 0.00103
Cl32 0.00003 0.00122 0.00013
Cl33 0.00016 -0.00080 0.00078
Cl34 -0.00057 -0.00098 -0.00291
Cl35 -0.00070 0.00063 0.00071
Cl36 0.00069 -0.00031 -0.00022
Ca1 -0.00310 -0.00217 0.00068
Ca2 -0.00176 0.00265 -0.00106
Ca3 -0.00043 0.00030 -0.00181
Ca4 0.00065 -0.00039 -0.00106
Rb1 -0.00073 -0.00050 -0.00039
Rb2 -0.00054 0.00126 0.00115
Rb3 0.00017 -0.00095 -0.00148
Rb4 0.00017 -0.00051 -0.00006
Rb5 0.00417 0.00102 0.01490
Rb6 0.00033 -0.00135 -0.00320
Rb7 -0.00044 0.00021 -0.00073
Rb8 -0.00034 0.00013 0.00084
Rb9 -0.00090 0.00055 -0.00072
Rb10 -0.00091 0.00082 -0.00231
Rb11 -0.00172 -0.00115 0.00126
Rb12 0.00001 0.00050 -0.00116
Sr1 0.00020 -0.00041 -0.00197
Sr2 0.00123 -0.00195 0.00088
Sr3 0.00271 -0.00234 0.00183
Sr4 0.00062 0.00237 0.00051
Cd1 -0.00131 -0.00363 -0.00006
Cd2 -0.00118 0.00139 0.00010
Cd3 0.00051 0.00111 -0.00204
Cd4 0.00211 0.00304 0.00063

Rb6 moved by 0.01500 0.00000 0.00000; energy -133003.391965
Cl1 -0.00059 0.00030 0.00020
Cl2 -0.00004 -0.00056 0.00010
Cl3 0.00017 -0.00092 -0.00027
Cl4 -0.00013 -0.00059 0.00055
Cl5 -0.00028 0.00045 -0.00023
Cl6 0.00094 -0.00078 0.00035
Cl7 0.00335 0.00502 0.00047
Cl8 0.00142 0.00055 0.00038
Cl9 0.00022 -0.00063 -0.00017
Cl10 -0.00068 0.00084 0.00085
Cl11 -0.00077 0.00033 -0.00060
Cl12 0.00064 0.00073 -0.00038
Cl13 0.00166 0.00000 0.00008
Cl14 0.00076 -0.00024 0.00033
Cl15 -0.00071 0.00180 0.00062
Cl16 -0.00039 0.00028 -0.00019
Cl17 0.00081 -0.00077 -0.00043
Cl18 0.00159 -0.00010 -0.00010
Cl19 0.00055 -0.00138 -0.00037
Cl20 0.00042 0.00060 0.00061
Cl21 0.00070 0.00197 -0.00002
Cl22 0.00028 0.00094 -0.00052
Cl23 0.00001 0.00004 -0.00076
Cl24 -0.00120 0.00009 0.00001
Cl25 0.00266 -0.00255 0.00070
Cl26 -0.00113 0.00004 0.00039
Cl27 0.00023 0.00002 0.00079
Cl28 0.00004 -0.00025 -0.00047
Cl29 0.00020 -0.00007 -0.00026
Cl30 -0.00184 -0.00008 0.00097
Cl31 -0.00081 0.00022 0.00041
Cl32 0.00026 -0.00039 -0.00074
Cl33 -0.00113 -0.00241 0.00010
Cl34 0.00045 -0.00034 -0.00082
Cl35 -0.00054 0.00026 0.00049
Cl36 -0.00075 0.00015 0.00030
Ca1 -0.00126 0.00068 0.00112
Ca2 0.00027 -0.00044 -0.00014
Ca3 -0.00019 -0.00251 0.00145
Ca4 0.00085 0.00225 -0.00169
Rb1 -0.00094 -0.00039 0.00019
Rb2 -0.00052 0.00130 -0.00027
Rb3 0.00015 -0.00080 -0.00099
Rb4 -0.00026 -0.00047 0.00081
Rb5 0.00016 -0.00023 0.00122
Rb6 -0.01230 -0.00282 -0.00259
Rb7 -0.00031 -0.00007 -0.00005
Rb8 -0.00040 0.00010 -0.00003
Rb9 -0.00085 0.00037 -0.00029
Rb10 -0.00045 0.00080 -0.00054
Rb11 0.00004 -0.00111 -0.00052
Rb12 0.00353 0.00050 -0.00025
Sr1 0.00140 0.00233 0.00198
Sr2 0.00041 -0.00338 0.00273
Sr3 0.00132 -0.00069 0.00029
Sr4 -0.00021 0.00374 0.00135
Cd1 0.00155 0.00132 -0.00179
Cd2 0.00042 -0.00368 -0.00127
Cd3 0.00118 -0.00104 -0.00252
Cd4 0.00001 0.00172 -0.00061

Rb6 moved by -0.01500 0.00000 0.00000; energy -133003.391962
Cl1 -0.00060 0.00027 0.00020
Cl2 -0.00008 0.00104 0.00020
Cl3 0.00023 0.00066 -0.00052
Cl4 -0.00005 -0.00018 -0.00028
Cl5 -0.00029 0.00045 -0.00031
Cl6 -0.00185 -0.00074 0.00022
Cl7 -0.00341 -0.00252 0.00011
Cl8 -0.00134 0.00050 0.00022
Cl9 0.00039 -0.00022 0.00073
Cl10 -0.00059 0.00076 -0.00115
Cl11 -0.00077 0.00034 -0.00039
Cl12 0.00044 0.00026 0.00159
Cl13 -0.00187 0.00011 0.00006
Cl14 0.00081 -0.00023 0.00028
Cl15 0.00145 -0.00150 0.00017
Cl16 -0.00055 -0.00023 -0.00082
Cl17 0.00062 -0.00128 0.00028
Cl18 -0.00166 0.00034 0.00033
Cl19 0.00055 -0.00139 -0.00045
Cl20 0.00047 -0.00102 0.00043
Cl21 0.00067 0.00048 0.00006
Cl22 0.00044 0.00052 0.00040
Cl23 0.00000 0.00003 -0.00084
Cl24 0.00167 0.00026 0.00007
Cl25 -0.00284 0.00301 0.00022
Cl26 0.00183 -0.00007 0.00048
Cl27 0.00032 -0.00041 -0.00004
Cl28 0.00035 0.00005 0.00188
Cl29 0.00019 -0.00006 -0.00053
Cl30 -0.00125 -0.00069 -0.00167
Cl31 0.00097 0.00015 0.00040
Cl32 0.00031 -0.00039 -0.00075
Cl33 0.00151 0.00109 0.00014
Cl34 0.00024 0.00008 -0.00011
Cl35 -0.00077 0.00073 -0.00030
Cl36 0.00125 0.00002 0.00014
Ca1 -0.00145 0.00068 0.00058
Ca2 0.00049 -0.00044 -0.00079
Ca3 -0.00058 0.00302 -0.00195
Ca4 0.00025 -0.00293 0.00209
Rb1 -0.00052 -0.00040 0.00000
Rb2 -0.00047 0.00127 -0.00016
Rb3 0.00020 -0.00069 -0.00089
Rb4 0.00107 -0.00054 0.00085
Rb5 0.00142 -0.00021 0.00129
Rb6 0.01247 -0.00029 -0.00037
Rb7 -0.00055 0.00011 -0.00026
Rb8 -0.00047 0.00012 0.00007
Rb9 -0.00092 0.00039 -0.00023
Rb10 -0.00183 0.00075 -0.00049
Rb11 -0.00133 -0.00112 -0.00046
Rb12 -0.00304 0.00052 -0.00026
Sr1 -0.00062 -0.00314 -0.00258
Sr2 -0.00149 0.00203 -0.00167
Sr3 0.00117 -0.00070 0.00098
Sr4 -0.00072 -0.00186 -0.00239
Cd1 0.00010 -0.00289 0.00238
Cd2 0.00019 0.00118 0.00195
Cd3 -0.00033 0.00324 0.00148
Cd4 0.00018 0.00172 0.00033

Rb6 moved by 0.00645 0.01354 0.00000; energy -133003.391819
Cl1 -0.00059 0.00003 0.00020
Cl2 -0.00049 -0.00151 0.00007
Cl3 -0.00020 -0.00205 -0.00019
Cl4 -0.00023 -0.00045 0.00058
Cl5 -0.00028 0.00046 -0.00034
Cl6 -0.00004 -0.00133 0.00174
Cl7 0.00463 0.00867 0.00074
Cl8 0.00085 -0.00009 -0.00105
Cl9 0.00013 -0.00050 -0.00033
Cl10 -0.00064 0.00326 0.00034
Cl11 -0.00077 0.00059 -0.00054
Cl12 0.00063 0.00281 0.00007
Cl13 0.00076 0.00523 -0.00287
Cl14 0.00079 -0.00025 0.00033
Cl15 0.00127 0.00016 0.00040
Cl16 -0.00024 0.00019 -0.00108
Cl17 0.00092 -0.00094 0.00036
Cl18 0.00119 0.00609 0.00340
Cl19 0.00055 -0.00170 -0.00039
Cl20 0.00087 -0.00156 0.00049
Cl21 0.00114 -0.00011 0.00002
Cl22 0.00046 0.00083 0.00012
Cl23 0.00001 0.00005 -0.00070
Cl24 -0.00057 0.00010 0.00035
Cl25 -0.00111 0.00330 0.00015
Cl26 -0.00010 -0.00003 0.00010
Cl27 0.00038 -0.00011 0.00025
Cl28 0.00010 0.00188 0.00034
Cl29 0.00020 0.00026 -0.00034
Cl30 -0.00173 0.00197 0.00018
Cl31 -0.00031 0.00019 0.00075
Cl32 0.00027 -0.00040 -0.00076
Cl33 -0.00183 -0.00213 0.00010
Cl34 0.00027 -0.00023 -0.00112
Cl35 -0.00077 0.00044 0.00084
Cl36 -0.00035 0.00015 -0.00002
Ca1 -0.00131 0.00070 0.00094
Ca2 0.00033 -0.00044 -0.00031
Ca3 -0.00293 -0.00022 -0.00170
Ca4 0.00328 0.00115 -0.00282
Rb1 -0.00085 0.00165 0.00014
Rb2 -0.00056 0.00176 -0.00037
Rb3 0.00016 -0.00029 -0.00083
Rb4 0.00014 -0.00117 0.00080
Rb5 0.00053 -0.00091 0.00125
Rb6 -0.00657 -0.03061 -0.00230
Rb7 -0.00043 0.00208 -0.00012
Rb8 -0.00036 0.00056 0.00016
Rb9 -0.00089 0.00086 -0.00045
Rb10 -0.00087 0.00051 -0.00052
Rb11 -0.00035 -0.00139 -0.00050
Rb12 0.00166 -0.00074 -0.00026
Sr1 0.00302 0.00164 0.00354
Sr2 -0.00223 -0.00090 -0.00122
Sr3 0.00126 -0.00072 0.00053
Sr4 0.00210 0.00298 0.00248
Cd1 0.00294 0.00020 -0.00341
Cd2 -0.00234 -0.00215 0.00175
Cd3 -0.00096 0.00048 0.00131
Cd4 0.00006 0.00172 -0.00033

Rb6 moved by -0.00645 -0.01354 0.00000; energy -133003.391855
Cl1 -0.00060 0.00054 0.00020
Cl2 0.00037 0.00198 0.00023
Cl3 0.00060 0.00178 -0.00059
Cl4 0.00005 -0.00032 -0.00031
Cl5 -0.00029 0.00044 -0.00020
Cl6 -0.00086 -0.00018 -0.00115
Cl7 -0.00439 -0.00579 -0.00018
Cl8 -0.00076 0.00114 0.00164
Cl9 0.00048 -0.00035 0.00089
Cl10 -0.00068 -0.00165 -0.00061
Cl11 -0.00077 0.00007 -0.00045
Cl12 0.00039 -0.00180 0.00109
Cl13 -0.00095 -0.00544 0.00326
Cl14 0.00078 -0.00021 0.00028
Cl15 -0.00054 0.00011 0.00038
Cl16 -0.00070 -0.00014 0.00008
Cl17 0.00050 -0.00111 -0.00050
Cl18 -0.00123 -0.00619 -0.00342
Cl19 0.00055 -0.00107 -0.00043
Cl20 0.00002 0.00114 0.00055
Cl21 0.00022 0.00256 0.00002
Cl22 0.00025 0.00063 -0.00025
Cl23 0.00000 0.00002 -0.00090
Cl24 0.00104 0.00025 -0.00027
Cl25 0.00093 -0.00290 0.00076
Cl26 0.00079 0.00001 0.00077
Cl27 0.00017 -0.00028 0.00050
Cl28 0.00033 -0.00210 0.00110
Cl29 0.00019 -0.00039 -0.00045
Cl30 -0.00133 -0.00275 -0.00090
Cl31 0.00047 0.00017 0.00006
Cl32 0.00031 -0.00037 -0.00073
Cl33 0.00224 0.00080 0.00014
Cl34 0.00043 -0.00004 0.00020
Cl35 -0.00054 0.00054 -0.00066
Cl36 0.00085 0.00002 0.00046
Ca1 -0.00140 0.00067 0.00077
Ca2 0.00043 -0.00044 -0.00062
Ca3 0.00218 0.00076 0.00118
Ca4 -0.00222 -0.00182 0.00325
Rb1 -0.00062 -0.00244 0.00005
Rb2 -0.00044 0.00082 -0.00007
Rb3 0.00019 -0.00119 -0.00105
Rb4 0.00067 0.00015 0.00086
Rb5 0.00105 0.00047 0.00125
Rb6 0.00637 0.02789 -0.00064
Rb7 -0.00043 -0.00205 -0.00019
Rb8 -0.00051 -0.00035 -0.00012
Rb9 -0.00087 -0.00010 -0.00006
Rb10 -0.00141 0.00105 -0.00052
Rb11 -0.00093 -0.00084 -0.00048
Rb12 -0.00117 0.00176 -0.00025
Sr1 -0.00221 -0.00246 -0.00410
Sr2 0.00115 -0.00050 0.00230
Sr3 0.00123 -0.00067 0.00074
Sr4 -0.00307 -0.00109 -0.00354
Cd1 -0.00126 -0.00180 0.00397
Cd2 0.00298 -0.00033 -0.00105
Cd3 0.00179 0.00170 -0.00236
Cd4 0.00013 0.00172 0.00005

Rb6 moved by 0.00473 0.00002 0.01423; energy -133003.391926
Cl1 -0.00059 0.00028 -0.00029
Cl2 0.00008 0.00015 0.00042
Cl3 0.00017 -0.00061 -0.00015
Cl4 0.00004 -0.00023 -0.00086
Cl5 -0.00024 0.00039 -0.00085
Cl6 0.00032 0.00071 -0.00048
Cl7 0.00067 0.00198 0.00286
Cl8 0.00085 -0.00095 -0.00040
Cl9 0.00021 -0.00070 -0.00066
Cl10 0.00026 0.00104 0.00041
Cl11 -0.00085 0.00032 -0.00117
Cl12 -0.00038 0.00053 0.00075
Cl13 0.00036 -0.00352 0.00378
Cl14 0.00080 -0.00024 -0.00022
Cl15 0.00004 0.00063 0.00283
Cl16 -0.00034 -0.00018 -0.00161
Cl17 0.00059 -0.00068 -0.00120
Cl18 0.00080 0.00402 0.00380
Cl19 0.00056 -0.00138 -0.00092
Cl20 0.00037 0.00030 0.00080
Cl21 0.00082 0.00134 0.00029
Cl22 0.00026 0.00099 -0.00101
Cl23 0.00005 0.00010 -0.00139
Cl24 -0.00024 0.00052 0.00047
Cl25 0.00056 -0.00044 0.00308
Cl26 -0.00013 -0.00037 0.00087
Cl27 0.00041 -0.00035 -0.00061
Cl28 -0.00097 0.00000 0.00060
Cl29 0.00026 -0.00006 -0.00101
Cl30 -0.00041 -0.00086 -0.00007
Cl31 -0.00023 0.00060 0.00046
Cl32 0.00026 -0.00038 -0.00128
Cl33 -0.00013 -0.00115 0.00216
Cl34 0.00022 -0.00044 -0.00155
Cl35 -0.00046 0.00070 -0.00081
Cl36 -0.00018 -0.00028 0.00030
Ca1 -0.00122 0.00068 0.00244
Ca2 0.00037 -0.00041 0.00100
Ca3 0.00172 -0.00282 0.00022
Ca4 -0.00147 -0.00164 -0.00026
Rb1 -0.00076 -0.00037 -0.00070
Rb2 -0.00051 0.00110 0.00034
Rb3 0.00017 -0.00058 -0.00040
Rb4 0.00020 -0.00049 0.00261
Rb5 0.00059 -0.00022 0.00296
Rb6 -0.00487 -0.00195 -0.01519
Rb7 -0.00041 -0.00003 -0.00147
Rb8 -0.00041 0.00024 0.00045
Rb9 -0.00088 0.00023 0.00019
Rb10 -0.00094 0.00081 0.00037
Rb11 -0.00044 -0.00113 0.00038
Rb12 0.00128 0.00050 -0.00201
Sr1 0.00236 0.00295 -0.00001
Sr2 0.00131 -0.00393 0.00074
Sr3 0.00113 -0.00070 0.00210
Sr4 0.00149 0.00404 0.00020
Cd1 -0.00031 -0.00211 -0.00073
Cd2 -0.00160 -0.00011 -0.00026
Cd3 -0.00064 0.00245 -0.00158
Cd4 0.00002 0.00170 0.00125

Rb6 moved by -0.00473 -0.00002 -0.01423; energy -133003.391968
Cl1 -0.00060 0.00029 0.00069
Cl2 -0.00019 0.00033 -0.00011
Cl3 0.00023 0.00035 -0.00064
Cl4 -0.00022 -0.00054 0.00112
Cl5 -0.00033 0.00051 0.00032
Cl6 -0.00124 -0.00225 0.00106
Cl7 -0.00083 0.00032 -0.00227
Cl8 -0.00076 0.00199 0.00100
Cl9 0.00039 -0.00016 0.00123
Cl10 -0.00158 0.00056 -0.00070
Cl11 -0.00069 0.00034 0.00017
Cl12 0.00148 0.00045 0.00051
Cl13 -0.00058 0.00343 -0.00354
Cl14 0.00077 -0.00022 0.00083
Cl15 0.00069 -0.00035 -0.00204
Cl16 -0.00060 0.00023 0.00061
Cl17 0.00083 -0.00137 0.00106
Cl18 -0.00085 -0.00398 -0.00366
Cl19 0.00054 -0.00139 0.00010
Cl20 0.00052 -0.00072 0.00025
Cl21 0.00055 0.00111 -0.00025
Cl22 0.00045 0.00047 0.00088
Cl23 -0.00004 -0.00003 -0.00020
Cl24 0.00072 -0.00017 -0.00040
Cl25 -0.00065 0.00073 -0.00216
Cl26 0.00082 0.00035 0.00000
Cl27 0.00015 -0.00004 0.00137
Cl28 0.00134 -0.00021 0.00077
Cl29 0.00013 -0.00007 0.00023
Cl30 -0.00265 0.00009 -0.00063
Cl31 0.00038 -0.00024 0.00036
Cl32 0.00031 -0.00040 -0.00021
Cl33 0.00051 -0.00019 -0.00193
Cl34 0.00047 0.00018 0.00062
Cl35 -0.00085 0.00029 0.00100
Cl36 0.00069 0.00044 0.00013
Ca1 -0.00149 0.00068 -0.00074
Ca2 0.00039 -0.00047 -0.00193
Ca3 -0.00246 0.00331 -0.00073
Ca4 0.00254 0.00097 0.00063
Rb1 -0.00070 -0.00043 0.00088
Rb2 -0.00049 0.00147 -0.00077
Rb3 0.00019 -0.00090 -0.00148
Rb4 0.00060 -0.00053 -0.00093
Rb5 0.00100 -0.00022 -0.00048
Rb6 0.00506 -0.00031 0.01221
Rb7 -0.00046 0.00006 0.00116
Rb8 -0.00045 -0.00002 -0.00042
Rb9 -0.00088 0.00052 -0.00071
Rb10 -0.00134 0.00075 -0.00140
Rb11 -0.00085 -0.00110 -0.00136
Rb12 -0.00079 0.00052 0.00150
Sr1 -0.00155 -0.00374 -0.00061
Sr2 -0.00240 0.00259 0.00034
Sr3 0.00136 -0.00069 -0.00083
Sr4 -0.00246 -0.00218 -0.00122
Cd1 0.00197 0.00052 0.00135
Cd2 0.00223 -0.00238 0.00096
Cd3 0.00147 -0.00026 0.00052
Cd4 0.00018 0.00174 -0.00153

Rb7 moved by 0.01500 0.00000 0.00000; energy -133003.392000
Cl1 -0.00061 0.00029 0.00032
Cl2 0.00001 0.00034 0.00095
Cl3 -0.00050 -0.00058 -0.00193
Cl4 -0.00005 -0.00059 -0.00023
Cl5 -0.00030 0.00046 -0.00030
Cl6 -0.00137 -0.00080 0.00023
Cl7 -0.00122 -0.00030 -0.00004
Cl8 -0.00100 0.00059 0.00018
Cl9 0.00037 -0.00063 0.00067
Cl10 -0.00059 0.00025 -0.00011
Cl11 -0.00079 0.00031 -0.00049
Cl12 0.00059 -0.00018 0.00054
Cl13 0.00168 -0.00029 -0.00011
Cl14 0.00077 -0.00023 0.00032
Cl15 -0.00064 -0.00161 0.00073
Cl16 -0.00037 -0.00024 -0.00018
Cl17 0.00083 -0.00126 -0.00045
Cl18 0.00161 0.00012 0.00007
Cl19 0.00055 -0.00138 -0.00052
Cl20 0.00175 0.00022 0.00088
Cl21 0.00154 0.00088 0.00017
Cl22 0.00045 0.00092 0.00028
Cl23 0.00001 0.00003 -0.00082
Cl24 0.00186 0.00060 0.00038
Cl25 -0.00113 0.00187 0.00011
Cl26 0.00212 -0.00010 0.00062
Cl27 0.00035 0.00004 -0.00001
Cl28 0.00031 0.00054 0.00075
Cl29 0.00018 -0.00006 -0.00042
Cl30 -0.00142 0.00021 -0.00039
Cl31 -0.00085 0.00017 0.00039
Cl32 0.00026 -0.00040 -0.00075
Cl33 -0.00105 0.00086 0.00014
Cl34 0.00043 0.00003 -0.00080
Cl35 -0.00056 0.00075 0.00052
Cl36 -0.00074 -0.00002 0.00035
Ca1 -0.00127 0.00069 0.00113
Ca2 0.00048 -0.00044 -0.00075
Ca3 -0.00013 0.00303 0.00173
Ca4 0.00087 -0.00286 -0.00133
Rb1 0.00260 -0.00038 0.00014
Rb2 0.00006 0.00122 -0.00021
Rb3 0.00077 -0.00070 -0.00080
Rb4 0.00039 -0.00056 0.00084
Rb5 0.00077 -0.00017 0.00126
Rb6 0.00022 -0.00140 -0.00150
Rb7 -0.00711 0.00039 0.00046
Rb8 -0.00105 0.00006 0.00005
Rb9 -0.00160 0.00041 -0.00034
Rb10 -0.00117 0.00077 -0.00051
Rb11 -0.00066 -0.00104 -0.00048
Rb12 0.00039 0.00064 -0.00028
Sr1 0.00112 0.00247 -0.00219
Sr2 -0.00019 -0.00356 -0.00162
Sr3 0.00133 -0.00070 0.00028
Sr4 0.00011 -0.00148 0.00136
Cd1 0.00099 0.00126 0.00158
Cd2 0.00014 0.00120 -0.00120
Cd3 0.00030 -0.00132 0.00106
Cd4 0.00017 0.00172 0.00026

Rb7 moved by -0.01500 0.00000 0.00000; energy -133003.392013
Cl1 -0.00058 0.00028 0.00008
Cl2 -0.00021 0.00014 -0.00058
Cl3 0.00086 0.00032 0.00112
Cl4 -0.00014 -0.00018 0.00050
Cl5 -0.00027 0.00044 -0.00023
Cl6 0.00045 -0.00072 0.00035
Cl7 0.00107 0.00264 0.00064
Cl8 0.00108 0.00046 0.00041
Cl9 0.00024 -0.00022 -0.00011
Cl10 -0.00075 0.00136 -0.00014
Cl11 -0.00075 0.00035 -0.00050
Cl12 0.00041 0.00117 0.00061
Cl13 -0.00189 0.00033 0.00025
Cl14 0.00081 -0.00023 0.00029
Cl15 0.00139 0.00187 0.00006
Cl16 -0.00057 0.00029 -0.00083
Cl17 0.00060 -0.00080 0.00030
Cl18 -0.00168 0.00005 0.00017
Cl19 0.00055 -0.00139 -0.00030
Cl20 -0.00076 -0.00064 0.00027
Cl21 -0.00009 0.00158 -0.00021
Cl22 0.00027 0.00055 -0.00040
Cl23 0.00000 0.00004 -0.00077
Cl24 -0.00139 -0.00023 -0.00028
Cl25 0.00104 -0.00155 0.00080
Cl26 -0.00142 0.00010 0.00024
Cl27 0.00020 -0.00042 0.00076
Cl28 0.00014 -0.00075 0.00072
Cl29 0.00022 -0.00007 -0.00037
Cl30 -0.00162 -0.00098 -0.00035
Cl31 0.00101 0.00019 0.00042
Cl32 0.00032 -0.00037 -0.00074
Cl33 0.00144 -0.00221 0.00010
Cl34 0.00026 -0.00030 -0.00013
Cl35 -0.00076 0.00024 -0.00034
Cl36 0.00124 0.00018 0.00009
Ca1 -0.00144 0.00068 0.00058
Ca2 0.00029 -0.00045 -0.00017
Ca3 -0.00064 -0.00249 -0.00222
Ca4 0.00022 0.00221 0.00173
Rb1 -0.00406 -0.00041 0.00005
Rb2 -0.00106 0.00136 -0.00023
Rb3 -0.00041 -0.00078 -0.00108
Rb4 0.00042 -0.00046 0.00083
Rb5 0.00081 -0.00027 0.00124
Rb6 -0.00002 -0.00128 -0.00146
Rb7 0.00614 -0.00034 -0.00085
Rb8 0.00019 0.00016 -0.00002
Rb9 -0.00017 0.00035 -0.00018
Rb10 -0.00111 0.00079 -0.00052
Rb11 -0.00062 -0.00119 -0.00050
Rb12 0.00010 0.00039 -0.00023
Sr1 -0.00032 -0.00332 0.00161
Sr2 -0.00091 0.00217 0.00267
Sr3 0.00116 -0.00069 0.00099
Sr4 -0.00104 0.00339 -0.00240
Cd1 0.00069 -0.00286 -0.00100
Cd2 0.00047 -0.00368 0.00189
Cd3 0.00052 0.00350 -0.00209
Cd4 0.00002 0.00173 -0.00055

Rb7 moved by 0.00645 0.01354 0.00000; energy -133003.391884
Cl1 -0.00060 0.00057 0.00026
Cl2 -0.00002 0.00241 0.00054
Cl3 -0.00015 0.00162 -0.00105
Cl4 -0.00024 -0.00047 -0.00066
Cl5 -0.00022 0.00044 -0.00030
Cl6 -0.00063 -0.00082 0.00001
Cl7 -0.00176 -0.00014 -0.00004
Cl8 -0.00053 0.00057 0.00052
Cl9 0.00018 -0.00051 0.00094
Cl10 -0.00114 -0.00141 -0.00004
Cl11 -0.00078 0.00005 -0.00050
Cl12 0.00002 -0.00113 0.00050
Cl13 0.00057 0.00479 0.00263
Cl14 0.00077 -0.00024 0.00031
Cl15 -0.00151 -0.00137 0.00075
Cl16 -0.00062 -0.00010 0.00034
Cl17 0.00060 -0.00106 -0.00084
Cl18 -0.00008 0.00525 -0.00274
Cl19 0.00055 -0.00100 -0.00046
Cl20 0.00093 0.00235 0.00053
Cl21 0.00108 0.00335 0.00000
Cl22 0.00053 0.00081 -0.00040
Cl23 -0.00006 0.00002 -0.00077
Cl24 0.00027 0.00355 0.00164
Cl25 0.00093 0.00015 0.00048
Cl26 0.00184 0.00374 -0.00122
Cl27 0.00048 -0.00004 0.00093
Cl28 0.00073 -0.00102 0.00072
Cl29 0.00019 -0.00044 -0.00039
Cl30 -0.00095 -0.00180 -0.00037
Cl31 -0.00037 0.00020 0.00007
Cl32 0.00028 -0.00041 -0.00073
Cl33 0.00092 -0.00067 0.00008
Cl34 0.00051 -0.00003 -0.00011
Cl35 -0.00044 0.00059 -0.00028
Cl36 -0.00003 0.00004 0.00055
Ca1 -0.00132 0.00066 0.00101
Ca2 0.00042 -0.00044 -0.00060
Ca3 0.00259 0.00197 0.00310
Ca4 -0.00180 -0.00086 0.00142
Rb1 0.00072 -0.00159 0.00012
Rb2 -0.00019 0.00099 -0.00023
Rb3 0.00040 -0.00101 -0.00088
Rb4 0.00036 -0.00005 0.00102
Rb5 0.00078 0.00026 0.00107
Rb6 0.00007 0.00075 -0.00151
Rb7 -0.00293 -0.02393 0.00035
Rb8 -0.00076 -0.00056 0.00006
Rb9 -0.00116 -0.00030 -0.00030
Rb10 -0.00112 0.00126 -0.00072
Rb11 -0.00064 -0.00061 -0.00032
Rb12 0.00042 0.00258 -0.00023
Sr1 0.00329 0.00154 -0.00316
Sr2 -0.00301 -0.00118 0.00210
Sr3 0.00129 -0.00067 0.00043
Sr4 -0.00266 0.00030 -0.00177
Cd1 0.00321 0.00062 0.00250
Cd2 0.00281 0.00037 -0.00246
Cd3 -0.00213 0.00036 -0.00190
Cd4 0.00013 0.00172 -0.00001

Rb7 moved by -0.00645 -0.01354 0.00000; energy -133003.391889
Cl1 -0.00059 0.00000 0.00014
Cl2 -0.00011 -0.00194 -0.00022
Cl3 0.00054 -0.00190 0.00025
Cl4 0.00006 -0.00030 0.00093
Cl5 -0.00034 0.00045 -0.00023
Cl6 -0.00028 -0.00071 0.00057
Cl7 0.00163 0.00246 0.00063
Cl8 0.00062 0.00048 0.00007
Cl9 0.00043 -0.00034 -0.00038
Cl10 -0.00019 0.00301 -0.00021
Cl11 -0.00076 0.00062 -0.00050
Cl12 0.00099 0.00212 0.00065
Cl13 -0.00081 -0.00445 -0.00228
Cl14 0.00081 -0.00022 0.00030
Cl15 0.00223 0.00165 0.00004
Cl16 -0.00032 0.00015 -0.00134
Cl17 0.00083 -0.00099 0.00069
Cl18 -0.00001 -0.00478 0.00274
Cl19 0.00055 -0.00177 -0.00036
Cl20 -0.00003 -0.00277 0.00053
Cl21 0.00030 -0.00088 0.00001
Cl22 0.00018 0.00065 0.00028
Cl23 0.00007 0.00005 -0.00083
Cl24 0.00019 -0.00342 -0.00173
Cl25 -0.00102 0.00014 0.00043
Cl26 -0.00114 -0.00400 0.00227
Cl27 0.00007 -0.00034 -0.00018
Cl28 -0.00028 0.00081 0.00074
Cl29 0.00020 0.00032 -0.00040
Cl30 -0.00210 0.00103 -0.00036
Cl31 0.00052 0.00017 0.00074
Cl32 0.00030 -0.00037 -0.00075
Cl33 -0.00054 -0.00065 0.00016
Cl34 0.00019 -0.00024 -0.00082
Cl35 -0.00087 0.00041 0.00047
Cl36 0.00053 0.00013 -0.00011
Ca1 -0.00140 0.00071 0.00070
Ca2 0.00034 -0.00044 -0.00032
Ca3 -0.00332 -0.00144 -0.00357
Ca4 0.00287 0.00017 -0.00104
Rb1 -0.00218 0.00080 0.00006
Rb2 -0.00080 0.00158 -0.00021
Rb3 -0.00004 -0.00047 -0.00100
Rb4 0.00044 -0.00096 0.00064
Rb5 0.00081 -0.00070 0.00143
Rb6 0.00013 -0.00340 -0.00146
Rb7 0.00210 0.02388 -0.00068
Rb8 -0.00010 0.00077 -0.00002
Rb9 -0.00061 0.00106 -0.00022
Rb10 -0.00116 0.00029 -0.00031
Rb11 -0.00064 -0.00163 -0.00066
Rb12 0.00008 -0.00157 -0.00028
Sr1 -0.00252 -0.00237 0.00259
Sr2 0.00194 -0.00018 -0.00102
Sr3 0.00119 -0.00072 0.00084
Sr4 0.00171 0.00158 0.00076
Cd1 -0.00156 -0.00220 -0.00193
Cd2 -0.00216 -0.00287 0.00312
Cd3 0.00298 0.00184 0.00086
Cd4 0.00007 0.00172 -0.00028

Rb7 moved by 0.00473 0.00002 0.01423; energy -133003.391909
Cl1 -0.00051 0.00026 -0.00046
Cl2 0.00103 0.00022 0.00094
Cl3 -0.00165 -0.00074 -0.00137
Cl4 -0.00020 -0.00064 -0.00140
Cl5 -0.00029 0.00046 -0.00085
Cl6 -0.00062 -0.00116 0.00028
Cl7 -0.00061 0.00070 0.00245
Cl8 -0.00025 0.00096 0.00029
Cl9 0.00051 -0.00024 -0.00061
Cl10 -0.00065 0.00063 0.00004
Cl11 -0.00079 0.00032 -0.00103
Cl12 0.00048 0.00024 0.00082
Cl13 0.00040 0.00265 0.00317
Cl14 0.00082 -0.00021 -0.00025
Cl15 0.00009 -0.00048 0.00313
Cl16 -0.00035 0.00023 -0.00179
Cl17 0.00059 -0.00140 -0.00131
Cl18 0.00097 -0.00276 0.00321
Cl19 0.00049 -0.00138 -0.00116
Cl20 0.00084 0.00039 0.00206
Cl21 0.00153 0.00151 0.00099
Cl22 0.00056 0.00053 -0.00100
Cl23 0.00004 0.00003 -0.00138
Cl24 0.00034 0.00212 0.00259
Cl25 -0.00051 0.00068 0.00284
Cl26 0.00051 -0.00224 0.00314
Cl27 0.00018 0.00014 -0.00125
Cl28 0.00025 0.00007 0.00097
Cl29 0.00018 -0.00004 -0.00098
Cl30 -0.00153 -0.00023 -0.00024
Cl31 -0.00020 -0.00026 0.00044
Cl32 0.00025 -0.00041 -0.00131
Cl33 -0.00014 -0.00016 0.00217
Cl34 0.00020 0.00014 -0.00159
Cl35 -0.00046 0.00031 -0.00088
Cl36 -0.00002 0.00047 0.00029
Ca1 -0.00120 0.00070 0.00255
Ca2 0.00024 -0.00041 0.00099
Ca3 0.00204 0.00369 0.00037
Ca4 -0.00122 0.00080 -0.00034
Rb1 0.00027 -0.00037 -0.00169
Rb2 -0.00035 0.00128 0.00079
Rb3 0.00045 -0.00073 0.00013
Rb4 0.00042 -0.00038 0.00141
Rb5 0.00083 -0.00036 0.00182
Rb6 0.00024 -0.00136 -0.00284
Rb7 -0.00199 0.00031 -0.01974
Rb8 -0.00056 0.00016 0.00173
Rb9 -0.00117 0.00035 0.00157
Rb10 -0.00117 0.00062 0.00006
Rb11 -0.00068 -0.00096 0.00009
Rb12 0.00019 0.00056 -0.00158
Sr1 -0.00146 -0.00180 -0.00111
Sr2 -0.00278 0.00114 -0.00002
Sr3 0.00110 -0.00071 0.00223
Sr4 0.00178 -0.00191 0.00022
Cd1 0.00268 0.00146 0.00071
Cd2 -0.00170 -0.00263 -0.00024
Cd3 0.00228 -0.00180 0.00003
Cd4 0.00030 0.00169 0.00184

Rb7 moved by -0.00473 -0.00002 -0.01423; energy -133003.391918
Cl1 -0.00068 0.00031 0.00086
Cl2 -0.00116 0.00025 -0.00060
Cl3 0.00203 0.00048 0.00054
Cl4 0.00002 -0.00013 0.00167
Cl5 -0.00028 0.00043 0.00032
Cl6 -0.00029 -0.00036 0.00029
Cl7 0.00046 0.00161 -0.00187
Cl8 0.00033 0.00009 0.00031
Cl9 0.00010 -0.00061 0.00117
Cl10 -0.00068 0.00097 -0.00030
Cl11 -0.00075 0.00035 0.00004
Cl12 0.00053 0.00075 0.00033
Cl13 -0.00062 -0.00244 -0.00294
Cl14 0.00076 -0.00025 0.00086
Cl15 0.00065 0.00076 -0.00234
Cl16 -0.00059 -0.00018 0.00078
Cl17 0.00084 -0.00065 0.00116
Cl18 -0.00103 0.00311 -0.00307
Cl19 0.00062 -0.00139 0.00034
Cl20 0.00021 -0.00081 -0.00084
Cl21 -0.00014 0.00095 -0.00099
Cl22 0.00015 0.00093 0.00087
Cl23 -0.00002 0.00004 -0.00022
Cl24 0.00012 -0.00190 -0.00260
Cl25 0.00041 -0.00038 -0.00192
Cl26 0.00018 0.00209 -0.00219
Cl27 0.00037 -0.00052 0.00200
Cl28 0.00020 -0.00028 0.00048
Cl29 0.00021 -0.00009 0.00019
Cl30 -0.00151 -0.00054 -0.00049
Cl31 0.00036 0.00062 0.00038
Cl32 0.00033 -0.00036 -0.00018
Cl33 0.00052 -0.00117 -0.00194
Cl34 0.00050 -0.00041 0.00066
Cl35 -0.00085 0.00068 0.00106
Cl36 0.00053 -0.00030 0.00014
Ca1 -0.00151 0.00066 -0.00084
Ca2 0.00053 -0.00047 -0.00192
Ca3 -0.00278 -0.00313 -0.00088
Ca4 0.00230 -0.00147 0.00071
Rb1 -0.00173 -0.00042 0.00187
Rb2 -0.00065 0.00129 -0.00123
Rb3 -0.00009 -0.00075 -0.00201
Rb4 0.00039 -0.00063 0.00025
Rb5 0.00076 -0.00008 0.00068
Rb6 -0.00004 -0.00131 -0.00012
Rb7 0.00096 -0.00033 0.01932
Rb8 -0.00030 0.00006 -0.00171
Rb9 -0.00061 0.00041 -0.00207
Rb10 -0.00111 0.00093 -0.00109
Rb11 -0.00060 -0.00127 -0.00107
Rb12 0.00030 0.00046 0.00107
Sr1 0.00225 0.00098 0.00049
Sr2 0.00170 -0.00251 0.00111
Sr3 0.00138 -0.00068 -0.00096
Sr4 -0.00275 0.00384 -0.00124
Cd1 -0.00102 -0.00308 -0.00011
Cd2 0.00233 0.00014 0.00095
Cd3 -0.00143 0.00396 -0.00108
Cd4 -0.00010 0.00175 -0.00212

Rb8 moved by 0.01500 0.00000 0.00000; energy -133003.391904
Cl1 -0.00063 0.00036 0.00132
Cl2 -0.00004 0.00025 0.00028
Cl3 0.00023 -0.00052 0.00067
Cl4 0.00314 0.00282 0.00020
Cl5 0.00144 0.00041 -0.00026
Cl6 -0.00201 -0.00084 0.00031
Cl7 -0.00014 0.00085 0.00071
Cl8 0.00007 0.00052 0.00027
Cl9 0.00019 -0.00015 0.00081
Cl10 -0.00074 -0.00019 -0.00011
Cl11 -0.00088 0.00132 -0.00046
Cl12 0.00053 0.00048 0.00057
Cl13 -0.00009 0.00003 0.00006
Cl14 -0.00049 -0.00018 0.00030
Cl15 0.00031 -0.00014 0.00000
Cl16 0.00154 0.00160 -0.00090
Cl17 0.00062 -0.00079 -0.00057
Cl18 0.00131 0.00009 0.00003
Cl19 0.00068 -0.00184 -0.00141
Cl20 0.00044 -0.00019 0.00039
Cl21 0.00030 0.00078 -0.00153
Cl22 0.00344 -0.00226 0.00001
Cl23 -0.00167 -0.00002 -0.00081
Cl24 0.00174 0.00014 0.00012
Cl25 -0.00013 0.00034 -0.00003
Cl26 0.00035 -0.00001 0.00043
Cl27 0.00022 -0.00044 -0.00007
Cl28 0.00013 0.00085 0.00070
Cl29 0.00013 -0.00097 -0.00048
Cl30 -0.00149 -0.00042 -0.00038
Cl31 0.00010 0.00019 0.00039
Cl32 0.00151 -0.00038 -0.00080
Cl33 0.00011 -0.00046 0.00056
Cl34 0.00299 -0.00273 -0.00046
Cl35 -0.00076 0.00026 0.00057
Cl36 -0.00120 0.00005 0.00024
Ca1 -0.00046 -0.00172 0.00296
Ca2 0.00136 -0.00321 -0.00290
Ca3 -0.00046 0.00026 0.00015
Ca4 0.00041 -0.00032 -0.00014
Rb1 -0.00003 -0.00045 0.00009
Rb2 0.00282 0.00122 -0.00017
Rb3 -0.00049 -0.00075 -0.00078
Rb4 0.00042 -0.00049 0.00085
Rb5 0.00062 -0.00017 0.00121
Rb6 0.00014 -0.00127 -0.00147
Rb7 -0.00105 -0.00005 -0.00009
Rb8 -0.01986 0.00258 0.00071
Rb9 -0.00011 0.00037 -0.00029
Rb10 -0.00109 0.00078 -0.00050
Rb11 -0.00101 -0.00108 -0.00051
Rb12 0.00028 0.00057 -0.00025
Sr1 0.00029 -0.00042 -0.00070
Sr2 0.00057 -0.00333 0.00313
Sr3 0.00219 0.00224 -0.00156
Sr4 0.00056 -0.00183 -0.00286
Cd1 0.00154 0.00181 -0.00180
Cd2 0.00099 0.00106 0.00228
Cd3 0.00030 0.00109 -0.00011
Cd4 0.00082 0.00431 0.00207

Rb8 moved by -0.01500 0.00000 0.00000; energy -133003.391917
Cl1 -0.00048 0.00021 -0.00097
Cl2 -0.00007 0.00022 0.00002
Cl3 0.00010 0.00026 -0.00140
Cl4 -0.00343 -0.00377 0.00007
Cl5 -0.00201 0.00048 -0.00028
Cl6 0.00110 -0.00068 0.00027
Cl7 0.00000 0.00146 -0.00011
Cl8 0.00001 0.00053 0.00033
Cl9 0.00042 -0.00070 -0.00024
Cl10 -0.00059 0.00180 -0.00015
Cl11 -0.00066 -0.00066 -0.00054
Cl12 0.00048 0.00051 0.00058
Cl13 -0.00012 0.00004 0.00010
Cl14 0.00206 -0.00029 0.00031
Cl15 0.00043 0.00041 0.00078
Cl16 -0.00241 -0.00143 -0.00010
Cl17 0.00081 -0.00126 0.00043
Cl18 -0.00138 0.00012 0.00019
Cl19 0.00034 -0.00093 0.00054
Cl20 0.00044 -0.00023 0.00065
Cl21 0.00111 0.00167 0.00160
Cl22 -0.00263 0.00355 -0.00014
Cl23 0.00168 0.00010 -0.00079
Cl24 -0.00127 0.00020 -0.00003
Cl25 0.00004 -0.00003 0.00094
Cl26 0.00034 -0.00002 0.00045
Cl27 0.00033 0.00006 0.00083
Cl28 0.00033 -0.00105 0.00076
Cl29 0.00026 0.00084 -0.00031
Cl30 -0.00155 -0.00035 -0.00035
Cl31 0.00006 0.00017 0.00042
Cl32 -0.00094 -0.00039 -0.00069
Cl33 0.00028 -0.00088 -0.00031
Cl34 -0.00237 0.00261 -0.00048
Cl35 -0.00056 0.00073 -0.00039
Cl36 0.00170 0.00011 0.00019
Ca1 -0.00225 0.00310 -0.00126
Ca2 -0.00060 0.00231 0.00196
Ca3 -0.00029 0.00027 -0.00066
Ca4 0.00066 -0.00035 0.00053
Rb1 -0.00143 -0.00034 0.00010
Rb2 -0.00382 0.00135 -0.00026
Rb3 0.00084 -0.00074 -0.00110
Rb4 0.00039 -0.00053 0.00082
Rb5 0.00096 -0.00027 0.00129
Rb6 0.00007 -0.00140 -0.00149
Rb7 0.00018 0.00009 -0.00022
Rb8 0.01904 -0.00227 -0.00064
Rb9 -0.00166 0.00038 -0.00023
Rb10 -0.00119 0.00077 -0.00053
Rb11 -0.00027 -0.00115 -0.00047
Rb12 0.00022 0.00045 -0.00026
Sr1 0.00049 -0.00041 0.00010
Sr2 -0.00166 0.00193 -0.00205
Sr3 0.00029 -0.00361 0.00283
Sr4 -0.00150 0.00374 0.00185
Cd1 0.00013 -0.00342 0.00241
Cd2 -0.00037 -0.00354 -0.00158
Cd3 0.00053 0.00109 -0.00094
Cd4 -0.00062 -0.00088 -0.00237

Rb8 moved by 0.00645 0.01354 0.00000; energy -133003.391874
Cl1 -0.00062 0.00252 0.00070
Cl2 -0.00005 0.00047 0.00020
Cl3 0.00032 0.00196 0.00001
Cl4 0.00405 0.00559 0.00026
Cl5 0.00015 -0.00015 -0.00172
Cl6 -0.00113 -0.00086 0.00063
Cl7 -0.00024 0.00102 0.00067
Cl8 0.00005 0.00054 0.00017
Cl9 0.00043 -0.00032 0.00009
Cl10 -0.00102 -0.00157 -0.00009
Cl11 -0.00047 -0.00070 -0.00048
Cl12 0.00051 0.00026 0.00056
Cl13 -0.00010 0.00005 -0.00004
Cl14 0.00038 -0.00029 0.00059
Cl15 0.00022 0.00000 -0.00002
Cl16 0.00188 0.00401 -0.00119
Cl17 0.00084 -0.00089 0.00011
Cl18 0.00032 -0.00052 -0.00124
Cl19 0.00068 0.00073 -0.00077
Cl20 0.00044 0.00009 0.00044
Cl21 0.00049 0.00314 -0.00069
Cl22 -0.00093 0.00417 -0.00016
Cl23 -0.00070 -0.00001 -0.00112
Cl24 0.00054 -0.00042 0.00150
Cl25 0.00003 0.00024 0.00064
Cl26 0.00037 0.00000 0.00051
Cl27 0.00012 -0.00027 -0.00013
Cl28 0.00050 -0.00099 0.00072
Cl29 -0.00016 -0.00202 -0.00049
Cl30 -0.00152 -0.00069 -0.00039
Cl31 0.00009 0.00021 0.00050
Cl32 0.00084 -0.00106 0.00068
Cl33 0.00030 -0.00063 -0.00013
Cl34 -0.00100 0.00370 -0.00041
Cl35 -0.00085 0.00037 0.00067
Cl36 -0.00051 -0.00002 -0.00006
Ca1 -0.00293 0.00012 -0.00105
Ca2 -0.00122 -0.00107 0.00128
Ca3 -0.00042 0.00024 -0.00005
Ca4 0.00050 -0.00030 0.00008
Rb1 -0.00039 -0.00069 0.00012
Rb2 0.00092 0.00006 -0.00024
Rb3 -0.00011 -0.00146 -0.00086
Rb4 0.00039 -0.00001 0.00101
Rb5 0.00077 0.00185 0.00119
Rb6 0.00011 -0.00084 -0.00135
Rb7 -0.00074 -0.00066 -0.00007
Rb8 -0.00656 -0.02361 0.00077
Rb9 -0.00055 0.00010 -0.00025
Rb10 -0.00108 0.00124 -0.00060
Rb11 -0.00073 0.00107 -0.00057
Rb12 0.00026 0.00101 -0.00037
Sr1 0.00035 -0.00042 -0.00045
Sr2 -0.00209 -0.00143 -0.00122
Sr3 0.00379 0.00144 -0.00304
Sr4 -0.00218 0.00043 0.00140
Cd1 0.00281 0.00082 -0.00309
Cd2 0.00224 0.00030 0.00381
Cd3 0.00038 0.00110 -0.00028
Cd4 0.00222 0.00304 0.00330

Rb8 moved by -0.00645 -0.01354 0.00000; energy -133003.391877
Cl1 -0.00055 -0.00194 -0.00031
Cl2 -0.00006 0.00000 0.00011
Cl3 0.00006 -0.00224 -0.00078
Cl4 -0.00461 -0.00685 0.00001
Cl5 -0.00073 0.00104 0.00119
Cl6 0.00022 -0.00067 -0.00005
Cl7 0.00010 0.00129 -0.00008
Cl8 0.00003 0.00051 0.00043
Cl9 0.00018 -0.00054 0.00047
Cl10 -0.00031 0.00318 -0.00017
Cl11 -0.00107 0.00136 -0.00051
Cl12 0.00049 0.00073 0.00059
Cl13 -0.00012 0.00003 0.00020
Cl14 0.00119 -0.00016 0.00002
Cl15 0.00051 0.00027 0.00080
Cl16 -0.00255 -0.00356 0.00021
Cl17 0.00059 -0.00116 -0.00025
Cl18 -0.00038 0.00073 0.00145
Cl19 0.00040 -0.00352 -0.00006
Cl20 0.00044 -0.00052 0.00060
Cl21 0.00089 -0.00067 0.00075
Cl22 0.00173 -0.00279 0.00003
Cl23 0.00072 0.00008 -0.00047
Cl24 -0.00008 0.00077 -0.00142
Cl25 -0.00013 0.00006 0.00027
Cl26 0.00033 -0.00003 0.00036
Cl27 0.00043 -0.00012 0.00088
Cl28 -0.00005 0.00078 0.00074
Cl29 0.00055 0.00190 -0.00029
Cl30 -0.00153 -0.00008 -0.00034
Cl31 0.00007 0.00016 0.00031
Cl32 -0.00026 0.00029 -0.00215
Cl33 0.00009 -0.00071 0.00037
Cl34 0.00160 -0.00385 -0.00052
Cl35 -0.00046 0.00063 -0.00048
Cl36 0.00101 0.00019 0.00049
Ca1 0.00022 0.00123 0.00276
Ca2 0.00198 0.00021 -0.00220
Ca3 -0.00033 0.00028 -0.00046
Ca4 0.00058 -0.00037 0.00031
Rb1 -0.00107 -0.00010 0.00006
Rb2 -0.00191 0.00251 -0.00020
Rb3 0.00047 -0.00003 -0.00102
Rb4 0.00042 -0.00100 0.00066
Rb5 0.00081 -0.00228 0.00131
Rb6 0.00010 -0.00182 -0.00161
Rb7 -0.00013 0.00069 -0.00024
Rb8 0.00581 0.02389 -0.00074
Rb9 -0.00122 0.00065 -0.00026
Rb10 -0.00120 0.00031 -0.00044
Rb11 -0.00055 -0.00331 -0.00041
Rb12 0.00023 0.00000 -0.00014
Sr1 0.00044 -0.00041 -0.00015
Sr2 0.00101 0.00007 0.00227
Sr3 -0.00127 -0.00283 0.00427
Sr4 0.00123 0.00145 -0.00243
Cd1 -0.00117 -0.00241 0.00372
Cd2 -0.00159 -0.00280 -0.00308
Cd3 0.00046 0.00109 -0.00077
Cd4 -0.00205 0.00041 -0.00362

Rb8 moved by 0.00473 0.00002 0.01423; energy -133003.392004
Cl1 0.00011 0.00028 0.00113
Cl2 -0.00001 0.00023 -0.00040
Cl3 0.00086 0.00020 0.00054
Cl4 0.00096 0.00058 0.00275
Cl5 -0.00010 -0.00119 -0.00099
Cl6 -0.00100 -0.00043 0.00076
Cl7 0.00009 0.00128 -0.00053
Cl8 0.00007 0.00045 -0.00031
Cl9 0.00038 -0.00055 -0.00035
Cl10 -0.00066 0.00048 0.00019
Cl11 -0.00078 0.00058 -0.00021
Cl12 0.00051 0.00049 0.00009
Cl13 -0.00008 -0.00003 -0.00049
Cl14 0.00036 0.00013 0.00081
Cl15 0.00021 -0.00014 -0.00069
Cl16 0.00037 0.00078 0.00177
Cl17 0.00058 -0.00075 -0.00101
Cl18 0.00005 -0.00134 -0.00063
Cl19 0.00000 -0.00194 -0.00018
Cl20 0.00035 -0.00015 -0.00016
Cl21 -0.00053 0.00064 -0.00054
Cl22 0.00126 -0.00014 0.00224
Cl23 -0.00041 -0.00038 -0.00040
Cl24 0.00110 0.00175 -0.00072
Cl25 -0.00013 0.00038 -0.00053
Cl26 0.00025 0.00005 -0.00017
Cl27 0.00010 -0.00048 -0.00085
Cl28 0.00018 0.00021 0.00099
Cl29 0.00011 -0.00029 -0.00009
Cl30 -0.00151 -0.00044 -0.00083
Cl31 0.00007 0.00025 -0.00019
Cl32 0.00058 0.00116 -0.00158
Cl33 0.00021 -0.00078 -0.00047
Cl34 0.00134 -0.00115 0.00178
Cl35 -0.00063 0.00060 -0.00047
Cl36 -0.00021 -0.00029 0.00064
Ca1 0.00032 -0.00208 0.00114
Ca2 -0.00089 0.00096 -0.00153
Ca3 -0.00033 0.00022 0.00124
Ca4 0.00042 -0.00029 0.00134
Rb1 -0.00050 -0.00040 0.00088
Rb2 0.00051 0.00125 -0.00199
Rb3 0.00008 -0.00076 0.00093
Rb4 0.00041 -0.00027 0.00131
Rb5 0.00069 -0.00016 0.00043
Rb6 0.00007 -0.00114 -0.00103
Rb7 -0.00060 0.00002 0.00159
Rb8 -0.00591 0.00132 -0.00519
Rb9 -0.00065 0.00035 0.00052
Rb10 -0.00114 0.00062 -0.00005
Rb11 -0.00071 -0.00107 -0.00137
Rb12 0.00030 0.00033 0.00022
Sr1 0.00032 -0.00042 0.00097
Sr2 0.00165 -0.00390 0.00136
Sr3 -0.00002 -0.00214 -0.00052
Sr4 -0.00174 0.00246 -0.00137
Cd1 -0.00035 -0.00204 -0.00119
Cd2 0.00165 0.00137 0.00046
Cd3 0.00047 0.00109 0.00102
Cd4 0.00186 0.00466 -0.00008

Rb8 moved by -0.00473 -0.00002 -0.01423; energy -133003.392008
Cl1 -0.00127 0.00029 -0.00076
Cl2 -0.00011 0.00025 0.00070
Cl3 -0.00049 -0.00046 -0.00129
Cl4 -0.00114 -0.00134 -0.00247
Cl5 -0.00048 0.00209 0.00045
Cl6 0.00009 -0.00109 -0.00018
Cl7 -0.00024 0.00104 0.00112
Cl8 0.00002 0.00060 0.00090
Cl9 0.00023 -0.00030 0.00091
Cl10 -0.00067 0.00112 -0.00044
Cl11 -0.00076 0.00009 -0.00079
Cl12 0.00050 0.00051 0.00106
Cl13 -0.00013 0.00010 0.00065
Cl14 0.00122 -0.00060 -0.00020
Cl15 0.00052 0.00042 0.00148
Cl16 -0.00131 -0.00073 -0.00277
Cl17 0.00084 -0.00130 0.00086
Cl18 -0.00012 0.00153 0.00085
Cl19 0.00099 -0.00083 -0.00075
Cl20 0.00053 -0.00027 0.00120
Cl21 0.00195 0.00181 0.00065
Cl22 -0.00055 0.00162 -0.00237
Cl23 0.00043 0.00045 -0.00120
Cl24 -0.00061 -0.00139 0.00081
Cl25 0.00003 -0.00007 0.00144
Cl26 0.00045 -0.00007 0.00104
Cl27 0.00046 0.00010 0.00160
Cl28 0.00028 -0.00042 0.00047
Cl29 0.00028 0.00016 -0.00071
Cl30 -0.00154 -0.00034 0.00009
Cl31 0.00008 0.00011 0.00100
Cl32 -0.00002 -0.00195 0.00009
Cl33 0.00017 -0.00056 0.00072
Cl34 -0.00063 0.00087 -0.00271
Cl35 -0.00068 0.00039 0.00065
Cl36 0.00071 0.00045 -0.00020
Ca1 -0.00305 0.00347 0.00058
Ca2 0.00165 -0.00184 0.00062
Ca3 -0.00042 0.00030 -0.00175
Ca4 0.00065 -0.00038 -0.00095
Rb1 -0.00096 -0.00039 -0.00070
Rb2 -0.00151 0.00132 0.00156
Rb3 0.00028 -0.00072 -0.00283
Rb4 0.00040 -0.00075 0.00035
Rb5 0.00090 -0.00028 0.00207
Rb6 0.00014 -0.00152 -0.00194
Rb7 -0.00027 0.00001 -0.00188
Rb8 0.00508 -0.00110 0.00527
Rb9 -0.00113 0.00040 -0.00104
Rb10 -0.00115 0.00093 -0.00098
Rb11 -0.00057 -0.00115 0.00039
Rb12 0.00020 0.00068 -0.00073
Sr1 0.00046 -0.00041 -0.00157
Sr2 -0.00271 0.00249 -0.00029
Sr3 0.00250 0.00075 0.00181
Sr4 0.00079 -0.00057 0.00033
Cd1 0.00201 0.00046 0.00177
Cd2 -0.00101 -0.00384 0.00022
Cd3 0.00036 0.00109 -0.00207
Cd4 -0.00168 -0.00125 -0.00020

Rb9 moved by 0.01500 0.00000 0.00000; energy -133003.391883
Cl1 -0.00080 0.00022 0.00163
Cl2 -0.00022 0.00028 -0.00128
Cl3 0.00021 -0.00015 -0.00053
Cl4 -0.00014 -0.00014 -0.00028
Cl5 -0.00193 0.00054 -0.00030
Cl6 -0.00043 -0.00077 0.00026
Cl7 -0.00017 0.00095 -0.00020
Cl8 -0.00155 0.00063 0.00035
Cl9 0.00334 0.00254 0.00032
Cl10 -0.00064 0.00082 -0.00013
Cl11 -0.00087 -0.00068 -0.00046
Cl12 0.00042 -0.00048 0.00060
Cl13 0.00125 0.00001 0.00009
Cl14 0.00202 -0.00028 0.00024
Cl15 0.00029 -0.00009 0.00087
Cl16 -0.00056 0.00024 0.00000
Cl17 0.00401 0.00231 -0.00013
Cl18 -0.00001 0.00010 0.00013
Cl19 0.00045 -0.00090 -0.00161
Cl20 0.00036 0.00006 0.00171
Cl21 0.00069 0.00122 0.00016
Cl22 0.00024 0.00045 0.00045
Cl23 0.00166 0.00008 -0.00081
Cl24 0.00025 0.00018 0.00004
Cl25 -0.00013 0.00043 0.00085
Cl26 0.00183 0.00006 0.00055
Cl27 0.00434 -0.00451 0.00044
Cl28 0.00025 -0.00009 0.00074
Cl29 0.00012 0.00089 -0.00047
Cl30 -0.00161 0.00065 -0.00035
Cl31 -0.00128 0.00014 0.00042
Cl32 -0.00102 -0.00045 -0.00079
Cl33 0.00006 -0.00038 -0.00038
Cl34 0.00023 -0.00038 -0.00095
Cl35 0.00200 -0.00207 0.00007
Cl36 0.00026 0.00009 0.00023
Ca1 -0.00040 0.00316 0.00310
Ca2 0.00137 0.00223 -0.00282
Ca3 0.00051 0.00276 -0.00253
Ca4 0.00146 -0.00293 0.00232
Rb1 0.00005 -0.00036 0.00009
Rb2 -0.00120 0.00130 -0.00019
Rb3 0.00359 -0.00071 -0.00093
Rb4 0.00017 -0.00055 0.00083
Rb5 0.00081 -0.00023 0.00127
Rb6 0.00014 -0.00136 -0.00149
Rb7 -0.00115 0.00006 -0.00021
Rb8 0.00034 0.00011 0.00001
Rb9 -0.02224 -0.00001 -0.00029
Rb10 -0.00149 0.00076 -0.00051
Rb11 -0.00059 -0.00112 -0.00048
Rb12 0.00028 0.00047 -0.00027
Sr1 0.00144 0.00233 0.00216
Sr2 -0.00063 -0.00069 0.00013
Sr3 0.00222 -0.00339 -0.00162
Sr4 -0.00057 0.00095 -0.00014
Cd1 0.00071 -0.00079 0.00071
Cd2 0.00020 -0.00126 -0.00004
Cd3 0.00122 -0.00141 -0.00266
Cd4 0.00080 -0.00080 0.00205

Rb9 moved by -0.01500 0.00000 0.00000; energy -133003.391910
Cl1 -0.00045 0.00035 -0.00119
Cl2 0.00004 0.00020 0.00154
Cl3 0.00019 -0.00012 -0.00026
Cl4 -0.00004 -0.00063 0.00054
Cl5 0.00136 0.00036 -0.00024
Cl6 -0.00048 -0.00076 0.00031
Cl7 0.00002 0.00137 0.00080
Cl8 0.00164 0.00043 0.00025
Cl9 -0.00282 -0.00357 0.00025
Cl10 -0.00069 0.00078 -0.00012
Cl11 -0.00067 0.00134 -0.00053
Cl12 0.00058 0.00148 0.00055
Cl13 -0.00147 0.00007 0.00006
Cl14 -0.00044 -0.00017 0.00038
Cl15 0.00045 0.00036 -0.00008
Cl16 -0.00038 -0.00019 -0.00101
Cl17 -0.00248 -0.00418 -0.00002
Cl18 -0.00006 0.00010 0.00009
Cl19 0.00071 -0.00186 0.00083
Cl20 0.00058 -0.00048 -0.00071
Cl21 0.00067 0.00124 -0.00012
Cl22 0.00047 0.00101 -0.00058
Cl23 -0.00165 -0.00001 -0.00078
Cl24 0.00022 0.00018 0.00004
Cl25 0.00003 -0.00013 0.00006
Cl26 -0.00113 -0.00009 0.00032
Cl27 -0.00366 0.00391 0.00032
Cl28 0.00020 -0.00012 0.00073
Cl29 0.00027 -0.00102 -0.00032
Cl30 -0.00144 -0.00142 -0.00039
Cl31 0.00144 0.00022 0.00039
Cl32 0.00159 -0.00033 -0.00070
Cl33 0.00032 -0.00095 0.00062
Cl34 0.00047 0.00011 0.00002
Cl35 -0.00339 0.00321 0.00011
Cl36 0.00024 0.00008 0.00021
Ca1 -0.00232 -0.00178 -0.00138
Ca2 -0.00060 -0.00313 0.00189
Ca3 -0.00127 -0.00222 0.00201
Ca4 -0.00037 0.00228 -0.00194
Rb1 -0.00151 -0.00043 0.00009
Rb2 0.00020 0.00127 -0.00025
Rb3 -0.00323 -0.00078 -0.00096
Rb4 0.00063 -0.00047 0.00083
Rb5 0.00078 -0.00020 0.00123
Rb6 0.00007 -0.00130 -0.00147
Rb7 0.00028 -0.00002 -0.00009
Rb8 -0.00120 0.00011 0.00002
Rb9 0.02039 0.00082 -0.00023
Rb10 -0.00080 0.00080 -0.00052
Rb11 -0.00069 -0.00111 -0.00050
Rb12 0.00022 0.00055 -0.00024
Sr1 -0.00065 -0.00318 -0.00277
Sr2 -0.00045 -0.00069 0.00093
Sr3 0.00027 0.00202 0.00290
Sr4 -0.00038 0.00095 -0.00088
Cd1 0.00095 -0.00081 -0.00011
Cd2 0.00043 -0.00123 0.00074
Cd3 -0.00040 0.00358 0.00161
Cd4 -0.00062 0.00423 -0.00233

Rb9 moved by 0.00645 0.01354 0.00000; energy -133003.391836
Cl1 -0.00068 0.00244 0.00084
Cl2 -0.00008 0.00243 -0.00036
Cl3 0.00021 0.00015 -0.00043
Cl4 0.00001 -0.00028 0.00027
Cl5 -0.00100 0.00046 0.00005
Cl6 -0.00044 -0.00075 0.00039
Cl7 -0.00023 0.00105 -0.00034
Cl8 -0.00059 0.00052 -0.00001
Cl9 0.00423 0.00560 0.00039
Cl10 -0.00065 0.00046 -0.00011
Cl11 -0.00116 -0.00160 -0.00047
Cl12 0.00014 -0.00130 0.00062
Cl13 0.00047 -0.00066 0.00156
Cl14 0.00126 -0.00092 -0.00119
Cl15 0.00019 0.00003 0.00103
Cl16 -0.00038 0.00009 -0.00072
Cl17 0.00521 0.00572 -0.00013
Cl18 -0.00004 0.00012 0.00024
Cl19 0.00045 0.00111 -0.00100
Cl20 0.00030 0.00217 0.00108
Cl21 0.00068 0.00150 0.00009
Cl22 0.00014 0.00062 0.00058
Cl23 0.00101 -0.00056 0.00064
Cl24 0.00022 0.00019 -0.00005
Cl25 0.00006 0.00030 0.00038
Cl26 0.00128 -0.00061 -0.00093
Cl27 -0.00166 0.00352 0.00034
Cl28 0.00024 -0.00032 0.00074
Cl29 0.00049 -0.00128 -0.00037
Cl30 -0.00121 -0.00169 -0.00037
Cl31 -0.00051 0.00010 0.00072
Cl32 -0.00033 -0.00050 -0.00107
Cl33 0.00031 -0.00055 0.00034
Cl34 0.00012 -0.00023 -0.00106
Cl35 -0.00200 0.00422 0.00016
Cl36 0.00028 0.00010 0.00012
Ca1 0.00105 0.00234 0.00467
Ca2 0.00278 0.00128 -0.00432
Ca3 0.00196 0.00180 -0.00404
Ca4 -0.00103 -0.00072 -0.00173
Rb1 -0.00042 -0.00066 0.00007
Rb2 -0.00079 0.00059 -0.00023
Rb3 0.00165 -0.00205 -0.00091
Rb4 0.00037 0.00157 0.00087
Rb5 0.00081 0.00027 0.00109
Rb6 0.00011 -0.00086 -0.00162
Rb7 -0.00072 -0.00066 -0.00021
Rb8 -0.00011 -0.00017 -0.00001
Rb9 -0.01043 -0.02746 -0.00071
Rb10 -0.00140 0.00293 -0.00047
Rb11 -0.00065 -0.00065 -0.00039
Rb12 0.00028 0.00096 -0.00014
Sr1 0.00285 0.00133 0.00365
Sr2 -0.00057 -0.00072 0.00036
Sr3 -0.00037 -0.00112 0.00255
Sr4 -0.00052 0.00092 -0.00038
Cd1 0.00077 -0.00075 0.00042
Cd2 0.00028 -0.00121 0.00016
Cd3 -0.00093 0.00045 0.00109
Cd4 -0.00133 0.00095 -0.00172

Rb9 moved by -0.00645 -0.01354 0.00000; energy -133003.391838
Cl1 -0.00053 -0.00189 -0.00043
Cl2 -0.00005 -0.00197 0.00066
Cl3 0.00020 -0.00041 -0.00035
Cl4 -0.00020 -0.00049 0.00000
Cl5 0.00044 0.00044 -0.00059
Cl6 -0.00047 -0.00077 0.00019
Cl7 0.00008 0.00126 0.00094
Cl8 0.00068 0.00052 0.00060
Cl9 -0.00400 -0.00698 0.00018
Cl10 -0.00068 0.00114 -0.00015
Cl11 -0.00038 0.00227 -0.00052
Cl12 0.00087 0.00230 0.00054
Cl13 -0.00068 0.00074 -0.00140
Cl14 0.00032 0.00046 0.00179
Cl15 0.00054 0.00025 -0.00024
Cl16 -0.00055 -0.00004 -0.00028
Cl17 -0.00340 -0.00724 -0.00002
Cl18 -0.00003 0.00009 -0.00002
Cl19 0.00067 -0.00387 0.00019
Cl20 0.00060 -0.00258 -0.00005
Cl21 0.00068 0.00095 -0.00005
Cl22 0.00058 0.00084 -0.00071
Cl23 -0.00102 0.00063 -0.00225
Cl24 0.00025 0.00016 0.00013
Cl25 -0.00016 0.00000 0.00053
Cl26 -0.00060 0.00057 0.00181
Cl27 0.00230 -0.00397 0.00041
Cl28 0.00021 0.00011 0.00072
Cl29 -0.00010 0.00115 -0.00041
Cl30 -0.00183 0.00092 -0.00037
Cl31 0.00066 0.00027 0.00010
Cl32 0.00089 -0.00027 -0.00042
Cl33 0.00007 -0.00078 -0.00009
Cl34 0.00058 -0.00004 0.00013
Cl35 0.00059 -0.00311 0.00002
Cl36 0.00022 0.00007 0.00032
Ca1 -0.00373 -0.00098 -0.00292
Ca2 -0.00204 -0.00216 0.00343
Ca3 -0.00268 -0.00127 0.00349
Ca4 0.00210 0.00004 0.00212
Rb1 -0.00104 -0.00013 0.00011
Rb2 -0.00021 0.00198 -0.00021
Rb3 -0.00129 0.00057 -0.00098
Rb4 0.00043 -0.00257 0.00080
Rb5 0.00078 -0.00071 0.00141
Rb6 0.00009 -0.00180 -0.00134
Rb7 -0.00015 0.00069 -0.00009
Rb8 -0.00076 0.00038 0.00004
Rb9 0.00867 0.02818 0.00020
Rb10 -0.00088 -0.00139 -0.00056
Rb11 -0.00064 -0.00158 -0.00058
Rb12 0.00021 0.00006 -0.00037
Sr1 -0.00209 -0.00215 -0.00429
Sr2 -0.00050 -0.00066 0.00071
Sr3 0.00285 -0.00029 -0.00128
Sr4 -0.00044 0.00097 -0.00064
Cd1 0.00089 -0.00084 0.00017
Cd2 0.00036 -0.00128 0.00054
Cd3 0.00176 0.00174 -0.00212
Cd4 0.00152 0.00251 0.00142

Rb9 moved by 0.00473 0.00002 0.01423; energy -133003.391998
Cl1 0.00025 0.00032 0.00086
Cl2 -0.00105 0.00033 -0.00017
Cl3 0.00014 -0.00017 -0.00105
Cl4 -0.00026 -0.00008 -0.00104
Cl5 -0.00069 0.00085 0.00013
Cl6 -0.00045 -0.00069 -0.00030
Cl7 -0.00015 0.00090 -0.00070
Cl8 -0.00059 0.00022 0.00077
Cl9 0.00123 0.00054 0.00255
Cl10 -0.00065 0.00085 -0.00059
Cl11 -0.00079 0.00007 -0.00016
Cl12 0.00050 0.00017 0.00086
Cl13 0.00033 0.00157 -0.00072
Cl14 0.00110 -0.00177 -0.00056
Cl15 0.00044 0.00028 -0.00029
Cl16 -0.00044 -0.00008 -0.00115
Cl17 0.00169 -0.00003 0.00218
Cl18 0.00002 0.00018 -0.00046
Cl19 -0.00028 -0.00078 -0.00039
Cl20 0.00125 -0.00047 0.00127
Cl21 0.00076 0.00122 -0.00055
Cl22 0.00043 0.00087 -0.00070
Cl23 0.00018 0.00163 -0.00150
Cl24 0.00014 0.00011 -0.00055
Cl25 0.00011 0.00001 -0.00034
Cl26 0.00121 -0.00151 -0.00024
Cl27 0.00156 -0.00150 0.00286
Cl28 0.00023 -0.00010 0.00026
Cl29 0.00011 0.00015 -0.00010
Cl30 -0.00153 0.00006 -0.00001
Cl31 -0.00039 0.00054 0.00084
Cl32 -0.00009 -0.00073 -0.00026
Cl33 0.00003 -0.00035 -0.00081
Cl34 0.00020 -0.00042 -0.00132
Cl35 0.00027 -0.00038 0.00233
Cl36 0.00031 0.00002 -0.00035
Ca1 0.00046 0.00350 0.00104
Ca2 -0.00083 -0.00191 -0.00157
Ca3 -0.00161 -0.00104 -0.00126
Ca4 0.00220 -0.00337 0.00042
Rb1 -0.00045 -0.00040 0.00088
Rb2 -0.00067 0.00129 0.00163
Rb3 0.00124 -0.00072 -0.00269
Rb4 0.00031 -0.00055 0.00001
Rb5 0.00081 -0.00045 0.00172
Rb6 0.00008 -0.00153 -0.00102
Rb7 -0.00073 0.00002 0.00167
Rb8 -0.00021 0.00012 0.00080
Rb9 -0.00763 -0.00027 -0.00507
Rb10 -0.00123 0.00076 -0.00138
Rb11 -0.00064 -0.00097 -0.00003
Rb12 0.00030 0.00067 0.00022
Sr1 0.00242 0.00290 0.00041
Sr2 -0.00061 -0.00067 0.00180
Sr3 -0.00002 0.00079 -0.00032
Sr4 -0.00045 0.00099 0.00094
Cd1 0.00088 -0.00081 0.00182
Cd2 0.00016 -0.00128 0.00154
Cd3 -0.00070 0.00226 -0.00206
Cd4 0.00179 -0.00111 -0.00012

Rb9 moved by -0.00473 -0.00002 -0.01423; energy -133003.392014
Cl1 -0.00147 0.00025 -0.00042
Cl2 0.00085 0.00015 0.00037
Cl3 0.00027 -0.00009 0.00026
Cl4 0.00007 -0.00069 0.00131
Cl5 0.00011 0.00004 -0.00066
Cl6 -0.00046 -0.00083 0.00088
Cl7 0.00000 0.00141 0.00129
Cl8 0.00068 0.00084 -0.00018
Cl9 -0.00061 -0.00138 -0.00198
Cl10 -0.00068 0.00076 0.00033
Cl11 -0.00075 0.00059 -0.00083
Cl12 0.00051 0.00083 0.00029
Cl13 -0.00055 -0.00151 0.00088
Cl14 0.00048 0.00129 0.00117
Cl15 0.00030 0.00000 0.00107
Cl16 -0.00049 0.00014 0.00015
Cl17 -0.00028 -0.00204 -0.00234
Cl18 -0.00009 0.00003 0.00067
Cl19 0.00147 -0.00198 -0.00034
Cl20 -0.00034 0.00005 -0.00026
Cl21 0.00061 0.00123 0.00059
Cl22 0.00028 0.00059 0.00057
Cl23 -0.00016 -0.00154 -0.00009
Cl24 0.00033 0.00024 0.00064
Cl25 -0.00021 0.00029 0.00125
Cl26 -0.00052 0.00149 0.00111
Cl27 -0.00101 0.00113 -0.00211
Cl28 0.00022 -0.00011 0.00120
Cl29 0.00028 -0.00028 -0.00068
Cl30 -0.00152 -0.00083 -0.00073
Cl31 0.00056 -0.00018 -0.00003
Cl32 0.00066 -0.00004 -0.00122
Cl33 0.00035 -0.00099 0.00105
Cl34 0.00049 0.00015 0.00039
Cl35 -0.00158 0.00136 -0.00214
Cl36 0.00019 0.00014 0.00079
Ca1 -0.00315 -0.00211 0.00066
Ca2 0.00159 0.00103 0.00062
Ca3 0.00087 0.00157 0.00076
Ca4 -0.00114 0.00273 -0.00002
Rb1 -0.00101 -0.00039 -0.00070
Rb2 -0.00033 0.00128 -0.00205
Rb3 -0.00089 -0.00076 0.00080
Rb4 0.00050 -0.00047 0.00165
Rb5 0.00078 0.00001 0.00078
Rb6 0.00012 -0.00113 -0.00194
Rb7 -0.00013 0.00001 -0.00199
Rb8 -0.00065 0.00009 -0.00077
Rb9 0.00588 0.00102 0.00458
Rb10 -0.00105 0.00080 0.00035
Rb11 -0.00064 -0.00126 -0.00095
Rb12 0.00019 0.00035 -0.00073
Sr1 -0.00165 -0.00376 -0.00101
Sr2 -0.00047 -0.00071 -0.00073
Sr3 0.00250 -0.00219 0.00157
Sr4 -0.00051 0.00090 -0.00196
Cd1 0.00078 -0.00078 -0.00122
Cd2 0.00048 -0.00121 -0.00084
Cd3 0.00154 -0.00006 0.00103
Cd4 -0.00158 0.00453 -0.00018

Rb10 moved by 0.01500 0.00000 0.00000; energy -133003.391932
Cl1 -0.00060 0.00109 0.00034
Cl2 -0.00004 0.00105 0.00008
Cl3 0.00021 -0.00016 -0.00041
Cl4 -0.00014 -0.00062 -0.00029
Cl5 -0.00186 0.00041 -0.00028
Cl6 -0.00044 -0.00076 0.00028
Cl7 -0.00017 0.00133 -0.00020
Cl8 -0.00154 0.00041 0.00031
Cl9 0.00368 -0.00365 0.00022
Cl10 -0.00066 0.00082 -0.00024
Cl11 -0.00124 0.00021 0.00088
Cl12 0.00014 0.00026 -0.00078
Cl13 -0.00102 0.00005 0.00010
Cl14 -0.00001 -0.00029 0.00033
Cl15 0.00044 -0.00010 0.00000
Cl16 -0.00038 0.00020 -0.00084
Cl17 -0.00035 -0.00258 -0.00006
Cl18 -0.00006 0.00010 0.00010
Cl19 0.00054 -0.00212 -0.00053
Cl20 0.00045 -0.00098 0.00063
Cl21 0.00068 0.00120 0.00003
Cl22 0.00025 0.00097 0.00046
Cl23 0.00162 0.00009 -0.00075
Cl24 0.00025 0.00018 0.00004
Cl25 -0.00012 -0.00013 0.00090
Cl26 0.00196 -0.00005 0.00050
Cl27 0.00303 0.00252 0.00037
Cl28 0.00023 -0.00009 0.00086
Cl29 0.00060 -0.00041 -0.00113
Cl30 -0.00029 -0.00065 -0.00056
Cl31 0.00201 0.00032 0.00047
Cl32 0.00198 -0.00020 -0.00087
Cl33 0.00031 -0.00040 0.00052
Cl34 0.00043 -0.00039 -0.00006
Cl35 -0.00191 0.00224 0.00003
Cl36 0.00025 0.00008 0.00022
Ca1 -0.00103 0.00326 -0.00070
Ca2 0.00141 -0.00285 -0.00282
Ca3 -0.00006 0.00290 0.00126
Ca4 0.00078 -0.00329 -0.00173
Rb1 -0.00069 -0.00036 0.00008
Rb2 -0.00054 0.00131 -0.00022
Rb3 0.00039 -0.00048 -0.00091
Rb4 0.00374 -0.00050 0.00091
Rb5 0.00013 -0.00025 0.00123
Rb6 0.00079 -0.00136 -0.00150
Rb7 -0.00047 0.00005 -0.00018
Rb8 -0.00038 0.00015 0.00000
Rb9 -0.00123 0.00025 -0.00024
Rb10 -0.01544 0.00214 0.00031
Rb11 -0.00001 -0.00115 -0.00048
Rb12 -0.00042 0.00047 -0.00022
Sr1 0.00146 -0.00294 0.00211
Sr2 -0.00063 -0.00069 0.00012
Sr3 0.00144 -0.00332 0.00251
Sr4 -0.00039 0.00095 -0.00084
Cd1 0.00071 -0.00080 0.00069
Cd2 0.00041 -0.00124 0.00065
Cd3 0.00116 0.00375 -0.00264
Cd4 0.00065 0.00406 0.00189

Rb10 moved by -0.01500 0.00000 0.00000; energy -133003.391966
Cl1 -0.00059 -0.00052 0.00006
Cl2 -0.00007 -0.00058 0.00022
Cl3 0.00019 -0.00011 -0.00037
Cl4 -0.00004 -0.00016 0.00056
Cl5 0.00129 0.00048 -0.00026
Cl6 -0.00048 -0.00076 0.00030
Cl7 0.00002 0.00098 0.00079
Cl8 0.00162 0.00063 0.00028
Cl9 -0.00319 0.00299 0.00035
Cl10 -0.00067 0.00078 -0.00002
Cl11 -0.00036 0.00045 -0.00184
Cl12 0.00080 0.00074 0.00190
Cl13 0.00081 0.00003 0.00005
Cl14 0.00159 -0.00017 0.00028
Cl15 0.00029 0.00038 0.00079
Cl16 -0.00055 -0.00015 -0.00017
Cl17 0.00177 0.00055 -0.00009
Cl18 -0.00001 0.00011 0.00011
Cl19 0.00055 -0.00065 -0.00029
Cl20 0.00044 0.00056 0.00041
Cl21 0.00069 0.00126 0.00001
Cl22 0.00047 0.00049 -0.00059
Cl23 -0.00161 -0.00001 -0.00084
Cl24 0.00022 0.00017 0.00004
Cl25 0.00002 0.00043 0.00001
Cl26 -0.00127 0.00003 0.00037
Cl27 -0.00239 -0.00276 0.00038
Cl28 0.00023 -0.00012 0.00060
Cl29 -0.00013 0.00029 0.00040
Cl30 -0.00264 -0.00012 -0.00028
Cl31 -0.00185 0.00006 0.00035
Cl32 -0.00140 -0.00055 -0.00063
Cl33 0.00008 -0.00093 -0.00028
Cl34 0.00026 0.00012 -0.00087
Cl35 0.00060 -0.00123 0.00016
Cl36 0.00026 0.00008 0.00022
Ca1 -0.00166 -0.00192 0.00242
Ca2 -0.00064 0.00198 0.00190
Ca3 -0.00067 -0.00238 -0.00179
Ca4 0.00028 0.00260 0.00210
Rb1 -0.00077 -0.00043 0.00010
Rb2 -0.00046 0.00126 -0.00021
Rb3 -0.00003 -0.00100 -0.00098
Rb4 -0.00293 -0.00051 0.00076
Rb5 0.00146 -0.00019 0.00127
Rb6 -0.00059 -0.00130 -0.00146
Rb7 -0.00040 -0.00002 -0.00013
Rb8 -0.00049 0.00007 0.00003
Rb9 -0.00054 0.00050 -0.00028
Rb10 0.01312 -0.00101 -0.00129
Rb11 -0.00128 -0.00108 -0.00050
Rb12 0.00091 0.00055 -0.00029
Sr1 -0.00067 0.00213 -0.00273
Sr2 -0.00045 -0.00069 0.00094
Sr3 0.00102 0.00192 -0.00123
Sr4 -0.00056 0.00094 -0.00018
Cd1 0.00095 -0.00079 -0.00010
Cd2 0.00022 -0.00125 0.00005
Cd3 -0.00033 -0.00155 0.00159
Cd4 -0.00046 -0.00060 -0.00217

Rb10 moved by 0.00645 0.01354 0.00000; energy -133003.391886
Cl1 -0.00019 -0.00070 0.00014
Cl2 0.00038 -0.00075 0.00016
Cl3 0.00020 -0.00045 -0.00041
Cl4 -0.00023 -0.00046 -0.00035
Cl5 -0.00097 0.00039 -0.00060
Cl6 -0.00046 -0.00074 0.00018
Cl7 0.00000 0.00126 0.00051
Cl8 -0.00069 0.00044 0.00061
Cl9 -0.00115 0.00303 0.00021
Cl10 -0.00066 0.00119 -0.00020
Cl11 -0.00108 0.00244 0.00008
Cl12 0.00021 0.00246 -0.00003
Cl13 -0.00049 0.00003 -0.00024
Cl14 0.00047 -0.00026 0.00066
Cl15 0.00025 0.00006 -0.00040
Cl16 -0.00032 0.00014 -0.00007
Cl17 -0.00096 -0.00248 -0.00005
Cl18 -0.00008 0.00008 0.00012
Cl19 0.00013 -0.00334 -0.00056
Cl20 0.00001 -0.00218 0.00070
Cl21 0.00067 0.00090 0.00002
Cl22 0.00047 0.00085 -0.00024
Cl23 0.00046 -0.00054 -0.00219
Cl24 0.00027 0.00020 0.00015
Cl25 -0.00024 0.00005 0.00093
Cl26 0.00077 -0.00061 0.00194
Cl27 0.00385 0.00532 0.00041
Cl28 0.00023 0.00015 0.00079
Cl29 0.00047 0.00202 -0.00076
Cl30 -0.00086 0.00189 -0.00040
Cl31 0.00078 0.00318 0.00162
Cl32 0.00102 0.00424 -0.00306
Cl33 0.00042 -0.00054 -0.00030
Cl34 0.00021 -0.00026 0.00031
Cl35 0.00026 0.00048 0.00008
Cl36 0.00027 0.00007 0.00019
Ca1 0.00137 0.00236 -0.00184
Ca2 -0.00104 -0.00116 0.00121
Ca3 0.00226 0.00205 0.00235
Ca4 -0.00208 -0.00107 0.00165
Rb1 -0.00069 0.00013 0.00030
Rb2 -0.00052 0.00177 -0.00006
Rb3 0.00052 0.00145 -0.00093
Rb4 0.00183 -0.00171 0.00084
Rb5 0.00048 -0.00092 0.00121
Rb6 0.00042 -0.00162 -0.00147
Rb7 -0.00046 0.00052 -0.00031
Rb8 -0.00040 0.00059 -0.00014
Rb9 -0.00105 0.00250 -0.00027
Rb10 -0.00601 -0.02250 0.00108
Rb11 -0.00034 -0.00140 -0.00048
Rb12 -0.00006 -0.00020 -0.00017
Sr1 -0.00118 -0.00095 -0.00195
Sr2 -0.00058 -0.00067 0.00033
Sr3 -0.00126 -0.00119 -0.00095
Sr4 -0.00043 0.00099 -0.00065
Cd1 0.00078 -0.00084 0.00050
Cd2 0.00035 -0.00128 0.00052
Cd3 0.00266 0.00255 -0.00402
Cd4 0.00201 0.00307 0.00326

Rb10 moved by -0.00645 -0.01354 0.00000; energy -133003.391881
Cl1 -0.00100 0.00127 0.00026
Cl2 -0.00050 0.00122 0.00015
Cl3 0.00020 0.00018 -0.00037
Cl4 0.00005 -0.00031 0.00062
Cl5 0.00040 0.00051 0.00006
Cl6 -0.00046 -0.00079 0.00039
Cl7 -0.00015 0.00106 0.00008
Cl8 0.00076 0.00061 -0.00002
Cl9 0.00167 -0.00380 0.00036
Cl10 -0.00067 0.00041 -0.00006
Cl11 -0.00048 -0.00179 -0.00106
Cl12 0.00078 -0.00148 0.00117
Cl13 0.00028 0.00004 0.00040
Cl14 0.00111 -0.00020 -0.00005
Cl15 0.00049 0.00022 0.00119
Cl16 -0.00061 -0.00008 -0.00093
Cl17 0.00241 0.00044 -0.00010
Cl18 0.00001 0.00013 0.00009
Cl19 0.00097 0.00057 -0.00027
Cl20 0.00087 0.00175 0.00035
Cl21 0.00069 0.00155 0.00002
Cl22 0.00025 0.00062 0.00011
Cl23 -0.00044 0.00062 0.00058
Cl24 0.00020 0.00015 -0.00007
Cl25 0.00014 0.00026 -0.00002
Cl26 -0.00007 0.00060 -0.00106
Cl27 -0.00297 -0.00525 0.00035
Cl28 0.00023 -0.00036 0.00068
Cl29 -0.00006 -0.00214 -0.00001
Cl30 -0.00217 -0.00266 -0.00035
Cl31 -0.00062 -0.00304 -0.00097
Cl32 -0.00045 -0.00531 0.00178
Cl33 -0.00004 -0.00079 0.00054
Cl34 0.00049 -0.00001 -0.00124
Cl35 -0.00157 0.00050 0.00011
Cl36 0.00023 0.00010 0.00025
Ca1 -0.00410 -0.00099 0.00358
Ca2 0.00181 0.00026 -0.00215
Ca3 -0.00303 -0.00152 -0.00289
Ca4 0.00316 0.00042 -0.00126
Rb1 -0.00077 -0.00092 -0.00012
Rb2 -0.00048 0.00081 -0.00037
Rb3 -0.00016 -0.00294 -0.00095
Rb4 -0.00102 0.00069 0.00082
Rb5 0.00111 0.00048 0.00128
Rb6 -0.00022 -0.00104 -0.00149
Rb7 -0.00041 -0.00049 0.00000
Rb8 -0.00046 -0.00037 0.00017
Rb9 -0.00072 -0.00173 -0.00025
Rb10 0.00345 0.02404 -0.00218
Rb11 -0.00094 -0.00083 -0.00050
Rb12 0.00055 0.00122 -0.00033
Sr1 0.00197 0.00010 0.00136
Sr2 -0.00050 -0.00071 0.00074
Sr3 0.00375 -0.00018 0.00222
Sr4 -0.00052 0.00091 -0.00038
Cd1 0.00088 -0.00075 0.00010
Cd2 0.00028 -0.00121 0.00018
Cd3 -0.00181 -0.00037 0.00294
Cd4 -0.00180 0.00037 -0.00351

Rb10 moved by 0.00473 0.00002 0.01423; energy -133003.391948
Cl1 -0.00063 0.00062 0.00044
Cl2 0.00004 0.00039 0.00034
Cl3 0.00020 -0.00018 -0.00090
Cl4 -0.00028 -0.00066 -0.00118
Cl5 -0.00074 0.00004 0.00015
Cl6 -0.00044 -0.00083 -0.00033
Cl7 -0.00017 0.00138 -0.00073
Cl8 -0.00051 0.00088 0.00081
Cl9 0.00124 -0.00137 0.00271
Cl10 -0.00073 0.00086 -0.00080
Cl11 0.00037 0.00018 0.00000
Cl12 -0.00083 0.00042 0.00020
Cl13 -0.00038 -0.00037 0.00008
Cl14 0.00056 0.00013 0.00025
Cl15 0.00026 -0.00016 -0.00079
Cl16 -0.00058 0.00030 -0.00164
Cl17 0.00040 -0.00150 0.00192
Cl18 -0.00003 0.00010 -0.00041
Cl19 0.00057 -0.00139 -0.00018
Cl20 0.00041 -0.00067 0.00087
Cl21 0.00068 0.00122 -0.00048
Cl22 0.00043 0.00058 -0.00075
Cl23 0.00022 -0.00153 -0.00153
Cl24 0.00013 0.00024 -0.00060
Cl25 0.00015 0.00032 -0.00044
Cl26 0.00118 0.00161 -0.00030
Cl27 0.00124 0.00083 0.00325
Cl28 0.00029 -0.00012 0.00012
Cl29 -0.00031 -0.00085 -0.00003
Cl30 -0.00125 0.00009 0.00102
Cl31 0.00057 0.00164 0.00274
Cl32 0.00080 -0.00305 0.00224
Cl33 0.00039 -0.00089 -0.00077
Cl34 0.00053 0.00006 -0.00133
Cl35 -0.00101 0.00102 0.00210
Cl36 0.00027 0.00009 -0.00030
Ca1 -0.00307 -0.00047 0.00037
Ca2 -0.00083 0.00094 -0.00150
Ca3 0.00146 0.00304 0.00018
Ca4 -0.00143 0.00102 -0.00031
Rb1 -0.00073 -0.00025 0.00056
Rb2 -0.00052 0.00150 0.00036
Rb3 0.00024 -0.00069 -0.00224
Rb4 0.00140 -0.00053 -0.00095
Rb5 0.00059 -0.00028 0.00304
Rb6 0.00029 -0.00133 -0.00060
Rb7 -0.00044 -0.00019 0.00042
Rb8 -0.00040 0.00003 0.00047
Rb9 -0.00099 0.00038 -0.00112
Rb10 -0.00492 0.00273 -0.01265
Rb11 -0.00042 -0.00114 0.00041
Rb12 0.00010 0.00056 0.00154
Sr1 0.00246 -0.00343 0.00020
Sr2 -0.00061 -0.00068 0.00187
Sr3 0.00329 -0.00375 0.00156
Sr4 -0.00060 0.00100 0.00087
Cd1 0.00089 -0.00081 0.00192
Cd2 0.00045 -0.00128 0.00197
Cd3 -0.00095 -0.00047 -0.00204
Cd4 0.00170 0.00470 -0.00011

Rb10 moved by -0.00473 -0.00002 -0.01423; energy -133003.391974
Cl1 -0.00056 -0.00005 -0.00004
Cl2 -0.00016 0.00009 -0.00004
Cl3 0.00021 -0.00009 0.00012
Cl4 0.00009 -0.00011 0.00144
Cl5 0.00016 0.00086 -0.00068
Cl6 -0.00048 -0.00069 0.00091
Cl7 0.00002 0.00094 0.00132
Cl8 0.00060 0.00016 -0.00022
Cl9 -0.00062 0.00051 -0.00214
Cl10 -0.00060 0.00075 0.00054
Cl11 -0.00192 0.00048 -0.00097
Cl12 0.00177 0.00057 0.00087
Cl13 0.00017 0.00045 0.00007
Cl14 0.00101 -0.00059 0.00036
Cl15 0.00047 0.00044 0.00158
Cl16 -0.00036 -0.00025 0.00064
Cl17 0.00102 -0.00055 -0.00207
Cl18 -0.00004 0.00011 0.00062
Cl19 0.00053 -0.00138 -0.00064
Cl20 0.00048 0.00025 0.00017
Cl21 0.00068 0.00123 0.00052
Cl22 0.00028 0.00089 0.00063
Cl23 -0.00020 0.00159 -0.00006
Cl24 0.00034 0.00012 0.00068
Cl25 -0.00025 -0.00002 0.00135
Cl26 -0.00049 -0.00164 0.00116
Cl27 -0.00069 -0.00121 -0.00250
Cl28 0.00016 -0.00009 0.00134
Cl29 0.00081 0.00071 -0.00063
Cl30 -0.00175 -0.00087 -0.00180
Cl31 -0.00042 -0.00139 -0.00199
Cl32 -0.00024 0.00215 -0.00366
Cl33 -0.00001 -0.00044 0.00101
Cl34 0.00017 -0.00033 0.00040
Cl35 -0.00030 -0.00003 -0.00191
Cl36 0.00023 0.00008 0.00074
Ca1 0.00036 0.00184 0.00133
Ca2 0.00159 -0.00183 0.00054
Ca3 -0.00222 -0.00254 -0.00069
Ca4 0.00250 -0.00169 0.00071
Rb1 -0.00073 -0.00054 -0.00038
Rb2 -0.00048 0.00107 -0.00080
Rb3 0.00012 -0.00079 0.00036
Rb4 -0.00059 -0.00049 0.00261
Rb5 0.00099 -0.00016 -0.00052
Rb6 -0.00009 -0.00133 -0.00237
Rb7 -0.00043 0.00023 -0.00072
Rb8 -0.00047 0.00019 -0.00044
Rb9 -0.00078 0.00037 0.00061
Rb10 0.00258 -0.00088 0.01159
Rb11 -0.00085 -0.00109 -0.00139
Rb12 0.00040 0.00045 -0.00207
Sr1 -0.00169 0.00264 -0.00079
Sr2 -0.00046 -0.00070 -0.00080
Sr3 -0.00079 0.00232 -0.00028
Sr4 -0.00035 0.00089 -0.00189
Cd1 0.00077 -0.00078 -0.00132
Cd2 0.00019 -0.00122 -0.00128
Cd3 0.00180 0.00265 0.00102
Cd4 -0.00150 -0.00123 -0.00019

Rb11 moved by 0.01500 0.00000 0.00000; energy -133003.391939
Cl1 -0.00061 -0.00053 0.00034
Cl2 -0.00006 0.00026 0.00017
Cl3 0.00020 0.00066 -0.00026
Cl4 0.00373 -0.00462 0.00016
Cl5 0.00128 0.00040 -0.00024
Cl6 -0.00201 -0.00066 0.00032
Cl7 -0.00015 0.00141 0.00070
Cl8 0.00006 0.00052 0.00028
Cl9 0.00019 -0.00066 0.00079
Cl10 0.00026 0.00063 -0.00001
Cl11 -0.00134 0.00051 0.00108
Cl12 0.00050 0.00049 0.00071
Cl13 -0.00013 0.00004 0.00010
Cl14 0.00242 -0.00046 0.00010
Cl15 0.00044 -0.00011 0.00071
Cl16 -0.00157 -0.00167 -0.00026
Cl17 0.00077 -0.00079 0.00031
Cl18 -0.00102 0.00002 0.00021
Cl19 0.00054 -0.00062 -0.00054
Cl20 0.00045 -0.00021 0.00052
Cl21 0.00072 0.00049 -0.00004
Cl22 0.00384 0.00415 -0.00016
Cl23 -0.00155 0.00008 -0.00081
Cl24 0.00176 0.00023 0.00010
Cl25 -0.00014 -0.00004 -0.00004
Cl26 0.00036 -0.00002 0.00044
Cl27 0.00024 0.00003 0.00000
Cl28 -0.00002 -0.00001 -0.00056
Cl29 0.00022 0.00030 -0.00146
Cl30 -0.00152 -0.00040 -0.00048
Cl31 0.00008 0.00018 0.00042
Cl32 -0.00047 -0.00035 -0.00070
Cl33 0.00029 -0.00044 -0.00025
Cl34 -0.00085 0.00142 -0.00036
Cl35 -0.00055 0.00030 -0.00022
Cl36 0.00204 0.00017 0.00002
Ca1 -0.00109 -0.00173 -0.00062
Ca2 0.00141 0.00188 -0.00281
Ca3 -0.00030 0.00026 -0.00062
Ca4 0.00063 -0.00034 0.00046
Rb1 -0.00070 -0.00040 0.00006
Rb2 -0.00029 0.00119 -0.00015
Rb3 0.00014 -0.00078 -0.00095
Rb4 -0.00026 -0.00047 0.00077
Rb5 0.00408 -0.00020 0.00129
Rb6 0.00079 -0.00134 -0.00149
Rb7 -0.00046 0.00003 -0.00019
Rb8 -0.00080 0.00018 0.00007
Rb9 -0.00083 0.00035 -0.00028
Rb10 -0.00051 0.00081 -0.00050
Rb11 -0.01496 -0.00079 -0.00050
Rb12 -0.00048 0.00052 -0.00027
Sr1 0.00031 -0.00041 -0.00070
Sr2 0.00046 0.00187 0.00282
Sr3 0.00153 0.00201 0.00254
Sr4 -0.00002 -0.00191 0.00122
Cd1 0.00166 -0.00326 -0.00184
Cd2 0.00031 0.00130 -0.00120
Cd3 0.00030 0.00111 -0.00013
Cd4 0.00069 -0.00055 0.00192

Rb11 moved by -0.01500 0.00000 0.00000; energy -133003.391958
Cl1 -0.00058 0.00110 0.00006
Cl2 -0.00006 0.00022 0.00013
Cl3 0.00021 -0.00092 -0.00053
Cl4 -0.00402 0.00406 0.00010
Cl5 -0.00185 0.00050 -0.00030
Cl6 0.00110 -0.00087 0.00026
Cl7 0.00000 0.00090 -0.00011
Cl8 0.00002 0.00053 0.00031
Cl9 0.00042 -0.00019 -0.00023
Cl10 -0.00169 0.00098 -0.00016
Cl11 -0.00016 0.00016 -0.00209
Cl12 0.00051 0.00050 0.00044
Cl13 -0.00008 0.00003 0.00005
Cl14 -0.00085 0.00001 0.00052
Cl15 0.00029 0.00039 0.00007
Cl16 0.00062 0.00174 -0.00075
Cl17 0.00066 -0.00126 -0.00046
Cl18 0.00095 0.00018 0.00000
Cl19 0.00056 -0.00215 -0.00028
Cl20 0.00044 -0.00022 0.00052
Cl21 0.00064 0.00196 0.00008
Cl22 -0.00302 -0.00249 0.00003
Cl23 0.00157 -0.00001 -0.00079
Cl24 -0.00129 0.00013 -0.00001
Cl25 0.00004 0.00034 0.00095
Cl26 0.00033 -0.00001 0.00044
Cl27 0.00032 -0.00041 0.00076
Cl28 0.00053 -0.00020 0.00206
Cl29 0.00011 -0.00043 0.00062
Cl30 -0.00153 -0.00037 -0.00026
Cl31 0.00008 0.00018 0.00039
Cl32 0.00105 -0.00042 -0.00078
Cl33 0.00010 -0.00090 0.00050
Cl34 0.00155 -0.00167 -0.00056
Cl35 -0.00076 0.00069 0.00040
Cl36 -0.00154 0.00002 0.00041
Ca1 -0.00164 0.00308 0.00232
Ca2 -0.00065 -0.00275 0.00187
Ca3 -0.00045 0.00027 0.00010
Ca4 0.00044 -0.00033 -0.00007
Rb1 -0.00076 -0.00038 0.00012
Rb2 -0.00071 0.00139 -0.00029
Rb3 0.00021 -0.00070 -0.00094
Rb4 0.00106 -0.00054 0.00090
Rb5 -0.00249 -0.00023 0.00121
Rb6 -0.00058 -0.00132 -0.00147
Rb7 -0.00041 0.00001 -0.00012
Rb8 -0.00007 0.00003 -0.00003
Rb9 -0.00093 0.00041 -0.00024
Rb10 -0.00178 0.00075 -0.00053
Rb11 0.01373 -0.00194 -0.00053
Rb12 0.00098 0.00050 -0.00025
Sr1 0.00048 -0.00041 0.00010
Sr2 -0.00155 -0.00323 -0.00174
Sr3 0.00098 -0.00341 -0.00128
Sr4 -0.00095 0.00379 -0.00223
Cd1 0.00000 0.00168 0.00245
Cd2 0.00035 -0.00380 0.00191
Cd3 0.00054 0.00108 -0.00091
Cd4 -0.00049 0.00400 -0.00221

Rb11 moved by 0.00645 0.01354 0.00000; energy -133003.391836
Cl1 -0.00102 -0.00146 0.00037
Cl2 -0.00005 -0.00001 0.00016
Cl3 0.00061 -0.00138 -0.00051
Cl4 -0.00217 0.00376 0.00005
Cl5 0.00063 -0.00020 0.00114
Cl6 -0.00108 -0.00074 -0.00003
Cl7 0.00004 0.00132 0.00023
Cl8 0.00005 0.00054 0.00040
Cl9 0.00010 -0.00050 0.00091
Cl10 -0.00035 0.00323 -0.00022
Cl11 -0.00091 0.00249 0.00023
Cl12 0.00050 0.00076 0.00065
Cl13 -0.00013 0.00002 0.00008
Cl14 0.00151 0.00441 0.00263
Cl15 0.00021 0.00004 0.00121
Cl16 -0.00230 -0.00141 -0.00023
Cl17 0.00089 -0.00096 -0.00044
Cl18 -0.00031 0.00009 0.00043
Cl19 0.00097 -0.00273 -0.00034
Cl20 0.00044 -0.00053 0.00055
Cl21 0.00025 -0.00071 -0.00001
Cl22 0.00486 0.00715 -0.00014
Cl23 -0.00064 0.00001 -0.00047
Cl24 0.00115 -0.00042 -0.00141
Cl25 -0.00020 0.00007 -0.00016
Cl26 0.00033 0.00001 0.00034
Cl27 0.00038 -0.00010 0.00052
Cl28 0.00022 0.00197 0.00018
Cl29 0.00012 0.00232 -0.00082
Cl30 -0.00152 -0.00007 -0.00040
Cl31 0.00009 0.00016 0.00045
Cl32 -0.00007 -0.00038 -0.00107
Cl33 0.00038 -0.00053 0.00047
Cl34 0.00106 -0.00019 -0.00051
Cl35 -0.00074 0.00044 -0.00059
Cl36 0.00037 0.00462 -0.00202
Ca1 -0.00372 0.00018 0.00219
Ca2 0.00268 0.00093 -0.00422
Ca3 -0.00033 0.00029 -0.00048
Ca4 0.00058 -0.00036 0.00031
Rb1 -0.00077 0.00007 -0.00012
Rb2 -0.00052 0.00326 -0.00018
Rb3 0.00014 -0.00028 -0.00111
Rb4 0.00015 -0.00117 0.00084
Rb5 0.00221 -0.00147 0.00130
Rb6 0.00040 -0.00161 -0.00151
Rb7 -0.00038 0.00050 -0.00004
Rb8 -0.00056 0.00232 0.00006
Rb9 -0.00087 0.00083 -0.00013
Rb10 -0.00090 0.00052 -0.00052
Rb11 -0.00649 -0.02803 -0.00089
Rb12 -0.00007 -0.00022 -0.00033
Sr1 0.00035 -0.00042 -0.00046
Sr2 0.00186 0.00116 0.00418
Sr3 0.00408 0.00122 0.00388
Sr4 -0.00278 0.00062 -0.00181
Cd1 -0.00072 -0.00167 0.00204
Cd2 0.00293 0.00001 -0.00239
Cd3 0.00037 0.00109 -0.00041
Cd4 -0.00131 0.00115 -0.00185

Rb11 moved by -0.00645 -0.01354 0.00000; energy -133003.391876
Cl1 -0.00017 0.00203 0.00003
Cl2 -0.00006 0.00048 0.00015
Cl3 -0.00021 0.00111 -0.00028
Cl4 0.00189 -0.00443 0.00022
Cl5 -0.00119 0.00110 -0.00166
Cl6 0.00016 -0.00078 0.00061
Cl7 -0.00019 0.00100 0.00036
Cl8 0.00003 0.00051 0.00020
Cl9 0.00051 -0.00035 -0.00034
Cl10 -0.00100 -0.00163 -0.00001
Cl11 -0.00062 -0.00181 -0.00123
Cl12 0.00051 0.00024 0.00051
Cl13 -0.00008 0.00005 0.00008
Cl14 0.00010 -0.00514 -0.00222
Cl15 0.00053 0.00023 -0.00043
Cl16 0.00138 0.00147 -0.00078
Cl17 0.00054 -0.00109 0.00030
Cl18 0.00024 0.00012 -0.00021
Cl19 0.00014 -0.00004 -0.00048
Cl20 0.00044 0.00011 0.00050
Cl21 0.00111 0.00317 0.00005
Cl22 -0.00376 -0.00518 -0.00001
Cl23 0.00064 0.00006 -0.00112
Cl24 -0.00067 0.00078 0.00148
Cl25 0.00010 0.00023 0.00106
Cl26 0.00036 -0.00003 0.00053
Cl27 0.00018 -0.00029 0.00023
Cl28 0.00025 -0.00217 0.00129
Cl29 0.00026 -0.00245 0.00002
Cl30 -0.00152 -0.00070 -0.00033
Cl31 0.00007 0.00020 0.00037
Cl32 0.00064 -0.00039 -0.00041
Cl33 0.00001 -0.00081 -0.00023
Cl34 -0.00035 -0.00008 -0.00042
Cl35 -0.00057 0.00055 0.00078
Cl36 0.00014 -0.00472 0.00266
Ca1 0.00101 0.00119 -0.00048
Ca2 -0.00190 -0.00181 0.00325
Ca3 -0.00043 0.00024 -0.00003
Ca4 0.00049 -0.00031 0.00008
Rb1 -0.00069 -0.00086 0.00030
Rb2 -0.00047 -0.00070 -0.00025
Rb3 0.00022 -0.00120 -0.00078
Rb4 0.00066 0.00015 0.00083
Rb5 -0.00062 0.00103 0.00120
Rb6 -0.00020 -0.00105 -0.00146
Rb7 -0.00049 -0.00046 -0.00026
Rb8 -0.00031 -0.00209 -0.00003
Rb9 -0.00090 -0.00008 -0.00039
Rb10 -0.00139 0.00104 -0.00051
Rb11 0.00483 0.02570 -0.00007
Rb12 0.00057 0.00124 -0.00018
Sr1 0.00043 -0.00041 -0.00014
Sr2 -0.00292 -0.00253 -0.00307
Sr3 -0.00161 -0.00261 -0.00265
Sr4 0.00183 0.00129 0.00078
Cd1 0.00238 0.00006 -0.00146
Cd2 -0.00231 -0.00250 0.00312
Cd3 0.00047 0.00109 -0.00063
Cd4 0.00150 0.00227 0.00157

Rb11 moved by 0.00473 0.00002 0.01423; energy -133003.391948
Cl1 -0.00065 -0.00006 0.00050
Cl2 -0.00007 0.00024 -0.00033
Cl3 0.00020 0.00037 0.00002
Cl4 0.00130 -0.00204 0.00288
Cl5 -0.00011 0.00197 -0.00098
Cl6 -0.00104 -0.00110 0.00083
Cl7 0.00011 0.00097 -0.00057
Cl8 0.00006 0.00059 -0.00031
Cl9 0.00038 -0.00027 -0.00041
Cl10 -0.00034 0.00057 0.00115
Cl11 0.00051 0.00046 -0.00033
Cl12 0.00057 0.00049 -0.00005
Cl13 -0.00010 0.00005 -0.00044
Cl14 0.00122 0.00258 0.00339
Cl15 0.00052 0.00036 -0.00073
Cl16 -0.00072 -0.00048 0.00183
Cl17 0.00087 -0.00120 -0.00097
Cl18 -0.00043 0.00046 0.00017
Cl19 0.00060 -0.00141 -0.00021
Cl20 0.00043 -0.00015 -0.00001
Cl21 0.00080 0.00110 0.00021
Cl22 0.00132 0.00174 0.00232
Cl23 -0.00045 0.00043 -0.00039
Cl24 0.00101 -0.00139 -0.00066
Cl25 -0.00014 -0.00008 -0.00056
Cl26 0.00024 -0.00008 -0.00020
Cl27 0.00012 0.00008 -0.00089
Cl28 -0.00099 -0.00020 0.00053
Cl29 -0.00080 0.00074 -0.00052
Cl30 -0.00158 -0.00043 -0.00104
Cl31 0.00006 0.00018 -0.00012
Cl32 0.00006 -0.00075 -0.00077
Cl33 0.00005 -0.00035 -0.00095
Cl34 0.00011 0.00029 0.00145
Cl35 -0.00079 0.00019 -0.00097
Cl36 0.00112 -0.00273 0.00317
Ca1 -0.00306 0.00181 0.00054
Ca2 -0.00083 -0.00186 -0.00145
Ca3 -0.00048 0.00022 0.00117
Ca4 0.00071 -0.00029 0.00175
Rb1 -0.00072 -0.00054 0.00054
Rb2 -0.00041 0.00130 -0.00149
Rb3 0.00018 -0.00095 -0.00037
Rb4 0.00020 -0.00045 0.00257
Rb5 0.00180 -0.00018 -0.00047
Rb6 0.00029 -0.00133 -0.00061
Rb7 -0.00043 0.00020 0.00041
Rb8 -0.00057 0.00006 -0.00084
Rb9 -0.00086 0.00046 0.00019
Rb10 -0.00093 0.00080 0.00039
Rb11 -0.00514 -0.00125 -0.01277
Rb12 0.00003 0.00046 0.00165
Sr1 0.00033 -0.00040 0.00103
Sr2 0.00140 0.00232 0.00090
Sr3 0.00347 0.00243 0.00135
Sr4 0.00150 -0.00211 -0.00011
Cd1 -0.00050 0.00067 -0.00128
Cd2 -0.00155 -0.00242 -0.00017
Cd3 0.00047 0.00109 0.00108
Cd4 0.00166 -0.00112 -0.00012

Rb11 moved by -0.00473 -0.00002 -0.01423; energy -133003.391968
Cl1 -0.00055 0.00064 -0.00011
Cl2 -0.00005 0.00024 0.00064
Cl3 0.00021 -0.00063 -0.00080
Cl4 -0.00148 0.00126 -0.00260
Cl5 -0.00046 -0.00109 0.00044
Cl6 0.00012 -0.00042 -0.00025
Cl7 -0.00025 0.00134 0.00116
Cl8 0.00002 0.00046 0.00090
Cl9 0.00023 -0.00058 0.00097
Cl10 -0.00103 0.00103 -0.00137
Cl11 -0.00205 0.00020 -0.00069
Cl12 0.00043 0.00051 0.00120
Cl13 -0.00012 0.00003 0.00059
Cl14 0.00037 -0.00318 -0.00285
Cl15 0.00022 -0.00008 0.00152
Cl16 -0.00022 0.00053 -0.00284
Cl17 0.00056 -0.00085 0.00082
Cl18 0.00036 -0.00025 0.00005
Cl19 0.00051 -0.00136 -0.00061
Cl20 0.00046 -0.00027 0.00105
Cl21 0.00056 0.00135 -0.00017
Cl22 -0.00061 -0.00029 -0.00245
Cl23 0.00046 -0.00036 -0.00121
Cl24 -0.00053 0.00174 0.00075
Cl25 0.00003 0.00038 0.00147
Cl26 0.00045 0.00006 0.00107
Cl27 0.00044 -0.00047 0.00164
Cl28 0.00152 -0.00001 0.00102
Cl29 0.00111 -0.00087 -0.00037
Cl30 -0.00147 -0.00035 0.00030
Cl31 0.00009 0.00018 0.00093
Cl32 0.00052 -0.00002 -0.00071
Cl33 0.00033 -0.00098 0.00119
Cl34 0.00059 -0.00056 -0.00237
Cl35 -0.00052 0.00080 0.00116
Cl36 -0.00062 0.00276 -0.00266
Ca1 0.00035 -0.00044 0.00118
Ca2 0.00159 0.00098 0.00054
Ca3 -0.00027 0.00031 -0.00168
Ca4 0.00037 -0.00038 -0.00136
Rb1 -0.00074 -0.00025 -0.00036
Rb2 -0.00059 0.00127 0.00106
Rb3 0.00018 -0.00053 -0.00151
Rb4 0.00062 -0.00056 -0.00092
Rb5 -0.00021 -0.00026 0.00297
Rb6 -0.00009 -0.00133 -0.00236
Rb7 -0.00044 -0.00016 -0.00072
Rb8 -0.00030 0.00015 0.00088
Rb9 -0.00091 0.00029 -0.00071
Rb10 -0.00135 0.00076 -0.00142
Rb11 0.00389 -0.00064 0.01178
Rb12 0.00045 0.00055 -0.00215
Sr1 0.00046 -0.00042 -0.00163
Sr2 -0.00246 -0.00366 0.00015
Sr3 -0.00100 -0.00386 -0.00008
Sr4 -0.00244 0.00398 -0.00092
Cd1 0.00216 -0.00227 0.00185
Cd2 0.00219 -0.00007 0.00085
Cd3 0.00036 0.00110 -0.00212
Cd4 -0.00147 0.00459 -0.00015

Rb12 moved by 0.01500 0.00000 0.00000; energy -133003.391956
Cl1 -0.00060 0.00027 0.00018
Cl2 -0.00008 0.00108 0.00004
Cl3 0.00024 0.00060 -0.00035
Cl4 -0.00003 -0.00015 -0.00024
Cl5 -0.00028 0.00045 -0.00030
Cl6 -0.00147 -0.00070 0.00019
Cl7 -0.00123 0.00284 0.00003
Cl8 -0.00089 0.00048 0.00022
Cl9 0.00040 -0.00021 0.00063
Cl10 -0.00001 0.00106 -0.00054
Cl11 -0.00077 0.00034 -0.00039
Cl12 0.00053 0.00055 0.00166
Cl13 -0.00143 0.00001 0.00008
Cl14 0.00082 -0.00023 0.00029
Cl15 0.00375 0.00383 0.00002
Cl16 -0.00055 -0.00023 -0.00089
Cl17 0.00063 -0.00126 0.00038
Cl18 -0.00157 0.00001 0.00010
Cl19 0.00055 -0.00138 -0.00044
Cl20 0.00046 -0.00095 0.00060
Cl21 0.00067 0.00039 -0.00011
Cl22 0.00044 0.00050 0.00032
Cl23 -0.00001 0.00003 -0.00083
Cl24 0.00201 0.00004 0.00029
Cl25 -0.00118 -0.00142 0.00013
Cl26 0.00206 0.00027 0.00074
Cl27 0.00032 -0.00041 0.00004
Cl28 0.00023 -0.00022 0.00176
Cl29 0.00019 -0.00006 -0.00053
Cl30 -0.00213 -0.00094 -0.00196
Cl31 0.00144 0.00020 0.00037
Cl32 0.00031 -0.00039 -0.00075
Cl33 0.00380 -0.00439 0.00027
Cl34 0.00023 0.00007 0.00002
Cl35 -0.00079 0.00071 -0.00040
Cl36 0.00178 0.00005 0.00016
Ca1 -0.00148 0.00067 0.00052
Ca2 0.00047 -0.00044 -0.00075
Ca3 0.00039 0.00272 -0.00234
Ca4 0.00158 -0.00249 0.00248
Rb1 -0.00106 -0.00046 0.00000
Rb2 -0.00052 0.00128 -0.00017
Rb3 0.00016 -0.00071 -0.00091
Rb4 0.00105 -0.00054 0.00082
Rb5 0.00146 -0.00021 0.00128
Rb6 0.00339 -0.00133 -0.00148
Rb7 -0.00028 0.00013 -0.00026
Rb8 -0.00040 0.00011 0.00006
Rb9 -0.00085 0.00040 -0.00022
Rb10 -0.00181 0.00076 -0.00045
Rb11 -0.00137 -0.00112 -0.00046
Rb12 -0.01365 0.00089 0.00082
Sr1 0.00072 -0.00331 -0.00230
Sr2 -0.00001 0.00235 -0.00133
Sr3 0.00116 -0.00069 0.00103
Sr4 0.00054 -0.00166 -0.00275
Cd1 0.00087 -0.00330 0.00190
Cd2 0.00114 0.00109 0.00253
Cd3 0.00051 0.00334 0.00088
Cd4 0.00018 0.00172 0.00027

Rb12 moved by -0.01500 0.00000 0.00000; energy -133003.391948
Cl1 -0.00059 0.00030 0.00022
Cl2 -0.00003 -0.00060 0.00026
Cl3 0.00016 -0.00086 -0.00044
Cl4 -0.00015 -0.00062 0.00050
Cl5 -0.00029 0.00045 -0.00023
Cl6 0.00056 -0.00083 0.00039
Cl7 0.00108 -0.00054 0.00057
Cl8 0.00098 0.00057 0.00037
Cl9 0.00021 -0.00064 -0.00006
Cl10 -0.00140 0.00054 0.00021
Cl11 -0.00077 0.00033 -0.00061
Cl12 0.00041 0.00043 -0.00045
Cl13 0.00122 0.00007 0.00007
Cl14 0.00076 -0.00024 0.00032
Cl15 -0.00311 -0.00374 0.00077
Cl16 -0.00039 0.00028 -0.00011
Cl17 0.00080 -0.00079 -0.00053
Cl18 0.00150 0.00020 0.00012
Cl19 0.00055 -0.00139 -0.00038
Cl20 0.00043 0.00053 0.00044
Cl21 0.00070 0.00207 0.00015
Cl22 0.00028 0.00097 -0.00044
Cl23 0.00002 0.00004 -0.00076
Cl24 -0.00154 0.00029 -0.00019
Cl25 0.00108 0.00170 0.00077
Cl26 -0.00136 -0.00031 0.00012
Cl27 0.00024 0.00002 0.00072
Cl28 0.00030 0.00001 -0.00036
Cl29 0.00020 -0.00007 -0.00026
Cl30 -0.00088 0.00016 0.00123
Cl31 -0.00128 0.00015 0.00045
Cl32 0.00027 -0.00039 -0.00074
Cl33 -0.00331 0.00286 -0.00002
Cl34 0.00047 -0.00034 -0.00095
Cl35 -0.00053 0.00029 0.00058
Cl36 -0.00128 0.00011 0.00028
Ca1 -0.00123 0.00069 0.00119
Ca2 0.00029 -0.00044 -0.00018
Ca3 -0.00113 -0.00220 0.00183
Ca4 -0.00051 0.00181 -0.00209
Rb1 -0.00040 -0.00032 0.00018
Rb2 -0.00048 0.00129 -0.00026
Rb3 0.00020 -0.00078 -0.00098
Rb4 -0.00024 -0.00048 0.00084
Rb5 0.00012 -0.00023 0.00122
Rb6 -0.00318 -0.00134 -0.00148
Rb7 -0.00058 -0.00011 -0.00004
Rb8 -0.00046 0.00011 -0.00003
Rb9 -0.00091 0.00035 -0.00030
Rb10 -0.00048 0.00080 -0.00058
Rb11 0.00009 -0.00111 -0.00051
Rb12 0.01417 0.00061 -0.00128
Sr1 0.00009 0.00250 0.00170
Sr2 -0.00108 -0.00371 0.00239
Sr3 0.00133 -0.00070 0.00024
Sr4 -0.00150 0.00354 0.00172
Cd1 0.00081 0.00172 -0.00131
Cd2 -0.00050 -0.00360 -0.00184
Cd3 0.00030 -0.00114 -0.00192
Cd4 0.00002 0.00172 -0.00056

Rb12 moved by 0.00645 0.01354 0.00000; energy -133003.391867
Cl1 -0.00060 0.00002 0.00018
Cl2 0.00034 -0.00076 0.00023
Cl3 0.00067 -0.00144 -0.00040
Cl4 0.00011 -0.00026 0.00064
Cl5 -0.00035 0.00043 -0.00025
Cl6 -0.00107 -0.00070 0.00052
Cl7 0.00082 0.00119 0.00036
Cl8 -0.00019 0.00050 -0.00001
Cl9 0.00049 -0.00031 -0.00007
Cl10 -0.00026 0.00341 -0.00041
Cl11 -0.00077 0.00060 -0.00045
Cl12 0.00056 0.00264 0.00111
Cl13 -0.00064 -0.00003 0.00040
Cl14 0.00082 -0.00021 0.00015
Cl15 0.00487 0.00713 -0.00027
Cl16 -0.00064 -0.00003 -0.00094
Cl17 0.00053 -0.00116 0.00050
Cl18 -0.00083 0.00003 -0.00021
Cl19 0.00055 -0.00175 -0.00042
Cl20 0.00002 -0.00218 0.00066
Cl21 0.00027 -0.00075 -0.00020
Cl22 0.00024 0.00066 0.00058
Cl23 0.00007 0.00002 -0.00085
Cl24 0.00165 0.00495 -0.00229
Cl25 -0.00182 -0.00122 0.00017
Cl26 0.00049 0.00423 0.00273
Cl27 0.00012 -0.00030 -0.00048
Cl28 0.00012 0.00195 0.00117
Cl29 0.00019 0.00029 -0.00046
Cl30 -0.00184 0.00152 -0.00094
Cl31 0.00063 -0.00049 0.00185
Cl32 0.00029 -0.00037 -0.00062
Cl33 -0.00138 0.00305 0.00011
Cl34 0.00043 -0.00006 -0.00067
Cl35 -0.00055 0.00062 0.00029
Cl36 0.00072 -0.00057 -0.00127
Ca1 -0.00141 0.00071 0.00071
Ca2 0.00042 -0.00044 -0.00058
Ca3 0.00181 0.00203 -0.00380
Ca4 -0.00092 -0.00096 -0.00159
Rb1 -0.00088 0.00170 0.00003
Rb2 -0.00058 0.00176 -0.00005
Rb3 0.00024 -0.00025 -0.00106
Rb4 0.00071 -0.00079 0.00082
Rb5 0.00107 -0.00050 0.00128
Rb6 0.00151 -0.00258 -0.00149
Rb7 -0.00026 0.00210 -0.00019
Rb8 -0.00037 0.00059 -0.00015
Rb9 -0.00091 0.00086 -0.00008
Rb10 -0.00146 0.00008 -0.00043
Rb11 -0.00094 -0.00185 -0.00052
Rb12 -0.00543 -0.02593 0.00085
Sr1 -0.00200 -0.00081 0.00112
Sr2 0.00229 0.00154 -0.00241
Sr3 0.00121 -0.00073 0.00084
Sr4 -0.00204 0.00064 0.00122
Cd1 -0.00172 -0.00179 -0.00105
Cd2 0.00259 -0.00006 0.00411
Cd3 0.00286 0.00233 0.00188
Cd4 0.00013 0.00173 0.00004

Rb12 moved by -0.00645 -0.01354 0.00000; energy -133003.391848
Cl1 -0.00059 0.00055 0.00022
Cl2 -0.00046 0.00124 0.00007
Cl3 -0.00026 0.00117 -0.00039
Cl4 -0.00029 -0.00051 -0.00037
Cl5 -0.00022 0.00046 -0.00028
Cl6 0.00016 -0.00082 0.00006
Cl7 -0.00098 0.00113 0.00023
Cl8 0.00027 0.00055 0.00060
Cl9 0.00012 -0.00054 0.00063
Cl10 -0.00108 -0.00182 0.00014
Cl11 -0.00077 0.00006 -0.00054
Cl12 0.00043 -0.00166 0.00005
Cl13 0.00044 0.00010 -0.00025
Cl14 0.00075 -0.00025 0.00046
Cl15 -0.00454 -0.00742 0.00107
Cl16 -0.00030 0.00008 -0.00007
Cl17 0.00090 -0.00090 -0.00065
Cl18 0.00077 0.00018 0.00043
Cl19 0.00055 -0.00102 -0.00040
Cl20 0.00087 0.00175 0.00038
Cl21 0.00110 0.00320 0.00024
Cl22 0.00048 0.00081 -0.00071
Cl23 -0.00006 0.00005 -0.00075
Cl24 -0.00120 -0.00434 0.00217
Cl25 0.00170 0.00152 0.00073
Cl26 0.00021 -0.00401 -0.00165
Cl27 0.00043 -0.00008 0.00123
Cl28 0.00035 -0.00215 0.00028
Cl29 0.00020 -0.00042 -0.00033
Cl30 -0.00119 -0.00227 0.00021
Cl31 -0.00048 0.00085 -0.00105
Cl32 0.00029 -0.00041 -0.00087
Cl33 0.00186 -0.00448 0.00014
Cl34 0.00027 -0.00021 -0.00026
Cl35 -0.00076 0.00037 -0.00010
Cl36 -0.00023 0.00073 0.00172
Ca1 -0.00130 0.00066 0.00100
Ca2 0.00034 -0.00044 -0.00035
Ca3 -0.00259 -0.00150 0.00333
Ca4 0.00199 0.00030 0.00197
Rb1 -0.00057 -0.00250 0.00015
Rb2 -0.00042 0.00081 -0.00038
Rb3 0.00012 -0.00124 -0.00082
Rb4 0.00010 -0.00022 0.00084
Rb5 0.00051 0.00006 0.00123
Rb6 -0.00131 -0.00008 -0.00148
Rb7 -0.00061 -0.00205 -0.00011
Rb8 -0.00050 -0.00037 0.00018
Rb9 -0.00086 -0.00010 -0.00044
Rb10 -0.00082 0.00148 -0.00061
Rb11 -0.00034 -0.00038 -0.00045
Rb12 0.00629 0.02713 -0.00136
Sr1 0.00278 -0.00003 -0.00173
Sr2 -0.00335 -0.00291 0.00344
Sr3 0.00128 -0.00066 0.00043
Sr4 0.00108 0.00127 -0.00223
Cd1 0.00338 0.00019 0.00165
Cd2 -0.00198 -0.00243 -0.00345
Cd3 -0.00202 -0.00015 -0.00290
Cd4 0.00006 0.00171 -0.00033

Rb12 moved by 0.00473 0.00002 0.01423; energy -133003.391960
Cl1 -0.00059 0.00026 -0.00030
Cl2 -0.00003 0.00036 0.00040
Cl3 0.00009 0.00019 -0.00019
Cl4 -0.00020 -0.00003 -0.00132
Cl5 -0.00027 0.00045 -0.00082
Cl6 -0.00068 -0.00036 0.00029
Cl7 -0.00055 0.00173 0.00247
Cl8 -0.00012 0.00013 0.00031
Cl9 0.00051 -0.00061 -0.00060
Cl10 -0.00082 0.00082 0.00060
Cl11 -0.00071 0.00033 -0.00110
Cl12 0.00149 0.00070 0.00127
Cl13 -0.00048 0.00039 0.00057
Cl14 0.00085 -0.00031 -0.00034
Cl15 0.00147 0.00128 0.00290
Cl16 -0.00069 -0.00031 -0.00162
Cl17 0.00079 -0.00089 -0.00078
Cl18 -0.00044 -0.00029 0.00061
Cl19 0.00057 -0.00138 -0.00095
Cl20 0.00036 -0.00058 0.00078
Cl21 0.00070 0.00118 0.00032
Cl22 0.00056 0.00090 -0.00090
Cl23 0.00002 0.00004 -0.00135
Cl24 0.00050 -0.00269 0.00316
Cl25 -0.00058 -0.00041 0.00253
Cl26 0.00055 0.00274 0.00355
Cl27 0.00017 -0.00051 -0.00106
Cl28 0.00119 -0.00025 0.00153
Cl29 0.00012 -0.00005 -0.00111
Cl30 -0.00316 -0.00084 -0.00126
Cl31 0.00050 0.00181 -0.00043
Cl32 0.00029 -0.00032 -0.00138
Cl33 0.00146 -0.00190 0.00256
Cl34 0.00036 -0.00025 -0.00111
Cl35 -0.00081 0.00078 -0.00088
Cl36 0.00045 -0.00151 -0.00054
Ca1 -0.00152 0.00068 0.00215
Ca2 0.00025 -0.00041 0.00093
Ca3 -0.00165 -0.00124 -0.00142
Ca4 0.00246 -0.00305 0.00062
Rb1 -0.00082 -0.00043 -0.00080
Rb2 -0.00052 0.00148 0.00037
Rb3 0.00016 -0.00092 -0.00035
Rb4 0.00060 -0.00050 0.00173
Rb5 0.00103 -0.00024 0.00215
Rb6 0.00114 -0.00134 -0.00323
Rb7 -0.00041 0.00009 -0.00150
Rb8 -0.00042 -0.00001 0.00050
Rb9 -0.00089 0.00052 0.00023
Rb10 -0.00132 0.00084 0.00131
Rb11 -0.00088 -0.00119 0.00141
Rb12 -0.00311 0.00102 -0.01228
Sr1 -0.00162 0.00110 -0.00093
Sr2 -0.00234 -0.00200 -0.00024
Sr3 0.00132 -0.00070 0.00224
Sr4 -0.00169 0.00231 -0.00163
Cd1 0.00270 -0.00354 0.00089
Cd2 0.00211 0.00164 0.00031
Cd3 0.00227 0.00359 0.00001
Cd4 0.00027 0.00169 0.00170

Rb12 moved by -0.00473 -0.00002 -0.01423; energy -133003.391965
Cl1 -0.00060 0.00031 0.00070
Cl2 -0.00009 0.00012 -0.00009
Cl3 0.00032 -0.00046 -0.00060
Cl4 0.00002 -0.00074 0.00159
Cl5 -0.00030 0.00045 0.00029
Cl6 -0.00023 -0.00117 0.00029
Cl7 0.00040 0.00059 -0.00189
Cl8 0.00020 0.00091 0.00029
Cl9 0.00010 -0.00024 0.00117
Cl10 -0.00064 0.00079 -0.00100
Cl11 -0.00083 0.00034 0.00010
Cl12 -0.00051 0.00029 -0.00008
Cl13 0.00026 -0.00032 -0.00041
Cl14 0.00073 -0.00015 0.00095
Cl15 -0.00074 -0.00100 -0.00211
Cl16 -0.00024 0.00036 0.00061
Cl17 0.00063 -0.00116 0.00064
Cl18 0.00038 0.00050 -0.00040
Cl19 0.00054 -0.00139 0.00013
Cl20 0.00053 0.00016 0.00027
Cl21 0.00067 0.00128 -0.00029
Cl22 0.00015 0.00056 0.00077
Cl23 0.00000 0.00003 -0.00025
Cl24 -0.00002 0.00319 -0.00315
Cl25 0.00048 0.00071 -0.00160
Cl26 0.00015 -0.00260 -0.00258
Cl27 0.00038 0.00012 0.00182
Cl28 -0.00072 0.00005 -0.00010
Cl29 0.00027 -0.00008 0.00032
Cl30 0.00014 0.00006 0.00057
Cl31 -0.00033 -0.00143 0.00125
Cl32 0.00029 -0.00046 -0.00011
Cl33 -0.00107 0.00056 -0.00232
Cl34 0.00034 -0.00001 0.00017
Cl35 -0.00051 0.00022 0.00107
Cl36 0.00004 0.00169 0.00097
Ca1 -0.00119 0.00068 -0.00044
Ca2 0.00051 -0.00047 -0.00185
Ca3 0.00089 0.00177 0.00088
Ca4 -0.00137 0.00235 -0.00025
Rb1 -0.00064 -0.00035 0.00098
Rb2 -0.00048 0.00109 -0.00080
Rb3 0.00019 -0.00056 -0.00153
Rb4 0.00022 -0.00051 -0.00007
Rb5 0.00055 -0.00020 0.00035
Rb6 -0.00094 -0.00133 0.00027
Rb7 -0.00046 -0.00006 0.00119
Rb8 -0.00045 0.00023 -0.00047
Rb9 -0.00088 0.00024 -0.00075
Rb10 -0.00097 0.00072 -0.00232
Rb11 -0.00040 -0.00104 -0.00241
Rb12 0.00369 -0.00035 0.01185
Sr1 0.00241 -0.00193 0.00031
Sr2 0.00126 0.00062 0.00132
Sr3 0.00117 -0.00069 -0.00097
Sr4 0.00074 -0.00041 0.00063
Cd1 -0.00105 0.00197 -0.00029
Cd2 -0.00149 -0.00416 0.00040
Cd3 -0.00143 -0.00137 -0.00105
Cd4 -0.00007 0.00175 -0.00198

Sr1 moved by 0.01500 0.00000 0.00000; energy -133003.391333
Cl1 -0.00030 -0.00015 -0.00008
Cl2 0.00236 0.00103 0.00026
Cl3 0.00055 0.00050 -0.00069
Cl4 -0.00008 -0.00039 0.00018
Cl5 -0.00007 0.00045 0.00068
Cl6 -0.00103 -0.00075 -0.00019
Cl7 0.00432 0.00118 0.00904
Cl8 0.03249 0.00026 -0.01135
Cl9 0.00458 -0.00052 0.00935
Cl10 -0.00030 0.00009 -0.00035
Cl11 -0.00044 0.00083 -0.00074
Cl12 0.00290 0.00050 0.00063
Cl13 0.00000 -0.00030 0.00006
Cl14 0.00079 -0.00028 0.00029
Cl15 0.00039 0.00039 0.00045
Cl16 -0.00048 -0.00004 -0.00062
Cl17 0.00069 -0.00125 -0.00009
Cl18 -0.00006 -0.00033 0.00019
Cl19 0.00026 -0.00146 -0.00039
Cl20 -0.00236 -0.00036 0.00003
Cl21 0.00039 0.00127 0.00006
Cl22 0.00042 0.00072 -0.00043
Cl23 -0.00036 0.00003 -0.00114
Cl24 0.00145 0.00021 0.00109
Cl25 -0.00315 0.00014 -0.00032
Cl26 0.03605 -0.00094 -0.00885
Cl27 -0.00237 -0.00024 -0.00042
Cl28 -0.00008 -0.00012 0.00075
Cl29 -0.00009 -0.00002 -0.00042
Cl30 -0.00442 -0.00038 -0.00082
Cl31 0.00025 0.00052 0.00036
Cl32 0.00033 0.00005 -0.00070
Cl33 0.00014 -0.00038 0.00024
Cl34 0.00034 -0.00007 -0.00055
Cl35 -0.00072 0.00017 0.00005
Cl36 0.00028 0.00014 0.00022
Ca1 -0.00133 0.00047 0.00085
Ca2 -0.00092 -0.00044 0.00175
Ca3 -0.00017 0.00033 -0.00023
Ca4 0.00067 -0.00018 0.00023
Rb1 0.00035 -0.00289 0.00182
Rb2 -0.00041 0.00126 -0.00001
Rb3 0.00085 -0.00322 -0.00286
Rb4 0.00072 0.00214 -0.00123
Rb5 0.00087 -0.00020 0.00143
Rb6 0.00112 0.00107 0.00023
Rb7 0.00028 0.00291 -0.00237
Rb8 -0.00053 0.00011 -0.00002
Rb9 0.00015 0.00262 0.00154
Rb10 -0.00008 -0.00148 0.00133
Rb11 -0.00073 -0.00112 -0.00053
Rb12 0.00055 -0.00230 -0.00248
Sr1 -0.09686 -0.00045 -0.00321
Sr2 0.00050 -0.00068 0.00061
Sr3 0.00122 -0.00049 0.00067
Sr4 -0.00050 0.00070 -0.00060
Cd1 -0.00080 -0.00073 0.00305
Cd2 0.00034 -0.00098 0.00028
Cd3 0.02106 0.00137 0.00383
Cd4 0.00097 0.00172 0.00014

Sr1 moved by -0.01500 0.00000 0.00000; energy -133003.391322
Cl1 -0.00089 0.00073 0.00048
Cl2 -0.00249 -0.00082 0.00005
Cl3 -0.00015 -0.00076 -0.00010
Cl4 -0.00010 -0.00038 0.00009
Cl5 -0.00051 0.00045 -0.00122
Cl6 0.00011 -0.00077 0.00076
Cl7 -0.00433 0.00113 -0.00843
Cl8 -0.03508 0.00081 0.01281
Cl9 -0.00410 -0.00033 -0.00887
Cl10 -0.00102 0.00150 0.00009
Cl11 -0.00110 -0.00017 -0.00025
Cl12 -0.00190 0.00076 0.00052
Cl13 -0.00021 0.00038 0.00010
Cl14 0.00078 -0.00018 0.00032
Cl15 0.00034 -0.00012 0.00033
Cl16 -0.00046 0.00009 -0.00038
Cl17 0.00074 -0.00081 -0.00006
Cl18 -0.00001 0.00054 0.00003
Cl19 0.00084 -0.00132 -0.00043
Cl20 0.00325 -0.00009 0.00101
Cl21 0.00097 0.00118 -0.00001
Cl22 0.00029 0.00074 0.00031
Cl23 0.00038 0.00004 -0.00046
Cl24 -0.00096 0.00015 -0.00099
Cl25 0.00307 0.00017 0.00124
Cl26 -0.03254 0.00085 0.00912
Cl27 0.00291 -0.00015 0.00116
Cl28 0.00053 -0.00008 0.00071
Cl29 0.00048 -0.00011 -0.00037
Cl30 0.00137 -0.00037 0.00008
Cl31 -0.00009 -0.00016 0.00046
Cl32 0.00025 -0.00082 -0.00079
Cl33 0.00024 -0.00094 -0.00001
Cl34 0.00035 -0.00019 -0.00038
Cl35 -0.00059 0.00083 0.00014
Cl36 0.00022 0.00003 0.00022
Ca1 -0.00139 0.00090 0.00086
Ca2 0.00170 -0.00044 -0.00271
Ca3 -0.00059 0.00026 -0.00028
Ca4 0.00041 -0.00055 0.00016
Rb1 -0.00180 0.00212 -0.00165
Rb2 -0.00059 0.00131 -0.00043
Rb3 -0.00049 0.00176 0.00099
Rb4 0.00010 -0.00318 0.00291
Rb5 0.00072 -0.00024 0.00107
Rb6 -0.00090 -0.00375 -0.00321
Rb7 -0.00116 -0.00284 0.00204
Rb8 -0.00033 0.00011 0.00006
Rb9 -0.00194 -0.00185 -0.00204
Rb10 -0.00221 0.00302 -0.00234
Rb11 -0.00055 -0.00111 -0.00045
Rb12 -0.00007 0.00329 0.00196
Sr1 0.09753 -0.00033 0.00238
Sr2 -0.00157 -0.00070 0.00044
Sr3 0.00127 -0.00091 0.00060
Sr4 -0.00045 0.00119 -0.00042
Cd1 0.00244 -0.00086 -0.00241
Cd2 0.00030 -0.00151 0.00042
Cd3 -0.02023 0.00081 -0.00486
Cd4 -0.00078 0.00172 -0.00041

Sr1 moved by 0.00645 0.01354 0.00000; energy -133003.391295
Cl1 -0.00046 0.00032 -0.00027
Cl2 0.00183 0.03856 0.00012
Cl3 0.00039 0.00051 -0.00015
Cl4 -0.00009 -0.00028 0.00016
Cl5 -0.00022 0.00080 0.00014
Cl6 -0.00071 -0.00063 0.00007
Cl7 0.00196 0.00329 0.00479
Cl8 0.01428 0.00240 -0.00481
Cl9 0.00199 0.00167 0.00350
Cl10 -0.00057 0.00076 -0.00061
Cl11 -0.00056 0.00073 -0.00022
Cl12 0.00162 0.03331 -0.00006
Cl13 -0.00357 -0.00292 0.00005
Cl14 0.00056 -0.00039 0.00030
Cl15 0.00071 -0.00130 -0.00116
Cl16 -0.00046 -0.00010 -0.00069
Cl17 0.00034 -0.00266 0.00131
Cl18 -0.00047 -0.00056 0.00014
Cl19 0.00042 -0.00154 -0.00049
Cl20 -0.00079 -0.00090 0.00027
Cl21 0.00053 0.00101 0.00015
Cl22 0.00038 0.00085 -0.00021
Cl23 -0.00013 0.00016 -0.00094
Cl24 0.00078 0.00065 0.00048
Cl25 -0.00135 0.00059 0.00011
Cl26 0.01456 0.00153 -0.00324
Cl27 -0.00085 0.00015 0.00004
Cl28 0.00007 -0.00029 0.00065
Cl29 0.00010 -0.00015 -0.00031
Cl30 -0.00278 -0.00110 -0.00059
Cl31 0.00358 -0.00235 0.00038
Cl32 0.00065 -0.00059 -0.00069
Cl33 0.00064 -0.00232 0.00166
Cl34 0.00034 -0.00022 -0.00028
Cl35 -0.00111 -0.00125 -0.00142
Cl36 0.00057 -0.00006 0.00018
Ca1 -0.00152 0.00099 0.00010
Ca2 -0.00016 -0.00099 0.00039
Ca3 -0.00022 0.00994 -0.00021
Ca4 0.00047 0.00949 0.00051
Rb1 -0.00308 -0.00063 -0.00155
Rb2 -0.00046 0.00127 -0.00013
Rb3 -0.00152 -0.00138 -0.00016
Rb4 0.00297 0.00124 -0.00219
Rb5 0.00082 -0.00021 0.00133
Rb6 0.00299 0.00058 0.00160
Rb7 0.00251 0.00196 -0.00331
Rb8 -0.00048 0.00010 -0.00001
Rb9 0.00206 0.00190 0.00287
Rb10 -0.00297 0.00039 -0.00185
Rb11 -0.00068 -0.00112 -0.00050
Rb12 -0.00224 0.00017 0.00110
Sr1 -0.04148 -0.09245 -0.00089
Sr2 -0.00009 -0.00096 0.00054
Sr3 0.00101 -0.00018 0.00142
Sr4 -0.00027 0.00131 -0.00144
Cd1 0.00011 -0.00125 0.00157
Cd2 0.00056 -0.00073 0.00116
Cd3 0.00899 0.00131 0.00124
Cd4 0.00048 0.00155 0.00000

Sr1 moved by -0.00645 -0.01354 0.00000; energy -133003.391302
Cl1 -0.00073 0.00026 0.00067
Cl2 -0.00203 -0.03548 0.00019
Cl3 0.00002 -0.00075 -0.00064
Cl4 -0.00010 -0.00049 0.00011
Cl5 -0.00036 0.00009 -0.00067
Cl6 -0.00021 -0.00089 0.00050
Cl7 -0.00202 -0.00092 -0.00398
Cl8 -0.01447 -0.00121 0.00549
Cl9 -0.00147 -0.00255 -0.00320
Cl10 -0.00076 0.00082 0.00035
Cl11 -0.00098 -0.00008 -0.00077
Cl12 -0.00048 -0.03475 0.00127
Cl13 0.00336 0.00299 0.00011
Cl14 0.00101 -0.00007 0.00031
Cl15 0.00002 0.00158 0.00196
Cl16 -0.00048 0.00016 -0.00031
Cl17 0.00108 0.00062 -0.00147
Cl18 0.00040 0.00076 0.00009
Cl19 0.00068 -0.00123 -0.00033
Cl20 0.00167 0.00050 0.00077
Cl21 0.00083 0.00145 -0.00011
Cl22 0.00033 0.00061 0.00009
Cl23 0.00015 -0.00009 -0.00066
Cl24 -0.00030 -0.00030 -0.00040
Cl25 0.00125 -0.00029 0.00079
Cl26 -0.01360 -0.00169 0.00407
Cl27 0.00140 -0.00054 0.00072
Cl28 0.00038 0.00007 0.00081
Cl29 0.00029 0.00002 -0.00048
Cl30 -0.00026 0.00030 -0.00014
Cl31 -0.00342 0.00271 0.00043
Cl32 -0.00008 -0.00018 -0.00080
Cl33 -0.00025 0.00098 -0.00141
Cl34 0.00035 -0.00005 -0.00064
Cl35 -0.00020 0.00223 0.00159
Cl36 -0.00007 0.00023 0.00026
Ca1 -0.00119 0.00038 0.00162
Ca2 0.00094 0.00011 -0.00136
Ca3 -0.00052 -0.00947 -0.00031
Ca4 0.00060 -0.01010 -0.00012
Rb1 0.00162 -0.00018 0.00173
Rb2 -0.00054 0.00130 -0.00030
Rb3 0.00187 -0.00012 -0.00172
Rb4 -0.00219 -0.00225 0.00389
Rb5 0.00077 -0.00023 0.00117
Rb6 -0.00281 -0.00325 -0.00461
Rb7 -0.00334 -0.00193 0.00297
Rb8 -0.00039 0.00011 0.00004
Rb9 -0.00381 -0.00114 -0.00335
Rb10 0.00069 0.00119 0.00083
Rb11 -0.00060 -0.00111 -0.00048
Rb12 0.00274 0.00087 -0.00161
Sr1 0.04221 0.09141 0.00024
Sr2 -0.00098 -0.00042 0.00053
Sr3 0.00147 -0.00121 -0.00014
Sr4 -0.00068 0.00058 0.00041
Cd1 0.00153 -0.00034 -0.00093
Cd2 0.00008 -0.00176 -0.00048
Cd3 -0.00816 0.00087 -0.00228
Cd4 -0.00029 0.00190 -0.00029

Sr1 moved by 0.00473 0.00002 0.01423; energy -133003.391248
Cl1 -0.00030 -0.00174 -0.00163
Cl2 0.00083 0.00073 0.00328
Cl3 0.00056 0.00224 -0.00225
Cl4 -0.00006 -0.00034 -0.00284
Cl5 0.00223 0.00038 -0.00136
Cl6 -0.00230 -0.00075 -0.00204
Cl7 0.01191 0.00145 0.03779
Cl8 0.00184 0.00049 0.00208
Cl9 0.01308 -0.00098 0.04368
Cl10 -0.00028 -0.00195 -0.00173
Cl11 -0.00045 0.00252 -0.00226
Cl12 0.00134 -0.00015 0.00379
Cl13 -0.00003 -0.00016 0.00099
Cl14 0.00086 -0.00021 -0.00032
Cl15 0.00018 0.00018 0.00147
Cl16 -0.00056 -0.00027 -0.00229
Cl17 0.00046 -0.00113 0.00068
Cl18 -0.00002 -0.00016 -0.00017
Cl19 0.00045 -0.00169 -0.00108
Cl20 0.00005 -0.00040 0.00171
Cl21 0.00057 0.00165 -0.00050
Cl22 0.00063 0.00069 -0.00323
Cl23 -0.00195 -0.00001 -0.00280
Cl24 0.00312 0.00023 -0.00105
Cl25 -0.00183 0.00016 0.00216
Cl26 0.00548 -0.00010 0.00193
Cl27 -0.00110 -0.00021 0.00130
Cl28 0.00009 -0.00034 0.00015
Cl29 0.00008 0.00024 -0.00110
Cl30 -0.00197 -0.00023 0.00080
Cl31 0.00014 0.00040 0.00127
Cl32 0.00028 -0.00014 -0.00111
Cl33 0.00042 -0.00050 0.00109
Cl34 0.00031 0.00013 -0.00202
Cl35 -0.00042 0.00028 0.00083
Cl36 0.00035 0.00005 -0.00030
Ca1 -0.00139 -0.00030 0.00191
Ca2 -0.00209 -0.00043 0.01079
Ca3 -0.00037 0.00022 -0.00210
Ca4 0.00067 -0.00041 -0.00161
Rb1 0.00186 -0.00408 0.00021
Rb2 -0.00014 0.00122 0.00153
Rb3 -0.00112 0.00028 -0.00148
Rb4 -0.00140 -0.00202 0.00044
Rb5 0.00115 -0.00018 0.00286
Rb6 0.00258 0.00240 -0.00136
Rb7 -0.00200 -0.00124 -0.00103
Rb8 -0.00084 0.00013 0.00140
Rb9 0.00180 0.00416 0.00023
Rb10 0.00150 -0.00278 -0.00021
Rb11 -0.00105 -0.00111 0.00096
Rb12 -0.00156 0.00203 -0.00093
Sr1 -0.03297 0.00016 -0.10243
Sr2 -0.00013 -0.00072 0.00232
Sr3 0.00125 0.00016 0.00187
Sr4 -0.00047 -0.00007 0.00040
Cd1 -0.00173 -0.00053 0.01183
Cd2 0.00027 -0.00007 0.00115
Cd3 0.00188 0.00109 -0.00373
Cd4 0.00033 0.00173 0.00204

Sr1 moved by -0.00473 -0.00002 -0.01423; energy -133003.391253
Cl1 -0.00089 0.00229 0.00203
Cl2 -0.00096 -0.00053 -0.00298
Cl3 -0.00016 -0.00251 0.00147
Cl4 -0.00012 -0.00043 0.00311
Cl5 -0.00278 0.00052 0.00082
Cl6 0.00138 -0.00078 0.00261
Cl7 -0.01280 0.00081 -0.04029
Cl8 -0.00152 0.00056 -0.00157
Cl9 -0.01172 0.00008 -0.03994
Cl10 -0.00105 0.00356 0.00148
Cl11 -0.00109 -0.00184 0.00126
Cl12 -0.00034 0.00141 -0.00265
Cl13 -0.00018 0.00024 -0.00084
Cl14 0.00071 -0.00025 0.00094
Cl15 0.00056 0.00010 -0.00070
Cl16 -0.00038 0.00032 0.00129
Cl17 0.00096 -0.00092 -0.00081
Cl18 -0.00005 0.00037 0.00039
Cl19 0.00065 -0.00108 0.00026
Cl20 0.00084 -0.00002 -0.00067
Cl21 0.00080 0.00080 0.00054
Cl22 0.00008 0.00078 0.00310
Cl23 0.00195 0.00008 0.00120
Cl24 -0.00267 0.00012 0.00114
Cl25 0.00176 0.00014 -0.00129
Cl26 -0.00498 0.00008 -0.00105
Cl27 0.00164 -0.00018 -0.00051
Cl28 0.00037 0.00014 0.00131
Cl29 0.00031 -0.00036 0.00032
Cl30 -0.00108 -0.00056 -0.00153
Cl31 0.00002 -0.00004 -0.00045
Cl32 0.00029 -0.00063 -0.00037
Cl33 -0.00004 -0.00084 -0.00087
Cl34 0.00039 -0.00040 0.00109
Cl35 -0.00089 0.00071 -0.00063
Cl36 0.00015 0.00012 0.00073
Ca1 -0.00132 0.00165 -0.00022
Ca2 0.00285 -0.00046 -0.01164
Ca3 -0.00038 0.00034 0.00159
Ca4 0.00041 -0.00030 0.00199
Rb1 -0.00334 0.00333 -0.00001
Rb2 -0.00086 0.00135 -0.00196
Rb3 0.00148 -0.00176 -0.00043
Rb4 0.00220 0.00100 0.00120
Rb5 0.00044 -0.00026 -0.00036
Rb6 -0.00240 -0.00510 -0.00160
Rb7 0.00114 0.00127 0.00075
Rb8 -0.00002 0.00009 -0.00137
Rb9 -0.00355 -0.00337 -0.00076
Rb10 -0.00376 0.00430 -0.00083
Rb11 -0.00023 -0.00113 -0.00193
Rb12 0.00205 -0.00102 0.00045
Sr1 0.03375 -0.00087 0.10180
Sr2 -0.00094 -0.00066 -0.00125
Sr3 0.00124 -0.00154 -0.00061
Sr4 -0.00048 0.00197 -0.00141
Cd1 0.00338 -0.00106 -0.01129
Cd2 0.00037 -0.00243 -0.00044
Cd3 -0.00104 0.00109 0.00269
Cd4 -0.00014 0.00171 -0.00234

Sr2 moved by 0.01500 0.00000 0.00000; energy -133003.391326
Cl1 -0.00023 0.00076 -0.00005
Cl2 -0.00036 0.00021 0.00019
Cl3 -0.00289 -0.00014 -0.00092
Cl4 -0.00269 -0.00040 -0.00065
Cl5 -0.00065 0.00045 -0.00060
Cl6 0.03511 -0.00213 -0.01245
Cl7 -0.00314 0.00117 -0.00050
Cl8 -0.00052 0.00052 -0.00017
Cl9 0.00038 -0.00042 -0.00008
Cl10 -0.00330 0.00068 -0.00057
Cl11 -0.00049 -0.00013 -0.00075
Cl12 0.00023 0.00054 0.00059
Cl13 -0.00013 0.00045 0.00016
Cl14 0.00080 -0.00065 0.00036
Cl15 0.00032 -0.00013 0.00049
Cl16 -0.00053 0.00030 -0.00052
Cl17 0.00071 -0.00109 -0.00016
Cl18 0.00013 0.00043 0.00006
Cl19 0.00026 -0.00133 -0.00040
Cl20 0.00083 -0.00086 0.00031
Cl21 0.00265 0.00101 0.00007
Cl22 0.00475 0.00111 0.00879
Cl23 0.00024 0.00004 0.00015
Cl24 0.03305 0.00051 -0.00865
Cl25 0.00403 -0.00005 0.00878
Cl26 0.00158 -0.00001 0.00146
Cl27 0.00029 -0.00019 0.00043
Cl28 0.00237 0.00051 0.00081
Cl29 -0.00008 -0.00013 -0.00040
Cl30 -0.00120 0.00022 -0.00063
Cl31 0.00008 0.00011 0.00041
Cl32 0.00030 -0.00033 -0.00076
Cl33 0.00024 -0.00095 0.00018
Cl34 0.00037 0.00013 -0.00049
Cl35 -0.00066 0.00056 0.00001
Cl36 0.00040 -0.00020 0.00015
Ca1 -0.00132 0.00088 0.00086
Ca2 -0.00090 -0.00045 0.00175
Ca3 -0.00040 0.00049 -0.00035
Ca4 0.00055 -0.00057 0.00012
Rb1 0.00028 0.00193 0.00181
Rb2 0.00002 0.00399 -0.00246
Rb3 0.00025 -0.00071 -0.00074
Rb4 0.00049 -0.00053 0.00101
Rb5 0.00107 -0.00280 -0.00071
Rb6 0.00104 -0.00366 0.00017
Rb7 -0.00007 -0.00288 -0.00262
Rb8 0.00069 -0.00213 0.00193
Rb9 -0.00097 0.00038 -0.00030
Rb10 -0.00123 0.00078 -0.00056
Rb11 0.00037 0.00104 0.00119
Rb12 0.00079 0.00336 -0.00232
Sr1 0.00143 -0.00042 -0.00021
Sr2 -0.09687 -0.00037 -0.00066
Sr3 0.00123 -0.00092 0.00063
Sr4 -0.00027 0.00105 -0.00047
Cd1 0.02136 -0.00060 0.00464
Cd2 0.00044 -0.00123 0.00040
Cd3 -0.00116 0.00109 0.00211
Cd4 0.00097 0.00173 0.00011

Sr2 moved by -0.01500 0.00000 0.00000; energy -133003.391341
Cl1 -0.00096 -0.00018 0.00044
Cl2 0.00025 0.00026 0.00011
Cl3 0.00329 -0.00015 0.00014
Cl4 0.00252 -0.00037 0.00094
Cl5 0.00008 0.00045 0.00006
Cl6 -0.03334 0.00048 0.01215
Cl7 0.00297 0.00115 0.00108
Cl8 0.00062 0.00053 0.00077
Cl9 0.00024 -0.00043 0.00064
Cl10 0.00197 0.00095 0.00031
Cl11 -0.00105 0.00079 -0.00024
Cl12 0.00078 0.00046 0.00056
Cl13 -0.00008 -0.00038 -0.00001
Cl14 0.00078 0.00019 0.00025
Cl15 0.00042 0.00042 0.00030
Cl16 -0.00041 -0.00023 -0.00049
Cl17 0.00071 -0.00096 0.00001
Cl18 -0.00020 -0.00022 0.00016
Cl19 0.00084 -0.00144 -0.00041
Cl20 0.00005 0.00045 0.00073
Cl21 -0.00129 0.00118 -0.00003
Cl22 -0.00391 0.00036 -0.00883
Cl23 -0.00022 0.00003 -0.00174
Cl24 -0.03538 -0.00022 0.00933
Cl25 -0.00426 0.00035 -0.00790
Cl26 -0.00090 -0.00002 -0.00060
Cl27 0.00026 -0.00019 0.00032
Cl28 -0.00190 -0.00041 0.00065
Cl29 0.00047 0.00000 -0.00038
Cl30 -0.00184 -0.00100 -0.00010
Cl31 0.00008 0.00025 0.00040
Cl32 0.00028 -0.00044 -0.00073
Cl33 0.00015 -0.00039 0.00006
Cl34 0.00033 -0.00041 -0.00044
Cl35 -0.00065 0.00043 0.00017
Cl36 0.00010 0.00037 0.00028
Ca1 -0.00139 0.00049 0.00085
Ca2 0.00165 -0.00043 -0.00265
Ca3 -0.00035 0.00003 -0.00017
Ca4 0.00052 -0.00010 0.00027
Rb1 -0.00175 -0.00270 -0.00161
Rb2 -0.00103 -0.00140 0.00200
Rb3 0.00011 -0.00077 -0.00114
Rb4 0.00032 -0.00048 0.00066
Rb5 0.00051 0.00234 0.00319
Rb6 -0.00085 0.00098 -0.00312
Rb7 -0.00078 0.00295 0.00233
Rb8 -0.00154 0.00236 -0.00192
Rb9 -0.00080 0.00037 -0.00022
Rb10 -0.00105 0.00078 -0.00047
Rb11 -0.00164 -0.00329 -0.00219
Rb12 -0.00028 -0.00237 0.00183
Sr1 -0.00064 -0.00041 -0.00037
Sr2 0.09591 -0.00085 0.00197
Sr3 0.00126 -0.00048 0.00064
Sr4 -0.00068 0.00090 -0.00055
Cd1 -0.01970 -0.00099 -0.00405
Cd2 0.00020 -0.00133 0.00029
Cd3 0.00202 0.00110 -0.00319
Cd4 -0.00077 0.00172 -0.00042

Sr2 moved by 0.00645 0.01354 0.00000; energy -133003.391246
Cl1 -0.00041 0.00084 0.00046
Cl2 -0.00015 0.00008 0.00005
Cl3 -0.00117 -0.00065 -0.00062
Cl4 -0.00120 -0.00003 -0.00031
Cl5 -0.00050 0.00058 -0.00047
Cl6 0.01291 0.00058 -0.00452
Cl7 -0.00137 0.00160 0.00007
Cl8 -0.00020 0.00065 0.00010
Cl9 0.00034 -0.00030 0.00007
Cl10 -0.00181 0.00031 -0.00031
Cl11 -0.00070 0.00021 -0.00097
Cl12 0.00042 0.00026 0.00065
Cl13 0.00028 -0.00027 0.00007
Cl14 0.00044 -0.00083 0.00035
Cl15 -0.00004 -0.00171 -0.00133
Cl16 -0.00006 -0.00157 0.00123
Cl17 0.00072 -0.00116 -0.00034
Cl18 0.00375 -0.00240 -0.00008
Cl19 0.00041 -0.00142 -0.00031
Cl20 0.00056 -0.00008 0.00001
Cl21 0.00147 0.03901 -0.00020
Cl22 0.00274 0.00324 0.00549
Cl23 0.00017 0.00042 -0.00045
Cl24 0.01568 0.00246 -0.00391
Cl25 0.00141 0.00218 0.00294
Cl26 0.00087 0.00045 0.00091
Cl27 0.00029 -0.00008 0.00036
Cl28 0.00167 0.03830 0.00120
Cl29 0.00006 -0.00026 -0.00049
Cl30 -0.00133 0.00012 -0.00014
Cl31 -0.00021 -0.00002 0.00037
Cl32 0.00053 -0.00050 -0.00076
Cl33 -0.00015 -0.00236 0.00152
Cl34 0.00075 -0.00141 -0.00173
Cl35 -0.00066 0.00041 0.00027
Cl36 -0.00349 -0.00270 0.00049
Ca1 -0.00113 0.00117 0.00154
Ca2 -0.00025 -0.00098 0.00088
Ca3 -0.00061 0.00079 0.00070
Ca4 0.00030 0.00000 -0.00063
Rb1 0.00229 0.00132 0.00319
Rb2 0.00198 0.00281 -0.00329
Rb3 0.00021 -0.00076 -0.00082
Rb4 0.00044 -0.00049 0.00093
Rb5 -0.00141 -0.00062 0.00238
Rb6 -0.00193 -0.00135 -0.00306
Rb7 -0.00287 -0.00052 0.00138
Rb8 -0.00233 -0.00049 -0.00141
Rb9 -0.00092 0.00035 -0.00026
Rb10 -0.00118 0.00080 -0.00053
Rb11 0.00208 0.00056 0.00230
Rb12 0.00319 0.00266 -0.00328
Sr1 0.00084 -0.00069 -0.00030
Sr2 -0.04167 -0.09891 -0.00176
Sr3 0.00145 -0.00035 -0.00025
Sr4 -0.00047 0.01043 -0.00034
Cd1 0.00942 -0.00059 0.00207
Cd2 0.00033 0.00878 0.00028
Cd3 -0.00025 0.00062 0.00051
Cd4 0.00047 0.00154 0.00005

Sr2 moved by -0.00645 -0.01354 0.00000; energy -133003.391271
Cl1 -0.00078 -0.00026 -0.00006
Cl2 0.00003 0.00040 0.00025
Cl3 0.00157 0.00041 -0.00016
Cl4 0.00102 -0.00074 0.00056
Cl5 -0.00008 0.00032 -0.00007
Cl6 -0.01362 -0.00224 0.00503
Cl7 0.00122 0.00071 0.00054
Cl8 0.00029 0.00040 0.00050
Cl9 0.00027 -0.00055 0.00049
Cl10 0.00049 0.00126 0.00006
Cl11 -0.00084 0.00045 -0.00003
Cl12 0.00059 0.00072 0.00050
Cl13 -0.00049 0.00035 0.00008
Cl14 0.00113 0.00036 0.00026
Cl15 0.00078 0.00198 0.00211
Cl16 -0.00088 0.00162 -0.00223
Cl17 0.00071 -0.00089 0.00020
Cl18 -0.00384 0.00260 0.00030
Cl19 0.00069 -0.00134 -0.00051
Cl20 0.00033 -0.00032 0.00104
Cl21 -0.00026 -0.03395 0.00023
Cl22 -0.00194 -0.00171 -0.00541
Cl23 -0.00016 -0.00034 -0.00115
Cl24 -0.01557 -0.00197 0.00406
Cl25 -0.00160 -0.00190 -0.00226
Cl26 -0.00018 -0.00048 -0.00003
Cl27 0.00027 -0.00030 0.00040
Cl28 -0.00108 -0.04121 0.00021
Cl29 0.00033 0.00013 -0.00029
Cl30 -0.00171 -0.00091 -0.00060
Cl31 0.00037 0.00038 0.00044
Cl32 0.00005 -0.00027 -0.00072
Cl33 0.00053 0.00104 -0.00129
Cl34 -0.00005 0.00115 0.00081
Cl35 -0.00065 0.00058 -0.00009
Cl36 0.00400 0.00286 -0.00005
Ca1 -0.00158 0.00020 0.00016
Ca2 0.00100 0.00009 -0.00178
Ca3 -0.00014 -0.00027 -0.00120
Ca4 0.00077 -0.00067 0.00103
Rb1 -0.00372 -0.00210 -0.00296
Rb2 -0.00295 -0.00024 0.00282
Rb3 0.00015 -0.00073 -0.00107
Rb4 0.00036 -0.00052 0.00074
Rb5 0.00300 0.00020 0.00011
Rb6 0.00214 -0.00129 0.00010
Rb7 0.00199 0.00053 -0.00168
Rb8 0.00146 0.00068 0.00144
Rb9 -0.00085 0.00041 -0.00026
Rb10 -0.00110 0.00076 -0.00050
Rb11 -0.00339 -0.00279 -0.00331
Rb12 -0.00273 -0.00165 0.00281
Sr1 -0.00006 -0.00014 -0.00031
Sr2 0.04077 0.09760 0.00290
Sr3 0.00104 -0.00105 0.00151
Sr4 -0.00047 -0.00860 -0.00069
Cd1 -0.00777 -0.00100 -0.00148
Cd2 0.00030 -0.01125 0.00042
Cd3 0.00110 0.00157 -0.00160
Cd4 -0.00027 0.00190 -0.00034

Sr2 moved by 0.00473 0.00002 0.01423; energy -133003.391279
Cl1 -0.00022 0.00240 -0.00158
Cl2 -0.00018 -0.00006 -0.00039
Cl3 -0.00022 0.00002 0.00078
Cl4 -0.00144 -0.00043 0.00099
Cl5 -0.00222 0.00050 -0.00225
Cl6 0.00109 -0.00080 0.00215
Cl7 -0.00188 0.00124 0.00201
Cl8 -0.00186 0.00052 -0.00202
Cl9 0.00059 -0.00042 -0.00288
Cl10 -0.00107 0.00059 0.00100
Cl11 -0.00049 -0.00170 -0.00225
Cl12 0.00037 0.00080 0.00003
Cl13 -0.00012 0.00020 -0.00022
Cl14 0.00079 -0.00043 -0.00006
Cl15 0.00056 -0.00008 0.00155
Cl16 -0.00025 0.00018 0.00047
Cl17 0.00071 -0.00131 -0.00168
Cl18 0.00000 0.00027 0.00100
Cl19 0.00046 -0.00108 -0.00112
Cl20 0.00081 -0.00275 -0.00121
Cl21 0.00136 0.00070 0.00277
Cl22 0.01201 0.00234 0.03898
Cl23 0.00248 0.00008 -0.00189
Cl24 0.00557 0.00031 0.00156
Cl25 0.01215 -0.00062 0.04012
Cl26 0.00334 0.00004 -0.00065
Cl27 0.00032 -0.00022 -0.00262
Cl28 0.00102 0.00100 0.00358
Cl29 0.00009 -0.00035 -0.00108
Cl30 -0.00116 0.00202 -0.00209
Cl31 0.00009 0.00013 -0.00009
Cl32 0.00030 -0.00038 -0.00136
Cl33 -0.00001 -0.00074 0.00103
Cl34 0.00013 -0.00006 0.00013
Cl35 -0.00069 0.00077 -0.00145
Cl36 0.00019 -0.00014 0.00105
Ca1 -0.00142 0.00156 0.00201
Ca2 -0.00203 -0.00037 0.01061
Ca3 -0.00027 0.00135 0.00054
Ca4 0.00049 -0.00133 0.00104
Rb1 0.00184 0.00332 0.00041
Rb2 -0.00219 -0.00011 -0.00062
Rb3 0.00050 -0.00064 0.00079
Rb4 0.00078 -0.00057 0.00245
Rb5 -0.00085 0.00115 0.00087
Rb6 0.00250 -0.00493 -0.00147
Rb7 -0.00237 0.00171 -0.00084
Rb8 0.00236 -0.00359 0.00064
Rb9 -0.00129 0.00037 0.00112
Rb10 -0.00156 0.00075 0.00093
Rb11 0.00184 0.00233 -0.00030
Rb12 -0.00135 -0.00082 -0.00112
Sr1 0.00080 -0.00044 0.00148
Sr2 -0.03223 -0.00253 -0.09889
Sr3 0.00134 -0.00164 0.00170
Sr4 -0.00045 0.00106 -0.00241
Cd1 0.00222 -0.00077 -0.00291
Cd2 0.00055 -0.00109 -0.00141
Cd3 -0.00212 0.00106 0.01103
Cd4 0.00031 0.00169 0.00205

Sr2 moved by -0.00473 -0.00002 -0.01423; energy -133003.391269
Cl1 -0.00098 -0.00184 0.00200
Cl2 0.00007 0.00054 0.00070
Cl3 0.00063 -0.00028 -0.00156
Cl4 0.00128 -0.00034 -0.00076
Cl5 0.00166 0.00040 0.00172
Cl6 -0.00225 -0.00071 -0.00149
Cl7 0.00171 0.00108 -0.00138
Cl8 0.00195 0.00053 0.00262
Cl9 0.00002 -0.00043 0.00345
Cl10 -0.00026 0.00100 -0.00126
Cl11 -0.00105 0.00238 0.00127
Cl12 0.00063 0.00020 0.00113
Cl13 -0.00010 -0.00012 0.00038
Cl14 0.00078 -0.00003 0.00067
Cl15 0.00018 0.00036 -0.00074
Cl16 -0.00069 -0.00013 -0.00149
Cl17 0.00071 -0.00075 0.00153
Cl18 -0.00007 -0.00006 -0.00078
Cl19 0.00064 -0.00169 0.00029
Cl20 0.00008 0.00231 0.00225
Cl21 0.00001 0.00148 -0.00272
Cl22 -0.01201 -0.00103 -0.04222
Cl23 -0.00249 0.00000 0.00029
Cl24 -0.00489 0.00005 -0.00148
Cl25 -0.01155 0.00086 -0.03617
Cl26 -0.00262 -0.00006 0.00151
Cl27 0.00024 -0.00016 0.00337
Cl28 -0.00056 -0.00088 -0.00211
Cl29 0.00031 0.00022 0.00029
Cl30 -0.00188 -0.00279 0.00134
Cl31 0.00007 0.00024 0.00091
Cl32 0.00027 -0.00039 -0.00013
Cl33 0.00040 -0.00059 -0.00077
Cl34 0.00057 -0.00021 -0.00108
Cl35 -0.00062 0.00022 0.00164
Cl36 0.00032 0.00032 -0.00062
Ca1 -0.00129 -0.00020 -0.00029
Ca2 0.00280 -0.00051 -0.01162
Ca3 -0.00048 -0.00081 -0.00106
Ca4 0.00058 0.00065 -0.00066
Rb1 -0.00328 -0.00407 -0.00023
Rb2 0.00120 0.00268 0.00022
Rb3 -0.00015 -0.00084 -0.00267
Rb4 0.00003 -0.00045 -0.00078
Rb5 0.00244 -0.00159 0.00165
Rb6 -0.00227 0.00223 -0.00151
Rb7 0.00149 -0.00167 0.00050
Rb8 -0.00325 0.00384 -0.00060
Rb9 -0.00048 0.00038 -0.00164
Rb10 -0.00072 0.00081 -0.00196
Rb11 -0.00314 -0.00460 -0.00067
Rb12 0.00184 0.00183 0.00058
Sr1 -0.00001 -0.00038 -0.00209
Sr2 0.03117 0.00132 0.09996
Sr3 0.00114 0.00026 -0.00041
Sr4 -0.00051 0.00087 0.00139
Cd1 -0.00057 -0.00082 0.00350
Cd2 0.00008 -0.00144 0.00211
Cd3 0.00297 0.00113 -0.01202
Cd4 -0.00011 0.00175 -0.00233

Sr3 moved by 0.01500 0.00000 0.00000; energy -133003.391262
Cl1 0.00221 -0.00001 0.00024
Cl2 0.00027 0.00068 0.00044
Cl3 -0.00011 -0.00015 -0.00045
Cl4 -0.00004 -0.00061 0.00014
Cl5 -0.00004 0.00016 -0.00021
Cl6 -0.00049 -0.00030 0.00021
Cl7 -0.00008 0.00122 0.00037
Cl8 0.00006 0.00009 0.00022
Cl9 0.00022 -0.00013 0.00032
Cl10 -0.00027 0.00150 0.00006
Cl11 -0.00357 0.00028 0.00000
Cl12 0.00020 0.00053 0.00056
Cl13 -0.00050 0.00005 0.00044
Cl14 0.04127 0.00007 0.01405
Cl15 0.00039 0.00015 0.00025
Cl16 0.00422 0.00009 -0.00892
Cl17 -0.00195 -0.00098 0.00069
Cl18 -0.00064 0.00009 0.00058
Cl19 -0.00192 -0.00127 0.00007
Cl20 0.00014 -0.00022 0.00047
Cl21 0.00106 0.00061 0.00028
Cl22 0.00028 0.00045 -0.00013
Cl23 0.00019 0.00034 -0.00076
Cl24 0.00027 0.00012 0.00002
Cl25 -0.00006 0.00009 0.00052
Cl26 0.00037 0.00004 0.00043
Cl27 0.00026 0.00001 0.00042
Cl28 -0.00008 -0.00010 0.00069
Cl29 0.00271 -0.00012 -0.00034
Cl30 -0.00114 -0.00093 -0.00016
Cl31 0.00050 0.00018 -0.00084
Cl32 0.03730 -0.00032 0.01384
Cl33 0.00029 -0.00066 0.00041
Cl34 -0.00263 -0.00015 0.00043
Cl35 0.00492 0.00040 -0.01060
Cl36 0.00154 0.00006 -0.00105
Ca1 0.01869 0.00059 -0.00388
Ca2 0.00053 -0.00050 -0.00056
Ca3 0.00072 0.00026 -0.00032
Ca4 -0.00118 -0.00029 -0.00210
Rb1 -0.00083 -0.00039 0.00019
Rb2 0.00009 -0.00175 0.00196
Rb3 0.00090 0.00198 0.00094
Rb4 0.00139 0.00183 -0.00097
Rb5 0.00178 -0.00275 -0.00061
Rb6 0.00018 -0.00135 -0.00163
Rb7 -0.00035 0.00003 -0.00033
Rb8 0.00053 0.00245 -0.00162
Rb9 0.00008 -0.00187 -0.00192
Rb10 -0.00093 -0.00209 0.00157
Rb11 -0.00037 0.00191 0.00178
Rb12 0.00016 0.00051 -0.00015
Sr1 0.00037 -0.00065 -0.00029
Sr2 -0.00055 -0.00045 0.00064
Sr3 -0.10720 -0.00025 -0.00221
Sr4 0.00071 0.00094 -0.00056
Cd1 0.00085 -0.00106 0.00039
Cd2 -0.00151 -0.00129 -0.00232
Cd3 0.00044 0.00135 -0.00048
Cd4 0.00036 0.00162 -0.00022

Sr3 moved by -0.01500 0.00000 0.00000; energy -133003.391225
Cl1 -0.00341 0.00083 0.00016
Cl2 -0.00039 -0.00021 -0.00013
Cl3 0.00051 -0.00011 -0.00033
Cl4 -0.00014 -0.00015 0.00014
Cl5 -0.00053 0.00074 -0.00033
Cl6 -0.00042 -0.00122 0.00037
Cl7 -0.00007 0.00109 0.00022
Cl8 0.00002 0.00096 0.00037
Cl9 0.00039 -0.00073 0.00024
Cl10 -0.00105 0.00011 -0.00031
Cl11 0.00203 0.00035 -0.00099
Cl12 0.00081 0.00046 0.00059
Cl13 0.00030 0.00003 -0.00029
Cl14 -0.03677 -0.00052 -0.01253
Cl15 0.00035 0.00013 0.00054
Cl16 -0.00504 -0.00004 0.00791
Cl17 0.00337 -0.00107 -0.00081
Cl18 0.00055 0.00012 -0.00036
Cl19 0.00302 -0.00147 -0.00089
Cl20 0.00075 -0.00020 0.00058
Cl21 0.00031 0.00183 -0.00023
Cl22 0.00043 0.00101 0.00001
Cl23 -0.00018 -0.00026 -0.00083
Cl24 0.00020 0.00023 0.00006
Cl25 -0.00004 0.00021 0.00040
Cl26 0.00032 -0.00007 0.00044
Cl27 0.00030 -0.00039 0.00032
Cl28 0.00053 -0.00011 0.00077
Cl29 -0.00231 -0.00022 -0.00044
Cl30 -0.00191 0.00016 -0.00058
Cl31 -0.00035 0.00019 0.00167
Cl32 -0.03955 -0.00046 -0.01637
Cl33 0.00009 -0.00067 -0.00017
Cl34 0.00334 -0.00012 -0.00139
Cl35 -0.00637 0.00060 0.01078
Cl36 -0.00102 0.00011 0.00147
Ca1 -0.02140 0.00077 0.00558
Ca2 0.00023 -0.00032 -0.00036
Ca3 -0.00148 0.00027 -0.00021
Ca4 0.00227 -0.00038 0.00252
Rb1 -0.00063 -0.00041 -0.00001
Rb2 -0.00110 0.00430 -0.00238
Rb3 -0.00054 -0.00349 -0.00284
Rb4 -0.00059 -0.00283 0.00262
Rb5 -0.00018 0.00233 0.00312
Rb6 0.00003 -0.00132 -0.00134
Rb7 -0.00052 0.00000 0.00002
Rb8 -0.00137 -0.00225 0.00167
Rb9 -0.00187 0.00262 0.00139
Rb10 -0.00134 0.00367 -0.00261
Rb11 -0.00092 -0.00412 -0.00274
Rb12 0.00033 0.00051 -0.00036
Sr1 0.00042 -0.00017 -0.00031
Sr2 -0.00053 -0.00092 0.00043
Sr3 0.10960 -0.00117 0.00364
Sr4 -0.00166 0.00096 -0.00044
Cd1 0.00081 -0.00053 0.00021
Cd2 0.00212 -0.00120 0.00298
Cd3 0.00039 0.00083 -0.00056
Cd4 -0.00016 0.00176 -0.00007

Sr3 moved by 0.00645 0.01354 0.00000; energy -133003.391348
Cl1 0.00028 0.03249 0.00009
Cl2 0.00008 0.00057 -0.00009
Cl3 0.00010 -0.00045 -0.00034
Cl4 -0.00041 -0.00199 -0.00177
Cl5 -0.00419 -0.00228 -0.00015
Cl6 -0.00003 -0.00101 0.00020
Cl7 -0.00009 0.00109 0.00020
Cl8 -0.00037 -0.00003 0.00032
Cl9 0.00064 -0.00186 -0.00111
Cl10 -0.00044 0.00145 -0.00042
Cl11 -0.00199 -0.00053 -0.00031
Cl12 0.00035 0.00042 0.00064
Cl13 -0.00027 0.00016 0.00021
Cl14 0.01789 0.00178 0.00614
Cl15 0.00038 0.00025 0.00034
Cl16 0.00157 0.00210 -0.00399
Cl17 -0.00041 -0.00060 0.00019
Cl18 -0.00030 0.00021 0.00033
Cl19 -0.00050 -0.00176 -0.00022
Cl20 0.00031 -0.00049 0.00045
Cl21 0.00082 0.00123 0.00051
Cl22 -0.00008 -0.00107 0.00134
Cl23 0.00418 -0.00250 -0.00095
Cl24 -0.00009 -0.00001 -0.00003
Cl25 -0.00004 0.00002 0.00065
Cl26 0.00070 -0.00013 0.00051
Cl27 0.00056 -0.00157 0.00216
Cl28 0.00012 -0.00023 0.00066
Cl29 0.00120 0.02838 -0.00112
Cl30 -0.00143 -0.00039 0.00013
Cl31 0.00025 0.00056 -0.00016
Cl32 0.01683 0.00168 0.00572
Cl33 0.00023 -0.00055 0.00024
Cl34 -0.00094 0.00035 -0.00003
Cl35 0.00167 0.00259 -0.00438
Cl36 0.00081 0.00049 -0.00030
Ca1 0.00733 0.00036 -0.00121
Ca2 0.00051 0.00919 -0.00027
Ca3 0.00009 0.00012 -0.00022
Ca4 -0.00017 -0.00088 -0.00070
Rb1 -0.00077 -0.00037 0.00012
Rb2 -0.00271 0.00081 -0.00138
Rb3 0.00250 0.00104 0.00144
Rb4 0.00304 0.00108 -0.00210
Rb5 -0.00120 -0.00048 0.00282
Rb6 0.00014 -0.00136 -0.00155
Rb7 -0.00040 0.00006 -0.00024
Rb8 0.00260 0.00199 -0.00293
Rb9 -0.00290 0.00017 0.00125
Rb10 -0.00342 0.00015 -0.00172
Rb11 0.00194 0.00093 0.00268
Rb12 0.00021 0.00048 -0.00021
Sr1 0.00058 -0.00009 0.00044
Sr2 -0.00074 -0.00014 -0.00025
Sr3 -0.04498 -0.08304 -0.00001
Sr4 0.00004 0.00073 -0.00059
Cd1 0.00059 -0.00055 0.00130
Cd2 -0.00048 -0.00174 -0.00087
Cd3 0.00065 0.00156 -0.00142
Cd4 0.00018 0.01164 -0.00008

Sr3 moved by -0.00645 -0.01354 0.00000; energy -133003.391350
Cl1 -0.00130 -0.03430 0.00032
Cl2 -0.00020 -0.00010 0.00039
Cl3 0.00031 0.00018 -0.00045
Cl4 0.00024 0.00121 0.00204
Cl5 0.00364 0.00317 -0.00039
Cl6 -0.00088 -0.00051 0.00037
Cl7 -0.00006 0.00123 0.00039
Cl8 0.00046 0.00108 0.00028
Cl9 -0.00003 0.00102 0.00169
Cl10 -0.00089 0.00017 0.00016
Cl11 0.00044 0.00121 -0.00068
Cl12 0.00066 0.00058 0.00052
Cl13 0.00006 -0.00009 -0.00006
Cl14 -0.01601 -0.00241 -0.00543
Cl15 0.00036 0.00003 0.00045
Cl16 -0.00242 -0.00201 0.00277
Cl17 0.00184 -0.00145 -0.00034
Cl18 0.00023 -0.00001 -0.00011
Cl19 0.00160 -0.00103 -0.00060
Cl20 0.00058 0.00006 0.00059
Cl21 0.00055 0.00120 -0.00047
Cl22 0.00079 0.00255 -0.00148
Cl23 -0.00418 0.00258 -0.00065
Cl24 0.00056 0.00036 0.00011
Cl25 -0.00006 0.00028 0.00026
Cl26 0.00000 0.00010 0.00036
Cl27 -0.00001 0.00118 -0.00141
Cl28 0.00034 0.00003 0.00080
Cl29 -0.00092 -0.02632 0.00027
Cl30 -0.00162 -0.00037 -0.00086
Cl31 -0.00010 -0.00020 0.00097
Cl32 -0.01655 -0.00229 -0.00732
Cl33 0.00016 -0.00079 0.00000
Cl34 0.00164 -0.00062 -0.00090
Cl35 -0.00309 -0.00165 0.00479
Cl36 -0.00030 -0.00032 0.00074
Ca1 -0.01004 0.00101 0.00292
Ca2 0.00026 -0.01013 -0.00066
Ca3 -0.00084 0.00041 -0.00029
Ca4 0.00126 0.00021 0.00113
Rb1 -0.00069 -0.00042 0.00006
Rb2 0.00172 0.00178 0.00095
Rb3 -0.00217 -0.00252 -0.00335
Rb4 -0.00221 -0.00209 0.00372
Rb5 0.00278 0.00002 -0.00031
Rb6 0.00007 -0.00130 -0.00141
Rb7 -0.00047 -0.00002 -0.00006
Rb8 -0.00349 -0.00178 0.00300
Rb9 0.00114 0.00061 -0.00178
Rb10 0.00113 0.00138 0.00068
Rb11 -0.00319 -0.00316 -0.00362
Rb12 0.00028 0.00054 -0.00030
Sr1 0.00021 -0.00073 -0.00106
Sr2 -0.00033 -0.00123 0.00133
Sr3 0.04740 0.08191 0.00133
Sr4 -0.00099 0.00116 -0.00043
Cd1 0.00106 -0.00104 -0.00069
Cd2 0.00110 -0.00075 0.00152
Cd3 0.00019 0.00063 0.00037
Cd4 0.00001 -0.00817 -0.00021

Sr3 moved by 0.00473 0.00002 0.01423; energy -133003.391261
Cl1 0.00027 0.00043 0.00349
Cl2 -0.00015 -0.00149 -0.00149
Cl3 0.00011 0.00037 -0.00095
Cl4 0.00014 -0.00050 0.00152
Cl5 -0.00024 0.00047 0.00063
Cl6 -0.00048 -0.00074 -0.00008
Cl7 0.00000 0.00090 -0.00147
Cl8 0.00002 0.00050 -0.00015
Cl9 0.00002 -0.00043 0.00106
Cl10 -0.00079 -0.00166 -0.00155
Cl11 -0.00212 0.00039 0.00105
Cl12 0.00045 0.00079 -0.00017
Cl13 0.00119 0.00001 -0.00188
Cl14 0.02283 -0.00003 0.01037
Cl15 0.00032 0.00019 -0.00233
Cl16 -0.01012 -0.00001 0.03263
Cl17 0.00079 -0.00105 0.00105
Cl18 0.00149 0.00014 -0.00194
Cl19 -0.00067 -0.00141 0.00110
Cl20 0.00036 -0.00065 -0.00018
Cl21 0.00056 0.00329 -0.00164
Cl22 0.00008 0.00070 0.00086
Cl23 -0.00010 0.00008 0.00014
Cl24 0.00014 0.00009 -0.00048
Cl25 0.00002 0.00038 -0.00129
Cl26 0.00027 0.00007 -0.00014
Cl27 0.00049 -0.00015 0.00141
Cl28 0.00015 -0.00039 0.00007
Cl29 0.00098 -0.00079 0.00279
Cl30 -0.00160 0.00173 -0.00186
Cl31 -0.00180 0.00011 -0.00146
Cl32 0.02319 -0.00039 0.01074
Cl33 -0.00005 -0.00072 -0.00290
Cl34 0.00040 -0.00010 0.00128
Cl35 -0.01080 0.00070 0.03325
Cl36 -0.00187 0.00013 -0.00152
Ca1 0.00967 0.00062 -0.00592
Ca2 0.00040 -0.00051 -0.00231
Ca3 -0.00010 0.00029 0.00211
Ca4 0.00210 -0.00047 0.00989
Rb1 -0.00038 -0.00041 0.00154
Rb2 0.00134 -0.00197 0.00035
Rb3 0.00181 0.00207 -0.00031
Rb4 -0.00145 -0.00277 0.00000
Rb5 -0.00106 0.00209 0.00019
Rb6 -0.00020 -0.00129 0.00005
Rb7 -0.00074 -0.00003 0.00150
Rb8 -0.00221 -0.00200 -0.00099
Rb9 -0.00272 0.00270 -0.00101
Rb10 0.00068 -0.00262 0.00048
Rb11 0.00127 0.00243 0.00034
Rb12 0.00059 0.00055 0.00126
Sr1 0.00042 0.00031 0.00093
Sr2 -0.00055 -0.00154 0.00162
Sr3 -0.03568 -0.00009 -0.10088
Sr4 -0.00019 0.00091 0.00153
Cd1 0.00092 0.00025 0.00104
Cd2 0.00179 -0.00106 0.01012
Cd3 0.00052 0.00015 0.00046
Cd4 0.00026 0.00143 -0.00201

Sr3 moved by -0.00473 -0.00002 -0.01423; energy -133003.391231
Cl1 -0.00147 0.00039 -0.00309
Cl2 0.00003 0.00197 0.00180
Cl3 0.00029 -0.00063 0.00016
Cl4 -0.00032 -0.00027 -0.00123
Cl5 -0.00033 0.00043 -0.00117
Cl6 -0.00043 -0.00078 0.00066
Cl7 -0.00015 0.00142 0.00206
Cl8 0.00007 0.00055 0.00074
Cl9 0.00059 -0.00043 -0.00052
Cl10 -0.00054 0.00325 0.00129
Cl11 0.00058 0.00027 -0.00205
Cl12 0.00056 0.00020 0.00132
Cl13 -0.00140 0.00007 0.00203
Cl14 -0.02042 -0.00043 -0.00976
Cl15 0.00042 0.00009 0.00311
Cl16 0.00849 0.00007 -0.03163
Cl17 0.00063 -0.00100 -0.00120
Cl18 -0.00157 0.00007 0.00217
Cl19 0.00177 -0.00136 -0.00192
Cl20 0.00053 0.00023 0.00122
Cl21 0.00080 -0.00083 0.00168
Cl22 0.00062 0.00076 -0.00097
Cl23 0.00011 -0.00001 -0.00173
Cl24 0.00033 0.00026 0.00057
Cl25 -0.00012 -0.00008 0.00220
Cl26 0.00043 -0.00009 0.00101
Cl27 0.00007 -0.00023 -0.00068
Cl28 0.00030 0.00018 0.00139
Cl29 -0.00059 0.00045 -0.00357
Cl30 -0.00144 -0.00252 0.00113
Cl31 0.00198 0.00025 0.00229
Cl32 -0.02359 -0.00039 -0.01230
Cl33 0.00044 -0.00061 0.00314
Cl34 0.00031 -0.00016 -0.00219
Cl35 0.01026 0.00029 -0.03506
Cl36 0.00236 0.00004 0.00195
Ca1 -0.01239 0.00075 0.00763
Ca2 0.00036 -0.00033 0.00138
Ca3 -0.00066 0.00024 -0.00262
Ca4 -0.00101 -0.00020 -0.00955
Rb1 -0.00108 -0.00039 -0.00136
Rb2 -0.00232 0.00451 -0.00079
Rb3 -0.00147 -0.00357 -0.00157
Rb4 0.00226 0.00176 0.00168
Rb5 0.00264 -0.00252 0.00229
Rb6 0.00041 -0.00137 -0.00301
Rb7 -0.00012 0.00007 -0.00181
Rb8 0.00134 0.00221 0.00100
Rb9 0.00096 -0.00195 0.00051
Rb10 -0.00299 0.00421 -0.00151
Rb11 -0.00253 -0.00463 -0.00132
Rb12 -0.00010 0.00048 -0.00177
Sr1 0.00037 -0.00114 -0.00153
Sr2 -0.00053 0.00016 -0.00056
Sr3 0.03824 -0.00135 0.10222
Sr4 -0.00075 0.00098 -0.00255
Cd1 0.00074 -0.00184 -0.00046
Cd2 -0.00118 -0.00143 -0.00940
Cd3 0.00032 0.00204 -0.00149
Cd4 -0.00007 0.00197 0.00173

Sr4 moved by 0.01500 0.00000 0.00000; energy -133003.391332
Cl1 -0.00091 0.00028 0.00018
Cl2 0.00037 -0.00026 0.00039
Cl3 0.00221 0.00051 -0.00049
Cl4 -0.00014 -0.00013 0.00002
Cl5 -0.00029 0.00052 -0.00027
Cl6 -0.00030 -0.00107 0.00033
Cl7 -0.00013 0.00088 0.00031
Cl8 0.00006 0.00048 0.00031
Cl9 0.00030 -0.00049 0.00036
Cl10 -0.00321 0.00090 0.00030
Cl11 -0.00041 -0.00015 -0.00024
Cl12 0.00020 0.00048 0.00058
Cl13 0.00041 0.00000 -0.00106
Cl14 0.00147 -0.00023 -0.00095
Cl15 -0.00245 0.00014 0.00114
Cl16 -0.00340 -0.00001 0.00031
Cl17 0.00079 -0.00101 0.00021
Cl18 0.03448 0.00105 0.01202
Cl19 0.00092 -0.00084 -0.00021
Cl20 0.00013 -0.00020 0.00049
Cl21 -0.00237 0.00123 0.00055
Cl22 0.00038 0.00100 -0.00012
Cl23 0.00001 -0.00031 -0.00087
Cl24 0.00042 0.00047 0.00012
Cl25 -0.00003 -0.00009 0.00046
Cl26 0.00034 0.00036 0.00038
Cl27 0.00028 -0.00013 0.00049
Cl28 0.00245 -0.00088 0.00062
Cl29 -0.00007 -0.00009 -0.00040
Cl30 -0.00123 0.00010 -0.00012
Cl31 -0.00034 0.00018 0.00080
Cl32 -0.00008 -0.00039 -0.00031
Cl33 0.00497 -0.00110 -0.00935
Cl34 0.00544 0.00019 -0.01111
Cl35 -0.00056 0.00049 0.00039
Cl36 0.03198 -0.00052 0.00964
Ca1 -0.00313 0.00065 -0.00151
Ca2 0.00040 -0.00021 -0.00042
Ca3 0.00067 0.00027 -0.00037
Ca4 -0.00106 -0.00033 -0.00214
Rb1 0.00042 0.00189 -0.00178
Rb2 -0.00017 0.00409 0.00204
Rb3 0.00025 -0.00076 -0.00112
Rb4 0.00031 -0.00051 0.00090
Rb5 0.00173 0.00197 -0.00024
Rb6 0.00035 0.00142 0.00052
Rb7 0.00013 -0.00269 0.00205
Rb8 0.00059 -0.00228 -0.00166
Rb9 -0.00098 0.00038 -0.00020
Rb10 -0.00106 0.00079 -0.00067
Rb11 -0.00017 -0.00388 0.00143
Rb12 0.00127 -0.00170 -0.00186
Sr1 0.00037 -0.00017 -0.00029
Sr2 -0.00034 -0.00082 0.00050
Sr3 0.00242 -0.00069 0.00053
Sr4 -0.09610 0.00096 0.00379
Cd1 0.00096 -0.00073 0.00026
Cd2 0.02090 -0.00130 -0.00407
Cd3 0.00046 0.00085 -0.00052
Cd4 0.00008 0.00147 -0.00008

Sr4 moved by -0.01500 0.00000 0.00000; energy -133003.391346
Cl1 -0.00028 0.00029 0.00022
Cl2 -0.00048 0.00073 -0.00008
Cl3 -0.00180 -0.00052 -0.00029
Cl4 -0.00004 -0.00065 0.00024
Cl5 -0.00028 0.00037 -0.00027
Cl6 -0.00061 -0.00046 0.00025
Cl7 -0.00002 0.00143 0.00029
Cl8 0.00003 0.00057 0.00028
Cl9 0.00031 -0.00036 0.00021
Cl10 0.00188 0.00068 -0.00055
Cl11 -0.00113 0.00082 -0.00075
Cl12 0.00080 0.00051 0.00057
Cl13 -0.00062 0.00007 0.00120
Cl14 0.00009 -0.00023 0.00157
Cl15 0.00320 0.00013 -0.00036
Cl16 0.00245 0.00006 -0.00130
Cl17 0.00064 -0.00104 -0.00036
Cl18 -0.03189 -0.00074 -0.01099
Cl19 0.00018 -0.00194 -0.00061
Cl20 0.00075 -0.00022 0.00055
Cl21 0.00373 0.00125 -0.00051
Cl22 0.00033 0.00047 -0.00001
Cl23 0.00000 0.00039 -0.00073
Cl24 0.00006 -0.00011 -0.00003
Cl25 -0.00006 0.00039 0.00045
Cl26 0.00035 -0.00038 0.00049
Cl27 0.00028 -0.00026 0.00026
Cl28 -0.00199 0.00038 0.00083
Cl29 0.00047 -0.00004 -0.00039
Cl30 -0.00181 -0.00087 -0.00061
Cl31 0.00049 0.00019 0.00002
Cl32 0.00067 -0.00038 -0.00118
Cl33 -0.00446 -0.00023 0.00957
Cl34 -0.00488 -0.00046 0.01015
Cl35 -0.00075 0.00050 -0.00020
Cl36 -0.03420 0.00077 -0.00987
Ca1 0.00044 0.00071 0.00325
Ca2 0.00036 -0.00068 -0.00051
Ca3 -0.00141 0.00026 -0.00012
Ca4 0.00211 -0.00034 0.00250
Rb1 -0.00187 -0.00270 0.00198
Rb2 -0.00081 -0.00155 -0.00249
Rb3 0.00010 -0.00072 -0.00076
Rb4 0.00050 -0.00050 0.00076
Rb5 -0.00016 -0.00240 0.00272
Rb6 -0.00016 -0.00406 -0.00347
Rb7 -0.00101 0.00270 -0.00234
Rb8 -0.00147 0.00248 0.00168
Rb9 -0.00079 0.00038 -0.00032
Rb10 -0.00122 0.00077 -0.00036
Rb11 -0.00110 0.00168 -0.00242
Rb12 -0.00077 0.00273 0.00137
Sr1 0.00042 -0.00065 -0.00031
Sr2 -0.00074 -0.00062 0.00057
Sr3 0.00005 -0.00070 0.00073
Sr4 0.09519 0.00078 -0.00491
Cd1 0.00070 -0.00080 0.00034
Cd2 -0.02027 -0.00119 0.00477
Cd3 0.00038 0.00133 -0.00052
Cd4 0.00012 0.00198 -0.00021

Sr4 moved by 0.00645 0.01354 0.00000; energy -133003.391285
Cl1 -0.00076 0.00014 0.00009
Cl2 0.00009 0.00038 0.00064
Cl3 0.00147 0.03358 0.00006
Cl4 0.00019 -0.00183 -0.00181
Cl5 0.00010 0.00032 -0.00036
Cl6 -0.00413 -0.00351 0.00022
Cl7 -0.00053 -0.00068 0.00207
Cl8 -0.00027 0.00036 0.00026
Cl9 0.00030 -0.00057 0.00050
Cl10 -0.00173 0.00045 0.00007
Cl11 -0.00067 0.00025 -0.00002
Cl12 0.00040 0.00030 0.00047
Cl13 0.00004 0.00046 -0.00048
Cl14 0.00109 0.00028 -0.00021
Cl15 -0.00082 0.00052 0.00065
Cl16 -0.00173 0.00041 -0.00005
Cl17 0.00075 -0.00090 -0.00001
Cl18 0.01560 0.00253 0.00551
Cl19 0.00075 -0.00090 -0.00077
Cl20 0.00034 -0.00036 0.00058
Cl21 -0.00063 0.00063 0.00027
Cl22 0.00066 -0.00066 0.00128
Cl23 -0.00043 -0.00053 -0.00089
Cl24 0.00414 -0.00232 0.00044
Cl25 -0.00034 -0.00129 -0.00089
Cl26 0.00074 -0.00023 0.00041
Cl27 0.00028 -0.00027 0.00027
Cl28 0.00057 0.03911 0.00133
Cl29 0.00004 -0.00041 -0.00037
Cl30 -0.00135 -0.00016 -0.00065
Cl31 -0.00005 0.00032 0.00049
Cl32 0.00012 -0.00026 -0.00057
Cl33 0.00168 0.00153 -0.00213
Cl34 0.00295 0.00231 -0.00622
Cl35 -0.00063 0.00061 0.00014
Cl36 0.01325 0.00201 0.00419
Ca1 -0.00213 0.00010 -0.00023
Ca2 0.00061 0.00011 -0.00122
Ca3 0.00008 0.00007 -0.00023
Ca4 -0.00005 -0.00088 -0.00034
Rb1 0.00210 0.00099 -0.00296
Rb2 0.00214 0.00314 0.00317
Rb3 0.00020 -0.00078 -0.00095
Rb4 0.00036 -0.00048 0.00090
Rb5 0.00339 0.00158 -0.00148
Rb6 0.00275 0.00068 0.00151
Rb7 -0.00239 -0.00072 -0.00121
Rb8 -0.00250 -0.00022 0.00157
Rb9 -0.00092 0.00035 -0.00019
Rb10 -0.00110 0.00082 -0.00053
Rb11 -0.00302 -0.00143 -0.00170
Rb12 -0.00167 0.00035 0.00113
Sr1 0.00016 0.00016 -0.00119
Sr2 -0.00039 0.00878 0.00057
Sr3 0.00174 -0.00090 0.00057
Sr4 -0.04153 -0.09478 -0.00158
Cd1 0.00090 0.00925 0.00028
Cd2 0.00922 -0.00113 -0.00163
Cd3 0.00023 0.00138 0.00025
Cd4 0.00031 0.00201 0.00094

Sr4 moved by -0.00645 -0.01354 0.00000; energy -133003.391266
Cl1 -0.00043 0.00043 0.00032
Cl2 -0.00021 0.00009 -0.00033
Cl3 -0.00095 -0.03640 -0.00091
Cl4 -0.00037 0.00107 0.00208
Cl5 -0.00067 0.00058 -0.00018
Cl6 0.00320 0.00198 0.00036
Cl7 0.00038 0.00300 -0.00148
Cl8 0.00035 0.00069 0.00034
Cl9 0.00031 -0.00028 0.00006
Cl10 0.00040 0.00118 -0.00033
Cl11 -0.00087 0.00043 -0.00097
Cl12 0.00060 0.00069 0.00068
Cl13 -0.00024 -0.00038 0.00064
Cl14 0.00048 -0.00075 0.00081
Cl15 0.00156 -0.00024 0.00015
Cl16 0.00079 -0.00035 -0.00097
Cl17 0.00068 -0.00115 -0.00015
Cl18 -0.01531 -0.00246 -0.00519
Cl19 0.00035 -0.00188 -0.00005
Cl20 0.00055 -0.00007 0.00046
Cl21 0.00200 0.00180 -0.00023
Cl22 0.00006 0.00212 -0.00139
Cl23 0.00044 0.00060 -0.00070
Cl24 -0.00365 0.00267 -0.00036
Cl25 0.00025 0.00159 0.00179
Cl26 -0.00004 0.00020 0.00046
Cl27 0.00028 -0.00011 0.00048
Cl28 -0.00032 -0.03674 0.00020
Cl29 0.00035 0.00029 -0.00041
Cl30 -0.00169 -0.00060 -0.00009
Cl31 0.00020 0.00005 0.00033
Cl32 0.00046 -0.00051 -0.00093
Cl33 -0.00120 -0.00285 0.00211
Cl34 -0.00235 -0.00265 0.00550
Cl35 -0.00069 0.00038 0.00005
Cl36 -0.01299 -0.00172 -0.00380
Ca1 -0.00057 0.00126 0.00198
Ca2 0.00015 -0.00100 0.00028
Ca3 -0.00083 0.00046 -0.00029
Ca4 0.00111 0.00020 0.00069
Rb1 -0.00359 -0.00178 0.00318
Rb2 -0.00317 -0.00058 -0.00364
Rb3 0.00015 -0.00070 -0.00093
Rb4 0.00045 -0.00054 0.00076
Rb5 -0.00178 -0.00202 0.00394
Rb6 -0.00252 -0.00334 -0.00444
Rb7 0.00152 0.00078 0.00091
Rb8 0.00164 0.00046 -0.00154
Rb9 -0.00084 0.00041 -0.00033
Rb10 -0.00118 0.00073 -0.00050
Rb11 0.00173 -0.00082 0.00072
Rb12 0.00215 0.00065 -0.00163
Sr1 0.00063 -0.00099 0.00060
Sr2 -0.00070 -0.01009 0.00050
Sr3 0.00074 -0.00049 0.00071
Sr4 0.04055 0.09670 0.00056
Cd1 0.00077 -0.01086 0.00031
Cd2 -0.00859 -0.00136 0.00233
Cd3 0.00060 0.00081 -0.00129
Cd4 -0.00011 0.00144 -0.00124

Sr4 moved by 0.00473 0.00002 0.01423; energy -133003.391280
Cl1 -0.00065 0.00000 -0.00041
Cl2 -0.00022 0.00210 -0.00142
Cl3 0.00074 0.00063 0.00235
Cl4 -0.00027 -0.00045 0.00112
Cl5 -0.00031 0.00042 -0.00076
Cl6 -0.00049 -0.00082 0.00120
Cl7 -0.00035 0.00112 0.00144
Cl8 0.00007 0.00049 -0.00024
Cl9 0.00034 -0.00020 -0.00119
Cl10 -0.00186 0.00077 0.00128
Cl11 -0.00094 0.00210 -0.00198
Cl12 0.00044 0.00023 -0.00005
Cl13 -0.00208 0.00006 -0.00165
Cl14 -0.00118 -0.00018 -0.00148
Cl15 0.00015 0.00010 0.00195
Cl16 -0.00045 0.00008 0.00153
Cl17 0.00052 -0.00107 -0.00304
Cl18 0.01921 0.00064 0.00931
Cl19 0.00046 -0.00346 -0.00188
Cl20 0.00035 0.00024 -0.00017
Cl21 -0.00081 0.00126 0.00155
Cl22 0.00059 0.00081 0.00073
Cl23 0.00006 -0.00005 -0.00124
Cl24 0.00050 0.00009 0.00098
Cl25 0.00014 0.00005 0.00117
Cl26 0.00027 0.00003 0.00001
Cl27 0.00027 -0.00042 -0.00157
Cl28 0.00080 0.00033 0.00363
Cl29 0.00017 0.00039 -0.00100
Cl30 -0.00162 -0.00232 -0.00186
Cl31 0.00144 0.00023 -0.00147
Cl32 0.00147 -0.00037 -0.00272
Cl33 -0.01017 0.00106 0.03572
Cl34 -0.01019 -0.00096 0.03278
Cl35 -0.00094 0.00049 -0.00280
Cl36 0.01688 -0.00017 0.00804
Ca1 0.00016 0.00079 0.01030
Ca2 0.00041 -0.00121 0.00049
Ca3 -0.00004 0.00019 0.00169
Ca4 0.00209 -0.00014 0.00968
Rb1 -0.00278 -0.00273 -0.00055
Rb2 0.00150 0.00465 0.00068
Rb3 -0.00008 -0.00071 0.00059
Rb4 0.00074 -0.00050 0.00226
Rb5 -0.00091 -0.00237 0.00043
Rb6 0.00197 0.00187 -0.00073
Rb7 0.00154 -0.00303 0.00067
Rb8 -0.00235 0.00243 -0.00061
Rb9 -0.00056 0.00035 0.00110
Rb10 -0.00143 0.00079 0.00092
Rb11 0.00113 -0.00412 -0.00001
Rb12 -0.00156 0.00264 -0.00120
Sr1 0.00030 -0.00127 0.00063
Sr2 -0.00044 -0.00055 -0.00139
Sr3 0.00155 -0.00075 0.00267
Sr4 -0.02660 -0.00236 -0.09962
Cd1 0.00068 -0.00040 -0.00148
Cd2 0.01185 -0.00124 -0.00589
Cd3 0.00047 0.00189 0.00064
Cd4 0.00000 0.00261 0.00088

Sr4 moved by -0.00473 -0.00002 -0.01423; energy -133003.391300
Cl1 -0.00054 0.00057 0.00081
Cl2 0.00011 -0.00161 0.00172
Cl3 -0.00032 -0.00064 -0.00313
Cl4 0.00009 -0.00032 -0.00087
Cl5 -0.00026 0.00047 0.00022
Cl6 -0.00043 -0.00071 -0.00062
Cl7 0.00020 0.00119 -0.00082
Cl8 0.00002 0.00056 0.00083
Cl9 0.00027 -0.00065 0.00176
Cl10 0.00053 0.00084 -0.00154
Cl11 -0.00060 -0.00144 0.00099
Cl12 0.00056 0.00076 0.00120
Cl13 0.00185 0.00002 0.00179
Cl14 0.00277 -0.00028 0.00210
Cl15 0.00059 0.00017 -0.00114
Cl16 -0.00050 -0.00003 -0.00255
Cl17 0.00090 -0.00098 0.00289
Cl18 -0.01850 -0.00040 -0.00909
Cl19 0.00064 0.00070 0.00106
Cl20 0.00053 -0.00066 0.00121
Cl21 0.00217 0.00119 -0.00151
Cl22 0.00012 0.00066 -0.00087
Cl23 -0.00005 0.00013 -0.00037
Cl24 -0.00003 0.00026 -0.00089
Cl25 -0.00024 0.00026 -0.00025
Cl26 0.00043 -0.00005 0.00086
Cl27 0.00028 0.00004 0.00232
Cl28 -0.00034 -0.00084 -0.00217
Cl29 0.00022 -0.00052 0.00021
Cl30 -0.00142 0.00154 0.00112
Cl31 -0.00128 0.00014 0.00229
Cl32 -0.00090 -0.00040 0.00123
Cl33 0.00981 -0.00227 -0.03345
Cl34 0.01168 0.00074 -0.03570
Cl35 -0.00037 0.00050 0.00298
Cl36 -0.01704 0.00036 -0.00756
Ca1 -0.00286 0.00057 -0.00863
Ca2 0.00035 0.00034 -0.00141
Ca3 -0.00070 0.00034 -0.00220
Ca4 -0.00103 -0.00053 -0.00925
Rb1 0.00132 0.00193 0.00072
Rb2 -0.00252 -0.00211 -0.00111
Rb3 0.00043 -0.00077 -0.00247
Rb4 0.00007 -0.00051 -0.00059
Rb5 0.00250 0.00194 0.00209
Rb6 -0.00174 -0.00450 -0.00224
Rb7 -0.00238 0.00303 -0.00098
Rb8 0.00149 -0.00222 0.00066
Rb9 -0.00121 0.00040 -0.00161
Rb10 -0.00085 0.00077 -0.00195
Rb11 -0.00243 0.00192 -0.00096
Rb12 0.00205 -0.00161 0.00067
Sr1 0.00048 0.00044 -0.00124
Sr2 -0.00064 -0.00086 0.00246
Sr3 0.00092 -0.00064 -0.00139
Sr4 0.02546 0.00407 0.09849
Cd1 0.00098 -0.00114 0.00207
Cd2 -0.01120 -0.00126 0.00658
Cd3 0.00036 0.00030 -0.00169
Cd4 0.00020 0.00083 -0.00115

Cd1 moved by 0.01500 0.00000 0.00000; energy -133003.391306
Cl1 -0.00090 0.00032 0.00013
Cl2 0.00029 0.00075 0.00032
Cl3 0.00251 -0.00023 -0.00039
Cl4 0.00383 -0.00044 -0.00419
Cl5 -0.00110 0.00046 0.00016
Cl6 0.03676 -0.00055 0.01338
Cl7 0.00484 0.00098 -0.00855
Cl8 -0.00038 0.00053 0.00063
Cl9 0.00038 -0.00043 0.00074
Cl10 0.00159 0.00064 -0.00014
Cl11 -0.00103 0.00031 -0.00056
Cl12 0.00084 -0.00002 0.00078
Cl13 -0.00007 -0.00036 0.00000
Cl14 0.00077 0.00021 0.00020
Cl15 0.00041 0.00036 0.00040
Cl16 -0.00037 -0.00019 -0.00036
Cl17 0.00071 -0.00110 -0.00004
Cl18 0.00023 -0.00012 0.00015
Cl19 0.00091 -0.00220 -0.00018
Cl20 0.00015 -0.00021 0.00045
Cl21 -0.00166 0.00121 0.00053
Cl22 -0.00250 0.00075 0.00048
Cl23 0.00129 0.00008 -0.00190
Cl24 0.03771 0.00113 0.01356
Cl25 -0.00224 0.00019 0.00114
Cl26 0.00046 -0.00002 -0.00077
Cl27 0.00028 -0.00019 0.00023
Cl28 -0.00252 -0.00008 0.00131
Cl29 0.00058 0.00076 -0.00011
Cl30 -0.00178 -0.00038 -0.00038
Cl31 0.00008 0.00024 0.00039
Cl32 0.00029 -0.00046 -0.00077
Cl33 0.00009 -0.00036 0.00013
Cl34 0.00027 -0.00046 -0.00052
Cl35 -0.00066 0.00057 0.00013
Cl36 0.00041 0.00028 0.00027
Ca1 -0.00136 0.00099 0.00099
Ca2 0.00130 -0.00046 -0.00038
Ca3 -0.00035 0.00053 -0.00017
Ca4 0.00054 -0.00058 0.00026
Rb1 -0.00004 -0.00212 -0.00109
Rb2 -0.00051 -0.00163 0.00198
Rb3 0.00027 -0.00072 -0.00110
Rb4 0.00051 -0.00052 0.00069
Rb5 0.00084 0.00279 0.00348
Rb6 0.00084 0.00064 -0.00292
Rb7 -0.00029 0.00260 0.00175
Rb8 0.00027 0.00198 -0.00147
Rb9 -0.00101 0.00037 -0.00017
Rb10 -0.00127 0.00078 -0.00041
Rb11 0.00018 -0.00324 -0.00217
Rb12 0.00027 -0.00234 0.00172
Sr1 -0.00124 -0.00043 -0.00247
Sr2 0.01999 -0.00095 -0.00482
Sr3 0.00126 -0.00096 0.00073
Sr4 -0.00035 0.00093 -0.00071
Cd1 -0.10091 -0.00100 -0.00669
Cd2 0.00067 -0.00143 0.00021
Cd3 0.00146 0.00109 -0.00062
Cd4 -0.00156 0.00177 -0.00332

Cd1 moved by -0.01500 0.00000 0.00000; energy -133003.391280
Cl1 -0.00029 0.00024 0.00027
Cl2 -0.00040 -0.00027 -0.00001
Cl3 -0.00211 -0.00023 -0.00040
Cl4 -0.00414 -0.00033 0.00444
Cl5 0.00055 0.00043 -0.00070
Cl6 -0.04119 -0.00095 -0.01391
Cl7 -0.00484 0.00134 0.00922
Cl8 0.00046 0.00052 -0.00003
Cl9 0.00023 -0.00042 -0.00016
Cl10 -0.00293 0.00111 -0.00011
Cl11 -0.00051 0.00035 -0.00043
Cl12 0.00017 0.00101 0.00038
Cl13 -0.00014 0.00044 0.00016
Cl14 0.00081 -0.00067 0.00041
Cl15 0.00033 -0.00009 0.00039
Cl16 -0.00057 0.00023 -0.00065
Cl17 0.00071 -0.00095 -0.00011
Cl18 -0.00031 0.00033 0.00007
Cl19 0.00019 -0.00056 -0.00065
Cl20 0.00073 -0.00022 0.00059
Cl21 0.00302 0.00122 -0.00049
Cl22 0.00321 0.00072 -0.00058
Cl23 -0.00130 -0.00001 0.00031
Cl24 -0.03394 -0.00066 -0.01234
Cl25 0.00214 0.00012 -0.00026
Cl26 0.00024 -0.00001 0.00163
Cl27 0.00027 -0.00019 0.00052
Cl28 0.00297 -0.00009 0.00016
Cl29 -0.00019 -0.00089 -0.00069
Cl30 -0.00127 -0.00039 -0.00036
Cl31 0.00008 0.00012 0.00042
Cl32 0.00028 -0.00032 -0.00071
Cl33 0.00029 -0.00097 0.00012
Cl34 0.00043 0.00020 -0.00042
Cl35 -0.00065 0.00042 0.00005
Cl36 0.00010 -0.00012 0.00016
Ca1 -0.00135 0.00037 0.00072
Ca2 -0.00054 -0.00042 -0.00057
Ca3 -0.00040 0.00000 -0.00035
Ca4 0.00053 -0.00009 0.00013
Rb1 -0.00141 0.00134 0.00128
Rb2 -0.00048 0.00423 -0.00242
Rb3 0.00009 -0.00076 -0.00079
Rb4 0.00030 -0.00049 0.00097
Rb5 0.00076 -0.00325 -0.00099
Rb6 -0.00062 -0.00331 -0.00003
Rb7 -0.00058 -0.00254 -0.00205
Rb8 -0.00115 -0.00175 0.00149
Rb9 -0.00076 0.00039 -0.00035
Rb10 -0.00102 0.00078 -0.00062
Rb11 -0.00148 0.00099 0.00118
Rb12 0.00021 0.00334 -0.00222
Sr1 0.00200 -0.00040 0.00184
Sr2 -0.02107 -0.00043 0.00589
Sr3 0.00123 -0.00043 0.00054
Sr4 -0.00060 0.00091 -0.00031
Cd1 0.10277 -0.00070 0.00718
Cd2 -0.00004 -0.00099 0.00048
Cd3 -0.00061 0.00110 -0.00041
Cd4 0.00177 0.00167 0.00307

Cd1 moved by 0.00645 0.01354 0.00000; energy -133003.391471
Cl1 -0.00071 0.00009 0.00025
Cl2 0.00009 0.00052 -0.00014
Cl3 0.00114 0.02676 -0.00054
Cl4 0.00173 0.00163 -0.00223
Cl5 -0.00065 0.00055 -0.00005
Cl6 0.01558 0.00115 0.00600
Cl7 0.00181 0.00327 -0.00304
Cl8 -0.00011 0.00061 0.00041
Cl9 0.00033 -0.00033 0.00047
Cl10 0.00000 0.01789 -0.00020
Cl11 -0.00085 0.00022 -0.00057
Cl12 0.00058 0.00057 0.00100
Cl13 -0.00048 -0.00046 0.00013
Cl14 0.00118 -0.00047 0.00020
Cl15 0.00080 -0.00147 0.00272
Cl16 -0.00104 -0.00193 -0.00283
Cl17 0.00071 -0.00115 0.00020
Cl18 -0.00434 -0.00273 0.00039
Cl19 0.00067 -0.00143 0.00002
Cl20 0.00030 -0.00046 0.00046
Cl21 -0.00030 0.00047 0.00023
Cl22 -0.00088 0.00111 0.00025
Cl23 0.00060 0.00042 -0.00124
Cl24 0.01706 0.00225 0.00609
Cl25 -0.00100 0.00046 0.00066
Cl26 0.00036 0.00030 -0.00010
Cl27 0.00028 -0.00011 0.00034
Cl28 -0.00091 -0.00133 0.00093
Cl29 0.00043 0.00082 -0.00051
Cl30 -0.00166 -0.00043 -0.00033
Cl31 0.00039 0.00009 0.00046
Cl32 0.00003 -0.00054 -0.00075
Cl33 0.00051 -0.00188 -0.00124
Cl34 -0.00014 -0.00174 0.00100
Cl35 -0.00066 0.00044 -0.00012
Cl36 0.00501 -0.00277 -0.00018
Ca1 -0.00163 0.00115 0.00012
Ca2 0.00078 -0.00061 -0.00047
Ca3 -0.00011 0.00071 -0.00130
Ca4 0.00077 -0.00009 0.00088
Rb1 -0.00249 -0.00061 0.00138
Rb2 -0.00282 0.00060 -0.00138
Rb3 0.00021 -0.00070 -0.00104
Rb4 0.00046 -0.00055 0.00076
Rb5 0.00306 0.00127 0.00415
Rb6 0.00231 -0.00038 -0.00397
Rb7 0.00149 0.00164 0.00221
Rb8 0.00224 0.00140 -0.00261
Rb9 -0.00093 0.00041 -0.00023
Rb10 -0.00120 0.00074 -0.00049
Rb11 -0.00251 -0.00182 0.00092
Rb12 -0.00200 -0.00061 -0.00127
Sr1 -0.00025 -0.00091 -0.00101
Sr2 0.00847 -0.00068 -0.00181
Sr3 0.00101 -0.00045 0.00174
Sr4 -0.00039 0.01102 -0.00027
Cd1 -0.04314 -0.06553 -0.00239
Cd2 0.00056 0.01114 0.00014
Cd3 0.00085 0.00102 -0.00052
Cd4 -0.00063 0.00146 -0.00171

Cd1 moved by -0.00645 -0.01354 0.00000; energy -133003.391484
Cl1 -0.00049 0.00049 0.00016
Cl2 -0.00021 -0.00004 0.00045
Cl3 -0.00092 -0.02461 -0.00026
Cl4 -0.00199 -0.00244 0.00261
Cl5 0.00010 0.00034 -0.00049
Cl6 -0.01689 -0.00244 -0.00555
Cl7 -0.00187 -0.00091 0.00345
Cl8 0.00019 0.00044 0.00019
Cl9 0.00028 -0.00052 0.00010
Cl10 -0.00115 -0.01841 0.00000
Cl11 -0.00069 0.00044 -0.00042
Cl12 0.00043 0.00041 0.00015
Cl13 0.00026 0.00053 0.00002
Cl14 0.00039 0.00001 0.00041
Cl15 -0.00007 0.00176 -0.00195
Cl16 0.00010 0.00199 0.00184
Cl17 0.00072 -0.00090 -0.00034
Cl18 0.00426 0.00293 -0.00018
Cl19 0.00043 -0.00132 -0.00084
Cl20 0.00058 0.00004 0.00057
Cl21 0.00166 0.00201 -0.00020
Cl22 0.00159 0.00036 -0.00039
Cl23 -0.00060 -0.00035 -0.00036
Cl24 -0.01607 -0.00212 -0.00583
Cl25 0.00090 -0.00016 0.00026
Cl26 0.00034 -0.00032 0.00098
Cl27 0.00027 -0.00028 0.00041
Cl28 0.00137 0.00110 0.00053
Cl29 -0.00004 -0.00097 -0.00028
Cl30 -0.00138 -0.00035 -0.00040
Cl31 -0.00023 0.00028 0.00035
Cl32 0.00054 -0.00023 -0.00073
Cl33 -0.00012 0.00054 0.00147
Cl34 0.00084 0.00147 -0.00191
Cl35 -0.00066 0.00055 0.00031
Cl36 -0.00450 0.00293 0.00063
Ca1 -0.00109 0.00021 0.00158
Ca2 -0.00002 -0.00027 -0.00046
Ca3 -0.00064 -0.00018 0.00080
Ca4 0.00030 -0.00058 -0.00049
Rb1 0.00102 -0.00020 -0.00118
Rb2 0.00181 0.00195 0.00094
Rb3 0.00014 -0.00079 -0.00084
Rb4 0.00035 -0.00046 0.00090
Rb5 -0.00150 -0.00170 -0.00168
Rb6 -0.00212 -0.00227 0.00104
Rb7 -0.00235 -0.00162 -0.00250
Rb8 -0.00309 -0.00119 0.00262
Rb9 -0.00084 0.00035 -0.00028
Rb10 -0.00108 0.00082 -0.00054
Rb11 0.00123 -0.00039 -0.00191
Rb12 0.00250 0.00165 0.00077
Sr1 0.00103 0.00008 0.00036
Sr2 -0.00955 -0.00070 0.00287
Sr3 0.00147 -0.00094 -0.00048
Sr4 -0.00056 -0.00906 -0.00075
Cd1 0.04467 0.06362 0.00295
Cd2 0.00007 -0.01370 0.00056
Cd3 -0.00001 0.00117 -0.00052
Cd4 0.00085 0.00198 0.00148

Cd1 moved by 0.00473 0.00002 0.01423; energy -133003.391379
Cl1 -0.00064 0.00063 -0.00033
Cl2 -0.00023 -0.00158 -0.00131
Cl3 0.00090 -0.00017 0.00252
Cl4 -0.00740 -0.00039 0.02151
Cl5 0.00207 0.00044 -0.00270
Cl6 0.02112 -0.00059 0.01008
Cl7 -0.01001 0.00169 0.03009
Cl8 0.00167 0.00050 -0.00158
Cl9 0.00014 -0.00041 -0.00304
Cl10 0.00001 0.00017 0.00273
Cl11 -0.00081 -0.00001 -0.00109
Cl12 0.00036 0.00230 -0.00094
Cl13 -0.00012 0.00002 -0.00036
Cl14 0.00077 -0.00014 0.00002
Cl15 0.00061 0.00014 0.00129
Cl16 -0.00016 0.00005 0.00087
Cl17 0.00071 -0.00080 -0.00166
Cl18 -0.00002 0.00015 0.00094
Cl19 0.00039 0.00114 -0.00206
Cl20 0.00037 -0.00052 -0.00022
Cl21 -0.00043 0.00111 0.00139
Cl22 0.00016 0.00078 0.00135
Cl23 -0.00234 0.00003 -0.00251
Cl24 0.02242 0.00074 0.00992
Cl25 0.00032 0.00012 0.00137
Cl26 -0.00181 -0.00003 -0.00127
Cl27 0.00025 -0.00022 -0.00278
Cl28 -0.00108 0.00001 0.00223
Cl29 -0.00002 -0.00257 -0.00213
Cl30 -0.00154 -0.00007 -0.00111
Cl31 0.00009 0.00021 -0.00018
Cl32 0.00029 -0.00040 -0.00128
Cl33 -0.00004 -0.00066 0.00076
Cl34 0.00014 -0.00015 0.00041
Cl35 -0.00069 0.00028 -0.00143
Cl36 0.00010 0.00012 0.00110
Ca1 -0.00146 -0.00024 0.00177
Ca2 0.00036 -0.00038 0.00132
Ca3 -0.00029 -0.00051 0.00082
Ca4 0.00046 0.00042 0.00134
Rb1 -0.00239 0.00183 -0.00065
Rb2 0.00099 -0.00181 0.00017
Rb3 -0.00009 -0.00085 0.00073
Rb4 0.00012 -0.00040 0.00242
Rb5 0.00241 0.00298 0.00178
Rb6 -0.00165 -0.00364 -0.00232
Rb7 0.00085 0.00259 0.00044
Rb8 -0.00220 -0.00192 -0.00126
Rb9 -0.00054 0.00032 0.00116
Rb10 -0.00080 0.00081 0.00101
Rb11 -0.00241 0.00102 -0.00190
Rb12 0.00178 -0.00254 0.00045
Sr1 0.00247 -0.00034 0.00974
Sr2 0.01006 -0.00087 -0.00574
Sr3 0.00133 0.00022 0.00139
Sr4 -0.00047 0.00095 -0.00234
Cd1 -0.03779 -0.00066 -0.08321
Cd2 0.00055 -0.00151 -0.00126
Cd3 0.00063 0.00114 0.00205
Cd4 0.00252 0.00151 0.01144

Cd1 moved by -0.00473 -0.00002 -0.01423; energy -133003.391363
Cl1 -0.00055 -0.00006 0.00073
Cl2 0.00011 0.00205 0.00161
Cl3 -0.00050 -0.00030 -0.00331
Cl4 0.00790 -0.00035 -0.02325
Cl5 -0.00264 0.00046 0.00217
Cl6 -0.02308 -0.00092 -0.00945
Cl7 0.00899 0.00067 -0.02736
Cl8 -0.00158 0.00055 0.00217
Cl9 0.00047 -0.00045 0.00360
Cl10 -0.00135 0.00159 -0.00300
Cl11 -0.00073 0.00068 0.00010
Cl12 0.00065 -0.00129 0.00209
Cl13 -0.00009 0.00006 0.00052
Cl14 0.00081 -0.00033 0.00058
Cl15 0.00012 0.00013 -0.00048
Cl16 -0.00078 0.00000 -0.00190
Cl17 0.00071 -0.00125 0.00152
Cl18 -0.00005 0.00005 -0.00072
Cl19 0.00071 -0.00392 0.00125
Cl20 0.00051 0.00009 0.00127
Cl21 0.00179 0.00134 -0.00135
Cl22 0.00054 0.00068 -0.00149
Cl23 0.00236 0.00005 0.00092
Cl24 -0.02083 -0.00035 -0.00983
Cl25 -0.00041 0.00018 -0.00045
Cl26 0.00249 0.00000 0.00213
Cl27 0.00031 -0.00016 0.00353
Cl28 0.00153 -0.00021 -0.00077
Cl29 0.00041 0.00245 0.00134
Cl30 -0.00151 -0.00070 0.00038
Cl31 0.00007 0.00016 0.00099
Cl32 0.00029 -0.00038 -0.00020
Cl33 0.00042 -0.00067 -0.00050
Cl34 0.00056 -0.00011 -0.00136
Cl35 -0.00063 0.00071 0.00161
Cl36 0.00040 0.00005 -0.00067
Ca1 -0.00125 0.00161 -0.00005
Ca2 0.00040 -0.00050 -0.00225
Ca3 -0.00047 0.00103 -0.00134
Ca4 0.00061 -0.00109 -0.00096
Rb1 0.00093 -0.00261 0.00082
Rb2 -0.00200 0.00440 -0.00059
Rb3 0.00044 -0.00063 -0.00261
Rb4 0.00069 -0.00062 -0.00076
Rb5 -0.00084 -0.00345 0.00072
Rb6 0.00185 0.00097 -0.00065
Rb7 -0.00170 -0.00254 -0.00076
Rb8 0.00134 0.00215 0.00131
Rb9 -0.00123 0.00044 -0.00168
Rb10 -0.00148 0.00075 -0.00204
Rb11 0.00114 -0.00326 0.00094
Rb12 -0.00128 0.00354 -0.00097
Sr1 -0.00169 -0.00048 -0.01030
Sr2 -0.01114 -0.00051 0.00680
Sr3 0.00115 -0.00162 -0.00011
Sr4 -0.00048 0.00091 0.00132
Cd1 0.03957 -0.00101 0.08362
Cd2 0.00008 -0.00092 0.00196
Cd3 0.00022 0.00104 -0.00310
Cd4 -0.00232 0.00194 -0.01177

Cd2 moved by 0.01500 0.00000 0.00000; energy -133003.391310
Cl1 -0.00024 -0.00023 0.00003
Cl2 -0.00039 0.00017 0.00021
Cl3 -0.00209 -0.00001 -0.00090
Cl4 -0.00004 -0.00059 0.00015
Cl5 -0.00027 0.00039 -0.00024
Cl6 -0.00021 -0.00054 0.00025
Cl7 0.00001 0.00138 0.00015
Cl8 0.00004 0.00059 0.00032
Cl9 0.00030 -0.00050 0.00027
Cl10 0.00161 0.00083 -0.00011
Cl11 -0.00105 0.00028 -0.00046
Cl12 0.00090 -0.00003 0.00033
Cl13 0.00054 0.00002 0.00139
Cl14 0.00117 -0.00023 0.00180
Cl15 0.00461 0.00019 0.00740
Cl16 0.00456 0.00027 0.00932
Cl17 0.00080 -0.00102 -0.00031
Cl18 0.03481 0.00030 -0.01300
Cl19 0.00026 -0.00134 -0.00034
Cl20 0.00080 0.00032 0.00035
Cl21 0.00307 0.00114 0.00003
Cl22 0.00027 0.00044 -0.00003
Cl23 0.00000 0.00040 -0.00071
Cl24 0.00043 -0.00002 -0.00002
Cl25 -0.00012 0.00045 0.00046
Cl26 0.00035 -0.00039 0.00051
Cl27 0.00028 -0.00012 0.00034
Cl28 -0.00249 -0.00016 0.00014
Cl29 0.00052 0.00046 -0.00057
Cl30 -0.00178 -0.00034 -0.00031
Cl31 -0.00040 0.00017 0.00007
Cl32 -0.00016 -0.00039 -0.00107
Cl33 -0.00253 -0.00067 -0.00060
Cl34 -0.00200 -0.00016 -0.00118
Cl35 -0.00055 0.00050 -0.00026
Cl36 0.03785 -0.00052 -0.01356
Ca1 -0.00014 0.00068 0.00084
Ca2 0.00039 -0.00018 -0.00057
Ca3 -0.00209 0.00020 0.00215
Ca4 0.00166 -0.00034 0.00019
Rb1 0.00000 -0.00229 0.00154
Rb2 -0.00037 -0.00136 -0.00209
Rb3 0.00027 -0.00074 -0.00082
Rb4 0.00028 -0.00051 0.00069
Rb5 0.00150 -0.00218 0.00260
Rb6 0.00022 -0.00432 -0.00353
Rb7 -0.00059 0.00284 -0.00222
Rb8 0.00026 0.00190 0.00118
Rb9 -0.00100 0.00039 -0.00039
Rb10 -0.00105 0.00077 -0.00041
Rb11 -0.00067 0.00181 -0.00246
Rb12 0.00106 0.00265 0.00137
Sr1 0.00041 -0.00016 -0.00036
Sr2 -0.00042 -0.00070 0.00074
Sr3 -0.00058 -0.00070 0.00282
Sr4 0.02011 0.00100 0.00479
Cd1 0.00118 -0.00073 0.00043
Cd2 -0.09980 -0.00132 0.00449
Cd3 0.00041 0.00082 -0.00061
Cd4 0.00012 0.00143 -0.00025

Cd2 moved by -0.01500 0.00000 0.00000; energy -133003.391301
Cl1 -0.00095 0.00079 0.00036
Cl2 0.00028 0.00031 0.00009
Cl3 0.00250 -0.00022 0.00011
Cl4 -0.00014 -0.00017 0.00011
Cl5 -0.00030 0.00050 -0.00030
Cl6 -0.00071 -0.00098 0.00033
Cl7 -0.00016 0.00095 0.00046
Cl8 0.00005 0.00046 0.00028
Cl9 0.00031 -0.00035 0.00030
Cl10 -0.00294 0.00064 -0.00015
Cl11 -0.00049 0.00038 -0.00053
Cl12 0.00010 0.00103 0.00082
Cl13 -0.00076 0.00006 -0.00125
Cl14 0.00041 -0.00024 -0.00117
Cl15 -0.00401 0.00008 -0.00657
Cl16 -0.00534 -0.00021 -0.01042
Cl17 0.00062 -0.00103 0.00017
Cl18 -0.03822 -0.00017 0.01435
Cl19 0.00084 -0.00142 -0.00048
Cl20 0.00008 -0.00075 0.00069
Cl21 -0.00171 0.00150 0.00001
Cl22 0.00044 0.00101 -0.00010
Cl23 0.00001 -0.00032 -0.00089
Cl24 0.00005 0.00037 0.00010
Cl25 0.00003 -0.00016 0.00045
Cl26 0.00035 0.00036 0.00036
Cl27 0.00028 -0.00026 0.00041
Cl28 0.00294 -0.00009 0.00132
Cl29 -0.00012 -0.00058 -0.00022
Cl30 -0.00127 -0.00044 -0.00042
Cl31 0.00057 0.00019 0.00075
Cl32 0.00073 -0.00038 -0.00042
Cl33 0.00291 -0.00066 0.00082
Cl34 0.00270 -0.00011 0.00028
Cl35 -0.00076 0.00049 0.00044
Cl36 -0.03402 0.00060 0.01286
Ca1 -0.00256 0.00068 0.00085
Ca2 0.00038 -0.00070 -0.00035
Ca3 0.00136 0.00033 -0.00270
Ca4 -0.00059 -0.00033 0.00022
Rb1 -0.00148 0.00148 -0.00134
Rb2 -0.00064 0.00391 0.00164
Rb3 0.00009 -0.00074 -0.00106
Rb4 0.00052 -0.00050 0.00097
Rb5 0.00010 0.00175 -0.00011
Rb6 -0.00001 0.00168 0.00058
Rb7 -0.00026 -0.00283 0.00193
Rb8 -0.00111 -0.00169 -0.00116
Rb9 -0.00077 0.00037 -0.00013
Rb10 -0.00124 0.00078 -0.00062
Rb11 -0.00062 -0.00402 0.00147
Rb12 -0.00058 -0.00162 -0.00187
Sr1 0.00037 -0.00067 -0.00024
Sr2 -0.00066 -0.00062 0.00033
Sr3 0.00305 -0.00069 -0.00152
Sr4 -0.02106 0.00089 -0.00581
Cd1 0.00048 -0.00093 0.00017
Cd2 0.10045 -0.00104 -0.00373
Cd3 0.00043 0.00137 -0.00043
Cd4 0.00008 0.00200 -0.00003

Cd2 moved by 0.00645 0.01354 0.00000; energy -133003.391495
Cl1 -0.00045 0.00013 -0.00024
Cl2 -0.00023 -0.00001 0.00025
Cl3 -0.00078 -0.00083 -0.00062
Cl4 -0.00039 -0.00207 0.00268
Cl5 -0.00071 0.00031 -0.00013
Cl6 0.00413 -0.00339 0.00048
Cl7 0.00056 -0.00058 -0.00215
Cl8 0.00040 0.00044 0.00035
Cl9 0.00030 -0.00054 0.00006
Cl10 0.00044 0.01720 0.00001
Cl11 -0.00086 0.00023 -0.00045
Cl12 0.00061 0.00065 0.00018
Cl13 0.00013 0.00041 0.00070
Cl14 0.00099 0.00014 0.00091
Cl15 0.00199 0.00241 0.00256
Cl16 0.00193 0.00234 0.00430
Cl17 0.00075 -0.00093 -0.00012
Cl18 0.01633 0.00230 -0.00595
Cl19 0.00045 -0.00175 -0.00037
Cl20 0.00063 0.00013 0.00082
Cl21 0.00158 0.02366 0.00001
Cl22 0.00001 -0.00075 -0.00144
Cl23 0.00047 -0.00011 -0.00068
Cl24 -0.00437 -0.00280 -0.00049
Cl25 0.00025 -0.00106 0.00202
Cl26 -0.00011 -0.00053 0.00042
Cl27 0.00028 -0.00024 0.00050
Cl28 -0.00098 -0.00135 0.00045
Cl29 0.00040 0.00047 -0.00011
Cl30 -0.00167 -0.00051 -0.00035
Cl31 -0.00011 0.00028 0.00031
Cl32 0.00006 -0.00030 -0.00091
Cl33 -0.00099 -0.00031 -0.00008
Cl34 -0.00067 0.00017 -0.00089
Cl35 -0.00060 0.00059 -0.00006
Cl36 0.01489 0.00167 -0.00521
Ca1 -0.00082 0.00062 0.00091
Ca2 0.00018 0.00003 0.00020
Ca3 -0.00109 -0.00010 0.00052
Ca4 0.00102 -0.00046 0.00013
Rb1 -0.00266 -0.00071 -0.00121
Rb2 -0.00238 0.00072 0.00061
Rb3 0.00022 -0.00070 -0.00095
Rb4 0.00035 -0.00055 0.00074
Rb5 -0.00079 -0.00096 -0.00007
Rb6 -0.00205 -0.00250 -0.00055
Rb7 0.00169 0.00181 -0.00308
Rb8 0.00193 0.00145 0.00230
Rb9 -0.00095 0.00043 -0.00035
Rb10 -0.00110 0.00074 -0.00050
Rb11 0.00166 0.00029 -0.00323
Rb12 0.00273 0.00160 0.00252
Sr1 0.00064 0.00009 0.00072
Sr2 -0.00044 0.00925 0.00075
Sr3 0.00041 -0.00118 0.00178
Sr4 0.00833 0.00111 0.00180
Cd1 0.00078 0.01180 0.00011
Cd2 -0.04283 -0.06143 0.00294
Cd3 0.00067 0.00130 -0.00139
Cd4 -0.00017 0.00189 -0.00142

Cd2 moved by -0.00645 -0.01354 0.00000; energy -133003.391523
Cl1 -0.00074 0.00043 0.00064
Cl2 0.00011 0.00048 0.00005
Cl3 0.00119 0.00054 -0.00017
Cl4 0.00021 0.00129 -0.00239
Cl5 0.00014 0.00059 -0.00040
Cl6 -0.00504 0.00186 0.00011
Cl7 -0.00070 0.00289 0.00273
Cl8 -0.00031 0.00061 0.00024
Cl9 0.00031 -0.00031 0.00050
Cl10 -0.00189 -0.01360 -0.00031
Cl11 -0.00068 0.00044 -0.00055
Cl12 0.00040 0.00036 0.00097
Cl13 -0.00035 -0.00034 -0.00054
Cl14 0.00059 -0.00060 -0.00030
Cl15 -0.00134 -0.00217 -0.00194
Cl16 -0.00278 -0.00221 -0.00515
Cl17 0.00068 -0.00112 -0.00002
Cl18 -0.01688 -0.00187 0.00633
Cl19 0.00065 -0.00103 -0.00045
Cl20 0.00026 -0.00057 0.00022
Cl21 -0.00004 -0.02348 0.00005
Cl22 0.00071 0.00222 0.00133
Cl23 -0.00045 0.00018 -0.00091
Cl24 0.00485 0.00315 0.00057
Cl25 -0.00035 0.00136 -0.00112
Cl26 0.00080 0.00051 0.00045
Cl27 0.00028 -0.00014 0.00025
Cl28 0.00143 0.00117 0.00102
Cl29 0.00000 -0.00059 -0.00068
Cl30 -0.00138 -0.00026 -0.00038
Cl31 0.00028 0.00009 0.00051
Cl32 0.00050 -0.00047 -0.00058
Cl33 0.00137 -0.00102 0.00033
Cl34 0.00137 -0.00044 -0.00004
Cl35 -0.00071 0.00040 0.00024
Cl36 -0.01404 -0.00172 0.00553
Ca1 -0.00189 0.00075 0.00080
Ca2 0.00059 -0.00091 -0.00114
Ca3 0.00035 0.00063 -0.00108
Ca4 0.00005 -0.00021 0.00026
Rb1 0.00120 -0.00005 0.00141
Rb2 0.00139 0.00187 -0.00105
Rb3 0.00013 -0.00078 -0.00093
Rb4 0.00046 -0.00047 0.00093
Rb5 0.00237 0.00050 0.00256
Rb6 0.00224 -0.00019 -0.00240
Rb7 -0.00257 -0.00177 0.00281
Rb8 -0.00281 -0.00122 -0.00229
Rb9 -0.00082 0.00033 -0.00017
Rb10 -0.00119 0.00081 -0.00053
Rb11 -0.00292 -0.00253 0.00223
Rb12 -0.00222 -0.00059 -0.00299
Sr1 0.00015 -0.00092 -0.00131
Sr2 -0.00063 -0.01070 0.00032
Sr3 0.00206 -0.00022 -0.00047
Sr4 -0.00928 0.00078 -0.00282
Cd1 0.00088 -0.01331 0.00048
Cd2 0.04350 0.05916 -0.00224
Cd3 0.00016 0.00089 0.00036
Cd4 0.00036 0.00155 0.00112

Cd2 moved by 0.00473 0.00002 0.01423; energy -133003.391380
Cl1 -0.00021 -0.00187 -0.00131
Cl2 -0.00022 0.00052 -0.00040
Cl3 -0.00016 -0.00015 0.00067
Cl4 -0.00027 -0.00049 0.00117
Cl5 -0.00031 0.00045 -0.00076
Cl6 -0.00034 -0.00057 0.00113
Cl7 -0.00034 0.00133 0.00148
Cl8 0.00007 0.00058 -0.00021
Cl9 0.00033 -0.00067 -0.00123
Cl10 0.00009 0.00012 0.00280
Cl11 -0.00093 0.00063 -0.00116
Cl12 0.00094 -0.00189 -0.00119
Cl13 0.00236 -0.00001 -0.00078
Cl14 0.00289 -0.00026 -0.00046
Cl15 0.01212 0.00014 0.03357
Cl16 0.01264 0.00077 0.03444
Cl17 0.00099 -0.00102 -0.00345
Cl18 0.00175 0.00015 0.00152
Cl19 0.00044 -0.00188 -0.00104
Cl20 0.00078 0.00238 -0.00114
Cl21 0.00148 0.00115 0.00304
Cl22 0.00053 0.00057 0.00068
Cl23 0.00011 0.00027 -0.00120
Cl24 0.00052 0.00009 0.00092
Cl25 0.00008 0.00036 0.00130
Cl26 0.00029 -0.00017 0.00008
Cl27 0.00028 0.00005 -0.00163
Cl28 -0.00018 -0.00005 0.00189
Cl29 0.00051 0.00227 -0.00190
Cl30 -0.00164 -0.00085 -0.00099
Cl31 -0.00188 0.00016 -0.00199
Cl32 -0.00128 -0.00041 -0.00289
Cl33 -0.00160 -0.00064 0.00094
Cl34 -0.00166 -0.00020 0.00013
Cl35 -0.00035 0.00051 -0.00338
Cl36 0.00131 0.00006 0.00188
Ca1 -0.00084 0.00078 0.00328
Ca2 0.00043 0.00049 0.00050
Ca3 -0.00370 -0.00008 0.01166
Ca4 0.00114 -0.00024 0.00228
Rb1 0.00156 -0.00383 -0.00007
Rb2 -0.00166 0.00228 -0.00093
Rb3 0.00049 -0.00078 0.00070
Rb4 0.00002 -0.00050 0.00220
Rb5 0.00291 -0.00383 0.00129
Rb6 -0.00140 -0.00008 -0.00224
Rb7 -0.00195 -0.00132 -0.00093
Rb8 0.00161 0.00342 -0.00010
Rb9 -0.00129 0.00035 0.00101
Rb10 -0.00082 0.00082 0.00105
Rb11 -0.00212 -0.00239 -0.00111
Rb12 0.00259 0.00418 -0.00049
Sr1 0.00034 0.00056 0.00049
Sr2 -0.00045 -0.00077 -0.00118
Sr3 -0.00184 -0.00076 0.01188
Sr4 0.00182 0.00088 -0.00368
Cd1 0.00081 -0.00093 -0.00123
Cd2 -0.02732 -0.00047 -0.08634
Cd3 0.00051 0.00007 0.00052
Cd4 0.00003 0.00073 0.00084

Cd2 moved by -0.00473 -0.00002 -0.01423; energy -133003.391366
Cl1 -0.00098 0.00246 0.00171
Cl2 0.00010 -0.00004 0.00071
Cl3 0.00056 -0.00012 -0.00145
Cl4 0.00009 -0.00027 -0.00093
Cl5 -0.00026 0.00045 0.00022
Cl6 -0.00058 -0.00096 -0.00056
Cl7 0.00018 0.00099 -0.00086
Cl8 0.00002 0.00047 0.00080
Cl9 0.00028 -0.00018 0.00179
Cl10 -0.00142 0.00134 -0.00305
Cl11 -0.00061 0.00004 0.00017
Cl12 0.00007 0.00286 0.00234
Cl13 -0.00255 0.00008 0.00093
Cl14 -0.00133 -0.00020 0.00106
Cl15 -0.01059 0.00008 -0.02963
Cl16 -0.01457 -0.00077 -0.03890
Cl17 0.00044 -0.00104 0.00329
Cl18 -0.00158 0.00006 -0.00137
Cl19 0.00066 -0.00089 0.00022
Cl20 0.00011 -0.00278 0.00217
Cl21 -0.00011 0.00150 -0.00300
Cl22 0.00019 0.00090 -0.00082
Cl23 -0.00009 -0.00019 -0.00041
Cl24 -0.00005 0.00027 -0.00083
Cl25 -0.00017 -0.00006 -0.00037
Cl26 0.00041 0.00014 0.00079
Cl27 0.00028 -0.00043 0.00239
Cl28 0.00064 -0.00015 -0.00043
Cl29 -0.00012 -0.00242 0.00111
Cl30 -0.00140 0.00008 0.00026
Cl31 0.00203 0.00020 0.00280
Cl32 0.00186 -0.00036 0.00141
Cl33 0.00196 -0.00070 -0.00068
Cl34 0.00239 -0.00007 -0.00108
Cl35 -0.00097 0.00048 0.00357
Cl36 -0.00106 0.00011 -0.00138
Ca1 -0.00188 0.00058 -0.00157
Ca2 0.00033 -0.00138 -0.00142
Ca3 0.00293 0.00061 -0.01209
Ca4 -0.00006 -0.00043 -0.00191
Rb1 -0.00300 0.00301 0.00024
Rb2 0.00067 0.00029 0.00052
Rb3 -0.00013 -0.00070 -0.00258
Rb4 0.00079 -0.00051 -0.00053
Rb5 -0.00134 0.00342 0.00123
Rb6 0.00159 -0.00258 -0.00074
Rb7 0.00108 0.00135 0.00060
Rb8 -0.00249 -0.00322 0.00014
Rb9 -0.00048 0.00040 -0.00153
Rb10 -0.00146 0.00074 -0.00208
Rb11 0.00084 0.00016 0.00016
Rb12 -0.00208 -0.00313 -0.00004
Sr1 0.00045 -0.00138 -0.00111
Sr2 -0.00063 -0.00058 0.00224
Sr3 0.00434 -0.00063 -0.01068
Sr4 -0.00277 0.00101 0.00266
Cd1 0.00085 -0.00071 0.00183
Cd2 0.02816 -0.00196 0.08733
Cd3 0.00033 0.00211 -0.00158
Cd4 0.00017 0.00272 -0.00111

Cd3 moved by 0.01500 0.00000 0.00000; energy -133003.391278
Cl1 -0.00086 0.00025 0.00016
Cl2 -0.00257 0.00032 0.00067
Cl3 -0.00006 -0.00013 -0.00040
Cl4 -0.00008 -0.00038 -0.00001
Cl5 0.00104 0.00041 -0.00139
Cl6 -0.00085 -0.00075 0.00061
Cl7 -0.00229 0.00121 0.00106
Cl8 0.04133 0.00142 0.01455
Cl9 -0.00255 -0.00040 0.00083
Cl10 -0.00094 0.00083 -0.00018
Cl11 -0.00106 0.00035 -0.00058
Cl12 -0.00202 0.00053 0.00112
Cl13 -0.00002 0.00028 0.00015
Cl14 0.00079 -0.00016 0.00028
Cl15 0.00031 -0.00012 0.00033
Cl16 -0.00046 -0.00005 -0.00045
Cl17 0.00068 -0.00075 -0.00007
Cl18 -0.00002 0.00049 0.00002
Cl19 0.00093 -0.00053 -0.00016
Cl20 0.00325 -0.00064 0.00061
Cl21 0.00101 0.00068 0.00018
Cl22 0.00042 0.00075 0.00038
Cl23 -0.00081 0.00001 -0.00038
Cl24 0.00036 0.00019 -0.00116
Cl25 0.00471 0.00010 -0.00877
Cl26 0.03613 0.00067 0.01337
Cl27 0.00433 -0.00046 -0.00433
Cl28 0.00058 0.00039 0.00095
Cl29 0.00056 -0.00085 -0.00012
Cl30 0.00102 -0.00034 -0.00046
Cl31 0.00027 -0.00008 0.00052
Cl32 0.00025 -0.00084 -0.00086
Cl33 0.00026 -0.00091 0.00015
Cl34 0.00035 -0.00006 -0.00043
Cl35 -0.00059 0.00075 0.00012
Cl36 0.00025 0.00001 0.00020
Ca1 -0.00139 0.00037 0.00099
Ca2 0.00131 -0.00042 -0.00037
Ca3 -0.00016 0.00009 -0.00043
Ca4 0.00086 -0.00037 0.00008
Rb1 -0.00005 0.00158 -0.00127
Rb2 -0.00041 0.00127 -0.00038
Rb3 -0.00024 0.00230 0.00143
Rb4 0.00057 -0.00345 0.00293
Rb5 0.00089 -0.00020 0.00112
Rb6 0.00085 -0.00322 -0.00285
Rb7 -0.00054 -0.00275 0.00184
Rb8 -0.00055 0.00012 0.00011
Rb9 -0.00007 -0.00149 -0.00169
Rb10 -0.00039 0.00289 -0.00221
Rb11 -0.00076 -0.00111 -0.00039
Rb12 0.00035 0.00315 0.00165
Sr1 0.02104 -0.00075 -0.00563
Sr2 -0.00212 -0.00068 -0.00161
Sr3 0.00127 -0.00045 0.00073
Sr4 -0.00044 0.00072 -0.00046
Cd1 0.00186 -0.00081 0.00016
Cd2 0.00031 -0.00096 0.00045
Cd3 -0.10427 0.00017 -0.00739
Cd4 -0.00155 0.00181 -0.00335

Cd3 moved by -0.01500 0.00000 0.00000; energy -133003.391266
Cl1 -0.00033 0.00032 0.00024
Cl2 0.00245 0.00012 -0.00037
Cl3 0.00046 -0.00014 -0.00038
Cl4 -0.00010 -0.00039 0.00028
Cl5 -0.00159 0.00049 0.00084
Cl6 -0.00005 -0.00078 -0.00004
Cl7 0.00214 0.00110 -0.00044
Cl8 -0.03769 -0.00030 -0.01286
Cl9 0.00317 -0.00045 -0.00030
Cl10 -0.00039 0.00078 -0.00008
Cl11 -0.00048 0.00032 -0.00042
Cl12 0.00303 0.00049 0.00003
Cl13 -0.00019 -0.00020 0.00000
Cl14 0.00079 -0.00030 0.00033
Cl15 0.00043 0.00041 0.00045
Cl16 -0.00047 0.00010 -0.00055
Cl17 0.00074 -0.00129 -0.00007
Cl18 -0.00005 -0.00029 0.00020
Cl19 0.00018 -0.00223 -0.00065
Cl20 -0.00235 0.00008 0.00044
Cl21 0.00035 0.00178 -0.00015
Cl22 0.00029 0.00071 -0.00051
Cl23 0.00081 0.00007 -0.00121
Cl24 0.00011 0.00016 0.00126
Cl25 -0.00496 0.00020 0.00960
Cl26 -0.03883 -0.00076 -0.01368
Cl27 -0.00365 0.00007 0.00510
Cl28 -0.00013 -0.00060 0.00051
Cl29 -0.00017 0.00071 -0.00067
Cl30 -0.00407 -0.00026 -0.00028
Cl31 -0.00011 0.00045 0.00030
Cl32 0.00033 0.00007 -0.00063
Cl33 0.00013 -0.00043 0.00009
Cl34 0.00035 -0.00021 -0.00050
Cl35 -0.00072 0.00023 0.00007
Cl36 0.00025 0.00016 0.00024
Ca1 -0.00132 0.00099 0.00072
Ca2 -0.00055 -0.00046 -0.00054
Ca3 -0.00060 0.00038 -0.00008
Ca4 0.00021 -0.00025 0.00031
Rb1 -0.00143 -0.00236 0.00144
Rb2 -0.00059 0.00130 -0.00006
Rb3 0.00058 -0.00376 -0.00331
Rb4 0.00023 0.00241 -0.00125
Rb5 0.00069 -0.00024 0.00139
Rb6 -0.00066 0.00055 -0.00013
Rb7 -0.00032 0.00281 -0.00216
Rb8 -0.00032 0.00010 -0.00008
Rb9 -0.00169 0.00226 0.00119
Rb10 -0.00188 -0.00135 0.00119
Rb11 -0.00052 -0.00112 -0.00059
Rb12 0.00015 -0.00215 -0.00217
Sr1 -0.02025 -0.00008 0.00502
Sr2 0.00106 -0.00070 0.00270
Sr3 0.00122 -0.00094 0.00054
Sr4 -0.00051 0.00118 -0.00056
Cd1 -0.00021 -0.00078 0.00042
Cd2 0.00033 -0.00154 0.00025
Cd3 0.10497 0.00197 0.00650
Cd4 0.00171 0.00163 0.00303

Cd3 moved by 0.00645 0.01354 0.00000; energy -133003.391538
Cl1 -0.00071 0.00011 0.00015
Cl2 -0.00107 -0.00102 0.00031
Cl3 0.00010 -0.00023 -0.00035
Cl4 -0.00009 -0.00029 0.00007
Cl5 0.00017 0.00082 -0.00078
Cl6 -0.00062 -0.00067 0.00042
Cl7 -0.00105 0.00149 0.00057
Cl8 0.01782 0.00273 0.00647
Cl9 -0.00096 -0.00004 0.00057
Cl10 -0.00077 0.00061 -0.00019
Cl11 -0.00091 0.00019 -0.00044
Cl12 -0.00056 -0.00077 0.00080
Cl13 0.00380 -0.00263 0.00005
Cl14 0.00104 -0.00033 0.00030
Cl15 -0.00001 -0.00145 0.00213
Cl16 -0.00048 -0.00009 -0.00030
Cl17 0.00113 -0.00251 -0.00183
Cl18 0.00040 -0.00009 0.00008
Cl19 0.00076 -0.00072 -0.00057
Cl20 0.00102 0.01663 0.00008
Cl21 0.00080 0.00116 0.00045
Cl22 0.00039 0.00084 0.00011
Cl23 -0.00023 0.00013 -0.00069
Cl24 0.00030 0.00051 -0.00050
Cl25 0.00202 0.00238 -0.00371
Cl26 0.01675 0.00229 0.00636
Cl27 0.00169 0.00194 -0.00088
Cl28 0.00043 0.00030 0.00049
Cl29 0.00028 0.00015 0.00003
Cl30 -0.00053 0.01988 -0.00088
Cl31 -0.00372 -0.00271 0.00036
Cl32 -0.00014 -0.00105 -0.00079
Cl33 -0.00023 -0.00236 -0.00162
Cl34 0.00035 -0.00019 -0.00066
Cl35 -0.00008 -0.00115 0.00194
Cl36 -0.00009 -0.00006 0.00027
Ca1 -0.00113 0.00093 0.00178
Ca2 0.00078 -0.00060 -0.00047
Ca3 -0.00021 0.01070 -0.00035
Ca4 0.00071 0.01045 0.00061
Rb1 0.00177 0.00083 -0.00235
Rb2 -0.00046 0.00128 -0.00028
Rb3 0.00231 0.00116 0.00256
Rb4 -0.00197 -0.00152 -0.00027
Rb5 0.00083 -0.00022 0.00118
Rb6 -0.00150 -0.00182 -0.00014
Rb7 -0.00266 -0.00089 -0.00131
Rb8 -0.00048 0.00012 0.00006
Rb9 -0.00279 -0.00001 0.00098
Rb10 0.00156 0.00201 -0.00351
Rb11 -0.00068 -0.00112 -0.00046
Rb12 0.00230 0.00193 0.00224
Sr1 0.00953 -0.00046 -0.00268
Sr2 -0.00122 -0.00116 -0.00040
Sr3 0.00149 -0.00024 -0.00029
Sr4 -0.00068 0.00124 0.00033
Cd1 0.00127 -0.00088 0.00029
Cd2 0.00006 -0.00080 -0.00050
Cd3 -0.04537 -0.05616 -0.00374
Cd4 -0.00048 0.00146 -0.00111

Cd3 moved by -0.00645 -0.01354 0.00000; energy -133003.391501
Cl1 -0.00048 0.00047 0.00025
Cl2 0.00095 0.00152 0.00000
Cl3 0.00031 -0.00003 -0.00043
Cl4 -0.00009 -0.00048 0.00020
Cl5 -0.00073 0.00007 0.00025
Cl6 -0.00029 -0.00085 0.00016
Cl7 0.00090 0.00083 0.00001
Cl8 -0.01724 -0.00192 -0.00573
Cl9 0.00157 -0.00081 0.00000
Cl10 -0.00056 0.00098 -0.00006
Cl11 -0.00063 0.00047 -0.00056
Cl12 0.00157 0.00174 0.00036
Cl13 -0.00401 0.00270 0.00011
Cl14 0.00054 -0.00013 0.00030
Cl15 0.00074 0.00172 -0.00132
Cl16 -0.00046 0.00014 -0.00070
Cl17 0.00030 0.00045 0.00166
Cl18 -0.00047 0.00029 0.00014
Cl19 0.00034 -0.00203 -0.00025
Cl20 -0.00030 -0.01522 0.00089
Cl21 0.00056 0.00131 -0.00041
Cl22 0.00033 0.00063 -0.00024
Cl23 0.00023 -0.00006 -0.00089
Cl24 0.00017 -0.00016 0.00058
Cl25 -0.00222 -0.00213 0.00479
Cl26 -0.01653 -0.00208 -0.00565
Cl27 -0.00106 -0.00230 0.00148
Cl28 0.00002 -0.00052 0.00097
Cl29 0.00011 -0.00030 -0.00081
Cl30 -0.00235 -0.02287 0.00018
Cl31 0.00388 0.00308 0.00045
Cl32 0.00072 0.00028 -0.00070
Cl33 0.00062 0.00104 0.00188
Cl34 0.00035 -0.00008 -0.00026
Cl35 -0.00124 0.00215 -0.00177
Cl36 0.00059 0.00023 0.00017
Ca1 -0.00158 0.00043 -0.00006
Ca2 -0.00002 -0.00028 -0.00046
Ca3 -0.00054 -0.01010 -0.00016
Ca4 0.00036 -0.01119 -0.00022
Rb1 -0.00322 -0.00163 0.00250
Rb2 -0.00054 0.00128 -0.00015
Rb3 -0.00193 -0.00265 -0.00441
Rb4 0.00278 0.00052 0.00195
Rb5 0.00076 -0.00021 0.00132
Rb6 0.00171 -0.00082 -0.00283
Rb7 0.00179 0.00090 0.00099
Rb8 -0.00038 0.00010 -0.00002
Rb9 0.00102 0.00075 -0.00148
Rb10 -0.00387 -0.00045 0.00252
Rb11 -0.00060 -0.00111 -0.00052
Rb12 -0.00183 -0.00090 -0.00278
Sr1 -0.00874 -0.00037 0.00208
Sr2 0.00016 -0.00022 0.00151
Sr3 0.00099 -0.00115 0.00158
Sr4 -0.00027 0.00066 -0.00136
Cd1 0.00039 -0.00071 0.00030
Cd2 0.00057 -0.00169 0.00118
Cd3 0.04620 0.05876 0.00274
Cd4 0.00066 0.00198 0.00077

Cd3 moved by 0.00473 0.00002 0.01423; energy -133003.391338
Cl1 -0.00062 -0.00006 -0.00040
Cl2 -0.00123 0.00042 0.00157
Cl3 0.00016 0.00014 -0.00115
Cl4 -0.00014 -0.00030 -0.00301
Cl5 -0.00267 0.00050 -0.00201
Cl6 0.00112 -0.00082 -0.00157
Cl7 0.00029 0.00117 0.00121
Cl8 0.02280 0.00104 0.00999
Cl9 0.00013 -0.00037 0.00175
Cl10 -0.00071 0.00038 -0.00084
Cl11 -0.00082 0.00068 -0.00103
Cl12 -0.00069 0.00044 0.00202
Cl13 -0.00019 0.00008 0.00095
Cl14 0.00083 -0.00025 -0.00025
Cl15 0.00018 0.00017 0.00113
Cl16 -0.00055 0.00023 -0.00224
Cl17 0.00052 -0.00106 0.00107
Cl18 -0.00002 0.00018 -0.00034
Cl19 0.00039 -0.00395 -0.00211
Cl20 0.00141 -0.00109 0.00396
Cl21 0.00055 0.00320 -0.00142
Cl22 0.00020 0.00066 -0.00335
Cl23 0.00236 0.00014 -0.00321
Cl24 -0.00191 0.00011 -0.00168
Cl25 -0.00943 0.00019 0.02943
Cl26 0.02250 0.00041 0.01054
Cl27 -0.00807 0.00089 0.02524
Cl28 0.00007 -0.00186 -0.00085
Cl29 0.00003 0.00242 -0.00210
Cl30 -0.00085 -0.00031 0.00270
Cl31 0.00022 0.00018 0.00136
Cl32 0.00026 -0.00054 -0.00105
Cl33 0.00047 -0.00070 0.00089
Cl34 0.00032 -0.00037 -0.00200
Cl35 -0.00038 0.00049 0.00110
Cl36 0.00031 0.00010 -0.00037
Ca1 -0.00146 0.00166 0.00161
Ca2 0.00041 -0.00049 0.00130
Ca3 -0.00043 -0.00011 -0.00198
Ca4 0.00070 -0.00046 -0.00146
Rb1 -0.00250 -0.00260 -0.00080
Rb2 -0.00079 0.00139 0.00147
Rb3 0.00180 0.00290 -0.00043
Rb4 0.00193 -0.00350 0.00123
Rb5 0.00053 -0.00035 0.00283
Rb6 -0.00156 0.00090 -0.00232
Rb7 0.00101 -0.00301 0.00054
Rb8 -0.00007 0.00018 0.00146
Rb9 -0.00266 0.00245 -0.00159
Rb10 -0.00291 -0.00126 -0.00192
Rb11 -0.00031 -0.00117 0.00102
Rb12 0.00161 0.00322 0.00044
Sr1 0.01103 -0.00064 -0.00656
Sr2 0.00148 -0.00078 0.01052
Sr3 0.00129 -0.00158 0.00163
Sr4 -0.00046 0.00168 0.00067
Cd1 0.00105 -0.00075 0.00286
Cd2 0.00023 -0.00204 0.00146
Cd3 -0.03918 0.00037 -0.08743
Cd4 0.00244 0.00149 0.01149

Cd3 moved by -0.00473 -0.00002 -0.01423; energy -133003.391348
Cl1 -0.00058 0.00062 0.00080
Cl2 0.00111 0.00005 -0.00127
Cl3 0.00025 -0.00040 0.00036
Cl4 -0.00004 -0.00047 0.00327
Cl5 0.00209 0.00040 0.00146
Cl6 -0.00204 -0.00070 0.00215
Cl7 -0.00045 0.00115 -0.00063
Cl8 -0.02167 0.00003 -0.00945
Cl9 0.00049 -0.00048 -0.00118
Cl10 -0.00063 0.00122 0.00058
Cl11 -0.00072 -0.00001 0.00004
Cl12 0.00169 0.00056 -0.00087
Cl13 -0.00002 0.00000 -0.00080
Cl14 0.00074 -0.00021 0.00086
Cl15 0.00055 0.00012 -0.00036
Cl16 -0.00039 -0.00018 0.00124
Cl17 0.00091 -0.00099 -0.00120
Cl18 -0.00005 0.00002 0.00055
Cl19 0.00071 0.00117 0.00129
Cl20 -0.00052 0.00053 -0.00290
Cl21 0.00081 -0.00075 0.00147
Cl22 0.00052 0.00081 0.00323
Cl23 -0.00235 -0.00006 0.00161
Cl24 0.00239 0.00024 0.00177
Cl25 0.01023 0.00013 -0.03073
Cl26 -0.02297 -0.00046 -0.00968
Cl27 0.00791 -0.00118 -0.02240
Cl28 0.00039 0.00166 0.00231
Cl29 0.00037 -0.00254 0.00131
Cl30 -0.00220 -0.00028 -0.00344
Cl31 -0.00006 0.00018 -0.00054
Cl32 0.00032 -0.00024 -0.00043
Cl33 -0.00008 -0.00063 -0.00066
Cl34 0.00038 0.00010 0.00107
Cl35 -0.00093 0.00049 -0.00090
Cl36 0.00019 0.00007 0.00080
Ca1 -0.00125 -0.00030 0.00009
Ca2 0.00036 -0.00039 -0.00223
Ca3 -0.00033 0.00060 0.00147
Ca4 0.00038 -0.00017 0.00185
Rb1 0.00104 0.00182 0.00100
Rb2 -0.00021 0.00118 -0.00190
Rb3 -0.00142 -0.00436 -0.00146
Rb4 -0.00111 0.00246 0.00042
Rb5 0.00106 -0.00009 -0.00032
Rb6 0.00177 -0.00357 -0.00062
Rb7 -0.00189 0.00307 -0.00084
Rb8 -0.00079 0.00004 -0.00143
Rb9 0.00089 -0.00168 0.00106
Rb10 0.00063 0.00280 0.00087
Rb11 -0.00097 -0.00106 -0.00199
Rb12 -0.00113 -0.00222 -0.00094
Sr1 -0.01024 -0.00019 0.00596
Sr2 -0.00256 -0.00060 -0.00949
Sr3 0.00120 0.00018 -0.00036
Sr4 -0.00049 0.00021 -0.00168
Cd1 0.00060 -0.00084 -0.00226
Cd2 0.00041 -0.00045 -0.00076
Cd3 0.03995 0.00165 0.08657
Cd4 -0.00224 0.00195 -0.01173

Cd4 moved by 0.01500 0.00000 0.00000; energy -133003.391407
Cl1 -0.00368 0.00037 -0.00038
Cl2 -0.00029 0.00024 0.00016
Cl3 0.00059 -0.00089 -0.00065
Cl4 0.00372 -0.00035 0.00471
Cl5 0.03104 0.00080 -0.01021
Cl6 0.00081 -0.00079 0.00139
Cl7 -0.00003 0.00116 0.00033
Cl8 0.00134 0.00052 0.00140
Cl9 -0.00264 -0.00043 -0.00035
Cl10 -0.00036 0.00158 -0.00039
Cl11 -0.00351 0.00038 -0.00107
Cl12 0.00026 0.00049 0.00062
Cl13 -0.00010 0.00009 0.00008
Cl14 0.00091 0.00003 0.00022
Cl15 0.00036 0.00022 0.00030
Cl16 -0.00040 -0.00022 -0.00044
Cl17 0.00070 -0.00078 -0.00005
Cl18 0.00000 0.00007 0.00011
Cl19 0.00318 -0.00175 -0.00053
Cl20 0.00079 0.00054 0.00027
Cl21 0.00045 0.00121 0.00006
Cl22 -0.00262 0.00074 -0.00068
Cl23 0.02904 0.00011 -0.00972
Cl24 -0.00045 0.00016 -0.00044
Cl25 0.00000 0.00015 0.00050
Cl26 -0.00035 -0.00003 -0.00005
Cl27 0.00409 -0.00038 0.00441
Cl28 -0.00002 -0.00010 0.00076
Cl29 0.00255 0.00004 -0.00044
Cl30 -0.00117 -0.00108 -0.00060
Cl31 0.00004 -0.00018 0.00051
Cl32 0.00041 -0.00066 -0.00085
Cl33 0.00019 -0.00072 0.00006
Cl34 0.00030 -0.00040 -0.00040
Cl35 -0.00060 0.00075 0.00008
Cl36 0.00020 0.00045 0.00031
Ca1 -0.00110 0.00058 0.00100
Ca2 0.02258 -0.00058 0.00466
Ca3 -0.00043 0.00001 -0.00033
Ca4 0.00058 -0.00011 0.00015
Rb1 -0.00082 -0.00039 0.00005
Rb2 -0.00043 -0.00156 -0.00245
Rb3 -0.00015 0.00216 -0.00328
Rb4 0.00051 -0.00329 -0.00118
Rb5 0.00079 0.00263 -0.00086
Rb6 0.00002 -0.00133 -0.00154
Rb7 -0.00036 0.00001 0.00003
Rb8 0.00028 0.00214 0.00165
Rb9 -0.00016 -0.00153 0.00128
Rb10 -0.00058 0.00262 0.00098
Rb11 -0.00006 -0.00296 0.00097
Rb12 0.00032 0.00051 -0.00010
Sr1 0.00127 -0.00040 -0.00036
Sr2 0.00033 -0.00069 0.00047
Sr3 0.00150 -0.00069 0.00073
Sr4 -0.00050 0.00119 -0.00061
Cd1 -0.00082 -0.00082 0.00338
Cd2 0.00034 -0.00155 0.00027
Cd3 -0.00122 0.00124 0.00250
Cd4 -0.08664 0.00155 0.00352

Cd4 moved by -0.01500 0.00000 0.00000; energy -133003.391404
Cl1 0.00249 0.00016 0.00078
Cl2 0.00017 0.00023 0.00015
Cl3 -0.00019 0.00064 -0.00013
Cl4 -0.00402 -0.00042 -0.00443
Cl5 -0.02851 0.00009 0.00885
Cl6 -0.00174 -0.00073 -0.00083
Cl7 -0.00012 0.00115 0.00026
Cl8 -0.00124 0.00053 -0.00079
Cl9 0.00326 -0.00043 0.00095
Cl10 -0.00098 0.00001 0.00014
Cl11 0.00197 0.00032 0.00008
Cl12 0.00074 0.00051 0.00054
Cl13 -0.00011 -0.00002 0.00007
Cl14 0.00066 -0.00049 0.00039
Cl15 0.00037 0.00006 0.00049
Cl16 -0.00054 0.00027 -0.00055
Cl17 0.00072 -0.00126 -0.00010
Cl18 -0.00007 0.00014 0.00010
Cl19 -0.00208 -0.00118 -0.00029
Cl20 0.00010 -0.00095 0.00077
Cl21 0.00091 0.00124 -0.00003
Cl22 0.00333 0.00073 0.00052
Cl23 -0.03219 -0.00008 0.00894
Cl24 0.00094 0.00020 0.00053
Cl25 -0.00010 0.00015 0.00041
Cl26 0.00103 0.00001 0.00091
Cl27 -0.00342 0.00000 -0.00367
Cl28 0.00048 -0.00010 0.00069
Cl29 -0.00216 0.00003 -0.00034
Cl30 -0.00187 0.00030 -0.00014
Cl31 0.00012 0.00054 0.00031
Cl32 0.00016 -0.00011 -0.00064
Cl33 0.00020 -0.00061 0.00018
Cl34 0.00041 0.00014 -0.00053
Cl35 -0.00071 0.00023 0.00009
Cl36 0.00031 -0.00029 0.00012
Ca1 -0.00161 0.00072 0.00071
Ca2 -0.02182 -0.00030 -0.00559
Ca3 -0.00033 0.00051 -0.00018
Ca4 0.00050 -0.00056 0.00024
Rb1 -0.00064 -0.00040 0.00014
Rb2 -0.00055 0.00415 0.00203
Rb3 0.00049 -0.00361 0.00138
Rb4 0.00028 0.00225 0.00283
Rb5 0.00081 -0.00309 0.00338
Rb6 0.00019 -0.00134 -0.00143
Rb7 -0.00051 0.00002 -0.00034
Rb8 -0.00116 -0.00190 -0.00160
Rb9 -0.00159 0.00230 -0.00181
Rb10 -0.00169 -0.00107 -0.00202
Rb11 -0.00124 0.00072 -0.00194
Rb12 0.00017 0.00051 -0.00041
Sr1 -0.00048 -0.00042 -0.00027
Sr2 -0.00142 -0.00068 0.00062
Sr3 0.00098 -0.00064 0.00055
Sr4 -0.00046 0.00070 -0.00041
Cd1 0.00251 -0.00077 -0.00283
Cd2 0.00029 -0.00094 0.00043
Cd3 0.00203 0.00095 -0.00351
Cd4 0.08690 0.00191 -0.00380

Cd4 moved by 0.00645 0.01354 0.00000; energy -133003.391477
Cl1 -0.00189 -0.00083 -0.00003
Cl2 -0.00016 0.00008 0.00020
Cl3 0.00031 0.00004 -0.00079
Cl4 0.00138 0.00180 0.00138
Cl5 0.01243 0.00283 -0.00438
Cl6 0.00005 -0.00036 0.00081
Cl7 -0.00006 0.00126 0.00034
Cl8 0.00054 0.00095 0.00079
Cl9 -0.00098 -0.00008 -0.00004
Cl10 -0.00048 0.00144 0.00006
Cl11 -0.00194 -0.00084 -0.00073
Cl12 0.00037 0.00029 0.00055
Cl13 0.00018 -0.00007 0.00010
Cl14 0.00447 -0.00283 0.00013
Cl15 0.00035 0.00009 0.00050
Cl16 -0.00077 -0.00139 0.00115
Cl17 0.00109 -0.00251 0.00175
Cl18 -0.00033 -0.00004 0.00016
Cl19 0.00128 0.02206 0.00020
Cl20 0.00065 0.00047 0.00069
Cl21 0.00061 0.00102 0.00000
Cl22 -0.00093 0.00109 -0.00029
Cl23 0.01349 0.00239 -0.00487
Cl24 -0.00003 0.00027 -0.00012
Cl25 -0.00003 0.00026 0.00051
Cl26 0.00011 0.00009 0.00028
Cl27 0.00181 0.00200 0.00201
Cl28 0.00016 -0.00027 0.00080
Cl29 0.00123 0.02658 0.00026
Cl30 -0.00143 -0.00025 -0.00080
Cl31 -0.00033 -0.00039 0.00049
Cl32 -0.00325 -0.00319 -0.00073
Cl33 0.00018 -0.00079 -0.00010
Cl34 -0.00019 -0.00200 -0.00220
Cl35 -0.00021 -0.00087 -0.00147
Cl36 0.00064 -0.00014 0.00025
Ca1 -0.00112 0.01125 0.00067
Ca2 0.01004 -0.00002 0.00181
Ca3 -0.00019 0.00050 -0.00125
Ca4 0.00082 0.00011 0.00103
Rb1 -0.00076 -0.00040 0.00005
Rb2 -0.00277 0.00031 0.00099
Rb3 0.00238 0.00092 -0.00451
Rb4 -0.00190 -0.00134 0.00188
Rb5 0.00320 0.00146 -0.00171
Rb6 0.00006 -0.00133 -0.00152
Rb7 -0.00040 0.00002 -0.00010
Rb8 0.00223 0.00117 0.00276
Rb9 -0.00285 -0.00016 -0.00153
Rb10 0.00119 0.00192 0.00223
Rb11 -0.00244 -0.00148 -0.00189
Rb12 0.00028 0.00052 -0.00021
Sr1 0.00078 -0.00058 -0.00032
Sr2 -0.00016 -0.00087 0.00048
Sr3 0.00129 0.00920 0.00042
Sr4 -0.00071 0.00144 0.00037
Cd1 0.00017 -0.00109 0.00139
Cd2 0.00007 -0.00108 -0.00054
Cd3 -0.00021 0.00086 0.00055
Cd4 -0.03734 -0.06945 0.00208

Cd4 moved by -0.00645 -0.01354 0.00000; energy -133003.391428
Cl1 0.00070 0.00142 0.00044
Cl2 0.00004 0.00040 0.00011
Cl3 0.00009 -0.00028 0.00001
Cl4 -0.00163 -0.00260 -0.00125
Cl5 -0.01260 -0.00213 0.00374
Cl6 -0.00097 -0.00116 -0.00023
Cl7 -0.00009 0.00105 0.00026
Cl8 -0.00044 0.00011 -0.00020
Cl9 0.00159 -0.00077 0.00060
Cl10 -0.00086 0.00015 -0.00032
Cl11 0.00040 0.00149 -0.00026
Cl12 0.00063 0.00069 0.00061
Cl13 -0.00039 0.00015 0.00006
Cl14 -0.00290 0.00237 0.00047
Cl15 0.00038 0.00019 0.00029
Cl16 -0.00017 0.00145 -0.00217
Cl17 0.00034 0.00045 -0.00188
Cl18 0.00026 0.00024 0.00005
Cl19 -0.00036 -0.02256 -0.00099
Cl20 0.00024 -0.00087 0.00035
Cl21 0.00076 0.00144 0.00004
Cl22 0.00163 0.00038 0.00017
Cl23 -0.01394 -0.00213 0.00338
Cl24 0.00051 0.00008 0.00021
Cl25 -0.00007 0.00005 0.00040
Cl26 0.00057 -0.00011 0.00058
Cl27 -0.00119 -0.00236 -0.00113
Cl28 0.00030 0.00005 0.00065
Cl29 -0.00064 -0.02926 -0.00108
Cl30 -0.00162 -0.00054 0.00007
Cl31 0.00049 0.00075 0.00033
Cl32 0.00382 0.00242 -0.00075
Cl33 0.00020 -0.00055 0.00035
Cl34 0.00089 0.00173 0.00125
Cl35 -0.00110 0.00187 0.00167
Cl36 -0.00014 0.00030 0.00018
Ca1 -0.00159 -0.00982 0.00104
Ca2 -0.00928 -0.00086 -0.00274
Ca3 -0.00056 0.00003 0.00072
Ca4 0.00026 -0.00077 -0.00066
Rb1 -0.00070 -0.00040 0.00013
Rb2 0.00177 0.00225 -0.00141
Rb3 -0.00200 -0.00241 0.00259
Rb4 0.00272 0.00034 -0.00022
Rb5 -0.00163 -0.00190 0.00423
Rb6 0.00014 -0.00133 -0.00144
Rb7 -0.00046 0.00001 -0.00020
Rb8 -0.00308 -0.00096 -0.00270
Rb9 0.00107 0.00089 0.00100
Rb10 -0.00349 -0.00036 -0.00329
Rb11 0.00116 -0.00073 0.00093
Rb12 0.00021 0.00051 -0.00030
Sr1 0.00002 -0.00024 -0.00029
Sr2 -0.00092 -0.00050 0.00059
Sr3 0.00119 -0.01065 0.00085
Sr4 -0.00024 0.00045 -0.00138
Cd1 0.00151 -0.00050 -0.00085
Cd2 0.00057 -0.00141 0.00125
Cd3 0.00103 0.00133 -0.00154
Cd4 0.03758 0.07320 -0.00235

Cd4 moved by 0.00473 0.00002 0.01423; energy -133003.391510
Cl1 -0.00111 0.00030 0.00128
Cl2 -0.00019 0.00052 -0.00049
Cl3 0.00066 -0.00319 -0.00231
Cl4 0.00956 -0.00046 0.02581
Cl5 0.00278 0.00047 0.00129
Cl6 0.00290 -0.00081 -0.00078
Cl7 0.00006 0.00114 -0.00242
Cl8 0.00346 0.00049 -0.00078
Cl9 -0.00134 -0.00047 0.00138
Cl10 -0.00032 0.00413 -0.00193
Cl11 -0.00120 0.00030 0.00054
Cl12 0.00038 0.00019 -0.00004
Cl13 -0.00007 0.00007 -0.00050
Cl14 0.00084 -0.00009 0.00118
Cl15 0.00034 0.00052 -0.00159
Cl16 -0.00058 0.00002 0.00047
Cl17 0.00089 -0.00079 0.00087
Cl18 0.00005 0.00016 -0.00046
Cl19 0.00127 -0.00133 0.00272
Cl20 0.00081 0.00287 -0.00142
Cl21 0.00058 0.00080 -0.00060
Cl22 -0.00135 0.00074 0.00110
Cl23 0.00357 0.00008 0.00063
Cl24 -0.00248 0.00009 -0.00291
Cl25 0.00008 0.00016 -0.00227
Cl26 -0.00245 -0.00012 -0.00254
Cl27 0.00884 -0.00088 0.02134
Cl28 0.00009 0.00012 0.00011
Cl29 0.00092 0.00026 0.00254
Cl30 -0.00111 -0.00341 -0.00208
Cl31 0.00006 0.00007 0.00007
Cl32 0.00028 -0.00054 0.00013
Cl33 0.00016 -0.00096 -0.00151
Cl34 0.00056 -0.00030 0.00051
Cl35 -0.00084 0.00058 0.00091
Cl36 0.00024 0.00031 -0.00007
Ca1 -0.00113 0.00078 -0.00077
Ca2 0.00307 -0.00046 -0.00282
Ca3 -0.00035 -0.00096 0.00077
Ca4 0.00051 0.00085 0.00117
Rb1 -0.00121 -0.00044 0.00156
Rb2 -0.00212 0.00256 -0.00117
Rb3 -0.00169 -0.00247 -0.00179
Rb4 -0.00099 0.00057 -0.00004
Rb5 -0.00075 -0.00145 0.00031
Rb6 -0.00037 -0.00132 0.00004
Rb7 -0.00002 -0.00002 0.00176
Rb8 0.00192 0.00340 -0.00012
Rb9 0.00140 -0.00285 -0.00042
Rb10 0.00095 0.00399 -0.00064
Rb11 0.00151 -0.00444 -0.00067
Rb12 0.00066 0.00051 0.00150
Sr1 0.00093 -0.00038 0.00179
Sr2 -0.00001 -0.00061 0.00261
Sr3 0.00126 -0.00057 -0.00118
Sr4 -0.00042 0.00215 0.00044
Cd1 -0.00273 -0.00104 0.01393
Cd2 0.00022 -0.00264 0.00133
Cd3 -0.00311 0.00159 0.01300
Cd4 -0.02387 0.00222 -0.06882

Cd4 moved by -0.00473 -0.00002 -0.01423; energy -133003.391513
Cl1 -0.00009 0.00028 -0.00088
Cl2 0.00007 -0.00005 0.00079
Cl3 -0.00025 0.00291 0.00151
Cl4 -0.00912 -0.00038 -0.02271
Cl5 -0.00353 0.00042 -0.00181
Cl6 -0.00379 -0.00072 0.00136
Cl7 -0.00020 0.00117 0.00301
Cl8 -0.00340 0.00056 0.00138
Cl9 0.00197 -0.00038 -0.00085
Cl10 -0.00101 -0.00251 0.00166
Cl11 -0.00034 0.00036 -0.00153
Cl12 0.00063 0.00081 0.00119
Cl13 -0.00014 0.00001 0.00065
Cl14 0.00074 -0.00037 -0.00056
Cl15 0.00040 -0.00024 0.00237
Cl16 -0.00036 0.00003 -0.00145
Cl17 0.00054 -0.00127 -0.00103
Cl18 -0.00012 0.00005 0.00068
Cl19 -0.00017 -0.00160 -0.00355
Cl20 0.00008 -0.00331 0.00247
Cl21 0.00078 0.00165 0.00064
Cl22 0.00204 0.00073 -0.00120
Cl23 -0.00338 -0.00001 -0.00223
Cl24 0.00294 0.00026 0.00299
Cl25 -0.00018 0.00014 0.00319
Cl26 0.00315 0.00010 0.00341
Cl27 -0.00887 0.00055 -0.02329
Cl28 0.00036 -0.00032 0.00136
Cl29 -0.00052 -0.00019 -0.00332
Cl30 -0.00194 0.00266 0.00135
Cl31 0.00010 0.00030 0.00074
Cl32 0.00029 -0.00023 -0.00163
Cl33 0.00023 -0.00038 0.00176
Cl34 0.00014 0.00003 -0.00142
Cl35 -0.00047 0.00040 -0.00075
Cl36 0.00026 -0.00014 0.00052
Ca1 -0.00158 0.00054 0.00248
Ca2 -0.00231 -0.00042 0.00189
Ca3 -0.00040 0.00150 -0.00127
Ca4 0.00057 -0.00153 -0.00077
Rb1 -0.00025 -0.00035 -0.00138
Rb2 0.00111 0.00001 0.00070
Rb3 0.00206 0.00100 -0.00006
Rb4 0.00180 -0.00159 0.00173
Rb5 0.00232 0.00101 0.00216
Rb6 0.00058 -0.00135 -0.00300
Rb7 -0.00084 0.00006 -0.00206
Rb8 -0.00276 -0.00315 0.00014
Rb9 -0.00319 0.00363 -0.00008
Rb10 -0.00326 -0.00246 -0.00037
Rb11 -0.00277 0.00217 -0.00032
Rb12 -0.00017 0.00050 -0.00201
Sr1 -0.00014 -0.00045 -0.00238
Sr2 -0.00107 -0.00077 -0.00156
Sr3 0.00123 -0.00079 0.00246
Sr4 -0.00053 -0.00024 -0.00148
Cd1 0.00438 -0.00055 -0.01325
Cd2 0.00041 0.00014 -0.00064
Cd3 0.00397 0.00060 -0.01413
Cd4 0.02401 0.00119 0.06840
```

The force constants are Φ(iα, jβ) = −ΔF(jβ)/Δu(iα), with the forces at rest taken off. In the first cell the force on Cl1 changes by -0.01010 eV/Å along its shift, so its spring that way is 0.01010/0.015 = 0.673 eV/Å² from this one sense. The two senses are averaged, and symmetry supplies the other atoms.

An exact Φ is symmetric, and each row sums to zero over the atoms, since moving the whole crystal costs nothing. The raw one is asymmetric by 0.00014 eV/Å² in root mean square and 0.0042 at most, and its sums miss zero by up to 0.0082. Both faults were taken out. That repair, weighted by the masses and applied to a mode's eigenvector, measures the mode's noise, which is taken as no less than the root-mean-square asymmetry divided by the mode's mean mass, weighted by the squared displacements. For the lowest mode its size is 4.89e-06 eV/Å²/amu, which is worth 521.47 × √4.89e-06 = 1.2 cm⁻¹. A mode whose frequency is under its own noise can't be told from zero.

Each site's own block of Φ gives the springs that hold it when all other atoms stand still, and the frequencies at which it would rattle alone:

| Site | Atoms | Principal springs (eV/Å²) | Lone frequencies (cm⁻¹) |
| --- | --- | --- | --- |
| Cl1 | 1 | 0.61 0.74 6.99 | 68 75 232 |
| Cl2 | 1 | 0.62 0.74 7.07 | 69 75 233 |
| Cl3 | 1 | 0.72 0.82 6.90 | 74 79 230 |
| Cl4 | 1 | 1.60 1.86 5.72 | 111 120 209 |
| Cl5 | 1 | 1.38 1.67 5.98 | 103 113 214 |
| Cl6 | 1 | 1.52 1.90 7.05 | 108 121 233 |
| Cl7 | 1 | 1.34 1.71 6.81 | 101 114 229 |
| Cl8 | 1 | 1.44 1.85 7.05 | 105 119 233 |
| Cl9 | 1 | 1.32 1.46 7.46 | 101 106 239 |
| Cl10 | 1 | 0.95 0.96 5.37 | 85 86 203 |
| Cl11 | 1 | 0.77 0.82 6.49 | 77 80 223 |
| Cl12 | 1 | 0.71 0.73 7.03 | 74 75 232 |
| Cl13 | 1 | 1.49 1.79 6.57 | 107 117 224 |
| Cl14 | 1 | 1.30 1.71 7.21 | 100 114 235 |
| Cl15 | 1 | 1.54 1.85 6.24 | 109 119 219 |
| Cl16 | 1 | 1.29 1.83 6.78 | 100 119 228 |
| Cl17 | 1 | 1.23 1.80 6.66 | 97 117 226 |
| Cl18 | 1 | 1.45 1.92 6.80 | 106 121 228 |
| Cl19 | 1 | 0.92 1.25 5.50 | 84 98 205 |
| Cl20 | 1 | 0.91 1.27 5.57 | 84 99 207 |
| Cl21 | 1 | 0.71 0.80 6.91 | 74 79 230 |
| Cl22 | 1 | 1.30 1.47 7.38 | 100 106 238 |
| Cl23 | 1 | 1.50 1.66 6.03 | 107 113 215 |
| Cl24 | 1 | 1.31 1.48 6.92 | 100 107 230 |
| Cl25 | 1 | 1.34 1.67 6.85 | 101 113 229 |
| Cl26 | 1 | 1.31 1.49 7.03 | 100 107 232 |
| Cl27 | 1 | 1.48 1.92 5.70 | 106 121 209 |
| Cl28 | 1 | 0.53 0.57 7.79 | 64 66 245 |
| Cl29 | 1 | 0.83 0.89 6.42 | 80 83 222 |
| Cl30 | 1 | 0.87 0.93 5.94 | 82 85 213 |
| Cl31 | 1 | 1.19 1.64 6.39 | 96 112 221 |
| Cl32 | 1 | 1.28 1.82 7.19 | 99 118 235 |
| Cl33 | 1 | 1.31 1.64 7.19 | 100 112 235 |
| Cl34 | 1 | 1.27 1.76 7.00 | 99 116 232 |
| Cl35 | 1 | 1.36 1.69 7.12 | 102 114 234 |
| Cl36 | 1 | 1.27 1.66 6.80 | 99 113 228 |
| Ca1 | 1 | 5.08 7.09 7.73 | 186 219 229 |
| Ca2 | 1 | 5.20 6.36 7.82 | 188 208 230 |
| Ca3 | 1 | 6.04 6.34 6.65 | 202 207 212 |
| Ca4 | 1 | 5.79 6.30 7.58 | 198 207 227 |
| Rb1 | 1 | 0.37 1.30 1.84 | 34 64 77 |
| Rb2 | 1 | 0.42 1.34 1.90 | 36 65 78 |
| Rb3 | 1 | 0.44 1.48 2.07 | 37 69 81 |
| Rb4 | 1 | 0.78 0.99 1.83 | 50 56 76 |
| Rb5 | 1 | 0.78 0.95 2.13 | 50 55 82 |
| Rb6 | 1 | 0.79 0.97 2.13 | 50 56 82 |
| Rb7 | 1 | 0.44 1.39 1.78 | 37 66 75 |
| Rb8 | 1 | 0.38 1.26 1.88 | 35 63 77 |
| Rb9 | 1 | 0.34 1.42 2.04 | 33 67 81 |
| Rb10 | 1 | 0.83 0.98 1.79 | 51 56 75 |
| Rb11 | 1 | 0.86 0.95 2.00 | 52 55 80 |
| Rb12 | 1 | 0.82 0.97 1.97 | 51 56 79 |
| Sr1 | 1 | 6.43 6.78 7.17 | 141 145 149 |
| Sr2 | 1 | 6.41 6.93 7.31 | 141 147 151 |
| Sr3 | 1 | 6.10 6.94 7.36 | 138 147 151 |
| Sr4 | 1 | 6.26 6.91 7.33 | 139 146 151 |
| Cd1 | 1 | 4.76 5.54 6.96 | 107 116 130 |
| Cd2 | 1 | 4.45 6.07 6.80 | 104 121 128 |
| Cd3 | 1 | 4.21 5.78 7.15 | 101 118 132 |
| Cd4 | 1 | 4.83 5.27 5.85 | 108 113 119 |

#### The modes

Dividing Φ by the square roots of the two masses gives the dynamical matrix, whose eigenvalues are the squared frequencies. Three are the crystal's rigid translations, which leaves 177 optical modes. The matrix was first split by the point group's representations, so that each mode has a label however close two frequencies lie. By symmetry the optical modes are 177A, allowed in both Raman and infrared spectra.

For the highest mode the eigenvalue is 0.3185 eV/Å²/amu, and 521.47 × √0.3185 = 294.3 cm⁻¹. These are transverse frequencies, without the field of a long polar wave. The number of atoms that take part is the inverse of the sum of the squares of their shares of the kinetic energy.

| Mode | cm⁻¹ | THz | Symmetry | Allowed in | Atoms taking part | Kinetic energy and motion |
| --- | --- | --- | --- | --- | --- | --- |
| 1 | 8.1 | 0.24 | A | Raman and infrared | 18.7 | Rb 61%, Cl 37% |
| 2 | 9.2 | 0.28 | A | Raman and infrared | 19.1 | Rb 60%, Cl 37% |
| 3 | 17.1 | 0.51 | A | Raman and infrared | 3.2 | Rb 71%, Cl 28% |
| 4 | 17.5 | 0.53 | A | Raman and infrared | 11.5 | Rb 81%, Cl 18% |
| 5 | 22.2 | 0.67 | A | Raman and infrared | 18.4 | Cl 52%, Rb 41% |
| 6 | 22.9 | 0.69 | A | Raman and infrared | 22.4 | Rb 48%, Cl 47% |
| 7 | 24.5 | 0.73 | A | Raman and infrared | 6.0 | Rb 70%, Cl 27% |
| 8 | 25.6 | 0.77 | A | Raman and infrared | 5.0 | Rb 83%, Cl 16% |
| 9 | 26.5 | 0.80 | A | Raman and infrared | 15.4 | Rb 70%, Cl 24% |
| 10 | 27.4 | 0.82 | A | Raman and infrared | 18.2 | Rb 59%, Cl 33% |
| 11 | 28.0 | 0.84 | A | Raman and infrared | 25.4 | Rb 53%, Cl 41% |
| 12 | 28.0 | 0.84 | A | Raman and infrared | 15.8 | Rb 63%, Cl 28% |
| 13 | 29.2 | 0.87 | A | Raman and infrared | 22.4 | Rb 46%, Cl 43% |
| 14 | 30.1 | 0.90 | A | Raman and infrared | 23.7 | Rb 49%, Cl 42% |
| 15 | 31.7 | 0.95 | A | Raman and infrared | 21.4 | Rb 55%, Cl 36% |
| 16 | 33.5 | 1.00 | A | Raman and infrared | 31.9 | Cl 49%, Rb 41% |
| 17 | 33.6 | 1.01 | A | Raman and infrared | 17.8 | Rb 56%, Cl 40% |
| 18 | 34.4 | 1.03 | A | Raman and infrared | 20.4 | Rb 57%, Cl 34% |
| 19 | 35.4 | 1.06 | A | Raman and infrared | 18.4 | Rb 56%, Cl 34% |
| 20 | 36.5 | 1.09 | A | Raman and infrared | 17.3 | Rb 51%, Cl 40% |
| 21 | 40.4 | 1.21 | A | Raman and infrared | 14.8 | Rb 55%, Cl 33% |
| 22 | 42.3 | 1.27 | A | Raman and infrared | 20.0 | Rb 53%, Cl 34% |
| 23 | 42.6 | 1.28 | A | Raman and infrared | 19.5 | Rb 56%, Cl 33% |
| 24 | 43.7 | 1.31 | A | Raman and infrared | 21.1 | Rb 48%, Cl 35% |
| 25 | 44.9 | 1.35 | A | Raman and infrared | 22.0 | Cl 58%, Rb 22% |
| 26 | 45.5 | 1.36 | A | Raman and infrared | 33.9 | Cl 45%, Rb 41% |
| 27 | 46.7 | 1.40 | A | Raman and infrared | 22.1 | Rb 50%, Cl 37% |
| 28 | 48.4 | 1.45 | A | Raman and infrared | 21.8 | Rb 53%, Cl 32% |
| 29 | 49.0 | 1.47 | A | Raman and infrared | 32.2 | Cl 48%, Rb 38% |
| 30 | 49.4 | 1.48 | A | Raman and infrared | 19.6 | Rb 53%, Cl 33% |
| 31 | 52.0 | 1.56 | A | Raman and infrared | 29.2 | Rb 45%, Cl 39% |
| 32 | 52.3 | 1.57 | A | Raman and infrared | 18.0 | Rb 59%, Cl 35% |
| 33 | 53.0 | 1.59 | A | Raman and infrared | 15.6 | Rb 55%, Cl 35% |
| 34 | 53.5 | 1.60 | A | Raman and infrared | 16.0 | Rb 57%, Cl 34% |
| 35 | 53.6 | 1.61 | A | Raman and infrared | 19.4 | Rb 49%, Cl 38% |
| 36 | 54.6 | 1.64 | A | Raman and infrared | 20.8 | Rb 54%, Cl 31% |
| 37 | 55.0 | 1.65 | A | Raman and infrared | 20.3 | Rb 54%, Cl 38% |
| 38 | 55.2 | 1.65 | A | Raman and infrared | 21.7 | Rb 53%, Cl 34% |
| 39 | 56.1 | 1.68 | A | Raman and infrared | 13.5 | Rb 57%, Cl 35% |
| 40 | 56.5 | 1.69 | A | Raman and infrared | 20.5 | Cl 56%, Rb 27% |
| 41 | 57.6 | 1.73 | A | Raman and infrared | 22.5 | Rb 45%, Cl 44% |
| 42 | 58.0 | 1.74 | A | Raman and infrared | 28.4 | Cl 47%, Rb 28%, Cd 16% |
| 43 | 58.8 | 1.76 | A | Raman and infrared | 20.1 | Cl 50%, Rb 35% |
| 44 | 59.0 | 1.77 | A | Raman and infrared | 24.0 | Cl 47%, Rb 38% |
| 45 | 59.9 | 1.80 | A | Raman and infrared | 31.0 | Cl 40%, Rb 31%, Cd 17% |
| 46 | 60.5 | 1.81 | A | Raman and infrared | 29.0 | Cl 48%, Rb 27% |
| 47 | 60.8 | 1.82 | A | Raman and infrared | 24.3 | Cl 49%, Rb 28% |
| 48 | 62.1 | 1.86 | A | Raman and infrared | 30.7 | Cl 44%, Rb 34% |
| 49 | 62.7 | 1.88 | A | Raman and infrared | 32.4 | Cl 42%, Rb 32% |
| 50 | 63.2 | 1.90 | A | Raman and infrared | 25.7 | Cl 48%, Rb 37% |
| 51 | 64.5 | 1.93 | A | Raman and infrared | 21.8 | Cl 46%, Rb 23% |
| 52 | 66.5 | 1.99 | A | Raman and infrared | 21.3 | Cl 60%, Rb 18% |
| 53 | 67.2 | 2.02 | A | Raman and infrared | 30.8 | Rb 48%, Cl 48% |
| 54 | 69.1 | 2.07 | A | Raman and infrared | 20.8 | Cl 66% |
| 55 | 70.4 | 2.11 | A | Raman and infrared | 18.1 | Cl 69%, Rb 17% |
| 56 | 71.3 | 2.14 | A | Raman and infrared | 19.0 | Cl 72%, Rb 18% |
| 57 | 73.1 | 2.19 | A | Raman and infrared | 18.9 | Cl 71%, Rb 22% |
| 58 | 73.5 | 2.20 | A | Raman and infrared | 22.7 | Cl 42%, Rb 37% |
| 59 | 74.3 | 2.23 | A | Raman and infrared | 17.1 | Cl 51%, Rb 33% |
| 60 | 74.6 | 2.24 | A | Raman and infrared | 15.7 | Cl 58%, Rb 30% |
| 61 | 75.0 | 2.25 | A | Raman and infrared | 21.4 | Cl 51%, Rb 39% |
| 62 | 76.8 | 2.30 | A | Raman and infrared | 24.2 | Rb 44%, Cl 38% |
| 63 | 77.7 | 2.33 | A | Raman and infrared | 15.5 | Cl 73% |
| 64 | 78.9 | 2.36 | A | Raman and infrared | 10.9 | Cl 82% |
| 65 | 80.1 | 2.40 | A | Raman and infrared | 22.9 | Cl 67%; bends Cd₄Cl₂₁ groups |
| 66 | 80.8 | 2.42 | A | Raman and infrared | 9.4 | Cl 66%, Rb 16%; bends Cd₄Cl₂₁ groups |
| 67 | 83.4 | 2.50 | A | Raman and infrared | 33.2 | Cl 58%, Rb 15% |
| 68 | 84.5 | 2.53 | A | Raman and infrared | 20.7 | Cl 64% |
| 69 | 85.9 | 2.57 | A | Raman and infrared | 25.8 | Cl 57%, Rb 19% |
| 70 | 86.9 | 2.60 | A | Raman and infrared | 31.3 | Cl 65%, Rb 16% |
| 71 | 88.7 | 2.66 | A | Raman and infrared | 26.2 | Cl 60%, Cd 20% |
| 72 | 90.1 | 2.70 | A | Raman and infrared | 26.6 | Cl 67% |
| 73 | 91.8 | 2.75 | A | Raman and infrared | 23.6 | Cl 62% |
| 74 | 92.9 | 2.79 | A | Raman and infrared | 22.5 | Cl 56%, Cd 24% |
| 75 | 93.7 | 2.81 | A | Raman and infrared | 20.4 | Cl 78%; bends Cd₄Cl₂₁ groups |
| 76 | 94.7 | 2.84 | A | Raman and infrared | 20.8 | Cl 59%, Cd 16% |
| 77 | 95.4 | 2.86 | A | Raman and infrared | 23.5 | Cl 68% |
| 78 | 96.9 | 2.90 | A | Raman and infrared | 22.7 | Cl 68% |
| 79 | 97.7 | 2.93 | A | Raman and infrared | 20.7 | Cl 65%, Rb 15% |
| 80 | 97.8 | 2.93 | A | Raman and infrared | 28.6 | Cl 76% |
| 81 | 98.9 | 2.97 | A | Raman and infrared | 31.3 | Cl 63% |
| 82 | 99.6 | 2.98 | A | Raman and infrared | 23.2 | Cl 66% |
| 83 | 100.4 | 3.01 | A | Raman and infrared | 22.1 | Cl 80% |
| 84 | 100.5 | 3.01 | A | Raman and infrared | 27.6 | Cl 72% |
| 85 | 101.2 | 3.03 | A | Raman and infrared | 24.6 | Cl 73% |
| 86 | 102.9 | 3.08 | A | Raman and infrared | 28.8 | Cl 69% |
| 87 | 104.0 | 3.12 | A | Raman and infrared | 15.3 | Cl 76%; bends Cd₄Cl₂₁ groups |
| 88 | 104.4 | 3.13 | A | Raman and infrared | 24.4 | Cl 77% |
| 89 | 105.1 | 3.15 | A | Raman and infrared | 25.8 | Cl 64% |
| 90 | 105.6 | 3.16 | A | Raman and infrared | 24.8 | Cl 73% |
| 91 | 106.1 | 3.18 | A | Raman and infrared | 22.3 | Cl 71% |
| 92 | 106.3 | 3.19 | A | Raman and infrared | 23.7 | Cl 72% |
| 93 | 107.2 | 3.21 | A | Raman and infrared | 33.0 | Cl 66% |
| 94 | 107.6 | 3.23 | A | Raman and infrared | 16.2 | Cl 71%, Rb 17% |
| 95 | 108.9 | 3.26 | A | Raman and infrared | 22.7 | Cl 75%, Rb 16% |
| 96 | 109.5 | 3.28 | A | Raman and infrared | 31.3 | Cl 70% |
| 97 | 109.6 | 3.29 | A | Raman and infrared | 22.1 | Cl 70% |
| 98 | 110.1 | 3.30 | A | Raman and infrared | 21.0 | Cl 73% |
| 99 | 110.8 | 3.32 | A | Raman and infrared | 23.6 | Cl 70%, Rb 18% |
| 100 | 111.4 | 3.34 | A | Raman and infrared | 30.4 | Cl 74% |
| 101 | 112.7 | 3.38 | A | Raman and infrared | 25.9 | Cl 76% |
| 102 | 113.8 | 3.41 | A | Raman and infrared | 29.7 | Cl 77% |
| 103 | 114.3 | 3.43 | A | Raman and infrared | 22.3 | Cl 73% |
| 104 | 114.5 | 3.43 | A | Raman and infrared | 21.7 | Cl 75% |
| 105 | 115.4 | 3.46 | A | Raman and infrared | 18.2 | Cl 62%, Sr 20% |
| 106 | 115.6 | 3.47 | A | Raman and infrared | 16.5 | Cl 74%, Rb 16% |
| 107 | 116.6 | 3.49 | A | Raman and infrared | 26.4 | Cl 78% |
| 108 | 117.1 | 3.51 | A | Raman and infrared | 27.5 | Cl 79% |
| 109 | 117.8 | 3.53 | A | Raman and infrared | 26.4 | Cl 72% |
| 110 | 118.3 | 3.55 | A | Raman and infrared | 27.0 | Cl 78% |
| 111 | 119.7 | 3.59 | A | Raman and infrared | 27.0 | Cl 84% |
| 112 | 121.3 | 3.64 | A | Raman and infrared | 18.4 | Cl 87%; bends Cd₄Cl₂₁ groups |
| 113 | 121.6 | 3.65 | A | Raman and infrared | 23.5 | Cl 86% |
| 114 | 122.9 | 3.69 | A | Raman and infrared | 24.1 | Cl 80%; bends Cd₄Cl₂₁ groups |
| 115 | 124.0 | 3.72 | A | Raman and infrared | 21.2 | Cl 81% |
| 116 | 125.4 | 3.76 | A | Raman and infrared | 17.1 | Cl 82% |
| 117 | 125.8 | 3.77 | A | Raman and infrared | 18.9 | Cl 76%; bends Cd₄Cl₂₁ groups |
| 118 | 126.4 | 3.79 | A | Raman and infrared | 14.1 | Cl 84%; bends Cd₄Cl₂₁ groups |
| 119 | 128.1 | 3.84 | A | Raman and infrared | 13.1 | Cl 83%; bends Cd₄Cl₂₁ groups |
| 120 | 129.0 | 3.87 | A | Raman and infrared | 19.8 | Cl 81% |
| 121 | 129.8 | 3.89 | A | Raman and infrared | 16.5 | Cl 88%; bends Cd₄Cl₂₁ groups |
| 122 | 130.6 | 3.91 | A | Raman and infrared | 10.5 | Cl 87%; bends Cd₄Cl₂₁ groups |
| 123 | 136.8 | 4.10 | A | Raman and infrared | 7.1 | Cl 44%, Ca 42% |
| 124 | 141.6 | 4.25 | A | Raman and infrared | 11.7 | Cl 96%; bends Cd₄Cl₂₁ groups |
| 125 | 143.7 | 4.31 | A | Raman and infrared | 8.8 | Cl 52%, Cd 43%; stretches Cd–Cl |
| 126 | 145.1 | 4.35 | A | Raman and infrared | 13.7 | Cl 95% |
| 127 | 150.3 | 4.51 | A | Raman and infrared | 15.9 | Cl 54%, Ca 25% |
| 128 | 152.6 | 4.57 | A | Raman and infrared | 8.5 | Sr 44%, Cl 29%, Cd 16% |
| 129 | 154.0 | 4.62 | A | Raman and infrared | 16.3 | Cl 53%, Sr 21% |
| 130 | 162.1 | 4.86 | A | Raman and infrared | 7.2 | Sr 39%, Cd 33%, Cl 24% |
| 131 | 165.2 | 4.95 | A | Raman and infrared | 12.1 | Cl 41%, Sr 28%, Cd 23% |
| 132 | 165.4 | 4.96 | A | Raman and infrared | 6.7 | Cl 38%, Sr 31%, Cd 25% |
| 133 | 170.3 | 5.11 | A | Raman and infrared | 9.2 | Sr 36%, Cl 33%, Cd 30% |
| 134 | 178.3 | 5.34 | A | Raman and infrared | 11.0 | Cl 87%; stretches Cd–Cl |
| 135 | 183.5 | 5.50 | A | Raman and infrared | 15.1 | Cl 68%, Ca 20% |
| 136 | 185.1 | 5.55 | A | Raman and infrared | 19.3 | Cl 60%, Ca 23% |
| 137 | 185.9 | 5.57 | A | Raman and infrared | 4.2 | Ca 40%, Cl 31%, Cd 27% |
| 138 | 188.2 | 5.64 | A | Raman and infrared | 10.3 | Cl 67%, Ca 16% |
| 139 | 192.2 | 5.76 | A | Raman and infrared | 14.9 | Cl 53%, Ca 28%, Sr 18% |
| 140 | 193.8 | 5.81 | A | Raman and infrared | 11.8 | Cl 57%, Ca 21%, Sr 20% |
| 141 | 198.1 | 5.94 | A | Raman and infrared | 13.8 | Cl 68%, Ca 19% |
| 142 | 201.0 | 6.02 | A | Raman and infrared | 9.4 | Cl 52%, Ca 39% |
| 143 | 206.2 | 6.18 | A | Raman and infrared | 9.5 | Cl 84%; stretches Cd–Cl out of phase |
| 144 | 208.8 | 6.26 | A | Raman and infrared | 12.5 | Cl 63%, Ca 23% |
| 145 | 211.4 | 6.34 | A | Raman and infrared | 8.9 | Cl 84%; stretches Cd–Cl out of phase |
| 146 | 212.9 | 6.38 | A | Raman and infrared | 5.7 | Cl 44%, Sr 32%, Ca 23% |
| 147 | 216.6 | 6.49 | A | Raman and infrared | 10.4 | Cl 85% |
| 148 | 219.6 | 6.58 | A | Raman and infrared | 16.4 | Cl 84%; stretches Cd–Cl out of phase |
| 149 | 223.5 | 6.70 | A | Raman and infrared | 13.3 | Cl 82% |
| 150 | 226.9 | 6.80 | A | Raman and infrared | 10.1 | Cl 86%; stretches Cd–Cl out of phase |
| 151 | 231.6 | 6.94 | A | Raman and infrared | 20.3 | Cl 82% |
| 152 | 233.9 | 7.01 | A | Raman and infrared | 20.1 | Cl 82% |
| 153 | 237.0 | 7.10 | A | Raman and infrared | 13.2 | Cl 77% |
| 154 | 240.0 | 7.20 | A | Raman and infrared | 3.6 | Ca 75%, Cl 24% |
| 155 | 241.2 | 7.23 | A | Raman and infrared | 7.2 | Cl 72%, Ca 23% |
| 156 | 241.4 | 7.24 | A | Raman and infrared | 16.2 | Cl 76%, Ca 17% |
| 157 | 244.6 | 7.33 | A | Raman and infrared | 17.7 | Cl 75%, Ca 18% |
| 158 | 246.2 | 7.38 | A | Raman and infrared | 4.0 | Cl 82%; stretches Cd–Cl out of phase |
| 159 | 249.3 | 7.47 | A | Raman and infrared | 14.5 | Cl 77%, Ca 15% |
| 160 | 249.7 | 7.49 | A | Raman and infrared | 4.5 | Cl 81%; stretches Cd–Cl out of phase |
| 161 | 251.0 | 7.52 | A | Raman and infrared | 3.6 | Cl 82%; stretches Cd–Cl out of phase |
| 162 | 253.2 | 7.59 | A | Raman and infrared | 10.7 | Cl 76%, Ca 17% |
| 163 | 256.0 | 7.68 | A | Raman and infrared | 13.5 | Cl 89% |
| 164 | 259.0 | 7.76 | A | Raman and infrared | 13.7 | Cl 72%, Ca 21% |
| 165 | 260.7 | 7.82 | A | Raman and infrared | 8.5 | Cl 78%, Ca 15% |
| 166 | 265.4 | 7.96 | A | Raman and infrared | 13.4 | Cl 90% |
| 167 | 266.0 | 7.97 | A | Raman and infrared | 5.6 | Cl 65%, Ca 33% |
| 168 | 270.0 | 8.09 | A | Raman and infrared | 7.2 | Cl 82% |
| 169 | 272.9 | 8.18 | A | Raman and infrared | 12.4 | Cl 87% |
| 170 | 274.8 | 8.24 | A | Raman and infrared | 12.9 | Cl 78%, Ca 20% |
| 171 | 277.5 | 8.32 | A | Raman and infrared | 7.9 | Cl 92%; stretches Cd–Cl |
| 172 | 280.1 | 8.40 | A | Raman and infrared | 10.9 | Cl 70%, Ca 28% |
| 173 | 281.2 | 8.43 | A | Raman and infrared | 19.5 | Cl 77%, Ca 21% |
| 174 | 282.2 | 8.46 | A | Raman and infrared | 17.0 | Cl 80%, Ca 16%; stretches Cd–Cl |
| 175 | 284.2 | 8.52 | A | Raman and infrared | 4.3 | Cl 54%, Ca 45% |
| 176 | 290.9 | 8.72 | A | Raman and infrared | 6.5 | Cl 57%, Ca 41% |
| 177 | 294.3 | 8.82 | A | Raman and infrared | 4.5 | Cl 55%, Ca 45% |

The eigenvectors of the lowest and highest modes follow, weighted by mass and of unit length, with one partner of any degenerate set:

| Atom | 8 cm⁻¹ (A) | 9 cm⁻¹ (A) | 17 cm⁻¹ (A) | 291 cm⁻¹ (A) | 294 cm⁻¹ (A) |
| --- | --- | --- | --- | --- | --- |
| Cl1 | -0.051 0.002 -0.182 | -0.175 0.003 -0.046 | 0.136 -0.003 0.176 | -0.001 -0.100 0.012 | -0.001 -0.002 -0.014 |
| Cl2 | 0.071 0.003 0.112 | 0.169 -0.002 -0.139 | 0.186 0.000 -0.153 | 0.001 -0.087 -0.010 | 0.001 -0.102 0.015 |
| Cl3 | -0.005 -0.008 -0.201 | -0.202 0.002 0.031 | 0.026 0.010 0.069 | 0.000 0.089 0.007 | -0.001 -0.043 0.003 |
| Cl4 | 0.012 -0.149 -0.014 | -0.008 0.011 0.009 | 0.019 0.034 0.012 | -0.004 -0.001 0.028 | -0.014 0.001 -0.011 |
| Cl5 | -0.020 -0.008 0.001 | -0.027 -0.095 -0.001 | 0.008 0.040 -0.002 | 0.002 0.000 0.004 | 0.021 -0.001 -0.009 |
| Cl6 | -0.002 -0.060 0.010 | -0.021 -0.106 -0.024 | 0.021 0.043 0.003 | 0.032 -0.001 0.005 | 0.079 0.000 -0.001 |
| Cl7 | 0.032 0.118 -0.010 | -0.009 -0.087 0.001 | 0.039 -0.022 0.017 | 0.000 0.001 0.014 | 0.008 0.002 0.104 |
| Cl8 | 0.002 0.053 0.002 | 0.040 0.078 -0.009 | 0.008 0.057 -0.010 | 0.083 0.001 -0.005 | 0.103 -0.001 0.004 |
| Cl9 | 0.013 -0.103 -0.001 | -0.006 0.008 0.001 | 0.030 0.014 0.015 | 0.006 0.000 -0.175 | 0.044 0.003 -0.447 |
| Cl10 | -0.009 -0.007 0.007 | 0.014 -0.007 0.010 | -0.016 0.011 0.012 | 0.000 -0.008 0.005 | -0.001 0.015 0.003 |
| Cl11 | -0.114 0.002 0.059 | -0.047 0.003 0.063 | 0.030 -0.003 -0.069 | 0.001 -0.016 0.008 | -0.001 -0.026 -0.013 |
| Cl12 | -0.013 0.008 0.020 | 0.082 -0.007 0.006 | 0.056 -0.005 0.069 | 0.004 0.106 -0.010 | 0.002 0.101 0.018 |
| Cl13 | 0.004 0.044 -0.019 | 0.044 0.073 -0.009 | 0.022 0.088 -0.026 | -0.044 0.001 -0.020 | 0.016 0.000 0.016 |
| Cl14 | -0.027 -0.064 0.010 | -0.032 -0.082 -0.024 | 0.007 0.053 -0.022 | 0.014 0.002 0.036 | 0.047 -0.001 -0.027 |
| Cl15 | 0.012 0.105 0.015 | -0.014 -0.094 0.000 | 0.021 0.009 -0.025 | 0.019 0.001 -0.068 | -0.006 0.000 0.064 |
| Cl16 | 0.030 -0.143 0.006 | -0.012 0.012 -0.009 | 0.013 0.086 -0.015 | -0.007 0.002 0.111 | 0.005 0.001 -0.046 |
| Cl17 | 0.008 -0.071 0.010 | -0.004 0.035 0.012 | 0.062 -0.112 -0.012 | 0.037 0.003 0.074 | -0.021 -0.001 -0.054 |
| Cl18 | 0.008 -0.039 -0.023 | 0.009 -0.096 -0.015 | 0.009 -0.036 -0.022 | -0.069 0.000 -0.010 | 0.013 0.000 0.011 |
| Cl19 | 0.015 -0.001 0.121 | 0.042 0.002 0.005 | -0.066 0.001 0.069 | 0.000 -0.010 0.008 | -0.002 0.010 -0.013 |
| Cl20 | -0.006 0.006 -0.090 | -0.040 -0.004 0.096 | -0.080 -0.010 -0.101 | 0.001 0.022 -0.013 | -0.001 0.039 0.010 |
| Cl21 | 0.118 -0.003 0.170 | 0.133 -0.002 -0.106 | -0.008 0.006 -0.068 | 0.001 0.039 0.006 | 0.001 0.059 0.009 |
| Cl22 | 0.034 0.161 0.005 | -0.002 0.019 0.004 | 0.001 -0.092 0.007 | 0.009 0.001 -0.098 | 0.043 0.002 -0.440 |
| Cl23 | -0.020 0.016 0.000 | -0.030 0.098 -0.012 | 0.014 -0.046 0.007 | 0.013 -0.001 0.007 | 0.021 0.000 -0.009 |
| Cl24 | 0.000 0.023 -0.003 | -0.019 0.138 -0.030 | 0.022 -0.002 -0.020 | -0.028 -0.002 0.007 | -0.070 0.000 0.020 |
| Cl25 | 0.033 -0.109 0.011 | 0.003 0.084 0.006 | 0.043 -0.033 -0.009 | 0.012 0.001 -0.044 | 0.007 -0.001 0.080 |
| Cl26 | 0.004 -0.008 -0.009 | 0.040 -0.110 -0.015 | 0.013 -0.070 -0.020 | -0.090 0.000 -0.008 | -0.094 0.000 0.022 |
| Cl27 | 0.002 0.086 -0.002 | 0.004 -0.031 0.011 | 0.039 0.084 -0.004 | -0.004 -0.001 0.027 | -0.017 0.001 0.010 |
| Cl28 | -0.049 -0.005 0.005 | -0.015 0.004 0.026 | 0.085 0.006 -0.011 | -0.001 -0.204 0.010 | 0.003 -0.065 0.012 |
| Cl29 | -0.032 -0.004 -0.050 | -0.060 0.001 0.025 | 0.023 0.003 -0.040 | -0.002 0.071 0.012 | -0.003 -0.012 -0.013 |
| Cl30 | -0.019 0.005 0.020 | 0.106 0.001 0.040 | 0.020 -0.003 0.073 | 0.001 -0.048 -0.010 | -0.001 -0.030 0.008 |
| Cl31 | 0.004 -0.028 -0.013 | 0.044 -0.098 -0.005 | 0.019 -0.107 -0.024 | -0.015 0.000 -0.010 | 0.000 0.001 0.008 |
| Cl32 | -0.028 0.041 0.003 | -0.031 0.096 -0.019 | 0.006 -0.052 -0.023 | -0.105 0.001 0.008 | 0.037 0.002 -0.017 |
| Cl33 | 0.021 -0.103 -0.001 | -0.018 0.102 0.007 | 0.006 0.049 -0.002 | -0.043 0.003 -0.420 | 0.013 -0.001 0.154 |
| Cl34 | 0.031 0.126 0.000 | -0.016 -0.008 0.014 | 0.015 -0.023 0.002 | 0.019 0.000 0.258 | -0.019 0.002 -0.140 |
| Cl35 | 0.017 0.074 0.001 | 0.002 -0.042 -0.003 | 0.041 -0.010 -0.007 | -0.048 0.006 -0.357 | 0.019 -0.002 0.070 |
| Cl36 | 0.008 0.046 -0.012 | 0.006 0.113 -0.019 | 0.009 0.019 -0.012 | 0.066 0.000 0.023 | -0.015 -0.001 -0.004 |
| Ca1 | -0.025 0.001 0.025 | -0.017 0.000 0.015 | 0.012 0.007 0.009 | 0.002 -0.002 -0.261 | -0.028 0.004 0.174 |
| Ca2 | -0.020 -0.002 -0.014 | -0.036 0.002 -0.004 | 0.008 0.005 0.010 | -0.050 0.066 0.161 | -0.157 0.017 0.591 |
| Ca3 | -0.006 0.009 0.004 | 0.035 -0.005 0.024 | 0.012 -0.004 -0.034 | 0.016 -0.069 0.090 | -0.005 -0.074 -0.059 |
| Ca4 | 0.014 0.007 0.005 | 0.047 -0.004 -0.016 | 0.026 -0.008 -0.004 | 0.154 0.067 0.522 | -0.041 0.065 -0.160 |
| Rb1 | -0.167 0.008 0.202 | 0.166 -0.002 0.103 | 0.053 -0.001 0.066 | -0.014 -0.011 0.006 | -0.006 0.004 -0.012 |
| Rb2 | -0.348 -0.017 0.091 | -0.171 0.014 0.154 | 0.054 0.029 -0.048 | -0.009 -0.005 -0.013 | -0.004 -0.003 0.009 |
| Rb3 | -0.144 0.024 0.059 | 0.073 -0.011 0.165 | -0.739 -0.030 0.009 | -0.002 0.011 0.005 | -0.005 0.000 0.004 |
| Rb4 | 0.088 0.026 -0.055 | -0.029 -0.006 -0.113 | 0.090 -0.015 -0.037 | -0.008 -0.016 0.003 | -0.008 0.000 0.005 |
| Rb5 | 0.255 -0.019 -0.029 | -0.054 -0.008 -0.181 | -0.093 0.026 0.057 | 0.006 0.005 -0.011 | -0.007 0.003 0.009 |
| Rb6 | 0.240 0.001 -0.134 | -0.120 -0.015 -0.110 | 0.060 -0.005 -0.125 | 0.001 0.007 0.007 | -0.009 -0.002 -0.014 |
| Rb7 | -0.130 0.008 0.035 | 0.338 0.003 0.169 | -0.170 -0.007 0.028 | 0.010 -0.006 0.007 | 0.005 0.002 -0.016 |
| Rb8 | -0.235 -0.017 -0.080 | -0.016 0.008 0.216 | 0.131 0.014 0.174 | 0.011 -0.007 -0.011 | 0.007 -0.008 0.008 |
| Rb9 | -0.154 -0.001 0.083 | 0.061 -0.014 0.223 | -0.068 -0.005 0.097 | 0.001 0.017 0.004 | 0.009 0.004 0.004 |
| Rb10 | 0.116 -0.003 -0.047 | -0.015 -0.001 -0.173 | 0.055 -0.004 -0.020 | 0.008 -0.012 0.004 | 0.010 -0.005 0.003 |
| Rb11 | 0.270 0.000 -0.075 | -0.001 0.018 -0.187 | -0.102 -0.004 -0.003 | -0.004 0.006 -0.012 | 0.009 0.007 0.008 |
| Rb12 | 0.180 0.001 -0.023 | -0.196 0.007 -0.234 | -0.016 0.014 -0.062 | -0.003 0.010 0.005 | 0.008 -0.003 -0.015 |
| Sr1 | 0.008 0.008 0.006 | 0.069 -0.001 -0.022 | 0.030 0.005 0.036 | 0.007 -0.007 0.041 | 0.008 0.002 0.026 |
| Sr2 | 0.006 -0.004 0.036 | -0.004 -0.006 0.009 | 0.035 0.013 -0.001 | 0.006 0.050 0.018 | 0.008 0.003 0.034 |
| Sr3 | -0.032 0.003 -0.022 | -0.058 0.005 -0.022 | 0.002 -0.010 -0.028 | 0.002 0.004 0.005 | -0.007 0.001 0.024 |
| Sr4 | 0.003 -0.018 -0.022 | -0.012 0.000 0.027 | 0.003 0.014 0.001 | -0.003 0.035 0.010 | -0.001 0.030 -0.006 |
| Cd1 | 0.010 -0.002 -0.037 | -0.055 0.000 -0.003 | 0.023 0.021 0.017 | 0.001 -0.019 -0.015 | 0.004 0.005 -0.027 |
| Cd2 | 0.037 -0.013 0.024 | 0.020 0.002 -0.025 | 0.013 0.001 -0.029 | -0.005 -0.008 -0.021 | 0.002 -0.016 -0.005 |
| Cd3 | 0.002 0.006 -0.007 | 0.053 -0.005 0.034 | 0.007 -0.031 -0.043 | 0.002 0.004 0.011 | 0.002 0.000 -0.029 |
| Cd4 | -0.034 -0.002 0.008 | -0.035 0.007 0.027 | 0.015 -0.014 0.034 | -0.002 -0.015 -0.013 | -0.006 0.001 0.018 |

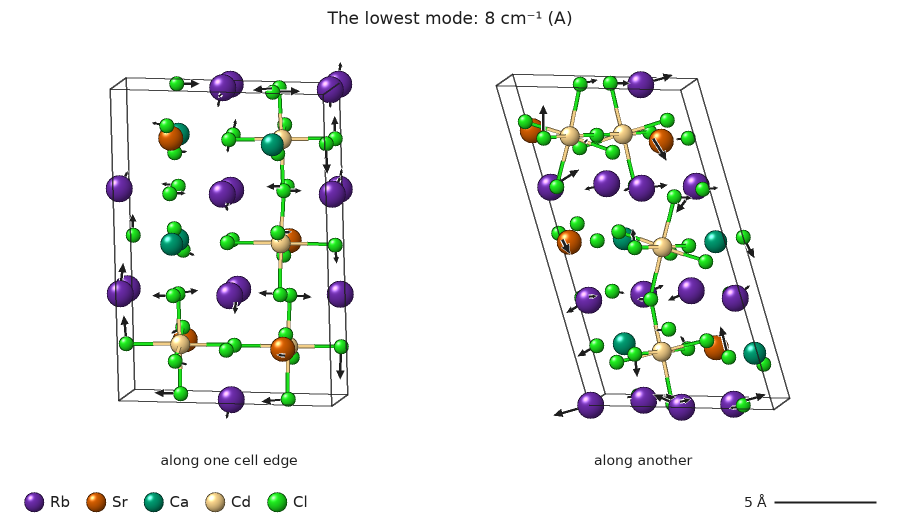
The lowest mode of ordering F4-294 (P1), at 8 cm⁻¹ (A). Its kinetic energy and motion: Rb 61%, Cl 37%. The arrows give the atoms' displacements, much enlarged and seen along two edges of the cell. Those under 15% of the largest are left out.

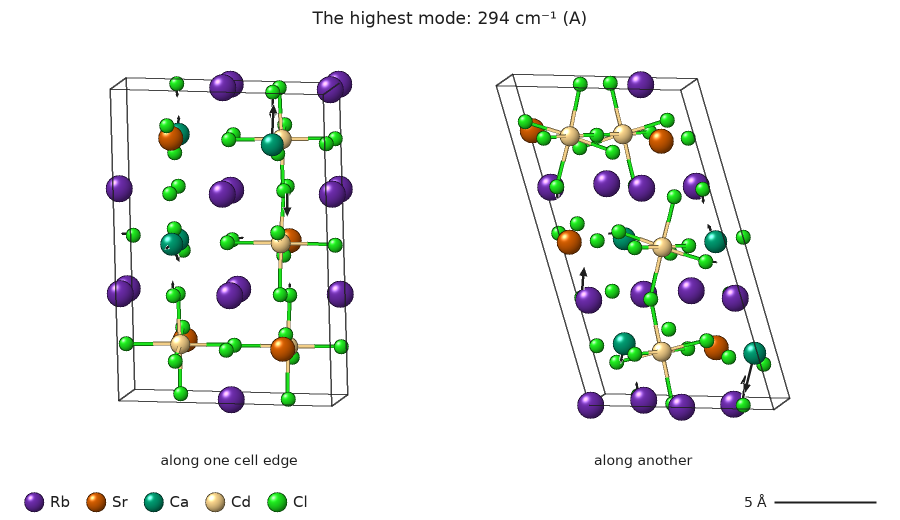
The highest mode of ordering F4-294 (P1), at 294 cm⁻¹ (A). Its kinetic energy and motion: Cl 55%, Ca 45%. The arrows give the atoms' displacements, much enlarged and seen along two edges of the cell. Those under 15% of the largest are left out.

#### Convergence and error bars

To test the settings, a mode was frozen in, by 0.03 Å for the atom that moves most, in both senses. The table has its normal coordinate Q in Å √amu, and the returned forces projected on it, in eV/(Å √amu). The frequency is 521.47 times the root of (F₋ − F₊)/2Q.

| Mode | k-mesh | Cutoff (eV) | Q | F₊ | F₋ | cm⁻¹ |
| --- | --- | --- | --- | --- | --- | --- |
| 17 cm⁻¹ (A) | 3×2×2 | 500 | 0.37509 | -0.000443 | 0.000364 | 17.11 |
| 17 cm⁻¹ (A) | 4×3×3 | 500 | 0.37509 | -0.000443 | 0.000364 | 17.11 |
| 17 cm⁻¹ (A) | 3×2×2 | 650 | 0.37509 | -0.000458 | 0.000352 | 17.14 |
| 294 cm⁻¹ (A) | 3×2×2 | 500 | 0.31059 | -0.099403 | 0.099409 | 295.01 |
| 294 cm⁻¹ (A) | 4×3×3 | 500 | 0.31059 | -0.099403 | 0.099409 | 295.01 |
| 294 cm⁻¹ (A) | 3×2×2 | 650 | 0.31059 | -0.099431 | 0.099420 | 295.04 |

So the mode at 17 cm⁻¹ (A) moves by 0.00 for the finer mesh, 0.03 for the higher cutoff, 0.05 for freezing the mode in place of single atoms and 0.05 for the noise in the force constants, which add in quadrature to ±0.1 cm⁻¹.

So the mode at 294 cm⁻¹ (A) moves by 0.00 for the finer mesh, 0.03 for the higher cutoff, 0.70 for freezing the mode in place of single atoms and 0.02 for the noise in the force constants, which add in quadrature to ±0.7 cm⁻¹.

The error bars are numerical, and rounded up. They leave out the functional's own error, which is usually the larger, and all effects of temperature.

#### Against the learned potential

The search kept no frequencies for this cell, so they can't be compared.

### Ordering F4-1518 (P1)

#### The relaxed cell

Frequencies are curvatures of the energy at its minimum, and a low one moves a lot with a small error in the structure. So the cell and the atoms were relaxed again with the settings that give the forces: r²SCAN+rVV10 in our DFT code, with projector-augmented waves up to 500 eV and a mesh of 3×2×2 k-points through Γ. All the runs here are without spin polarisation or spin–orbit coupling. Our DFT code's steps follow, between which the energy can also shift slightly as the basis follows the cell. The aim was forces under 0.004 eV/Å and stresses under 0.01 GPa.

| Step | Energy above the lowest (meV/atom) | Largest force component (eV/Å) | Pressure (GPa) |
| --- | --- | --- | --- |
| 1 | 0.019 | 0.0136 | -0.013 |
| 2 | 0.011 | 0.0054 | 0.000 |
| 3 | 0.007 | 0.0036 | 0.003 |
| 4 | 0.004 | 0.0036 | 0.002 |
| 5 | 0.002 | 0.0033 | -0.001 |
| 6 | 0.001 | 0.0048 | -0.002 |
| 7 | 0.000 | 0.0023 | -0.002 |
| 8 | 0.002 | 0.0023 | -0.002 |

The volume went from 29.937 to 29.917 Å³ per atom. The total energy at rest is -2216.7225 eV per atom, which compares only with runs of the same build and settings. The space group is P1 and the point group 1. The gap on this mesh is 4.44 eV. The primitive cell that it returned, averaged over that symmetry, has these vectors, as rows in Å. They fix the Cartesian axes x, y and z of every tensor below:

```
10.4901   0.0009   0.0030
 5.2102  10.8512   0.0005
 5.0992   0.0951  15.7715
```

| Atom | Fractional coordinates in the primitive cell |
| --- | --- |
| Cl1 | 0.67286 0.99627 0.17317 |
| Cl2 | 0.50161 0.98861 0.48391 |
| Cl3 | 0.33740 0.98718 0.84560 |
| Cl4 | 0.19855 0.24986 0.00389 |
| Cl5 | 0.27474 0.23929 0.20878 |
| Cl6 | 0.92645 0.24223 0.89348 |
| Cl7 | 0.23824 0.22141 0.66005 |
| Cl8 | 0.16142 0.25784 0.43927 |
| Cl9 | 0.52769 0.25254 0.33190 |
| Cl10 | 0.06053 0.51076 0.84708 |
| Cl11 | 0.41703 0.50197 0.16636 |
| Cl12 | 0.25351 0.48576 0.50702 |
| Cl13 | 0.83938 0.77122 0.53567 |
| Cl14 | 0.06560 0.73843 0.13330 |
| Cl15 | 0.09393 0.72783 0.67673 |
| Cl16 | 0.82300 0.76055 0.99931 |
| Cl17 | 0.16134 0.75231 0.32333 |
| Cl18 | 0.71825 0.73968 0.80558 |
| Cl19 | 0.16576 0.99133 0.16017 |
| Cl20 | 0.04826 0.99620 0.50473 |
| Cl21 | 0.82168 0.98707 0.82329 |
| Cl22 | 0.54612 0.24382 0.00625 |
| Cl23 | 0.80914 0.25274 0.12417 |
| Cl24 | 0.47619 0.26161 0.77160 |
| Cl25 | 0.87521 0.25980 0.67051 |
| Cl26 | 0.61189 0.22947 0.54143 |
| Cl27 | 0.89485 0.24384 0.32780 |
| Cl28 | 0.55950 0.51276 0.83235 |
| Cl29 | 0.91543 0.49761 0.16355 |
| Cl30 | 0.75780 0.51294 0.51281 |
| Cl31 | 0.42504 0.72076 0.46024 |
| Cl32 | 0.52101 0.75340 0.19316 |
| Cl33 | 0.48491 0.76672 0.66686 |
| Cl34 | 0.41971 0.74037 0.00021 |
| Cl35 | 0.77011 0.73646 0.33481 |
| Cl36 | 0.18074 0.76290 0.86460 |
| Ca1 | 0.38154 0.23840 0.49635 |
| Ca2 | 0.54075 0.24822 0.16804 |
| Ca3 | 0.79261 0.74716 0.16805 |
| Ca4 | 0.04425 0.24462 0.16459 |
| Rb1 | 0.14888 0.98275 0.68647 |
| Rb2 | 0.00072 0.98673 0.00864 |
| Rb3 | 0.33962 0.98864 0.33406 |
| Rb4 | 0.09759 0.50247 0.31771 |
| Rb5 | 0.74442 0.51176 0.00068 |
| Rb6 | 0.92577 0.51407 0.66376 |
| Rb7 | 0.62235 0.98967 0.67585 |
| Rb8 | 0.48994 0.98574 0.01218 |
| Rb9 | 0.82819 0.99275 0.33337 |
| Rb10 | 0.59601 0.49800 0.31620 |
| Rb11 | 0.24893 0.51075 0.99482 |
| Rb12 | 0.43628 0.51029 0.65265 |
| Sr1 | 0.20238 0.25018 0.83332 |
| Sr2 | 0.13246 0.74377 0.49929 |
| Sr3 | 0.69994 0.24902 0.83481 |
| Sr4 | 0.88259 0.25202 0.50013 |
| Cd1 | 0.29265 0.74703 0.16225 |
| Cd2 | 0.94915 0.74958 0.83636 |
| Cd3 | 0.45153 0.74936 0.83318 |
| Cd4 | 0.62771 0.75066 0.49925 |

#### Displaced cells and force constants

Each atom that symmetry doesn't relate to an earlier one was moved by 0.015 Å, in as many directions as its site's symmetry needs, and in both senses unless symmetry turns one into the other. That takes 360 cells, where there would be 360 without symmetry. Our DFT code returned these energies in eV (at zero smearing) and forces along x, y and z in eV/Å, with the shifts in Å:

```
at rest; energy -133003.348128
Cl1 -0.00091 0.00087 -0.00085
Cl2 0.00056 0.00081 0.00059
Cl3 -0.00081 0.00066 -0.00077
Cl4 0.00197 -0.00031 -0.00057
Cl5 0.00084 0.00036 -0.00137
Cl6 0.00035 -0.00017 -0.00033
Cl7 -0.00003 0.00024 0.00063
Cl8 -0.00061 0.00051 0.00069
Cl9 0.00092 0.00063 -0.00021
Cl10 -0.00093 -0.00061 -0.00096
Cl11 0.00003 -0.00049 -0.00047
Cl12 -0.00017 0.00037 -0.00034
Cl13 -0.00024 0.00001 -0.00054
Cl14 0.00022 -0.00065 0.00118
Cl15 -0.00069 -0.00017 -0.00075
Cl16 0.00102 0.00066 -0.00073
Cl17 0.00110 -0.00099 0.00050
Cl18 0.00124 -0.00027 0.00095
Cl19 0.00022 -0.00078 0.00050
Cl20 -0.00111 0.00012 0.00006
Cl21 0.00094 0.00057 0.00052
Cl22 -0.00108 -0.00025 -0.00040
Cl23 0.00102 -0.00005 0.00018
Cl24 0.00029 0.00042 -0.00037
Cl25 0.00029 0.00029 0.00047
Cl26 -0.00124 0.00077 0.00063
Cl27 -0.00026 0.00107 0.00099
Cl28 0.00013 -0.00058 -0.00009
Cl29 -0.00025 -0.00077 0.00068
Cl30 0.00018 0.00009 -0.00136
Cl31 0.00023 -0.00160 0.00052
Cl32 -0.00012 -0.00056 -0.00143
Cl33 0.00075 -0.00033 0.00002
Cl34 -0.00064 -0.00045 -0.00063
Cl35 -0.00120 -0.00095 -0.00155
Cl36 0.00146 -0.00031 -0.00154
Ca1 0.00076 -0.00015 -0.00105
Ca2 -0.00077 -0.00018 0.00127
Ca3 0.00032 -0.00087 0.00174
Ca4 -0.00145 0.00113 -0.00075
Rb1 0.00017 -0.00097 0.00000
Rb2 -0.00073 0.00003 -0.00010
Rb3 0.00043 -0.00102 0.00038
Rb4 -0.00055 0.00085 0.00035
Rb5 -0.00033 0.00048 0.00067
Rb6 0.00066 0.00114 0.00070
Rb7 -0.00046 -0.00046 -0.00094
Rb8 0.00051 -0.00055 -0.00031
Rb9 0.00026 -0.00019 -0.00047
Rb10 -0.00039 0.00037 0.00095
Rb11 0.00010 0.00094 0.00065
Rb12 0.00011 -0.00046 0.00056
Sr1 -0.00052 0.00097 0.00098
Sr2 0.00013 0.00077 0.00023
Sr3 -0.00017 0.00032 0.00020
Sr4 0.00185 -0.00164 -0.00086
Cd1 -0.00039 0.00067 0.00026
Cd2 -0.00230 -0.00067 0.00059
Cd3 -0.00132 0.00051 0.00053
Cd4 0.00064 0.00079 0.00054

Cl1 moved by 0.01500 0.00000 0.00000; energy -133003.348009
Cl1 -0.01490 0.00098 -0.00216
Cl2 0.00021 0.00082 0.00057
Cl3 -0.00051 0.00065 -0.00076
Cl4 0.00239 -0.00046 -0.00047
Cl5 0.00354 -0.00299 -0.00179
Cl6 0.00030 0.00006 -0.00060
Cl7 -0.00004 0.00024 0.00064
Cl8 -0.00066 0.00032 0.00043
Cl9 0.00015 0.00141 0.00041
Cl10 -0.00092 -0.00049 -0.00090
Cl11 0.00032 -0.00060 -0.00041
Cl12 -0.00020 0.00041 -0.00030
Cl13 -0.00024 -0.00007 -0.00043
Cl14 0.00251 -0.00388 0.00059
Cl15 -0.00069 -0.00016 -0.00075
Cl16 0.00022 0.00125 0.00011
Cl17 0.00166 -0.00120 0.00049
Cl18 0.00129 -0.00023 0.00101
Cl19 0.00145 -0.00082 0.00054
Cl20 -0.00078 0.00011 -0.00008
Cl21 0.00075 0.00056 0.00057
Cl22 -0.00163 -0.00124 0.00057
Cl23 0.00321 0.00338 -0.00048
Cl24 0.00032 0.00040 -0.00030
Cl25 0.00027 0.00027 0.00050
Cl26 -0.00123 0.00085 0.00073
Cl27 0.00023 0.00133 0.00105
Cl28 0.00013 -0.00064 -0.00005
Cl29 -0.00001 -0.00063 0.00075
Cl30 0.00017 0.00002 -0.00131
Cl31 0.00013 -0.00146 0.00035
Cl32 0.00299 0.00280 -0.00165
Cl33 0.00074 -0.00033 0.00002
Cl34 -0.00019 -0.00035 -0.00053
Cl35 -0.00204 -0.00150 -0.00099
Cl36 0.00139 -0.00050 -0.00174
Ca1 0.00115 -0.00011 -0.00122
Ca2 0.00320 -0.00128 0.00139
Ca3 0.00395 0.00014 0.00181
Ca4 -0.00423 0.00101 -0.00117
Rb1 0.00019 -0.00098 0.00008
Rb2 -0.00036 0.00006 0.00080
Rb3 0.00027 -0.00102 0.00179
Rb4 -0.00054 0.00140 0.00039
Rb5 -0.00031 0.00000 0.00069
Rb6 0.00066 0.00115 0.00070
Rb7 -0.00046 -0.00047 -0.00102
Rb8 -0.00024 -0.00061 -0.00158
Rb9 0.00177 -0.00023 0.00021
Rb10 -0.00038 -0.00015 0.00103
Rb11 0.00008 0.00138 0.00076
Rb12 0.00011 -0.00047 0.00056
Sr1 -0.00082 0.00094 0.00096
Sr2 -0.00015 0.00075 0.00018
Sr3 0.00022 0.00031 -0.00008
Sr4 0.00152 -0.00162 -0.00091
Cd1 -0.00330 0.00084 -0.00009
Cd2 -0.00206 -0.00067 0.00029
Cd3 -0.00153 0.00054 0.00049
Cd4 0.00095 0.00075 0.00035

Cl1 moved by -0.01500 0.00000 0.00000; energy -133003.348037
Cl1 0.01299 0.00073 0.00040
Cl2 0.00091 0.00079 0.00062
Cl3 -0.00112 0.00068 -0.00079
Cl4 0.00156 -0.00015 -0.00067
Cl5 -0.00190 0.00378 -0.00093
Cl6 0.00040 -0.00040 -0.00005
Cl7 -0.00002 0.00024 0.00062
Cl8 -0.00056 0.00070 0.00094
Cl9 0.00168 -0.00016 -0.00084
Cl10 -0.00093 -0.00072 -0.00102
Cl11 -0.00026 -0.00040 -0.00053
Cl12 -0.00015 0.00033 -0.00038
Cl13 -0.00025 0.00009 -0.00066
Cl14 -0.00205 0.00252 0.00176
Cl15 -0.00068 -0.00018 -0.00074
Cl16 0.00182 0.00008 -0.00154
Cl17 0.00055 -0.00078 0.00052
Cl18 0.00119 -0.00030 0.00089
Cl19 -0.00101 -0.00074 0.00047
Cl20 -0.00143 0.00012 0.00019
Cl21 0.00112 0.00058 0.00047
Cl22 -0.00052 0.00073 -0.00136
Cl23 -0.00115 -0.00341 0.00082
Cl24 0.00025 0.00044 -0.00044
Cl25 0.00031 0.00030 0.00045
Cl26 -0.00126 0.00070 0.00053
Cl27 -0.00076 0.00081 0.00093
Cl28 0.00013 -0.00052 -0.00013
Cl29 -0.00048 -0.00088 0.00061
Cl30 0.00019 0.00017 -0.00140
Cl31 0.00034 -0.00173 0.00069
Cl32 -0.00326 -0.00399 -0.00120
Cl33 0.00075 -0.00033 0.00003
Cl34 -0.00110 -0.00055 -0.00073
Cl35 -0.00037 -0.00037 -0.00212
Cl36 0.00152 -0.00012 -0.00134
Ca1 0.00036 -0.00019 -0.00086
Ca2 -0.00472 0.00074 0.00116
Ca3 -0.00330 -0.00167 0.00168
Ca4 0.00132 0.00124 -0.00033
Rb1 0.00015 -0.00097 -0.00007
Rb2 -0.00102 -0.00001 -0.00106
Rb3 0.00052 -0.00101 -0.00098
Rb4 -0.00055 0.00030 0.00031
Rb5 -0.00034 0.00096 0.00064
Rb6 0.00066 0.00113 0.00071
Rb7 -0.00045 -0.00046 -0.00086
Rb8 0.00121 -0.00049 0.00092
Rb9 -0.00115 -0.00015 -0.00102
Rb10 -0.00040 0.00089 0.00088
Rb11 0.00013 0.00050 0.00055
Rb12 0.00011 -0.00045 0.00056
Sr1 -0.00023 0.00100 0.00100
Sr2 0.00041 0.00079 0.00028
Sr3 -0.00056 0.00032 0.00047
Sr4 0.00219 -0.00167 -0.00080
Cd1 0.00252 0.00050 0.00061
Cd2 -0.00253 -0.00067 0.00088
Cd3 -0.00112 0.00048 0.00057
Cd4 0.00033 0.00083 0.00075

Cl1 moved by 0.00649 0.01352 0.00000; energy -133003.347528
Cl1 -0.00677 -0.08586 -0.00186
Cl2 0.00042 -0.00033 0.00058
Cl3 -0.00069 0.00024 -0.00077
Cl4 0.00201 -0.00024 -0.00093
Cl5 -0.00285 0.00119 -0.00089
Cl6 0.00066 -0.00009 -0.00081
Cl7 -0.00009 0.00018 0.00086
Cl8 -0.00101 0.00048 0.00094
Cl9 0.00154 0.00384 0.00509
Cl10 -0.00095 0.00036 -0.00066
Cl11 0.00015 0.00550 -0.00051
Cl12 -0.00027 0.00104 -0.00005
Cl13 -0.00056 -0.00012 -0.00082
Cl14 -0.00405 0.00045 0.00171
Cl15 -0.00071 -0.00015 -0.00070
Cl16 0.00133 0.00290 0.00497
Cl17 0.00132 -0.00094 0.00002
Cl18 0.00168 -0.00024 0.00126
Cl19 0.00077 -0.00242 0.00050
Cl20 -0.00097 -0.00019 0.00002
Cl21 0.00087 -0.00041 0.00063
Cl22 -0.00249 0.00150 -0.00466
Cl23 0.00697 0.00430 -0.00113
Cl24 0.00012 0.00043 -0.00056
Cl25 0.00035 0.00033 0.00026
Cl26 -0.00098 0.00074 0.00100
Cl27 0.00005 0.00133 0.00141
Cl28 0.00016 0.00011 -0.00022
Cl29 -0.00005 0.00518 0.00079
Cl30 0.00023 0.00086 -0.00165
Cl31 0.00062 -0.00148 0.00018
Cl32 0.00672 0.00305 -0.00176
Cl33 0.00077 -0.00035 -0.00002
Cl34 -0.00051 -0.00025 -0.00006
Cl35 -0.00232 0.00141 -0.00653
Cl36 0.00096 -0.00043 -0.00140
Ca1 0.00145 0.00028 -0.00314
Ca2 -0.00001 0.02524 0.00069
Ca3 0.00264 0.02859 0.00237
Ca4 -0.00275 0.00023 -0.00087
Rb1 0.00019 -0.00074 0.00001
Rb2 -0.00056 0.00223 0.00030
Rb3 0.00039 0.00100 0.00093
Rb4 0.00025 -0.00042 0.00031
Rb5 -0.00097 -0.00105 0.00079
Rb6 0.00068 0.00089 0.00066
Rb7 -0.00046 -0.00018 -0.00099
Rb8 0.00018 0.00147 -0.00087
Rb9 0.00082 0.00216 -0.00027
Rb10 -0.00123 -0.00136 0.00109
Rb11 0.00075 -0.00017 0.00054
Rb12 0.00007 -0.00072 0.00058
Sr1 -0.00070 0.00078 0.00128
Sr2 0.00005 0.00058 0.00045
Sr3 -0.00039 0.00044 0.00192
Sr4 0.00171 -0.00186 -0.00124
Cd1 -0.00158 -0.00032 0.00009
Cd2 -0.00185 -0.00053 -0.00164
Cd3 -0.00141 0.00038 0.00028
Cd4 0.00030 0.00121 0.00251

Cl1 moved by -0.00649 -0.01352 0.00000; energy -133003.347514
Cl1 0.00506 0.08807 0.00031
Cl2 0.00069 0.00195 0.00060
Cl3 -0.00094 0.00109 -0.00077
Cl4 0.00194 -0.00038 -0.00022
Cl5 0.00453 -0.00051 -0.00184
Cl6 0.00004 -0.00026 0.00015
Cl7 0.00003 0.00029 0.00040
Cl8 -0.00022 0.00054 0.00043
Cl9 0.00030 -0.00255 -0.00544
Cl10 -0.00090 -0.00158 -0.00127
Cl11 -0.00010 -0.00642 -0.00043
Cl12 -0.00008 -0.00030 -0.00064
Cl13 0.00007 0.00013 -0.00027
Cl14 0.00450 -0.00171 0.00065
Cl15 -0.00067 -0.00019 -0.00079
Cl16 0.00071 -0.00159 -0.00648
Cl17 0.00088 -0.00102 0.00100
Cl18 0.00080 -0.00030 0.00064
Cl19 -0.00033 0.00086 0.00051
Cl20 -0.00124 0.00042 0.00009
Cl21 0.00100 0.00156 0.00041
Cl22 0.00031 -0.00202 0.00383
Cl23 -0.00484 -0.00432 0.00146
Cl24 0.00045 0.00040 -0.00019
Cl25 0.00023 0.00024 0.00069
Cl26 -0.00151 0.00081 0.00026
Cl27 -0.00058 0.00080 0.00056
Cl28 0.00011 -0.00127 0.00004
Cl29 -0.00045 -0.00679 0.00057
Cl30 0.00013 -0.00068 -0.00106
Cl31 -0.00015 -0.00170 0.00086
Cl32 -0.00706 -0.00424 -0.00108
Cl33 0.00072 -0.00031 0.00007
Cl34 -0.00078 -0.00064 -0.00121
Cl35 -0.00006 -0.00330 0.00348
Cl36 0.00196 -0.00019 -0.00168
Ca1 0.00007 -0.00056 0.00104
Ca2 -0.00172 -0.02351 0.00179
Ca3 -0.00193 -0.03281 0.00103
Ca4 -0.00018 0.00206 -0.00064
Rb1 0.00016 -0.00120 0.00000
Rb2 -0.00086 -0.00217 -0.00053
Rb3 0.00043 -0.00304 -0.00013
Rb4 -0.00135 0.00212 0.00039
Rb5 0.00032 0.00200 0.00056
Rb6 0.00063 0.00139 0.00074
Rb7 -0.00045 -0.00075 -0.00088
Rb8 0.00081 -0.00258 0.00022
Rb9 -0.00026 -0.00253 -0.00063
Rb10 0.00045 0.00211 0.00081
Rb11 -0.00055 0.00206 0.00077
Rb12 0.00015 -0.00020 0.00055
Sr1 -0.00035 0.00117 0.00068
Sr2 0.00022 0.00095 0.00002
Sr3 0.00005 0.00020 -0.00153
Sr4 0.00200 -0.00141 -0.00047
Cd1 0.00082 0.00162 0.00043
Cd2 -0.00274 -0.00081 0.00282
Cd3 -0.00123 0.00064 0.00078
Cd4 0.00098 0.00036 -0.00143

Cl1 moved by 0.00461 0.00009 0.01427; energy -133003.347996
Cl1 -0.00650 -0.00021 -0.01529
Cl2 0.00043 0.00070 0.00136
Cl3 -0.00075 0.00073 -0.00035
Cl4 0.00229 -0.00050 -0.00087
Cl5 0.00101 -0.00007 -0.00246
Cl6 0.00012 -0.00033 -0.00009
Cl7 -0.00009 0.00030 0.00144
Cl8 -0.00088 0.00066 0.00084
Cl9 0.00121 0.00428 0.00159
Cl10 -0.00095 -0.00019 -0.00053
Cl11 0.00004 -0.00057 -0.00096
Cl12 -0.00024 0.00063 0.00003
Cl13 -0.00002 -0.00012 -0.00007
Cl14 0.00019 -0.00102 0.00007
Cl15 -0.00072 -0.00011 0.00005
Cl16 0.00132 0.00417 0.00221
Cl17 0.00146 -0.00129 -0.00005
Cl18 0.00160 -0.00021 0.00137
Cl19 0.00055 -0.00081 -0.00022
Cl20 -0.00105 0.00010 0.00048
Cl21 0.00087 0.00057 0.00114
Cl22 -0.00055 -0.00361 0.00158
Cl23 0.00084 0.00014 -0.00092
Cl24 0.00042 0.00037 0.00007
Cl25 0.00023 0.00023 0.00124
Cl26 -0.00106 0.00089 0.00109
Cl27 0.00011 0.00139 0.00056
Cl28 0.00011 -0.00082 0.00023
Cl29 -0.00026 -0.00061 0.00019
Cl30 0.00014 -0.00015 -0.00094
Cl31 -0.00006 -0.00173 0.00077
Cl32 0.00044 0.00021 -0.00259
Cl33 0.00072 -0.00037 0.00101
Cl34 -0.00044 -0.00028 -0.00099
Cl35 -0.00099 -0.00446 0.00034
Cl36 0.00106 -0.00021 -0.00121
Ca1 0.00112 -0.00057 -0.00266
Ca2 0.00052 -0.00125 0.00576
Ca3 0.00148 0.00075 0.00597
Ca4 -0.00185 0.00108 0.00042
Rb1 0.00029 -0.00094 -0.00057
Rb2 -0.00003 0.00002 0.00073
Rb3 0.00131 -0.00102 0.00099
Rb4 -0.00065 0.00108 0.00074
Rb5 -0.00046 0.00023 0.00090
Rb6 0.00063 0.00113 0.00018
Rb7 -0.00057 -0.00046 -0.00165
Rb8 -0.00123 -0.00061 -0.00061
Rb9 0.00100 -0.00021 0.00167
Rb10 -0.00044 0.00010 0.00138
Rb11 0.00007 0.00115 0.00087
Rb12 0.00014 -0.00047 0.00005
Sr1 -0.00052 0.00093 0.00027
Sr2 0.00003 0.00089 -0.00037
Sr3 0.00012 0.00067 -0.00147
Sr4 0.00174 -0.00172 -0.00148
Cd1 -0.00084 0.00073 0.00131
Cd2 -0.00204 -0.00093 -0.00132
Cd3 -0.00131 0.00046 -0.00010
Cd4 0.00092 0.00119 -0.00115

Cl1 moved by -0.00461 -0.00009 -0.01427; energy -133003.348029
Cl1 0.00451 0.00194 0.01344
Cl2 0.00069 0.00091 -0.00017
Cl3 -0.00088 0.00060 -0.00120
Cl4 0.00165 -0.00012 -0.00026
Cl5 0.00068 0.00078 -0.00028
Cl6 0.00058 -0.00001 -0.00056
Cl7 0.00003 0.00018 -0.00018
Cl8 -0.00034 0.00036 0.00053
Cl9 0.00064 -0.00295 -0.00199
Cl10 -0.00091 -0.00102 -0.00139
Cl11 0.00002 -0.00042 0.00002
Cl12 -0.00011 0.00012 -0.00072
Cl13 -0.00046 0.00013 -0.00102
Cl14 0.00023 -0.00027 0.00229
Cl15 -0.00065 -0.00023 -0.00154
Cl16 0.00070 -0.00293 -0.00371
Cl17 0.00075 -0.00069 0.00105
Cl18 0.00088 -0.00033 0.00053
Cl19 -0.00011 -0.00075 0.00122
Cl20 -0.00116 0.00013 -0.00037
Cl21 0.00100 0.00057 -0.00011
Cl22 -0.00162 0.00317 -0.00242
Cl23 0.00117 -0.00025 0.00129
Cl24 0.00016 0.00047 -0.00081
Cl25 0.00035 0.00034 -0.00030
Cl26 -0.00142 0.00066 0.00018
Cl27 -0.00064 0.00075 0.00140
Cl28 0.00015 -0.00034 -0.00040
Cl29 -0.00023 -0.00091 0.00117
Cl30 0.00022 0.00033 -0.00178
Cl31 0.00053 -0.00146 0.00026
Cl32 -0.00065 -0.00132 -0.00026
Cl33 0.00077 -0.00030 -0.00097
Cl34 -0.00085 -0.00062 -0.00026
Cl35 -0.00141 0.00251 -0.00342
Cl36 0.00186 -0.00042 -0.00187
Ca1 0.00039 0.00027 0.00057
Ca2 -0.00204 0.00071 -0.00320
Ca3 -0.00084 -0.00229 -0.00246
Ca4 -0.00106 0.00117 -0.00192
Rb1 0.00005 -0.00101 0.00058
Rb2 -0.00139 0.00003 -0.00096
Rb3 -0.00048 -0.00101 -0.00021
Rb4 -0.00044 0.00062 -0.00003
Rb5 -0.00019 0.00073 0.00043
Rb6 0.00068 0.00115 0.00122
Rb7 -0.00035 -0.00047 -0.00023
Rb8 0.00220 -0.00049 -0.00007
Rb9 -0.00029 -0.00017 -0.00241
Rb10 -0.00034 0.00064 0.00053
Rb11 0.00013 0.00073 0.00043
Rb12 0.00009 -0.00045 0.00108
Sr1 -0.00052 0.00101 0.00168
Sr2 0.00023 0.00064 0.00084
Sr3 -0.00046 -0.00004 0.00187
Sr4 0.00197 -0.00156 -0.00023
Cd1 0.00006 0.00062 -0.00079
Cd2 -0.00255 -0.00041 0.00250
Cd3 -0.00133 0.00055 0.00115
Cd4 0.00036 0.00039 0.00223

Cl2 moved by 0.01500 0.00000 0.00000; energy -133003.348019
Cl1 -0.00126 0.00089 -0.00087
Cl2 -0.01504 0.00371 -0.00270
Cl3 -0.00099 0.00064 -0.00074
Cl4 0.00198 -0.00032 -0.00056
Cl5 0.00079 0.00009 -0.00110
Cl6 0.00037 -0.00019 -0.00037
Cl7 -0.00069 -0.00059 -0.00022
Cl8 0.00092 -0.00230 0.00107
Cl9 0.00036 0.00154 -0.00101
Cl10 -0.00092 -0.00064 -0.00097
Cl11 0.00002 -0.00043 -0.00051
Cl12 0.00005 0.00046 -0.00045
Cl13 0.00544 -0.00484 0.00106
Cl14 0.00027 -0.00069 0.00112
Cl15 -0.00031 -0.00007 -0.00076
Cl16 0.00100 0.00065 -0.00073
Cl17 0.00158 -0.00111 0.00039
Cl18 0.00114 -0.00038 0.00111
Cl19 0.00055 -0.00077 0.00054
Cl20 0.00029 0.00012 -0.00004
Cl21 0.00116 0.00057 0.00054
Cl22 -0.00111 -0.00024 -0.00039
Cl23 0.00105 -0.00001 0.00012
Cl24 0.00023 0.00057 -0.00016
Cl25 0.00054 0.00013 0.00038
Cl26 0.00108 0.00389 0.00133
Cl27 0.00016 0.00124 0.00090
Cl28 0.00013 -0.00049 -0.00012
Cl29 -0.00026 -0.00086 0.00062
Cl30 0.00002 0.00000 -0.00145
Cl31 0.00344 0.00228 0.00105
Cl32 -0.00013 -0.00033 -0.00117
Cl33 -0.00009 0.00014 -0.00082
Cl34 -0.00063 -0.00044 -0.00057
Cl35 -0.00197 -0.00212 -0.00300
Cl36 0.00151 -0.00027 -0.00159
Ca1 0.00361 0.00131 -0.00078
Ca2 -0.00035 -0.00016 0.00150
Ca3 0.00069 -0.00093 0.00204
Ca4 -0.00180 0.00119 -0.00076
Rb1 -0.00059 -0.00107 0.00153
Rb2 -0.00074 0.00002 -0.00005
Rb3 0.00331 -0.00103 0.00202
Rb4 -0.00057 0.00128 0.00031
Rb5 -0.00032 0.00047 0.00064
Rb6 0.00066 0.00163 0.00054
Rb7 -0.00023 -0.00046 -0.00226
Rb8 0.00053 -0.00055 -0.00042
Rb9 0.00121 -0.00016 -0.00056
Rb10 -0.00038 -0.00005 0.00082
Rb11 0.00010 0.00095 0.00063
Rb12 0.00011 -0.00092 0.00061
Sr1 -0.00026 0.00097 0.00114
Sr2 -0.00282 0.00052 0.00083
Sr3 -0.00039 0.00029 0.00018
Sr4 -0.00047 -0.00128 -0.00040
Cd1 -0.00069 0.00061 0.00026
Cd2 -0.00245 -0.00065 0.00056
Cd3 -0.00113 0.00054 0.00075
Cd4 0.00232 -0.00237 0.00092

Cl2 moved by -0.01500 0.00000 0.00000; energy -133003.348002
Cl1 -0.00056 0.00085 -0.00082
Cl2 0.01624 -0.00207 0.00418
Cl3 -0.00064 0.00069 -0.00081
Cl4 0.00197 -0.00030 -0.00059
Cl5 0.00089 0.00064 -0.00164
Cl6 0.00033 -0.00015 -0.00029
Cl7 0.00064 0.00106 0.00147
Cl8 -0.00215 0.00336 0.00029
Cl9 0.00147 -0.00029 0.00060
Cl10 -0.00093 -0.00057 -0.00096
Cl11 0.00004 -0.00055 -0.00043
Cl12 -0.00039 0.00026 -0.00024
Cl13 -0.00587 0.00475 -0.00212
Cl14 0.00016 -0.00061 0.00124
Cl15 -0.00106 -0.00028 -0.00073
Cl16 0.00103 0.00066 -0.00072
Cl17 0.00063 -0.00087 0.00062
Cl18 0.00134 -0.00016 0.00079
Cl19 -0.00011 -0.00079 0.00046
Cl20 -0.00251 0.00011 0.00015
Cl21 0.00071 0.00057 0.00049
Cl22 -0.00106 -0.00025 -0.00042
Cl23 0.00098 -0.00008 0.00024
Cl24 0.00034 0.00026 -0.00058
Cl25 0.00004 0.00045 0.00057
Cl26 -0.00354 -0.00229 -0.00005
Cl27 -0.00069 0.00090 0.00107
Cl28 0.00013 -0.00067 -0.00006
Cl29 -0.00024 -0.00067 0.00074
Cl30 0.00035 0.00018 -0.00126
Cl31 -0.00297 -0.00553 -0.00002
Cl32 -0.00010 -0.00080 -0.00168
Cl33 0.00159 -0.00079 0.00082
Cl34 -0.00066 -0.00046 -0.00069
Cl35 -0.00044 0.00025 -0.00005
Cl36 0.00141 -0.00035 -0.00150
Ca1 -0.00213 -0.00180 -0.00133
Ca2 -0.00119 -0.00021 0.00104
Ca3 -0.00006 -0.00081 0.00143
Ca4 -0.00111 0.00106 -0.00075
Rb1 0.00092 -0.00088 -0.00154
Rb2 -0.00071 0.00003 -0.00015
Rb3 -0.00261 -0.00100 -0.00144
Rb4 -0.00052 0.00041 0.00039
Rb5 -0.00033 0.00049 0.00070
Rb6 0.00065 0.00065 0.00086
Rb7 -0.00066 -0.00046 0.00042
Rb8 0.00050 -0.00055 -0.00020
Rb9 -0.00059 -0.00021 -0.00048
Rb10 -0.00039 0.00079 0.00108
Rb11 0.00011 0.00093 0.00067
Rb12 0.00012 0.00000 0.00051
Sr1 -0.00078 0.00098 0.00082
Sr2 0.00308 0.00103 -0.00036
Sr3 0.00005 0.00034 0.00021
Sr4 0.00417 -0.00201 -0.00132
Cd1 -0.00009 0.00072 0.00026
Cd2 -0.00214 -0.00069 0.00062
Cd3 -0.00151 0.00048 0.00031
Cd4 -0.00111 0.00421 0.00014

Cl2 moved by 0.00649 0.01352 0.00000; energy -133003.347505
Cl1 -0.00106 -0.00026 -0.00095
Cl2 -0.00374 -0.09136 -0.00013
Cl3 -0.00093 -0.00057 -0.00083
Cl4 0.00202 -0.00029 -0.00039
Cl5 0.00043 0.00025 -0.00166
Cl6 0.00017 -0.00018 -0.00011
Cl7 -0.00123 0.00202 0.00559
Cl8 -0.00474 0.00248 -0.00029
Cl9 0.00189 0.00418 -0.00574
Cl10 -0.00091 0.00013 -0.00084
Cl11 -0.00002 0.00048 -0.00076
Cl12 0.00005 0.00677 -0.00021
Cl13 -0.00840 0.00155 -0.00221
Cl14 -0.00022 -0.00069 0.00154
Cl15 -0.00066 0.00005 -0.00128
Cl16 0.00106 0.00062 -0.00047
Cl17 0.00136 -0.00103 0.00109
Cl18 0.00062 -0.00033 0.00075
Cl19 0.00036 -0.00131 0.00046
Cl20 -0.00059 -0.00140 0.00006
Cl21 0.00105 0.00005 0.00058
Cl22 -0.00116 -0.00023 -0.00070
Cl23 0.00136 -0.00001 -0.00022
Cl24 0.00061 0.00057 0.00014
Cl25 0.00022 0.00042 0.00095
Cl26 0.00446 0.00437 0.00214
Cl27 -0.00003 0.00124 0.00034
Cl28 0.00009 0.00056 -0.00042
Cl29 -0.00018 0.00009 0.00096
Cl30 0.00005 0.00133 -0.00137
Cl31 0.01118 0.00561 0.00239
Cl32 0.00033 -0.00053 -0.00106
Cl33 0.00121 0.00198 -0.00912
Cl34 -0.00065 -0.00044 -0.00073
Cl35 -0.00344 0.00309 0.00708
Cl36 0.00205 -0.00037 -0.00197
Ca1 0.00316 0.02722 0.00057
Ca2 -0.00011 0.00000 0.00373
Ca3 -0.00013 -0.00035 -0.00064
Ca4 -0.00155 0.00093 -0.00024
Rb1 0.00001 0.00066 0.00037
Rb2 -0.00074 0.00037 -0.00002
Rb3 0.00224 0.00133 0.00170
Rb4 0.00022 -0.00068 0.00063
Rb5 -0.00034 0.00018 0.00070
Rb6 0.00126 -0.00020 0.00070
Rb7 -0.00066 0.00185 -0.00197
Rb8 0.00053 -0.00027 -0.00030
Rb9 0.00014 0.00230 -0.00007
Rb10 -0.00113 -0.00155 0.00065
Rb11 0.00010 0.00063 0.00069
Rb12 -0.00052 -0.00228 0.00056
Sr1 -0.00076 0.00097 -0.00092
Sr2 -0.00129 -0.00004 0.00054
Sr3 -0.00030 0.00010 -0.00021
Sr4 0.00097 -0.00209 -0.00094
Cd1 -0.00049 0.00047 -0.00002
Cd2 -0.00237 -0.00072 0.00082
Cd3 -0.00072 0.00069 0.00328
Cd4 -0.00017 0.03162 -0.00220

Cl2 moved by -0.00649 -0.01352 0.00000; energy -133003.347475
Cl1 -0.00077 0.00201 -0.00073
Cl2 0.00456 0.09341 0.00094
Cl3 -0.00070 0.00190 -0.00071
Cl4 0.00193 -0.00032 -0.00075
Cl5 0.00124 0.00047 -0.00107
Cl6 0.00053 -0.00016 -0.00054
Cl7 0.00115 -0.00155 -0.00429
Cl8 0.00350 -0.00149 0.00166
Cl9 -0.00004 -0.00287 0.00524
Cl10 -0.00094 -0.00134 -0.00108
Cl11 0.00008 -0.00145 -0.00018
Cl12 -0.00040 -0.00595 -0.00047
Cl13 0.00794 -0.00149 0.00113
Cl14 0.00066 -0.00061 0.00082
Cl15 -0.00072 -0.00039 -0.00021
Cl16 0.00097 0.00069 -0.00098
Cl17 0.00084 -0.00094 -0.00009
Cl18 0.00186 -0.00021 0.00115
Cl19 0.00008 -0.00024 0.00055
Cl20 -0.00162 0.00163 0.00005
Cl21 0.00082 0.00109 0.00046
Cl22 -0.00100 -0.00027 -0.00011
Cl23 0.00068 -0.00009 0.00057
Cl24 -0.00003 0.00026 -0.00088
Cl25 0.00036 0.00015 -0.00001
Cl26 -0.00685 -0.00276 -0.00084
Cl27 -0.00050 0.00089 0.00163
Cl28 0.00017 -0.00173 0.00025
Cl29 -0.00032 -0.00163 0.00040
Cl30 0.00032 -0.00107 -0.00135
Cl31 -0.01097 -0.00898 -0.00141
Cl32 -0.00056 -0.00059 -0.00179
Cl33 0.00028 -0.00266 0.00928
Cl34 -0.00064 -0.00045 -0.00053
Cl35 0.00108 -0.00502 -0.01029
Cl36 0.00086 -0.00025 -0.00112
Ca1 -0.00167 -0.02520 -0.00248
Ca2 -0.00142 -0.00035 -0.00117
Ca3 0.00076 -0.00140 0.00412
Ca4 -0.00136 0.00133 -0.00127
Rb1 0.00032 -0.00261 -0.00034
Rb2 -0.00071 -0.00032 -0.00018
Rb3 -0.00143 -0.00336 -0.00099
Rb4 -0.00131 0.00237 0.00007
Rb5 -0.00032 0.00078 0.00063
Rb6 0.00006 0.00248 0.00070
Rb7 -0.00024 -0.00276 0.00012
Rb8 0.00049 -0.00083 -0.00032
Rb9 0.00041 -0.00267 -0.00090
Rb10 0.00034 0.00229 0.00127
Rb11 0.00010 0.00125 0.00062
Rb12 0.00074 0.00135 0.00055
Sr1 -0.00028 0.00098 0.00287
Sr2 0.00159 0.00154 -0.00008
Sr3 -0.00005 0.00054 0.00061
Sr4 0.00271 -0.00119 -0.00077
Cd1 -0.00030 0.00086 0.00054
Cd2 -0.00222 -0.00062 0.00035
Cd3 -0.00192 0.00032 -0.00223
Cd4 0.00187 -0.03282 0.00360

Cl2 moved by 0.00461 0.00009 0.01427; energy -133003.348009
Cl1 -0.00105 0.00087 -0.00008
Cl2 -0.00738 0.00211 -0.01498
Cl3 -0.00088 0.00070 -0.00014
Cl4 0.00200 -0.00029 0.00024
Cl5 0.00104 0.00001 -0.00098
Cl6 0.00022 -0.00015 0.00006
Cl7 -0.00078 0.00333 0.00273
Cl8 0.00041 -0.00110 -0.00011
Cl9 0.00015 -0.00198 0.00071
Cl10 -0.00090 -0.00045 -0.00065
Cl11 0.00005 -0.00073 -0.00017
Cl12 -0.00005 0.00054 -0.00085
Cl13 0.00370 -0.00283 -0.00104
Cl14 -0.00004 -0.00060 0.00154
Cl15 -0.00064 -0.00023 -0.00098
Cl16 0.00101 0.00072 0.00025
Cl17 0.00113 -0.00081 0.00004
Cl18 0.00161 -0.00045 0.00138
Cl19 0.00035 -0.00070 0.00095
Cl20 -0.00066 0.00016 -0.00073
Cl21 0.00105 0.00054 0.00089
Cl22 -0.00105 -0.00032 0.00039
Cl23 0.00086 -0.00011 0.00052
Cl24 0.00049 0.00065 -0.00004
Cl25 0.00015 0.00033 0.00020
Cl26 0.00044 0.00264 0.00005
Cl27 -0.00028 0.00090 0.00061
Cl28 0.00017 -0.00097 0.00035
Cl29 -0.00021 -0.00054 0.00104
Cl30 0.00016 0.00010 -0.00203
Cl31 0.00160 0.00007 -0.00063
Cl32 0.00021 -0.00026 -0.00096
Cl33 -0.00005 -0.00355 0.00437
Cl34 -0.00064 -0.00046 0.00035
Cl35 -0.00244 0.00273 0.00071
Cl36 0.00109 -0.00034 -0.00109
Ca1 0.00195 0.00281 0.00266
Ca2 -0.00078 0.00033 -0.00008
Ca3 0.00025 -0.00131 0.00012
Ca4 -0.00162 0.00121 -0.00136
Rb1 0.00151 -0.00095 -0.00033
Rb2 -0.00062 0.00000 -0.00076
Rb3 0.00321 -0.00104 0.00372
Rb4 -0.00042 0.00089 0.00057
Rb5 -0.00034 0.00049 0.00014
Rb6 0.00070 0.00125 0.00083
Rb7 -0.00144 -0.00044 -0.00181
Rb8 0.00040 -0.00057 -0.00096
Rb9 0.00089 -0.00020 0.00064
Rb10 -0.00037 0.00031 0.00114
Rb11 0.00011 0.00097 0.00013
Rb12 0.00024 -0.00047 0.00086
Sr1 -0.00060 0.00064 -0.00057
Sr2 -0.00128 0.00062 0.00163
Sr3 -0.00030 0.00034 -0.00048
Sr4 0.00067 -0.00151 0.00056
Cd1 -0.00055 0.00055 -0.00037
Cd2 -0.00238 -0.00060 -0.00005
Cd3 -0.00150 0.00070 -0.00150
Cd4 0.00143 -0.00358 0.00333

Cl2 moved by -0.00461 -0.00009 -0.01427; energy -133003.347985
Cl1 -0.00078 0.00087 -0.00161
Cl2 0.00874 -0.00049 0.01645
Cl3 -0.00075 0.00063 -0.00141
Cl4 0.00195 -0.00033 -0.00138
Cl5 0.00063 0.00072 -0.00176
Cl6 0.00048 -0.00019 -0.00072
Cl7 0.00071 -0.00281 -0.00145
Cl8 -0.00162 0.00212 0.00149
Cl9 0.00170 0.00328 -0.00113
Cl10 -0.00096 -0.00076 -0.00127
Cl11 0.00001 -0.00025 -0.00077
Cl12 -0.00030 0.00019 0.00016
Cl13 -0.00419 0.00284 -0.00007
Cl14 0.00048 -0.00071 0.00082
Cl15 -0.00074 -0.00012 -0.00052
Cl16 0.00102 0.00060 -0.00170
Cl17 0.00108 -0.00117 0.00097
Cl18 0.00087 -0.00009 0.00052
Cl19 0.00009 -0.00086 0.00005
Cl20 -0.00155 0.00007 0.00084
Cl21 0.00082 0.00060 0.00015
Cl22 -0.00111 -0.00017 -0.00120
Cl23 0.00117 0.00002 -0.00016
Cl24 0.00008 0.00019 -0.00071
Cl25 0.00043 0.00024 0.00074
Cl26 -0.00293 -0.00109 0.00120
Cl27 -0.00025 0.00124 0.00137
Cl28 0.00010 -0.00020 -0.00053
Cl29 -0.00029 -0.00099 0.00032
Cl30 0.00020 0.00008 -0.00068
Cl31 -0.00109 -0.00326 0.00168
Cl32 -0.00044 -0.00086 -0.00190
Cl33 0.00153 0.00282 -0.00429
Cl34 -0.00065 -0.00044 -0.00161
Cl35 0.00006 -0.00467 -0.00380
Cl36 0.00182 -0.00029 -0.00199
Ca1 -0.00046 -0.00329 -0.00481
Ca2 -0.00076 -0.00070 0.00263
Ca3 0.00038 -0.00042 0.00336
Ca4 -0.00129 0.00105 -0.00015
Rb1 -0.00116 -0.00100 0.00035
Rb2 -0.00083 0.00005 0.00057
Rb3 -0.00265 -0.00099 -0.00321
Rb4 -0.00068 0.00081 0.00013
Rb5 -0.00032 0.00047 0.00119
Rb6 0.00061 0.00103 0.00057
Rb7 0.00058 -0.00048 0.00002
Rb8 0.00063 -0.00053 0.00034
Rb9 -0.00035 -0.00017 -0.00160
Rb10 -0.00040 0.00043 0.00076
Rb11 0.00010 0.00091 0.00117
Rb12 -0.00001 -0.00045 0.00027
Sr1 -0.00045 0.00131 0.00252
Sr2 0.00154 0.00092 -0.00116
Sr3 -0.00004 0.00029 0.00088
Sr4 0.00304 -0.00177 -0.00228
Cd1 -0.00023 0.00078 0.00089
Cd2 -0.00221 -0.00073 0.00123
Cd3 -0.00114 0.00031 0.00256
Cd4 -0.00019 0.00538 -0.00234

Cl3 moved by 0.01500 0.00000 0.00000; energy -133003.348009
Cl1 -0.00061 0.00086 -0.00087
Cl2 0.00038 0.00077 0.00059
Cl3 -0.01507 0.00013 0.00089
Cl4 0.00136 0.00044 0.00006
Cl5 0.00086 0.00042 -0.00129
Cl6 0.00195 -0.00267 -0.00069
Cl7 -0.00063 -0.00044 0.00144
Cl8 -0.00060 0.00049 0.00074
Cl9 0.00091 0.00063 -0.00021
Cl10 -0.00042 -0.00063 -0.00084
Cl11 0.00003 -0.00056 -0.00043
Cl12 -0.00019 0.00034 -0.00031
Cl13 -0.00035 -0.00027 -0.00081
Cl14 0.00012 -0.00049 0.00099
Cl15 -0.00017 -0.00005 -0.00059
Cl16 0.00164 0.00048 -0.00083
Cl17 0.00110 -0.00098 0.00049
Cl18 0.00535 -0.00439 0.00000
Cl19 -0.00010 -0.00078 0.00049
Cl20 -0.00085 0.00010 0.00023
Cl21 0.00216 0.00044 0.00053
Cl22 -0.00070 -0.00001 -0.00033
Cl23 0.00100 -0.00020 -0.00004
Cl24 0.00117 0.00238 -0.00083
Cl25 0.00061 0.00010 0.00060
Cl26 -0.00126 0.00103 0.00037
Cl27 -0.00027 0.00107 0.00100
Cl28 -0.00005 -0.00057 -0.00003
Cl29 -0.00026 -0.00071 0.00071
Cl30 0.00015 0.00017 -0.00130
Cl31 0.00029 -0.00156 0.00059
Cl32 -0.00009 -0.00065 -0.00136
Cl33 -0.00018 0.00036 0.00140
Cl34 -0.00172 -0.00102 0.00007
Cl35 -0.00121 -0.00095 -0.00158
Cl36 0.00762 0.00436 -0.00220
Ca1 0.00111 -0.00020 -0.00126
Ca2 -0.00106 -0.00018 0.00123
Ca3 0.00007 -0.00087 0.00176
Ca4 -0.00109 0.00116 -0.00096
Rb1 -0.00043 -0.00101 -0.00115
Rb2 -0.00077 -0.00002 0.00117
Rb3 0.00044 -0.00101 0.00030
Rb4 -0.00055 0.00083 0.00036
Rb5 -0.00033 0.00092 0.00065
Rb6 0.00064 0.00156 0.00086
Rb7 0.00203 -0.00040 -0.00247
Rb8 0.00133 -0.00046 -0.00032
Rb9 0.00025 -0.00019 -0.00038
Rb10 -0.00039 0.00038 0.00096
Rb11 0.00014 0.00045 0.00084
Rb12 0.00009 -0.00086 0.00056
Sr1 0.00187 -0.00048 0.00104
Sr2 -0.00013 0.00073 0.00020
Sr3 -0.00232 0.00013 -0.00018
Sr4 0.00156 -0.00162 -0.00090
Cd1 -0.00011 0.00063 0.00008
Cd2 -0.00581 -0.00048 0.00004
Cd3 0.00050 0.00247 0.00069
Cd4 0.00098 0.00085 0.00021

Cl3 moved by -0.01500 0.00000 0.00000; energy -133003.348034
Cl1 -0.00122 0.00088 -0.00082
Cl2 0.00074 0.00084 0.00060
Cl3 0.01337 0.00125 -0.00243
Cl4 0.00259 -0.00106 -0.00121
Cl5 0.00081 0.00031 -0.00144
Cl6 -0.00126 0.00237 0.00004
Cl7 0.00058 0.00091 -0.00016
Cl8 -0.00062 0.00053 0.00063
Cl9 0.00093 0.00063 -0.00021
Cl10 -0.00144 -0.00060 -0.00108
Cl11 0.00003 -0.00041 -0.00051
Cl12 -0.00016 0.00041 -0.00038
Cl13 -0.00014 0.00028 -0.00028
Cl14 0.00032 -0.00081 0.00137
Cl15 -0.00121 -0.00030 -0.00090
Cl16 0.00039 0.00083 -0.00062
Cl17 0.00110 -0.00099 0.00051
Cl18 -0.00286 0.00377 0.00189
Cl19 0.00054 -0.00078 0.00051
Cl20 -0.00136 0.00013 -0.00012
Cl21 -0.00029 0.00069 0.00051
Cl22 -0.00146 -0.00048 -0.00047
Cl23 0.00103 0.00011 0.00040
Cl24 -0.00060 -0.00152 0.00007
Cl25 -0.00003 0.00047 0.00034
Cl26 -0.00123 0.00053 0.00089
Cl27 -0.00026 0.00107 0.00098
Cl28 0.00031 -0.00060 -0.00015
Cl29 -0.00023 -0.00082 0.00065
Cl30 0.00021 0.00002 -0.00141
Cl31 0.00018 -0.00163 0.00045
Cl32 -0.00015 -0.00048 -0.00149
Cl33 0.00168 -0.00100 -0.00130
Cl34 0.00042 0.00015 -0.00139
Cl35 -0.00120 -0.00094 -0.00151
Cl36 -0.00477 -0.00510 -0.00087
Ca1 0.00041 -0.00010 -0.00083
Ca2 -0.00048 -0.00019 0.00131
Ca3 0.00056 -0.00087 0.00172
Ca4 -0.00182 0.00110 -0.00055
Rb1 0.00072 -0.00094 0.00112
Rb2 -0.00074 0.00007 -0.00132
Rb3 0.00041 -0.00102 0.00046
Rb4 -0.00055 0.00086 0.00034
Rb5 -0.00032 0.00003 0.00068
Rb6 0.00067 0.00072 0.00054
Rb7 -0.00286 -0.00053 0.00045
Rb8 -0.00024 -0.00064 -0.00022
Rb9 0.00026 -0.00019 -0.00055
Rb10 -0.00039 0.00036 0.00094
Rb11 0.00007 0.00144 0.00046
Rb12 0.00013 -0.00007 0.00057
Sr1 -0.00289 0.00224 0.00094
Sr2 0.00040 0.00081 0.00027
Sr3 0.00198 0.00049 0.00058
Sr4 0.00215 -0.00167 -0.00082
Cd1 -0.00067 0.00071 0.00046
Cd2 0.00123 -0.00085 0.00114
Cd3 -0.00310 -0.00119 0.00039
Cd4 0.00031 0.00073 0.00086

Cl3 moved by 0.00649 0.01352 0.00000; energy -133003.347481
Cl1 -0.00079 0.00045 -0.00079
Cl2 0.00046 -0.00043 0.00064
Cl3 -0.00733 -0.09216 -0.00036
Cl4 0.00244 0.00271 0.00436
Cl5 0.00117 0.00038 -0.00097
Cl6 -0.00274 0.00061 0.00038
Cl7 -0.00090 0.00131 -0.00342
Cl8 -0.00082 0.00055 0.00043
Cl9 0.00095 0.00068 -0.00039
Cl10 -0.00086 0.00688 -0.00061
Cl11 0.00013 0.00079 -0.00085
Cl12 -0.00013 0.00108 -0.00054
Cl13 -0.00077 -0.00026 -0.00046
Cl14 0.00081 -0.00063 0.00086
Cl15 -0.00061 0.00008 0.00007
Cl16 0.00147 0.00066 -0.00150
Cl17 0.00114 -0.00103 0.00047
Cl18 -0.00713 0.00199 0.00195
Cl19 0.00010 -0.00215 0.00058
Cl20 -0.00100 -0.00026 0.00008
Cl21 0.00159 -0.00167 0.00057
Cl22 -0.00079 -0.00003 0.00020
Cl23 0.00065 -0.00004 0.00048
Cl24 0.00406 0.00315 -0.00176
Cl25 0.00029 0.00036 0.00001
Cl26 -0.00097 0.00088 0.00014
Cl27 -0.00033 0.00108 0.00123
Cl28 0.00009 -0.00017 -0.00002
Cl29 -0.00035 0.00005 0.00096
Cl30 0.00006 0.00121 -0.00109
Cl31 0.00078 -0.00149 0.00103
Cl32 -0.00079 -0.00070 -0.00187
Cl33 0.00126 0.00255 0.00992
Cl34 -0.00213 0.00355 -0.01090
Cl35 -0.00124 -0.00094 -0.00149
Cl36 0.01501 0.00503 -0.00281
Ca1 0.00051 -0.00003 0.00082
Ca2 -0.00091 -0.00055 0.00075
Ca3 0.00030 -0.00102 0.00201
Ca4 -0.00072 0.00139 -0.00305
Rb1 0.00039 0.00115 -0.00018
Rb2 -0.00025 0.00210 -0.00008
Rb3 0.00042 -0.00066 0.00033
Rb4 -0.00059 0.00053 0.00037
Rb5 0.00038 -0.00090 0.00051
Rb6 0.00115 -0.00011 0.00064
Rb7 0.00015 0.00203 -0.00085
Rb8 0.00027 0.00172 -0.00093
Rb9 0.00027 0.00010 -0.00045
Rb10 -0.00034 0.00002 0.00095
Rb11 -0.00059 -0.00087 0.00081
Rb12 -0.00042 -0.00208 0.00078
Sr1 -0.00069 0.02786 -0.00147
Sr2 -0.00008 0.00065 -0.00004
Sr3 -0.00112 -0.00002 0.00013
Sr4 0.00168 -0.00191 -0.00047
Cd1 -0.00093 0.00129 0.00297
Cd2 -0.00395 -0.00155 0.00050
Cd3 0.00085 0.03577 0.00361
Cd4 0.00146 0.00096 -0.00212

Cl3 moved by -0.00649 -0.01352 0.00000; energy -133003.347468
Cl1 -0.00103 0.00130 -0.00091
Cl2 0.00066 0.00205 0.00055
Cl3 0.00597 0.09472 -0.00083
Cl4 0.00151 -0.00330 -0.00543
Cl5 0.00051 0.00034 -0.00176
Cl6 0.00344 -0.00100 -0.00103
Cl7 0.00082 -0.00085 0.00467
Cl8 -0.00041 0.00046 0.00094
Cl9 0.00089 0.00059 -0.00003
Cl10 -0.00100 -0.00803 -0.00130
Cl11 -0.00007 -0.00177 -0.00009
Cl12 -0.00022 -0.00033 -0.00015
Cl13 0.00028 0.00028 -0.00062
Cl14 -0.00037 -0.00067 0.00150
Cl15 -0.00077 -0.00043 -0.00158
Cl16 0.00055 0.00066 0.00006
Cl17 0.00106 -0.00094 0.00053
Cl18 0.00967 -0.00251 -0.00006
Cl19 0.00034 0.00060 0.00042
Cl20 -0.00121 0.00049 0.00004
Cl21 0.00028 0.00282 0.00046
Cl22 -0.00136 -0.00047 -0.00101
Cl23 0.00138 -0.00006 -0.00012
Cl24 -0.00343 -0.00227 0.00099
Cl25 0.00029 0.00021 0.00094
Cl26 -0.00152 0.00067 0.00113
Cl27 -0.00020 0.00106 0.00075
Cl28 0.00018 -0.00091 -0.00016
Cl29 -0.00014 -0.00159 0.00040
Cl30 0.00031 -0.00103 -0.00162
Cl31 -0.00032 -0.00170 0.00000
Cl32 0.00056 -0.00042 -0.00098
Cl33 0.00023 -0.00323 -0.01002
Cl34 0.00087 -0.00449 0.00981
Cl35 -0.00116 -0.00095 -0.00160
Cl36 -0.01240 -0.00577 -0.00024
Ca1 0.00101 -0.00027 -0.00291
Ca2 -0.00062 0.00018 0.00180
Ca3 0.00033 -0.00072 0.00147
Ca4 -0.00218 0.00087 0.00154
Rb1 -0.00008 -0.00310 0.00015
Rb2 -0.00124 -0.00205 -0.00008
Rb3 0.00044 -0.00137 0.00043
Rb4 -0.00051 0.00117 0.00033
Rb5 -0.00103 0.00186 0.00083
Rb6 0.00017 0.00239 0.00077
Rb7 -0.00105 -0.00295 -0.00105
Rb8 0.00078 -0.00282 0.00034
Rb9 0.00025 -0.00048 -0.00049
Rb10 -0.00044 0.00072 0.00096
Rb11 0.00079 0.00275 0.00049
Rb12 0.00064 0.00116 0.00035
Sr1 -0.00055 -0.02391 0.00326
Sr2 0.00034 0.00088 0.00051
Sr3 0.00076 0.00065 0.00026
Sr4 0.00203 -0.00137 -0.00124
Cd1 0.00015 0.00003 -0.00246
Cd2 -0.00061 0.00017 0.00069
Cd3 -0.00339 -0.03796 -0.00283
Cd4 -0.00019 0.00062 0.00322

Cl3 moved by 0.00461 0.00009 0.01427; energy -133003.347990
Cl1 -0.00080 0.00086 -0.00043
Cl2 0.00054 0.00071 0.00122
Cl3 -0.00371 -0.00059 -0.01704
Cl4 0.00216 0.00266 0.00082
Cl5 0.00101 0.00046 -0.00096
Cl6 0.00026 -0.00031 -0.00126
Cl7 0.00021 -0.00254 0.00256
Cl8 -0.00047 0.00046 0.00114
Cl9 0.00090 0.00057 0.00060
Cl10 -0.00088 -0.00065 -0.00136
Cl11 -0.00002 -0.00092 -0.00001
Cl12 -0.00020 0.00014 -0.00001
Cl13 -0.00062 0.00019 -0.00016
Cl14 -0.00018 -0.00078 0.00145
Cl15 -0.00044 -0.00002 -0.00109
Cl16 0.00138 0.00038 -0.00131
Cl17 0.00107 -0.00103 0.00138
Cl18 0.00105 -0.00066 -0.00042
Cl19 0.00009 -0.00076 0.00120
Cl20 -0.00099 0.00011 0.00052
Cl21 0.00128 0.00049 -0.00017
Cl22 -0.00076 0.00002 -0.00070
Cl23 0.00081 0.00009 0.00036
Cl24 0.00009 0.00044 -0.00122
Cl25 0.00059 0.00009 0.00019
Cl26 -0.00145 0.00057 0.00091
Cl27 -0.00030 0.00114 0.00178
Cl28 0.00002 -0.00071 -0.00076
Cl29 -0.00030 -0.00054 0.00100
Cl30 0.00010 0.00056 -0.00095
Cl31 0.00059 -0.00151 0.00107
Cl32 0.00024 -0.00068 -0.00096
Cl33 0.00117 0.00356 0.00513
Cl34 -0.00035 -0.00527 0.00351
Cl35 -0.00121 -0.00091 -0.00068
Cl36 0.00287 0.00076 -0.00309
Ca1 0.00101 0.00014 -0.00265
Ca2 -0.00087 -0.00018 0.00065
Ca3 0.00021 -0.00077 0.00118
Ca4 -0.00111 0.00068 -0.00226
Rb1 -0.00132 -0.00103 -0.00006
Rb2 0.00017 0.00010 0.00040
Rb3 0.00031 -0.00102 -0.00036
Rb4 -0.00050 0.00085 -0.00018
Rb5 -0.00053 0.00072 0.00098
Rb6 0.00066 0.00130 0.00098
Rb7 -0.00145 -0.00042 0.00195
Rb8 0.00041 -0.00044 0.00074
Rb9 0.00040 -0.00018 -0.00107
Rb10 -0.00042 0.00037 0.00042
Rb11 0.00016 0.00073 0.00105
Rb12 -0.00005 -0.00077 0.00076
Sr1 0.00020 -0.00190 0.00412
Sr2 0.00010 0.00069 -0.00043
Sr3 -0.00045 0.00030 0.00145
Sr4 0.00183 -0.00166 -0.00151
Cd1 -0.00006 0.00095 -0.00165
Cd2 -0.00282 -0.00060 0.00156
Cd3 -0.00062 0.00516 0.00330
Cd4 0.00099 0.00058 -0.00160

Cl3 moved by -0.00461 -0.00009 -0.01427; energy -133003.348021
Cl1 -0.00102 0.00089 -0.00126
Cl2 0.00058 0.00091 -0.00003
Cl3 0.00188 0.00195 0.01537
Cl4 0.00179 -0.00322 -0.00195
Cl5 0.00067 0.00027 -0.00177
Cl6 0.00045 -0.00004 0.00060
Cl7 -0.00028 0.00306 -0.00133
Cl8 -0.00075 0.00056 0.00023
Cl9 0.00094 0.00070 -0.00102
Cl10 -0.00097 -0.00057 -0.00056
Cl11 0.00008 -0.00006 -0.00092
Cl12 -0.00015 0.00060 -0.00068
Cl13 0.00013 -0.00017 -0.00092
Cl14 0.00062 -0.00053 0.00091
Cl15 -0.00094 -0.00033 -0.00040
Cl16 0.00066 0.00093 -0.00016
Cl17 0.00114 -0.00094 -0.00037
Cl18 0.00137 0.00014 0.00233
Cl19 0.00035 -0.00079 -0.00019
Cl20 -0.00123 0.00012 -0.00041
Cl21 0.00059 0.00064 0.00121
Cl22 -0.00140 -0.00052 -0.00012
Cl23 0.00122 -0.00018 -0.00001
Cl24 0.00048 0.00039 0.00048
Cl25 -0.00001 0.00048 0.00076
Cl26 -0.00103 0.00098 0.00035
Cl27 -0.00022 0.00100 0.00019
Cl28 0.00024 -0.00046 0.00058
Cl29 -0.00020 -0.00099 0.00036
Cl30 0.00026 -0.00038 -0.00176
Cl31 -0.00012 -0.00168 -0.00004
Cl32 -0.00047 -0.00044 -0.00189
Cl33 0.00032 -0.00431 -0.00514
Cl34 -0.00093 0.00427 -0.00474
Cl35 -0.00119 -0.00098 -0.00241
Cl36 0.00009 -0.00136 0.00001
Ca1 0.00050 -0.00044 0.00056
Ca2 -0.00066 -0.00019 0.00190
Ca3 0.00042 -0.00097 0.00231
Ca4 -0.00180 0.00158 0.00075
Rb1 0.00160 -0.00092 0.00000
Rb2 -0.00164 -0.00005 -0.00057
Rb3 0.00054 -0.00102 0.00112
Rb4 -0.00060 0.00084 0.00088
Rb5 -0.00013 0.00024 0.00036
Rb6 0.00065 0.00098 0.00042
Rb7 0.00063 -0.00051 -0.00391
Rb8 0.00075 -0.00066 -0.00121
Rb9 0.00012 -0.00020 0.00013
Rb10 -0.00036 0.00037 0.00149
Rb11 0.00005 0.00115 0.00026
Rb12 0.00028 -0.00015 0.00036
Sr1 -0.00123 0.00367 -0.00211
Sr2 0.00017 0.00084 0.00089
Sr3 0.00011 0.00033 -0.00105
Sr4 0.00187 -0.00162 -0.00020
Cd1 -0.00072 0.00039 0.00217
Cd2 -0.00178 -0.00073 -0.00038
Cd3 -0.00199 -0.00391 -0.00216
Cd4 0.00029 0.00100 0.00269

Cl4 moved by 0.01500 0.00000 0.00000; energy -133003.347952
Cl1 -0.00050 0.00071 -0.00064
Cl2 0.00056 0.00086 0.00062
Cl3 -0.00143 0.00148 -0.00038
Cl4 -0.02553 0.00013 -0.00168
Cl5 0.00167 0.00028 0.00200
Cl6 0.00426 -0.00011 0.00181
Cl7 0.00014 0.00040 0.00177
Cl8 -0.00064 0.00051 0.00091
Cl9 0.00126 0.00064 -0.00014
Cl10 -0.00150 -0.00169 -0.00045
Cl11 0.00044 -0.00034 -0.00024
Cl12 -0.00018 0.00033 -0.00033
Cl13 -0.00024 -0.00001 -0.00057
Cl14 0.00023 -0.00033 0.00141
Cl15 -0.00071 -0.00025 -0.00075
Cl16 0.00124 0.00026 -0.00074
Cl17 0.00113 -0.00086 0.00046
Cl18 0.00124 -0.00033 0.00089
Cl19 -0.00037 0.00082 -0.00024
Cl20 -0.00113 0.00017 0.00003
Cl21 0.00126 0.00043 0.00032
Cl22 0.00669 -0.00036 0.00019
Cl23 0.00495 -0.00009 -0.00154
Cl24 0.00030 0.00045 -0.00191
Cl25 0.00056 0.00028 0.00040
Cl26 -0.00123 0.00076 0.00044
Cl27 -0.00001 0.00105 -0.00045
Cl28 0.00049 -0.00041 -0.00032
Cl29 -0.00085 -0.00218 -0.00009
Cl30 0.00018 0.00003 -0.00140
Cl31 0.00023 -0.00162 0.00051
Cl32 -0.00017 -0.00068 -0.00131
Cl33 0.00076 -0.00026 -0.00003
Cl34 -0.00067 -0.00047 -0.00055
Cl35 -0.00122 -0.00102 -0.00155
Cl36 0.00142 -0.00001 -0.00171
Ca1 0.00083 -0.00012 -0.00130
Ca2 -0.00349 -0.00027 -0.00013
Ca3 0.00034 -0.00027 0.00149
Ca4 0.00578 0.00139 -0.01495
Rb1 0.00007 -0.00116 -0.00005
Rb2 -0.00189 -0.00140 -0.00010
Rb3 0.00054 -0.00084 0.00021
Rb4 -0.00042 0.00064 0.00018
Rb5 -0.00148 0.00189 0.00060
Rb6 0.00058 0.00128 0.00063
Rb7 -0.00033 -0.00034 -0.00079
Rb8 0.00294 -0.00301 -0.00028
Rb9 0.00010 -0.00037 -0.00037
Rb10 -0.00055 0.00060 0.00110
Rb11 0.00241 0.00290 0.00045
Rb12 0.00015 -0.00059 0.00073
Sr1 0.00581 0.00091 0.01454
Sr2 0.00013 0.00075 0.00027
Sr3 -0.00268 0.00037 0.00147
Sr4 0.00199 -0.00162 -0.00053
Cd1 -0.00041 -0.00003 0.00000
Cd2 -0.00227 -0.00016 0.00080
Cd3 -0.00143 0.00004 0.00070
Cd4 0.00063 0.00080 0.00059

Cl4 moved by -0.01500 0.00000 0.00000; energy -133003.347896
Cl1 -0.00133 0.00103 -0.00105
Cl2 0.00055 0.00076 0.00057
Cl3 -0.00020 -0.00014 -0.00116
Cl4 0.02889 -0.00074 0.00046
Cl5 0.00000 0.00044 -0.00469
Cl6 -0.00363 -0.00024 -0.00252
Cl7 -0.00020 0.00008 -0.00049
Cl8 -0.00058 0.00051 0.00046
Cl9 0.00058 0.00062 -0.00028
Cl10 -0.00035 0.00046 -0.00147
Cl11 -0.00039 -0.00063 -0.00069
Cl12 -0.00017 0.00041 -0.00036
Cl13 -0.00025 0.00002 -0.00052
Cl14 0.00021 -0.00097 0.00095
Cl15 -0.00066 -0.00010 -0.00075
Cl16 0.00080 0.00105 -0.00071
Cl17 0.00108 -0.00112 0.00054
Cl18 0.00124 -0.00021 0.00101
Cl19 0.00082 -0.00236 0.00123
Cl20 -0.00108 0.00007 0.00008
Cl21 0.00061 0.00071 0.00071
Cl22 -0.00859 -0.00014 -0.00098
Cl23 -0.00296 0.00000 0.00195
Cl24 0.00027 0.00039 0.00115
Cl25 0.00002 0.00030 0.00054
Cl26 -0.00125 0.00079 0.00083
Cl27 -0.00052 0.00109 0.00240
Cl28 -0.00023 -0.00075 0.00014
Cl29 0.00036 0.00062 0.00144
Cl30 0.00018 0.00015 -0.00131
Cl31 0.00024 -0.00157 0.00053
Cl32 -0.00006 -0.00045 -0.00154
Cl33 0.00073 -0.00040 0.00008
Cl34 -0.00062 -0.00042 -0.00070
Cl35 -0.00118 -0.00087 -0.00154
Cl36 0.00150 -0.00061 -0.00138
Ca1 0.00069 -0.00017 -0.00080
Ca2 0.00197 -0.00010 0.00265
Ca3 0.00029 -0.00146 0.00199
Ca4 -0.00855 0.00087 0.01357
Rb1 0.00027 -0.00078 0.00006
Rb2 0.00043 0.00146 -0.00010
Rb3 0.00031 -0.00120 0.00055
Rb4 -0.00068 0.00106 0.00052
Rb5 0.00082 -0.00094 0.00073
Rb6 0.00074 0.00100 0.00077
Rb7 -0.00059 -0.00059 -0.00109
Rb8 -0.00187 0.00178 -0.00034
Rb9 0.00041 -0.00001 -0.00057
Rb10 -0.00023 0.00014 0.00081
Rb11 -0.00214 -0.00089 0.00084
Rb12 0.00007 -0.00033 0.00039
Sr1 -0.00671 0.00103 -0.01265
Sr2 0.00013 0.00078 0.00020
Sr3 0.00235 0.00027 -0.00105
Sr4 0.00172 -0.00166 -0.00118
Cd1 -0.00037 0.00135 0.00051
Cd2 -0.00232 -0.00117 0.00038
Cd3 -0.00122 0.00097 0.00035
Cd4 0.00065 0.00078 0.00049

Cl4 moved by 0.00649 0.01352 0.00000; energy -133003.347980
Cl1 -0.00088 0.00094 -0.00089
Cl2 0.00055 0.00085 0.00063
Cl3 -0.00040 0.00368 0.00192
Cl4 -0.00970 -0.01796 0.00008
Cl5 0.00108 -0.00083 -0.00005
Cl6 0.00217 -0.00102 0.00069
Cl7 0.00003 0.00023 0.00104
Cl8 -0.00062 0.00045 0.00077
Cl9 0.00105 0.00056 -0.00019
Cl10 -0.00210 0.00160 -0.00342
Cl11 0.00036 -0.00031 -0.00023
Cl12 -0.00018 0.00035 -0.00039
Cl13 -0.00026 0.00006 -0.00055
Cl14 0.00079 0.00017 0.00151
Cl15 -0.00062 0.00007 -0.00115
Cl16 0.00063 0.00138 -0.00064
Cl17 0.00120 -0.00060 0.00013
Cl18 0.00054 0.00015 0.00099
Cl19 0.00085 0.00280 -0.00266
Cl20 -0.00111 0.00015 -0.00001
Cl21 0.00091 0.00061 0.00057
Cl22 0.00216 -0.00135 -0.00014
Cl23 0.00269 -0.00085 -0.00055
Cl24 0.00035 -0.00022 -0.00113
Cl25 0.00041 0.00021 0.00043
Cl26 -0.00124 0.00071 0.00054
Cl27 -0.00013 0.00089 0.00028
Cl28 0.00050 -0.00039 -0.00038
Cl29 -0.00155 0.00133 0.00359
Cl30 0.00017 0.00010 -0.00134
Cl31 0.00022 -0.00155 0.00052
Cl32 -0.00070 -0.00011 -0.00151
Cl33 0.00080 -0.00004 0.00034
Cl34 -0.00043 0.00030 -0.00053
Cl35 -0.00117 -0.00071 -0.00126
Cl36 0.00204 0.00045 -0.00180
Ca1 0.00078 -0.00005 -0.00115
Ca2 -0.00190 0.00009 0.00065
Ca3 0.00055 -0.00226 0.00165
Ca4 0.00190 0.00428 -0.00764
Rb1 -0.00008 -0.00109 -0.00017
Rb2 -0.00263 -0.00132 -0.00011
Rb3 0.00066 -0.00092 0.00056
Rb4 -0.00075 0.00077 0.00001
Rb5 0.00063 0.00034 0.00064
Rb6 0.00080 0.00120 0.00089
Rb7 -0.00021 -0.00039 -0.00116
Rb8 -0.00040 0.00307 -0.00055
Rb9 -0.00003 -0.00027 -0.00024
Rb10 -0.00020 0.00047 0.00080
Rb11 0.00301 0.00569 0.00036
Rb12 -0.00001 -0.00053 0.00082
Sr1 0.00239 0.00301 0.00727
Sr2 0.00019 0.00066 0.00054
Sr3 -0.00132 0.00076 0.00071
Sr4 0.00192 -0.00154 -0.00069
Cd1 -0.00066 -0.00134 0.00018
Cd2 -0.00214 -0.00210 0.00065
Cd3 -0.00159 -0.00136 0.00048
Cd4 0.00070 0.00070 0.00029

Cl4 moved by -0.00649 -0.01352 0.00000; energy -133003.347966
Cl1 -0.00095 0.00081 -0.00080
Cl2 0.00056 0.00077 0.00056
Cl3 -0.00123 -0.00238 -0.00352
Cl4 0.01307 0.01693 -0.00122
Cl5 0.00057 0.00155 -0.00270
Cl6 -0.00147 0.00069 -0.00135
Cl7 -0.00009 0.00025 0.00026
Cl8 -0.00060 0.00056 0.00060
Cl9 0.00079 0.00070 -0.00023
Cl10 0.00023 -0.00280 0.00146
Cl11 -0.00030 -0.00067 -0.00070
Cl12 -0.00017 0.00039 -0.00030
Cl13 -0.00023 -0.00004 -0.00054
Cl14 -0.00035 -0.00147 0.00086
Cl15 -0.00076 -0.00042 -0.00035
Cl16 0.00140 -0.00007 -0.00082
Cl17 0.00101 -0.00137 0.00089
Cl18 0.00194 -0.00069 0.00091
Cl19 -0.00042 -0.00440 0.00373
Cl20 -0.00110 0.00009 0.00012
Cl21 0.00096 0.00054 0.00047
Cl22 -0.00429 0.00083 -0.00066
Cl23 -0.00064 0.00077 0.00091
Cl24 0.00021 0.00104 0.00038
Cl25 0.00017 0.00037 0.00051
Cl26 -0.00124 0.00084 0.00073
Cl27 -0.00039 0.00124 0.00166
Cl28 -0.00023 -0.00078 0.00019
Cl29 0.00103 -0.00286 -0.00220
Cl30 0.00020 0.00009 -0.00137
Cl31 0.00025 -0.00164 0.00051
Cl32 0.00047 -0.00101 -0.00134
Cl33 0.00069 -0.00062 -0.00030
Cl34 -0.00085 -0.00119 -0.00072
Cl35 -0.00124 -0.00118 -0.00183
Cl36 0.00087 -0.00107 -0.00129
Ca1 0.00073 -0.00024 -0.00094
Ca2 0.00037 -0.00045 0.00189
Ca3 0.00008 0.00052 0.00183
Ca4 -0.00471 -0.00193 0.00597
Rb1 0.00043 -0.00086 0.00018
Rb2 0.00118 0.00137 -0.00009
Rb3 0.00019 -0.00112 0.00020
Rb4 -0.00034 0.00093 0.00069
Rb5 -0.00129 0.00063 0.00069
Rb6 0.00051 0.00108 0.00052
Rb7 -0.00071 -0.00054 -0.00071
Rb8 0.00153 -0.00430 -0.00006
Rb9 0.00054 -0.00012 -0.00070
Rb10 -0.00058 0.00028 0.00110
Rb11 -0.00251 -0.00337 0.00092
Rb12 0.00023 -0.00039 0.00031
Sr1 -0.00334 -0.00099 -0.00513
Sr2 0.00008 0.00087 -0.00008
Sr3 0.00098 -0.00012 -0.00031
Sr4 0.00179 -0.00174 -0.00102
Cd1 -0.00013 0.00267 0.00033
Cd2 -0.00245 0.00076 0.00053
Cd3 -0.00106 0.00238 0.00058
Cd4 0.00058 0.00088 0.00079

Cl4 moved by 0.00461 0.00009 0.01427; energy -133003.347392
Cl1 -0.00069 0.00041 -0.00112
Cl2 0.00057 0.00100 0.00141
Cl3 -0.00039 0.00578 0.00052
Cl4 -0.00648 0.00091 -0.10084
Cl5 0.00664 0.00015 0.00468
Cl6 0.00508 -0.00005 -0.00021
Cl7 0.00070 0.00099 0.00703
Cl8 -0.00017 0.00048 0.00202
Cl9 0.00102 0.00062 0.00108
Cl10 -0.00029 -0.00580 0.00024
Cl11 0.00022 0.00023 -0.00079
Cl12 -0.00016 0.00017 0.00047
Cl13 -0.00026 0.00004 0.00006
Cl14 0.00020 -0.00063 0.00072
Cl15 -0.00079 -0.00044 0.00044
Cl16 0.00114 0.00046 -0.00276
Cl17 0.00109 -0.00123 0.00162
Cl18 0.00138 -0.00029 0.00080
Cl19 -0.00076 -0.00583 0.00151
Cl20 -0.00106 -0.00008 0.00084
Cl21 0.00092 0.00107 0.00021
Cl22 0.00085 -0.00029 -0.00314
Cl23 -0.00184 0.00001 -0.00064
Cl24 -0.00268 0.00027 0.00170
Cl25 0.00051 0.00026 0.00158
Cl26 -0.00168 0.00076 0.00175
Cl27 -0.00133 0.00114 0.00645
Cl28 0.00012 -0.00114 -0.00046
Cl29 -0.00149 0.00409 0.00225
Cl30 0.00017 0.00029 -0.00063
Cl31 0.00028 -0.00160 0.00115
Cl32 -0.00012 -0.00059 -0.00164
Cl33 0.00075 -0.00003 0.00126
Cl34 -0.00064 -0.00049 -0.00292
Cl35 -0.00123 -0.00067 -0.00058
Cl36 0.00155 -0.00019 -0.00201
Ca1 0.00097 0.00001 -0.00426
Ca2 -0.00254 -0.00027 0.00218
Ca3 0.00028 -0.00240 0.00253
Ca4 -0.01067 0.00061 0.03347
Rb1 -0.00033 -0.00142 -0.00064
Rb2 -0.00098 -0.00036 0.00194
Rb3 0.00012 -0.00031 -0.00075
Rb4 -0.00089 0.00010 -0.00064
Rb5 -0.00072 0.00089 0.00261
Rb6 0.00022 0.00155 -0.00015
Rb7 -0.00007 -0.00108 -0.00192
Rb8 0.00128 -0.00153 0.00208
Rb9 0.00069 0.00018 -0.00118
Rb10 0.00009 -0.00006 0.00022
Rb11 0.00086 0.00166 0.00307
Rb12 0.00041 0.00000 -0.00032
Sr1 0.01191 0.00026 0.04054
Sr2 0.00010 0.00101 -0.00137
Sr3 -0.00004 0.00033 0.00144
Sr4 0.00168 -0.00172 -0.00379
Cd1 -0.00050 0.00231 0.00121
Cd2 -0.00226 0.00124 0.00137
Cd3 -0.00140 -0.00138 0.00133
Cd4 0.00068 0.00059 -0.00103

Cl4 moved by -0.00461 -0.00009 -0.01427; energy -133003.347383
Cl1 -0.00113 0.00134 -0.00058
Cl2 0.00054 0.00060 -0.00022
Cl3 -0.00124 -0.00450 -0.00207
Cl4 0.01223 -0.00147 0.10060
Cl5 -0.00485 0.00057 -0.00724
Cl6 -0.00443 -0.00029 -0.00043
Cl7 -0.00078 -0.00053 -0.00588
Cl8 -0.00105 0.00054 -0.00065
Cl9 0.00083 0.00065 -0.00151
Cl10 -0.00157 0.00464 -0.00216
Cl11 -0.00016 -0.00121 -0.00016
Cl12 -0.00018 0.00058 -0.00116
Cl13 -0.00023 -0.00003 -0.00115
Cl14 0.00024 -0.00068 0.00163
Cl15 -0.00058 0.00009 -0.00193
Cl16 0.00089 0.00086 0.00131
Cl17 0.00112 -0.00074 -0.00063
Cl18 0.00110 -0.00025 0.00110
Cl19 0.00119 0.00426 -0.00052
Cl20 -0.00116 0.00031 -0.00073
Cl21 0.00095 0.00007 0.00083
Cl22 -0.00306 -0.00021 0.00232
Cl23 0.00389 -0.00010 0.00096
Cl24 0.00329 0.00057 -0.00246
Cl25 0.00006 0.00031 -0.00063
Cl26 -0.00080 0.00079 -0.00049
Cl27 0.00080 0.00100 -0.00443
Cl28 0.00014 -0.00002 0.00029
Cl29 0.00098 -0.00560 -0.00090
Cl30 0.00019 -0.00011 -0.00208
Cl31 0.00019 -0.00159 -0.00011
Cl32 -0.00011 -0.00053 -0.00122
Cl33 0.00074 -0.00063 -0.00121
Cl34 -0.00064 -0.00040 0.00167
Cl35 -0.00117 -0.00122 -0.00252
Cl36 0.00136 -0.00044 -0.00106
Ca1 0.00053 -0.00031 0.00220
Ca2 0.00098 -0.00010 0.00041
Ca3 0.00035 0.00067 0.00096
Ca4 0.00687 0.00160 -0.03291
Rb1 0.00068 -0.00052 0.00064
Rb2 -0.00049 0.00040 -0.00214
Rb3 0.00073 -0.00172 0.00151
Rb4 -0.00021 0.00159 0.00135
Rb5 0.00005 0.00008 -0.00129
Rb6 0.00110 0.00072 0.00155
Rb7 -0.00085 0.00016 0.00004
Rb8 -0.00025 0.00040 -0.00272
Rb9 -0.00017 -0.00055 0.00025
Rb10 -0.00086 0.00079 0.00169
Rb11 -0.00065 0.00024 -0.00178
Rb12 -0.00019 -0.00092 0.00144
Sr1 -0.01386 0.00169 -0.04158
Sr2 0.00017 0.00052 0.00184
Sr3 -0.00029 0.00030 -0.00108
Sr4 0.00203 -0.00156 0.00206
Cd1 -0.00028 -0.00098 -0.00069
Cd2 -0.00233 -0.00259 -0.00021
Cd3 -0.00124 0.00241 -0.00029
Cd4 0.00060 0.00099 0.00212

Cl5 moved by 0.01500 0.00000 0.00000; energy -133003.347450
Cl1 0.00181 -0.00456 -0.00152
Cl2 0.00050 0.00039 0.00083
Cl3 -0.00079 0.00102 -0.00061
Cl4 0.00282 -0.00043 0.00519
Cl5 -0.09128 -0.00003 -0.00143
Cl6 0.00108 -0.00016 -0.00035
Cl7 -0.00005 0.00026 0.00115
Cl8 -0.00213 0.00055 0.00082
Cl9 0.00511 0.00084 0.00438
Cl10 -0.00087 -0.00096 -0.00079
Cl11 0.00184 0.00453 -0.00103
Cl12 -0.00025 0.00070 -0.00009
Cl13 -0.00022 -0.00001 -0.00054
Cl14 0.00040 -0.00059 0.00115
Cl15 -0.00068 -0.00018 -0.00071
Cl16 0.00098 0.00021 -0.00079
Cl17 0.00108 -0.00047 0.00044
Cl18 0.00125 -0.00027 0.00096
Cl19 0.00247 0.00453 0.00144
Cl20 -0.00121 0.00043 -0.00017
Cl21 0.00096 0.00028 0.00037
Cl22 -0.00007 -0.00020 -0.00633
Cl23 0.01193 -0.00014 0.00000
Cl24 -0.00014 0.00042 -0.00035
Cl25 0.00032 0.00029 -0.00006
Cl26 -0.00056 0.00077 0.00069
Cl27 0.00434 0.00090 -0.00366
Cl28 0.00015 -0.00027 -0.00023
Cl29 0.00181 -0.00562 0.00132
Cl30 0.00013 -0.00021 -0.00153
Cl31 0.00023 -0.00160 0.00051
Cl32 -0.00008 -0.00048 -0.00144
Cl33 0.00075 -0.00033 0.00007
Cl34 -0.00068 0.00007 -0.00067
Cl35 -0.00125 -0.00138 -0.00155
Cl36 0.00147 -0.00031 -0.00154
Ca1 0.00134 -0.00005 -0.00323
Ca2 0.03049 0.00075 -0.00554
Ca3 0.00053 0.00309 0.00190
Ca4 0.02689 0.00068 0.00600
Rb1 0.00017 -0.00097 0.00002
Rb2 -0.00166 0.00004 -0.00009
Rb3 0.00218 -0.00104 0.00037
Rb4 0.00142 0.00087 0.00037
Rb5 -0.00115 0.00048 0.00063
Rb6 0.00067 0.00114 0.00067
Rb7 -0.00045 -0.00046 -0.00098
Rb8 0.00207 -0.00065 -0.00041
Rb9 -0.00113 -0.00018 -0.00056
Rb10 -0.00180 0.00038 0.00099
Rb11 0.00132 0.00092 0.00067
Rb12 0.00009 -0.00046 0.00056
Sr1 -0.00094 0.00092 -0.00057
Sr2 0.00010 0.00039 0.00025
Sr3 -0.00060 0.00027 0.00177
Sr4 0.00243 -0.00155 0.00130
Cd1 -0.00012 -0.00359 0.00035
Cd2 -0.00231 -0.00032 0.00058
Cd3 -0.00134 0.00017 0.00051
Cd4 0.00062 0.00119 0.00050

Cl5 moved by -0.01500 0.00000 0.00000; energy -133003.347425
Cl1 -0.00363 0.00624 -0.00018
Cl2 0.00061 0.00123 0.00036
Cl3 -0.00084 0.00031 -0.00094
Cl4 0.00116 -0.00019 -0.00636
Cl5 0.09293 0.00061 0.00032
Cl6 -0.00038 -0.00018 -0.00031
Cl7 -0.00002 0.00022 0.00010
Cl8 0.00090 0.00047 0.00048
Cl9 -0.00321 0.00043 -0.00472
Cl10 -0.00098 -0.00025 -0.00113
Cl11 -0.00179 -0.00545 0.00009
Cl12 -0.00011 0.00004 -0.00060
Cl13 -0.00027 0.00003 -0.00055
Cl14 0.00004 -0.00072 0.00121
Cl15 -0.00069 -0.00017 -0.00078
Cl16 0.00105 0.00111 -0.00067
Cl17 0.00112 -0.00151 0.00058
Cl18 0.00123 -0.00026 0.00094
Cl19 -0.00203 -0.00615 -0.00044
Cl20 -0.00100 -0.00019 0.00027
Cl21 0.00091 0.00086 0.00067
Cl22 -0.00212 -0.00030 0.00549
Cl23 -0.00990 0.00005 0.00034
Cl24 0.00071 0.00041 -0.00040
Cl25 0.00026 0.00029 0.00100
Cl26 -0.00192 0.00078 0.00059
Cl27 -0.00494 0.00124 0.00572
Cl28 0.00012 -0.00089 0.00005
Cl29 -0.00230 0.00413 0.00004
Cl30 0.00024 0.00039 -0.00118
Cl31 0.00024 -0.00158 0.00052
Cl32 -0.00015 -0.00063 -0.00141
Cl33 0.00074 -0.00033 -0.00003
Cl34 -0.00061 -0.00096 -0.00060
Cl35 -0.00115 -0.00051 -0.00154
Cl36 0.00144 -0.00032 -0.00155
Ca1 0.00021 -0.00025 0.00112
Ca2 -0.02928 -0.00101 0.00735
Ca3 0.00010 -0.00482 0.00158
Ca4 -0.03251 0.00164 -0.00831
Rb1 0.00018 -0.00098 -0.00001
Rb2 0.00020 0.00003 -0.00010
Rb3 -0.00133 -0.00100 0.00039
Rb4 -0.00252 0.00084 0.00033
Rb5 0.00049 0.00046 0.00071
Rb6 0.00064 0.00115 0.00074
Rb7 -0.00047 -0.00046 -0.00089
Rb8 -0.00105 -0.00047 -0.00023
Rb9 0.00165 -0.00018 -0.00039
Rb10 0.00102 0.00034 0.00090
Rb11 -0.00111 0.00098 0.00062
Rb12 0.00014 -0.00046 0.00056
Sr1 -0.00011 0.00103 0.00254
Sr2 0.00016 0.00114 0.00021
Sr3 0.00026 0.00036 -0.00137
Sr4 0.00124 -0.00174 -0.00302
Cd1 -0.00067 0.00493 0.00016
Cd2 -0.00228 -0.00101 0.00060
Cd3 -0.00131 0.00084 0.00056
Cd4 0.00067 0.00039 0.00059

Cl5 moved by 0.00649 0.01352 0.00000; energy -133003.347889
Cl1 -0.00279 0.00086 -0.00057
Cl2 0.00029 0.00064 0.00044
Cl3 -0.00076 0.00082 -0.00063
Cl4 0.00227 -0.00151 0.00177
Cl5 -0.03936 -0.01725 -0.00128
Cl6 0.00066 -0.00026 -0.00034
Cl7 -0.00003 0.00018 0.00088
Cl8 -0.00123 -0.00047 0.00115
Cl9 0.00287 -0.00016 0.00191
Cl10 -0.00093 -0.00073 -0.00095
Cl11 0.00327 0.00405 -0.00126
Cl12 -0.00006 0.00051 -0.00004
Cl13 -0.00024 0.00014 -0.00047
Cl14 0.00034 0.00029 0.00110
Cl15 -0.00067 -0.00012 -0.00074
Cl16 0.00091 0.00086 -0.00072
Cl17 0.00149 0.00001 0.00041
Cl18 0.00124 -0.00021 0.00098
Cl19 0.00390 0.00385 0.00165
Cl20 -0.00094 0.00021 -0.00032
Cl21 0.00091 0.00044 0.00049
Cl22 -0.00064 -0.00145 -0.00304
Cl23 0.00583 -0.00040 0.00007
Cl24 0.00011 0.00037 -0.00037
Cl25 0.00030 0.00022 0.00025
Cl26 -0.00093 0.00069 0.00067
Cl27 0.00173 0.00003 -0.00100
Cl28 0.00018 -0.00041 -0.00020
Cl29 -0.00192 -0.00069 0.00035
Cl30 0.00001 0.00002 -0.00127
Cl31 0.00017 -0.00118 0.00030
Cl32 0.00001 0.00047 -0.00125
Cl33 0.00073 -0.00027 0.00001
Cl34 -0.00058 0.00020 -0.00067
Cl35 -0.00164 -0.00041 -0.00152
Cl36 0.00146 -0.00018 -0.00157
Ca1 0.00095 0.00031 -0.00205
Ca2 0.01342 0.00371 -0.00181
Ca3 0.00072 -0.00184 0.00186
Ca4 0.01047 0.00451 0.00208
Rb1 0.00018 -0.00096 0.00006
Rb2 -0.00114 0.00002 -0.00049
Rb3 0.00120 0.00310 -0.00178
Rb4 0.00048 0.00575 0.00284
Rb5 -0.00067 0.00042 0.00101
Rb6 0.00067 0.00113 0.00062
Rb7 -0.00045 -0.00046 -0.00095
Rb8 0.00116 -0.00143 -0.00205
Rb9 -0.00029 -0.00023 -0.00016
Rb10 -0.00100 0.00029 0.00061
Rb11 0.00060 0.00025 0.00207
Rb12 0.00010 -0.00049 0.00056
Sr1 -0.00070 0.00107 0.00033
Sr2 -0.00022 0.00015 0.00017
Sr3 -0.00036 0.00041 0.00089
Sr4 0.00218 -0.00117 0.00002
Cd1 -0.00055 -0.00387 0.00044
Cd2 -0.00225 -0.00065 0.00054
Cd3 -0.00137 0.00023 0.00052
Cd4 0.00095 0.00058 0.00044

Cl5 moved by -0.00649 -0.01352 0.00000; energy -133003.347869
Cl1 0.00096 0.00090 -0.00112
Cl2 0.00083 0.00098 0.00076
Cl3 -0.00087 0.00052 -0.00092
Cl4 0.00170 0.00090 -0.00288
Cl5 0.04090 0.01791 -0.00165
Cl6 0.00004 -0.00009 -0.00031
Cl7 -0.00003 0.00030 0.00038
Cl8 0.00000 0.00148 0.00019
Cl9 -0.00102 0.00141 -0.00233
Cl10 -0.00092 -0.00049 -0.00097
Cl11 -0.00313 -0.00496 0.00030
Cl12 -0.00029 0.00023 -0.00064
Cl13 -0.00025 -0.00012 -0.00061
Cl14 0.00009 -0.00159 0.00126
Cl15 -0.00070 -0.00023 -0.00075
Cl16 0.00112 0.00046 -0.00074
Cl17 0.00072 -0.00198 0.00061
Cl18 0.00124 -0.00033 0.00092
Cl19 -0.00355 -0.00548 -0.00067
Cl20 -0.00128 0.00003 0.00044
Cl21 0.00096 0.00070 0.00054
Cl22 -0.00154 0.00094 0.00226
Cl23 -0.00379 0.00031 0.00029
Cl24 0.00046 0.00047 -0.00038
Cl25 0.00028 0.00035 0.00069
Cl26 -0.00155 0.00086 0.00059
Cl27 -0.00225 0.00212 0.00297
Cl28 0.00009 -0.00075 0.00002
Cl29 0.00142 -0.00086 0.00101
Cl30 0.00035 0.00016 -0.00144
Cl31 0.00030 -0.00201 0.00074
Cl32 -0.00023 -0.00160 -0.00160
Cl33 0.00076 -0.00039 0.00004
Cl34 -0.00071 -0.00110 -0.00060
Cl35 -0.00077 -0.00148 -0.00158
Cl36 0.00145 -0.00044 -0.00151
Ca1 0.00058 -0.00061 -0.00004
Ca2 -0.01452 -0.00421 0.00424
Ca3 -0.00009 0.00010 0.00162
Ca4 -0.01369 -0.00211 -0.00367
Rb1 0.00016 -0.00099 -0.00006
Rb2 -0.00031 0.00003 0.00030
Rb3 -0.00033 -0.00538 0.00274
Rb4 -0.00157 -0.00374 -0.00192
Rb5 0.00001 0.00054 0.00032
Rb6 0.00065 0.00115 0.00078
Rb7 -0.00047 -0.00046 -0.00093
Rb8 -0.00014 0.00031 0.00142
Rb9 0.00081 -0.00015 -0.00077
Rb10 0.00022 0.00045 0.00129
Rb11 -0.00039 0.00164 -0.00076
Rb12 0.00013 -0.00042 0.00056
Sr1 -0.00035 0.00088 0.00162
Sr2 0.00049 0.00138 0.00029
Sr3 0.00002 0.00023 -0.00050
Sr4 0.00152 -0.00211 -0.00173
Cd1 -0.00023 0.00521 0.00008
Cd2 -0.00234 -0.00068 0.00063
Cd3 -0.00127 0.00079 0.00054
Cd4 0.00033 0.00100 0.00064

Cl5 moved by 0.00461 0.00009 0.01427; energy -133003.347843
Cl1 -0.00051 -0.00006 -0.00201
Cl2 0.00080 0.00024 0.00097
Cl3 -0.00074 0.00115 -0.00034
Cl4 0.00535 -0.00048 0.00605
Cl5 -0.02782 0.00074 -0.02984
Cl6 0.00055 -0.00016 0.00007
Cl7 0.00011 0.00025 0.00200
Cl8 -0.00078 0.00092 0.00738
Cl9 0.00417 0.00078 0.00108
Cl10 -0.00083 -0.00110 -0.00056
Cl11 0.00021 0.00023 -0.00146
Cl12 0.00002 0.00082 0.00004
Cl13 -0.00022 0.00003 -0.00036
Cl14 0.00031 -0.00061 0.00083
Cl15 -0.00073 -0.00016 -0.00009
Cl16 0.00093 0.00058 -0.00086
Cl17 0.00126 -0.00068 -0.00018
Cl18 0.00126 -0.00025 0.00119
Cl19 0.00145 0.00187 0.00001
Cl20 -0.00137 -0.00012 0.00036
Cl21 0.00087 0.00080 0.00082
Cl22 -0.00403 -0.00032 0.00269
Cl23 0.00449 -0.00012 0.00001
Cl24 0.00016 0.00040 0.00024
Cl25 0.00011 0.00028 0.00142
Cl26 -0.00103 0.00075 0.00108
Cl27 -0.00098 0.00106 -0.00058
Cl28 0.00008 -0.00083 0.00023
Cl29 0.00081 -0.00308 0.00005
Cl30 0.00001 0.00037 -0.00113
Cl31 0.00026 -0.00183 0.00074
Cl32 -0.00016 -0.00068 -0.00193
Cl33 0.00074 -0.00033 0.00079
Cl34 -0.00061 -0.00024 -0.00073
Cl35 -0.00139 -0.00092 -0.00210
Cl36 0.00146 -0.00037 -0.00133
Ca1 -0.00046 0.00001 -0.00303
Ca2 -0.00036 -0.00020 0.00528
Ca3 0.00037 0.00037 0.00265
Ca4 0.01655 0.00082 0.00777
Rb1 0.00018 -0.00089 -0.00053
Rb2 -0.00102 -0.00031 -0.00006
Rb3 0.00096 -0.00368 0.00345
Rb4 0.00015 0.00334 0.00329
Rb5 -0.00060 0.00081 0.00068
Rb6 0.00066 0.00099 0.00010
Rb7 -0.00048 -0.00047 -0.00147
Rb8 0.00096 -0.00219 -0.00102
Rb9 -0.00018 0.00011 -0.00006
Rb10 -0.00083 0.00009 0.00150
Rb11 0.00051 0.00228 -0.00001
Rb12 0.00010 -0.00045 0.00006
Sr1 -0.00096 0.00088 -0.00151
Sr2 0.00021 0.00069 -0.00011
Sr3 0.00006 0.00035 -0.00131
Sr4 0.00328 -0.00167 -0.00154
Cd1 -0.00025 -0.00073 0.00112
Cd2 -0.00228 -0.00054 0.00009
Cd3 -0.00133 0.00040 -0.00002
Cd4 0.00054 0.00099 0.00015

Cl5 moved by -0.00461 -0.00009 -0.01427; energy -133003.347873
Cl1 -0.00134 0.00183 0.00032
Cl2 0.00032 0.00137 0.00021
Cl3 -0.00089 0.00017 -0.00121
Cl4 -0.00152 -0.00013 -0.00738
Cl5 0.03046 -0.00002 0.02691
Cl6 0.00014 -0.00019 -0.00072
Cl7 -0.00017 0.00023 -0.00074
Cl8 -0.00044 0.00011 -0.00579
Cl9 -0.00226 0.00048 -0.00148
Cl10 -0.00103 -0.00011 -0.00136
Cl11 -0.00017 -0.00124 0.00052
Cl12 -0.00037 -0.00007 -0.00073
Cl13 -0.00026 -0.00002 -0.00073
Cl14 0.00013 -0.00070 0.00153
Cl15 -0.00064 -0.00019 -0.00140
Cl16 0.00110 0.00073 -0.00058
Cl17 0.00094 -0.00130 0.00119
Cl18 0.00122 -0.00029 0.00072
Cl19 -0.00101 -0.00343 0.00100
Cl20 -0.00085 0.00035 -0.00025
Cl21 0.00100 0.00034 0.00021
Cl22 0.00192 -0.00018 -0.00354
Cl23 -0.00250 0.00002 0.00035
Cl24 0.00041 0.00044 -0.00098
Cl25 0.00047 0.00030 -0.00048
Cl26 -0.00146 0.00080 0.00018
Cl27 0.00046 0.00107 0.00255
Cl28 0.00018 -0.00033 -0.00041
Cl29 -0.00130 0.00154 0.00132
Cl30 0.00035 -0.00019 -0.00159
Cl31 0.00021 -0.00136 0.00030
Cl32 -0.00007 -0.00045 -0.00093
Cl33 0.00075 -0.00034 -0.00074
Cl34 -0.00068 -0.00066 -0.00052
Cl35 -0.00101 -0.00097 -0.00099
Cl36 0.00145 -0.00026 -0.00175
Ca1 0.00196 -0.00031 0.00094
Ca2 -0.00136 -0.00018 -0.00268
Ca3 0.00026 -0.00212 0.00083
Ca4 -0.02015 0.00145 -0.00926
Rb1 0.00017 -0.00106 0.00053
Rb2 -0.00043 0.00037 -0.00014
Rb3 -0.00012 0.00151 -0.00262
Rb4 -0.00125 -0.00152 -0.00253
Rb5 -0.00006 0.00015 0.00064
Rb6 0.00066 0.00128 0.00130
Rb7 -0.00044 -0.00046 -0.00040
Rb8 0.00006 0.00109 0.00038
Rb9 0.00070 -0.00048 -0.00087
Rb10 0.00005 0.00065 0.00041
Rb11 -0.00031 -0.00040 0.00131
Rb12 0.00012 -0.00047 0.00106
Sr1 -0.00009 0.00107 0.00347
Sr2 0.00005 0.00084 0.00058
Sr3 -0.00040 0.00028 0.00169
Sr4 0.00043 -0.00161 -0.00016
Cd1 -0.00053 0.00208 -0.00060
Cd2 -0.00231 -0.00080 0.00108
Cd3 -0.00131 0.00062 0.00108
Cd4 0.00074 0.00060 0.00094

Cl6 moved by 0.01500 0.00000 0.00000; energy -133003.347334
Cl1 -0.00096 0.00124 -0.00108
Cl2 0.00058 0.00060 0.00045
Cl3 0.00079 -0.00356 -0.00137
Cl4 0.00595 -0.00018 0.00318
Cl5 0.00157 0.00036 -0.00138
Cl6 -0.10625 -0.00063 0.00044
Cl7 0.00004 0.00000 -0.00244
Cl8 -0.00093 0.00054 0.00066
Cl9 0.00089 0.00063 -0.00060
Cl10 0.00042 0.00380 -0.00129
Cl11 -0.00001 -0.00089 -0.00068
Cl12 -0.00014 0.00059 -0.00048
Cl13 -0.00024 -0.00001 -0.00056
Cl14 0.00023 -0.00066 0.00119
Cl15 -0.00069 0.00030 -0.00090
Cl16 0.00098 0.00111 -0.00067
Cl17 0.00111 -0.00103 0.00051
Cl18 0.00137 -0.00028 0.00090
Cl19 0.00017 -0.00115 0.00072
Cl20 -0.00112 0.00035 0.00019
Cl21 0.00222 0.00434 0.00124
Cl22 0.00305 -0.00032 -0.00434
Cl23 -0.00046 -0.00004 0.00012
Cl24 0.01223 0.00037 -0.00040
Cl25 0.00025 0.00011 0.00420
Cl26 -0.00078 0.00081 0.00061
Cl27 -0.00029 0.00108 0.00138
Cl28 0.00124 -0.00416 0.00044
Cl29 -0.00032 -0.00043 0.00092
Cl30 0.00020 -0.00020 -0.00122
Cl31 0.00025 -0.00161 0.00051
Cl32 -0.00011 -0.00057 -0.00142
Cl33 0.00069 -0.00074 -0.00007
Cl34 -0.00068 -0.00085 -0.00056
Cl35 -0.00120 -0.00093 -0.00153
Cl36 0.00147 -0.00034 -0.00157
Ca1 0.00043 -0.00023 0.00012
Ca2 -0.00026 -0.00012 0.00347
Ca3 0.00031 -0.00126 0.00172
Ca4 -0.00089 0.00116 -0.00290
Rb1 0.00145 -0.00105 -0.00006
Rb2 0.00063 -0.00007 -0.00012
Rb3 0.00041 -0.00102 0.00038
Rb4 -0.00059 0.00086 0.00035
Rb5 0.00138 0.00055 0.00060
Rb6 0.00159 0.00110 0.00089
Rb7 -0.00121 -0.00034 -0.00079
Rb8 -0.00065 -0.00055 -0.00038
Rb9 0.00029 -0.00020 -0.00045
Rb10 -0.00034 0.00038 0.00095
Rb11 -0.00109 0.00099 0.00064
Rb12 -0.00043 -0.00042 0.00047
Sr1 0.04070 0.00212 -0.01299
Sr2 0.00011 0.00055 0.00026
Sr3 0.03798 -0.00028 0.01245
Sr4 0.00154 -0.00170 -0.00200
Cd1 -0.00040 0.00108 0.00022
Cd2 -0.00207 -0.00441 0.00083
Cd3 -0.00104 0.00416 0.00069
Cd4 0.00062 0.00105 0.00056

Cl6 moved by -0.01500 0.00000 0.00000; energy -133003.347323
Cl1 -0.00086 0.00050 -0.00062
Cl2 0.00054 0.00101 0.00074
Cl3 -0.00242 0.00485 -0.00018
Cl4 -0.00194 -0.00043 -0.00425
Cl5 0.00010 0.00037 -0.00134
Cl6 0.10695 0.00010 0.00120
Cl7 -0.00013 0.00048 0.00369
Cl8 -0.00029 0.00048 0.00072
Cl9 0.00095 0.00063 0.00017
Cl10 -0.00229 -0.00498 -0.00063
Cl11 0.00008 -0.00008 -0.00026
Cl12 -0.00021 0.00016 -0.00021
Cl13 -0.00025 0.00003 -0.00053
Cl14 0.00021 -0.00064 0.00117
Cl15 -0.00069 -0.00065 -0.00060
Cl16 0.00105 0.00020 -0.00077
Cl17 0.00110 -0.00094 0.00050
Cl18 0.00111 -0.00026 0.00100
Cl19 0.00026 -0.00040 0.00028
Cl20 -0.00109 -0.00012 -0.00008
Cl21 -0.00034 -0.00323 -0.00021
Cl22 -0.00529 -0.00018 0.00361
Cl23 0.00249 -0.00005 0.00017
Cl24 -0.01165 0.00047 -0.00039
Cl25 0.00036 0.00046 -0.00325
Cl26 -0.00171 0.00074 0.00065
Cl27 -0.00024 0.00106 0.00058
Cl28 -0.00096 0.00303 -0.00062
Cl29 -0.00019 -0.00111 0.00044
Cl30 0.00017 0.00039 -0.00149
Cl31 0.00022 -0.00158 0.00052
Cl32 -0.00012 -0.00056 -0.00144
Cl33 0.00080 0.00008 0.00011
Cl34 -0.00061 -0.00005 -0.00069
Cl35 -0.00120 -0.00096 -0.00156
Cl36 0.00144 -0.00028 -0.00151
Ca1 0.00109 -0.00006 -0.00220
Ca2 -0.00132 -0.00025 -0.00093
Ca3 0.00033 -0.00048 0.00177
Ca4 -0.00198 0.00110 0.00138
Rb1 -0.00110 -0.00091 0.00005
Rb2 -0.00208 0.00012 -0.00009
Rb3 0.00044 -0.00101 0.00038
Rb4 -0.00051 0.00084 0.00035
Rb5 -0.00204 0.00042 0.00073
Rb6 -0.00027 0.00119 0.00050
Rb7 0.00030 -0.00057 -0.00108
Rb8 0.00167 -0.00054 -0.00025
Rb9 0.00022 -0.00018 -0.00048
Rb10 -0.00043 0.00036 0.00096
Rb11 0.00129 0.00088 0.00065
Rb12 0.00066 -0.00051 0.00066
Sr1 -0.03900 -0.00008 0.01381
Sr2 0.00015 0.00098 0.00021
Sr3 -0.04108 0.00099 -0.01317
Sr4 0.00217 -0.00159 0.00029
Cd1 -0.00038 0.00025 0.00030
Cd2 -0.00252 0.00308 0.00033
Cd3 -0.00160 -0.00314 0.00036
Cd4 0.00066 0.00053 0.00053

Cl6 moved by 0.00649 0.01352 0.00000; energy -133003.347880
Cl1 -0.00073 0.00102 -0.00116
Cl2 0.00055 0.00072 0.00056
Cl3 -0.00239 0.00075 -0.00044
Cl4 0.00374 -0.00115 0.00114
Cl5 0.00116 0.00027 -0.00136
Cl6 -0.04619 -0.01443 0.00209
Cl7 -0.00011 -0.00048 -0.00057
Cl8 -0.00073 0.00047 0.00067
Cl9 0.00090 0.00057 -0.00036
Cl10 0.00204 0.00372 -0.00160
Cl11 -0.00019 -0.00060 -0.00036
Cl12 -0.00012 0.00044 -0.00046
Cl13 -0.00027 0.00012 -0.00058
Cl14 0.00019 -0.00005 0.00083
Cl15 -0.00057 0.00047 -0.00093
Cl16 0.00139 0.00156 -0.00068
Cl17 0.00107 -0.00094 0.00045
Cl18 0.00118 0.00057 0.00085
Cl19 -0.00007 -0.00092 0.00033
Cl20 -0.00105 0.00019 0.00020
Cl21 0.00336 0.00360 0.00146
Cl22 0.00072 -0.00125 -0.00207
Cl23 0.00038 -0.00107 0.00041
Cl24 0.00549 0.00039 -0.00044
Cl25 0.00013 -0.00076 0.00181
Cl26 -0.00108 0.00072 0.00062
Cl27 -0.00027 0.00100 0.00116
Cl28 -0.00104 -0.00059 -0.00040
Cl29 -0.00005 -0.00060 0.00103
Cl30 0.00015 0.00000 -0.00136
Cl31 0.00025 -0.00155 0.00053
Cl32 -0.00013 -0.00036 -0.00130
Cl33 0.00063 -0.00014 0.00005
Cl34 -0.00107 0.00004 -0.00061
Cl35 -0.00117 -0.00087 -0.00157
Cl36 0.00154 0.00069 -0.00135
Ca1 0.00063 -0.00008 -0.00061
Ca2 -0.00050 0.00027 0.00219
Ca3 -0.00010 -0.00149 0.00168
Ca4 -0.00124 0.00164 -0.00172
Rb1 0.00067 -0.00183 -0.00168
Rb2 -0.00019 0.00546 -0.00304
Rb3 0.00042 -0.00103 0.00040
Rb4 -0.00057 0.00081 0.00035
Rb5 0.00055 0.00435 0.00221
Rb6 0.00101 0.00053 0.00208
Rb7 -0.00077 -0.00042 -0.00120
Rb8 0.00007 -0.00063 -0.00007
Rb9 0.00027 -0.00016 -0.00038
Rb10 -0.00036 0.00039 0.00086
Rb11 -0.00045 0.00082 0.00033
Rb12 -0.00010 -0.00050 0.00080
Sr1 0.01816 0.00333 -0.00527
Sr2 0.00008 0.00052 0.00028
Sr3 0.01575 0.00203 0.00529
Sr4 0.00173 -0.00154 -0.00128
Cd1 0.00003 0.00040 0.00019
Cd2 -0.00252 -0.00488 0.00088
Cd3 -0.00088 -0.00035 0.00059
Cd4 0.00068 0.00078 0.00051

Cl6 moved by -0.00649 -0.01352 0.00000; energy -133003.347881
Cl1 -0.00110 0.00073 -0.00053
Cl2 0.00057 0.00090 0.00063
Cl3 0.00076 0.00059 -0.00111
Cl4 0.00021 0.00052 -0.00228
Cl5 0.00051 0.00045 -0.00137
Cl6 0.04670 0.01410 -0.00287
Cl7 0.00004 0.00096 0.00184
Cl8 -0.00049 0.00054 0.00070
Cl9 0.00094 0.00069 -0.00006
Cl10 -0.00382 -0.00487 -0.00034
Cl11 0.00025 -0.00038 -0.00058
Cl12 -0.00022 0.00030 -0.00023
Cl13 -0.00022 -0.00010 -0.00051
Cl14 0.00025 -0.00126 0.00154
Cl15 -0.00080 -0.00082 -0.00057
Cl16 0.00064 -0.00024 -0.00077
Cl17 0.00114 -0.00104 0.00056
Cl18 0.00129 -0.00111 0.00105
Cl19 0.00051 -0.00063 0.00067
Cl20 -0.00117 0.00005 -0.00009
Cl21 -0.00154 -0.00249 -0.00045
Cl22 -0.00288 0.00077 0.00126
Cl23 0.00165 0.00098 -0.00009
Cl24 -0.00492 0.00045 -0.00029
Cl25 0.00046 0.00134 -0.00083
Cl26 -0.00141 0.00083 0.00064
Cl27 -0.00026 0.00114 0.00081
Cl28 0.00130 -0.00058 0.00022
Cl29 -0.00044 -0.00094 0.00033
Cl30 0.00021 0.00018 -0.00136
Cl31 0.00022 -0.00164 0.00050
Cl32 -0.00010 -0.00076 -0.00155
Cl33 0.00086 -0.00053 -0.00001
Cl34 -0.00022 -0.00094 -0.00065
Cl35 -0.00123 -0.00102 -0.00152
Cl36 0.00138 -0.00131 -0.00173
Ca1 0.00089 -0.00021 -0.00148
Ca2 -0.00104 -0.00064 0.00036
Ca3 0.00073 -0.00025 0.00179
Ca4 -0.00166 0.00062 0.00021
Rb1 -0.00033 -0.00013 0.00169
Rb2 -0.00124 -0.00571 0.00309
Rb3 0.00043 -0.00100 0.00036
Rb4 -0.00052 0.00089 0.00035
Rb5 -0.00121 -0.00312 -0.00070
Rb6 0.00031 0.00175 -0.00067
Rb7 -0.00015 -0.00051 -0.00067
Rb8 0.00095 -0.00048 -0.00055
Rb9 0.00024 -0.00022 -0.00056
Rb10 -0.00042 0.00035 0.00105
Rb11 0.00065 0.00106 0.00098
Rb12 0.00032 -0.00042 0.00032
Sr1 -0.01883 -0.00158 0.00706
Sr2 0.00018 0.00101 0.00019
Sr3 -0.01633 -0.00121 -0.00500
Sr4 0.00198 -0.00174 -0.00044
Cd1 -0.00081 0.00093 0.00032
Cd2 -0.00207 0.00354 0.00031
Cd3 -0.00176 0.00137 0.00047
Cd4 0.00060 0.00080 0.00058

Cl6 moved by 0.00461 0.00009 0.01427; energy -133003.347849
Cl1 -0.00119 0.00060 -0.00060
Cl2 0.00053 0.00099 0.00095
Cl3 -0.00069 0.00030 -0.00178
Cl4 0.00528 -0.00018 0.00002
Cl5 0.00104 0.00035 -0.00097
Cl6 -0.03211 0.00242 -0.02843
Cl7 -0.00107 0.00030 0.00160
Cl8 -0.00076 0.00050 0.00129
Cl9 0.00071 0.00061 0.00087
Cl10 -0.00088 -0.00026 -0.00197
Cl11 -0.00020 -0.00015 -0.00029
Cl12 -0.00023 0.00023 0.00003
Cl13 -0.00025 -0.00005 -0.00030
Cl14 0.00025 -0.00099 0.00147
Cl15 -0.00066 0.00002 -0.00078
Cl16 0.00112 0.00086 -0.00152
Cl17 0.00110 -0.00100 0.00120
Cl18 0.00132 -0.00025 0.00059
Cl19 0.00050 -0.00135 0.00084
Cl20 -0.00104 0.00047 0.00056
Cl21 0.00173 0.00273 0.00005
Cl22 -0.00208 -0.00023 -0.00197
Cl23 0.00051 0.00022 0.00697
Cl24 0.00380 0.00026 0.00029
Cl25 0.00264 0.00006 0.00552
Cl26 -0.00104 0.00081 0.00110
Cl27 -0.00004 0.00108 0.00239
Cl28 0.00071 -0.00253 -0.00063
Cl29 -0.00003 -0.00030 0.00102
Cl30 0.00026 -0.00039 -0.00090
Cl31 0.00027 -0.00158 0.00081
Cl32 -0.00013 -0.00050 -0.00127
Cl33 0.00066 -0.00038 -0.00001
Cl34 -0.00081 -0.00043 -0.00145
Cl35 -0.00122 -0.00094 -0.00085
Cl36 0.00146 -0.00047 -0.00212
Ca1 0.00093 -0.00011 -0.00256
Ca2 0.00086 -0.00019 0.00063
Ca3 0.00041 -0.00097 0.00145
Ca4 -0.00278 0.00117 -0.00264
Rb1 0.00053 -0.00268 -0.00081
Rb2 -0.00032 -0.00322 0.00317
Rb3 0.00042 -0.00102 -0.00019
Rb4 -0.00054 0.00086 -0.00017
Rb5 0.00021 0.00206 0.00298
Rb6 0.00108 0.00243 -0.00001
Rb7 -0.00064 -0.00083 -0.00097
Rb8 0.00017 -0.00025 0.00015
Rb9 0.00028 -0.00003 -0.00109
Rb10 -0.00039 0.00014 0.00028
Rb11 -0.00023 0.00070 0.00125
Rb12 -0.00013 -0.00007 0.00040
Sr1 -0.00489 0.00091 0.00493
Sr2 0.00011 0.00067 -0.00042
Sr3 0.02739 -0.00022 0.01223
Sr4 0.00140 -0.00171 -0.00335
Cd1 -0.00052 0.00083 0.00004
Cd2 -0.00215 -0.00191 0.00156
Cd3 -0.00131 0.00163 0.00144
Cd4 0.00061 0.00096 -0.00006

Cl6 moved by -0.00461 -0.00009 -0.01427; energy -133003.347855
Cl1 -0.00064 0.00114 -0.00110
Cl2 0.00059 0.00063 0.00024
Cl3 -0.00095 0.00105 0.00023
Cl4 -0.00126 -0.00043 -0.00115
Cl5 0.00063 0.00037 -0.00176
Cl6 0.03417 -0.00275 0.02748
Cl7 0.00102 0.00018 -0.00034
Cl8 -0.00046 0.00052 0.00008
Cl9 0.00113 0.00065 -0.00129
Cl10 -0.00099 -0.00098 0.00005
Cl11 0.00026 -0.00082 -0.00065
Cl12 -0.00012 0.00052 -0.00071
Cl13 -0.00024 0.00007 -0.00079
Cl14 0.00019 -0.00031 0.00089
Cl15 -0.00072 -0.00037 -0.00070
Cl16 0.00091 0.00045 0.00006
Cl17 0.00111 -0.00098 -0.00019
Cl18 0.00116 -0.00029 0.00131
Cl19 -0.00006 -0.00021 0.00016
Cl20 -0.00117 -0.00024 -0.00045
Cl21 0.00014 -0.00159 0.00098
Cl22 -0.00007 -0.00027 0.00115
Cl23 0.00150 -0.00030 -0.00638
Cl24 -0.00328 0.00058 -0.00103
Cl25 -0.00213 0.00052 -0.00468
Cl26 -0.00145 0.00074 0.00016
Cl27 -0.00049 0.00106 -0.00041
Cl28 -0.00045 0.00137 0.00046
Cl29 -0.00047 -0.00123 0.00034
Cl30 0.00011 0.00058 -0.00182
Cl31 0.00020 -0.00161 0.00023
Cl32 -0.00010 -0.00063 -0.00158
Cl33 0.00083 -0.00028 0.00006
Cl34 -0.00048 -0.00046 0.00019
Cl35 -0.00118 -0.00095 -0.00224
Cl36 0.00145 -0.00016 -0.00097
Ca1 0.00059 -0.00019 0.00046
Ca2 -0.00239 -0.00017 0.00192
Ca3 0.00023 -0.00076 0.00203
Ca4 -0.00014 0.00109 0.00113
Rb1 -0.00019 0.00073 0.00080
Rb2 -0.00115 0.00312 -0.00330
Rb3 0.00043 -0.00102 0.00095
Rb4 -0.00055 0.00083 0.00087
Rb5 -0.00087 -0.00100 -0.00161
Rb6 0.00023 -0.00015 0.00140
Rb7 -0.00027 -0.00009 -0.00091
Rb8 0.00086 -0.00085 -0.00077
Rb9 0.00023 -0.00034 0.00016
Rb10 -0.00039 0.00060 0.00163
Rb11 0.00044 0.00119 0.00006
Rb12 0.00035 -0.00085 0.00072
Sr1 0.00362 0.00103 -0.00284
Sr2 0.00016 0.00086 0.00088
Sr3 -0.02878 0.00088 -0.01190
Sr4 0.00231 -0.00157 0.00165
Cd1 -0.00027 0.00050 0.00048
Cd2 -0.00245 0.00058 -0.00039
Cd3 -0.00134 -0.00062 -0.00039
Cd4 0.00067 0.00062 0.00115

Cl7 moved by 0.01500 0.00000 0.00000; energy -133003.347927
Cl1 -0.00093 0.00081 -0.00090
Cl2 -0.00011 -0.00019 0.00004
Cl3 -0.00142 0.00001 -0.00032
Cl4 0.00214 -0.00032 0.00014
Cl5 0.00082 0.00037 -0.00122
Cl6 0.00044 -0.00030 -0.00144
Cl7 -0.02668 -0.00577 0.00240
Cl8 -0.00058 0.00029 0.00266
Cl9 0.00106 0.00069 -0.00134
Cl10 -0.00131 -0.00024 -0.00097
Cl11 0.00001 -0.00042 -0.00052
Cl12 -0.00087 0.00162 -0.00094
Cl13 -0.00019 -0.00032 -0.00050
Cl14 0.00021 -0.00064 0.00116
Cl15 -0.00049 0.00025 -0.00069
Cl16 0.00102 0.00068 -0.00081
Cl17 0.00111 -0.00094 0.00052
Cl18 0.00132 -0.00055 0.00088
Cl19 0.00021 -0.00082 0.00050
Cl20 -0.00066 0.00033 0.00043
Cl21 0.00144 0.00063 0.00033
Cl22 -0.00087 -0.00026 -0.00052
Cl23 0.00104 -0.00005 0.00000
Cl24 0.00535 0.00104 0.00273
Cl25 0.00896 -0.00066 0.00010
Cl26 0.00315 0.00104 -0.00165
Cl27 0.00002 0.00108 0.00101
Cl28 0.00046 -0.00062 -0.00022
Cl29 -0.00025 -0.00073 0.00068
Cl30 0.00051 -0.00015 -0.00112
Cl31 0.00021 -0.00155 0.00057
Cl32 -0.00011 -0.00055 -0.00144
Cl33 0.00049 -0.00025 0.00009
Cl34 -0.00064 -0.00050 -0.00067
Cl35 -0.00119 -0.00104 -0.00156
Cl36 0.00137 -0.00017 -0.00170
Ca1 0.00697 0.00048 -0.01229
Ca2 -0.00065 -0.00018 0.00160
Ca3 0.00032 -0.00086 0.00181
Ca4 -0.00139 0.00113 -0.00090
Rb1 0.00359 0.00213 -0.00064
Rb2 -0.00066 -0.00008 0.00008
Rb3 0.00055 -0.00116 0.00024
Rb4 -0.00045 0.00099 0.00026
Rb5 -0.00029 0.00060 0.00080
Rb6 0.00145 0.00189 0.00061
Rb7 -0.00101 0.00115 -0.00115
Rb8 0.00043 -0.00043 -0.00037
Rb9 0.00015 0.00001 -0.00031
Rb10 -0.00049 0.00022 0.00107
Rb11 0.00005 0.00077 0.00058
Rb12 -0.00080 -0.00152 0.00058
Sr1 0.00396 0.00222 0.01109
Sr2 0.00002 0.00019 -0.00003
Sr3 -0.00274 0.00042 0.00141
Sr4 -0.00070 -0.00168 -0.00227
Cd1 -0.00038 0.00066 0.00029
Cd2 -0.00241 -0.00095 0.00081
Cd3 -0.00120 0.00082 0.00066
Cd4 0.00065 0.00136 0.00035

Cl7 moved by -0.01500 0.00000 0.00000; energy -133003.347925
Cl1 -0.00090 0.00093 -0.00079
Cl2 0.00122 0.00182 0.00116
Cl3 -0.00021 0.00134 -0.00123
Cl4 0.00180 -0.00029 -0.00130
Cl5 0.00085 0.00036 -0.00152
Cl6 0.00027 -0.00004 0.00080
Cl7 0.02711 0.00638 -0.00110
Cl8 -0.00063 0.00073 -0.00130
Cl9 0.00078 0.00058 0.00094
Cl10 -0.00054 -0.00098 -0.00096
Cl11 0.00005 -0.00055 -0.00042
Cl12 0.00052 -0.00090 0.00027
Cl13 -0.00030 0.00034 -0.00059
Cl14 0.00023 -0.00067 0.00121
Cl15 -0.00089 -0.00060 -0.00080
Cl16 0.00101 0.00063 -0.00064
Cl17 0.00109 -0.00104 0.00049
Cl18 0.00116 0.00001 0.00103
Cl19 0.00023 -0.00073 0.00050
Cl20 -0.00155 -0.00010 -0.00032
Cl21 0.00043 0.00050 0.00071
Cl22 -0.00129 -0.00024 -0.00028
Cl23 0.00100 -0.00004 0.00036
Cl24 -0.00467 -0.00019 -0.00339
Cl25 -0.00869 0.00127 0.00086
Cl26 -0.00555 0.00051 0.00285
Cl27 -0.00054 0.00106 0.00096
Cl28 -0.00020 -0.00053 0.00005
Cl29 -0.00025 -0.00081 0.00068
Cl30 -0.00014 0.00034 -0.00160
Cl31 0.00025 -0.00164 0.00046
Cl32 -0.00012 -0.00058 -0.00141
Cl33 0.00100 -0.00041 -0.00005
Cl34 -0.00065 -0.00039 -0.00059
Cl35 -0.00121 -0.00085 -0.00153
Cl36 0.00155 -0.00046 -0.00139
Ca1 -0.00558 -0.00078 0.01015
Ca2 -0.00088 -0.00019 0.00093
Ca3 0.00032 -0.00088 0.00167
Ca4 -0.00152 0.00113 -0.00060
Rb1 -0.00336 -0.00427 0.00068
Rb2 -0.00080 0.00013 -0.00028
Rb3 0.00030 -0.00088 0.00052
Rb4 -0.00065 0.00071 0.00044
Rb5 -0.00037 0.00036 0.00053
Rb6 -0.00016 0.00044 0.00079
Rb7 0.00014 -0.00210 -0.00073
Rb8 0.00059 -0.00067 -0.00026
Rb9 0.00037 -0.00038 -0.00063
Rb10 -0.00029 0.00052 0.00084
Rb11 0.00016 0.00111 0.00072
Rb12 0.00103 0.00059 0.00054
Sr1 -0.00514 -0.00028 -0.00919
Sr2 0.00025 0.00135 0.00050
Sr3 0.00239 0.00021 -0.00104
Sr4 0.00440 -0.00160 0.00058
Cd1 -0.00040 0.00068 0.00022
Cd2 -0.00218 -0.00038 0.00037
Cd3 -0.00144 0.00019 0.00039
Cd4 0.00064 0.00021 0.00074

Cl7 moved by 0.00649 0.01352 0.00000; energy -133003.347972
Cl1 -0.00092 0.00079 -0.00081
Cl2 -0.00046 0.00251 0.00347
Cl3 -0.00168 0.00175 -0.00303
Cl4 0.00219 -0.00039 0.00040
Cl5 0.00085 0.00030 -0.00129
Cl6 0.00018 -0.00084 -0.00069
Cl7 -0.01688 -0.01497 0.00088
Cl8 -0.00085 -0.00037 0.00123
Cl9 0.00104 0.00048 -0.00093
Cl10 -0.00081 0.00078 0.00022
Cl11 0.00003 -0.00038 -0.00055
Cl12 0.00041 0.00385 -0.00384
Cl13 -0.00078 0.00052 -0.00058
Cl14 0.00022 -0.00059 0.00116
Cl15 -0.00018 0.00094 -0.00060
Cl16 0.00101 0.00088 -0.00062
Cl17 0.00109 -0.00075 0.00033
Cl18 0.00074 0.00023 0.00102
Cl19 0.00022 -0.00085 0.00047
Cl20 -0.00061 0.00031 0.00051
Cl21 0.00135 0.00053 0.00017
Cl22 -0.00098 -0.00032 -0.00040
Cl23 0.00101 -0.00010 0.00012
Cl24 0.00333 -0.00037 0.00139
Cl25 0.00306 -0.00122 0.00030
Cl26 0.00069 -0.00010 -0.00033
Cl27 -0.00017 0.00099 0.00100
Cl28 0.00018 -0.00030 -0.00010
Cl29 -0.00025 -0.00067 0.00073
Cl30 0.00012 0.00025 -0.00140
Cl31 0.00076 -0.00112 0.00063
Cl32 -0.00010 -0.00050 -0.00143
Cl33 0.00048 0.00057 0.00003
Cl34 -0.00069 -0.00024 -0.00094
Cl35 -0.00126 -0.00068 -0.00125
Cl36 0.00190 0.00016 -0.00180
Ca1 0.00405 0.00381 -0.00810
Ca2 -0.00071 -0.00008 0.00145
Ca3 0.00028 -0.00096 0.00156
Ca4 -0.00137 0.00123 -0.00096
Rb1 0.00434 0.00478 -0.00093
Rb2 -0.00084 0.00007 0.00020
Rb3 0.00025 -0.00100 0.00002
Rb4 -0.00030 0.00083 0.00055
Rb5 -0.00013 0.00044 0.00054
Rb6 0.00171 0.00137 0.00066
Rb7 0.00094 -0.00028 -0.00088
Rb8 0.00064 -0.00041 -0.00014
Rb9 0.00044 -0.00004 -0.00061
Rb10 -0.00062 0.00025 0.00118
Rb11 -0.00009 0.00074 0.00050
Rb12 -0.00149 -0.00172 0.00057
Sr1 0.00240 0.00438 0.00920
Sr2 -0.00010 -0.00127 0.00010
Sr3 -0.00134 0.00075 0.00057
Sr4 0.00087 -0.00117 -0.00135
Cd1 -0.00044 0.00059 0.00052
Cd2 -0.00254 -0.00205 0.00073
Cd3 -0.00104 -0.00073 0.00095
Cd4 0.00085 -0.00062 0.00020

Cl7 moved by -0.00649 -0.01352 0.00000; energy -133003.347962
Cl1 -0.00091 0.00096 -0.00088
Cl2 0.00160 -0.00090 -0.00232
Cl3 0.00006 -0.00042 0.00150
Cl4 0.00175 -0.00022 -0.00157
Cl5 0.00082 0.00043 -0.00144
Cl6 0.00053 0.00050 0.00003
Cl7 0.01735 0.01605 0.00032
Cl8 -0.00036 0.00139 0.00015
Cl9 0.00080 0.00079 0.00053
Cl10 -0.00104 -0.00199 -0.00213
Cl11 0.00003 -0.00060 -0.00039
Cl12 -0.00075 -0.00306 0.00308
Cl13 0.00029 -0.00051 -0.00051
Cl14 0.00022 -0.00071 0.00120
Cl15 -0.00121 -0.00130 -0.00089
Cl16 0.00102 0.00043 -0.00083
Cl17 0.00112 -0.00122 0.00067
Cl18 0.00174 -0.00077 0.00088
Cl19 0.00022 -0.00070 0.00054
Cl20 -0.00160 -0.00007 -0.00041
Cl21 0.00052 0.00061 0.00087
Cl22 -0.00118 -0.00017 -0.00040
Cl23 0.00102 0.00001 0.00024
Cl24 -0.00274 0.00118 -0.00212
Cl25 -0.00248 0.00181 0.00065
Cl26 -0.00319 0.00164 0.00159
Cl27 -0.00036 0.00115 0.00097
Cl28 0.00008 -0.00086 -0.00008
Cl29 -0.00025 -0.00087 0.00063
Cl30 0.00024 -0.00007 -0.00131
Cl31 -0.00029 -0.00207 0.00040
Cl32 -0.00013 -0.00063 -0.00142
Cl33 0.00101 -0.00123 0.00001
Cl34 -0.00060 -0.00066 -0.00031
Cl35 -0.00114 -0.00121 -0.00184
Cl36 0.00101 -0.00079 -0.00128
Ca1 -0.00262 -0.00419 0.00610
Ca2 -0.00083 -0.00029 0.00109
Ca3 0.00035 -0.00078 0.00192
Ca4 -0.00154 0.00103 -0.00054
Rb1 -0.00439 -0.00719 0.00102
Rb2 -0.00062 -0.00002 -0.00040
Rb3 0.00060 -0.00104 0.00074
Rb4 -0.00080 0.00087 0.00015
Rb5 -0.00052 0.00052 0.00079
Rb6 -0.00044 0.00098 0.00074
Rb7 -0.00185 -0.00067 -0.00099
Rb8 0.00038 -0.00069 -0.00048
Rb9 0.00007 -0.00034 -0.00032
Rb10 -0.00016 0.00049 0.00073
Rb11 0.00030 0.00114 0.00080
Rb12 0.00170 0.00080 0.00055
Sr1 -0.00352 -0.00253 -0.00732
Sr2 0.00036 0.00280 0.00038
Sr3 0.00100 -0.00012 -0.00017
Sr4 0.00284 -0.00211 -0.00036
Cd1 -0.00034 0.00074 0.00000
Cd2 -0.00205 0.00071 0.00044
Cd3 -0.00161 0.00175 0.00010
Cd4 0.00043 0.00220 0.00089

Cl7 moved by 0.00461 0.00009 0.01427; energy -133003.347464
Cl1 -0.00091 0.00109 -0.00006
Cl2 -0.00045 0.00609 0.00275
Cl3 -0.00024 -0.00419 0.00108
Cl4 0.00311 -0.00042 0.00581
Cl5 0.00133 0.00039 -0.00011
Cl6 -0.00255 -0.00009 0.00124
Cl7 -0.00740 -0.00249 -0.09153
Cl8 0.00320 -0.00020 0.00476
Cl9 0.00000 0.00042 0.00488
Cl10 -0.00087 0.00304 -0.00050
Cl11 0.00001 -0.00078 0.00029
Cl12 -0.00106 -0.00431 0.00080
Cl13 -0.00046 0.00004 -0.00111
Cl14 0.00017 -0.00068 0.00177
Cl15 -0.00057 -0.00017 -0.00262
Cl16 0.00102 0.00088 0.00034
Cl17 0.00105 -0.00115 0.00139
Cl18 0.00128 -0.00040 0.00049
Cl19 0.00020 -0.00101 0.00128
Cl20 -0.00089 0.00051 -0.00028
Cl21 0.00106 0.00004 0.00019
Cl22 -0.00090 -0.00025 0.00079
Cl23 0.00055 -0.00003 0.00124
Cl24 0.00627 0.00106 0.00049
Cl25 0.00242 0.00002 -0.00258
Cl26 -0.00445 0.00075 -0.00012
Cl27 -0.00024 0.00108 0.00225
Cl28 0.00022 0.00002 -0.00040
Cl29 -0.00026 -0.00051 0.00148
Cl30 0.00037 -0.00050 -0.00177
Cl31 0.00029 -0.00147 0.00039
Cl32 -0.00003 -0.00055 -0.00082
Cl33 0.00072 -0.00037 -0.00224
Cl34 -0.00065 -0.00075 0.00062
Cl35 -0.00123 -0.00062 -0.00039
Cl36 0.00129 -0.00036 -0.00174
Ca1 -0.00572 -0.00173 0.02689
Ca2 -0.00102 -0.00019 -0.00164
Ca3 0.00021 -0.00108 0.00018
Ca4 -0.00106 0.00111 -0.00392
Rb1 0.00088 -0.00038 0.00205
Rb2 -0.00037 0.00051 -0.00108
Rb3 0.00001 -0.00165 -0.00079
Rb4 -0.00080 0.00150 -0.00070
Rb5 0.00001 0.00002 -0.00018
Rb6 0.00090 0.00125 0.00330
Rb7 -0.00076 0.00016 0.00169
Rb8 0.00002 -0.00013 -0.00114
Rb9 0.00075 -0.00056 -0.00124
Rb10 -0.00003 0.00072 0.00017
Rb11 -0.00033 0.00046 -0.00010
Rb12 -0.00004 -0.00076 0.00231
Sr1 0.00901 0.00561 0.04063
Sr2 0.00012 0.00201 0.00097
Sr3 -0.00050 0.00031 0.00123
Sr4 0.00038 -0.00146 0.00002
Cd1 -0.00035 0.00092 -0.00129
Cd2 -0.00235 -0.00209 0.00137
Cd3 -0.00116 0.00241 0.00155
Cd4 0.00079 -0.00112 0.00169

Cl7 moved by -0.00461 -0.00009 -0.01427; energy -133003.347453
Cl1 -0.00092 0.00065 -0.00163
Cl2 0.00158 -0.00452 -0.00157
Cl3 -0.00138 0.00547 -0.00262
Cl4 0.00086 -0.00020 -0.00686
Cl5 0.00034 0.00034 -0.00262
Cl6 0.00322 -0.00026 -0.00189
Cl7 0.00583 0.00244 0.09188
Cl8 -0.00448 0.00124 -0.00347
Cl9 0.00185 0.00084 -0.00535
Cl10 -0.00099 -0.00422 -0.00143
Cl11 0.00005 -0.00019 -0.00123
Cl12 0.00072 0.00508 -0.00147
Cl13 -0.00002 -0.00002 0.00003
Cl14 0.00027 -0.00062 0.00059
Cl15 -0.00080 -0.00017 0.00113
Cl16 0.00101 0.00043 -0.00180
Cl17 0.00116 -0.00083 -0.00037
Cl18 0.00120 -0.00013 0.00141
Cl19 0.00024 -0.00055 -0.00027
Cl20 -0.00132 -0.00028 0.00040
Cl21 0.00082 0.00110 0.00083
Cl22 -0.00126 -0.00025 -0.00160
Cl23 0.00149 -0.00006 -0.00088
Cl24 -0.00562 -0.00022 -0.00123
Cl25 -0.00179 0.00055 0.00353
Cl26 0.00194 0.00079 0.00143
Cl27 -0.00029 0.00105 -0.00026
Cl28 0.00005 -0.00118 0.00021
Cl29 -0.00024 -0.00102 -0.00011
Cl30 -0.00001 0.00068 -0.00094
Cl31 0.00018 -0.00172 0.00065
Cl32 -0.00020 -0.00058 -0.00203
Cl33 0.00077 -0.00028 0.00228
Cl34 -0.00064 -0.00015 -0.00188
Cl35 -0.00117 -0.00128 -0.00269
Cl36 0.00162 -0.00027 -0.00135
Ca1 0.00799 0.00158 -0.03094
Ca2 -0.00052 -0.00017 0.00420
Ca3 0.00042 -0.00066 0.00330
Ca4 -0.00184 0.00115 0.00239
Rb1 -0.00053 -0.00157 -0.00204
Rb2 -0.00108 -0.00046 0.00089
Rb3 0.00084 -0.00037 0.00154
Rb4 -0.00029 0.00019 0.00140
Rb5 -0.00066 0.00094 0.00152
Rb6 0.00040 0.00106 -0.00189
Rb7 -0.00013 -0.00111 -0.00355
Rb8 0.00100 -0.00097 0.00052
Rb9 -0.00024 0.00018 0.00030
Rb10 -0.00075 0.00002 0.00173
Rb11 0.00053 0.00141 0.00140
Rb12 0.00027 -0.00015 -0.00119
Sr1 -0.00943 -0.00328 -0.03583
Sr2 0.00014 -0.00047 -0.00052
Sr3 0.00015 0.00033 -0.00080
Sr4 0.00334 -0.00182 -0.00177
Cd1 -0.00044 0.00041 0.00180
Cd2 -0.00225 0.00074 -0.00018
Cd3 -0.00148 -0.00138 -0.00047
Cd4 0.00049 0.00271 -0.00061

Cl8 moved by 0.01500 0.00000 0.00000; energy -133003.347344
Cl1 -0.00097 0.00046 -0.00111
Cl2 0.00208 -0.00452 0.00120
Cl3 -0.00080 0.00043 -0.00063
Cl4 0.00195 -0.00031 -0.00009
Cl5 -0.00068 0.00041 -0.00102
Cl6 0.00003 -0.00015 -0.00038
Cl7 -0.00003 -0.00004 0.00467
Cl8 -0.10400 0.00097 -0.00064
Cl9 0.00715 0.00053 -0.00566
Cl10 -0.00093 -0.00043 -0.00085
Cl11 -0.00006 -0.00006 -0.00071
Cl12 0.00298 0.00662 0.00146
Cl13 -0.00002 -0.00027 -0.00049
Cl14 0.00021 -0.00066 0.00119
Cl15 -0.00067 0.00028 -0.00061
Cl16 0.00101 0.00063 -0.00073
Cl17 0.00108 -0.00067 0.00046
Cl18 0.00124 -0.00029 0.00096
Cl19 0.00022 -0.00040 0.00073
Cl20 0.00059 0.00536 -0.00113
Cl21 0.00098 0.00081 0.00041
Cl22 -0.00115 -0.00025 -0.00081
Cl23 0.00180 -0.00006 0.00013
Cl24 0.00081 0.00044 -0.00031
Cl25 0.00012 0.00024 -0.00265
Cl26 0.01003 0.00121 0.00095
Cl27 0.00393 0.00139 0.00483
Cl28 0.00020 -0.00080 -0.00020
Cl29 -0.00023 -0.00116 0.00093
Cl30 0.00172 -0.00435 -0.00244
Cl31 0.00053 -0.00165 0.00057
Cl32 -0.00011 -0.00053 -0.00142
Cl33 0.00075 -0.00078 0.00006
Cl34 -0.00065 -0.00042 -0.00062
Cl35 -0.00116 -0.00146 -0.00160
Cl36 0.00146 -0.00031 -0.00153
Ca1 0.03911 -0.00308 0.01200
Ca2 0.00004 -0.00014 0.00374
Ca3 0.00032 -0.00043 0.00174
Ca4 -0.00110 0.00109 -0.00300
Rb1 0.00106 -0.00105 0.00021
Rb2 -0.00077 0.00003 -0.00010
Rb3 0.00223 -0.00102 0.00044
Rb4 0.00087 0.00103 0.00024
Rb5 -0.00036 0.00048 0.00066
Rb6 0.00184 0.00121 0.00073
Rb7 -0.00106 -0.00032 -0.00110
Rb8 0.00055 -0.00057 -0.00034
Rb9 -0.00102 -0.00007 -0.00038
Rb10 -0.00163 0.00029 0.00102
Rb11 0.00013 0.00095 0.00063
Rb12 -0.00083 -0.00043 0.00054
Sr1 -0.00073 0.00084 -0.00028
Sr2 -0.00008 -0.00298 0.00030
Sr3 -0.00064 0.00028 0.00126
Sr4 0.03614 -0.00137 -0.01273
Cd1 -0.00037 0.00024 0.00025
Cd2 -0.00227 -0.00089 0.00053
Cd3 -0.00130 0.00075 0.00052
Cd4 0.00044 0.00493 0.00018

Cl8 moved by -0.01500 0.00000 0.00000; energy -133003.347364
Cl1 -0.00087 0.00128 -0.00058
Cl2 -0.00098 0.00609 -0.00001
Cl3 -0.00083 0.00090 -0.00091
Cl4 0.00200 -0.00031 -0.00104
Cl5 0.00235 0.00032 -0.00164
Cl6 0.00067 -0.00019 -0.00027
Cl7 -0.00007 0.00053 -0.00339
Cl8 0.10240 0.00038 -0.00025
Cl9 -0.00518 0.00073 0.00512
Cl10 -0.00093 -0.00078 -0.00107
Cl11 0.00011 -0.00091 -0.00023
Cl12 -0.00332 -0.00580 -0.00212
Cl13 -0.00046 0.00029 -0.00060
Cl14 0.00023 -0.00065 0.00117
Cl15 -0.00071 -0.00062 -0.00088
Cl16 0.00102 0.00068 -0.00072
Cl17 0.00112 -0.00131 0.00054
Cl18 0.00124 -0.00025 0.00094
Cl19 0.00023 -0.00116 0.00027
Cl20 -0.00279 -0.00517 0.00124
Cl21 0.00089 0.00033 0.00063
Cl22 -0.00102 -0.00025 0.00001
Cl23 0.00023 -0.00003 0.00022
Cl24 -0.00024 0.00039 -0.00043
Cl25 0.00049 0.00034 0.00361
Cl26 -0.01252 0.00033 0.00033
Cl27 -0.00452 0.00074 -0.00293
Cl28 0.00007 -0.00036 0.00002
Cl29 -0.00026 -0.00038 0.00043
Cl30 -0.00134 0.00458 -0.00026
Cl31 -0.00006 -0.00154 0.00046
Cl32 -0.00012 -0.00059 -0.00143
Cl33 0.00074 0.00012 -0.00001
Cl34 -0.00064 -0.00048 -0.00063
Cl35 -0.00124 -0.00044 -0.00150
Cl36 0.00145 -0.00031 -0.00155
Ca1 -0.03473 0.00251 -0.01292
Ca2 -0.00153 -0.00022 -0.00118
Ca3 0.00032 -0.00131 0.00174
Ca4 -0.00184 0.00116 0.00150
Rb1 -0.00072 -0.00091 -0.00020
Rb2 -0.00069 0.00003 -0.00010
Rb3 -0.00138 -0.00102 0.00032
Rb4 -0.00197 0.00066 0.00048
Rb5 -0.00029 0.00047 0.00067
Rb6 -0.00053 0.00108 0.00069
Rb7 0.00014 -0.00060 -0.00079
Rb8 0.00047 -0.00054 -0.00029
Rb9 0.00154 -0.00029 -0.00054
Rb10 0.00086 0.00043 0.00089
Rb11 0.00007 0.00094 0.00067
Rb12 0.00105 -0.00050 0.00057
Sr1 -0.00031 0.00111 0.00223
Sr2 0.00034 0.00451 0.00017
Sr3 0.00030 0.00035 -0.00087
Sr4 -0.03499 -0.00197 0.01208
Cd1 -0.00041 0.00110 0.00026
Cd2 -0.00232 -0.00045 0.00064
Cd3 -0.00134 0.00027 0.00053
Cd4 0.00084 -0.00335 0.00092

Cl8 moved by 0.00649 0.01352 0.00000; energy -133003.347844
Cl1 -0.00111 0.00075 -0.00076
Cl2 -0.00132 0.00173 0.00014
Cl3 -0.00082 0.00062 -0.00076
Cl4 0.00196 -0.00036 -0.00040
Cl5 0.00022 -0.00061 -0.00084
Cl6 0.00024 -0.00021 -0.00037
Cl7 -0.00023 -0.00067 0.00175
Cl8 -0.04490 -0.02057 0.00473
Cl9 0.00346 -0.00057 -0.00231
Cl10 -0.00090 -0.00055 -0.00088
Cl11 0.00027 -0.00031 -0.00082
Cl12 0.00539 0.00608 0.00203
Cl13 -0.00034 0.00070 -0.00052
Cl14 0.00022 -0.00041 0.00101
Cl15 -0.00064 0.00042 -0.00063
Cl16 0.00098 0.00071 -0.00073
Cl17 0.00149 -0.00016 0.00051
Cl18 0.00121 -0.00016 0.00100
Cl19 0.00036 -0.00054 0.00074
Cl20 0.00292 0.00570 -0.00169
Cl21 0.00097 0.00071 0.00041
Cl22 -0.00112 -0.00031 -0.00056
Cl23 0.00134 -0.00014 0.00017
Cl24 0.00046 0.00033 -0.00036
Cl25 0.00015 -0.00036 -0.00079
Cl26 0.00316 0.00076 0.00068
Cl27 0.00157 0.00034 0.00272
Cl28 0.00015 -0.00066 -0.00010
Cl29 -0.00047 -0.00094 0.00057
Cl30 -0.00150 0.00028 -0.00085
Cl31 0.00028 -0.00071 0.00032
Cl32 -0.00006 -0.00009 -0.00110
Cl33 0.00071 -0.00013 -0.00004
Cl34 -0.00061 -0.00038 -0.00063
Cl35 -0.00160 -0.00041 -0.00142
Cl36 0.00147 -0.00025 -0.00157
Ca1 0.01414 0.00181 0.00339
Ca2 -0.00042 0.00029 0.00225
Ca3 0.00072 -0.00113 0.00183
Ca4 -0.00133 0.00151 -0.00173
Rb1 0.00053 -0.00137 0.00101
Rb2 -0.00074 -0.00002 -0.00010
Rb3 0.00124 0.00305 0.00178
Rb4 -0.00004 0.00767 -0.00419
Rb5 -0.00034 0.00047 0.00069
Rb6 0.00115 0.00060 -0.00064
Rb7 -0.00068 -0.00046 -0.00069
Rb8 0.00052 -0.00055 -0.00039
Rb9 -0.00020 -0.00026 -0.00075
Rb10 -0.00095 0.00032 0.00123
Rb11 0.00012 0.00098 0.00074
Rb12 -0.00033 -0.00043 0.00019
Sr1 -0.00058 0.00105 0.00060
Sr2 -0.00037 -0.00379 0.00015
Sr3 -0.00036 0.00041 0.00064
Sr4 0.01814 0.00085 -0.00660
Cd1 -0.00079 0.00008 0.00035
Cd2 -0.00232 -0.00087 0.00054
Cd3 -0.00126 0.00049 0.00057
Cd4 0.00080 -0.00034 0.00046

Cl8 moved by -0.00649 -0.01352 0.00000; energy -133003.347838
Cl1 -0.00072 0.00100 -0.00093
Cl2 0.00245 -0.00011 0.00105
Cl3 -0.00081 0.00072 -0.00079
Cl4 0.00198 -0.00025 -0.00074
Cl5 0.00145 0.00134 -0.00186
Cl6 0.00046 -0.00013 -0.00028
Cl7 0.00015 0.00115 -0.00052
Cl8 0.04386 0.02158 -0.00320
Cl9 -0.00161 0.00181 0.00189
Cl10 -0.00095 -0.00067 -0.00104
Cl11 -0.00021 -0.00067 -0.00012
Cl12 -0.00558 -0.00522 -0.00265
Cl13 -0.00016 -0.00069 -0.00056
Cl14 0.00022 -0.00089 0.00135
Cl15 -0.00073 -0.00077 -0.00085
Cl16 0.00105 0.00061 -0.00072
Cl17 0.00072 -0.00182 0.00050
Cl18 0.00126 -0.00038 0.00090
Cl19 0.00008 -0.00101 0.00026
Cl20 -0.00525 -0.00559 0.00186
Cl21 0.00090 0.00044 0.00062
Cl22 -0.00105 -0.00019 -0.00025
Cl23 0.00069 0.00005 0.00019
Cl24 0.00011 0.00050 -0.00039
Cl25 0.00044 0.00094 0.00172
Cl26 -0.00565 0.00079 0.00058
Cl27 -0.00211 0.00180 -0.00074
Cl28 0.00011 -0.00051 -0.00008
Cl29 -0.00002 -0.00060 0.00079
Cl30 0.00186 -0.00010 -0.00186
Cl31 0.00020 -0.00248 0.00072
Cl32 -0.00017 -0.00104 -0.00175
Cl33 0.00078 -0.00053 0.00008
Cl34 -0.00068 -0.00052 -0.00063
Cl35 -0.00081 -0.00147 -0.00166
Cl36 0.00144 -0.00037 -0.00151
Ca1 -0.01249 -0.00227 -0.00542
Ca2 -0.00111 -0.00066 0.00029
Ca3 -0.00009 -0.00061 0.00166
Ca4 -0.00158 0.00075 0.00022
Rb1 -0.00019 -0.00059 -0.00101
Rb2 -0.00071 0.00007 -0.00009
Rb3 -0.00038 -0.00537 -0.00121
Rb4 -0.00109 -0.00566 0.00461
Rb5 -0.00031 0.00049 0.00065
Rb6 0.00017 0.00170 0.00204
Rb7 -0.00024 -0.00047 -0.00119
Rb8 0.00050 -0.00055 -0.00023
Rb9 0.00072 -0.00012 -0.00018
Rb10 0.00017 0.00042 0.00068
Rb11 0.00009 0.00090 0.00057
Rb12 0.00055 -0.00048 0.00093
Sr1 -0.00046 0.00091 0.00136
Sr2 0.00063 0.00532 0.00031
Sr3 0.00002 0.00022 -0.00024
Sr4 -0.01476 -0.00397 0.00501
Cd1 0.00001 0.00125 0.00017
Cd2 -0.00227 -0.00046 0.00064
Cd3 -0.00138 0.00052 0.00049
Cd4 0.00048 0.00192 0.00062

Cl8 moved by 0.00461 0.00009 0.01427; energy -133003.347849
Cl1 -0.00117 0.00113 -0.00070
Cl2 0.00138 -0.00201 -0.00014
Cl3 -0.00076 0.00030 -0.00029
Cl4 0.00218 -0.00032 0.00084
Cl5 0.00053 0.00079 0.00515
Cl6 0.00022 -0.00017 0.00027
Cl7 0.00189 -0.00019 0.00542
Cl8 -0.03323 0.00474 -0.02889
Cl9 -0.00049 0.00072 -0.00190
Cl10 -0.00087 -0.00031 -0.00053
Cl11 -0.00028 -0.00081 -0.00023
Cl12 0.00222 0.00421 -0.00057
Cl13 -0.00017 -0.00006 -0.00082
Cl14 0.00020 -0.00079 0.00141
Cl15 -0.00071 -0.00001 -0.00060
Cl16 0.00100 0.00066 -0.00005
Cl17 0.00091 -0.00110 -0.00020
Cl18 0.00121 -0.00022 0.00124
Cl19 0.00042 -0.00023 0.00083
Cl20 -0.00148 0.00025 -0.00119
Cl21 0.00089 0.00039 0.00085
Cl22 -0.00130 -0.00025 0.00070
Cl23 0.00124 -0.00005 0.00058
Cl24 0.00056 0.00046 0.00011
Cl25 -0.00113 0.00024 0.00166
Cl26 0.00225 0.00075 0.00091
Cl27 0.00305 0.00129 0.00177
Cl28 0.00010 -0.00039 0.00026
Cl29 0.00003 -0.00125 0.00104
Cl30 0.00005 -0.00005 -0.00232
Cl31 0.00028 -0.00144 -0.00001
Cl32 -0.00009 -0.00035 -0.00118
Cl33 0.00078 -0.00051 0.00012
Cl34 -0.00064 -0.00044 0.00017
Cl35 -0.00093 -0.00137 -0.00240
Cl36 0.00146 -0.00035 -0.00125
Ca1 0.02756 -0.00226 0.01180
Ca2 0.00090 -0.00019 0.00073
Ca3 0.00033 -0.00069 0.00148
Ca4 -0.00279 0.00107 -0.00270
Rb1 0.00059 0.00003 -0.00061
Rb2 -0.00073 0.00002 -0.00063
Rb3 0.00109 0.00065 0.00278
Rb4 -0.00005 -0.00315 0.00451
Rb5 -0.00032 0.00049 0.00014
Rb6 0.00102 -0.00025 -0.00023
Rb7 -0.00076 -0.00002 -0.00114
Rb8 0.00051 -0.00077 -0.00094
Rb9 -0.00014 -0.00044 0.00013
Rb10 -0.00077 0.00069 0.00151
Rb11 0.00011 0.00110 0.00002
Rb12 -0.00019 -0.00079 0.00044
Sr1 -0.00088 0.00078 -0.00154
Sr2 0.00008 -0.00054 0.00122
Sr3 0.00002 0.00033 -0.00129
Sr4 -0.00184 -0.00181 0.00331
Cd1 -0.00039 0.00061 -0.00009
Cd2 -0.00230 -0.00072 -0.00009
Cd3 -0.00131 0.00061 -0.00014
Cd4 0.00063 0.00196 0.00129

Cl8 moved by -0.00461 -0.00009 -0.01427; energy -133003.347835
Cl1 -0.00065 0.00062 -0.00099
Cl2 -0.00027 0.00362 0.00132
Cl3 -0.00087 0.00103 -0.00126
Cl4 0.00177 -0.00029 -0.00198
Cl5 0.00115 -0.00008 -0.00811
Cl6 0.00048 -0.00017 -0.00092
Cl7 -0.00189 0.00066 -0.00406
Cl8 0.03060 -0.00372 0.03059
Cl9 0.00232 0.00054 0.00150
Cl10 -0.00099 -0.00090 -0.00139
Cl11 0.00034 -0.00016 -0.00071
Cl12 -0.00255 -0.00343 -0.00013
Cl13 -0.00032 0.00008 -0.00027
Cl14 0.00024 -0.00052 0.00095
Cl15 -0.00067 -0.00033 -0.00089
Cl16 0.00103 0.00065 -0.00141
Cl17 0.00130 -0.00087 0.00122
Cl18 0.00127 -0.00032 0.00067
Cl19 0.00002 -0.00133 0.00017
Cl20 -0.00072 0.00001 0.00129
Cl21 0.00098 0.00075 0.00018
Cl22 -0.00086 -0.00024 -0.00152
Cl23 0.00079 -0.00005 -0.00022
Cl24 0.00001 0.00038 -0.00085
Cl25 0.00169 0.00034 -0.00071
Cl26 -0.00468 0.00081 0.00036
Cl27 -0.00365 0.00084 0.00019
Cl28 0.00017 -0.00077 -0.00044
Cl29 -0.00053 -0.00029 0.00032
Cl30 0.00032 0.00021 -0.00040
Cl31 0.00019 -0.00175 0.00104
Cl32 -0.00014 -0.00078 -0.00168
Cl33 0.00071 -0.00015 -0.00009
Cl34 -0.00065 -0.00045 -0.00143
Cl35 -0.00147 -0.00052 -0.00068
Cl36 0.00145 -0.00027 -0.00183
Ca1 -0.02493 0.00186 -0.01378
Ca2 -0.00246 -0.00018 0.00181
Ca3 0.00031 -0.00105 0.00200
Ca4 -0.00010 0.00119 0.00119
Rb1 -0.00024 -0.00197 0.00062
Rb2 -0.00072 0.00003 0.00044
Rb3 -0.00023 -0.00279 -0.00207
Rb4 -0.00103 0.00504 -0.00391
Rb5 -0.00033 0.00046 0.00119
Rb6 0.00030 0.00252 0.00164
Rb7 -0.00016 -0.00090 -0.00073
Rb8 0.00051 -0.00032 0.00032
Rb9 0.00065 0.00007 -0.00107
Rb10 0.00000 0.00005 0.00040
Rb11 0.00010 0.00079 0.00129
Rb12 0.00041 -0.00013 0.00069
Sr1 -0.00016 0.00117 0.00348
Sr2 0.00018 0.00206 -0.00076
Sr3 -0.00036 0.00030 0.00169
Sr4 0.00575 -0.00147 -0.00515
Cd1 -0.00039 0.00072 0.00060
Cd2 -0.00229 -0.00062 0.00127
Cd3 -0.00133 0.00041 0.00120
Cd4 0.00065 -0.00037 -0.00021

Cl9 moved by 0.01500 0.00000 0.00000; energy -133003.347932
Cl1 -0.00168 0.00194 -0.00030
Cl2 0.00001 0.00215 -0.00005
Cl3 -0.00082 0.00070 -0.00080
Cl4 0.00231 -0.00032 -0.00058
Cl5 0.00497 0.00052 0.00064
Cl6 0.00032 -0.00018 -0.00054
Cl7 0.00011 0.00030 -0.00040
Cl8 0.00549 0.00036 -0.00273
Cl9 -0.02715 -0.00189 0.00105
Cl10 -0.00092 -0.00064 -0.00099
Cl11 -0.00069 -0.00171 0.00018
Cl12 -0.00082 -0.00051 -0.00092
Cl13 -0.00035 -0.00008 -0.00046
Cl14 0.00025 -0.00074 0.00113
Cl15 -0.00070 -0.00021 -0.00075
Cl16 0.00103 0.00073 -0.00077
Cl17 0.00126 -0.00138 0.00045
Cl18 0.00124 -0.00029 0.00095
Cl19 0.00059 -0.00088 0.00033
Cl20 -0.00070 0.00016 0.00014
Cl21 0.00094 0.00061 0.00054
Cl22 -0.00087 -0.00023 0.00068
Cl23 0.00180 -0.00009 -0.00267
Cl24 0.00024 0.00043 -0.00016
Cl25 0.00054 0.00030 0.00049
Cl26 -0.00042 0.00060 0.00350
Cl27 0.00491 0.00098 0.00075
Cl28 0.00013 -0.00062 -0.00007
Cl29 0.00024 -0.00066 0.00044
Cl30 0.00054 0.00006 -0.00123
Cl31 0.00030 -0.00125 0.00081
Cl32 -0.00021 -0.00022 -0.00165
Cl33 0.00075 -0.00026 -0.00001
Cl34 -0.00066 -0.00052 -0.00063
Cl35 -0.00121 -0.00103 -0.00149
Cl36 0.00146 -0.00033 -0.00156
Ca1 0.00717 0.00038 -0.01169
Ca2 0.00523 0.00014 0.01256
Ca3 0.00019 -0.00137 0.00195
Ca4 -0.00416 0.00123 0.00032
Rb1 0.00009 -0.00109 0.00007
Rb2 -0.00063 0.00022 0.00006
Rb3 -0.00068 -0.00246 0.00040
Rb4 -0.00175 0.00246 0.00022
Rb5 -0.00023 0.00030 0.00084
Rb6 0.00057 0.00131 0.00083
Rb7 -0.00032 -0.00031 -0.00108
Rb8 0.00040 -0.00075 -0.00041
Rb9 0.00289 -0.00274 -0.00040
Rb10 0.00345 0.00441 0.00058
Rb11 0.00000 0.00109 0.00056
Rb12 0.00018 -0.00064 0.00040
Sr1 -0.00046 0.00100 0.00122
Sr2 0.00020 0.00110 0.00000
Sr3 -0.00008 0.00032 -0.00005
Sr4 -0.00095 -0.00175 -0.00170
Cd1 -0.00032 0.00118 0.00048
Cd2 -0.00230 -0.00067 0.00062
Cd3 -0.00132 0.00051 0.00054
Cd4 0.00060 0.00029 0.00034

Cl9 moved by -0.01500 0.00000 0.00000; energy -133003.347906
Cl1 -0.00014 -0.00018 -0.00138
Cl2 0.00112 -0.00052 0.00123
Cl3 -0.00081 0.00063 -0.00075
Cl4 0.00164 -0.00029 -0.00056
Cl5 -0.00336 0.00020 -0.00343
Cl6 0.00038 -0.00016 -0.00012
Cl7 -0.00017 0.00018 0.00164
Cl8 -0.00685 0.00066 0.00421
Cl9 0.02858 0.00310 -0.00153
Cl10 -0.00093 -0.00057 -0.00093
Cl11 0.00075 0.00072 -0.00111
Cl12 0.00048 0.00124 0.00022
Cl13 -0.00014 0.00009 -0.00063
Cl14 0.00019 -0.00057 0.00123
Cl15 -0.00067 -0.00014 -0.00074
Cl16 0.00100 0.00058 -0.00069
Cl17 0.00095 -0.00060 0.00055
Cl18 0.00124 -0.00025 0.00095
Cl19 -0.00015 -0.00068 0.00068
Cl20 -0.00151 0.00007 -0.00003
Cl21 0.00093 0.00053 0.00049
Cl22 -0.00129 -0.00026 -0.00147
Cl23 0.00023 -0.00001 0.00299
Cl24 0.00033 0.00041 -0.00059
Cl25 0.00004 0.00028 0.00046
Cl26 -0.00207 0.00094 -0.00220
Cl27 -0.00527 0.00115 0.00122
Cl28 0.00014 -0.00054 -0.00011
Cl29 -0.00074 -0.00088 0.00092
Cl30 -0.00018 0.00013 -0.00148
Cl31 0.00017 -0.00194 0.00023
Cl32 -0.00003 -0.00091 -0.00120
Cl33 0.00074 -0.00040 0.00005
Cl34 -0.00063 -0.00038 -0.00063
Cl35 -0.00119 -0.00086 -0.00160
Cl36 0.00145 -0.00030 -0.00152
Ca1 -0.00553 -0.00068 0.00966
Ca2 -0.00663 -0.00051 -0.01003
Ca3 0.00044 -0.00038 0.00153
Ca4 0.00126 0.00103 -0.00180
Rb1 0.00025 -0.00085 -0.00007
Rb2 -0.00082 -0.00017 -0.00026
Rb3 0.00152 0.00043 0.00036
Rb4 0.00064 -0.00077 0.00049
Rb5 -0.00042 0.00066 0.00049
Rb6 0.00074 0.00097 0.00057
Rb7 -0.00060 -0.00062 -0.00080
Rb8 0.00062 -0.00034 -0.00022
Rb9 -0.00231 0.00223 -0.00053
Rb10 -0.00413 -0.00347 0.00130
Rb11 0.00021 0.00079 0.00074
Rb12 0.00005 -0.00028 0.00072
Sr1 -0.00058 0.00095 0.00074
Sr2 0.00006 0.00044 0.00046
Sr3 -0.00025 0.00031 0.00044
Sr4 0.00466 -0.00153 -0.00003
Cd1 -0.00046 0.00016 0.00004
Cd2 -0.00229 -0.00066 0.00056
Cd3 -0.00133 0.00051 0.00051
Cd4 0.00068 0.00128 0.00075

Cl9 moved by 0.00649 0.01352 0.00000; energy -133003.347949
Cl1 -0.00054 0.00416 0.00253
Cl2 0.00114 0.00449 -0.00243
Cl3 -0.00082 0.00073 -0.00084
Cl4 0.00213 -0.00039 -0.00059
Cl5 0.00283 -0.00044 -0.00040
Cl6 0.00034 -0.00024 -0.00043
Cl7 0.00008 0.00009 -0.00004
Cl8 0.00197 -0.00069 -0.00069
Cl9 -0.01372 -0.02103 0.00176
Cl10 -0.00093 -0.00060 -0.00095
Cl11 -0.00102 0.00178 -0.00332
Cl12 -0.00130 0.00180 0.00241
Cl13 -0.00080 0.00039 -0.00064
Cl14 -0.00034 -0.00023 0.00121
Cl15 -0.00069 0.00004 -0.00050
Cl16 0.00108 0.00096 -0.00049
Cl17 0.00072 -0.00025 0.00062
Cl18 0.00124 -0.00022 0.00092
Cl19 0.00022 -0.00069 0.00056
Cl20 -0.00098 0.00028 -0.00001
Cl21 0.00093 0.00062 0.00056
Cl22 -0.00097 -0.00041 0.00013
Cl23 0.00135 -0.00107 -0.00108
Cl24 0.00027 0.00036 -0.00031
Cl25 0.00038 0.00022 0.00047
Cl26 -0.00116 -0.00029 0.00158
Cl27 0.00186 0.00015 0.00091
Cl28 0.00012 -0.00058 -0.00015
Cl29 0.00020 -0.00060 0.00035
Cl30 0.00044 0.00019 -0.00120
Cl31 0.00087 -0.00073 0.00098
Cl32 0.00029 0.00029 -0.00171
Cl33 0.00081 -0.00006 -0.00039
Cl34 -0.00062 -0.00019 -0.00106
Cl35 -0.00102 -0.00016 -0.00144
Cl36 0.00145 -0.00026 -0.00157
Ca1 0.00396 0.00349 -0.00724
Ca2 0.00216 0.00325 0.00721
Ca3 -0.00003 -0.00283 0.00174
Ca4 -0.00270 0.00153 -0.00032
Rb1 -0.00002 -0.00105 0.00019
Rb2 -0.00045 0.00010 -0.00029
Rb3 -0.00150 -0.00238 0.00038
Rb4 0.00055 0.00078 0.00032
Rb5 -0.00051 0.00041 0.00102
Rb6 0.00085 0.00118 0.00057
Rb7 -0.00025 -0.00038 -0.00071
Rb8 0.00022 -0.00069 -0.00051
Rb9 -0.00065 0.00322 -0.00054
Rb10 0.00509 0.00816 0.00017
Rb11 0.00025 0.00102 0.00084
Rb12 -0.00010 -0.00053 0.00027
Sr1 -0.00049 0.00108 0.00115
Sr2 0.00041 -0.00059 0.00004
Sr3 -0.00012 0.00041 0.00010
Sr4 0.00073 -0.00135 -0.00129
Cd1 -0.00013 -0.00077 0.00034
Cd2 -0.00224 -0.00077 0.00036
Cd3 -0.00125 0.00042 0.00091
Cd4 0.00039 -0.00116 0.00054

Cl9 moved by -0.00649 -0.01352 0.00000; energy -133003.347924
Cl1 -0.00129 -0.00246 -0.00429
Cl2 -0.00003 -0.00293 0.00368
Cl3 -0.00081 0.00060 -0.00071
Cl4 0.00182 -0.00023 -0.00055
Cl5 -0.00115 0.00117 -0.00234
Cl6 0.00036 -0.00010 -0.00022
Cl7 -0.00014 0.00039 0.00128
Cl8 -0.00318 0.00173 0.00207
Cl9 0.01490 0.02172 -0.00217
Cl10 -0.00093 -0.00061 -0.00098
Cl11 0.00106 -0.00274 0.00234
Cl12 0.00093 -0.00105 -0.00307
Cl13 0.00032 -0.00038 -0.00045
Cl14 0.00078 -0.00107 0.00115
Cl15 -0.00069 -0.00039 -0.00099
Cl16 0.00095 0.00035 -0.00097
Cl17 0.00148 -0.00173 0.00038
Cl18 0.00124 -0.00032 0.00098
Cl19 0.00022 -0.00086 0.00044
Cl20 -0.00124 -0.00004 0.00012
Cl21 0.00094 0.00052 0.00048
Cl22 -0.00119 -0.00009 -0.00091
Cl23 0.00066 0.00096 0.00144
Cl24 0.00031 0.00048 -0.00044
Cl25 0.00020 0.00035 0.00048
Cl26 -0.00134 0.00183 -0.00033
Cl27 -0.00238 0.00197 0.00106
Cl28 0.00014 -0.00058 -0.00003
Cl29 -0.00069 -0.00094 0.00100
Cl30 -0.00007 -0.00001 -0.00151
Cl31 -0.00040 -0.00246 0.00006
Cl32 -0.00053 -0.00141 -0.00115
Cl33 0.00068 -0.00061 0.00044
Cl34 -0.00066 -0.00070 -0.00020
Cl35 -0.00138 -0.00173 -0.00165
Cl36 0.00146 -0.00036 -0.00152
Ca1 -0.00237 -0.00370 0.00504
Ca2 -0.00362 -0.00354 -0.00450
Ca3 0.00066 0.00109 0.00175
Ca4 -0.00021 0.00073 -0.00119
Rb1 0.00036 -0.00090 -0.00019
Rb2 -0.00100 -0.00005 0.00009
Rb3 0.00236 0.00034 0.00038
Rb4 -0.00165 0.00093 0.00038
Rb5 -0.00015 0.00055 0.00031
Rb6 0.00047 0.00111 0.00083
Rb7 -0.00067 -0.00055 -0.00116
Rb8 0.00081 -0.00041 -0.00011
Rb9 0.00127 -0.00370 -0.00040
Rb10 -0.00543 -0.00684 0.00168
Rb11 -0.00005 0.00087 0.00047
Rb12 0.00033 -0.00039 0.00085
Sr1 -0.00055 0.00087 0.00081
Sr2 -0.00014 0.00212 0.00042
Sr3 -0.00022 0.00022 0.00029
Sr4 0.00298 -0.00193 -0.00042
Cd1 -0.00065 0.00210 0.00019
Cd2 -0.00235 -0.00057 0.00082
Cd3 -0.00139 0.00059 0.00014
Cd4 0.00089 0.00275 0.00054

Cl9 moved by 0.00461 0.00009 0.01427; energy -133003.347443
Cl1 -0.00055 0.00646 0.00091
Cl2 -0.00038 -0.00420 0.00157
Cl3 -0.00082 0.00048 0.00003
Cl4 0.00214 -0.00032 0.00070
Cl5 0.00641 0.00057 -0.00086
Cl6 -0.00002 -0.00015 0.00081
Cl7 -0.00108 0.00001 0.00581
Cl8 -0.00382 0.00070 -0.00045
Cl9 -0.00563 0.00132 -0.09393
Cl10 -0.00093 -0.00047 -0.00024
Cl11 0.00051 -0.00650 0.00153
Cl12 -0.00141 0.00503 0.00171
Cl13 -0.00010 -0.00011 -0.00063
Cl14 0.00037 -0.00073 0.00102
Cl15 -0.00075 0.00012 0.00028
Cl16 0.00100 0.00093 0.00027
Cl17 0.00125 -0.00122 -0.00144
Cl18 0.00124 -0.00030 0.00157
Cl19 0.00025 -0.00017 0.00016
Cl20 -0.00091 -0.00020 -0.00020
Cl21 0.00093 0.00077 0.00127
Cl22 0.00026 -0.00016 0.00575
Cl23 -0.00369 -0.00004 0.00340
Cl24 0.00062 0.00044 0.00094
Cl25 0.00021 0.00031 0.00173
Cl26 0.00368 0.00034 0.00593
Cl27 0.00134 0.00101 -0.00172
Cl28 0.00016 -0.00080 0.00069
Cl29 -0.00022 -0.00114 0.00025
Cl30 0.00032 0.00068 -0.00152
Cl31 0.00015 -0.00161 0.00003
Cl32 -0.00020 -0.00049 -0.00191
Cl33 0.00073 -0.00053 0.00129
Cl34 -0.00066 -0.00076 0.00070
Cl35 -0.00117 -0.00105 -0.00351
Cl36 0.00145 -0.00032 -0.00093
Ca1 -0.00520 -0.00129 0.02693
Ca2 0.00881 0.00068 0.03848
Ca3 0.00031 -0.00267 0.00264
Ca4 -0.00146 0.00111 0.00076
Rb1 0.00051 -0.00064 -0.00074
Rb2 -0.00034 -0.00055 -0.00108
Rb3 0.00014 -0.00141 0.00256
Rb4 -0.00114 0.00142 0.00243
Rb5 0.00005 0.00103 -0.00027
Rb6 0.00108 0.00078 -0.00015
Rb7 -0.00065 0.00027 -0.00214
Rb8 0.00003 -0.00107 -0.00105
Rb9 0.00099 -0.00082 0.00204
Rb10 0.00061 0.00123 0.00332
Rb11 -0.00035 0.00142 -0.00020
Rb12 -0.00027 -0.00113 -0.00045
Sr1 -0.00051 0.00081 -0.00203
Sr2 0.00012 -0.00076 0.00107
Sr3 -0.00002 0.00036 -0.00300
Sr4 0.00014 -0.00179 -0.00018
Cd1 -0.00040 0.00271 0.00103
Cd2 -0.00224 -0.00082 -0.00096
Cd3 -0.00136 0.00073 -0.00117
Cd4 0.00045 0.00246 0.00112

Cl9 moved by -0.00461 -0.00009 -0.01427; energy -133003.347432
Cl1 -0.00128 -0.00477 -0.00260
Cl2 0.00149 0.00579 -0.00040
Cl3 -0.00081 0.00084 -0.00158
Cl4 0.00180 -0.00029 -0.00184
Cl5 -0.00481 0.00016 -0.00187
Cl6 0.00073 -0.00019 -0.00146
Cl7 0.00100 0.00047 -0.00450
Cl8 0.00264 0.00031 0.00177
Cl9 0.00904 0.00016 0.09486
Cl10 -0.00092 -0.00073 -0.00169
Cl11 -0.00046 0.00559 -0.00248
Cl12 0.00104 -0.00424 -0.00240
Cl13 -0.00039 0.00013 -0.00047
Cl14 0.00007 -0.00057 0.00135
Cl15 -0.00062 -0.00047 -0.00179
Cl16 0.00103 0.00039 -0.00172
Cl17 0.00096 -0.00075 0.00246
Cl18 0.00124 -0.00024 0.00033
Cl19 0.00019 -0.00139 0.00085
Cl20 -0.00131 0.00044 0.00030
Cl21 0.00094 0.00036 -0.00024
Cl22 -0.00245 -0.00034 -0.00665
Cl23 0.00579 -0.00005 -0.00307
Cl24 -0.00004 0.00040 -0.00169
Cl25 0.00037 0.00027 -0.00080
Cl26 -0.00607 0.00119 -0.00453
Cl27 -0.00191 0.00112 0.00369
Cl28 0.00010 -0.00036 -0.00087
Cl29 -0.00028 -0.00039 0.00112
Cl30 0.00004 -0.00050 -0.00120
Cl31 0.00031 -0.00159 0.00099
Cl32 -0.00003 -0.00064 -0.00093
Cl33 0.00076 -0.00014 -0.00126
Cl34 -0.00063 -0.00014 -0.00196
Cl35 -0.00123 -0.00084 0.00042
Cl36 0.00146 -0.00030 -0.00216
Ca1 0.00599 0.00088 -0.02714
Ca2 -0.01118 -0.00113 -0.03910
Ca3 0.00032 0.00094 0.00083
Ca4 -0.00144 0.00115 -0.00230
Rb1 -0.00017 -0.00130 0.00075
Rb2 -0.00112 0.00061 0.00088
Rb3 0.00069 -0.00064 -0.00181
Rb4 0.00002 0.00029 -0.00174
Rb5 -0.00071 -0.00008 0.00160
Rb6 0.00024 0.00149 0.00156
Rb7 -0.00027 -0.00118 0.00027
Rb8 0.00100 -0.00002 0.00043
Rb9 -0.00047 0.00041 -0.00299
Rb10 -0.00139 -0.00048 -0.00143
Rb11 0.00056 0.00046 0.00150
Rb12 0.00050 0.00021 0.00158
Sr1 -0.00054 0.00114 0.00398
Sr2 0.00015 0.00229 -0.00059
Sr3 -0.00033 0.00027 0.00342
Sr4 0.00354 -0.00150 -0.00150
Cd1 -0.00038 -0.00139 -0.00053
Cd2 -0.00236 -0.00051 0.00214
Cd3 -0.00128 0.00028 0.00223
Cd4 0.00083 -0.00088 -0.00002

Cl10 moved by 0.01500 0.00000 0.00000; energy -133003.348020
Cl1 -0.00091 0.00084 -0.00087
Cl2 0.00056 0.00082 0.00063
Cl3 -0.00030 0.00050 -0.00089
Cl4 0.00140 -0.00133 0.00029
Cl5 0.00089 0.00033 -0.00128
Cl6 0.00170 0.00241 -0.00072
Cl7 -0.00042 0.00056 0.00082
Cl8 -0.00061 0.00054 0.00075
Cl9 0.00093 0.00063 -0.00021
Cl10 -0.01348 0.00162 -0.00008
Cl11 0.00038 -0.00048 -0.00048
Cl12 -0.00040 0.00032 -0.00032
Cl13 -0.00030 -0.00015 -0.00039
Cl14 0.00023 -0.00041 0.00140
Cl15 -0.00169 0.00097 -0.00248
Cl16 -0.00010 0.00004 -0.00142
Cl17 0.00111 -0.00100 0.00050
Cl18 0.00655 -0.00483 0.00206
Cl19 0.00021 -0.00087 0.00055
Cl20 -0.00111 0.00022 0.00001
Cl21 0.00082 0.00047 0.00059
Cl22 -0.00067 -0.00047 -0.00032
Cl23 0.00096 0.00018 -0.00005
Cl24 0.00181 -0.00203 -0.00095
Cl25 0.00069 0.00052 0.00059
Cl26 -0.00127 0.00067 0.00048
Cl27 -0.00029 0.00108 0.00103
Cl28 0.00124 -0.00052 -0.00016
Cl29 -0.00055 -0.00070 0.00069
Cl30 0.00048 0.00009 -0.00127
Cl31 0.00032 -0.00157 0.00047
Cl32 -0.00010 -0.00063 -0.00148
Cl33 0.00122 -0.00027 0.00007
Cl34 -0.00009 -0.00061 -0.00074
Cl35 -0.00121 -0.00094 -0.00150
Cl36 0.00524 0.00296 -0.00130
Ca1 0.00096 -0.00012 -0.00116
Ca2 -0.00109 -0.00018 0.00121
Ca3 0.00059 -0.00094 0.00185
Ca4 -0.00103 0.00107 -0.00110
Rb1 0.00010 -0.00137 0.00010
Rb2 -0.00065 -0.00049 -0.00016
Rb3 0.00040 -0.00101 0.00037
Rb4 -0.00054 0.00085 0.00026
Rb5 0.00141 0.00063 0.00006
Rb6 0.00085 0.00111 -0.00036
Rb7 -0.00037 0.00012 -0.00103
Rb8 0.00043 -0.00021 -0.00023
Rb9 0.00028 -0.00020 -0.00048
Rb10 -0.00039 0.00038 0.00102
Rb11 0.00081 0.00090 0.00048
Rb12 -0.00087 -0.00060 0.00213
Sr1 0.00172 0.00040 0.00102
Sr2 0.00037 0.00083 0.00052
Sr3 -0.00243 0.00037 -0.00017
Sr4 0.00164 -0.00175 -0.00096
Cd1 -0.00069 0.00072 0.00034
Cd2 -0.00058 -0.00085 0.00073
Cd3 -0.00461 0.00053 0.00108
Cd4 0.00047 0.00083 0.00049

Cl10 moved by -0.01500 0.00000 0.00000; energy -133003.348047
Cl1 -0.00092 0.00090 -0.00082
Cl2 0.00055 0.00079 0.00056
Cl3 -0.00133 0.00084 -0.00066
Cl4 0.00254 0.00072 -0.00144
Cl5 0.00078 0.00039 -0.00145
Cl6 -0.00101 -0.00279 0.00008
Cl7 0.00035 -0.00007 0.00045
Cl8 -0.00061 0.00048 0.00063
Cl9 0.00091 0.00063 -0.00020
Cl10 0.01173 -0.00286 -0.00205
Cl11 -0.00033 -0.00050 -0.00045
Cl12 0.00006 0.00043 -0.00037
Cl13 -0.00019 0.00017 -0.00070
Cl14 0.00021 -0.00089 0.00096
Cl15 0.00029 -0.00134 0.00104
Cl16 0.00214 0.00125 -0.00009
Cl17 0.00110 -0.00098 0.00051
Cl18 -0.00412 0.00440 -0.00018
Cl19 0.00024 -0.00069 0.00046
Cl20 -0.00111 0.00001 0.00010
Cl21 0.00105 0.00067 0.00044
Cl22 -0.00149 -0.00003 -0.00048
Cl23 0.00107 -0.00027 0.00041
Cl24 -0.00123 0.00283 0.00020
Cl25 -0.00011 0.00005 0.00035
Cl26 -0.00121 0.00088 0.00079
Cl27 -0.00024 0.00105 0.00094
Cl28 -0.00097 -0.00063 -0.00002
Cl29 0.00006 -0.00083 0.00067
Cl30 -0.00011 0.00009 -0.00145
Cl31 0.00015 -0.00162 0.00057
Cl32 -0.00013 -0.00049 -0.00137
Cl33 0.00027 -0.00039 -0.00002
Cl34 -0.00120 -0.00028 -0.00052
Cl35 -0.00119 -0.00095 -0.00159
Cl36 -0.00231 -0.00353 -0.00178
Ca1 0.00055 -0.00018 -0.00094
Ca2 -0.00044 -0.00018 0.00133
Ca3 0.00004 -0.00080 0.00165
Ca4 -0.00188 0.00119 -0.00040
Rb1 0.00025 -0.00057 -0.00009
Rb2 -0.00080 0.00054 -0.00004
Rb3 0.00045 -0.00103 0.00039
Rb4 -0.00055 0.00084 0.00044
Rb5 -0.00219 0.00032 0.00141
Rb6 0.00043 0.00117 0.00172
Rb7 -0.00054 -0.00104 -0.00084
Rb8 0.00059 -0.00089 -0.00039
Rb9 0.00023 -0.00018 -0.00046
Rb10 -0.00039 0.00036 0.00089
Rb11 -0.00050 0.00098 0.00091
Rb12 0.00110 -0.00032 -0.00100
Sr1 -0.00278 0.00176 0.00096
Sr2 -0.00011 0.00070 -0.00006
Sr3 0.00209 0.00027 0.00057
Sr4 0.00207 -0.00153 -0.00075
Cd1 -0.00009 0.00061 0.00017
Cd2 -0.00401 -0.00075 0.00047
Cd3 0.00196 0.00048 -0.00002
Cd4 0.00082 0.00075 0.00059

Cl10 moved by 0.00649 0.01352 0.00000; energy -133003.347455
Cl1 -0.00081 0.00178 -0.00050
Cl2 0.00053 0.00157 0.00076
Cl3 -0.00061 0.00802 -0.00090
Cl4 0.00077 0.00192 -0.00483
Cl5 0.00054 0.00038 -0.00169
Cl6 0.00486 0.00332 -0.00144
Cl7 0.00014 0.00160 0.00402
Cl8 -0.00045 0.00051 0.00094
Cl9 0.00090 0.00065 -0.00008
Cl10 -0.00438 -0.09651 0.00210
Cl11 0.00018 -0.00103 -0.00052
Cl12 -0.00034 -0.00064 -0.00027
Cl13 -0.00070 -0.00005 -0.00067
Cl14 0.00073 -0.00062 0.00147
Cl15 0.00117 0.00379 -0.01269
Cl16 -0.00091 0.00551 0.00991
Cl17 0.00106 -0.00098 0.00011
Cl18 -0.00724 0.00127 -0.00001
Cl19 0.00026 0.00011 0.00031
Cl20 -0.00111 0.00091 -0.00019
Cl21 0.00095 0.00134 0.00059
Cl22 -0.00098 -0.00022 -0.00091
Cl23 0.00136 0.00008 -0.00033
Cl24 -0.00275 0.00099 0.00051
Cl25 0.00061 0.00047 0.00107
Cl26 -0.00149 0.00079 0.00093
Cl27 -0.00022 0.00108 0.00076
Cl28 0.00053 -0.00275 -0.00006
Cl29 -0.00030 -0.00184 0.00061
Cl30 0.00035 -0.00041 -0.00126
Cl31 0.00059 -0.00166 0.00022
Cl32 -0.00061 -0.00064 -0.00106
Cl33 0.00080 -0.00014 -0.00079
Cl34 -0.00034 -0.00046 -0.00002
Cl35 -0.00114 -0.00098 -0.00118
Cl36 0.01164 0.00420 -0.00098
Ca1 0.00115 0.00001 -0.00274
Ca2 -0.00090 -0.00042 0.00172
Ca3 -0.00018 -0.00029 -0.00086
Ca4 -0.00182 0.00117 0.00129
Rb1 -0.00064 -0.00281 0.00005
Rb2 -0.00127 -0.00176 -0.00007
Rb3 0.00042 -0.00132 0.00039
Rb4 -0.00054 0.00115 0.00032
Rb5 0.00007 0.00290 0.00102
Rb6 0.00028 0.00325 -0.00022
Rb7 0.00005 -0.00177 -0.00103
Rb8 0.00143 -0.00201 -0.00024
Rb9 0.00023 -0.00047 -0.00048
Rb10 -0.00040 0.00069 0.00101
Rb11 0.00097 0.00313 0.00089
Rb12 -0.00016 0.00120 0.00076
Sr1 0.00016 0.03003 0.00314
Sr2 0.00068 0.00102 0.00251
Sr3 -0.00134 -0.00002 -0.00004
Sr4 0.00182 -0.00186 -0.00131
Cd1 -0.00047 0.00053 0.00007
Cd2 -0.00118 0.03587 -0.00140
Cd3 -0.00245 -0.00038 0.00044
Cd4 0.00054 0.00075 0.00084

Cl10 moved by -0.00649 -0.01352 0.00000; energy -133003.347488
Cl1 -0.00102 -0.00003 -0.00119
Cl2 0.00059 0.00005 0.00043
Cl3 -0.00102 -0.00676 -0.00064
Cl4 0.00320 -0.00252 0.00371
Cl5 0.00114 0.00034 -0.00104
Cl6 -0.00423 -0.00372 0.00081
Cl7 -0.00020 -0.00112 -0.00279
Cl8 -0.00077 0.00051 0.00043
Cl9 0.00095 0.00061 -0.00034
Cl10 0.00246 0.09444 -0.00366
Cl11 -0.00013 0.00005 -0.00042
Cl12 0.00000 0.00138 -0.00041
Cl13 0.00021 0.00006 -0.00042
Cl14 -0.00029 -0.00069 0.00088
Cl15 -0.00252 -0.00410 0.01100
Cl16 0.00290 -0.00415 -0.01119
Cl17 0.00115 -0.00100 0.00090
Cl18 0.00969 -0.00184 0.00191
Cl19 0.00019 -0.00166 0.00070
Cl20 -0.00110 -0.00068 0.00030
Cl21 0.00091 -0.00028 0.00045
Cl22 -0.00118 -0.00027 0.00010
Cl23 0.00068 -0.00017 0.00069
Cl24 0.00332 -0.00012 -0.00126
Cl25 -0.00003 0.00011 -0.00013
Cl26 -0.00100 0.00076 0.00034
Cl27 -0.00031 0.00106 0.00121
Cl28 -0.00026 0.00158 -0.00011
Cl29 -0.00020 0.00030 0.00074
Cl30 0.00002 0.00059 -0.00146
Cl31 -0.00012 -0.00154 0.00082
Cl32 0.00037 -0.00048 -0.00179
Cl33 0.00069 -0.00053 0.00083
Cl34 -0.00094 -0.00045 -0.00122
Cl35 -0.00126 -0.00091 -0.00191
Cl36 -0.00853 -0.00474 -0.00209
Ca1 0.00036 -0.00032 0.00066
Ca2 -0.00063 0.00005 0.00082
Ca3 0.00081 -0.00144 0.00434
Ca4 -0.00109 0.00108 -0.00280
Rb1 0.00099 0.00086 -0.00004
Rb2 -0.00018 0.00181 -0.00014
Rb3 0.00043 -0.00071 0.00037
Rb4 -0.00056 0.00055 0.00039
Rb5 -0.00076 -0.00194 0.00034
Rb6 0.00101 -0.00097 0.00159
Rb7 -0.00097 0.00085 -0.00085
Rb8 -0.00041 0.00091 -0.00038
Rb9 0.00028 0.00009 -0.00045
Rb10 -0.00038 0.00005 0.00090
Rb11 -0.00071 -0.00124 0.00046
Rb12 0.00040 -0.00212 0.00034
Sr1 -0.00102 -0.03031 -0.00138
Sr2 -0.00041 0.00052 -0.00204
Sr3 0.00103 0.00065 0.00044
Sr4 0.00188 -0.00142 -0.00040
Cd1 -0.00031 0.00081 0.00045
Cd2 -0.00362 -0.03414 0.00236
Cd3 -0.00022 0.00144 0.00062
Cd4 0.00074 0.00084 0.00024

Cl10 moved by 0.00461 0.00009 0.01427; energy -133003.348007
Cl1 -0.00086 0.00117 -0.00044
Cl2 0.00056 0.00094 0.00091
Cl3 -0.00055 0.00098 -0.00125
Cl4 0.00228 -0.00344 0.00074
Cl5 0.00101 0.00029 -0.00099
Cl6 0.00048 0.00013 -0.00136
Cl7 -0.00015 0.00158 0.00117
Cl8 -0.00051 0.00056 0.00110
Cl9 0.00089 0.00066 0.00052
Cl10 -0.00387 0.00201 -0.01441
Cl11 0.00010 -0.00044 -0.00006
Cl12 -0.00031 0.00050 0.00034
Cl13 0.00010 -0.00023 -0.00014
Cl14 0.00060 -0.00038 0.00159
Cl15 -0.00241 -0.00483 0.00418
Cl16 -0.00007 0.00517 0.00269
Cl17 0.00111 -0.00100 0.00149
Cl18 0.00447 -0.00266 0.00017
Cl19 0.00018 -0.00103 0.00077
Cl20 -0.00111 -0.00017 0.00045
Cl21 0.00086 0.00062 -0.00017
Cl22 -0.00076 -0.00049 -0.00074
Cl23 0.00080 -0.00022 0.00036
Cl24 -0.00021 0.00060 -0.00119
Cl25 0.00066 0.00056 0.00029
Cl26 -0.00139 0.00086 0.00083
Cl27 -0.00030 0.00101 0.00175
Cl28 0.00055 -0.00057 -0.00079
Cl29 -0.00032 -0.00081 0.00140
Cl30 0.00039 0.00006 -0.00091
Cl31 0.00000 -0.00164 0.00092
Cl32 -0.00043 -0.00051 -0.00106
Cl33 0.00082 -0.00039 -0.00028
Cl34 -0.00063 -0.00025 -0.00127
Cl35 -0.00118 -0.00089 -0.00058
Cl36 0.00316 0.00108 -0.00255
Ca1 0.00096 -0.00051 -0.00230
Ca2 -0.00083 -0.00015 0.00070
Ca3 0.00015 -0.00121 -0.00007
Ca4 -0.00114 0.00160 -0.00220
Rb1 0.00028 -0.00094 0.00037
Rb2 -0.00084 -0.00022 0.00015
Rb3 0.00044 -0.00102 -0.00017
Rb4 -0.00065 0.00086 -0.00031
Rb5 -0.00044 0.00062 0.00238
Rb6 -0.00033 0.00124 0.00034
Rb7 -0.00045 -0.00032 -0.00084
Rb8 0.00064 -0.00050 0.00001
Rb9 0.00025 -0.00018 -0.00094
Rb10 -0.00028 0.00036 0.00034
Rb11 0.00014 0.00083 0.00173
Rb12 0.00136 -0.00049 0.00033
Sr1 0.00013 0.00352 0.00394
Sr2 0.00002 0.00109 -0.00164
Sr3 -0.00050 0.00034 0.00144
Sr4 0.00174 -0.00170 -0.00157
Cd1 -0.00052 0.00057 -0.00021
Cd2 -0.00167 -0.00394 0.00331
Cd3 -0.00298 0.00038 0.00183
Cd4 0.00051 0.00091 -0.00008

Cl10 moved by -0.00461 -0.00009 -0.01427; energy -133003.348044
Cl1 -0.00097 0.00058 -0.00125
Cl2 0.00056 0.00067 0.00028
Cl3 -0.00109 0.00036 -0.00030
Cl4 0.00167 0.00278 -0.00186
Cl5 0.00066 0.00043 -0.00174
Cl6 0.00023 -0.00047 0.00071
Cl7 0.00009 -0.00112 0.00010
Cl8 -0.00071 0.00046 0.00027
Cl9 0.00095 0.00060 -0.00094
Cl10 0.00198 -0.00332 0.01237
Cl11 -0.00004 -0.00054 -0.00088
Cl12 -0.00004 0.00025 -0.00103
Cl13 -0.00059 0.00025 -0.00095
Cl14 -0.00016 -0.00092 0.00078
Cl15 0.00106 0.00457 -0.00571
Cl16 0.00208 -0.00378 -0.00415
Cl17 0.00110 -0.00097 -0.00048
Cl18 -0.00197 0.00213 0.00176
Cl19 0.00026 -0.00052 0.00023
Cl20 -0.00111 0.00040 -0.00034
Cl21 0.00101 0.00053 0.00120
Cl22 -0.00140 -0.00001 -0.00007
Cl23 0.00123 0.00013 0.00000
Cl24 0.00077 0.00024 0.00045
Cl25 -0.00009 0.00001 0.00066
Cl26 -0.00110 0.00069 0.00043
Cl27 -0.00023 0.00113 0.00023
Cl28 -0.00029 -0.00059 0.00061
Cl29 -0.00018 -0.00072 -0.00004
Cl30 -0.00003 0.00012 -0.00181
Cl31 0.00047 -0.00155 0.00012
Cl32 0.00020 -0.00062 -0.00179
Cl33 0.00067 -0.00027 0.00033
Cl34 -0.00065 -0.00064 0.00001
Cl35 -0.00122 -0.00101 -0.00251
Cl36 -0.00028 -0.00171 -0.00054
Ca1 0.00055 0.00021 0.00021
Ca2 -0.00071 -0.00021 0.00184
Ca3 0.00049 -0.00054 0.00355
Ca4 -0.00177 0.00067 0.00070
Rb1 0.00006 -0.00100 -0.00037
Rb2 -0.00062 0.00027 -0.00034
Rb3 0.00041 -0.00101 0.00093
Rb4 -0.00044 0.00084 0.00101
Rb5 -0.00027 0.00034 -0.00101
Rb6 0.00157 0.00104 0.00096
Rb7 -0.00046 -0.00061 -0.00104
Rb8 0.00038 -0.00059 -0.00063
Rb9 0.00026 -0.00020 0.00000
Rb10 -0.00050 0.00038 0.00157
Rb11 0.00021 0.00105 -0.00031
Rb12 -0.00114 -0.00043 0.00079
Sr1 -0.00117 -0.00137 -0.00194
Sr2 0.00024 0.00044 0.00211
Sr3 0.00016 0.00029 -0.00105
Sr4 0.00197 -0.00158 -0.00014
Cd1 -0.00027 0.00076 0.00073
Cd2 -0.00291 0.00235 -0.00208
Cd3 0.00034 0.00063 -0.00078
Cd4 0.00077 0.00067 0.00116

Cl11 moved by 0.01500 0.00000 0.00000; energy -133003.348008
Cl1 -0.00063 0.00089 -0.00093
Cl2 0.00055 0.00075 0.00062
Cl3 -0.00082 0.00077 -0.00083
Cl4 0.00239 -0.00014 -0.00051
Cl5 0.00264 0.00302 -0.00177
Cl6 0.00031 -0.00039 -0.00055
Cl7 -0.00005 0.00025 0.00062
Cl8 -0.00070 0.00081 0.00039
Cl9 0.00020 -0.00017 0.00053
Cl10 -0.00057 -0.00060 -0.00100
Cl11 -0.01602 0.00150 -0.00025
Cl12 -0.00041 0.00044 -0.00036
Cl13 -0.00021 -0.00003 -0.00061
Cl14 0.00465 -0.00494 0.00197
Cl15 -0.00069 -0.00016 -0.00078
Cl16 0.00149 0.00079 -0.00076
Cl17 0.00022 -0.00187 -0.00048
Cl18 0.00129 -0.00022 0.00087
Cl19 0.00024 -0.00088 0.00057
Cl20 -0.00111 0.00009 0.00002
Cl21 0.00093 0.00064 0.00054
Cl22 -0.00166 0.00063 0.00037
Cl23 0.00349 -0.00355 -0.00040
Cl24 0.00032 0.00044 -0.00031
Cl25 0.00027 0.00029 0.00047
Cl26 -0.00122 0.00073 0.00071
Cl27 0.00021 0.00082 0.00109
Cl28 -0.00010 -0.00068 -0.00007
Cl29 0.00099 -0.00075 0.00068
Cl30 0.00042 0.00009 -0.00139
Cl31 0.00027 -0.00135 0.00079
Cl32 0.00357 0.00339 -0.00084
Cl33 0.00075 -0.00034 0.00006
Cl34 -0.00166 0.00015 -0.00155
Cl35 -0.00065 -0.00114 -0.00166
Cl36 0.00137 -0.00048 -0.00139
Ca1 0.00116 -0.00021 -0.00127
Ca2 0.00284 -0.00008 0.00136
Ca3 -0.00276 -0.00088 0.00217
Ca4 -0.00403 0.00118 -0.00112
Rb1 0.00019 -0.00097 0.00001
Rb2 -0.00064 0.00065 -0.00016
Rb3 0.00051 -0.00155 0.00032
Rb4 0.00094 0.00096 -0.00006
Rb5 -0.00043 0.00031 0.00170
Rb6 0.00066 0.00115 0.00078
Rb7 -0.00048 -0.00047 -0.00093
Rb8 0.00044 -0.00097 -0.00024
Rb9 0.00018 0.00021 -0.00044
Rb10 0.00097 0.00038 0.00133
Rb11 -0.00010 0.00097 -0.00059
Rb12 0.00011 -0.00045 0.00049
Sr1 -0.00080 0.00095 0.00096
Sr2 0.00046 0.00071 0.00047
Sr3 0.00019 0.00036 -0.00004
Sr4 0.00149 -0.00163 -0.00092
Cd1 0.00227 -0.00015 0.00026
Cd2 -0.00249 -0.00072 0.00064
Cd3 -0.00109 0.00058 0.00080
Cd4 0.00033 0.00082 0.00063

Cl11 moved by -0.01500 0.00000 0.00000; energy -133003.348007
Cl1 -0.00120 0.00088 -0.00076
Cl2 0.00057 0.00086 0.00057
Cl3 -0.00081 0.00055 -0.00072
Cl4 0.00156 -0.00047 -0.00063
Cl5 -0.00098 -0.00234 -0.00096
Cl6 0.00039 0.00005 -0.00010
Cl7 -0.00002 0.00023 0.00064
Cl8 -0.00052 0.00020 0.00098
Cl9 0.00164 0.00145 -0.00097
Cl10 -0.00128 -0.00061 -0.00092
Cl11 0.01605 -0.00251 -0.00084
Cl12 0.00007 0.00030 -0.00033
Cl13 -0.00028 0.00005 -0.00048
Cl14 -0.00425 0.00372 0.00038
Cl15 -0.00069 -0.00019 -0.00072
Cl16 0.00054 0.00053 -0.00069
Cl17 0.00201 -0.00012 0.00145
Cl18 0.00119 -0.00031 0.00103
Cl19 0.00021 -0.00068 0.00043
Cl20 -0.00110 0.00014 0.00009
Cl21 0.00094 0.00050 0.00049
Cl22 -0.00049 -0.00112 -0.00116
Cl23 -0.00143 0.00340 0.00074
Cl24 0.00025 0.00039 -0.00044
Cl25 0.00030 0.00029 0.00047
Cl26 -0.00127 0.00081 0.00056
Cl27 -0.00074 0.00132 0.00089
Cl28 0.00036 -0.00048 -0.00011
Cl29 -0.00149 -0.00079 0.00067
Cl30 -0.00006 0.00009 -0.00132
Cl31 0.00019 -0.00184 0.00025
Cl32 -0.00378 -0.00444 -0.00200
Cl33 0.00074 -0.00032 -0.00001
Cl34 0.00036 -0.00108 0.00034
Cl35 -0.00175 -0.00075 -0.00143
Cl36 0.00155 -0.00015 -0.00169
Ca1 0.00035 -0.00009 -0.00082
Ca2 -0.00437 -0.00013 0.00118
Ca3 0.00339 -0.00086 0.00131
Ca4 0.00112 0.00108 -0.00039
Rb1 0.00015 -0.00098 0.00000
Rb2 -0.00082 -0.00060 -0.00003
Rb3 0.00035 -0.00049 0.00044
Rb4 -0.00216 0.00074 0.00089
Rb5 -0.00017 0.00065 -0.00042
Rb6 0.00065 0.00113 0.00062
Rb7 -0.00044 -0.00046 -0.00095
Rb8 0.00058 -0.00013 -0.00038
Rb9 0.00033 -0.00059 -0.00049
Rb10 -0.00163 0.00036 0.00070
Rb11 0.00026 0.00091 0.00186
Rb12 0.00011 -0.00047 0.00063
Sr1 -0.00025 0.00100 0.00100
Sr2 -0.00019 0.00082 0.00001
Sr3 -0.00053 0.00027 0.00043
Sr4 0.00222 -0.00165 -0.00080
Cd1 -0.00304 0.00130 0.00026
Cd2 -0.00210 -0.00062 0.00054
Cd3 -0.00155 0.00043 0.00025
Cd4 0.00095 0.00075 0.00046

Cl11 moved by 0.00649 0.01352 0.00000; energy -133003.347585
Cl1 -0.00087 0.00684 -0.00096
Cl2 0.00061 0.00172 0.00035
Cl3 -0.00088 0.00203 -0.00119
Cl4 0.00228 -0.00012 0.00009
Cl5 0.00607 0.00384 -0.00230
Cl6 -0.00003 -0.00020 0.00001
Cl7 0.00002 0.00032 0.00033
Cl8 -0.00026 0.00064 0.00013
Cl9 -0.00048 0.00307 -0.00526
Cl10 -0.00077 -0.00115 -0.00093
Cl11 -0.00508 -0.07744 0.00119
Cl12 -0.00019 -0.00058 -0.00047
Cl13 -0.00066 0.00002 -0.00028
Cl14 -0.00700 0.00115 0.00031
Cl15 -0.00066 -0.00021 -0.00050
Cl16 0.00111 0.00084 -0.00134
Cl17 -0.00108 0.00297 0.00941
Cl18 0.00195 -0.00031 0.00044
Cl19 0.00020 0.00114 0.00052
Cl20 -0.00099 0.00084 0.00026
Cl21 0.00089 0.00143 0.00070
Cl22 -0.00020 0.00273 0.00488
Cl23 -0.00323 0.00131 0.00091
Cl24 0.00048 0.00039 -0.00010
Cl25 0.00019 0.00026 0.00067
Cl26 -0.00151 0.00081 0.00027
Cl27 -0.00015 0.00106 0.00044
Cl28 -0.00006 -0.00195 -0.00016
Cl29 0.00025 -0.00238 0.00072
Cl30 0.00030 -0.00041 -0.00142
Cl31 0.00070 -0.00157 0.00086
Cl32 0.01032 0.00513 -0.00003
Cl33 0.00073 -0.00033 -0.00015
Cl34 -0.00003 0.00340 -0.01146
Cl35 -0.00094 -0.00100 -0.00102
Cl36 0.00081 -0.00037 -0.00172
Ca1 0.00038 -0.00017 0.00108
Ca2 0.00099 0.01936 0.00104
Ca3 -0.00110 -0.00150 0.00170
Ca4 -0.00243 0.00068 -0.00096
Rb1 0.00021 -0.00125 0.00005
Rb2 -0.00013 -0.00139 -0.00021
Rb3 -0.00012 -0.00281 0.00036
Rb4 -0.00026 0.00340 0.00073
Rb5 -0.00024 0.00259 0.00062
Rb6 0.00065 0.00146 0.00081
Rb7 -0.00050 -0.00081 -0.00082
Rb8 -0.00039 -0.00249 -0.00031
Rb9 0.00117 -0.00171 -0.00036
Rb10 0.00081 0.00283 0.00142
Rb11 -0.00035 0.00315 -0.00017
Rb12 0.00013 -0.00015 0.00058
Sr1 -0.00059 0.00069 0.00051
Sr2 -0.00024 0.00117 -0.00189
Sr3 0.00039 0.00058 -0.00199
Sr4 0.00173 -0.00179 -0.00038
Cd1 0.00046 0.02355 0.00016
Cd2 -0.00239 -0.00080 0.00088
Cd3 -0.00060 0.00084 0.00356
Cd4 0.00056 0.00057 0.00038

Cl11 moved by -0.00649 -0.01352 0.00000; energy -133003.347599
Cl1 -0.00095 -0.00516 -0.00073
Cl2 0.00051 -0.00011 0.00084
Cl3 -0.00075 -0.00070 -0.00036
Cl4 0.00166 -0.00049 -0.00123
Cl5 -0.00449 -0.00317 -0.00041
Cl6 0.00074 -0.00014 -0.00066
Cl7 -0.00009 0.00016 0.00094
Cl8 -0.00096 0.00038 0.00125
Cl9 0.00234 -0.00180 0.00488
Cl10 -0.00109 -0.00007 -0.00099
Cl11 0.00516 0.07611 -0.00210
Cl12 -0.00015 0.00133 -0.00022
Cl13 0.00017 0.00000 -0.00081
Cl14 0.00740 -0.00248 0.00205
Cl15 -0.00072 -0.00014 -0.00099
Cl16 0.00092 0.00047 -0.00012
Cl17 0.00325 -0.00492 -0.00827
Cl18 0.00054 -0.00023 0.00147
Cl19 0.00023 -0.00275 0.00048
Cl20 -0.00123 -0.00060 -0.00015
Cl21 0.00098 -0.00029 0.00033
Cl22 -0.00197 -0.00326 -0.00575
Cl23 0.00526 -0.00136 -0.00055
Cl24 0.00009 0.00044 -0.00064
Cl25 0.00039 0.00032 0.00027
Cl26 -0.00097 0.00074 0.00100
Cl27 -0.00038 0.00108 0.00153
Cl28 0.00032 0.00079 -0.00001
Cl29 -0.00075 0.00084 0.00064
Cl30 0.00006 0.00060 -0.00130
Cl31 -0.00023 -0.00163 0.00017
Cl32 -0.01032 -0.00612 -0.00278
Cl33 0.00076 -0.00033 0.00019
Cl34 -0.00126 -0.00426 0.01002
Cl35 -0.00145 -0.00090 -0.00207
Cl36 0.00210 -0.00026 -0.00136
Ca1 0.00114 -0.00013 -0.00318
Ca2 -0.00246 -0.02181 0.00153
Ca3 0.00170 -0.00021 0.00180
Ca4 -0.00045 0.00158 -0.00054
Rb1 0.00014 -0.00070 -0.00004
Rb2 -0.00133 0.00144 0.00001
Rb3 0.00097 0.00078 0.00039
Rb4 -0.00087 -0.00171 0.00001
Rb5 -0.00038 -0.00163 0.00067
Rb6 0.00066 0.00082 0.00059
Rb7 -0.00042 -0.00011 -0.00106
Rb8 0.00142 0.00139 -0.00031
Rb9 -0.00066 0.00133 -0.00058
Rb10 -0.00154 -0.00209 0.00053
Rb11 0.00053 -0.00128 0.00144
Rb12 0.00009 -0.00077 0.00054
Sr1 -0.00045 0.00125 0.00144
Sr2 0.00050 0.00037 0.00235
Sr3 -0.00074 0.00005 0.00239
Sr4 0.00198 -0.00149 -0.00133
Cd1 -0.00144 -0.01990 0.00029
Cd2 -0.00221 -0.00053 0.00030
Cd3 -0.00204 0.00018 -0.00249
Cd4 0.00073 0.00101 0.00070

Cl11 moved by 0.00461 0.00009 0.01427; energy -133003.348001
Cl1 -0.00077 0.00085 -0.00138
Cl2 0.00052 0.00051 0.00091
Cl3 -0.00078 0.00029 -0.00035
Cl4 0.00231 -0.00011 -0.00093
Cl5 0.00090 0.00064 -0.00231
Cl6 0.00013 -0.00003 -0.00015
Cl7 -0.00008 0.00018 0.00141
Cl8 -0.00086 0.00034 0.00091
Cl9 0.00131 -0.00291 0.00182
Cl10 -0.00083 -0.00065 -0.00056
Cl11 -0.00466 0.00122 -0.01580
Cl12 -0.00025 0.00039 0.00033
Cl13 -0.00045 0.00004 -0.00018
Cl14 0.00269 -0.00275 0.00031
Cl15 -0.00073 -0.00011 0.00017
Cl16 0.00104 0.00056 -0.00114
Cl17 0.00001 0.00272 0.00306
Cl18 0.00092 -0.00031 0.00137
Cl19 0.00017 -0.00079 -0.00013
Cl20 -0.00104 0.00029 0.00040
Cl21 0.00090 0.00076 0.00081
Cl22 -0.00073 0.00291 0.00116
Cl23 0.00096 -0.00032 -0.00092
Cl24 0.00042 0.00047 0.00005
Cl25 0.00023 0.00031 0.00121
Cl26 -0.00106 0.00070 0.00108
Cl27 0.00009 0.00075 0.00063
Cl28 0.00008 -0.00064 0.00055
Cl29 0.00012 -0.00075 -0.00008
Cl30 0.00023 0.00016 -0.00097
Cl31 0.00055 -0.00131 0.00099
Cl32 0.00159 0.00116 -0.00240
Cl33 0.00074 -0.00036 0.00097
Cl34 -0.00157 -0.00431 0.00309
Cl35 -0.00123 -0.00076 -0.00197
Cl36 0.00179 -0.00054 -0.00118
Ca1 0.00110 0.00021 -0.00267
Ca2 0.00038 -0.00022 0.00539
Ca3 -0.00100 -0.00093 0.00305
Ca4 -0.00184 0.00119 0.00040
Rb1 0.00017 -0.00094 -0.00046
Rb2 -0.00075 0.00026 0.00012
Rb3 0.00040 -0.00119 0.00059
Rb4 -0.00060 0.00091 0.00202
Rb5 0.00067 0.00044 0.00122
Rb6 0.00075 0.00110 0.00010
Rb7 -0.00046 -0.00044 -0.00147
Rb8 0.00054 -0.00063 0.00009
Rb9 0.00028 -0.00005 -0.00016
Rb10 0.00035 0.00021 0.00279
Rb11 -0.00112 0.00110 0.00027
Rb12 0.00000 -0.00047 -0.00009
Sr1 -0.00056 0.00092 0.00034
Sr2 0.00005 0.00044 -0.00140
Sr3 0.00012 -0.00003 -0.00135
Sr4 0.00179 -0.00159 -0.00155
Cd1 0.00043 0.00007 0.00331
Cd2 -0.00233 -0.00060 0.00007
Cd3 -0.00150 0.00081 -0.00127
Cd4 0.00047 0.00076 -0.00010

Cl11 moved by -0.00461 -0.00009 -0.01427; energy -133003.348015
Cl1 -0.00106 0.00091 -0.00031
Cl2 0.00059 0.00111 0.00028
Cl3 -0.00085 0.00104 -0.00120
Cl4 0.00163 -0.00050 -0.00020
Cl5 0.00079 0.00009 -0.00042
Cl6 0.00057 -0.00032 -0.00050
Cl7 0.00002 0.00030 -0.00014
Cl8 -0.00036 0.00068 0.00046
Cl9 0.00054 0.00412 -0.00222
Cl10 -0.00102 -0.00056 -0.00136
Cl11 0.00462 -0.00223 0.01478
Cl12 -0.00010 0.00036 -0.00102
Cl13 -0.00004 -0.00003 -0.00091
Cl14 -0.00223 0.00144 0.00207
Cl15 -0.00065 -0.00024 -0.00167
Cl16 0.00099 0.00075 -0.00030
Cl17 0.00218 -0.00464 -0.00205
Cl18 0.00156 -0.00023 0.00054
Cl19 0.00027 -0.00076 0.00113
Cl20 -0.00117 -0.00006 -0.00029
Cl21 0.00097 0.00038 0.00022
Cl22 -0.00144 -0.00346 -0.00198
Cl23 0.00106 0.00024 0.00129
Cl24 0.00015 0.00037 -0.00080
Cl25 0.00035 0.00026 -0.00027
Cl26 -0.00142 0.00085 0.00019
Cl27 -0.00062 0.00138 0.00134
Cl28 0.00018 -0.00052 -0.00073
Cl29 -0.00062 -0.00079 0.00144
Cl30 0.00013 0.00003 -0.00174
Cl31 -0.00008 -0.00188 0.00005
Cl32 -0.00184 -0.00229 -0.00046
Cl33 0.00075 -0.00031 -0.00092
Cl34 0.00031 0.00348 -0.00437
Cl35 -0.00117 -0.00113 -0.00112
Cl36 0.00112 -0.00008 -0.00191
Ca1 0.00042 -0.00051 0.00057
Ca2 -0.00192 0.00001 -0.00285
Ca3 0.00164 -0.00082 0.00043
Ca4 -0.00106 0.00107 -0.00190
Rb1 0.00018 -0.00101 0.00047
Rb2 -0.00070 -0.00021 -0.00032
Rb3 0.00045 -0.00085 0.00018
Rb4 -0.00054 0.00079 -0.00129
Rb5 -0.00131 0.00052 0.00008
Rb6 0.00056 0.00118 0.00130
Rb7 -0.00046 -0.00049 -0.00040
Rb8 0.00048 -0.00047 -0.00071
Rb9 0.00023 -0.00033 -0.00077
Rb10 -0.00095 0.00053 -0.00073
Rb11 0.00126 0.00078 0.00096
Rb12 0.00022 -0.00045 0.00121
Sr1 -0.00048 0.00103 0.00161
Sr2 0.00021 0.00109 0.00187
Sr3 -0.00047 0.00066 0.00174
Sr4 0.00192 -0.00169 -0.00016
Cd1 -0.00121 0.00107 -0.00278
Cd2 -0.00226 -0.00074 0.00110
Cd3 -0.00114 0.00020 0.00233
Cd4 0.00081 0.00082 0.00119

Cl12 moved by 0.01500 0.00000 0.00000; energy -133003.348044
Cl1 -0.00094 0.00078 -0.00090
Cl2 0.00078 0.00097 0.00065
Cl3 -0.00083 0.00072 -0.00080
Cl4 0.00196 -0.00031 -0.00056
Cl5 0.00077 0.00052 -0.00114
Cl6 0.00039 -0.00013 -0.00040
Cl7 -0.00072 0.00122 -0.00010
Cl8 0.00252 0.00504 0.00213
Cl9 0.00027 -0.00029 -0.00127
Cl10 -0.00116 -0.00068 -0.00103
Cl11 -0.00021 -0.00039 -0.00047
Cl12 -0.01098 -0.00291 -0.00005
Cl13 0.00090 -0.00187 -0.00071
Cl14 0.00027 -0.00070 0.00125
Cl15 -0.00158 0.00030 -0.00014
Cl16 0.00101 0.00064 -0.00076
Cl17 0.00057 -0.00132 0.00095
Cl18 0.00125 -0.00054 0.00072
Cl19 0.00023 -0.00084 0.00055
Cl20 -0.00080 0.00008 -0.00006
Cl21 0.00094 0.00063 0.00055
Cl22 -0.00110 -0.00025 -0.00041
Cl23 0.00108 -0.00008 0.00010
Cl24 0.00021 0.00015 -0.00005
Cl25 0.00078 0.00056 0.00034
Cl26 0.00109 -0.00267 0.00106
Cl27 0.00018 0.00093 0.00091
Cl28 0.00045 -0.00058 0.00002
Cl29 0.00001 -0.00078 0.00067
Cl30 0.00142 -0.00003 -0.00138
Cl31 0.00320 0.00162 -0.00004
Cl32 -0.00021 -0.00042 -0.00155
Cl33 0.00114 -0.00015 0.00018
Cl34 -0.00064 -0.00043 -0.00065
Cl35 -0.00073 -0.00110 -0.00161
Cl36 0.00147 -0.00028 -0.00149
Ca1 0.00429 0.00014 -0.00102
Ca2 -0.00039 -0.00025 0.00160
Ca3 0.00014 -0.00082 0.00175
Ca4 -0.00173 0.00116 -0.00074
Rb1 0.00013 -0.00127 -0.00001
Rb2 -0.00075 0.00003 -0.00010
Rb3 0.00055 -0.00163 0.00036
Rb4 -0.00104 0.00100 -0.00138
Rb5 -0.00034 0.00047 0.00074
Rb6 0.00191 0.00106 0.00046
Rb7 -0.00037 0.00001 -0.00101
Rb8 0.00053 -0.00055 -0.00032
Rb9 0.00015 0.00017 -0.00043
Rb10 -0.00118 0.00036 0.00276
Rb11 0.00012 0.00093 0.00057
Rb12 0.00039 -0.00060 -0.00004
Sr1 -0.00008 0.00100 0.00119
Sr2 0.00204 0.00146 0.00021
Sr3 -0.00056 0.00033 0.00025
Sr4 -0.00107 -0.00180 -0.00033
Cd1 -0.00017 0.00060 0.00004
Cd2 -0.00204 -0.00057 0.00038
Cd3 -0.00158 0.00045 0.00041
Cd4 -0.00193 0.00088 0.00013

Cl12 moved by -0.01500 0.00000 0.00000; energy -133003.348049
Cl1 -0.00089 0.00097 -0.00079
Cl2 0.00034 0.00068 0.00054
Cl3 -0.00080 0.00061 -0.00075
Cl4 0.00198 -0.00031 -0.00059
Cl5 0.00091 0.00020 -0.00159
Cl6 0.00032 -0.00021 -0.00025
Cl7 0.00067 -0.00073 0.00134
Cl8 -0.00378 -0.00411 -0.00080
Cl9 0.00156 0.00156 0.00087
Cl10 -0.00070 -0.00053 -0.00090
Cl11 0.00027 -0.00058 -0.00047
Cl12 0.01064 0.00372 -0.00081
Cl13 -0.00139 0.00192 -0.00037
Cl14 0.00018 -0.00061 0.00112
Cl15 0.00020 -0.00066 -0.00137
Cl16 0.00102 0.00067 -0.00069
Cl17 0.00164 -0.00066 0.00006
Cl18 0.00124 0.00000 0.00118
Cl19 0.00021 -0.00071 0.00046
Cl20 -0.00142 0.00012 0.00017
Cl21 0.00093 0.00051 0.00048
Cl22 -0.00106 -0.00025 -0.00039
Cl23 0.00095 -0.00002 0.00026
Cl24 0.00036 0.00068 -0.00070
Cl25 -0.00020 0.00001 0.00060
Cl26 -0.00355 0.00416 0.00022
Cl27 -0.00071 0.00120 0.00106
Cl28 -0.00018 -0.00058 -0.00020
Cl29 -0.00051 -0.00076 0.00069
Cl30 -0.00106 0.00021 -0.00134
Cl31 -0.00269 -0.00475 0.00106
Cl32 -0.00002 -0.00070 -0.00130
Cl33 0.00035 -0.00051 -0.00013
Cl34 -0.00065 -0.00046 -0.00061
Cl35 -0.00168 -0.00079 -0.00149
Cl36 0.00144 -0.00035 -0.00160
Ca1 -0.00278 -0.00020 -0.00105
Ca2 -0.00115 -0.00012 0.00093
Ca3 0.00049 -0.00092 0.00174
Ca4 -0.00118 0.00110 -0.00076
Rb1 0.00022 -0.00068 0.00001
Rb2 -0.00071 0.00002 -0.00010
Rb3 0.00031 -0.00040 0.00040
Rb4 -0.00008 0.00070 0.00206
Rb5 -0.00031 0.00049 0.00059
Rb6 -0.00070 0.00123 0.00106
Rb7 -0.00054 -0.00093 -0.00087
Rb8 0.00049 -0.00055 -0.00031
Rb9 0.00037 -0.00055 -0.00050
Rb10 0.00042 0.00038 -0.00085
Rb11 0.00009 0.00095 0.00073
Rb12 -0.00007 -0.00031 0.00125
Sr1 -0.00096 0.00095 0.00077
Sr2 -0.00178 -0.00019 0.00027
Sr3 0.00022 0.00030 0.00014
Sr4 0.00477 -0.00147 -0.00138
Cd1 -0.00061 0.00073 0.00047
Cd2 -0.00256 -0.00077 0.00080
Cd3 -0.00106 0.00056 0.00064
Cd4 0.00321 0.00069 0.00096

Cl12 moved by 0.00649 0.01352 0.00000; energy -133003.347403
Cl1 -0.00089 0.00149 -0.00064
Cl2 0.00074 0.00715 0.00072
Cl3 -0.00085 0.00141 -0.00099
Cl4 0.00193 -0.00031 -0.00075
Cl5 0.00110 0.00043 -0.00095
Cl6 0.00056 -0.00017 -0.00056
Cl7 0.00080 0.00355 -0.00448
Cl8 0.00628 0.00540 0.00308
Cl9 -0.00015 0.00205 0.00395
Cl10 -0.00108 -0.00163 -0.00085
Cl11 -0.00001 -0.00143 -0.00047
Cl12 -0.00782 -0.10378 -0.00262
Cl13 -0.00370 0.00070 -0.00028
Cl14 -0.00011 -0.00070 0.00094
Cl15 -0.00068 0.00228 0.00471
Cl16 0.00099 0.00066 -0.00068
Cl17 0.00056 -0.00010 -0.00301
Cl18 0.00076 -0.00035 0.00106
Cl19 0.00026 -0.00004 0.00032
Cl20 0.00002 0.00690 0.00017
Cl21 0.00083 0.00148 0.00077
Cl22 -0.00104 -0.00025 -0.00016
Cl23 0.00078 -0.00008 0.00044
Cl24 -0.00011 0.00023 -0.00062
Cl25 0.00065 0.00042 0.00013
Cl26 -0.00493 0.00190 0.00005
Cl27 -0.00014 0.00112 0.00136
Cl28 0.00025 -0.00097 -0.00002
Cl29 -0.00015 -0.00109 0.00069
Cl30 0.00075 -0.00143 -0.00137
Cl31 0.00652 0.00163 -0.00027
Cl32 0.00021 -0.00049 -0.00168
Cl33 0.00092 -0.00003 0.00047
Cl34 -0.00062 -0.00044 -0.00064
Cl35 -0.00098 -0.00082 -0.00198
Cl36 0.00199 -0.00024 -0.00119
Ca1 0.00216 0.03179 0.00058
Ca2 -0.00103 0.00001 -0.00045
Ca3 0.00026 -0.00103 0.00192
Ca4 -0.00161 0.00098 -0.00110
Rb1 -0.00075 -0.00233 -0.00012
Rb2 -0.00072 -0.00025 -0.00013
Rb3 -0.00017 -0.00257 0.00041
Rb4 -0.00054 0.00281 -0.00034
Rb5 -0.00033 0.00071 0.00065
Rb6 0.00121 0.00325 0.00045
Rb7 0.00013 -0.00158 -0.00080
Rb8 0.00052 -0.00078 -0.00033
Rb9 0.00101 -0.00135 -0.00048
Rb10 -0.00063 0.00210 0.00182
Rb11 0.00010 0.00120 0.00059
Rb12 0.00008 0.00160 0.00035
Sr1 -0.00005 0.00140 0.00300
Sr2 0.00044 0.04207 -0.00173
Sr3 -0.00025 0.00017 0.00048
Sr4 0.00080 -0.00254 -0.00034
Cd1 -0.00063 0.00086 0.00189
Cd2 -0.00168 -0.00062 -0.00161
Cd3 -0.00147 0.00029 0.00027
Cd4 -0.00053 -0.00065 0.00040

Cl12 moved by -0.00649 -0.01352 0.00000; energy -133003.347396
Cl1 -0.00094 0.00026 -0.00105
Cl2 0.00037 -0.00561 0.00047
Cl3 -0.00078 -0.00008 -0.00055
Cl4 0.00201 -0.00030 -0.00039
Cl5 0.00057 0.00030 -0.00179
Cl6 0.00014 -0.00017 -0.00010
Cl7 -0.00087 -0.00310 0.00582
Cl8 -0.00763 -0.00448 -0.00177
Cl9 0.00200 -0.00076 -0.00439
Cl10 -0.00078 0.00041 -0.00107
Cl11 0.00007 0.00045 -0.00047
Cl12 0.00748 0.10442 0.00223
Cl13 0.00321 -0.00072 -0.00080
Cl14 0.00055 -0.00061 0.00142
Cl15 -0.00070 -0.00262 -0.00615
Cl16 0.00104 0.00065 -0.00078
Cl17 0.00164 -0.00189 0.00400
Cl18 0.00172 -0.00020 0.00084
Cl19 0.00018 -0.00152 0.00068
Cl20 -0.00222 -0.00658 -0.00005
Cl21 0.00104 -0.00034 0.00026
Cl22 -0.00113 -0.00024 -0.00064
Cl23 0.00125 -0.00001 -0.00008
Cl24 0.00068 0.00061 -0.00013
Cl25 -0.00007 0.00016 0.00083
Cl26 0.00246 -0.00031 0.00122
Cl27 -0.00040 0.00102 0.00061
Cl28 0.00002 -0.00019 -0.00017
Cl29 -0.00035 -0.00044 0.00067
Cl30 -0.00038 0.00162 -0.00134
Cl31 -0.00597 -0.00478 0.00129
Cl32 -0.00044 -0.00064 -0.00117
Cl33 0.00057 -0.00064 -0.00041
Cl34 -0.00067 -0.00046 -0.00062
Cl35 -0.00141 -0.00108 -0.00112
Cl36 0.00093 -0.00039 -0.00190
Ca1 -0.00048 -0.03461 -0.00284
Ca2 -0.00051 -0.00038 0.00300
Ca3 0.00037 -0.00070 0.00157
Ca4 -0.00130 0.00128 -0.00041
Rb1 0.00110 0.00038 0.00011
Rb2 -0.00073 0.00030 -0.00007
Rb3 0.00102 0.00054 0.00037
Rb4 -0.00059 -0.00112 0.00101
Rb5 -0.00033 0.00025 0.00068
Rb6 0.00007 -0.00096 0.00099
Rb7 -0.00105 0.00065 -0.00108
Rb8 0.00051 -0.00032 -0.00029
Rb9 -0.00050 0.00097 -0.00045
Rb10 -0.00012 -0.00135 0.00007
Rb11 0.00010 0.00069 0.00071
Rb12 0.00019 -0.00251 0.00081
Sr1 -0.00100 0.00054 -0.00105
Sr2 -0.00034 -0.03786 0.00206
Sr3 -0.00009 0.00046 -0.00009
Sr4 0.00292 -0.00077 -0.00138
Cd1 -0.00015 0.00048 -0.00137
Cd2 -0.00291 -0.00071 0.00279
Cd3 -0.00118 0.00073 0.00078
Cd4 0.00179 0.00227 0.00068

Cl12 moved by 0.00461 0.00009 0.01427; energy -133003.348045
Cl1 -0.00088 0.00114 -0.00050
Cl2 0.00052 0.00109 0.00014
Cl3 -0.00078 0.00046 -0.00046
Cl4 0.00198 -0.00036 0.00024
Cl5 0.00106 0.00061 -0.00099
Cl6 0.00023 -0.00022 0.00006
Cl7 -0.00082 -0.00284 0.00172
Cl8 0.00209 0.00357 0.00037
Cl9 0.00018 0.00349 0.00169
Cl10 -0.00098 -0.00058 -0.00030
Cl11 -0.00006 -0.00059 0.00021
Cl12 -0.00317 -0.00400 -0.01025
Cl13 -0.00005 -0.00032 -0.00144
Cl14 0.00043 -0.00073 0.00160
Cl15 -0.00060 0.00351 0.00192
Cl16 0.00101 0.00070 0.00012
Cl17 0.00108 -0.00297 0.00177
Cl18 0.00086 -0.00011 0.00125
Cl19 0.00020 -0.00099 0.00090
Cl20 -0.00097 -0.00010 -0.00042
Cl21 0.00087 0.00095 0.00089
Cl22 -0.00103 -0.00021 0.00043
Cl23 0.00083 0.00000 0.00058
Cl24 0.00050 0.00008 0.00003
Cl25 0.00015 0.00012 0.00006
Cl26 -0.00003 -0.00089 -0.00030
Cl27 -0.00028 0.00115 0.00075
Cl28 0.00024 -0.00050 0.00037
Cl29 -0.00016 -0.00080 0.00108
Cl30 0.00055 0.00008 -0.00212
Cl31 0.00009 -0.00129 -0.00065
Cl32 -0.00035 -0.00066 -0.00112
Cl33 0.00101 -0.00011 -0.00049
Cl34 -0.00065 -0.00047 0.00033
Cl35 -0.00091 -0.00113 -0.00183
Cl36 0.00183 -0.00025 -0.00111
Ca1 0.00191 0.00262 0.00309
Ca2 -0.00093 -0.00052 -0.00036
Ca3 0.00024 -0.00082 0.00110
Ca4 -0.00153 0.00111 -0.00142
Rb1 0.00015 -0.00111 0.00025
Rb2 -0.00074 0.00001 -0.00066
Rb3 0.00048 -0.00128 0.00049
Rb4 -0.00235 0.00094 -0.00104
Rb5 -0.00020 0.00051 0.00004
Rb6 0.00085 0.00110 0.00230
Rb7 -0.00048 -0.00022 -0.00070
Rb8 0.00053 -0.00058 -0.00080
Rb9 0.00025 -0.00019 -0.00020
Rb10 0.00112 0.00050 0.00056
Rb11 -0.00001 0.00096 -0.00002
Rb12 -0.00043 -0.00049 0.00130
Sr1 -0.00050 0.00139 -0.00060
Sr2 0.00071 -0.00060 0.00292
Sr3 -0.00037 0.00036 -0.00050
Sr4 0.00041 -0.00154 0.00077
Cd1 -0.00017 0.00095 -0.00137
Cd2 -0.00198 -0.00097 -0.00126
Cd3 -0.00134 0.00039 -0.00004
Cd4 0.00038 0.00064 0.00162

Cl12 moved by -0.00461 -0.00009 -0.01427; energy -133003.348057
Cl1 -0.00094 0.00060 -0.00119
Cl2 0.00059 0.00054 0.00105
Cl3 -0.00085 0.00087 -0.00109
Cl4 0.00196 -0.00025 -0.00138
Cl5 0.00061 0.00011 -0.00174
Cl6 0.00047 -0.00012 -0.00071
Cl7 0.00074 0.00328 -0.00045
Cl8 -0.00333 -0.00258 0.00101
Cl9 0.00168 -0.00227 -0.00213
Cl10 -0.00088 -0.00064 -0.00162
Cl11 0.00012 -0.00038 -0.00115
Cl12 0.00279 0.00480 0.00940
Cl13 -0.00042 0.00033 0.00035
Cl14 0.00001 -0.00057 0.00076
Cl15 -0.00077 -0.00378 -0.00337
Cl16 0.00102 0.00061 -0.00157
Cl17 0.00112 0.00103 -0.00077
Cl18 0.00162 -0.00043 0.00065
Cl19 0.00024 -0.00057 0.00011
Cl20 -0.00125 0.00030 0.00052
Cl21 0.00100 0.00020 0.00014
Cl22 -0.00113 -0.00029 -0.00123
Cl23 0.00120 -0.00009 -0.00022
Cl24 0.00007 0.00075 -0.00077
Cl25 0.00043 0.00046 0.00088
Cl26 -0.00247 0.00244 0.00156
Cl27 -0.00025 0.00098 0.00123
Cl28 0.00002 -0.00066 -0.00054
Cl29 -0.00033 -0.00074 0.00027
Cl30 -0.00019 0.00010 -0.00059
Cl31 0.00036 -0.00191 0.00168
Cl32 0.00012 -0.00046 -0.00173
Cl33 0.00048 -0.00055 0.00053
Cl34 -0.00064 -0.00042 -0.00159
Cl35 -0.00149 -0.00075 -0.00125
Cl36 0.00109 -0.00038 -0.00197
Ca1 -0.00039 -0.00269 -0.00514
Ca2 -0.00060 0.00015 0.00291
Ca3 0.00039 -0.00092 0.00238
Ca4 -0.00137 0.00115 -0.00009
Rb1 0.00020 -0.00084 -0.00024
Rb2 -0.00071 0.00004 0.00046
Rb3 0.00037 -0.00075 0.00027
Rb4 0.00123 0.00076 0.00170
Rb5 -0.00045 0.00045 0.00130
Rb6 0.00042 0.00118 -0.00086
Rb7 -0.00044 -0.00070 -0.00117
Rb8 0.00049 -0.00052 0.00018
Rb9 0.00027 -0.00019 -0.00074
Rb10 -0.00190 0.00024 0.00133
Rb11 0.00021 0.00093 0.00132
Rb12 0.00077 -0.00042 -0.00008
Sr1 -0.00055 0.00057 0.00256
Sr2 -0.00044 0.00187 -0.00243
Sr3 0.00002 0.00028 0.00090
Sr4 0.00330 -0.00173 -0.00249
Cd1 -0.00062 0.00038 0.00189
Cd2 -0.00261 -0.00037 0.00244
Cd3 -0.00130 0.00063 0.00110
Cd4 0.00090 0.00093 -0.00053

Cl13 moved by 0.01500 0.00000 0.00000; energy -133003.347324
Cl1 -0.00091 0.00052 -0.00061
Cl2 0.00618 -0.01086 0.00296
Cl3 -0.00092 0.00014 -0.00113
Cl4 0.00198 -0.00032 -0.00059
Cl5 0.00086 0.00035 -0.00136
Cl6 0.00035 -0.00020 -0.00033
Cl7 0.00002 -0.00038 0.00039
Cl8 -0.00039 0.00031 0.00069
Cl9 0.00082 0.00006 -0.00002
Cl10 -0.00099 -0.00109 -0.00057
Cl11 0.00006 -0.00097 -0.00069
Cl12 0.00096 -0.00402 -0.00049
Cl13 -0.10687 0.00200 -0.00194
Cl14 -0.00064 -0.00067 0.00114
Cl15 0.00275 -0.00072 0.00415
Cl16 0.00107 0.00066 -0.00037
Cl17 0.00163 -0.00113 -0.00398
Cl18 -0.00016 -0.00020 0.00104
Cl19 0.00025 -0.00032 0.00024
Cl20 0.00136 0.00464 -0.00037
Cl21 0.00089 0.00107 0.00086
Cl22 -0.00108 -0.00024 -0.00040
Cl23 0.00101 -0.00005 0.00019
Cl24 0.00029 0.00034 -0.00042
Cl25 0.00016 0.00075 0.00030
Cl26 -0.00134 0.00077 0.00059
Cl27 -0.00025 0.00151 0.00108
Cl28 0.00004 -0.00003 -0.00044
Cl29 -0.00019 -0.00038 0.00094
Cl30 0.00414 0.01173 -0.00085
Cl31 0.00647 -0.00190 -0.00030
Cl32 0.00087 -0.00056 -0.00151
Cl33 0.00706 -0.00045 -0.00974
Cl34 -0.00066 -0.00045 -0.00078
Cl35 0.00034 -0.00025 0.00710
Cl36 0.00290 -0.00026 -0.00167
Ca1 0.00116 0.00450 -0.00060
Ca2 -0.00079 0.00020 0.00117
Ca3 -0.00013 -0.00075 -0.00023
Ca4 -0.00146 0.00074 -0.00078
Rb1 -0.00133 -0.00101 -0.00024
Rb2 -0.00072 0.00003 -0.00007
Rb3 -0.00084 -0.00127 0.00036
Rb4 0.00067 0.00116 0.00065
Rb5 -0.00030 0.00049 0.00065
Rb6 0.00268 0.00185 0.00034
Rb7 0.00129 -0.00175 -0.00217
Rb8 0.00052 -0.00057 -0.00029
Rb9 0.00203 -0.00053 -0.00019
Rb10 -0.00119 0.00055 0.00104
Rb11 0.00007 0.00094 0.00067
Rb12 -0.00152 -0.00045 0.00057
Sr1 -0.00057 0.00151 0.00103
Sr2 0.03757 -0.00308 -0.00661
Sr3 -0.00015 -0.00017 0.00022
Sr4 0.00212 -0.00584 -0.00089
Cd1 -0.00072 0.00072 0.00231
Cd2 -0.00185 -0.00088 -0.00203
Cd3 -0.00048 0.00031 0.00350
Cd4 0.03588 0.00387 0.00847

Cl13 moved by -0.01500 0.00000 0.00000; energy -133003.347327
Cl1 -0.00092 0.00122 -0.00108
Cl2 -0.00514 0.01271 -0.00182
Cl3 -0.00070 0.00120 -0.00042
Cl4 0.00197 -0.00029 -0.00056
Cl5 0.00081 0.00038 -0.00138
Cl6 0.00035 -0.00015 -0.00032
Cl7 -0.00008 0.00086 0.00088
Cl8 -0.00083 0.00072 0.00068
Cl9 0.00103 0.00120 -0.00040
Cl10 -0.00087 -0.00013 -0.00135
Cl11 -0.00001 -0.00001 -0.00025
Cl12 -0.00132 0.00474 -0.00019
Cl13 0.10720 -0.00129 0.00241
Cl14 0.00107 -0.00063 0.00122
Cl15 -0.00408 0.00036 -0.00558
Cl16 0.00096 0.00066 -0.00109
Cl17 0.00056 -0.00084 0.00496
Cl18 0.00264 -0.00034 0.00084
Cl19 0.00019 -0.00123 0.00076
Cl20 -0.00356 -0.00436 0.00048
Cl21 0.00098 0.00008 0.00017
Cl22 -0.00108 -0.00025 -0.00041
Cl23 0.00102 -0.00004 0.00017
Cl24 0.00028 0.00048 -0.00033
Cl25 0.00042 -0.00017 0.00065
Cl26 -0.00114 0.00076 0.00068
Cl27 -0.00028 0.00063 0.00089
Cl28 0.00022 -0.00114 0.00026
Cl29 -0.00030 -0.00115 0.00042
Cl30 -0.00379 -0.01174 -0.00187
Cl31 -0.00581 -0.00129 0.00135
Cl32 -0.00110 -0.00056 -0.00134
Cl33 -0.00569 -0.00021 0.01000
Cl34 -0.00063 -0.00045 -0.00049
Cl35 -0.00273 -0.00165 -0.01029
Cl36 0.00001 -0.00037 -0.00141
Ca1 0.00034 -0.00480 -0.00150
Ca2 -0.00075 -0.00057 0.00138
Ca3 0.00076 -0.00098 0.00372
Ca4 -0.00145 0.00152 -0.00073
Rb1 0.00167 -0.00095 0.00024
Rb2 -0.00073 0.00002 -0.00013
Rb3 0.00169 -0.00076 0.00040
Rb4 -0.00176 0.00053 0.00004
Rb5 -0.00035 0.00046 0.00069
Rb6 -0.00136 0.00041 0.00106
Rb7 -0.00220 0.00083 0.00029
Rb8 0.00050 -0.00053 -0.00033
Rb9 -0.00151 0.00017 -0.00078
Rb10 0.00041 0.00019 0.00087
Rb11 0.00014 0.00094 0.00063
Rb12 0.00175 -0.00046 0.00055
Sr1 -0.00048 0.00044 0.00092
Sr2 -0.03455 0.00427 0.00643
Sr3 -0.00018 0.00080 0.00018
Sr4 0.00159 0.00255 -0.00082
Cd1 -0.00006 0.00061 -0.00179
Cd2 -0.00272 -0.00046 0.00319
Cd3 -0.00219 0.00070 -0.00247
Cd4 -0.03821 -0.00266 -0.00834

Cl13 moved by 0.00649 0.01352 0.00000; energy -133003.347864
Cl1 -0.00098 0.00063 -0.00084
Cl2 -0.00131 -0.00072 0.00032
Cl3 -0.00111 0.00028 -0.00068
Cl4 0.00196 -0.00026 -0.00054
Cl5 0.00083 0.00050 -0.00133
Cl6 0.00033 -0.00007 -0.00038
Cl7 -0.00031 0.00063 0.00065
Cl8 -0.00076 0.00124 0.00070
Cl9 0.00080 0.00081 -0.00022
Cl10 -0.00110 -0.00080 -0.00098
Cl11 0.00001 -0.00067 -0.00052
Cl12 -0.00139 0.00001 -0.00017
Cl13 -0.04465 -0.01739 -0.00692
Cl14 -0.00017 -0.00073 0.00120
Cl15 0.00052 -0.00109 0.00100
Cl16 0.00104 0.00059 -0.00054
Cl17 0.00128 -0.00164 -0.00118
Cl18 0.00071 -0.00073 0.00089
Cl19 0.00027 -0.00066 0.00035
Cl20 0.00175 0.00276 -0.00036
Cl21 0.00111 0.00067 0.00084
Cl22 -0.00107 -0.00020 -0.00040
Cl23 0.00103 0.00002 0.00015
Cl24 0.00039 0.00095 -0.00017
Cl25 0.00049 0.00113 0.00027
Cl26 -0.00111 0.00188 0.00046
Cl27 -0.00013 0.00165 0.00108
Cl28 0.00021 -0.00036 -0.00037
Cl29 -0.00019 -0.00056 0.00085
Cl30 0.00624 0.01085 -0.00062
Cl31 0.00252 -0.00219 0.00023
Cl32 0.00033 -0.00063 -0.00144
Cl33 0.00355 -0.00143 -0.00444
Cl34 -0.00065 -0.00051 -0.00068
Cl35 -0.00020 -0.00155 0.00322
Cl36 0.00202 -0.00038 -0.00163
Ca1 0.00130 -0.00067 -0.00096
Ca2 -0.00070 -0.00016 0.00131
Ca3 0.00010 -0.00067 0.00070
Ca4 -0.00151 0.00083 -0.00075
Rb1 -0.00044 -0.00095 -0.00038
Rb2 -0.00072 0.00004 -0.00009
Rb3 0.00000 -0.00103 0.00076
Rb4 0.00004 0.00040 -0.00071
Rb5 -0.00033 0.00048 0.00070
Rb6 0.00133 0.00415 -0.00060
Rb7 -0.00070 0.00439 0.00304
Rb8 0.00051 -0.00053 -0.00036
Rb9 0.00104 -0.00069 0.00118
Rb10 -0.00081 0.00036 0.00069
Rb11 0.00010 0.00091 0.00066
Rb12 -0.00074 -0.00057 0.00095
Sr1 -0.00020 0.00077 0.00092
Sr2 0.01170 0.00138 -0.00181
Sr3 -0.00051 -0.00020 0.00031
Sr4 0.00154 -0.00599 -0.00102
Cd1 -0.00052 0.00078 0.00105
Cd2 -0.00214 -0.00037 -0.00038
Cd3 -0.00096 0.00080 0.00184
Cd4 0.02038 0.00446 0.00513

Cl13 moved by -0.00649 -0.01352 0.00000; energy -133003.347865
Cl1 -0.00085 0.00111 -0.00085
Cl2 0.00244 0.00228 0.00087
Cl3 -0.00052 0.00104 -0.00087
Cl4 0.00198 -0.00036 -0.00060
Cl5 0.00084 0.00023 -0.00140
Cl6 0.00037 -0.00028 -0.00027
Cl7 0.00025 -0.00015 0.00061
Cl8 -0.00045 -0.00022 0.00067
Cl9 0.00104 0.00046 -0.00020
Cl10 -0.00076 -0.00041 -0.00095
Cl11 0.00005 -0.00031 -0.00042
Cl12 0.00104 0.00074 -0.00052
Cl13 0.04499 0.01754 0.00575
Cl14 0.00061 -0.00057 0.00117
Cl15 -0.00190 0.00073 -0.00249
Cl16 0.00099 0.00072 -0.00091
Cl17 0.00092 -0.00033 0.00219
Cl18 0.00177 0.00019 0.00100
Cl19 0.00017 -0.00090 0.00065
Cl20 -0.00390 -0.00251 0.00046
Cl21 0.00076 0.00046 0.00019
Cl22 -0.00109 -0.00030 -0.00040
Cl23 0.00100 -0.00011 0.00021
Cl24 0.00018 -0.00011 -0.00057
Cl25 0.00009 -0.00056 0.00068
Cl26 -0.00138 -0.00033 0.00080
Cl27 -0.00040 0.00049 0.00088
Cl28 0.00005 -0.00080 0.00019
Cl29 -0.00030 -0.00097 0.00051
Cl30 -0.00605 -0.01090 -0.00211
Cl31 -0.00204 -0.00100 0.00081
Cl32 -0.00056 -0.00049 -0.00141
Cl33 -0.00206 0.00078 0.00450
Cl34 -0.00064 -0.00039 -0.00058
Cl35 -0.00219 -0.00032 -0.00631
Cl36 0.00089 -0.00025 -0.00145
Ca1 0.00021 0.00038 -0.00113
Ca2 -0.00083 -0.00020 0.00123
Ca3 0.00053 -0.00107 0.00278
Ca4 -0.00140 0.00143 -0.00075
Rb1 0.00078 -0.00100 0.00038
Rb2 -0.00074 0.00001 -0.00010
Rb3 0.00084 -0.00100 0.00000
Rb4 -0.00114 0.00129 0.00141
Rb5 -0.00033 0.00047 0.00063
Rb6 0.00001 -0.00205 0.00214
Rb7 -0.00028 -0.00516 -0.00473
Rb8 0.00051 -0.00057 -0.00027
Rb9 -0.00052 0.00033 -0.00212
Rb10 0.00004 0.00038 0.00122
Rb11 0.00011 0.00097 0.00064
Rb12 0.00097 -0.00036 0.00017
Sr1 -0.00085 0.00118 0.00103
Sr2 -0.01135 0.00003 0.00225
Sr3 0.00017 0.00083 0.00008
Sr4 0.00216 0.00271 -0.00069
Cd1 -0.00026 0.00055 -0.00054
Cd2 -0.00246 -0.00096 0.00156
Cd3 -0.00168 0.00022 -0.00078
Cd4 -0.01986 -0.00266 -0.00424

Cl13 moved by 0.00461 0.00009 0.01427; energy -133003.347886
Cl1 -0.00081 0.00043 -0.00034
Cl2 0.00377 -0.00526 0.00037
Cl3 -0.00110 0.00070 -0.00042
Cl4 0.00195 -0.00030 0.00004
Cl5 0.00085 0.00043 -0.00118
Cl6 0.00034 -0.00021 -0.00008
Cl7 0.00002 0.00000 -0.00003
Cl8 -0.00049 0.00045 0.00039
Cl9 0.00097 0.00032 -0.00025
Cl10 -0.00079 -0.00096 -0.00048
Cl11 -0.00003 -0.00033 -0.00015
Cl12 0.00000 -0.00060 -0.00124
Cl13 -0.03463 -0.00532 -0.02204
Cl14 -0.00015 -0.00064 0.00178
Cl15 0.00263 -0.00066 0.00105
Cl16 0.00114 0.00066 0.00062
Cl17 -0.00047 -0.00084 0.00157
Cl18 0.00073 -0.00038 0.00261
Cl19 0.00016 -0.00095 0.00084
Cl20 -0.00055 0.00118 -0.00098
Cl21 0.00116 0.00096 0.00098
Cl22 -0.00105 -0.00025 0.00020
Cl23 0.00101 -0.00008 0.00044
Cl24 0.00036 0.00085 -0.00015
Cl25 0.00004 0.00027 -0.00006
Cl26 -0.00128 0.00096 0.00005
Cl27 -0.00036 0.00109 0.00091
Cl28 -0.00003 -0.00066 0.00010
Cl29 -0.00016 -0.00028 0.00121
Cl30 0.00207 0.00541 -0.00263
Cl31 0.00143 -0.00166 -0.00023
Cl32 0.00022 -0.00057 -0.00098
Cl33 -0.00082 -0.00041 -0.00168
Cl34 -0.00073 -0.00045 0.00047
Cl35 0.00242 -0.00010 0.00739
Cl36 0.00187 -0.00029 -0.00112
Ca1 0.00107 0.00168 0.00009
Ca2 -0.00080 -0.00001 0.00070
Ca3 -0.00015 -0.00075 -0.00111
Ca4 -0.00142 0.00099 -0.00130
Rb1 -0.00027 -0.00137 0.00029
Rb2 -0.00071 0.00004 -0.00069
Rb3 -0.00005 -0.00082 0.00042
Rb4 -0.00007 -0.00038 -0.00026
Rb5 -0.00031 0.00058 0.00004
Rb6 0.00151 0.00025 0.00290
Rb7 -0.00092 0.00368 0.00398
Rb8 0.00051 -0.00062 -0.00090
Rb9 0.00074 0.00130 -0.00116
Rb10 -0.00072 0.00012 0.00104
Rb11 0.00009 0.00093 0.00010
Rb12 -0.00042 -0.00014 0.00110
Sr1 -0.00039 0.00107 0.00051
Sr2 0.00264 0.00056 0.00217
Sr3 -0.00031 0.00009 -0.00025
Sr4 0.00184 -0.00304 0.00005
Cd1 -0.00028 0.00064 -0.00110
Cd2 -0.00281 -0.00072 -0.00157
Cd3 -0.00042 0.00056 0.00003
Cd4 0.02197 0.00281 0.00796

Cl13 moved by -0.00461 -0.00009 -0.01427; energy -133003.347902
Cl1 -0.00102 0.00132 -0.00136
Cl2 -0.00268 0.00691 0.00084
Cl3 -0.00053 0.00062 -0.00113
Cl4 0.00200 -0.00031 -0.00118
Cl5 0.00082 0.00029 -0.00155
Cl6 0.00037 -0.00013 -0.00057
Cl7 -0.00008 0.00048 0.00129
Cl8 -0.00073 0.00057 0.00098
Cl9 0.00087 0.00095 -0.00016
Cl10 -0.00106 -0.00026 -0.00144
Cl11 0.00008 -0.00065 -0.00079
Cl12 -0.00036 0.00137 0.00055
Cl13 0.03530 0.00529 0.02079
Cl14 0.00060 -0.00066 0.00058
Cl15 -0.00393 0.00030 -0.00251
Cl16 0.00089 0.00065 -0.00208
Cl17 0.00270 -0.00114 -0.00057
Cl18 0.00174 -0.00016 -0.00067
Cl19 0.00028 -0.00061 0.00017
Cl20 -0.00167 -0.00096 0.00108
Cl21 0.00072 0.00018 0.00005
Cl22 -0.00111 -0.00025 -0.00101
Cl23 0.00102 -0.00002 -0.00008
Cl24 0.00021 -0.00001 -0.00060
Cl25 0.00054 0.00030 0.00099
Cl26 -0.00120 0.00059 0.00122
Cl27 -0.00017 0.00105 0.00107
Cl28 0.00029 -0.00050 -0.00028
Cl29 -0.00034 -0.00126 0.00015
Cl30 -0.00170 -0.00522 -0.00006
Cl31 -0.00097 -0.00153 0.00128
Cl32 -0.00046 -0.00055 -0.00187
Cl33 0.00232 -0.00025 0.00168
Cl34 -0.00056 -0.00045 -0.00173
Cl35 -0.00493 -0.00182 -0.01069
Cl36 0.00105 -0.00033 -0.00196
Ca1 0.00044 -0.00198 -0.00218
Ca2 -0.00073 -0.00036 0.00184
Ca3 0.00078 -0.00099 0.00461
Ca4 -0.00149 0.00127 -0.00021
Rb1 0.00061 -0.00058 -0.00028
Rb2 -0.00074 0.00001 0.00050
Rb3 0.00090 -0.00121 0.00034
Rb4 -0.00103 0.00208 0.00096
Rb5 -0.00034 0.00038 0.00129
Rb6 -0.00019 0.00192 -0.00143
Rb7 -0.00006 -0.00440 -0.00571
Rb8 0.00052 -0.00048 0.00028
Rb9 -0.00024 -0.00166 0.00020
Rb10 -0.00005 0.00062 0.00086
Rb11 0.00012 0.00095 0.00120
Rb12 0.00064 -0.00078 0.00002
Sr1 -0.00065 0.00088 0.00144
Sr2 -0.00259 0.00099 -0.00167
Sr3 -0.00003 0.00054 0.00065
Sr4 0.00186 -0.00025 -0.00176
Cd1 -0.00050 0.00069 0.00161
Cd2 -0.00178 -0.00061 0.00274
Cd3 -0.00221 0.00045 0.00104
Cd4 -0.02153 -0.00131 -0.00676

Cl14 moved by 0.01500 0.00000 0.00000; energy -133003.347375
Cl1 0.00136 -0.00494 -0.00157
Cl2 0.00061 0.00029 0.00031
Cl3 -0.00092 0.00137 -0.00117
Cl4 0.00199 0.00032 -0.00060
Cl5 0.00101 0.00042 -0.00133
Cl6 0.00036 -0.00022 -0.00030
Cl7 -0.00004 0.00024 0.00059
Cl8 -0.00062 0.00051 0.00067
Cl9 0.00095 0.00000 -0.00006
Cl10 -0.00092 -0.00004 -0.00057
Cl11 0.00450 -0.01070 0.00075
Cl12 -0.00013 -0.00001 -0.00014
Cl13 -0.00110 -0.00001 -0.00066
Cl14 -0.10066 -0.00111 0.00024
Cl15 -0.00066 -0.00019 -0.00029
Cl16 0.00589 0.00027 0.00549
Cl17 0.00354 -0.00056 0.01191
Cl18 0.00279 -0.00025 0.00070
Cl19 0.00381 0.00904 0.00122
Cl20 -0.00099 0.00052 0.00029
Cl21 0.00093 0.00009 0.00091
Cl22 -0.00111 -0.00079 -0.00046
Cl23 0.00132 -0.00014 0.00016
Cl24 0.00027 0.00041 -0.00038
Cl25 0.00028 0.00028 0.00044
Cl26 -0.00124 0.00076 0.00062
Cl27 -0.00029 0.00168 0.00100
Cl28 -0.00003 -0.00124 -0.00049
Cl29 0.00305 0.00567 -0.00009
Cl30 0.00023 0.00051 -0.00169
Cl31 0.00140 -0.00156 0.00040
Cl32 0.00615 -0.00064 -0.00177
Cl33 0.00074 -0.00033 -0.00020
Cl34 0.00652 -0.00059 -0.01174
Cl35 -0.00025 -0.00098 -0.00754
Cl36 -0.00003 -0.00029 -0.00142
Ca1 0.00079 0.00028 -0.00104
Ca2 -0.00059 0.00454 0.00123
Ca3 0.02993 -0.00172 -0.00350
Ca4 -0.00124 -0.00365 -0.00082
Rb1 0.00022 -0.00097 -0.00002
Rb2 0.00108 0.00056 -0.00051
Rb3 -0.00067 -0.00093 0.00049
Rb4 0.00142 0.00059 0.00063
Rb5 -0.00202 0.00052 0.00053
Rb6 0.00067 0.00117 0.00073
Rb7 -0.00051 -0.00049 -0.00085
Rb8 -0.00119 -0.00056 -0.00034
Rb9 0.00185 0.00010 -0.00007
Rb10 -0.00171 0.00020 0.00103
Rb11 0.00188 0.00043 0.00012
Rb12 0.00010 -0.00046 0.00062
Sr1 -0.00049 0.00043 0.00096
Sr2 -0.00028 0.00086 -0.00185
Sr3 -0.00019 0.00085 0.00020
Sr4 0.00187 -0.00204 -0.00083
Cd1 0.03242 0.00197 0.00576
Cd2 -0.00192 -0.00081 -0.00236
Cd3 -0.00033 0.00038 0.00374
Cd4 0.00019 0.00093 0.00289

Cl14 moved by -0.01500 0.00000 0.00000; energy -133003.347371
Cl1 -0.00319 0.00673 -0.00012
Cl2 0.00050 0.00133 0.00088
Cl3 -0.00072 -0.00003 -0.00038
Cl4 0.00196 -0.00093 -0.00054
Cl5 0.00066 0.00031 -0.00141
Cl6 0.00034 -0.00014 -0.00035
Cl7 -0.00003 0.00024 0.00068
Cl8 -0.00060 0.00051 0.00071
Cl9 0.00089 0.00126 -0.00036
Cl10 -0.00093 -0.00117 -0.00135
Cl11 -0.00439 0.00954 -0.00167
Cl12 -0.00022 0.00076 -0.00055
Cl13 0.00061 0.00003 -0.00043
Cl14 0.10061 -0.00042 0.00080
Cl15 -0.00071 -0.00016 -0.00120
Cl16 -0.00393 0.00105 -0.00704
Cl17 -0.00135 -0.00140 -0.01074
Cl18 -0.00030 -0.00029 0.00119
Cl19 -0.00334 -0.01043 -0.00021
Cl20 -0.00122 -0.00029 -0.00018
Cl21 0.00094 0.00105 0.00012
Cl22 -0.00105 0.00030 -0.00035
Cl23 0.00071 0.00004 0.00019
Cl24 0.00030 0.00043 -0.00037
Cl25 0.00029 0.00030 0.00050
Cl26 -0.00125 0.00079 0.00064
Cl27 -0.00024 0.00045 0.00097
Cl28 0.00029 0.00007 0.00031
Cl29 -0.00357 -0.00728 0.00146
Cl30 0.00014 -0.00033 -0.00102
Cl31 -0.00093 -0.00163 0.00064
Cl32 -0.00655 -0.00049 -0.00109
Cl33 0.00075 -0.00033 0.00025
Cl34 -0.00768 -0.00031 0.01023
Cl35 -0.00214 -0.00091 0.00449
Cl36 0.00294 -0.00034 -0.00164
Ca1 0.00073 -0.00058 -0.00106
Ca2 -0.00094 -0.00491 0.00132
Ca3 -0.03213 0.00010 0.00764
Ca4 -0.00167 0.00591 -0.00068
Rb1 0.00013 -0.00097 0.00002
Rb2 -0.00254 -0.00051 0.00032
Rb3 0.00152 -0.00111 0.00027
Rb4 -0.00252 0.00108 0.00010
Rb5 0.00137 0.00045 0.00081
Rb6 0.00065 0.00111 0.00068
Rb7 -0.00041 -0.00044 -0.00103
Rb8 0.00222 -0.00055 -0.00028
Rb9 -0.00134 -0.00046 -0.00085
Rb10 0.00094 0.00055 0.00087
Rb11 -0.00167 0.00145 0.00119
Rb12 0.00012 -0.00046 0.00050
Sr1 -0.00056 0.00151 0.00099
Sr2 0.00054 0.00067 0.00231
Sr3 -0.00015 -0.00022 0.00019
Sr4 0.00183 -0.00124 -0.00089
Cd1 -0.02983 -0.00049 -0.00456
Cd2 -0.00270 -0.00052 0.00355
Cd3 -0.00228 0.00064 -0.00266
Cd4 0.00109 0.00065 -0.00181

Cl14 moved by 0.00649 0.01352 0.00000; energy -133003.347835
Cl1 -0.00281 0.00080 -0.00060
Cl2 0.00055 0.00056 0.00053
Cl3 -0.00071 0.00092 -0.00111
Cl4 0.00227 0.00065 -0.00066
Cl5 0.00098 0.00130 -0.00133
Cl6 0.00035 0.00042 -0.00064
Cl7 -0.00002 0.00029 0.00058
Cl8 -0.00062 0.00075 0.00055
Cl9 0.00086 0.00081 -0.00020
Cl10 -0.00071 -0.00043 -0.00060
Cl11 -0.00195 -0.00116 -0.00069
Cl12 -0.00020 0.00019 -0.00032
Cl13 -0.00063 -0.00007 -0.00058
Cl14 -0.04376 -0.02173 0.00011
Cl15 -0.00068 -0.00024 -0.00054
Cl16 0.00290 -0.00034 0.00176
Cl17 0.00236 -0.00202 0.00589
Cl18 0.00189 -0.00034 0.00082
Cl19 0.00538 0.00765 0.00135
Cl20 -0.00104 0.00031 0.00020
Cl21 0.00084 0.00035 0.00057
Cl22 -0.00135 0.00019 -0.00045
Cl23 0.00108 0.00094 0.00035
Cl24 0.00028 0.00054 -0.00031
Cl25 0.00026 0.00033 0.00043
Cl26 -0.00125 0.00083 0.00065
Cl27 -0.00021 0.00180 0.00102
Cl28 -0.00015 -0.00097 -0.00006
Cl29 0.00453 0.00441 -0.00019
Cl30 0.00024 0.00022 -0.00155
Cl31 0.00076 -0.00165 0.00046
Cl32 0.00250 -0.00107 -0.00156
Cl33 0.00075 -0.00039 -0.00009
Cl34 0.00247 -0.00157 -0.00549
Cl35 -0.00078 -0.00180 -0.00413
Cl36 0.00084 -0.00081 -0.00158
Ca1 0.00087 -0.00011 -0.00100
Ca2 -0.00049 -0.00079 0.00135
Ca3 0.01244 0.00163 -0.00040
Ca4 -0.00155 -0.00363 -0.00074
Rb1 0.00019 -0.00096 0.00007
Rb2 -0.00004 0.00548 -0.00350
Rb3 -0.00005 -0.00099 0.00005
Rb4 0.00035 0.00026 0.00188
Rb5 -0.00105 0.00051 0.00023
Rb6 0.00066 0.00116 0.00072
Rb7 -0.00048 -0.00049 -0.00088
Rb8 -0.00029 -0.00059 0.00002
Rb9 0.00098 -0.00073 -0.00175
Rb10 -0.00094 0.00033 0.00139
Rb11 0.00083 0.00567 0.00414
Rb12 0.00011 -0.00044 0.00054
Sr1 -0.00086 0.00038 0.00095
Sr2 -0.00006 0.00094 -0.00072
Sr3 0.00019 0.00019 0.00015
Sr4 0.00176 -0.00196 -0.00083
Cd1 0.01483 0.00304 0.00280
Cd2 -0.00212 -0.00038 -0.00060
Cd3 -0.00092 0.00083 0.00193
Cd4 0.00045 0.00096 0.00158

Cl14 moved by -0.00649 -0.01352 0.00000; energy -133003.347851
Cl1 0.00099 0.00093 -0.00110
Cl2 0.00057 0.00105 0.00065
Cl3 -0.00092 0.00041 -0.00044
Cl4 0.00168 -0.00126 -0.00049
Cl5 0.00070 -0.00057 -0.00140
Cl6 0.00035 -0.00076 -0.00002
Cl7 -0.00004 0.00019 0.00069
Cl8 -0.00060 0.00026 0.00082
Cl9 0.00098 0.00045 -0.00022
Cl10 -0.00114 -0.00078 -0.00132
Cl11 0.00201 0.00023 -0.00025
Cl12 -0.00015 0.00056 -0.00037
Cl13 0.00014 0.00009 -0.00051
Cl14 0.04392 0.02038 0.00251
Cl15 -0.00069 -0.00011 -0.00095
Cl16 -0.00087 0.00167 -0.00321
Cl17 -0.00017 0.00002 -0.00489
Cl18 0.00059 -0.00020 0.00108
Cl19 -0.00480 -0.00904 -0.00032
Cl20 -0.00117 -0.00008 -0.00009
Cl21 0.00103 0.00078 0.00046
Cl22 -0.00081 -0.00069 -0.00035
Cl23 0.00094 -0.00103 0.00001
Cl24 0.00029 0.00029 -0.00044
Cl25 0.00031 0.00024 0.00051
Cl26 -0.00124 0.00072 0.00062
Cl27 -0.00032 0.00034 0.00096
Cl28 0.00042 -0.00018 -0.00012
Cl29 -0.00515 -0.00604 0.00157
Cl30 0.00012 -0.00003 -0.00117
Cl31 -0.00029 -0.00154 0.00058
Cl32 -0.00274 -0.00006 -0.00129
Cl33 0.00074 -0.00027 0.00014
Cl34 -0.00375 0.00065 0.00422
Cl35 -0.00161 -0.00008 0.00102
Cl36 0.00207 0.00018 -0.00149
Ca1 0.00065 -0.00019 -0.00109
Ca2 -0.00105 0.00042 0.00119
Ca3 -0.01209 -0.00325 0.00394
Ca4 -0.00135 0.00589 -0.00077
Rb1 0.00015 -0.00099 -0.00007
Rb2 -0.00143 -0.00516 0.00308
Rb3 0.00090 -0.00104 0.00071
Rb4 -0.00145 0.00142 -0.00116
Rb5 0.00040 0.00044 0.00110
Rb6 0.00066 0.00112 0.00069
Rb7 -0.00043 -0.00044 -0.00100
Rb8 0.00131 -0.00050 -0.00064
Rb9 -0.00046 0.00037 0.00082
Rb10 0.00017 0.00041 0.00052
Rb11 -0.00060 -0.00399 -0.00307
Rb12 0.00012 -0.00048 0.00058
Sr1 -0.00018 0.00157 0.00101
Sr2 0.00032 0.00059 0.00119
Sr3 -0.00053 0.00044 0.00024
Sr4 0.00195 -0.00132 -0.00089
Cd1 -0.01507 -0.00191 -0.00218
Cd2 -0.00247 -0.00095 0.00177
Cd3 -0.00172 0.00019 -0.00088
Cd4 0.00083 0.00062 -0.00049

Cl14 moved by 0.00461 0.00009 0.01427; energy -133003.347904
Cl1 -0.00078 -0.00009 -0.00200
Cl2 0.00051 0.00105 0.00089
Cl3 -0.00103 0.00063 -0.00056
Cl4 0.00220 0.00012 -0.00111
Cl5 0.00086 0.00032 -0.00170
Cl6 0.00036 -0.00056 -0.00003
Cl7 -0.00006 0.00023 0.00121
Cl8 -0.00061 0.00033 0.00091
Cl9 0.00088 0.00049 -0.00032
Cl10 -0.00071 -0.00022 -0.00050
Cl11 0.00213 -0.00486 -0.00123
Cl12 -0.00010 -0.00003 0.00012
Cl13 -0.00055 0.00004 0.00003
Cl14 -0.03141 -0.00201 -0.02249
Cl15 -0.00061 -0.00014 0.00059
Cl16 0.00531 0.00037 0.00174
Cl17 0.00611 -0.00052 0.01092
Cl18 0.00168 -0.00026 0.00134
Cl19 0.00184 0.00333 -0.00044
Cl20 -0.00099 0.00053 0.00053
Cl21 0.00107 0.00021 0.00094
Cl22 -0.00129 -0.00019 -0.00096
Cl23 0.00114 -0.00027 -0.00030
Cl24 0.00029 0.00048 -0.00009
Cl25 0.00028 0.00027 0.00104
Cl26 -0.00123 0.00079 0.00088
Cl27 -0.00022 0.00132 0.00081
Cl28 -0.00012 -0.00055 0.00018
Cl29 0.00028 0.00056 -0.00062
Cl30 0.00014 -0.00015 -0.00100
Cl31 0.00048 -0.00163 0.00096
Cl32 0.00116 -0.00058 -0.00212
Cl33 0.00065 -0.00032 0.00108
Cl34 -0.00212 -0.00048 -0.00247
Cl35 -0.00373 -0.00090 0.00056
Cl36 0.00099 -0.00044 0.00004
Ca1 0.00070 -0.00004 -0.00155
Ca2 -0.00076 0.00129 0.00217
Ca3 0.00271 -0.00086 0.00479
Ca4 -0.00133 -0.00034 0.00012
Rb1 0.00018 -0.00084 -0.00060
Rb2 -0.00011 -0.00292 0.00325
Rb3 0.00005 -0.00130 0.00054
Rb4 -0.00003 0.00227 0.00015
Rb5 -0.00082 0.00013 0.00109
Rb6 0.00065 0.00115 0.00014
Rb7 -0.00047 -0.00049 -0.00147
Rb8 0.00000 -0.00019 0.00015
Rb9 0.00080 -0.00164 -0.00104
Rb10 -0.00081 0.00064 0.00115
Rb11 0.00057 0.00460 0.00503
Rb12 0.00011 -0.00049 -0.00002
Sr1 -0.00044 0.00075 0.00050
Sr2 -0.00025 0.00086 -0.00245
Sr3 -0.00022 0.00040 -0.00023
Sr4 0.00193 -0.00174 -0.00136
Cd1 0.01716 0.00136 0.00529
Cd2 -0.00276 -0.00072 -0.00161
Cd3 -0.00044 0.00053 0.00007
Cd4 0.00074 0.00070 -0.00095

Cl14 moved by -0.00461 -0.00009 -0.01427; energy -133003.347869
Cl1 -0.00103 0.00181 0.00031
Cl2 0.00060 0.00056 0.00030
Cl3 -0.00060 0.00070 -0.00098
Cl4 0.00175 -0.00074 -0.00003
Cl5 0.00081 0.00041 -0.00104
Cl6 0.00034 0.00022 -0.00062
Cl7 -0.00001 0.00025 0.00005
Cl8 -0.00061 0.00069 0.00047
Cl9 0.00096 0.00077 -0.00011
Cl10 -0.00114 -0.00099 -0.00142
Cl11 -0.00207 0.00388 0.00028
Cl12 -0.00025 0.00077 -0.00081
Cl13 0.00006 -0.00002 -0.00112
Cl14 0.03099 0.00075 0.02503
Cl15 -0.00077 -0.00021 -0.00209
Cl16 -0.00338 0.00095 -0.00324
Cl17 -0.00374 -0.00144 -0.00967
Cl18 0.00079 -0.00028 0.00056
Cl19 -0.00140 -0.00489 0.00143
Cl20 -0.00122 -0.00030 -0.00042
Cl21 0.00080 0.00093 0.00009
Cl22 -0.00087 -0.00031 0.00016
Cl23 0.00089 0.00018 0.00066
Cl24 0.00028 0.00036 -0.00065
Cl25 0.00030 0.00031 -0.00009
Cl26 -0.00126 0.00075 0.00039
Cl27 -0.00031 0.00082 0.00115
Cl28 0.00038 -0.00061 -0.00036
Cl29 -0.00076 -0.00208 0.00199
Cl30 0.00022 0.00033 -0.00172
Cl31 -0.00001 -0.00156 0.00007
Cl32 -0.00137 -0.00055 -0.00074
Cl33 0.00084 -0.00034 -0.00104
Cl34 0.00083 -0.00041 0.00125
Cl35 0.00129 -0.00099 -0.00364
Cl36 0.00192 -0.00019 -0.00316
Ca1 0.00081 -0.00025 -0.00054
Ca2 -0.00078 -0.00165 0.00038
Ca3 -0.00190 -0.00089 -0.00134
Ca4 -0.00158 0.00260 -0.00162
Rb1 0.00017 -0.00111 0.00061
Rb2 -0.00133 0.00313 -0.00353
Rb3 0.00080 -0.00074 0.00023
Rb4 -0.00106 -0.00060 0.00059
Rb5 0.00017 0.00083 0.00024
Rb6 0.00067 0.00113 0.00126
Rb7 -0.00044 -0.00044 -0.00041
Rb8 0.00102 -0.00091 -0.00078
Rb9 -0.00028 0.00126 0.00012
Rb10 0.00003 0.00010 0.00076
Rb11 -0.00035 -0.00293 -0.00387
Rb12 0.00011 -0.00042 0.00115
Sr1 -0.00061 0.00120 0.00145
Sr2 0.00051 0.00068 0.00290
Sr3 -0.00012 0.00023 0.00063
Sr4 0.00178 -0.00154 -0.00035
Cd1 -0.01736 0.00000 -0.00494
Cd2 -0.00182 -0.00062 0.00279
Cd3 -0.00221 0.00048 0.00097
Cd4 0.00054 0.00088 0.00204

Cl15 moved by 0.01500 0.00000 0.00000; energy -133003.347966
Cl1 -0.00092 0.00085 -0.00088
Cl2 0.00093 0.00066 0.00053
Cl3 -0.00029 0.00050 -0.00068
Cl4 0.00195 -0.00022 -0.00067
Cl5 0.00084 0.00038 -0.00141
Cl6 0.00035 -0.00004 -0.00029
Cl7 0.00017 0.00072 0.00068
Cl8 -0.00059 0.00055 0.00066
Cl9 0.00090 0.00064 -0.00027
Cl10 -0.00191 0.00193 -0.00249
Cl11 0.00003 -0.00045 -0.00051
Cl12 -0.00107 0.00083 0.00004
Cl13 0.00314 -0.00028 0.00177
Cl14 0.00025 -0.00066 0.00126
Cl15 -0.02098 0.00193 0.00199
Cl16 0.00074 0.00065 -0.00066
Cl17 0.00113 -0.00100 0.00070
Cl18 0.00790 -0.00049 -0.00154
Cl19 0.00024 -0.00081 0.00047
Cl20 -0.00182 0.00022 -0.00012
Cl21 0.00023 -0.00213 -0.00060
Cl22 -0.00107 -0.00033 -0.00048
Cl23 0.00102 -0.00001 0.00015
Cl24 0.00025 -0.00002 -0.00004
Cl25 0.00038 0.00065 0.00061
Cl26 -0.00133 0.00039 0.00051
Cl27 -0.00026 0.00106 0.00087
Cl28 0.00077 -0.00044 0.00014
Cl29 -0.00025 -0.00075 0.00062
Cl30 0.00082 0.00028 -0.00152
Cl31 0.00074 -0.00159 -0.00102
Cl32 -0.00014 -0.00056 -0.00153
Cl33 0.00287 -0.00014 0.00027
Cl34 -0.00026 -0.00047 -0.00099
Cl35 -0.00093 -0.00090 -0.00136
Cl36 0.00370 0.00029 0.00312
Ca1 0.00084 -0.00026 -0.00091
Ca2 -0.00075 -0.00018 0.00138
Ca3 0.00034 -0.00086 0.00186
Ca4 -0.00148 0.00112 -0.00061
Rb1 0.00257 0.00091 0.00007
Rb2 -0.00065 -0.00022 -0.00025
Rb3 0.00042 -0.00116 0.00056
Rb4 -0.00057 0.00076 0.00031
Rb5 -0.00044 0.00033 0.00094
Rb6 0.00020 -0.00013 0.00049
Rb7 -0.00155 0.00067 -0.00100
Rb8 0.00043 -0.00044 -0.00012
Rb9 0.00026 -0.00004 -0.00055
Rb10 -0.00035 0.00050 0.00115
Rb11 0.00023 0.00120 0.00052
Rb12 0.00422 -0.00369 -0.00025
Sr1 -0.00040 0.00037 0.00065
Sr2 0.00303 0.00043 0.00684
Sr3 -0.00027 0.00086 -0.00005
Sr4 0.00170 -0.00162 -0.00076
Cd1 -0.00040 0.00067 0.00033
Cd2 0.00165 -0.00166 -0.00893
Cd3 -0.00474 0.00062 0.00000
Cd4 -0.00182 0.00054 0.00100

Cl15 moved by -0.01500 0.00000 0.00000; energy -133003.347988
Cl1 -0.00091 0.00089 -0.00081
Cl2 0.00018 0.00096 0.00066
Cl3 -0.00134 0.00083 -0.00087
Cl4 0.00200 -0.00040 -0.00047
Cl5 0.00083 0.00035 -0.00132
Cl6 0.00035 -0.00030 -0.00036
Cl7 -0.00023 -0.00023 0.00058
Cl8 -0.00063 0.00047 0.00071
Cl9 0.00094 0.00062 -0.00015
Cl10 0.00007 -0.00310 0.00054
Cl11 0.00003 -0.00052 -0.00043
Cl12 0.00072 -0.00006 -0.00072
Cl13 -0.00368 0.00031 -0.00292
Cl14 0.00019 -0.00064 0.00110
Cl15 0.01924 -0.00215 -0.00366
Cl16 0.00129 0.00067 -0.00079
Cl17 0.00108 -0.00098 0.00033
Cl18 -0.00552 -0.00004 0.00352
Cl19 0.00020 -0.00075 0.00053
Cl20 -0.00040 -0.00001 0.00024
Cl21 0.00166 0.00323 0.00161
Cl22 -0.00109 -0.00016 -0.00033
Cl23 0.00102 -0.00008 0.00021
Cl24 0.00033 0.00085 -0.00070
Cl25 0.00020 -0.00008 0.00034
Cl26 -0.00115 0.00116 0.00075
Cl27 -0.00027 0.00108 0.00110
Cl28 -0.00051 -0.00072 -0.00032
Cl29 -0.00025 -0.00079 0.00074
Cl30 -0.00045 -0.00010 -0.00120
Cl31 -0.00027 -0.00160 0.00203
Cl32 -0.00009 -0.00057 -0.00132
Cl33 -0.00134 -0.00052 -0.00023
Cl34 -0.00102 -0.00043 -0.00026
Cl35 -0.00148 -0.00099 -0.00174
Cl36 -0.00080 -0.00091 -0.00613
Ca1 0.00067 -0.00005 -0.00118
Ca2 -0.00078 -0.00019 0.00117
Ca3 0.00029 -0.00088 0.00163
Ca4 -0.00143 0.00114 -0.00090
Rb1 -0.00215 -0.00272 -0.00006
Rb2 -0.00081 0.00027 0.00005
Rb3 0.00043 -0.00088 0.00020
Rb4 -0.00053 0.00094 0.00039
Rb5 -0.00022 0.00063 0.00039
Rb6 0.00104 0.00237 0.00091
Rb7 0.00063 -0.00161 -0.00088
Rb8 0.00059 -0.00066 -0.00050
Rb9 0.00025 -0.00034 -0.00038
Rb10 -0.00042 0.00024 0.00076
Rb11 -0.00002 0.00068 0.00078
Rb12 -0.00382 0.00256 0.00133
Sr1 -0.00065 0.00156 0.00129
Sr2 -0.00266 0.00109 -0.00621
Sr3 -0.00007 -0.00022 0.00044
Sr4 0.00200 -0.00165 -0.00095
Cd1 -0.00038 0.00066 0.00018
Cd2 -0.00609 0.00031 0.01009
Cd3 0.00212 0.00039 0.00104
Cd4 0.00311 0.00104 0.00010

Cl15 moved by 0.00649 0.01352 0.00000; energy -133003.347974
Cl1 -0.00091 0.00088 -0.00081
Cl2 0.00081 0.00092 0.00048
Cl3 -0.00047 0.00079 -0.00062
Cl4 0.00190 0.00001 -0.00085
Cl5 0.00083 0.00043 -0.00137
Cl6 0.00078 0.00032 -0.00026
Cl7 0.00044 0.00139 0.00052
Cl8 -0.00020 0.00092 0.00069
Cl9 0.00088 0.00086 0.00005
Cl10 -0.00031 0.00392 -0.00638
Cl11 0.00004 -0.00051 -0.00043
Cl12 -0.00013 0.00279 0.00309
Cl13 0.00076 -0.00079 0.00018
Cl14 0.00022 -0.00072 0.00125
Cl15 -0.00773 -0.01855 -0.00249
Cl16 0.00090 0.00025 -0.00071
Cl17 0.00109 -0.00109 0.00051
Cl18 0.00364 -0.00116 -0.00005
Cl19 0.00023 -0.00075 0.00049
Cl20 -0.00149 0.00168 -0.00235
Cl21 -0.00053 0.00438 0.00369
Cl22 -0.00112 -0.00004 -0.00017
Cl23 0.00104 0.00003 0.00019
Cl24 -0.00015 0.00094 -0.00048
Cl25 0.00036 0.00130 0.00039
Cl26 -0.00159 0.00118 0.00065
Cl27 -0.00032 0.00124 0.00082
Cl28 0.00027 -0.00055 -0.00021
Cl29 -0.00025 -0.00079 0.00063
Cl30 0.00030 0.00011 -0.00115
Cl31 0.00039 -0.00211 -0.00004
Cl32 -0.00011 -0.00062 -0.00144
Cl33 0.00179 -0.00078 -0.00002
Cl34 -0.00042 -0.00053 -0.00065
Cl35 -0.00111 -0.00100 -0.00146
Cl36 0.00350 -0.00113 0.00130
Ca1 0.00064 -0.00167 -0.00101
Ca2 -0.00084 -0.00026 0.00103
Ca3 0.00033 -0.00077 0.00172
Ca4 -0.00152 0.00102 -0.00053
Rb1 0.00308 0.00367 0.00034
Rb2 -0.00086 -0.00013 -0.00044
Rb3 0.00024 -0.00106 0.00066
Rb4 -0.00070 0.00085 0.00011
Rb5 -0.00064 0.00048 0.00100
Rb6 -0.00076 0.00050 0.00063
Rb7 0.00014 -0.00048 -0.00088
Rb8 0.00069 -0.00051 -0.00047
Rb9 0.00040 -0.00016 -0.00042
Rb10 -0.00022 0.00046 0.00081
Rb11 0.00043 0.00116 0.00080
Rb12 -0.00112 0.00207 0.00091
Sr1 -0.00065 -0.00093 0.00089
Sr2 0.00110 0.00291 0.00107
Sr3 -0.00005 -0.00113 0.00012
Sr4 0.00207 -0.00298 -0.00074
Cd1 -0.00040 0.00076 0.00022
Cd2 -0.00145 0.00102 -0.00004
Cd3 -0.00301 0.00087 0.00035
Cd4 -0.00021 0.00105 0.00087

Cl15 moved by -0.00649 -0.01352 0.00000; energy -133003.347990
Cl1 -0.00092 0.00086 -0.00088
Cl2 0.00031 0.00069 0.00070
Cl3 -0.00115 0.00053 -0.00092
Cl4 0.00205 -0.00063 -0.00029
Cl5 0.00084 0.00030 -0.00136
Cl6 -0.00008 -0.00067 -0.00039
Cl7 -0.00049 -0.00090 0.00074
Cl8 -0.00103 0.00010 0.00068
Cl9 0.00096 0.00040 -0.00047
Cl10 -0.00155 -0.00515 0.00456
Cl11 0.00002 -0.00046 -0.00051
Cl12 -0.00022 -0.00207 -0.00384
Cl13 -0.00123 0.00081 -0.00126
Cl14 0.00022 -0.00059 0.00111
Cl15 0.00600 0.01790 0.00093
Cl16 0.00113 0.00106 -0.00074
Cl17 0.00112 -0.00088 0.00051
Cl18 -0.00113 0.00062 0.00195
Cl19 0.00021 -0.00081 0.00051
Cl20 -0.00073 -0.00143 0.00243
Cl21 0.00238 -0.00323 -0.00261
Cl22 -0.00104 -0.00046 -0.00064
Cl23 0.00099 -0.00012 0.00017
Cl24 0.00072 -0.00010 -0.00027
Cl25 0.00021 -0.00073 0.00056
Cl26 -0.00089 0.00037 0.00062
Cl27 -0.00021 0.00089 0.00115
Cl28 -0.00001 -0.00060 0.00003
Cl29 -0.00025 -0.00075 0.00073
Cl30 0.00006 0.00008 -0.00156
Cl31 0.00007 -0.00108 0.00107
Cl32 -0.00012 -0.00051 -0.00141
Cl33 -0.00030 0.00011 0.00007
Cl34 -0.00087 -0.00036 -0.00061
Cl35 -0.00129 -0.00089 -0.00163
Cl36 -0.00062 0.00048 -0.00438
Ca1 0.00087 0.00137 -0.00107
Ca2 -0.00070 -0.00010 0.00152
Ca3 0.00031 -0.00097 0.00177
Ca4 -0.00139 0.00124 -0.00098
Rb1 -0.00244 -0.00521 -0.00030
Rb2 -0.00060 0.00019 0.00024
Rb3 0.00062 -0.00097 0.00010
Rb4 -0.00039 0.00084 0.00059
Rb5 -0.00002 0.00047 0.00033
Rb6 0.00200 0.00172 0.00077
Rb7 -0.00106 -0.00043 -0.00100
Rb8 0.00033 -0.00059 -0.00015
Rb9 0.00011 -0.00021 -0.00052
Rb10 -0.00055 0.00028 0.00109
Rb11 -0.00022 0.00072 0.00050
Rb12 0.00139 -0.00300 0.00021
Sr1 -0.00040 0.00288 0.00106
Sr2 -0.00079 -0.00138 -0.00039
Sr3 -0.00028 0.00177 0.00027
Sr4 0.00164 -0.00031 -0.00097
Cd1 -0.00038 0.00058 0.00030
Cd2 -0.00308 -0.00238 0.00096
Cd3 0.00037 0.00015 0.00070
Cd4 0.00149 0.00053 0.00022

Cl15 moved by 0.00461 0.00009 0.01427; energy -133003.347396
Cl1 -0.00092 0.00092 -0.00006
Cl2 0.00066 0.00021 0.00035
Cl3 -0.00050 0.00142 -0.00114
Cl4 0.00196 -0.00070 0.00058
Cl5 0.00087 0.00036 -0.00074
Cl6 0.00021 -0.00025 -0.00031
Cl7 0.00008 0.00052 -0.00124
Cl8 -0.00047 0.00058 0.00078
Cl9 0.00091 0.00089 0.00081
Cl10 -0.00292 -0.01159 0.00413
Cl11 0.00000 -0.00021 0.00044
Cl12 0.00014 0.00594 0.00221
Cl13 0.00540 -0.00046 0.00046
Cl14 0.00066 -0.00065 0.00240
Cl15 -0.00360 -0.00298 -0.10031
Cl16 0.00097 0.00070 0.00006
Cl17 0.00164 -0.00103 0.00708
Cl18 -0.00492 -0.00021 0.00092
Cl19 0.00021 -0.00113 0.00143
Cl20 -0.00147 -0.00406 0.00121
Cl21 -0.00073 0.00984 0.00270
Cl22 -0.00100 -0.00007 0.00064
Cl23 0.00097 -0.00002 0.00083
Cl24 0.00030 0.00045 -0.00116
Cl25 0.00044 0.00048 -0.00127
Cl26 -0.00134 0.00084 0.00011
Cl27 -0.00029 0.00090 0.00186
Cl28 0.00029 -0.00136 -0.00049
Cl29 -0.00025 -0.00077 0.00149
Cl30 0.00026 0.00071 -0.00181
Cl31 -0.00335 -0.00157 0.00174
Cl32 -0.00042 -0.00056 -0.00044
Cl33 0.00106 -0.00037 -0.00360
Cl34 -0.00018 -0.00047 0.00157
Cl35 -0.00117 -0.00090 0.00014
Cl36 0.01317 0.00101 0.00628
Ca1 0.00082 -0.00209 -0.00027
Ca2 -0.00084 -0.00034 -0.00042
Ca3 0.00021 -0.00085 -0.00071
Ca4 -0.00137 0.00129 -0.00247
Rb1 0.00139 0.00030 0.00279
Rb2 -0.00092 -0.00057 -0.00147
Rb3 0.00080 -0.00062 -0.00070
Rb4 -0.00097 0.00046 -0.00064
Rb5 0.00015 0.00064 -0.00044
Rb6 -0.00001 0.00040 0.00338
Rb7 -0.00081 0.00004 0.00121
Rb8 0.00077 -0.00071 -0.00124
Rb9 -0.00009 0.00028 -0.00130
Rb10 -0.00006 -0.00004 -0.00008
Rb11 -0.00031 0.00153 -0.00067
Rb12 0.00163 -0.00176 0.00291
Sr1 -0.00061 0.00296 0.00228
Sr2 0.00501 -0.00066 0.03496
Sr3 -0.00034 -0.00126 0.00102
Sr4 0.00162 -0.00030 -0.00007
Cd1 -0.00001 0.00061 -0.00353
Cd2 -0.00979 0.00285 0.03387
Cd3 -0.00295 0.00060 0.00211
Cd4 0.00002 0.00084 0.00183

Cl15 moved by -0.00461 -0.00009 -0.01427; energy -133003.347422
Cl1 -0.00091 0.00083 -0.00163
Cl2 0.00046 0.00141 0.00084
Cl3 -0.00112 -0.00008 -0.00041
Cl4 0.00198 0.00008 -0.00173
Cl5 0.00080 0.00037 -0.00200
Cl6 0.00049 -0.00009 -0.00034
Cl7 -0.00015 -0.00004 0.00251
Cl8 -0.00075 0.00044 0.00059
Cl9 0.00093 0.00037 -0.00123
Cl10 0.00103 0.01020 -0.00599
Cl11 0.00006 -0.00077 -0.00139
Cl12 -0.00049 -0.00527 -0.00292
Cl13 -0.00596 0.00049 -0.00155
Cl14 -0.00023 -0.00066 -0.00005
Cl15 0.00331 0.00222 0.09896
Cl16 0.00106 0.00061 -0.00159
Cl17 0.00056 -0.00094 -0.00618
Cl18 0.00740 -0.00033 0.00096
Cl19 0.00023 -0.00042 -0.00043
Cl20 -0.00073 0.00433 -0.00109
Cl21 0.00258 -0.00860 -0.00167
Cl22 -0.00116 -0.00042 -0.00146
Cl23 0.00106 -0.00008 -0.00047
Cl24 0.00028 0.00039 0.00041
Cl25 0.00014 0.00009 0.00222
Cl26 -0.00114 0.00072 0.00117
Cl27 -0.00024 0.00123 0.00012
Cl28 -0.00002 0.00020 0.00031
Cl29 -0.00024 -0.00077 -0.00013
Cl30 0.00009 -0.00053 -0.00089
Cl31 0.00385 -0.00162 -0.00070
Cl32 0.00019 -0.00056 -0.00242
Cl33 0.00041 -0.00030 0.00365
Cl34 -0.00110 -0.00042 -0.00283
Cl35 -0.00124 -0.00099 -0.00324
Cl36 -0.00998 -0.00160 -0.00916
Ca1 0.00069 0.00181 -0.00183
Ca2 -0.00070 -0.00003 0.00297
Ca3 0.00042 -0.00089 0.00421
Ca4 -0.00154 0.00096 0.00096
Rb1 -0.00103 -0.00221 -0.00281
Rb2 -0.00054 0.00061 0.00128
Rb3 0.00005 -0.00142 0.00146
Rb4 -0.00012 0.00125 0.00134
Rb5 -0.00081 0.00031 0.00178
Rb6 0.00130 0.00186 -0.00200
Rb7 -0.00011 -0.00096 -0.00309
Rb8 0.00025 -0.00039 0.00063
Rb9 0.00061 -0.00067 0.00036
Rb10 -0.00072 0.00079 0.00199
Rb11 0.00052 0.00036 0.00198
Rb12 -0.00140 0.00084 -0.00181
Sr1 -0.00044 -0.00101 -0.00032
Sr2 -0.00508 0.00235 -0.03724
Sr3 0.00000 0.00189 -0.00061
Sr4 0.00209 -0.00299 -0.00166
Cd1 -0.00078 0.00072 0.00408
Cd2 0.00433 -0.00389 -0.03014
Cd3 0.00027 0.00042 -0.00102
Cd4 0.00127 0.00074 -0.00077

Cl16 moved by 0.01500 0.00000 0.00000; energy -133003.347990
Cl1 -0.00172 0.00159 -0.00027
Cl2 0.00054 0.00086 0.00060
Cl3 -0.00019 0.00088 -0.00060
Cl4 0.00219 -0.00083 -0.00051
Cl5 0.00080 0.00026 -0.00144
Cl6 0.00032 0.00026 -0.00021
Cl7 -0.00002 0.00024 0.00064
Cl8 -0.00061 0.00048 0.00067
Cl9 0.00094 0.00070 -0.00023
Cl10 -0.00205 -0.00215 -0.00170
Cl11 0.00051 -0.00062 -0.00060
Cl12 -0.00018 0.00035 -0.00035
Cl13 -0.00019 0.00001 -0.00043
Cl14 0.00518 -0.00092 0.00420
Cl15 -0.00097 -0.00017 -0.00070
Cl16 -0.01938 0.00383 0.00014
Cl17 0.00152 -0.00096 0.00084
Cl18 0.00342 -0.00002 0.00425
Cl19 0.00079 -0.00065 0.00038
Cl20 -0.00110 0.00013 0.00003
Cl21 -0.00014 0.00152 -0.00001
Cl22 -0.00119 -0.00049 -0.00039
Cl23 0.00102 0.00031 0.00006
Cl24 0.00028 0.00037 -0.00034
Cl25 0.00030 0.00033 0.00048
Cl26 -0.00124 0.00076 0.00064
Cl27 -0.00027 0.00105 0.00096
Cl28 0.00065 -0.00080 0.00000
Cl29 -0.00101 -0.00133 0.00098
Cl30 0.00019 0.00004 -0.00134
Cl31 0.00017 -0.00160 0.00042
Cl32 0.00136 -0.00051 -0.00457
Cl33 0.00114 -0.00035 -0.00029
Cl34 0.00110 -0.00040 -0.00062
Cl35 -0.00121 -0.00096 -0.00102
Cl36 0.00818 -0.00030 -0.00479
Ca1 0.00075 -0.00016 -0.00103
Ca2 -0.00074 -0.00044 0.00144
Ca3 0.00407 -0.00118 0.00827
Ca4 -0.00151 0.00134 -0.00056
Rb1 0.00016 -0.00118 0.00022
Rb2 -0.00172 -0.00155 -0.00014
Rb3 0.00049 -0.00083 0.00058
Rb4 -0.00059 0.00107 0.00019
Rb5 0.00189 0.00191 0.00064
Rb6 0.00074 0.00093 0.00054
Rb7 -0.00046 -0.00024 -0.00111
Rb8 0.00446 -0.00395 -0.00070
Rb9 0.00020 -0.00035 -0.00060
Rb10 -0.00033 0.00015 0.00113
Rb11 -0.00096 0.00252 0.00074
Rb12 0.00008 -0.00035 0.00069
Sr1 -0.00056 0.00122 0.00077
Sr2 0.00012 0.00077 0.00025
Sr3 -0.00019 0.00013 0.00001
Sr4 0.00186 -0.00164 -0.00084
Cd1 -0.00337 0.00055 0.00066
Cd2 0.00039 -0.00108 -0.00672
Cd3 -0.00458 0.00064 0.00023
Cd4 0.00068 0.00079 0.00046

Cl16 moved by -0.01500 0.00000 0.00000; energy -133003.347957
Cl1 -0.00012 0.00013 -0.00143
Cl2 0.00057 0.00075 0.00059
Cl3 -0.00144 0.00046 -0.00095
Cl4 0.00175 0.00023 -0.00063
Cl5 0.00088 0.00046 -0.00129
Cl6 0.00038 -0.00060 -0.00045
Cl7 -0.00004 0.00025 0.00063
Cl8 -0.00061 0.00054 0.00070
Cl9 0.00091 0.00057 -0.00019
Cl10 0.00019 0.00099 -0.00019
Cl11 -0.00045 -0.00036 -0.00034
Cl12 -0.00017 0.00039 -0.00034
Cl13 -0.00030 0.00001 -0.00066
Cl14 -0.00465 -0.00039 -0.00176
Cl15 -0.00041 -0.00018 -0.00080
Cl16 0.02177 -0.00263 -0.00163
Cl17 0.00069 -0.00102 0.00017
Cl18 -0.00093 -0.00053 -0.00239
Cl19 -0.00035 -0.00090 0.00063
Cl20 -0.00111 0.00010 0.00009
Cl21 0.00201 -0.00042 0.00107
Cl22 -0.00097 -0.00001 -0.00042
Cl23 0.00102 -0.00040 0.00030
Cl24 0.00030 0.00046 -0.00041
Cl25 0.00028 0.00024 0.00046
Cl26 -0.00124 0.00079 0.00063
Cl27 -0.00026 0.00109 0.00102
Cl28 -0.00038 -0.00037 -0.00018
Cl29 0.00050 -0.00018 0.00036
Cl30 0.00018 0.00015 -0.00138
Cl31 0.00030 -0.00159 0.00062
Cl32 -0.00160 -0.00061 0.00177
Cl33 0.00035 -0.00032 0.00033
Cl34 -0.00241 -0.00050 -0.00064
Cl35 -0.00119 -0.00093 -0.00210
Cl36 -0.00518 -0.00032 0.00162
Ca1 0.00076 -0.00013 -0.00106
Ca2 -0.00079 0.00008 0.00110
Ca3 -0.00356 -0.00055 -0.00490
Ca4 -0.00140 0.00091 -0.00095
Rb1 0.00019 -0.00077 -0.00022
Rb2 0.00029 0.00161 -0.00006
Rb3 0.00036 -0.00120 0.00018
Rb4 -0.00050 0.00063 0.00051
Rb5 -0.00263 -0.00109 0.00069
Rb6 0.00057 0.00135 0.00086
Rb7 -0.00046 -0.00069 -0.00076
Rb8 -0.00360 0.00307 0.00010
Rb9 0.00031 -0.00003 -0.00034
Rb10 -0.00045 0.00059 0.00078
Rb11 0.00118 -0.00064 0.00057
Rb12 0.00015 -0.00056 0.00044
Sr1 -0.00049 0.00071 0.00119
Sr2 0.00015 0.00076 0.00021
Sr3 -0.00015 0.00051 0.00039
Sr4 0.00185 -0.00164 -0.00088
Cd1 0.00258 0.00079 -0.00015
Cd2 -0.00513 -0.00025 0.00803
Cd3 0.00192 0.00037 0.00083
Cd4 0.00059 0.00079 0.00063

Cl16 moved by 0.00649 0.01352 0.00000; energy -133003.348010
Cl1 -0.00073 0.00319 0.00261
Cl2 0.00055 0.00080 0.00065
Cl3 -0.00071 0.00083 -0.00091
Cl4 0.00171 0.00036 -0.00063
Cl5 0.00041 0.00071 -0.00134
Cl6 0.00075 0.00072 -0.00022
Cl7 0.00000 0.00045 0.00084
Cl8 -0.00063 0.00056 0.00069
Cl9 0.00100 0.00093 0.00002
Cl10 -0.00195 0.00379 0.00306
Cl11 0.00035 -0.00041 -0.00065
Cl12 -0.00019 0.00038 -0.00030
Cl13 -0.00022 -0.00006 -0.00049
Cl14 0.00199 -0.00161 0.00231
Cl15 -0.00082 -0.00057 -0.00068
Cl16 -0.00478 -0.01622 -0.00187
Cl17 0.00127 -0.00105 0.00062
Cl18 0.00257 -0.00100 0.00269
Cl19 0.00033 -0.00073 0.00069
Cl20 -0.00112 0.00010 0.00000
Cl21 0.00083 0.00418 -0.00375
Cl22 -0.00107 0.00043 -0.00039
Cl23 0.00142 0.00074 0.00002
Cl24 -0.00017 0.00081 -0.00037
Cl25 0.00041 0.00057 0.00028
Cl26 -0.00126 0.00082 0.00063
Cl27 -0.00022 0.00133 0.00076
Cl28 0.00043 -0.00059 0.00007
Cl29 -0.00099 0.00124 -0.00195
Cl30 0.00019 0.00008 -0.00137
Cl31 0.00021 -0.00165 0.00047
Cl32 0.00060 -0.00138 -0.00284
Cl33 0.00095 -0.00041 -0.00009
Cl34 0.00016 -0.00091 -0.00065
Cl35 -0.00123 -0.00113 -0.00146
Cl36 0.00428 -0.00121 -0.00293
Ca1 0.00082 -0.00024 -0.00124
Ca2 -0.00094 -0.00171 0.00119
Ca3 0.00166 0.00184 0.00290
Ca4 -0.00131 -0.00021 -0.00071
Rb1 -0.00012 -0.00101 0.00030
Rb2 -0.00258 -0.00110 -0.00012
Rb3 0.00063 -0.00090 0.00024
Rb4 -0.00036 0.00093 0.00046
Rb5 0.00197 0.00382 0.00066
Rb6 0.00046 0.00105 0.00033
Rb7 -0.00021 -0.00032 -0.00081
Rb8 -0.00101 0.00220 -0.00012
Rb9 0.00001 -0.00022 -0.00074
Rb10 -0.00061 0.00027 0.00128
Rb11 0.00112 0.00095 0.00065
Rb12 0.00025 -0.00041 0.00046
Sr1 -0.00039 -0.00057 0.00089
Sr2 0.00012 0.00088 0.00022
Sr3 -0.00041 -0.00128 0.00026
Sr4 0.00190 -0.00175 -0.00065
Cd1 -0.00158 0.00094 0.00046
Cd2 -0.00154 0.00100 -0.00037
Cd3 -0.00287 0.00082 0.00041
Cd4 0.00065 0.00089 0.00054

Cl16 moved by -0.00649 -0.01352 0.00000; energy -133003.347976
Cl1 -0.00110 -0.00142 -0.00425
Cl2 0.00057 0.00082 0.00054
Cl3 -0.00092 0.00049 -0.00064
Cl4 0.00224 -0.00097 -0.00051
Cl5 0.00126 0.00001 -0.00139
Cl6 -0.00005 -0.00106 -0.00044
Cl7 -0.00006 0.00003 0.00043
Cl8 -0.00059 0.00046 0.00068
Cl9 0.00085 0.00034 -0.00043
Cl10 0.00012 -0.00503 -0.00505
Cl11 -0.00030 -0.00056 -0.00028
Cl12 -0.00016 0.00037 -0.00039
Cl13 -0.00027 0.00007 -0.00060
Cl14 -0.00156 0.00029 0.00005
Cl15 -0.00056 0.00023 -0.00082
Cl16 0.00721 0.01787 0.00044
Cl17 0.00094 -0.00092 0.00038
Cl18 -0.00007 0.00047 -0.00078
Cl19 0.00012 -0.00084 0.00032
Cl20 -0.00110 0.00013 0.00011
Cl21 0.00104 -0.00303 0.00471
Cl22 -0.00109 -0.00093 -0.00041
Cl23 0.00062 -0.00084 0.00035
Cl24 0.00074 0.00003 -0.00037
Cl25 0.00017 0.00001 0.00067
Cl26 -0.00123 0.00073 0.00063
Cl27 -0.00031 0.00081 0.00121
Cl28 -0.00017 -0.00057 -0.00026
Cl29 0.00050 -0.00279 0.00334
Cl30 0.00018 0.00010 -0.00135
Cl31 0.00026 -0.00154 0.00056
Cl32 -0.00082 0.00026 -0.00001
Cl33 0.00054 -0.00025 0.00014
Cl34 -0.00146 0.00001 -0.00061
Cl35 -0.00118 -0.00076 -0.00165
Cl36 -0.00140 0.00057 -0.00015
Ca1 0.00069 -0.00006 -0.00085
Ca2 -0.00059 0.00134 0.00135
Ca3 -0.00108 -0.00358 0.00038
Ca4 -0.00160 0.00248 -0.00080
Rb1 0.00046 -0.00093 -0.00029
Rb2 0.00115 0.00118 -0.00008
Rb3 0.00022 -0.00113 0.00052
Rb4 -0.00074 0.00077 0.00024
Rb5 -0.00291 -0.00320 0.00067
Rb6 0.00085 0.00122 0.00107
Rb7 -0.00070 -0.00061 -0.00106
Rb8 0.00197 -0.00328 -0.00050
Rb9 0.00051 -0.00015 -0.00020
Rb10 -0.00017 0.00047 0.00063
Rb11 -0.00091 0.00092 0.00065
Rb12 -0.00003 -0.00051 0.00066
Sr1 -0.00067 0.00252 0.00107
Sr2 0.00014 0.00065 0.00025
Sr3 0.00007 0.00191 0.00014
Sr4 0.00181 -0.00154 -0.00106
Cd1 0.00080 0.00039 0.00006
Cd2 -0.00311 -0.00234 0.00179
Cd3 0.00023 0.00019 0.00065
Cd4 0.00063 0.00069 0.00055

Cl16 moved by 0.00461 0.00009 0.01427; energy -133003.347420
Cl1 -0.00037 0.00682 0.00204
Cl2 0.00055 0.00110 0.00157
Cl3 -0.00072 -0.00005 -0.00125
Cl4 0.00203 -0.00037 -0.00259
Cl5 0.00077 0.00037 -0.00151
Cl6 0.00039 -0.00001 -0.00109
Cl7 -0.00011 0.00039 0.00173
Cl8 -0.00062 0.00050 0.00136
Cl9 0.00089 0.00093 0.00079
Cl10 -0.00189 0.01030 0.00238
Cl11 0.00015 -0.00116 -0.00092
Cl12 -0.00021 0.00043 0.00051
Cl13 0.00012 0.00004 0.00074
Cl14 0.00775 -0.00098 0.00267
Cl15 -0.00072 -0.00019 0.00011
Cl16 -0.00495 0.00005 -0.09729
Cl17 0.00110 -0.00095 0.00244
Cl18 0.01077 0.00030 0.00663
Cl19 0.00033 -0.00010 0.00000
Cl20 -0.00111 0.00012 0.00094
Cl21 0.00021 -0.00964 0.00529
Cl22 -0.00115 -0.00023 -0.00242
Cl23 0.00105 0.00009 -0.00045
Cl24 0.00031 0.00033 -0.00027
Cl25 0.00026 -0.00003 0.00157
Cl26 -0.00121 0.00073 0.00135
Cl27 -0.00023 0.00080 0.00188
Cl28 0.00037 0.00017 -0.00052
Cl29 0.00002 -0.00617 0.00244
Cl30 0.00018 -0.00023 -0.00036
Cl31 -0.00004 -0.00160 0.00159
Cl32 -0.00581 -0.00063 0.00134
Cl33 0.00113 -0.00035 0.00237
Cl34 -0.00024 -0.00047 -0.00463
Cl35 -0.00046 -0.00102 0.00497
Cl36 -0.00609 -0.00037 -0.00112
Ca1 0.00077 -0.00033 -0.00287
Ca2 -0.00060 -0.00210 0.00236
Ca3 0.00544 -0.00214 0.03523
Ca4 -0.00156 0.00278 0.00032
Rb1 0.00069 -0.00070 -0.00102
Rb2 -0.00146 -0.00080 0.00264
Rb3 0.00082 -0.00154 -0.00078
Rb4 -0.00101 0.00144 -0.00057
Rb5 0.00067 0.00142 0.00360
Rb6 0.00039 0.00060 -0.00073
Rb7 -0.00093 0.00005 -0.00233
Rb8 0.00200 -0.00194 0.00206
Rb9 -0.00024 -0.00067 -0.00145
Rb10 0.00003 0.00094 0.00000
Rb11 -0.00030 0.00157 0.00316
Rb12 0.00038 -0.00062 -0.00046
Sr1 -0.00057 -0.00088 0.00180
Sr2 0.00009 0.00081 -0.00244
Sr3 -0.00003 0.00233 0.00146
Sr4 0.00180 -0.00151 -0.00271
Cd1 -0.00097 0.00063 0.00207
Cd2 -0.00647 0.00056 0.02982
Cd3 -0.00234 0.00051 0.00191
Cd4 0.00099 0.00066 -0.00334

Cl16 moved by -0.00461 -0.00009 -0.01427; energy -133003.347434
Cl1 -0.00145 -0.00499 -0.00370
Cl2 0.00057 0.00052 -0.00038
Cl3 -0.00091 0.00138 -0.00029
Cl4 0.00192 -0.00025 0.00144
Cl5 0.00090 0.00035 -0.00122
Cl6 0.00031 -0.00033 0.00044
Cl7 0.00004 0.00009 -0.00046
Cl8 -0.00060 0.00052 0.00001
Cl9 0.00095 0.00034 -0.00121
Cl10 0.00006 -0.01167 -0.00432
Cl11 -0.00008 0.00018 -0.00003
Cl12 -0.00014 0.00032 -0.00119
Cl13 -0.00060 -0.00002 -0.00182
Cl14 -0.00720 -0.00033 -0.00029
Cl15 -0.00067 -0.00015 -0.00153
Cl16 0.00592 0.00157 0.09565
Cl17 0.00111 -0.00103 -0.00142
Cl18 -0.00850 -0.00085 -0.00487
Cl19 0.00011 -0.00145 0.00100
Cl20 -0.00110 0.00011 -0.00083
Cl21 0.00168 0.01095 -0.00432
Cl22 -0.00101 -0.00027 0.00161
Cl23 0.00099 -0.00018 0.00080
Cl24 0.00026 0.00051 -0.00047
Cl25 0.00032 0.00061 -0.00062
Cl26 -0.00128 0.00082 -0.00008
Cl27 -0.00030 0.00133 0.00009
Cl28 -0.00011 -0.00133 0.00035
Cl29 -0.00052 0.00458 -0.00108
Cl30 0.00018 0.00041 -0.00235
Cl31 0.00050 -0.00159 -0.00055
Cl32 0.00551 -0.00049 -0.00419
Cl33 0.00036 -0.00031 -0.00232
Cl34 -0.00104 -0.00043 0.00336
Cl35 -0.00193 -0.00087 -0.00796
Cl36 0.00901 -0.00026 -0.00193
Ca1 0.00074 0.00003 0.00077
Ca2 -0.00093 0.00172 0.00020
Ca3 -0.00437 0.00025 -0.02889
Ca4 -0.00135 -0.00051 -0.00181
Rb1 -0.00034 -0.00124 0.00102
Rb2 0.00003 0.00087 -0.00282
Rb3 0.00003 -0.00049 0.00154
Rb4 -0.00009 0.00027 0.00127
Rb5 -0.00134 -0.00050 -0.00225
Rb6 0.00092 0.00168 0.00213
Rb7 0.00001 -0.00098 0.00045
Rb8 -0.00098 0.00085 -0.00266
Rb9 0.00074 0.00029 0.00052
Rb10 -0.00080 -0.00019 0.00191
Rb11 0.00053 0.00029 -0.00185
Rb12 -0.00015 -0.00030 0.00158
Sr1 -0.00048 0.00283 0.00015
Sr2 0.00017 0.00072 0.00289
Sr3 -0.00031 -0.00170 -0.00108
Sr4 0.00191 -0.00177 0.00099
Cd1 0.00018 0.00070 -0.00153
Cd2 0.00256 -0.00206 -0.03136
Cd3 -0.00026 0.00050 -0.00088
Cd4 0.00030 0.00092 0.00439

Cl17 moved by 0.01500 0.00000 0.00000; energy -133003.347996
Cl1 -0.00036 0.00085 -0.00065
Cl2 0.00103 0.00087 0.00047
Cl3 -0.00082 0.00071 -0.00081
Cl4 0.00199 -0.00022 -0.00059
Cl5 0.00081 0.00080 -0.00120
Cl6 0.00035 -0.00021 -0.00033
Cl7 -0.00002 0.00022 0.00057
Cl8 -0.00063 0.00095 0.00049
Cl9 0.00108 0.00014 -0.00011
Cl10 -0.00092 -0.00066 -0.00095
Cl11 -0.00087 -0.00244 -0.00130
Cl12 -0.00071 0.00004 -0.00019
Cl13 0.00029 -0.00005 -0.00237
Cl14 0.00268 -0.00042 0.00553
Cl15 -0.00066 -0.00020 -0.00020
Cl16 0.00143 0.00064 -0.00087
Cl17 -0.01858 -0.00110 0.00085
Cl18 0.00124 -0.00026 0.00087
Cl19 -0.00081 0.00096 -0.00032
Cl20 -0.00155 0.00078 0.00060
Cl21 0.00093 0.00061 0.00051
Cl22 -0.00110 -0.00030 -0.00044
Cl23 0.00101 -0.00012 0.00023
Cl24 0.00028 0.00039 -0.00040
Cl25 0.00030 0.00035 0.00045
Cl26 -0.00128 0.00065 0.00056
Cl27 -0.00034 0.00086 0.00106
Cl28 0.00012 -0.00062 -0.00011
Cl29 0.00028 -0.00077 0.00084
Cl30 0.00064 0.00001 -0.00150
Cl31 0.00354 -0.00166 0.00257
Cl32 0.00712 -0.00055 -0.00489
Cl33 0.00099 -0.00030 0.00019
Cl34 -0.00098 -0.00045 -0.00060
Cl35 0.00131 -0.00090 -0.00157
Cl36 0.00148 -0.00032 -0.00143
Ca1 0.00077 0.00005 -0.00088
Ca2 -0.00074 0.00030 0.00100
Ca3 -0.00286 -0.00077 0.00115
Ca4 -0.00153 0.00069 -0.00099
Rb1 0.00011 -0.00105 -0.00009
Rb2 -0.00063 0.00030 -0.00027
Rb3 -0.00069 -0.00261 0.00023
Rb4 0.00235 0.00316 0.00037
Rb5 -0.00040 0.00065 0.00088
Rb6 0.00072 0.00099 0.00087
Rb7 -0.00046 -0.00032 -0.00074
Rb8 0.00046 -0.00077 -0.00007
Rb9 0.00270 -0.00196 -0.00073
Rb10 -0.00149 0.00196 0.00099
Rb11 0.00020 0.00069 0.00048
Rb12 0.00006 -0.00029 0.00042
Sr1 -0.00052 0.00098 0.00104
Sr2 0.00331 0.00058 0.00841
Sr3 -0.00017 0.00031 0.00024
Sr4 0.00187 -0.00195 -0.00068
Cd1 0.00308 0.00034 -0.00889
Cd2 -0.00226 -0.00068 0.00050
Cd3 -0.00130 0.00051 0.00060
Cd4 -0.00184 0.00059 0.00118

Cl17 moved by -0.01500 0.00000 0.00000; energy -133003.347961
Cl1 -0.00147 0.00090 -0.00104
Cl2 0.00009 0.00075 0.00072
Cl3 -0.00081 0.00062 -0.00074
Cl4 0.00195 -0.00040 -0.00055
Cl5 0.00086 -0.00007 -0.00154
Cl6 0.00035 -0.00013 -0.00032
Cl7 -0.00004 0.00027 0.00070
Cl8 -0.00059 0.00007 0.00089
Cl9 0.00076 0.00113 -0.00032
Cl10 -0.00093 -0.00055 -0.00097
Cl11 0.00092 0.00151 0.00037
Cl12 0.00036 0.00072 -0.00050
Cl13 -0.00078 0.00007 0.00130
Cl14 -0.00222 -0.00089 -0.00324
Cl15 -0.00071 -0.00015 -0.00132
Cl16 0.00060 0.00067 -0.00059
Cl17 0.02116 -0.00087 0.00028
Cl18 0.00124 -0.00027 0.00103
Cl19 0.00124 -0.00257 0.00135
Cl20 -0.00067 -0.00055 -0.00050
Cl21 0.00095 0.00053 0.00052
Cl22 -0.00106 -0.00019 -0.00037
Cl23 0.00103 0.00003 0.00013
Cl24 0.00030 0.00045 -0.00035
Cl25 0.00028 0.00022 0.00050
Cl26 -0.00121 0.00090 0.00071
Cl27 -0.00019 0.00128 0.00091
Cl28 0.00014 -0.00055 -0.00007
Cl29 -0.00078 -0.00077 0.00052
Cl30 -0.00028 0.00017 -0.00121
Cl31 -0.00302 -0.00153 -0.00149
Cl32 -0.00725 -0.00057 0.00194
Cl33 0.00050 -0.00037 -0.00014
Cl34 -0.00031 -0.00045 -0.00066
Cl35 -0.00376 -0.00100 -0.00152
Cl36 0.00143 -0.00031 -0.00165
Ca1 0.00075 -0.00036 -0.00121
Ca2 -0.00079 -0.00068 0.00155
Ca3 0.00348 -0.00097 0.00235
Ca4 -0.00137 0.00159 -0.00051
Rb1 0.00024 -0.00089 0.00009
Rb2 -0.00082 -0.00024 0.00007
Rb3 0.00156 0.00058 0.00053
Rb4 -0.00354 -0.00162 0.00033
Rb5 -0.00025 0.00031 0.00045
Rb6 0.00059 0.00129 0.00054
Rb7 -0.00046 -0.00061 -0.00114
Rb8 0.00057 -0.00033 -0.00055
Rb9 -0.00229 0.00173 -0.00020
Rb10 0.00072 -0.00121 0.00092
Rb11 0.00000 0.00119 0.00083
Rb12 0.00016 -0.00063 0.00070
Sr1 -0.00052 0.00097 0.00092
Sr2 -0.00318 0.00096 -0.00806
Sr3 -0.00017 0.00032 0.00015
Sr4 0.00184 -0.00132 -0.00103
Cd1 -0.00402 0.00100 0.00948
Cd2 -0.00233 -0.00066 0.00068
Cd3 -0.00134 0.00050 0.00045
Cd4 0.00312 0.00099 -0.00010

Cl17 moved by 0.00649 0.01352 0.00000; energy -133003.347985
Cl1 -0.00086 0.00099 -0.00098
Cl2 0.00066 0.00084 0.00075
Cl3 -0.00081 0.00064 -0.00083
Cl4 0.00210 0.00006 -0.00086
Cl5 0.00130 0.00132 -0.00116
Cl6 0.00031 -0.00012 -0.00032
Cl7 0.00002 0.00045 0.00044
Cl8 -0.00033 0.00139 0.00040
Cl9 0.00064 0.00133 -0.00028
Cl10 -0.00093 -0.00061 -0.00097
Cl11 -0.00114 0.00298 0.00286
Cl12 -0.00070 0.00127 -0.00207
Cl13 -0.00014 -0.00061 -0.00115
Cl14 0.00168 -0.00175 0.00341
Cl15 -0.00069 -0.00029 -0.00055
Cl16 0.00122 0.00057 -0.00076
Cl17 -0.00736 -0.01705 0.00033
Cl18 0.00124 -0.00032 0.00092
Cl19 0.00046 0.00418 -0.00422
Cl20 -0.00069 0.00143 0.00240
Cl21 0.00092 0.00058 0.00056
Cl22 -0.00101 0.00004 -0.00014
Cl23 0.00046 0.00041 0.00017
Cl24 0.00028 0.00046 -0.00038
Cl25 0.00033 0.00051 0.00063
Cl26 -0.00158 0.00106 0.00067
Cl27 -0.00022 0.00180 0.00104
Cl28 0.00011 -0.00062 -0.00006
Cl29 0.00011 -0.00062 0.00092
Cl30 0.00048 0.00013 -0.00153
Cl31 0.00132 -0.00226 0.00122
Cl32 0.00292 -0.00162 -0.00291
Cl33 0.00083 -0.00039 0.00008
Cl34 -0.00079 -0.00083 -0.00060
Cl35 -0.00006 -0.00150 -0.00159
Cl36 0.00146 -0.00038 -0.00148
Ca1 0.00094 -0.00128 -0.00094
Ca2 -0.00060 -0.00172 0.00123
Ca3 -0.00114 -0.00047 0.00150
Ca4 -0.00171 -0.00080 -0.00081
Rb1 -0.00002 -0.00097 -0.00025
Rb2 -0.00042 0.00021 0.00011
Rb3 -0.00160 -0.00232 0.00030
Rb4 0.00300 0.00573 0.00051
Rb5 -0.00013 0.00058 0.00053
Rb6 0.00051 0.00113 0.00097
Rb7 -0.00037 -0.00041 -0.00098
Rb8 0.00019 -0.00060 0.00002
Rb9 -0.00043 0.00200 -0.00039
Rb10 0.00065 0.00030 0.00092
Rb11 -0.00009 0.00084 0.00030
Rb12 0.00026 -0.00038 0.00064
Sr1 -0.00049 0.00088 0.00120
Sr2 0.00128 0.00283 0.00254
Sr3 -0.00010 0.00022 0.00001
Sr4 0.00167 -0.00301 -0.00093
Cd1 0.00084 0.00264 -0.00240
Cd2 -0.00228 -0.00058 0.00055
Cd3 -0.00132 0.00062 0.00053
Cd4 -0.00021 0.00106 0.00090

Cl17 moved by -0.00649 -0.01352 0.00000; energy -133003.347994
Cl1 -0.00097 0.00075 -0.00071
Cl2 0.00046 0.00077 0.00045
Cl3 -0.00082 0.00069 -0.00071
Cl4 0.00185 -0.00068 -0.00029
Cl5 0.00038 -0.00060 -0.00158
Cl6 0.00039 -0.00023 -0.00033
Cl7 -0.00008 0.00003 0.00083
Cl8 -0.00089 -0.00038 0.00098
Cl9 0.00121 -0.00006 -0.00014
Cl10 -0.00092 -0.00059 -0.00095
Cl11 0.00122 -0.00396 -0.00385
Cl12 0.00036 -0.00053 0.00141
Cl13 -0.00034 0.00063 0.00006
Cl14 -0.00119 0.00046 -0.00103
Cl15 -0.00069 -0.00006 -0.00096
Cl16 0.00081 0.00074 -0.00069
Cl17 0.01005 0.01549 0.00078
Cl18 0.00124 -0.00022 0.00098
Cl19 -0.00002 -0.00570 0.00513
Cl20 -0.00152 -0.00118 -0.00226
Cl21 0.00095 0.00056 0.00048
Cl22 -0.00115 -0.00054 -0.00067
Cl23 0.00157 -0.00051 0.00019
Cl24 0.00029 0.00038 -0.00036
Cl25 0.00025 0.00006 0.00031
Cl26 -0.00091 0.00049 0.00060
Cl27 -0.00031 0.00034 0.00093
Cl28 0.00015 -0.00054 -0.00012
Cl29 -0.00062 -0.00091 0.00043
Cl30 -0.00012 0.00006 -0.00118
Cl31 -0.00086 -0.00094 -0.00019
Cl32 -0.00318 0.00048 0.00006
Cl33 0.00066 -0.00027 -0.00004
Cl34 -0.00050 -0.00007 -0.00066
Cl35 -0.00235 -0.00038 -0.00151
Cl36 0.00145 -0.00024 -0.00160
Ca1 0.00057 0.00098 -0.00115
Ca2 -0.00094 0.00135 0.00132
Ca3 0.00177 -0.00127 0.00199
Ca4 -0.00119 0.00306 -0.00069
Rb1 0.00036 -0.00098 0.00025
Rb2 -0.00104 -0.00016 -0.00031
Rb3 0.00246 0.00030 0.00046
Rb4 -0.00444 -0.00446 0.00017
Rb5 -0.00052 0.00038 0.00080
Rb6 0.00080 0.00115 0.00043
Rb7 -0.00055 -0.00051 -0.00089
Rb8 0.00084 -0.00050 -0.00064
Rb9 0.00089 -0.00234 -0.00054
Rb10 -0.00142 0.00043 0.00099
Rb11 0.00029 0.00104 0.00101
Rb12 -0.00003 -0.00054 0.00048
Sr1 -0.00056 0.00107 0.00075
Sr2 -0.00108 -0.00132 -0.00229
Sr3 -0.00024 0.00041 0.00039
Sr4 0.00204 -0.00028 -0.00079
Cd1 -0.00169 -0.00134 0.00315
Cd2 -0.00231 -0.00075 0.00063
Cd3 -0.00132 0.00040 0.00052
Cd4 0.00149 0.00052 0.00019

Cl17 moved by 0.00461 0.00009 0.01427; energy -133003.347407
Cl1 -0.00076 0.00035 -0.00133
Cl2 0.00060 0.00150 0.00012
Cl3 -0.00082 0.00065 0.00009
Cl4 0.00194 -0.00066 0.00056
Cl5 0.00077 0.00043 -0.00197
Cl6 0.00036 -0.00024 0.00037
Cl7 -0.00001 0.00005 0.00149
Cl8 -0.00065 0.00067 -0.00008
Cl9 0.00092 0.00063 -0.00212
Cl10 -0.00094 -0.00104 0.00003
Cl11 -0.00116 0.00865 0.00209
Cl12 0.00008 -0.00364 0.00085
Cl13 -0.00435 0.00025 0.00134
Cl14 0.01160 -0.00008 0.00923
Cl15 -0.00050 -0.00027 0.00605
Cl16 0.00146 0.00063 0.00106
Cl17 -0.00530 -0.00141 -0.10026
Cl18 0.00078 -0.00025 0.00194
Cl19 -0.00086 -0.01065 0.00412
Cl20 -0.00024 0.00431 0.00160
Cl21 0.00087 0.00093 0.00141
Cl22 -0.00108 0.00007 0.00064
Cl23 0.00100 -0.00007 0.00009
Cl24 0.00029 0.00040 0.00028
Cl25 0.00018 0.00047 0.00136
Cl26 -0.00125 0.00073 0.00051
Cl27 -0.00024 0.00102 -0.00086
Cl28 0.00012 -0.00054 0.00074
Cl29 -0.00001 -0.00026 0.00026
Cl30 0.00029 -0.00064 -0.00160
Cl31 0.00547 -0.00176 0.00124
Cl32 -0.00736 -0.00062 -0.00126
Cl33 0.00069 -0.00028 0.00178
Cl34 -0.00073 -0.00044 0.00048
Cl35 -0.00073 -0.00099 -0.00480
Cl36 0.00198 -0.00031 -0.00029
Ca1 0.00071 0.00132 -0.00004
Ca2 -0.00084 -0.00215 0.00234
Ca3 -0.00124 -0.00079 0.00339
Ca4 -0.00140 0.00321 0.00035
Rb1 -0.00028 -0.00133 -0.00103
Rb2 -0.00111 0.00072 -0.00156
Rb3 -0.00034 -0.00177 0.00299
Rb4 0.00077 0.00228 0.00315
Rb5 0.00006 0.00028 -0.00036
Rb6 0.00111 0.00163 -0.00034
Rb7 -0.00018 -0.00092 -0.00192
Rb8 0.00096 -0.00033 -0.00129
Rb9 0.00134 -0.00134 0.00191
Rb10 -0.00078 0.00096 0.00331
Rb11 -0.00016 0.00030 -0.00075
Rb12 -0.00040 0.00002 -0.00037
Sr1 -0.00054 0.00112 -0.00082
Sr2 0.00729 0.00007 0.03876
Sr3 -0.00012 0.00013 -0.00157
Sr4 0.00211 -0.00313 0.00007
Cd1 -0.00652 0.00173 0.03221
Cd2 -0.00189 -0.00087 -0.00317
Cd3 -0.00136 0.00055 -0.00214
Cd4 0.00041 0.00065 0.00169

Cl17 moved by -0.00461 -0.00009 -0.01427; energy -133003.347384
Cl1 -0.00107 0.00139 -0.00036
Cl2 0.00052 0.00012 0.00106
Cl3 -0.00080 0.00068 -0.00164
Cl4 0.00200 0.00004 -0.00170
Cl5 0.00090 0.00030 -0.00075
Cl6 0.00035 -0.00010 -0.00102
Cl7 -0.00005 0.00043 -0.00022
Cl8 -0.00057 0.00035 0.00144
Cl9 0.00092 0.00063 0.00169
Cl10 -0.00092 -0.00018 -0.00195
Cl11 0.00124 -0.00974 -0.00304
Cl12 -0.00043 0.00435 -0.00154
Cl13 0.00383 -0.00023 -0.00243
Cl14 -0.01145 -0.00124 -0.00709
Cl15 -0.00087 -0.00008 -0.00743
Cl16 0.00056 0.00069 -0.00251
Cl17 0.00632 -0.00039 0.10122
Cl18 0.00169 -0.00029 -0.00003
Cl19 0.00133 0.00923 -0.00315
Cl20 -0.00197 -0.00403 -0.00149
Cl21 0.00100 0.00022 -0.00037
Cl22 -0.00108 -0.00057 -0.00144
Cl23 0.00104 -0.00003 0.00027
Cl24 0.00028 0.00044 -0.00102
Cl25 0.00040 0.00010 -0.00042
Cl26 -0.00124 0.00082 0.00075
Cl27 -0.00029 0.00111 0.00283
Cl28 0.00015 -0.00062 -0.00092
Cl29 -0.00049 -0.00128 0.00110
Cl30 0.00007 0.00082 -0.00112
Cl31 -0.00494 -0.00144 -0.00020
Cl32 0.00714 -0.00050 -0.00156
Cl33 0.00081 -0.00038 -0.00173
Cl34 -0.00056 -0.00045 -0.00166
Cl35 -0.00164 -0.00090 0.00170
Cl36 0.00095 -0.00032 -0.00279
Ca1 0.00080 -0.00160 -0.00203
Ca2 -0.00070 0.00178 0.00020
Ca3 0.00190 -0.00095 0.00006
Ca4 -0.00151 -0.00095 -0.00187
Rb1 0.00062 -0.00062 0.00104
Rb2 -0.00035 -0.00067 0.00136
Rb3 0.00121 -0.00025 -0.00222
Rb4 -0.00188 -0.00061 -0.00243
Rb5 -0.00071 0.00068 0.00168
Rb6 0.00021 0.00065 0.00174
Rb7 -0.00073 -0.00001 0.00004
Rb8 0.00006 -0.00077 0.00066
Rb9 -0.00083 0.00098 -0.00283
Rb10 0.00002 -0.00023 -0.00140
Rb11 0.00037 0.00159 0.00205
Rb12 0.00062 -0.00093 0.00149
Sr1 -0.00051 0.00083 0.00277
Sr2 -0.00652 0.00138 -0.03546
Sr3 -0.00022 0.00050 0.00196
Sr4 0.00159 -0.00016 -0.00177
Cd1 0.00656 -0.00049 -0.03443
Cd2 -0.00269 -0.00047 0.00431
Cd3 -0.00129 0.00046 0.00318
Cd4 0.00086 0.00093 -0.00058

Cl18 moved by 0.01500 0.00000 0.00000; energy -133003.347530
Cl1 -0.00087 0.00134 -0.00049
Cl2 0.00046 0.00017 0.00102
Cl3 0.00328 -0.01053 -0.00219
Cl4 0.00198 -0.00109 -0.00042
Cl5 0.00085 0.00036 -0.00135
Cl6 0.00048 -0.00030 -0.00028
Cl7 0.00005 -0.00035 0.00065
Cl8 -0.00061 0.00048 0.00066
Cl9 0.00092 0.00063 -0.00021
Cl10 0.00444 -0.01267 0.00079
Cl11 0.00008 0.00027 -0.00083
Cl12 -0.00017 -0.00016 -0.00074
Cl13 -0.00164 0.00009 -0.00061
Cl14 0.00177 -0.00067 0.00115
Cl15 0.00609 -0.00076 -0.00948
Cl16 0.00319 0.00109 0.00876
Cl17 0.00111 -0.00098 0.00002
Cl18 -0.08093 0.00037 -0.00002
Cl19 0.00027 -0.00153 0.00020
Cl20 -0.00105 0.00056 -0.00030
Cl21 0.00559 0.01293 0.00094
Cl22 -0.00109 0.00038 -0.00037
Cl23 0.00100 -0.00006 0.00023
Cl24 0.00059 0.00057 -0.00039
Cl25 0.00022 0.00088 0.00042
Cl26 -0.00128 0.00069 0.00066
Cl27 -0.00028 0.00104 0.00098
Cl28 0.00588 0.01149 -0.00132
Cl29 -0.00020 -0.00119 0.00100
Cl30 0.00001 0.00074 -0.00106
Cl31 0.00140 -0.00145 0.00083
Cl32 -0.00137 -0.00059 -0.00151
Cl33 0.00703 -0.00110 0.01009
Cl34 0.00118 -0.00053 -0.01012
Cl35 -0.00118 -0.00094 -0.00103
Cl36 0.00389 -0.00033 -0.00150
Ca1 0.00073 0.00049 -0.00099
Ca2 -0.00075 -0.00072 0.00123
Ca3 -0.00012 -0.00072 -0.00088
Ca4 -0.00144 0.00165 -0.00086
Rb1 -0.00190 -0.00103 0.00020
Rb2 -0.00198 -0.00003 -0.00012
Rb3 0.00039 -0.00096 0.00037
Rb4 -0.00057 0.00083 0.00038
Rb5 0.00166 0.00059 0.00039
Rb6 0.00260 0.00101 0.00063
Rb7 0.00164 -0.00056 -0.00077
Rb8 0.00222 -0.00060 -0.00031
Rb9 0.00026 -0.00018 -0.00050
Rb10 -0.00035 0.00032 0.00094
Rb11 -0.00146 0.00093 0.00064
Rb12 -0.00164 -0.00051 0.00037
Sr1 -0.00047 0.00638 0.00109
Sr2 0.00050 0.00060 0.00313
Sr3 0.00020 -0.00516 0.00000
Sr4 0.00193 -0.00214 -0.00076
Cd1 -0.00094 0.00077 0.00324
Cd2 0.01622 -0.00003 0.00320
Cd3 0.02052 -0.00031 -0.00224
Cd4 0.00169 0.00050 -0.00256

Cl18 moved by -0.01500 0.00000 0.00000; energy -133003.347491
Cl1 -0.00096 0.00040 -0.00120
Cl2 0.00066 0.00145 0.00017
Cl3 -0.00494 0.01205 0.00067
Cl4 0.00197 0.00047 -0.00072
Cl5 0.00083 0.00036 -0.00138
Cl6 0.00022 -0.00004 -0.00037
Cl7 -0.00011 0.00083 0.00061
Cl8 -0.00061 0.00054 0.00071
Cl9 0.00092 0.00064 -0.00021
Cl10 -0.00623 0.01124 -0.00268
Cl11 -0.00002 -0.00125 -0.00011
Cl12 -0.00018 0.00090 0.00006
Cl13 0.00116 -0.00008 -0.00046
Cl14 -0.00133 -0.00063 0.00121
Cl15 -0.00733 0.00040 0.00780
Cl16 -0.00115 0.00024 -0.01009
Cl17 0.00110 -0.00099 0.00098
Cl18 0.08381 -0.00113 0.00087
Cl19 0.00017 -0.00003 0.00081
Cl20 -0.00117 -0.00032 0.00041
Cl21 -0.00368 -0.01159 0.00009
Cl22 -0.00107 -0.00088 -0.00044
Cl23 0.00103 -0.00003 0.00013
Cl24 -0.00002 0.00025 -0.00036
Cl25 0.00036 -0.00030 0.00052
Cl26 -0.00120 0.00085 0.00061
Cl27 -0.00025 0.00109 0.00099
Cl28 -0.00570 -0.01288 0.00116
Cl29 -0.00030 -0.00035 0.00036
Cl30 0.00036 -0.00056 -0.00166
Cl31 -0.00094 -0.00175 0.00020
Cl32 0.00114 -0.00054 -0.00134
Cl33 -0.00564 0.00046 -0.01026
Cl34 -0.00247 -0.00036 0.00897
Cl35 -0.00122 -0.00095 -0.00205
Cl36 -0.00096 -0.00030 -0.00160
Ca1 0.00079 -0.00079 -0.00110
Ca2 -0.00079 0.00035 0.00132
Ca3 0.00075 -0.00102 0.00436
Ca4 -0.00147 0.00061 -0.00065
Rb1 0.00224 -0.00093 -0.00019
Rb2 0.00053 0.00008 -0.00008
Rb3 0.00046 -0.00107 0.00039
Rb4 -0.00052 0.00086 0.00032
Rb5 -0.00231 0.00035 0.00097
Rb6 -0.00129 0.00125 0.00077
Rb7 -0.00256 -0.00034 -0.00111
Rb8 -0.00120 -0.00048 -0.00029
Rb9 0.00025 -0.00019 -0.00044
Rb10 -0.00043 0.00043 0.00096
Rb11 0.00167 0.00095 0.00066
Rb12 0.00186 -0.00040 0.00076
Sr1 -0.00057 -0.00443 0.00088
Sr2 -0.00021 0.00093 -0.00265
Sr3 -0.00054 0.00579 0.00040
Sr4 0.00177 -0.00114 -0.00095
Cd1 0.00017 0.00056 -0.00273
Cd2 -0.01827 -0.00118 -0.00151
Cd3 -0.02614 0.00147 0.00385
Cd4 -0.00044 0.00108 0.00366

Cl18 moved by 0.00649 0.01352 0.00000; energy -133003.347880
Cl1 -0.00086 0.00109 -0.00065
Cl2 0.00042 0.00052 0.00064
Cl3 -0.00271 -0.00023 -0.00061
Cl4 0.00192 -0.00020 -0.00051
Cl5 0.00084 0.00042 -0.00134
Cl6 0.00040 0.00062 -0.00029
Cl7 -0.00025 0.00060 0.00059
Cl8 -0.00063 0.00061 0.00073
Cl9 0.00091 0.00069 -0.00023
Cl10 -0.00278 -0.00220 -0.00116
Cl11 0.00009 -0.00022 -0.00067
Cl12 -0.00041 0.00018 -0.00029
Cl13 -0.00079 -0.00045 -0.00069
Cl14 0.00091 -0.00074 0.00117
Cl15 0.00202 -0.00122 -0.00437
Cl16 0.00218 -0.00001 0.00383
Cl17 0.00111 -0.00103 0.00031
Cl18 -0.03378 -0.02071 -0.00120
Cl19 0.00020 -0.00112 0.00044
Cl20 -0.00103 0.00031 -0.00019
Cl21 0.00730 0.01037 0.00107
Cl22 -0.00103 0.00041 -0.00037
Cl23 0.00101 0.00012 0.00013
Cl24 0.00045 0.00142 -0.00022
Cl25 0.00054 0.00121 0.00042
Cl26 -0.00117 0.00119 0.00037
Cl27 -0.00025 0.00111 0.00097
Cl28 0.00655 0.00789 -0.00120
Cl29 -0.00028 -0.00098 0.00074
Cl30 0.00032 0.00027 -0.00102
Cl31 0.00070 -0.00162 0.00063
Cl32 -0.00067 -0.00066 -0.00145
Cl33 0.00314 -0.00156 0.00397
Cl34 0.00012 -0.00128 -0.00459
Cl35 -0.00120 -0.00101 -0.00132
Cl36 0.00248 -0.00094 -0.00151
Ca1 0.00102 -0.00024 -0.00096
Ca2 -0.00084 -0.00055 0.00125
Ca3 0.00012 -0.00067 0.00052
Ca4 -0.00137 0.00120 -0.00079
Rb1 -0.00074 -0.00100 0.00045
Rb2 -0.00123 0.00000 -0.00047
Rb3 0.00042 -0.00100 0.00038
Rb4 -0.00056 0.00086 0.00032
Rb5 0.00053 0.00017 0.00195
Rb6 0.00099 0.00538 0.00386
Rb7 -0.00001 0.00287 -0.00270
Rb8 0.00126 -0.00109 -0.00166
Rb9 0.00025 -0.00018 -0.00043
Rb10 -0.00037 0.00035 0.00096
Rb11 -0.00054 0.00100 0.00106
Rb12 -0.00069 -0.00049 0.00016
Sr1 -0.00023 0.00064 0.00101
Sr2 0.00026 0.00105 0.00140
Sr3 -0.00026 -0.00462 0.00014
Sr4 0.00159 -0.00217 -0.00090
Cd1 -0.00062 0.00082 0.00152
Cd2 0.00672 0.00165 0.00199
Cd3 0.00745 0.00213 -0.00053
Cd4 0.00110 0.00104 -0.00066

Cl18 moved by -0.00649 -0.01352 0.00000; energy -133003.347872
Cl1 -0.00097 0.00066 -0.00105
Cl2 0.00070 0.00109 0.00055
Cl3 0.00109 0.00151 -0.00094
Cl4 0.00203 -0.00042 -0.00063
Cl5 0.00084 0.00030 -0.00139
Cl6 0.00031 -0.00096 -0.00037
Cl7 0.00018 -0.00012 0.00068
Cl8 -0.00059 0.00040 0.00065
Cl9 0.00094 0.00058 -0.00019
Cl10 0.00092 0.00103 -0.00077
Cl11 -0.00003 -0.00075 -0.00027
Cl12 0.00007 0.00056 -0.00040
Cl13 0.00030 0.00046 -0.00039
Cl14 -0.00047 -0.00056 0.00119
Cl15 -0.00338 0.00086 0.00286
Cl16 -0.00016 0.00131 -0.00528
Cl17 0.00110 -0.00094 0.00069
Cl18 0.03611 0.02013 0.00329
Cl19 0.00024 -0.00043 0.00056
Cl20 -0.00119 -0.00008 0.00030
Cl21 -0.00525 -0.00902 -0.00002
Cl22 -0.00114 -0.00090 -0.00043
Cl23 0.00102 -0.00022 0.00023
Cl24 0.00011 -0.00058 -0.00052
Cl25 0.00004 -0.00063 0.00052
Cl26 -0.00131 0.00037 0.00089
Cl27 -0.00028 0.00103 0.00100
Cl28 -0.00646 -0.00921 0.00105
Cl29 -0.00021 -0.00055 0.00062
Cl30 0.00004 -0.00008 -0.00170
Cl31 -0.00023 -0.00157 0.00040
Cl32 0.00043 -0.00046 -0.00141
Cl33 -0.00164 0.00092 -0.00393
Cl34 -0.00139 0.00039 0.00331
Cl35 -0.00121 -0.00089 -0.00177
Cl36 0.00044 0.00031 -0.00157
Ca1 0.00050 -0.00006 -0.00112
Ca2 -0.00070 0.00018 0.00129
Ca3 0.00052 -0.00107 0.00296
Ca4 -0.00154 0.00106 -0.00071
Rb1 0.00108 -0.00095 -0.00045
Rb2 -0.00023 0.00005 0.00027
Rb3 0.00043 -0.00103 0.00038
Rb4 -0.00054 0.00084 0.00038
Rb5 -0.00119 0.00077 -0.00060
Rb6 0.00036 -0.00326 -0.00265
Rb7 -0.00094 -0.00363 0.00068
Rb8 -0.00023 0.00000 0.00104
Rb9 0.00027 -0.00019 -0.00050
Rb10 -0.00041 0.00040 0.00095
Rb11 0.00076 0.00088 0.00024
Rb12 0.00092 -0.00043 0.00097
Sr1 -0.00082 0.00131 0.00094
Sr2 0.00001 0.00049 -0.00094
Sr3 -0.00008 0.00525 0.00025
Sr4 0.00211 -0.00111 -0.00081
Cd1 -0.00016 0.00051 -0.00099
Cd2 -0.01090 -0.00311 -0.00074
Cd3 -0.01038 -0.00097 0.00163
Cd4 0.00017 0.00054 0.00175

Cl18 moved by 0.00461 0.00009 0.01427; energy -133003.347943
Cl1 -0.00084 0.00132 -0.00034
Cl2 0.00068 0.00033 0.00110
Cl3 -0.00046 -0.00132 -0.00230
Cl4 0.00192 -0.00048 -0.00066
Cl5 0.00085 0.00039 -0.00113
Cl6 0.00034 -0.00029 -0.00066
Cl7 -0.00008 0.00017 0.00020
Cl8 -0.00060 0.00055 0.00096
Cl9 0.00092 0.00060 0.00041
Cl10 0.00176 -0.00580 -0.00157
Cl11 -0.00003 -0.00076 -0.00014
Cl12 -0.00039 0.00043 -0.00009
Cl13 -0.00058 -0.00007 0.00103
Cl14 0.00047 -0.00068 0.00164
Cl15 -0.00104 -0.00026 -0.00264
Cl16 0.00490 0.00111 0.00698
Cl17 0.00103 -0.00098 0.00137
Cl18 -0.02479 -0.00231 -0.01924
Cl19 0.00017 -0.00052 0.00079
Cl20 -0.00121 0.00006 0.00020
Cl21 0.00289 0.00533 -0.00074
Cl22 -0.00103 0.00000 -0.00056
Cl23 0.00100 -0.00019 0.00039
Cl24 0.00038 0.00024 -0.00088
Cl25 0.00055 0.00078 0.00001
Cl26 -0.00132 0.00049 0.00091
Cl27 -0.00028 0.00107 0.00157
Cl28 0.00122 0.00215 -0.00175
Cl29 -0.00015 -0.00118 0.00116
Cl30 0.00036 0.00060 -0.00089
Cl31 0.00061 -0.00153 0.00108
Cl32 -0.00039 -0.00056 -0.00086
Cl33 0.00590 -0.00089 0.00460
Cl34 -0.00314 -0.00041 0.00188
Cl35 -0.00109 -0.00092 -0.00019
Cl36 0.00225 -0.00032 -0.00223
Ca1 0.00068 0.00005 -0.00152
Ca2 -0.00072 -0.00028 0.00078
Ca3 -0.00004 -0.00076 -0.00101
Ca4 -0.00148 0.00124 -0.00127
Rb1 -0.00053 -0.00065 0.00052
Rb2 -0.00112 -0.00029 0.00005
Rb3 0.00038 -0.00104 -0.00021
Rb4 -0.00052 0.00083 -0.00023
Rb5 0.00022 0.00200 -0.00003
Rb6 0.00077 0.00432 0.00479
Rb7 0.00053 -0.00209 0.00173
Rb8 0.00109 -0.00203 -0.00110
Rb9 0.00030 -0.00011 -0.00107
Rb10 -0.00040 0.00039 0.00039
Rb11 -0.00036 0.00122 0.00082
Rb12 -0.00045 -0.00085 0.00086
Sr1 -0.00058 0.00267 0.00204
Sr2 0.00090 0.00078 -0.00023
Sr3 -0.00001 -0.00134 0.00104
Sr4 0.00191 -0.00195 -0.00130
Cd1 -0.00036 0.00063 -0.00112
Cd2 0.00878 -0.00017 0.00516
Cd3 -0.00004 0.00057 0.00334
Cd4 0.00029 0.00067 -0.00189

Cl18 moved by -0.00461 -0.00009 -0.01427; energy -133003.347904
Cl1 -0.00099 0.00043 -0.00135
Cl2 0.00044 0.00129 0.00009
Cl3 -0.00114 0.00259 0.00075
Cl4 0.00203 -0.00013 -0.00049
Cl5 0.00082 0.00034 -0.00160
Cl6 0.00036 -0.00006 0.00000
Cl7 0.00002 0.00031 0.00107
Cl8 -0.00062 0.00047 0.00041
Cl9 0.00092 0.00066 -0.00083
Cl10 -0.00360 0.00456 -0.00037
Cl11 0.00009 -0.00021 -0.00080
Cl12 0.00004 0.00032 -0.00059
Cl13 0.00009 0.00009 -0.00214
Cl14 -0.00002 -0.00063 0.00072
Cl15 -0.00035 -0.00009 0.00116
Cl16 -0.00276 0.00022 -0.00827
Cl17 0.00118 -0.00100 -0.00036
Cl18 0.02668 0.00182 0.02138
Cl19 0.00028 -0.00104 0.00021
Cl20 -0.00100 0.00017 -0.00009
Cl21 -0.00103 -0.00418 0.00175
Cl22 -0.00113 -0.00050 -0.00025
Cl23 0.00103 0.00009 -0.00004
Cl24 0.00020 0.00059 0.00014
Cl25 0.00003 -0.00020 0.00094
Cl26 -0.00116 0.00107 0.00035
Cl27 -0.00025 0.00106 0.00040
Cl28 -0.00092 -0.00327 0.00157
Cl29 -0.00035 -0.00036 0.00020
Cl30 0.00000 -0.00042 -0.00183
Cl31 -0.00015 -0.00166 -0.00005
Cl32 0.00015 -0.00056 -0.00200
Cl33 -0.00453 0.00024 -0.00462
Cl34 0.00181 -0.00049 -0.00315
Cl35 -0.00131 -0.00097 -0.00291
Cl36 0.00066 -0.00031 -0.00085
Ca1 0.00083 -0.00035 -0.00058
Ca2 -0.00081 -0.00010 0.00177
Ca3 0.00067 -0.00098 0.00448
Ca4 -0.00142 0.00102 -0.00024
Rb1 0.00088 -0.00130 -0.00052
Rb2 -0.00034 0.00034 -0.00024
Rb3 0.00048 -0.00100 0.00097
Rb4 -0.00058 0.00087 0.00093
Rb5 -0.00087 -0.00105 0.00139
Rb6 0.00059 -0.00222 -0.00351
Rb7 -0.00146 0.00130 -0.00369
Rb8 -0.00006 0.00093 0.00049
Rb9 0.00021 -0.00027 0.00013
Rb10 -0.00038 0.00036 0.00152
Rb11 0.00056 0.00066 0.00049
Rb12 0.00068 -0.00007 0.00026
Sr1 -0.00046 -0.00071 -0.00008
Sr2 -0.00064 0.00075 0.00069
Sr3 -0.00033 0.00196 -0.00065
Sr4 0.00180 -0.00133 -0.00042
Cd1 -0.00043 0.00071 0.00165
Cd2 -0.01293 -0.00115 -0.00409
Cd3 -0.00250 0.00045 -0.00229
Cd4 0.00100 0.00091 0.00298

Cl19 moved by 0.01500 0.00000 0.00000; energy -133003.348013
Cl1 0.00031 0.00089 -0.00090
Cl2 0.00089 0.00080 0.00063
Cl3 -0.00113 0.00068 -0.00081
Cl4 0.00138 0.00067 -0.00140
Cl5 0.00310 0.00344 -0.00081
Cl6 0.00031 -0.00047 -0.00002
Cl7 -0.00004 0.00024 0.00061
Cl8 -0.00062 0.00067 0.00090
Cl9 0.00129 0.00046 -0.00030
Cl10 -0.00094 -0.00056 -0.00100
Cl11 0.00004 -0.00051 -0.00053
Cl12 -0.00016 0.00041 -0.00037
Cl13 -0.00022 0.00005 -0.00062
Cl14 0.00378 0.00324 0.00170
Cl15 -0.00067 -0.00017 -0.00076
Cl16 0.00159 0.00050 -0.00079
Cl17 0.00008 -0.00021 -0.00034
Cl18 0.00129 -0.00032 0.00088
Cl19 -0.01553 -0.00097 0.00058
Cl20 -0.00132 0.00012 0.00013
Cl21 0.00121 0.00058 0.00049
Cl22 -0.00062 -0.00003 -0.00047
Cl23 0.00302 -0.00309 0.00053
Cl24 0.00031 0.00045 -0.00044
Cl25 0.00030 0.00029 0.00047
Cl26 -0.00122 0.00073 0.00056
Cl27 -0.00090 0.00031 0.00034
Cl28 0.00011 -0.00068 -0.00015
Cl29 0.00005 -0.00073 0.00061
Cl30 0.00018 0.00007 -0.00138
Cl31 0.00026 -0.00171 0.00068
Cl32 0.00423 -0.00466 -0.00064
Cl33 0.00074 -0.00034 0.00004
Cl34 -0.00153 -0.00116 -0.00167
Cl35 -0.00078 -0.00080 -0.00163
Cl36 0.00136 -0.00007 -0.00129
Ca1 0.00049 -0.00016 -0.00101
Ca2 -0.00334 -0.00010 0.00166
Ca3 -0.00272 -0.00096 0.00217
Ca4 0.00210 0.00185 -0.00080
Rb1 0.00018 -0.00097 -0.00008
Rb2 0.00123 -0.00003 0.00047
Rb3 -0.00003 -0.00099 -0.00120
Rb4 -0.00054 0.00033 0.00036
Rb5 -0.00033 0.00097 0.00066
Rb6 0.00066 0.00115 0.00070
Rb7 -0.00047 -0.00046 -0.00086
Rb8 0.00215 -0.00049 -0.00109
Rb9 -0.00030 -0.00023 0.00078
Rb10 -0.00038 0.00091 0.00087
Rb11 0.00012 0.00048 0.00050
Rb12 0.00012 -0.00046 0.00055
Sr1 -0.00010 0.00100 0.00119
Sr2 0.00037 0.00081 0.00040
Sr3 -0.00054 0.00033 0.00022
Sr4 0.00216 -0.00168 -0.00068
Cd1 0.00218 -0.00005 0.00033
Cd2 -0.00257 -0.00068 0.00064
Cd3 -0.00101 0.00048 0.00081
Cd4 0.00043 0.00080 0.00059

Cl19 moved by -0.01500 0.00000 0.00000; energy -133003.348006
Cl1 -0.00214 0.00085 -0.00079
Cl2 0.00023 0.00081 0.00056
Cl3 -0.00050 0.00065 -0.00074
Cl4 0.00256 -0.00130 0.00028
Cl5 -0.00141 -0.00267 -0.00191
Cl6 0.00040 0.00013 -0.00064
Cl7 -0.00002 0.00024 0.00065
Cl8 -0.00060 0.00035 0.00047
Cl9 0.00055 0.00081 -0.00012
Cl10 -0.00091 -0.00065 -0.00092
Cl11 0.00002 -0.00046 -0.00041
Cl12 -0.00018 0.00034 -0.00032
Cl13 -0.00027 -0.00004 -0.00047
Cl14 -0.00336 -0.00462 0.00065
Cl15 -0.00070 -0.00017 -0.00073
Cl16 0.00045 0.00081 -0.00066
Cl17 0.00214 -0.00174 0.00131
Cl18 0.00118 -0.00022 0.00103
Cl19 0.01599 -0.00056 0.00065
Cl20 -0.00090 0.00011 -0.00002
Cl21 0.00066 0.00056 0.00054
Cl22 -0.00154 -0.00047 -0.00034
Cl23 -0.00100 0.00305 -0.00018
Cl24 0.00026 0.00039 -0.00031
Cl25 0.00028 0.00029 0.00047
Cl26 -0.00127 0.00082 0.00071
Cl27 0.00038 0.00181 0.00161
Cl28 0.00016 -0.00048 -0.00003
Cl29 -0.00055 -0.00082 0.00075
Cl30 0.00018 0.00011 -0.00133
Cl31 0.00021 -0.00149 0.00036
Cl32 -0.00442 0.00345 -0.00220
Cl33 0.00075 -0.00033 0.00001
Cl34 0.00023 0.00029 0.00046
Cl35 -0.00162 -0.00109 -0.00146
Cl36 0.00155 -0.00056 -0.00180
Ca1 0.00102 -0.00014 -0.00108
Ca2 0.00180 -0.00028 0.00088
Ca3 0.00335 -0.00077 0.00131
Ca4 -0.00503 0.00025 -0.00071
Rb1 0.00017 -0.00098 0.00009
Rb2 -0.00282 0.00008 -0.00081
Rb3 0.00092 -0.00104 0.00198
Rb4 -0.00056 0.00136 0.00034
Rb5 -0.00033 -0.00002 0.00068
Rb6 0.00066 0.00114 0.00070
Rb7 -0.00045 -0.00046 -0.00101
Rb8 -0.00099 -0.00062 0.00034
Rb9 0.00077 -0.00015 -0.00168
Rb10 -0.00040 -0.00016 0.00104
Rb11 0.00009 0.00140 0.00080
Rb12 0.00011 -0.00046 0.00057
Sr1 -0.00095 0.00095 0.00076
Sr2 -0.00010 0.00073 0.00008
Sr3 0.00020 0.00030 0.00018
Sr4 0.00155 -0.00160 -0.00103
Cd1 -0.00298 0.00158 0.00018
Cd2 -0.00202 -0.00066 0.00054
Cd3 -0.00164 0.00054 0.00023
Cd4 0.00086 0.00078 0.00050

Cl19 moved by 0.00649 0.01352 0.00000; energy -133003.347562
Cl1 -0.00042 -0.00074 -0.00087
Cl2 0.00071 0.00027 0.00069
Cl3 -0.00095 -0.00070 -0.00077
Cl4 0.00316 0.00304 -0.00623
Cl5 0.00668 0.00407 -0.00017
Cl6 -0.00001 -0.00029 -0.00062
Cl7 -0.00008 0.00018 0.00042
Cl8 -0.00027 0.00065 0.00119
Cl9 0.00099 0.00068 0.00036
Cl10 -0.00101 0.00034 -0.00120
Cl11 -0.00005 0.00152 -0.00049
Cl12 -0.00023 0.00115 -0.00054
Cl13 0.00018 -0.00005 -0.00087
Cl14 0.01043 0.00511 0.00242
Cl15 -0.00071 -0.00013 -0.00108
Cl16 0.00137 0.00059 -0.00016
Cl17 0.00225 0.00349 -0.00972
Cl18 0.00059 -0.00031 0.00138
Cl19 -0.00682 -0.07971 0.00100
Cl20 -0.00121 -0.00080 0.00014
Cl21 0.00106 0.00004 0.00048
Cl22 -0.00076 -0.00005 -0.00107
Cl23 -0.00311 0.00149 -0.00041
Cl24 0.00054 0.00048 -0.00069
Cl25 0.00035 0.00035 0.00071
Cl26 -0.00150 0.00072 0.00093
Cl27 -0.00148 0.00324 0.00560
Cl28 0.00026 0.00061 0.00032
Cl29 -0.00016 0.00526 0.00061
Cl30 0.00022 0.00083 -0.00120
Cl31 -0.00020 -0.00162 0.00034
Cl32 -0.00711 0.00122 -0.00238
Cl33 0.00076 -0.00037 0.00015
Cl34 -0.00230 0.00314 0.00850
Cl35 -0.00102 -0.00079 -0.00215
Cl36 0.00199 -0.00031 -0.00119
Ca1 0.00063 -0.00029 -0.00151
Ca2 -0.00180 -0.00062 0.00138
Ca3 -0.00108 -0.00149 0.00201
Ca4 0.00058 0.02342 -0.00031
Rb1 0.00017 -0.00069 -0.00008
Rb2 0.00052 0.00243 0.00066
Rb3 -0.00007 0.00103 -0.00068
Rb4 -0.00127 -0.00116 0.00023
Rb5 0.00045 -0.00095 0.00091
Rb6 0.00066 0.00083 0.00067
Rb7 -0.00046 -0.00012 -0.00096
Rb8 0.00076 0.00199 -0.00022
Rb9 0.00039 0.00193 -0.00035
Rb10 0.00034 -0.00114 0.00095
Rb11 -0.00064 -0.00094 0.00045
Rb12 0.00011 -0.00075 0.00051
Sr1 0.00009 0.00121 0.00320
Sr2 0.00077 0.00103 0.00250
Sr3 -0.00028 0.00002 0.00074
Sr4 0.00147 -0.00163 -0.00280
Cd1 0.00016 0.02235 0.00022
Cd2 -0.00241 -0.00088 0.00039
Cd3 -0.00176 0.00105 -0.00216
Cd4 0.00053 0.00076 0.00081

Cl19 moved by -0.00649 -0.01352 0.00000; energy -133003.347579
Cl1 -0.00141 0.00249 -0.00082
Cl2 0.00040 0.00135 0.00050
Cl3 -0.00068 0.00203 -0.00078
Cl4 0.00080 -0.00363 0.00502
Cl5 -0.00490 -0.00328 -0.00253
Cl6 0.00071 -0.00006 -0.00003
Cl7 0.00001 0.00030 0.00084
Cl8 -0.00095 0.00037 0.00019
Cl9 0.00085 0.00058 -0.00078
Cl10 -0.00084 -0.00155 -0.00072
Cl11 0.00012 -0.00244 -0.00045
Cl12 -0.00012 -0.00041 -0.00015
Cl13 -0.00067 0.00007 -0.00022
Cl14 -0.01023 -0.00655 -0.00010
Cl15 -0.00066 -0.00022 -0.00041
Cl16 0.00065 0.00073 -0.00130
Cl17 -0.00005 -0.00552 0.01091
Cl18 0.00189 -0.00023 0.00052
Cl19 0.00717 0.07847 -0.00007
Cl20 -0.00100 0.00104 -0.00004
Cl21 0.00081 0.00110 0.00055
Cl22 -0.00140 -0.00045 0.00026
Cl23 0.00514 -0.00162 0.00077
Cl24 0.00004 0.00035 -0.00006
Cl25 0.00023 0.00022 0.00023
Cl26 -0.00099 0.00083 0.00034
Cl27 0.00093 -0.00111 -0.00360
Cl28 0.00001 -0.00177 -0.00050
Cl29 -0.00035 -0.00673 0.00075
Cl30 0.00014 -0.00065 -0.00151
Cl31 0.00067 -0.00157 0.00069
Cl32 0.00691 -0.00232 -0.00046
Cl33 0.00074 -0.00029 -0.00011
Cl34 0.00104 -0.00406 -0.00988
Cl35 -0.00138 -0.00110 -0.00094
Cl36 0.00092 -0.00031 -0.00189
Ca1 0.00088 -0.00001 -0.00058
Ca2 0.00024 0.00025 0.00117
Ca3 0.00174 -0.00028 0.00146
Ca4 -0.00352 -0.01909 -0.00114
Rb1 0.00017 -0.00126 0.00008
Rb2 -0.00202 -0.00238 -0.00091
Rb3 0.00095 -0.00305 0.00147
Rb4 0.00017 0.00286 0.00047
Rb5 -0.00110 0.00191 0.00042
Rb6 0.00066 0.00145 0.00073
Rb7 -0.00046 -0.00081 -0.00092
Rb8 0.00030 -0.00309 -0.00043
Rb9 0.00009 -0.00231 -0.00056
Rb10 -0.00111 0.00188 0.00096
Rb11 0.00085 0.00283 0.00087
Rb12 0.00012 -0.00017 0.00061
Sr1 -0.00113 0.00075 -0.00123
Sr2 -0.00051 0.00050 -0.00204
Sr3 -0.00007 0.00061 -0.00034
Sr4 0.00224 -0.00165 0.00108
Cd1 -0.00071 -0.02340 0.00033
Cd2 -0.00219 -0.00046 0.00079
Cd3 -0.00088 -0.00004 0.00322
Cd4 0.00075 0.00082 0.00027

Cl19 moved by 0.00461 0.00009 0.01427; energy -133003.348018
Cl1 -0.00050 0.00085 -0.00160
Cl2 0.00070 0.00074 0.00104
Cl3 -0.00092 0.00075 -0.00009
Cl4 0.00111 -0.00301 0.00040
Cl5 0.00245 0.00211 -0.00199
Cl6 0.00054 -0.00054 0.00004
Cl7 -0.00003 0.00020 0.00140
Cl8 -0.00039 0.00071 0.00101
Cl9 0.00087 0.00072 -0.00053
Cl10 -0.00089 -0.00081 -0.00072
Cl11 0.00010 -0.00049 -0.00114
Cl12 -0.00013 0.00018 0.00003
Cl13 -0.00048 -0.00002 -0.00015
Cl14 0.00207 0.00114 0.00019
Cl15 -0.00071 -0.00017 0.00018
Cl16 0.00107 0.00086 -0.00120
Cl17 -0.00001 -0.00531 0.00412
Cl18 0.00096 -0.00021 0.00132
Cl19 -0.00457 -0.00074 -0.01444
Cl20 -0.00111 0.00014 0.00074
Cl21 0.00100 0.00061 0.00087
Cl22 -0.00114 -0.00040 -0.00088
Cl23 0.00206 -0.00149 -0.00067
Cl24 0.00019 0.00037 0.00000
Cl25 0.00032 0.00032 0.00121
Cl26 -0.00139 0.00080 0.00101
Cl27 -0.00093 0.00384 0.00240
Cl28 0.00018 -0.00030 0.00029
Cl29 -0.00008 -0.00058 0.00016
Cl30 0.00021 0.00027 -0.00105
Cl31 0.00055 -0.00175 0.00089
Cl32 0.00215 -0.00249 -0.00230
Cl33 0.00073 -0.00028 0.00097
Cl34 -0.00163 0.00291 0.00201
Cl35 -0.00123 -0.00104 -0.00191
Cl36 0.00175 -0.00003 -0.00109
Ca1 0.00065 -0.00018 -0.00166
Ca2 -0.00199 -0.00013 0.00262
Ca3 -0.00102 -0.00094 0.00303
Ca4 -0.00037 0.00175 0.00328
Rb1 0.00005 -0.00094 -0.00063
Rb2 0.00090 0.00001 0.00216
Rb3 -0.00100 -0.00094 -0.00047
Rb4 -0.00041 0.00080 0.00063
Rb5 -0.00018 0.00050 0.00099
Rb6 0.00066 0.00112 0.00020
Rb7 -0.00038 -0.00045 -0.00157
Rb8 0.00065 -0.00058 0.00136
Rb9 0.00158 -0.00015 -0.00020
Rb10 -0.00033 0.00045 0.00121
Rb11 0.00011 0.00082 0.00088
Rb12 0.00009 -0.00048 0.00006
Sr1 -0.00052 0.00139 -0.00038
Sr2 -0.00001 0.00110 -0.00151
Sr3 -0.00033 0.00037 -0.00038
Sr4 0.00174 -0.00203 -0.00232
Cd1 0.00049 0.00033 0.00326
Cd2 -0.00242 -0.00076 0.00006
Cd3 -0.00138 0.00017 -0.00106
Cd4 0.00057 0.00087 -0.00009

Cl19 moved by -0.00461 -0.00009 -0.01427; energy -133003.348001
Cl1 -0.00132 0.00090 -0.00010
Cl2 0.00042 0.00088 0.00015
Cl3 -0.00070 0.00058 -0.00146
Cl4 0.00285 0.00242 -0.00154
Cl5 -0.00078 -0.00138 -0.00076
Cl6 0.00016 0.00020 -0.00070
Cl7 -0.00003 0.00028 -0.00013
Cl8 -0.00083 0.00031 0.00036
Cl9 0.00098 0.00054 0.00010
Cl10 -0.00096 -0.00040 -0.00120
Cl11 -0.00004 -0.00048 0.00020
Cl12 -0.00022 0.00057 -0.00072
Cl13 -0.00001 0.00004 -0.00094
Cl14 -0.00161 -0.00244 0.00218
Cl15 -0.00066 -0.00018 -0.00167
Cl16 0.00096 0.00045 -0.00024
Cl17 0.00220 0.00326 -0.00309
Cl18 0.00152 -0.00033 0.00058
Cl19 0.00518 -0.00077 0.01560
Cl20 -0.00111 0.00009 -0.00063
Cl21 0.00087 0.00053 0.00016
Cl22 -0.00103 -0.00009 0.00007
Cl23 -0.00002 0.00139 0.00104
Cl24 0.00039 0.00047 -0.00074
Cl25 0.00026 0.00025 -0.00027
Cl26 -0.00109 0.00075 0.00026
Cl27 0.00039 -0.00167 -0.00042
Cl28 0.00009 -0.00086 -0.00047
Cl29 -0.00042 -0.00097 0.00120
Cl30 0.00016 -0.00009 -0.00167
Cl31 -0.00008 -0.00145 0.00015
Cl32 -0.00240 0.00136 -0.00057
Cl33 0.00076 -0.00039 -0.00092
Cl34 0.00035 -0.00385 -0.00326
Cl35 -0.00118 -0.00086 -0.00119
Cl36 0.00116 -0.00060 -0.00200
Ca1 0.00087 -0.00012 -0.00043
Ca2 0.00045 -0.00024 -0.00008
Ca3 0.00165 -0.00079 0.00045
Ca4 -0.00255 0.00034 -0.00480
Rb1 0.00029 -0.00101 0.00063
Rb2 -0.00258 0.00003 -0.00255
Rb3 0.00189 -0.00110 0.00128
Rb4 -0.00068 0.00090 0.00008
Rb5 -0.00047 0.00046 0.00033
Rb6 0.00065 0.00116 0.00120
Rb7 -0.00054 -0.00047 -0.00030
Rb8 0.00042 -0.00053 -0.00201
Rb9 -0.00108 -0.00023 -0.00071
Rb10 -0.00045 0.00029 0.00070
Rb11 0.00010 0.00106 0.00042
Rb12 0.00014 -0.00044 0.00106
Sr1 -0.00053 0.00055 0.00233
Sr2 0.00028 0.00044 0.00197
Sr3 -0.00001 0.00026 0.00078
Sr4 0.00197 -0.00126 0.00061
Cd1 -0.00128 0.00120 -0.00275
Cd2 -0.00217 -0.00057 0.00112
Cd3 -0.00126 0.00085 0.00211
Cd4 0.00071 0.00071 0.00118

Cl20 moved by 0.01500 0.00000 0.00000; energy -133003.348024
Cl1 -0.00059 0.00087 -0.00090
Cl2 0.00196 0.00070 0.00061
Cl3 -0.00056 0.00066 -0.00073
Cl4 0.00195 -0.00030 -0.00051
Cl5 0.00073 0.00060 -0.00161
Cl6 0.00034 -0.00010 -0.00026
Cl7 0.00041 0.00058 0.00071
Cl8 0.00109 0.00426 -0.00029
Cl9 0.00133 0.00058 -0.00013
Cl10 -0.00093 -0.00061 -0.00096
Cl11 0.00002 -0.00035 -0.00040
Cl12 0.00014 0.00148 -0.00030
Cl13 0.00220 0.00194 -0.00076
Cl14 0.00033 -0.00063 0.00127
Cl15 -0.00140 -0.00025 -0.00092
Cl16 0.00102 0.00065 -0.00073
Cl17 0.00067 -0.00031 0.00156
Cl18 0.00130 -0.00021 0.00082
Cl19 0.00001 -0.00079 0.00057
Cl20 -0.01274 -0.00234 0.00064
Cl21 0.00065 0.00057 0.00048
Cl22 -0.00107 -0.00024 -0.00042
Cl23 0.00110 -0.00006 0.00027
Cl24 0.00034 0.00032 -0.00059
Cl25 -0.00046 0.00078 0.00060
Cl26 0.00077 -0.00117 0.00046
Cl27 -0.00059 0.00021 0.00203
Cl28 0.00013 -0.00060 -0.00007
Cl29 -0.00027 -0.00087 0.00074
Cl30 0.00052 -0.00071 -0.00133
Cl31 0.00172 -0.00485 -0.00006
Cl32 -0.00029 -0.00078 -0.00162
Cl33 0.00126 -0.00059 0.00003
Cl34 -0.00065 -0.00045 -0.00061
Cl35 -0.00080 -0.00093 -0.00144
Cl36 0.00140 -0.00045 -0.00143
Ca1 -0.00183 -0.00082 -0.00150
Ca2 -0.00106 -0.00029 0.00130
Ca3 0.00008 -0.00076 0.00176
Ca4 -0.00102 0.00111 -0.00120
Rb1 0.00185 -0.00095 0.00124
Rb2 -0.00074 0.00002 -0.00020
Rb3 0.00248 -0.00106 -0.00069
Rb4 -0.00056 0.00042 0.00039
Rb5 -0.00033 0.00049 0.00066
Rb6 0.00066 0.00075 0.00087
Rb7 -0.00186 -0.00050 0.00047
Rb8 0.00052 -0.00055 -0.00025
Rb9 -0.00132 -0.00022 -0.00212
Rb10 -0.00041 0.00077 0.00101
Rb11 0.00011 0.00094 0.00064
Rb12 0.00016 0.00000 0.00061
Sr1 -0.00081 0.00086 0.00086
Sr2 0.00341 0.00968 0.00073
Sr3 0.00012 0.00034 0.00020
Sr4 0.00529 -0.00892 -0.00043
Cd1 -0.00007 0.00067 -0.00022
Cd2 -0.00211 -0.00067 0.00064
Cd3 -0.00154 0.00060 0.00039
Cd4 -0.00207 0.00145 0.00012

Cl20 moved by -0.01500 0.00000 0.00000; energy -133003.348059
Cl1 -0.00124 0.00088 -0.00080
Cl2 -0.00083 0.00091 0.00058
Cl3 -0.00107 0.00067 -0.00082
Cl4 0.00200 -0.00031 -0.00063
Cl5 0.00094 0.00012 -0.00113
Cl6 0.00036 -0.00024 -0.00040
Cl7 -0.00048 -0.00010 0.00055
Cl8 -0.00229 -0.00318 0.00164
Cl9 0.00052 0.00069 -0.00029
Cl10 -0.00093 -0.00060 -0.00096
Cl11 0.00004 -0.00062 -0.00054
Cl12 -0.00049 -0.00070 -0.00039
Cl13 -0.00272 -0.00196 -0.00033
Cl14 0.00011 -0.00067 0.00109
Cl15 0.00002 -0.00009 -0.00059
Cl16 0.00101 0.00067 -0.00072
Cl17 0.00155 -0.00166 -0.00054
Cl18 0.00118 -0.00033 0.00108
Cl19 0.00043 -0.00076 0.00043
Cl20 0.01016 0.00256 -0.00048
Cl21 0.00122 0.00057 0.00055
Cl22 -0.00109 -0.00026 -0.00039
Cl23 0.00093 -0.00003 0.00009
Cl24 0.00024 0.00052 -0.00016
Cl25 0.00103 -0.00022 0.00033
Cl26 -0.00327 0.00276 0.00082
Cl27 0.00007 0.00193 -0.00005
Cl28 0.00014 -0.00056 -0.00011
Cl29 -0.00023 -0.00067 0.00061
Cl30 -0.00016 0.00086 -0.00138
Cl31 -0.00124 0.00161 0.00109
Cl32 0.00005 -0.00035 -0.00123
Cl33 0.00023 -0.00007 0.00002
Cl34 -0.00064 -0.00044 -0.00065
Cl35 -0.00160 -0.00097 -0.00165
Cl36 0.00151 -0.00018 -0.00165
Ca1 0.00334 0.00050 -0.00059
Ca2 -0.00047 -0.00008 0.00125
Ca3 0.00055 -0.00098 0.00172
Ca4 -0.00188 0.00115 -0.00031
Rb1 -0.00145 -0.00100 -0.00113
Rb2 -0.00072 0.00003 0.00000
Rb3 -0.00154 -0.00097 0.00132
Rb4 -0.00053 0.00127 0.00031
Rb5 -0.00032 0.00047 0.00067
Rb6 0.00066 0.00153 0.00053
Rb7 0.00094 -0.00042 -0.00235
Rb8 0.00050 -0.00055 -0.00037
Rb9 0.00182 -0.00016 0.00119
Rb10 -0.00037 -0.00003 0.00090
Rb11 0.00010 0.00094 0.00066
Rb12 0.00006 -0.00092 0.00052
Sr1 -0.00024 0.00109 0.00110
Sr2 -0.00301 -0.00797 -0.00025
Sr3 -0.00046 0.00029 0.00020
Sr4 -0.00147 0.00547 -0.00127
Cd1 -0.00071 0.00066 0.00073
Cd2 -0.00248 -0.00067 0.00054
Cd3 -0.00110 0.00042 0.00066
Cd4 0.00335 0.00015 0.00096

Cl20 moved by 0.00649 0.01352 0.00000; energy -133003.347375
Cl1 -0.00078 0.00057 -0.00088
Cl2 0.00116 -0.00075 0.00065
Cl3 -0.00072 0.00030 -0.00076
Cl4 0.00201 -0.00030 -0.00075
Cl5 0.00107 0.00042 -0.00178
Cl6 0.00056 -0.00017 -0.00003
Cl7 0.00035 0.00048 0.00098
Cl8 0.00492 0.00554 -0.00120
Cl9 0.00114 0.00075 -0.00050
Cl10 -0.00084 0.00014 -0.00126
Cl11 0.00001 0.00030 -0.00027
Cl12 -0.00005 0.00754 -0.00055
Cl13 0.00485 0.00154 -0.00093
Cl14 0.00063 -0.00063 0.00149
Cl15 -0.00089 0.00130 -0.00482
Cl16 0.00103 0.00063 -0.00074
Cl17 0.00151 0.00033 0.00469
Cl18 0.00166 -0.00024 0.00072
Cl19 0.00013 -0.00170 0.00056
Cl20 -0.00783 -0.10691 0.00022
Cl21 0.00084 -0.00039 0.00048
Cl22 -0.00112 -0.00023 -0.00022
Cl23 0.00081 -0.00004 -0.00003
Cl24 0.00001 0.00044 -0.00019
Cl25 0.00048 0.00260 0.00451
Cl26 -0.00385 0.00074 0.00095
Cl27 -0.00122 0.00175 -0.00198
Cl28 0.00004 0.00008 0.00007
Cl29 -0.00025 -0.00025 0.00053
Cl30 0.00036 0.00640 -0.00109
Cl31 -0.00398 -0.00009 0.00095
Cl32 -0.00054 -0.00068 -0.00128
Cl33 0.00089 -0.00033 -0.00037
Cl34 -0.00066 -0.00044 -0.00057
Cl35 -0.00113 -0.00078 -0.00116
Cl36 0.00102 -0.00043 -0.00175
Ca1 -0.00098 -0.00146 -0.00153
Ca2 -0.00097 -0.00039 0.00155
Ca3 0.00022 -0.00094 0.00157
Ca4 -0.00161 0.00131 0.00071
Rb1 0.00081 0.00118 0.00037
Rb2 -0.00074 0.00029 -0.00014
Rb3 0.00122 0.00112 0.00008
Rb4 -0.00115 -0.00058 0.00056
Rb5 -0.00034 0.00025 0.00068
Rb6 -0.00026 -0.00026 0.00086
Rb7 -0.00103 0.00072 -0.00038
Rb8 0.00052 -0.00034 -0.00028
Rb9 -0.00037 0.00135 -0.00116
Rb10 0.00020 -0.00065 0.00077
Rb11 0.00012 0.00071 0.00066
Rb12 0.00100 -0.00150 0.00065
Sr1 -0.00069 0.00073 0.00061
Sr2 0.00890 0.04627 0.00226
Sr3 0.00052 0.00053 -0.00146
Sr4 -0.00321 0.03345 -0.00216
Cd1 0.00005 0.00079 -0.00167
Cd2 -0.00265 -0.00026 0.00242
Cd3 -0.00140 0.00037 0.00068
Cd4 0.00018 -0.00020 0.00062

Cl20 moved by -0.00649 -0.01352 0.00000; energy -133003.347379
Cl1 -0.00105 0.00118 -0.00081
Cl2 -0.00006 0.00237 0.00054
Cl3 -0.00091 0.00103 -0.00079
Cl4 0.00194 -0.00032 -0.00039
Cl5 0.00060 0.00030 -0.00095
Cl6 0.00015 -0.00017 -0.00063
Cl7 -0.00042 -0.00001 0.00029
Cl8 -0.00604 -0.00441 0.00252
Cl9 0.00071 0.00051 0.00007
Cl10 -0.00102 -0.00136 -0.00066
Cl11 0.00005 -0.00128 -0.00067
Cl12 -0.00029 -0.00690 -0.00013
Cl13 -0.00539 -0.00153 -0.00015
Cl14 -0.00019 -0.00068 0.00086
Cl15 -0.00048 -0.00164 0.00336
Cl16 0.00100 0.00068 -0.00072
Cl17 0.00070 -0.00229 -0.00372
Cl18 0.00082 -0.00029 0.00119
Cl19 0.00031 0.00015 0.00045
Cl20 0.00647 0.10829 0.00010
Cl21 0.00103 0.00154 0.00055
Cl22 -0.00105 -0.00026 -0.00058
Cl23 0.00122 -0.00005 0.00039
Cl24 0.00056 0.00039 -0.00055
Cl25 0.00009 -0.00202 -0.00353
Cl26 0.00137 0.00077 0.00032
Cl27 0.00069 0.00036 0.00394
Cl28 0.00022 -0.00124 -0.00025
Cl29 -0.00025 -0.00129 0.00083
Cl30 0.00001 -0.00617 -0.00162
Cl31 0.00447 -0.00307 0.00009
Cl32 0.00031 -0.00044 -0.00157
Cl33 0.00060 -0.00033 0.00043
Cl34 -0.00063 -0.00045 -0.00068
Cl35 -0.00128 -0.00111 -0.00194
Cl36 0.00189 -0.00019 -0.00133
Ca1 0.00248 0.00120 -0.00057
Ca2 -0.00057 0.00003 0.00099
Ca3 0.00041 -0.00080 0.00191
Ca4 -0.00130 0.00095 -0.00222
Rb1 -0.00045 -0.00314 -0.00033
Rb2 -0.00071 -0.00023 -0.00006
Rb3 -0.00034 -0.00316 0.00065
Rb4 0.00006 0.00228 0.00015
Rb5 -0.00032 0.00070 0.00065
Rb6 0.00158 0.00254 0.00052
Rb7 0.00009 -0.00165 -0.00149
Rb8 0.00050 -0.00076 -0.00034
Rb9 0.00086 -0.00174 0.00020
Rb10 -0.00098 0.00140 0.00115
Rb11 0.00008 0.00117 0.00064
Rb12 -0.00078 0.00058 0.00047
Sr1 -0.00036 0.00123 0.00134
Sr2 -0.00903 -0.04796 -0.00192
Sr3 -0.00085 0.00011 0.00186
Sr4 0.00639 -0.03468 0.00038
Cd1 -0.00084 0.00054 0.00220
Cd2 -0.00195 -0.00109 -0.00125
Cd3 -0.00124 0.00064 0.00037
Cd4 0.00113 0.00175 0.00047

Cl20 moved by 0.00461 0.00009 0.01427; energy -133003.348038
Cl1 -0.00094 0.00089 -0.00040
Cl2 0.00090 0.00082 -0.00015
Cl3 -0.00057 0.00060 -0.00035
Cl4 0.00194 -0.00036 0.00024
Cl5 0.00060 0.00014 -0.00106
Cl6 0.00048 -0.00006 0.00016
Cl7 0.00046 0.00066 0.00020
Cl8 -0.00120 0.00034 -0.00048
Cl9 0.00113 0.00051 -0.00046
Cl10 -0.00097 -0.00085 -0.00056
Cl11 -0.00001 -0.00021 -0.00009
Cl12 -0.00018 0.00093 -0.00077
Cl13 0.00014 0.00038 -0.00151
Cl14 0.00048 -0.00060 0.00161
Cl15 -0.00108 -0.00265 0.00041
Cl16 0.00099 0.00061 0.00017
Cl17 0.00149 0.00141 0.00220
Cl18 0.00092 -0.00034 0.00116
Cl19 0.00023 -0.00073 0.00119
Cl20 -0.00432 -0.00151 -0.01090
Cl21 0.00065 0.00046 0.00129
Cl22 -0.00111 -0.00020 0.00042
Cl23 0.00119 -0.00010 0.00060
Cl24 0.00009 0.00051 -0.00027
Cl25 0.00017 0.00327 0.00177
Cl26 -0.00110 0.00054 -0.00028
Cl27 0.00016 -0.00133 0.00228
Cl28 0.00008 -0.00036 0.00021
Cl29 -0.00027 -0.00100 0.00102
Cl30 0.00018 -0.00026 -0.00179
Cl31 -0.00004 -0.00188 -0.00070
Cl32 -0.00038 -0.00038 -0.00103
Cl33 0.00120 -0.00072 -0.00050
Cl34 -0.00063 -0.00041 0.00034
Cl35 -0.00102 -0.00082 -0.00185
Cl36 0.00172 -0.00053 -0.00105
Ca1 0.00046 -0.00043 0.00026
Ca2 -0.00073 -0.00014 0.00064
Ca3 0.00035 -0.00095 0.00111
Ca4 -0.00123 0.00147 -0.00238
Rb1 0.00140 -0.00093 0.00328
Rb2 -0.00083 0.00002 -0.00086
Rb3 -0.00007 -0.00094 0.00277
Rb4 -0.00066 0.00068 0.00049
Rb5 -0.00029 0.00047 0.00014
Rb6 0.00064 0.00091 0.00109
Rb7 0.00041 -0.00043 -0.00076
Rb8 0.00064 -0.00056 -0.00093
Rb9 -0.00205 -0.00022 -0.00145
Rb10 -0.00044 0.00055 0.00111
Rb11 0.00009 0.00098 0.00013
Rb12 0.00003 -0.00023 0.00096
Sr1 -0.00075 0.00086 0.00025
Sr2 0.00158 0.00556 0.00304
Sr3 0.00031 -0.00017 -0.00136
Sr4 0.00319 -0.00504 0.00235
Cd1 -0.00022 0.00035 -0.00155
Cd2 -0.00196 -0.00025 -0.00095
Cd3 -0.00151 0.00063 -0.00013
Cd4 0.00026 0.00100 0.00166

Cl20 moved by -0.00461 -0.00009 -0.01427; energy -133003.348049
Cl1 -0.00089 0.00085 -0.00129
Cl2 0.00022 0.00079 0.00134
Cl3 -0.00106 0.00073 -0.00120
Cl4 0.00201 -0.00026 -0.00138
Cl5 0.00108 0.00059 -0.00167
Cl6 0.00022 -0.00029 -0.00082
Cl7 -0.00052 -0.00018 0.00106
Cl8 -0.00004 0.00066 0.00186
Cl9 0.00071 0.00076 0.00004
Cl10 -0.00089 -0.00037 -0.00137
Cl11 0.00007 -0.00076 -0.00085
Cl12 -0.00017 -0.00015 0.00008
Cl13 -0.00061 -0.00035 0.00042
Cl14 -0.00004 -0.00071 0.00075
Cl15 -0.00030 0.00226 -0.00189
Cl16 0.00104 0.00071 -0.00162
Cl17 0.00071 -0.00343 -0.00121
Cl18 0.00155 -0.00019 0.00074
Cl19 0.00021 -0.00083 -0.00018
Cl20 0.00170 0.00173 0.01066
Cl21 0.00122 0.00068 -0.00026
Cl22 -0.00105 -0.00029 -0.00123
Cl23 0.00085 0.00000 -0.00024
Cl24 0.00048 0.00032 -0.00048
Cl25 0.00041 -0.00265 -0.00081
Cl26 -0.00137 0.00100 0.00154
Cl27 -0.00070 0.00351 -0.00032
Cl28 0.00019 -0.00080 -0.00039
Cl29 -0.00022 -0.00054 0.00033
Cl30 0.00018 0.00042 -0.00093
Cl31 0.00049 -0.00129 0.00174
Cl32 0.00015 -0.00075 -0.00182
Cl33 0.00030 0.00005 0.00053
Cl34 -0.00066 -0.00049 -0.00160
Cl35 -0.00138 -0.00107 -0.00124
Cl36 0.00119 -0.00010 -0.00204
Ca1 0.00106 0.00012 -0.00235
Ca2 -0.00080 -0.00023 0.00190
Ca3 0.00028 -0.00079 0.00237
Ca4 -0.00168 0.00079 0.00088
Rb1 -0.00084 -0.00103 -0.00296
Rb2 -0.00062 0.00003 0.00066
Rb3 0.00101 -0.00110 -0.00210
Rb4 -0.00044 0.00102 0.00020
Rb5 -0.00037 0.00049 0.00119
Rb6 0.00067 0.00137 0.00032
Rb7 -0.00133 -0.00050 -0.00110
Rb8 0.00039 -0.00054 0.00031
Rb9 0.00257 -0.00016 0.00051
Rb10 -0.00034 0.00019 0.00079
Rb11 0.00012 0.00090 0.00117
Rb12 0.00019 -0.00069 0.00017
Sr1 -0.00030 0.00109 0.00170
Sr2 -0.00125 -0.00376 -0.00250
Sr3 -0.00065 0.00080 0.00176
Sr4 0.00057 0.00152 -0.00402
Cd1 -0.00057 0.00098 0.00207
Cd2 -0.00263 -0.00109 0.00213
Cd3 -0.00113 0.00039 0.00118
Cd4 0.00102 0.00059 -0.00057

Cl21 moved by 0.01500 0.00000 0.00000; energy -133003.348042
Cl1 -0.00109 0.00088 -0.00085
Cl2 0.00078 0.00082 0.00064
Cl3 0.00041 0.00080 -0.00081
Cl4 0.00229 -0.00048 -0.00069
Cl5 0.00086 0.00033 -0.00144
Cl6 0.00163 0.00195 0.00009
Cl7 0.00048 0.00046 0.00059
Cl8 -0.00057 0.00053 0.00062
Cl9 0.00092 0.00062 -0.00022
Cl10 -0.00105 -0.00053 -0.00100
Cl11 0.00002 -0.00054 -0.00051
Cl12 -0.00017 0.00025 -0.00041
Cl13 -0.00029 0.00022 -0.00030
Cl14 0.00021 -0.00076 0.00132
Cl15 -0.00141 -0.00143 -0.00223
Cl16 -0.00006 0.00107 -0.00118
Cl17 0.00109 -0.00100 0.00044
Cl18 0.00586 0.00442 0.00148
Cl19 0.00050 -0.00077 0.00048
Cl20 -0.00140 0.00015 -0.00015
Cl21 -0.01243 0.00136 0.00225
Cl22 -0.00161 -0.00079 -0.00090
Cl23 0.00098 0.00007 0.00035
Cl24 0.00151 -0.00204 0.00001
Cl25 -0.00012 0.00118 -0.00016
Cl26 -0.00129 0.00056 0.00090
Cl27 -0.00028 0.00108 0.00095
Cl28 0.00066 -0.00056 -0.00020
Cl29 -0.00024 -0.00074 0.00065
Cl30 0.00018 0.00019 -0.00140
Cl31 0.00030 -0.00163 0.00046
Cl32 -0.00010 -0.00050 -0.00147
Cl33 0.00143 -0.00050 0.00001
Cl34 -0.00017 -0.00033 -0.00065
Cl35 -0.00120 -0.00093 -0.00155
Cl36 0.00662 -0.00397 -0.00070
Ca1 0.00044 -0.00008 -0.00104
Ca2 -0.00050 -0.00020 0.00147
Ca3 0.00049 -0.00087 0.00186
Ca4 -0.00169 0.00114 -0.00067
Rb1 0.00266 -0.00103 -0.00137
Rb2 -0.00150 0.00007 -0.00185
Rb3 0.00039 -0.00102 0.00047
Rb4 -0.00054 0.00086 0.00035
Rb5 -0.00031 0.00007 0.00072
Rb6 0.00071 0.00072 0.00050
Rb7 -0.00049 -0.00057 -0.00186
Rb8 -0.00011 -0.00065 0.00118
Rb9 0.00028 -0.00019 -0.00053
Rb10 -0.00039 0.00037 0.00095
Rb11 0.00011 0.00140 0.00051
Rb12 0.00009 -0.00002 0.00052
Sr1 -0.00269 0.00108 0.00136
Sr2 0.00048 0.00081 0.00057
Sr3 0.00237 0.00236 0.00033
Sr4 0.00226 -0.00170 -0.00061
Cd1 -0.00058 0.00066 0.00032
Cd2 -0.00031 -0.00382 0.00075
Cd3 -0.00480 0.00043 0.00104
Cd4 0.00036 0.00072 0.00056

Cl21 moved by -0.01500 0.00000 0.00000; energy -133003.348014
Cl1 -0.00073 0.00086 -0.00084
Cl2 0.00033 0.00079 0.00054
Cl3 -0.00204 0.00052 -0.00074
Cl4 0.00165 -0.00013 -0.00045
Cl5 0.00081 0.00040 -0.00130
Cl6 -0.00092 -0.00226 -0.00073
Cl7 -0.00054 0.00003 0.00067
Cl8 -0.00066 0.00049 0.00075
Cl9 0.00092 0.00064 -0.00021
Cl10 -0.00081 -0.00069 -0.00092
Cl11 0.00004 -0.00044 -0.00043
Cl12 -0.00018 0.00050 -0.00027
Cl13 -0.00020 -0.00021 -0.00079
Cl14 0.00022 -0.00054 0.00104
Cl15 0.00001 0.00111 0.00078
Cl16 0.00210 0.00027 -0.00033
Cl17 0.00111 -0.00098 0.00057
Cl18 -0.00341 -0.00505 0.00042
Cl19 -0.00006 -0.00079 0.00052
Cl20 -0.00082 0.00008 0.00026
Cl21 0.01431 -0.00017 -0.00096
Cl22 -0.00055 0.00028 0.00009
Cl23 0.00105 -0.00016 0.00001
Cl24 -0.00094 0.00291 -0.00077
Cl25 0.00069 -0.00061 0.00111
Cl26 -0.00119 0.00099 0.00036
Cl27 -0.00025 0.00106 0.00103
Cl28 -0.00039 -0.00062 0.00003
Cl29 -0.00025 -0.00079 0.00071
Cl30 0.00018 -0.00001 -0.00131
Cl31 0.00017 -0.00156 0.00058
Cl32 -0.00012 -0.00062 -0.00138
Cl33 0.00006 -0.00017 0.00003
Cl34 -0.00112 -0.00057 -0.00060
Cl35 -0.00121 -0.00096 -0.00155
Cl36 -0.00366 0.00327 -0.00237
Ca1 0.00108 -0.00022 -0.00105
Ca2 -0.00103 -0.00017 0.00107
Ca3 0.00015 -0.00087 0.00163
Ca4 -0.00122 0.00112 -0.00084
Rb1 -0.00213 -0.00092 0.00120
Rb2 0.00007 -0.00002 0.00165
Rb3 0.00046 -0.00101 0.00029
Rb4 -0.00055 0.00084 0.00035
Rb5 -0.00034 0.00089 0.00061
Rb6 0.00060 0.00156 0.00090
Rb7 -0.00051 -0.00035 -0.00008
Rb8 0.00111 -0.00045 -0.00179
Rb9 0.00023 -0.00018 -0.00041
Rb10 -0.00039 0.00037 0.00095
Rb11 0.00009 0.00048 0.00079
Rb12 0.00014 -0.00090 0.00061
Sr1 0.00165 0.00086 0.00059
Sr2 -0.00022 0.00073 -0.00012
Sr3 -0.00275 -0.00191 0.00005
Sr4 0.00144 -0.00158 -0.00111
Cd1 -0.00020 0.00067 0.00020
Cd2 -0.00435 0.00273 0.00040
Cd3 0.00216 0.00059 0.00001
Cd4 0.00092 0.00086 0.00053

Cl21 moved by 0.00649 0.01352 0.00000; energy -133003.347491
Cl1 -0.00100 -0.00011 -0.00084
Cl2 0.00065 0.00029 0.00059
Cl3 -0.00040 -0.00146 -0.00081
Cl4 0.00199 -0.00029 -0.00011
Cl5 0.00058 0.00034 -0.00109
Cl6 0.00434 0.00216 0.00079
Cl7 0.00025 0.00026 0.00009
Cl8 -0.00038 0.00055 0.00042
Cl9 0.00096 0.00066 -0.00003
Cl10 -0.00106 0.00032 -0.00091
Cl11 0.00009 0.00032 -0.00033
Cl12 -0.00012 0.00120 -0.00004
Cl13 0.00018 0.00000 -0.00021
Cl14 -0.00021 -0.00071 0.00104
Cl15 -0.00339 0.00423 0.00802
Cl16 0.00142 0.00401 -0.01089
Cl17 0.00114 -0.00100 0.00080
Cl18 0.01416 0.00609 0.00207
Cl19 0.00035 -0.00131 0.00053
Cl20 -0.00123 -0.00084 -0.00013
Cl21 -0.00428 -0.09307 0.00280
Cl22 -0.00177 0.00094 0.00328
Cl23 0.00130 0.00006 0.00059
Cl24 -0.00309 0.00191 -0.00116
Cl25 0.00144 0.00288 -0.00364
Cl26 -0.00160 0.00071 0.00033
Cl27 -0.00031 0.00109 0.00074
Cl28 0.00036 0.00692 -0.00029
Cl29 -0.00031 0.00007 0.00043
Cl30 0.00014 0.00100 -0.00157
Cl31 -0.00009 -0.00160 0.00076
Cl32 0.00032 -0.00058 -0.00183
Cl33 0.00121 -0.00046 0.00084
Cl34 -0.00054 -0.00030 -0.00144
Cl35 -0.00126 -0.00093 -0.00192
Cl36 -0.00555 0.00066 -0.00210
Ca1 0.00071 -0.00037 -0.00057
Ca2 -0.00112 -0.00013 -0.00052
Ca3 0.00096 -0.00064 0.00415
Ca4 -0.00155 0.00096 -0.00110
Rb1 0.00059 0.00153 -0.00018
Rb2 -0.00139 0.00188 -0.00125
Rb3 0.00040 -0.00072 0.00044
Rb4 -0.00054 0.00056 0.00036
Rb5 -0.00093 -0.00124 0.00063
Rb6 -0.00007 -0.00064 0.00035
Rb7 0.00013 0.00168 -0.00089
Rb8 0.00060 0.00137 -0.00011
Rb9 0.00028 0.00009 -0.00048
Rb10 -0.00040 0.00006 0.00096
Rb11 0.00072 -0.00032 0.00063
Rb12 0.00085 -0.00184 0.00083
Sr1 -0.00121 0.00068 0.00093
Sr2 -0.00008 0.00129 -0.00189
Sr3 0.00247 0.03035 0.00210
Sr4 0.00232 -0.00161 0.00119
Cd1 -0.00051 0.00058 0.00061
Cd2 -0.00376 0.03231 -0.00195
Cd3 -0.00326 -0.00047 0.00073
Cd4 0.00053 0.00059 0.00026

Cl21 moved by -0.00649 -0.01352 0.00000; energy -133003.347461
Cl1 -0.00083 0.00185 -0.00086
Cl2 0.00046 0.00132 0.00060
Cl3 -0.00123 0.00279 -0.00074
Cl4 0.00196 -0.00033 -0.00103
Cl5 0.00109 0.00038 -0.00164
Cl6 -0.00358 -0.00248 -0.00143
Cl7 -0.00031 0.00021 0.00117
Cl8 -0.00084 0.00047 0.00095
Cl9 0.00088 0.00060 -0.00039
Cl10 -0.00078 -0.00146 -0.00101
Cl11 -0.00003 -0.00130 -0.00061
Cl12 -0.00023 -0.00046 -0.00064
Cl13 -0.00067 0.00003 -0.00087
Cl14 0.00065 -0.00060 0.00132
Cl15 0.00207 -0.00461 -0.00964
Cl16 0.00061 -0.00272 0.00959
Cl17 0.00107 -0.00097 0.00021
Cl18 -0.01196 -0.00678 -0.00020
Cl19 0.00009 -0.00025 0.00047
Cl20 -0.00098 0.00107 0.00025
Cl21 0.00588 0.09490 -0.00214
Cl22 -0.00041 -0.00145 -0.00406
Cl23 0.00073 -0.00016 -0.00023
Cl24 0.00365 -0.00110 0.00041
Cl25 -0.00085 -0.00228 0.00453
Cl26 -0.00089 0.00084 0.00094
Cl27 -0.00022 0.00104 0.00123
Cl28 -0.00010 -0.00800 0.00011
Cl29 -0.00019 -0.00160 0.00093
Cl30 0.00022 -0.00082 -0.00115
Cl31 0.00056 -0.00159 0.00028
Cl32 -0.00056 -0.00054 -0.00102
Cl33 0.00028 -0.00019 -0.00081
Cl34 -0.00075 -0.00059 0.00020
Cl35 -0.00114 -0.00096 -0.00117
Cl36 0.00846 -0.00126 -0.00098
Ca1 0.00080 0.00008 -0.00152
Ca2 -0.00042 -0.00024 0.00306
Ca3 -0.00033 -0.00110 -0.00067
Ca4 -0.00136 0.00130 -0.00041
Rb1 -0.00020 -0.00348 0.00015
Rb2 -0.00005 -0.00182 0.00107
Rb3 0.00045 -0.00132 0.00032
Rb4 -0.00056 0.00113 0.00034
Rb5 0.00027 0.00219 0.00069
Rb6 0.00138 0.00292 0.00106
Rb7 -0.00109 -0.00261 -0.00102
Rb8 0.00039 -0.00247 -0.00048
Rb9 0.00024 -0.00047 -0.00046
Rb10 -0.00037 0.00068 0.00095
Rb11 -0.00050 0.00220 0.00067
Rb12 -0.00061 0.00092 0.00030
Sr1 0.00014 0.00127 0.00103
Sr2 0.00035 0.00023 0.00236
Sr3 -0.00280 -0.02747 -0.00154
Sr4 0.00140 -0.00166 -0.00289
Cd1 -0.00027 0.00075 -0.00009
Cd2 -0.00039 -0.03652 0.00339
Cd3 0.00066 0.00145 0.00031
Cd4 0.00075 0.00098 0.00083

Cl21 moved by 0.00461 0.00009 0.01427; energy -133003.348058
Cl1 -0.00092 0.00096 -0.00024
Cl2 0.00065 0.00086 0.00097
Cl3 -0.00043 0.00074 -0.00148
Cl4 0.00189 -0.00022 -0.00086
Cl5 0.00070 0.00039 -0.00103
Cl6 0.00145 0.00117 -0.00089
Cl7 -0.00005 0.00002 0.00035
Cl8 -0.00070 0.00045 0.00103
Cl9 0.00095 0.00066 0.00053
Cl10 -0.00090 -0.00054 -0.00168
Cl11 0.00006 -0.00031 -0.00020
Cl12 -0.00014 0.00059 0.00000
Cl13 0.00007 0.00026 -0.00011
Cl14 0.00060 -0.00081 0.00152
Cl15 -0.00197 0.00328 0.00136
Cl16 0.00016 -0.00346 0.00409
Cl17 0.00110 -0.00095 0.00137
Cl18 0.00316 0.00160 -0.00025
Cl19 0.00028 -0.00080 0.00086
Cl20 -0.00123 0.00010 0.00078
Cl21 -0.00158 0.00209 -0.01014
Cl22 -0.00142 0.00165 0.00051
Cl23 0.00119 0.00011 0.00047
Cl24 0.00114 -0.00098 -0.00110
Cl25 -0.00033 -0.00152 0.00074
Cl26 -0.00106 0.00050 0.00102
Cl27 -0.00025 0.00102 0.00170
Cl28 0.00039 -0.00042 -0.00054
Cl29 -0.00020 -0.00109 0.00106
Cl30 0.00021 -0.00007 -0.00112
Cl31 0.00004 -0.00155 0.00084
Cl32 -0.00044 -0.00060 -0.00102
Cl33 0.00080 -0.00007 -0.00051
Cl34 -0.00060 -0.00053 -0.00100
Cl35 -0.00117 -0.00096 -0.00060
Cl36 0.00451 -0.00213 -0.00232
Ca1 0.00058 -0.00012 -0.00171
Ca2 -0.00090 -0.00050 -0.00004
Ca3 0.00004 -0.00065 -0.00017
Ca4 -0.00152 0.00115 -0.00129
Rb1 0.00011 -0.00102 0.00172
Rb2 -0.00249 0.00011 -0.00133
Rb3 0.00052 -0.00104 -0.00026
Rb4 -0.00057 0.00087 -0.00012
Rb5 -0.00015 0.00053 0.00091
Rb6 0.00060 0.00102 0.00090
Rb7 -0.00107 -0.00059 -0.00057
Rb8 0.00193 -0.00055 -0.00037
Rb9 0.00017 -0.00020 -0.00105
Rb10 -0.00038 0.00039 0.00048
Rb11 0.00010 0.00106 0.00085
Rb12 0.00030 -0.00042 0.00073
Sr1 -0.00160 0.00104 0.00246
Sr2 0.00012 0.00036 -0.00132
Sr3 0.00079 0.00323 0.00328
Sr4 0.00191 -0.00114 -0.00209
Cd1 -0.00043 0.00072 -0.00023
Cd2 -0.00151 -0.00485 0.00328
Cd3 -0.00295 0.00041 0.00182
Cd4 0.00043 0.00071 -0.00003

Cl21 moved by -0.00461 -0.00009 -0.01427; energy -133003.348033
Cl1 -0.00091 0.00078 -0.00145
Cl2 0.00047 0.00075 0.00022
Cl3 -0.00120 0.00058 -0.00007
Cl4 0.00206 -0.00039 -0.00028
Cl5 0.00097 0.00033 -0.00170
Cl6 -0.00075 -0.00151 0.00023
Cl7 -0.00001 0.00046 0.00091
Cl8 -0.00052 0.00057 0.00034
Cl9 0.00090 0.00061 -0.00095
Cl10 -0.00096 -0.00068 -0.00024
Cl11 0.00000 -0.00066 -0.00074
Cl12 -0.00021 0.00016 -0.00069
Cl13 -0.00056 -0.00024 -0.00098
Cl14 -0.00015 -0.00050 0.00084
Cl15 0.00061 -0.00367 -0.00284
Cl16 0.00185 0.00469 -0.00551
Cl17 0.00111 -0.00103 -0.00037
Cl18 -0.00064 -0.00213 0.00217
Cl19 0.00016 -0.00075 0.00014
Cl20 -0.00098 0.00013 -0.00067
Cl21 0.00357 -0.00092 0.01131
Cl22 -0.00075 -0.00212 -0.00131
Cl23 0.00084 -0.00020 -0.00011
Cl24 -0.00057 0.00182 0.00036
Cl25 0.00092 0.00211 0.00021
Cl26 -0.00142 0.00105 0.00024
Cl27 -0.00028 0.00111 0.00027
Cl28 -0.00012 -0.00075 0.00036
Cl29 -0.00030 -0.00045 0.00030
Cl30 0.00016 0.00026 -0.00160
Cl31 0.00043 -0.00164 0.00020
Cl32 0.00020 -0.00053 -0.00183
Cl33 0.00069 -0.00060 0.00056
Cl34 -0.00069 -0.00037 -0.00027
Cl35 -0.00124 -0.00093 -0.00249
Cl36 -0.00162 0.00150 -0.00077
Ca1 0.00093 -0.00018 -0.00038
Ca2 -0.00063 0.00013 0.00258
Ca3 0.00059 -0.00109 0.00366
Ca4 -0.00139 0.00111 -0.00022
Rb1 0.00026 -0.00093 -0.00173
Rb2 0.00105 -0.00006 0.00115
Rb3 0.00033 -0.00100 0.00102
Rb4 -0.00053 0.00083 0.00082
Rb5 -0.00051 0.00043 0.00043
Rb6 0.00071 0.00126 0.00050
Rb7 0.00005 -0.00033 -0.00139
Rb8 -0.00092 -0.00055 -0.00024
Rb9 0.00034 -0.00018 0.00011
Rb10 -0.00040 0.00035 0.00143
Rb11 0.00011 0.00083 0.00045
Rb12 -0.00007 -0.00050 0.00038
Sr1 0.00056 0.00090 -0.00051
Sr2 0.00014 0.00118 0.00179
Sr3 -0.00116 -0.00279 -0.00294
Sr4 0.00180 -0.00215 0.00037
Cd1 -0.00035 0.00061 0.00075
Cd2 -0.00313 0.00375 -0.00219
Cd3 0.00031 0.00061 -0.00077
Cd4 0.00085 0.00087 0.00111

Cl22 moved by 0.01500 0.00000 0.00000; energy -133003.347915
Cl1 -0.00147 -0.00041 -0.00010
Cl2 0.00053 0.00073 0.00064
Cl3 -0.00044 0.00080 -0.00056
Cl4 0.00948 -0.00039 -0.00098
Cl5 0.00186 0.00037 -0.00480
Cl6 0.00456 -0.00018 -0.00276
Cl7 0.00018 0.00025 0.00075
Cl8 -0.00068 0.00050 0.00048
Cl9 0.00113 0.00065 0.00114
Cl10 -0.00052 -0.00069 -0.00076
Cl11 -0.00056 0.00077 0.00008
Cl12 -0.00019 0.00043 -0.00029
Cl13 -0.00024 0.00002 -0.00052
Cl14 0.00019 -0.00094 0.00097
Cl15 -0.00068 -0.00022 -0.00067
Cl16 0.00090 0.00073 -0.00076
Cl17 0.00109 -0.00090 0.00051
Cl18 0.00123 -0.00020 0.00101
Cl19 0.00068 -0.00065 0.00029
Cl20 -0.00110 0.00007 0.00002
Cl21 0.00040 0.00008 0.00034
Cl22 -0.02724 -0.00133 0.00052
Cl23 0.00538 0.00004 0.00219
Cl24 0.00023 0.00037 0.00092
Cl25 0.00060 0.00033 -0.00039
Cl26 -0.00122 0.00078 0.00082
Cl27 0.00011 0.00105 0.00095
Cl28 -0.00041 0.00001 -0.00029
Cl29 0.00020 -0.00092 0.00047
Cl30 0.00017 0.00015 -0.00137
Cl31 0.00023 -0.00157 0.00053
Cl32 -0.00012 -0.00042 -0.00154
Cl33 0.00075 -0.00029 0.00011
Cl34 -0.00050 -0.00008 -0.00068
Cl35 -0.00119 -0.00105 -0.00155
Cl36 0.00145 -0.00060 -0.00140
Ca1 0.00092 -0.00013 -0.00139
Ca2 0.00586 0.00014 0.01467
Ca3 0.00032 -0.00031 0.00198
Ca4 -0.00430 0.00120 0.00058
Rb1 0.00009 -0.00077 0.00008
Rb2 -0.00192 0.00145 -0.00010
Rb3 0.00055 -0.00120 0.00055
Rb4 -0.00042 0.00105 0.00051
Rb5 -0.00142 -0.00086 0.00074
Rb6 0.00057 0.00099 0.00074
Rb7 -0.00043 -0.00059 -0.00111
Rb8 0.00272 0.00126 -0.00029
Rb9 0.00011 0.00000 -0.00060
Rb10 -0.00053 0.00013 0.00081
Rb11 0.00211 -0.00048 0.00083
Rb12 0.00020 -0.00036 0.00043
Sr1 -0.00293 0.00090 -0.00018
Sr2 0.00013 0.00076 0.00019
Sr3 0.00506 0.00046 -0.01291
Sr4 0.00189 -0.00163 -0.00063
Cd1 -0.00037 0.00006 0.00052
Cd2 -0.00235 -0.00034 0.00042
Cd3 -0.00131 0.00014 0.00034
Cd4 0.00065 0.00080 0.00049

Cl22 moved by -0.01500 0.00000 0.00000; energy -133003.347944
Cl1 -0.00036 0.00217 -0.00160
Cl2 0.00058 0.00088 0.00055
Cl3 -0.00119 0.00053 -0.00099
Cl4 -0.00580 -0.00022 -0.00015
Cl5 -0.00019 0.00036 0.00211
Cl6 -0.00378 -0.00017 0.00204
Cl7 -0.00024 0.00023 0.00051
Cl8 -0.00055 0.00052 0.00089
Cl9 0.00071 0.00061 -0.00158
Cl10 -0.00134 -0.00051 -0.00116
Cl11 0.00061 -0.00176 -0.00103
Cl12 -0.00016 0.00032 -0.00040
Cl13 -0.00025 0.00000 -0.00057
Cl14 0.00025 -0.00036 0.00139
Cl15 -0.00070 -0.00012 -0.00083
Cl16 0.00113 0.00059 -0.00069
Cl17 0.00112 -0.00107 0.00049
Cl18 0.00125 -0.00034 0.00089
Cl19 -0.00024 -0.00091 0.00071
Cl20 -0.00112 0.00016 0.00009
Cl21 0.00146 0.00107 0.00069
Cl22 0.02563 0.00085 -0.00143
Cl23 -0.00328 -0.00013 -0.00178
Cl24 0.00035 0.00047 -0.00168
Cl25 -0.00003 0.00024 0.00135
Cl26 -0.00126 0.00077 0.00045
Cl27 -0.00064 0.00108 0.00103
Cl28 0.00067 -0.00118 0.00012
Cl29 -0.00069 -0.00061 0.00089
Cl30 0.00019 0.00003 -0.00134
Cl31 0.00024 -0.00162 0.00050
Cl32 -0.00011 -0.00071 -0.00131
Cl33 0.00074 -0.00037 -0.00006
Cl34 -0.00079 -0.00083 -0.00058
Cl35 -0.00122 -0.00084 -0.00154
Cl36 0.00147 -0.00003 -0.00169
Ca1 0.00059 -0.00016 -0.00069
Ca2 -0.00754 -0.00050 -0.01203
Ca3 0.00032 -0.00144 0.00150
Ca4 0.00138 0.00106 -0.00211
Rb1 0.00025 -0.00118 -0.00007
Rb2 0.00047 -0.00139 -0.00010
Rb3 0.00030 -0.00083 0.00021
Rb4 -0.00068 0.00064 0.00019
Rb5 0.00077 0.00181 0.00059
Rb6 0.00075 0.00129 0.00066
Rb7 -0.00049 -0.00034 -0.00076
Rb8 -0.00176 -0.00249 -0.00033
Rb9 0.00040 -0.00037 -0.00034
Rb10 -0.00024 0.00061 0.00110
Rb11 -0.00195 0.00247 0.00046
Rb12 0.00003 -0.00056 0.00069
Sr1 0.00188 0.00105 0.00216
Sr2 0.00014 0.00077 0.00027
Sr3 -0.00555 0.00017 0.01329
Sr4 0.00181 -0.00165 -0.00109
Cd1 -0.00041 0.00129 0.00000
Cd2 -0.00224 -0.00101 0.00076
Cd3 -0.00133 0.00088 0.00072
Cd4 0.00064 0.00078 0.00060

Cl22 moved by 0.00649 0.01352 0.00000; energy -133003.347985
Cl1 -0.00203 0.00250 -0.00345
Cl2 0.00055 0.00079 0.00054
Cl3 -0.00044 0.00084 -0.00050
Cl4 0.00517 -0.00137 -0.00075
Cl5 0.00133 -0.00084 -0.00294
Cl6 0.00209 -0.00116 -0.00132
Cl7 0.00005 0.00017 0.00069
Cl8 -0.00064 0.00044 0.00059
Cl9 0.00102 0.00047 0.00044
Cl10 -0.00095 -0.00053 -0.00104
Cl11 0.00057 0.00269 0.00255
Cl12 -0.00018 0.00039 -0.00028
Cl13 -0.00024 0.00006 -0.00053
Cl14 -0.00028 -0.00010 0.00130
Cl15 -0.00076 0.00005 -0.00052
Cl16 0.00075 0.00147 -0.00066
Cl17 0.00105 -0.00064 0.00082
Cl18 0.00180 0.00014 0.00103
Cl19 0.00062 -0.00061 0.00020
Cl20 -0.00109 0.00011 0.00008
Cl21 0.00023 0.00178 0.00236
Cl22 -0.01322 -0.01385 0.00008
Cl23 0.00302 -0.00090 0.00110
Cl24 0.00021 -0.00022 0.00013
Cl25 0.00043 0.00027 0.00009
Cl26 -0.00123 0.00072 0.00071
Cl27 -0.00009 0.00098 0.00097
Cl28 0.00030 0.00147 -0.00212
Cl29 -0.00020 -0.00069 0.00072
Cl30 0.00019 0.00014 -0.00142
Cl31 0.00026 -0.00153 0.00051
Cl32 0.00045 0.00000 -0.00157
Cl33 0.00074 -0.00008 -0.00019
Cl34 -0.00016 0.00059 -0.00066
Cl35 -0.00126 -0.00071 -0.00179
Cl36 0.00094 0.00018 -0.00163
Ca1 0.00084 -0.00004 -0.00121
Ca2 0.00242 0.00311 0.00795
Ca3 0.00058 -0.00223 0.00198
Ca4 -0.00275 0.00150 -0.00019
Rb1 0.00035 -0.00091 -0.00012
Rb2 0.00023 -0.00011 -0.00010
Rb3 0.00027 -0.00110 0.00072
Rb4 -0.00023 0.00096 0.00013
Rb5 -0.00222 -0.00085 0.00075
Rb6 0.00048 0.00106 0.00085
Rb7 -0.00063 -0.00052 -0.00122
Rb8 0.00288 0.00353 -0.00040
Rb9 0.00045 -0.00011 -0.00030
Rb10 -0.00070 0.00027 0.00068
Rb11 -0.00039 0.00359 0.00055
Rb12 0.00032 -0.00041 0.00074
Sr1 -0.00152 0.00136 0.00046
Sr2 0.00010 0.00067 0.00000
Sr3 0.00225 0.00232 -0.00603
Sr4 0.00187 -0.00154 -0.00075
Cd1 -0.00061 -0.00128 0.00041
Cd2 -0.00204 -0.00191 0.00035
Cd3 -0.00153 -0.00112 0.00047
Cd4 0.00057 0.00071 0.00074

Cl22 moved by -0.00649 -0.01352 0.00000; energy -133003.348003
Cl1 0.00022 -0.00076 0.00179
Cl2 0.00056 0.00083 0.00065
Cl3 -0.00119 0.00049 -0.00105
Cl4 -0.00124 0.00078 -0.00039
Cl5 0.00036 0.00158 0.00020
Cl6 -0.00139 0.00081 0.00066
Cl7 -0.00011 0.00031 0.00057
Cl8 -0.00058 0.00057 0.00078
Cl9 0.00081 0.00079 -0.00089
Cl10 -0.00091 -0.00069 -0.00088
Cl11 -0.00050 -0.00363 -0.00343
Cl12 -0.00017 0.00035 -0.00041
Cl13 -0.00025 -0.00005 -0.00056
Cl14 0.00072 -0.00120 0.00106
Cl15 -0.00061 -0.00040 -0.00097
Cl16 0.00128 -0.00016 -0.00080
Cl17 0.00116 -0.00133 0.00019
Cl18 0.00068 -0.00068 0.00087
Cl19 -0.00018 -0.00094 0.00081
Cl20 -0.00112 0.00013 0.00003
Cl21 0.00165 -0.00064 -0.00135
Cl22 0.01163 0.01380 -0.00096
Cl23 -0.00100 0.00079 -0.00073
Cl24 0.00038 0.00106 -0.00087
Cl25 0.00014 0.00031 0.00089
Cl26 -0.00125 0.00083 0.00056
Cl27 -0.00044 0.00116 0.00101
Cl28 -0.00004 -0.00262 0.00191
Cl29 -0.00030 -0.00085 0.00064
Cl30 0.00017 0.00004 -0.00130
Cl31 0.00021 -0.00166 0.00052
Cl32 -0.00068 -0.00112 -0.00128
Cl33 0.00075 -0.00058 0.00023
Cl34 -0.00114 -0.00150 -0.00060
Cl35 -0.00114 -0.00118 -0.00130
Cl36 0.00197 -0.00080 -0.00146
Ca1 0.00067 -0.00026 -0.00087
Ca2 -0.00404 -0.00356 -0.00556
Ca3 0.00005 0.00049 0.00150
Ca4 -0.00016 0.00075 -0.00132
Rb1 -0.00001 -0.00104 0.00012
Rb2 -0.00168 0.00015 -0.00010
Rb3 0.00058 -0.00094 0.00004
Rb4 -0.00086 0.00074 0.00057
Rb5 0.00156 0.00181 0.00058
Rb6 0.00083 0.00122 0.00056
Rb7 -0.00029 -0.00041 -0.00065
Rb8 -0.00216 -0.00505 -0.00021
Rb9 0.00007 -0.00027 -0.00064
Rb10 -0.00008 0.00047 0.00122
Rb11 0.00051 -0.00160 0.00075
Rb12 -0.00009 -0.00050 0.00038
Sr1 0.00048 0.00058 0.00150
Sr2 0.00016 0.00087 0.00047
Sr3 -0.00268 -0.00176 0.00662
Sr4 0.00183 -0.00175 -0.00097
Cd1 -0.00017 0.00261 0.00010
Cd2 -0.00255 0.00058 0.00084
Cd3 -0.00111 0.00214 0.00059
Cd4 0.00071 0.00087 0.00034

Cl22 moved by 0.00461 0.00009 0.01427; energy -133003.347378
Cl1 -0.00017 -0.00446 0.00110
Cl2 0.00056 0.00046 0.00140
Cl3 -0.00063 0.00131 -0.00102
Cl4 0.00490 -0.00034 -0.00360
Cl5 -0.00451 0.00026 0.00252
Cl6 -0.00216 -0.00012 -0.00138
Cl7 -0.00008 0.00030 0.00191
Cl8 -0.00102 0.00053 0.00186
Cl9 0.00202 0.00070 0.00613
Cl10 -0.00072 -0.00120 -0.00125
Cl11 0.00058 0.00521 0.00102
Cl12 -0.00019 0.00065 0.00051
Cl13 -0.00024 0.00001 0.00007
Cl14 0.00016 -0.00077 0.00057
Cl15 -0.00076 0.00010 0.00035
Cl16 0.00099 0.00069 -0.00276
Cl17 0.00107 -0.00066 0.00156
Cl18 0.00127 -0.00023 0.00081
Cl19 0.00030 -0.00141 -0.00002
Cl20 -0.00112 0.00030 0.00087
Cl21 0.00030 0.00451 0.00152
Cl22 -0.00916 -0.00064 -0.10165
Cl23 0.00675 0.00007 0.00057
Cl24 0.00314 0.00020 0.00223
Cl25 -0.00144 0.00005 0.00631
Cl26 -0.00079 0.00080 0.00188
Cl27 -0.00016 0.00108 0.00222
Cl28 -0.00033 -0.00460 0.00070
Cl29 -0.00016 -0.00040 0.00021
Cl30 0.00016 -0.00015 -0.00058
Cl31 0.00029 -0.00161 0.00115
Cl32 -0.00007 -0.00046 -0.00172
Cl33 0.00071 -0.00052 0.00120
Cl34 -0.00061 -0.00034 -0.00293
Cl35 -0.00124 -0.00121 -0.00061
Cl36 0.00142 -0.00043 -0.00193
Ca1 0.00105 -0.00004 -0.00429
Ca2 0.01198 0.00066 0.04359
Ca3 0.00039 0.00096 0.00279
Ca4 -0.00150 0.00118 0.00117
Rb1 0.00063 -0.00138 -0.00064
Rb2 -0.00115 0.00047 0.00196
Rb3 0.00080 -0.00042 -0.00067
Rb4 -0.00011 0.00020 -0.00054
Rb5 -0.00068 0.00009 0.00256
Rb6 0.00103 0.00151 0.00000
Rb7 -0.00083 -0.00102 -0.00192
Rb8 0.00112 -0.00018 0.00203
Rb9 -0.00025 0.00031 -0.00130
Rb10 -0.00093 -0.00021 0.00018
Rb11 0.00071 0.00063 0.00328
Rb12 -0.00014 0.00010 -0.00052
Sr1 -0.00196 0.00091 0.00140
Sr2 0.00006 0.00060 -0.00136
Sr3 -0.00778 0.00007 0.03385
Sr4 0.00163 -0.00175 -0.00392
Cd1 -0.00032 -0.00130 0.00144
Cd2 -0.00220 -0.00226 0.00146
Cd3 -0.00123 0.00207 0.00131
Cd4 0.00064 0.00111 -0.00105

Cl22 moved by -0.00461 -0.00009 -0.01427; energy -133003.347409
Cl1 -0.00165 0.00615 -0.00278
Cl2 0.00055 0.00114 -0.00021
Cl3 -0.00100 0.00002 -0.00052
Cl4 -0.00091 -0.00028 0.00247
Cl5 0.00611 0.00046 -0.00521
Cl6 0.00283 -0.00023 0.00077
Cl7 0.00002 0.00018 -0.00063
Cl8 -0.00021 0.00049 -0.00048
Cl9 -0.00015 0.00057 -0.00645
Cl10 -0.00113 -0.00001 -0.00066
Cl11 -0.00052 -0.00612 -0.00196
Cl12 -0.00016 0.00010 -0.00119
Cl13 -0.00025 0.00001 -0.00115
Cl14 0.00029 -0.00054 0.00178
Cl15 -0.00062 -0.00045 -0.00184
Cl16 0.00104 0.00063 0.00130
Cl17 0.00114 -0.00131 -0.00055
Cl18 0.00121 -0.00031 0.00110
Cl19 0.00014 -0.00015 0.00101
Cl20 -0.00110 -0.00007 -0.00076
Cl21 0.00158 -0.00339 -0.00048
Cl22 0.00520 0.00001 0.09948
Cl23 -0.00465 -0.00016 -0.00022
Cl24 -0.00260 0.00064 -0.00302
Cl25 0.00204 0.00053 -0.00543
Cl26 -0.00170 0.00075 -0.00061
Cl27 -0.00037 0.00105 -0.00026
Cl28 0.00059 0.00346 -0.00087
Cl29 -0.00033 -0.00114 0.00114
Cl30 0.00020 0.00034 -0.00213
Cl31 0.00018 -0.00158 -0.00011
Cl32 -0.00016 -0.00066 -0.00114
Cl33 0.00078 -0.00014 -0.00115
Cl34 -0.00067 -0.00055 0.00167
Cl35 -0.00116 -0.00068 -0.00248
Cl36 0.00149 -0.00020 -0.00115
Ca1 0.00047 -0.00025 0.00218
Ca2 -0.01254 -0.00094 -0.03777
Ca3 0.00025 -0.00269 0.00071
Ca4 -0.00142 0.00108 -0.00264
Rb1 -0.00029 -0.00056 0.00064
Rb2 -0.00029 -0.00043 -0.00215
Rb3 0.00005 -0.00160 0.00143
Rb4 -0.00098 0.00149 0.00124
Rb5 0.00004 0.00088 -0.00123
Rb6 0.00028 0.00076 0.00140
Rb7 -0.00008 0.00010 0.00004
Rb8 -0.00010 -0.00094 -0.00264
Rb9 0.00076 -0.00068 0.00037
Rb10 0.00015 0.00095 0.00174
Rb11 -0.00052 0.00128 -0.00197
Rb12 0.00037 -0.00102 0.00164
Sr1 0.00094 0.00104 0.00051
Sr2 0.00020 0.00093 0.00183
Sr3 0.00821 0.00060 -0.03551
Sr4 0.00208 -0.00153 0.00222
Cd1 -0.00046 0.00262 -0.00090
Cd2 -0.00239 0.00093 -0.00029
Cd3 -0.00141 -0.00106 -0.00026
Cd4 0.00064 0.00048 0.00213

Cl23 moved by 0.01500 0.00000 0.00000; energy -133003.347445
Cl1 0.00127 0.00634 -0.00176
Cl2 0.00060 0.00117 0.00042
Cl3 -0.00084 0.00027 -0.00098
Cl4 0.00595 -0.00036 -0.00490
Cl5 0.01175 0.00046 -0.00121
Cl6 -0.00113 -0.00017 -0.00033
Cl7 -0.00001 0.00023 0.00013
Cl8 0.00018 0.00049 0.00067
Cl9 0.00172 0.00064 -0.00543
Cl10 -0.00098 -0.00020 -0.00117
Cl11 0.00249 -0.00634 -0.00128
Cl12 -0.00011 0.00008 -0.00056
Cl13 -0.00025 0.00003 -0.00055
Cl14 0.00053 -0.00072 0.00121
Cl15 -0.00069 -0.00015 -0.00079
Cl16 0.00101 0.00110 -0.00070
Cl17 0.00109 -0.00160 0.00049
Cl18 0.00122 -0.00026 0.00094
Cl19 0.00223 -0.00635 0.00098
Cl20 -0.00102 -0.00015 0.00021
Cl21 0.00091 0.00090 0.00070
Cl22 0.00321 -0.00009 0.00415
Cl23 -0.09214 -0.00002 -0.00035
Cl24 0.00075 0.00041 -0.00039
Cl25 0.00025 0.00029 0.00098
Cl26 -0.00178 0.00078 0.00059
Cl27 0.00074 0.00104 0.00655
Cl28 0.00012 -0.00094 0.00010
Cl29 0.00256 0.00526 0.00163
Cl30 0.00022 0.00034 -0.00122
Cl31 0.00023 -0.00159 0.00051
Cl32 0.00007 -0.00065 -0.00138
Cl33 0.00074 -0.00035 -0.00002
Cl34 -0.00067 -0.00094 -0.00059
Cl35 -0.00121 -0.00043 -0.00146
Cl36 0.00146 -0.00033 -0.00155
Ca1 0.00028 -0.00025 0.00061
Ca2 0.02800 0.00017 -0.00562
Ca3 0.00038 -0.00502 0.00162
Ca4 0.02995 0.00040 0.00625
Rb1 0.00020 -0.00097 -0.00001
Rb2 0.00115 0.00008 -0.00006
Rb3 -0.00040 -0.00100 0.00042
Rb4 -0.00156 0.00087 0.00035
Rb5 0.00158 0.00048 0.00065
Rb6 0.00066 0.00114 0.00073
Rb7 -0.00049 -0.00046 -0.00090
Rb8 -0.00082 -0.00053 -0.00028
Rb9 0.00165 -0.00026 -0.00035
Rb10 0.00135 0.00041 0.00095
Rb11 -0.00113 0.00097 0.00065
Rb12 0.00012 -0.00046 0.00056
Sr1 -0.00007 0.00103 0.00300
Sr2 0.00016 0.00105 0.00025
Sr3 0.00034 0.00035 -0.00192
Sr4 0.00141 -0.00170 -0.00239
Cd1 -0.00034 0.00520 0.00013
Cd2 -0.00228 -0.00109 0.00061
Cd3 -0.00131 0.00092 0.00054
Cd4 0.00068 0.00047 0.00055

Cl23 moved by -0.01500 0.00000 0.00000; energy -133003.347414
Cl1 -0.00309 -0.00465 0.00007
Cl2 0.00052 0.00045 0.00078
Cl3 -0.00080 0.00106 -0.00057
Cl4 -0.00196 -0.00025 0.00369
Cl5 -0.01008 0.00026 -0.00150
Cl6 0.00183 -0.00017 -0.00025
Cl7 -0.00005 0.00025 0.00113
Cl8 -0.00140 0.00053 0.00071
Cl9 0.00015 0.00063 0.00504
Cl10 -0.00088 -0.00101 -0.00075
Cl11 -0.00243 0.00544 0.00035
Cl12 -0.00024 0.00066 -0.00013
Cl13 -0.00024 -0.00001 -0.00054
Cl14 -0.00009 -0.00058 0.00114
Cl15 -0.00069 -0.00020 -0.00070
Cl16 0.00102 0.00021 -0.00076
Cl17 0.00111 -0.00038 0.00052
Cl18 0.00126 -0.00028 0.00096
Cl19 -0.00180 0.00474 0.00003
Cl20 -0.00119 0.00038 -0.00010
Cl21 0.00097 0.00024 0.00033
Cl22 -0.00544 -0.00041 -0.00503
Cl23 0.09416 0.00005 -0.00092
Cl24 -0.00018 0.00043 -0.00036
Cl25 0.00033 0.00029 -0.00003
Cl26 -0.00070 0.00077 0.00068
Cl27 -0.00130 0.00110 -0.00455
Cl28 0.00014 -0.00022 -0.00028
Cl29 -0.00305 -0.00673 -0.00026
Cl30 0.00014 -0.00016 -0.00149
Cl31 0.00024 -0.00161 0.00052
Cl32 -0.00030 -0.00048 -0.00147
Cl33 0.00075 -0.00031 0.00007
Cl34 -0.00062 0.00004 -0.00067
Cl35 -0.00120 -0.00146 -0.00163
Cl36 0.00145 -0.00029 -0.00153
Ca1 0.00123 -0.00005 -0.00271
Ca2 -0.03227 -0.00058 0.00897
Ca3 0.00026 0.00328 0.00187
Ca4 -0.03010 0.00176 -0.00701
Rb1 0.00015 -0.00098 0.00000
Rb2 -0.00261 -0.00005 -0.00014
Rb3 0.00125 -0.00102 0.00033
Rb4 0.00046 0.00081 0.00034
Rb5 -0.00223 0.00050 0.00068
Rb6 0.00066 0.00114 0.00066
Rb7 -0.00043 -0.00046 -0.00098
Rb8 0.00184 -0.00056 -0.00034
Rb9 -0.00114 -0.00014 -0.00057
Rb10 -0.00213 0.00036 0.00098
Rb11 0.00134 0.00090 0.00066
Rb12 0.00010 -0.00046 0.00056
Sr1 -0.00094 0.00091 -0.00103
Sr2 0.00010 0.00048 0.00021
Sr3 -0.00072 0.00029 0.00232
Sr4 0.00230 -0.00158 0.00067
Cd1 -0.00045 -0.00386 0.00040
Cd2 -0.00231 -0.00025 0.00056
Cd3 -0.00133 0.00010 0.00052
Cd4 0.00060 0.00111 0.00054

Cl23 moved by 0.00649 0.01352 0.00000; energy -133003.347891
Cl1 0.00304 0.00605 -0.00204
Cl2 0.00061 0.00099 0.00044
Cl3 -0.00097 0.00057 -0.00069
Cl4 0.00365 -0.00113 -0.00235
Cl5 0.00548 0.00009 -0.00134
Cl6 -0.00028 -0.00120 -0.00008
Cl7 -0.00003 0.00018 0.00043
Cl8 -0.00028 0.00042 0.00068
Cl9 0.00123 -0.00036 -0.00247
Cl10 -0.00075 -0.00041 -0.00129
Cl11 -0.00204 -0.00021 -0.00009
Cl12 -0.00017 0.00022 -0.00039
Cl13 -0.00025 0.00008 -0.00057
Cl14 0.00028 0.00034 0.00100
Cl15 -0.00066 -0.00010 -0.00075
Cl16 0.00133 0.00149 -0.00070
Cl17 0.00103 -0.00076 0.00050
Cl18 0.00121 -0.00009 0.00082
Cl19 -0.00167 -0.00029 0.00022
Cl20 -0.00108 0.00002 0.00008
Cl21 0.00102 0.00078 0.00071
Cl22 0.00086 -0.00105 0.00167
Cl23 -0.03927 -0.01661 0.00093
Cl24 0.00049 0.00034 -0.00037
Cl25 0.00028 0.00024 0.00070
Cl26 -0.00147 0.00071 0.00061
Cl27 0.00009 -0.00010 0.00319
Cl28 -0.00002 -0.00069 -0.00016
Cl29 0.00455 0.00480 0.00192
Cl30 0.00022 0.00020 -0.00126
Cl31 0.00026 -0.00141 0.00063
Cl32 -0.00013 0.00034 -0.00139
Cl33 0.00072 -0.00029 0.00004
Cl34 -0.00098 -0.00001 -0.00059
Cl35 -0.00114 -0.00028 -0.00147
Cl36 0.00145 0.00014 -0.00122
Ca1 0.00055 -0.00009 -0.00034
Ca2 0.01267 0.00345 -0.00197
Ca3 0.00011 -0.00557 0.00157
Ca4 0.01079 0.00419 0.00194
Rb1 0.00018 -0.00097 -0.00007
Rb2 0.00005 0.00275 0.00086
Rb3 0.00003 -0.00104 0.00077
Rb4 -0.00099 0.00088 -0.00005
Rb5 0.00052 0.00361 -0.00084
Rb6 0.00066 0.00116 0.00077
Rb7 -0.00046 -0.00049 -0.00093
Rb8 -0.00003 -0.00066 -0.00064
Rb9 0.00082 -0.00093 0.00112
Rb10 0.00035 -0.00041 -0.00082
Rb11 -0.00044 0.00091 0.00101
Rb12 0.00012 -0.00046 0.00055
Sr1 -0.00030 0.00139 0.00181
Sr2 0.00023 0.00074 0.00024
Sr3 0.00003 0.00066 -0.00076
Sr4 0.00167 -0.00156 -0.00150
Cd1 -0.00017 -0.00029 0.00018
Cd2 -0.00261 -0.00121 0.00065
Cd3 -0.00099 0.00034 0.00059
Cd4 0.00057 0.00052 0.00052

Cl23 moved by -0.00649 -0.01352 0.00000; energy -133003.347879
Cl1 -0.00497 -0.00440 0.00039
Cl2 0.00051 0.00063 0.00075
Cl3 -0.00066 0.00076 -0.00085
Cl4 0.00030 0.00050 0.00122
Cl5 -0.00381 0.00063 -0.00139
Cl6 0.00099 0.00086 -0.00054
Cl7 -0.00004 0.00030 0.00083
Cl8 -0.00094 0.00060 0.00069
Cl9 0.00062 0.00163 0.00202
Cl10 -0.00111 -0.00081 -0.00064
Cl11 0.00210 -0.00079 -0.00085
Cl12 -0.00017 0.00052 -0.00030
Cl13 -0.00024 -0.00006 -0.00051
Cl14 0.00017 -0.00165 0.00136
Cl15 -0.00072 -0.00025 -0.00074
Cl16 0.00070 -0.00017 -0.00076
Cl17 0.00118 -0.00122 0.00051
Cl18 0.00126 -0.00045 0.00108
Cl19 0.00212 -0.00125 0.00078
Cl20 -0.00113 0.00022 0.00003
Cl21 0.00085 0.00037 0.00032
Cl22 -0.00303 0.00057 -0.00248
Cl23 0.04138 0.01650 -0.00048
Cl24 0.00008 0.00049 -0.00038
Cl25 0.00030 0.00033 0.00024
Cl26 -0.00102 0.00084 0.00066
Cl27 -0.00064 0.00223 -0.00124
Cl28 0.00028 -0.00048 -0.00002
Cl29 -0.00492 -0.00623 -0.00052
Cl30 0.00014 -0.00002 -0.00146
Cl31 0.00021 -0.00178 0.00040
Cl32 -0.00012 -0.00147 -0.00146
Cl33 0.00077 -0.00038 0.00000
Cl34 -0.00031 -0.00089 -0.00067
Cl35 -0.00127 -0.00161 -0.00161
Cl36 0.00146 -0.00077 -0.00187
Ca1 0.00097 -0.00021 -0.00175
Ca2 -0.01459 -0.00368 0.00462
Ca3 0.00052 0.00383 0.00191
Ca4 -0.01341 -0.00207 -0.00338
Rb1 0.00016 -0.00098 0.00008
Rb2 -0.00150 -0.00292 -0.00121
Rb3 0.00082 -0.00099 -0.00002
Rb4 -0.00011 0.00082 0.00074
Rb5 -0.00118 -0.00244 0.00200
Rb6 0.00065 0.00112 0.00063
Rb7 -0.00045 -0.00044 -0.00095
Rb8 0.00105 -0.00044 0.00002
Rb9 -0.00032 0.00054 -0.00206
Rb10 -0.00112 0.00117 0.00274
Rb11 0.00064 0.00098 0.00030
Rb12 0.00011 -0.00045 0.00057
Sr1 -0.00074 0.00056 0.00014
Sr2 0.00003 0.00079 0.00023
Sr3 -0.00037 -0.00003 0.00116
Sr4 0.00204 -0.00172 -0.00021
Cd1 -0.00061 0.00162 0.00033
Cd2 -0.00199 -0.00012 0.00054
Cd3 -0.00165 0.00068 0.00046
Cd4 0.00072 0.00106 0.00057

Cl23 moved by 0.00461 0.00009 0.01427; energy -133003.347893
Cl1 -0.00083 0.00153 -0.00203
Cl2 0.00051 0.00053 0.00090
Cl3 -0.00103 0.00096 -0.00059
Cl4 0.00153 -0.00030 -0.00215
Cl5 0.00405 0.00035 -0.00144
Cl6 -0.00012 0.00010 0.00623
Cl7 -0.00019 0.00025 0.00159
Cl8 -0.00041 0.00052 0.00110
Cl9 -0.00155 0.00059 0.00231
Cl10 -0.00116 -0.00091 -0.00078
Cl11 0.00024 -0.00126 -0.00165
Cl12 -0.00023 0.00059 0.00002
Cl13 -0.00023 -0.00002 -0.00029
Cl14 0.00030 -0.00048 0.00072
Cl15 -0.00072 -0.00014 -0.00010
Cl16 0.00090 0.00068 -0.00130
Cl17 0.00115 -0.00120 0.00039
Cl18 0.00128 -0.00034 0.00115
Cl19 0.00116 -0.00325 -0.00032
Cl20 -0.00099 -0.00023 0.00049
Cl21 0.00109 0.00103 0.00081
Cl22 0.00211 -0.00015 0.00079
Cl23 -0.02782 0.00045 -0.02446
Cl24 0.00042 0.00039 0.00010
Cl25 0.00047 0.00027 0.00184
Cl26 -0.00141 0.00075 0.00123
Cl27 0.00330 0.00100 0.00727
Cl28 0.00030 -0.00108 0.00021
Cl29 0.00121 0.00197 -0.00006
Cl30 0.00025 0.00046 -0.00095
Cl31 0.00026 -0.00148 0.00079
Cl32 -0.00009 -0.00056 -0.00178
Cl33 0.00072 -0.00032 0.00074
Cl34 -0.00049 -0.00074 -0.00133
Cl35 -0.00124 -0.00083 -0.00163
Cl36 0.00143 -0.00009 -0.00127
Ca1 0.00096 -0.00006 -0.00257
Ca2 -0.00070 -0.00019 0.00540
Ca3 0.00029 -0.00210 0.00256
Ca4 0.01689 0.00069 0.00743
Rb1 0.00018 -0.00112 -0.00058
Rb2 -0.00016 0.00113 0.00200
Rb3 0.00017 -0.00068 0.00042
Rb4 -0.00084 0.00049 0.00043
Rb5 0.00021 -0.00089 0.00299
Rb6 0.00066 0.00123 0.00013
Rb7 -0.00047 -0.00045 -0.00144
Rb8 0.00011 -0.00081 0.00016
Rb9 0.00075 0.00133 -0.00121
Rb10 0.00012 -0.00139 0.00027
Rb11 -0.00027 0.00123 0.00108
Rb12 0.00011 -0.00049 0.00005
Sr1 0.00099 0.00096 0.00021
Sr2 0.00018 0.00085 -0.00030
Sr3 -0.00137 0.00037 -0.00182
Sr4 0.00133 -0.00174 -0.00334
Cd1 -0.00031 0.00195 0.00107
Cd2 -0.00232 -0.00073 0.00030
Cd3 -0.00126 0.00063 0.00022
Cd4 0.00061 0.00074 -0.00001

Cl23 moved by -0.00461 -0.00009 -0.01427; energy -133003.347879
Cl1 -0.00098 0.00024 0.00034
Cl2 0.00061 0.00108 0.00029
Cl3 -0.00060 0.00037 -0.00096
Cl4 0.00241 -0.00032 0.00102
Cl5 -0.00234 0.00038 -0.00129
Cl6 0.00084 -0.00045 -0.00711
Cl7 0.00013 0.00023 -0.00033
Cl8 -0.00080 0.00050 0.00028
Cl9 0.00335 0.00067 -0.00269
Cl10 -0.00069 -0.00030 -0.00115
Cl11 -0.00016 0.00026 0.00071
Cl12 -0.00012 0.00015 -0.00070
Cl13 -0.00026 0.00004 -0.00080
Cl14 0.00014 -0.00082 0.00165
Cl15 -0.00066 -0.00021 -0.00139
Cl16 0.00113 0.00064 -0.00014
Cl17 0.00106 -0.00077 0.00061
Cl18 0.00120 -0.00019 0.00075
Cl19 -0.00072 0.00169 0.00131
Cl20 -0.00122 0.00046 -0.00038
Cl21 0.00078 0.00011 0.00022
Cl22 -0.00433 -0.00035 -0.00161
Cl23 0.02891 -0.00054 0.02507
Cl24 0.00015 0.00044 -0.00084
Cl25 0.00010 0.00030 -0.00089
Cl26 -0.00108 0.00080 0.00003
Cl27 -0.00372 0.00113 -0.00514
Cl28 -0.00004 -0.00007 -0.00039
Cl29 -0.00171 -0.00350 0.00141
Cl30 0.00011 -0.00027 -0.00177
Cl31 0.00021 -0.00171 0.00025
Cl32 -0.00014 -0.00056 -0.00107
Cl33 0.00077 -0.00034 -0.00070
Cl34 -0.00080 -0.00015 0.00008
Cl35 -0.00116 -0.00106 -0.00147
Cl36 0.00148 -0.00054 -0.00182
Ca1 0.00056 -0.00024 0.00049
Ca2 -0.00064 -0.00017 -0.00292
Ca3 0.00035 0.00036 0.00093
Ca4 -0.01916 0.00155 -0.00898
Rb1 0.00017 -0.00082 0.00059
Rb2 -0.00129 -0.00118 -0.00224
Rb3 0.00067 -0.00135 0.00034
Rb4 -0.00026 0.00120 0.00028
Rb5 -0.00085 0.00196 -0.00172
Rb6 0.00065 0.00104 0.00127
Rb7 -0.00045 -0.00048 -0.00044
Rb8 0.00091 -0.00029 -0.00079
Rb9 -0.00023 -0.00170 0.00029
Rb10 -0.00089 0.00214 0.00166
Rb11 0.00048 0.00065 0.00022
Rb12 0.00012 -0.00043 0.00107
Sr1 -0.00205 0.00098 0.00174
Sr2 0.00009 0.00069 0.00078
Sr3 0.00104 0.00026 0.00222
Sr4 0.00237 -0.00154 0.00161
Cd1 -0.00047 -0.00060 -0.00055
Cd2 -0.00227 -0.00061 0.00087
Cd3 -0.00138 0.00038 0.00083
Cd4 0.00067 0.00084 0.00110

Cl24 moved by 0.01500 0.00000 0.00000; energy -133003.347330
Cl1 -0.00088 0.00067 -0.00072
Cl2 0.00051 0.00119 0.00083
Cl3 0.00008 0.00438 -0.00129
Cl4 0.00200 -0.00024 -0.00371
Cl5 0.00041 0.00037 -0.00136
Cl6 0.01229 -0.00013 -0.00044
Cl7 0.00493 0.00119 0.00521
Cl8 -0.00009 0.00045 0.00081
Cl9 0.00088 0.00063 0.00015
Cl10 0.00060 -0.00468 -0.00194
Cl11 0.00006 -0.00028 -0.00034
Cl12 -0.00024 -0.00003 -0.00009
Cl13 -0.00024 0.00012 -0.00046
Cl14 0.00020 -0.00065 0.00119
Cl15 -0.00072 -0.00064 -0.00073
Cl16 0.00100 0.00016 -0.00070
Cl17 0.00109 -0.00099 0.00051
Cl18 0.00155 -0.00022 0.00094
Cl19 0.00025 -0.00052 0.00039
Cl20 -0.00106 -0.00021 -0.00016
Cl21 0.00215 -0.00377 0.00104
Cl22 -0.00116 -0.00031 0.00264
Cl23 0.00148 -0.00004 0.00018
Cl24 -0.10665 -0.00157 -0.00360
Cl25 0.00401 0.00027 -0.00264
Cl26 -0.00273 0.00071 0.00028
Cl27 -0.00027 0.00106 0.00059
Cl28 0.00191 0.00445 0.00081
Cl29 -0.00020 -0.00099 0.00053
Cl30 0.00021 0.00050 -0.00159
Cl31 0.00020 -0.00156 0.00048
Cl32 -0.00010 -0.00056 -0.00141
Cl33 0.00078 0.00012 -0.00005
Cl34 -0.00063 0.00000 -0.00046
Cl35 -0.00120 -0.00091 -0.00155
Cl36 0.00160 -0.00026 -0.00149
Ca1 0.00147 -0.00007 -0.00325
Ca2 -0.00111 -0.00021 0.00009
Ca3 0.00032 -0.00066 0.00175
Ca4 -0.00184 0.00110 0.00044
Rb1 -0.00107 -0.00100 0.00011
Rb2 -0.00129 0.00002 -0.00010
Rb3 0.00039 -0.00104 0.00037
Rb4 -0.00056 0.00086 0.00034
Rb5 -0.00106 0.00049 0.00069
Rb6 -0.00050 0.00120 0.00063
Rb7 0.00125 -0.00002 -0.00077
Rb8 0.00138 -0.00060 -0.00027
Rb9 0.00028 -0.00018 -0.00048
Rb10 -0.00037 0.00037 0.00097
Rb11 0.00126 0.00095 0.00062
Rb12 0.00155 -0.00002 0.00035
Sr1 0.03778 0.00262 -0.01190
Sr2 0.00022 0.00114 0.00024
Sr3 0.04136 -0.00173 0.01570
Sr4 0.00201 -0.00154 0.00112
Cd1 -0.00037 0.00045 0.00019
Cd2 -0.00233 0.00316 0.00031
Cd3 -0.00140 -0.00334 0.00043
Cd4 0.00061 0.00031 0.00060

Cl24 moved by -0.01500 0.00000 0.00000; energy -133003.347321
Cl1 -0.00095 0.00107 -0.00097
Cl2 0.00061 0.00043 0.00036
Cl3 -0.00169 -0.00308 -0.00026
Cl4 0.00197 -0.00038 0.00257
Cl5 0.00126 0.00036 -0.00137
Cl6 -0.01159 -0.00021 -0.00017
Cl7 -0.00509 -0.00073 -0.00404
Cl8 -0.00113 0.00057 0.00056
Cl9 0.00096 0.00063 -0.00057
Cl10 -0.00244 0.00351 0.00003
Cl11 0.00000 -0.00069 -0.00059
Cl12 -0.00010 0.00078 -0.00059
Cl13 -0.00025 -0.00010 -0.00062
Cl14 0.00024 -0.00066 0.00117
Cl15 -0.00064 0.00029 -0.00078
Cl16 0.00103 0.00116 -0.00075
Cl17 0.00111 -0.00098 0.00050
Cl18 0.00093 -0.00031 0.00095
Cl19 0.00020 -0.00104 0.00062
Cl20 -0.00116 0.00044 0.00027
Cl21 -0.00030 0.00488 -0.00001
Cl22 -0.00103 -0.00018 -0.00344
Cl23 0.00055 -0.00005 0.00019
Cl24 0.10728 0.00271 0.00044
Cl25 -0.00339 0.00030 0.00353
Cl26 0.00024 0.00084 0.00105
Cl27 -0.00026 0.00108 0.00139
Cl28 -0.00165 -0.00556 -0.00098
Cl29 -0.00029 -0.00055 0.00083
Cl30 0.00015 -0.00032 -0.00112
Cl31 0.00027 -0.00164 0.00056
Cl32 -0.00014 -0.00057 -0.00143
Cl33 0.00071 -0.00079 0.00008
Cl34 -0.00066 -0.00089 -0.00080
Cl35 -0.00120 -0.00098 -0.00153
Cl36 0.00131 -0.00037 -0.00159
Ca1 0.00001 -0.00023 0.00117
Ca2 -0.00042 -0.00016 0.00244
Ca3 0.00031 -0.00108 0.00173
Ca4 -0.00107 0.00116 -0.00195
Rb1 0.00141 -0.00093 -0.00010
Rb2 -0.00016 0.00004 -0.00011
Rb3 0.00046 -0.00099 0.00039
Rb4 -0.00053 0.00083 0.00036
Rb5 0.00040 0.00046 0.00064
Rb6 0.00182 0.00107 0.00078
Rb7 -0.00216 -0.00092 -0.00110
Rb8 -0.00036 -0.00051 -0.00034
Rb9 0.00023 -0.00020 -0.00046
Rb10 -0.00040 0.00037 0.00094
Rb11 -0.00105 0.00094 0.00071
Rb12 -0.00133 -0.00091 0.00078
Sr1 -0.04154 -0.00082 0.01502
Sr2 0.00004 0.00040 0.00023
Sr3 -0.03899 0.00220 -0.01409
Sr4 0.00173 -0.00174 -0.00282
Cd1 -0.00042 0.00088 0.00032
Cd2 -0.00226 -0.00450 0.00088
Cd3 -0.00124 0.00435 0.00064
Cd4 0.00067 0.00127 0.00048

Cl24 moved by 0.00649 0.01352 0.00000; energy -133003.347854
Cl1 -0.00092 0.00081 -0.00083
Cl2 0.00068 0.00106 0.00086
Cl3 0.00130 0.00412 -0.00154
Cl4 0.00201 -0.00092 -0.00208
Cl5 0.00066 0.00031 -0.00139
Cl6 0.00547 -0.00017 -0.00053
Cl7 0.00268 -0.00038 0.00306
Cl8 -0.00036 0.00039 0.00077
Cl9 0.00091 0.00057 -0.00004
Cl10 -0.00246 -0.00078 -0.00052
Cl11 0.00007 -0.00044 -0.00038
Cl12 -0.00044 0.00012 -0.00048
Cl13 -0.00031 0.00061 -0.00009
Cl14 0.00020 -0.00052 0.00124
Cl15 -0.00110 0.00034 -0.00058
Cl16 0.00097 0.00085 -0.00079
Cl17 0.00107 -0.00094 0.00050
Cl18 0.00153 0.00068 0.00073
Cl19 0.00026 -0.00061 0.00040
Cl20 -0.00118 0.00005 0.00008
Cl21 -0.00076 0.00128 0.00012
Cl22 -0.00116 -0.00090 0.00071
Cl23 0.00121 -0.00011 0.00016
Cl24 -0.04781 -0.01804 0.00135
Cl25 0.00198 -0.00049 -0.00078
Cl26 -0.00190 -0.00024 0.00107
Cl27 -0.00027 0.00101 0.00081
Cl28 0.00383 0.00447 0.00130
Cl29 -0.00025 -0.00089 0.00065
Cl30 0.00051 0.00033 -0.00174
Cl31 0.00025 -0.00132 0.00027
Cl32 -0.00009 -0.00050 -0.00145
Cl33 0.00122 0.00068 0.00004
Cl34 -0.00059 0.00014 -0.00046
Cl35 -0.00116 -0.00086 -0.00155
Cl36 0.00141 0.00051 -0.00149
Ca1 0.00104 0.00035 -0.00218
Ca2 -0.00090 -0.00010 0.00085
Ca3 0.00038 -0.00089 0.00177
Ca4 -0.00164 0.00120 -0.00017
Rb1 -0.00031 -0.00118 -0.00024
Rb2 -0.00098 -0.00006 0.00019
Rb3 0.00040 -0.00107 0.00038
Rb4 -0.00055 0.00086 0.00037
Rb5 -0.00064 0.00052 0.00036
Rb6 0.00020 0.00113 0.00093
Rb7 0.00078 0.00457 0.00088
Rb8 0.00086 -0.00107 0.00078
Rb9 0.00028 -0.00019 -0.00053
Rb10 -0.00038 0.00042 0.00104
Rb11 0.00059 0.00037 -0.00084
Rb12 0.00131 0.00582 -0.00325
Sr1 0.01830 0.00365 -0.00542
Sr2 0.00061 0.00048 0.00037
Sr3 0.01520 0.00112 0.00574
Sr4 0.00196 -0.00112 -0.00001
Cd1 -0.00043 0.00046 0.00019
Cd2 -0.00208 -0.00167 0.00041
Cd3 -0.00159 -0.00394 0.00038
Cd4 0.00016 0.00008 0.00058

Cl24 moved by -0.00649 -0.01352 0.00000; energy -133003.347839
Cl1 -0.00091 0.00094 -0.00086
Cl2 0.00044 0.00056 0.00032
Cl3 -0.00298 -0.00284 0.00001
Cl4 0.00194 0.00031 0.00093
Cl5 0.00101 0.00041 -0.00135
Cl6 -0.00478 -0.00018 -0.00013
Cl7 -0.00277 0.00087 -0.00181
Cl8 -0.00086 0.00063 0.00060
Cl9 0.00093 0.00070 -0.00039
Cl10 0.00060 -0.00045 -0.00140
Cl11 -0.00001 -0.00054 -0.00056
Cl12 0.00010 0.00062 -0.00021
Cl13 -0.00018 -0.00060 -0.00100
Cl14 0.00024 -0.00078 0.00112
Cl15 -0.00028 -0.00068 -0.00091
Cl16 0.00106 0.00046 -0.00067
Cl17 0.00114 -0.00104 0.00051
Cl18 0.00097 -0.00122 0.00117
Cl19 0.00018 -0.00094 0.00061
Cl20 -0.00104 0.00019 0.00003
Cl21 0.00264 -0.00013 0.00091
Cl22 -0.00101 0.00040 -0.00153
Cl23 0.00082 0.00002 0.00020
Cl24 0.04860 0.01885 -0.00191
Cl25 -0.00141 0.00105 0.00173
Cl26 -0.00058 0.00180 0.00023
Cl27 -0.00025 0.00112 0.00116
Cl28 -0.00347 -0.00554 -0.00144
Cl29 -0.00025 -0.00064 0.00070
Cl30 -0.00014 -0.00015 -0.00098
Cl31 0.00022 -0.00187 0.00076
Cl32 -0.00014 -0.00062 -0.00140
Cl33 0.00027 -0.00134 0.00000
Cl34 -0.00070 -0.00103 -0.00079
Cl35 -0.00124 -0.00103 -0.00155
Cl36 0.00149 -0.00114 -0.00159
Ca1 0.00047 -0.00065 0.00008
Ca2 -0.00063 -0.00027 0.00171
Ca3 0.00026 -0.00085 0.00171
Ca4 -0.00127 0.00106 -0.00133
Rb1 0.00066 -0.00077 0.00024
Rb2 -0.00047 0.00011 -0.00039
Rb3 0.00045 -0.00096 0.00038
Rb4 -0.00054 0.00084 0.00033
Rb5 -0.00001 0.00044 0.00097
Rb6 0.00112 0.00115 0.00047
Rb7 -0.00173 -0.00588 -0.00296
Rb8 0.00016 -0.00003 -0.00140
Rb9 0.00024 -0.00019 -0.00040
Rb10 -0.00039 0.00032 0.00087
Rb11 -0.00038 0.00153 0.00214
Rb12 -0.00107 -0.00641 0.00410
Sr1 -0.01975 -0.00152 0.00755
Sr2 -0.00035 0.00105 0.00010
Sr3 -0.01536 -0.00068 -0.00526
Sr4 0.00176 -0.00216 -0.00171
Cd1 -0.00035 0.00087 0.00032
Cd2 -0.00251 0.00033 0.00076
Cd3 -0.00105 0.00495 0.00068
Cd4 0.00112 0.00150 0.00051

Cl24 moved by 0.00461 0.00009 0.01427; energy -133003.347837
Cl1 -0.00084 0.00058 -0.00039
Cl2 0.00074 0.00136 0.00094
Cl3 -0.00096 0.00059 -0.00164
Cl4 0.00052 -0.00039 0.00102
Cl5 0.00073 0.00036 -0.00076
Cl6 0.00405 -0.00024 0.00029
Cl7 0.00438 0.00097 0.00196
Cl8 -0.00039 0.00048 0.00118
Cl9 0.00111 0.00060 0.00115
Cl10 -0.00101 -0.00067 -0.00191
Cl11 0.00010 -0.00017 -0.00003
Cl12 0.00011 -0.00016 0.00003
Cl13 -0.00029 0.00028 -0.00028
Cl14 0.00021 -0.00058 0.00146
Cl15 -0.00038 -0.00058 -0.00162
Cl16 0.00105 0.00049 -0.00063
Cl17 0.00108 -0.00099 0.00117
Cl18 0.00132 -0.00008 0.00044
Cl19 0.00017 -0.00100 0.00086
Cl20 -0.00129 0.00030 0.00016
Cl21 0.00167 -0.00175 -0.00017
Cl22 0.00016 -0.00034 0.00278
Cl23 0.00114 -0.00003 0.00065
Cl24 -0.03524 0.00231 -0.02918
Cl25 -0.00007 0.00032 -0.00145
Cl26 -0.00162 0.00149 0.00702
Cl27 -0.00047 0.00106 0.00204
Cl28 0.00133 0.00234 -0.00068
Cl29 -0.00031 -0.00057 0.00106
Cl30 -0.00009 -0.00016 -0.00117
Cl31 0.00021 -0.00173 0.00079
Cl32 -0.00009 -0.00059 -0.00115
Cl33 0.00064 -0.00033 -0.00093
Cl34 -0.00066 -0.00034 -0.00050
Cl35 -0.00120 -0.00091 -0.00084
Cl36 0.00146 -0.00029 -0.00186
Ca1 -0.00052 -0.00014 -0.00314
Ca2 -0.00122 -0.00023 -0.00106
Ca3 0.00031 -0.00082 0.00109
Ca4 -0.00120 0.00114 -0.00238
Rb1 -0.00028 -0.00124 0.00067
Rb2 -0.00089 0.00040 -0.00024
Rb3 0.00039 -0.00102 -0.00018
Rb4 -0.00056 0.00086 -0.00019
Rb5 -0.00052 0.00011 0.00055
Rb6 0.00026 0.00143 0.00127
Rb7 0.00029 0.00161 0.00156
Rb8 0.00080 0.00061 -0.00106
Rb9 0.00029 -0.00039 -0.00112
Rb10 -0.00037 0.00048 0.00032
Rb11 0.00041 -0.00060 -0.00033
Rb12 0.00021 -0.00378 0.00408
Sr1 -0.00500 0.00079 0.00525
Sr2 0.00014 0.00104 -0.00006
Sr3 0.03027 -0.00135 0.01388
Sr4 0.00343 -0.00161 -0.00146
Cd1 -0.00040 0.00062 -0.00037
Cd2 -0.00231 0.00038 0.00136
Cd3 -0.00138 -0.00066 0.00147
Cd4 0.00060 0.00069 0.00030

Cl24 moved by -0.00461 -0.00009 -0.01427; energy -133003.347845
Cl1 -0.00099 0.00116 -0.00131
Cl2 0.00037 0.00025 0.00025
Cl3 -0.00066 0.00076 0.00009
Cl4 0.00341 -0.00023 -0.00215
Cl5 0.00094 0.00037 -0.00197
Cl6 -0.00329 -0.00011 -0.00095
Cl7 -0.00454 -0.00051 -0.00072
Cl8 -0.00083 0.00054 0.00019
Cl9 0.00073 0.00066 -0.00157
Cl10 -0.00083 -0.00056 -0.00002
Cl11 -0.00004 -0.00080 -0.00091
Cl12 -0.00046 0.00091 -0.00072
Cl13 -0.00020 -0.00026 -0.00081
Cl14 0.00023 -0.00073 0.00090
Cl15 -0.00099 0.00023 0.00013
Cl16 0.00098 0.00082 -0.00083
Cl17 0.00113 -0.00099 -0.00016
Cl18 0.00116 -0.00045 0.00146
Cl19 0.00028 -0.00056 0.00015
Cl20 -0.00092 -0.00007 -0.00005
Cl21 0.00020 0.00289 0.00120
Cl22 -0.00229 -0.00016 -0.00354
Cl23 0.00089 -0.00006 -0.00029
Cl24 0.03441 -0.00143 0.02875
Cl25 0.00063 0.00026 0.00240
Cl26 -0.00085 0.00003 -0.00597
Cl27 -0.00006 0.00107 -0.00007
Cl28 -0.00107 -0.00349 0.00050
Cl29 -0.00019 -0.00097 0.00030
Cl30 0.00046 0.00035 -0.00154
Cl31 0.00026 -0.00147 0.00025
Cl32 -0.00014 -0.00053 -0.00170
Cl33 0.00085 -0.00033 0.00098
Cl34 -0.00063 -0.00056 -0.00076
Cl35 -0.00120 -0.00098 -0.00226
Cl36 0.00145 -0.00034 -0.00123
Ca1 0.00205 -0.00015 0.00105
Ca2 -0.00031 -0.00014 0.00360
Ca3 0.00032 -0.00092 0.00239
Ca4 -0.00171 0.00112 0.00088
Rb1 0.00063 -0.00071 -0.00067
Rb2 -0.00057 -0.00034 0.00005
Rb3 0.00046 -0.00102 0.00094
Rb4 -0.00054 0.00084 0.00090
Rb5 -0.00013 0.00084 0.00079
Rb6 0.00105 0.00085 0.00013
Rb7 -0.00121 -0.00265 -0.00347
Rb8 0.00023 -0.00171 0.00044
Rb9 0.00023 0.00001 0.00019
Rb10 -0.00040 0.00025 0.00159
Rb11 -0.00019 0.00248 0.00164
Rb12 0.00005 0.00301 -0.00302
Sr1 0.00416 0.00118 -0.00343
Sr2 0.00012 0.00050 0.00052
Sr3 -0.02945 0.00192 -0.01336
Sr4 0.00026 -0.00167 -0.00026
Cd1 -0.00038 0.00071 0.00089
Cd2 -0.00229 -0.00171 -0.00018
Cd3 -0.00126 0.00167 -0.00042
Cd4 0.00068 0.00089 0.00079

Cl25 moved by 0.01500 0.00000 0.00000; energy -133003.347917
Cl1 -0.00094 0.00095 -0.00090
Cl2 0.00081 0.00061 0.00037
Cl3 -0.00049 0.00050 -0.00056
Cl4 0.00224 -0.00030 -0.00042
Cl5 0.00087 0.00036 -0.00157
Cl6 0.00029 -0.00033 0.00221
Cl7 0.00895 -0.00095 -0.00001
Cl8 -0.00080 0.00043 -0.00074
Cl9 0.00117 0.00061 -0.00038
Cl10 -0.00053 -0.00044 -0.00069
Cl11 0.00001 -0.00059 -0.00053
Cl12 0.00032 0.00054 -0.00066
Cl13 -0.00037 0.00029 -0.00077
Cl14 0.00022 -0.00068 0.00117
Cl15 -0.00060 -0.00014 -0.00062
Cl16 0.00103 0.00078 -0.00077
Cl17 0.00112 -0.00094 0.00039
Cl18 0.00117 0.00004 0.00125
Cl19 0.00023 -0.00071 0.00053
Cl20 -0.00185 0.00070 0.00017
Cl21 0.00054 0.00203 -0.00002
Cl22 -0.00076 -0.00024 -0.00234
Cl23 0.00098 -0.00004 0.00039
Cl24 0.00396 0.00052 -0.00191
Cl25 -0.02853 -0.00196 0.00505
Cl26 0.00145 0.00099 0.00182
Cl27 0.00001 0.00112 0.00220
Cl28 -0.00026 -0.00195 -0.00068
Cl29 -0.00025 -0.00082 0.00071
Cl30 -0.00059 -0.00111 -0.00074
Cl31 0.00029 -0.00165 0.00049
Cl32 -0.00011 -0.00057 -0.00145
Cl33 0.00092 -0.00072 0.00006
Cl34 -0.00067 -0.00053 -0.00065
Cl35 -0.00121 -0.00101 -0.00159
Cl36 0.00146 -0.00046 -0.00141
Ca1 -0.00146 -0.00009 0.00061
Ca2 -0.00056 -0.00017 0.00176
Ca3 0.00033 -0.00089 0.00178
Ca4 -0.00138 0.00113 -0.00107
Rb1 0.00212 -0.00261 0.00005
Rb2 -0.00062 0.00018 -0.00026
Rb3 0.00051 -0.00090 0.00053
Rb4 -0.00046 0.00075 0.00052
Rb5 -0.00020 0.00032 0.00049
Rb6 0.00377 0.00455 0.00048
Rb7 -0.00159 -0.00123 -0.00097
Rb8 0.00035 -0.00072 -0.00025
Rb9 0.00016 -0.00037 -0.00051
Rb10 -0.00049 0.00050 0.00091
Rb11 -0.00007 0.00115 0.00076
Rb12 -0.00119 0.00116 0.00034
Sr1 -0.00322 0.00084 -0.00051
Sr2 -0.00004 0.00036 0.00048
Sr3 0.00921 0.00106 -0.01720
Sr4 0.00801 -0.00113 0.01301
Cd1 -0.00041 0.00068 0.00032
Cd2 -0.00231 -0.00147 0.00032
Cd3 -0.00122 0.00125 0.00028
Cd4 0.00070 0.00132 0.00072

Cl25 moved by -0.01500 0.00000 0.00000; energy -133003.347911
Cl1 -0.00089 0.00079 -0.00079
Cl2 0.00031 0.00100 0.00082
Cl3 -0.00114 0.00082 -0.00099
Cl4 0.00170 -0.00031 -0.00072
Cl5 0.00080 0.00037 -0.00117
Cl6 0.00040 -0.00001 -0.00284
Cl7 -0.00870 0.00138 0.00125
Cl8 -0.00043 0.00058 0.00210
Cl9 0.00067 0.00065 -0.00005
Cl10 -0.00132 -0.00077 -0.00123
Cl11 0.00004 -0.00039 -0.00041
Cl12 -0.00067 0.00021 -0.00003
Cl13 -0.00011 -0.00027 -0.00033
Cl14 0.00023 -0.00063 0.00119
Cl15 -0.00078 -0.00021 -0.00087
Cl16 0.00100 0.00053 -0.00069
Cl17 0.00109 -0.00103 0.00062
Cl18 0.00131 -0.00058 0.00066
Cl19 0.00021 -0.00084 0.00048
Cl20 -0.00036 -0.00045 -0.00005
Cl21 0.00134 -0.00088 0.00105
Cl22 -0.00140 -0.00026 0.00152
Cl23 0.00105 -0.00005 -0.00003
Cl24 -0.00344 0.00032 0.00121
Cl25 0.02851 0.00251 -0.00434
Cl26 -0.00396 0.00056 -0.00058
Cl27 -0.00054 0.00102 -0.00021
Cl28 0.00053 0.00078 0.00050
Cl29 -0.00025 -0.00071 0.00065
Cl30 0.00096 0.00127 -0.00196
Cl31 0.00018 -0.00154 0.00055
Cl32 -0.00012 -0.00055 -0.00140
Cl33 0.00057 0.00006 -0.00002
Cl34 -0.00062 -0.00036 -0.00061
Cl35 -0.00119 -0.00088 -0.00150
Cl36 0.00145 -0.00017 -0.00167
Ca1 0.00298 -0.00021 -0.00267
Ca2 -0.00098 -0.00020 0.00079
Ca3 0.00031 -0.00085 0.00171
Ca4 -0.00152 0.00113 -0.00044
Rb1 -0.00175 0.00057 -0.00004
Rb2 -0.00084 -0.00013 0.00006
Rb3 0.00034 -0.00113 0.00023
Rb4 -0.00064 0.00095 0.00018
Rb5 -0.00045 0.00063 0.00084
Rb6 -0.00238 -0.00210 0.00091
Rb7 0.00067 0.00032 -0.00090
Rb8 0.00067 -0.00038 -0.00037
Rb9 0.00035 -0.00001 -0.00043
Rb10 -0.00028 0.00024 0.00099
Rb11 0.00028 0.00074 0.00054
Rb12 0.00141 -0.00208 0.00078
Sr1 0.00219 0.00110 0.00244
Sr2 0.00030 0.00117 -0.00001
Sr3 -0.00945 -0.00043 0.01788
Sr4 -0.00416 -0.00215 -0.01481
Cd1 -0.00037 0.00065 0.00020
Cd2 -0.00228 0.00013 0.00086
Cd3 -0.00142 -0.00023 0.00077
Cd4 0.00059 0.00028 0.00036

Cl25 moved by 0.00649 0.01352 0.00000; energy -133003.347957
Cl1 -0.00094 0.00096 -0.00092
Cl2 0.00052 0.00093 0.00059
Cl3 -0.00084 0.00075 -0.00081
Cl4 0.00208 -0.00038 -0.00052
Cl5 0.00085 0.00030 -0.00146
Cl6 0.00016 -0.00122 0.00060
Cl7 0.00292 -0.00137 0.00039
Cl8 -0.00074 -0.00016 0.00004
Cl9 0.00104 0.00056 -0.00026
Cl10 -0.00054 -0.00045 -0.00065
Cl11 0.00002 -0.00056 -0.00047
Cl12 0.00029 0.00046 -0.00072
Cl13 0.00011 0.00078 -0.00079
Cl14 0.00021 -0.00061 0.00116
Cl15 -0.00032 0.00070 -0.00062
Cl16 0.00106 0.00097 -0.00106
Cl17 0.00117 -0.00077 0.00060
Cl18 0.00174 0.00053 0.00137
Cl19 0.00022 -0.00068 0.00055
Cl20 -0.00098 0.00244 0.00272
Cl21 0.00156 0.00338 -0.00169
Cl22 -0.00090 -0.00029 -0.00150
Cl23 0.00100 -0.00009 0.00026
Cl24 0.00188 -0.00030 -0.00101
Cl25 -0.01440 -0.01887 0.00377
Cl26 0.00023 0.00024 0.00132
Cl27 -0.00010 0.00102 0.00171
Cl28 -0.00103 0.00086 0.00197
Cl29 -0.00026 -0.00083 0.00065
Cl30 -0.00102 0.00272 -0.00439
Cl31 -0.00037 -0.00118 0.00046
Cl32 -0.00011 -0.00051 -0.00144
Cl33 0.00030 0.00040 0.00021
Cl34 -0.00063 -0.00026 -0.00032
Cl35 -0.00118 -0.00070 -0.00203
Cl36 0.00087 0.00013 -0.00162
Ca1 -0.00029 0.00026 -0.00053
Ca2 -0.00066 -0.00009 0.00154
Ca3 0.00040 -0.00096 0.00208
Ca4 -0.00141 0.00121 -0.00093
Rb1 -0.00017 0.00240 -0.00020
Rb2 -0.00054 0.00006 0.00006
Rb3 0.00069 -0.00101 0.00018
Rb4 -0.00068 0.00087 0.00067
Rb5 -0.00044 0.00045 0.00036
Rb6 0.00517 0.00842 0.00023
Rb7 -0.00179 -0.00131 -0.00099
Rb8 0.00027 -0.00067 -0.00012
Rb9 0.00003 -0.00035 -0.00059
Rb10 -0.00030 0.00050 0.00112
Rb11 0.00021 0.00105 0.00050
Rb12 0.00113 -0.00043 0.00055
Sr1 -0.00168 0.00145 0.00041
Sr2 -0.00037 -0.00104 0.00031
Sr3 0.00451 0.00272 -0.00878
Sr4 0.00500 0.00109 0.00646
Cd1 -0.00036 0.00059 0.00007
Cd2 -0.00255 -0.00264 0.00051
Cd3 -0.00103 -0.00074 0.00039
Cd4 0.00098 -0.00077 0.00061

Cl25 moved by -0.00649 -0.01352 0.00000; energy -133003.347950
Cl1 -0.00089 0.00079 -0.00077
Cl2 0.00060 0.00069 0.00060
Cl3 -0.00079 0.00058 -0.00073
Cl4 0.00187 -0.00024 -0.00062
Cl5 0.00082 0.00043 -0.00127
Cl6 0.00052 0.00087 -0.00126
Cl7 -0.00298 0.00183 0.00087
Cl8 -0.00049 0.00117 0.00133
Cl9 0.00081 0.00071 -0.00016
Cl10 -0.00131 -0.00076 -0.00127
Cl11 0.00004 -0.00042 -0.00047
Cl12 -0.00063 0.00028 0.00003
Cl13 -0.00061 -0.00076 -0.00030
Cl14 0.00023 -0.00069 0.00120
Cl15 -0.00105 -0.00104 -0.00088
Cl16 0.00097 0.00034 -0.00039
Cl17 0.00104 -0.00120 0.00040
Cl18 0.00074 -0.00107 0.00054
Cl19 0.00022 -0.00087 0.00046
Cl20 -0.00124 -0.00223 -0.00266
Cl21 0.00030 -0.00227 0.00277
Cl22 -0.00126 -0.00021 0.00066
Cl23 0.00103 0.00000 0.00010
Cl24 -0.00130 0.00114 0.00027
Cl25 0.01432 0.01886 -0.00282
Cl26 -0.00270 0.00131 -0.00006
Cl27 -0.00042 0.00112 0.00029
Cl28 0.00128 -0.00201 -0.00213
Cl29 -0.00024 -0.00071 0.00071
Cl30 0.00136 -0.00252 0.00163
Cl31 0.00084 -0.00201 0.00058
Cl32 -0.00012 -0.00061 -0.00141
Cl33 0.00119 -0.00107 -0.00017
Cl34 -0.00066 -0.00064 -0.00093
Cl35 -0.00122 -0.00119 -0.00107
Cl36 0.00205 -0.00076 -0.00146
Ca1 0.00180 -0.00055 -0.00156
Ca2 -0.00087 -0.00028 0.00101
Ca3 0.00024 -0.00078 0.00140
Ca4 -0.00150 0.00104 -0.00058
Rb1 0.00062 -0.00451 0.00022
Rb2 -0.00091 -0.00001 -0.00026
Rb3 0.00016 -0.00103 0.00058
Rb4 -0.00042 0.00083 0.00003
Rb5 -0.00021 0.00051 0.00097
Rb6 -0.00347 -0.00558 0.00114
Rb7 0.00089 0.00038 -0.00089
Rb8 0.00075 -0.00043 -0.00050
Rb9 0.00048 -0.00003 -0.00035
Rb10 -0.00047 0.00025 0.00079
Rb11 -0.00001 0.00084 0.00080
Rb12 -0.00091 -0.00047 0.00058
Sr1 0.00064 0.00050 0.00155
Sr2 0.00062 0.00257 0.00017
Sr3 -0.00475 -0.00197 0.00908
Sr4 -0.00120 -0.00428 -0.00804
Cd1 -0.00042 0.00074 0.00045
Cd2 -0.00205 0.00130 0.00066
Cd3 -0.00161 0.00175 0.00066
Cd4 0.00031 0.00235 0.00048

Cl25 moved by 0.00461 0.00009 0.01427; energy -133003.347449
Cl1 -0.00090 0.00066 -0.00010
Cl2 0.00054 0.00130 0.00028
Cl3 -0.00060 0.00007 -0.00104
Cl4 0.00199 -0.00031 0.00059
Cl5 0.00034 0.00037 -0.00031
Cl6 0.00390 -0.00054 0.00446
Cl7 0.00229 -0.00013 -0.00251
Cl8 -0.00363 0.00059 0.00239
Cl9 0.00101 0.00061 0.00100
Cl10 -0.00069 0.00002 -0.00111
Cl11 0.00003 -0.00030 0.00025
Cl12 -0.00015 0.00012 -0.00080
Cl13 -0.00045 -0.00003 -0.00108
Cl14 0.00019 -0.00069 0.00175
Cl15 -0.00053 -0.00031 -0.00249
Cl16 0.00103 0.00049 0.00034
Cl17 0.00108 -0.00079 0.00137
Cl18 0.00117 -0.00020 0.00059
Cl19 0.00022 -0.00051 0.00125
Cl20 -0.00120 0.00446 0.00133
Cl21 0.00022 -0.00299 0.00081
Cl22 -0.00181 -0.00027 0.00516
Cl23 0.00149 -0.00003 0.00145
Cl24 -0.00150 0.00053 -0.00185
Cl25 -0.00308 0.00091 -0.09444
Cl26 0.00271 0.00111 0.00054
Cl27 0.00083 0.00127 0.00730
Cl28 -0.00094 0.00335 0.00069
Cl29 -0.00023 -0.00099 0.00144
Cl30 0.00066 -0.00584 0.00040
Cl31 0.00053 -0.00169 0.00047
Cl32 -0.00005 -0.00055 -0.00085
Cl33 0.00090 -0.00054 -0.00208
Cl34 -0.00064 -0.00023 0.00050
Cl35 -0.00121 -0.00123 -0.00037
Cl36 0.00141 -0.00029 -0.00166
Ca1 0.00078 -0.00027 0.00030
Ca2 -0.00102 -0.00021 -0.00162
Ca3 0.00023 -0.00064 0.00024
Ca4 -0.00113 0.00111 -0.00385
Rb1 0.00084 -0.00179 0.00243
Rb2 -0.00098 0.00072 -0.00112
Rb3 0.00081 -0.00148 -0.00063
Rb4 -0.00019 0.00132 -0.00059
Rb5 -0.00059 -0.00019 -0.00031
Rb6 0.00168 0.00219 0.00293
Rb7 -0.00074 -0.00071 0.00065
Rb8 0.00086 -0.00023 -0.00096
Rb9 -0.00017 -0.00064 -0.00117
Rb10 -0.00083 0.00079 0.00013
Rb11 0.00049 0.00059 -0.00005
Rb12 -0.00054 0.00021 0.00244
Sr1 -0.00268 0.00107 0.00166
Sr2 -0.00014 -0.00078 0.00102
Sr3 -0.01233 -0.00098 0.03317
Sr4 0.01438 -0.00044 0.03911
Cd1 -0.00035 0.00044 -0.00119
Cd2 -0.00246 0.00060 0.00111
Cd3 -0.00138 -0.00100 0.00129
Cd4 0.00052 0.00292 0.00134

Cl25 moved by -0.00461 -0.00009 -0.01427; energy -133003.347423
Cl1 -0.00093 0.00108 -0.00159
Cl2 0.00058 0.00031 0.00091
Cl3 -0.00103 0.00126 -0.00052
Cl4 0.00196 -0.00030 -0.00175
Cl5 0.00133 0.00036 -0.00242
Cl6 -0.00314 0.00019 -0.00500
Cl7 -0.00240 0.00062 0.00376
Cl8 0.00244 0.00043 -0.00102
Cl9 0.00083 0.00065 -0.00141
Cl10 -0.00116 -0.00124 -0.00082
Cl11 0.00003 -0.00066 -0.00119
Cl12 -0.00020 0.00063 0.00013
Cl13 -0.00003 0.00005 0.00000
Cl14 0.00025 -0.00062 0.00061
Cl15 -0.00084 -0.00004 0.00100
Cl16 0.00100 0.00083 -0.00181
Cl17 0.00112 -0.00118 -0.00035
Cl18 0.00131 -0.00034 0.00130
Cl19 0.00022 -0.00106 -0.00025
Cl20 -0.00101 -0.00428 -0.00121
Cl21 0.00165 0.00413 0.00020
Cl22 -0.00035 -0.00023 -0.00592
Cl23 0.00054 -0.00006 -0.00109
Cl24 0.00209 0.00031 0.00107
Cl25 0.00551 -0.00014 0.09679
Cl26 -0.00523 0.00043 0.00074
Cl27 -0.00138 0.00086 -0.00543
Cl28 0.00119 -0.00450 -0.00089
Cl29 -0.00026 -0.00054 -0.00009
Cl30 -0.00030 0.00609 -0.00312
Cl31 -0.00007 -0.00151 0.00057
Cl32 -0.00018 -0.00057 -0.00200
Cl33 0.00058 -0.00012 0.00213
Cl34 -0.00065 -0.00066 -0.00177
Cl35 -0.00119 -0.00066 -0.00272
Cl36 0.00151 -0.00034 -0.00143
Ca1 0.00074 -0.00003 -0.00243
Ca2 -0.00052 -0.00016 0.00416
Ca3 0.00040 -0.00110 0.00325
Ca4 -0.00179 0.00115 0.00237
Rb1 -0.00049 -0.00019 -0.00243
Rb2 -0.00048 -0.00066 0.00093
Rb3 0.00004 -0.00054 0.00139
Rb4 -0.00090 0.00037 0.00129
Rb5 -0.00007 0.00114 0.00165
Rb6 -0.00037 0.00010 -0.00154
Rb7 -0.00018 -0.00023 -0.00253
Rb8 0.00016 -0.00086 0.00034
Rb9 0.00069 0.00027 0.00024
Rb10 0.00006 -0.00006 0.00178
Rb11 -0.00028 0.00129 0.00136
Rb12 0.00075 -0.00112 -0.00133
Sr1 0.00162 0.00088 0.00033
Sr2 0.00041 0.00232 -0.00057
Sr3 0.01108 0.00153 -0.03113
Sr4 -0.01157 -0.00296 -0.04382
Cd1 -0.00044 0.00089 0.00171
Cd2 -0.00213 -0.00194 0.00008
Cd3 -0.00126 0.00202 -0.00022
Cd4 0.00076 -0.00134 -0.00027

Cl26 moved by 0.01500 0.00000 0.00000; energy -133003.347386
Cl1 -0.00090 0.00116 -0.00066
Cl2 0.00287 0.00594 0.00159
Cl3 -0.00083 0.00098 -0.00099
Cl4 0.00198 -0.00031 -0.00104
Cl5 0.00152 0.00038 -0.00136
Cl6 0.00081 -0.00021 -0.00026
Cl7 0.00429 0.00030 -0.00409
Cl8 0.01067 -0.00001 0.00066
Cl9 0.00176 0.00034 0.00464
Cl10 -0.00096 -0.00086 -0.00110
Cl11 0.00005 -0.00080 -0.00029
Cl12 0.00214 -0.00481 0.00022
Cl13 -0.00034 0.00021 -0.00055
Cl14 0.00022 -0.00066 0.00119
Cl15 -0.00078 -0.00052 -0.00081
Cl16 0.00101 0.00064 -0.00069
Cl17 0.00107 -0.00134 0.00051
Cl18 0.00120 -0.00017 0.00088
Cl19 0.00025 -0.00107 0.00034
Cl20 0.00091 -0.00377 -0.00043
Cl21 0.00088 0.00020 0.00072
Cl22 -0.00106 -0.00025 0.00007
Cl23 0.00048 -0.00004 0.00018
Cl24 -0.00120 0.00040 -0.00033
Cl25 0.00300 0.00061 0.00379
Cl26 -0.09765 -0.00205 0.00091
Cl27 0.00032 0.00112 -0.00321
Cl28 0.00008 -0.00023 0.00010
Cl29 -0.00022 -0.00047 0.00052
Cl30 0.00121 0.00389 -0.00145
Cl31 0.00030 -0.00143 0.00046
Cl32 -0.00010 -0.00056 -0.00142
Cl33 0.00077 0.00012 -0.00009
Cl34 -0.00064 -0.00044 -0.00062
Cl35 -0.00126 -0.00048 -0.00149
Cl36 0.00149 -0.00030 -0.00154
Ca1 0.03169 -0.00071 0.00594
Ca2 -0.00118 -0.00022 -0.00029
Ca3 0.00030 -0.00115 0.00168
Ca4 -0.00189 0.00113 0.00079
Rb1 -0.00099 -0.00096 -0.00018
Rb2 -0.00073 0.00004 -0.00010
Rb3 -0.00048 -0.00098 0.00042
Rb4 -0.00121 0.00083 0.00030
Rb5 -0.00033 0.00046 0.00066
Rb6 -0.00050 0.00113 0.00078
Rb7 0.00130 -0.00014 -0.00114
Rb8 0.00052 -0.00054 -0.00030
Rb9 0.00174 -0.00018 -0.00052
Rb10 0.00069 0.00028 0.00105
Rb11 0.00011 0.00094 0.00063
Rb12 0.00209 -0.00073 0.00043
Sr1 -0.00012 0.00122 0.00299
Sr2 0.00051 0.00429 0.00028
Sr3 0.00032 0.00033 -0.00165
Sr4 0.03782 0.00184 -0.00840
Cd1 -0.00039 0.00098 0.00025
Cd2 -0.00227 -0.00032 0.00057
Cd3 -0.00139 0.00009 0.00057
Cd4 0.00103 -0.00315 0.00092

Cl26 moved by -0.01500 0.00000 0.00000; energy -133003.347423
Cl1 -0.00093 0.00058 -0.00103
Cl2 -0.00175 -0.00439 -0.00040
Cl3 -0.00079 0.00035 -0.00056
Cl4 0.00196 -0.00030 -0.00011
Cl5 0.00016 0.00034 -0.00138
Cl6 -0.00011 -0.00013 -0.00039
Cl7 -0.00442 0.00018 0.00544
Cl8 -0.01188 0.00104 0.00067
Cl9 0.00012 0.00092 -0.00508
Cl10 -0.00089 -0.00035 -0.00082
Cl11 0.00001 -0.00017 -0.00065
Cl12 -0.00249 0.00561 -0.00091
Cl13 -0.00014 -0.00018 -0.00053
Cl14 0.00022 -0.00065 0.00117
Cl15 -0.00059 0.00017 -0.00067
Cl16 0.00102 0.00067 -0.00076
Cl17 0.00114 -0.00063 0.00050
Cl18 0.00128 -0.00036 0.00102
Cl19 0.00019 -0.00048 0.00066
Cl20 -0.00313 0.00396 0.00054
Cl21 0.00098 0.00094 0.00031
Cl22 -0.00110 -0.00025 -0.00088
Cl23 0.00155 -0.00006 0.00018
Cl24 0.00177 0.00043 -0.00049
Cl25 -0.00241 -0.00003 -0.00280
Cl26 0.09532 0.00322 0.00199
Cl27 -0.00088 0.00101 0.00517
Cl28 0.00018 -0.00093 -0.00028
Cl29 -0.00028 -0.00107 0.00084
Cl30 -0.00086 -0.00367 -0.00126
Cl31 0.00016 -0.00177 0.00057
Cl32 -0.00013 -0.00056 -0.00143
Cl33 0.00072 -0.00079 0.00014
Cl34 -0.00065 -0.00046 -0.00064
Cl35 -0.00114 -0.00141 -0.00161
Cl36 0.00143 -0.00033 -0.00155
Ca1 -0.03298 0.00052 -0.00888
Ca2 -0.00036 -0.00014 0.00284
Ca3 0.00033 -0.00058 0.00180
Ca4 -0.00101 0.00113 -0.00229
Rb1 0.00134 -0.00097 0.00018
Rb2 -0.00072 0.00002 -0.00009
Rb3 0.00133 -0.00104 0.00035
Rb4 0.00012 0.00085 0.00041
Rb5 -0.00033 0.00049 0.00067
Rb6 0.00181 0.00113 0.00062
Rb7 -0.00222 -0.00080 -0.00072
Rb8 0.00050 -0.00056 -0.00031
Rb9 -0.00123 -0.00022 -0.00044
Rb10 -0.00147 0.00047 0.00084
Rb11 0.00009 0.00095 0.00068
Rb12 -0.00185 -0.00016 0.00070
Sr1 -0.00097 0.00073 -0.00105
Sr2 -0.00024 -0.00275 0.00018
Sr3 -0.00062 0.00030 0.00204
Sr4 -0.03141 -0.00484 0.00598
Cd1 -0.00039 0.00036 0.00027
Cd2 -0.00232 -0.00102 0.00061
Cd3 -0.00126 0.00093 0.00049
Cd4 0.00024 0.00473 0.00016

Cl26 moved by 0.00649 0.01352 0.00000; energy -133003.347903
Cl1 -0.00084 0.00093 -0.00068
Cl2 0.00430 0.00524 0.00186
Cl3 -0.00060 0.00080 -0.00113
Cl4 0.00196 -0.00036 -0.00078
Cl5 0.00113 0.00029 -0.00139
Cl6 0.00059 -0.00026 -0.00028
Cl7 0.00209 -0.00071 -0.00152
Cl8 0.00468 0.00007 0.00053
Cl9 0.00113 -0.00048 0.00156
Cl10 -0.00103 -0.00066 -0.00091
Cl11 0.00000 -0.00058 -0.00045
Cl12 -0.00225 0.00069 -0.00069
Cl13 -0.00028 0.00120 -0.00038
Cl14 0.00021 -0.00059 0.00121
Cl15 -0.00107 0.00025 -0.00061
Cl16 0.00100 0.00071 -0.00075
Cl17 0.00098 -0.00080 0.00050
Cl18 0.00115 0.00022 0.00067
Cl19 0.00019 -0.00094 0.00047
Cl20 -0.00201 -0.00072 0.00019
Cl21 0.00072 0.00044 0.00041
Cl22 -0.00107 -0.00031 -0.00018
Cl23 0.00078 -0.00011 0.00015
Cl24 -0.00042 -0.00059 0.00036
Cl25 0.00166 -0.00020 0.00216
Cl26 -0.04546 -0.01161 0.00361
Cl27 0.00004 0.00019 -0.00110
Cl28 0.00027 -0.00030 0.00021
Cl29 -0.00019 -0.00060 0.00056
Cl30 0.00217 0.00327 -0.00161
Cl31 0.00048 -0.00063 0.00041
Cl32 -0.00011 -0.00044 -0.00146
Cl33 0.00117 0.00058 -0.00009
Cl34 -0.00063 -0.00038 -0.00066
Cl35 -0.00114 -0.00033 -0.00146
Cl36 0.00149 -0.00017 -0.00149
Ca1 0.01300 0.00332 0.00156
Ca2 -0.00094 -0.00008 0.00069
Ca3 0.00024 -0.00115 0.00167
Ca4 -0.00166 0.00122 0.00000
Rb1 -0.00033 -0.00103 0.00020
Rb2 -0.00073 0.00004 -0.00009
Rb3 -0.00005 -0.00096 0.00003
Rb4 -0.00077 0.00075 0.00065
Rb5 -0.00034 0.00043 0.00068
Rb6 0.00022 0.00095 0.00037
Rb7 0.00077 0.00284 -0.00282
Rb8 0.00052 -0.00051 -0.00025
Rb9 0.00091 -0.00081 -0.00224
Rb10 0.00005 -0.00028 0.00234
Rb11 0.00012 0.00092 0.00059
Rb12 0.00095 0.00055 0.00047
Sr1 -0.00022 0.00147 0.00188
Sr2 0.00080 -0.00024 0.00031
Sr3 -0.00003 0.00074 -0.00073
Sr4 0.02000 0.00248 -0.00466
Cd1 -0.00034 0.00068 0.00025
Cd2 -0.00201 -0.00084 0.00045
Cd3 -0.00163 -0.00012 0.00060
Cd4 0.00035 -0.00349 0.00082

Cl26 moved by -0.00649 -0.01352 0.00000; energy -133003.347898
Cl1 -0.00099 0.00081 -0.00101
Cl2 -0.00327 -0.00369 -0.00071
Cl3 -0.00103 0.00054 -0.00042
Cl4 0.00198 -0.00025 -0.00036
Cl5 0.00055 0.00044 -0.00134
Cl6 0.00012 -0.00008 -0.00038
Cl7 -0.00216 0.00121 0.00278
Cl8 -0.00588 0.00095 0.00084
Cl9 0.00073 0.00175 -0.00195
Cl10 -0.00082 -0.00055 -0.00101
Cl11 0.00006 -0.00040 -0.00049
Cl12 0.00190 0.00004 0.00001
Cl13 -0.00020 -0.00118 -0.00071
Cl14 0.00023 -0.00071 0.00115
Cl15 -0.00030 -0.00060 -0.00088
Cl16 0.00103 0.00061 -0.00070
Cl17 0.00123 -0.00118 0.00051
Cl18 0.00133 -0.00076 0.00124
Cl19 0.00025 -0.00061 0.00054
Cl20 -0.00022 0.00096 -0.00008
Cl21 0.00115 0.00071 0.00063
Cl22 -0.00109 -0.00019 -0.00063
Cl23 0.00125 0.00002 0.00021
Cl24 0.00099 0.00141 -0.00114
Cl25 -0.00108 0.00077 -0.00122
Cl26 0.04277 0.01325 -0.00241
Cl27 -0.00058 0.00193 0.00309
Cl28 -0.00001 -0.00086 -0.00039
Cl29 -0.00030 -0.00094 0.00080
Cl30 -0.00177 -0.00306 -0.00111
Cl31 -0.00002 -0.00257 0.00062
Cl32 -0.00013 -0.00069 -0.00139
Cl33 0.00032 -0.00124 0.00014
Cl34 -0.00066 -0.00052 -0.00059
Cl35 -0.00127 -0.00156 -0.00164
Cl36 0.00142 -0.00046 -0.00159
Ca1 -0.01177 -0.00347 -0.00373
Ca2 -0.00060 -0.00029 0.00185
Ca3 0.00039 -0.00059 0.00182
Ca4 -0.00125 0.00104 -0.00152
Rb1 0.00068 -0.00092 -0.00020
Rb2 -0.00072 0.00001 -0.00011
Rb3 0.00091 -0.00107 0.00073
Rb4 -0.00033 0.00095 0.00005
Rb5 -0.00032 0.00053 0.00065
Rb6 0.00109 0.00133 0.00103
Rb7 -0.00172 -0.00399 0.00115
Rb8 0.00050 -0.00059 -0.00037
Rb9 -0.00040 0.00041 0.00130
Rb10 -0.00082 0.00103 -0.00042
Rb11 0.00009 0.00097 0.00071
Rb12 -0.00071 -0.00129 0.00076
Sr1 -0.00083 0.00048 0.00008
Sr2 -0.00054 0.00178 0.00016
Sr3 -0.00030 -0.00011 0.00113
Sr4 -0.01574 -0.00589 0.00281
Cd1 -0.00044 0.00066 0.00027
Cd2 -0.00259 -0.00050 0.00072
Cd3 -0.00101 0.00114 0.00045
Cd4 0.00093 0.00507 0.00027

Cl26 moved by 0.00461 0.00009 0.01427; energy -133003.347899
Cl1 -0.00082 0.00130 -0.00037
Cl2 0.00195 0.00366 0.00011
Cl3 -0.00107 0.00036 -0.00048
Cl4 0.00179 -0.00032 0.00047
Cl5 0.00109 0.00039 -0.00093
Cl6 0.00047 -0.00018 0.00017
Cl7 -0.00082 0.00027 -0.00092
Cl8 0.00314 0.00026 0.00087
Cl9 0.00384 0.00025 0.00557
Cl10 -0.00108 -0.00030 -0.00076
Cl11 0.00011 -0.00100 0.00001
Cl12 0.00092 -0.00202 -0.00122
Cl13 -0.00032 -0.00008 -0.00112
Cl14 0.00021 -0.00063 0.00143
Cl15 -0.00083 -0.00021 -0.00126
Cl16 0.00102 0.00065 0.00000
Cl17 0.00102 -0.00103 0.00041
Cl18 0.00125 -0.00052 0.00120
Cl19 0.00016 -0.00052 0.00085
Cl20 -0.00067 -0.00065 -0.00095
Cl21 0.00118 0.00001 0.00089
Cl22 -0.00090 -0.00025 0.00093
Cl23 0.00081 -0.00005 0.00079
Cl24 -0.00055 0.00104 0.00637
Cl25 0.00228 0.00057 0.00102
Cl26 -0.03089 0.00333 -0.02229
Cl27 -0.00221 0.00093 0.00281
Cl28 0.00030 -0.00003 0.00024
Cl29 -0.00031 -0.00097 0.00104
Cl30 0.00043 0.00079 -0.00216
Cl31 0.00030 -0.00152 0.00013
Cl32 -0.00009 -0.00063 -0.00119
Cl33 0.00078 -0.00017 -0.00069
Cl34 -0.00065 -0.00045 0.00017
Cl35 -0.00116 -0.00072 -0.00162
Cl36 0.00146 -0.00029 -0.00138
Ca1 0.02054 -0.00070 0.00768
Ca2 -0.00128 -0.00022 -0.00137
Ca3 0.00029 -0.00099 0.00116
Ca4 -0.00122 0.00111 -0.00227
Rb1 -0.00018 -0.00070 0.00028
Rb2 -0.00072 0.00001 -0.00066
Rb3 0.00011 -0.00135 0.00039
Rb4 -0.00080 0.00121 0.00032
Rb5 -0.00032 0.00051 0.00014
Rb6 0.00029 0.00091 0.00118
Rb7 -0.00029 -0.00236 0.00202
Rb8 0.00051 -0.00048 -0.00088
Rb9 0.00068 -0.00190 -0.00145
Rb10 -0.00001 0.00170 0.00018
Rb11 0.00010 0.00080 0.00002
Rb12 0.00071 -0.00061 0.00206
Sr1 0.00102 0.00099 0.00015
Sr2 0.00017 0.00189 0.00113
Sr3 -0.00144 0.00031 -0.00183
Sr4 0.00278 -0.00146 0.00189
Cd1 -0.00039 0.00079 -0.00034
Cd2 -0.00241 -0.00044 0.00024
Cd3 -0.00122 0.00041 0.00018
Cd4 0.00092 -0.00072 0.00160

Cl26 moved by -0.00461 -0.00009 -0.01427; energy -133003.347892
Cl1 -0.00101 0.00044 -0.00132
Cl2 -0.00083 -0.00205 0.00108
Cl3 -0.00056 0.00097 -0.00107
Cl4 0.00215 -0.00030 -0.00160
Cl5 0.00058 0.00034 -0.00180
Cl6 0.00023 -0.00016 -0.00082
Cl7 0.00077 0.00021 0.00217
Cl8 -0.00439 0.00076 0.00051
Cl9 -0.00209 0.00103 -0.00613
Cl10 -0.00077 -0.00091 -0.00116
Cl11 -0.00005 0.00003 -0.00095
Cl12 -0.00127 0.00277 0.00055
Cl13 -0.00017 0.00010 0.00003
Cl14 0.00023 -0.00067 0.00093
Cl15 -0.00054 -0.00014 -0.00023
Cl16 0.00101 0.00066 -0.00145
Cl17 0.00119 -0.00095 0.00060
Cl18 0.00123 -0.00002 0.00070
Cl19 0.00029 -0.00103 0.00016
Cl20 -0.00155 0.00089 0.00106
Cl21 0.00070 0.00113 0.00014
Cl22 -0.00126 -0.00024 -0.00174
Cl23 0.00122 -0.00004 -0.00043
Cl24 0.00110 -0.00018 -0.00690
Cl25 -0.00167 0.00001 -0.00007
Cl26 0.02950 -0.00175 0.02334
Cl27 0.00171 0.00121 -0.00086
Cl28 -0.00004 -0.00113 -0.00042
Cl29 -0.00019 -0.00057 0.00032
Cl30 -0.00007 -0.00062 -0.00056
Cl31 0.00017 -0.00168 0.00091
Cl32 -0.00015 -0.00049 -0.00166
Cl33 0.00071 -0.00049 0.00073
Cl34 -0.00064 -0.00045 -0.00143
Cl35 -0.00124 -0.00117 -0.00147
Cl36 0.00145 -0.00034 -0.00171
Ca1 -0.01980 0.00043 -0.00975
Ca2 -0.00025 -0.00015 0.00392
Ca3 0.00034 -0.00075 0.00232
Ca4 -0.00169 0.00115 0.00076
Rb1 0.00052 -0.00125 -0.00028
Rb2 -0.00074 0.00005 0.00046
Rb3 0.00074 -0.00068 0.00036
Rb4 -0.00030 0.00048 0.00037
Rb5 -0.00034 0.00044 0.00119
Rb6 0.00103 0.00137 0.00023
Rb7 -0.00066 0.00131 -0.00382
Rb8 0.00051 -0.00062 0.00026
Rb9 -0.00018 0.00152 0.00050
Rb10 -0.00077 -0.00096 0.00172
Rb11 0.00011 0.00108 0.00128
Rb12 -0.00048 -0.00024 -0.00090
Sr1 -0.00206 0.00096 0.00181
Sr2 0.00009 -0.00036 -0.00066
Sr3 0.00109 0.00032 0.00222
Sr4 0.00072 -0.00184 -0.00357
Cd1 -0.00040 0.00054 0.00085
Cd2 -0.00219 -0.00090 0.00094
Cd3 -0.00142 0.00060 0.00088
Cd4 0.00036 0.00231 -0.00052

Cl27 moved by 0.01500 0.00000 0.00000; energy -133003.347933
Cl1 -0.00042 0.00099 -0.00062
Cl2 0.00099 0.00086 0.00044
Cl3 -0.00082 0.00060 -0.00081
Cl4 0.00222 -0.00029 -0.00176
Cl5 0.00552 0.00034 -0.00366
Cl6 0.00032 -0.00017 -0.00008
Cl7 0.00025 0.00022 0.00057
Cl8 0.00365 0.00053 0.00288
Cl9 0.00593 0.00055 -0.00015
Cl10 -0.00095 -0.00055 -0.00099
Cl11 0.00051 -0.00059 -0.00025
Cl12 0.00027 0.00031 -0.00050
Cl13 -0.00023 0.00016 -0.00065
Cl14 0.00019 -0.00058 0.00124
Cl15 -0.00068 -0.00024 -0.00077
Cl16 0.00101 0.00071 -0.00069
Cl17 0.00103 -0.00090 0.00056
Cl18 0.00123 -0.00025 0.00094
Cl19 -0.00042 -0.00180 0.00003
Cl20 -0.00144 -0.00078 0.00061
Cl21 0.00092 0.00052 0.00053
Cl22 -0.00070 -0.00024 -0.00042
Cl23 0.00204 -0.00013 0.00352
Cl24 0.00028 0.00041 -0.00059
Cl25 0.00057 0.00033 0.00153
Cl26 -0.00064 0.00083 -0.00161
Cl27 -0.02565 0.00110 0.00073
Cl28 0.00012 -0.00053 -0.00008
Cl29 -0.00100 0.00039 0.00007
Cl30 -0.00021 0.00076 -0.00115
Cl31 0.00018 -0.00191 0.00026
Cl32 -0.00011 -0.00091 -0.00122
Cl33 0.00074 -0.00029 -0.00005
Cl34 -0.00062 -0.00053 -0.00060
Cl35 -0.00106 -0.00050 -0.00153
Cl36 0.00146 -0.00029 -0.00153
Ca1 -0.00191 -0.00005 -0.00016
Ca2 -0.00370 -0.00027 0.00024
Ca3 0.00036 -0.00137 0.00148
Ca4 0.00467 0.00111 -0.01288
Rb1 0.00007 -0.00085 -0.00009
Rb2 -0.00062 -0.00018 -0.00027
Rb3 -0.00079 0.00048 0.00030
Rb4 -0.00176 -0.00062 0.00043
Rb5 -0.00021 0.00067 0.00050
Rb6 0.00056 0.00098 0.00062
Rb7 -0.00045 -0.00062 -0.00074
Rb8 0.00040 -0.00032 -0.00019
Rb9 0.00279 0.00203 -0.00060
Rb10 0.00257 -0.00232 0.00106
Rb11 -0.00001 0.00077 0.00075
Rb12 0.00021 -0.00031 0.00073
Sr1 -0.00043 0.00099 0.00126
Sr2 0.00017 0.00121 0.00044
Sr3 -0.00008 0.00032 -0.00002
Sr4 0.00708 -0.00119 0.01097
Cd1 -0.00049 0.00118 0.00004
Cd2 -0.00229 -0.00067 0.00058
Cd3 -0.00133 0.00051 0.00055
Cd4 0.00071 0.00037 0.00077

Cl27 moved by -0.01500 0.00000 0.00000; energy -133003.347938
Cl1 -0.00141 0.00075 -0.00108
Cl2 0.00013 0.00075 0.00075
Cl3 -0.00081 0.00073 -0.00073
Cl4 0.00172 -0.00033 0.00064
Cl5 -0.00377 0.00038 0.00086
Cl6 0.00038 -0.00018 -0.00057
Cl7 -0.00031 0.00026 0.00070
Cl8 -0.00480 0.00050 -0.00144
Cl9 -0.00425 0.00072 -0.00027
Cl10 -0.00090 -0.00067 -0.00093
Cl11 -0.00045 -0.00038 -0.00069
Cl12 -0.00062 0.00045 -0.00018
Cl13 -0.00025 -0.00014 -0.00044
Cl14 0.00025 -0.00073 0.00112
Cl15 -0.00069 -0.00011 -0.00072
Cl16 0.00102 0.00060 -0.00076
Cl17 0.00118 -0.00107 0.00045
Cl18 0.00125 -0.00029 0.00096
Cl19 0.00086 0.00026 0.00098
Cl20 -0.00078 0.00102 -0.00051
Cl21 0.00095 0.00062 0.00050
Cl22 -0.00146 -0.00026 -0.00039
Cl23 0.00000 0.00004 -0.00320
Cl24 0.00029 0.00043 -0.00016
Cl25 0.00001 0.00024 -0.00061
Cl26 -0.00184 0.00072 0.00290
Cl27 0.02559 0.00103 0.00126
Cl28 0.00014 -0.00063 -0.00010
Cl29 0.00049 -0.00195 0.00130
Cl30 0.00057 -0.00059 -0.00157
Cl31 0.00029 -0.00128 0.00078
Cl32 -0.00013 -0.00021 -0.00163
Cl33 0.00075 -0.00037 0.00009
Cl34 -0.00066 -0.00036 -0.00065
Cl35 -0.00135 -0.00139 -0.00156
Cl36 0.00145 -0.00033 -0.00155
Ca1 0.00342 -0.00025 -0.00195
Ca2 0.00215 -0.00010 0.00232
Ca3 0.00028 -0.00036 0.00200
Ca4 -0.00772 0.00115 0.01133
Rb1 0.00028 -0.00110 0.00010
Rb2 -0.00084 0.00023 0.00008
Rb3 0.00165 -0.00251 0.00046
Rb4 0.00067 0.00231 0.00027
Rb5 -0.00045 0.00028 0.00083
Rb6 0.00076 0.00131 0.00078
Rb7 -0.00047 -0.00031 -0.00114
Rb8 0.00062 -0.00078 -0.00043
Rb9 -0.00235 -0.00256 -0.00033
Rb10 -0.00343 0.00322 0.00084
Rb11 0.00022 0.00111 0.00055
Rb12 0.00001 -0.00061 0.00039
Sr1 -0.00062 0.00096 0.00069
Sr2 0.00009 0.00032 0.00002
Sr3 -0.00026 0.00031 0.00042
Sr4 -0.00351 -0.00209 -0.01265
Cd1 -0.00029 0.00014 0.00048
Cd2 -0.00230 -0.00066 0.00059
Cd3 -0.00132 0.00050 0.00051
Cd4 0.00057 0.00122 0.00031

Cl27 moved by 0.00649 0.01352 0.00000; energy -133003.348005
Cl1 -0.00047 0.00108 -0.00052
Cl2 0.00089 0.00094 0.00032
Cl3 -0.00082 0.00065 -0.00073
Cl4 0.00206 -0.00047 -0.00100
Cl5 0.00268 -0.00063 -0.00229
Cl6 0.00035 -0.00024 -0.00021
Cl7 0.00010 0.00015 0.00062
Cl8 0.00151 -0.00036 0.00174
Cl9 0.00304 -0.00027 -0.00020
Cl10 -0.00092 -0.00057 -0.00103
Cl11 0.00001 -0.00043 -0.00060
Cl12 -0.00010 0.00045 -0.00029
Cl13 0.00016 0.00046 -0.00070
Cl14 0.00077 -0.00016 0.00126
Cl15 -0.00069 -0.00003 -0.00091
Cl16 0.00100 0.00095 -0.00096
Cl17 0.00088 -0.00013 0.00054
Cl18 0.00121 -0.00021 0.00096
Cl19 -0.00072 0.00127 0.00309
Cl20 -0.00202 0.00080 -0.00174
Cl21 0.00094 0.00057 0.00048
Cl22 -0.00093 -0.00033 -0.00039
Cl23 0.00144 -0.00123 0.00159
Cl24 0.00028 0.00036 -0.00046
Cl25 0.00045 0.00024 0.00111
Cl26 -0.00093 -0.00009 -0.00048
Cl27 -0.01103 -0.01365 0.00057
Cl28 0.00013 -0.00052 -0.00003
Cl29 0.00013 0.00226 -0.00272
Cl30 0.00042 0.00148 0.00021
Cl31 -0.00010 -0.00110 0.00066
Cl32 -0.00067 0.00001 -0.00156
Cl33 0.00072 -0.00012 0.00020
Cl34 -0.00070 -0.00019 -0.00032
Cl35 -0.00071 0.00020 -0.00148
Cl36 0.00149 -0.00024 -0.00153
Ca1 -0.00051 0.00026 -0.00071
Ca2 -0.00198 0.00020 0.00085
Ca3 0.00009 -0.00282 0.00164
Ca4 0.00124 0.00440 -0.00606
Rb1 0.00029 -0.00093 0.00017
Rb2 -0.00092 -0.00006 -0.00047
Rb3 0.00145 -0.00112 0.00040
Rb4 -0.00259 -0.00054 0.00046
Rb5 -0.00003 0.00056 0.00087
Rb6 0.00045 0.00103 0.00051
Rb7 -0.00055 -0.00054 -0.00073
Rb8 0.00072 -0.00048 -0.00046
Rb9 0.00313 0.00439 -0.00057
Rb10 -0.00166 0.00395 0.00074
Rb11 -0.00015 0.00085 0.00090
Rb12 0.00034 -0.00038 0.00039
Sr1 -0.00048 0.00110 0.00109
Sr2 0.00037 -0.00041 0.00053
Sr3 -0.00012 0.00041 0.00005
Sr4 0.00448 0.00098 0.00549
Cd1 -0.00016 -0.00079 0.00006
Cd2 -0.00235 -0.00075 0.00079
Cd3 -0.00135 0.00042 0.00030
Cd4 0.00045 -0.00066 0.00059

Cl27 moved by -0.00649 -0.01352 0.00000; energy -133003.347976
Cl1 -0.00137 0.00067 -0.00118
Cl2 0.00022 0.00068 0.00088
Cl3 -0.00081 0.00068 -0.00082
Cl4 0.00188 -0.00015 -0.00011
Cl5 -0.00103 0.00134 -0.00044
Cl6 0.00036 -0.00010 -0.00044
Cl7 -0.00016 0.00033 0.00065
Cl8 -0.00273 0.00137 -0.00037
Cl9 -0.00121 0.00155 -0.00022
Cl10 -0.00093 -0.00064 -0.00089
Cl11 0.00005 -0.00055 -0.00034
Cl12 -0.00024 0.00029 -0.00039
Cl13 -0.00064 -0.00045 -0.00039
Cl14 -0.00032 -0.00115 0.00110
Cl15 -0.00068 -0.00032 -0.00058
Cl16 0.00103 0.00037 -0.00050
Cl17 0.00133 -0.00185 0.00046
Cl18 0.00127 -0.00033 0.00094
Cl19 0.00118 -0.00283 -0.00212
Cl20 -0.00019 -0.00056 0.00187
Cl21 0.00093 0.00057 0.00055
Cl22 -0.00123 -0.00017 -0.00042
Cl23 0.00061 0.00115 -0.00122
Cl24 0.00030 0.00047 -0.00028
Cl25 0.00012 0.00034 -0.00019
Cl26 -0.00154 0.00165 0.00175
Cl27 0.01109 0.01625 0.00139
Cl28 0.00013 -0.00065 -0.00015
Cl29 -0.00062 -0.00376 0.00401
Cl30 -0.00005 -0.00129 -0.00289
Cl31 0.00057 -0.00209 0.00038
Cl32 0.00044 -0.00113 -0.00129
Cl33 0.00077 -0.00054 -0.00015
Cl34 -0.00059 -0.00071 -0.00094
Cl35 -0.00171 -0.00211 -0.00161
Cl36 0.00142 -0.00038 -0.00155
Ca1 0.00203 -0.00056 -0.00138
Ca2 0.00045 -0.00057 0.00170
Ca3 0.00055 0.00108 0.00186
Ca4 -0.00423 -0.00221 0.00473
Rb1 0.00006 -0.00103 -0.00017
Rb2 -0.00054 0.00011 0.00028
Rb3 -0.00060 -0.00093 0.00036
Rb4 0.00148 0.00224 0.00024
Rb5 -0.00062 0.00040 0.00046
Rb6 0.00087 0.00125 0.00089
Rb7 -0.00037 -0.00039 -0.00115
Rb8 0.00030 -0.00063 -0.00016
Rb9 -0.00294 -0.00520 -0.00035
Rb10 0.00078 -0.00311 0.00116
Rb11 0.00036 0.00104 0.00041
Rb12 -0.00012 -0.00054 0.00073
Sr1 -0.00056 0.00085 0.00086
Sr2 -0.00011 0.00194 -0.00007
Sr3 -0.00023 0.00022 0.00035
Sr4 -0.00085 -0.00434 -0.00735
Cd1 -0.00063 0.00213 0.00046
Cd2 -0.00224 -0.00058 0.00039
Cd3 -0.00129 0.00059 0.00075
Cd4 0.00084 0.00225 0.00048

Cl27 moved by 0.00461 0.00009 0.01427; energy -133003.347424
Cl1 -0.00070 0.00133 -0.00121
Cl2 0.00061 0.00018 0.00019
Cl3 -0.00081 0.00089 0.00001
Cl4 0.00070 -0.00038 0.00491
Cl5 -0.00221 0.00040 -0.00216
Cl6 0.00072 -0.00017 0.00103
Cl7 0.00008 0.00024 0.00186
Cl8 0.00441 0.00056 0.00095
Cl9 0.00228 0.00062 -0.00282
Cl10 -0.00089 -0.00084 -0.00022
Cl11 0.00027 -0.00114 -0.00078
Cl12 -0.00011 0.00078 -0.00061
Cl13 -0.00015 0.00012 -0.00069
Cl14 0.00023 -0.00060 0.00103
Cl15 -0.00079 -0.00032 0.00015
Cl16 0.00098 0.00045 0.00020
Cl17 0.00115 -0.00093 -0.00135
Cl18 0.00123 -0.00028 0.00154
Cl19 -0.00058 0.00406 0.00195
Cl20 -0.00022 -0.00377 0.00122
Cl21 0.00089 0.00031 0.00125
Cl22 -0.00101 -0.00025 0.00085
Cl23 0.00656 -0.00027 0.00564
Cl24 -0.00009 0.00041 0.00074
Cl25 0.00153 0.00051 0.00684
Cl26 -0.00507 0.00049 0.00307
Cl27 -0.00917 0.00060 -0.09686
Cl28 0.00010 -0.00032 0.00068
Cl29 -0.00106 -0.00540 0.00211
Cl30 0.00049 0.00392 -0.00052
Cl31 0.00007 -0.00168 -0.00008
Cl32 -0.00022 -0.00061 -0.00181
Cl33 0.00073 -0.00013 0.00110
Cl34 -0.00065 -0.00020 0.00060
Cl35 -0.00117 -0.00087 -0.00342
Cl36 0.00146 -0.00031 -0.00094
Ca1 0.00078 -0.00005 0.00018
Ca2 -0.00246 -0.00017 0.00236
Ca3 0.00038 0.00058 0.00259
Ca4 -0.00811 0.00115 0.03108
Rb1 -0.00025 -0.00048 -0.00092
Rb2 -0.00105 -0.00067 -0.00118
Rb3 -0.00003 -0.00048 0.00253
Rb4 -0.00087 0.00039 0.00231
Rb5 -0.00062 0.00115 -0.00038
Rb6 0.00018 0.00061 -0.00011
Rb7 -0.00018 0.00003 -0.00186
Rb8 0.00096 -0.00097 -0.00098
Rb9 0.00098 0.00064 0.00176
Rb10 0.00066 -0.00080 0.00354
Rb11 0.00050 0.00133 -0.00011
Rb12 0.00049 -0.00104 -0.00032
Sr1 -0.00069 0.00087 -0.00204
Sr2 0.00039 0.00223 0.00108
Sr3 0.00018 0.00037 -0.00296
Sr4 0.01240 -0.00029 0.03860
Cd1 -0.00037 -0.00097 0.00097
Cd2 -0.00227 -0.00039 -0.00088
Cd3 -0.00138 0.00029 -0.00106
Cd4 0.00078 -0.00077 0.00139

Cl27 moved by -0.00461 -0.00009 -0.01427; energy -133003.347403
Cl1 -0.00112 0.00041 -0.00047
Cl2 0.00051 0.00143 0.00099
Cl3 -0.00082 0.00044 -0.00155
Cl4 0.00326 -0.00024 -0.00611
Cl5 0.00386 0.00033 -0.00053
Cl6 -0.00002 -0.00018 -0.00168
Cl7 -0.00014 0.00024 -0.00060
Cl8 -0.00558 0.00046 0.00042
Cl9 -0.00040 0.00064 0.00240
Cl10 -0.00096 -0.00036 -0.00170
Cl11 -0.00021 0.00016 -0.00015
Cl12 -0.00023 -0.00004 -0.00008
Cl13 -0.00034 -0.00010 -0.00041
Cl14 0.00021 -0.00070 0.00134
Cl15 -0.00058 -0.00003 -0.00165
Cl16 0.00105 0.00086 -0.00164
Cl17 0.00106 -0.00104 0.00236
Cl18 0.00125 -0.00026 0.00037
Cl19 0.00103 -0.00564 -0.00094
Cl20 -0.00199 0.00396 -0.00111
Cl21 0.00098 0.00082 -0.00021
Cl22 -0.00116 -0.00025 -0.00164
Cl23 -0.00464 0.00019 -0.00543
Cl24 0.00066 0.00042 -0.00148
Cl25 -0.00093 0.00007 -0.00580
Cl26 0.00254 0.00106 -0.00179
Cl27 0.00704 0.00141 0.09816
Cl28 0.00016 -0.00083 -0.00085
Cl29 0.00057 0.00389 -0.00074
Cl30 -0.00013 -0.00371 -0.00220
Cl31 0.00040 -0.00151 0.00111
Cl32 -0.00001 -0.00052 -0.00103
Cl33 0.00076 -0.00053 -0.00106
Cl34 -0.00064 -0.00070 -0.00184
Cl35 -0.00123 -0.00102 0.00032
Cl36 0.00145 -0.00032 -0.00214
Ca1 0.00073 -0.00025 -0.00223
Ca2 0.00095 -0.00020 0.00015
Ca3 0.00025 -0.00232 0.00088
Ca4 0.00601 0.00111 -0.03472
Rb1 0.00059 -0.00146 0.00092
Rb2 -0.00040 0.00073 0.00097
Rb3 0.00089 -0.00156 -0.00176
Rb4 -0.00021 0.00132 -0.00160
Rb5 -0.00004 -0.00021 0.00170
Rb6 0.00113 0.00166 0.00151
Rb7 -0.00073 -0.00095 -0.00001
Rb8 0.00006 -0.00012 0.00035
Rb9 -0.00047 -0.00104 -0.00268
Rb10 -0.00144 0.00158 -0.00162
Rb11 -0.00029 0.00055 0.00140
Rb12 -0.00026 0.00011 0.00144
Sr1 -0.00036 0.00108 0.00400
Sr2 -0.00012 -0.00069 -0.00060
Sr3 -0.00051 0.00026 0.00333
Sr4 -0.00791 -0.00287 -0.03748
Cd1 -0.00041 0.00231 -0.00046
Cd2 -0.00233 -0.00095 0.00205
Cd3 -0.00127 0.00073 0.00211
Cd4 0.00050 0.00234 -0.00029

Cl28 moved by 0.01500 0.00000 0.00000; energy -133003.348039
Cl1 -0.00091 0.00090 -0.00087
Cl2 0.00056 0.00076 0.00063
Cl3 -0.00099 0.00070 -0.00083
Cl4 0.00233 -0.00008 -0.00070
Cl5 0.00085 0.00040 -0.00142
Cl6 0.00146 -0.00201 -0.00006
Cl7 0.00030 0.00014 0.00062
Cl8 -0.00055 0.00050 0.00063
Cl9 0.00092 0.00063 -0.00018
Cl10 0.00018 -0.00070 -0.00088
Cl11 -0.00020 -0.00058 -0.00045
Cl12 0.00014 0.00035 -0.00033
Cl13 -0.00034 0.00014 -0.00068
Cl14 0.00006 -0.00089 0.00097
Cl15 -0.00005 -0.00032 -0.00079
Cl16 0.00153 0.00075 -0.00064
Cl17 0.00109 -0.00100 0.00049
Cl18 0.00706 0.00422 0.00017
Cl19 0.00020 -0.00063 0.00056
Cl20 -0.00111 0.00002 0.00000
Cl21 0.00146 0.00058 0.00061
Cl22 -0.00162 0.00020 -0.00072
Cl23 0.00101 -0.00021 0.00036
Cl24 0.00206 0.00359 0.00029
Cl25 -0.00010 -0.00080 -0.00051
Cl26 -0.00129 0.00095 0.00082
Cl27 -0.00027 0.00107 0.00096
Cl28 -0.01190 -0.00308 0.00029
Cl29 0.00005 -0.00078 0.00067
Cl30 -0.00011 0.00017 -0.00138
Cl31 0.00023 -0.00167 0.00062
Cl32 -0.00002 -0.00053 -0.00134
Cl33 -0.00015 -0.00070 0.00054
Cl34 -0.00154 0.00040 0.00085
Cl35 -0.00120 -0.00094 -0.00157
Cl36 0.00563 -0.00447 -0.00235
Ca1 0.00053 -0.00015 -0.00107
Ca2 -0.00049 -0.00012 0.00139
Ca3 0.00007 -0.00086 0.00173
Ca4 -0.00172 0.00107 -0.00065
Rb1 0.00006 -0.00055 -0.00013
Rb2 -0.00066 0.00052 0.00001
Rb3 0.00040 -0.00102 0.00037
Rb4 -0.00055 0.00084 0.00041
Rb5 -0.00100 0.00037 -0.00075
Rb6 -0.00039 0.00114 0.00235
Rb7 -0.00036 -0.00106 -0.00083
Rb8 0.00046 -0.00086 -0.00039
Rb9 0.00028 -0.00019 -0.00047
Rb10 -0.00039 0.00037 0.00087
Rb11 0.00137 0.00088 0.00038
Rb12 0.00090 -0.00031 0.00021
Sr1 -0.00268 0.00090 0.00140
Sr2 -0.00009 0.00086 0.00020
Sr3 0.00209 -0.00069 0.00022
Sr4 0.00222 -0.00168 -0.00051
Cd1 -0.00007 0.00074 -0.00014
Cd2 -0.00574 -0.00060 0.00006
Cd3 0.00010 0.00259 0.00061
Cd4 0.00088 0.00072 0.00039

Cl28 moved by -0.01500 0.00000 0.00000; energy -133003.348035
Cl1 -0.00092 0.00085 -0.00082
Cl2 0.00056 0.00085 0.00056
Cl3 -0.00064 0.00063 -0.00072
Cl4 0.00161 -0.00054 -0.00044
Cl5 0.00082 0.00032 -0.00131
Cl6 -0.00075 0.00165 -0.00059
Cl7 -0.00036 0.00034 0.00065
Cl8 -0.00068 0.00052 0.00075
Cl9 0.00093 0.00064 -0.00024
Cl10 -0.00203 -0.00051 -0.00105
Cl11 0.00026 -0.00039 -0.00049
Cl12 -0.00049 0.00040 -0.00036
Cl13 -0.00016 -0.00012 -0.00041
Cl14 0.00038 -0.00041 0.00139
Cl15 -0.00133 -0.00002 -0.00070
Cl16 0.00050 0.00057 -0.00081
Cl17 0.00112 -0.00098 0.00052
Cl18 -0.00452 -0.00466 0.00172
Cl19 0.00025 -0.00093 0.00045
Cl20 -0.00110 0.00022 0.00011
Cl21 0.00041 0.00057 0.00042
Cl22 -0.00054 -0.00069 -0.00010
Cl23 0.00103 0.00011 0.00000
Cl24 -0.00150 -0.00280 -0.00105
Cl25 0.00068 0.00138 0.00146
Cl26 -0.00120 0.00059 0.00044
Cl27 -0.00026 0.00106 0.00101
Cl28 0.01230 0.00194 -0.00051
Cl29 -0.00055 -0.00075 0.00070
Cl30 0.00047 0.00001 -0.00133
Cl31 0.00024 -0.00152 0.00042
Cl32 -0.00021 -0.00060 -0.00151
Cl33 0.00165 0.00001 -0.00044
Cl34 0.00024 -0.00131 -0.00215
Cl35 -0.00120 -0.00095 -0.00153
Cl36 -0.00273 0.00392 -0.00072
Ca1 0.00098 -0.00014 -0.00102
Ca2 -0.00104 -0.00025 0.00115
Ca3 0.00056 -0.00088 0.00175
Ca4 -0.00119 0.00120 -0.00086
Rb1 0.00028 -0.00140 0.00014
Rb2 -0.00079 -0.00046 -0.00021
Rb3 0.00045 -0.00102 0.00039
Rb4 -0.00055 0.00085 0.00029
Rb5 0.00038 0.00059 0.00211
Rb6 0.00172 0.00114 -0.00095
Rb7 -0.00056 0.00014 -0.00104
Rb8 0.00056 -0.00023 -0.00023
Rb9 0.00023 -0.00019 -0.00046
Rb10 -0.00039 0.00037 0.00104
Rb11 -0.00125 0.00101 0.00104
Rb12 -0.00073 -0.00061 0.00084
Sr1 0.00163 0.00106 0.00056
Sr2 0.00035 0.00067 0.00027
Sr3 -0.00245 0.00151 0.00017
Sr4 0.00149 -0.00160 -0.00120
Cd1 -0.00071 0.00059 0.00067
Cd2 0.00114 -0.00075 0.00112
Cd3 -0.00278 -0.00187 0.00045
Cd4 0.00040 0.00086 0.00069

Cl28 moved by 0.00649 0.01352 0.00000; energy -133003.347430
Cl1 -0.00096 0.00160 -0.00107
Cl2 0.00064 0.00189 0.00021
Cl3 -0.00089 0.00101 -0.00093
Cl4 0.00228 -0.00008 -0.00121
Cl5 0.00112 0.00042 -0.00172
Cl6 -0.00241 0.00060 -0.00102
Cl7 0.00007 0.00050 0.00120
Cl8 -0.00078 0.00053 0.00091
Cl9 0.00088 0.00065 -0.00039
Cl10 -0.00040 -0.00284 -0.00092
Cl11 -0.00016 -0.00186 -0.00048
Cl12 -0.00004 -0.00003 -0.00026
Cl13 0.00021 0.00004 -0.00084
Cl14 -0.00044 -0.00087 0.00131
Cl15 -0.00028 -0.00028 -0.00155
Cl16 0.00104 0.00077 0.00009
Cl17 0.00107 -0.00102 0.00055
Cl18 0.01487 0.00498 -0.00041
Cl19 0.00012 0.00053 0.00081
Cl20 -0.00113 0.00075 0.00024
Cl21 0.00119 0.00798 0.00066
Cl22 -0.00077 0.00173 -0.00452
Cl23 0.00069 -0.00006 -0.00012
Cl24 0.00552 0.00459 0.00118
Cl25 -0.00111 0.00185 0.00414
Cl26 -0.00095 0.00098 0.00113
Cl27 -0.00022 0.00111 0.00120
Cl28 -0.00745 -0.09944 -0.00163
Cl29 -0.00011 -0.00120 0.00060
Cl30 0.00013 -0.00111 -0.00129
Cl31 -0.00019 -0.00181 0.00017
Cl32 0.00063 -0.00058 -0.00087
Cl33 -0.00030 0.00305 -0.00873
Cl34 0.00020 0.00312 0.01026
Cl35 -0.00116 -0.00098 -0.00158
Cl36 -0.00706 0.00208 -0.00052
Ca1 0.00059 -0.00048 -0.00159
Ca2 -0.00017 0.00007 0.00335
Ca3 0.00009 -0.00094 0.00144
Ca4 -0.00159 0.00076 -0.00026
Rb1 0.00094 -0.00250 0.00002
Rb2 -0.00028 -0.00127 -0.00009
Rb3 0.00044 -0.00135 0.00037
Rb4 -0.00054 0.00115 0.00035
Rb5 -0.00017 0.00248 0.00068
Rb6 0.00079 0.00302 0.00113
Rb7 -0.00095 -0.00241 -0.00095
Rb8 -0.00023 -0.00216 -0.00028
Rb9 0.00026 -0.00047 -0.00046
Rb10 -0.00040 0.00072 0.00092
Rb11 -0.00005 0.00322 0.00104
Rb12 0.00011 0.00186 -0.00039
Sr1 -0.00178 0.00064 0.00141
Sr2 0.00007 0.00073 0.00047
Sr3 0.00005 0.02468 -0.00037
Sr4 0.00168 -0.00157 -0.00263
Cd1 0.00042 0.00105 -0.00264
Cd2 -0.00369 -0.00141 0.00044
Cd3 0.00044 0.04413 0.00047
Cd4 0.00012 0.00143 0.00293

Cl28 moved by -0.00649 -0.01352 0.00000; energy -133003.347451
Cl1 -0.00086 0.00014 -0.00062
Cl2 0.00048 -0.00028 0.00098
Cl3 -0.00075 0.00024 -0.00062
Cl4 0.00166 -0.00053 0.00006
Cl5 0.00055 0.00031 -0.00101
Cl6 0.00312 -0.00092 0.00037
Cl7 -0.00014 -0.00001 0.00006
Cl8 -0.00044 0.00049 0.00046
Cl9 0.00096 0.00062 -0.00003
Cl10 -0.00145 0.00162 -0.00100
Cl11 0.00022 0.00088 -0.00046
Cl12 -0.00031 0.00077 -0.00043
Cl13 -0.00070 -0.00003 -0.00025
Cl14 0.00088 -0.00044 0.00105
Cl15 -0.00109 -0.00007 0.00004
Cl16 0.00099 0.00053 -0.00153
Cl17 0.00114 -0.00096 0.00046
Cl18 -0.01211 -0.00541 0.00227
Cl19 0.00032 -0.00208 0.00019
Cl20 -0.00108 -0.00051 -0.00013
Cl21 0.00068 -0.00691 0.00037
Cl22 -0.00139 -0.00223 0.00376
Cl23 0.00134 -0.00003 0.00048
Cl24 -0.00505 -0.00384 -0.00196
Cl25 0.00170 -0.00126 -0.00321
Cl26 -0.00153 0.00057 0.00013
Cl27 -0.00031 0.00102 0.00077
Cl28 0.00752 0.09674 0.00140
Cl29 -0.00038 -0.00033 0.00076
Cl30 0.00023 0.00130 -0.00142
Cl31 0.00066 -0.00138 0.00087
Cl32 -0.00086 -0.00055 -0.00198
Cl33 0.00177 -0.00368 0.00865
Cl34 -0.00148 -0.00398 -0.01135
Cl35 -0.00125 -0.00091 -0.00151
Cl36 0.00991 -0.00273 -0.00256
Ca1 0.00093 0.00018 -0.00050
Ca2 -0.00137 -0.00044 -0.00081
Ca3 0.00054 -0.00080 0.00204
Ca4 -0.00132 0.00149 -0.00124
Rb1 -0.00060 0.00056 -0.00001
Rb2 -0.00118 0.00132 -0.00011
Rb3 0.00041 -0.00068 0.00039
Rb4 -0.00055 0.00055 0.00035
Rb5 -0.00045 -0.00152 0.00068
Rb6 0.00056 -0.00074 0.00025
Rb7 0.00004 0.00148 -0.00092
Rb8 0.00126 0.00106 -0.00034
Rb9 0.00025 0.00009 -0.00047
Rb10 -0.00038 0.00003 0.00099
Rb11 0.00023 -0.00135 0.00029
Rb12 0.00009 -0.00278 0.00148
Sr1 0.00076 0.00131 0.00054
Sr2 0.00019 0.00080 0.00000
Sr3 -0.00020 -0.02602 0.00080
Sr4 0.00203 -0.00171 0.00092
Cd1 -0.00120 0.00029 0.00315
Cd2 -0.00094 0.00011 0.00073
Cd3 -0.00320 -0.03957 0.00061
Cd4 0.00116 0.00016 -0.00184

Cl28 moved by 0.00461 0.00009 0.01427; energy -133003.348037
Cl1 -0.00088 0.00073 -0.00055
Cl2 0.00053 0.00046 0.00106
Cl3 -0.00081 0.00072 -0.00149
Cl4 0.00186 -0.00043 -0.00092
Cl5 0.00071 0.00032 -0.00103
Cl6 0.00117 -0.00129 -0.00096
Cl7 -0.00006 0.00026 0.00037
Cl8 -0.00070 0.00055 0.00105
Cl9 0.00094 0.00056 0.00057
Cl10 -0.00066 -0.00058 -0.00161
Cl11 -0.00002 -0.00061 0.00017
Cl12 0.00003 0.00039 0.00008
Cl13 -0.00060 -0.00009 -0.00029
Cl14 -0.00022 -0.00051 0.00151
Cl15 -0.00027 -0.00045 -0.00123
Cl16 0.00126 0.00082 -0.00117
Cl17 0.00108 -0.00095 0.00134
Cl18 0.00188 0.00049 -0.00057
Cl19 0.00015 -0.00026 0.00092
Cl20 -0.00109 0.00025 0.00034
Cl21 0.00099 0.00046 0.00014
Cl22 -0.00144 -0.00214 0.00034
Cl23 0.00119 -0.00026 0.00048
Cl24 0.00171 0.00245 -0.00103
Cl25 -0.00040 0.00239 0.00115
Cl26 -0.00107 0.00106 0.00096
Cl27 -0.00025 0.00112 0.00174
Cl28 -0.00314 -0.00373 -0.01157
Cl29 -0.00019 -0.00077 0.00108
Cl30 -0.00002 0.00012 -0.00068
Cl31 0.00051 -0.00169 0.00107
Cl32 0.00033 -0.00050 -0.00093
Cl33 0.00080 -0.00388 0.00347
Cl34 -0.00002 0.00406 0.00451
Cl35 -0.00123 -0.00097 -0.00067
Cl36 0.00189 -0.00094 -0.00299
Ca1 0.00062 -0.00015 -0.00165
Ca2 -0.00089 0.00021 -0.00004
Ca3 0.00026 -0.00097 0.00117
Ca4 -0.00153 0.00108 -0.00130
Rb1 0.00000 -0.00082 0.00036
Rb2 -0.00062 0.00011 0.00015
Rb3 0.00037 -0.00101 -0.00020
Rb4 -0.00042 0.00087 -0.00028
Rb5 -0.00196 0.00046 0.00012
Rb6 0.00190 0.00126 0.00084
Rb7 -0.00027 -0.00054 -0.00067
Rb8 0.00038 -0.00073 -0.00007
Rb9 0.00033 -0.00020 -0.00096
Rb10 -0.00050 0.00036 0.00028
Rb11 0.00025 0.00081 0.00221
Rb12 -0.00005 -0.00046 0.00117
Sr1 -0.00164 0.00101 0.00247
Sr2 -0.00003 0.00093 -0.00043
Sr3 0.00060 -0.00007 0.00311
Sr4 0.00186 -0.00214 -0.00214
Cd1 -0.00003 0.00047 -0.00187
Cd2 -0.00280 -0.00069 0.00158
Cd3 -0.00080 0.00200 0.00275
Cd4 0.00099 0.00104 -0.00128

Cl28 moved by -0.00461 -0.00009 -0.01427; energy -133003.348038
Cl1 -0.00095 0.00102 -0.00114
Cl2 0.00059 0.00115 0.00013
Cl3 -0.00082 0.00062 -0.00006
Cl4 0.00208 -0.00018 -0.00023
Cl5 0.00096 0.00041 -0.00171
Cl6 -0.00047 0.00094 0.00030
Cl7 0.00000 0.00022 0.00090
Cl8 -0.00053 0.00047 0.00032
Cl9 0.00090 0.00071 -0.00099
Cl10 -0.00120 -0.00062 -0.00031
Cl11 0.00008 -0.00036 -0.00111
Cl12 -0.00038 0.00036 -0.00077
Cl13 0.00011 0.00011 -0.00080
Cl14 0.00066 -0.00080 0.00085
Cl15 -0.00111 0.00011 -0.00025
Cl16 0.00077 0.00050 -0.00030
Cl17 0.00112 -0.00102 -0.00033
Cl18 0.00054 -0.00105 0.00247
Cl19 0.00029 -0.00129 0.00009
Cl20 -0.00112 -0.00002 -0.00023
Cl21 0.00088 0.00069 0.00090
Cl22 -0.00072 0.00162 -0.00114
Cl23 0.00084 0.00017 -0.00012
Cl24 -0.00115 -0.00163 0.00029
Cl25 0.00099 -0.00183 -0.00021
Cl26 -0.00141 0.00049 0.00030
Cl27 -0.00028 0.00101 0.00023
Cl28 0.00357 0.00261 0.01148
Cl29 -0.00031 -0.00076 0.00028
Cl30 0.00038 0.00006 -0.00204
Cl31 -0.00004 -0.00150 -0.00004
Cl32 -0.00057 -0.00063 -0.00193
Cl33 0.00070 0.00328 -0.00343
Cl34 -0.00126 -0.00486 -0.00572
Cl35 -0.00118 -0.00092 -0.00242
Cl36 0.00108 0.00029 -0.00010
Ca1 0.00089 -0.00014 -0.00044
Ca2 -0.00065 -0.00058 0.00258
Ca3 0.00037 -0.00077 0.00232
Ca4 -0.00138 0.00118 -0.00021
Rb1 0.00035 -0.00113 -0.00036
Rb2 -0.00083 -0.00006 -0.00034
Rb3 0.00048 -0.00102 0.00096
Rb4 -0.00067 0.00083 0.00098
Rb5 0.00134 0.00050 0.00126
Rb6 -0.00058 0.00102 0.00055
Rb7 -0.00065 -0.00039 -0.00121
Rb8 0.00064 -0.00037 -0.00055
Rb9 0.00019 -0.00018 0.00002
Rb10 -0.00028 0.00038 0.00163
Rb11 -0.00009 0.00107 -0.00086
Rb12 0.00015 -0.00046 -0.00022
Sr1 0.00059 0.00094 -0.00052
Sr2 0.00029 0.00060 0.00090
Sr3 -0.00095 0.00089 -0.00273
Sr4 0.00184 -0.00113 0.00042
Cd1 -0.00075 0.00087 0.00239
Cd2 -0.00179 -0.00066 -0.00040
Cd3 -0.00186 -0.00129 -0.00172
Cd4 0.00029 0.00054 0.00236

Cl29 moved by 0.01500 0.00000 0.00000; energy -133003.348013
Cl1 -0.00068 0.00097 -0.00094
Cl2 0.00055 0.00089 0.00064
Cl3 -0.00083 0.00056 -0.00082
Cl4 0.00136 -0.00145 -0.00165
Cl5 0.00290 -0.00250 -0.00090
Cl6 0.00029 0.00007 -0.00008
Cl7 -0.00003 0.00024 0.00062
Cl8 -0.00059 0.00025 0.00097
Cl9 0.00141 0.00089 -0.00034
Cl10 -0.00123 -0.00052 -0.00093
Cl11 0.00127 -0.00053 -0.00048
Cl12 0.00008 0.00036 -0.00034
Cl13 -0.00019 0.00004 -0.00047
Cl14 0.00355 0.00316 0.00063
Cl15 -0.00069 -0.00017 -0.00075
Cl16 0.00026 0.00019 -0.00019
Cl17 0.00163 -0.00083 0.00059
Cl18 0.00129 -0.00033 0.00104
Cl19 0.00052 -0.00080 0.00058
Cl20 -0.00113 0.00013 0.00004
Cl21 0.00094 0.00050 0.00056
Cl22 -0.00064 -0.00041 -0.00046
Cl23 0.00381 0.00383 0.00077
Cl24 0.00033 0.00040 -0.00045
Cl25 0.00029 0.00028 0.00049
Cl26 -0.00121 0.00082 0.00056
Cl27 -0.00101 0.00185 0.00036
Cl28 0.00043 -0.00057 -0.00012
Cl29 -0.01501 -0.00252 0.00106
Cl30 -0.00002 0.00004 -0.00132
Cl31 0.00007 -0.00186 0.00026
Cl32 0.00239 -0.00372 -0.00181
Cl33 0.00074 -0.00034 -0.00001
Cl34 -0.00010 -0.00061 -0.00062
Cl35 -0.00204 -0.00025 -0.00072
Cl36 0.00139 -0.00015 -0.00169
Ca1 0.00041 -0.00018 -0.00096
Ca2 -0.00352 -0.00023 0.00169
Ca3 0.00399 -0.00049 0.00187
Ca4 0.00254 0.00113 -0.00085
Rb1 0.00020 -0.00099 0.00000
Rb2 -0.00062 -0.00059 -0.00006
Rb3 0.00048 -0.00049 0.00040
Rb4 -0.00049 0.00080 -0.00046
Rb5 0.00011 0.00060 0.00000
Rb6 0.00066 0.00113 0.00062
Rb7 -0.00048 -0.00046 -0.00095
Rb8 0.00040 -0.00010 -0.00037
Rb9 0.00020 -0.00058 -0.00048
Rb10 0.00087 0.00023 0.00074
Rb11 -0.00043 0.00091 0.00212
Rb12 0.00012 -0.00047 0.00063
Sr1 -0.00012 0.00091 0.00127
Sr2 -0.00015 0.00076 0.00018
Sr3 -0.00049 0.00035 0.00021
Sr4 0.00224 -0.00157 -0.00069
Cd1 -0.00339 0.00074 -0.00010
Cd2 -0.00206 -0.00072 0.00036
Cd3 -0.00153 0.00055 0.00048
Cd4 0.00097 0.00084 0.00024

Cl29 moved by -0.01500 0.00000 0.00000; energy -133003.348020
Cl1 -0.00115 0.00075 -0.00075
Cl2 0.00057 0.00072 0.00055
Cl3 -0.00080 0.00078 -0.00073
Cl4 0.00257 0.00084 0.00053
Cl5 -0.00121 0.00318 -0.00182
Cl6 0.00042 -0.00042 -0.00058
Cl7 -0.00003 0.00024 0.00064
Cl8 -0.00063 0.00077 0.00040
Cl9 0.00043 0.00037 -0.00008
Cl10 -0.00062 -0.00069 -0.00099
Cl11 -0.00121 -0.00044 -0.00046
Cl12 -0.00043 0.00038 -0.00035
Cl13 -0.00030 -0.00002 -0.00062
Cl14 -0.00307 -0.00439 0.00172
Cl15 -0.00069 -0.00017 -0.00074
Cl16 0.00177 0.00111 -0.00124
Cl17 0.00057 -0.00114 0.00042
Cl18 0.00119 -0.00021 0.00086
Cl19 -0.00008 -0.00073 0.00042
Cl20 -0.00109 0.00010 0.00007
Cl21 0.00093 0.00064 0.00047
Cl22 -0.00153 -0.00009 -0.00035
Cl23 -0.00181 -0.00399 -0.00043
Cl24 0.00024 0.00044 -0.00030
Cl25 0.00029 0.00030 0.00045
Cl26 -0.00127 0.00073 0.00071
Cl27 0.00049 0.00030 0.00160
Cl28 -0.00017 -0.00059 -0.00006
Cl29 0.01460 0.00101 0.00024
Cl30 0.00038 0.00015 -0.00140
Cl31 0.00040 -0.00133 0.00078
Cl32 -0.00264 0.00265 -0.00103
Cl33 0.00075 -0.00032 0.00005
Cl34 -0.00119 -0.00028 -0.00064
Cl35 -0.00037 -0.00166 -0.00239
Cl36 0.00152 -0.00047 -0.00140
Ca1 0.00110 -0.00011 -0.00113
Ca2 0.00199 -0.00012 0.00085
Ca3 -0.00336 -0.00144 0.00161
Ca4 -0.00545 0.00130 -0.00066
Rb1 0.00015 -0.00096 0.00001
Rb2 -0.00083 0.00065 -0.00014
Rb3 0.00037 -0.00154 0.00036
Rb4 -0.00052 0.00089 0.00123
Rb5 -0.00085 0.00036 0.00126
Rb6 0.00066 0.00115 0.00078
Rb7 -0.00044 -0.00047 -0.00093
Rb8 0.00062 -0.00100 -0.00025
Rb9 0.00031 0.00020 -0.00046
Rb10 -0.00177 0.00052 0.00129
Rb11 0.00068 0.00097 -0.00085
Rb12 0.00011 -0.00045 0.00049
Sr1 -0.00093 0.00104 0.00068
Sr2 0.00042 0.00077 0.00028
Sr3 0.00015 0.00029 0.00019
Sr4 0.00147 -0.00171 -0.00102
Cd1 0.00261 0.00058 0.00062
Cd2 -0.00253 -0.00062 0.00081
Cd3 -0.00111 0.00046 0.00058
Cd4 0.00030 0.00074 0.00085

Cl29 moved by 0.00649 0.01352 0.00000; energy -133003.347507
Cl1 -0.00070 0.00689 -0.00081
Cl2 0.00047 0.00175 0.00085
Cl3 -0.00077 0.00142 -0.00060
Cl4 0.00046 0.00190 0.00393
Cl5 -0.00267 0.00135 -0.00195
Cl6 0.00063 -0.00004 0.00013
Cl7 0.00000 0.00032 0.00086
Cl8 -0.00095 0.00039 0.00047
Cl9 0.00123 0.00087 -0.00065
Cl10 -0.00100 -0.00167 -0.00100
Cl11 0.00059 -0.00213 -0.00045
Cl12 -0.00007 0.00005 -0.00037
Cl13 0.00013 0.00006 -0.00016
Cl14 0.00756 0.00344 0.00028
Cl15 -0.00067 -0.00021 -0.00075
Cl16 0.00016 0.00272 -0.00546
Cl17 0.00133 -0.00078 0.00103
Cl18 0.00088 -0.00033 0.00072
Cl19 0.00039 0.00515 0.00067
Cl20 -0.00120 0.00068 -0.00014
Cl21 0.00096 0.00137 0.00022
Cl22 -0.00103 -0.00017 -0.00003
Cl23 0.00757 0.00453 0.00125
Cl24 0.00011 0.00038 -0.00015
Cl25 0.00024 0.00025 0.00028
Cl26 -0.00096 0.00083 0.00033
Cl27 0.00047 0.00390 -0.00401
Cl28 0.00025 -0.00101 -0.00010
Cl29 -0.00825 -0.08703 -0.00070
Cl30 0.00004 -0.00087 -0.00126
Cl31 -0.00025 -0.00179 0.00066
Cl32 -0.00431 0.00037 -0.00118
Cl33 0.00072 -0.00031 0.00010
Cl34 -0.00036 -0.00041 -0.00122
Cl35 -0.00070 0.00160 0.00423
Cl36 0.00191 -0.00022 -0.00184
Ca1 0.00063 -0.00043 -0.00072
Ca2 -0.00205 -0.00109 0.00163
Ca3 0.00195 0.03029 0.00266
Ca4 0.00007 0.02349 -0.00113
Rb1 0.00016 -0.00121 0.00004
Rb2 -0.00130 -0.00165 -0.00007
Rb3 0.00102 -0.00206 0.00036
Rb4 -0.00055 0.00308 0.00020
Rb5 -0.00002 0.00267 0.00029
Rb6 0.00065 0.00139 0.00067
Rb7 -0.00044 -0.00075 -0.00096
Rb8 0.00135 -0.00183 -0.00028
Rb9 -0.00064 -0.00176 -0.00051
Rb10 -0.00005 0.00268 0.00082
Rb11 0.00000 0.00291 0.00136
Rb12 0.00013 -0.00021 0.00057
Sr1 -0.00077 0.00110 -0.00076
Sr2 -0.00006 0.00064 -0.00002
Sr3 -0.00034 0.00017 -0.00018
Sr4 0.00249 -0.00132 0.00108
Cd1 -0.00173 -0.00034 0.00015
Cd2 -0.00252 -0.00030 0.00254
Cd3 -0.00143 0.00034 0.00075
Cd4 0.00125 0.00089 -0.00165

Cl29 moved by -0.00649 -0.01352 0.00000; energy -133003.347533
Cl1 -0.00113 -0.00507 -0.00087
Cl2 0.00065 -0.00013 0.00034
Cl3 -0.00086 -0.00009 -0.00095
Cl4 0.00351 -0.00251 -0.00510
Cl5 0.00434 -0.00059 -0.00078
Cl6 0.00007 -0.00030 -0.00078
Cl7 -0.00007 0.00016 0.00041
Cl8 -0.00027 0.00063 0.00090
Cl9 0.00061 0.00040 0.00024
Cl10 -0.00085 0.00045 -0.00092
Cl11 -0.00053 0.00115 -0.00048
Cl12 -0.00027 0.00070 -0.00032
Cl13 -0.00061 -0.00005 -0.00093
Cl14 -0.00699 -0.00467 0.00206
Cl15 -0.00071 -0.00014 -0.00074
Cl16 0.00185 -0.00141 0.00396
Cl17 0.00088 -0.00121 -0.00001
Cl18 0.00160 -0.00021 0.00118
Cl19 0.00005 -0.00677 0.00033
Cl20 -0.00101 -0.00045 0.00026
Cl21 0.00091 -0.00022 0.00081
Cl22 -0.00114 -0.00032 -0.00078
Cl23 -0.00566 -0.00471 -0.00092
Cl24 0.00047 0.00046 -0.00059
Cl25 0.00034 0.00033 0.00067
Cl26 -0.00153 0.00072 0.00094
Cl27 -0.00100 -0.00178 0.00604
Cl28 0.00001 -0.00015 -0.00008
Cl29 0.00772 0.08514 0.00196
Cl30 0.00032 0.00105 -0.00146
Cl31 0.00072 -0.00141 0.00037
Cl32 0.00408 -0.00153 -0.00168
Cl33 0.00077 -0.00035 -0.00006
Cl34 -0.00093 -0.00049 -0.00005
Cl35 -0.00171 -0.00348 -0.00726
Cl36 0.00100 -0.00041 -0.00125
Ca1 0.00088 0.00013 -0.00137
Ca2 0.00054 0.00069 0.00091
Ca3 -0.00143 -0.02957 0.00090
Ca4 -0.00283 -0.02329 -0.00036
Rb1 0.00019 -0.00074 -0.00003
Rb2 -0.00016 0.00170 -0.00012
Rb3 -0.00017 0.00003 0.00039
Rb4 -0.00051 -0.00138 0.00053
Rb5 -0.00067 -0.00172 0.00101
Rb6 0.00067 0.00089 0.00073
Rb7 -0.00047 -0.00018 -0.00091
Rb8 -0.00033 0.00073 -0.00033
Rb9 0.00115 0.00138 -0.00044
Rb10 -0.00077 -0.00194 0.00113
Rb11 0.00024 -0.00101 -0.00009
Rb12 0.00010 -0.00071 0.00055
Sr1 -0.00027 0.00084 0.00272
Sr2 0.00032 0.00089 0.00048
Sr3 0.00000 0.00046 0.00058
Sr4 0.00122 -0.00196 -0.00280
Cd1 0.00092 0.00171 0.00036
Cd2 -0.00207 -0.00103 -0.00136
Cd3 -0.00122 0.00068 0.00031
Cd4 0.00004 0.00070 0.00273

Cl29 moved by 0.00461 0.00009 0.01427; energy -133003.348028
Cl1 -0.00077 0.00101 -0.00139
Cl2 0.00050 0.00116 0.00099
Cl3 -0.00079 0.00092 -0.00048
Cl4 0.00106 0.00274 0.00091
Cl5 0.00205 -0.00114 -0.00206
Cl6 0.00056 0.00016 0.00002
Cl7 -0.00003 0.00030 0.00142
Cl8 -0.00037 0.00020 0.00106
Cl9 0.00084 0.00048 -0.00061
Cl10 -0.00101 -0.00066 -0.00024
Cl11 0.00042 -0.00047 -0.00124
Cl12 -0.00010 0.00038 0.00007
Cl13 0.00002 0.00008 -0.00007
Cl14 0.00053 -0.00006 -0.00005
Cl15 -0.00074 -0.00020 0.00008
Cl16 0.00107 -0.00238 0.00108
Cl17 0.00142 -0.00075 0.00006
Cl18 0.00156 -0.00037 0.00136
Cl19 0.00025 -0.00078 0.00003
Cl20 -0.00105 -0.00006 0.00037
Cl21 0.00091 0.00030 0.00092
Cl22 -0.00114 -0.00016 -0.00081
Cl23 0.00282 0.00203 -0.00066
Cl24 0.00016 0.00045 0.00003
Cl25 0.00031 0.00024 0.00124
Cl26 -0.00138 0.00074 0.00101
Cl27 -0.00108 -0.00197 0.00240
Cl28 0.00021 -0.00066 0.00031
Cl29 -0.00439 -0.00344 -0.01312
Cl30 0.00012 0.00012 -0.00071
Cl31 -0.00008 -0.00148 0.00085
Cl32 0.00014 -0.00114 -0.00257
Cl33 0.00073 -0.00029 0.00096
Cl34 -0.00033 -0.00070 -0.00110
Cl35 -0.00084 0.00282 0.00121
Cl36 0.00111 -0.00043 -0.00127
Ca1 0.00061 -0.00015 -0.00166
Ca2 -0.00207 -0.00018 0.00272
Ca3 0.00152 0.00041 0.00602
Ca4 -0.00028 0.00107 0.00374
Rb1 0.00020 -0.00095 -0.00047
Rb2 -0.00064 -0.00016 0.00016
Rb3 0.00048 -0.00086 0.00061
Rb4 -0.00128 0.00094 0.00085
Rb5 -0.00086 0.00053 0.00110
Rb6 0.00053 0.00112 0.00003
Rb7 -0.00049 -0.00047 -0.00149
Rb8 0.00045 -0.00047 0.00004
Rb9 0.00022 -0.00033 -0.00016
Rb10 -0.00021 0.00031 0.00259
Rb11 0.00134 0.00108 0.00092
Rb12 0.00022 -0.00046 -0.00004
Sr1 -0.00058 0.00046 -0.00055
Sr2 0.00009 0.00069 -0.00042
Sr3 -0.00029 0.00029 -0.00042
Sr4 0.00174 -0.00130 -0.00239
Cd1 -0.00087 0.00064 0.00133
Cd2 -0.00206 -0.00031 -0.00105
Cd3 -0.00137 0.00059 -0.00007
Cd4 0.00096 0.00052 -0.00136

Cl29 moved by -0.00461 -0.00009 -0.01427; energy -133003.348011
Cl1 -0.00106 0.00071 -0.00030
Cl2 0.00062 0.00045 0.00020
Cl3 -0.00084 0.00041 -0.00107
Cl4 0.00291 -0.00340 -0.00206
Cl5 -0.00038 0.00186 -0.00068
Cl6 0.00014 -0.00051 -0.00067
Cl7 -0.00003 0.00018 -0.00016
Cl8 -0.00085 0.00082 0.00031
Cl9 0.00100 0.00079 0.00019
Cl10 -0.00085 -0.00055 -0.00168
Cl11 -0.00036 -0.00050 0.00030
Cl12 -0.00024 0.00036 -0.00075
Cl13 -0.00051 -0.00006 -0.00102
Cl14 -0.00011 -0.00126 0.00242
Cl15 -0.00063 -0.00014 -0.00157
Cl16 0.00096 0.00374 -0.00255
Cl17 0.00079 -0.00122 0.00094
Cl18 0.00092 -0.00017 0.00054
Cl19 0.00019 -0.00076 0.00098
Cl20 -0.00116 0.00030 -0.00026
Cl21 0.00096 0.00084 0.00011
Cl22 -0.00102 -0.00034 0.00001
Cl23 -0.00078 -0.00212 0.00103
Cl24 0.00041 0.00038 -0.00077
Cl25 0.00026 0.00034 -0.00029
Cl26 -0.00110 0.00081 0.00025
Cl27 0.00054 0.00406 -0.00042
Cl28 0.00005 -0.00050 -0.00049
Cl29 0.00395 0.00192 0.01450
Cl30 0.00024 0.00007 -0.00200
Cl31 0.00055 -0.00172 0.00018
Cl32 -0.00035 0.00000 -0.00028
Cl33 0.00076 -0.00037 -0.00091
Cl34 -0.00096 -0.00019 -0.00015
Cl35 -0.00156 -0.00464 -0.00427
Cl36 0.00181 -0.00019 -0.00181
Ca1 0.00090 -0.00014 -0.00043
Ca2 0.00053 -0.00018 -0.00018
Ca3 -0.00090 -0.00234 -0.00256
Ca4 -0.00263 0.00137 -0.00525
Rb1 0.00014 -0.00100 0.00047
Rb2 -0.00082 0.00021 -0.00036
Rb3 0.00037 -0.00117 0.00015
Rb4 0.00030 0.00076 -0.00005
Rb5 0.00008 0.00043 0.00011
Rb6 0.00079 0.00116 0.00138
Rb7 -0.00043 -0.00046 -0.00039
Rb8 0.00058 -0.00063 -0.00067
Rb9 0.00030 -0.00005 -0.00077
Rb10 -0.00061 0.00043 -0.00065
Rb11 -0.00111 0.00080 0.00036
Rb12 0.00001 -0.00046 0.00117
Sr1 -0.00046 0.00149 0.00250
Sr2 0.00017 0.00084 0.00089
Sr3 -0.00005 0.00034 0.00081
Sr4 0.00197 -0.00198 0.00068
Cd1 0.00009 0.00068 -0.00081
Cd2 -0.00253 -0.00103 0.00223
Cd3 -0.00127 0.00042 0.00112
Cd4 0.00033 0.00106 0.00244

Cl30 moved by 0.01500 0.00000 0.00000; energy -133003.348012
Cl1 -0.00092 0.00093 -0.00089
Cl2 0.00039 0.00074 0.00063
Cl3 -0.00085 0.00054 -0.00085
Cl4 0.00197 -0.00032 -0.00058
Cl5 0.00078 0.00020 -0.00153
Cl6 0.00036 -0.00021 -0.00025
Cl7 0.00029 0.00001 0.00073
Cl8 0.00093 -0.00211 0.00006
Cl9 0.00128 0.00074 -0.00018
Cl10 -0.00063 -0.00056 -0.00084
Cl11 0.00027 -0.00047 -0.00049
Cl12 0.00107 0.00040 -0.00036
Cl13 0.00372 0.00496 0.00013
Cl14 0.00026 -0.00061 0.00112
Cl15 -0.00005 -0.00034 -0.00086
Cl16 0.00102 0.00066 -0.00073
Cl17 0.00157 -0.00087 0.00047
Cl18 0.00106 -0.00003 0.00120
Cl19 0.00022 -0.00073 0.00053
Cl20 -0.00076 0.00016 -0.00006
Cl21 0.00094 0.00052 0.00054
Cl22 -0.00109 -0.00024 -0.00042
Cl23 0.00106 -0.00002 0.00024
Cl24 0.00032 0.00076 -0.00067
Cl25 -0.00049 -0.00066 0.00123
Cl26 -0.00021 0.00245 0.00055
Cl27 -0.00065 0.00152 0.00144
Cl28 -0.00016 -0.00050 -0.00021
Cl29 -0.00044 -0.00083 0.00068
Cl30 -0.01557 0.00466 -0.00267
Cl31 0.00701 -0.00707 0.00261
Cl32 -0.00014 -0.00067 -0.00127
Cl33 0.00005 -0.00139 -0.00144
Cl34 -0.00065 -0.00045 -0.00062
Cl35 -0.00218 -0.00034 -0.00237
Cl36 0.00157 -0.00035 -0.00163
Ca1 -0.00130 0.00005 -0.00142
Ca2 -0.00097 -0.00020 0.00129
Ca3 0.00054 -0.00082 0.00195
Ca4 -0.00119 0.00118 -0.00095
Rb1 0.00007 -0.00063 0.00006
Rb2 -0.00075 0.00003 -0.00008
Rb3 0.00053 -0.00038 0.00026
Rb4 -0.00114 0.00080 0.00201
Rb5 -0.00030 0.00048 0.00060
Rb6 0.00255 0.00108 0.00162
Rb7 -0.00034 -0.00094 -0.00109
Rb8 0.00054 -0.00055 -0.00031
Rb9 0.00018 -0.00052 -0.00038
Rb10 -0.00113 0.00021 -0.00072
Rb11 0.00008 0.00094 0.00074
Rb12 0.00250 -0.00040 -0.00052
Sr1 -0.00090 0.00108 0.00089
Sr2 -0.00322 0.00074 0.00084
Sr3 0.00026 0.00019 0.00004
Sr4 0.00397 0.00009 -0.00071
Cd1 -0.00058 0.00062 0.00028
Cd2 -0.00259 -0.00071 0.00064
Cd3 -0.00096 0.00047 0.00096
Cd4 0.00282 -0.00333 0.00073

Cl30 moved by -0.01500 0.00000 0.00000; energy -133003.348007
Cl1 -0.00091 0.00081 -0.00080
Cl2 0.00072 0.00088 0.00056
Cl3 -0.00078 0.00079 -0.00070
Cl4 0.00197 -0.00029 -0.00056
Cl5 0.00089 0.00052 -0.00120
Cl6 0.00034 -0.00013 -0.00040
Cl7 -0.00036 0.00046 0.00053
Cl8 -0.00213 0.00309 0.00130
Cl9 0.00057 0.00052 -0.00024
Cl10 -0.00122 -0.00065 -0.00108
Cl11 -0.00021 -0.00050 -0.00045
Cl12 -0.00141 0.00034 -0.00033
Cl13 -0.00421 -0.00486 -0.00121
Cl14 0.00017 -0.00069 0.00124
Cl15 -0.00132 0.00000 -0.00063
Cl16 0.00101 0.00065 -0.00072
Cl17 0.00064 -0.00110 0.00054
Cl18 0.00141 -0.00051 0.00070
Cl19 0.00022 -0.00082 0.00048
Cl20 -0.00145 0.00009 0.00017
Cl21 0.00093 0.00062 0.00049
Cl22 -0.00107 -0.00026 -0.00039
Cl23 0.00098 -0.00007 0.00012
Cl24 0.00026 0.00007 -0.00007
Cl25 0.00106 0.00124 -0.00030
Cl26 -0.00228 -0.00092 0.00072
Cl27 0.00013 0.00062 0.00054
Cl28 0.00042 -0.00066 0.00003
Cl29 -0.00005 -0.00070 0.00068
Cl30 0.01592 -0.00462 -0.00035
Cl31 -0.00662 0.00401 -0.00162
Cl32 -0.00009 -0.00046 -0.00158
Cl33 0.00145 0.00070 0.00145
Cl34 -0.00063 -0.00045 -0.00064
Cl35 -0.00023 -0.00157 -0.00067
Cl36 0.00134 -0.00027 -0.00145
Ca1 0.00281 -0.00034 -0.00067
Ca2 -0.00056 -0.00016 0.00126
Ca3 0.00009 -0.00092 0.00152
Ca4 -0.00171 0.00108 -0.00056
Rb1 0.00028 -0.00131 -0.00006
Rb2 -0.00070 0.00002 -0.00011
Rb3 0.00032 -0.00165 0.00050
Rb4 0.00006 0.00090 -0.00132
Rb5 -0.00035 0.00048 0.00073
Rb6 -0.00110 0.00120 -0.00008
Rb7 -0.00057 0.00001 -0.00078
Rb8 0.00048 -0.00055 -0.00031
Rb9 0.00034 0.00015 -0.00056
Rb10 0.00034 0.00053 0.00262
Rb11 0.00013 0.00094 0.00057
Rb12 -0.00245 -0.00053 0.00180
Sr1 -0.00014 0.00088 0.00106
Sr2 0.00348 0.00078 -0.00038
Sr3 -0.00060 0.00044 0.00036
Sr4 -0.00023 -0.00316 -0.00099
Cd1 -0.00020 0.00071 0.00023
Cd2 -0.00201 -0.00063 0.00053
Cd3 -0.00168 0.00054 0.00011
Cd4 -0.00146 0.00469 0.00038

Cl30 moved by 0.00649 0.01352 0.00000; energy -133003.347476
Cl1 -0.00098 0.00170 -0.00108
Cl2 0.00040 0.00198 0.00064
Cl3 -0.00076 0.00169 -0.00039
Cl4 0.00192 -0.00028 -0.00037
Cl5 0.00054 0.00036 -0.00108
Cl6 0.00009 -0.00015 -0.00067
Cl7 -0.00011 0.00041 0.00018
Cl8 -0.00397 0.00153 0.00159
Cl9 0.00105 0.00079 0.00037
Cl10 -0.00080 -0.00109 -0.00094
Cl11 0.00013 -0.00099 -0.00042
Cl12 0.00025 -0.00109 -0.00032
Cl13 0.01220 0.00803 0.00136
Cl14 0.00062 -0.00069 0.00080
Cl15 -0.00024 -0.00032 -0.00026
Cl16 0.00097 0.00067 -0.00102
Cl17 0.00123 -0.00087 -0.00018
Cl18 0.00175 -0.00027 0.00135
Cl19 0.00020 -0.00001 0.00068
Cl20 -0.00165 0.00671 -0.00013
Cl21 0.00103 0.00142 0.00033
Cl22 -0.00103 -0.00022 -0.00066
Cl23 0.00126 -0.00003 0.00047
Cl24 0.00067 0.00063 -0.00087
Cl25 -0.00111 0.00301 -0.00450
Cl26 0.00259 0.00302 0.00016
Cl27 0.00017 0.00235 0.00458
Cl28 0.00008 -0.00179 -0.00013
Cl29 -0.00038 -0.00173 0.00073
Cl30 -0.00233 -0.09555 0.00183
Cl31 -0.00833 -0.00061 -0.00139
Cl32 -0.00049 -0.00062 -0.00159
Cl33 -0.00122 0.00293 0.00809
Cl34 -0.00064 -0.00048 -0.00054
Cl35 -0.00070 0.00195 -0.01064
Cl36 0.00094 -0.00034 -0.00119
Ca1 0.00016 -0.00071 -0.00110
Ca2 -0.00080 -0.00038 0.00088
Ca3 0.00094 -0.00061 0.00396
Ca4 -0.00100 0.00121 -0.00258
Rb1 0.00103 -0.00235 0.00023
Rb2 -0.00073 -0.00030 -0.00011
Rb3 0.00099 -0.00228 0.00023
Rb4 -0.00052 0.00275 0.00042
Rb5 -0.00032 0.00078 0.00062
Rb6 0.00214 0.00346 0.00143
Rb7 -0.00088 -0.00232 -0.00121
Rb8 0.00050 -0.00081 -0.00035
Rb9 -0.00050 -0.00189 -0.00035
Rb10 -0.00125 0.00210 -0.00014
Rb11 0.00009 0.00124 0.00068
Rb12 0.00075 0.00190 0.00059
Sr1 -0.00060 0.00078 0.00143
Sr2 -0.00181 0.00018 0.00034
Sr3 -0.00069 0.00034 0.00225
Sr4 0.00473 0.02830 0.00099
Cd1 -0.00051 0.00057 0.00059
Cd2 -0.00243 -0.00087 0.00042
Cd3 -0.00162 0.00111 -0.00192
Cd4 -0.00103 0.03575 -0.00212

Cl30 moved by -0.00649 -0.01352 0.00000; energy -133003.347473
Cl1 -0.00085 0.00005 -0.00061
Cl2 0.00071 -0.00044 0.00055
Cl3 -0.00087 -0.00036 -0.00116
Cl4 0.00203 -0.00033 -0.00077
Cl5 0.00113 0.00037 -0.00165
Cl6 0.00061 -0.00019 0.00001
Cl7 0.00004 0.00008 0.00108
Cl8 0.00276 -0.00047 -0.00021
Cl9 0.00079 0.00047 -0.00079
Cl10 -0.00106 -0.00012 -0.00099
Cl11 -0.00007 0.00001 -0.00052
Cl12 -0.00061 0.00183 -0.00037
Cl13 -0.01239 -0.00781 -0.00239
Cl14 -0.00018 -0.00062 0.00156
Cl15 -0.00114 -0.00004 -0.00122
Cl16 0.00106 0.00064 -0.00044
Cl17 0.00098 -0.00111 0.00118
Cl18 0.00073 -0.00027 0.00055
Cl19 0.00024 -0.00154 0.00032
Cl20 -0.00054 -0.00657 0.00024
Cl21 0.00084 -0.00028 0.00070
Cl22 -0.00113 -0.00027 -0.00015
Cl23 0.00077 -0.00006 -0.00012
Cl24 -0.00010 0.00021 0.00012
Cl25 0.00171 -0.00243 0.00548
Cl26 -0.00512 -0.00150 0.00112
Cl27 -0.00070 -0.00022 -0.00264
Cl28 0.00018 0.00062 -0.00006
Cl29 -0.00011 0.00020 0.00063
Cl30 0.00291 0.09521 -0.00418
Cl31 0.00878 -0.00263 0.00242
Cl32 0.00026 -0.00051 -0.00126
Cl33 0.00268 -0.00357 -0.00795
Cl34 -0.00065 -0.00042 -0.00072
Cl35 -0.00170 -0.00382 0.00742
Cl36 0.00197 -0.00029 -0.00189
Ca1 0.00138 0.00042 -0.00098
Ca2 -0.00074 0.00001 0.00167
Ca3 -0.00031 -0.00113 -0.00048
Ca4 -0.00192 0.00104 0.00108
Rb1 -0.00069 0.00040 -0.00023
Rb2 -0.00073 0.00035 -0.00009
Rb3 -0.00015 0.00025 0.00053
Rb4 -0.00055 -0.00105 0.00026
Rb5 -0.00034 0.00018 0.00072
Rb6 -0.00077 -0.00118 0.00001
Rb7 -0.00003 0.00139 -0.00068
Rb8 0.00052 -0.00029 -0.00027
Rb9 0.00102 0.00152 -0.00058
Rb10 0.00046 -0.00137 0.00203
Rb11 0.00011 0.00065 0.00063
Rb12 -0.00057 -0.00282 0.00057
Sr1 -0.00044 0.00117 0.00053
Sr2 0.00204 0.00139 0.00013
Sr3 0.00035 0.00029 -0.00186
Sr4 -0.00102 -0.03392 -0.00289
Cd1 -0.00027 0.00077 -0.00007
Cd2 -0.00216 -0.00046 0.00076
Cd3 -0.00103 -0.00009 0.00297
Cd4 0.00184 -0.03139 0.00295

Cl30 moved by 0.00461 0.00009 0.01427; energy -133003.348002
Cl1 -0.00087 0.00056 -0.00045
Cl2 0.00042 0.00083 -0.00004
Cl3 -0.00077 0.00089 -0.00040
Cl4 0.00193 -0.00028 0.00017
Cl5 0.00065 0.00048 -0.00113
Cl6 0.00048 -0.00025 0.00011
Cl7 0.00030 0.00002 0.00017
Cl8 -0.00121 0.00076 -0.00012
Cl9 0.00115 0.00077 -0.00040
Cl10 -0.00075 -0.00053 -0.00050
Cl11 0.00007 -0.00053 -0.00008
Cl12 0.00019 0.00036 -0.00111
Cl13 0.00151 0.00210 -0.00178
Cl14 -0.00008 -0.00069 0.00162
Cl15 -0.00064 0.00007 -0.00119
Cl16 0.00104 0.00064 0.00026
Cl17 0.00111 -0.00107 0.00030
Cl18 0.00147 0.00003 0.00141
Cl19 0.00020 -0.00058 0.00083
Cl20 -0.00098 0.00044 -0.00042
Cl21 0.00090 0.00036 0.00078
Cl22 -0.00110 -0.00030 0.00037
Cl23 0.00116 0.00000 0.00057
Cl24 0.00007 0.00023 -0.00021
Cl25 0.00063 -0.00347 0.00228
Cl26 -0.00098 0.00108 -0.00017
Cl27 -0.00018 0.00274 0.00191
Cl28 0.00002 -0.00048 0.00056
Cl29 -0.00027 -0.00071 0.00131
Cl30 -0.00585 0.00457 -0.01449
Cl31 0.00474 -0.00478 0.00011
Cl32 0.00022 -0.00071 -0.00103
Cl33 -0.00036 0.00292 0.00221
Cl34 -0.00065 -0.00039 0.00033
Cl35 -0.00204 -0.00464 0.00275
Cl36 0.00120 -0.00026 -0.00119
Ca1 0.00059 0.00000 0.00009
Ca2 -0.00081 -0.00016 0.00065
Ca3 0.00004 -0.00062 -0.00017
Ca4 -0.00122 0.00082 -0.00215
Rb1 0.00024 -0.00086 0.00029
Rb2 -0.00071 0.00004 -0.00063
Rb3 0.00040 -0.00079 0.00042
Rb4 0.00087 0.00076 -0.00004
Rb5 -0.00041 0.00049 0.00002
Rb6 0.00217 0.00093 0.00319
Rb7 -0.00056 -0.00077 -0.00070
Rb8 0.00050 -0.00057 -0.00078
Rb9 0.00031 -0.00015 -0.00021
Rb10 -0.00223 0.00034 -0.00050
Rb11 0.00020 0.00095 0.00005
Rb12 -0.00021 -0.00034 0.00245
Sr1 -0.00063 0.00109 0.00036
Sr2 -0.00138 0.00063 0.00171
Sr3 0.00022 0.00073 -0.00132
Sr4 0.00264 0.00132 0.00201
Cd1 -0.00041 0.00070 -0.00044
Cd2 -0.00247 -0.00077 -0.00002
Cd3 -0.00133 0.00014 -0.00101
Cd4 0.00149 -0.00411 0.00340

Cl30 moved by -0.00461 -0.00009 -0.01427; energy -133003.348041
Cl1 -0.00096 0.00118 -0.00124
Cl2 0.00070 0.00079 0.00123
Cl3 -0.00086 0.00044 -0.00114
Cl4 0.00201 -0.00034 -0.00131
Cl5 0.00102 0.00024 -0.00160
Cl6 0.00022 -0.00010 -0.00077
Cl7 -0.00036 0.00046 0.00109
Cl8 -0.00002 0.00027 0.00150
Cl9 0.00069 0.00049 -0.00002
Cl10 -0.00110 -0.00068 -0.00142
Cl11 -0.00001 -0.00044 -0.00086
Cl12 -0.00054 0.00039 0.00042
Cl13 -0.00203 -0.00210 0.00067
Cl14 0.00053 -0.00062 0.00074
Cl15 -0.00073 -0.00041 -0.00031
Cl16 0.00100 0.00068 -0.00171
Cl17 0.00110 -0.00090 0.00071
Cl18 0.00100 -0.00056 0.00050
Cl19 0.00025 -0.00097 0.00017
Cl20 -0.00123 -0.00020 0.00053
Cl21 0.00097 0.00078 0.00025
Cl22 -0.00106 -0.00020 -0.00117
Cl23 0.00087 -0.00010 -0.00021
Cl24 0.00050 0.00060 -0.00054
Cl25 -0.00004 0.00399 -0.00131
Cl26 -0.00149 0.00047 0.00144
Cl27 -0.00035 -0.00063 0.00006
Cl28 0.00024 -0.00068 -0.00074
Cl29 -0.00022 -0.00083 0.00004
Cl30 0.00598 -0.00444 0.01147
Cl31 -0.00427 0.00162 0.00095
Cl32 -0.00045 -0.00041 -0.00182
Cl33 0.00183 -0.00354 -0.00217
Cl34 -0.00064 -0.00050 -0.00159
Cl35 -0.00035 0.00282 -0.00588
Cl36 0.00171 -0.00036 -0.00190
Ca1 0.00093 -0.00029 -0.00218
Ca2 -0.00072 -0.00020 0.00189
Ca3 0.00059 -0.00112 0.00366
Ca4 -0.00169 0.00144 0.00064
Rb1 0.00011 -0.00109 -0.00028
Rb2 -0.00074 0.00002 0.00044
Rb3 0.00045 -0.00125 0.00034
Rb4 -0.00196 0.00093 0.00073
Rb5 -0.00024 0.00047 0.00131
Rb6 -0.00064 0.00135 -0.00160
Rb7 -0.00036 -0.00016 -0.00117
Rb8 0.00052 -0.00053 0.00015
Rb9 0.00020 -0.00022 -0.00073
Rb10 0.00145 0.00040 0.00240
Rb11 0.00001 0.00094 0.00126
Rb12 0.00040 -0.00058 -0.00131
Sr1 -0.00041 0.00086 0.00160
Sr2 0.00164 0.00090 -0.00124
Sr3 -0.00056 -0.00010 0.00171
Sr4 0.00109 -0.00440 -0.00368
Cd1 -0.00037 0.00064 0.00095
Cd2 -0.00213 -0.00057 0.00120
Cd3 -0.00131 0.00087 0.00207
Cd4 -0.00017 0.00547 -0.00223

Cl31 moved by 0.01500 0.00000 0.00000; energy -133003.347313
Cl1 -0.00102 0.00136 -0.00113
Cl2 0.00377 0.01164 0.00091
Cl3 -0.00076 0.00125 -0.00042
Cl4 0.00197 -0.00032 -0.00052
Cl5 0.00083 0.00029 -0.00134
Cl6 0.00037 -0.00016 -0.00029
Cl7 -0.00005 0.00083 0.00070
Cl8 -0.00032 0.00041 0.00064
Cl9 0.00099 0.00131 -0.00032
Cl10 -0.00084 -0.00025 -0.00123
Cl11 0.00007 0.00001 -0.00015
Cl12 0.00276 0.00585 -0.00146
Cl13 0.00580 -0.00041 -0.00127
Cl14 0.00139 -0.00063 0.00105
Cl15 -0.00017 -0.00024 -0.00468
Cl16 0.00095 0.00066 -0.00099
Cl17 0.00436 -0.00135 0.00489
Cl18 0.00241 -0.00032 0.00097
Cl19 0.00025 -0.00127 0.00083
Cl20 0.00038 -0.00526 -0.00067
Cl21 0.00100 0.00018 0.00030
Cl22 -0.00109 -0.00022 -0.00034
Cl23 0.00101 -0.00001 0.00021
Cl24 0.00025 0.00046 -0.00039
Cl25 0.00034 -0.00041 0.00078
Cl26 -0.00117 0.00102 0.00068
Cl27 -0.00033 0.00073 0.00083
Cl28 0.00013 -0.00106 0.00020
Cl29 -0.00042 -0.00123 0.00041
Cl30 0.00705 -0.01280 0.00128
Cl31 -0.10903 -0.00314 -0.00263
Cl32 -0.00128 -0.00060 -0.00111
Cl33 0.00182 0.00029 0.00818
Cl34 -0.00061 -0.00045 -0.00039
Cl35 0.00635 -0.00079 -0.01188
Cl36 0.00046 -0.00034 -0.00150
Ca1 0.00084 -0.00490 -0.00136
Ca2 -0.00076 -0.00069 0.00125
Ca3 0.00138 -0.00096 0.00453
Ca4 -0.00146 0.00159 -0.00077
Rb1 0.00130 -0.00068 0.00048
Rb2 -0.00077 0.00001 -0.00014
Rb3 0.00230 -0.00033 0.00003
Rb4 -0.00202 0.00095 0.00037
Rb5 -0.00030 0.00046 0.00060
Rb6 -0.00070 0.00086 0.00070
Rb7 -0.00129 -0.00048 -0.00102
Rb8 0.00054 -0.00052 -0.00040
Rb9 -0.00120 -0.00030 -0.00039
Rb10 0.00116 -0.00023 0.00047
Rb11 0.00010 0.00096 0.00062
Rb12 0.00215 -0.00082 0.00099
Sr1 -0.00053 0.00058 0.00098
Sr2 0.03324 -0.00161 -0.00590
Sr3 -0.00010 0.00067 0.00006
Sr4 0.00194 0.00288 -0.00055
Cd1 -0.00024 0.00063 -0.00223
Cd2 -0.00273 -0.00048 0.00241
Cd3 -0.00170 0.00070 -0.00193
Cd4 0.04126 0.00667 0.01105

Cl31 moved by -0.01500 0.00000 0.00000; energy -133003.347312
Cl1 -0.00081 0.00039 -0.00057
Cl2 -0.00264 -0.00986 0.00028
Cl3 -0.00087 0.00008 -0.00113
Cl4 0.00197 -0.00030 -0.00062
Cl5 0.00084 0.00043 -0.00139
Cl6 0.00034 -0.00018 -0.00036
Cl7 -0.00001 -0.00036 0.00057
Cl8 -0.00090 0.00060 0.00073
Cl9 0.00086 -0.00004 -0.00011
Cl10 -0.00101 -0.00097 -0.00069
Cl11 -0.00001 -0.00099 -0.00079
Cl12 -0.00313 -0.00517 0.00079
Cl13 -0.00648 0.00043 0.00018
Cl14 -0.00095 -0.00067 0.00130
Cl15 -0.00119 -0.00010 0.00321
Cl16 0.00107 0.00066 -0.00046
Cl17 -0.00219 -0.00062 -0.00394
Cl18 0.00007 -0.00022 0.00093
Cl19 0.00020 -0.00029 0.00018
Cl20 -0.00258 0.00553 0.00078
Cl21 0.00087 0.00096 0.00074
Cl22 -0.00107 -0.00028 -0.00046
Cl23 0.00103 -0.00008 0.00016
Cl24 0.00032 0.00038 -0.00036
Cl25 0.00024 0.00098 0.00017
Cl26 -0.00131 0.00053 0.00059
Cl27 -0.00021 0.00141 0.00114
Cl28 0.00013 -0.00011 -0.00038
Cl29 -0.00009 -0.00031 0.00095
Cl30 -0.00659 0.01272 -0.00394
Cl31 0.10845 -0.00081 0.00200
Cl32 0.00105 -0.00053 -0.00172
Cl33 -0.00035 -0.00095 -0.00805
Cl34 -0.00067 -0.00045 -0.00087
Cl35 -0.00859 -0.00110 0.00854
Cl36 0.00246 -0.00029 -0.00158
Ca1 0.00067 0.00461 -0.00072
Ca2 -0.00077 0.00032 0.00129
Ca3 -0.00072 -0.00078 -0.00104
Ca4 -0.00145 0.00067 -0.00074
Rb1 -0.00096 -0.00126 -0.00047
Rb2 -0.00069 0.00004 -0.00006
Rb3 -0.00146 -0.00168 0.00073
Rb4 0.00093 0.00076 0.00034
Rb5 -0.00035 0.00050 0.00073
Rb6 0.00202 0.00143 0.00069
Rb7 0.00038 -0.00045 -0.00086
Rb8 0.00048 -0.00058 -0.00023
Rb9 0.00171 -0.00008 -0.00054
Rb10 -0.00194 0.00097 0.00144
Rb11 0.00011 0.00093 0.00069
Rb12 -0.00193 -0.00012 0.00016
Sr1 -0.00052 0.00137 0.00097
Sr2 -0.03562 0.00341 0.00702
Sr3 -0.00024 -0.00004 0.00033
Sr4 0.00178 -0.00616 -0.00116
Cd1 -0.00056 0.00071 0.00277
Cd2 -0.00186 -0.00085 -0.00124
Cd3 -0.00094 0.00032 0.00299
Cd4 -0.03631 -0.00451 -0.00890

Cl31 moved by 0.00649 0.01352 0.00000; energy -133003.347821
Cl1 -0.00083 0.00113 -0.00113
Cl2 0.00554 0.01117 0.00115
Cl3 -0.00076 0.00101 -0.00055
Cl4 0.00195 -0.00026 -0.00055
Cl5 0.00082 0.00075 -0.00157
Cl6 0.00034 -0.00011 -0.00030
Cl7 0.00000 0.00096 0.00077
Cl8 -0.00054 0.00137 0.00083
Cl9 0.00126 0.00164 -0.00037
Cl10 -0.00087 -0.00052 -0.00112
Cl11 0.00027 -0.00035 -0.00014
Cl12 0.00392 0.00455 -0.00146
Cl13 0.00213 -0.00064 -0.00083
Cl14 0.00076 -0.00072 0.00109
Cl15 -0.00046 -0.00072 -0.00243
Cl16 0.00099 0.00060 -0.00085
Cl17 0.00246 -0.00177 0.00229
Cl18 0.00188 -0.00038 0.00098
Cl19 0.00013 -0.00097 0.00053
Cl20 -0.00338 0.00066 0.00039
Cl21 0.00093 0.00041 0.00047
Cl22 -0.00106 -0.00018 -0.00040
Cl23 0.00102 0.00015 0.00029
Cl24 0.00031 0.00069 -0.00051
Cl25 0.00026 0.00043 0.00053
Cl26 -0.00105 0.00177 0.00067
Cl27 -0.00057 0.00155 0.00093
Cl28 0.00007 -0.00097 -0.00003
Cl29 -0.00055 -0.00104 0.00075
Cl30 -0.00187 -0.00199 -0.00167
Cl31 -0.04826 -0.02086 -0.00551
Cl32 -0.00065 -0.00105 -0.00138
Cl33 0.00156 -0.00079 0.00499
Cl34 -0.00063 -0.00051 -0.00051
Cl35 0.00245 -0.00203 -0.00669
Cl36 0.00094 -0.00040 -0.00148
Ca1 0.00056 -0.00509 -0.00127
Ca2 -0.00108 -0.00076 0.00121
Ca3 0.00083 -0.00054 0.00311
Ca4 -0.00114 0.00102 -0.00085
Rb1 0.00075 -0.00128 -0.00088
Rb2 -0.00075 -0.00002 -0.00011
Rb3 0.00118 0.00106 -0.00016
Rb4 -0.00120 0.00092 0.00006
Rb5 -0.00032 0.00052 0.00056
Rb6 0.00012 0.00115 0.00112
Rb7 -0.00093 -0.00055 -0.00130
Rb8 0.00053 -0.00054 -0.00030
Rb9 -0.00054 -0.00035 -0.00010
Rb10 0.00048 0.00433 0.00417
Rb11 0.00010 0.00097 0.00063
Rb12 0.00105 -0.00068 0.00204
Sr1 -0.00063 0.00064 0.00098
Sr2 0.01150 0.00204 -0.00172
Sr3 -0.00006 0.00033 0.00021
Sr4 0.00226 -0.00232 -0.00070
Cd1 -0.00034 0.00097 -0.00079
Cd2 -0.00249 -0.00047 0.00141
Cd3 -0.00153 0.00076 -0.00094
Cd4 0.02314 0.00526 0.00642

Cl31 moved by -0.00649 -0.01352 0.00000; energy -133003.347863
Cl1 -0.00099 0.00061 -0.00056
Cl2 -0.00428 -0.00935 0.00006
Cl3 -0.00087 0.00031 -0.00100
Cl4 0.00199 -0.00036 -0.00060
Cl5 0.00085 -0.00002 -0.00116
Cl6 0.00036 -0.00023 -0.00036
Cl7 -0.00007 -0.00048 0.00051
Cl8 -0.00069 -0.00036 0.00055
Cl9 0.00058 -0.00037 -0.00005
Cl10 -0.00098 -0.00069 -0.00080
Cl11 -0.00021 -0.00062 -0.00080
Cl12 -0.00438 -0.00387 0.00081
Cl13 -0.00263 0.00065 -0.00026
Cl14 -0.00032 -0.00059 0.00127
Cl15 -0.00091 0.00038 0.00093
Cl16 0.00105 0.00071 -0.00061
Cl17 -0.00025 -0.00019 -0.00128
Cl18 0.00060 -0.00016 0.00092
Cl19 0.00031 -0.00059 0.00047
Cl20 0.00116 -0.00044 -0.00028
Cl21 0.00094 0.00073 0.00056
Cl22 -0.00110 -0.00032 -0.00041
Cl23 0.00101 -0.00024 0.00006
Cl24 0.00026 0.00015 -0.00023
Cl25 0.00032 0.00014 0.00041
Cl26 -0.00142 -0.00022 0.00060
Cl27 0.00004 0.00058 0.00105
Cl28 0.00020 -0.00019 -0.00015
Cl29 0.00006 -0.00049 0.00061
Cl30 0.00222 0.00224 -0.00105
Cl31 0.04791 0.01764 0.00653
Cl32 0.00042 -0.00008 -0.00147
Cl33 -0.00008 0.00012 -0.00494
Cl34 -0.00065 -0.00039 -0.00075
Cl35 -0.00484 0.00011 0.00357
Cl36 0.00197 -0.00023 -0.00161
Ca1 0.00096 0.00479 -0.00083
Ca2 -0.00046 0.00039 0.00134
Ca3 -0.00020 -0.00120 0.00037
Ca4 -0.00177 0.00124 -0.00065
Rb1 -0.00040 -0.00066 0.00088
Rb2 -0.00071 0.00007 -0.00008
Rb3 -0.00034 -0.00295 0.00081
Rb4 0.00011 0.00077 0.00065
Rb5 -0.00034 0.00044 0.00077
Rb6 0.00120 0.00112 0.00028
Rb7 0.00001 -0.00037 -0.00058
Rb8 0.00050 -0.00056 -0.00032
Rb9 0.00104 -0.00002 -0.00084
Rb10 -0.00125 -0.00376 -0.00247
Rb11 0.00010 0.00091 0.00068
Rb12 -0.00083 -0.00027 -0.00089
Sr1 -0.00041 0.00131 0.00097
Sr2 -0.01138 -0.00040 0.00223
Sr3 -0.00028 0.00030 0.00018
Sr4 0.00144 -0.00096 -0.00102
Cd1 -0.00045 0.00036 0.00130
Cd2 -0.00210 -0.00086 -0.00023
Cd3 -0.00111 0.00026 0.00200
Cd4 -0.02092 -0.00387 -0.00508

Cl31 moved by 0.00461 0.00009 0.01427; energy -133003.347913
Cl1 -0.00111 0.00074 -0.00063
Cl2 0.00207 0.00591 -0.00064
Cl3 -0.00073 0.00136 -0.00013
Cl4 0.00196 -0.00030 0.00008
Cl5 0.00083 0.00011 -0.00114
Cl6 0.00035 -0.00015 -0.00002
Cl7 0.00002 0.00052 0.00050
Cl8 -0.00047 0.00025 0.00014
Cl9 0.00122 0.00120 -0.00081
Cl10 -0.00095 -0.00079 -0.00063
Cl11 0.00030 -0.00010 0.00001
Cl12 0.00024 0.00152 -0.00168
Cl13 0.00086 -0.00006 -0.00128
Cl14 0.00046 -0.00065 0.00163
Cl15 -0.00199 -0.00009 -0.00027
Cl16 0.00090 0.00065 0.00029
Cl17 0.00401 -0.00128 0.00195
Cl18 0.00190 -0.00031 0.00143
Cl19 0.00038 -0.00118 0.00092
Cl20 -0.00121 -0.00082 -0.00121
Cl21 0.00090 0.00073 0.00079
Cl22 -0.00107 -0.00025 0.00024
Cl23 0.00101 0.00009 0.00046
Cl24 0.00024 0.00019 -0.00009
Cl25 0.00028 0.00003 0.00052
Cl26 -0.00127 0.00077 0.00028
Cl27 -0.00053 0.00123 0.00042
Cl28 0.00022 -0.00114 0.00053
Cl29 -0.00055 -0.00064 0.00101
Cl30 0.00427 -0.00681 -0.00163
Cl31 -0.03601 -0.00733 -0.01909
Cl32 -0.00021 -0.00073 0.00041
Cl33 0.00356 0.00052 0.00862
Cl34 -0.00054 -0.00044 0.00068
Cl35 -0.00297 -0.00112 -0.00331
Cl36 0.00096 -0.00030 -0.00094
Ca1 0.00083 -0.00174 -0.00023
Ca2 -0.00080 -0.00043 0.00085
Ca3 0.00132 -0.00078 0.00101
Ca4 -0.00142 0.00118 -0.00119
Rb1 0.00072 -0.00210 -0.00057
Rb2 -0.00073 0.00000 -0.00070
Rb3 0.00113 -0.00085 0.00176
Rb4 -0.00101 0.00046 0.00079
Rb5 -0.00031 0.00041 -0.00003
Rb6 0.00017 0.00130 0.00075
Rb7 -0.00090 -0.00078 -0.00086
Rb8 0.00050 -0.00043 -0.00095
Rb9 -0.00020 0.00014 0.00000
Rb10 0.00027 0.00332 0.00505
Rb11 0.00011 0.00097 0.00004
Rb12 0.00075 0.00076 0.00045
Sr1 -0.00042 0.00079 0.00042
Sr2 0.00182 0.00086 0.00270
Sr3 -0.00024 0.00053 -0.00047
Sr4 0.00190 0.00015 0.00027
Cd1 -0.00111 0.00071 -0.00190
Cd2 -0.00228 -0.00072 -0.00055
Cd3 -0.00168 0.00069 -0.00289
Cd4 0.02425 0.00420 0.00885

Cl31 moved by -0.00461 -0.00009 -0.01427; energy -133003.347897
Cl1 -0.00072 0.00100 -0.00106
Cl2 -0.00096 -0.00430 0.00182
Cl3 -0.00090 -0.00002 -0.00141
Cl4 0.00199 -0.00032 -0.00122
Cl5 0.00084 0.00062 -0.00160
Cl6 0.00035 -0.00019 -0.00063
Cl7 -0.00008 -0.00004 0.00076
Cl8 -0.00075 0.00077 0.00124
Cl9 0.00062 0.00006 0.00040
Cl10 -0.00090 -0.00042 -0.00129
Cl11 -0.00024 -0.00088 -0.00095
Cl12 -0.00056 -0.00075 0.00100
Cl13 -0.00134 0.00007 0.00018
Cl14 -0.00002 -0.00065 0.00073
Cl15 0.00060 -0.00026 -0.00122
Cl16 0.00113 0.00066 -0.00175
Cl17 -0.00187 -0.00068 -0.00096
Cl18 0.00059 -0.00023 0.00048
Cl19 0.00006 -0.00037 0.00008
Cl20 -0.00099 0.00103 0.00132
Cl21 0.00097 0.00041 0.00024
Cl22 -0.00109 -0.00025 -0.00105
Cl23 0.00102 -0.00018 -0.00010
Cl24 0.00034 0.00064 -0.00065
Cl25 0.00030 0.00055 0.00042
Cl26 -0.00121 0.00078 0.00099
Cl27 0.00000 0.00090 0.00155
Cl28 0.00004 -0.00002 -0.00071
Cl29 0.00006 -0.00090 0.00035
Cl30 -0.00388 0.00695 -0.00111
Cl31 0.03527 0.00422 0.02029
Cl32 -0.00002 -0.00039 -0.00330
Cl33 -0.00199 -0.00116 -0.00840
Cl34 -0.00075 -0.00046 -0.00194
Cl35 0.00056 -0.00077 0.00027
Cl36 0.00195 -0.00032 -0.00215
Ca1 0.00068 0.00144 -0.00186
Ca2 -0.00074 0.00006 0.00169
Ca3 -0.00070 -0.00096 0.00246
Ca4 -0.00149 0.00108 -0.00032
Rb1 -0.00037 0.00015 0.00058
Rb2 -0.00073 0.00005 0.00050
Rb3 -0.00028 -0.00111 -0.00106
Rb4 -0.00008 0.00124 -0.00010
Rb5 -0.00034 0.00055 0.00136
Rb6 0.00114 0.00098 0.00066
Rb7 -0.00002 -0.00015 -0.00100
Rb8 0.00052 -0.00067 0.00033
Rb9 0.00072 -0.00052 -0.00094
Rb10 -0.00104 -0.00279 -0.00330
Rb11 0.00010 0.00091 0.00126
Rb12 -0.00052 -0.00172 0.00073
Sr1 -0.00062 0.00115 0.00154
Sr2 -0.00135 0.00066 -0.00227
Sr3 -0.00010 0.00011 0.00087
Sr4 0.00180 -0.00342 -0.00199
Cd1 0.00034 0.00062 0.00242
Cd2 -0.00231 -0.00062 0.00174
Cd3 -0.00096 0.00033 0.00392
Cd4 -0.02204 -0.00248 -0.00785

Cl32 moved by 0.01500 0.00000 0.00000; energy -133003.347432
Cl1 0.00222 0.00705 -0.00132
Cl2 0.00054 0.00131 0.00094
Cl3 -0.00079 -0.00010 -0.00040
Cl4 0.00192 -0.00093 -0.00056
Cl5 0.00087 0.00048 -0.00143
Cl6 0.00036 -0.00019 -0.00034
Cl7 -0.00003 0.00025 0.00072
Cl8 -0.00061 0.00056 0.00071
Cl9 0.00083 0.00113 -0.00027
Cl10 -0.00091 -0.00116 -0.00129
Cl11 0.00369 0.00911 0.00008
Cl12 -0.00027 0.00078 -0.00057
Cl13 0.00074 0.00003 -0.00050
Cl14 0.00666 -0.00080 0.00045
Cl15 -0.00071 -0.00016 -0.00106
Cl16 0.00249 0.00073 -0.00718
Cl17 0.00822 -0.00106 -0.00933
Cl18 -0.00002 -0.00028 0.00108
Cl19 0.00452 -0.01054 0.00155
Cl20 -0.00128 -0.00027 -0.00016
Cl21 0.00095 0.00106 0.00017
Cl22 -0.00109 0.00038 -0.00036
Cl23 0.00120 -0.00013 0.00015
Cl24 0.00031 0.00043 -0.00035
Cl25 0.00029 0.00029 0.00054
Cl26 -0.00123 0.00078 0.00066
Cl27 -0.00025 0.00045 0.00088
Cl28 0.00023 0.00020 0.00035
Cl29 0.00227 -0.00665 0.00015
Cl30 0.00016 -0.00031 -0.00099
Cl31 -0.00093 -0.00163 0.00078
Cl32 -0.09260 -0.00082 -0.00220
Cl33 0.00075 -0.00033 0.00032
Cl34 0.00177 -0.00011 0.01035
Cl35 0.00258 -0.00113 0.00362
Cl36 0.00308 -0.00035 -0.00160
Ca1 0.00074 -0.00062 -0.00114
Ca2 -0.00043 -0.00494 0.00149
Ca3 0.02977 -0.00144 -0.00139
Ca4 -0.00115 0.00587 -0.00063
Rb1 0.00014 -0.00097 -0.00003
Rb2 -0.00202 -0.00014 -0.00003
Rb3 0.00221 -0.00155 -0.00008
Rb4 -0.00219 0.00077 0.00035
Rb5 0.00143 0.00075 0.00106
Rb6 0.00064 0.00112 0.00066
Rb7 -0.00042 -0.00044 -0.00104
Rb8 0.00257 -0.00080 -0.00005
Rb9 -0.00136 -0.00014 -0.00059
Rb10 0.00162 0.00098 0.00060
Rb11 -0.00103 0.00103 0.00077
Rb12 0.00013 -0.00044 0.00045
Sr1 -0.00055 0.00146 0.00096
Sr2 0.00095 0.00068 0.00280
Sr3 -0.00015 -0.00018 0.00016
Sr4 0.00184 -0.00121 -0.00088
Cd1 0.02485 0.00133 0.00441
Cd2 -0.00264 -0.00053 0.00313
Cd3 -0.00188 0.00067 -0.00258
Cd4 0.00101 0.00066 -0.00200

Cl32 moved by -0.01500 0.00000 0.00000; energy -133003.347434
Cl1 -0.00403 -0.00524 -0.00038
Cl2 0.00057 0.00031 0.00025
Cl3 -0.00084 0.00143 -0.00115
Cl4 0.00203 0.00031 -0.00059
Cl5 0.00080 0.00024 -0.00130
Cl6 0.00035 -0.00015 -0.00031
Cl7 -0.00003 0.00023 0.00054
Cl8 -0.00062 0.00045 0.00066
Cl9 0.00101 0.00014 -0.00014
Cl10 -0.00094 -0.00006 -0.00063
Cl11 -0.00366 -0.01026 -0.00103
Cl12 -0.00008 -0.00004 -0.00012
Cl13 -0.00123 -0.00002 -0.00058
Cl14 -0.00605 -0.00051 0.00190
Cl15 -0.00066 -0.00019 -0.00043
Cl16 -0.00047 0.00058 0.00568
Cl17 -0.00616 -0.00092 0.01057
Cl18 0.00250 -0.00026 0.00082
Cl19 -0.00413 0.00917 -0.00056
Cl20 -0.00093 0.00051 0.00027
Cl21 0.00092 0.00009 0.00086
Cl22 -0.00107 -0.00088 -0.00045
Cl23 0.00083 0.00005 0.00021
Cl24 0.00027 0.00040 -0.00040
Cl25 0.00029 0.00028 0.00041
Cl26 -0.00125 0.00077 0.00061
Cl27 -0.00028 0.00169 0.00110
Cl28 0.00003 -0.00137 -0.00053
Cl29 -0.00276 0.00506 0.00120
Cl30 0.00020 0.00050 -0.00172
Cl31 0.00140 -0.00156 0.00023
Cl32 0.09272 -0.00016 0.00046
Cl33 0.00073 -0.00033 -0.00028
Cl34 -0.00305 -0.00079 -0.01176
Cl35 -0.00494 -0.00076 -0.00664
Cl36 -0.00017 -0.00027 -0.00149
Ca1 0.00078 0.00033 -0.00095
Ca2 -0.00110 0.00457 0.00105
Ca3 -0.02639 -0.00037 0.00443
Ca4 -0.00177 -0.00361 -0.00088
Rb1 0.00020 -0.00098 0.00003
Rb2 0.00057 0.00018 -0.00016
Rb3 -0.00136 -0.00047 0.00084
Rb4 0.00110 0.00094 0.00035
Rb5 -0.00208 0.00019 0.00024
Rb6 0.00067 0.00117 0.00074
Rb7 -0.00049 -0.00048 -0.00083
Rb8 -0.00154 -0.00028 -0.00060
Rb9 0.00188 -0.00025 -0.00035
Rb10 -0.00239 -0.00026 0.00131
Rb11 0.00124 0.00086 0.00054
Rb12 0.00009 -0.00048 0.00068
Sr1 -0.00049 0.00049 0.00100
Sr2 -0.00071 0.00086 -0.00235
Sr3 -0.00019 0.00082 0.00023
Sr4 0.00187 -0.00207 -0.00083
Cd1 -0.02875 -0.00010 -0.00456
Cd2 -0.00196 -0.00080 -0.00194
Cd3 -0.00076 0.00035 0.00365
Cd4 0.00030 0.00092 0.00307

Cl32 moved by 0.00649 0.01352 0.00000; energy -133003.347863
Cl1 0.00355 0.00575 -0.00134
Cl2 0.00076 0.00095 0.00096
Cl3 -0.00088 0.00023 -0.00070
Cl4 0.00184 -0.00008 -0.00056
Cl5 0.00091 0.00142 -0.00153
Cl6 0.00035 0.00003 -0.00027
Cl7 -0.00002 0.00030 0.00068
Cl8 -0.00059 0.00100 0.00089
Cl9 0.00119 0.00155 -0.00027
Cl10 -0.00098 -0.00089 -0.00103
Cl11 0.00508 0.00755 0.00023
Cl12 -0.00009 0.00057 -0.00058
Cl13 0.00018 -0.00005 -0.00054
Cl14 0.00291 -0.00119 0.00088
Cl15 -0.00069 -0.00022 -0.00088
Cl16 0.00169 -0.00016 -0.00358
Cl17 0.00422 -0.00206 -0.00385
Cl18 0.00067 -0.00036 0.00102
Cl19 -0.00156 -0.00154 0.00030
Cl20 -0.00138 -0.00008 0.00020
Cl21 0.00099 0.00073 0.00032
Cl22 -0.00096 0.00052 -0.00034
Cl23 0.00103 0.00086 0.00018
Cl24 0.00030 0.00048 -0.00039
Cl25 0.00028 0.00034 0.00051
Cl26 -0.00124 0.00090 0.00058
Cl27 -0.00057 0.00152 0.00099
Cl28 0.00020 -0.00027 0.00015
Cl29 -0.00203 -0.00096 0.00083
Cl30 0.00008 -0.00009 -0.00131
Cl31 -0.00030 -0.00208 0.00048
Cl32 -0.04039 -0.01919 -0.00221
Cl33 0.00074 -0.00039 0.00013
Cl34 0.00055 -0.00127 0.00455
Cl35 0.00031 -0.00174 0.00055
Cl36 0.00220 -0.00041 -0.00156
Ca1 0.00046 -0.00067 -0.00101
Ca2 -0.00088 -0.00490 0.00129
Ca3 0.01181 0.00190 0.00056
Ca4 -0.00105 0.00054 -0.00085
Rb1 0.00015 -0.00095 -0.00005
Rb2 -0.00124 0.00001 0.00034
Rb3 0.00126 0.00212 0.00236
Rb4 -0.00130 0.00076 0.00074
Rb5 0.00045 0.00002 -0.00068
Rb6 0.00065 0.00112 0.00068
Rb7 -0.00045 -0.00045 -0.00098
Rb8 0.00147 -0.00092 0.00105
Rb9 -0.00047 -0.00020 -0.00088
Rb10 0.00029 0.00453 -0.00142
Rb11 -0.00041 0.00099 0.00034
Rb12 0.00012 -0.00045 0.00057
Sr1 -0.00044 0.00101 0.00100
Sr2 0.00045 0.00110 0.00137
Sr3 -0.00025 -0.00006 0.00020
Sr4 0.00215 -0.00179 -0.00079
Cd1 0.01204 0.00327 0.00233
Cd2 -0.00245 -0.00047 0.00173
Cd3 -0.00158 0.00072 -0.00091
Cd4 0.00085 0.00108 -0.00050

Cl32 moved by -0.00649 -0.01352 0.00000; energy -133003.347879
Cl1 -0.00527 -0.00392 -0.00037
Cl2 0.00036 0.00066 0.00023
Cl3 -0.00075 0.00110 -0.00085
Cl4 0.00210 -0.00054 -0.00058
Cl5 0.00075 -0.00069 -0.00121
Cl6 0.00036 -0.00037 -0.00038
Cl7 -0.00005 0.00018 0.00059
Cl8 -0.00064 0.00002 0.00049
Cl9 0.00065 -0.00028 -0.00015
Cl10 -0.00087 -0.00032 -0.00089
Cl11 -0.00516 -0.00869 -0.00119
Cl12 -0.00026 0.00018 -0.00011
Cl13 -0.00067 0.00007 -0.00055
Cl14 -0.00245 -0.00011 0.00148
Cl15 -0.00068 -0.00012 -0.00061
Cl16 0.00032 0.00146 0.00214
Cl17 -0.00202 0.00011 0.00487
Cl18 0.00181 -0.00018 0.00089
Cl19 0.00200 -0.00006 0.00071
Cl20 -0.00084 0.00030 -0.00009
Cl21 0.00088 0.00040 0.00072
Cl22 -0.00121 -0.00102 -0.00048
Cl23 0.00102 -0.00095 0.00017
Cl24 0.00027 0.00035 -0.00035
Cl25 0.00030 0.00023 0.00043
Cl26 -0.00125 0.00065 0.00069
Cl27 0.00005 0.00061 0.00098
Cl28 0.00006 -0.00089 -0.00033
Cl29 0.00153 -0.00055 0.00053
Cl30 0.00028 0.00028 -0.00140
Cl31 0.00077 -0.00111 0.00055
Cl32 0.04036 0.01812 -0.00082
Cl33 0.00075 -0.00027 -0.00009
Cl34 -0.00183 0.00038 -0.00580
Cl35 -0.00271 -0.00017 -0.00364
Cl36 0.00071 -0.00022 -0.00152
Ca1 0.00106 0.00037 -0.00109
Ca2 -0.00066 0.00453 0.00125
Ca3 -0.01087 -0.00375 0.00288
Ca4 -0.00186 0.00172 -0.00065
Rb1 0.00019 -0.00099 0.00005
Rb2 -0.00022 0.00005 -0.00053
Rb3 -0.00042 -0.00399 -0.00143
Rb4 0.00021 0.00093 -0.00004
Rb5 -0.00111 0.00092 0.00200
Rb6 0.00067 0.00116 0.00072
Rb7 -0.00047 -0.00047 -0.00090
Rb8 -0.00044 -0.00014 -0.00169
Rb9 0.00098 -0.00017 -0.00006
Rb10 -0.00105 -0.00402 0.00351
Rb11 0.00063 0.00089 0.00097
Rb12 0.00010 -0.00047 0.00055
Sr1 -0.00060 0.00093 0.00095
Sr2 -0.00019 0.00043 -0.00090
Sr3 -0.00009 0.00070 0.00020
Sr4 0.00156 -0.00149 -0.00092
Cd1 -0.01330 -0.00176 -0.00191
Cd2 -0.00215 -0.00087 -0.00056
Cd3 -0.00106 0.00029 0.00196
Cd4 0.00044 0.00051 0.00158

Cl32 moved by 0.00461 0.00009 0.01427; energy -133003.347893
Cl1 -0.00016 0.00251 -0.00209
Cl2 0.00080 0.00123 0.00109
Cl3 -0.00074 -0.00007 -0.00021
Cl4 0.00206 -0.00063 -0.00080
Cl5 0.00083 0.00060 -0.00188
Cl6 0.00036 -0.00005 -0.00018
Cl7 -0.00004 0.00024 0.00127
Cl8 -0.00061 0.00087 0.00094
Cl9 0.00068 0.00060 -0.00066
Cl10 -0.00098 -0.00036 -0.00068
Cl11 0.00174 0.00370 -0.00145
Cl12 -0.00032 0.00029 -0.00007
Cl13 -0.00002 0.00004 -0.00007
Cl14 0.00185 -0.00069 0.00037
Cl15 -0.00080 -0.00014 0.00018
Cl16 -0.00153 0.00063 0.00103
Cl17 0.00007 -0.00102 -0.00137
Cl18 0.00078 -0.00025 0.00158
Cl19 0.00227 -0.00515 -0.00027
Cl20 -0.00135 0.00023 0.00044
Cl21 0.00089 0.00031 0.00083
Cl22 -0.00119 -0.00016 -0.00064
Cl23 0.00112 -0.00005 -0.00019
Cl24 0.00030 0.00039 -0.00009
Cl25 0.00027 0.00029 0.00108
Cl26 -0.00124 0.00074 0.00088
Cl27 -0.00006 0.00064 0.00050
Cl28 0.00024 0.00020 0.00051
Cl29 0.00013 -0.00210 -0.00051
Cl30 0.00032 -0.00028 -0.00089
Cl31 0.00017 -0.00170 0.00238
Cl32 -0.02948 -0.00093 -0.02182
Cl33 0.00081 -0.00030 0.00133
Cl34 0.00346 -0.00011 0.00901
Cl35 0.00202 -0.00110 0.00034
Cl36 0.00201 -0.00036 -0.00108
Ca1 0.00064 -0.00038 -0.00156
Ca2 -0.00069 -0.00183 0.00227
Ca3 0.00355 -0.00087 0.00519
Ca4 -0.00130 0.00276 0.00023
Rb1 0.00017 -0.00096 -0.00059
Rb2 -0.00115 0.00029 0.00016
Rb3 0.00105 0.00106 0.00331
Rb4 -0.00107 0.00117 0.00079
Rb5 0.00026 -0.00101 0.00020
Rb6 0.00064 0.00108 0.00012
Rb7 -0.00047 -0.00043 -0.00157
Rb8 0.00105 0.00071 -0.00025
Rb9 -0.00026 -0.00053 -0.00016
Rb10 0.00040 -0.00162 0.00379
Rb11 -0.00031 0.00065 0.00087
Rb12 0.00011 -0.00036 -0.00013
Sr1 -0.00051 0.00114 0.00045
Sr2 0.00103 0.00079 -0.00051
Sr3 -0.00016 0.00015 -0.00028
Sr4 0.00194 -0.00154 -0.00136
Cd1 0.01438 0.00107 0.00540
Cd2 -0.00228 -0.00074 -0.00068
Cd3 -0.00168 0.00063 -0.00290
Cd4 -0.00001 0.00069 -0.00165

Cl32 moved by -0.00461 -0.00009 -0.01427; energy -133003.347934
Cl1 -0.00169 -0.00078 0.00039
Cl2 0.00032 0.00038 0.00010
Cl3 -0.00089 0.00141 -0.00134
Cl4 0.00188 0.00002 -0.00033
Cl5 0.00084 0.00013 -0.00085
Cl6 0.00034 -0.00029 -0.00047
Cl7 -0.00002 0.00024 -0.00001
Cl8 -0.00061 0.00015 0.00043
Cl9 0.00116 0.00067 0.00023
Cl10 -0.00088 -0.00085 -0.00124
Cl11 -0.00167 -0.00468 0.00052
Cl12 -0.00002 0.00046 -0.00062
Cl13 -0.00047 -0.00002 -0.00102
Cl14 -0.00142 -0.00061 0.00200
Cl15 -0.00058 -0.00021 -0.00168
Cl16 0.00359 0.00069 -0.00249
Cl17 0.00215 -0.00095 0.00234
Cl18 0.00171 -0.00028 0.00032
Cl19 -0.00183 0.00360 0.00129
Cl20 -0.00087 0.00000 -0.00033
Cl21 0.00098 0.00083 0.00020
Cl22 -0.00097 -0.00034 -0.00016
Cl23 0.00092 -0.00004 0.00055
Cl24 0.00027 0.00044 -0.00065
Cl25 0.00031 0.00029 -0.00013
Cl26 -0.00125 0.00081 0.00039
Cl27 -0.00046 0.00149 0.00147
Cl28 0.00002 -0.00137 -0.00070
Cl29 -0.00064 0.00059 0.00186
Cl30 0.00004 0.00046 -0.00182
Cl31 0.00030 -0.00149 -0.00131
Cl32 0.03001 -0.00023 0.01889
Cl33 0.00068 -0.00036 -0.00128
Cl34 -0.00487 -0.00080 -0.01048
Cl35 -0.00436 -0.00080 -0.00342
Cl36 0.00089 -0.00027 -0.00200
Ca1 0.00087 0.00008 -0.00053
Ca2 -0.00085 0.00146 0.00028
Ca3 -0.00302 -0.00087 -0.00171
Ca4 -0.00161 -0.00051 -0.00173
Rb1 0.00018 -0.00099 0.00059
Rb2 -0.00030 -0.00024 -0.00036
Rb3 -0.00020 -0.00293 -0.00244
Rb4 -0.00003 0.00052 -0.00008
Rb5 -0.00092 0.00195 0.00111
Rb6 0.00067 0.00120 0.00128
Rb7 -0.00045 -0.00050 -0.00030
Rb8 -0.00004 -0.00177 -0.00042
Rb9 0.00077 0.00016 -0.00077
Rb10 -0.00118 0.00223 -0.00181
Rb11 0.00052 0.00123 0.00042
Rb12 0.00011 -0.00056 0.00125
Sr1 -0.00054 0.00081 0.00150
Sr2 -0.00076 0.00074 0.00098
Sr3 -0.00018 0.00049 0.00067
Sr4 0.00177 -0.00174 -0.00036
Cd1 -0.01574 0.00025 -0.00475
Cd2 -0.00230 -0.00059 0.00184
Cd3 -0.00096 0.00038 0.00398
Cd4 0.00128 0.00089 0.00273

Cl33 moved by 0.01500 0.00000 0.00000; energy -133003.347950
Cl1 -0.00092 0.00090 -0.00087
Cl2 -0.00028 0.00171 0.00004
Cl3 -0.00175 0.00166 -0.00004
Cl4 0.00198 -0.00026 -0.00057
Cl5 0.00084 0.00035 -0.00137
Cl6 0.00030 -0.00027 -0.00040
Cl7 -0.00028 0.00007 0.00069
Cl8 -0.00061 0.00046 0.00072
Cl9 0.00093 0.00070 -0.00023
Cl10 -0.00046 -0.00077 -0.00103
Cl11 0.00003 -0.00051 -0.00047
Cl12 0.00023 0.00037 -0.00019
Cl13 0.00618 0.00006 -0.00431
Cl14 0.00022 -0.00065 0.00108
Cl15 0.00140 -0.00003 -0.00108
Cl16 0.00141 0.00070 -0.00045
Cl17 0.00135 -0.00101 0.00036
Cl18 0.00761 -0.00066 0.00443
Cl19 0.00021 -0.00076 0.00049
Cl20 -0.00059 0.00003 0.00036
Cl21 0.00162 0.00076 0.00035
Cl22 -0.00108 -0.00025 -0.00044
Cl23 0.00101 -0.00007 0.00016
Cl24 0.00032 0.00093 -0.00049
Cl25 0.00046 -0.00029 0.00059
Cl26 -0.00121 0.00124 0.00066
Cl27 -0.00026 0.00104 0.00097
Cl28 -0.00077 -0.00128 0.00025
Cl29 -0.00026 -0.00079 0.00067
Cl30 -0.00052 -0.00172 -0.00226
Cl31 0.00132 -0.00120 0.00307
Cl32 -0.00011 -0.00057 -0.00136
Cl33 -0.02436 0.00192 0.00148
Cl34 -0.00086 -0.00046 -0.00062
Cl35 -0.00144 -0.00096 -0.00167
Cl36 0.00339 -0.00033 -0.00444
Ca1 0.00079 -0.00049 -0.00121
Ca2 -0.00077 -0.00020 0.00131
Ca3 0.00033 -0.00086 0.00181
Ca4 -0.00145 0.00113 -0.00073
Rb1 0.00521 -0.00524 -0.00085
Rb2 -0.00067 0.00022 0.00011
Rb3 0.00050 -0.00085 0.00026
Rb4 -0.00061 0.00096 0.00049
Rb5 -0.00033 0.00065 0.00050
Rb6 -0.00041 0.00253 0.00071
Rb7 0.00062 -0.00079 -0.00103
Rb8 0.00048 -0.00066 -0.00044
Rb9 0.00022 -0.00037 -0.00025
Rb10 -0.00033 0.00020 0.00083
Rb11 0.00013 0.00072 0.00081
Rb12 0.00256 0.00155 0.00074
Sr1 -0.00044 0.00079 0.00112
Sr2 -0.00244 0.00092 -0.00028
Sr3 -0.00029 0.00048 0.00039
Sr4 0.00178 -0.00121 -0.00109
Cd1 -0.00039 0.00067 0.00029
Cd2 -0.00544 -0.00083 0.00108
Cd3 0.00178 0.00016 0.00611
Cd4 0.00410 0.00042 -0.00477

Cl33 moved by -0.01500 0.00000 0.00000; energy -133003.347927
Cl1 -0.00091 0.00085 -0.00082
Cl2 0.00140 -0.00012 0.00117
Cl3 0.00011 -0.00037 -0.00153
Cl4 0.00196 -0.00036 -0.00057
Cl5 0.00083 0.00038 -0.00136
Cl6 0.00040 -0.00007 -0.00026
Cl7 0.00022 0.00041 0.00057
Cl8 -0.00062 0.00055 0.00065
Cl9 0.00091 0.00056 -0.00019
Cl10 -0.00140 -0.00045 -0.00089
Cl11 0.00002 -0.00047 -0.00047
Cl12 -0.00057 0.00037 -0.00050
Cl13 -0.00657 -0.00004 0.00312
Cl14 0.00022 -0.00066 0.00128
Cl15 -0.00281 -0.00032 -0.00041
Cl16 0.00062 0.00062 -0.00100
Cl17 0.00086 -0.00096 0.00064
Cl18 -0.00506 0.00011 -0.00245
Cl19 0.00023 -0.00079 0.00051
Cl20 -0.00162 0.00020 -0.00025
Cl21 0.00025 0.00039 0.00068
Cl22 -0.00109 -0.00024 -0.00037
Cl23 0.00102 -0.00002 0.00020
Cl24 0.00025 -0.00010 -0.00025
Cl25 0.00011 0.00087 0.00036
Cl26 -0.00127 0.00031 0.00060
Cl27 -0.00026 0.00109 0.00100
Cl28 0.00103 0.00016 -0.00045
Cl29 -0.00024 -0.00075 0.00069
Cl30 0.00088 0.00193 -0.00044
Cl31 -0.00084 -0.00199 -0.00207
Cl32 -0.00013 -0.00055 -0.00149
Cl33 0.02613 -0.00282 -0.00139
Cl34 -0.00042 -0.00044 -0.00064
Cl35 -0.00096 -0.00093 -0.00142
Cl36 -0.00048 -0.00030 0.00140
Ca1 0.00072 0.00020 -0.00088
Ca2 -0.00076 -0.00017 0.00124
Ca3 0.00030 -0.00087 0.00167
Ca4 -0.00146 0.00113 -0.00077
Rb1 -0.00506 0.00355 0.00089
Rb2 -0.00079 -0.00017 -0.00031
Rb3 0.00035 -0.00118 0.00050
Rb4 -0.00048 0.00074 0.00021
Rb5 -0.00032 0.00031 0.00083
Rb6 0.00173 -0.00024 0.00069
Rb7 -0.00143 -0.00005 -0.00084
Rb8 0.00055 -0.00044 -0.00018
Rb9 0.00030 -0.00001 -0.00069
Rb10 -0.00045 0.00054 0.00107
Rb11 0.00007 0.00116 0.00049
Rb12 -0.00241 -0.00261 0.00037
Sr1 -0.00061 0.00117 0.00083
Sr2 0.00270 0.00061 0.00076
Sr3 -0.00005 0.00014 0.00000
Sr4 0.00192 -0.00208 -0.00062
Cd1 -0.00039 0.00066 0.00023
Cd2 0.00084 -0.00050 0.00009
Cd3 -0.00454 0.00086 -0.00515
Cd4 -0.00293 0.00117 0.00588

Cl33 moved by 0.00649 0.01352 0.00000; energy -133003.347963
Cl1 -0.00092 0.00086 -0.00089
Cl2 0.00061 0.00332 -0.00284
Cl3 -0.00060 0.00370 0.00309
Cl4 0.00204 -0.00003 -0.00031
Cl5 0.00084 0.00041 -0.00136
Cl6 -0.00004 0.00016 -0.00029
Cl7 -0.00007 0.00103 0.00058
Cl8 -0.00101 0.00089 0.00066
Cl9 0.00099 0.00091 -0.00042
Cl10 -0.00067 -0.00050 -0.00106
Cl11 0.00002 -0.00049 -0.00049
Cl12 0.00016 0.00060 -0.00012
Cl13 0.00240 -0.00103 -0.00218
Cl14 0.00022 -0.00071 0.00115
Cl15 0.00039 -0.00063 -0.00098
Cl16 0.00117 0.00060 -0.00062
Cl17 0.00124 -0.00107 0.00048
Cl18 0.00326 -0.00134 0.00213
Cl19 0.00021 -0.00081 0.00055
Cl20 -0.00112 0.00019 -0.00010
Cl21 0.00108 0.00058 0.00075
Cl22 -0.00104 -0.00002 -0.00061
Cl23 0.00100 0.00000 0.00018
Cl24 0.00071 0.00146 -0.00056
Cl25 0.00001 0.00094 0.00043
Cl26 -0.00082 0.00168 0.00065
Cl27 -0.00023 0.00125 0.00116
Cl28 -0.00057 0.00262 -0.00322
Cl29 -0.00026 -0.00075 0.00071
Cl30 -0.00106 0.00300 0.00157
Cl31 0.00127 -0.00214 0.00225
Cl32 -0.00011 -0.00062 -0.00137
Cl33 -0.00791 -0.02058 -0.00057
Cl34 -0.00073 -0.00078 -0.00060
Cl35 -0.00131 -0.00126 -0.00154
Cl36 0.00240 -0.00117 -0.00286
Ca1 0.00059 -0.00167 -0.00079
Ca2 -0.00072 -0.00028 0.00148
Ca3 0.00031 -0.00077 0.00172
Ca4 -0.00139 0.00104 -0.00097
Rb1 -0.00173 0.00201 0.00039
Rb2 -0.00052 0.00016 -0.00024
Rb3 0.00065 -0.00086 0.00053
Rb4 -0.00041 0.00088 0.00021
Rb5 -0.00014 0.00054 0.00076
Rb6 0.00155 0.00112 0.00073
Rb7 -0.00016 0.00003 -0.00092
Rb8 0.00028 -0.00055 -0.00060
Rb9 0.00004 -0.00023 -0.00021
Rb10 -0.00051 0.00023 0.00069
Rb11 -0.00013 0.00086 0.00097
Rb12 0.00306 0.00403 0.00092
Sr1 -0.00068 -0.00055 0.00079
Sr2 -0.00118 0.00131 0.00001
Sr3 -0.00003 -0.00114 0.00023
Sr4 0.00191 -0.00301 -0.00096
Cd1 -0.00039 0.00076 0.00024
Cd2 -0.00350 -0.00042 0.00090
Cd3 -0.00028 0.00294 0.00091
Cd4 0.00183 0.00324 -0.00014

Cl33 moved by -0.00649 -0.01352 0.00000; energy -133003.347960
Cl1 -0.00091 0.00088 -0.00080
Cl2 0.00050 -0.00171 0.00398
Cl3 -0.00103 -0.00237 -0.00458
Cl4 0.00190 -0.00059 -0.00083
Cl5 0.00084 0.00031 -0.00137
Cl6 0.00075 -0.00050 -0.00036
Cl7 0.00000 -0.00055 0.00068
Cl8 -0.00021 0.00013 0.00071
Cl9 0.00086 0.00036 0.00000
Cl10 -0.00118 -0.00071 -0.00086
Cl11 0.00004 -0.00048 -0.00045
Cl12 -0.00051 0.00015 -0.00057
Cl13 -0.00291 0.00103 0.00109
Cl14 0.00023 -0.00059 0.00121
Cl15 -0.00177 0.00029 -0.00051
Cl16 0.00086 0.00071 -0.00083
Cl17 0.00097 -0.00090 0.00053
Cl18 -0.00082 0.00080 -0.00024
Cl19 0.00023 -0.00074 0.00045
Cl20 -0.00110 0.00004 0.00021
Cl21 0.00079 0.00055 0.00029
Cl22 -0.00112 -0.00048 -0.00019
Cl23 0.00103 -0.00009 0.00017
Cl24 -0.00014 -0.00062 -0.00018
Cl25 0.00057 -0.00037 0.00052
Cl26 -0.00166 -0.00014 0.00061
Cl27 -0.00030 0.00088 0.00081
Cl28 0.00085 -0.00379 0.00309
Cl29 -0.00024 -0.00078 0.00064
Cl30 0.00144 -0.00282 -0.00433
Cl31 -0.00079 -0.00104 -0.00121
Cl32 -0.00012 -0.00050 -0.00148
Cl33 0.00968 0.02021 0.00069
Cl34 -0.00055 -0.00012 -0.00066
Cl35 -0.00109 -0.00064 -0.00155
Cl36 0.00053 0.00055 -0.00023
Ca1 0.00093 0.00138 -0.00129
Ca2 -0.00082 -0.00009 0.00107
Ca3 0.00032 -0.00096 0.00176
Ca4 -0.00152 0.00122 -0.00054
Rb1 0.00202 -0.00395 -0.00038
Rb2 -0.00093 -0.00011 0.00004
Rb3 0.00020 -0.00117 0.00023
Rb4 -0.00068 0.00081 0.00049
Rb5 -0.00052 0.00041 0.00057
Rb6 -0.00023 0.00115 0.00067
Rb7 -0.00059 -0.00082 -0.00095
Rb8 0.00074 -0.00055 -0.00003
Rb9 0.00047 -0.00015 -0.00073
Rb10 -0.00027 0.00051 0.00122
Rb11 0.00034 0.00102 0.00033
Rb12 -0.00314 -0.00537 0.00016
Sr1 -0.00036 0.00250 0.00116
Sr2 0.00144 0.00022 0.00046
Sr3 -0.00032 0.00177 0.00016
Sr4 0.00179 -0.00027 -0.00075
Cd1 -0.00039 0.00057 0.00027
Cd2 -0.00109 -0.00092 0.00027
Cd3 -0.00241 -0.00192 -0.00004
Cd4 -0.00059 -0.00166 0.00137

Cl33 moved by 0.00461 0.00009 0.01427; energy -133003.347608
Cl1 -0.00092 0.00083 0.00014
Cl2 -0.00047 -0.00815 0.00502
Cl3 0.00020 0.01100 0.00418
Cl4 0.00192 0.00008 0.00068
Cl5 0.00089 0.00032 -0.00062
Cl6 0.00025 -0.00013 -0.00036
Cl7 -0.00004 0.00016 -0.00163
Cl8 -0.00058 0.00042 0.00079
Cl9 0.00089 0.00023 0.00107
Cl10 -0.00074 -0.00153 -0.00130
Cl11 0.00007 -0.00069 0.00046
Cl12 0.00010 0.00077 -0.00085
Cl13 -0.00766 -0.00019 -0.00031
Cl14 0.00000 -0.00067 0.00228
Cl15 0.00021 -0.00029 -0.00456
Cl16 0.00084 0.00069 0.00180
Cl17 0.00134 -0.00101 0.00217
Cl18 0.01297 -0.00088 0.00351
Cl19 0.00023 -0.00065 0.00144
Cl20 -0.00095 -0.00033 -0.00036
Cl21 0.00114 0.00151 -0.00007
Cl22 -0.00100 -0.00051 0.00074
Cl23 0.00097 -0.00001 0.00091
Cl24 0.00024 0.00063 -0.00135
Cl25 0.00038 0.00030 -0.00161
Cl26 -0.00134 0.00085 -0.00003
Cl27 -0.00033 0.00127 0.00208
Cl28 0.00032 -0.01026 0.00337
Cl29 -0.00028 -0.00068 0.00162
Cl30 -0.00140 0.00863 0.00096
Cl31 0.00819 0.00003 0.00723
Cl32 0.00017 -0.00059 -0.00020
Cl33 -0.00605 -0.00090 -0.07138
Cl34 -0.00071 -0.00048 0.00111
Cl35 -0.00141 -0.00087 0.00056
Cl36 -0.00670 -0.00016 0.00240
Ca1 0.00087 0.00221 0.00024
Ca2 -0.00089 -0.00007 -0.00075
Ca3 0.00019 -0.00083 -0.00144
Ca4 -0.00133 0.00098 -0.00274
Rb1 0.00114 -0.00194 0.00233
Rb2 -0.00037 -0.00047 -0.00151
Rb3 -0.00010 -0.00040 -0.00119
Rb4 -0.00021 0.00063 -0.00074
Rb5 -0.00063 0.00086 -0.00053
Rb6 0.00056 0.00153 0.00329
Rb7 -0.00014 -0.00043 0.00241
Rb8 0.00008 -0.00084 -0.00155
Rb9 0.00079 0.00010 -0.00161
Rb10 -0.00061 -0.00032 -0.00046
Rb11 0.00043 0.00143 -0.00061
Rb12 0.00082 0.00015 0.00364
Sr1 -0.00040 -0.00109 0.00244
Sr2 -0.00127 0.00071 0.00154
Sr3 -0.00030 0.00211 0.00135
Sr4 0.00175 -0.00340 -0.00003
Cd1 -0.00040 0.00068 -0.00275
Cd2 -0.00330 -0.00064 0.00218
Cd3 0.00202 -0.00092 0.02501
Cd4 0.00053 0.00116 0.01157

Cl33 moved by -0.00461 -0.00009 -0.01427; energy -133003.347607
Cl1 -0.00091 0.00091 -0.00183
Cl2 0.00161 0.00992 -0.00388
Cl3 -0.00181 -0.00946 -0.00564
Cl4 0.00202 -0.00069 -0.00182
Cl5 0.00078 0.00041 -0.00211
Cl6 0.00045 -0.00022 -0.00030
Cl7 -0.00003 0.00031 0.00290
Cl8 -0.00064 0.00060 0.00058
Cl9 0.00095 0.00104 -0.00149
Cl10 -0.00111 0.00031 -0.00063
Cl11 -0.00001 -0.00028 -0.00140
Cl12 -0.00045 -0.00002 0.00017
Cl13 0.00720 0.00021 -0.00074
Cl14 0.00044 -0.00064 0.00009
Cl15 -0.00157 -0.00005 0.00305
Cl16 0.00119 0.00062 -0.00324
Cl17 0.00087 -0.00097 -0.00116
Cl18 -0.01027 0.00032 -0.00156
Cl19 0.00021 -0.00091 -0.00044
Cl20 -0.00127 0.00056 0.00048
Cl21 0.00074 -0.00036 0.00110
Cl22 -0.00116 0.00001 -0.00154
Cl23 0.00106 -0.00008 -0.00055
Cl24 0.00033 0.00021 0.00060
Cl25 0.00020 0.00027 0.00255
Cl26 -0.00115 0.00070 0.00130
Cl27 -0.00020 0.00086 -0.00011
Cl28 -0.00006 0.00893 -0.00351
Cl29 -0.00022 -0.00086 -0.00026
Cl30 0.00179 -0.00855 -0.00368
Cl31 -0.00792 -0.00327 -0.00636
Cl32 -0.00040 -0.00054 -0.00266
Cl33 0.00668 0.00056 0.07031
Cl34 -0.00058 -0.00042 -0.00242
Cl35 -0.00100 -0.00102 -0.00361
Cl36 0.00949 -0.00046 -0.00545
Ca1 0.00064 -0.00252 -0.00235
Ca2 -0.00065 -0.00030 0.00329
Ca3 0.00044 -0.00091 0.00492
Ca4 -0.00158 0.00128 0.00123
Rb1 -0.00080 -0.00001 -0.00231
Rb2 -0.00108 0.00052 0.00131
Rb3 0.00095 -0.00164 0.00195
Rb4 -0.00088 0.00106 0.00144
Rb5 -0.00003 0.00009 0.00186
Rb6 0.00077 0.00074 -0.00188
Rb7 -0.00074 -0.00046 -0.00427
Rb8 0.00094 -0.00026 0.00092
Rb9 -0.00028 -0.00048 0.00067
Rb10 -0.00017 0.00107 0.00237
Rb11 -0.00023 0.00045 0.00191
Rb12 -0.00061 -0.00111 -0.00251
Sr1 -0.00065 0.00303 -0.00047
Sr2 0.00156 0.00081 -0.00110
Sr3 -0.00004 -0.00147 -0.00094
Sr4 0.00196 0.00012 -0.00169
Cd1 -0.00039 0.00065 0.00327
Cd2 -0.00132 -0.00070 -0.00099
Cd3 -0.00431 0.00173 -0.02117
Cd4 0.00121 0.00029 -0.01218

Cl34 moved by 0.01500 0.00000 0.00000; energy -133003.347947
Cl1 -0.00046 0.00081 -0.00077
Cl2 0.00057 0.00079 0.00060
Cl3 -0.00189 -0.00051 -0.00010
Cl4 0.00195 -0.00006 -0.00056
Cl5 0.00080 0.00045 -0.00132
Cl6 0.00032 -0.00063 -0.00048
Cl7 -0.00003 0.00019 0.00062
Cl8 -0.00061 0.00055 0.00069
Cl9 0.00090 0.00067 -0.00022
Cl10 -0.00037 -0.00054 -0.00113
Cl11 -0.00098 0.00070 -0.00115
Cl12 -0.00017 0.00039 -0.00035
Cl13 -0.00026 0.00001 -0.00063
Cl14 0.00728 -0.00061 -0.00262
Cl15 -0.00031 -0.00010 -0.00039
Cl16 0.00278 0.00071 -0.00088
Cl17 0.00077 -0.00099 0.00053
Cl18 0.00307 -0.00031 -0.00227
Cl19 -0.00066 -0.00222 -0.00025
Cl20 -0.00111 0.00010 0.00007
Cl21 0.00141 0.00046 0.00041
Cl22 -0.00094 0.00023 -0.00042
Cl23 0.00099 -0.00041 0.00036
Cl24 0.00030 0.00047 -0.00039
Cl25 0.00026 0.00031 0.00048
Cl26 -0.00124 0.00079 0.00062
Cl27 -0.00024 0.00099 0.00098
Cl28 -0.00075 0.00080 0.00085
Cl29 0.00030 -0.00072 0.00084
Cl30 0.00017 0.00010 -0.00136
Cl31 0.00026 -0.00160 0.00062
Cl32 0.00229 -0.00040 0.00220
Cl33 0.00052 -0.00033 0.00002
Cl34 -0.02350 0.00159 0.00191
Cl35 -0.00085 -0.00096 -0.00175
Cl36 0.00723 -0.00067 0.00145
Ca1 0.00076 -0.00016 -0.00104
Ca2 -0.00074 -0.00046 0.00109
Ca3 -0.00269 -0.00078 0.00147
Ca4 -0.00152 0.00150 -0.00093
Rb1 0.00015 -0.00078 -0.00019
Rb2 -0.00170 0.00162 -0.00009
Rb3 0.00049 -0.00124 0.00020
Rb4 -0.00058 0.00064 0.00058
Rb5 0.00397 -0.00344 0.00072
Rb6 0.00069 0.00133 0.00088
Rb7 -0.00038 -0.00067 -0.00081
Rb8 0.00340 0.00195 -0.00005
Rb9 0.00020 -0.00004 -0.00031
Rb10 -0.00032 0.00062 0.00078
Rb11 -0.00074 -0.00057 0.00054
Rb12 0.00009 -0.00054 0.00042
Sr1 -0.00065 0.00124 0.00114
Sr2 0.00015 0.00077 0.00024
Sr3 -0.00009 0.00003 0.00040
Sr4 0.00185 -0.00163 -0.00086
Cd1 0.00286 0.00027 -0.00854
Cd2 -0.00520 -0.00084 0.00103
Cd3 0.00156 0.00030 0.00657
Cd4 0.00062 0.00080 0.00057

Cl34 moved by -0.01500 0.00000 0.00000; energy -133003.347969
Cl1 -0.00137 0.00094 -0.00092
Cl2 0.00054 0.00082 0.00059
Cl3 0.00026 0.00180 -0.00142
Cl4 0.00199 -0.00056 -0.00058
Cl5 0.00087 0.00028 -0.00141
Cl6 0.00038 0.00028 -0.00017
Cl7 -0.00003 0.00029 0.00064
Cl8 -0.00061 0.00047 0.00068
Cl9 0.00094 0.00060 -0.00020
Cl10 -0.00148 -0.00068 -0.00079
Cl11 0.00104 -0.00163 0.00018
Cl12 -0.00018 0.00035 -0.00034
Cl13 -0.00023 0.00000 -0.00046
Cl14 -0.00692 -0.00069 0.00508
Cl15 -0.00107 -0.00024 -0.00111
Cl16 -0.00073 0.00060 -0.00058
Cl17 0.00144 -0.00099 0.00048
Cl18 -0.00058 -0.00022 0.00412
Cl19 0.00111 0.00063 0.00124
Cl20 -0.00110 0.00013 0.00004
Cl21 0.00046 0.00068 0.00062
Cl22 -0.00122 -0.00072 -0.00038
Cl23 0.00104 0.00031 0.00001
Cl24 0.00027 0.00036 -0.00035
Cl25 0.00031 0.00026 0.00046
Cl26 -0.00125 0.00076 0.00064
Cl27 -0.00029 0.00114 0.00099
Cl28 0.00102 -0.00193 -0.00101
Cl29 -0.00079 -0.00082 0.00053
Cl30 0.00019 0.00008 -0.00135
Cl31 0.00021 -0.00159 0.00042
Cl32 -0.00253 -0.00073 -0.00499
Cl33 0.00097 -0.00034 0.00002
Cl34 0.02180 -0.00240 -0.00318
Cl35 -0.00155 -0.00093 -0.00134
Cl36 -0.00439 0.00005 -0.00461
Ca1 0.00076 -0.00014 -0.00105
Ca2 -0.00080 0.00008 0.00145
Ca3 0.00333 -0.00096 0.00201
Ca4 -0.00139 0.00078 -0.00058
Rb1 0.00019 -0.00117 0.00020
Rb2 0.00023 -0.00157 -0.00011
Rb3 0.00037 -0.00079 0.00056
Rb4 -0.00051 0.00106 0.00012
Rb5 -0.00447 0.00417 0.00061
Rb6 0.00063 0.00095 0.00052
Rb7 -0.00054 -0.00026 -0.00106
Rb8 -0.00228 -0.00288 -0.00056
Rb9 0.00031 -0.00034 -0.00063
Rb10 -0.00045 0.00012 0.00113
Rb11 0.00092 0.00244 0.00077
Rb12 0.00014 -0.00037 0.00070
Sr1 -0.00040 0.00072 0.00082
Sr2 0.00012 0.00076 0.00023
Sr3 -0.00025 0.00060 0.00000
Sr4 0.00186 -0.00165 -0.00085
Cd1 -0.00348 0.00106 0.00894
Cd2 0.00061 -0.00050 0.00016
Cd3 -0.00407 0.00071 -0.00543
Cd4 0.00066 0.00078 0.00051

Cl34 moved by 0.00649 0.01352 0.00000; energy -133003.347955
Cl1 -0.00063 0.00099 -0.00068
Cl2 0.00057 0.00080 0.00059
Cl3 -0.00182 0.00445 -0.00490
Cl4 0.00194 0.00056 -0.00061
Cl5 0.00128 0.00083 -0.00130
Cl6 -0.00002 0.00029 -0.00027
Cl7 -0.00008 0.00045 0.00036
Cl8 -0.00059 0.00059 0.00068
Cl9 0.00085 0.00093 -0.00049
Cl10 -0.00084 -0.00051 -0.00080
Cl11 0.00015 0.00357 -0.00461
Cl12 -0.00016 0.00039 -0.00037
Cl13 -0.00025 -0.00005 -0.00058
Cl14 0.00318 -0.00168 -0.00047
Cl15 -0.00054 -0.00022 -0.00061
Cl16 0.00182 0.00020 -0.00082
Cl17 0.00096 -0.00137 0.00053
Cl18 0.00195 -0.00109 -0.00036
Cl19 -0.00083 0.00252 0.00359
Cl20 -0.00112 0.00012 0.00010
Cl21 0.00125 0.00062 0.00036
Cl22 -0.00068 0.00084 -0.00043
Cl23 0.00056 0.00045 0.00012
Cl24 0.00069 0.00083 -0.00041
Cl25 0.00020 0.00053 0.00070
Cl26 -0.00123 0.00085 0.00062
Cl27 -0.00033 0.00133 0.00124
Cl28 0.00052 0.00318 0.00423
Cl29 -0.00016 -0.00063 0.00055
Cl30 0.00018 0.00007 -0.00131
Cl31 0.00025 -0.00165 0.00057
Cl32 0.00122 -0.00147 0.00037
Cl33 0.00064 -0.00065 0.00000
Cl34 -0.00890 -0.02062 0.00079
Cl35 -0.00103 -0.00103 -0.00161
Cl36 0.00358 -0.00129 -0.00041
Ca1 0.00069 -0.00024 -0.00080
Ca2 -0.00092 -0.00182 0.00118
Ca3 -0.00105 -0.00053 0.00162
Ca4 -0.00131 -0.00032 -0.00085
Rb1 0.00039 -0.00088 0.00009
Rb2 0.00025 0.00011 -0.00009
Rb3 0.00027 -0.00111 0.00006
Rb4 -0.00080 0.00079 0.00066
Rb5 -0.00203 0.00348 0.00063
Rb6 0.00085 0.00124 0.00059
Rb7 -0.00064 -0.00051 -0.00060
Rb8 0.00413 0.00449 0.00013
Rb9 0.00046 -0.00013 -0.00060
Rb10 -0.00010 0.00053 0.00112
Rb11 -0.00165 -0.00014 0.00060
Rb12 -0.00009 -0.00046 0.00026
Sr1 -0.00039 -0.00040 0.00111
Sr2 0.00013 0.00087 0.00020
Sr3 -0.00024 -0.00120 0.00026
Sr4 0.00180 -0.00174 -0.00108
Cd1 0.00074 0.00214 -0.00238
Cd2 -0.00340 -0.00044 0.00084
Cd3 -0.00033 0.00225 0.00213
Cd4 0.00064 0.00088 0.00055

Cl34 moved by -0.00649 -0.01352 0.00000; energy -133003.347979
Cl1 -0.00120 0.00075 -0.00101
Cl2 0.00055 0.00081 0.00060
Cl3 0.00016 -0.00310 0.00328
Cl4 0.00200 -0.00117 -0.00053
Cl5 0.00039 -0.00010 -0.00143
Cl6 0.00072 -0.00063 -0.00039
Cl7 0.00002 0.00003 0.00090
Cl8 -0.00063 0.00043 0.00069
Cl9 0.00099 0.00033 0.00007
Cl10 -0.00102 -0.00070 -0.00112
Cl11 -0.00009 -0.00457 0.00375
Cl12 -0.00019 0.00036 -0.00031
Cl13 -0.00024 0.00006 -0.00051
Cl14 -0.00271 0.00039 0.00283
Cl15 -0.00083 -0.00013 -0.00088
Cl16 0.00021 0.00111 -0.00063
Cl17 0.00124 -0.00060 0.00049
Cl18 0.00052 0.00054 0.00226
Cl19 0.00125 -0.00407 -0.00254
Cl20 -0.00110 0.00011 0.00001
Cl21 0.00063 0.00052 0.00067
Cl22 -0.00148 -0.00133 -0.00038
Cl23 0.00147 -0.00054 0.00024
Cl24 -0.00012 0.00000 -0.00034
Cl25 0.00038 0.00005 0.00024
Cl26 -0.00125 0.00070 0.00064
Cl27 -0.00020 0.00081 0.00073
Cl28 -0.00025 -0.00437 -0.00449
Cl29 -0.00033 -0.00090 0.00080
Cl30 0.00018 0.00012 -0.00141
Cl31 0.00022 -0.00154 0.00046
Cl32 -0.00147 0.00033 -0.00322
Cl33 0.00085 -0.00001 0.00004
Cl34 0.00712 0.01931 -0.00199
Cl35 -0.00137 -0.00087 -0.00148
Cl36 -0.00064 0.00067 -0.00267
Ca1 0.00083 -0.00006 -0.00129
Ca2 -0.00062 0.00145 0.00135
Ca3 0.00168 -0.00121 0.00186
Ca4 -0.00160 0.00258 -0.00066
Rb1 -0.00004 -0.00107 -0.00009
Rb2 -0.00171 -0.00004 -0.00011
Rb3 0.00058 -0.00092 0.00070
Rb4 -0.00029 0.00091 0.00004
Rb5 0.00144 -0.00255 0.00071
Rb6 0.00047 0.00104 0.00081
Rb7 -0.00028 -0.00042 -0.00128
Rb8 -0.00278 -0.00518 -0.00072
Rb9 0.00006 -0.00025 -0.00034
Rb10 -0.00068 0.00021 0.00078
Rb11 0.00182 0.00199 0.00071
Rb12 0.00032 -0.00046 0.00087
Sr1 -0.00065 0.00235 0.00085
Sr2 0.00014 0.00067 0.00026
Sr3 -0.00011 0.00184 0.00014
Sr4 0.00191 -0.00154 -0.00063
Cd1 -0.00144 -0.00077 0.00263
Cd2 -0.00119 -0.00089 0.00034
Cd3 -0.00226 -0.00122 -0.00089
Cd4 0.00064 0.00070 0.00054

Cl34 moved by 0.00461 0.00009 0.01427; energy -133003.347479
Cl1 -0.00068 0.00142 -0.00123
Cl2 0.00062 0.00067 0.00155
Cl3 -0.00045 -0.01081 0.00334
Cl4 0.00204 -0.00016 -0.00288
Cl5 0.00079 0.00037 -0.00145
Cl6 0.00040 -0.00031 -0.00121
Cl7 -0.00007 -0.00009 0.00189
Cl8 -0.00061 0.00052 0.00148
Cl9 0.00091 0.00019 0.00111
Cl10 -0.00087 0.00010 -0.00162
Cl11 -0.00119 -0.01108 0.00340
Cl12 -0.00019 0.00038 0.00062
Cl13 -0.00039 0.00002 0.00057
Cl14 -0.00806 -0.00075 0.00150
Cl15 -0.00092 -0.00001 0.00167
Cl16 0.00155 0.00065 -0.00476
Cl17 0.00103 -0.00097 0.00153
Cl18 -0.00720 -0.00010 0.00539
Cl19 -0.00108 0.00905 0.00320
Cl20 -0.00109 0.00016 0.00102
Cl21 0.00106 -0.00032 0.00013
Cl22 -0.00109 -0.00011 -0.00269
Cl23 0.00104 -0.00013 -0.00048
Cl24 0.00045 0.00054 -0.00030
Cl25 0.00026 0.00063 0.00161
Cl26 -0.00123 0.00074 0.00143
Cl27 -0.00023 0.00136 0.00219
Cl28 0.00128 0.01045 0.00477
Cl29 -0.00007 -0.00137 0.00025
Cl30 0.00019 0.00019 -0.00040
Cl31 0.00047 -0.00158 0.00178
Cl32 0.01127 -0.00010 0.00612
Cl33 0.00069 -0.00031 0.00181
Cl34 -0.00463 0.00023 -0.08865
Cl35 -0.00087 -0.00093 0.00029
Cl36 0.01212 -0.00085 0.00048
Ca1 0.00080 -0.00008 -0.00315
Ca2 -0.00072 0.00216 0.00239
Ca3 -0.00121 -0.00089 0.00329
Ca4 -0.00167 -0.00105 0.00036
Rb1 -0.00021 -0.00053 -0.00111
Rb2 -0.00091 0.00041 0.00286
Rb3 0.00012 -0.00174 -0.00118
Rb4 -0.00005 0.00118 -0.00082
Rb5 0.00097 -0.00083 0.00354
Rb6 0.00096 0.00061 -0.00057
Rb7 -0.00013 0.00004 -0.00240
Rb8 0.00150 0.00040 0.00260
Rb9 0.00065 -0.00042 -0.00151
Rb10 -0.00082 0.00114 -0.00044
Rb11 -0.00033 0.00041 0.00355
Rb12 -0.00028 -0.00072 -0.00079
Sr1 -0.00067 0.00299 0.00211
Sr2 0.00013 0.00085 -0.00284
Sr3 0.00002 -0.00187 0.00160
Sr4 0.00179 -0.00181 -0.00295
Cd1 -0.00491 0.00183 0.03215
Cd2 -0.00290 -0.00081 0.00243
Cd3 0.00198 0.00027 0.01993
Cd4 0.00060 0.00075 -0.00254

Cl34 moved by -0.00461 -0.00009 -0.01427; energy -133003.347502
Cl1 -0.00115 0.00033 -0.00047
Cl2 0.00050 0.00095 -0.00037
Cl3 -0.00118 0.01237 -0.00494
Cl4 0.00191 -0.00045 0.00175
Cl5 0.00088 0.00035 -0.00129
Cl6 0.00030 -0.00003 0.00057
Cl7 0.00001 0.00057 -0.00063
Cl8 -0.00061 0.00050 -0.00011
Cl9 0.00093 0.00107 -0.00154
Cl10 -0.00099 -0.00132 -0.00030
Cl11 0.00122 0.00996 -0.00431
Cl12 -0.00016 0.00037 -0.00131
Cl13 -0.00010 0.00000 -0.00166
Cl14 0.00848 -0.00055 0.00083
Cl15 -0.00045 -0.00034 -0.00318
Cl16 0.00046 0.00067 0.00332
Cl17 0.00118 -0.00100 -0.00060
Cl18 0.00984 -0.00044 -0.00354
Cl19 0.00150 -0.01049 -0.00219
Cl20 -0.00112 0.00007 -0.00091
Cl21 0.00081 0.00147 0.00090
Cl22 -0.00108 -0.00039 0.00189
Cl23 0.00099 0.00004 0.00084
Cl24 0.00012 0.00030 -0.00044
Cl25 0.00032 -0.00006 -0.00067
Cl26 -0.00125 0.00081 -0.00016
Cl27 -0.00029 0.00078 -0.00022
Cl28 -0.00104 -0.01186 -0.00503
Cl29 -0.00042 -0.00017 0.00110
Cl30 0.00018 0.00000 -0.00231
Cl31 0.00000 -0.00161 -0.00075
Cl32 -0.01125 -0.00101 -0.00878
Cl33 0.00081 -0.00036 -0.00171
Cl34 0.00437 -0.00132 0.08720
Cl35 -0.00153 -0.00096 -0.00338
Cl36 -0.00943 0.00024 -0.00360
Ca1 0.00071 -0.00022 0.00106
Ca2 -0.00081 -0.00253 0.00016
Ca3 0.00181 -0.00085 0.00021
Ca4 -0.00124 0.00331 -0.00187
Rb1 0.00055 -0.00142 0.00111
Rb2 -0.00056 -0.00034 -0.00307
Rb3 0.00073 -0.00029 0.00194
Rb4 -0.00104 0.00052 0.00152
Rb5 -0.00161 0.00176 -0.00223
Rb6 0.00035 0.00167 0.00197
Rb7 -0.00079 -0.00097 0.00053
Rb8 -0.00046 -0.00146 -0.00324
Rb9 -0.00014 0.00005 0.00058
Rb10 0.00004 -0.00039 0.00235
Rb11 0.00051 0.00146 -0.00226
Rb12 0.00051 -0.00020 0.00192
Sr1 -0.00037 -0.00106 -0.00016
Sr2 0.00014 0.00068 0.00333
Sr3 -0.00036 0.00251 -0.00121
Sr4 0.00191 -0.00147 0.00124
Cd1 0.00339 -0.00038 -0.02882
Cd2 -0.00167 -0.00053 -0.00127
Cd3 -0.00502 0.00083 -0.02142
Cd4 0.00068 0.00083 0.00362

Cl35 moved by 0.01500 0.00000 0.00000; energy -133003.347942
Cl1 -0.00175 0.00001 -0.00035
Cl2 -0.00020 -0.00135 -0.00047
Cl3 -0.00082 0.00062 -0.00078
Cl4 0.00195 -0.00026 -0.00059
Cl5 0.00079 -0.00010 -0.00155
Cl6 0.00035 -0.00014 -0.00035
Cl7 -0.00002 0.00016 0.00060
Cl8 -0.00057 0.00005 0.00096
Cl9 0.00091 0.00083 -0.00018
Cl10 -0.00094 -0.00054 -0.00094
Cl11 0.00058 -0.00047 -0.00068
Cl12 0.00030 0.00038 -0.00019
Cl13 0.00128 0.00038 0.00284
Cl14 0.00117 -0.00065 -0.00178
Cl15 -0.00041 -0.00021 -0.00080
Cl16 0.00101 0.00063 0.00006
Cl17 0.00367 -0.00093 0.00016
Cl18 0.00126 -0.00027 0.00106
Cl19 0.00064 -0.00078 0.00034
Cl20 -0.00071 0.00001 0.00012
Cl21 0.00094 0.00050 0.00055
Cl22 -0.00106 -0.00032 -0.00045
Cl23 0.00101 0.00003 0.00014
Cl24 0.00029 0.00046 -0.00037
Cl25 0.00028 0.00032 0.00047
Cl26 -0.00130 0.00087 0.00069
Cl27 -0.00012 0.00155 0.00097
Cl28 0.00013 -0.00053 -0.00012
Cl29 -0.00108 0.00021 0.00133
Cl30 -0.00079 0.00113 -0.00195
Cl31 0.00764 -0.00114 -0.00370
Cl32 0.00362 -0.00069 0.00069
Cl33 0.00051 -0.00034 -0.00011
Cl34 -0.00029 -0.00043 -0.00040
Cl35 -0.02361 0.00176 -0.00011
Cl36 0.00144 -0.00031 -0.00163
Ca1 0.00069 0.00032 -0.00125
Ca2 -0.00091 0.00020 0.00146
Ca3 0.00509 -0.00124 0.00992
Ca4 -0.00136 0.00075 -0.00054
Rb1 0.00012 -0.00088 0.00012
Rb2 -0.00064 -0.00018 0.00009
Rb3 -0.00073 0.00057 0.00043
Rb4 0.00344 -0.00266 -0.00011
Rb5 -0.00041 0.00032 0.00053
Rb6 0.00070 0.00135 0.00054
Rb7 -0.00033 -0.00066 -0.00109
Rb8 0.00043 -0.00035 -0.00045
Rb9 0.00272 0.00180 -0.00047
Rb10 -0.00157 -0.00133 0.00081
Rb11 0.00019 0.00113 0.00085
Rb12 0.00009 -0.00069 0.00083
Sr1 -0.00052 0.00096 0.00100
Sr2 -0.00273 0.00099 -0.00034
Sr3 -0.00017 0.00032 0.00023
Sr4 0.00193 -0.00186 -0.00109
Cd1 -0.00309 0.00058 0.00101
Cd2 -0.00224 -0.00068 0.00038
Cd3 -0.00131 0.00051 0.00060
Cd4 0.00457 0.00020 -0.00695

Cl35 moved by -0.01500 0.00000 0.00000; energy -133003.347980
Cl1 -0.00007 0.00171 -0.00133
Cl2 0.00133 0.00292 0.00164
Cl3 -0.00081 0.00071 -0.00077
Cl4 0.00199 -0.00036 -0.00055
Cl5 0.00088 0.00082 -0.00119
Cl6 0.00035 -0.00020 -0.00031
Cl7 -0.00004 0.00032 0.00067
Cl8 -0.00065 0.00096 0.00042
Cl9 0.00093 0.00043 -0.00024
Cl10 -0.00092 -0.00067 -0.00098
Cl11 -0.00052 -0.00051 -0.00026
Cl12 -0.00065 0.00036 -0.00049
Cl13 -0.00179 -0.00036 -0.00389
Cl14 -0.00072 -0.00066 0.00410
Cl15 -0.00096 -0.00014 -0.00069
Cl16 0.00103 0.00068 -0.00149
Cl17 -0.00140 -0.00104 0.00084
Cl18 0.00122 -0.00026 0.00084
Cl19 -0.00020 -0.00077 0.00066
Cl20 -0.00151 0.00023 0.00000
Cl21 0.00093 0.00064 0.00048
Cl22 -0.00110 -0.00018 -0.00036
Cl23 0.00102 -0.00012 0.00022
Cl24 0.00028 0.00038 -0.00037
Cl25 0.00030 0.00026 0.00047
Cl26 -0.00119 0.00068 0.00057
Cl27 -0.00041 0.00058 0.00100
Cl28 0.00013 -0.00063 -0.00006
Cl29 0.00059 -0.00172 0.00004
Cl30 0.00116 -0.00091 -0.00079
Cl31 -0.00730 -0.00206 0.00485
Cl32 -0.00390 -0.00043 -0.00359
Cl33 0.00098 -0.00032 0.00016
Cl34 -0.00100 -0.00047 -0.00087
Cl35 0.02085 -0.00356 -0.00311
Cl36 0.00147 -0.00032 -0.00146
Ca1 0.00083 -0.00060 -0.00084
Ca2 -0.00063 -0.00056 0.00109
Ca3 -0.00432 -0.00051 -0.00635
Ca4 -0.00154 0.00149 -0.00097
Rb1 0.00023 -0.00107 -0.00012
Rb2 -0.00081 0.00023 -0.00028
Rb3 0.00157 -0.00261 0.00032
Rb4 -0.00440 0.00415 0.00079
Rb5 -0.00024 0.00064 0.00080
Rb6 0.00062 0.00093 0.00087
Rb7 -0.00059 -0.00026 -0.00078
Rb8 0.00059 -0.00075 -0.00017
Rb9 -0.00213 -0.00205 -0.00047
Rb10 0.00077 0.00207 0.00110
Rb11 0.00002 0.00076 0.00046
Rb12 0.00014 -0.00023 0.00029
Sr1 -0.00053 0.00099 0.00096
Sr2 0.00300 0.00054 0.00079
Sr3 -0.00017 0.00031 0.00017
Sr4 0.00178 -0.00143 -0.00063
Cd1 0.00231 0.00076 -0.00048
Cd2 -0.00235 -0.00066 0.00079
Cd3 -0.00133 0.00051 0.00046
Cd4 -0.00316 0.00138 0.00803

Cl35 moved by 0.00649 0.01352 0.00000; energy -133003.347954
Cl1 -0.00179 0.00311 -0.00380
Cl2 -0.00085 0.00446 0.00399
Cl3 -0.00082 0.00065 -0.00074
Cl4 0.00190 -0.00002 -0.00030
Cl5 0.00043 0.00088 -0.00130
Cl6 0.00037 -0.00009 -0.00034
Cl7 -0.00011 0.00051 0.00096
Cl8 -0.00105 0.00106 0.00055
Cl9 0.00084 0.00154 -0.00028
Cl10 -0.00093 -0.00061 -0.00089
Cl11 0.00009 -0.00044 -0.00033
Cl12 -0.00011 0.00058 -0.00041
Cl13 0.00104 -0.00076 0.00152
Cl14 0.00059 -0.00149 -0.00003
Cl15 -0.00052 -0.00026 -0.00074
Cl16 0.00100 0.00046 -0.00045
Cl17 0.00225 -0.00155 0.00030
Cl18 0.00125 -0.00033 0.00102
Cl19 0.00053 -0.00069 0.00030
Cl20 -0.00091 0.00022 0.00020
Cl21 0.00095 0.00055 0.00052
Cl22 -0.00117 0.00000 -0.00065
Cl23 0.00148 0.00043 0.00012
Cl24 0.00032 0.00050 -0.00035
Cl25 0.00022 0.00057 0.00022
Cl26 -0.00085 0.00123 0.00074
Cl27 0.00020 0.00225 0.00091
Cl28 0.00014 -0.00060 -0.00012
Cl29 0.00002 0.00187 0.00424
Cl30 0.00031 0.00315 -0.00530
Cl31 0.00362 -0.00252 -0.00153
Cl32 0.00135 -0.00132 -0.00058
Cl33 0.00063 -0.00064 0.00004
Cl34 -0.00050 -0.00051 -0.00051
Cl35 -0.00866 -0.02014 -0.00239
Cl36 0.00145 -0.00037 -0.00156
Ca1 0.00094 -0.00167 -0.00117
Ca2 -0.00057 -0.00161 0.00141
Ca3 0.00200 0.00225 0.00391
Ca4 -0.00159 -0.00052 -0.00066
Rb1 0.00031 -0.00092 -0.00012
Rb2 -0.00091 -0.00003 0.00022
Rb3 0.00139 -0.00100 0.00039
Rb4 -0.00214 0.00391 0.00071
Rb5 -0.00057 0.00045 0.00038
Rb6 0.00093 0.00132 0.00085
Rb7 -0.00056 -0.00055 -0.00131
Rb8 0.00071 -0.00046 -0.00021
Rb9 0.00327 0.00455 -0.00051
Rb10 -0.00247 -0.00107 0.00087
Rb11 0.00034 0.00105 0.00049
Rb12 -0.00014 -0.00054 0.00087
Sr1 -0.00058 0.00086 0.00072
Sr2 -0.00129 0.00125 0.00007
Sr3 -0.00025 0.00022 0.00041
Sr4 0.00166 -0.00319 -0.00089
Cd1 -0.00146 0.00096 0.00061
Cd2 -0.00228 -0.00057 0.00050
Cd3 -0.00132 0.00060 0.00049
Cd4 0.00189 0.00298 -0.00103

Cl35 moved by -0.00649 -0.01352 0.00000; energy -133003.347998
Cl1 -0.00005 -0.00135 0.00207
Cl2 0.00195 -0.00283 -0.00274
Cl3 -0.00081 0.00068 -0.00081
Cl4 0.00205 -0.00060 -0.00084
Cl5 0.00125 -0.00016 -0.00143
Cl6 0.00033 -0.00025 -0.00032
Cl7 0.00005 -0.00003 0.00031
Cl8 -0.00017 -0.00004 0.00082
Cl9 0.00100 -0.00027 -0.00014
Cl10 -0.00092 -0.00060 -0.00103
Cl11 -0.00003 -0.00053 -0.00061
Cl12 -0.00024 0.00017 -0.00027
Cl13 -0.00155 0.00076 -0.00262
Cl14 -0.00016 0.00018 0.00240
Cl15 -0.00085 -0.00009 -0.00075
Cl16 0.00103 0.00085 -0.00098
Cl17 -0.00003 -0.00043 0.00070
Cl18 0.00123 -0.00021 0.00088
Cl19 -0.00009 -0.00087 0.00070
Cl20 -0.00130 0.00001 -0.00008
Cl21 0.00092 0.00059 0.00052
Cl22 -0.00100 -0.00049 -0.00016
Cl23 0.00055 -0.00052 0.00024
Cl24 0.00026 0.00033 -0.00039
Cl25 0.00036 0.00000 0.00072
Cl26 -0.00164 0.00032 0.00053
Cl27 -0.00072 -0.00010 0.00106
Cl28 0.00013 -0.00056 -0.00006
Cl29 -0.00052 -0.00343 -0.00295
Cl30 0.00005 -0.00298 0.00266
Cl31 -0.00313 -0.00065 0.00258
Cl32 -0.00157 0.00020 -0.00227
Cl33 0.00086 -0.00002 0.00001
Cl34 -0.00078 -0.00038 -0.00074
Cl35 0.00579 0.01783 -0.00078
Cl36 0.00146 -0.00026 -0.00152
Ca1 0.00057 0.00137 -0.00093
Ca2 -0.00097 0.00124 0.00114
Ca3 -0.00130 -0.00397 -0.00022
Ca4 -0.00132 0.00278 -0.00084
Rb1 0.00003 -0.00102 0.00012
Rb2 -0.00055 0.00008 -0.00042
Rb3 -0.00054 -0.00102 0.00037
Rb4 0.00112 -0.00226 -0.00001
Rb5 -0.00008 0.00050 0.00095
Rb6 0.00039 0.00096 0.00056
Rb7 -0.00035 -0.00037 -0.00057
Rb8 0.00032 -0.00064 -0.00042
Rb9 -0.00246 -0.00451 -0.00043
Rb10 0.00169 0.00180 0.00103
Rb11 -0.00013 0.00083 0.00082
Rb12 0.00036 -0.00038 0.00026
Sr1 -0.00047 0.00109 0.00124
Sr2 0.00155 0.00029 0.00039
Sr3 -0.00009 0.00041 -0.00001
Sr4 0.00205 -0.00009 -0.00084
Cd1 0.00068 0.00038 -0.00009
Cd2 -0.00231 -0.00077 0.00068
Cd3 -0.00132 0.00041 0.00057
Cd4 -0.00055 -0.00139 0.00194

Cl35 moved by 0.00461 0.00009 0.01427; energy -133003.347452
Cl1 -0.00064 -0.00488 0.00103
Cl2 -0.00110 0.01008 0.00295
Cl3 -0.00085 0.00072 0.00010
Cl4 0.00196 0.00001 0.00040
Cl5 0.00081 0.00026 -0.00197
Cl6 0.00036 -0.00019 0.00036
Cl7 -0.00004 0.00053 0.00177
Cl8 -0.00065 0.00052 -0.00008
Cl9 0.00097 0.00078 -0.00218
Cl10 -0.00089 -0.00022 0.00000
Cl11 0.00009 0.00013 -0.00092
Cl12 -0.00008 -0.00005 -0.00057
Cl13 0.00862 0.00119 0.00695
Cl14 -0.00518 -0.00063 0.00422
Cl15 -0.00042 -0.00018 0.00087
Cl16 0.00152 0.00050 0.00576
Cl17 0.00185 -0.00101 -0.00284
Cl18 0.00172 -0.00026 0.00219
Cl19 0.00027 -0.00138 0.00013
Cl20 -0.00088 0.00045 -0.00027
Cl21 0.00094 0.00016 0.00147
Cl22 -0.00108 -0.00053 0.00052
Cl23 0.00110 0.00001 0.00007
Cl24 0.00028 0.00043 0.00034
Cl25 0.00025 -0.00019 0.00166
Cl26 -0.00120 0.00088 0.00056
Cl27 -0.00021 0.00129 -0.00089
Cl28 0.00011 -0.00059 0.00078
Cl29 0.00029 0.00518 0.00334
Cl30 -0.00093 -0.00880 0.00310
Cl31 -0.00719 -0.00221 0.00053
Cl32 0.00588 -0.00074 -0.00047
Cl33 0.00055 -0.00027 0.00208
Cl34 -0.00073 -0.00042 0.00134
Cl35 -0.00600 -0.00193 -0.09062
Cl36 0.00095 -0.00033 -0.00049
Ca1 0.00057 -0.00215 -0.00021
Ca2 -0.00085 0.00157 0.00227
Ca3 0.00709 -0.00177 0.03572
Ca4 -0.00139 -0.00079 0.00025
Rb1 0.00045 -0.00108 -0.00093
Rb2 -0.00030 0.00058 -0.00119
Rb3 0.00001 -0.00039 0.00299
Rb4 0.00070 -0.00033 0.00284
Rb5 -0.00082 0.00006 -0.00034
Rb6 0.00018 0.00171 -0.00071
Rb7 -0.00061 -0.00116 -0.00247
Rb8 0.00003 -0.00008 -0.00116
Rb9 0.00123 0.00074 0.00220
Rb10 -0.00124 -0.00043 0.00334
Rb11 0.00050 0.00045 -0.00044
Rb12 0.00062 -0.00020 -0.00055
Sr1 -0.00052 0.00072 -0.00088
Sr2 -0.00137 0.00087 0.00139
Sr3 -0.00010 0.00051 -0.00164
Sr4 0.00192 0.00034 0.00030
Cd1 -0.00054 0.00067 0.00164
Cd2 -0.00205 -0.00078 -0.00312
Cd3 -0.00133 0.00055 -0.00235
Cd4 -0.00265 0.00201 0.02189

Cl35 moved by -0.00461 -0.00009 -0.01427; energy -133003.347501
Cl1 -0.00119 0.00668 -0.00272
Cl2 0.00219 -0.00836 -0.00176
Cl3 -0.00078 0.00061 -0.00165
Cl4 0.00198 -0.00062 -0.00154
Cl5 0.00086 0.00047 -0.00075
Cl6 0.00034 -0.00015 -0.00101
Cl7 -0.00002 -0.00006 -0.00051
Cl8 -0.00058 0.00050 0.00144
Cl9 0.00087 0.00048 0.00177
Cl10 -0.00096 -0.00100 -0.00192
Cl11 -0.00003 -0.00111 -0.00001
Cl12 -0.00026 0.00080 -0.00012
Cl13 -0.00888 -0.00114 -0.00784
Cl14 0.00568 -0.00068 -0.00187
Cl15 -0.00095 -0.00017 -0.00237
Cl16 0.00050 0.00082 -0.00732
Cl17 0.00033 -0.00097 0.00386
Cl18 0.00074 -0.00028 -0.00029
Cl19 0.00017 -0.00017 0.00089
Cl20 -0.00133 -0.00022 0.00037
Cl21 0.00093 0.00099 -0.00044
Cl22 -0.00108 0.00003 -0.00132
Cl23 0.00094 -0.00010 0.00030
Cl24 0.00030 0.00040 -0.00109
Cl25 0.00033 0.00077 -0.00072
Cl26 -0.00128 0.00067 0.00070
Cl27 -0.00033 0.00085 0.00287
Cl28 0.00015 -0.00057 -0.00096
Cl29 -0.00079 -0.00680 -0.00200
Cl30 0.00127 0.00883 -0.00576
Cl31 0.00764 -0.00098 0.00046
Cl32 -0.00619 -0.00039 -0.00239
Cl33 0.00094 -0.00039 -0.00208
Cl34 -0.00056 -0.00048 -0.00260
Cl35 0.00474 -0.00023 0.08854
Cl36 0.00197 -0.00029 -0.00260
Ca1 0.00094 0.00185 -0.00188
Ca2 -0.00069 -0.00194 0.00026
Ca3 -0.00705 0.00015 -0.03530
Ca4 -0.00152 0.00306 -0.00177
Rb1 -0.00011 -0.00087 0.00094
Rb2 -0.00116 -0.00054 0.00099
Rb3 0.00082 -0.00163 -0.00224
Rb4 -0.00179 0.00201 -0.00216
Rb5 0.00017 0.00091 0.00168
Rb6 0.00113 0.00058 0.00212
Rb7 -0.00030 0.00023 0.00060
Rb8 0.00100 -0.00103 0.00054
Rb9 -0.00071 -0.00109 -0.00315
Rb10 0.00045 0.00116 -0.00144
Rb11 -0.00030 0.00144 0.00174
Rb12 -0.00040 -0.00072 0.00168
Sr1 -0.00053 0.00123 0.00284
Sr2 0.00160 0.00067 -0.00089
Sr3 -0.00024 0.00012 0.00204
Sr4 0.00179 -0.00362 -0.00200
Cd1 -0.00023 0.00066 -0.00114
Cd2 -0.00255 -0.00056 0.00433
Cd3 -0.00130 0.00046 0.00342
Cd4 0.00331 -0.00028 -0.01877

Cl36 moved by 0.01500 0.00000 0.00000; energy -133003.347566
Cl1 -0.00098 0.00035 -0.00124
Cl2 0.00061 0.00145 0.00019
Cl3 0.00543 0.01301 -0.00140
Cl4 0.00193 0.00036 -0.00046
Cl5 0.00085 0.00036 -0.00137
Cl6 0.00036 -0.00010 -0.00032
Cl7 -0.00012 0.00078 0.00049
Cl8 -0.00060 0.00053 0.00069
Cl9 0.00093 0.00062 -0.00022
Cl10 0.00283 0.00869 -0.00043
Cl11 -0.00006 -0.00116 -0.00008
Cl12 -0.00016 0.00096 0.00004
Cl13 0.00120 -0.00006 -0.00058
Cl14 -0.00126 -0.00062 0.00116
Cl15 0.00156 0.00102 0.01060
Cl16 0.00763 0.00060 -0.01071
Cl17 0.00112 -0.00099 0.00103
Cl18 0.00366 -0.00030 0.00101
Cl19 0.00012 -0.00014 0.00084
Cl20 -0.00116 -0.00034 0.00035
Cl21 0.00604 -0.00957 0.00212
Cl22 -0.00109 -0.00081 -0.00043
Cl23 0.00102 -0.00006 0.00015
Cl24 0.00043 0.00031 -0.00042
Cl25 0.00029 -0.00037 0.00042
Cl26 -0.00121 0.00080 0.00063
Cl27 -0.00026 0.00110 0.00099
Cl28 0.00433 -0.01209 -0.00096
Cl29 -0.00031 -0.00023 0.00033
Cl30 0.00030 -0.00054 -0.00166
Cl31 -0.00077 -0.00169 0.00032
Cl32 0.00151 -0.00051 -0.00135
Cl33 0.00268 -0.00022 -0.00916
Cl34 0.00521 -0.00090 0.00892
Cl35 -0.00122 -0.00094 -0.00207
Cl36 -0.07640 -0.00051 -0.00195
Ca1 0.00074 -0.00074 -0.00103
Ca2 -0.00080 0.00040 0.00131
Ca3 0.00103 -0.00104 0.00501
Ca4 -0.00143 0.00057 -0.00079
Rb1 0.00248 -0.00077 -0.00018
Rb2 0.00101 0.00022 -0.00003
Rb3 0.00045 -0.00104 0.00039
Rb4 -0.00052 0.00084 0.00034
Rb5 -0.00216 0.00040 0.00080
Rb6 -0.00065 0.00094 0.00054
Rb7 -0.00196 -0.00063 -0.00078
Rb8 -0.00138 -0.00043 -0.00042
Rb9 0.00027 -0.00018 -0.00043
Rb10 -0.00043 0.00040 0.00096
Rb11 0.00213 0.00076 0.00071
Rb12 0.00171 -0.00043 0.00081
Sr1 -0.00001 -0.00420 0.00097
Sr2 -0.00015 0.00096 -0.00224
Sr3 0.00010 0.00556 0.00031
Sr4 0.00183 -0.00116 -0.00087
Cd1 0.00049 0.00056 -0.00299
Cd2 0.01276 -0.00008 0.00206
Cd3 0.02010 -0.00077 -0.00337
Cd4 -0.00004 0.00105 0.00341

Cl36 moved by -0.01500 0.00000 0.00000; energy -133003.347524
Cl1 -0.00085 0.00140 -0.00045
Cl2 0.00051 0.00017 0.00100
Cl3 -0.00697 -0.01144 -0.00016
Cl4 0.00201 -0.00097 -0.00067
Cl5 0.00082 0.00037 -0.00137
Cl6 0.00034 -0.00026 -0.00033
Cl7 0.00006 -0.00030 0.00077
Cl8 -0.00062 0.00049 0.00069
Cl9 0.00092 0.00064 -0.00020
Cl10 -0.00472 -0.01005 -0.00149
Cl11 0.00012 0.00018 -0.00085
Cl12 -0.00019 -0.00021 -0.00072
Cl13 -0.00168 0.00008 -0.00051
Cl14 0.00170 -0.00068 0.00118
Cl15 -0.00293 -0.00139 -0.01225
Cl16 -0.00573 0.00071 0.00948
Cl17 0.00108 -0.00098 -0.00003
Cl18 -0.00119 -0.00024 0.00091
Cl19 0.00031 -0.00141 0.00016
Cl20 -0.00105 0.00057 -0.00024
Cl21 -0.00424 0.01090 -0.00112
Cl22 -0.00107 0.00032 -0.00037
Cl23 0.00101 -0.00004 0.00020
Cl24 0.00014 0.00053 -0.00033
Cl25 0.00029 0.00094 0.00052
Cl26 -0.00127 0.00075 0.00064
Cl27 -0.00027 0.00103 0.00098
Cl28 -0.00403 0.01075 0.00076
Cl29 -0.00018 -0.00131 0.00103
Cl30 0.00007 0.00072 -0.00106
Cl31 0.00123 -0.00150 0.00072
Cl32 -0.00174 -0.00061 -0.00149
Cl33 -0.00119 -0.00044 0.00910
Cl34 -0.00640 -0.00001 -0.00998
Cl35 -0.00118 -0.00095 -0.00102
Cl36 0.07908 0.00016 -0.00012
Ca1 0.00077 0.00044 -0.00106
Ca2 -0.00074 -0.00077 0.00123
Ca3 -0.00043 -0.00070 -0.00154
Ca4 -0.00148 0.00169 -0.00072
Rb1 -0.00213 -0.00115 0.00015
Rb2 -0.00247 -0.00016 -0.00017
Rb3 0.00040 -0.00099 0.00037
Rb4 -0.00058 0.00085 0.00037
Rb5 0.00150 0.00057 0.00053
Rb6 0.00197 0.00134 0.00086
Rb7 0.00105 -0.00029 -0.00109
Rb8 0.00241 -0.00068 -0.00021
Rb9 0.00024 -0.00019 -0.00051
Rb10 -0.00034 0.00034 0.00095
Rb11 -0.00192 0.00110 0.00060
Rb12 -0.00149 -0.00051 0.00029
Sr1 -0.00103 0.00614 0.00098
Sr2 0.00042 0.00057 0.00271
Sr3 -0.00044 -0.00493 0.00008
Sr4 0.00188 -0.00213 -0.00084
Cd1 -0.00124 0.00077 0.00349
Cd2 -0.01985 -0.00141 -0.00133
Cd3 -0.02000 0.00161 0.00384
Cd4 0.00132 0.00053 -0.00232

Cl36 moved by 0.00649 0.01352 0.00000; energy -133003.347888
Cl1 -0.00111 0.00061 -0.00086
Cl2 0.00062 0.00101 0.00038
Cl3 0.00623 0.00939 -0.00145
Cl4 0.00222 0.00061 -0.00050
Cl5 0.00085 0.00049 -0.00142
Cl6 0.00033 0.00087 -0.00047
Cl7 0.00006 0.00089 0.00048
Cl8 -0.00061 0.00058 0.00065
Cl9 0.00091 0.00069 -0.00022
Cl10 0.00357 0.00645 -0.00038
Cl11 -0.00016 -0.00076 -0.00047
Cl12 -0.00013 0.00068 -0.00013
Cl13 0.00043 -0.00011 -0.00055
Cl14 -0.00039 -0.00115 0.00105
Cl15 0.00083 -0.00071 0.00526
Cl16 0.00391 -0.00026 -0.00513
Cl17 0.00111 -0.00106 0.00074
Cl18 0.00228 -0.00091 0.00098
Cl19 0.00040 -0.00061 0.00085
Cl20 -0.00125 -0.00015 0.00002
Cl21 -0.00010 -0.00135 0.00054
Cl22 -0.00134 0.00012 -0.00045
Cl23 0.00100 0.00041 0.00039
Cl24 0.00040 0.00117 -0.00039
Cl25 0.00016 0.00051 0.00051
Cl26 -0.00121 0.00092 0.00065
Cl27 -0.00025 0.00114 0.00099
Cl28 -0.00184 -0.00127 0.00015
Cl29 -0.00013 -0.00051 0.00037
Cl30 0.00019 -0.00019 -0.00143
Cl31 -0.00022 -0.00171 0.00045
Cl32 0.00055 -0.00062 -0.00143
Cl33 0.00156 -0.00114 -0.00377
Cl34 0.00154 -0.00147 0.00305
Cl35 -0.00120 -0.00100 -0.00179
Cl36 -0.03241 -0.02027 -0.00424
Ca1 0.00068 -0.00054 -0.00092
Ca2 -0.00048 -0.00025 0.00136
Ca3 0.00059 -0.00061 0.00319
Ca4 -0.00174 0.00056 -0.00073
Rb1 0.00120 -0.00061 0.00067
Rb2 0.00003 0.00457 0.00341
Rb3 0.00043 -0.00102 0.00039
Rb4 -0.00054 0.00084 0.00042
Rb5 -0.00111 0.00037 0.00108
Rb6 0.00010 0.00102 0.00028
Rb7 -0.00113 -0.00047 -0.00045
Rb8 -0.00037 -0.00047 -0.00071
Rb9 0.00027 -0.00015 -0.00050
Rb10 -0.00040 0.00035 0.00097
Rb11 0.00087 0.00400 -0.00103
Rb12 0.00086 -0.00097 -0.00062
Sr1 -0.00062 -0.00375 0.00087
Sr2 0.00002 0.00105 -0.00098
Sr3 0.00031 0.00001 0.00013
Sr4 0.00190 -0.00163 -0.00083
Cd1 -0.00001 0.00099 -0.00099
Cd2 0.00606 0.00203 0.00153
Cd3 0.00595 0.00232 -0.00077
Cd4 0.00034 0.00102 0.00179

Cl36 moved by -0.00649 -0.01352 0.00000; energy -133003.347878
Cl1 -0.00072 0.00113 -0.00083
Cl2 0.00050 0.00060 0.00081
Cl3 -0.00767 -0.00790 -0.00012
Cl4 0.00172 -0.00123 -0.00064
Cl5 0.00082 0.00024 -0.00131
Cl6 0.00037 -0.00122 -0.00019
Cl7 -0.00012 -0.00041 0.00078
Cl8 -0.00061 0.00044 0.00073
Cl9 0.00093 0.00058 -0.00020
Cl10 -0.00554 -0.00780 -0.00155
Cl11 0.00022 -0.00021 -0.00047
Cl12 -0.00021 0.00007 -0.00056
Cl13 -0.00092 0.00012 -0.00053
Cl14 0.00084 -0.00016 0.00131
Cl15 -0.00219 0.00038 -0.00676
Cl16 -0.00189 0.00159 0.00371
Cl17 0.00110 -0.00092 0.00027
Cl18 0.00020 0.00037 0.00093
Cl19 0.00004 -0.00095 0.00016
Cl20 -0.00096 0.00038 0.00009
Cl21 0.00198 0.00246 0.00050
Cl22 -0.00082 -0.00062 -0.00036
Cl23 0.00103 -0.00050 -0.00002
Cl24 0.00018 -0.00033 -0.00036
Cl25 0.00042 0.00007 0.00043
Cl26 -0.00127 0.00063 0.00062
Cl27 -0.00028 0.00099 0.00099
Cl28 0.00210 0.00017 -0.00033
Cl29 -0.00037 -0.00102 0.00099
Cl30 0.00017 0.00038 -0.00129
Cl31 0.00069 -0.00148 0.00059
Cl32 -0.00079 -0.00050 -0.00142
Cl33 -0.00009 0.00047 0.00383
Cl34 -0.00284 0.00056 -0.00431
Cl35 -0.00120 -0.00089 -0.00130
Cl36 0.03545 0.01956 0.00093
Ca1 0.00084 0.00024 -0.00117
Ca2 -0.00106 -0.00012 0.00118
Ca3 0.00004 -0.00113 0.00029
Ca4 -0.00117 0.00170 -0.00079
Rb1 -0.00086 -0.00130 -0.00072
Rb2 -0.00151 -0.00433 -0.00339
Rb3 0.00042 -0.00102 0.00037
Rb4 -0.00056 0.00086 0.00028
Rb5 0.00046 0.00058 0.00025
Rb6 0.00122 0.00126 0.00112
Rb7 0.00021 -0.00046 -0.00142
Rb8 0.00139 -0.00063 0.00009
Rb9 0.00025 -0.00022 -0.00043
Rb10 -0.00037 0.00040 0.00094
Rb11 -0.00065 -0.00231 0.00250
Rb12 -0.00064 0.00004 0.00174
Sr1 -0.00042 0.00570 0.00110
Sr2 0.00025 0.00048 0.00144
Sr3 -0.00065 0.00062 0.00027
Sr4 0.00180 -0.00165 -0.00089
Cd1 -0.00077 0.00035 0.00151
Cd2 -0.01108 -0.00325 -0.00042
Cd3 -0.00834 -0.00144 0.00178
Cd4 0.00094 0.00056 -0.00072

Cl36 moved by 0.00461 0.00009 0.01427; energy -133003.347887
Cl1 -0.00113 0.00095 -0.00057
Cl2 0.00053 0.00057 0.00094
Cl3 0.00047 0.00338 -0.00231
Cl4 0.00181 -0.00029 -0.00097
Cl5 0.00085 0.00033 -0.00116
Cl6 0.00033 0.00007 -0.00089
Cl7 -0.00021 0.00020 0.00044
Cl8 -0.00060 0.00048 0.00097
Cl9 0.00090 0.00061 0.00041
Cl10 0.00048 0.00277 -0.00187
Cl11 0.00014 -0.00096 -0.00003
Cl12 -0.00012 0.00090 0.00018
Cl13 0.00007 -0.00005 -0.00009
Cl14 -0.00013 -0.00074 0.00276
Cl15 0.00432 0.00106 0.00895
Cl16 0.00003 0.00063 -0.00245
Cl17 0.00121 -0.00098 0.00189
Cl18 0.00203 -0.00027 0.00026
Cl19 0.00044 -0.00033 0.00098
Cl20 -0.00102 -0.00030 0.00061
Cl21 0.00329 -0.00353 -0.00001
Cl22 -0.00094 -0.00058 -0.00085
Cl23 0.00101 0.00031 0.00045
Cl24 0.00038 0.00042 -0.00072
Cl25 0.00042 -0.00005 0.00030
Cl26 -0.00123 0.00084 0.00080
Cl27 -0.00025 0.00108 0.00158
Cl28 0.00060 -0.00259 -0.00155
Cl29 -0.00040 -0.00085 0.00088
Cl30 0.00013 0.00031 -0.00107
Cl31 -0.00003 -0.00157 0.00105
Cl32 0.00033 -0.00055 -0.00093
Cl33 -0.00143 -0.00035 0.00205
Cl34 0.00408 -0.00079 0.00341
Cl35 -0.00129 -0.00093 -0.00063
Cl36 -0.02299 -0.00291 -0.02522
Ca1 0.00077 -0.00030 -0.00158
Ca2 -0.00066 -0.00003 0.00085
Ca3 0.00112 -0.00086 0.00129
Ca4 -0.00157 0.00089 -0.00118
Rb1 0.00080 -0.00006 0.00044
Rb2 -0.00026 0.00358 0.00437
Rb3 0.00042 -0.00102 -0.00023
Rb4 -0.00053 0.00097 -0.00027
Rb5 -0.00088 0.00080 0.00111
Rb6 0.00015 0.00077 0.00083
Rb7 -0.00081 -0.00021 -0.00071
Rb8 -0.00004 -0.00088 0.00001
Rb9 0.00029 -0.00024 -0.00105
Rb10 -0.00041 0.00035 0.00042
Rb11 0.00076 -0.00086 0.00334
Rb12 0.00074 -0.00178 -0.00008
Sr1 -0.00046 -0.00044 0.00194
Sr2 -0.00013 0.00087 -0.00250
Sr3 -0.00002 0.00190 0.00123
Sr4 0.00180 -0.00148 -0.00142
Cd1 -0.00080 0.00065 -0.00209
Cd2 0.00799 -0.00019 0.00506
Cd3 -0.00104 0.00052 0.00343
Cd4 0.00067 0.00072 -0.00080

Cl36 moved by -0.00461 -0.00009 -0.01427; energy -133003.347917
Cl1 -0.00070 0.00079 -0.00112
Cl2 0.00058 0.00104 0.00025
Cl3 -0.00213 -0.00209 0.00075
Cl4 0.00214 -0.00033 -0.00018
Cl5 0.00083 0.00040 -0.00158
Cl6 0.00038 -0.00042 0.00024
Cl7 0.00014 0.00028 0.00083
Cl8 -0.00062 0.00054 0.00040
Cl9 0.00094 0.00065 -0.00083
Cl10 -0.00233 -0.00398 -0.00004
Cl11 -0.00008 -0.00002 -0.00091
Cl12 -0.00023 -0.00016 -0.00087
Cl13 -0.00057 0.00006 -0.00100
Cl14 0.00057 -0.00056 -0.00037
Cl15 -0.00586 -0.00144 -0.01068
Cl16 0.00201 0.00068 0.00098
Cl17 0.00099 -0.00100 -0.00088
Cl18 0.00045 -0.00026 0.00164
Cl19 0.00000 -0.00123 0.00002
Cl20 -0.00119 0.00053 -0.00050
Cl21 -0.00143 0.00469 0.00105
Cl22 -0.00122 0.00008 0.00004
Cl23 0.00103 -0.00040 -0.00009
Cl24 0.00019 0.00042 -0.00003
Cl25 0.00016 0.00063 0.00065
Cl26 -0.00126 0.00071 0.00047
Cl27 -0.00028 0.00105 0.00039
Cl28 -0.00037 0.00148 0.00137
Cl29 -0.00009 -0.00069 0.00047
Cl30 0.00023 -0.00012 -0.00165
Cl31 0.00051 -0.00162 -0.00001
Cl32 -0.00056 -0.00058 -0.00192
Cl33 0.00294 -0.00031 -0.00198
Cl34 -0.00525 -0.00012 -0.00461
Cl35 -0.00112 -0.00096 -0.00246
Cl36 0.02653 0.00217 0.02198
Ca1 0.00074 0.00001 -0.00052
Ca2 -0.00087 -0.00034 0.00170
Ca3 -0.00048 -0.00088 0.00220
Ca4 -0.00134 0.00137 -0.00032
Rb1 -0.00047 -0.00183 -0.00051
Rb2 -0.00121 -0.00332 -0.00441
Rb3 0.00043 -0.00101 0.00098
Rb4 -0.00057 0.00073 0.00097
Rb5 0.00022 0.00016 0.00023
Rb6 0.00117 0.00151 0.00057
Rb7 -0.00010 -0.00072 -0.00117
Rb8 0.00106 -0.00022 -0.00063
Rb9 0.00022 -0.00014 0.00011
Rb10 -0.00037 0.00039 0.00149
Rb11 -0.00055 0.00261 -0.00196
Rb12 -0.00052 0.00086 0.00120
Sr1 -0.00058 0.00239 0.00001
Sr2 0.00040 0.00066 0.00298
Sr3 -0.00032 -0.00127 -0.00084
Sr4 0.00190 -0.00180 -0.00029
Cd1 0.00001 0.00068 0.00260
Cd2 -0.01300 -0.00116 -0.00377
Cd3 -0.00172 0.00051 -0.00235
Cd4 0.00062 0.00086 0.00187

Ca1 moved by 0.01500 0.00000 0.00000; energy -133003.347370
Cl1 -0.00052 0.00145 -0.00060
Cl2 0.00345 0.00221 0.00093
Cl3 -0.00046 0.00022 -0.00061
Cl4 0.00204 -0.00031 -0.00036
Cl5 0.00139 0.00030 -0.00281
Cl6 0.00002 -0.00016 -0.00004
Cl7 0.00630 0.00092 -0.00856
Cl8 0.03485 -0.00230 0.01577
Cl9 0.00722 0.00109 -0.00814
Cl10 -0.00072 -0.00026 -0.00082
Cl11 0.00043 -0.00110 -0.00024
Cl12 0.00336 0.00002 -0.00029
Cl13 0.00017 0.00042 -0.00035
Cl14 0.00025 -0.00054 0.00111
Cl15 -0.00060 -0.00034 -0.00070
Cl16 0.00101 0.00073 -0.00071
Cl17 0.00111 -0.00078 0.00045
Cl18 0.00121 0.00004 0.00088
Cl19 -0.00005 -0.00079 0.00047
Cl20 -0.00369 -0.00054 0.00058
Cl21 0.00062 0.00068 0.00043
Cl22 -0.00091 -0.00024 -0.00016
Cl23 0.00054 -0.00005 0.00054
Cl24 0.00103 0.00038 -0.00197
Cl25 -0.00193 0.00019 0.00120
Cl26 0.03252 -0.00105 0.01184
Cl27 -0.00293 0.00094 0.00189
Cl28 -0.00009 -0.00066 -0.00016
Cl29 -0.00059 -0.00075 0.00063
Cl30 -0.00188 0.00039 -0.00087
Cl31 0.00032 -0.00186 0.00057
Cl32 -0.00014 -0.00089 -0.00154
Cl33 0.00078 -0.00054 0.00014
Cl34 -0.00065 -0.00053 -0.00058
Cl35 -0.00127 -0.00071 -0.00172
Cl36 0.00144 -0.00039 -0.00152
Ca1 -0.10183 0.00252 -0.00526
Ca2 -0.00265 -0.00025 -0.00119
Ca3 0.00033 -0.00118 0.00189
Ca4 -0.00018 0.00115 -0.00080
Rb1 0.00102 0.00043 -0.00112
Rb2 -0.00064 0.00000 -0.00022
Rb3 0.00077 0.00203 0.00247
Rb4 -0.00065 -0.00178 0.00234
Rb5 -0.00024 0.00049 0.00058
Rb6 0.00120 -0.00080 -0.00059
Rb7 -0.00108 -0.00319 0.00160
Rb8 0.00040 -0.00051 -0.00018
Rb9 0.00115 -0.00271 -0.00241
Rb10 0.00044 0.00216 -0.00043
Rb11 0.00000 0.00096 0.00080
Rb12 0.00057 0.00236 0.00212
Sr1 -0.00214 0.00067 -0.00108
Sr2 0.00042 0.00103 0.00012
Sr3 0.00107 0.00033 0.00029
Sr4 0.02157 -0.00076 -0.00551
Cd1 -0.00040 0.00093 0.00036
Cd2 -0.00222 -0.00093 0.00062
Cd3 -0.00138 0.00078 0.00058
Cd4 0.00084 0.00104 0.00033

Ca1 moved by -0.01500 0.00000 0.00000; energy -133003.347347
Cl1 -0.00131 0.00029 -0.00110
Cl2 -0.00230 -0.00039 0.00027
Cl3 -0.00116 0.00111 -0.00093
Cl4 0.00191 -0.00030 -0.00077
Cl5 0.00027 0.00043 0.00010
Cl6 0.00068 -0.00019 -0.00061
Cl7 -0.00626 -0.00044 0.00988
Cl8 -0.03899 0.00359 -0.01559
Cl9 -0.00548 0.00017 0.00770
Cl10 -0.00113 -0.00094 -0.00110
Cl11 -0.00037 0.00013 -0.00070
Cl12 -0.00371 0.00046 -0.00042
Cl13 -0.00065 -0.00040 -0.00074
Cl14 0.00019 -0.00076 0.00125
Cl15 -0.00077 0.00000 -0.00078
Cl16 0.00102 0.00058 -0.00074
Cl17 0.00109 -0.00118 0.00055
Cl18 0.00127 -0.00057 0.00102
Cl19 0.00049 -0.00077 0.00053
Cl20 0.00148 0.00081 -0.00047
Cl21 0.00125 0.00047 0.00060
Cl22 -0.00125 -0.00026 -0.00065
Cl23 0.00150 -0.00004 -0.00019
Cl24 -0.00044 0.00045 0.00121
Cl25 0.00251 0.00038 -0.00028
Cl26 -0.03216 0.00249 -0.00971
Cl27 0.00240 0.00119 0.00011
Cl28 0.00035 -0.00050 -0.00002
Cl29 0.00009 -0.00080 0.00073
Cl30 0.00224 -0.00023 -0.00185
Cl31 0.00015 -0.00134 0.00046
Cl32 -0.00010 -0.00024 -0.00131
Cl33 0.00071 -0.00013 -0.00008
Cl34 -0.00064 -0.00037 -0.00068
Cl35 -0.00113 -0.00119 -0.00138
Cl36 0.00147 -0.00023 -0.00156
Ca1 0.10338 -0.00293 0.00349
Ca2 0.00114 -0.00012 0.00376
Ca3 0.00031 -0.00056 0.00159
Ca4 -0.00274 0.00111 -0.00073
Rb1 -0.00066 -0.00238 0.00114
Rb2 -0.00081 0.00006 0.00003
Rb3 0.00009 -0.00409 -0.00173
Rb4 -0.00044 0.00350 -0.00165
Rb5 -0.00041 0.00046 0.00075
Rb6 0.00013 0.00309 0.00200
Rb7 0.00014 0.00225 -0.00346
Rb8 0.00062 -0.00059 -0.00044
Rb9 -0.00065 0.00231 0.00145
Rb10 -0.00123 -0.00141 0.00233
Rb11 0.00020 0.00092 0.00050
Rb12 -0.00036 -0.00326 -0.00098
Sr1 0.00107 0.00127 0.00301
Sr2 -0.00016 0.00044 0.00035
Sr3 -0.00141 0.00030 0.00012
Sr4 -0.01786 -0.00251 0.00379
Cd1 -0.00038 0.00040 0.00016
Cd2 -0.00237 -0.00041 0.00055
Cd3 -0.00126 0.00024 0.00047
Cd4 0.00044 0.00062 0.00075

Ca1 moved by 0.00649 0.01352 0.00000; energy -133003.347422
Cl1 -0.00071 0.00152 -0.00115
Cl2 0.00321 0.02571 0.00294
Cl3 -0.00071 0.00061 -0.00041
Cl4 0.00202 -0.00022 -0.00034
Cl5 0.00117 0.00075 -0.00188
Cl6 0.00013 -0.00006 -0.00014
Cl7 0.00329 0.00430 -0.00521
Cl8 0.01279 0.00256 0.00629
Cl9 0.00411 0.00417 -0.00477
Cl10 -0.00081 -0.00030 -0.00125
Cl11 0.00015 -0.00074 -0.00001
Cl12 0.00143 0.03470 0.00204
Cl13 0.00413 -0.00235 -0.00007
Cl14 0.00062 -0.00075 0.00113
Cl15 -0.00074 -0.00173 -0.00254
Cl16 0.00100 0.00060 -0.00089
Cl17 0.00130 -0.00212 0.00182
Cl18 0.00181 -0.00051 0.00092
Cl19 0.00010 -0.00092 0.00047
Cl20 -0.00281 -0.00123 0.00022
Cl21 0.00086 0.00036 0.00049
Cl22 -0.00099 -0.00014 -0.00021
Cl23 0.00072 0.00006 0.00045
Cl24 0.00068 0.00087 -0.00108
Cl25 -0.00062 0.00063 0.00066
Cl26 0.01231 0.00360 0.00495
Cl27 -0.00133 0.00138 0.00143
Cl28 0.00003 -0.00094 -0.00012
Cl29 -0.00043 -0.00102 0.00067
Cl30 -0.00054 -0.00041 -0.00106
Cl31 -0.00403 -0.00459 0.00044
Cl32 -0.00055 -0.00102 -0.00155
Cl33 0.00045 -0.00179 0.00241
Cl34 -0.00065 -0.00057 -0.00054
Cl35 -0.00082 -0.00256 -0.00364
Cl36 0.00092 -0.00049 -0.00151
Ca1 -0.04116 -0.08490 -0.00243
Ca2 -0.00173 -0.00071 -0.00036
Ca3 0.00050 -0.00066 0.00289
Ca4 -0.00090 0.00104 -0.00088
Rb1 0.00205 -0.00001 -0.00186
Rb2 -0.00070 0.00000 -0.00015
Rb3 0.00309 0.00056 0.00344
Rb4 -0.00262 0.00048 -0.00070
Rb5 -0.00029 0.00052 0.00061
Rb6 -0.00137 0.00108 0.00234
Rb7 -0.00270 -0.00098 -0.00238
Rb8 0.00047 -0.00055 -0.00025
Rb9 -0.00177 -0.00095 0.00091
Rb10 0.00171 0.00178 -0.00134
Rb11 0.00006 0.00097 0.00070
Rb12 0.00287 0.00143 0.00294
Sr1 -0.00137 0.00030 -0.00023
Sr2 0.00046 0.01093 -0.00017
Sr3 0.00039 0.00024 0.00027
Sr4 0.00945 -0.00157 -0.00249
Cd1 -0.00021 0.00113 -0.00041
Cd2 -0.00252 -0.00041 0.00165
Cd3 -0.00154 0.00099 -0.00060
Cd4 0.00036 0.01195 -0.00047

Ca1 moved by -0.00649 -0.01352 0.00000; energy -133003.347417
Cl1 -0.00112 0.00022 -0.00054
Cl2 -0.00207 -0.02649 -0.00192
Cl3 -0.00092 0.00071 -0.00113
Cl4 0.00192 -0.00039 -0.00080
Cl5 0.00050 -0.00003 -0.00086
Cl6 0.00057 -0.00028 -0.00051
Cl7 -0.00328 -0.00375 0.00633
Cl8 -0.01411 -0.00139 -0.00496
Cl9 -0.00235 -0.00296 0.00450
Cl10 -0.00104 -0.00090 -0.00067
Cl11 -0.00009 -0.00022 -0.00093
Cl12 -0.00193 -0.03137 -0.00255
Cl13 -0.00461 0.00237 -0.00102
Cl14 -0.00018 -0.00055 0.00124
Cl15 -0.00063 0.00137 0.00104
Cl16 0.00103 0.00071 -0.00057
Cl17 0.00091 0.00014 -0.00080
Cl18 0.00067 -0.00003 0.00098
Cl19 0.00035 -0.00064 0.00054
Cl20 0.00061 0.00145 -0.00011
Cl21 0.00101 0.00078 0.00054
Cl22 -0.00117 -0.00036 -0.00061
Cl23 0.00132 -0.00015 -0.00009
Cl24 -0.00010 -0.00003 0.00034
Cl25 0.00120 -0.00005 0.00029
Cl26 -0.01456 -0.00219 -0.00361
Cl27 0.00080 0.00075 0.00054
Cl28 0.00023 -0.00021 -0.00006
Cl29 -0.00007 -0.00051 0.00069
Cl30 0.00089 0.00062 -0.00165
Cl31 0.00448 0.00139 0.00060
Cl32 0.00032 -0.00011 -0.00130
Cl33 0.00104 0.00114 -0.00238
Cl34 -0.00064 -0.00033 -0.00072
Cl35 -0.00159 0.00068 0.00055
Cl36 0.00199 -0.00014 -0.00158
Ca1 0.04267 0.08433 0.00034
Ca2 0.00020 0.00035 0.00294
Ca3 0.00013 -0.00108 0.00058
Ca4 -0.00201 0.00122 -0.00063
Rb1 -0.00171 -0.00193 0.00189
Rb2 -0.00076 0.00006 -0.00005
Rb3 -0.00226 -0.00260 -0.00272
Rb4 0.00152 0.00120 0.00140
Rb5 -0.00037 0.00044 0.00072
Rb6 0.00267 0.00118 -0.00093
Rb7 0.00179 0.00008 0.00051
Rb8 0.00056 -0.00055 -0.00037
Rb9 0.00230 0.00060 -0.00186
Rb10 -0.00247 -0.00104 0.00321
Rb11 0.00015 0.00091 0.00061
Rb12 -0.00262 -0.00235 -0.00179
Sr1 0.00031 0.00164 0.00215
Sr2 -0.00020 -0.00932 0.00063
Sr3 -0.00073 0.00039 0.00012
Sr4 -0.00574 -0.00172 0.00077
Cd1 -0.00057 0.00020 0.00092
Cd2 -0.00208 -0.00093 -0.00046
Cd3 -0.00110 0.00003 0.00167
Cd4 0.00092 -0.01041 0.00156

Ca1 moved by 0.00461 0.00009 0.01427; energy -133003.347347
Cl1 -0.00096 -0.00107 -0.00231
Cl2 0.00172 0.00295 0.00438
Cl3 -0.00091 0.00260 -0.00228
Cl4 0.00176 -0.00031 -0.00366
Cl5 -0.00105 0.00028 -0.00312
Cl6 0.00135 -0.00024 -0.00211
Cl7 -0.00917 -0.00197 0.03116
Cl8 0.02201 -0.00136 0.01438
Cl9 -0.00695 -0.00075 0.02673
Cl10 -0.00097 -0.00225 -0.00213
Cl11 -0.00006 0.00167 -0.00196
Cl12 0.00092 0.00218 0.00377
Cl13 0.00034 0.00000 0.00052
Cl14 0.00024 -0.00058 0.00065
Cl15 -0.00053 -0.00026 0.00000
Cl16 0.00103 0.00046 -0.00255
Cl17 0.00127 -0.00090 0.00143
Cl18 0.00128 -0.00012 0.00044
Cl19 0.00018 -0.00129 -0.00013
Cl20 -0.00234 -0.00039 0.00166
Cl21 0.00084 0.00110 -0.00018
Cl22 -0.00136 -0.00026 -0.00345
Cl23 0.00245 -0.00006 -0.00175
Cl24 -0.00159 0.00022 -0.00228
Cl25 0.00117 0.00006 0.00156
Cl26 0.01613 -0.00035 0.01040
Cl27 -0.00024 0.00098 0.00219
Cl28 0.00004 -0.00117 -0.00070
Cl29 -0.00027 -0.00046 0.00002
Cl30 -0.00081 0.00029 0.00004
Cl31 -0.00007 -0.00178 0.00145
Cl32 -0.00022 -0.00058 -0.00195
Cl33 0.00059 -0.00006 0.00143
Cl34 -0.00064 -0.00022 -0.00272
Cl35 -0.00142 -0.00092 -0.00072
Cl36 0.00146 -0.00021 -0.00207
Ca1 -0.03469 0.00069 -0.09744
Ca2 0.00094 -0.00009 0.01102
Ca3 0.00030 -0.00010 0.00282
Ca4 -0.00122 0.00120 0.00138
Rb1 -0.00152 -0.00314 -0.00035
Rb2 -0.00098 0.00007 0.00143
Rb3 0.00219 0.00230 0.00114
Rb4 0.00078 -0.00217 0.00116
Rb5 -0.00058 0.00042 0.00208
Rb6 -0.00080 0.00320 -0.00005
Rb7 0.00136 -0.00440 0.00043
Rb8 0.00081 -0.00047 0.00105
Rb9 -0.00167 0.00201 -0.00140
Rb10 -0.00198 -0.00180 0.00026
Rb11 0.00038 0.00094 0.00204
Rb12 0.00153 0.00231 0.00083
Sr1 0.00058 0.00184 0.01068
Sr2 0.00034 0.00151 -0.00172
Sr3 0.00033 0.00038 0.00278
Sr4 0.01225 -0.00104 -0.00754
Cd1 -0.00033 -0.00022 0.00136
Cd2 -0.00224 -0.00023 0.00169
Cd3 -0.00146 -0.00033 0.00148
Cd4 0.00045 0.00183 -0.00128

Ca1 moved by -0.00461 -0.00009 -0.01427; energy -133003.347369
Cl1 -0.00087 0.00282 0.00063
Cl2 -0.00059 -0.00114 -0.00314
Cl3 -0.00072 -0.00126 0.00072
Cl4 0.00219 -0.00031 0.00252
Cl5 0.00274 0.00045 0.00040
Cl6 -0.00065 -0.00011 0.00145
Cl7 0.00834 0.00230 -0.02791
Cl8 -0.02435 0.00248 -0.01317
Cl9 0.00949 0.00213 -0.02904
Cl10 -0.00089 0.00103 0.00021
Cl11 0.00012 -0.00265 0.00102
Cl12 -0.00128 -0.00169 -0.00450
Cl13 -0.00082 0.00001 -0.00161
Cl14 0.00020 -0.00073 0.00171
Cl15 -0.00084 -0.00008 -0.00148
Cl16 0.00100 0.00085 0.00109
Cl17 0.00094 -0.00108 -0.00044
Cl18 0.00120 -0.00042 0.00146
Cl19 0.00027 -0.00027 0.00113
Cl20 0.00013 0.00064 -0.00155
Cl21 0.00103 0.00004 0.00121
Cl22 -0.00080 -0.00023 0.00265
Cl23 -0.00042 -0.00003 0.00211
Cl24 0.00215 0.00061 0.00153
Cl25 -0.00058 0.00052 -0.00061
Cl26 -0.01783 0.00187 -0.00910
Cl27 -0.00030 0.00115 -0.00022
Cl28 0.00023 0.00000 0.00053
Cl29 -0.00022 -0.00108 0.00134
Cl30 0.00117 -0.00011 -0.00276
Cl31 0.00054 -0.00141 -0.00041
Cl32 -0.00002 -0.00055 -0.00091
Cl33 0.00090 -0.00060 -0.00136
Cl34 -0.00065 -0.00067 0.00146
Cl35 -0.00098 -0.00098 -0.00239
Cl36 0.00145 -0.00041 -0.00101
Ca1 0.03659 -0.00095 0.09538
Ca2 -0.00247 -0.00027 -0.00852
Ca3 0.00033 -0.00164 0.00068
Ca4 -0.00170 0.00106 -0.00289
Rb1 0.00186 0.00119 0.00034
Rb2 -0.00047 -0.00002 -0.00163
Rb3 -0.00136 -0.00437 -0.00038
Rb4 -0.00189 0.00390 -0.00046
Rb5 -0.00007 0.00053 -0.00075
Rb6 0.00212 -0.00091 0.00143
Rb7 -0.00225 0.00343 -0.00230
Rb8 0.00021 -0.00063 -0.00168
Rb9 0.00219 -0.00240 0.00048
Rb10 0.00121 0.00255 0.00166
Rb11 -0.00017 0.00095 -0.00074
Rb12 -0.00130 -0.00321 0.00028
Sr1 -0.00164 0.00011 -0.00868
Sr2 -0.00008 -0.00002 0.00219
Sr3 -0.00066 0.00025 -0.00239
Sr4 -0.00855 -0.00224 0.00583
Cd1 -0.00046 0.00156 -0.00084
Cd2 -0.00235 -0.00111 -0.00052
Cd3 -0.00119 0.00135 -0.00044
Cd4 0.00083 -0.00020 0.00236

Ca2 moved by 0.01500 0.00000 0.00000; energy -133003.347398
Cl1 0.00304 0.00003 -0.00078
Cl2 0.00097 0.00133 0.00045
Cl3 -0.00110 0.00065 -0.00079
Cl4 -0.00076 -0.00026 -0.00152
Cl5 0.02932 0.00147 -0.01014
Cl6 0.00088 -0.00013 0.00122
Cl7 0.00008 0.00025 0.00034
Cl8 0.00017 0.00052 0.00219
Cl9 0.00680 0.00099 0.00838
Cl10 -0.00125 -0.00060 -0.00092
Cl11 0.00363 -0.00038 -0.00042
Cl12 0.00020 -0.00010 -0.00063
Cl13 -0.00026 0.00009 -0.00058
Cl14 0.00039 -0.00043 0.00113
Cl15 -0.00067 -0.00026 -0.00083
Cl16 0.00104 0.00044 -0.00056
Cl17 0.00113 -0.00081 0.00043
Cl18 0.00126 -0.00036 0.00099
Cl19 -0.00235 -0.00065 0.00005
Cl20 -0.00140 0.00004 0.00019
Cl21 0.00120 0.00005 0.00029
Cl22 0.00568 0.00012 0.01029
Cl23 0.03254 0.00064 -0.01000
Cl24 -0.00006 0.00044 -0.00074
Cl25 0.00050 0.00031 0.00014
Cl26 -0.00165 0.00078 0.00022
Cl27 -0.00319 0.00113 0.00013
Cl28 0.00040 -0.00004 -0.00031
Cl29 -0.00300 -0.00090 0.00021
Cl30 -0.00002 0.00015 -0.00134
Cl31 0.00024 -0.00194 0.00049
Cl32 0.00022 -0.00084 -0.00145
Cl33 0.00074 -0.00027 -0.00010
Cl34 -0.00061 -0.00062 -0.00060
Cl35 -0.00134 -0.00066 -0.00158
Cl36 0.00143 0.00002 -0.00142
Ca1 -0.00113 -0.00031 0.00135
Ca2 -0.09658 -0.00135 -0.00486
Ca3 0.00050 -0.00103 0.00180
Ca4 0.01953 0.00058 0.00353
Rb1 0.00007 -0.00099 -0.00009
Rb2 -0.00039 -0.00286 -0.00205
Rb3 0.00056 0.00175 -0.00176
Rb4 -0.00011 -0.00254 -0.00179
Rb5 -0.00012 0.00319 -0.00125
Rb6 0.00056 0.00112 0.00062
Rb7 -0.00039 -0.00046 -0.00077
Rb8 0.00147 0.00183 0.00119
Rb9 0.00112 -0.00248 0.00119
Rb10 0.00077 0.00317 0.00291
Rb11 0.00088 -0.00110 0.00201
Rb12 0.00020 -0.00046 0.00072
Sr1 0.00073 0.00098 0.00109
Sr2 0.00015 0.00105 0.00020
Sr3 -0.00206 0.00025 0.00253
Sr4 0.00309 -0.00165 -0.00079
Cd1 -0.00007 0.00068 0.00030
Cd2 -0.00233 -0.00036 0.00048
Cd3 -0.00131 0.00025 0.00049
Cd4 0.00066 0.00054 0.00056

Ca2 moved by -0.01500 0.00000 0.00000; energy -133003.347421
Cl1 -0.00489 0.00192 -0.00092
Cl2 0.00014 0.00028 0.00074
Cl3 -0.00053 0.00069 -0.00076
Cl4 0.00470 -0.00036 0.00041
Cl5 -0.03044 -0.00085 0.00814
Cl6 -0.00017 -0.00021 -0.00185
Cl7 -0.00015 0.00023 0.00094
Cl8 -0.00140 0.00050 -0.00083
Cl9 -0.00506 0.00027 -0.00880
Cl10 -0.00060 -0.00062 -0.00100
Cl11 -0.00357 -0.00076 -0.00052
Cl12 -0.00055 0.00085 -0.00005
Cl13 -0.00022 -0.00007 -0.00051
Cl14 0.00004 -0.00088 0.00123
Cl15 -0.00070 -0.00009 -0.00067
Cl16 0.00099 0.00086 -0.00090
Cl17 0.00108 -0.00115 0.00059
Cl18 0.00122 -0.00018 0.00091
Cl19 0.00279 -0.00086 0.00095
Cl20 -0.00081 0.00020 -0.00008
Cl21 0.00067 0.00109 0.00074
Cl22 -0.00772 -0.00062 -0.01114
Cl23 -0.02773 -0.00068 0.00956
Cl24 0.00063 0.00040 -0.00001
Cl25 0.00008 0.00027 0.00080
Cl26 -0.00083 0.00077 0.00105
Cl27 0.00266 0.00101 0.00181
Cl28 -0.00014 -0.00111 0.00013
Cl29 0.00251 -0.00068 0.00115
Cl30 0.00039 0.00003 -0.00138
Cl31 0.00023 -0.00125 0.00055
Cl32 -0.00045 -0.00028 -0.00140
Cl33 0.00075 -0.00039 0.00015
Cl34 -0.00067 -0.00027 -0.00067
Cl35 -0.00106 -0.00124 -0.00150
Cl36 0.00148 -0.00064 -0.00166
Ca1 0.00267 0.00001 -0.00347
Ca2 0.09507 0.00102 0.00751
Ca3 0.00013 -0.00064 0.00169
Ca4 -0.02244 0.00168 -0.00504
Rb1 0.00027 -0.00095 0.00010
Rb2 -0.00107 0.00289 0.00184
Rb3 0.00030 -0.00380 0.00254
Rb4 -0.00097 0.00427 0.00251
Rb5 -0.00054 -0.00221 0.00257
Rb6 0.00075 0.00117 0.00078
Rb7 -0.00053 -0.00047 -0.00110
Rb8 -0.00043 -0.00294 -0.00183
Rb9 -0.00062 0.00208 -0.00211
Rb10 -0.00156 -0.00240 -0.00098
Rb11 -0.00066 0.00299 -0.00072
Rb12 0.00003 -0.00046 0.00041
Sr1 -0.00177 0.00097 0.00085
Sr2 0.00011 0.00048 0.00026
Sr3 0.00170 0.00038 -0.00210
Sr4 0.00061 -0.00163 -0.00091
Cd1 -0.00071 0.00058 0.00022
Cd2 -0.00227 -0.00097 0.00070
Cd3 -0.00133 0.00076 0.00056
Cd4 0.00062 0.00105 0.00053

Ca2 moved by 0.00649 0.01352 0.00000; energy -133003.347489
Cl1 -0.00003 0.02423 -0.00157
Cl2 0.00076 0.00119 0.00101
Cl3 -0.00093 0.00028 -0.00077
Cl4 0.00072 0.00002 -0.00105
Cl5 0.01434 0.00450 -0.00555
Cl6 0.00064 0.00028 0.00031
Cl7 0.00002 0.00034 0.00049
Cl8 -0.00024 0.00097 0.00132
Cl9 0.00373 0.00402 0.00414
Cl10 -0.00107 -0.00084 -0.00091
Cl11 0.00157 0.02118 -0.00071
Cl12 -0.00007 0.00040 -0.00077
Cl13 0.00009 -0.00010 -0.00051
Cl14 0.00455 -0.00321 0.00119
Cl15 -0.00068 -0.00029 -0.00093
Cl16 0.00079 -0.00084 -0.00238
Cl17 0.00156 -0.00267 -0.00152
Cl18 0.00077 -0.00044 0.00104
Cl19 -0.00081 -0.00122 0.00033
Cl20 -0.00133 -0.00009 0.00018
Cl21 0.00104 0.00040 0.00012
Cl22 0.00216 0.00314 0.00498
Cl23 0.01456 0.00359 -0.00424
Cl24 0.00011 0.00052 -0.00057
Cl25 0.00040 0.00038 0.00030
Cl26 -0.00145 0.00090 0.00044
Cl27 -0.00161 0.00151 0.00066
Cl28 0.00031 -0.00011 0.00017
Cl29 -0.00149 -0.00167 0.00049
Cl30 0.00007 -0.00007 -0.00132
Cl31 -0.00022 -0.00210 0.00042
Cl32 -0.00425 -0.00334 -0.00159
Cl33 0.00073 -0.00039 0.00008
Cl34 -0.00088 -0.00205 0.00170
Cl35 -0.00092 -0.00240 -0.00001
Cl36 0.00197 -0.00049 -0.00151
Ca1 -0.00011 -0.00072 0.00008
Ca2 -0.04331 -0.07310 -0.00232
Ca3 0.00057 0.00897 0.00211
Ca4 0.00809 0.00101 0.00123
Rb1 0.00011 -0.00096 -0.00004
Rb2 -0.00294 -0.00047 0.00101
Rb3 0.00272 0.00086 -0.00247
Rb4 -0.00322 0.00008 0.00163
Rb5 0.00201 0.00214 -0.00195
Rb6 0.00060 0.00113 0.00066
Rb7 -0.00042 -0.00045 -0.00091
Rb8 0.00330 0.00130 0.00215
Rb9 -0.00186 -0.00058 -0.00205
Rb10 0.00276 0.00227 0.00402
Rb11 -0.00144 0.00042 -0.00067
Rb12 0.00016 -0.00047 0.00062
Sr1 0.00001 0.00089 0.00107
Sr2 0.00027 0.00127 0.00116
Sr3 -0.00106 -0.00021 0.00147
Sr4 0.00237 -0.00178 -0.00083
Cd1 -0.00042 0.01124 -0.00003
Cd2 -0.00246 -0.00017 0.00148
Cd3 -0.00156 0.00073 -0.00063
Cd4 0.00090 0.00104 -0.00028

Ca2 moved by -0.00649 -0.01352 0.00000; energy -133003.347504
Cl1 -0.00162 -0.02458 -0.00006
Cl2 0.00035 0.00041 0.00018
Cl3 -0.00070 0.00104 -0.00077
Cl4 0.00323 -0.00064 -0.00009
Cl5 -0.01309 -0.00366 0.00293
Cl6 0.00007 -0.00062 -0.00096
Cl7 -0.00009 0.00013 0.00078
Cl8 -0.00099 0.00005 0.00005
Cl9 -0.00198 -0.00280 -0.00477
Cl10 -0.00079 -0.00037 -0.00101
Cl11 -0.00158 -0.02013 -0.00026
Cl12 -0.00028 0.00036 0.00008
Cl13 -0.00058 0.00012 -0.00059
Cl14 -0.00412 0.00190 0.00117
Cl15 -0.00069 -0.00006 -0.00056
Cl16 0.00124 0.00216 0.00094
Cl17 0.00065 0.00069 0.00253
Cl18 0.00171 -0.00010 0.00086
Cl19 0.00125 -0.00036 0.00067
Cl20 -0.00088 0.00031 -0.00007
Cl21 0.00083 0.00073 0.00091
Cl22 -0.00422 -0.00357 -0.00559
Cl23 -0.01218 -0.00380 0.00450
Cl24 0.00046 0.00032 -0.00018
Cl25 0.00018 0.00019 0.00064
Cl26 -0.00103 0.00065 0.00084
Cl27 0.00108 0.00062 0.00131
Cl28 -0.00004 -0.00104 -0.00035
Cl29 0.00099 0.00015 0.00087
Cl30 0.00029 0.00026 -0.00139
Cl31 0.00069 -0.00109 0.00061
Cl32 0.00403 0.00222 -0.00126
Cl33 0.00076 -0.00027 -0.00003
Cl34 -0.00041 0.00114 -0.00296
Cl35 -0.00148 0.00052 -0.00310
Cl36 0.00094 -0.00013 -0.00157
Ca1 0.00164 0.00042 -0.00221
Ca2 0.04170 0.07275 0.00481
Ca3 0.00006 -0.01077 0.00137
Ca4 -0.01099 0.00125 -0.00273
Rb1 0.00024 -0.00099 0.00004
Rb2 0.00149 0.00054 -0.00122
Rb3 -0.00189 -0.00289 0.00326
Rb4 0.00212 0.00160 -0.00092
Rb5 -0.00264 -0.00118 0.00325
Rb6 0.00072 0.00115 0.00074
Rb7 -0.00050 -0.00048 -0.00096
Rb8 -0.00230 -0.00240 -0.00280
Rb9 0.00238 0.00022 0.00112
Rb10 -0.00350 -0.00152 -0.00207
Rb11 0.00164 0.00144 0.00197
Rb12 0.00006 -0.00046 0.00050
Sr1 -0.00106 0.00106 0.00089
Sr2 -0.00001 0.00026 -0.00068
Sr3 0.00071 0.00084 -0.00103
Sr4 0.00134 -0.00150 -0.00089
Cd1 -0.00037 -0.00988 0.00054
Cd2 -0.00213 -0.00116 -0.00032
Cd3 -0.00108 0.00028 0.00168
Cd4 0.00038 0.00054 0.00138

Ca2 moved by 0.00461 0.00009 0.01427; energy -133003.347320
Cl1 0.00040 0.00021 0.00361
Cl2 0.00091 0.00346 -0.00089
Cl3 -0.00094 0.00012 -0.00139
Cl4 -0.00018 -0.00031 0.00043
Cl5 0.00402 0.00049 0.00176
Cl6 0.00260 -0.00020 -0.00117
Cl7 0.00032 0.00028 -0.00249
Cl8 0.00199 0.00042 -0.00015
Cl9 0.01393 0.00183 0.03937
Cl10 -0.00108 -0.00010 -0.00150
Cl11 0.00122 -0.00069 0.00364
Cl12 0.00026 -0.00175 -0.00217
Cl13 -0.00035 0.00013 -0.00109
Cl14 0.00026 -0.00050 0.00207
Cl15 -0.00058 -0.00051 -0.00250
Cl16 0.00118 0.00043 0.00033
Cl17 0.00085 -0.00086 0.00164
Cl18 0.00120 -0.00030 0.00048
Cl19 -0.00020 -0.00082 0.00159
Cl20 -0.00118 0.00038 -0.00054
Cl21 0.00121 -0.00156 -0.00091
Cl22 0.01316 0.00087 0.03779
Cl23 0.00324 0.00003 0.00360
Cl24 -0.00093 0.00051 -0.00245
Cl25 0.00081 0.00036 -0.00267
Cl26 -0.00286 0.00088 -0.00166
Cl27 -0.00216 0.00112 0.00216
Cl28 0.00033 0.00171 -0.00151
Cl29 -0.00070 -0.00062 0.00185
Cl30 0.00013 -0.00032 -0.00197
Cl31 0.00021 -0.00176 0.00010
Cl32 0.00017 -0.00074 -0.00050
Cl33 0.00078 -0.00012 -0.00205
Cl34 -0.00081 -0.00052 0.00056
Cl35 -0.00107 -0.00081 -0.00059
Cl36 0.00149 -0.00014 -0.00195
Ca1 -0.00219 -0.00082 0.01027
Ca2 -0.03605 -0.00196 -0.10260
Ca3 0.00040 -0.00112 0.00001
Ca4 0.00090 0.00106 -0.00398
Rb1 -0.00019 -0.00096 0.00121
Rb2 -0.00214 0.00135 -0.00084
Rb3 -0.00110 -0.00227 -0.00032
Rb4 -0.00231 0.00240 -0.00051
Rb5 -0.00167 -0.00073 0.00010
Rb6 0.00031 0.00118 0.00202
Rb7 -0.00016 -0.00051 0.00064
Rb8 0.00286 0.00296 -0.00051
Rb9 0.00266 -0.00401 -0.00032
Rb10 0.00233 0.00432 0.00071
Rb11 0.00218 -0.00257 0.00083
Rb12 0.00043 -0.00040 0.00209
Sr1 -0.00018 0.00109 0.00338
Sr2 0.00010 0.00172 0.00117
Sr3 -0.00287 0.00008 0.01133
Sr4 0.00232 -0.00155 0.00131
Cd1 -0.00035 0.00071 -0.00135
Cd2 -0.00233 0.00025 0.00143
Cd3 -0.00141 -0.00048 0.00150
Cd4 0.00082 -0.00038 0.00161

Ca2 moved by -0.00461 -0.00009 -0.01427; energy -133003.347290
Cl1 -0.00224 0.00173 -0.00532
Cl2 0.00022 -0.00183 0.00207
Cl3 -0.00069 0.00121 -0.00016
Cl4 0.00415 -0.00031 -0.00160
Cl5 -0.00211 0.00024 -0.00454
Cl6 -0.00192 -0.00015 0.00052
Cl7 -0.00039 0.00020 0.00375
Cl8 -0.00318 0.00059 0.00152
Cl9 -0.01121 -0.00048 -0.03655
Cl10 -0.00077 -0.00111 -0.00042
Cl11 -0.00117 -0.00047 -0.00458
Cl12 -0.00061 0.00248 0.00147
Cl13 -0.00014 -0.00011 0.00000
Cl14 0.00018 -0.00081 0.00028
Cl15 -0.00079 0.00016 0.00101
Cl16 0.00085 0.00089 -0.00180
Cl17 0.00136 -0.00111 -0.00060
Cl18 0.00128 -0.00024 0.00142
Cl19 0.00064 -0.00075 -0.00059
Cl20 -0.00104 -0.00014 0.00066
Cl21 0.00066 0.00272 0.00195
Cl22 -0.01637 -0.00146 -0.04194
Cl23 -0.00143 -0.00012 -0.00318
Cl24 0.00151 0.00033 0.00171
Cl25 -0.00024 0.00022 0.00362
Cl26 0.00037 0.00067 0.00292
Cl27 0.00161 0.00102 -0.00016
Cl28 -0.00007 -0.00289 0.00134
Cl29 0.00020 -0.00091 -0.00049
Cl30 0.00023 0.00050 -0.00074
Cl31 0.00026 -0.00143 0.00094
Cl32 -0.00040 -0.00038 -0.00235
Cl33 0.00071 -0.00055 0.00209
Cl34 -0.00048 -0.00038 -0.00184
Cl35 -0.00133 -0.00108 -0.00248
Cl36 0.00142 -0.00049 -0.00114
Ca1 0.00369 0.00052 -0.01228
Ca2 0.03467 0.00158 0.10527
Ca3 0.00023 -0.00058 0.00347
Ca4 -0.00382 0.00120 0.00248
Rb1 0.00053 -0.00099 -0.00121
Rb2 0.00069 -0.00130 0.00068
Rb3 0.00194 0.00024 0.00105
Rb4 0.00121 -0.00070 0.00119
Rb5 0.00103 0.00169 0.00126
Rb6 0.00101 0.00111 -0.00062
Rb7 -0.00075 -0.00042 -0.00251
Rb8 -0.00186 -0.00409 -0.00010
Rb9 -0.00213 0.00359 -0.00062
Rb10 -0.00308 -0.00354 0.00119
Rb11 -0.00199 0.00449 0.00048
Rb12 -0.00020 -0.00051 -0.00096
Sr1 -0.00086 0.00086 -0.00142
Sr2 0.00016 -0.00018 -0.00071
Sr3 0.00254 0.00056 -0.01102
Sr4 0.00138 -0.00173 -0.00303
Cd1 -0.00044 0.00057 0.00187
Cd2 -0.00226 -0.00159 -0.00024
Cd3 -0.00122 0.00150 -0.00043
Cd4 0.00046 0.00195 -0.00054

Ca3 moved by 0.01500 0.00000 0.00000; energy -133003.347443
Cl1 0.00270 0.00155 -0.00081
Cl2 0.00093 0.00014 0.00041
Cl3 -0.00106 0.00076 -0.00080
Cl4 0.00200 -0.00007 -0.00062
Cl5 0.00105 0.00071 -0.00138
Cl6 0.00034 -0.00063 -0.00023
Cl7 -0.00003 0.00020 0.00052
Cl8 -0.00061 0.00096 0.00069
Cl9 0.00080 0.00031 -0.00017
Cl10 -0.00065 -0.00130 -0.00123
Cl11 -0.00305 -0.00056 -0.00086
Cl12 -0.00035 0.00040 -0.00037
Cl13 -0.00068 -0.00002 -0.00089
Cl14 0.03272 -0.00199 -0.00673
Cl15 -0.00066 -0.00017 -0.00087
Cl16 0.00488 0.00034 0.00327
Cl17 -0.00207 -0.00108 -0.00013
Cl18 0.00080 -0.00028 0.00072
Cl19 -0.00282 -0.00090 0.00008
Cl20 -0.00134 0.00012 0.00016
Cl21 0.00111 0.00121 0.00016
Cl22 -0.00108 0.00005 -0.00033
Cl23 0.00108 -0.00030 0.00013
Cl24 0.00029 0.00048 -0.00038
Cl25 0.00030 0.00037 0.00038
Cl26 -0.00126 0.00070 0.00061
Cl27 -0.00023 0.00079 0.00105
Cl28 -0.00012 -0.00071 -0.00006
Cl29 0.00343 -0.00053 0.00077
Cl30 0.00040 0.00067 -0.00172
Cl31 0.00128 -0.00153 0.00123
Cl32 0.02655 -0.00142 -0.00684
Cl33 0.00076 -0.00034 -0.00011
Cl34 -0.00365 -0.00052 -0.00124
Cl35 0.00345 -0.00137 0.00433
Cl36 0.00219 -0.00036 -0.00093
Ca1 0.00077 0.00005 -0.00107
Ca2 -0.00058 -0.00002 0.00130
Ca3 -0.09168 -0.00011 -0.00014
Ca4 -0.00121 0.00134 -0.00075
Rb1 0.00008 -0.00096 -0.00001
Rb2 -0.00020 0.00296 -0.00252
Rb3 0.00075 -0.00358 -0.00195
Rb4 0.00056 -0.00180 0.00237
Rb5 0.00056 0.00267 0.00263
Rb6 0.00074 0.00114 0.00089
Rb7 -0.00039 -0.00045 -0.00073
Rb8 0.00164 -0.00298 0.00173
Rb9 0.00107 0.00205 0.00128
Rb10 0.00024 0.00351 -0.00130
Rb11 0.00040 -0.00155 -0.00158
Rb12 0.00003 -0.00044 0.00055
Sr1 -0.00049 0.00114 0.00100
Sr2 0.00081 0.00079 0.00032
Sr3 -0.00020 0.00006 0.00015
Sr4 0.00183 -0.00191 -0.00091
Cd1 0.02215 0.00134 0.00394
Cd2 -0.00299 -0.00048 0.00305
Cd3 -0.00083 0.00054 0.00077
Cd4 -0.00046 0.00099 0.00314

Ca3 moved by -0.01500 0.00000 0.00000; energy -133003.347434
Cl1 -0.00455 -0.00005 -0.00090
Cl2 0.00019 0.00148 0.00078
Cl3 -0.00057 0.00057 -0.00074
Cl4 0.00195 -0.00056 -0.00053
Cl5 0.00062 0.00001 -0.00135
Cl6 0.00036 0.00029 -0.00042
Cl7 -0.00003 0.00028 0.00074
Cl8 -0.00061 0.00006 0.00068
Cl9 0.00105 0.00096 -0.00024
Cl10 -0.00120 0.00007 -0.00070
Cl11 0.00311 -0.00040 -0.00008
Cl12 0.00000 0.00035 -0.00032
Cl13 0.00021 0.00004 -0.00020
Cl14 -0.02935 0.00057 0.00847
Cl15 -0.00071 -0.00017 -0.00063
Cl16 -0.00276 0.00097 -0.00458
Cl17 0.00427 -0.00089 0.00112
Cl18 0.00167 -0.00026 0.00118
Cl19 0.00326 -0.00068 0.00092
Cl20 -0.00087 0.00011 -0.00006
Cl21 0.00076 -0.00006 0.00086
Cl22 -0.00108 -0.00053 -0.00048
Cl23 0.00096 0.00021 0.00023
Cl24 0.00028 0.00036 -0.00036
Cl25 0.00028 0.00020 0.00057
Cl26 -0.00122 0.00085 0.00065
Cl27 -0.00031 0.00134 0.00093
Cl28 0.00038 -0.00044 -0.00011
Cl29 -0.00392 -0.00076 0.00060
Cl30 -0.00004 -0.00050 -0.00099
Cl31 -0.00083 -0.00166 -0.00021
Cl32 -0.02962 0.00037 0.00440
Cl33 0.00073 -0.00032 0.00016
Cl34 0.00237 -0.00038 -0.00001
Cl35 -0.00596 -0.00051 -0.00751
Cl36 0.00073 -0.00027 -0.00214
Ca1 0.00075 -0.00036 -0.00103
Ca2 -0.00095 -0.00041 0.00125
Ca3 0.09224 -0.00158 0.00379
Ca4 -0.00170 0.00098 -0.00076
Rb1 0.00026 -0.00099 0.00001
Rb2 -0.00126 -0.00287 0.00230
Rb3 0.00011 0.00157 0.00273
Rb4 -0.00167 0.00347 -0.00164
Rb5 -0.00120 -0.00173 -0.00132
Rb6 0.00057 0.00115 0.00051
Rb7 -0.00053 -0.00048 -0.00114
Rb8 -0.00061 0.00191 -0.00238
Rb9 -0.00057 -0.00241 -0.00220
Rb10 -0.00100 -0.00280 0.00323
Rb11 -0.00021 0.00340 0.00286
Rb12 0.00020 -0.00048 0.00057
Sr1 -0.00055 0.00081 0.00095
Sr2 -0.00056 0.00074 0.00016
Sr3 -0.00014 0.00057 0.00025
Sr4 0.00187 -0.00136 -0.00080
Cd1 -0.02293 0.00000 -0.00343
Cd2 -0.00162 -0.00086 -0.00183
Cd3 -0.00181 0.00048 0.00027
Cd4 0.00177 0.00058 -0.00210

Ca3 moved by 0.00649 0.01352 0.00000; energy -133003.347418
Cl1 0.00143 0.03281 0.00021
Cl2 0.00066 0.00108 0.00011
Cl3 -0.00092 0.00056 -0.00069
Cl4 0.00252 -0.00185 -0.00220
Cl5 0.00449 -0.00217 -0.00133
Cl6 -0.00001 -0.00082 -0.00026
Cl7 -0.00002 0.00013 0.00038
Cl8 -0.00022 0.00025 0.00073
Cl9 0.00042 -0.00125 -0.00175
Cl10 -0.00087 -0.00030 -0.00138
Cl11 -0.00131 -0.00118 -0.00068
Cl12 -0.00021 0.00020 -0.00032
Cl13 -0.00033 0.00015 -0.00061
Cl14 0.01296 0.00156 -0.00187
Cl15 -0.00067 -0.00007 -0.00078
Cl16 0.00241 0.00337 0.00003
Cl17 -0.00018 -0.00067 0.00029
Cl18 0.00118 -0.00014 0.00091
Cl19 -0.00118 -0.00138 0.00028
Cl20 -0.00111 0.00001 -0.00001
Cl21 0.00101 0.00108 0.00057
Cl22 -0.00057 -0.00173 0.00121
Cl23 -0.00270 -0.00306 0.00022
Cl24 0.00048 0.00033 -0.00039
Cl25 0.00028 0.00024 0.00066
Cl26 -0.00151 0.00059 0.00059
Cl27 -0.00071 -0.00078 0.00254
Cl28 0.00004 -0.00072 -0.00018
Cl29 0.00181 0.02779 0.00167
Cl30 0.00032 0.00057 -0.00129
Cl31 0.00060 -0.00120 0.00094
Cl32 0.01140 0.00216 -0.00370
Cl33 0.00076 -0.00024 0.00000
Cl34 -0.00186 -0.00018 -0.00095
Cl35 0.00047 0.00213 0.00007
Cl36 0.00163 0.00000 -0.00123
Ca1 0.00048 0.00028 -0.00023
Ca2 -0.00087 0.00989 0.00103
Ca3 -0.03879 -0.08562 0.00191
Ca4 -0.00146 0.01101 -0.00078
Rb1 0.00015 -0.00097 -0.00003
Rb2 0.00208 0.00180 -0.00342
Rb3 -0.00175 -0.00162 0.00150
Rb4 -0.00273 0.00049 -0.00098
Rb5 0.00237 0.00176 0.00381
Rb6 0.00069 0.00113 0.00077
Rb7 -0.00043 -0.00046 -0.00085
Rb8 -0.00164 -0.00102 -0.00143
Rb9 0.00323 0.00131 0.00278
Rb10 0.00293 0.00257 -0.00234
Rb11 -0.00201 0.00023 0.00166
Rb12 0.00009 -0.00045 0.00052
Sr1 -0.00029 0.00144 0.00180
Sr2 0.00046 0.00054 0.00023
Sr3 0.00002 0.00059 -0.00063
Sr4 0.00165 -0.00138 -0.00171
Cd1 0.00858 0.00142 0.00168
Cd2 -0.00248 -0.00093 0.00108
Cd3 -0.00108 0.00034 0.00066
Cd4 0.00028 0.00046 0.00117

Ca3 moved by -0.00649 -0.01352 0.00000; energy -133003.347437
Cl1 -0.00332 -0.02850 -0.00182
Cl2 0.00045 0.00056 0.00108
Cl3 -0.00071 0.00078 -0.00085
Cl4 0.00142 0.00124 0.00108
Cl5 -0.00282 0.00289 -0.00141
Cl6 0.00071 0.00048 -0.00038
Cl7 -0.00004 0.00036 0.00088
Cl8 -0.00100 0.00077 0.00064
Cl9 0.00142 0.00251 0.00132
Cl10 -0.00099 -0.00093 -0.00054
Cl11 0.00137 0.00017 -0.00025
Cl12 -0.00014 0.00055 -0.00037
Cl13 -0.00015 -0.00013 -0.00047
Cl14 -0.01225 -0.00299 0.00418
Cl15 -0.00070 -0.00027 -0.00071
Cl16 -0.00033 -0.00206 -0.00125
Cl17 0.00239 -0.00130 0.00074
Cl18 0.00129 -0.00040 0.00099
Cl19 0.00162 -0.00015 0.00073
Cl20 -0.00111 0.00023 0.00011
Cl21 0.00086 0.00008 0.00046
Cl22 -0.00159 0.00123 -0.00200
Cl23 0.00473 0.00297 0.00014
Cl24 0.00009 0.00050 -0.00035
Cl25 0.00030 0.00034 0.00029
Cl26 -0.00098 0.00096 0.00067
Cl27 0.00017 0.00292 -0.00058
Cl28 0.00023 -0.00045 0.00000
Cl29 -0.00222 -0.03176 -0.00038
Cl30 0.00004 -0.00041 -0.00142
Cl31 -0.00015 -0.00200 0.00009
Cl32 -0.01192 -0.00318 0.00089
Cl33 0.00073 -0.00042 0.00004
Cl34 0.00058 -0.00072 -0.00032
Cl35 -0.00294 -0.00403 -0.00340
Cl36 0.00130 -0.00063 -0.00186
Ca1 0.00103 -0.00058 -0.00185
Ca2 -0.00067 -0.01019 0.00152
Ca3 0.03943 0.08393 0.00157
Ca4 -0.00145 -0.00882 -0.00073
Rb1 0.00020 -0.00098 0.00003
Rb2 -0.00351 -0.00175 0.00318
Rb3 0.00260 -0.00043 -0.00073
Rb4 0.00164 0.00124 0.00169
Rb5 -0.00305 -0.00080 -0.00252
Rb6 0.00063 0.00115 0.00063
Rb7 -0.00048 -0.00047 -0.00102
Rb8 0.00266 -0.00010 0.00080
Rb9 -0.00269 -0.00169 -0.00367
Rb10 -0.00374 -0.00184 0.00429
Rb11 0.00222 0.00167 -0.00036
Rb12 0.00013 -0.00047 0.00060
Sr1 -0.00076 0.00051 0.00014
Sr2 -0.00020 0.00099 0.00023
Sr3 -0.00036 0.00004 0.00101
Sr4 0.00206 -0.00190 0.00001
Cd1 -0.00937 -0.00009 -0.00116
Cd2 -0.00212 -0.00040 0.00014
Cd3 -0.00156 0.00067 0.00040
Cd4 0.00102 0.00112 -0.00013

Ca3 moved by 0.00461 0.00009 0.01427; energy -133003.347424
Cl1 0.00026 0.00186 0.00336
Cl2 0.00096 -0.00205 -0.00117
Cl3 -0.00087 0.00097 -0.00136
Cl4 0.00175 -0.00023 0.00026
Cl5 0.00107 0.00051 -0.00051
Cl6 0.00032 -0.00036 -0.00058
Cl7 0.00003 0.00000 -0.00098
Cl8 -0.00061 0.00073 0.00043
Cl9 0.00108 0.00042 0.00064
Cl10 -0.00075 -0.00359 -0.00286
Cl11 -0.00051 -0.00077 0.00059
Cl12 -0.00022 0.00056 -0.00099
Cl13 -0.00226 -0.00019 -0.00290
Cl14 0.00436 -0.00077 0.00363
Cl15 -0.00057 -0.00025 -0.00327
Cl16 0.00823 -0.00103 0.02905
Cl17 -0.00045 -0.00100 0.00218
Cl18 -0.00139 -0.00036 -0.00106
Cl19 -0.00030 -0.00071 0.00153
Cl20 -0.00116 -0.00007 -0.00054
Cl21 0.00110 0.00325 -0.00155
Cl22 -0.00085 -0.00003 0.00058
Cl23 0.00089 -0.00026 0.00102
Cl24 0.00030 0.00046 -0.00103
Cl25 0.00032 0.00065 -0.00107
Cl26 -0.00131 0.00070 0.00007
Cl27 -0.00050 0.00097 0.00196
Cl28 0.00004 -0.00093 -0.00065
Cl29 0.00101 0.00045 0.00497
Cl30 0.00046 0.00252 -0.00347
Cl31 0.00322 -0.00140 -0.00084
Cl32 0.00581 -0.00071 0.00120
Cl33 0.00081 -0.00039 -0.00322
Cl34 -0.00182 -0.00047 0.00078
Cl35 0.00828 -0.00266 0.03486
Cl36 0.00479 -0.00030 -0.00282
Ca1 0.00090 0.00107 -0.00004
Ca2 -0.00066 0.00029 -0.00047
Ca3 -0.02986 -0.00012 -0.09083
Ca4 -0.00139 0.00136 -0.00248
Rb1 -0.00028 -0.00112 0.00143
Rb2 -0.00263 -0.00146 -0.00099
Rb3 -0.00141 0.00027 -0.00039
Rb4 0.00223 -0.00276 0.00015
Rb5 0.00226 0.00386 0.00098
Rb6 0.00110 0.00117 0.00246
Rb7 -0.00008 -0.00040 0.00086
Rb8 0.00332 -0.00387 -0.00034
Rb9 0.00284 0.00353 -0.00019
Rb10 -0.00229 -0.00112 -0.00011
Rb11 -0.00166 0.00220 0.00008
Rb12 -0.00032 -0.00052 0.00210
Sr1 -0.00062 0.00207 0.00211
Sr2 0.00041 0.00076 0.00202
Sr3 -0.00017 -0.00077 0.00112
Sr4 0.00178 -0.00276 0.00008
Cd1 0.00222 0.00076 -0.00187
Cd2 -0.00416 -0.00004 0.01291
Cd3 -0.00130 0.00053 0.00228
Cd4 -0.00177 0.00152 0.01293

Ca3 moved by -0.00461 -0.00009 -0.01427; energy -133003.347373
Cl1 -0.00210 -0.00037 -0.00507
Cl2 0.00016 0.00365 0.00235
Cl3 -0.00076 0.00036 -0.00019
Cl4 0.00220 -0.00039 -0.00142
Cl5 0.00060 0.00022 -0.00222
Cl6 0.00038 0.00002 -0.00008
Cl7 -0.00010 0.00048 0.00225
Cl8 -0.00062 0.00029 0.00095
Cl9 0.00076 0.00084 -0.00104
Cl10 -0.00111 0.00239 0.00095
Cl11 0.00057 -0.00022 -0.00153
Cl12 -0.00012 0.00019 0.00030
Cl13 0.00178 0.00021 0.00182
Cl14 -0.00412 -0.00052 -0.00125
Cl15 -0.00081 -0.00009 0.00179
Cl16 -0.00663 0.00249 -0.03344
Cl17 0.00264 -0.00097 -0.00114
Cl18 0.00386 -0.00017 0.00296
Cl19 0.00074 -0.00083 -0.00053
Cl20 -0.00106 0.00030 0.00066
Cl21 0.00077 -0.00212 0.00259
Cl22 -0.00131 -0.00047 -0.00141
Cl23 0.00114 0.00017 -0.00066
Cl24 0.00028 0.00037 0.00028
Cl25 0.00025 -0.00008 0.00202
Cl26 -0.00118 0.00085 0.00120
Cl27 -0.00003 0.00116 0.00003
Cl28 0.00022 -0.00023 0.00047
Cl29 -0.00150 -0.00174 -0.00359
Cl30 -0.00009 -0.00233 0.00074
Cl31 -0.00273 -0.00179 0.00187
Cl32 -0.00591 -0.00042 -0.00404
Cl33 0.00068 -0.00027 0.00326
Cl34 0.00055 -0.00042 -0.00208
Cl35 -0.01009 0.00064 -0.03481
Cl36 -0.00190 -0.00033 -0.00026
Ca1 0.00061 -0.00136 -0.00207
Ca2 -0.00088 -0.00069 0.00302
Ca3 0.03040 -0.00165 0.09406
Ca4 -0.00152 0.00093 0.00098
Rb1 0.00062 -0.00082 -0.00142
Rb2 0.00119 0.00152 0.00083
Rb3 0.00226 -0.00230 0.00113
Rb4 -0.00329 0.00441 0.00054
Rb5 -0.00294 -0.00294 0.00036
Rb6 0.00021 0.00111 -0.00105
Rb7 -0.00084 -0.00052 -0.00274
Rb8 -0.00232 0.00281 -0.00027
Rb9 -0.00230 -0.00386 -0.00076
Rb10 0.00150 0.00186 0.00199
Rb11 0.00188 -0.00033 0.00125
Rb12 0.00055 -0.00040 -0.00097
Sr1 -0.00043 -0.00013 -0.00015
Sr2 -0.00015 0.00078 -0.00156
Sr3 -0.00017 0.00141 -0.00071
Sr4 0.00193 -0.00053 -0.00180
Cd1 -0.00301 0.00057 0.00239
Cd2 -0.00044 -0.00129 -0.01178
Cd3 -0.00133 0.00048 -0.00121
Cd4 0.00306 0.00006 -0.01179

Ca4 moved by 0.01500 0.00000 0.00000; energy -133003.347386
Cl1 -0.00369 0.00080 -0.00036
Cl2 0.00021 0.00087 0.00053
Cl3 -0.00045 0.00130 -0.00054
Cl4 0.00908 -0.00008 -0.01213
Cl5 0.03191 -0.00052 0.00873
Cl6 0.00089 -0.00020 -0.00188
Cl7 0.00003 0.00031 0.00101
Cl8 -0.00024 0.00047 -0.00086
Cl9 -0.00179 0.00055 0.00065
Cl10 -0.00050 -0.00121 -0.00077
Cl11 -0.00255 -0.00036 -0.00005
Cl12 -0.00045 0.00033 -0.00034
Cl13 -0.00025 -0.00005 -0.00051
Cl14 0.00043 -0.00087 0.00124
Cl15 -0.00071 -0.00023 -0.00065
Cl16 0.00096 0.00084 -0.00082
Cl17 0.00102 -0.00124 0.00059
Cl18 0.00126 -0.00018 0.00091
Cl19 0.00379 -0.00012 0.00049
Cl20 -0.00067 -0.00027 0.00015
Cl21 0.00070 0.00058 0.00053
Cl22 -0.00392 -0.00032 0.00049
Cl23 0.02964 -0.00098 0.00907
Cl24 -0.00009 0.00040 0.00002
Cl25 0.00036 0.00030 0.00080
Cl26 -0.00169 0.00076 0.00102
Cl27 0.00599 0.00112 -0.00841
Cl28 -0.00013 -0.00061 -0.00008
Cl29 0.00375 -0.00117 0.00063
Cl30 0.00044 0.00048 -0.00119
Cl31 0.00023 -0.00124 0.00055
Cl32 0.00020 -0.00027 -0.00136
Cl33 0.00075 -0.00026 0.00015
Cl34 -0.00070 -0.00026 -0.00084
Cl35 -0.00111 -0.00113 -0.00150
Cl36 0.00148 -0.00064 -0.00167
Ca1 0.00204 -0.00015 -0.00120
Ca2 0.02022 0.00033 -0.00303
Ca3 0.00056 -0.00103 0.00173
Ca4 -0.09752 0.00263 0.00699
Rb1 0.00007 -0.00093 0.00008
Rb2 -0.00040 0.00306 0.00197
Rb3 0.00063 -0.00374 0.00256
Rb4 -0.00015 0.00404 0.00228
Rb5 -0.00022 -0.00227 0.00261
Rb6 0.00055 0.00115 0.00077
Rb7 -0.00037 -0.00049 -0.00111
Rb8 0.00145 -0.00327 -0.00200
Rb9 0.00133 0.00187 -0.00201
Rb10 0.00067 -0.00231 -0.00092
Rb11 0.00094 0.00296 -0.00063
Rb12 0.00020 -0.00046 0.00042
Sr1 -0.00243 0.00088 -0.00137
Sr2 0.00014 0.00096 0.00022
Sr3 0.00117 0.00033 0.00007
Sr4 0.00002 -0.00173 -0.00302
Cd1 -0.00013 0.00090 0.00020
Cd2 -0.00227 -0.00040 0.00064
Cd3 -0.00135 0.00019 0.00062
Cd4 0.00067 0.00054 0.00054

Ca4 moved by -0.01500 0.00000 0.00000; energy -133003.347429
Cl1 0.00186 0.00099 -0.00133
Cl2 0.00090 0.00075 0.00066
Cl3 -0.00118 0.00002 -0.00101
Cl4 -0.00525 -0.00053 0.01090
Cl5 -0.02749 0.00118 -0.01068
Cl6 -0.00020 -0.00015 0.00124
Cl7 -0.00009 0.00017 0.00024
Cl8 -0.00098 0.00055 0.00221
Cl9 0.00363 0.00071 -0.00110
Cl10 -0.00135 0.00000 -0.00116
Cl11 0.00261 -0.00065 -0.00089
Cl12 0.00010 0.00041 -0.00035
Cl13 -0.00024 0.00006 -0.00058
Cl14 0.00001 -0.00044 0.00111
Cl15 -0.00066 -0.00012 -0.00085
Cl16 0.00107 0.00048 -0.00064
Cl17 0.00118 -0.00075 0.00043
Cl18 0.00122 -0.00036 0.00099
Cl19 -0.00334 -0.00126 0.00052
Cl20 -0.00154 0.00049 -0.00004
Cl21 0.00117 0.00057 0.00051
Cl22 0.00176 -0.00017 -0.00127
Cl23 -0.03041 0.00099 -0.00944
Cl24 0.00067 0.00043 -0.00077
Cl25 0.00022 0.00027 0.00016
Cl26 -0.00081 0.00079 0.00025
Cl27 -0.00640 0.00101 0.01039
Cl28 0.00039 -0.00056 -0.00010
Cl29 -0.00424 -0.00056 0.00073
Cl30 -0.00008 -0.00029 -0.00152
Cl31 0.00024 -0.00195 0.00048
Cl32 -0.00042 -0.00086 -0.00149
Cl33 0.00074 -0.00040 -0.00010
Cl34 -0.00058 -0.00065 -0.00043
Cl35 -0.00129 -0.00075 -0.00158
Cl36 0.00143 0.00001 -0.00141
Ca1 -0.00052 -0.00015 -0.00087
Ca2 -0.02176 -0.00069 0.00558
Ca3 0.00007 -0.00078 0.00176
Ca4 0.09463 -0.00040 -0.00848
Rb1 0.00027 -0.00101 -0.00007
Rb2 -0.00104 -0.00303 -0.00218
Rb3 0.00021 0.00169 -0.00179
Rb4 -0.00095 -0.00231 -0.00156
Rb5 -0.00043 0.00325 -0.00129
Rb6 0.00077 0.00113 0.00063
Rb7 -0.00054 -0.00043 -0.00077
Rb8 -0.00045 0.00215 0.00136
Rb9 -0.00080 -0.00227 0.00109
Rb10 -0.00144 0.00307 0.00284
Rb11 -0.00074 -0.00107 0.00192
Rb12 0.00003 -0.00046 0.00071
Sr1 0.00141 0.00107 0.00336
Sr2 0.00012 0.00058 0.00024
Sr3 -0.00151 0.00031 0.00031
Sr4 0.00367 -0.00155 0.00128
Cd1 -0.00066 0.00051 0.00032
Cd2 -0.00233 -0.00094 0.00054
Cd3 -0.00129 0.00083 0.00044
Cd4 0.00061 0.00104 0.00055

Ca4 moved by 0.00649 0.01352 0.00000; energy -133003.347527
Cl1 -0.00222 -0.00004 -0.00064
Cl2 0.00047 0.00060 0.00062
Cl3 -0.00063 0.00118 -0.00111
Cl4 0.00525 0.00275 -0.00601
Cl5 0.01339 0.00345 0.00269
Cl6 0.00061 0.00031 -0.00098
Cl7 0.00000 0.00037 0.00078
Cl8 -0.00048 0.00089 -0.00002
Cl9 -0.00016 0.00095 0.00012
Cl10 -0.00080 -0.00079 -0.00042
Cl11 -0.00104 -0.00089 -0.00024
Cl12 -0.00027 0.00019 -0.00037
Cl13 -0.00059 -0.00015 -0.00055
Cl14 -0.00400 -0.00344 0.00122
Cl15 -0.00071 -0.00030 -0.00054
Cl16 0.00119 -0.00071 0.00074
Cl17 0.00066 -0.00282 0.00265
Cl18 0.00172 -0.00038 0.00089
Cl19 0.00250 0.01930 0.00078
Cl20 -0.00094 0.00013 0.00042
Cl21 0.00084 0.00039 0.00054
Cl22 -0.00225 0.00007 0.00000
Cl23 0.01326 0.00302 0.00392
Cl24 0.00009 0.00050 -0.00019
Cl25 0.00032 0.00038 0.00060
Cl26 -0.00143 0.00086 0.00078
Cl27 0.00245 0.00442 -0.00320
Cl28 -0.00004 -0.00092 -0.00011
Cl29 0.00134 0.02359 0.00039
Cl30 0.00034 0.00033 -0.00160
Cl31 0.00065 -0.00175 0.00044
Cl32 0.00429 -0.00307 -0.00121
Cl33 0.00075 -0.00039 -0.00006
Cl34 -0.00035 -0.00196 -0.00288
Cl35 -0.00150 -0.00252 -0.00324
Cl36 0.00097 -0.00078 -0.00166
Ca1 0.00133 -0.00025 -0.00105
Ca2 0.00782 0.00015 -0.00050
Ca3 0.00058 0.00894 0.00183
Ca4 -0.04160 -0.06926 0.00229
Rb1 0.00014 -0.00096 0.00005
Rb2 0.00191 0.00193 0.00288
Rb3 -0.00150 -0.00173 -0.00051
Rb4 0.00230 0.00297 0.00309
Rb5 -0.00272 0.00009 -0.00046
Rb6 0.00060 0.00117 0.00073
Rb7 -0.00045 -0.00049 -0.00095
Rb8 -0.00172 -0.00101 0.00114
Rb9 0.00279 0.00106 -0.00292
Rb10 -0.00255 -0.00003 0.00238
Rb11 0.00245 0.00246 -0.00171
Rb12 0.00015 -0.00044 0.00053
Sr1 -0.00139 0.00033 -0.00020
Sr2 -0.00007 0.00123 -0.00070
Sr3 0.00041 0.00022 0.00013
Sr4 0.00107 -0.00215 -0.00166
Cd1 -0.00045 0.01139 0.00017
Cd2 -0.00210 -0.00018 -0.00021
Cd3 -0.00116 0.00070 0.00163
Cd4 0.00048 0.00104 0.00147

Ca4 moved by -0.00649 -0.01352 0.00000; energy -133003.347515
Cl1 0.00040 0.00177 -0.00105
Cl2 0.00065 0.00101 0.00056
Cl3 -0.00100 0.00014 -0.00044
Cl4 -0.00142 -0.00344 0.00509
Cl5 -0.01144 -0.00285 -0.00534
Cl6 0.00009 -0.00066 0.00032
Cl7 -0.00006 0.00011 0.00048
Cl8 -0.00074 0.00013 0.00140
Cl9 0.00200 0.00031 -0.00053
Cl10 -0.00106 -0.00041 -0.00150
Cl11 0.00110 -0.00007 -0.00070
Cl12 -0.00008 0.00056 -0.00032
Cl13 0.00011 0.00016 -0.00054
Cl14 0.00443 0.00213 0.00114
Cl15 -0.00067 -0.00005 -0.00095
Cl16 0.00084 0.00201 -0.00218
Cl17 0.00154 0.00085 -0.00164
Cl18 0.00076 -0.00015 0.00102
Cl19 -0.00202 -0.02301 0.00017
Cl20 -0.00128 0.00009 -0.00031
Cl21 0.00103 0.00074 0.00050
Cl22 0.00009 -0.00056 -0.00082
Cl23 -0.01148 -0.00299 -0.00363
Cl24 0.00049 0.00034 -0.00056
Cl25 0.00026 0.00019 0.00035
Cl26 -0.00106 0.00069 0.00049
Cl27 -0.00288 -0.00225 0.00494
Cl28 0.00030 -0.00023 -0.00007
Cl29 -0.00196 -0.02301 0.00095
Cl30 0.00003 -0.00013 -0.00112
Cl31 -0.00018 -0.00144 0.00059
Cl32 -0.00452 0.00195 -0.00164
Cl33 0.00074 -0.00027 0.00011
Cl34 -0.00094 0.00107 0.00162
Cl35 -0.00091 0.00062 0.00013
Cl36 0.00195 0.00016 -0.00142
Ca1 0.00019 -0.00005 -0.00104
Ca2 -0.00936 -0.00052 0.00304
Ca3 0.00005 -0.01062 0.00166
Ca4 0.03877 0.07156 -0.00372
Rb1 0.00020 -0.00098 -0.00005
Rb2 -0.00339 -0.00188 -0.00312
Rb3 0.00236 -0.00028 0.00128
Rb4 -0.00336 -0.00127 -0.00235
Rb5 0.00206 0.00085 0.00178
Rb6 0.00071 0.00111 0.00067
Rb7 -0.00047 -0.00043 -0.00092
Rb8 0.00275 -0.00006 -0.00177
Rb9 -0.00230 -0.00143 0.00202
Rb10 0.00177 0.00074 -0.00046
Rb11 -0.00222 -0.00058 0.00298
Rb12 0.00008 -0.00048 0.00059
Sr1 0.00035 0.00162 0.00219
Sr2 0.00034 0.00030 0.00118
Sr3 -0.00075 0.00041 0.00027
Sr4 0.00262 -0.00114 -0.00008
Cd1 -0.00033 -0.01009 0.00035
Cd2 -0.00249 -0.00116 0.00137
Cd3 -0.00148 0.00032 -0.00059
Cd4 0.00080 0.00054 -0.00037

Ca4 moved by 0.00461 0.00009 0.01427; energy -133003.347331
Cl1 -0.00217 0.00091 0.00060
Cl2 0.00045 0.00137 -0.00003
Cl3 -0.00090 -0.00146 -0.00213
Cl4 -0.00895 -0.00086 0.03242
Cl5 0.01713 -0.00011 0.00794
Cl6 -0.00151 -0.00022 -0.00202
Cl7 -0.00016 0.00011 -0.00236
Cl8 -0.00265 0.00050 -0.00104
Cl9 0.00110 0.00058 0.00127
Cl10 -0.00113 0.00152 -0.00225
Cl11 -0.00111 -0.00050 0.00093
Cl12 -0.00025 -0.00001 -0.00100
Cl13 -0.00027 0.00000 -0.00107
Cl14 0.00019 -0.00068 0.00209
Cl15 -0.00056 -0.00002 -0.00247
Cl16 0.00119 0.00066 0.00025
Cl17 0.00085 -0.00103 0.00174
Cl18 0.00115 -0.00024 0.00046
Cl19 0.00129 0.00007 0.00456
Cl20 -0.00140 0.00176 -0.00142
Cl21 0.00094 0.00017 -0.00004
Cl22 -0.00068 -0.00028 0.00135
Cl23 0.01620 -0.00053 0.00920
Cl24 0.00131 0.00048 -0.00225
Cl25 0.00001 0.00025 -0.00244
Cl26 0.00009 0.00087 -0.00124
Cl27 -0.01031 0.00095 0.03579
Cl28 0.00015 -0.00012 -0.00067
Cl29 0.00089 -0.00118 0.00519
Cl30 0.00007 -0.00164 -0.00263
Cl31 0.00022 -0.00159 0.00010
Cl32 0.00013 -0.00065 -0.00046
Cl33 0.00077 -0.00054 -0.00193
Cl34 -0.00082 -0.00042 0.00045
Cl35 -0.00097 -0.00102 -0.00059
Cl36 0.00143 -0.00037 -0.00200
Ca1 0.00112 -0.00027 0.00105
Ca2 0.00977 0.00011 -0.00460
Ca3 0.00040 -0.00090 0.00000
Ca4 -0.02364 0.00075 -0.10282
Rb1 0.00047 -0.00100 0.00132
Rb2 0.00098 0.00322 0.00043
Rb3 0.00211 -0.00403 0.00108
Rb4 0.00123 0.00416 0.00075
Rb5 0.00119 -0.00243 0.00117
Rb6 0.00096 0.00121 0.00207
Rb7 -0.00067 -0.00046 0.00052
Rb8 -0.00135 0.00172 -0.00140
Rb9 -0.00159 -0.00240 -0.00132
Rb10 -0.00232 0.00265 -0.00037
Rb11 -0.00150 -0.00119 -0.00013
Rb12 -0.00012 -0.00040 0.00193
Sr1 0.00098 0.00122 0.01050
Sr2 -0.00004 -0.00001 0.00123
Sr3 0.00008 0.00028 0.00239
Sr4 0.00361 -0.00123 0.00870
Cd1 -0.00043 0.00113 -0.00138
Cd2 -0.00227 -0.00164 0.00150
Cd3 -0.00135 0.00139 0.00153
Cd4 0.00066 0.00139 0.00158

Ca4 moved by -0.00461 -0.00009 -0.01427; energy -133003.347367
Cl1 0.00034 0.00084 -0.00229
Cl2 0.00067 0.00025 0.00122
Cl3 -0.00073 0.00280 0.00059
Cl4 0.01381 0.00029 -0.03565
Cl5 -0.01473 0.00082 -0.01066
Cl6 0.00223 -0.00013 0.00138
Cl7 0.00009 0.00037 0.00362
Cl8 0.00141 0.00052 0.00241
Cl9 0.00075 0.00068 -0.00167
Cl10 -0.00073 -0.00274 0.00033
Cl11 0.00117 -0.00048 -0.00186
Cl12 -0.00010 0.00075 0.00032
Cl13 -0.00022 0.00001 -0.00002
Cl14 0.00025 -0.00062 0.00027
Cl15 -0.00082 -0.00033 0.00098
Cl16 0.00084 0.00066 -0.00172
Cl17 0.00136 -0.00095 -0.00071
Cl18 0.00133 -0.00030 0.00144
Cl19 -0.00083 -0.00145 -0.00354
Cl20 -0.00081 -0.00152 0.00153
Cl21 0.00093 0.00097 0.00107
Cl22 -0.00149 -0.00021 -0.00217
Cl23 -0.01485 0.00046 -0.00883
Cl24 -0.00073 0.00036 0.00151
Cl25 0.00057 0.00032 0.00338
Cl26 -0.00257 0.00068 0.00251
Cl27 0.00896 0.00119 -0.03167
Cl28 0.00011 -0.00104 0.00049
Cl29 -0.00138 -0.00056 -0.00383
Cl30 0.00029 0.00181 -0.00009
Cl31 0.00024 -0.00160 0.00094
Cl32 -0.00036 -0.00048 -0.00239
Cl33 0.00072 -0.00012 0.00197
Cl34 -0.00046 -0.00048 -0.00173
Cl35 -0.00143 -0.00087 -0.00248
Cl36 0.00149 -0.00026 -0.00108
Ca1 0.00040 -0.00003 -0.00314
Ca2 -0.01129 -0.00047 0.00715
Ca3 0.00023 -0.00088 0.00348
Ca4 0.02058 0.00147 0.10120
Rb1 -0.00012 -0.00095 -0.00132
Rb2 -0.00245 -0.00320 -0.00062
Rb3 -0.00124 0.00197 -0.00033
Rb4 -0.00231 -0.00244 -0.00006
Rb5 -0.00186 0.00341 0.00017
Rb6 0.00036 0.00107 -0.00067
Rb7 -0.00025 -0.00046 -0.00240
Rb8 0.00238 -0.00283 0.00080
Rb9 0.00210 0.00201 0.00037
Rb10 0.00154 -0.00190 0.00226
Rb11 0.00171 0.00308 0.00145
Rb12 0.00034 -0.00052 -0.00081
Sr1 -0.00201 0.00073 -0.00859
Sr2 0.00030 0.00154 -0.00077
Sr3 -0.00043 0.00036 -0.00200
Sr4 0.00009 -0.00205 -0.01037
Cd1 -0.00036 0.00026 0.00190
Cd2 -0.00233 0.00031 -0.00031
Cd3 -0.00129 -0.00037 -0.00046
Cd4 0.00062 0.00020 -0.00050

Rb1 moved by 0.01500 0.00000 0.00000; energy -133003.347949
Cl1 -0.00090 0.00088 -0.00072
Cl2 -0.00019 0.00100 0.00225
Cl3 -0.00136 0.00120 -0.00212
Cl4 0.00187 -0.00054 -0.00107
Cl5 0.00083 0.00037 -0.00136
Cl6 0.00163 -0.00022 -0.00035
Cl7 0.00350 0.00351 0.00021
Cl8 0.00028 0.00048 0.00083
Cl9 0.00084 0.00046 0.00018
Cl10 -0.00100 -0.00148 -0.00082
Cl11 0.00005 -0.00046 -0.00048
Cl12 -0.00022 -0.00063 -0.00035
Cl13 -0.00175 0.00005 -0.00052
Cl14 0.00027 -0.00065 0.00117
Cl15 0.00163 0.00169 -0.00025
Cl16 0.00100 0.00034 -0.00018
Cl17 0.00104 -0.00116 0.00005
Cl18 -0.00083 -0.00028 0.00088
Cl19 0.00022 -0.00078 0.00038
Cl20 0.00051 0.00003 0.00065
Cl21 0.00323 -0.00013 -0.00025
Cl22 -0.00116 -0.00001 0.00011
Cl23 0.00104 -0.00005 0.00018
Cl24 -0.00096 0.00047 -0.00045
Cl25 0.00220 -0.00103 0.00055
Cl26 -0.00241 0.00077 0.00065
Cl27 -0.00037 0.00125 0.00057
Cl28 0.00002 0.00033 -0.00024
Cl29 -0.00023 -0.00079 0.00070
Cl30 0.00008 0.00110 -0.00126
Cl31 0.00137 -0.00150 0.00073
Cl32 -0.00014 -0.00057 -0.00142
Cl33 0.00599 -0.00501 -0.00061
Cl34 -0.00066 -0.00020 -0.00102
Cl35 -0.00126 -0.00076 -0.00123
Cl36 0.00376 -0.00028 -0.00162
Ca1 0.00159 0.00154 -0.00310
Ca2 -0.00087 -0.00020 0.00093
Ca3 0.00023 -0.00085 0.00130
Ca4 -0.00156 0.00114 -0.00041
Rb1 -0.02403 -0.00024 -0.00013
Rb2 -0.00137 0.00003 -0.00007
Rb3 -0.00019 -0.00099 0.00044
Rb4 -0.00051 0.00085 0.00033
Rb5 -0.00024 0.00049 0.00065
Rb6 0.00064 0.00127 0.00076
Rb7 0.00289 -0.00041 -0.00090
Rb8 0.00124 -0.00056 -0.00032
Rb9 0.00079 -0.00017 -0.00050
Rb10 -0.00037 0.00033 0.00092
Rb11 0.00009 0.00093 0.00065
Rb12 -0.00036 -0.00068 0.00060
Sr1 0.00055 0.00386 0.00332
Sr2 0.00090 0.00330 0.00261
Sr3 0.00093 -0.00288 -0.00197
Sr4 0.00254 -0.00397 0.00101
Cd1 -0.00047 0.00067 0.00067
Cd2 -0.00150 0.00256 -0.00206
Cd3 -0.00038 -0.00240 0.00316
Cd4 0.00152 -0.00101 -0.00162

Rb1 moved by -0.01500 0.00000 0.00000; energy -133003.347944
Cl1 -0.00093 0.00087 -0.00097
Cl2 0.00132 0.00061 -0.00104
Cl3 -0.00022 0.00013 0.00060
Cl4 0.00207 -0.00007 -0.00008
Cl5 0.00084 0.00035 -0.00137
Cl6 -0.00092 -0.00011 -0.00029
Cl7 -0.00344 -0.00283 0.00102
Cl8 -0.00150 0.00054 0.00054
Cl9 0.00100 0.00080 -0.00059
Cl10 -0.00085 0.00027 -0.00110
Cl11 0.00001 -0.00051 -0.00046
Cl12 -0.00013 0.00138 -0.00034
Cl13 0.00126 -0.00003 -0.00057
Cl14 0.00018 -0.00065 0.00119
Cl15 -0.00309 -0.00217 -0.00125
Cl16 0.00103 0.00097 -0.00128
Cl17 0.00117 -0.00081 0.00096
Cl18 0.00331 -0.00025 0.00102
Cl19 0.00022 -0.00078 0.00063
Cl20 -0.00279 0.00021 -0.00064
Cl21 -0.00155 0.00128 0.00144
Cl22 -0.00100 -0.00049 -0.00091
Cl23 0.00099 -0.00004 0.00018
Cl24 0.00153 0.00036 -0.00030
Cl25 -0.00166 0.00170 0.00039
Cl26 -0.00008 0.00077 0.00062
Cl27 -0.00016 0.00089 0.00140
Cl28 0.00024 -0.00149 0.00006
Cl29 -0.00027 -0.00074 0.00065
Cl30 0.00029 -0.00091 -0.00145
Cl31 -0.00089 -0.00170 0.00030
Cl32 -0.00009 -0.00055 -0.00143
Cl33 -0.00428 0.00408 0.00062
Cl34 -0.00062 -0.00070 -0.00024
Cl35 -0.00115 -0.00113 -0.00186
Cl36 -0.00085 -0.00035 -0.00146
Ca1 -0.00009 -0.00183 0.00101
Ca2 -0.00067 -0.00016 0.00162
Ca3 0.00041 -0.00089 0.00218
Ca4 -0.00135 0.00112 -0.00110
Rb1 0.02432 -0.00161 0.00011
Rb2 -0.00009 0.00002 -0.00013
Rb3 0.00104 -0.00105 0.00032
Rb4 -0.00058 0.00084 0.00037
Rb5 -0.00041 0.00046 0.00068
Rb6 0.00067 0.00101 0.00064
Rb7 -0.00379 -0.00051 -0.00098
Rb8 -0.00022 -0.00054 -0.00030
Rb9 -0.00028 -0.00021 -0.00043
Rb10 -0.00041 0.00041 0.00099
Rb11 0.00012 0.00095 0.00065
Rb12 0.00058 -0.00024 0.00052
Sr1 -0.00161 -0.00189 -0.00136
Sr2 -0.00063 -0.00177 -0.00215
Sr3 -0.00126 0.00354 0.00238
Sr4 0.00118 0.00070 -0.00272
Cd1 -0.00031 0.00066 -0.00015
Cd2 -0.00308 -0.00392 0.00325
Cd3 -0.00227 0.00339 -0.00209
Cd4 -0.00025 0.00257 0.00270

Rb1 moved by 0.00649 0.01352 0.00000; energy -133003.347913
Cl1 -0.00091 0.00111 -0.00076
Cl2 0.00015 0.00258 0.00135
Cl3 -0.00108 0.00304 -0.00141
Cl4 0.00176 -0.00044 -0.00116
Cl5 0.00084 0.00038 -0.00128
Cl6 0.00084 -0.00101 -0.00193
Cl7 0.00455 0.00645 0.00002
Cl8 -0.00029 0.00013 0.00172
Cl9 0.00078 0.00054 0.00031
Cl10 -0.00132 -0.00264 -0.00075
Cl11 0.00005 -0.00075 -0.00044
Cl12 -0.00046 -0.00129 -0.00038
Cl13 -0.00092 0.00006 -0.00090
Cl14 0.00024 -0.00064 0.00130
Cl15 0.00182 0.00410 0.00009
Cl16 0.00082 0.00057 -0.00017
Cl17 0.00100 -0.00103 0.00000
Cl18 0.00030 -0.00028 0.00124
Cl19 0.00022 -0.00050 0.00048
Cl20 -0.00038 0.00223 0.00036
Cl21 0.00191 0.00279 0.00012
Cl22 -0.00093 -0.00017 -0.00063
Cl23 0.00103 -0.00004 0.00004
Cl24 -0.00029 0.00026 -0.00064
Cl25 -0.00036 0.00393 0.00018
Cl26 -0.00175 0.00072 0.00090
Cl27 -0.00020 0.00114 0.00124
Cl28 0.00047 -0.00190 -0.00012
Cl29 -0.00025 -0.00101 0.00072
Cl30 0.00044 -0.00099 -0.00130
Cl31 0.00098 -0.00199 -0.00053
Cl32 -0.00013 -0.00055 -0.00141
Cl33 -0.00097 0.00257 0.00009
Cl34 -0.00047 -0.00033 -0.00043
Cl35 -0.00114 -0.00086 -0.00154
Cl36 0.00262 -0.00006 -0.00077
Ca1 0.00240 0.00094 -0.00441
Ca2 -0.00083 -0.00017 0.00114
Ca3 0.00029 -0.00087 0.00140
Ca4 -0.00146 0.00113 -0.00064
Rb1 -0.00970 -0.02631 0.00032
Rb2 -0.00100 -0.00078 -0.00014
Rb3 0.00019 -0.00146 0.00035
Rb4 -0.00053 0.00119 0.00023
Rb5 -0.00027 0.00099 0.00070
Rb6 0.00099 0.00313 0.00078
Rb7 0.00101 -0.00173 -0.00085
Rb8 0.00083 -0.00082 -0.00035
Rb9 0.00046 -0.00043 -0.00051
Rb10 -0.00037 0.00071 0.00103
Rb11 0.00007 0.00150 0.00040
Rb12 -0.00038 0.00166 0.00076
Sr1 0.00228 0.00342 0.00476
Sr2 0.00199 0.00220 0.00407
Sr3 -0.00234 -0.00008 0.00225
Sr4 0.00057 -0.00197 -0.00294
Cd1 -0.00045 0.00066 0.00029
Cd2 0.00044 0.00090 -0.00330
Cd3 -0.00308 -0.00020 -0.00069
Cd4 -0.00009 0.00025 0.00176

Rb1 moved by -0.00649 -0.01352 0.00000; energy -133003.347938
Cl1 -0.00092 0.00064 -0.00093
Cl2 0.00098 -0.00095 -0.00016
Cl3 -0.00053 -0.00170 -0.00013
Cl4 0.00219 -0.00018 0.00001
Cl5 0.00083 0.00034 -0.00145
Cl6 -0.00013 0.00068 0.00127
Cl7 -0.00422 -0.00549 0.00116
Cl8 -0.00093 0.00088 -0.00034
Cl9 0.00106 0.00073 -0.00073
Cl10 -0.00054 0.00143 -0.00118
Cl11 0.00001 -0.00022 -0.00050
Cl12 0.00011 0.00204 -0.00031
Cl13 0.00044 -0.00005 -0.00019
Cl14 0.00020 -0.00067 0.00106
Cl15 -0.00350 -0.00487 -0.00162
Cl16 0.00121 0.00074 -0.00128
Cl17 0.00121 -0.00095 0.00101
Cl18 0.00219 -0.00026 0.00066
Cl19 0.00022 -0.00106 0.00052
Cl20 -0.00185 -0.00200 -0.00025
Cl21 -0.00006 -0.00165 0.00093
Cl22 -0.00123 -0.00033 -0.00018
Cl23 0.00101 -0.00005 0.00032
Cl24 0.00085 0.00058 -0.00010
Cl25 0.00084 -0.00319 0.00075
Cl26 -0.00074 0.00083 0.00037
Cl27 -0.00033 0.00099 0.00073
Cl28 -0.00020 0.00074 -0.00006
Cl29 -0.00025 -0.00053 0.00064
Cl30 -0.00008 0.00118 -0.00142
Cl31 -0.00052 -0.00120 0.00158
Cl32 -0.00011 -0.00058 -0.00144
Cl33 0.00251 -0.00326 -0.00005
Cl34 -0.00081 -0.00057 -0.00083
Cl35 -0.00127 -0.00103 -0.00155
Cl36 0.00028 -0.00062 -0.00227
Ca1 -0.00087 -0.00123 0.00229
Ca2 -0.00071 -0.00020 0.00140
Ca3 0.00034 -0.00087 0.00208
Ca4 -0.00145 0.00113 -0.00087
Rb1 0.01001 0.02419 -0.00025
Rb2 -0.00045 0.00083 -0.00006
Rb3 0.00066 -0.00057 0.00042
Rb4 -0.00056 0.00051 0.00047
Rb5 -0.00039 -0.00003 0.00063
Rb6 0.00032 -0.00084 0.00062
Rb7 -0.00193 0.00079 -0.00102
Rb8 0.00020 -0.00028 -0.00028
Rb9 0.00005 0.00005 -0.00042
Rb10 -0.00040 0.00003 0.00087
Rb11 0.00014 0.00039 0.00091
Rb12 0.00062 -0.00260 0.00036
Sr1 -0.00329 -0.00146 -0.00276
Sr2 -0.00174 -0.00066 -0.00364
Sr3 0.00200 0.00069 -0.00185
Sr4 0.00313 -0.00133 0.00123
Cd1 -0.00033 0.00068 0.00023
Cd2 -0.00506 -0.00223 0.00452
Cd3 0.00044 0.00123 0.00173
Cd4 0.00137 0.00133 -0.00066

Rb1 moved by 0.00461 0.00009 0.01427; energy -133003.348038
Cl1 -0.00084 0.00085 -0.00141
Cl2 0.00179 0.00055 0.00029
Cl3 -0.00204 0.00119 -0.00084
Cl4 0.00189 -0.00054 -0.00135
Cl5 0.00085 0.00043 -0.00190
Cl6 0.00069 -0.00195 -0.00112
Cl7 0.00042 0.00051 0.00276
Cl8 -0.00014 0.00146 0.00005
Cl9 0.00096 0.00074 -0.00086
Cl10 -0.00086 -0.00088 -0.00057
Cl11 0.00004 -0.00044 -0.00094
Cl12 -0.00020 -0.00006 -0.00010
Cl13 -0.00093 -0.00027 -0.00018
Cl14 0.00022 -0.00057 0.00058
Cl15 0.00011 0.00075 0.00219
Cl16 0.00122 0.00077 -0.00164
Cl17 0.00100 -0.00127 -0.00064
Cl18 0.00079 0.00011 0.00139
Cl19 0.00014 -0.00082 -0.00014
Cl20 0.00041 -0.00006 0.00284
Cl21 0.00043 0.00078 0.00239
Cl22 -0.00103 -0.00033 -0.00091
Cl23 0.00102 -0.00012 -0.00040
Cl24 0.00001 0.00013 0.00024
Cl25 0.00092 -0.00035 0.00291
Cl26 -0.00177 0.00106 0.00097
Cl27 -0.00039 0.00134 -0.00003
Cl28 -0.00003 -0.00023 0.00027
Cl29 -0.00024 -0.00074 0.00022
Cl30 0.00021 0.00061 -0.00106
Cl31 0.00103 -0.00271 -0.00013
Cl32 -0.00015 -0.00061 -0.00200
Cl33 0.00146 -0.00088 0.00242
Cl34 -0.00083 -0.00019 -0.00180
Cl35 -0.00111 -0.00107 -0.00242
Cl36 0.00201 0.00048 -0.00100
Ca1 -0.00005 -0.00109 -0.00167
Ca2 -0.00089 -0.00019 0.00241
Ca3 0.00028 -0.00089 0.00303
Ca4 -0.00142 0.00116 0.00065
Rb1 -0.00724 -0.00054 -0.01028
Rb2 -0.00088 0.00009 0.00187
Rb3 0.00008 -0.00099 0.00197
Rb4 -0.00055 0.00072 0.00084
Rb5 -0.00031 0.00064 0.00109
Rb6 0.00064 0.00104 -0.00006
Rb7 0.00047 -0.00042 -0.00256
Rb8 0.00074 -0.00051 0.00042
Rb9 0.00049 -0.00018 0.00029
Rb10 -0.00036 0.00048 0.00148
Rb11 0.00011 0.00060 0.00115
Rb12 -0.00001 -0.00044 -0.00035
Sr1 0.00145 0.00382 0.00078
Sr2 0.00217 0.00459 0.00131
Sr3 -0.00147 0.00173 -0.00111
Sr4 0.00339 -0.00510 -0.00008
Cd1 -0.00037 0.00067 0.00184
Cd2 -0.00404 -0.00214 -0.00082
Cd3 0.00096 -0.00242 0.00029
Cd4 -0.00022 0.00169 -0.00055

Rb1 moved by -0.00461 -0.00009 -0.01427; energy -133003.348035
Cl1 -0.00099 0.00090 -0.00029
Cl2 -0.00067 0.00106 0.00089
Cl3 0.00047 0.00014 -0.00064
Cl4 0.00206 -0.00008 0.00021
Cl5 0.00083 0.00030 -0.00084
Cl6 0.00001 0.00160 0.00047
Cl7 -0.00050 -0.00005 -0.00149
Cl8 -0.00108 -0.00046 0.00132
Cl9 0.00088 0.00052 0.00043
Cl10 -0.00099 -0.00033 -0.00135
Cl11 0.00002 -0.00054 0.00000
Cl12 -0.00015 0.00081 -0.00059
Cl13 0.00045 0.00029 -0.00091
Cl14 0.00022 -0.00073 0.00178
Cl15 -0.00148 -0.00110 -0.00368
Cl16 0.00081 0.00054 0.00019
Cl17 0.00121 -0.00071 0.00165
Cl18 0.00169 -0.00065 0.00052
Cl19 0.00030 -0.00074 0.00114
Cl20 -0.00286 0.00031 -0.00306
Cl21 0.00140 0.00036 -0.00133
Cl22 -0.00113 -0.00016 0.00011
Cl23 0.00101 0.00003 0.00076
Cl24 0.00056 0.00070 -0.00098
Cl25 -0.00034 0.00092 -0.00197
Cl26 -0.00071 0.00048 0.00029
Cl27 -0.00014 0.00079 0.00200
Cl28 0.00029 -0.00092 -0.00044
Cl29 -0.00025 -0.00080 0.00114
Cl30 0.00015 -0.00043 -0.00166
Cl31 -0.00057 -0.00047 0.00117
Cl32 -0.00008 -0.00052 -0.00085
Cl33 0.00000 0.00025 -0.00237
Cl34 -0.00045 -0.00071 0.00054
Cl35 -0.00130 -0.00082 -0.00067
Cl36 0.00091 -0.00117 -0.00201
Ca1 0.00157 0.00079 -0.00040
Ca2 -0.00065 -0.00018 0.00014
Ca3 0.00035 -0.00085 0.00045
Ca4 -0.00149 0.00111 -0.00216
Rb1 0.00786 -0.00135 0.01047
Rb2 -0.00058 -0.00004 -0.00205
Rb3 0.00077 -0.00104 -0.00122
Rb4 -0.00055 0.00098 -0.00013
Rb5 -0.00034 0.00032 0.00024
Rb6 0.00068 0.00123 0.00146
Rb7 -0.00139 -0.00050 0.00069
Rb8 0.00028 -0.00059 -0.00105
Rb9 0.00003 -0.00020 -0.00123
Rb10 -0.00042 0.00026 0.00043
Rb11 0.00009 0.00129 0.00016
Rb12 0.00024 -0.00047 0.00147
Sr1 -0.00248 -0.00185 0.00116
Sr2 -0.00193 -0.00310 -0.00085
Sr3 0.00113 -0.00110 0.00149
Sr4 0.00030 0.00185 -0.00163
Cd1 -0.00041 0.00067 -0.00132
Cd2 -0.00056 0.00082 0.00198
Cd3 -0.00359 0.00340 0.00075
Cd4 0.00151 -0.00011 0.00165

Rb2 moved by 0.01500 0.00000 0.00000; energy -133003.348069
Cl1 -0.00062 0.00088 -0.00020
Cl2 0.00055 0.00079 0.00071
Cl3 -0.00080 0.00123 0.00015
Cl4 0.00081 -0.00187 -0.00045
Cl5 -0.00010 0.00035 -0.00137
Cl6 0.00171 -0.00026 -0.00032
Cl7 0.00004 0.00008 0.00099
Cl8 -0.00065 0.00051 0.00069
Cl9 0.00101 0.00089 0.00017
Cl10 -0.00085 -0.00125 -0.00110
Cl11 0.00012 0.00014 -0.00053
Cl12 -0.00019 0.00039 -0.00035
Cl13 -0.00024 0.00002 -0.00053
Cl14 0.00203 -0.00073 0.00123
Cl15 -0.00061 -0.00036 -0.00097
Cl16 0.00000 -0.00094 -0.00117
Cl17 0.00120 -0.00069 0.00007
Cl18 -0.00002 -0.00022 0.00095
Cl19 0.00232 -0.00034 0.00175
Cl20 -0.00112 0.00010 -0.00005
Cl21 0.00014 0.00021 -0.00109
Cl22 -0.00227 0.00138 -0.00048
Cl23 0.00290 -0.00010 0.00016
Cl24 -0.00028 0.00040 -0.00036
Cl25 0.00040 0.00044 0.00017
Cl26 -0.00125 0.00077 0.00064
Cl27 -0.00015 0.00081 0.00061
Cl28 0.00020 -0.00011 0.00000
Cl29 -0.00014 -0.00145 0.00074
Cl30 0.00016 0.00010 -0.00134
Cl31 0.00019 -0.00160 0.00053
Cl32 -0.00141 -0.00051 -0.00146
Cl33 0.00080 -0.00013 0.00037
Cl34 -0.00160 0.00111 -0.00051
Cl35 -0.00112 -0.00119 -0.00112
Cl36 0.00320 -0.00028 -0.00159
Ca1 0.00084 -0.00016 -0.00134
Ca2 -0.00042 -0.00280 -0.00030
Ca3 0.00085 0.00197 -0.00044
Ca4 -0.00114 0.00393 0.00094
Rb1 -0.00047 -0.00097 0.00005
Rb2 -0.00708 -0.00041 -0.00109
Rb3 0.00105 -0.00099 0.00039
Rb4 -0.00060 0.00082 0.00036
Rb5 0.00003 0.00050 0.00064
Rb6 0.00067 0.00114 0.00072
Rb7 0.00009 -0.00046 -0.00109
Rb8 0.00376 -0.00059 -0.00031
Rb9 -0.00050 -0.00017 -0.00053
Rb10 -0.00038 0.00034 0.00096
Rb11 0.00002 0.00091 0.00063
Rb12 0.00007 -0.00046 0.00057
Sr1 -0.00039 0.00322 -0.00057
Sr2 0.00019 0.00076 0.00059
Sr3 0.00017 -0.00178 0.00183
Sr4 0.00192 -0.00164 -0.00059
Cd1 -0.00009 -0.00218 0.00213
Cd2 -0.00227 0.00134 0.00250
Cd3 -0.00139 -0.00173 -0.00120
Cd4 0.00073 0.00080 0.00019

Rb2 moved by -0.01500 0.00000 0.00000; energy -133003.348092
Cl1 -0.00129 0.00087 -0.00142
Cl2 0.00057 0.00082 0.00048
Cl3 -0.00077 0.00010 -0.00175
Cl4 0.00314 0.00124 -0.00069
Cl5 0.00177 0.00038 -0.00136
Cl6 -0.00100 -0.00012 -0.00031
Cl7 -0.00010 0.00040 0.00028
Cl8 -0.00057 0.00050 0.00068
Cl9 0.00083 0.00037 -0.00059
Cl10 -0.00100 0.00004 -0.00082
Cl11 -0.00006 -0.00111 -0.00041
Cl12 -0.00015 0.00036 -0.00033
Cl13 -0.00025 0.00000 -0.00056
Cl14 -0.00159 -0.00053 0.00111
Cl15 -0.00077 0.00001 -0.00052
Cl16 0.00200 0.00225 -0.00028
Cl17 0.00101 -0.00128 0.00094
Cl18 0.00250 -0.00032 0.00095
Cl19 -0.00173 -0.00121 -0.00060
Cl20 -0.00110 0.00013 0.00016
Cl21 0.00171 0.00094 0.00212
Cl22 0.00011 -0.00189 -0.00033
Cl23 -0.00086 -0.00001 0.00019
Cl24 0.00085 0.00043 -0.00038
Cl25 0.00018 0.00014 0.00077
Cl26 -0.00124 0.00078 0.00062
Cl27 -0.00037 0.00133 0.00136
Cl28 0.00007 -0.00105 -0.00018
Cl29 -0.00035 -0.00008 0.00062
Cl30 0.00020 0.00008 -0.00138
Cl31 0.00027 -0.00159 0.00051
Cl32 0.00118 -0.00061 -0.00140
Cl33 0.00069 -0.00053 -0.00033
Cl34 0.00033 -0.00200 -0.00075
Cl35 -0.00129 -0.00071 -0.00197
Cl36 -0.00029 -0.00032 -0.00147
Ca1 0.00067 -0.00014 -0.00075
Ca2 -0.00110 0.00245 0.00286
Ca3 -0.00021 -0.00373 0.00395
Ca4 -0.00178 -0.00165 -0.00243
Rb1 0.00081 -0.00098 -0.00004
Rb2 0.00552 0.00047 0.00069
Rb3 -0.00020 -0.00104 0.00037
Rb4 -0.00050 0.00088 0.00034
Rb5 -0.00068 0.00045 0.00069
Rb6 0.00065 0.00114 0.00068
Rb7 -0.00100 -0.00047 -0.00079
Rb8 -0.00273 -0.00051 -0.00031
Rb9 0.00101 -0.00021 -0.00041
Rb10 -0.00039 0.00040 0.00095
Rb11 0.00018 0.00098 0.00067
Rb12 0.00016 -0.00045 0.00055
Sr1 -0.00067 -0.00126 0.00251
Sr2 0.00007 0.00077 -0.00013
Sr3 -0.00049 0.00242 -0.00145
Sr4 0.00178 -0.00164 -0.00113
Cd1 -0.00071 0.00350 -0.00160
Cd2 -0.00231 -0.00269 -0.00134
Cd3 -0.00127 0.00273 0.00225
Cd4 0.00055 0.00078 0.00089

Rb2 moved by 0.00649 0.01352 0.00000; energy -133003.347944
Cl1 -0.00075 0.00306 -0.00060
Cl2 0.00055 0.00114 0.00062
Cl3 -0.00086 0.00301 -0.00030
Cl4 0.00017 -0.00171 -0.00045
Cl5 0.00044 0.00035 -0.00169
Cl6 0.00084 0.00558 -0.00345
Cl7 -0.00010 0.00027 0.00128
Cl8 -0.00063 0.00047 0.00069
Cl9 0.00114 0.00073 -0.00065
Cl10 -0.00136 -0.00245 -0.00109
Cl11 0.00063 -0.00190 -0.00044
Cl12 -0.00018 0.00010 -0.00036
Cl13 -0.00024 0.00003 -0.00053
Cl14 0.00149 0.00426 -0.00174
Cl15 -0.00087 -0.00031 -0.00133
Cl16 -0.00085 -0.00050 -0.00124
Cl17 0.00139 -0.00079 0.00090
Cl18 0.00065 -0.00025 0.00067
Cl19 0.00106 0.00184 0.00102
Cl20 -0.00111 0.00037 0.00000
Cl21 0.00063 0.00224 -0.00013
Cl22 -0.00032 -0.00028 -0.00042
Cl23 0.00188 0.00285 0.00131
Cl24 0.00003 0.00033 -0.00001
Cl25 0.00047 0.00032 0.00095
Cl26 -0.00124 0.00078 0.00062
Cl27 -0.00040 0.00096 0.00022
Cl28 0.00060 -0.00188 -0.00010
Cl29 -0.00076 -0.00247 0.00072
Cl30 0.00018 -0.00023 -0.00134
Cl31 0.00020 -0.00163 0.00050
Cl32 -0.00082 -0.00050 -0.00115
Cl33 0.00095 -0.00020 -0.00035
Cl34 0.00037 -0.00039 -0.00068
Cl35 -0.00135 -0.00102 -0.00077
Cl36 0.00238 0.00397 0.00152
Ca1 0.00077 -0.00017 -0.00112
Ca2 -0.00322 -0.00058 0.00268
Ca3 0.00316 0.00088 -0.00145
Ca4 0.00144 0.00292 0.00214
Rb1 -0.00010 -0.00177 0.00009
Rb2 -0.00384 -0.02503 0.00225
Rb3 0.00067 -0.00127 0.00041
Rb4 -0.00056 0.00140 0.00009
Rb5 -0.00020 0.00248 0.00061
Rb6 0.00070 0.00156 0.00059
Rb7 -0.00022 -0.00074 -0.00099
Rb8 0.00192 -0.00177 -0.00035
Rb9 -0.00005 -0.00088 -0.00044
Rb10 -0.00040 0.00092 0.00120
Rb11 0.00008 0.00320 0.00073
Rb12 0.00007 -0.00006 0.00072
Sr1 0.00208 0.00259 -0.00186
Sr2 0.00013 0.00076 0.00037
Sr3 -0.00256 0.00012 -0.00128
Sr4 0.00191 -0.00162 -0.00072
Cd1 -0.00299 -0.00031 -0.00097
Cd2 -0.00025 0.00060 0.00323
Cd3 -0.00347 -0.00022 0.00152
Cd4 0.00069 0.00079 0.00040

Rb2 moved by -0.00649 -0.01352 0.00000; energy -133003.347953
Cl1 -0.00110 -0.00132 -0.00108
Cl2 0.00057 0.00047 0.00057
Cl3 -0.00076 -0.00167 -0.00127
Cl4 0.00375 0.00109 -0.00069
Cl5 0.00123 0.00038 -0.00104
Cl6 -0.00016 -0.00561 0.00257
Cl7 0.00004 0.00021 -0.00001
Cl8 -0.00059 0.00055 0.00069
Cl9 0.00071 0.00053 0.00023
Cl10 -0.00049 0.00124 -0.00083
Cl11 -0.00057 0.00093 -0.00050
Cl12 -0.00017 0.00064 -0.00032
Cl13 -0.00025 -0.00001 -0.00056
Cl14 -0.00104 -0.00583 0.00431
Cl15 -0.00050 -0.00004 -0.00016
Cl16 0.00287 0.00179 -0.00021
Cl17 0.00082 -0.00118 0.00011
Cl18 0.00184 -0.00029 0.00123
Cl19 -0.00059 -0.00340 0.00001
Cl20 -0.00110 -0.00014 0.00011
Cl21 0.00123 -0.00111 0.00115
Cl22 -0.00185 -0.00020 -0.00039
Cl23 0.00014 -0.00273 -0.00080
Cl24 0.00054 0.00050 -0.00073
Cl25 0.00010 0.00025 -0.00001
Cl26 -0.00125 0.00077 0.00065
Cl27 -0.00013 0.00118 0.00175
Cl28 -0.00034 0.00072 -0.00007
Cl29 0.00026 0.00093 0.00064
Cl30 0.00018 0.00042 -0.00138
Cl31 0.00027 -0.00156 0.00054
Cl32 0.00059 -0.00063 -0.00171
Cl33 0.00054 -0.00047 0.00040
Cl34 -0.00166 -0.00052 -0.00057
Cl35 -0.00105 -0.00088 -0.00232
Cl36 0.00054 -0.00479 -0.00480
Ca1 0.00075 -0.00013 -0.00097
Ca2 0.00167 0.00020 -0.00014
Ca3 -0.00255 -0.00262 0.00498
Ca4 -0.00433 -0.00066 -0.00361
Rb1 0.00044 -0.00017 -0.00008
Rb2 0.00240 0.02504 -0.00242
Rb3 0.00018 -0.00077 0.00034
Rb4 -0.00054 0.00029 0.00061
Rb5 -0.00047 -0.00152 0.00072
Rb6 0.00061 0.00072 0.00081
Rb7 -0.00069 -0.00019 -0.00088
Rb8 -0.00090 0.00067 -0.00027
Rb9 0.00056 0.00051 -0.00050
Rb10 -0.00037 -0.00018 0.00071
Rb11 0.00013 -0.00133 0.00058
Rb12 0.00016 -0.00086 0.00040
Sr1 -0.00311 -0.00064 0.00379
Sr2 0.00014 0.00078 0.00010
Sr3 0.00222 0.00050 0.00168
Sr4 0.00180 -0.00166 -0.00100
Cd1 0.00221 0.00166 0.00149
Cd2 -0.00435 -0.00194 -0.00208
Cd3 0.00083 0.00125 -0.00046
Cd4 0.00059 0.00080 0.00068

Rb2 moved by 0.00461 0.00009 0.01427; energy -133003.347960
Cl1 0.00006 0.00090 -0.00008
Cl2 0.00060 0.00087 -0.00005
Cl3 0.00037 0.00028 -0.00039
Cl4 0.00161 -0.00080 0.00151
Cl5 0.00055 -0.00006 -0.00133
Cl6 0.00075 -0.00331 0.00288
Cl7 0.00016 0.00043 -0.00030
Cl8 -0.00062 0.00051 0.00015
Cl9 0.00110 0.00044 -0.00112
Cl10 -0.00096 -0.00075 -0.00074
Cl11 0.00000 -0.00039 -0.00025
Cl12 -0.00018 0.00034 -0.00090
Cl13 -0.00022 0.00000 -0.00115
Cl14 0.00038 -0.00401 0.00476
Cl15 -0.00080 -0.00052 -0.00215
Cl16 0.00065 0.00016 0.00187
Cl17 0.00097 -0.00060 -0.00103
Cl18 0.00084 -0.00063 0.00110
Cl19 0.00156 -0.00008 0.00312
Cl20 -0.00121 0.00012 -0.00070
Cl21 -0.00097 0.00005 -0.00069
Cl22 -0.00144 0.00025 0.00163
Cl23 0.00164 0.00108 0.00231
Cl24 0.00012 0.00072 -0.00052
Cl25 0.00017 0.00057 -0.00059
Cl26 -0.00125 0.00079 0.00008
Cl27 -0.00040 0.00067 -0.00015
Cl28 0.00026 -0.00048 0.00015
Cl29 -0.00018 -0.00098 0.00094
Cl30 0.00019 0.00008 -0.00189
Cl31 0.00018 -0.00159 -0.00006
Cl32 -0.00045 -0.00012 -0.00120
Cl33 0.00096 -0.00051 -0.00135
Cl34 -0.00092 0.00003 0.00238
Cl35 -0.00100 -0.00076 -0.00255
Cl36 0.00206 0.00317 0.00273
Ca1 0.00066 -0.00015 0.00043
Ca2 -0.00253 0.00108 0.00062
Ca3 -0.00180 -0.00237 0.00089
Ca4 0.00064 0.00422 -0.00035
Rb1 0.00000 -0.00103 0.00196
Rb2 -0.00362 0.00265 -0.02204
Rb3 0.00060 -0.00102 0.00137
Rb4 -0.00059 0.00062 0.00092
Rb5 -0.00017 0.00046 -0.00065
Rb6 0.00067 0.00107 0.00125
Rb7 -0.00030 -0.00046 -0.00004
Rb8 0.00153 -0.00063 -0.00204
Rb9 -0.00004 -0.00015 0.00146
Rb10 -0.00037 0.00054 0.00148
Rb11 0.00005 0.00105 -0.00075
Rb12 0.00008 -0.00029 0.00118
Sr1 -0.00243 -0.00029 0.00078
Sr2 0.00030 0.00073 0.00207
Sr3 0.00190 -0.00213 0.00085
Sr4 0.00201 -0.00161 0.00078
Cd1 0.00193 -0.00256 0.00037
Cd2 -0.00025 0.00174 0.00096
Cd3 -0.00343 0.00185 -0.00011
Cd4 0.00054 0.00078 0.00218

Rb2 moved by -0.00461 -0.00009 -0.01427; energy -133003.347970
Cl1 -0.00191 0.00084 -0.00158
Cl2 0.00052 0.00075 0.00124
Cl3 -0.00199 0.00105 -0.00119
Cl4 0.00234 0.00019 -0.00265
Cl5 0.00112 0.00078 -0.00140
Cl6 -0.00004 0.00312 -0.00361
Cl7 -0.00023 0.00005 0.00156
Cl8 -0.00060 0.00051 0.00122
Cl9 0.00074 0.00082 0.00071
Cl10 -0.00089 -0.00046 -0.00118
Cl11 0.00006 -0.00058 -0.00069
Cl12 -0.00017 0.00040 0.00022
Cl13 -0.00027 0.00001 0.00006
Cl14 0.00006 0.00255 -0.00231
Cl15 -0.00057 0.00018 0.00065
Cl16 0.00137 0.00115 -0.00334
Cl17 0.00124 -0.00137 0.00204
Cl18 0.00165 0.00010 0.00080
Cl19 -0.00091 -0.00146 -0.00191
Cl20 -0.00101 0.00011 0.00081
Cl21 0.00284 0.00110 0.00170
Cl22 -0.00072 -0.00074 -0.00244
Cl23 0.00040 -0.00108 -0.00190
Cl24 0.00046 0.00011 -0.00023
Cl25 0.00041 0.00000 0.00154
Cl26 -0.00123 0.00076 0.00119
Cl27 -0.00013 0.00146 0.00212
Cl28 0.00001 -0.00068 -0.00033
Cl29 -0.00032 -0.00056 0.00042
Cl30 0.00017 0.00011 -0.00083
Cl31 0.00028 -0.00160 0.00110
Cl32 0.00021 -0.00101 -0.00165
Cl33 0.00053 -0.00015 0.00139
Cl34 -0.00036 -0.00093 -0.00363
Cl35 -0.00140 -0.00113 -0.00054
Cl36 0.00086 -0.00401 -0.00597
Ca1 0.00085 -0.00015 -0.00252
Ca2 0.00100 -0.00145 0.00191
Ca3 0.00243 0.00063 0.00258
Ca4 -0.00354 -0.00193 -0.00116
Rb1 0.00035 -0.00092 -0.00198
Rb2 0.00194 -0.00249 0.02175
Rb3 0.00025 -0.00101 -0.00061
Rb4 -0.00051 0.00107 -0.00022
Rb5 -0.00049 0.00049 0.00198
Rb6 0.00064 0.00121 0.00015
Rb7 -0.00062 -0.00046 -0.00184
Rb8 -0.00051 -0.00047 0.00141
Rb9 0.00055 -0.00023 -0.00238
Rb10 -0.00041 0.00020 0.00042
Rb11 0.00016 0.00083 0.00206
Rb12 0.00015 -0.00063 -0.00005
Sr1 0.00138 0.00224 0.00118
Sr2 -0.00003 0.00080 -0.00160
Sr3 -0.00225 0.00279 -0.00045
Sr4 0.00170 -0.00167 -0.00249
Cd1 -0.00271 0.00386 0.00015
Cd2 -0.00435 -0.00310 0.00023
Cd3 0.00079 -0.00083 0.00117
Cd4 0.00074 0.00080 -0.00109

Rb3 moved by 0.01500 0.00000 0.00000; energy -133003.348060
Cl1 -0.00100 0.00091 0.00011
Cl2 0.00361 0.00143 0.00281
Cl3 -0.00080 0.00065 -0.00090
Cl4 0.00209 -0.00010 -0.00093
Cl5 0.00259 0.00036 -0.00136
Cl6 0.00033 -0.00017 -0.00032
Cl7 0.00009 -0.00001 0.00016
Cl8 0.00119 0.00053 0.00079
Cl9 -0.00018 -0.00099 -0.00013
Cl10 -0.00095 -0.00060 -0.00094
Cl11 0.00011 -0.00113 -0.00052
Cl12 -0.00005 -0.00034 -0.00032
Cl13 -0.00151 0.00015 -0.00064
Cl14 -0.00088 -0.00065 0.00114
Cl15 -0.00069 -0.00038 -0.00035
Cl16 0.00108 0.00086 -0.00033
Cl17 -0.00003 -0.00270 0.00007
Cl18 0.00120 -0.00026 0.00091
Cl19 -0.00028 -0.00111 -0.00087
Cl20 0.00086 0.00002 -0.00110
Cl21 0.00090 0.00056 0.00063
Cl22 -0.00095 -0.00048 -0.00005
Cl23 0.00019 -0.00009 0.00019
Cl24 0.00025 0.00041 -0.00040
Cl25 0.00037 0.00055 0.00085
Cl26 -0.00214 0.00068 0.00059
Cl27 -0.00148 0.00278 0.00089
Cl28 0.00011 -0.00055 -0.00014
Cl29 -0.00019 -0.00013 0.00072
Cl30 0.00029 0.00067 -0.00142
Cl31 0.00212 -0.00165 0.00065
Cl32 0.00167 -0.00048 -0.00134
Cl33 0.00082 -0.00012 -0.00056
Cl34 -0.00058 -0.00065 -0.00097
Cl35 -0.00235 0.00068 -0.00161
Cl36 0.00148 -0.00032 -0.00156
Ca1 0.00109 0.00266 0.00070
Ca2 -0.00065 0.00232 -0.00039
Ca3 0.00063 -0.00344 -0.00028
Ca4 -0.00124 -0.00111 0.00095
Rb1 -0.00044 -0.00094 -0.00016
Rb2 -0.00010 0.00000 -0.00011
Rb3 -0.00955 -0.00127 0.00072
Rb4 -0.00029 0.00090 0.00028
Rb5 -0.00037 0.00049 0.00069
Rb6 0.00067 0.00111 0.00074
Rb7 0.00001 -0.00043 -0.00068
Rb8 -0.00018 -0.00056 -0.00026
Rb9 0.00356 -0.00018 -0.00053
Rb10 -0.00035 0.00035 0.00088
Rb11 0.00010 0.00096 0.00068
Rb12 0.00006 -0.00049 0.00060
Sr1 -0.00047 0.00098 0.00129
Sr2 0.00089 0.00368 -0.00195
Sr3 -0.00006 0.00030 -0.00007
Sr4 0.00229 -0.00435 -0.00253
Cd1 -0.00037 0.00282 0.00206
Cd2 -0.00220 -0.00067 0.00025
Cd3 -0.00126 0.00050 0.00101
Cd4 0.00096 -0.00199 0.00234

Rb3 moved by -0.01500 0.00000 0.00000; energy -133003.348047
Cl1 -0.00076 0.00084 -0.00186
Cl2 -0.00232 0.00019 -0.00143
Cl3 -0.00083 0.00068 -0.00065
Cl4 0.00186 -0.00051 -0.00021
Cl5 -0.00092 0.00034 -0.00136
Cl6 0.00037 -0.00018 -0.00033
Cl7 -0.00016 0.00049 0.00111
Cl8 -0.00242 0.00046 0.00057
Cl9 0.00202 0.00223 -0.00029
Cl10 -0.00091 -0.00061 -0.00098
Cl11 -0.00005 0.00016 -0.00042
Cl12 -0.00029 0.00109 -0.00037
Cl13 0.00102 -0.00013 -0.00045
Cl14 0.00132 -0.00065 0.00122
Cl15 -0.00068 0.00003 -0.00114
Cl16 0.00095 0.00046 -0.00112
Cl17 0.00222 0.00073 0.00094
Cl18 0.00128 -0.00028 0.00099
Cl19 0.00068 -0.00044 0.00185
Cl20 -0.00317 0.00022 0.00134
Cl21 0.00097 0.00058 0.00040
Cl22 -0.00120 -0.00002 -0.00076
Cl23 0.00184 -0.00001 0.00018
Cl24 0.00033 0.00043 -0.00035
Cl25 0.00021 0.00003 0.00009
Cl26 -0.00034 0.00087 0.00067
Cl27 0.00095 -0.00067 0.00109
Cl28 0.00015 -0.00061 -0.00004
Cl29 -0.00031 -0.00140 0.00064
Cl30 0.00008 -0.00049 -0.00129
Cl31 -0.00164 -0.00153 0.00038
Cl32 -0.00190 -0.00062 -0.00150
Cl33 0.00067 -0.00054 0.00060
Cl34 -0.00071 -0.00024 -0.00029
Cl35 -0.00004 -0.00256 -0.00148
Cl36 0.00144 -0.00030 -0.00152
Ca1 0.00041 -0.00295 -0.00278
Ca2 -0.00091 -0.00267 0.00292
Ca3 -0.00001 0.00169 0.00375
Ca4 -0.00165 0.00338 -0.00247
Rb1 0.00079 -0.00101 0.00016
Rb2 -0.00135 0.00005 -0.00008
Rb3 0.01030 -0.00074 -0.00025
Rb4 -0.00081 0.00079 0.00042
Rb5 -0.00029 0.00046 0.00064
Rb6 0.00065 0.00117 0.00066
Rb7 -0.00092 -0.00049 -0.00119
Rb8 0.00120 -0.00054 -0.00036
Rb9 -0.00304 -0.00020 -0.00041
Rb10 -0.00043 0.00040 0.00102
Rb11 0.00010 0.00092 0.00062
Rb12 0.00016 -0.00043 0.00052
Sr1 -0.00057 0.00096 0.00066
Sr2 -0.00062 -0.00216 0.00243
Sr3 -0.00028 0.00034 0.00047
Sr4 0.00143 0.00108 0.00083
Cd1 -0.00039 -0.00150 -0.00156
Cd2 -0.00240 -0.00067 0.00092
Cd3 -0.00138 0.00051 0.00005
Cd4 0.00031 0.00356 -0.00124

Rb3 moved by 0.00649 0.01352 0.00000; energy -133003.347963
Cl1 -0.00096 0.00291 -0.00044
Cl2 0.00184 0.00342 0.00149
Cl3 -0.00081 0.00101 -0.00083
Cl4 0.00219 -0.00020 -0.00011
Cl5 0.00157 0.00474 -0.00394
Cl6 0.00034 -0.00018 -0.00032
Cl7 -0.00010 0.00021 -0.00014
Cl8 0.00017 0.00488 0.00243
Cl9 -0.00087 -0.00080 -0.00011
Cl10 -0.00093 -0.00091 -0.00095
Cl11 -0.00041 -0.00233 -0.00049
Cl12 -0.00068 -0.00123 -0.00040
Cl13 -0.00102 0.00016 -0.00033
Cl14 -0.00017 -0.00067 0.00087
Cl15 -0.00081 -0.00025 -0.00016
Cl16 0.00121 0.00078 -0.00111
Cl17 -0.00082 -0.00235 0.00007
Cl18 0.00128 -0.00028 0.00090
Cl19 0.00003 0.00110 -0.00004
Cl20 -0.00028 0.00223 -0.00039
Cl21 0.00092 0.00087 0.00055
Cl22 -0.00119 -0.00035 0.00036
Cl23 0.00067 -0.00009 0.00050
Cl24 0.00025 0.00037 -0.00038
Cl25 0.00043 0.00036 0.00016
Cl26 -0.00160 0.00077 0.00028
Cl27 0.00056 0.00108 0.00102
Cl28 0.00012 -0.00091 -0.00011
Cl29 0.00025 -0.00177 0.00070
Cl30 0.00080 -0.00119 -0.00134
Cl31 0.00166 0.00002 0.00054
Cl32 0.00017 0.00267 0.00055
Cl33 0.00093 -0.00016 0.00031
Cl34 -0.00082 -0.00054 -0.00139
Cl35 -0.00027 -0.00093 -0.00144
Cl36 0.00144 -0.00031 -0.00154
Ca1 0.00367 0.00132 0.00200
Ca2 0.00180 0.00157 -0.00146
Ca3 -0.00187 -0.00146 0.00283
Ca4 -0.00381 0.00060 -0.00207
Rb1 -0.00007 -0.00142 -0.00005
Rb2 -0.00044 -0.00024 -0.00011
Rb3 -0.00410 -0.02159 -0.00055
Rb4 -0.00043 0.00292 0.00021
Rb5 -0.00038 0.00095 0.00088
Rb6 0.00064 0.00154 0.00089
Rb7 -0.00027 -0.00072 -0.00080
Rb8 0.00020 -0.00134 -0.00025
Rb9 0.00169 -0.00137 -0.00050
Rb10 -0.00036 0.00247 0.00100
Rb11 0.00013 0.00138 0.00052
Rb12 0.00012 0.00003 0.00029
Sr1 -0.00050 0.00099 0.00112
Sr2 0.00283 0.00261 -0.00304
Sr3 -0.00013 0.00033 0.00002
Sr4 -0.00045 -0.00205 0.00074
Cd1 0.00183 0.00194 0.00288
Cd2 -0.00225 -0.00068 0.00052
Cd3 -0.00129 0.00050 0.00076
Cd4 -0.00162 -0.00048 -0.00059

Rb3 moved by -0.00649 -0.01352 0.00000; energy -133003.347986
Cl1 -0.00085 -0.00115 -0.00126
Cl2 -0.00070 -0.00181 -0.00027
Cl3 -0.00082 0.00032 -0.00071
Cl4 0.00176 -0.00042 -0.00103
Cl5 0.00009 -0.00377 0.00102
Cl6 0.00036 -0.00016 -0.00033
Cl7 0.00004 0.00027 0.00140
Cl8 -0.00139 -0.00357 -0.00088
Cl9 0.00269 0.00206 -0.00031
Cl10 -0.00093 -0.00030 -0.00097
Cl11 0.00047 0.00136 -0.00045
Cl12 0.00033 0.00197 -0.00029
Cl13 0.00053 -0.00014 -0.00076
Cl14 0.00062 -0.00064 0.00149
Cl15 -0.00056 -0.00010 -0.00134
Cl16 0.00082 0.00053 -0.00035
Cl17 0.00303 0.00037 0.00094
Cl18 0.00120 -0.00026 0.00100
Cl19 0.00040 -0.00267 0.00103
Cl20 -0.00194 -0.00200 0.00051
Cl21 0.00095 0.00027 0.00049
Cl22 -0.00097 -0.00015 -0.00117
Cl23 0.00136 0.00000 -0.00014
Cl24 0.00032 0.00047 -0.00037
Cl25 0.00015 0.00022 0.00079
Cl26 -0.00088 0.00078 0.00098
Cl27 -0.00109 0.00107 0.00095
Cl28 0.00014 -0.00026 -0.00007
Cl29 -0.00074 0.00023 0.00066
Cl30 -0.00044 0.00138 -0.00137
Cl31 -0.00119 -0.00335 0.00059
Cl32 -0.00040 -0.00397 -0.00357
Cl33 0.00056 -0.00051 -0.00027
Cl34 -0.00047 -0.00036 0.00014
Cl35 -0.00213 -0.00097 -0.00165
Cl36 0.00147 -0.00032 -0.00154
Ca1 -0.00214 -0.00162 -0.00405
Ca2 -0.00332 -0.00194 0.00397
Ca3 0.00250 -0.00027 0.00065
Ca4 0.00090 0.00165 0.00057
Rb1 0.00041 -0.00053 0.00005
Rb2 -0.00102 0.00030 -0.00008
Rb3 0.00496 0.01935 0.00134
Rb4 -0.00067 -0.00122 0.00049
Rb5 -0.00027 0.00001 0.00046
Rb6 0.00068 0.00074 0.00051
Rb7 -0.00064 -0.00021 -0.00108
Rb8 0.00083 0.00024 -0.00037
Rb9 -0.00118 0.00099 -0.00043
Rb10 -0.00041 -0.00174 0.00090
Rb11 0.00007 0.00050 0.00079
Rb12 0.00011 -0.00095 0.00083
Sr1 -0.00055 0.00096 0.00084
Sr2 -0.00259 -0.00108 0.00355
Sr3 -0.00021 0.00030 0.00037
Sr4 0.00415 -0.00126 -0.00246
Cd1 -0.00262 -0.00060 -0.00239
Cd2 -0.00235 -0.00066 0.00066
Cd3 -0.00135 0.00051 0.00029
Cd4 0.00291 0.00208 0.00167

Rb3 moved by 0.00461 0.00009 0.01427; energy -133003.347976
Cl1 0.00038 0.00082 -0.00038
Cl2 0.00326 0.00164 0.00430
Cl3 -0.00089 0.00064 -0.00153
Cl4 0.00185 0.00003 -0.00176
Cl5 0.00137 -0.00192 0.00163
Cl6 0.00035 -0.00015 -0.00089
Cl7 -0.00013 -0.00015 -0.00064
Cl8 0.00000 0.00214 0.00315
Cl9 0.00059 0.00012 0.00200
Cl10 -0.00094 -0.00059 -0.00150
Cl11 -0.00001 -0.00068 -0.00026
Cl12 -0.00016 0.00018 -0.00022
Cl13 -0.00066 0.00047 -0.00053
Cl14 -0.00001 -0.00105 0.00129
Cl15 -0.00052 -0.00002 -0.00176
Cl16 0.00123 0.00048 -0.00183
Cl17 0.00060 -0.00153 0.00301
Cl18 0.00122 -0.00026 0.00036
Cl19 -0.00145 -0.00127 -0.00033
Cl20 -0.00148 0.00026 0.00247
Cl21 0.00101 0.00059 -0.00012
Cl22 -0.00088 -0.00004 -0.00140
Cl23 0.00081 0.00034 0.00020
Cl24 0.00027 0.00041 -0.00094
Cl25 0.00046 0.00008 -0.00047
Cl26 -0.00148 0.00036 0.00062
Cl27 -0.00071 0.00166 0.00312
Cl28 0.00011 -0.00058 -0.00068
Cl29 -0.00021 -0.00061 0.00092
Cl30 0.00010 0.00016 -0.00130
Cl31 0.00049 -0.00199 0.00211
Cl32 -0.00001 0.00162 0.00156
Cl33 0.00065 -0.00005 -0.00169
Cl34 -0.00079 -0.00077 -0.00224
Cl35 -0.00149 -0.00046 0.00103
Cl36 0.00147 -0.00031 -0.00216
Ca1 0.00288 0.00303 -0.00039
Ca2 -0.00276 -0.00146 0.00074
Ca3 -0.00183 0.00059 0.00109
Ca4 0.00066 -0.00148 -0.00019
Rb1 0.00004 -0.00103 0.00154
Rb2 -0.00053 0.00005 0.00088
Rb3 -0.00226 -0.00247 -0.02110
Rb4 -0.00041 0.00083 -0.00101
Rb5 -0.00038 0.00067 0.00130
Rb6 0.00068 0.00125 0.00128
Rb7 -0.00027 -0.00046 0.00011
Rb8 0.00032 -0.00052 0.00168
Rb9 0.00132 -0.00020 -0.00228
Rb10 -0.00042 0.00049 -0.00042
Rb11 0.00012 0.00081 0.00124
Rb12 0.00009 -0.00064 0.00120
Sr1 -0.00041 0.00102 0.00273
Sr2 -0.00185 -0.00110 -0.00051
Sr3 -0.00029 0.00031 0.00176
Sr4 0.00007 -0.00001 -0.00138
Cd1 0.00174 0.00321 0.00080
Cd2 -0.00239 -0.00067 0.00215
Cd3 -0.00116 0.00049 0.00256
Cd4 0.00265 -0.00231 0.00107

Rb3 moved by -0.00461 -0.00009 -0.01427; energy -133003.347962
Cl1 -0.00219 0.00092 -0.00134
Cl2 -0.00186 -0.00002 -0.00285
Cl3 -0.00074 0.00069 -0.00002
Cl4 0.00210 -0.00065 0.00061
Cl5 0.00031 0.00279 -0.00444
Cl6 0.00036 -0.00020 0.00024
Cl7 0.00006 0.00063 0.00190
Cl8 -0.00122 -0.00103 -0.00173
Cl9 0.00125 0.00115 -0.00241
Cl10 -0.00091 -0.00062 -0.00042
Cl11 0.00007 -0.00029 -0.00068
Cl12 -0.00019 0.00057 -0.00047
Cl13 0.00016 -0.00045 -0.00056
Cl14 0.00045 -0.00026 0.00107
Cl15 -0.00086 -0.00032 0.00027
Cl16 0.00080 0.00084 0.00037
Cl17 0.00160 -0.00045 -0.00202
Cl18 0.00126 -0.00027 0.00155
Cl19 0.00187 -0.00028 0.00128
Cl20 -0.00081 -0.00002 -0.00226
Cl21 0.00086 0.00055 0.00115
Cl22 -0.00128 -0.00046 0.00059
Cl23 0.00123 -0.00043 0.00015
Cl24 0.00031 0.00042 0.00020
Cl25 0.00012 0.00049 0.00141
Cl26 -0.00100 0.00119 0.00064
Cl27 0.00017 0.00048 -0.00115
Cl28 0.00015 -0.00058 0.00050
Cl29 -0.00029 -0.00093 0.00044
Cl30 0.00026 0.00003 -0.00141
Cl31 -0.00001 -0.00127 -0.00101
Cl32 -0.00022 -0.00290 -0.00453
Cl33 0.00084 -0.00061 0.00173
Cl34 -0.00049 -0.00013 0.00098
Cl35 -0.00090 -0.00143 -0.00412
Cl36 0.00144 -0.00032 -0.00093
Ca1 -0.00135 -0.00329 -0.00170
Ca2 0.00122 0.00109 0.00181
Ca3 0.00246 -0.00232 0.00241
Ca4 -0.00358 0.00377 -0.00131
Rb1 0.00030 -0.00092 -0.00153
Rb2 -0.00093 0.00000 -0.00108
Rb3 0.00291 0.00040 0.02170
Rb4 -0.00068 0.00086 0.00172
Rb5 -0.00028 0.00028 0.00003
Rb6 0.00064 0.00103 0.00012
Rb7 -0.00065 -0.00047 -0.00199
Rb8 0.00071 -0.00058 -0.00232
Rb9 -0.00081 -0.00018 0.00134
Rb10 -0.00035 0.00025 0.00233
Rb11 0.00009 0.00108 0.00007
Rb12 0.00014 -0.00028 -0.00008
Sr1 -0.00064 0.00093 -0.00078
Sr2 0.00211 0.00264 0.00096
Sr3 -0.00005 0.00032 -0.00136
Sr4 0.00364 -0.00328 -0.00035
Cd1 -0.00253 -0.00191 -0.00027
Cd2 -0.00220 -0.00067 -0.00097
Cd3 -0.00148 0.00052 -0.00150
Cd4 -0.00136 0.00387 0.00001

Rb4 moved by 0.01500 0.00000 0.00000; energy -133003.348010
Cl1 -0.00091 0.00175 -0.00096
Cl2 0.00053 0.00167 0.00073
Cl3 -0.00081 0.00062 -0.00072
Cl4 0.00210 -0.00059 -0.00097
Cl5 0.00281 0.00057 -0.00126
Cl6 0.00031 -0.00018 -0.00031
Cl7 0.00007 0.00047 0.00034
Cl8 0.00081 0.00042 0.00073
Cl9 -0.00027 0.00243 -0.00045
Cl10 -0.00092 -0.00060 -0.00107
Cl11 0.00165 -0.00089 -0.00106
Cl12 -0.00064 0.00063 -0.00207
Cl13 0.00097 0.00008 -0.00043
Cl14 0.00219 -0.00060 0.00109
Cl15 -0.00071 -0.00034 -0.00119
Cl16 0.00097 0.00089 -0.00120
Cl17 0.00410 0.00180 0.00093
Cl18 0.00122 -0.00027 0.00099
Cl19 0.00023 -0.00158 0.00064
Cl20 -0.00112 -0.00055 -0.00005
Cl21 0.00094 0.00058 0.00050
Cl22 -0.00095 0.00004 0.00001
Cl23 0.00000 -0.00004 0.00020
Cl24 0.00027 0.00042 -0.00038
Cl25 0.00038 0.00010 0.00082
Cl26 -0.00191 0.00085 0.00058
Cl27 -0.00148 -0.00060 0.00104
Cl28 0.00013 -0.00057 0.00004
Cl29 -0.00027 -0.00079 -0.00019
Cl30 -0.00043 0.00040 0.00032
Cl31 -0.00124 -0.00162 0.00051
Cl32 -0.00176 -0.00061 -0.00144
Cl33 0.00068 -0.00015 0.00039
Cl34 -0.00068 -0.00071 -0.00009
Cl35 0.00265 -0.00453 -0.00147
Cl36 0.00149 -0.00032 -0.00153
Ca1 0.00064 -0.00240 0.00041
Ca2 -0.00035 -0.00336 -0.00070
Ca3 0.00143 -0.00381 0.00429
Ca4 -0.00104 0.00407 0.00095
Rb1 0.00021 -0.00098 -0.00001
Rb2 -0.00078 0.00004 -0.00012
Rb3 0.00069 -0.00100 0.00044
Rb4 -0.01516 0.00104 0.00150
Rb5 0.00042 0.00045 0.00066
Rb6 0.00006 0.00118 0.00069
Rb7 -0.00048 -0.00054 -0.00099
Rb8 0.00057 -0.00051 -0.00034
Rb9 -0.00007 -0.00036 -0.00042
Rb10 0.00287 0.00043 0.00096
Rb11 -0.00061 0.00092 0.00063
Rb12 0.00073 -0.00040 0.00053
Sr1 -0.00046 0.00101 0.00125
Sr2 0.00097 0.00295 0.00252
Sr3 -0.00007 0.00031 -0.00010
Sr4 0.00212 0.00054 -0.00254
Cd1 0.00026 0.00341 -0.00210
Cd2 -0.00239 -0.00067 0.00095
Cd3 -0.00140 0.00053 0.00003
Cd4 0.00147 -0.00104 -0.00153

Rb4 moved by -0.01500 0.00000 0.00000; energy -133003.348026
Cl1 -0.00092 -0.00001 -0.00073
Cl2 0.00059 -0.00005 0.00046
Cl3 -0.00082 0.00071 -0.00083
Cl4 0.00184 -0.00002 -0.00017
Cl5 -0.00113 0.00018 -0.00147
Cl6 0.00039 -0.00017 -0.00034
Cl7 -0.00013 0.00001 0.00093
Cl8 -0.00203 0.00063 0.00062
Cl9 0.00212 -0.00115 0.00002
Cl10 -0.00093 -0.00061 -0.00085
Cl11 -0.00145 -0.00009 0.00000
Cl12 0.00032 0.00012 0.00139
Cl13 -0.00146 -0.00006 -0.00065
Cl14 -0.00175 -0.00071 0.00127
Cl15 -0.00067 -0.00001 -0.00031
Cl16 0.00106 0.00042 -0.00025
Cl17 -0.00179 -0.00361 0.00008
Cl18 0.00126 -0.00027 0.00091
Cl19 0.00021 0.00003 0.00036
Cl20 -0.00109 0.00078 0.00016
Cl21 0.00093 0.00056 0.00054
Cl22 -0.00121 -0.00053 -0.00081
Cl23 0.00203 -0.00005 0.00016
Cl24 0.00030 0.00042 -0.00037
Cl25 0.00020 0.00047 0.00013
Cl26 -0.00058 0.00070 0.00068
Cl27 0.00095 0.00275 0.00093
Cl28 0.00013 -0.00059 -0.00022
Cl29 -0.00031 -0.00074 0.00148
Cl30 0.00077 -0.00021 -0.00303
Cl31 0.00171 -0.00158 0.00052
Cl32 0.00153 -0.00052 -0.00141
Cl33 0.00081 -0.00051 -0.00035
Cl34 -0.00061 -0.00019 -0.00116
Cl35 -0.00519 0.00286 -0.00160
Cl36 0.00142 -0.00031 -0.00155
Ca1 0.00085 0.00210 -0.00249
Ca2 -0.00121 0.00297 0.00323
Ca3 -0.00080 0.00210 -0.00082
Ca4 -0.00184 -0.00183 -0.00247
Rb1 0.00014 -0.00097 0.00002
Rb2 -0.00068 0.00001 -0.00008
Rb3 0.00016 -0.00102 0.00032
Rb4 0.01406 0.00018 -0.00062
Rb5 -0.00108 0.00051 0.00067
Rb6 0.00126 0.00110 0.00071
Rb7 -0.00043 -0.00039 -0.00089
Rb8 0.00045 -0.00058 -0.00029
Rb9 0.00058 -0.00003 -0.00052
Rb10 -0.00364 0.00032 0.00095
Rb11 0.00081 0.00096 0.00068
Rb12 -0.00051 -0.00052 0.00059
Sr1 -0.00058 0.00094 0.00070
Sr2 -0.00071 -0.00140 -0.00204
Sr3 -0.00027 0.00032 0.00050
Sr4 0.00161 -0.00383 0.00084
Cd1 -0.00105 -0.00206 0.00261
Cd2 -0.00220 -0.00067 0.00022
Cd3 -0.00125 0.00049 0.00103
Cd4 -0.00019 0.00263 0.00263

Rb4 moved by 0.00649 0.01352 0.00000; energy -133003.347933
Cl1 -0.00042 -0.00025 -0.00083
Cl2 0.00094 -0.00053 0.00058
Cl3 -0.00083 0.00033 -0.00074
Cl4 0.00184 -0.00043 -0.00138
Cl5 0.00170 0.00502 0.00084
Cl6 0.00034 -0.00022 -0.00031
Cl7 0.00013 0.00026 0.00108
Cl8 0.00019 0.00689 -0.00313
Cl9 0.00186 0.00063 -0.00024
Cl10 -0.00092 -0.00030 -0.00100
Cl11 0.00081 0.00185 -0.00069
Cl12 -0.00024 0.00239 -0.00106
Cl13 0.00057 -0.00054 -0.00175
Cl14 0.00086 -0.00109 0.00257
Cl15 -0.00078 -0.00020 -0.00129
Cl16 0.00119 0.00074 -0.00044
Cl17 0.00471 0.00447 0.00135
Cl18 0.00122 -0.00025 0.00096
Cl19 -0.00024 -0.00292 0.00068
Cl20 -0.00150 -0.00142 -0.00002
Cl21 0.00094 0.00028 0.00052
Cl22 -0.00084 -0.00010 -0.00090
Cl23 0.00061 -0.00003 -0.00016
Cl24 0.00029 0.00042 -0.00037
Cl25 0.00024 0.00027 0.00110
Cl26 -0.00154 0.00071 0.00096
Cl27 -0.00210 -0.00041 0.00100
Cl28 0.00013 -0.00027 -0.00001
Cl29 -0.00029 0.00146 0.00039
Cl30 -0.00013 0.00214 -0.00070
Cl31 -0.00032 -0.00157 0.00012
Cl32 -0.00091 -0.00063 -0.00110
Cl33 0.00082 -0.00027 -0.00005
Cl34 -0.00085 -0.00053 -0.00002
Cl35 -0.00261 0.00204 -0.00166
Cl36 0.00146 -0.00032 -0.00142
Ca1 -0.00167 -0.00033 -0.00253
Ca2 -0.00365 -0.00083 0.00288
Ca3 -0.00158 -0.00139 0.00022
Ca4 0.00157 0.00316 0.00217
Rb1 0.00019 -0.00063 -0.00013
Rb2 -0.00077 0.00060 -0.00032
Rb3 0.00059 0.00103 0.00036
Rb4 -0.00666 -0.02625 0.00152
Rb5 0.00002 0.00019 0.00067
Rb6 0.00043 0.00059 0.00066
Rb7 -0.00050 -0.00008 -0.00085
Rb8 0.00058 0.00003 -0.00012
Rb9 0.00001 0.00194 -0.00038
Rb10 0.00097 -0.00086 0.00097
Rb11 -0.00022 0.00017 0.00060
Rb12 0.00034 -0.00070 0.00055
Sr1 -0.00048 0.00097 0.00109
Sr2 0.00226 0.00221 0.00398
Sr3 -0.00014 0.00031 0.00013
Sr4 0.00430 -0.00029 -0.00377
Cd1 0.00212 0.00222 -0.00355
Cd2 -0.00237 -0.00067 0.00065
Cd3 -0.00133 0.00052 0.00021
Cd4 -0.00034 0.00042 0.00212

Rb4 moved by -0.00649 -0.01352 0.00000; energy -133003.347917
Cl1 -0.00141 0.00200 -0.00086
Cl2 0.00018 0.00215 0.00061
Cl3 -0.00080 0.00099 -0.00081
Cl4 0.00210 -0.00019 0.00025
Cl5 -0.00003 -0.00461 -0.00378
Cl6 0.00036 -0.00013 -0.00035
Cl7 -0.00020 0.00022 0.00018
Cl8 -0.00138 -0.00619 0.00477
Cl9 -0.00001 0.00062 -0.00018
Cl10 -0.00093 -0.00091 -0.00092
Cl11 -0.00073 -0.00282 -0.00026
Cl12 -0.00009 -0.00164 0.00038
Cl13 -0.00105 0.00056 0.00066
Cl14 -0.00040 -0.00019 -0.00022
Cl15 -0.00060 -0.00015 -0.00021
Cl16 0.00084 0.00057 -0.00101
Cl17 -0.00216 -0.00599 -0.00032
Cl18 0.00126 -0.00029 0.00095
Cl19 0.00068 0.00136 0.00033
Cl20 -0.00072 0.00165 0.00013
Cl21 0.00093 0.00086 0.00051
Cl22 -0.00132 -0.00040 0.00009
Cl23 0.00143 -0.00007 0.00052
Cl24 0.00028 0.00041 -0.00038
Cl25 0.00034 0.00030 -0.00016
Cl26 -0.00094 0.00084 0.00030
Cl27 0.00160 0.00255 0.00097
Cl28 0.00014 -0.00089 -0.00017
Cl29 -0.00023 -0.00301 0.00094
Cl30 0.00048 -0.00196 -0.00200
Cl31 0.00078 -0.00162 0.00092
Cl32 0.00067 -0.00050 -0.00175
Cl33 0.00068 -0.00040 0.00010
Cl34 -0.00044 -0.00037 -0.00123
Cl35 0.00014 -0.00388 -0.00143
Cl36 0.00145 -0.00030 -0.00166
Ca1 0.00318 0.00004 0.00044
Ca2 0.00212 0.00048 -0.00033
Ca3 0.00221 -0.00037 0.00327
Ca4 -0.00450 -0.00090 -0.00371
Rb1 0.00015 -0.00131 0.00013
Rb2 -0.00068 -0.00055 0.00012
Rb3 0.00026 -0.00307 0.00040
Rb4 0.00522 0.02806 -0.00087
Rb5 -0.00068 0.00076 0.00067
Rb6 0.00088 0.00169 0.00074
Rb7 -0.00042 -0.00084 -0.00102
Rb8 0.00045 -0.00113 -0.00050
Rb9 0.00049 -0.00231 -0.00056
Rb10 -0.00175 0.00161 0.00093
Rb11 0.00043 0.00171 0.00071
Rb12 -0.00011 -0.00022 0.00057
Sr1 -0.00056 0.00097 0.00086
Sr2 -0.00198 -0.00067 -0.00348
Sr3 -0.00020 0.00033 0.00027
Sr4 -0.00060 -0.00299 0.00209
Cd1 -0.00288 -0.00088 0.00402
Cd2 -0.00222 -0.00067 0.00053
Cd3 -0.00131 0.00050 0.00084
Cd4 0.00163 0.00115 -0.00104

Rb4 moved by 0.00461 0.00009 0.01427; energy -133003.348028
Cl1 -0.00087 0.00107 -0.00051
Cl2 0.00051 0.00138 0.00087
Cl3 -0.00080 0.00067 -0.00129
Cl4 0.00185 -0.00068 -0.00164
Cl5 0.00146 0.00289 0.00154
Cl6 0.00034 -0.00018 -0.00084
Cl7 -0.00009 0.00057 -0.00048
Cl8 -0.00029 -0.00417 0.00500
Cl9 0.00044 0.00121 0.00185
Cl10 -0.00101 -0.00060 -0.00162
Cl11 0.00007 0.00000 0.00115
Cl12 -0.00195 0.00053 -0.00170
Cl13 0.00043 -0.00124 -0.00121
Cl14 0.00107 0.00085 0.00084
Cl15 -0.00073 -0.00046 -0.00186
Cl16 0.00085 0.00092 -0.00174
Cl17 0.00204 0.00005 0.00341
Cl18 0.00127 -0.00032 0.00037
Cl19 0.00023 -0.00117 0.00082
Cl20 -0.00108 0.00010 0.00015
Cl21 0.00094 0.00058 0.00004
Cl22 -0.00089 -0.00047 -0.00122
Cl23 0.00071 -0.00046 0.00026
Cl24 0.00027 0.00044 -0.00092
Cl25 0.00047 0.00049 -0.00041
Cl26 -0.00150 0.00114 0.00061
Cl27 -0.00057 0.00063 0.00294
Cl28 0.00019 -0.00060 -0.00069
Cl29 -0.00109 -0.00055 0.00108
Cl30 0.00158 -0.00048 -0.00172
Cl31 -0.00021 -0.00192 0.00096
Cl32 -0.00062 -0.00017 -0.00099
Cl33 0.00086 -0.00049 -0.00100
Cl34 -0.00044 -0.00031 -0.00171
Cl35 -0.00044 -0.00148 0.00111
Cl36 0.00145 -0.00024 -0.00215
Ca1 0.00261 -0.00287 -0.00041
Ca2 -0.00270 0.00118 0.00049
Ca3 0.00254 -0.00408 0.00172
Ca4 0.00051 0.00402 -0.00041
Rb1 0.00016 -0.00109 0.00049
Rb2 -0.00073 -0.00025 0.00047
Rb3 0.00044 -0.00112 -0.00095
Rb4 -0.00401 0.00176 -0.01289
Rb5 -0.00013 0.00045 0.00152
Rb6 0.00048 0.00125 0.00231
Rb7 -0.00047 -0.00037 -0.00035
Rb8 0.00051 -0.00041 0.00010
Rb9 0.00023 -0.00021 -0.00137
Rb10 0.00059 0.00039 -0.00071
Rb11 -0.00010 0.00096 0.00259
Rb12 0.00031 -0.00039 0.00140
Sr1 -0.00043 0.00105 0.00260
Sr2 0.00206 0.00383 0.00100
Sr3 -0.00026 0.00032 0.00161
Sr4 -0.00008 -0.00297 -0.00097
Cd1 -0.00201 -0.00085 -0.00110
Cd2 -0.00229 -0.00068 0.00211
Cd3 -0.00138 0.00048 0.00194
Cd4 -0.00031 0.00202 -0.00047

Rb4 moved by -0.00461 -0.00009 -0.01427; energy -133003.348022
Cl1 -0.00095 0.00067 -0.00119
Cl2 0.00060 0.00024 0.00032
Cl3 -0.00083 0.00066 -0.00026
Cl4 0.00209 0.00007 0.00050
Cl5 0.00021 -0.00229 -0.00433
Cl6 0.00036 -0.00017 0.00019
Cl7 0.00003 -0.00009 0.00175
Cl8 -0.00094 0.00498 -0.00353
Cl9 0.00141 0.00006 -0.00226
Cl10 -0.00084 -0.00062 -0.00030
Cl11 0.00003 -0.00098 -0.00213
Cl12 0.00162 0.00021 0.00105
Cl13 -0.00091 0.00124 0.00013
Cl14 -0.00064 -0.00214 0.00149
Cl15 -0.00064 0.00011 0.00037
Cl16 0.00119 0.00039 0.00029
Cl17 0.00017 -0.00202 -0.00242
Cl18 0.00122 -0.00022 0.00153
Cl19 0.00021 -0.00039 0.00018
Cl20 -0.00114 0.00013 -0.00004
Cl21 0.00093 0.00056 0.00099
Cl22 -0.00127 -0.00003 0.00041
Cl23 0.00133 0.00037 0.00010
Cl24 0.00030 0.00039 0.00017
Cl25 0.00010 0.00009 0.00136
Cl26 -0.00099 0.00041 0.00066
Cl27 0.00004 0.00150 -0.00097
Cl28 0.00007 -0.00056 0.00052
Cl29 0.00050 -0.00099 0.00018
Cl30 -0.00122 0.00066 -0.00097
Cl31 0.00067 -0.00127 0.00008
Cl32 0.00039 -0.00096 -0.00186
Cl33 0.00063 -0.00017 0.00104
Cl34 -0.00085 -0.00059 0.00045
Cl35 -0.00195 -0.00044 -0.00420
Cl36 0.00146 -0.00039 -0.00094
Ca1 -0.00109 0.00254 -0.00168
Ca2 0.00117 -0.00154 0.00207
Ca3 -0.00193 0.00238 0.00178
Ca4 -0.00343 -0.00179 -0.00110
Rb1 0.00018 -0.00086 -0.00049
Rb2 -0.00072 0.00030 -0.00066
Rb3 0.00041 -0.00092 0.00170
Rb4 0.00295 0.00029 0.01366
Rb5 -0.00053 0.00051 -0.00018
Rb6 0.00083 0.00103 -0.00090
Rb7 -0.00045 -0.00056 -0.00153
Rb8 0.00051 -0.00069 -0.00072
Rb9 0.00028 -0.00018 0.00043
Rb10 -0.00137 0.00035 0.00262
Rb11 0.00031 0.00092 -0.00130
Rb12 -0.00009 -0.00053 -0.00028
Sr1 -0.00062 0.00090 -0.00065
Sr2 -0.00178 -0.00226 -0.00054
Sr3 -0.00008 0.00031 -0.00121
Sr4 0.00379 -0.00031 -0.00075
Cd1 0.00124 0.00218 0.00165
Cd2 -0.00231 -0.00066 -0.00093
Cd3 -0.00126 0.00054 -0.00089
Cd4 0.00159 -0.00043 0.00153

Rb5 moved by 0.01500 0.00000 0.00000; energy -133003.348008
Cl1 -0.00090 0.00015 -0.00099
Cl2 0.00057 0.00079 0.00058
Cl3 -0.00082 0.00145 -0.00099
Cl4 0.00082 0.00132 -0.00061
Cl5 0.00002 0.00038 -0.00139
Cl6 0.00206 -0.00001 -0.00031
Cl7 0.00001 0.00044 0.00097
Cl8 -0.00065 0.00051 0.00070
Cl9 0.00102 0.00039 0.00016
Cl10 0.00094 -0.00101 -0.00169
Cl11 -0.00013 -0.00035 0.00063
Cl12 -0.00019 0.00038 -0.00021
Cl13 -0.00022 0.00000 -0.00054
Cl14 -0.00147 -0.00064 0.00121
Cl15 -0.00079 -0.00047 -0.00021
Cl16 0.00332 0.00235 -0.00041
Cl17 0.00102 -0.00073 0.00093
Cl18 0.00323 -0.00027 0.00088
Cl19 0.00022 0.00008 0.00065
Cl20 -0.00111 0.00011 0.00010
Cl21 0.00095 -0.00010 0.00070
Cl22 -0.00217 -0.00181 -0.00042
Cl23 0.00292 -0.00001 0.00012
Cl24 -0.00044 0.00042 -0.00034
Cl25 0.00041 0.00010 0.00016
Cl26 -0.00124 0.00077 0.00065
Cl27 -0.00014 0.00134 0.00064
Cl28 -0.00058 -0.00009 -0.00161
Cl29 0.00027 -0.00064 0.00006
Cl30 0.00020 0.00009 -0.00146
Cl31 0.00026 -0.00160 0.00053
Cl32 0.00164 -0.00054 -0.00137
Cl33 0.00074 -0.00012 -0.00029
Cl34 0.00350 -0.00428 -0.00062
Cl35 -0.00129 -0.00117 -0.00204
Cl36 -0.00037 -0.00031 -0.00153
Ca1 0.00084 -0.00014 -0.00134
Ca2 -0.00055 0.00228 -0.00022
Ca3 0.00120 0.00172 0.00418
Ca4 -0.00136 -0.00157 0.00083
Rb1 0.00026 -0.00095 -0.00001
Rb2 -0.00037 0.00001 -0.00005
Rb3 0.00038 -0.00106 0.00034
Rb4 0.00020 0.00087 0.00032
Rb5 -0.01564 0.00184 0.00209
Rb6 0.00007 0.00114 0.00055
Rb7 -0.00052 -0.00050 -0.00094
Rb8 0.00006 -0.00069 -0.00027
Rb9 0.00031 -0.00020 -0.00049
Rb10 -0.00120 0.00040 0.00093
Rb11 0.00335 0.00101 0.00070
Rb12 0.00065 -0.00045 0.00065
Sr1 -0.00018 -0.00185 -0.00073
Sr2 0.00007 0.00078 -0.00024
Sr3 0.00023 0.00280 0.00185
Sr4 0.00192 -0.00163 -0.00061
Cd1 0.00048 -0.00173 -0.00209
Cd2 -0.00166 0.00198 -0.00181
Cd3 -0.00067 -0.00182 0.00282
Cd4 0.00053 0.00081 0.00090

Rb5 moved by -0.01500 0.00000 0.00000; energy -133003.348018
Cl1 -0.00093 0.00160 -0.00070
Cl2 0.00055 0.00082 0.00061
Cl3 -0.00081 -0.00012 -0.00056
Cl4 0.00312 -0.00192 -0.00053
Cl5 0.00166 0.00034 -0.00135
Cl6 -0.00136 -0.00032 -0.00034
Cl7 -0.00007 0.00004 0.00030
Cl8 -0.00058 0.00051 0.00067
Cl9 0.00082 0.00088 -0.00058
Cl10 -0.00266 -0.00020 -0.00036
Cl11 0.00013 -0.00063 -0.00153
Cl12 -0.00016 0.00037 -0.00048
Cl13 -0.00027 0.00002 -0.00055
Cl14 0.00192 -0.00067 0.00115
Cl15 -0.00058 0.00012 -0.00128
Cl16 -0.00120 -0.00090 -0.00104
Cl17 0.00118 -0.00124 0.00007
Cl18 -0.00075 -0.00027 0.00102
Cl19 0.00022 -0.00164 0.00036
Cl20 -0.00110 0.00012 0.00001
Cl21 0.00092 0.00124 0.00033
Cl22 0.00001 0.00133 -0.00038
Cl23 -0.00089 -0.00007 0.00024
Cl24 0.00102 0.00042 -0.00040
Cl25 0.00016 0.00047 0.00078
Cl26 -0.00124 0.00078 0.00062
Cl27 -0.00038 0.00080 0.00133
Cl28 0.00080 -0.00106 0.00142
Cl29 -0.00069 -0.00090 0.00137
Cl30 0.00016 0.00009 -0.00126
Cl31 0.00021 -0.00160 0.00051
Cl32 -0.00187 -0.00058 -0.00148
Cl33 0.00075 -0.00054 0.00034
Cl34 -0.00495 0.00362 -0.00064
Cl35 -0.00112 -0.00072 -0.00106
Cl36 0.00329 -0.00033 -0.00156
Ca1 0.00067 -0.00015 -0.00075
Ca2 -0.00097 -0.00266 0.00278
Ca3 -0.00057 -0.00344 -0.00069
Ca4 -0.00157 0.00382 -0.00233
Rb1 0.00009 -0.00100 0.00001
Rb2 -0.00108 0.00005 -0.00015
Rb3 0.00047 -0.00098 0.00042
Rb4 -0.00130 0.00082 0.00039
Rb5 0.01494 -0.00132 -0.00073
Rb6 0.00125 0.00114 0.00086
Rb7 -0.00040 -0.00043 -0.00094
Rb8 0.00096 -0.00042 -0.00035
Rb9 0.00020 -0.00018 -0.00044
Rb10 0.00042 0.00034 0.00097
Rb11 -0.00314 0.00088 0.00060
Rb12 -0.00042 -0.00046 0.00047
Sr1 -0.00089 0.00378 0.00267
Sr2 0.00019 0.00076 0.00071
Sr3 -0.00055 -0.00218 -0.00146
Sr4 0.00178 -0.00166 -0.00110
Cd1 -0.00126 0.00308 0.00261
Cd2 -0.00294 -0.00330 0.00298
Cd3 -0.00197 0.00285 -0.00177
Cd4 0.00075 0.00077 0.00019

Rb5 moved by 0.00649 0.01352 0.00000; energy -133003.347976
Cl1 -0.00134 -0.00076 -0.00100
Cl2 0.00055 0.00051 0.00061
Cl3 -0.00042 -0.00057 -0.00076
Cl4 0.00275 -0.00037 -0.00062
Cl5 0.00049 0.00030 -0.00106
Cl6 0.00115 0.00346 0.00101
Cl7 0.00010 0.00024 0.00031
Cl8 -0.00062 0.00049 0.00071
Cl9 0.00080 0.00054 0.00053
Cl10 0.00000 0.00158 -0.00119
Cl11 -0.00018 0.00175 0.00000
Cl12 -0.00019 0.00061 -0.00026
Cl13 -0.00022 0.00000 -0.00045
Cl14 -0.00049 -0.00062 0.00085
Cl15 -0.00087 -0.00023 -0.00032
Cl16 0.00348 0.00439 -0.00013
Cl17 0.00122 -0.00085 0.00045
Cl18 0.00221 -0.00061 0.00233
Cl19 0.00067 -0.00205 0.00045
Cl20 -0.00110 -0.00012 0.00006
Cl21 0.00057 -0.00126 0.00077
Cl22 -0.00274 -0.00167 -0.00039
Cl23 0.00183 0.00289 -0.00114
Cl24 -0.00001 0.00045 -0.00071
Cl25 0.00020 0.00024 -0.00025
Cl26 -0.00126 0.00073 0.00068
Cl27 -0.00004 0.00118 0.00142
Cl28 -0.00027 0.00167 -0.00075
Cl29 0.00007 0.00143 0.00040
Cl30 0.00019 0.00039 -0.00139
Cl31 0.00023 -0.00155 0.00046
Cl32 0.00090 -0.00111 -0.00288
Cl33 0.00090 -0.00025 0.00020
Cl34 -0.00228 0.00252 -0.00077
Cl35 -0.00138 -0.00100 -0.00212
Cl36 0.00058 -0.00038 -0.00120
Ca1 0.00081 -0.00011 -0.00123
Ca2 0.00175 0.00137 -0.00130
Ca3 0.00269 0.00058 0.00540
Ca4 -0.00389 0.00078 -0.00204
Rb1 0.00022 -0.00046 0.00014
Rb2 -0.00055 0.00200 -0.00011
Rb3 0.00042 -0.00057 0.00054
Rb4 -0.00025 0.00059 0.00031
Rb5 -0.00566 -0.02002 0.00035
Rb6 0.00039 0.00050 0.00061
Rb7 -0.00053 0.00001 -0.00114
Rb8 0.00022 0.00169 -0.00021
Rb9 0.00028 0.00027 -0.00066
Rb10 -0.00072 -0.00042 0.00080
Rb11 0.00144 -0.00019 0.00071
Rb12 0.00035 -0.00071 0.00060
Sr1 -0.00302 0.00043 0.00250
Sr2 0.00013 0.00076 0.00003
Sr3 0.00264 0.00206 0.00311
Sr4 0.00187 -0.00165 -0.00078
Cd1 -0.00178 -0.00010 0.00160
Cd2 -0.00022 0.00058 -0.00304
Cd3 -0.00270 -0.00019 -0.00068
Cd4 0.00059 0.00079 0.00064

Rb5 moved by -0.00649 -0.01352 0.00000; energy -133003.347968
Cl1 -0.00049 0.00251 -0.00070
Cl2 0.00057 0.00111 0.00058
Cl3 -0.00121 0.00190 -0.00079
Cl4 0.00120 -0.00025 -0.00053
Cl5 0.00119 0.00042 -0.00167
Cl6 -0.00044 -0.00408 -0.00183
Cl7 -0.00016 0.00024 0.00096
Cl8 -0.00060 0.00053 0.00067
Cl9 0.00104 0.00073 -0.00095
Cl10 -0.00184 -0.00278 -0.00075
Cl11 0.00023 -0.00274 -0.00092
Cl12 -0.00016 0.00013 -0.00043
Cl13 -0.00027 0.00002 -0.00064
Cl14 0.00092 -0.00068 0.00151
Cl15 -0.00051 -0.00012 -0.00118
Cl16 -0.00117 -0.00273 -0.00132
Cl17 0.00098 -0.00113 0.00056
Cl18 0.00028 0.00009 -0.00043
Cl19 -0.00023 0.00050 0.00055
Cl20 -0.00111 0.00035 0.00005
Cl21 0.00130 0.00240 0.00026
Cl22 0.00060 0.00119 -0.00042
Cl23 0.00021 -0.00320 0.00165
Cl24 0.00059 0.00039 -0.00004
Cl25 0.00037 0.00033 0.00119
Cl26 -0.00123 0.00082 0.00059
Cl27 -0.00049 0.00095 0.00055
Cl28 0.00052 -0.00284 0.00056
Cl29 -0.00056 -0.00296 0.00097
Cl30 0.00017 -0.00020 -0.00132
Cl31 0.00024 -0.00164 0.00058
Cl32 -0.00112 0.00000 0.00003
Cl33 0.00059 -0.00042 -0.00016
Cl34 0.00092 -0.00338 -0.00049
Cl35 -0.00102 -0.00089 -0.00098
Cl36 0.00232 -0.00025 -0.00188
Ca1 0.00071 -0.00018 -0.00086
Ca2 -0.00330 -0.00174 0.00388
Ca3 -0.00204 -0.00232 -0.00187
Ca4 0.00099 0.00149 0.00053
Rb1 0.00012 -0.00149 -0.00013
Rb2 -0.00090 -0.00196 -0.00009
Rb3 0.00043 -0.00146 0.00022
Rb4 -0.00085 0.00111 0.00039
Rb5 0.00473 0.02105 0.00100
Rb6 0.00092 0.00178 0.00080
Rb7 -0.00039 -0.00094 -0.00074
Rb8 0.00079 -0.00277 -0.00041
Rb9 0.00023 -0.00064 -0.00028
Rb10 -0.00006 0.00117 0.00110
Rb11 -0.00123 0.00207 0.00060
Rb12 -0.00012 -0.00021 0.00052
Sr1 0.00198 0.00153 -0.00054
Sr2 0.00014 0.00077 0.00044
Sr3 -0.00300 -0.00143 -0.00275
Sr4 0.00184 -0.00163 -0.00093
Cd1 0.00100 0.00142 -0.00110
Cd2 -0.00435 -0.00192 0.00418
Cd3 0.00006 0.00119 0.00175
Cd4 0.00069 0.00079 0.00045

Rb5 moved by 0.00461 0.00009 0.01427; energy -133003.348043
Cl1 -0.00089 0.00075 -0.00066
Cl2 0.00053 0.00085 0.00007
Cl3 -0.00082 0.00073 -0.00053
Cl4 0.00156 0.00019 0.00139
Cl5 0.00055 0.00075 -0.00134
Cl6 0.00081 0.00141 0.00197
Cl7 0.00011 0.00011 -0.00016
Cl8 -0.00062 0.00053 0.00017
Cl9 0.00112 0.00085 -0.00108
Cl10 -0.00099 -0.00005 0.00071
Cl11 0.00099 -0.00094 0.00013
Cl12 -0.00011 0.00033 -0.00095
Cl13 -0.00026 0.00005 -0.00116
Cl14 -0.00044 -0.00105 0.00166
Cl15 -0.00046 -0.00004 -0.00177
Cl16 0.00169 0.00118 0.00230
Cl17 0.00129 -0.00115 -0.00045
Cl18 0.00157 0.00121 0.00029
Cl19 0.00022 -0.00026 0.00088
Cl20 -0.00111 0.00013 -0.00046
Cl21 0.00099 0.00030 0.00079
Cl22 -0.00136 -0.00068 0.00146
Cl23 0.00159 -0.00157 0.00255
Cl24 0.00009 0.00008 -0.00049
Cl25 0.00016 -0.00001 -0.00055
Cl26 -0.00125 0.00079 0.00011
Cl27 -0.00039 0.00145 -0.00011
Cl28 -0.00146 0.00023 -0.00071
Cl29 -0.00064 -0.00081 0.00123
Cl30 0.00012 0.00007 -0.00201
Cl31 0.00018 -0.00168 -0.00016
Cl32 0.00082 -0.00216 -0.00198
Cl33 0.00059 -0.00009 -0.00122
Cl34 0.00069 -0.00170 0.00225
Cl35 -0.00136 -0.00126 -0.00267
Cl36 0.00102 0.00006 -0.00114
Ca1 0.00070 -0.00017 0.00031
Ca2 -0.00250 -0.00129 0.00081
Ca3 0.00249 0.00239 0.00219
Ca4 0.00042 -0.00178 -0.00037
Rb1 0.00018 -0.00092 0.00043
Rb2 -0.00064 -0.00002 -0.00139
Rb3 0.00044 -0.00081 0.00100
Rb4 -0.00032 0.00086 0.00119
Rb5 -0.00374 -0.00003 -0.01130
Rb6 0.00046 0.00125 0.00236
Rb7 -0.00043 -0.00075 -0.00034
Rb8 0.00040 -0.00058 -0.00130
Rb9 0.00023 -0.00032 0.00000
Rb10 -0.00066 0.00031 0.00306
Rb11 0.00103 0.00101 -0.00109
Rb12 0.00029 -0.00043 0.00145
Sr1 -0.00226 0.00233 0.00067
Sr2 0.00005 0.00073 0.00167
Sr3 0.00177 0.00288 0.00075
Sr4 0.00200 -0.00158 0.00073
Cd1 -0.00182 0.00193 -0.00130
Cd2 -0.00384 -0.00228 -0.00059
Cd3 0.00051 -0.00215 0.00054
Cd4 0.00070 0.00080 0.00217

Rb5 moved by -0.00461 -0.00009 -0.01427; energy -133003.348027
Cl1 -0.00094 0.00099 -0.00103
Cl2 0.00059 0.00076 0.00112
Cl3 -0.00080 0.00059 -0.00102
Cl4 0.00239 -0.00081 -0.00253
Cl5 0.00112 -0.00002 -0.00139
Cl6 -0.00011 -0.00186 -0.00267
Cl7 -0.00018 0.00038 0.00142
Cl8 -0.00060 0.00049 0.00121
Cl9 0.00072 0.00041 0.00067
Cl10 -0.00082 -0.00116 -0.00268
Cl11 -0.00095 -0.00004 -0.00103
Cl12 -0.00024 0.00042 0.00027
Cl13 -0.00023 -0.00004 0.00008
Cl14 0.00087 -0.00026 0.00070
Cl15 -0.00092 -0.00031 0.00028
Cl16 0.00034 0.00014 -0.00376
Cl17 0.00092 -0.00082 0.00146
Cl18 0.00090 -0.00174 0.00158
Cl19 0.00023 -0.00130 0.00013
Cl20 -0.00110 0.00010 0.00057
Cl21 0.00088 0.00084 0.00023
Cl22 -0.00081 0.00018 -0.00227
Cl23 0.00045 0.00136 -0.00213
Cl24 0.00049 0.00076 -0.00026
Cl25 0.00041 0.00059 0.00150
Cl26 -0.00123 0.00076 0.00115
Cl27 -0.00014 0.00069 0.00208
Cl28 0.00169 -0.00140 0.00048
Cl29 0.00026 -0.00073 0.00025
Cl30 0.00024 0.00011 -0.00070
Cl31 0.00029 -0.00152 0.00119
Cl32 -0.00104 0.00104 -0.00085
Cl33 0.00091 -0.00058 0.00127
Cl34 -0.00197 0.00080 -0.00350
Cl35 -0.00105 -0.00064 -0.00043
Cl36 0.00190 -0.00069 -0.00195
Ca1 0.00082 -0.00013 -0.00240
Ca2 0.00097 0.00092 0.00172
Ca3 -0.00183 -0.00409 0.00129
Ca4 -0.00332 0.00401 -0.00114
Rb1 0.00016 -0.00103 -0.00042
Rb2 -0.00081 0.00007 0.00119
Rb3 0.00042 -0.00122 -0.00024
Rb4 -0.00078 0.00084 -0.00049
Rb5 0.00296 0.00123 0.01252
Rb6 0.00085 0.00103 -0.00097
Rb7 -0.00048 -0.00018 -0.00153
Rb8 0.00062 -0.00053 0.00067
Rb9 0.00028 -0.00005 -0.00094
Rb10 -0.00012 0.00043 -0.00113
Rb11 -0.00082 0.00088 0.00240
Rb12 -0.00007 -0.00049 -0.00033
Sr1 0.00121 -0.00038 0.00130
Sr2 0.00021 0.00080 -0.00121
Sr3 -0.00212 -0.00228 -0.00035
Sr4 0.00171 -0.00170 -0.00244
Cd1 0.00103 -0.00060 0.00180
Cd2 -0.00074 0.00094 0.00179
Cd3 -0.00317 0.00319 0.00053
Cd4 0.00058 0.00078 -0.00108

Rb6 moved by 0.01500 0.00000 0.00000; energy -133003.348037
Cl1 -0.00092 0.00090 -0.00087
Cl2 0.00056 0.00147 0.00064
Cl3 -0.00083 0.00122 -0.00077
Cl4 0.00189 -0.00011 -0.00100
Cl5 0.00085 0.00037 -0.00137
Cl6 0.00128 -0.00024 -0.00018
Cl7 0.00079 0.00103 0.00063
Cl8 0.00058 0.00048 0.00068
Cl9 0.00084 0.00089 0.00025
Cl10 -0.00069 -0.00111 -0.00200
Cl11 0.00003 -0.00049 -0.00037
Cl12 0.00119 0.00037 -0.00059
Cl13 0.00178 -0.00023 -0.00030
Cl14 0.00023 -0.00065 0.00117
Cl15 -0.00107 -0.00149 -0.00130
Cl16 0.00110 0.00040 -0.00103
Cl17 0.00117 -0.00118 0.00095
Cl18 0.00319 -0.00086 0.00041
Cl19 0.00022 -0.00078 0.00051
Cl20 -0.00111 -0.00091 0.00005
Cl21 0.00099 -0.00026 0.00044
Cl22 -0.00117 -0.00040 0.00002
Cl23 0.00102 -0.00004 0.00019
Cl24 -0.00087 0.00047 -0.00041
Cl25 0.00332 0.00352 0.00054
Cl26 -0.00240 0.00085 0.00062
Cl27 -0.00036 0.00088 0.00052
Cl28 -0.00093 0.00005 0.00155
Cl29 -0.00025 -0.00078 0.00055
Cl30 0.00193 0.00083 -0.00054
Cl31 -0.00112 -0.00154 0.00045
Cl32 -0.00013 -0.00056 -0.00144
Cl33 -0.00033 0.00116 0.00025
Cl34 -0.00062 -0.00025 -0.00032
Cl35 -0.00116 -0.00067 -0.00206
Cl36 0.00014 -0.00031 -0.00165
Ca1 0.00129 -0.00265 -0.00274
Ca2 -0.00086 -0.00020 0.00094
Ca3 0.00040 -0.00088 0.00218
Ca4 -0.00156 0.00112 -0.00040
Rb1 0.00016 -0.00059 -0.00002
Rb2 -0.00072 0.00007 -0.00009
Rb3 0.00044 -0.00104 0.00040
Rb4 -0.00115 0.00089 0.00036
Rb5 -0.00092 0.00047 0.00065
Rb6 -0.01275 -0.00316 0.00019
Rb7 -0.00050 -0.00081 -0.00097
Rb8 0.00051 -0.00057 -0.00032
Rb9 0.00026 -0.00024 -0.00044
Rb10 0.00017 0.00041 0.00095
Rb11 0.00073 0.00093 0.00065
Rb12 0.00341 -0.00052 0.00056
Sr1 0.00013 -0.00147 0.00306
Sr2 0.00091 0.00415 -0.00262
Sr3 0.00096 0.00229 -0.00175
Sr4 0.00279 0.00099 0.00129
Cd1 -0.00031 0.00067 -0.00008
Cd2 -0.00267 0.00190 0.00287
Cd3 -0.00100 -0.00171 -0.00107
Cd4 0.00116 -0.00208 0.00217

Rb6 moved by -0.01500 0.00000 0.00000; energy -133003.348017
Cl1 -0.00091 0.00084 -0.00082
Cl2 0.00055 0.00015 0.00055
Cl3 -0.00080 0.00011 -0.00078
Cl4 0.00205 -0.00051 -0.00014
Cl5 0.00082 0.00036 -0.00136
Cl6 -0.00058 -0.00011 -0.00047
Cl7 -0.00082 -0.00059 0.00063
Cl8 -0.00180 0.00054 0.00069
Cl9 0.00100 0.00038 -0.00067
Cl10 -0.00111 -0.00010 0.00012
Cl11 0.00003 -0.00048 -0.00057
Cl12 -0.00142 0.00036 -0.00020
Cl13 -0.00226 0.00024 -0.00078
Cl14 0.00021 -0.00065 0.00119
Cl15 -0.00023 0.00117 -0.00020
Cl16 0.00093 0.00091 -0.00042
Cl17 0.00104 -0.00080 0.00005
Cl18 -0.00070 0.00030 0.00147
Cl19 0.00022 -0.00078 0.00050
Cl20 -0.00111 0.00114 0.00006
Cl21 0.00088 0.00140 0.00059
Cl22 -0.00099 -0.00009 -0.00083
Cl23 0.00102 -0.00005 0.00017
Cl24 0.00144 0.00038 -0.00034
Cl25 -0.00282 -0.00312 0.00040
Cl26 -0.00008 0.00071 0.00065
Cl27 -0.00017 0.00125 0.00145
Cl28 0.00117 -0.00122 -0.00173
Cl29 -0.00025 -0.00076 0.00081
Cl30 -0.00171 -0.00065 -0.00231
Cl31 0.00159 -0.00165 0.00059
Cl32 -0.00010 -0.00056 -0.00142
Cl33 0.00182 -0.00184 -0.00021
Cl34 -0.00067 -0.00064 -0.00094
Cl35 -0.00124 -0.00122 -0.00103
Cl36 0.00277 -0.00032 -0.00144
Ca1 0.00022 0.00234 0.00064
Ca2 -0.00067 -0.00016 0.00161
Ca3 0.00023 -0.00086 0.00130
Ca4 -0.00134 0.00114 -0.00110
Rb1 0.00019 -0.00135 0.00002
Rb2 -0.00074 -0.00002 -0.00011
Rb3 0.00041 -0.00099 0.00036
Rb4 0.00005 0.00081 0.00034
Rb5 0.00026 0.00049 0.00068
Rb6 0.01407 0.00570 0.00144
Rb7 -0.00042 -0.00012 -0.00091
Rb8 0.00052 -0.00054 -0.00031
Rb9 0.00025 -0.00014 -0.00050
Rb10 -0.00094 0.00033 0.00096
Rb11 -0.00053 0.00095 0.00066
Rb12 -0.00319 -0.00040 0.00055
Sr1 -0.00119 0.00340 -0.00110
Sr2 -0.00066 -0.00259 0.00306
Sr3 -0.00129 -0.00167 0.00215
Sr4 0.00092 -0.00428 -0.00301
Cd1 -0.00047 0.00066 0.00060
Cd2 -0.00195 -0.00323 -0.00168
Cd3 -0.00162 0.00273 0.00214
Cd4 0.00014 0.00367 -0.00109

Rb6 moved by 0.00649 0.01352 0.00000; energy -133003.347966
Cl1 -0.00090 0.00063 -0.00087
Cl2 0.00100 -0.00046 0.00059
Cl3 -0.00044 -0.00053 -0.00073
Cl4 0.00206 -0.00022 -0.00041
Cl5 0.00084 0.00035 -0.00150
Cl6 0.00071 -0.00079 0.00097
Cl7 0.00098 0.00043 0.00051
Cl8 -0.00004 -0.00009 -0.00064
Cl9 0.00104 0.00070 -0.00039
Cl10 -0.00086 0.00130 -0.00133
Cl11 0.00004 -0.00017 -0.00047
Cl12 0.00032 0.00252 -0.00046
Cl13 0.00127 0.00278 -0.00152
Cl14 0.00025 -0.00065 0.00118
Cl15 -0.00196 -0.00078 -0.00131
Cl16 0.00086 0.00056 -0.00131
Cl17 0.00100 -0.00101 0.00120
Cl18 0.00196 0.00393 0.00391
Cl19 0.00023 -0.00109 0.00049
Cl20 -0.00145 -0.00156 -0.00004
Cl21 0.00058 -0.00139 0.00050
Cl22 -0.00125 -0.00033 0.00017
Cl23 0.00102 -0.00002 0.00027
Cl24 -0.00016 0.00040 -0.00014
Cl25 0.00442 0.00700 0.00050
Cl26 -0.00174 0.00061 0.00042
Cl27 -0.00045 0.00095 0.00034
Cl28 -0.00033 0.00157 0.00072
Cl29 -0.00025 -0.00052 0.00060
Cl30 0.00091 0.00275 -0.00118
Cl31 -0.00061 -0.00143 0.00072
Cl32 -0.00015 -0.00057 -0.00148
Cl33 0.00153 -0.00029 0.00010
Cl34 -0.00046 -0.00035 -0.00105
Cl35 -0.00099 -0.00074 -0.00129
Cl36 0.00071 -0.00035 -0.00188
Ca1 -0.00077 -0.00043 0.00073
Ca2 -0.00083 -0.00019 0.00117
Ca3 0.00035 -0.00088 0.00197
Ca4 -0.00149 0.00115 -0.00054
Rb1 0.00029 0.00111 -0.00015
Rb2 -0.00072 0.00046 -0.00016
Rb3 0.00041 -0.00062 0.00049
Rb4 -0.00077 0.00030 0.00045
Rb5 -0.00058 -0.00016 0.00077
Rb6 -0.00896 -0.02097 -0.00005
Rb7 -0.00087 0.00164 -0.00089
Rb8 0.00049 -0.00015 -0.00011
Rb9 0.00026 0.00027 -0.00070
Rb10 -0.00019 0.00014 0.00101
Rb11 0.00038 0.00068 0.00067
Rb12 0.00165 -0.00163 0.00049
Sr1 -0.00228 0.00071 -0.00114
Sr2 0.00326 0.00268 -0.00368
Sr3 0.00212 0.00177 -0.00313
Sr4 0.00424 0.00021 0.00275
Cd1 -0.00036 0.00066 0.00020
Cd2 -0.00040 0.00095 0.00382
Cd3 -0.00331 -0.00028 0.00129
Cd4 -0.00159 -0.00058 -0.00045

Rb6 moved by -0.00649 -0.01352 0.00000; energy -133003.347925
Cl1 -0.00092 0.00111 -0.00083
Cl2 0.00011 0.00208 0.00060
Cl3 -0.00119 0.00186 -0.00082
Cl4 0.00188 -0.00040 -0.00073
Cl5 0.00083 0.00037 -0.00123
Cl6 -0.00001 0.00044 -0.00164
Cl7 -0.00102 -0.00003 0.00075
Cl8 -0.00119 0.00110 0.00202
Cl9 0.00081 0.00056 -0.00003
Cl10 -0.00099 -0.00250 -0.00058
Cl11 0.00002 -0.00080 -0.00047
Cl12 -0.00066 -0.00177 -0.00024
Cl13 -0.00177 -0.00259 0.00031
Cl14 0.00019 -0.00065 0.00118
Cl15 0.00065 0.00051 -0.00018
Cl16 0.00117 0.00076 -0.00014
Cl17 0.00121 -0.00096 -0.00020
Cl18 0.00049 -0.00431 -0.00184
Cl19 0.00022 -0.00047 0.00052
Cl20 -0.00076 0.00179 0.00016
Cl21 0.00129 0.00253 0.00053
Cl22 -0.00091 -0.00016 -0.00099
Cl23 0.00102 -0.00007 0.00009
Cl24 0.00073 0.00044 -0.00061
Cl25 -0.00424 -0.00700 0.00047
Cl26 -0.00074 0.00093 0.00085
Cl27 -0.00007 0.00119 0.00164
Cl28 0.00059 -0.00274 -0.00090
Cl29 -0.00024 -0.00102 0.00076
Cl30 -0.00056 -0.00258 -0.00155
Cl31 0.00108 -0.00175 0.00032
Cl32 -0.00009 -0.00055 -0.00137
Cl33 -0.00004 -0.00036 -0.00005
Cl34 -0.00083 -0.00055 -0.00021
Cl35 -0.00141 -0.00116 -0.00180
Cl36 0.00220 -0.00028 -0.00120
Ca1 0.00228 0.00015 -0.00282
Ca2 -0.00070 -0.00017 0.00138
Ca3 0.00028 -0.00086 0.00152
Ca4 -0.00142 0.00111 -0.00097
Rb1 0.00006 -0.00307 0.00015
Rb2 -0.00073 -0.00041 -0.00004
Rb3 0.00044 -0.00142 0.00027
Rb4 -0.00033 0.00140 0.00025
Rb5 -0.00007 0.00112 0.00056
Rb6 0.01064 0.02350 0.00142
Rb7 -0.00005 -0.00255 -0.00098
Rb8 0.00053 -0.00095 -0.00051
Rb9 0.00025 -0.00065 -0.00023
Rb10 -0.00059 0.00061 0.00091
Rb11 -0.00018 0.00120 0.00063
Rb12 -0.00143 0.00071 0.00062
Sr1 0.00124 0.00126 0.00309
Sr2 -0.00298 -0.00115 0.00411
Sr3 -0.00248 -0.00115 0.00356
Sr4 -0.00057 -0.00350 -0.00451
Cd1 -0.00043 0.00067 0.00032
Cd2 -0.00418 -0.00230 -0.00261
Cd3 0.00067 0.00129 -0.00023
Cd4 0.00287 0.00215 0.00154

Rb6 moved by 0.00461 0.00009 0.01427; energy -133003.348017
Cl1 -0.00092 0.00084 -0.00137
Cl2 0.00041 0.00107 0.00079
Cl3 -0.00066 0.00068 -0.00054
Cl4 0.00188 -0.00002 -0.00153
Cl5 0.00081 0.00030 -0.00196
Cl6 0.00083 0.00117 -0.00105
Cl7 0.00014 0.00048 0.00325
Cl8 -0.00023 -0.00092 -0.00025
Cl9 0.00102 0.00052 -0.00096
Cl10 -0.00181 -0.00123 -0.00122
Cl11 0.00011 -0.00041 -0.00106
Cl12 -0.00003 0.00024 0.00124
Cl13 0.00003 -0.00127 0.00177
Cl14 0.00025 -0.00065 0.00061
Cl15 -0.00102 -0.00055 0.00185
Cl16 0.00088 0.00026 -0.00220
Cl17 0.00128 -0.00084 -0.00044
Cl18 0.00175 0.00314 0.00503
Cl19 0.00022 -0.00081 0.00001
Cl20 -0.00095 -0.00010 0.00038
Cl21 0.00076 0.00002 0.00076
Cl22 -0.00107 -0.00016 -0.00098
Cl23 0.00105 0.00001 -0.00040
Cl24 -0.00014 0.00071 0.00021
Cl25 0.00105 0.00097 0.00280
Cl26 -0.00152 0.00041 0.00108
Cl27 -0.00037 0.00084 0.00005
Cl28 0.00138 -0.00066 0.00006
Cl29 -0.00033 -0.00076 -0.00001
Cl30 0.00144 0.00069 0.00095
Cl31 -0.00018 -0.00114 0.00053
Cl32 -0.00016 -0.00057 -0.00200
Cl33 0.00043 0.00015 0.00267
Cl34 -0.00047 -0.00059 -0.00186
Cl35 -0.00134 -0.00063 -0.00307
Cl36 0.00090 -0.00068 -0.00140
Ca1 -0.00032 0.00141 -0.00190
Ca2 -0.00088 -0.00019 0.00252
Ca3 0.00052 -0.00088 0.00357
Ca4 -0.00142 0.00112 0.00070
Rb1 0.00023 -0.00078 -0.00078
Rb2 -0.00071 -0.00008 0.00045
Rb3 0.00047 -0.00084 0.00095
Rb4 -0.00074 0.00082 0.00196
Rb5 -0.00066 0.00044 0.00238
Rb6 -0.00403 -0.00101 -0.01514
Rb7 -0.00051 -0.00044 -0.00234
Rb8 0.00049 -0.00035 0.00021
Rb9 0.00022 -0.00036 0.00008
Rb10 -0.00024 0.00039 0.00183
Rb11 0.00043 0.00091 0.00150
Rb12 0.00117 -0.00057 -0.00117
Sr1 0.00140 -0.00247 0.00144
Sr2 -0.00219 -0.00102 -0.00040
Sr3 -0.00105 -0.00064 -0.00081
Sr4 0.00361 0.00147 -0.00050
Cd1 -0.00048 0.00067 0.00177
Cd2 -0.00019 0.00259 0.00132
Cd3 -0.00328 0.00149 -0.00025
Cd4 0.00274 -0.00222 0.00086

Rb6 moved by -0.00461 -0.00009 -0.01427; energy -133003.347990
Cl1 -0.00091 0.00090 -0.00032
Cl2 0.00071 0.00054 0.00040
Cl3 -0.00097 0.00064 -0.00101
Cl4 0.00206 -0.00060 0.00039
Cl5 0.00086 0.00043 -0.00077
Cl6 -0.00012 -0.00150 0.00039
Cl7 -0.00019 -0.00001 -0.00199
Cl8 -0.00100 0.00195 0.00163
Cl9 0.00082 0.00075 0.00054
Cl10 0.00003 0.00002 -0.00059
Cl11 -0.00005 -0.00057 0.00012
Cl12 -0.00027 0.00051 -0.00198
Cl13 -0.00053 0.00140 -0.00294
Cl14 0.00019 -0.00066 0.00175
Cl15 -0.00035 0.00021 -0.00332
Cl16 0.00115 0.00105 0.00075
Cl17 0.00093 -0.00114 0.00145
Cl18 0.00070 -0.00350 -0.00299
Cl19 0.00022 -0.00074 0.00100
Cl20 -0.00126 0.00034 -0.00028
Cl21 0.00111 0.00111 0.00028
Cl22 -0.00109 -0.00034 0.00018
Cl23 0.00098 -0.00010 0.00076
Cl24 0.00071 0.00013 -0.00095
Cl25 -0.00047 -0.00038 -0.00185
Cl26 -0.00096 0.00114 0.00019
Cl27 -0.00016 0.00129 0.00192
Cl28 -0.00112 -0.00050 -0.00022
Cl29 -0.00017 -0.00077 0.00137
Cl30 -0.00130 -0.00052 -0.00386
Cl31 0.00065 -0.00205 0.00050
Cl32 -0.00007 -0.00056 -0.00086
Cl33 0.00106 -0.00082 -0.00263
Cl34 -0.00082 -0.00031 0.00060
Cl35 -0.00106 -0.00126 -0.00003
Cl36 0.00201 0.00005 -0.00168
Ca1 0.00184 -0.00170 -0.00017
Ca2 -0.00066 -0.00017 0.00003
Ca3 0.00011 -0.00086 -0.00009
Ca4 -0.00149 0.00113 -0.00221
Rb1 0.00012 -0.00116 0.00079
Rb2 -0.00075 0.00013 -0.00065
Rb3 0.00039 -0.00119 -0.00019
Rb4 -0.00035 0.00088 -0.00127
Rb5 0.00000 0.00052 -0.00103
Rb6 0.00545 0.00296 0.01658
Rb7 -0.00041 -0.00049 0.00046
Rb8 0.00053 -0.00075 -0.00084
Rb9 0.00029 -0.00001 -0.00101
Rb10 -0.00054 0.00036 0.00008
Rb11 -0.00022 0.00097 -0.00019
Rb12 -0.00094 -0.00035 0.00230
Sr1 -0.00243 0.00438 0.00050
Sr2 0.00246 0.00255 0.00088
Sr3 0.00071 0.00128 0.00118
Sr4 0.00008 -0.00478 -0.00120
Cd1 -0.00030 0.00067 -0.00125
Cd2 -0.00439 -0.00389 -0.00015
Cd3 0.00064 -0.00048 0.00129
Cd4 -0.00147 0.00383 0.00022

Rb7 moved by 0.01500 0.00000 0.00000; energy -133003.348052
Cl1 -0.00092 0.00087 -0.00096
Cl2 0.00075 0.00047 -0.00055
Cl3 0.00158 0.00016 -0.00258
Cl4 0.00210 -0.00010 -0.00021
Cl5 0.00085 0.00037 -0.00139
Cl6 -0.00040 -0.00015 -0.00028
Cl7 -0.00063 0.00207 0.00048
Cl8 -0.00121 0.00055 0.00057
Cl9 0.00106 0.00080 -0.00046
Cl10 -0.00084 -0.00008 -0.00099
Cl11 0.00001 -0.00052 -0.00046
Cl12 -0.00009 0.00099 -0.00039
Cl13 0.00149 -0.00105 -0.00154
Cl14 0.00017 -0.00066 0.00118
Cl15 -0.00178 0.00102 -0.00077
Cl16 0.00102 0.00093 -0.00122
Cl17 0.00110 -0.00089 0.00080
Cl18 0.00333 -0.00075 0.00132
Cl19 0.00021 -0.00077 0.00059
Cl20 -0.00251 0.00017 0.00143
Cl21 0.00099 0.00124 -0.00005
Cl22 -0.00105 -0.00045 -0.00081
Cl23 0.00099 -0.00004 0.00018
Cl24 0.00199 0.00098 -0.00015
Cl25 -0.00084 -0.00067 0.00055
Cl26 0.00051 0.00131 0.00026
Cl27 -0.00025 0.00096 0.00127
Cl28 0.00023 -0.00118 0.00008
Cl29 -0.00027 -0.00074 0.00065
Cl30 0.00030 -0.00043 -0.00150
Cl31 -0.00060 -0.00171 0.00033
Cl32 -0.00008 -0.00057 -0.00145
Cl33 0.00172 -0.00063 0.00001
Cl34 -0.00056 -0.00069 -0.00031
Cl35 -0.00107 -0.00112 -0.00175
Cl36 -0.00005 -0.00033 -0.00143
Ca1 0.00016 -0.00234 0.00105
Ca2 -0.00070 -0.00017 0.00156
Ca3 0.00038 -0.00088 0.00212
Ca4 -0.00137 0.00110 -0.00100
Rb1 0.00351 -0.00095 -0.00010
Rb2 -0.00018 0.00002 -0.00011
Rb3 0.00089 -0.00104 0.00043
Rb4 -0.00057 0.00082 0.00035
Rb5 -0.00039 0.00043 0.00071
Rb6 0.00062 0.00071 0.00066
Rb7 -0.00960 -0.00139 0.00276
Rb8 -0.00014 -0.00054 -0.00021
Rb9 -0.00019 -0.00021 -0.00057
Rb10 -0.00040 0.00044 0.00096
Rb11 0.00012 0.00099 0.00068
Rb12 0.00044 -0.00003 0.00053
Sr1 -0.00055 -0.00198 -0.00125
Sr2 0.00088 -0.00097 -0.00125
Sr3 0.00072 0.00283 0.00156
Sr4 0.00265 0.00005 -0.00206
Cd1 -0.00032 0.00068 -0.00004
Cd2 -0.00166 -0.00323 0.00200
Cd3 -0.00139 0.00335 -0.00181
Cd4 -0.00015 0.00292 0.00256

Rb7 moved by -0.01500 0.00000 0.00000; energy -133003.348065
Cl1 -0.00091 0.00088 -0.00073
Cl2 0.00033 0.00114 0.00171
Cl3 -0.00331 0.00117 0.00118
Cl4 0.00184 -0.00052 -0.00093
Cl5 0.00082 0.00036 -0.00134
Cl6 0.00110 -0.00019 -0.00038
Cl7 0.00052 -0.00157 0.00079
Cl8 -0.00001 0.00047 0.00081
Cl9 0.00078 0.00046 0.00004
Cl10 -0.00101 -0.00113 -0.00094
Cl11 0.00005 -0.00045 -0.00048
Cl12 -0.00026 -0.00024 -0.00029
Cl13 -0.00200 0.00109 0.00047
Cl14 0.00027 -0.00065 0.00118
Cl15 0.00040 -0.00135 -0.00072
Cl16 0.00101 0.00039 -0.00023
Cl17 0.00111 -0.00109 0.00021
Cl18 -0.00086 0.00023 0.00058
Cl19 0.00023 -0.00078 0.00042
Cl20 0.00029 0.00006 -0.00131
Cl21 0.00097 -0.00010 0.00115
Cl22 -0.00111 -0.00005 0.00000
Cl23 0.00105 -0.00005 0.00018
Cl24 -0.00142 -0.00017 -0.00061
Cl25 0.00141 0.00123 0.00040
Cl26 -0.00300 0.00023 0.00102
Cl27 -0.00027 0.00117 0.00070
Cl28 0.00003 0.00002 -0.00026
Cl29 -0.00023 -0.00080 0.00070
Cl30 0.00006 0.00062 -0.00122
Cl31 0.00107 -0.00147 0.00071
Cl32 -0.00015 -0.00056 -0.00140
Cl33 -0.00033 -0.00012 0.00003
Cl34 -0.00073 -0.00021 -0.00095
Cl35 -0.00133 -0.00077 -0.00135
Cl36 0.00296 -0.00030 -0.00166
Ca1 0.00138 0.00205 -0.00315
Ca2 -0.00084 -0.00020 0.00099
Ca3 0.00025 -0.00086 0.00136
Ca4 -0.00154 0.00116 -0.00051
Rb1 -0.00317 -0.00100 0.00011
Rb2 -0.00127 0.00003 -0.00009
Rb3 -0.00004 -0.00100 0.00033
Rb4 -0.00052 0.00088 0.00035
Rb5 -0.00027 0.00053 0.00062
Rb6 0.00070 0.00158 0.00074
Rb7 0.00893 0.00052 -0.00486
Rb8 0.00116 -0.00056 -0.00042
Rb9 0.00071 -0.00017 -0.00036
Rb10 -0.00038 0.00030 0.00095
Rb11 0.00009 0.00089 0.00062
Rb12 -0.00022 -0.00090 0.00059
Sr1 -0.00048 0.00394 0.00322
Sr2 -0.00063 0.00249 0.00170
Sr3 -0.00107 -0.00218 -0.00115
Sr4 0.00104 -0.00332 0.00034
Cd1 -0.00046 0.00066 0.00055
Cd2 -0.00294 0.00188 -0.00081
Cd3 -0.00124 -0.00234 0.00288
Cd4 0.00146 -0.00135 -0.00148

Rb7 moved by 0.00649 0.01352 0.00000; energy -133003.347926
Cl1 -0.00092 0.00116 -0.00089
Cl2 0.00064 0.00296 0.00011
Cl3 0.00030 0.00290 -0.00157
Cl4 0.00214 -0.00019 -0.00104
Cl5 0.00084 0.00037 -0.00138
Cl6 0.00013 -0.00017 -0.00069
Cl7 0.00119 0.00053 0.00069
Cl8 -0.00075 0.00047 0.00101
Cl9 0.00112 0.00072 0.00032
Cl10 -0.00037 -0.00194 -0.00100
Cl11 0.00002 -0.00085 -0.00044
Cl12 0.00029 -0.00068 -0.00027
Cl13 -0.00063 0.00479 0.00309
Cl14 0.00018 -0.00067 0.00116
Cl15 -0.00013 -0.00018 -0.00061
Cl16 0.00122 0.00082 -0.00052
Cl17 0.00123 -0.00096 0.00016
Cl18 0.00206 0.00273 -0.00041
Cl19 0.00022 -0.00043 0.00055
Cl20 -0.00175 0.00135 0.00068
Cl21 0.00085 0.00306 0.00016
Cl22 -0.00118 -0.00034 -0.00108
Cl23 0.00100 -0.00007 0.00020
Cl24 0.00144 0.00589 0.00169
Cl25 -0.00091 -0.00063 0.00051
Cl26 -0.00017 0.00439 -0.00149
Cl27 -0.00040 0.00102 0.00162
Cl28 -0.00037 -0.00253 0.00010
Cl29 -0.00025 -0.00105 0.00066
Cl30 -0.00020 -0.00179 -0.00155
Cl31 -0.00014 -0.00173 0.00015
Cl32 -0.00008 -0.00056 -0.00141
Cl33 0.00078 0.00007 0.00013
Cl34 -0.00080 -0.00051 0.00005
Cl35 -0.00133 -0.00103 -0.00223
Cl36 0.00065 -0.00025 -0.00120
Ca1 -0.00196 -0.00046 -0.00306
Ca2 -0.00073 -0.00017 0.00135
Ca3 0.00036 -0.00088 0.00196
Ca4 -0.00144 0.00110 -0.00085
Rb1 0.00166 -0.00224 -0.00001
Rb2 -0.00049 -0.00025 -0.00010
Rb3 0.00066 -0.00129 0.00040
Rb4 -0.00062 0.00125 0.00046
Rb5 -0.00038 0.00095 0.00042
Rb6 0.00033 0.00319 0.00080
Rb7 -0.00532 -0.02658 -0.00277
Rb8 0.00023 -0.00113 -0.00029
Rb9 0.00004 -0.00091 -0.00050
Rb10 -0.00034 0.00083 0.00081
Rb11 0.00015 0.00143 0.00083
Rb12 0.00058 0.00174 0.00043
Sr1 -0.00362 0.00092 0.00336
Sr2 -0.00152 0.00054 0.00087
Sr3 0.00282 0.00189 0.00267
Sr4 0.00436 -0.00025 -0.00272
Cd1 -0.00035 0.00067 0.00006
Cd2 -0.00418 -0.00174 -0.00012
Cd3 0.00117 0.00234 -0.00327
Cd4 0.00266 0.00232 0.00402

Rb7 moved by -0.00649 -0.01352 0.00000; energy -133003.347945
Cl1 -0.00091 0.00058 -0.00080
Cl2 0.00046 -0.00136 0.00107
Cl3 -0.00194 -0.00158 0.00004
Cl4 0.00181 -0.00042 -0.00010
Cl5 0.00083 0.00036 -0.00135
Cl6 0.00057 -0.00017 0.00004
Cl7 -0.00125 -0.00003 0.00057
Cl8 -0.00048 0.00055 0.00036
Cl9 0.00072 0.00055 -0.00074
Cl10 -0.00149 0.00073 -0.00093
Cl11 0.00004 -0.00012 -0.00050
Cl12 -0.00063 0.00142 -0.00042
Cl13 0.00019 -0.00494 -0.00437
Cl14 0.00026 -0.00063 0.00120
Cl15 -0.00124 -0.00017 -0.00088
Cl16 0.00081 0.00049 -0.00093
Cl17 0.00097 -0.00102 0.00085
Cl18 0.00045 -0.00343 0.00245
Cl19 0.00022 -0.00113 0.00046
Cl20 -0.00046 -0.00111 -0.00058
Cl21 0.00104 -0.00191 0.00089
Cl22 -0.00098 -0.00016 0.00027
Cl23 0.00103 -0.00003 0.00016
Cl24 -0.00083 -0.00467 -0.00223
Cl25 0.00147 0.00120 0.00044
Cl26 -0.00228 -0.00262 0.00256
Cl27 -0.00013 0.00112 0.00035
Cl28 0.00063 0.00137 -0.00028
Cl29 -0.00025 -0.00049 0.00070
Cl30 0.00056 0.00197 -0.00116
Cl31 0.00061 -0.00146 0.00089
Cl32 -0.00015 -0.00056 -0.00144
Cl33 0.00056 -0.00088 -0.00010
Cl34 -0.00049 -0.00039 -0.00130
Cl35 -0.00108 -0.00087 -0.00086
Cl36 0.00227 -0.00038 -0.00188
Ca1 0.00347 0.00015 0.00097
Ca2 -0.00081 -0.00020 0.00119
Ca3 0.00027 -0.00086 0.00153
Ca4 -0.00146 0.00116 -0.00066
Rb1 -0.00132 0.00030 0.00002
Rb2 -0.00096 0.00030 -0.00010
Rb3 0.00020 -0.00074 0.00036
Rb4 -0.00047 0.00045 0.00024
Rb5 -0.00027 0.00001 0.00091
Rb6 0.00099 -0.00092 0.00060
Rb7 0.00443 0.02552 0.00091
Rb8 0.00079 0.00003 -0.00034
Rb9 0.00047 0.00053 -0.00043
Rb10 -0.00044 -0.00009 0.00109
Rb11 0.00006 0.00046 0.00047
Rb12 -0.00036 -0.00265 0.00070
Sr1 0.00256 0.00101 -0.00141
Sr2 0.00177 0.00100 -0.00040
Sr3 -0.00313 -0.00126 -0.00224
Sr4 -0.00064 -0.00303 0.00099
Cd1 -0.00043 0.00067 0.00046
Cd2 -0.00041 0.00041 0.00130
Cd3 -0.00383 -0.00133 0.00437
Cd4 -0.00138 -0.00074 -0.00297

Rb7 moved by 0.00461 0.00009 0.01427; energy -133003.347958
Cl1 -0.00099 0.00085 -0.00157
Cl2 -0.00067 0.00023 -0.00030
Cl3 -0.00150 0.00130 0.00207
Cl4 0.00216 -0.00055 -0.00149
Cl5 0.00080 0.00037 -0.00190
Cl6 0.00025 -0.00052 -0.00038
Cl7 -0.00041 0.00096 0.00326
Cl8 -0.00094 0.00085 0.00049
Cl9 0.00083 0.00098 -0.00144
Cl10 -0.00099 -0.00051 -0.00084
Cl11 0.00003 -0.00038 -0.00101
Cl12 -0.00021 0.00074 -0.00010
Cl13 -0.00086 0.00427 0.00429
Cl14 0.00029 -0.00063 0.00062
Cl15 -0.00108 0.00028 0.00142
Cl16 0.00085 0.00095 -0.00221
Cl17 0.00129 -0.00109 -0.00045
Cl18 0.00205 -0.00233 0.00377
Cl19 0.00029 -0.00083 -0.00013
Cl20 -0.00020 0.00008 0.00021
Cl21 0.00014 0.00127 0.00106
Cl22 -0.00124 -0.00053 -0.00146
Cl23 0.00105 -0.00005 -0.00033
Cl24 0.00097 0.00263 0.00218
Cl25 -0.00009 -0.00004 0.00210
Cl26 -0.00089 -0.00097 0.00346
Cl27 -0.00007 0.00117 0.00008
Cl28 0.00026 -0.00084 0.00020
Cl29 -0.00026 -0.00079 0.00013
Cl30 0.00007 -0.00029 -0.00112
Cl31 -0.00009 -0.00197 0.00055
Cl32 -0.00021 -0.00056 -0.00203
Cl33 0.00096 -0.00035 0.00338
Cl34 -0.00050 -0.00022 -0.00203
Cl35 -0.00131 -0.00132 -0.00310
Cl36 0.00114 0.00012 -0.00133
Ca1 0.00295 -0.00348 0.00019
Ca2 -0.00059 -0.00023 0.00289
Ca3 0.00053 -0.00087 0.00360
Ca4 -0.00159 0.00118 0.00068
Rb1 0.00124 -0.00090 -0.00167
Rb2 -0.00070 0.00004 0.00084
Rb3 0.00081 -0.00100 0.00136
Rb4 -0.00060 0.00095 0.00095
Rb5 -0.00035 0.00026 0.00127
Rb6 0.00062 0.00108 -0.00070
Rb7 0.00031 -0.00455 -0.02273
Rb8 0.00046 -0.00051 0.00142
Rb9 -0.00011 -0.00021 0.00112
Rb10 -0.00037 0.00027 0.00156
Rb11 0.00012 0.00101 0.00116
Rb12 0.00026 -0.00042 -0.00073
Sr1 -0.00282 0.00302 0.00044
Sr2 -0.00159 0.00152 -0.00027
Sr3 0.00176 0.00278 0.00054
Sr4 0.00029 -0.00220 -0.00125
Cd1 -0.00051 0.00064 0.00186
Cd2 -0.00037 -0.00321 0.00074
Cd3 -0.00361 -0.00158 -0.00063
Cd4 0.00292 0.00411 0.00127

Rb7 moved by -0.00461 -0.00009 -0.01427; energy -133003.347989
Cl1 -0.00084 0.00089 -0.00012
Cl2 0.00175 0.00139 0.00141
Cl3 -0.00022 0.00003 -0.00352
Cl4 0.00179 -0.00007 0.00035
Cl5 0.00088 0.00035 -0.00084
Cl6 0.00044 0.00017 -0.00027
Cl7 0.00033 -0.00047 -0.00201
Cl8 -0.00028 0.00016 0.00088
Cl9 0.00101 0.00028 0.00102
Cl10 -0.00087 -0.00070 -0.00108
Cl11 0.00003 -0.00060 0.00007
Cl12 -0.00014 0.00001 -0.00059
Cl13 0.00042 -0.00447 -0.00553
Cl14 0.00015 -0.00067 0.00174
Cl15 -0.00030 -0.00063 -0.00290
Cl16 0.00118 0.00036 0.00076
Cl17 0.00091 -0.00088 0.00146
Cl18 0.00044 0.00165 -0.00178
Cl19 0.00015 -0.00072 0.00113
Cl20 -0.00202 0.00015 -0.00010
Cl21 0.00183 -0.00012 0.00006
Cl22 -0.00092 0.00003 0.00065
Cl23 0.00098 -0.00004 0.00069
Cl24 -0.00039 -0.00169 -0.00289
Cl25 0.00067 0.00062 -0.00115
Cl26 -0.00157 0.00265 -0.00228
Cl27 -0.00046 0.00097 0.00188
Cl28 0.00000 -0.00032 -0.00038
Cl29 -0.00023 -0.00075 0.00123
Cl30 0.00030 0.00047 -0.00160
Cl31 0.00057 -0.00121 0.00048
Cl32 -0.00003 -0.00056 -0.00082
Cl33 0.00052 -0.00032 -0.00335
Cl34 -0.00079 -0.00068 0.00078
Cl35 -0.00110 -0.00057 0.00001
Cl36 0.00177 -0.00075 -0.00175
Ca1 -0.00145 0.00322 -0.00228
Ca2 -0.00094 -0.00014 -0.00034
Ca3 0.00010 -0.00087 -0.00011
Ca4 -0.00132 0.00108 -0.00219
Rb1 -0.00089 -0.00104 0.00167
Rb2 -0.00075 0.00002 -0.00104
Rb3 0.00004 -0.00103 -0.00060
Rb4 -0.00049 0.00074 -0.00025
Rb5 -0.00031 0.00070 0.00005
Rb6 0.00070 0.00120 0.00210
Rb7 -0.00124 0.00373 0.02088
Rb8 0.00056 -0.00059 -0.00203
Rb9 0.00063 -0.00016 -0.00207
Rb10 -0.00041 0.00048 0.00035
Rb11 0.00009 0.00087 0.00014
Rb12 -0.00004 -0.00050 0.00185
Sr1 0.00177 -0.00107 0.00150
Sr2 0.00185 0.00001 0.00075
Sr3 -0.00209 -0.00212 -0.00015
Sr4 0.00341 -0.00108 -0.00046
Cd1 -0.00028 0.00069 -0.00134
Cd2 -0.00421 0.00185 0.00043
Cd3 0.00097 0.00259 0.00167
Cd4 -0.00165 -0.00257 -0.00018

Rb8 moved by 0.01500 0.00000 0.00000; energy -133003.347976
Cl1 -0.00161 0.00087 -0.00240
Cl2 0.00057 0.00082 0.00047
Cl3 -0.00007 0.00001 -0.00124
Cl4 0.00435 -0.00247 -0.00054
Cl5 0.00240 0.00034 -0.00140
Cl6 -0.00081 -0.00011 -0.00031
Cl7 -0.00011 0.00042 0.00014
Cl8 -0.00057 0.00050 0.00068
Cl9 0.00082 0.00035 -0.00069
Cl10 -0.00101 0.00045 -0.00081
Cl11 -0.00004 -0.00145 -0.00041
Cl12 -0.00015 0.00037 -0.00033
Cl13 -0.00023 0.00000 -0.00055
Cl14 -0.00149 -0.00072 0.00119
Cl15 -0.00077 0.00006 -0.00045
Cl16 0.00513 -0.00304 -0.00045
Cl17 0.00105 -0.00132 0.00100
Cl18 0.00295 -0.00027 0.00100
Cl19 0.00172 -0.00127 0.00018
Cl20 -0.00110 0.00013 0.00018
Cl21 0.00034 0.00098 0.00220
Cl22 0.00119 0.00154 -0.00050
Cl23 -0.00031 -0.00001 0.00019
Cl24 0.00116 0.00039 -0.00036
Cl25 0.00013 0.00010 0.00089
Cl26 -0.00123 0.00078 0.00063
Cl27 -0.00038 0.00136 0.00149
Cl28 0.00008 -0.00138 -0.00020
Cl29 -0.00036 0.00022 0.00064
Cl30 0.00021 0.00007 -0.00138
Cl31 0.00027 -0.00159 0.00050
Cl32 0.00194 -0.00050 -0.00152
Cl33 0.00071 -0.00057 -0.00042
Cl34 0.00214 0.00194 -0.00054
Cl35 -0.00128 -0.00069 -0.00204
Cl36 -0.00044 -0.00037 -0.00151
Ca1 0.00065 -0.00015 -0.00070
Ca2 0.00018 0.00247 0.00343
Ca3 0.00144 -0.00381 0.00437
Ca4 -0.00050 -0.00179 -0.00300
Rb1 0.00090 -0.00098 0.00001
Rb2 0.00252 0.00003 -0.00008
Rb3 -0.00027 -0.00103 0.00040
Rb4 -0.00049 0.00089 0.00033
Rb5 -0.00078 0.00038 0.00069
Rb6 0.00065 0.00112 0.00068
Rb7 -0.00111 -0.00046 -0.00078
Rb8 -0.02080 0.00173 0.00023
Rb9 0.00106 -0.00021 -0.00044
Rb10 -0.00037 0.00038 0.00094
Rb11 0.00003 0.00102 0.00068
Rb12 0.00017 -0.00044 0.00055
Sr1 0.00026 -0.00130 0.00296
Sr2 0.00007 0.00077 -0.00019
Sr3 0.00077 0.00249 -0.00190
Sr4 0.00176 -0.00164 -0.00119
Cd1 0.00032 0.00376 -0.00216
Cd2 -0.00146 -0.00290 -0.00186
Cd3 -0.00073 0.00293 0.00270
Cd4 0.00054 0.00079 0.00094

Rb8 moved by -0.01500 0.00000 0.00000; energy -133003.347960
Cl1 -0.00016 0.00088 0.00073
Cl2 0.00054 0.00079 0.00072
Cl3 -0.00164 0.00133 -0.00039
Cl4 -0.00046 0.00198 -0.00061
Cl5 -0.00073 0.00040 -0.00133
Cl6 0.00151 -0.00024 -0.00034
Cl7 0.00005 0.00006 0.00112
Cl8 -0.00065 0.00051 0.00070
Cl9 0.00103 0.00091 0.00027
Cl10 -0.00085 -0.00166 -0.00112
Cl11 0.00010 0.00048 -0.00053
Cl12 -0.00020 0.00038 -0.00036
Cl13 -0.00025 0.00002 -0.00054
Cl14 0.00193 -0.00058 0.00117
Cl15 -0.00061 -0.00041 -0.00104
Cl16 -0.00293 0.00413 -0.00102
Cl17 0.00116 -0.00065 0.00001
Cl18 -0.00047 -0.00028 0.00090
Cl19 -0.00142 -0.00028 0.00095
Cl20 -0.00112 0.00011 -0.00007
Cl21 0.00156 0.00016 -0.00118
Cl22 -0.00328 -0.00190 -0.00031
Cl23 0.00234 -0.00009 0.00017
Cl24 -0.00058 0.00045 -0.00039
Cl25 0.00045 0.00048 0.00005
Cl26 -0.00125 0.00077 0.00064
Cl27 -0.00015 0.00078 0.00048
Cl28 0.00018 0.00022 0.00002
Cl29 -0.00014 -0.00175 0.00072
Cl30 0.00015 0.00011 -0.00134
Cl31 0.00020 -0.00160 0.00054
Cl32 -0.00217 -0.00063 -0.00133
Cl33 0.00078 -0.00009 0.00047
Cl34 -0.00354 -0.00299 -0.00073
Cl35 -0.00112 -0.00120 -0.00106
Cl36 0.00335 -0.00025 -0.00157
Ca1 0.00086 -0.00015 -0.00139
Ca2 -0.00172 -0.00282 -0.00088
Ca3 -0.00081 0.00205 -0.00087
Ca4 -0.00240 0.00407 0.00150
Rb1 -0.00056 -0.00097 -0.00001
Rb2 -0.00398 0.00002 -0.00012
Rb3 0.00112 -0.00100 0.00036
Rb4 -0.00061 0.00080 0.00037
Rb5 0.00012 0.00058 0.00064
Rb6 0.00066 0.00116 0.00072
Rb7 0.00019 -0.00047 -0.00110
Rb8 0.02188 -0.00271 -0.00090
Rb9 -0.00054 -0.00017 -0.00049
Rb10 -0.00041 0.00036 0.00096
Rb11 0.00018 0.00086 0.00063
Rb12 0.00005 -0.00048 0.00057
Sr1 -0.00130 0.00326 -0.00101
Sr2 0.00020 0.00076 0.00065
Sr3 -0.00112 -0.00184 0.00229
Sr4 0.00194 -0.00164 -0.00052
Cd1 -0.00109 -0.00245 0.00268
Cd2 -0.00314 0.00155 0.00302
Cd3 -0.00190 -0.00192 -0.00165
Cd4 0.00074 0.00079 0.00014

Rb8 moved by 0.00649 0.01352 0.00000; energy -133003.347947
Cl1 -0.00127 0.00293 -0.00157
Cl2 0.00056 0.00110 0.00052
Cl3 -0.00040 0.00261 -0.00090
Cl4 0.00081 0.00352 -0.00080
Cl5 0.00144 -0.00048 -0.00291
Cl6 -0.00016 -0.00021 -0.00004
Cl7 0.00004 0.00040 0.00078
Cl8 -0.00061 0.00051 0.00047
Cl9 0.00069 0.00046 -0.00085
Cl10 -0.00065 -0.00176 -0.00094
Cl11 -0.00038 -0.00266 -0.00039
Cl12 -0.00017 0.00014 -0.00036
Cl13 -0.00026 0.00004 -0.00060
Cl14 -0.00052 -0.00073 0.00153
Cl15 -0.00062 -0.00008 -0.00081
Cl16 -0.00038 0.00335 -0.00093
Cl17 0.00088 -0.00109 0.00099
Cl18 0.00192 -0.00079 -0.00040
Cl19 0.00095 0.00152 0.00029
Cl20 -0.00110 0.00033 0.00009
Cl21 0.00059 0.00272 0.00126
Cl22 0.00173 0.00419 -0.00065
Cl23 0.00045 -0.00014 -0.00007
Cl24 0.00062 -0.00009 0.00076
Cl25 0.00007 0.00016 0.00100
Cl26 -0.00123 0.00081 0.00070
Cl27 -0.00010 0.00117 0.00073
Cl28 -0.00017 -0.00240 -0.00021
Cl29 0.00011 -0.00182 0.00062
Cl30 0.00019 -0.00018 -0.00138
Cl31 0.00027 -0.00160 0.00062
Cl32 0.00053 -0.00083 -0.00021
Cl33 0.00063 -0.00039 -0.00041
Cl34 0.00260 0.00420 -0.00045
Cl35 -0.00105 -0.00084 -0.00137
Cl36 0.00075 -0.00031 -0.00188
Ca1 0.00075 -0.00017 -0.00083
Ca2 0.00181 0.00178 0.00487
Ca3 -0.00140 -0.00153 0.00041
Ca4 -0.00348 0.00055 0.00121
Rb1 0.00048 -0.00124 0.00005
Rb2 0.00064 -0.00117 -0.00014
Rb3 0.00012 -0.00181 0.00042
Rb4 -0.00049 0.00143 0.00046
Rb5 -0.00064 0.00272 0.00068
Rb6 0.00064 0.00154 0.00089
Rb7 -0.00073 -0.00105 -0.00083
Rb8 -0.00668 -0.02322 0.00119
Rb9 0.00062 -0.00047 -0.00043
Rb10 -0.00041 0.00096 0.00078
Rb11 0.00019 0.00295 0.00057
Rb12 0.00016 -0.00009 0.00050
Sr1 -0.00189 0.00053 -0.00092
Sr2 0.00010 0.00077 0.00002
Sr3 0.00191 0.00188 -0.00344
Sr4 0.00180 -0.00161 -0.00090
Cd1 0.00215 0.00235 -0.00333
Cd2 -0.00329 -0.00130 0.00201
Cd3 0.00033 0.00164 0.00380
Cd4 0.00058 0.00077 0.00072

Rb8 moved by -0.00649 -0.01352 0.00000; energy -133003.347956
Cl1 -0.00054 -0.00117 -0.00011
Cl2 0.00056 0.00051 0.00067
Cl3 -0.00124 -0.00129 -0.00066
Cl4 0.00304 -0.00400 -0.00034
Cl5 0.00024 0.00121 0.00017
Cl6 0.00086 -0.00013 -0.00061
Cl7 -0.00011 0.00008 0.00048
Cl8 -0.00061 0.00051 0.00090
Cl9 0.00115 0.00080 0.00043
Cl10 -0.00120 0.00054 -0.00098
Cl11 0.00044 0.00168 -0.00056
Cl12 -0.00018 0.00060 -0.00033
Cl13 -0.00023 -0.00002 -0.00048
Cl14 0.00097 -0.00058 0.00083
Cl15 -0.00075 -0.00027 -0.00069
Cl16 0.00247 -0.00207 -0.00053
Cl17 0.00133 -0.00089 0.00002
Cl18 0.00055 0.00024 0.00231
Cl19 -0.00053 -0.00308 0.00073
Cl20 -0.00111 -0.00010 0.00002
Cl21 0.00129 -0.00157 -0.00024
Cl22 -0.00359 -0.00425 -0.00017
Cl23 0.00157 0.00005 0.00043
Cl24 -0.00004 0.00093 -0.00149
Cl25 0.00051 0.00042 -0.00005
Cl26 -0.00125 0.00074 0.00057
Cl27 -0.00042 0.00097 0.00124
Cl28 0.00044 0.00124 0.00003
Cl29 -0.00061 0.00028 0.00074
Cl30 0.00017 0.00036 -0.00133
Cl31 0.00020 -0.00160 0.00042
Cl32 -0.00078 -0.00033 -0.00263
Cl33 0.00086 -0.00028 0.00045
Cl34 -0.00422 -0.00551 -0.00084
Cl35 -0.00135 -0.00106 -0.00172
Cl36 0.00217 -0.00032 -0.00120
Ca1 0.00077 -0.00013 -0.00126
Ca2 -0.00332 -0.00214 -0.00229
Ca3 0.00203 -0.00019 0.00305
Ca4 0.00057 0.00170 -0.00272
Rb1 -0.00013 -0.00071 -0.00004
Rb2 -0.00210 0.00122 -0.00005
Rb3 0.00074 -0.00023 0.00034
Rb4 -0.00060 0.00027 0.00024
Rb5 -0.00001 -0.00177 0.00065
Rb6 0.00067 0.00074 0.00052
Rb7 -0.00018 0.00012 -0.00104
Rb8 0.00779 0.02202 -0.00179
Rb9 -0.00010 0.00010 -0.00051
Rb10 -0.00037 -0.00022 0.00112
Rb11 0.00001 -0.00106 0.00073
Rb12 0.00006 -0.00083 0.00062
Sr1 0.00084 0.00140 0.00287
Sr2 0.00016 0.00077 0.00045
Sr3 -0.00223 -0.00124 0.00380
Sr4 0.00191 -0.00167 -0.00081
Cd1 -0.00296 -0.00102 0.00389
Cd2 -0.00130 -0.00003 -0.00082
Cd3 -0.00298 -0.00062 -0.00278
Cd4 0.00070 0.00081 0.00037

Rb8 moved by 0.00461 0.00009 0.01427; energy -133003.348062
Cl1 -0.00230 0.00088 -0.00118
Cl2 0.00046 0.00087 -0.00006
Cl3 -0.00069 -0.00017 0.00001
Cl4 0.00273 -0.00124 0.00183
Cl5 0.00124 -0.00145 -0.00204
Cl6 -0.00007 0.00013 0.00015
Cl7 -0.00011 0.00050 -0.00033
Cl8 -0.00062 0.00043 0.00006
Cl9 0.00080 0.00038 -0.00107
Cl10 -0.00087 -0.00026 -0.00062
Cl11 0.00008 -0.00083 -0.00007
Cl12 -0.00017 0.00035 -0.00083
Cl13 -0.00022 -0.00005 -0.00114
Cl14 -0.00034 -0.00031 0.00166
Cl15 -0.00053 -0.00036 -0.00165
Cl16 0.00184 -0.00003 0.00184
Cl17 0.00132 -0.00085 -0.00039
Cl18 0.00176 -0.00169 0.00017
Cl19 0.00000 -0.00048 0.00230
Cl20 -0.00105 0.00013 -0.00054
Cl21 0.00216 0.00022 0.00050
Cl22 -0.00037 0.00019 0.00190
Cl23 0.00063 -0.00040 0.00065
Cl24 0.00058 0.00154 -0.00112
Cl25 0.00030 0.00040 -0.00007
Cl26 -0.00123 0.00084 0.00006
Cl27 -0.00018 0.00094 0.00044
Cl28 0.00004 -0.00077 0.00014
Cl29 -0.00033 -0.00042 0.00104
Cl30 0.00019 0.00004 -0.00183
Cl31 0.00016 -0.00154 -0.00011
Cl32 0.00078 0.00076 -0.00143
Cl33 0.00061 -0.00064 -0.00131
Cl34 0.00048 0.00066 0.00224
Cl35 -0.00136 -0.00069 -0.00250
Cl36 0.00078 -0.00071 -0.00118
Ca1 0.00085 -0.00015 0.00039
Ca2 0.00098 0.00257 0.00127
Ca3 0.00261 -0.00390 0.00188
Ca4 -0.00277 0.00253 -0.00204
Rb1 0.00038 -0.00101 0.00074
Rb2 0.00027 -0.00002 -0.00181
Rb3 0.00026 -0.00099 0.00238
Rb4 -0.00055 0.00108 0.00076
Rb5 -0.00042 0.00055 -0.00032
Rb6 0.00065 0.00135 0.00122
Rb7 -0.00056 -0.00049 0.00080
Rb8 -0.00544 0.00132 -0.00729
Rb9 0.00048 -0.00019 0.00030
Rb10 -0.00037 0.00010 0.00141
Rb11 0.00006 0.00100 -0.00015
Rb12 0.00011 -0.00054 0.00104
Sr1 0.00104 -0.00185 0.00152
Sr2 0.00006 0.00071 0.00157
Sr3 -0.00122 -0.00099 -0.00063
Sr4 0.00172 -0.00159 0.00033
Cd1 -0.00212 -0.00076 -0.00141
Cd2 -0.00343 0.00060 -0.00056
Cd3 0.00025 0.00348 0.00095
Cd4 0.00069 0.00078 0.00211

Rb8 moved by -0.00461 -0.00009 -0.01427; energy -133003.348066
Cl1 0.00052 0.00087 -0.00045
Cl2 0.00066 0.00074 0.00125
Cl3 -0.00108 0.00151 -0.00172
Cl4 0.00122 0.00062 -0.00297
Cl5 0.00044 0.00216 -0.00068
Cl6 0.00077 -0.00048 -0.00081
Cl7 0.00004 -0.00002 0.00159
Cl8 -0.00060 0.00059 0.00131
Cl9 0.00104 0.00089 0.00065
Cl10 -0.00098 -0.00096 -0.00131
Cl11 -0.00002 -0.00014 -0.00086
Cl12 -0.00018 0.00039 0.00014
Cl13 -0.00027 0.00007 0.00005
Cl14 0.00078 -0.00100 0.00071
Cl15 -0.00084 0.00001 0.00016
Cl16 0.00017 0.00136 -0.00330
Cl17 0.00089 -0.00112 0.00140
Cl18 0.00072 0.00116 0.00172
Cl19 0.00040 -0.00108 -0.00126
Cl20 -0.00117 0.00011 0.00065
Cl21 -0.00028 0.00092 0.00050
Cl22 -0.00180 -0.00070 -0.00270
Cl23 0.00140 0.00031 -0.00029
Cl24 -0.00001 -0.00071 0.00038
Cl25 0.00028 0.00017 0.00101
Cl26 -0.00125 0.00071 0.00121
Cl27 -0.00034 0.00120 0.00154
Cl28 0.00022 -0.00039 -0.00032
Cl29 -0.00016 -0.00111 0.00032
Cl30 0.00017 0.00014 -0.00088
Cl31 0.00030 -0.00165 0.00114
Cl32 -0.00100 -0.00192 -0.00137
Cl33 0.00088 -0.00002 0.00135
Cl34 -0.00177 -0.00156 -0.00350
Cl35 -0.00105 -0.00120 -0.00059
Cl36 0.00214 0.00008 -0.00190
Ca1 0.00067 -0.00015 -0.00248
Ca2 -0.00250 -0.00291 0.00126
Ca3 -0.00196 0.00213 0.00160
Ca4 -0.00014 -0.00028 0.00051
Rb1 -0.00004 -0.00094 -0.00074
Rb2 -0.00172 0.00007 0.00162
Rb3 0.00059 -0.00104 -0.00161
Rb4 -0.00054 0.00062 -0.00006
Rb5 -0.00023 0.00041 0.00166
Rb6 0.00066 0.00093 0.00018
Rb7 -0.00036 -0.00044 -0.00268
Rb8 0.00660 -0.00238 0.00669
Rb9 0.00004 -0.00019 -0.00124
Rb10 -0.00041 0.00064 0.00050
Rb11 0.00015 0.00088 0.00145
Rb12 0.00012 -0.00038 0.00008
Sr1 -0.00210 0.00383 0.00044
Sr2 0.00020 0.00082 -0.00110
Sr3 0.00088 0.00162 0.00105
Sr4 0.00199 -0.00170 -0.00205
Cd1 0.00134 0.00211 0.00191
Cd2 -0.00116 -0.00193 0.00175
Cd3 -0.00290 -0.00249 0.00011
Cd4 0.00059 0.00080 -0.00103

Rb9 moved by 0.01500 0.00000 0.00000; energy -133003.347985
Cl1 0.00049 0.00077 -0.00070
Cl2 0.00140 0.00023 0.00100
Cl3 -0.00082 0.00068 -0.00062
Cl4 0.00182 -0.00055 -0.00006
Cl5 -0.00056 0.00042 -0.00138
Cl6 0.00039 -0.00017 -0.00031
Cl7 -0.00015 0.00050 0.00119
Cl8 -0.00189 0.00061 0.00068
Cl9 0.00349 -0.00161 -0.00027
Cl10 -0.00090 -0.00064 -0.00097
Cl11 -0.00004 0.00056 -0.00043
Cl12 -0.00028 0.00126 -0.00032
Cl13 0.00153 0.00002 -0.00060
Cl14 0.00182 -0.00062 0.00123
Cl15 -0.00068 -0.00001 -0.00112
Cl16 0.00096 0.00041 -0.00122
Cl17 0.00365 -0.00299 0.00085
Cl18 0.00124 -0.00028 0.00100
Cl19 -0.00029 -0.00036 0.00206
Cl20 -0.00267 0.00018 -0.00187
Cl21 0.00096 0.00058 0.00042
Cl22 -0.00122 0.00003 -0.00089
Cl23 0.00241 -0.00008 0.00024
Cl24 0.00031 0.00043 -0.00035
Cl25 0.00020 0.00008 0.00005
Cl26 0.00025 0.00079 0.00061
Cl27 0.00235 0.00328 0.00090
Cl28 0.00015 -0.00058 -0.00002
Cl29 -0.00031 -0.00174 0.00066
Cl30 0.00010 -0.00071 -0.00127
Cl31 -0.00122 -0.00177 0.00050
Cl32 -0.00174 -0.00058 -0.00144
Cl33 0.00071 -0.00055 0.00060
Cl34 -0.00070 -0.00020 -0.00019
Cl35 0.00118 0.00100 -0.00132
Cl36 0.00147 -0.00031 -0.00151
Ca1 0.00167 -0.00283 -0.00334
Ca2 0.00010 -0.00294 0.00352
Ca3 0.00114 0.00202 0.00416
Ca4 -0.00040 0.00346 -0.00305
Rb1 0.00071 -0.00100 0.00007
Rb2 -0.00148 0.00005 -0.00016
Rb3 0.00372 -0.00101 0.00043
Rb4 -0.00087 0.00074 0.00043
Rb5 -0.00027 0.00048 0.00062
Rb6 0.00066 0.00115 0.00066
Rb7 -0.00091 -0.00049 -0.00118
Rb8 0.00131 -0.00053 -0.00034
Rb9 -0.01924 0.00004 -0.00144
Rb10 -0.00062 0.00044 0.00104
Rb11 0.00012 0.00090 0.00060
Rb12 0.00016 -0.00041 0.00052
Sr1 -0.00059 0.00097 0.00059
Sr2 0.00107 -0.00179 0.00274
Sr3 -0.00029 0.00031 0.00048
Sr4 0.00285 0.00072 0.00143
Cd1 0.00040 -0.00168 -0.00203
Cd2 -0.00240 -0.00065 0.00092
Cd3 -0.00139 0.00051 -0.00002
Cd4 0.00114 0.00349 -0.00177

Rb9 moved by -0.01500 0.00000 0.00000; energy -133003.347977
Cl1 -0.00243 0.00097 -0.00111
Cl2 -0.00040 0.00139 0.00028
Cl3 -0.00081 0.00065 -0.00092
Cl4 0.00213 -0.00007 -0.00108
Cl5 0.00223 0.00030 -0.00135
Cl6 0.00032 -0.00017 -0.00034
Cl7 0.00008 -0.00002 0.00008
Cl8 0.00067 0.00040 0.00069
Cl9 -0.00172 0.00301 -0.00015
Cl10 -0.00095 -0.00057 -0.00095
Cl11 0.00010 -0.00154 -0.00051
Cl12 -0.00007 -0.00052 -0.00036
Cl13 -0.00202 -0.00001 -0.00048
Cl14 -0.00137 -0.00069 0.00112
Cl15 -0.00069 -0.00033 -0.00037
Cl16 0.00107 0.00091 -0.00023
Cl17 -0.00133 0.00086 0.00015
Cl18 0.00123 -0.00026 0.00091
Cl19 0.00077 -0.00119 -0.00107
Cl20 0.00046 0.00005 0.00197
Cl21 0.00091 0.00056 0.00062
Cl22 -0.00094 -0.00053 0.00009
Cl23 -0.00038 0.00000 0.00012
Cl24 0.00026 0.00041 -0.00040
Cl25 0.00038 0.00049 0.00089
Cl26 -0.00273 0.00077 0.00067
Cl27 -0.00279 -0.00098 0.00106
Cl28 0.00011 -0.00058 -0.00016
Cl29 -0.00019 0.00020 0.00070
Cl30 0.00026 0.00089 -0.00145
Cl31 0.00169 -0.00141 0.00053
Cl32 0.00150 -0.00054 -0.00141
Cl33 0.00078 -0.00011 -0.00055
Cl34 -0.00059 -0.00070 -0.00106
Cl35 -0.00366 -0.00303 -0.00177
Cl36 0.00144 -0.00032 -0.00158
Ca1 -0.00014 0.00255 0.00126
Ca2 -0.00163 0.00259 -0.00098
Ca3 -0.00050 -0.00377 -0.00068
Ca4 -0.00252 -0.00118 0.00154
Rb1 -0.00036 -0.00094 -0.00007
Rb2 0.00003 0.00000 -0.00003
Rb3 -0.00287 -0.00102 0.00033
Rb4 -0.00022 0.00096 0.00027
Rb5 -0.00038 0.00048 0.00071
Rb6 0.00065 0.00113 0.00074
Rb7 -0.00001 -0.00044 -0.00070
Rb8 -0.00029 -0.00057 -0.00029
Rb9 0.01988 -0.00043 0.00057
Rb10 -0.00015 0.00030 0.00087
Rb11 0.00009 0.00098 0.00070
Rb12 0.00006 -0.00051 0.00060
Sr1 -0.00045 0.00098 0.00136
Sr2 -0.00082 0.00330 -0.00226
Sr3 -0.00005 0.00032 -0.00008
Sr4 0.00084 -0.00398 -0.00313
Cd1 -0.00119 0.00299 0.00254
Cd2 -0.00220 -0.00069 0.00025
Cd3 -0.00125 0.00051 0.00107
Cd4 0.00016 -0.00192 0.00286

Rb9 moved by 0.00649 0.01352 0.00000; energy -133003.347952
Cl1 -0.00033 0.00319 -0.00079
Cl2 0.00096 0.00302 0.00072
Cl3 -0.00082 0.00096 -0.00070
Cl4 0.00175 -0.00041 0.00005
Cl5 0.00023 0.00035 -0.00109
Cl6 0.00036 -0.00014 -0.00017
Cl7 0.00009 0.00042 0.00046
Cl8 -0.00107 0.00044 0.00041
Cl9 -0.00024 0.00423 -0.00012
Cl10 -0.00093 -0.00090 -0.00095
Cl11 0.00036 -0.00173 -0.00042
Cl12 0.00010 -0.00056 -0.00043
Cl13 0.00020 -0.00036 0.00094
Cl14 0.00116 -0.00131 -0.00024
Cl15 -0.00055 -0.00015 -0.00051
Cl16 0.00085 0.00058 -0.00135
Cl17 0.00055 0.00113 0.00007
Cl18 0.00125 -0.00027 0.00104
Cl19 -0.00004 0.00155 0.00121
Cl20 -0.00181 0.00171 -0.00080
Cl21 0.00094 0.00085 0.00046
Cl22 -0.00098 -0.00012 -0.00020
Cl23 0.00157 -0.00077 0.00167
Cl24 0.00031 0.00042 -0.00055
Cl25 0.00009 0.00011 -0.00009
Cl26 -0.00058 0.00017 -0.00101
Cl27 0.00308 0.00601 0.00105
Cl28 0.00014 -0.00086 -0.00007
Cl29 -0.00062 -0.00259 0.00066
Cl30 -0.00015 -0.00182 -0.00118
Cl31 -0.00049 -0.00179 0.00085
Cl32 -0.00077 -0.00061 -0.00177
Cl33 0.00057 -0.00039 0.00060
Cl34 -0.00053 -0.00035 -0.00071
Cl35 0.00143 0.00341 -0.00117
Cl36 0.00147 -0.00028 -0.00158
Ca1 -0.00111 -0.00101 0.00077
Ca2 -0.00245 -0.00080 -0.00069
Ca3 0.00267 0.00092 0.00562
Ca4 0.00088 0.00248 -0.00446
Rb1 0.00042 -0.00124 0.00004
Rb2 -0.00104 -0.00067 -0.00009
Rb3 0.00186 -0.00219 0.00040
Rb4 -0.00083 0.00299 0.00041
Rb5 -0.00032 0.00094 0.00052
Rb6 0.00061 0.00162 0.00053
Rb7 -0.00067 -0.00119 -0.00106
Rb8 0.00084 -0.00082 -0.00031
Rb9 -0.00798 -0.02216 -0.00073
Rb10 -0.00038 0.00256 0.00093
Rb11 0.00012 0.00137 0.00079
Rb12 0.00019 0.00007 0.00063
Sr1 -0.00056 0.00099 0.00083
Sr2 -0.00146 0.00045 -0.00108
Sr3 -0.00022 0.00032 0.00032
Sr4 0.00434 0.00025 0.00267
Cd1 -0.00162 -0.00004 0.00173
Cd2 -0.00233 -0.00067 0.00073
Cd3 -0.00135 0.00051 0.00027
Cd4 0.00283 0.00213 -0.00307

Rb9 moved by -0.00649 -0.01352 0.00000; energy -133003.347954
Cl1 -0.00152 -0.00145 -0.00091
Cl2 0.00013 -0.00142 0.00048
Cl3 -0.00081 0.00037 -0.00084
Cl4 0.00220 -0.00020 -0.00119
Cl5 0.00144 0.00038 -0.00164
Cl6 0.00034 -0.00021 -0.00048
Cl7 -0.00016 0.00006 0.00080
Cl8 -0.00016 0.00058 0.00096
Cl9 0.00199 -0.00285 -0.00030
Cl10 -0.00093 -0.00031 -0.00097
Cl11 -0.00030 0.00075 -0.00052
Cl12 -0.00045 0.00130 -0.00026
Cl13 -0.00070 0.00036 -0.00202
Cl14 -0.00073 0.00000 0.00261
Cl15 -0.00083 -0.00020 -0.00099
Cl16 0.00118 0.00073 -0.00010
Cl17 0.00171 -0.00315 0.00093
Cl18 0.00123 -0.00027 0.00086
Cl19 0.00050 -0.00309 -0.00022
Cl20 -0.00040 -0.00147 0.00091
Cl21 0.00093 0.00029 0.00057
Cl22 -0.00119 -0.00037 -0.00061
Cl23 0.00047 0.00068 -0.00130
Cl24 0.00027 0.00042 -0.00019
Cl25 0.00049 0.00046 0.00103
Cl26 -0.00190 0.00139 0.00227
Cl27 -0.00328 -0.00343 0.00091
Cl28 0.00012 -0.00030 -0.00011
Cl29 0.00012 0.00105 0.00070
Cl30 0.00052 0.00200 -0.00154
Cl31 0.00097 -0.00140 0.00018
Cl32 0.00054 -0.00052 -0.00108
Cl33 0.00092 -0.00027 -0.00055
Cl34 -0.00076 -0.00055 -0.00055
Cl35 -0.00414 -0.00573 -0.00193
Cl36 0.00145 -0.00035 -0.00151
Ca1 0.00263 0.00070 -0.00287
Ca2 0.00091 0.00042 0.00324
Ca3 -0.00206 -0.00266 -0.00218
Ca4 -0.00377 -0.00022 0.00292
Rb1 -0.00007 -0.00071 -0.00004
Rb2 -0.00042 0.00072 -0.00010
Rb3 -0.00101 0.00016 0.00036
Rb4 -0.00025 -0.00131 0.00029
Rb5 -0.00034 0.00002 0.00081
Rb6 0.00070 0.00066 0.00087
Rb7 -0.00025 0.00026 -0.00082
Rb8 0.00019 -0.00028 -0.00031
Rb9 0.00853 0.02170 -0.00018
Rb10 -0.00040 -0.00181 0.00098
Rb11 0.00009 0.00051 0.00051
Rb12 0.00003 -0.00099 0.00049
Sr1 -0.00049 0.00096 0.00112
Sr2 0.00172 0.00109 0.00153
Sr3 -0.00012 0.00031 0.00008
Sr4 -0.00062 -0.00352 -0.00435
Cd1 0.00083 0.00138 -0.00120
Cd2 -0.00226 -0.00066 0.00045
Cd3 -0.00129 0.00050 0.00079
Cd4 -0.00156 -0.00055 0.00419

Rb9 moved by 0.00461 0.00009 0.01427; energy -133003.348059
Cl1 0.00002 0.00077 0.00097
Cl2 0.00079 0.00110 0.00185
Cl3 -0.00074 0.00065 -0.00136
Cl4 0.00202 -0.00018 -0.00116
Cl5 0.00033 0.00074 -0.00094
Cl6 0.00038 -0.00008 -0.00095
Cl7 0.00009 0.00009 -0.00002
Cl8 -0.00093 0.00020 0.00126
Cl9 0.00177 -0.00016 0.00227
Cl10 -0.00093 -0.00063 -0.00143
Cl11 0.00003 -0.00007 -0.00016
Cl12 -0.00017 0.00061 -0.00008
Cl13 0.00059 0.00162 -0.00132
Cl14 0.00108 -0.00218 0.00049
Cl15 -0.00077 -0.00003 -0.00166
Cl16 0.00088 0.00035 -0.00183
Cl17 0.00160 -0.00136 0.00306
Cl18 0.00122 -0.00022 0.00037
Cl19 0.00123 -0.00109 0.00085
Cl20 -0.00317 0.00019 -0.00100
Cl21 0.00089 0.00059 -0.00008
Cl22 -0.00125 0.00008 -0.00135
Cl23 0.00155 0.00156 -0.00059
Cl24 0.00029 0.00035 -0.00102
Cl25 0.00022 0.00011 -0.00035
Cl26 -0.00082 -0.00108 -0.00033
Cl27 0.00041 0.00169 0.00323
Cl28 0.00013 -0.00057 -0.00056
Cl29 -0.00028 -0.00111 0.00098
Cl30 0.00024 -0.00009 -0.00109
Cl31 -0.00014 -0.00129 0.00096
Cl32 -0.00072 -0.00095 -0.00109
Cl33 0.00094 -0.00023 -0.00100
Cl34 -0.00051 -0.00058 -0.00159
Cl35 -0.00044 -0.00034 0.00120
Cl36 0.00150 -0.00037 -0.00212
Ca1 -0.00082 0.00137 -0.00211
Ca2 0.00105 -0.00344 0.00161
Ca3 0.00222 0.00261 0.00224
Ca4 -0.00259 -0.00006 -0.00183
Rb1 0.00030 -0.00102 0.00079
Rb2 -0.00102 0.00009 0.00181
Rb3 0.00138 -0.00103 -0.00140
Rb4 -0.00060 0.00090 -0.00054
Rb5 -0.00033 0.00029 0.00113
Rb6 0.00069 0.00089 0.00123
Rb7 -0.00070 -0.00046 0.00062
Rb8 0.00078 -0.00051 0.00045
Rb9 -0.00659 -0.00007 -0.00709
Rb10 -0.00049 0.00035 0.00011
Rb11 0.00012 0.00110 0.00116
Rb12 0.00013 -0.00020 0.00101
Sr1 -0.00071 0.00102 0.00226
Sr2 0.00226 -0.00203 0.00060
Sr3 -0.00007 0.00030 0.00165
Sr4 0.00382 0.00085 -0.00058
Cd1 -0.00150 0.00178 -0.00085
Cd2 -0.00227 -0.00066 0.00203
Cd3 -0.00138 0.00049 0.00189
Cd4 -0.00097 -0.00069 -0.00061

Rb9 moved by -0.00461 -0.00009 -0.01427; energy -133003.348069
Cl1 -0.00205 0.00098 -0.00286
Cl2 0.00030 0.00051 -0.00063
Cl3 -0.00089 0.00068 -0.00019
Cl4 0.00193 -0.00043 0.00001
Cl5 0.00135 -0.00002 -0.00180
Cl6 0.00032 -0.00026 0.00030
Cl7 -0.00015 0.00039 0.00128
Cl8 -0.00030 0.00081 0.00012
Cl9 0.00008 0.00141 -0.00269
Cl10 -0.00092 -0.00058 -0.00049
Cl11 0.00002 -0.00091 -0.00078
Cl12 -0.00018 0.00014 -0.00060
Cl13 -0.00106 -0.00160 0.00026
Cl14 -0.00065 0.00088 0.00186
Cl15 -0.00061 -0.00031 0.00017
Cl16 0.00116 0.00096 0.00037
Cl17 0.00060 -0.00061 -0.00206
Cl18 0.00126 -0.00032 0.00153
Cl19 -0.00078 -0.00047 0.00013
Cl20 0.00095 0.00005 0.00112
Cl21 0.00098 0.00055 0.00111
Cl22 -0.00091 -0.00057 0.00054
Cl23 0.00048 -0.00166 0.00094
Cl24 0.00029 0.00048 0.00028
Cl25 0.00036 0.00046 0.00129
Cl26 -0.00166 0.00261 0.00161
Cl27 -0.00094 0.00043 -0.00126
Cl28 0.00013 -0.00059 0.00038
Cl29 -0.00022 -0.00042 0.00038
Cl30 0.00012 0.00027 -0.00162
Cl31 0.00061 -0.00190 0.00008
Cl32 0.00050 -0.00018 -0.00177
Cl33 0.00055 -0.00044 0.00105
Cl34 -0.00078 -0.00032 0.00033
Cl35 -0.00195 -0.00154 -0.00429
Cl36 0.00141 -0.00026 -0.00096
Ca1 0.00233 -0.00167 -0.00001
Ca2 -0.00260 0.00311 0.00095
Ca3 -0.00161 -0.00439 0.00125
Ca4 -0.00032 0.00231 0.00034
Rb1 0.00004 -0.00093 -0.00079
Rb2 -0.00043 -0.00004 -0.00202
Rb3 -0.00053 -0.00100 0.00216
Rb4 -0.00050 0.00080 0.00124
Rb5 -0.00032 0.00067 0.00020
Rb6 0.00063 0.00139 0.00017
Rb7 -0.00022 -0.00046 -0.00249
Rb8 0.00024 -0.00059 -0.00107
Rb9 0.00735 -0.00028 0.00634
Rb10 -0.00028 0.00039 0.00180
Rb11 0.00009 0.00078 0.00015
Rb12 0.00010 -0.00071 0.00011
Sr1 -0.00033 0.00093 -0.00030
Sr2 -0.00198 0.00353 -0.00014
Sr3 -0.00027 0.00033 -0.00125
Sr4 -0.00010 -0.00411 -0.00114
Cd1 0.00072 -0.00044 0.00138
Cd2 -0.00232 -0.00068 -0.00085
Cd3 -0.00126 0.00053 -0.00083
Cd4 0.00224 0.00228 0.00167

Rb10 moved by 0.01500 0.00000 0.00000; energy -133003.348011
Cl1 -0.00090 -0.00006 -0.00090
Cl2 0.00057 -0.00001 0.00061
Cl3 -0.00081 0.00072 -0.00080
Cl4 0.00181 -0.00002 -0.00002
Cl5 -0.00057 0.00037 -0.00137
Cl6 0.00040 -0.00016 -0.00034
Cl7 -0.00013 0.00003 0.00105
Cl8 -0.00185 0.00049 0.00068
Cl9 0.00466 0.00454 -0.00040
Cl10 -0.00093 -0.00061 -0.00084
Cl11 0.00126 0.00019 -0.00027
Cl12 -0.00098 0.00048 0.00150
Cl13 -0.00105 -0.00008 -0.00064
Cl14 -0.00110 -0.00063 0.00117
Cl15 -0.00065 -0.00001 -0.00041
Cl16 0.00107 0.00039 -0.00030
Cl17 0.00000 0.00068 0.00043
Cl18 0.00128 -0.00027 0.00093
Cl19 0.00023 0.00002 0.00055
Cl20 -0.00113 0.00078 0.00001
Cl21 0.00094 0.00055 0.00053
Cl22 -0.00122 -0.00052 -0.00092
Cl23 0.00276 -0.00007 0.00015
Cl24 0.00030 0.00042 -0.00036
Cl25 0.00018 0.00043 0.00004
Cl26 -0.00016 0.00074 0.00068
Cl27 0.00278 -0.00181 0.00114
Cl28 0.00013 -0.00059 -0.00021
Cl29 0.00113 -0.00100 0.00040
Cl30 -0.00054 -0.00051 -0.00305
Cl31 0.00178 -0.00139 0.00070
Cl32 0.00189 -0.00079 -0.00123
Cl33 0.00080 -0.00050 -0.00022
Cl34 -0.00058 -0.00016 -0.00110
Cl35 -0.00236 -0.00270 -0.00205
Cl36 0.00141 -0.00031 -0.00155
Ca1 0.00160 0.00176 -0.00300
Ca2 0.00040 0.00272 0.00372
Ca3 0.00093 0.00255 -0.00048
Ca4 -0.00040 -0.00179 -0.00311
Rb1 0.00019 -0.00097 0.00003
Rb2 -0.00072 0.00001 -0.00008
Rb3 0.00046 -0.00101 0.00033
Rb4 0.00271 0.00079 0.00033
Rb5 -0.00114 0.00050 0.00065
Rb6 0.00121 0.00110 0.00068
Rb7 -0.00047 -0.00040 -0.00092
Rb8 0.00053 -0.00058 -0.00029
Rb9 0.00002 -0.00006 -0.00050
Rb10 -0.01520 -0.00034 0.00156
Rb11 0.00083 0.00096 0.00067
Rb12 -0.00046 -0.00051 0.00060
Sr1 -0.00060 0.00093 0.00063
Sr2 0.00032 -0.00142 -0.00157
Sr3 -0.00028 0.00033 0.00053
Sr4 0.00286 -0.00351 0.00138
Cd1 -0.00010 -0.00225 0.00198
Cd2 -0.00222 -0.00066 0.00026
Cd3 -0.00126 0.00049 0.00093
Cd4 0.00040 0.00270 0.00212

Rb10 moved by -0.01500 0.00000 0.00000; energy -133003.348022
Cl1 -0.00093 0.00181 -0.00079
Cl2 0.00055 0.00163 0.00058
Cl3 -0.00081 0.00061 -0.00074
Cl4 0.00213 -0.00060 -0.00112
Cl5 0.00224 0.00037 -0.00136
Cl6 0.00030 -0.00018 -0.00031
Cl7 0.00007 0.00045 0.00022
Cl8 0.00063 0.00053 0.00069
Cl9 -0.00292 -0.00349 0.00000
Cl10 -0.00092 -0.00060 -0.00108
Cl11 -0.00134 -0.00117 -0.00079
Cl12 0.00062 0.00027 -0.00219
Cl13 0.00056 0.00009 -0.00045
Cl14 0.00155 -0.00068 0.00119
Cl15 -0.00072 -0.00034 -0.00108
Cl16 0.00096 0.00093 -0.00115
Cl17 0.00220 -0.00267 0.00058
Cl18 0.00120 -0.00027 0.00098
Cl19 0.00021 -0.00157 0.00045
Cl20 -0.00109 -0.00055 0.00010
Cl21 0.00094 0.00059 0.00050
Cl22 -0.00094 0.00002 0.00012
Cl23 -0.00072 -0.00003 0.00021
Cl24 0.00027 0.00042 -0.00038
Cl25 0.00039 0.00014 0.00090
Cl26 -0.00232 0.00081 0.00059
Cl27 -0.00322 0.00378 0.00084
Cl28 0.00013 -0.00057 0.00003
Cl29 -0.00150 -0.00054 0.00084
Cl30 0.00092 0.00069 0.00033
Cl31 -0.00131 -0.00182 0.00032
Cl32 -0.00213 -0.00035 -0.00161
Cl33 0.00069 -0.00017 0.00027
Cl34 -0.00071 -0.00074 -0.00016
Cl35 -0.00002 0.00080 -0.00105
Cl36 0.00150 -0.00032 -0.00153
Ca1 -0.00008 -0.00207 0.00092
Ca2 -0.00193 -0.00311 -0.00119
Ca3 -0.00031 -0.00426 0.00395
Ca4 -0.00251 0.00403 0.00159
Rb1 0.00015 -0.00098 -0.00003
Rb2 -0.00073 0.00005 -0.00012
Rb3 0.00039 -0.00103 0.00043
Rb4 -0.00380 0.00090 0.00038
Rb5 0.00049 0.00045 0.00069
Rb6 0.00010 0.00118 0.00072
Rb7 -0.00045 -0.00052 -0.00096
Rb8 0.00049 -0.00052 -0.00033
Rb9 0.00049 -0.00031 -0.00043
Rb10 0.01445 0.00155 0.00060
Rb11 -0.00062 0.00092 0.00063
Rb12 0.00069 -0.00041 0.00051
Sr1 -0.00045 0.00102 0.00133
Sr2 -0.00004 0.00296 0.00205
Sr3 -0.00006 0.00030 -0.00013
Sr4 0.00084 0.00022 -0.00309
Cd1 -0.00066 0.00361 -0.00147
Cd2 -0.00238 -0.00068 0.00091
Cd3 -0.00139 0.00053 0.00012
Cd4 0.00085 -0.00111 -0.00102

Rb10 moved by 0.00649 0.01352 0.00000; energy -133003.347931
Cl1 -0.00138 -0.00104 -0.00096
Cl2 0.00018 -0.00129 0.00068
Cl3 -0.00080 0.00033 -0.00079
Cl4 0.00211 -0.00019 -0.00080
Cl5 0.00025 0.00027 -0.00164
Cl6 0.00038 -0.00015 -0.00056
Cl7 -0.00021 0.00009 0.00119
Cl8 -0.00121 0.00048 0.00101
Cl9 0.00590 0.00787 -0.00064
Cl10 -0.00092 -0.00029 -0.00092
Cl11 0.00059 0.00226 -0.00053
Cl12 -0.00054 0.00214 0.00058
Cl13 -0.00043 -0.00012 -0.00087
Cl14 -0.00051 -0.00060 0.00148
Cl15 -0.00055 -0.00007 -0.00103
Cl16 0.00084 0.00054 0.00006
Cl17 0.00205 -0.00100 0.00058
Cl18 0.00121 -0.00027 0.00097
Cl19 0.00071 -0.00218 0.00045
Cl20 -0.00076 -0.00079 0.00009
Cl21 0.00094 0.00025 0.00054
Cl22 -0.00135 -0.00037 -0.00111
Cl23 0.00179 -0.00087 -0.00150
Cl24 0.00029 0.00047 -0.00026
Cl25 0.00036 0.00042 0.00065
Cl26 -0.00087 0.00015 0.00194
Cl27 -0.00142 0.00453 0.00071
Cl28 0.00013 -0.00024 -0.00015
Cl29 0.00020 0.00151 0.00054
Cl30 -0.00027 0.00164 -0.00208
Cl31 0.00036 0.00290 0.00375
Cl32 0.00131 0.00347 -0.00346
Cl33 0.00062 -0.00046 -0.00070
Cl34 -0.00039 -0.00028 -0.00018
Cl35 -0.00325 -0.00239 -0.00202
Cl36 0.00146 -0.00035 -0.00157
Ca1 0.00272 0.00131 -0.00446
Ca2 0.00223 0.00176 0.00522
Ca3 0.00344 0.00145 -0.00158
Ca4 -0.00343 0.00066 0.00117
Rb1 0.00014 -0.00061 0.00013
Rb2 -0.00075 0.00058 0.00007
Rb3 0.00041 0.00111 0.00047
Rb4 0.00091 -0.00043 0.00035
Rb5 -0.00065 -0.00032 0.00060
Rb6 0.00093 0.00087 0.00069
Rb7 -0.00040 -0.00001 -0.00105
Rb8 0.00053 0.00002 -0.00057
Rb9 0.00022 0.00201 -0.00054
Rb10 -0.00746 -0.02557 0.00144
Rb11 0.00039 0.00067 0.00067
Rb12 -0.00018 -0.00117 0.00074
Sr1 -0.00060 0.00095 0.00088
Sr2 -0.00181 0.00034 0.00141
Sr3 -0.00016 0.00030 0.00042
Sr4 0.00046 -0.00215 -0.00267
Cd1 -0.00291 -0.00029 -0.00093
Cd2 -0.00226 -0.00066 0.00037
Cd3 -0.00130 0.00050 0.00069
Cd4 0.00271 0.00225 0.00302

Rb10 moved by -0.00649 -0.01352 0.00000; energy -133003.347924
Cl1 -0.00045 0.00279 -0.00073
Cl2 0.00094 0.00290 0.00051
Cl3 -0.00082 0.00099 -0.00076
Cl4 0.00184 -0.00043 -0.00034
Cl5 0.00143 0.00045 -0.00109
Cl6 0.00032 -0.00019 -0.00010
Cl7 0.00015 0.00039 0.00007
Cl8 0.00000 0.00054 0.00037
Cl9 -0.00449 -0.00720 0.00028
Cl10 -0.00093 -0.00092 -0.00100
Cl11 -0.00055 -0.00324 -0.00042
Cl12 0.00018 -0.00141 -0.00126
Cl13 -0.00006 0.00014 -0.00022
Cl14 0.00095 -0.00070 0.00088
Cl15 -0.00082 -0.00027 -0.00046
Cl16 0.00119 0.00078 -0.00151
Cl17 0.00015 -0.00096 0.00043
Cl18 0.00127 -0.00027 0.00093
Cl19 -0.00027 0.00062 0.00055
Cl20 -0.00146 0.00102 0.00002
Cl21 0.00093 0.00089 0.00049
Cl22 -0.00081 -0.00013 0.00031
Cl23 0.00023 0.00076 0.00187
Cl24 0.00028 0.00036 -0.00049
Cl25 0.00022 0.00016 0.00029
Cl26 -0.00163 0.00140 -0.00069
Cl27 0.00098 -0.00251 0.00127
Cl28 0.00013 -0.00092 -0.00003
Cl29 -0.00068 -0.00303 0.00079
Cl30 0.00064 -0.00145 -0.00063
Cl31 0.00011 -0.00590 -0.00250
Cl32 -0.00155 -0.00436 0.00043
Cl33 0.00087 -0.00020 0.00074
Cl34 -0.00090 -0.00062 -0.00107
Cl35 0.00083 0.00051 -0.00108
Cl36 0.00145 -0.00028 -0.00151
Ca1 -0.00122 -0.00162 0.00240
Ca2 -0.00380 -0.00214 -0.00272
Ca3 -0.00279 -0.00318 0.00501
Ca4 0.00052 0.00162 -0.00267
Rb1 0.00020 -0.00134 -0.00012
Rb2 -0.00070 -0.00053 -0.00027
Rb3 0.00043 -0.00313 0.00029
Rb4 -0.00201 0.00213 0.00035
Rb5 0.00000 0.00128 0.00074
Rb6 0.00038 0.00141 0.00071
Rb7 -0.00052 -0.00092 -0.00082
Rb8 0.00050 -0.00112 -0.00005
Rb9 0.00030 -0.00240 -0.00040
Rb10 0.00708 0.02659 0.00044
Rb11 -0.00019 0.00121 0.00064
Rb12 0.00041 0.00025 0.00038
Sr1 -0.00044 0.00100 0.00108
Sr2 0.00208 0.00118 -0.00094
Sr3 -0.00018 0.00033 -0.00003
Sr4 0.00324 -0.00112 0.00094
Cd1 0.00212 0.00161 0.00145
Cd2 -0.00233 -0.00068 0.00080
Cd3 -0.00135 0.00052 0.00037
Cd4 -0.00143 -0.00068 -0.00191

Rb10 moved by 0.00461 0.00009 0.01427; energy -133003.348027
Cl1 -0.00084 0.00069 -0.00046
Cl2 0.00043 0.00028 0.00084
Cl3 -0.00080 0.00067 -0.00132
Cl4 0.00207 -0.00045 -0.00119
Cl5 0.00045 -0.00002 -0.00084
Cl6 0.00036 -0.00026 -0.00100
Cl7 0.00005 0.00036 -0.00006
Cl8 -0.00093 0.00076 0.00122
Cl9 0.00177 0.00128 0.00222
Cl10 -0.00087 -0.00058 -0.00156
Cl11 0.00064 0.00006 0.00119
Cl12 0.00130 0.00052 -0.00070
Cl13 -0.00041 -0.00033 -0.00051
Cl14 -0.00011 -0.00022 0.00135
Cl15 -0.00049 -0.00036 -0.00173
Cl16 0.00120 0.00083 -0.00161
Cl17 0.00081 -0.00053 0.00282
Cl18 0.00124 -0.00026 0.00038
Cl19 0.00015 -0.00051 0.00079
Cl20 -0.00106 0.00009 0.00018
Cl21 0.00094 0.00057 0.00004
Cl22 -0.00126 -0.00055 -0.00130
Cl23 0.00153 -0.00193 -0.00053
Cl24 0.00031 0.00050 -0.00101
Cl25 0.00022 0.00052 -0.00047
Cl26 -0.00081 0.00218 -0.00015
Cl27 0.00075 -0.00005 0.00357
Cl28 0.00005 -0.00058 -0.00077
Cl29 -0.00008 -0.00087 0.00229
Cl30 -0.00164 -0.00047 -0.00281
Cl31 0.00024 0.00234 0.00498
Cl32 0.00016 -0.00298 0.00150
Cl33 0.00065 -0.00061 -0.00143
Cl34 -0.00079 -0.00010 -0.00212
Cl35 -0.00171 -0.00150 0.00074
Cl36 0.00145 -0.00030 -0.00208
Ca1 -0.00029 -0.00132 -0.00194
Ca2 0.00145 0.00303 0.00120
Ca3 -0.00163 -0.00229 0.00071
Ca4 -0.00293 0.00260 -0.00220
Rb1 0.00014 -0.00087 0.00054
Rb2 -0.00072 0.00028 0.00044
Rb3 0.00037 -0.00091 -0.00099
Rb4 0.00046 0.00084 -0.00133
Rb5 -0.00060 0.00033 0.00275
Rb6 0.00082 0.00118 0.00157
Rb7 -0.00046 -0.00059 -0.00033
Rb8 0.00051 -0.00073 0.00016
Rb9 0.00026 -0.00019 -0.00135
Rb10 -0.00443 0.00002 -0.01346
Rb11 0.00032 0.00091 0.00151
Rb12 -0.00003 -0.00045 0.00232
Sr1 -0.00072 0.00103 0.00232
Sr2 -0.00187 0.00215 -0.00007
Sr3 -0.00006 0.00031 0.00171
Sr4 0.00380 -0.00420 -0.00008
Cd1 0.00154 -0.00225 0.00054
Cd2 -0.00237 -0.00069 0.00199
Cd3 -0.00119 0.00047 0.00236
Cd4 0.00267 0.00312 0.00115

Rb10 moved by -0.00461 -0.00009 -0.01427; energy -133003.348003
Cl1 -0.00099 0.00106 -0.00123
Cl2 0.00068 0.00133 0.00036
Cl3 -0.00083 0.00066 -0.00023
Cl4 0.00188 -0.00017 0.00004
Cl5 0.00123 0.00074 -0.00189
Cl6 0.00034 -0.00008 0.00035
Cl7 -0.00011 0.00012 0.00132
Cl8 -0.00029 0.00026 0.00016
Cl9 0.00008 0.00001 -0.00264
Cl10 -0.00099 -0.00063 -0.00037
Cl11 -0.00076 -0.00104 -0.00229
Cl12 -0.00164 0.00023 0.00004
Cl13 -0.00008 0.00035 -0.00058
Cl14 0.00056 -0.00108 0.00101
Cl15 -0.00088 0.00001 0.00024
Cl16 0.00083 0.00048 0.00015
Cl17 0.00140 -0.00144 -0.00182
Cl18 0.00124 -0.00028 0.00152
Cl19 0.00029 -0.00105 0.00021
Cl20 -0.00116 0.00014 -0.00007
Cl21 0.00094 0.00057 0.00099
Cl22 -0.00090 0.00005 0.00049
Cl23 0.00049 0.00184 0.00087
Cl24 0.00027 0.00034 0.00026
Cl25 0.00036 0.00005 0.00142
Cl26 -0.00167 -0.00062 0.00142
Cl27 -0.00127 0.00217 -0.00161
Cl28 0.00021 -0.00058 0.00059
Cl29 -0.00037 -0.00067 -0.00098
Cl30 0.00199 0.00065 0.00010
Cl31 0.00022 -0.00530 -0.00377
Cl32 -0.00040 0.00199 -0.00443
Cl33 0.00084 -0.00005 0.00147
Cl34 -0.00050 -0.00080 0.00086
Cl35 -0.00069 -0.00039 -0.00382
Cl36 0.00147 -0.00032 -0.00100
Ca1 0.00180 0.00103 -0.00017
Ca2 -0.00300 -0.00343 0.00136
Ca3 0.00226 0.00054 0.00278
Ca4 0.00003 -0.00034 0.00072
Rb1 0.00020 -0.00108 -0.00054
Rb2 -0.00074 -0.00023 -0.00063
Rb3 0.00048 -0.00112 0.00175
Rb4 -0.00156 0.00086 0.00203
Rb5 -0.00005 0.00063 -0.00144
Rb6 0.00050 0.00110 -0.00017
Rb7 -0.00046 -0.00034 -0.00155
Rb8 0.00052 -0.00037 -0.00077
Rb9 0.00025 -0.00018 0.00041
Rb10 0.00379 0.00032 0.01547
Rb11 -0.00011 0.00098 -0.00020
Rb12 0.00025 -0.00047 -0.00118
Sr1 -0.00032 0.00092 -0.00036
Sr2 0.00213 -0.00062 0.00052
Sr3 -0.00028 0.00032 -0.00131
Sr4 -0.00008 0.00088 -0.00164
Cd1 -0.00234 0.00361 -0.00001
Cd2 -0.00222 -0.00065 -0.00082
Cd3 -0.00145 0.00055 -0.00131
Cd4 -0.00138 -0.00151 -0.00007

Rb11 moved by 0.01500 0.00000 0.00000; energy -133003.348038
Cl1 -0.00094 0.00160 -0.00087
Cl2 0.00055 0.00081 0.00061
Cl3 -0.00078 -0.00012 -0.00072
Cl4 0.00422 0.00159 -0.00052
Cl5 0.00205 0.00033 -0.00133
Cl6 -0.00084 -0.00021 -0.00029
Cl7 -0.00008 0.00004 0.00020
Cl8 -0.00058 0.00051 0.00068
Cl9 0.00082 0.00085 -0.00065
Cl10 -0.00033 0.00001 -0.00126
Cl11 -0.00012 -0.00089 -0.00164
Cl12 -0.00016 0.00037 -0.00047
Cl13 -0.00028 0.00002 -0.00055
Cl14 0.00200 -0.00072 0.00108
Cl15 -0.00057 0.00013 -0.00123
Cl16 -0.00006 0.00229 -0.00083
Cl17 0.00120 -0.00125 0.00020
Cl18 -0.00033 -0.00024 0.00098
Cl19 0.00024 -0.00161 0.00051
Cl20 -0.00110 0.00014 0.00004
Cl21 0.00094 0.00124 0.00050
Cl22 0.00098 -0.00177 -0.00040
Cl23 -0.00022 -0.00005 0.00019
Cl24 0.00144 0.00040 -0.00043
Cl25 0.00012 0.00049 0.00093
Cl26 -0.00123 0.00079 0.00062
Cl27 -0.00038 0.00084 0.00144
Cl28 0.00149 -0.00137 -0.00039
Cl29 -0.00083 -0.00063 0.00216
Cl30 0.00016 0.00009 -0.00125
Cl31 0.00023 -0.00160 0.00052
Cl32 -0.00125 -0.00059 -0.00150
Cl33 0.00078 -0.00060 0.00036
Cl34 -0.00145 -0.00197 -0.00079
Cl35 -0.00112 -0.00073 -0.00115
Cl36 0.00348 -0.00045 -0.00150
Ca1 0.00066 -0.00015 -0.00072
Ca2 0.00000 -0.00227 0.00323
Ca3 0.00063 -0.00335 -0.00019
Ca4 -0.00061 0.00331 -0.00272
Rb1 0.00016 -0.00100 0.00002
Rb2 -0.00081 0.00003 -0.00013
Rb3 0.00043 -0.00098 0.00040
Rb4 -0.00126 0.00083 0.00036
Rb5 0.00292 0.00041 0.00059
Rb6 0.00129 0.00115 0.00084
Rb7 -0.00044 -0.00042 -0.00093
Rb8 0.00044 -0.00041 -0.00034
Rb9 0.00027 -0.00018 -0.00046
Rb10 0.00034 0.00034 0.00094
Rb11 -0.01207 0.00115 0.00138
Rb12 -0.00047 -0.00047 0.00044
Sr1 0.00042 0.00361 0.00310
Sr2 0.00018 0.00075 0.00063
Sr3 0.00081 -0.00230 -0.00200
Sr4 0.00177 -0.00167 -0.00118
Cd1 -0.00043 0.00317 0.00225
Cd2 -0.00195 -0.00354 0.00247
Cd3 -0.00106 0.00346 -0.00143
Cd4 0.00074 0.00078 0.00020

Rb11 moved by -0.01500 0.00000 0.00000; energy -133003.348035
Cl1 -0.00089 0.00014 -0.00082
Cl2 0.00056 0.00081 0.00058
Cl3 -0.00085 0.00145 -0.00082
Cl4 -0.00034 -0.00234 -0.00061
Cl5 -0.00038 0.00039 -0.00140
Cl6 0.00154 -0.00013 -0.00036
Cl7 0.00002 0.00044 0.00107
Cl8 -0.00064 0.00051 0.00069
Cl9 0.00102 0.00042 0.00023
Cl10 -0.00164 -0.00123 -0.00076
Cl11 0.00023 -0.00009 0.00074
Cl12 -0.00019 0.00038 -0.00022
Cl13 -0.00021 0.00000 -0.00054
Cl14 -0.00155 -0.00061 0.00126
Cl15 -0.00081 -0.00048 -0.00026
Cl16 0.00208 -0.00098 -0.00063
Cl17 0.00101 -0.00073 0.00081
Cl18 0.00281 -0.00030 0.00093
Cl19 0.00021 0.00006 0.00050
Cl20 -0.00111 0.00010 0.00007
Cl21 0.00092 -0.00010 0.00053
Cl22 -0.00308 0.00116 -0.00040
Cl23 0.00225 -0.00004 0.00017
Cl24 -0.00087 0.00043 -0.00032
Cl25 0.00046 0.00008 0.00002
Cl26 -0.00125 0.00076 0.00064
Cl27 -0.00015 0.00130 0.00053
Cl28 -0.00113 0.00020 0.00010
Cl29 0.00028 -0.00091 -0.00077
Cl30 0.00020 0.00009 -0.00147
Cl31 0.00024 -0.00160 0.00051
Cl32 0.00102 -0.00053 -0.00136
Cl33 0.00072 -0.00006 -0.00032
Cl34 0.00020 0.00108 -0.00047
Cl35 -0.00128 -0.00117 -0.00194
Cl36 -0.00057 -0.00019 -0.00157
Ca1 0.00086 -0.00015 -0.00137
Ca2 -0.00155 0.00189 -0.00068
Ca3 0.00002 0.00163 0.00369
Ca4 -0.00229 -0.00106 0.00122
Rb1 0.00019 -0.00095 -0.00001
Rb2 -0.00065 0.00001 -0.00007
Rb3 0.00043 -0.00105 0.00036
Rb4 0.00016 0.00087 0.00033
Rb5 -0.00357 0.00055 0.00074
Rb6 0.00003 0.00113 0.00056
Rb7 -0.00048 -0.00050 -0.00095
Rb8 0.00059 -0.00069 -0.00028
Rb9 0.00024 -0.00020 -0.00048
Rb10 -0.00112 0.00040 0.00097
Rb11 0.01228 0.00106 0.00007
Rb12 0.00070 -0.00045 0.00069
Sr1 -0.00146 -0.00168 -0.00115
Sr2 0.00008 0.00078 -0.00016
Sr3 -0.00115 0.00292 0.00238
Sr4 0.00194 -0.00161 -0.00054
Cd1 -0.00037 -0.00183 -0.00172
Cd2 -0.00263 0.00222 -0.00131
Cd3 -0.00160 -0.00243 0.00247
Cd4 0.00054 0.00080 0.00088

Rb11 moved by 0.00649 0.01352 0.00000; energy -133003.347974
Cl1 -0.00053 -0.00012 -0.00078
Cl2 0.00057 0.00049 0.00062
Cl3 -0.00125 -0.00127 -0.00080
Cl4 0.00452 0.00403 -0.00044
Cl5 0.00133 -0.00034 -0.00008
Cl6 -0.00011 -0.00033 -0.00056
Cl7 -0.00021 0.00003 0.00005
Cl8 -0.00059 0.00055 0.00083
Cl9 0.00101 0.00074 0.00001
Cl10 -0.00069 0.00186 -0.00118
Cl11 -0.00001 0.00155 -0.00085
Cl12 -0.00017 0.00063 -0.00038
Cl13 -0.00026 -0.00002 -0.00056
Cl14 0.00051 0.00448 0.00494
Cl15 -0.00040 0.00007 -0.00048
Cl16 0.00197 0.00070 -0.00062
Cl17 0.00092 -0.00109 -0.00017
Cl18 0.00055 -0.00019 0.00123
Cl19 -0.00019 -0.00282 0.00053
Cl20 -0.00110 -0.00011 0.00009
Cl21 0.00135 -0.00060 0.00049
Cl22 -0.00149 0.00230 -0.00030
Cl23 0.00052 -0.00010 0.00044
Cl24 0.00079 -0.00018 -0.00185
Cl25 0.00040 0.00039 0.00028
Cl26 -0.00124 0.00076 0.00050
Cl27 -0.00047 0.00095 0.00160
Cl28 0.00065 0.00140 -0.00032
Cl29 -0.00052 0.00126 0.00145
Cl30 0.00017 0.00039 -0.00131
Cl31 0.00025 -0.00158 0.00054
Cl32 -0.00053 -0.00056 -0.00176
Cl33 0.00056 -0.00043 0.00070
Cl34 -0.00235 -0.00151 -0.00076
Cl35 -0.00100 -0.00082 -0.00190
Cl36 0.00218 0.00296 -0.00322
Ca1 0.00073 -0.00012 -0.00092
Ca2 -0.00227 -0.00071 -0.00064
Ca3 -0.00178 -0.00160 0.00281
Ca4 0.00072 0.00272 -0.00420
Rb1 0.00016 -0.00043 -0.00032
Rb2 -0.00080 0.00232 -0.00001
Rb3 0.00045 -0.00057 0.00025
Rb4 -0.00087 0.00008 0.00038
Rb5 0.00114 -0.00071 0.00068
Rb6 0.00092 0.00089 0.00074
Rb7 -0.00041 0.00002 -0.00088
Rb8 0.00055 0.00148 -0.00030
Rb9 0.00023 0.00026 -0.00030
Rb10 -0.00005 0.00008 0.00091
Rb11 -0.00499 -0.02137 -0.00163
Rb12 -0.00014 -0.00105 0.00050
Sr1 0.00194 0.00296 0.00453
Sr2 0.00018 0.00074 0.00039
Sr3 -0.00196 0.00004 0.00222
Sr4 0.00178 -0.00166 -0.00103
Cd1 0.00199 0.00211 0.00316
Cd2 -0.00447 -0.00180 -0.00036
Cd3 0.00118 0.00204 -0.00235
Cd4 0.00068 0.00079 0.00035

Rb11 moved by -0.00649 -0.01352 0.00000; energy -133003.347946
Cl1 -0.00130 0.00186 -0.00091
Cl2 0.00055 0.00112 0.00057
Cl3 -0.00038 0.00260 -0.00075
Cl4 -0.00087 -0.00509 -0.00067
Cl5 0.00033 0.00106 -0.00267
Cl6 0.00082 -0.00001 -0.00009
Cl7 0.00015 0.00045 0.00122
Cl8 -0.00063 0.00047 0.00054
Cl9 0.00083 0.00053 -0.00043
Cl10 -0.00118 -0.00308 -0.00076
Cl11 0.00009 -0.00251 -0.00008
Cl12 -0.00017 0.00012 -0.00031
Cl13 -0.00023 0.00003 -0.00053
Cl14 -0.00009 -0.00557 -0.00236
Cl15 -0.00097 -0.00042 -0.00101
Cl16 0.00005 0.00062 -0.00083
Cl17 0.00128 -0.00089 0.00117
Cl18 0.00193 -0.00035 0.00067
Cl19 0.00063 0.00127 0.00047
Cl20 -0.00111 0.00034 0.00002
Cl21 0.00052 0.00174 0.00054
Cl22 -0.00059 -0.00290 -0.00050
Cl23 0.00152 0.00001 -0.00009
Cl24 -0.00022 0.00101 0.00111
Cl25 0.00018 0.00018 0.00067
Cl26 -0.00124 0.00079 0.00077
Cl27 -0.00006 0.00118 0.00037
Cl28 -0.00037 -0.00255 0.00012
Cl29 0.00001 -0.00281 -0.00008
Cl30 0.00019 -0.00020 -0.00141
Cl31 0.00022 -0.00162 0.00049
Cl32 0.00030 -0.00056 -0.00110
Cl33 0.00093 -0.00023 -0.00065
Cl34 0.00108 0.00064 -0.00050
Cl35 -0.00140 -0.00107 -0.00119
Cl36 0.00073 -0.00339 -0.00002
Ca1 0.00078 -0.00017 -0.00117
Ca2 0.00074 0.00035 0.00318
Ca3 0.00242 -0.00015 0.00066
Ca4 -0.00365 -0.00046 0.00273
Rb1 0.00019 -0.00152 0.00032
Rb2 -0.00067 -0.00225 -0.00019
Rb3 0.00040 -0.00146 0.00051
Rb4 -0.00022 0.00162 0.00031
Rb5 -0.00179 0.00167 0.00065
Rb6 0.00040 0.00140 0.00066
Rb7 -0.00051 -0.00095 -0.00099
Rb8 0.00048 -0.00259 -0.00032
Rb9 0.00029 -0.00064 -0.00064
Rb10 -0.00072 0.00066 0.00100
Rb11 0.00546 0.02338 0.00286
Rb12 0.00037 0.00014 0.00063
Sr1 -0.00301 -0.00102 -0.00262
Sr2 0.00009 0.00079 0.00007
Sr3 0.00162 0.00061 -0.00182
Sr4 0.00192 -0.00162 -0.00068
Cd1 -0.00276 -0.00078 -0.00261
Cd2 -0.00013 0.00045 0.00155
Cd3 -0.00381 -0.00104 0.00337
Cd4 0.00060 0.00079 0.00074

Rb11 moved by 0.00461 0.00009 0.01427; energy -133003.348023
Cl1 -0.00082 0.00092 -0.00066
Cl2 0.00054 0.00085 0.00008
Cl3 -0.00063 0.00050 -0.00042
Cl4 0.00250 0.00012 0.00193
Cl5 0.00124 0.00184 -0.00203
Cl6 -0.00002 -0.00053 0.00028
Cl7 -0.00011 0.00006 -0.00023
Cl8 -0.00062 0.00061 0.00005
Cl9 0.00081 0.00094 -0.00117
Cl10 -0.00100 -0.00008 -0.00002
Cl11 -0.00116 -0.00089 -0.00076
Cl12 -0.00024 0.00034 -0.00103
Cl13 -0.00024 0.00001 -0.00110
Cl14 0.00024 0.00352 0.00584
Cl15 -0.00077 0.00014 -0.00218
Cl16 0.00077 0.00112 0.00172
Cl17 0.00097 -0.00137 -0.00094
Cl18 0.00075 0.00018 0.00113
Cl19 0.00008 -0.00120 0.00078
Cl20 -0.00111 0.00013 -0.00047
Cl21 0.00081 0.00081 0.00075
Cl22 -0.00029 -0.00087 0.00217
Cl23 0.00063 0.00032 0.00062
Cl24 0.00059 -0.00114 -0.00136
Cl25 0.00034 0.00015 -0.00013
Cl26 -0.00127 0.00072 0.00001
Cl27 -0.00020 0.00121 0.00034
Cl28 0.00024 -0.00026 0.00144
Cl29 0.00099 -0.00062 0.00097
Cl30 0.00026 0.00008 -0.00195
Cl31 0.00020 -0.00160 -0.00008
Cl32 -0.00036 -0.00096 -0.00125
Cl33 0.00091 -0.00015 -0.00119
Cl34 -0.00101 -0.00092 0.00227
Cl35 -0.00099 -0.00114 -0.00257
Cl36 0.00213 -0.00215 0.00106
Ca1 0.00087 -0.00017 0.00040
Ca2 0.00077 -0.00285 0.00162
Ca3 -0.00172 0.00044 0.00124
Ca4 -0.00240 -0.00008 -0.00177
Rb1 0.00017 -0.00125 0.00050
Rb2 -0.00077 0.00013 -0.00151
Rb3 0.00046 -0.00116 0.00096
Rb4 -0.00079 0.00079 0.00232
Rb5 0.00072 0.00048 -0.00112
Rb6 0.00085 0.00117 0.00159
Rb7 -0.00042 -0.00027 -0.00044
Rb8 0.00051 -0.00059 -0.00113
Rb9 0.00021 -0.00001 0.00005
Rb10 -0.00014 0.00036 0.00180
Rb11 -0.00299 -0.00205 -0.01445
Rb12 -0.00008 -0.00050 0.00215
Sr1 0.00136 0.00400 0.00119
Sr2 0.00028 0.00072 0.00202
Sr3 -0.00160 0.00197 -0.00094
Sr4 0.00171 -0.00160 0.00044
Cd1 0.00189 0.00355 0.00063
Cd2 -0.00038 -0.00356 0.00087
Cd3 -0.00323 -0.00102 -0.00041
Cd4 0.00056 0.00079 0.00208

Rb11 moved by -0.00461 -0.00009 -0.01427; energy -133003.348003
Cl1 -0.00101 0.00082 -0.00103
Cl2 0.00058 0.00076 0.00111
Cl3 -0.00100 0.00083 -0.00113
Cl4 0.00145 -0.00073 -0.00307
Cl5 0.00044 -0.00110 -0.00071
Cl6 0.00072 0.00018 -0.00094
Cl7 0.00005 0.00042 0.00150
Cl8 -0.00060 0.00041 0.00132
Cl9 0.00104 0.00033 0.00075
Cl10 -0.00099 -0.00114 -0.00203
Cl11 0.00128 -0.00009 -0.00010
Cl12 -0.00010 0.00040 0.00034
Cl13 -0.00025 0.00001 0.00001
Cl14 0.00018 -0.00461 -0.00333
Cl15 -0.00060 -0.00049 0.00069
Cl16 0.00125 0.00020 -0.00318
Cl17 0.00124 -0.00061 0.00194
Cl18 0.00173 -0.00072 0.00077
Cl19 0.00036 -0.00036 0.00023
Cl20 -0.00110 0.00010 0.00058
Cl21 0.00106 0.00033 0.00028
Cl22 -0.00187 0.00037 -0.00298
Cl23 0.00140 -0.00041 -0.00025
Cl24 -0.00003 0.00199 0.00062
Cl25 0.00024 0.00043 0.00107
Cl26 -0.00122 0.00083 0.00126
Cl27 -0.00032 0.00093 0.00163
Cl28 0.00007 -0.00090 -0.00167
Cl29 -0.00150 -0.00091 0.00042
Cl30 0.00011 0.00010 -0.00076
Cl31 0.00027 -0.00159 0.00111
Cl32 0.00012 -0.00017 -0.00160
Cl33 0.00058 -0.00051 0.00123
Cl34 -0.00027 0.00003 -0.00352
Cl35 -0.00141 -0.00075 -0.00052
Cl36 0.00078 0.00166 -0.00422
Ca1 0.00065 -0.00013 -0.00249
Ca2 -0.00229 0.00246 0.00091
Ca3 0.00235 -0.00218 0.00224
Ca4 -0.00051 0.00235 0.00024
Rb1 0.00018 -0.00070 -0.00050
Rb2 -0.00068 -0.00008 0.00131
Rb3 0.00040 -0.00087 -0.00020
Rb4 -0.00031 0.00090 -0.00160
Rb5 -0.00137 0.00047 0.00245
Rb6 0.00047 0.00111 -0.00019
Rb7 -0.00050 -0.00065 -0.00144
Rb8 0.00051 -0.00051 0.00050
Rb9 0.00030 -0.00037 -0.00099
Rb10 -0.00063 0.00038 0.00011
Rb11 0.00324 0.00355 0.01573
Rb12 0.00031 -0.00041 -0.00104
Sr1 -0.00243 -0.00208 0.00078
Sr2 -0.00002 0.00082 -0.00155
Sr3 0.00126 -0.00133 0.00136
Sr4 0.00199 -0.00168 -0.00216
Cd1 -0.00266 -0.00218 -0.00012
Cd2 -0.00423 0.00225 0.00031
Cd3 0.00059 0.00203 0.00148
Cd4 0.00072 0.00079 -0.00100

Rb12 moved by 0.01500 0.00000 0.00000; energy -133003.348003
Cl1 -0.00091 0.00083 -0.00082
Cl2 0.00055 0.00011 0.00073
Cl3 -0.00084 0.00008 -0.00094
Cl4 0.00201 -0.00046 -0.00027
Cl5 0.00081 0.00036 -0.00137
Cl6 -0.00019 -0.00015 -0.00040
Cl7 -0.00095 -0.00108 0.00077
Cl8 -0.00155 0.00048 0.00067
Cl9 0.00098 0.00037 -0.00063
Cl10 -0.00192 -0.00044 0.00066
Cl11 0.00003 -0.00047 -0.00058
Cl12 0.00000 0.00020 -0.00108
Cl13 -0.00188 -0.00016 -0.00057
Cl14 0.00021 -0.00066 0.00119
Cl15 0.00324 -0.00339 -0.00042
Cl16 0.00098 0.00083 -0.00044
Cl17 0.00105 -0.00081 -0.00001
Cl18 -0.00051 -0.00033 0.00092
Cl19 0.00022 -0.00079 0.00048
Cl20 -0.00106 0.00108 -0.00005
Cl21 0.00091 0.00139 0.00071
Cl22 -0.00099 -0.00006 -0.00070
Cl23 0.00102 -0.00005 0.00017
Cl24 0.00173 0.00106 -0.00076
Cl25 -0.00101 0.00206 0.00020
Cl26 0.00073 0.00075 0.00062
Cl27 -0.00016 0.00127 0.00135
Cl28 0.00097 -0.00096 -0.00042
Cl29 -0.00024 -0.00075 0.00079
Cl30 0.00275 -0.00036 -0.00255
Cl31 0.00228 -0.00153 0.00052
Cl32 -0.00010 -0.00056 -0.00143
Cl33 0.00327 0.00198 -0.00004
Cl34 -0.00067 -0.00066 -0.00103
Cl35 -0.00123 -0.00121 -0.00100
Cl36 0.00305 -0.00024 -0.00139
Ca1 0.00123 0.00266 0.00027
Ca2 -0.00068 -0.00017 0.00158
Ca3 0.00023 -0.00085 0.00131
Ca4 -0.00137 0.00113 -0.00102
Rb1 -0.00030 -0.00131 0.00002
Rb2 -0.00077 0.00000 -0.00012
Rb3 0.00038 -0.00099 0.00037
Rb4 0.00007 0.00080 0.00036
Rb5 0.00021 0.00048 0.00068
Rb6 0.00396 0.00127 0.00074
Rb7 -0.00013 -0.00010 -0.00089
Rb8 0.00057 -0.00052 -0.00033
Rb9 0.00031 -0.00012 -0.00047
Rb10 -0.00096 0.00032 0.00100
Rb11 -0.00048 0.00094 0.00063
Rb12 -0.01674 0.00048 0.00155
Sr1 0.00010 0.00289 -0.00041
Sr2 0.00141 -0.00241 0.00307
Sr3 -0.00043 -0.00212 0.00191
Sr4 0.00236 -0.00498 -0.00295
Cd1 -0.00049 0.00066 0.00067
Cd2 -0.00138 -0.00232 -0.00176
Cd3 -0.00087 0.00272 0.00270
Cd4 0.00118 0.00380 -0.00178

Rb12 moved by -0.01500 0.00000 0.00000; energy -133003.348000
Cl1 -0.00091 0.00092 -0.00087
Cl2 0.00056 0.00151 0.00046
Cl3 -0.00080 0.00125 -0.00061
Cl4 0.00193 -0.00015 -0.00087
Cl5 0.00086 0.00037 -0.00136
Cl6 0.00090 -0.00020 -0.00025
Cl7 0.00088 0.00158 0.00049
Cl8 0.00033 0.00055 0.00070
Cl9 0.00086 0.00090 0.00021
Cl10 0.00006 -0.00077 -0.00260
Cl11 0.00003 -0.00051 -0.00035
Cl12 -0.00046 0.00054 0.00032
Cl13 0.00139 0.00017 -0.00052
Cl14 0.00023 -0.00065 0.00118
Cl15 -0.00480 0.00327 -0.00104
Cl16 0.00105 0.00048 -0.00101
Cl17 0.00115 -0.00117 0.00103
Cl18 0.00299 -0.00022 0.00098
Cl19 0.00022 -0.00077 0.00053
Cl20 -0.00116 -0.00085 0.00016
Cl21 0.00096 -0.00025 0.00032
Cl22 -0.00117 -0.00044 -0.00010
Cl23 0.00101 -0.00005 0.00019
Cl24 -0.00115 -0.00020 0.00001
Cl25 0.00159 -0.00146 0.00074
Cl26 -0.00321 0.00079 0.00064
Cl27 -0.00036 0.00086 0.00062
Cl28 -0.00065 -0.00020 0.00032
Cl29 -0.00025 -0.00079 0.00057
Cl30 -0.00220 0.00055 -0.00032
Cl31 -0.00180 -0.00166 0.00051
Cl32 -0.00013 -0.00056 -0.00142
Cl33 -0.00170 -0.00251 0.00009
Cl34 -0.00062 -0.00023 -0.00022
Cl35 -0.00118 -0.00068 -0.00209
Cl36 -0.00015 -0.00038 -0.00169
Ca1 0.00030 -0.00298 -0.00237
Ca2 -0.00085 -0.00020 0.00096
Ca3 0.00040 -0.00089 0.00217
Ca4 -0.00154 0.00113 -0.00049
Rb1 0.00064 -0.00065 -0.00002
Rb2 -0.00068 0.00006 -0.00008
Rb3 0.00048 -0.00105 0.00039
Rb4 -0.00117 0.00089 0.00034
Rb5 -0.00087 0.00047 0.00065
Rb6 -0.00264 0.00101 0.00066
Rb7 -0.00079 -0.00082 -0.00099
Rb8 0.00045 -0.00058 -0.00029
Rb9 0.00021 -0.00026 -0.00046
Rb10 0.00018 0.00042 0.00091
Rb11 0.00069 0.00094 0.00067
Rb12 0.01696 -0.00183 -0.00025
Sr1 -0.00112 -0.00095 0.00237
Sr2 -0.00114 0.00397 -0.00263
Sr3 0.00006 0.00275 -0.00151
Sr4 0.00133 0.00168 0.00122
Cd1 -0.00030 0.00067 -0.00016
Cd2 -0.00321 0.00100 0.00295
Cd3 -0.00178 -0.00170 -0.00163
Cd4 0.00009 -0.00220 0.00285

Rb12 moved by 0.00649 0.01352 0.00000; energy -133003.347954
Cl1 -0.00093 0.00060 -0.00084
Cl2 0.00014 -0.00111 0.00079
Cl3 -0.00118 -0.00103 -0.00102
Cl4 0.00187 -0.00039 0.00003
Cl5 0.00082 0.00033 -0.00136
Cl6 0.00016 -0.00022 0.00000
Cl7 -0.00137 -0.00113 0.00072
Cl8 -0.00099 0.00050 0.00036
Cl9 0.00079 0.00052 -0.00097
Cl10 -0.00148 0.00118 -0.00025
Cl11 0.00004 -0.00018 -0.00053
Cl12 -0.00022 0.00241 -0.00067
Cl13 -0.00096 -0.00017 -0.00025
Cl14 0.00021 -0.00063 0.00115
Cl15 -0.00179 0.00229 -0.00095
Cl16 0.00109 0.00074 -0.00079
Cl17 0.00124 -0.00090 0.00068
Cl18 0.00043 -0.00030 0.00058
Cl19 0.00023 -0.00108 0.00048
Cl20 -0.00067 -0.00071 0.00010
Cl21 0.00132 -0.00064 0.00052
Cl22 -0.00095 -0.00017 -0.00003
Cl23 0.00102 -0.00005 0.00015
Cl24 0.00130 0.00644 -0.00378
Cl25 0.00119 0.00036 0.00051
Cl26 -0.00066 0.00172 0.00049
Cl27 -0.00008 0.00117 0.00055
Cl28 0.00062 0.00152 -0.00030
Cl29 -0.00026 -0.00051 0.00073
Cl30 0.00132 0.00223 -0.00177
Cl31 0.00080 -0.00161 0.00179
Cl32 -0.00009 -0.00056 -0.00134
Cl33 0.00385 0.00466 -0.00002
Cl34 -0.00073 -0.00051 -0.00103
Cl35 -0.00142 -0.00104 -0.00100
Cl36 0.00219 -0.00080 -0.00274
Ca1 0.00348 0.00174 0.00131
Ca2 -0.00073 -0.00018 0.00146
Ca3 0.00030 -0.00086 0.00149
Ca4 -0.00142 0.00115 -0.00081
Rb1 -0.00023 0.00111 0.00008
Rb2 -0.00075 0.00041 0.00005
Rb3 0.00038 -0.00050 0.00021
Rb4 -0.00023 0.00056 0.00041
Rb5 -0.00009 0.00023 0.00070
Rb6 0.00203 0.00005 0.00064
Rb7 0.00008 0.00170 -0.00102
Rb8 0.00055 -0.00017 -0.00040
Rb9 0.00032 0.00035 -0.00025
Rb10 -0.00068 -0.00034 0.00100
Rb11 -0.00015 0.00035 0.00060
Rb12 -0.00628 -0.02237 0.00444
Sr1 0.00204 0.00230 -0.00151
Sr2 -0.00173 -0.00003 -0.00098
Sr3 -0.00270 0.00001 -0.00151
Sr4 -0.00095 -0.00225 0.00064
Cd1 -0.00046 0.00066 0.00043
Cd2 -0.00310 -0.00107 0.00177
Cd3 0.00030 0.00161 0.00421
Cd4 0.00316 0.00257 -0.00296

Rb12 moved by -0.00649 -0.01352 0.00000; energy -133003.347965
Cl1 -0.00090 0.00115 -0.00085
Cl2 0.00098 0.00272 0.00040
Cl3 -0.00045 0.00236 -0.00053
Cl4 0.00207 -0.00023 -0.00118
Cl5 0.00085 0.00040 -0.00138
Cl6 0.00055 -0.00013 -0.00065
Cl7 0.00132 0.00162 0.00055
Cl8 -0.00023 0.00051 0.00101
Cl9 0.00106 0.00074 0.00056
Cl10 -0.00038 -0.00240 -0.00166
Cl11 0.00002 -0.00080 -0.00041
Cl12 -0.00016 -0.00168 -0.00005
Cl13 0.00046 0.00019 -0.00084
Cl14 0.00023 -0.00067 0.00121
Cl15 0.00037 -0.00261 -0.00053
Cl16 0.00094 0.00058 -0.00067
Cl17 0.00097 -0.00107 0.00032
Cl18 0.00204 -0.00024 0.00132
Cl19 0.00022 -0.00048 0.00053
Cl20 -0.00154 0.00094 0.00001
Cl21 0.00055 0.00178 0.00051
Cl22 -0.00121 -0.00033 -0.00078
Cl23 0.00101 -0.00004 0.00021
Cl24 -0.00075 -0.00595 0.00331
Cl25 -0.00060 0.00020 0.00043
Cl26 -0.00184 -0.00035 0.00069
Cl27 -0.00045 0.00097 0.00142
Cl28 -0.00035 -0.00267 0.00013
Cl29 -0.00024 -0.00103 0.00063
Cl30 -0.00093 -0.00204 -0.00097
Cl31 -0.00032 -0.00155 -0.00078
Cl32 -0.00014 -0.00057 -0.00152
Cl33 -0.00206 -0.00489 0.00010
Cl34 -0.00056 -0.00039 -0.00023
Cl35 -0.00098 -0.00085 -0.00209
Cl36 0.00073 0.00018 -0.00035
Ca1 -0.00199 -0.00204 -0.00343
Ca2 -0.00080 -0.00018 0.00109
Ca3 0.00033 -0.00088 0.00199
Ca4 -0.00149 0.00111 -0.00070
Rb1 0.00057 -0.00305 -0.00007
Rb2 -0.00070 -0.00036 -0.00025
Rb3 0.00047 -0.00153 0.00055
Rb4 -0.00087 0.00113 0.00030
Rb5 -0.00056 0.00073 0.00063
Rb6 -0.00072 0.00223 0.00076
Rb7 -0.00099 -0.00263 -0.00086
Rb8 0.00047 -0.00093 -0.00022
Rb9 0.00019 -0.00073 -0.00069
Rb10 -0.00010 0.00108 0.00091
Rb11 0.00036 0.00154 0.00070
Rb12 0.00623 0.02149 -0.00348
Sr1 -0.00310 -0.00036 0.00349
Sr2 0.00200 0.00154 0.00146
Sr3 0.00237 0.00063 0.00191
Sr4 0.00467 -0.00102 -0.00235
Cd1 -0.00033 0.00067 0.00009
Cd2 -0.00148 -0.00027 -0.00061
Cd3 -0.00293 -0.00061 -0.00312
Cd4 -0.00186 -0.00099 0.00400

Rb12 moved by 0.00461 0.00009 0.01427; energy -133003.348032
Cl1 -0.00091 0.00087 -0.00135
Cl2 0.00060 0.00056 0.00092
Cl3 -0.00083 0.00070 -0.00063
Cl4 0.00215 -0.00016 -0.00141
Cl5 0.00083 0.00036 -0.00186
Cl6 0.00009 0.00013 -0.00047
Cl7 -0.00030 -0.00017 0.00242
Cl8 -0.00091 0.00012 0.00056
Cl9 0.00079 0.00032 -0.00131
Cl10 0.00026 -0.00104 -0.00116
Cl11 -0.00004 -0.00043 -0.00114
Cl12 -0.00077 0.00038 0.00028
Cl13 -0.00073 0.00037 -0.00002
Cl14 0.00027 -0.00070 0.00058
Cl15 -0.00021 -0.00045 0.00195
Cl16 0.00112 0.00054 -0.00170
Cl17 0.00096 -0.00078 -0.00054
Cl18 0.00051 -0.00063 0.00130
Cl19 0.00021 -0.00083 0.00000
Cl20 -0.00105 0.00048 0.00040
Cl21 0.00089 0.00112 0.00077
Cl22 -0.00118 0.00006 -0.00153
Cl23 0.00102 -0.00006 -0.00033
Cl24 0.00052 -0.00321 0.00317
Cl25 -0.00031 0.00091 0.00235
Cl26 -0.00078 0.00065 0.00214
Cl27 -0.00008 0.00087 0.00016
Cl28 0.00014 -0.00153 0.00068
Cl29 -0.00018 -0.00078 0.00009
Cl30 -0.00014 0.00050 0.00052
Cl31 0.00125 -0.00021 0.00022
Cl32 -0.00022 -0.00050 -0.00208
Cl33 0.00171 0.00070 0.00302
Cl34 -0.00079 -0.00077 -0.00206
Cl35 -0.00096 -0.00083 -0.00258
Cl36 0.00220 -0.00166 -0.00221
Ca1 0.00239 0.00250 -0.00084
Ca2 -0.00059 -0.00019 0.00284
Ca3 0.00028 -0.00090 0.00315
Ca4 -0.00157 0.00116 0.00058
Rb1 0.00006 -0.00087 -0.00092
Rb2 -0.00073 0.00019 0.00051
Rb3 0.00045 -0.00131 0.00101
Rb4 -0.00038 0.00084 0.00120
Rb5 -0.00007 0.00048 0.00153
Rb6 0.00168 0.00110 -0.00102
Rb7 -0.00038 -0.00047 -0.00220
Rb8 0.00052 -0.00060 0.00016
Rb9 0.00024 -0.00007 0.00000
Rb10 -0.00052 0.00052 0.00270
Rb11 -0.00020 0.00093 0.00228
Rb12 -0.00423 0.00364 -0.01268
Sr1 -0.00212 0.00006 0.00076
Sr2 0.00285 -0.00267 0.00055
Sr3 0.00179 -0.00281 0.00132
Sr4 -0.00008 -0.00024 -0.00151
Cd1 -0.00037 0.00067 0.00193
Cd2 -0.00313 0.00011 -0.00043
Cd3 0.00026 0.00387 0.00098
Cd4 -0.00126 -0.00089 -0.00102

Rb12 moved by -0.00461 -0.00009 -0.01427; energy -133003.348015
Cl1 -0.00092 0.00087 -0.00034
Cl2 0.00052 0.00105 0.00027
Cl3 -0.00080 0.00063 -0.00092
Cl4 0.00180 -0.00045 0.00027
Cl5 0.00084 0.00036 -0.00087
Cl6 0.00061 -0.00048 -0.00018
Cl7 0.00024 0.00065 -0.00116
Cl8 -0.00031 0.00090 0.00081
Cl9 0.00105 0.00095 0.00089
Cl10 -0.00211 -0.00018 -0.00075
Cl11 0.00010 -0.00055 0.00020
Cl12 0.00031 0.00036 -0.00107
Cl13 0.00025 -0.00035 -0.00107
Cl14 0.00017 -0.00061 0.00178
Cl15 -0.00114 0.00009 -0.00344
Cl16 0.00091 0.00077 0.00025
Cl17 0.00125 -0.00120 0.00155
Cl18 0.00196 0.00008 0.00061
Cl19 0.00023 -0.00073 0.00101
Cl20 -0.00117 -0.00025 -0.00030
Cl21 0.00098 0.00003 0.00027
Cl22 -0.00098 -0.00055 0.00072
Cl23 0.00102 -0.00004 0.00069
Cl24 0.00003 0.00389 -0.00384
Cl25 0.00089 -0.00034 -0.00139
Cl26 -0.00172 0.00083 -0.00091
Cl27 -0.00045 0.00126 0.00181
Cl28 0.00025 0.00036 -0.00069
Cl29 -0.00032 -0.00076 0.00127
Cl30 0.00054 -0.00032 -0.00326
Cl31 -0.00079 -0.00296 0.00075
Cl32 -0.00002 -0.00062 -0.00077
Cl33 -0.00021 -0.00135 -0.00298
Cl34 -0.00050 -0.00013 0.00080
Cl35 -0.00145 -0.00106 -0.00052
Cl36 0.00072 0.00102 -0.00087
Ca1 -0.00088 -0.00282 -0.00125
Ca2 -0.00094 -0.00018 -0.00030
Ca3 0.00035 -0.00084 0.00034
Ca4 -0.00134 0.00110 -0.00208
Rb1 0.00028 -0.00109 0.00092
Rb2 -0.00072 -0.00013 -0.00071
Rb3 0.00040 -0.00072 -0.00025
Rb4 -0.00071 0.00086 -0.00050
Rb5 -0.00058 0.00048 -0.00020
Rb6 -0.00036 0.00118 0.00242
Rb7 -0.00053 -0.00046 0.00033
Rb8 0.00050 -0.00050 -0.00079
Rb9 0.00028 -0.00031 -0.00093
Rb10 -0.00025 0.00022 -0.00080
Rb11 0.00040 0.00095 -0.00097
Rb12 0.00441 -0.00433 0.01376
Sr1 0.00108 0.00189 0.00118
Sr2 -0.00261 0.00424 -0.00007
Sr3 -0.00212 0.00340 -0.00092
Sr4 0.00379 -0.00303 -0.00019
Cd1 -0.00042 0.00067 -0.00141
Cd2 -0.00147 -0.00144 0.00159
Cd3 -0.00289 -0.00282 0.00007
Cd4 0.00255 0.00246 0.00213

Sr1 moved by 0.01500 0.00000 0.00000; energy -133003.347299
Cl1 -0.00121 0.00082 -0.00075
Cl2 0.00082 0.00041 0.00044
Cl3 0.00155 -0.00045 -0.00079
Cl4 0.00816 -0.00013 0.01098
Cl5 0.00042 0.00037 -0.00169
Cl6 0.03880 0.00117 -0.01711
Cl7 0.00459 0.00134 0.00888
Cl8 -0.00083 0.00054 0.00038
Cl9 0.00098 0.00064 -0.00022
Cl10 0.00133 -0.00114 -0.00101
Cl11 -0.00025 -0.00044 -0.00043
Cl12 0.00026 0.00069 -0.00046
Cl13 -0.00029 0.00039 -0.00040
Cl14 0.00025 -0.00104 0.00126
Cl15 -0.00056 -0.00037 -0.00088
Cl16 0.00098 0.00083 -0.00076
Cl17 0.00110 -0.00095 0.00049
Cl18 0.00129 0.00003 0.00087
Cl19 0.00065 -0.00031 0.00037
Cl20 -0.00139 0.00007 -0.00009
Cl21 -0.00124 0.00088 0.00008
Cl22 -0.00349 -0.00020 -0.00116
Cl23 0.00145 -0.00001 0.00163
Cl24 0.04134 0.00256 -0.01862
Cl25 -0.00241 0.00030 -0.00089
Cl26 -0.00081 0.00091 0.00212
Cl27 -0.00017 0.00106 0.00078
Cl28 -0.00202 -0.00097 -0.00056
Cl29 0.00015 -0.00124 0.00049
Cl30 -0.00020 0.00019 -0.00135
Cl31 0.00023 -0.00171 0.00063
Cl32 -0.00015 -0.00046 -0.00140
Cl33 0.00083 -0.00056 0.00012
Cl34 -0.00077 -0.00025 -0.00074
Cl35 -0.00120 -0.00100 -0.00154
Cl36 0.00196 -0.00067 -0.00164
Ca1 -0.00086 -0.00031 0.00066
Ca2 0.00048 -0.00019 0.00123
Ca3 0.00035 -0.00062 0.00163
Ca4 -0.00337 0.00109 0.00143
Rb1 0.00126 0.00159 0.00169
Rb2 -0.00058 0.00283 -0.00216
Rb3 0.00047 -0.00101 0.00049
Rb4 -0.00049 0.00087 0.00043
Rb5 0.00003 -0.00245 -0.00125
Rb6 0.00133 -0.00113 0.00250
Rb7 -0.00051 -0.00389 -0.00332
Rb8 0.00128 -0.00245 0.00110
Rb9 0.00019 -0.00020 -0.00065
Rb10 -0.00046 0.00032 0.00077
Rb11 0.00104 0.00324 0.00234
Rb12 0.00072 0.00211 -0.00134
Sr1 -0.11001 -0.00069 0.01085
Sr2 0.00013 0.00075 0.00020
Sr3 0.01859 -0.00026 0.00495
Sr4 0.00320 -0.00167 -0.00057
Cd1 -0.00043 0.00044 0.00021
Cd2 -0.00202 -0.00111 0.00074
Cd3 -0.00115 0.00045 0.00067
Cd4 0.00063 0.00096 0.00038

Sr1 moved by -0.01500 0.00000 0.00000; energy -133003.347314
Cl1 -0.00062 0.00093 -0.00094
Cl2 0.00030 0.00120 0.00075
Cl3 -0.00321 0.00198 -0.00077
Cl4 -0.00436 -0.00048 -0.01206
Cl5 0.00126 0.00036 -0.00104
Cl6 -0.04090 -0.00162 0.01764
Cl7 -0.00452 -0.00085 -0.00756
Cl8 -0.00040 0.00048 0.00100
Cl9 0.00086 0.00063 -0.00021
Cl10 -0.00317 -0.00030 -0.00093
Cl11 0.00031 -0.00054 -0.00052
Cl12 -0.00061 0.00006 -0.00023
Cl13 -0.00020 -0.00037 -0.00069
Cl14 0.00019 -0.00026 0.00110
Cl15 -0.00081 0.00003 -0.00063
Cl16 0.00105 0.00049 -0.00069
Cl17 0.00110 -0.00103 0.00052
Cl18 0.00119 -0.00057 0.00103
Cl19 -0.00021 -0.00125 0.00064
Cl20 -0.00082 0.00016 0.00020
Cl21 0.00311 0.00030 0.00095
Cl22 0.00132 -0.00030 0.00033
Cl23 0.00057 -0.00008 -0.00129
Cl24 -0.03798 -0.00158 0.01668
Cl25 0.00300 0.00028 0.00187
Cl26 -0.00166 0.00064 -0.00084
Cl27 -0.00036 0.00107 0.00120
Cl28 0.00228 -0.00022 0.00038
Cl29 -0.00065 -0.00030 0.00087
Cl30 0.00056 -0.00001 -0.00136
Cl31 0.00024 -0.00148 0.00041
Cl32 -0.00009 -0.00066 -0.00145
Cl33 0.00066 -0.00011 -0.00009
Cl34 -0.00052 -0.00066 -0.00050
Cl35 -0.00120 -0.00089 -0.00155
Cl36 0.00095 0.00004 -0.00144
Ca1 0.00236 0.00001 -0.00272
Ca2 -0.00202 -0.00018 0.00133
Ca3 0.00028 -0.00112 0.00185
Ca4 0.00048 0.00117 -0.00296
Rb1 -0.00090 -0.00356 -0.00171
Rb2 -0.00086 -0.00280 0.00197
Rb3 0.00038 -0.00102 0.00027
Rb4 -0.00061 0.00083 0.00027
Rb5 -0.00068 0.00343 0.00260
Rb6 0.00000 0.00342 -0.00111
Rb7 -0.00043 0.00294 0.00143
Rb8 -0.00028 0.00134 -0.00171
Rb9 0.00032 -0.00018 -0.00029
Rb10 -0.00031 0.00042 0.00114
Rb11 -0.00084 -0.00135 -0.00102
Rb12 -0.00050 -0.00301 0.00245
Sr1 0.10900 0.00262 -0.00897
Sr2 0.00014 0.00078 0.00027
Sr3 -0.01893 0.00089 -0.00455
Sr4 0.00051 -0.00161 -0.00117
Cd1 -0.00036 0.00090 0.00031
Cd2 -0.00257 -0.00029 0.00044
Cd3 -0.00148 0.00063 0.00039
Cd4 0.00065 0.00063 0.00071

Sr1 moved by 0.00649 0.01352 0.00000; energy -133003.347430
Cl1 -0.00107 0.00066 -0.00083
Cl2 0.00067 0.00063 0.00021
Cl3 -0.00093 0.02558 -0.00311
Cl4 0.00458 0.00177 0.00363
Cl5 0.00061 0.00048 -0.00158
Cl6 0.01841 0.00249 -0.00815
Cl7 0.00310 0.00367 0.00806
Cl8 -0.00083 0.00065 0.00040
Cl9 0.00097 0.00073 -0.00038
Cl10 -0.00066 0.03082 0.00145
Cl11 -0.00012 -0.00073 -0.00049
Cl12 0.00004 0.00093 -0.00001
Cl13 0.00022 -0.00026 -0.00054
Cl14 -0.00025 -0.00118 0.00116
Cl15 -0.00117 -0.00191 0.00126
Cl16 0.00123 -0.00093 -0.00256
Cl17 0.00110 -0.00106 0.00064
Cl18 0.00613 -0.00281 0.00096
Cl19 0.00043 -0.00036 0.00083
Cl20 -0.00133 -0.00011 -0.00008
Cl21 0.00010 0.00034 0.00036
Cl22 -0.00219 0.00019 -0.00077
Cl23 0.00126 0.00036 0.00078
Cl24 0.01919 0.00307 -0.00879
Cl25 -0.00100 0.00082 0.00000
Cl26 -0.00083 0.00122 0.00122
Cl27 -0.00021 0.00118 0.00080
Cl28 -0.00088 -0.00104 -0.00024
Cl29 -0.00013 -0.00081 0.00013
Cl30 0.00011 -0.00010 -0.00128
Cl31 -0.00012 -0.00181 0.00051
Cl32 0.00031 -0.00069 -0.00140
Cl33 0.00061 -0.00186 -0.00181
Cl34 -0.00047 -0.00185 0.00117
Cl35 -0.00121 -0.00108 -0.00178
Cl36 -0.00298 -0.00295 -0.00140
Ca1 -0.00022 -0.00076 0.00062
Ca2 -0.00022 -0.00027 0.00136
Ca3 0.00048 -0.00037 0.00269
Ca4 -0.00236 0.00050 0.00044
Rb1 0.00321 0.00133 0.00256
Rb2 0.00134 0.00189 -0.00283
Rb3 0.00046 -0.00100 0.00047
Rb4 -0.00049 0.00084 0.00045
Rb5 -0.00272 -0.00013 0.00194
Rb6 -0.00125 0.00092 -0.00106
Rb7 -0.00314 -0.00069 0.00082
Rb8 -0.00120 -0.00081 -0.00173
Rb9 0.00022 -0.00018 -0.00050
Rb10 -0.00046 0.00034 0.00094
Rb11 0.00291 0.00278 0.00350
Rb12 0.00212 0.00115 -0.00170
Sr1 -0.04938 -0.08029 0.00075
Sr2 -0.00001 0.00118 -0.00075
Sr3 0.00848 -0.00049 0.00241
Sr4 0.00245 -0.00181 -0.00074
Cd1 -0.00017 0.00091 -0.00067
Cd2 -0.00203 0.00926 0.00014
Cd3 -0.00112 0.01029 0.00110
Cd4 0.00041 0.00130 0.00143

Sr1 moved by -0.00649 -0.01352 0.00000; energy -133003.347412
Cl1 -0.00076 0.00108 -0.00086
Cl2 0.00045 0.00098 0.00098
Cl3 -0.00052 -0.02631 0.00170
Cl4 -0.00073 -0.00243 -0.00500
Cl5 0.00107 0.00024 -0.00115
Cl6 -0.01805 -0.00267 0.00765
Cl7 -0.00309 -0.00311 -0.00669
Cl8 -0.00040 0.00037 0.00096
Cl9 0.00087 0.00053 -0.00004
Cl10 -0.00137 -0.02975 -0.00319
Cl11 0.00017 -0.00024 -0.00045
Cl12 -0.00039 -0.00017 -0.00067
Cl13 -0.00071 0.00028 -0.00054
Cl14 0.00069 -0.00012 0.00119
Cl15 -0.00020 0.00156 -0.00275
Cl16 0.00080 0.00224 0.00111
Cl17 0.00110 -0.00091 0.00037
Cl18 -0.00365 0.00227 0.00095
Cl19 0.00001 -0.00121 0.00017
Cl20 -0.00088 0.00033 0.00019
Cl21 0.00178 0.00078 0.00067
Cl22 0.00003 -0.00069 -0.00004
Cl23 0.00077 -0.00045 -0.00042
Cl24 -0.01823 -0.00240 0.00788
Cl25 0.00158 -0.00025 0.00094
Cl26 -0.00165 0.00033 0.00005
Cl27 -0.00032 0.00095 0.00118
Cl28 0.00113 -0.00011 0.00006
Cl29 -0.00037 -0.00071 0.00123
Cl30 0.00025 0.00029 -0.00144
Cl31 0.00059 -0.00138 0.00053
Cl32 -0.00054 -0.00044 -0.00145
Cl33 0.00088 0.00121 0.00186
Cl34 -0.00082 0.00095 -0.00243
Cl35 -0.00119 -0.00081 -0.00131
Cl36 0.00590 0.00233 -0.00168
Ca1 0.00172 0.00046 -0.00267
Ca2 -0.00132 -0.00009 0.00118
Ca3 0.00015 -0.00137 0.00080
Ca4 -0.00053 0.00176 -0.00198
Rb1 -0.00290 -0.00329 -0.00260
Rb2 -0.00282 -0.00184 0.00266
Rb3 0.00040 -0.00103 0.00029
Rb4 -0.00060 0.00085 0.00026
Rb5 0.00206 0.00107 -0.00060
Rb6 0.00256 0.00133 0.00246
Rb7 0.00223 -0.00021 -0.00270
Rb8 0.00223 -0.00027 0.00111
Rb9 0.00029 -0.00020 -0.00043
Rb10 -0.00032 0.00040 0.00097
Rb11 -0.00267 -0.00089 -0.00216
Rb12 -0.00187 -0.00207 0.00280
Sr1 0.04832 0.08196 0.00098
Sr2 0.00027 0.00035 0.00120
Sr3 -0.00882 0.00113 -0.00201
Sr4 0.00126 -0.00147 -0.00097
Cd1 -0.00061 0.00043 0.00120
Cd2 -0.00257 -0.01058 0.00105
Cd3 -0.00152 -0.00930 -0.00004
Cd4 0.00087 0.00028 -0.00036

Sr1 moved by 0.00461 0.00009 0.01427; energy -133003.347371
Cl1 -0.00102 0.00118 -0.00151
Cl2 0.00079 -0.00138 -0.00104
Cl3 -0.00006 -0.00195 0.00230
Cl4 0.01729 0.00010 0.04139
Cl5 -0.00077 0.00039 -0.00348
Cl6 0.00002 -0.00012 0.00227
Cl7 0.01070 0.00449 0.03680
Cl8 -0.00187 0.00069 -0.00153
Cl9 0.00117 0.00070 -0.00329
Cl10 -0.00021 0.00173 0.00194
Cl11 -0.00008 -0.00096 -0.00108
Cl12 0.00016 0.00251 -0.00203
Cl13 -0.00020 0.00004 -0.00098
Cl14 0.00021 -0.00080 0.00073
Cl15 -0.00095 -0.00019 0.00061
Cl16 0.00080 0.00071 0.00015
Cl17 0.00116 -0.00077 -0.00132
Cl18 0.00138 -0.00020 0.00195
Cl19 0.00056 0.00162 -0.00098
Cl20 -0.00131 -0.00023 -0.00068
Cl21 0.00064 0.00043 0.00175
Cl22 -0.00295 -0.00024 0.00018
Cl23 0.00308 -0.00007 -0.00076
Cl24 -0.00046 0.00036 0.00275
Cl25 -0.00193 0.00037 0.00116
Cl26 0.00080 0.00084 -0.00037
Cl27 0.00004 0.00105 -0.00219
Cl28 -0.00013 -0.00043 0.00113
Cl29 0.00016 -0.00289 -0.00099
Cl30 -0.00001 0.00063 -0.00195
Cl31 0.00023 -0.00163 -0.00001
Cl32 -0.00014 -0.00049 -0.00193
Cl33 0.00091 -0.00067 0.00144
Cl34 -0.00053 -0.00033 0.00045
Cl35 -0.00118 -0.00125 -0.00341
Cl36 0.00158 -0.00056 -0.00060
Ca1 -0.00168 -0.00053 0.00976
Ca2 -0.00027 -0.00014 0.00362
Ca3 0.00035 0.00008 0.00282
Ca4 -0.00430 0.00093 0.01024
Rb1 0.00274 0.00271 -0.00039
Rb2 -0.00214 -0.00138 -0.00047
Rb3 0.00074 -0.00101 0.00207
Rb4 -0.00027 0.00085 0.00192
Rb5 -0.00186 0.00196 0.00027
Rb6 0.00282 -0.00272 0.00110
Rb7 -0.00261 0.00203 -0.00150
Rb8 0.00264 -0.00405 0.00005
Rb9 -0.00013 -0.00017 0.00087
Rb10 -0.00074 0.00041 0.00234
Rb11 0.00244 0.00447 0.00071
Rb12 -0.00101 -0.00167 0.00021
Sr1 -0.02492 -0.00450 -0.09890
Sr2 0.00004 -0.00009 0.00131
Sr3 0.00094 0.00037 -0.00451
Sr4 0.00238 -0.00171 0.00168
Cd1 -0.00029 -0.00035 0.00114
Cd2 -0.00225 0.00022 -0.00125
Cd3 -0.00120 -0.00007 -0.00133
Cd4 0.00072 0.00168 0.00138

Sr1 moved by -0.00461 -0.00009 -0.01427; energy -133003.347348
Cl1 -0.00081 0.00057 -0.00017
Cl2 0.00032 0.00301 0.00223
Cl3 -0.00159 0.00349 -0.00389
Cl4 -0.01243 -0.00070 -0.03944
Cl5 0.00244 0.00033 0.00075
Cl6 0.00098 -0.00022 -0.00305
Cl7 -0.01141 -0.00440 -0.03847
Cl8 0.00065 0.00033 0.00291
Cl9 0.00067 0.00056 0.00287
Cl10 -0.00164 -0.00314 -0.00390
Cl11 0.00013 -0.00002 0.00015
Cl12 -0.00051 -0.00178 0.00136
Cl13 -0.00029 -0.00003 -0.00011
Cl14 0.00023 -0.00051 0.00163
Cl15 -0.00042 -0.00016 -0.00213
Cl16 0.00123 0.00061 -0.00158
Cl17 0.00105 -0.00121 0.00233
Cl18 0.00109 -0.00034 -0.00006
Cl19 -0.00012 -0.00315 0.00197
Cl20 -0.00090 0.00046 0.00079
Cl21 0.00124 0.00071 -0.00072
Cl22 0.00076 -0.00025 -0.00097
Cl23 -0.00103 -0.00002 0.00112
Cl24 0.00072 0.00046 -0.00336
Cl25 0.00254 0.00021 -0.00023
Cl26 -0.00330 0.00071 0.00163
Cl27 -0.00057 0.00108 0.00416
Cl28 0.00039 -0.00072 -0.00131
Cl29 -0.00065 0.00134 0.00234
Cl30 0.00038 -0.00045 -0.00076
Cl31 0.00023 -0.00156 0.00105
Cl32 -0.00009 -0.00063 -0.00091
Cl33 0.00058 0.00001 -0.00142
Cl34 -0.00076 -0.00057 -0.00168
Cl35 -0.00122 -0.00064 0.00032
Cl36 0.00133 -0.00007 -0.00248
Ca1 0.00320 0.00022 -0.01192
Ca2 -0.00127 -0.00022 -0.00108
Ca3 0.00028 -0.00181 0.00065
Ca4 0.00139 0.00133 -0.01167
Rb1 -0.00241 -0.00469 0.00040
Rb2 0.00068 0.00143 0.00025
Rb3 0.00011 -0.00102 -0.00131
Rb4 -0.00083 0.00085 -0.00122
Rb5 0.00120 -0.00100 0.00104
Rb6 -0.00152 0.00504 0.00031
Rb7 0.00170 -0.00296 -0.00034
Rb8 -0.00159 0.00292 -0.00068
Rb9 0.00064 -0.00021 -0.00181
Rb10 -0.00003 0.00034 -0.00044
Rb11 -0.00221 -0.00255 0.00058
Rb12 0.00124 0.00075 0.00094
Sr1 0.02361 0.00684 0.10076
Sr2 0.00022 0.00163 -0.00083
Sr3 -0.00127 0.00026 0.00491
Sr4 0.00133 -0.00157 -0.00339
Cd1 -0.00049 0.00168 -0.00063
Cd2 -0.00234 -0.00160 0.00243
Cd3 -0.00144 0.00113 0.00239
Cd4 0.00056 -0.00010 -0.00028

Sr2 moved by 0.01500 0.00000 0.00000; energy -133003.347401
Cl1 -0.00119 0.00091 -0.00086
Cl2 -0.00239 0.00061 0.00006
Cl3 -0.00108 0.00056 -0.00072
Cl4 0.00198 -0.00025 -0.00061
Cl5 0.00080 -0.00002 -0.00127
Cl6 0.00033 -0.00021 -0.00035
Cl7 -0.00015 0.00003 0.00066
Cl8 -0.00082 0.00006 0.00071
Cl9 0.00099 0.00090 -0.00025
Cl10 -0.00069 -0.00012 -0.00115
Cl11 0.00036 -0.00106 -0.00066
Cl12 0.00174 0.00004 -0.00036
Cl13 0.03438 -0.00434 -0.00911
Cl14 -0.00020 -0.00067 0.00092
Cl15 0.00212 -0.00049 0.00356
Cl16 0.00100 0.00065 -0.00076
Cl17 0.00441 -0.00124 0.00678
Cl18 0.00159 -0.00030 0.00164
Cl19 0.00045 -0.00017 0.00027
Cl20 0.00203 0.00841 0.00045
Cl21 0.00128 0.00017 0.00040
Cl22 -0.00109 -0.00028 -0.00048
Cl23 0.00104 0.00005 0.00022
Cl24 0.00037 0.00091 -0.00040
Cl25 0.00012 -0.00018 0.00025
Cl26 -0.00087 0.00133 0.00056
Cl27 -0.00023 0.00132 0.00124
Cl28 -0.00009 -0.00054 -0.00019
Cl29 -0.00054 -0.00084 0.00073
Cl30 -0.00317 -0.00043 -0.00186
Cl31 0.03605 -0.00556 -0.00925
Cl32 0.00072 -0.00061 -0.00075
Cl33 -0.00183 -0.00055 -0.00064
Cl34 -0.00063 -0.00046 -0.00064
Cl35 -0.00406 -0.00114 -0.00217
Cl36 0.00118 -0.00031 -0.00173
Ca1 0.00104 0.00011 -0.00091
Ca2 -0.00075 -0.00003 0.00124
Ca3 0.00100 -0.00083 0.00181
Ca4 -0.00144 0.00089 -0.00094
Rb1 0.00093 0.00074 0.00191
Rb2 -0.00067 -0.00001 0.00006
Rb3 0.00118 0.00164 -0.00197
Rb4 0.00030 0.00279 0.00208
Rb5 -0.00039 0.00050 0.00060
Rb6 0.00145 0.00421 -0.00200
Rb7 0.00030 -0.00264 -0.00297
Rb8 0.00044 -0.00055 -0.00036
Rb9 0.00121 -0.00240 0.00145
Rb10 -0.00022 -0.00188 -0.00120
Rb11 0.00016 0.00097 0.00079
Rb12 0.00138 -0.00315 0.00305
Sr1 -0.00053 0.00083 0.00089
Sr2 -0.09710 -0.00088 0.00287
Sr3 -0.00020 0.00038 0.00029
Sr4 0.00173 -0.00043 -0.00079
Cd1 -0.00132 0.00074 0.00247
Cd2 -0.00307 -0.00049 0.00221
Cd3 -0.00074 0.00055 0.00083
Cd4 0.02138 0.00270 0.00435

Sr2 moved by -0.01500 0.00000 0.00000; energy -133003.347395
Cl1 -0.00063 0.00083 -0.00083
Cl2 0.00351 0.00098 0.00112
Cl3 -0.00055 0.00077 -0.00083
Cl4 0.00197 -0.00037 -0.00053
Cl5 0.00087 0.00074 -0.00146
Cl6 0.00037 -0.00013 -0.00031
Cl7 0.00008 0.00044 0.00061
Cl8 -0.00040 0.00096 0.00066
Cl9 0.00085 0.00036 -0.00017
Cl10 -0.00117 -0.00110 -0.00077
Cl11 -0.00030 0.00008 -0.00028
Cl12 -0.00209 0.00100 -0.00034
Cl13 -0.03774 0.00470 0.00866
Cl14 0.00063 -0.00064 0.00144
Cl15 -0.00358 0.00015 -0.00522
Cl16 0.00103 0.00066 -0.00069
Cl17 -0.00209 -0.00074 -0.00565
Cl18 0.00088 -0.00024 0.00025
Cl19 -0.00001 -0.00138 0.00073
Cl20 -0.00439 -0.00840 -0.00035
Cl21 0.00059 0.00098 0.00064
Cl22 -0.00108 -0.00022 -0.00033
Cl23 0.00099 -0.00014 0.00014
Cl24 0.00020 -0.00007 -0.00035
Cl25 0.00046 0.00076 0.00070
Cl26 -0.00161 0.00021 0.00071
Cl27 -0.00030 0.00083 0.00073
Cl28 0.00035 -0.00061 0.00001
Cl29 0.00004 -0.00069 0.00063
Cl30 0.00353 0.00063 -0.00085
Cl31 -0.03281 0.00211 0.00963
Cl32 -0.00094 -0.00052 -0.00209
Cl33 0.00331 -0.00012 0.00066
Cl34 -0.00066 -0.00044 -0.00062
Cl35 0.00167 -0.00075 -0.00091
Cl36 0.00175 -0.00032 -0.00135
Ca1 0.00047 -0.00034 -0.00117
Ca2 -0.00079 -0.00033 0.00131
Ca3 -0.00037 -0.00091 0.00165
Ca4 -0.00147 0.00136 -0.00057
Rb1 -0.00061 -0.00267 -0.00189
Rb2 -0.00079 0.00006 -0.00025
Rb3 -0.00034 -0.00365 0.00271
Rb4 -0.00138 -0.00111 -0.00139
Rb5 -0.00026 0.00045 0.00073
Rb6 -0.00012 -0.00196 0.00343
Rb7 -0.00121 0.00174 0.00111
Rb8 0.00058 -0.00055 -0.00026
Rb9 -0.00069 0.00204 -0.00241
Rb10 -0.00057 0.00260 0.00310
Rb11 0.00005 0.00092 0.00051
Rb12 -0.00117 0.00221 -0.00190
Sr1 -0.00052 0.00113 0.00107
Sr2 0.09758 0.00226 -0.00233
Sr3 -0.00014 0.00024 0.00010
Sr4 0.00198 -0.00290 -0.00092
Cd1 0.00052 0.00059 -0.00192
Cd2 -0.00151 -0.00085 -0.00108
Cd3 -0.00191 0.00046 0.00024
Cd4 -0.02009 -0.00112 -0.00326

Sr2 moved by 0.00649 0.01352 0.00000; energy -133003.347285
Cl1 -0.00106 0.00072 -0.00073
Cl2 -0.00095 0.00006 0.00030
Cl3 -0.00096 0.00052 -0.00081
Cl4 0.00196 -0.00038 -0.00035
Cl5 0.00049 -0.00026 -0.00128
Cl6 0.00015 -0.00034 -0.00037
Cl7 -0.00061 -0.00163 0.00199
Cl8 -0.00408 -0.00262 0.00057
Cl9 0.00125 -0.00075 -0.00175
Cl10 -0.00077 -0.00018 -0.00076
Cl11 0.00012 -0.00032 -0.00085
Cl12 0.00146 0.03842 -0.00193
Cl13 0.01199 0.00038 -0.00352
Cl14 0.00012 -0.00052 0.00112
Cl15 0.00023 0.00198 -0.00032
Cl16 0.00101 0.00077 -0.00070
Cl17 0.00238 0.00107 0.00272
Cl18 0.00124 0.00007 0.00131
Cl19 0.00036 -0.00026 0.00070
Cl20 0.00844 0.04869 0.00187
Cl21 0.00112 0.00092 0.00006
Cl22 -0.00109 -0.00036 -0.00059
Cl23 0.00128 -0.00015 0.00019
Cl24 0.00066 0.00019 -0.00023
Cl25 -0.00015 -0.00154 -0.00097
Cl26 0.00210 -0.00151 0.00065
Cl27 0.00016 -0.00020 0.00236
Cl28 0.00012 -0.00064 0.00000
Cl29 -0.00038 -0.00092 0.00063
Cl30 -0.00128 -0.00075 -0.00169
Cl31 0.01291 -0.00100 -0.00276
Cl32 0.00017 -0.00020 -0.00109
Cl33 -0.00023 0.00005 -0.00035
Cl34 -0.00064 -0.00035 -0.00055
Cl35 -0.00224 -0.00065 -0.00180
Cl36 0.00152 -0.00011 -0.00158
Ca1 0.00115 0.00991 -0.00041
Ca2 -0.00050 0.00027 0.00207
Ca3 0.00063 -0.00108 0.00176
Ca4 -0.00128 0.00141 -0.00163
Rb1 0.00280 0.00009 0.00375
Rb2 -0.00071 0.00000 -0.00006
Rb3 0.00340 0.00071 -0.00328
Rb4 0.00176 0.00219 0.00334
Rb5 -0.00035 0.00049 0.00060
Rb6 0.00402 0.00293 -0.00312
Rb7 -0.00169 -0.00090 -0.00060
Rb8 0.00049 -0.00055 -0.00038
Rb9 -0.00163 -0.00038 -0.00153
Rb10 -0.00229 -0.00006 0.00197
Rb11 0.00012 0.00094 0.00067
Rb12 -0.00221 -0.00101 -0.00071
Sr1 -0.00054 0.00133 0.00013
Sr2 -0.04368 -0.10464 0.00420
Sr3 -0.00056 0.00078 0.00088
Sr4 0.00095 0.00849 -0.00098
Cd1 -0.00073 0.00033 0.00085
Cd2 -0.00249 -0.00112 0.00069
Cd3 -0.00100 0.00031 0.00072
Cd4 0.00753 0.00137 0.00158

Sr2 moved by -0.00649 -0.01352 0.00000; energy -133003.347267
Cl1 -0.00077 0.00103 -0.00096
Cl2 0.00206 0.00158 0.00089
Cl3 -0.00067 0.00081 -0.00074
Cl4 0.00199 -0.00024 -0.00079
Cl5 0.00118 0.00098 -0.00144
Cl6 0.00055 0.00000 -0.00029
Cl7 0.00054 0.00212 -0.00074
Cl8 0.00285 0.00364 0.00081
Cl9 0.00059 0.00202 0.00134
Cl10 -0.00109 -0.00105 -0.00117
Cl11 -0.00006 -0.00067 -0.00009
Cl12 -0.00167 -0.04039 0.00138
Cl13 -0.01258 -0.00024 0.00245
Cl14 0.00031 -0.00078 0.00123
Cl15 -0.00165 -0.00231 -0.00143
Cl16 0.00102 0.00054 -0.00075
Cl17 -0.00010 -0.00303 -0.00149
Cl18 0.00123 -0.00061 0.00059
Cl19 0.00008 -0.00128 0.00030
Cl20 -0.01024 -0.04517 -0.00164
Cl21 0.00075 0.00024 0.00097
Cl22 -0.00108 -0.00014 -0.00022
Cl23 0.00075 0.00006 0.00017
Cl24 -0.00008 0.00065 -0.00052
Cl25 0.00073 0.00211 0.00190
Cl26 -0.00457 0.00306 0.00061
Cl27 -0.00068 0.00232 -0.00038
Cl28 0.00014 -0.00052 -0.00018
Cl29 -0.00012 -0.00062 0.00073
Cl30 0.00166 0.00090 -0.00102
Cl31 -0.01235 -0.00230 0.00378
Cl32 -0.00039 -0.00092 -0.00176
Cl33 0.00172 -0.00071 0.00041
Cl34 -0.00065 -0.00054 -0.00070
Cl35 -0.00016 -0.00125 -0.00131
Cl36 0.00141 -0.00051 -0.00150
Ca1 0.00037 -0.01027 -0.00169
Ca2 -0.00103 -0.00063 0.00047
Ca3 0.00000 -0.00066 0.00173
Ca4 -0.00164 0.00085 0.00011
Rb1 -0.00243 -0.00204 -0.00370
Rb2 -0.00075 0.00005 -0.00014
Rb3 -0.00252 -0.00274 0.00400
Rb4 -0.00288 -0.00049 -0.00267
Rb5 -0.00031 0.00048 0.00073
Rb6 -0.00274 -0.00065 0.00457
Rb7 0.00077 -0.00004 -0.00127
Rb8 0.00054 -0.00055 -0.00024
Rb9 0.00214 -0.00002 0.00059
Rb10 0.00151 0.00082 -0.00006
Rb11 0.00009 0.00095 0.00064
Rb12 0.00244 0.00012 0.00184
Sr1 -0.00050 0.00062 0.00183
Sr2 0.04336 0.10555 -0.00397
Sr3 0.00021 -0.00015 -0.00047
Sr4 0.00274 -0.01169 -0.00073
Cd1 -0.00006 0.00101 -0.00029
Cd2 -0.00209 -0.00022 0.00045
Cd3 -0.00164 0.00071 0.00034
Cd4 -0.00623 0.00021 -0.00049

Sr2 moved by 0.00461 0.00009 0.01427; energy -133003.347409
Cl1 -0.00104 0.00113 -0.00144
Cl2 0.00022 0.00081 0.00164
Cl3 -0.00093 0.00036 -0.00140
Cl4 0.00200 0.00002 -0.00219
Cl5 0.00084 0.00018 -0.00169
Cl6 0.00037 -0.00015 -0.00099
Cl7 -0.00032 0.00014 0.00148
Cl8 -0.00064 0.00024 0.00166
Cl9 0.00073 0.00061 0.00066
Cl10 -0.00058 0.00181 -0.00300
Cl11 0.00035 -0.00300 -0.00221
Cl12 0.00039 -0.00135 0.00232
Cl13 0.00474 -0.00054 0.00065
Cl14 -0.00189 -0.00072 -0.00094
Cl15 0.00655 -0.00255 0.03613
Cl16 0.00103 0.00063 -0.00341
Cl17 0.00969 -0.00222 0.03552
Cl18 0.00411 -0.00036 -0.00018
Cl19 0.00044 0.00173 -0.00137
Cl20 0.00035 0.00481 0.00276
Cl21 0.00137 -0.00196 -0.00117
Cl22 -0.00112 -0.00049 -0.00201
Cl23 0.00105 -0.00003 -0.00036
Cl24 0.00032 0.00071 -0.00067
Cl25 0.00046 0.00010 0.00112
Cl26 -0.00106 0.00098 0.00149
Cl27 -0.00005 0.00135 0.00184
Cl28 0.00003 -0.00030 -0.00077
Cl29 -0.00038 -0.00103 0.00006
Cl30 -0.00027 -0.00025 -0.00022
Cl31 0.00455 -0.00188 0.00209
Cl32 0.00258 -0.00055 -0.00275
Cl33 -0.00055 -0.00039 0.00132
Cl34 -0.00063 -0.00049 -0.00372
Cl35 -0.00261 -0.00092 -0.00045
Cl36 -0.00098 -0.00046 -0.00358
Ca1 0.00074 -0.00037 -0.00292
Ca2 -0.00079 0.00084 0.00222
Ca3 0.00061 -0.00089 0.00353
Ca4 -0.00146 0.00007 0.00020
Rb1 0.00270 0.00255 0.00094
Rb2 -0.00037 -0.00001 0.00167
Rb3 -0.00140 -0.00268 -0.00039
Rb4 0.00188 0.00432 0.00095
Rb5 -0.00080 0.00048 0.00223
Rb6 -0.00179 -0.00073 0.00009
Rb7 -0.00164 0.00021 -0.00163
Rb8 0.00009 -0.00058 0.00114
Rb9 0.00290 -0.00337 -0.00026
Rb10 -0.00206 0.00175 0.00056
Rb11 0.00050 0.00094 0.00236
Rb12 0.00321 -0.00389 0.00075
Sr1 -0.00055 -0.00009 0.00203
Sr2 -0.02722 0.00279 -0.09224
Sr3 -0.00008 0.00124 0.00143
Sr4 0.00189 -0.00109 -0.00288
Cd1 -0.00230 0.00092 0.01190
Cd2 -0.00446 0.00018 0.01182
Cd3 -0.00112 0.00057 0.00236
Cd4 0.00240 0.00084 -0.00207

Sr2 moved by -0.00461 -0.00009 -0.01427; energy -133003.347400
Cl1 -0.00078 0.00061 -0.00025
Cl2 0.00090 0.00082 -0.00045
Cl3 -0.00070 0.00097 -0.00014
Cl4 0.00194 -0.00064 0.00105
Cl5 0.00083 0.00055 -0.00105
Cl6 0.00033 -0.00019 0.00034
Cl7 0.00026 0.00034 -0.00020
Cl8 -0.00059 0.00078 -0.00030
Cl9 0.00112 0.00065 -0.00110
Cl10 -0.00128 -0.00303 0.00108
Cl11 -0.00029 0.00203 0.00128
Cl12 -0.00074 0.00241 -0.00304
Cl13 -0.00499 0.00053 -0.00174
Cl14 0.00232 -0.00059 0.00329
Cl15 -0.00761 0.00204 -0.03476
Cl16 0.00100 0.00068 0.00195
Cl17 -0.00797 0.00033 -0.03746
Cl18 -0.00161 -0.00018 0.00208
Cl19 0.00000 -0.00329 0.00238
Cl20 -0.00265 -0.00488 -0.00272
Cl21 0.00050 0.00309 0.00220
Cl22 -0.00104 -0.00001 0.00120
Cl23 0.00098 -0.00007 0.00071
Cl24 0.00025 0.00013 -0.00007
Cl25 0.00011 0.00048 -0.00016
Cl26 -0.00142 0.00057 -0.00022
Cl27 -0.00048 0.00078 0.00012
Cl28 0.00023 -0.00085 0.00060
Cl29 -0.00011 -0.00050 0.00130
Cl30 0.00063 0.00042 -0.00249
Cl31 -0.00430 -0.00129 -0.00104
Cl32 -0.00283 -0.00057 -0.00009
Cl33 0.00202 -0.00027 -0.00124
Cl34 -0.00065 -0.00041 0.00246
Cl35 0.00022 -0.00097 -0.00268
Cl36 0.00390 -0.00017 0.00050
Ca1 0.00077 0.00010 0.00083
Ca2 -0.00074 -0.00122 0.00034
Ca3 0.00003 -0.00085 -0.00004
Ca4 -0.00145 0.00219 -0.00170
Rb1 -0.00233 -0.00446 -0.00093
Rb2 -0.00109 0.00006 -0.00187
Rb3 0.00226 0.00065 0.00118
Rb4 -0.00300 -0.00267 -0.00025
Rb5 0.00014 0.00047 -0.00090
Rb6 0.00309 0.00300 0.00129
Rb7 0.00072 -0.00113 -0.00026
Rb8 0.00093 -0.00051 -0.00176
Rb9 -0.00241 0.00303 -0.00066
Rb10 0.00130 -0.00101 0.00137
Rb11 -0.00029 0.00094 -0.00105
Rb12 -0.00296 0.00293 0.00036
Sr1 -0.00049 0.00203 -0.00008
Sr2 0.02770 -0.00117 0.09289
Sr3 -0.00026 -0.00060 -0.00105
Sr4 0.00182 -0.00223 0.00116
Cd1 0.00151 0.00042 -0.01143
Cd2 -0.00013 -0.00153 -0.01060
Cd3 -0.00153 0.00044 -0.00132
Cd4 -0.00113 0.00074 0.00316

Sr3 moved by 0.01500 0.00000 0.00000; energy -133003.347270
Cl1 -0.00052 0.00044 -0.00066
Cl2 0.00034 0.00078 0.00053
Cl3 -0.00297 0.00067 -0.00037
Cl4 -0.00054 -0.00038 0.00036
Cl5 0.00040 0.00036 -0.00098
Cl6 0.04129 -0.00139 0.01700
Cl7 -0.00260 0.00017 0.00113
Cl8 -0.00108 0.00052 0.00104
Cl9 0.00101 0.00065 -0.00008
Cl10 -0.00319 -0.00085 -0.00057
Cl11 0.00039 -0.00003 -0.00028
Cl12 -0.00057 0.00047 -0.00042
Cl13 -0.00023 -0.00038 -0.00070
Cl14 0.00020 -0.00024 0.00113
Cl15 -0.00078 -0.00001 -0.00090
Cl16 0.00099 0.00039 -0.00057
Cl17 0.00110 -0.00091 0.00055
Cl18 0.00161 -0.00055 0.00100
Cl19 -0.00015 -0.00071 0.00045
Cl20 -0.00082 0.00073 0.00046
Cl21 0.00351 0.00237 0.00071
Cl22 0.00429 -0.00007 -0.01050
Cl23 0.00155 -0.00008 -0.00127
Cl24 0.03908 -0.00183 0.01744
Cl25 0.00958 0.00095 -0.01495
Cl26 -0.00077 0.00070 -0.00084
Cl27 -0.00018 0.00109 0.00132
Cl28 0.00241 -0.00162 -0.00001
Cl29 -0.00056 -0.00081 0.00065
Cl30 0.00061 -0.00069 -0.00108
Cl31 0.00030 -0.00150 0.00042
Cl32 -0.00009 -0.00066 -0.00142
Cl33 0.00062 -0.00011 -0.00008
Cl34 -0.00056 -0.00056 -0.00045
Cl35 -0.00120 -0.00103 -0.00147
Cl36 0.00173 0.00009 -0.00147
Ca1 0.00199 -0.00012 -0.00093
Ca2 -0.00266 -0.00026 -0.00098
Ca3 0.00028 -0.00064 0.00175
Ca4 -0.00011 0.00113 -0.00091
Rb1 0.00126 -0.00392 -0.00171
Rb2 -0.00040 -0.00280 0.00200
Rb3 0.00054 -0.00103 0.00021
Rb4 -0.00045 0.00084 0.00022
Rb5 0.00006 0.00344 0.00257
Rb6 0.00178 0.00316 -0.00061
Rb7 0.00044 0.00240 0.00077
Rb8 0.00146 0.00129 -0.00172
Rb9 0.00014 -0.00019 -0.00032
Rb10 -0.00050 0.00043 0.00111
Rb11 0.00109 -0.00151 -0.00114
Rb12 -0.00013 -0.00314 0.00271
Sr1 0.01824 0.00157 -0.00394
Sr2 0.00010 0.00035 0.00034
Sr3 -0.11421 0.00314 -0.00284
Sr4 -0.00020 -0.00174 -0.00349
Cd1 -0.00034 0.00040 0.00026
Cd2 -0.00217 0.00001 0.00042
Cd3 -0.00104 0.00000 0.00044
Cd4 0.00061 0.00119 0.00066

Sr3 moved by -0.01500 0.00000 0.00000; energy -133003.347276
Cl1 -0.00130 0.00130 -0.00103
Cl2 0.00078 0.00084 0.00066
Cl3 0.00134 0.00069 -0.00118
Cl4 0.00449 -0.00024 -0.00153
Cl5 0.00126 0.00036 -0.00175
Cl6 -0.03778 0.00096 -0.01653
Cl7 0.00253 0.00031 0.00015
Cl8 -0.00014 0.00050 0.00034
Cl9 0.00084 0.00062 -0.00034
Cl10 0.00133 -0.00039 -0.00135
Cl11 -0.00033 -0.00094 -0.00066
Cl12 0.00022 0.00027 -0.00026
Cl13 -0.00026 0.00040 -0.00039
Cl14 0.00024 -0.00107 0.00123
Cl15 -0.00059 -0.00035 -0.00060
Cl16 0.00103 0.00091 -0.00088
Cl17 0.00110 -0.00106 0.00046
Cl18 0.00087 0.00001 0.00090
Cl19 0.00059 -0.00084 0.00055
Cl20 -0.00140 -0.00051 -0.00035
Cl21 -0.00161 -0.00103 0.00033
Cl22 -0.00632 -0.00043 0.00970
Cl23 0.00049 -0.00001 0.00161
Cl24 -0.04128 0.00283 -0.01941
Cl25 -0.00909 -0.00036 0.01565
Cl26 -0.00172 0.00085 0.00213
Cl27 -0.00035 0.00105 0.00065
Cl28 -0.00213 0.00026 -0.00017
Cl29 0.00007 -0.00073 0.00070
Cl30 -0.00025 0.00088 -0.00163
Cl31 0.00017 -0.00169 0.00061
Cl32 -0.00014 -0.00046 -0.00143
Cl33 0.00087 -0.00054 0.00011
Cl34 -0.00072 -0.00033 -0.00080
Cl35 -0.00120 -0.00086 -0.00162
Cl36 0.00119 -0.00071 -0.00161
Ca1 -0.00048 -0.00017 -0.00117
Ca2 0.00110 -0.00011 0.00349
Ca3 0.00035 -0.00109 0.00173
Ca4 -0.00279 0.00113 -0.00058
Rb1 -0.00093 0.00195 0.00170
Rb2 -0.00106 0.00283 -0.00219
Rb3 0.00031 -0.00100 0.00054
Rb4 -0.00065 0.00086 0.00048
Rb5 -0.00072 -0.00246 -0.00122
Rb6 -0.00047 -0.00086 0.00200
Rb7 -0.00135 -0.00335 -0.00266
Rb8 -0.00042 -0.00240 0.00111
Rb9 0.00038 -0.00019 -0.00062
Rb10 -0.00027 0.00031 0.00080
Rb11 -0.00087 0.00341 0.00246
Rb12 0.00036 0.00224 -0.00160
Sr1 -0.01929 0.00038 0.00589
Sr2 0.00016 0.00118 0.00013
Sr3 0.11374 -0.00260 0.00358
Sr4 0.00392 -0.00154 0.00179
Cd1 -0.00045 0.00093 0.00026
Cd2 -0.00243 -0.00128 0.00075
Cd3 -0.00160 0.00094 0.00061
Cd4 0.00067 0.00038 0.00043

Sr3 moved by 0.00649 0.01352 0.00000; energy -133003.347477
Cl1 -0.00075 0.00081 -0.00043
Cl2 0.00044 0.00058 0.00060
Cl3 -0.00190 0.00040 -0.00056
Cl4 0.00093 0.00008 -0.00016
Cl5 0.00061 0.00047 -0.00116
Cl6 0.01699 0.00113 0.00663
Cl7 -0.00105 0.00060 0.00080
Cl8 -0.00085 0.00062 0.00086
Cl9 0.00096 0.00073 -0.00011
Cl10 -0.00187 -0.00105 -0.00078
Cl11 0.00023 -0.00004 -0.00073
Cl12 -0.00033 0.00027 -0.00034
Cl13 -0.00067 -0.00047 -0.00067
Cl14 0.00069 -0.00083 0.00109
Cl15 -0.00024 -0.00178 -0.00245
Cl16 0.00083 -0.00097 0.00131
Cl17 0.00110 -0.00104 0.00035
Cl18 -0.00354 -0.00296 0.00102
Cl19 0.00008 -0.00105 0.00053
Cl20 -0.00096 0.00058 -0.00024
Cl21 0.00396 0.02812 0.00259
Cl22 0.00139 0.00183 -0.00519
Cl23 0.00128 0.00028 -0.00040
Cl24 0.01583 0.00125 0.00658
Cl25 0.00494 0.00255 -0.00750
Cl26 -0.00103 0.00116 -0.00002
Cl27 -0.00022 0.00117 0.00118
Cl28 0.00002 0.02587 -0.00036
Cl29 -0.00036 -0.00094 0.00064
Cl30 0.00026 -0.00017 -0.00081
Cl31 0.00058 -0.00169 0.00058
Cl32 -0.00056 -0.00077 -0.00144
Cl33 0.00084 -0.00176 0.00164
Cl34 -0.00086 -0.00190 -0.00254
Cl35 -0.00120 -0.00108 -0.00133
Cl36 0.00630 -0.00271 -0.00152
Ca1 0.00131 -0.00022 -0.00093
Ca2 -0.00165 -0.00071 0.00008
Ca3 0.00007 -0.00038 0.00079
Ca4 -0.00086 0.00103 -0.00087
Rb1 -0.00224 -0.00123 0.00153
Rb2 -0.00247 -0.00046 -0.00092
Rb3 0.00046 -0.00100 0.00031
Rb4 -0.00051 0.00083 0.00030
Rb5 0.00209 0.00242 0.00322
Rb6 0.00294 0.00261 -0.00137
Rb7 0.00218 0.00127 0.00138
Rb8 0.00286 0.00087 -0.00278
Rb9 0.00020 -0.00018 -0.00042
Rb10 -0.00043 0.00037 0.00101
Rb11 -0.00183 0.00071 0.00219
Rb12 -0.00219 -0.00089 -0.00075
Sr1 0.00707 0.00067 -0.00093
Sr2 0.00018 0.00102 0.00112
Sr3 -0.04682 -0.07396 0.00006
Sr4 0.00090 -0.00240 -0.00220
Cd1 -0.00054 0.00090 0.00129
Cd2 -0.00270 0.00965 -0.00009
Cd3 -0.00081 0.01046 0.00053
Cd4 0.00090 0.00131 -0.00019

Sr3 moved by -0.00649 -0.01352 0.00000; energy -133003.347469
Cl1 -0.00108 0.00092 -0.00126
Cl2 0.00068 0.00103 0.00059
Cl3 0.00028 0.00092 -0.00099
Cl4 0.00302 -0.00070 -0.00098
Cl5 0.00106 0.00026 -0.00157
Cl6 -0.01607 -0.00165 -0.00719
Cl7 0.00099 -0.00012 0.00046
Cl8 -0.00037 0.00040 0.00051
Cl9 0.00088 0.00053 -0.00030
Cl10 0.00001 -0.00014 -0.00114
Cl11 -0.00017 -0.00092 -0.00021
Cl12 -0.00002 0.00048 -0.00034
Cl13 0.00019 0.00048 -0.00041
Cl14 -0.00025 -0.00048 0.00127
Cl15 -0.00113 0.00144 0.00095
Cl16 0.00119 0.00229 -0.00277
Cl17 0.00111 -0.00093 0.00065
Cl18 0.00601 0.00242 0.00088
Cl19 0.00037 -0.00051 0.00047
Cl20 -0.00126 -0.00036 0.00035
Cl21 -0.00209 -0.02931 -0.00170
Cl22 -0.00346 -0.00228 0.00416
Cl23 0.00076 -0.00037 0.00076
Cl24 -0.01538 -0.00024 -0.00739
Cl25 -0.00448 -0.00207 0.00860
Cl26 -0.00146 0.00039 0.00129
Cl27 -0.00031 0.00097 0.00079
Cl28 0.00005 -0.02496 0.00015
Cl29 -0.00014 -0.00059 0.00072
Cl30 0.00010 0.00036 -0.00190
Cl31 -0.00011 -0.00150 0.00046
Cl32 0.00032 -0.00036 -0.00141
Cl33 0.00065 0.00110 -0.00159
Cl34 -0.00042 0.00099 0.00128
Cl35 -0.00121 -0.00081 -0.00177
Cl36 -0.00339 0.00209 -0.00156
Ca1 0.00021 -0.00008 -0.00115
Ca2 0.00010 0.00034 0.00242
Ca3 0.00056 -0.00135 0.00271
Ca4 -0.00204 0.00123 -0.00064
Rb1 0.00260 -0.00070 -0.00153
Rb2 0.00102 0.00054 0.00073
Rb3 0.00039 -0.00103 0.00045
Rb4 -0.00059 0.00086 0.00040
Rb5 -0.00273 -0.00146 -0.00186
Rb6 -0.00161 -0.00033 0.00274
Rb7 -0.00312 -0.00220 -0.00328
Rb8 -0.00186 -0.00197 0.00219
Rb9 0.00031 -0.00020 -0.00052
Rb10 -0.00035 0.00037 0.00089
Rb11 0.00203 0.00115 -0.00088
Rb12 0.00241 -0.00005 0.00186
Sr1 -0.00812 0.00128 0.00288
Sr2 0.00008 0.00051 -0.00066
Sr3 0.04661 0.07494 0.00058
Sr4 0.00282 -0.00088 0.00051
Cd1 -0.00025 0.00043 -0.00076
Cd2 -0.00189 -0.01102 0.00126
Cd3 -0.00184 -0.00943 0.00052
Cd4 0.00038 0.00027 0.00127

Sr3 moved by 0.00461 0.00009 0.01427; energy -133003.347270
Cl1 -0.00106 0.00269 -0.00239
Cl2 0.00047 0.00037 -0.00009
Cl3 -0.00184 0.00077 0.00072
Cl4 0.00240 -0.00036 0.00060
Cl5 0.00220 0.00038 -0.00323
Cl6 0.02520 -0.00095 0.01302
Cl7 0.00034 0.00005 0.00142
Cl8 0.00026 0.00049 -0.00102
Cl9 0.00071 0.00065 -0.00331
Cl10 -0.00198 -0.00077 0.00052
Cl11 -0.00008 -0.00256 -0.00188
Cl12 -0.00024 0.00068 -0.00109
Cl13 -0.00023 0.00000 -0.00105
Cl14 0.00022 -0.00058 0.00073
Cl15 -0.00095 -0.00010 0.00008
Cl16 0.00083 0.00071 0.00067
Cl17 0.00114 -0.00118 -0.00126
Cl18 0.00113 -0.00034 0.00187
Cl19 0.00012 -0.00020 -0.00010
Cl20 -0.00102 -0.00144 -0.00137
Cl21 0.00187 0.00322 0.00367
Cl22 -0.01232 -0.00089 0.03623
Cl23 -0.00084 -0.00010 -0.00163
Cl24 0.02620 -0.00125 0.01424
Cl25 -0.01309 -0.00087 0.03247
Cl26 -0.00285 0.00062 -0.00127
Cl27 -0.00045 0.00102 -0.00199
Cl28 0.00085 -0.00144 0.00286
Cl29 -0.00034 -0.00119 0.00005
Cl30 0.00016 0.00209 -0.00275
Cl31 0.00013 -0.00149 -0.00014
Cl32 -0.00014 -0.00058 -0.00188
Cl33 0.00089 -0.00033 0.00108
Cl34 -0.00043 -0.00052 0.00077
Cl35 -0.00117 -0.00076 -0.00338
Cl36 0.00168 -0.00033 -0.00052
Ca1 0.00121 -0.00010 0.00155
Ca2 0.00085 0.00005 0.01107
Ca3 0.00026 -0.00164 0.00267
Ca4 -0.00115 0.00112 0.00143
Rb1 -0.00158 0.00129 -0.00115
Rb2 0.00093 -0.00316 0.00069
Rb3 0.00020 -0.00108 0.00198
Rb4 -0.00081 0.00091 0.00182
Rb5 0.00139 0.00374 0.00128
Rb6 -0.00084 -0.00087 -0.00008
Rb7 0.00111 0.00238 -0.00048
Rb8 -0.00118 -0.00284 -0.00094
Rb9 0.00049 -0.00019 0.00094
Rb10 -0.00011 0.00048 0.00241
Rb11 -0.00169 0.00333 -0.00040
Rb12 0.00164 -0.00386 0.00182
Sr1 0.00977 0.00131 -0.00671
Sr2 0.00021 0.00131 0.00148
Sr3 -0.03821 0.00185 -0.10807
Sr4 0.00279 -0.00144 0.00799
Cd1 -0.00032 0.00143 0.00102
Cd2 -0.00238 0.00033 -0.00131
Cd3 -0.00117 0.00026 -0.00130
Cd4 0.00080 -0.00017 0.00163

Sr3 moved by -0.00461 -0.00009 -0.01427; energy -133003.347268
Cl1 -0.00077 -0.00094 0.00069
Cl2 0.00064 0.00124 0.00128
Cl3 0.00021 0.00057 -0.00227
Cl4 0.00156 -0.00025 -0.00173
Cl5 -0.00053 0.00035 0.00050
Cl6 -0.02346 0.00058 -0.01355
Cl7 -0.00041 0.00043 -0.00016
Cl8 -0.00148 0.00053 0.00239
Cl9 0.00113 0.00062 0.00288
Cl10 0.00012 -0.00045 -0.00244
Cl11 0.00014 0.00157 0.00093
Cl12 -0.00010 0.00006 0.00040
Cl13 -0.00026 0.00002 -0.00004
Cl14 0.00022 -0.00073 0.00163
Cl15 -0.00042 -0.00026 -0.00159
Cl16 0.00120 0.00060 -0.00211
Cl17 0.00106 -0.00079 0.00227
Cl18 0.00135 -0.00020 0.00003
Cl19 0.00032 -0.00135 0.00111
Cl20 -0.00120 0.00168 0.00149
Cl21 0.00002 -0.00190 -0.00259
Cl22 0.00938 0.00035 -0.03498
Cl23 0.00286 0.00001 0.00198
Cl24 -0.02681 0.00216 -0.01517
Cl25 0.01457 0.00153 -0.03320
Cl26 0.00038 0.00093 0.00255
Cl27 -0.00008 0.00112 0.00396
Cl28 -0.00058 0.00008 -0.00302
Cl29 -0.00016 -0.00035 0.00131
Cl30 0.00020 -0.00191 0.00003
Cl31 0.00034 -0.00170 0.00118
Cl32 -0.00009 -0.00054 -0.00096
Cl33 0.00060 -0.00033 -0.00106
Cl34 -0.00086 -0.00038 -0.00200
Cl35 -0.00123 -0.00113 0.00028
Cl36 0.00124 -0.00030 -0.00256
Ca1 0.00029 -0.00020 -0.00364
Ca2 -0.00240 -0.00042 -0.00848
Ca3 0.00037 -0.00010 0.00081
Ca4 -0.00174 0.00114 -0.00294
Rb1 0.00192 -0.00324 0.00117
Rb2 -0.00237 0.00318 -0.00089
Rb3 0.00065 -0.00095 -0.00121
Rb4 -0.00029 0.00079 -0.00111
Rb5 -0.00203 -0.00275 0.00005
Rb6 0.00215 0.00316 0.00149
Rb7 -0.00204 -0.00333 -0.00139
Rb8 0.00220 0.00173 0.00031
Rb9 0.00003 -0.00019 -0.00188
Rb10 -0.00066 0.00026 -0.00050
Rb11 0.00190 -0.00143 0.00168
Rb12 -0.00144 0.00297 -0.00070
Sr1 -0.01081 0.00063 0.00866
Sr2 0.00005 0.00022 -0.00100
Sr3 0.03785 -0.00130 0.10808
Sr4 0.00094 -0.00184 -0.00973
Cd1 -0.00046 -0.00009 -0.00052
Cd2 -0.00222 -0.00162 0.00248
Cd3 -0.00148 0.00070 0.00235
Cd4 0.00048 0.00175 -0.00053

Sr4 moved by 0.01500 0.00000 0.00000; energy -133003.347397
Cl1 -0.00125 0.00087 -0.00086
Cl2 -0.00176 0.00097 0.00010
Cl3 -0.00111 0.00061 -0.00070
Cl4 0.00211 -0.00030 -0.00080
Cl5 0.00143 0.00044 -0.00006
Cl6 0.00004 -0.00016 -0.00070
Cl7 -0.00259 0.00037 -0.00011
Cl8 0.03627 0.00172 -0.01535
Cl9 -0.00188 0.00073 -0.00108
Cl10 -0.00114 -0.00054 -0.00101
Cl11 -0.00034 -0.00045 -0.00042
Cl12 -0.00309 0.00058 -0.00092
Cl13 0.00002 -0.00046 -0.00064
Cl14 0.00024 -0.00077 0.00125
Cl15 -0.00084 0.00013 -0.00095
Cl16 0.00102 0.00070 -0.00079
Cl17 0.00112 -0.00120 0.00077
Cl18 0.00132 -0.00059 0.00098
Cl19 0.00053 -0.00135 0.00028
Cl20 0.00221 -0.00672 0.00038
Cl21 0.00134 0.00088 0.00044
Cl22 -0.00104 -0.00025 -0.00064
Cl23 0.00056 -0.00004 -0.00022
Cl24 0.00042 0.00046 0.00124
Cl25 0.00631 0.00081 0.01218
Cl26 0.03200 0.00385 -0.00914
Cl27 0.00509 0.00148 0.00995
Cl28 0.00049 -0.00095 -0.00019
Cl29 0.00014 -0.00025 0.00043
Cl30 0.00227 0.00218 -0.00125
Cl31 0.00031 -0.00118 0.00054
Cl32 -0.00013 -0.00023 -0.00133
Cl33 0.00068 -0.00022 -0.00006
Cl34 -0.00065 -0.00051 -0.00069
Cl35 -0.00113 -0.00119 -0.00150
Cl36 0.00143 -0.00024 -0.00159
Ca1 0.02047 -0.00119 0.00351
Ca2 0.00047 -0.00020 0.00136
Ca3 0.00030 -0.00109 0.00167
Ca4 -0.00329 0.00115 0.00171
Rb1 0.00084 -0.00273 0.00142
Rb2 -0.00066 0.00005 0.00005
Rb3 0.00085 -0.00378 -0.00163
Rb4 -0.00029 0.00345 -0.00179
Rb5 -0.00026 0.00047 0.00080
Rb6 0.00158 0.00337 0.00225
Rb7 0.00034 0.00191 -0.00284
Rb8 0.00042 -0.00057 -0.00043
Rb9 0.00127 0.00207 0.00125
Rb10 0.00063 -0.00165 0.00267
Rb11 0.00002 0.00091 0.00053
Rb12 0.00063 -0.00381 -0.00161
Sr1 0.00081 0.00099 0.00110
Sr2 0.00001 -0.00014 0.00032
Sr3 -0.00222 0.00024 0.00182
Sr4 -0.09931 -0.00052 -0.00154
Cd1 -0.00036 0.00096 0.00007
Cd2 -0.00235 -0.00080 0.00068
Cd3 -0.00126 0.00073 0.00047
Cd4 0.00092 0.00098 0.00064

Sr4 moved by -0.01500 0.00000 0.00000; energy -133003.347340
Cl1 -0.00058 0.00088 -0.00083
Cl2 0.00288 0.00067 0.00110
Cl3 -0.00052 0.00072 -0.00085
Cl4 0.00184 -0.00031 -0.00035
Cl5 0.00025 0.00029 -0.00266
Cl6 0.00067 -0.00019 0.00005
Cl7 0.00252 0.00011 0.00135
Cl8 -0.03486 -0.00064 0.01565
Cl9 0.00373 0.00053 0.00068
Cl10 -0.00071 -0.00068 -0.00091
Cl11 0.00039 -0.00053 -0.00052
Cl12 0.00274 0.00013 0.00023
Cl13 -0.00051 0.00049 -0.00045
Cl14 0.00020 -0.00054 0.00111
Cl15 -0.00054 -0.00049 -0.00054
Cl16 0.00101 0.00061 -0.00067
Cl17 0.00109 -0.00078 0.00023
Cl18 0.00116 0.00006 0.00092
Cl19 -0.00009 -0.00021 0.00072
Cl20 -0.00454 0.00715 -0.00028
Cl21 0.00053 0.00025 0.00059
Cl22 -0.00112 -0.00025 -0.00015
Cl23 0.00146 -0.00005 0.00058
Cl24 0.00015 0.00037 -0.00200
Cl25 -0.00586 -0.00023 -0.01116
Cl26 -0.03724 -0.00258 0.01112
Cl27 -0.00550 0.00065 -0.00797
Cl28 -0.00024 -0.00021 0.00002
Cl29 -0.00063 -0.00129 0.00093
Cl30 -0.00194 -0.00220 -0.00149
Cl31 0.00015 -0.00201 0.00049
Cl32 -0.00010 -0.00089 -0.00152
Cl33 0.00081 -0.00043 0.00011
Cl34 -0.00064 -0.00038 -0.00057
Cl35 -0.00127 -0.00069 -0.00160
Cl36 0.00148 -0.00038 -0.00150
Ca1 -0.01896 0.00088 -0.00561
Ca2 -0.00200 -0.00016 0.00117
Ca3 0.00034 -0.00065 0.00182
Ca4 0.00036 0.00111 -0.00319
Rb1 -0.00052 0.00077 -0.00141
Rb2 -0.00080 0.00000 -0.00024
Rb3 -0.00001 0.00173 0.00238
Rb4 -0.00081 -0.00174 0.00248
Rb5 -0.00040 0.00049 0.00054
Rb6 -0.00028 -0.00108 -0.00083
Rb7 -0.00126 -0.00286 0.00098
Rb8 0.00060 -0.00053 -0.00020
Rb9 -0.00074 -0.00247 -0.00220
Rb10 -0.00139 0.00240 -0.00078
Rb11 0.00019 0.00098 0.00077
Rb12 -0.00039 0.00292 0.00275
Sr1 -0.00187 0.00096 0.00087
Sr2 0.00026 0.00173 0.00015
Sr3 0.00190 0.00039 -0.00146
Sr4 0.10330 -0.00252 0.00015
Cd1 -0.00043 0.00038 0.00045
Cd2 -0.00225 -0.00053 0.00050
Cd3 -0.00138 0.00028 0.00058
Cd4 0.00036 0.00053 0.00045

Sr4 moved by 0.00649 0.01352 0.00000; energy -133003.347367
Cl1 -0.00104 0.00063 -0.00093
Cl2 -0.00012 0.00025 0.00040
Cl3 -0.00092 0.00036 -0.00077
Cl4 0.00205 -0.00021 -0.00076
Cl5 0.00118 0.00082 -0.00086
Cl6 0.00017 -0.00004 -0.00054
Cl7 -0.00117 0.00078 0.00050
Cl8 0.01520 0.00323 -0.00634
Cl9 -0.00039 0.00101 -0.00070
Cl10 -0.00112 -0.00075 -0.00101
Cl11 -0.00012 -0.00062 -0.00040
Cl12 -0.00159 -0.00034 -0.00045
Cl13 -0.00390 -0.00273 -0.00067
Cl14 -0.00013 -0.00084 0.00124
Cl15 -0.00074 -0.00138 0.00044
Cl16 0.00102 0.00057 -0.00063
Cl17 0.00083 -0.00230 -0.00068
Cl18 0.00082 -0.00072 0.00082
Cl19 0.00032 -0.00100 0.00005
Cl20 -0.00587 0.03324 -0.00101
Cl21 0.00105 0.00075 0.00098
Cl22 -0.00106 -0.00015 -0.00061
Cl23 0.00076 0.00007 -0.00007
Cl24 0.00044 0.00091 0.00032
Cl25 0.00333 0.00295 0.00644
Cl26 0.01646 0.00497 -0.00449
Cl27 0.00248 0.00374 0.00602
Cl28 0.00025 -0.00065 -0.00060
Cl29 -0.00002 -0.00025 0.00087
Cl30 0.00254 0.03264 0.00083
Cl31 0.00435 -0.00406 0.00092
Cl32 0.00027 -0.00076 -0.00142
Cl33 0.00111 -0.00185 -0.00180
Cl34 -0.00064 -0.00058 -0.00082
Cl35 -0.00136 -0.00251 0.00043
Cl36 0.00188 -0.00048 -0.00155
Ca1 0.01008 -0.00090 0.00124
Ca2 -0.00024 -0.00033 0.00141
Ca3 0.00006 -0.00058 0.00073
Ca4 -0.00233 0.00067 0.00074
Rb1 -0.00164 -0.00103 -0.00200
Rb2 -0.00069 0.00006 0.00000
Rb3 -0.00184 -0.00142 0.00184
Rb4 0.00155 0.00237 -0.00249
Rb5 -0.00028 0.00046 0.00077
Rb6 0.00345 0.00282 0.00358
Rb7 0.00140 0.00123 -0.00278
Rb8 0.00047 -0.00053 -0.00031
Rb9 0.00280 0.00166 0.00193
Rb10 -0.00163 -0.00022 -0.00016
Rb11 0.00004 0.00092 0.00065
Rb12 -0.00267 -0.00110 0.00191
Sr1 0.00003 0.00082 0.00097
Sr2 0.00119 0.00989 0.00039
Sr3 -0.00115 -0.00043 0.00111
Sr4 -0.04119 -0.09201 -0.00504
Cd1 -0.00049 0.00116 0.00097
Cd2 -0.00204 -0.00033 -0.00004
Cd3 -0.00125 0.00100 0.00150
Cd4 0.00006 0.01108 -0.00005

Sr4 moved by -0.00649 -0.01352 0.00000; energy -133003.347389
Cl1 -0.00079 0.00111 -0.00076
Cl2 0.00124 0.00134 0.00079
Cl3 -0.00071 0.00096 -0.00078
Cl4 0.00190 -0.00040 -0.00039
Cl5 0.00050 -0.00010 -0.00188
Cl6 0.00054 -0.00030 -0.00011
Cl7 0.00111 -0.00030 0.00077
Cl8 -0.01611 -0.00236 0.00759
Cl9 0.00224 0.00025 0.00027
Cl10 -0.00074 -0.00046 -0.00091
Cl11 0.00018 -0.00035 -0.00053
Cl12 0.00124 0.00109 -0.00024
Cl13 0.00343 0.00275 -0.00042
Cl14 0.00057 -0.00046 0.00113
Cl15 -0.00063 0.00103 -0.00194
Cl16 0.00101 0.00074 -0.00082
Cl17 0.00138 0.00034 0.00170
Cl18 0.00166 0.00018 0.00108
Cl19 0.00013 -0.00057 0.00095
Cl20 0.00419 -0.03512 0.00118
Cl21 0.00082 0.00038 0.00005
Cl22 -0.00110 -0.00035 -0.00019
Cl23 0.00126 -0.00016 0.00043
Cl24 0.00013 -0.00007 -0.00107
Cl25 -0.00286 -0.00243 -0.00570
Cl26 -0.01950 -0.00330 0.00590
Cl27 -0.00292 -0.00155 -0.00388
Cl28 0.00001 -0.00050 0.00042
Cl29 -0.00048 -0.00128 0.00049
Cl30 -0.00221 -0.03006 -0.00337
Cl31 -0.00388 0.00086 0.00012
Cl32 -0.00050 -0.00037 -0.00143
Cl33 0.00038 0.00118 0.00184
Cl34 -0.00065 -0.00032 -0.00044
Cl35 -0.00104 0.00061 -0.00351
Cl36 0.00103 -0.00015 -0.00153
Ca1 -0.00857 0.00061 -0.00333
Ca2 -0.00130 -0.00003 0.00114
Ca3 0.00057 -0.00116 0.00274
Ca4 -0.00059 0.00158 -0.00221
Rb1 0.00198 -0.00090 0.00201
Rb2 -0.00076 -0.00001 -0.00019
Rb3 0.00269 -0.00060 -0.00109
Rb4 -0.00262 -0.00068 0.00316
Rb5 -0.00037 0.00050 0.00056
Rb6 -0.00211 -0.00053 -0.00213
Rb7 -0.00233 -0.00215 0.00093
Rb8 0.00055 -0.00057 -0.00031
Rb9 -0.00230 -0.00204 -0.00289
Rb10 0.00086 0.00094 0.00207
Rb11 0.00017 0.00096 0.00066
Rb12 0.00289 0.00016 -0.00078
Sr1 -0.00108 0.00112 0.00099
Sr2 -0.00092 -0.00840 0.00008
Sr3 0.00082 0.00107 -0.00075
Sr4 0.04463 0.08849 0.00310
Cd1 -0.00029 0.00017 -0.00046
Cd2 -0.00255 -0.00100 0.00123
Cd3 -0.00140 0.00001 -0.00043
Cd4 0.00121 -0.00947 0.00114

Sr4 moved by 0.00461 0.00009 0.01427; energy -133003.347340
Cl1 -0.00107 0.00049 -0.00146
Cl2 0.00029 0.00054 0.00172
Cl3 -0.00094 0.00107 -0.00140
Cl4 0.00233 -0.00028 -0.00366
Cl5 0.00307 0.00032 -0.00232
Cl6 -0.00084 -0.00009 -0.00259
Cl7 -0.00218 0.00041 0.00175
Cl8 -0.00160 0.00042 0.00403
Cl9 -0.00073 0.00059 0.00043
Cl10 -0.00109 -0.00102 -0.00166
Cl11 -0.00014 0.00005 -0.00113
Cl12 -0.00058 0.00075 0.00095
Cl13 -0.00022 -0.00031 0.00035
Cl14 0.00025 -0.00067 0.00069
Cl15 -0.00065 -0.00001 -0.00003
Cl16 0.00104 0.00088 -0.00260
Cl17 0.00127 -0.00122 0.00143
Cl18 0.00135 -0.00046 0.00049
Cl19 0.00048 -0.00307 -0.00107
Cl20 0.00026 -0.00318 0.00319
Cl21 0.00130 0.00272 -0.00083
Cl22 -0.00085 -0.00024 -0.00362
Cl23 -0.00058 -0.00002 -0.00195
Cl24 0.00221 0.00044 -0.00108
Cl25 0.01587 0.00183 0.04280
Cl26 0.00271 0.00113 0.00244
Cl27 0.01219 0.00253 0.03668
Cl28 0.00057 -0.00273 -0.00150
Cl29 0.00002 0.00136 -0.00099
Cl30 0.00096 0.00283 0.00146
Cl31 0.00057 -0.00146 0.00156
Cl32 -0.00014 -0.00038 -0.00189
Cl33 0.00050 -0.00031 0.00090
Cl34 -0.00065 -0.00071 -0.00274
Cl35 -0.00140 -0.00095 -0.00031
Cl36 0.00144 -0.00025 -0.00211
Ca1 0.00240 -0.00006 -0.00490
Ca2 -0.00033 -0.00018 0.00345
Ca3 0.00026 -0.00181 0.00268
Ca4 -0.00406 0.00128 0.01016
Rb1 0.00215 -0.00458 0.00064
Rb2 -0.00045 0.00006 0.00150
Rb3 -0.00106 0.00060 -0.00022
Rb4 -0.00206 -0.00067 0.00012
Rb5 -0.00008 0.00044 0.00221
Rb6 0.00302 0.00469 0.00085
Rb7 -0.00134 -0.00113 -0.00156
Rb8 0.00016 -0.00045 0.00095
Rb9 0.00274 0.00316 -0.00036
Rb10 0.00203 -0.00316 0.00158
Rb11 -0.00023 0.00089 0.00201
Rb12 -0.00174 0.00105 -0.00015
Sr1 0.00017 0.00097 0.00346
Sr2 0.00017 0.00039 -0.00178
Sr3 -0.00332 0.00007 0.01041
Sr4 -0.03012 -0.00585 -0.10040
Cd1 -0.00036 0.00156 0.00134
Cd2 -0.00219 -0.00166 0.00174
Cd3 -0.00129 0.00152 0.00160
Cd4 0.00050 0.00188 -0.00129

Sr4 moved by -0.00461 -0.00009 -0.01427; energy -133003.347349
Cl1 -0.00076 0.00126 -0.00024
Cl2 0.00083 0.00106 -0.00053
Cl3 -0.00069 0.00026 -0.00015
Cl4 0.00162 -0.00033 0.00253
Cl5 -0.00142 0.00040 -0.00041
Cl6 0.00154 -0.00026 0.00194
Cl7 0.00210 0.00007 -0.00047
Cl8 0.00012 0.00059 -0.00253
Cl9 0.00259 0.00068 -0.00087
Cl10 -0.00076 -0.00020 -0.00026
Cl11 0.00020 -0.00103 0.00019
Cl12 0.00023 0.00000 -0.00163
Cl13 -0.00027 0.00033 -0.00143
Cl14 0.00019 -0.00064 0.00167
Cl15 -0.00073 -0.00034 -0.00145
Cl16 0.00099 0.00043 0.00115
Cl17 0.00093 -0.00076 -0.00044
Cl18 0.00113 -0.00008 0.00141
Cl19 -0.00004 0.00153 0.00208
Cl20 -0.00253 0.00367 -0.00313
Cl21 0.00057 -0.00156 0.00185
Cl22 -0.00131 -0.00026 0.00281
Cl23 0.00262 -0.00007 0.00231
Cl24 -0.00162 0.00040 0.00034
Cl25 -0.01434 -0.00112 -0.03876
Cl26 -0.00495 0.00044 -0.00120
Cl27 -0.01354 -0.00053 -0.03763
Cl28 -0.00031 0.00156 0.00132
Cl29 -0.00052 -0.00291 0.00235
Cl30 -0.00062 -0.00286 -0.00422
Cl31 -0.00011 -0.00174 -0.00053
Cl32 -0.00009 -0.00075 -0.00096
Cl33 0.00099 -0.00035 -0.00083
Cl34 -0.00064 -0.00019 0.00149
Cl35 -0.00100 -0.00094 -0.00281
Cl36 0.00148 -0.00037 -0.00097
Ca1 -0.00089 -0.00023 0.00280
Ca2 -0.00121 -0.00018 -0.00090
Ca3 0.00038 0.00008 0.00081
Ca4 0.00116 0.00098 -0.01174
Rb1 -0.00179 0.00259 -0.00064
Rb2 -0.00100 -0.00001 -0.00170
Rb3 0.00191 -0.00263 0.00100
Rb4 0.00097 0.00237 0.00061
Rb5 -0.00058 0.00052 -0.00088
Rb6 -0.00168 -0.00238 0.00054
Rb7 0.00043 0.00021 -0.00034
Rb8 0.00086 -0.00065 -0.00157
Rb9 -0.00225 -0.00357 -0.00057
Rb10 -0.00283 0.00393 0.00033
Rb11 0.00043 0.00099 -0.00071
Rb12 0.00196 -0.00197 0.00124
Sr1 -0.00122 0.00098 -0.00151
Sr2 0.00010 0.00117 0.00225
Sr3 0.00297 0.00057 -0.00995
Sr4 0.03378 0.00251 0.09851
Cd1 -0.00042 -0.00023 -0.00081
Cd2 -0.00240 0.00031 -0.00058
Cd3 -0.00136 -0.00049 -0.00056
Cd4 0.00078 -0.00034 0.00238

Cd1 moved by 0.01500 0.00000 0.00000; energy -133003.347484
Cl1 -0.00382 0.00092 -0.00038
Cl2 0.00026 0.00084 0.00052
Cl3 -0.00054 -0.00006 -0.00051
Cl4 0.00196 -0.00059 -0.00068
Cl5 0.00111 0.00005 -0.00131
Cl6 0.00034 0.00030 -0.00046
Cl7 -0.00002 0.00018 0.00068
Cl8 -0.00059 0.00005 0.00068
Cl9 0.00099 0.00089 -0.00024
Cl10 -0.00122 -0.00056 -0.00099
Cl11 0.00268 -0.00062 -0.00046
Cl12 0.00005 0.00000 -0.00017
Cl13 -0.00058 0.00002 -0.00032
Cl14 0.02974 0.00094 0.00894
Cl15 -0.00069 -0.00018 -0.00034
Cl16 -0.00196 0.00076 -0.00035
Cl17 0.00473 -0.00129 -0.00752
Cl18 0.00070 -0.00026 0.00116
Cl19 0.00281 -0.00161 0.00060
Cl20 -0.00078 0.00046 0.00013
Cl21 0.00075 0.00053 0.00053
Cl22 -0.00106 -0.00050 -0.00034
Cl23 0.00107 0.00017 0.00025
Cl24 0.00031 0.00037 -0.00039
Cl25 0.00027 0.00033 0.00052
Cl26 -0.00124 0.00083 0.00064
Cl27 -0.00037 0.00138 0.00104
Cl28 0.00045 0.00016 0.00018
Cl29 -0.00325 -0.00078 0.00115
Cl30 -0.00001 0.00005 -0.00132
Cl31 0.00040 -0.00161 -0.00030
Cl32 0.02816 0.00069 0.00607
Cl33 0.00075 -0.00033 0.00001
Cl34 0.00246 -0.00076 -0.00595
Cl35 -0.00390 -0.00084 -0.00085
Cl36 0.00231 -0.00030 -0.00224
Ca1 0.00075 0.00006 -0.00098
Ca2 -0.00044 -0.00033 0.00121
Ca3 0.02286 -0.00174 -0.00279
Ca4 -0.00119 0.00091 -0.00088
Rb1 0.00009 -0.00100 0.00005
Rb2 -0.00041 -0.00299 0.00225
Rb3 0.00043 0.00146 0.00261
Rb4 0.00011 0.00330 -0.00157
Rb5 0.00054 -0.00149 -0.00111
Rb6 0.00074 0.00114 0.00058
Rb7 -0.00039 -0.00045 -0.00108
Rb8 0.00121 0.00196 -0.00238
Rb9 0.00106 -0.00193 -0.00188
Rb10 -0.00011 -0.00257 0.00293
Rb11 0.00008 0.00358 0.00303
Rb12 0.00002 -0.00049 0.00062
Sr1 -0.00056 0.00123 0.00109
Sr2 -0.00079 0.00084 -0.00149
Sr3 -0.00012 0.00013 0.00025
Sr4 0.00189 -0.00177 -0.00084
Cd1 -0.08544 -0.00013 0.00365
Cd2 -0.00175 -0.00074 0.00049
Cd3 -0.00216 0.00062 -0.00206
Cd4 0.00138 0.00076 0.00034

Cd1 moved by -0.01500 0.00000 0.00000; energy -133003.347495
Cl1 0.00199 0.00078 -0.00131
Cl2 0.00086 0.00077 0.00067
Cl3 -0.00110 0.00141 -0.00104
Cl4 0.00199 -0.00002 -0.00046
Cl5 0.00056 0.00068 -0.00142
Cl6 0.00036 -0.00064 -0.00020
Cl7 -0.00004 0.00030 0.00059
Cl8 -0.00063 0.00096 0.00069
Cl9 0.00085 0.00037 -0.00017
Cl10 -0.00063 -0.00065 -0.00092
Cl11 -0.00263 -0.00019 -0.00048
Cl12 -0.00039 0.00074 -0.00051
Cl13 0.00008 0.00000 -0.00076
Cl14 -0.03250 -0.00238 -0.00724
Cl15 -0.00068 -0.00017 -0.00115
Cl16 0.00399 0.00055 -0.00106
Cl17 -0.00238 -0.00069 0.00848
Cl18 0.00180 -0.00028 0.00074
Cl19 -0.00235 -0.00012 0.00040
Cl20 -0.00143 -0.00022 -0.00002
Cl21 0.00112 0.00061 0.00050
Cl22 -0.00110 0.00000 -0.00047
Cl23 0.00096 -0.00026 0.00011
Cl24 0.00026 0.00047 -0.00035
Cl25 0.00031 0.00024 0.00042
Cl26 -0.00124 0.00072 0.00063
Cl27 -0.00016 0.00076 0.00094
Cl28 -0.00019 -0.00133 -0.00036
Cl29 0.00275 -0.00072 0.00021
Cl30 0.00037 0.00014 -0.00140
Cl31 0.00008 -0.00158 0.00132
Cl32 -0.02544 -0.00172 -0.00828
Cl33 0.00074 -0.00033 0.00003
Cl34 -0.00388 -0.00014 0.00477
Cl35 0.00150 -0.00106 -0.00228
Cl36 0.00058 -0.00032 -0.00083
Ca1 0.00077 -0.00035 -0.00111
Ca2 -0.00109 0.00003 0.00133
Ca3 -0.02222 0.00000 0.00628
Ca4 -0.00172 0.00129 -0.00063
Rb1 0.00025 -0.00095 -0.00005
Rb2 -0.00103 0.00307 -0.00246
Rb3 0.00041 -0.00347 -0.00183
Rb4 -0.00119 -0.00162 0.00229
Rb5 -0.00121 0.00243 0.00242
Rb6 0.00058 0.00114 0.00083
Rb7 -0.00053 -0.00047 -0.00079
Rb8 -0.00020 -0.00303 0.00174
Rb9 -0.00053 0.00156 0.00096
Rb10 -0.00068 0.00328 -0.00100
Rb11 0.00014 -0.00172 -0.00174
Rb12 0.00021 -0.00043 0.00050
Sr1 -0.00049 0.00071 0.00086
Sr2 0.00104 0.00070 0.00192
Sr3 -0.00022 0.00050 0.00014
Sr4 0.00182 -0.00152 -0.00088
Cd1 0.08489 0.00151 -0.00314
Cd2 -0.00285 -0.00060 0.00066
Cd3 -0.00046 0.00039 0.00317
Cd4 -0.00009 0.00083 0.00077

Cd1 moved by 0.00649 0.01352 0.00000; energy -133003.347573
Cl1 -0.00202 -0.00013 -0.00064
Cl2 0.00038 0.00065 0.00047
Cl3 -0.00073 0.00101 -0.00039
Cl4 0.00134 -0.00214 0.00116
Cl5 -0.00289 -0.00247 -0.00142
Cl6 0.00072 -0.00042 -0.00034
Cl7 -0.00004 0.00014 0.00090
Cl8 -0.00099 -0.00009 0.00076
Cl9 0.00141 -0.00090 0.00157
Cl10 -0.00101 -0.00075 -0.00108
Cl11 0.00062 0.02036 -0.00083
Cl12 -0.00014 0.00043 0.00001
Cl13 -0.00034 0.00010 -0.00049
Cl14 0.01452 0.00210 0.00490
Cl15 -0.00068 -0.00009 -0.00062
Cl16 -0.00038 0.00103 -0.00058
Cl17 0.00238 0.00103 -0.00194
Cl18 0.00110 -0.00016 0.00097
Cl19 0.00048 0.02325 0.00021
Cl20 -0.00096 0.00039 -0.00021
Cl21 0.00085 0.00047 0.00058
Cl22 -0.00163 -0.00203 -0.00203
Cl23 0.00512 -0.00287 0.00012
Cl24 0.00010 0.00029 -0.00036
Cl25 0.00029 0.00023 0.00028
Cl26 -0.00096 0.00068 0.00066
Cl27 0.00016 -0.00049 -0.00070
Cl28 0.00033 0.00008 -0.00019
Cl29 -0.00147 -0.00185 0.00084
Cl30 0.00006 -0.00001 -0.00130
Cl31 0.00027 -0.00128 0.00022
Cl32 0.01235 0.00208 0.00189
Cl33 0.00075 -0.00024 0.00003
Cl34 0.00034 0.00104 -0.00170
Cl35 -0.00245 -0.00057 -0.00121
Cl36 0.00173 0.00006 -0.00183
Ca1 0.00099 0.00029 -0.00193
Ca2 -0.00058 0.01024 0.00124
Ca3 0.01068 -0.00078 -0.00033
Ca4 -0.00116 0.01173 -0.00052
Rb1 0.00014 -0.00100 0.00002
Rb2 -0.00316 -0.00105 -0.00130
Rb3 0.00238 0.00038 0.00315
Rb4 0.00219 0.00228 -0.00271
Rb5 -0.00212 -0.00008 0.00180
Rb6 0.00070 0.00114 0.00065
Rb7 -0.00042 -0.00047 -0.00102
Rb8 0.00363 0.00087 -0.00349
Rb9 -0.00150 -0.00065 0.00065
Rb10 -0.00290 -0.00057 -0.00011
Rb11 0.00233 0.00245 0.00366
Rb12 0.00007 -0.00047 0.00059
Sr1 -0.00075 0.00143 0.00012
Sr2 -0.00020 0.00042 -0.00031
Sr3 -0.00038 0.00059 0.00101
Sr4 0.00213 -0.00132 -0.00008
Cd1 -0.03791 -0.06441 0.00038
Cd2 -0.00209 -0.00086 0.00053
Cd3 -0.00157 0.00024 -0.00016
Cd4 0.00090 0.00065 0.00042

Cd1 moved by -0.00649 -0.01352 0.00000; energy -133003.347560
Cl1 0.00019 0.00190 -0.00106
Cl2 0.00074 0.00097 0.00072
Cl3 -0.00090 0.00034 -0.00116
Cl4 0.00260 0.00152 -0.00228
Cl5 0.00456 0.00319 -0.00132
Cl6 -0.00002 0.00007 -0.00031
Cl7 -0.00003 0.00034 0.00037
Cl8 -0.00023 0.00111 0.00061
Cl9 0.00043 0.00218 -0.00201
Cl10 -0.00084 -0.00047 -0.00084
Cl11 -0.00036 -0.02354 -0.00005
Cl12 -0.00021 0.00031 -0.00070
Cl13 -0.00016 -0.00009 -0.00059
Cl14 -0.01461 -0.00321 -0.00264
Cl15 -0.00069 -0.00026 -0.00087
Cl16 0.00241 0.00028 -0.00088
Cl17 -0.00010 -0.00298 0.00273
Cl18 0.00139 -0.00038 0.00092
Cl19 -0.00027 -0.02256 0.00076
Cl20 -0.00125 -0.00014 0.00032
Cl21 0.00102 0.00068 0.00046
Cl22 -0.00053 0.00155 0.00124
Cl23 -0.00309 0.00278 0.00025
Cl24 0.00047 0.00055 -0.00038
Cl25 0.00028 0.00035 0.00066
Cl26 -0.00152 0.00087 0.00060
Cl27 -0.00069 0.00261 0.00265
Cl28 -0.00007 -0.00126 0.00001
Cl29 0.00098 0.00029 0.00051
Cl30 0.00030 0.00019 -0.00142
Cl31 0.00020 -0.00191 0.00082
Cl32 -0.01211 -0.00338 -0.00464
Cl33 0.00074 -0.00042 0.00001
Cl34 -0.00169 -0.00195 0.00064
Cl35 0.00005 -0.00132 -0.00188
Cl36 0.00117 -0.00068 -0.00125
Ca1 0.00052 -0.00059 -0.00014
Ca2 -0.00095 -0.01067 0.00131
Ca3 -0.01004 -0.00096 0.00381
Ca4 -0.00174 -0.00941 -0.00099
Rb1 0.00020 -0.00095 -0.00002
Rb2 0.00170 0.00108 0.00109
Rb3 -0.00152 -0.00242 -0.00237
Rb4 -0.00330 -0.00058 0.00344
Rb5 0.00146 0.00106 -0.00048
Rb6 0.00062 0.00115 0.00076
Rb7 -0.00050 -0.00046 -0.00085
Rb8 -0.00258 -0.00197 0.00283
Rb9 0.00202 0.00025 -0.00158
Rb10 0.00213 0.00133 0.00203
Rb11 -0.00215 -0.00056 -0.00238
Rb12 0.00016 -0.00044 0.00053
Sr1 -0.00030 0.00052 0.00182
Sr2 0.00045 0.00111 0.00073
Sr3 0.00004 0.00005 -0.00063
Sr4 0.00158 -0.00196 -0.00162
Cd1 0.03721 0.06565 0.00013
Cd2 -0.00250 -0.00047 0.00064
Cd3 -0.00106 0.00078 0.00128
Cd4 0.00038 0.00093 0.00066

Cd1 moved by 0.00461 0.00009 0.01427; energy -133003.347427
Cl1 -0.00214 0.00086 0.00046
Cl2 0.00047 0.00052 -0.00006
Cl3 -0.00091 0.00339 -0.00256
Cl4 0.00172 -0.00036 0.00043
Cl5 0.00098 0.00040 -0.00052
Cl6 0.00031 -0.00008 -0.00057
Cl7 0.00000 0.00048 -0.00091
Cl8 -0.00061 0.00046 0.00034
Cl9 0.00116 0.00068 0.00051
Cl10 -0.00094 -0.00083 -0.00147
Cl11 0.00083 -0.00039 0.00257
Cl12 -0.00031 0.00208 -0.00187
Cl13 0.00161 -0.00008 -0.00246
Cl14 0.01440 0.00014 0.00726
Cl15 -0.00062 -0.00025 -0.00445
Cl16 0.00048 0.00072 0.00105
Cl17 -0.00697 0.00025 0.03549
Cl18 0.00391 -0.00031 -0.00128
Cl19 0.00108 -0.00104 0.00352
Cl20 -0.00146 -0.00161 -0.00158
Cl21 0.00094 0.00090 0.00001
Cl22 -0.00083 -0.00029 0.00069
Cl23 0.00093 -0.00002 0.00105
Cl24 0.00023 0.00037 -0.00099
Cl25 0.00034 0.00007 -0.00098
Cl26 -0.00125 0.00079 0.00004
Cl27 -0.00050 0.00105 0.00178
Cl28 -0.00016 -0.00322 -0.00199
Cl29 -0.00151 -0.00073 0.00200
Cl30 0.00015 0.00042 -0.00205
Cl31 -0.00210 -0.00156 -0.00112
Cl32 0.01267 0.00002 0.00442
Cl33 0.00077 -0.00036 -0.00300
Cl34 -0.00765 0.00077 0.02957
Cl35 -0.00132 -0.00088 -0.00016
Cl36 -0.00135 -0.00015 -0.00310
Ca1 0.00085 -0.00083 0.00004
Ca2 -0.00063 -0.00047 -0.00036
Ca3 0.01076 -0.00132 -0.00292
Ca4 -0.00143 0.00105 -0.00241
Rb1 0.00053 -0.00114 0.00147
Rb2 0.00112 -0.00304 0.00017
Rb3 0.00217 0.00171 0.00104
Rb4 -0.00257 -0.00132 -0.00090
Rb5 -0.00231 0.00237 -0.00070
Rb6 0.00036 0.00123 0.00228
Rb7 -0.00072 -0.00054 0.00071
Rb8 -0.00155 -0.00248 -0.00185
Rb9 -0.00169 0.00188 -0.00133
Rb10 0.00133 -0.00258 0.00130
Rb11 0.00199 0.00389 0.00115
Rb12 0.00048 -0.00048 0.00212
Sr1 -0.00058 0.00010 0.00192
Sr2 0.00193 0.00039 0.01072
Sr3 -0.00015 0.00134 0.00099
Sr4 0.00168 -0.00083 0.00028
Cd1 -0.02324 -0.00141 -0.09083
Cd2 -0.00230 -0.00063 0.00203
Cd3 0.00078 0.00004 0.01249
Cd4 0.00082 0.00086 0.00255

Cd1 moved by -0.00461 -0.00009 -0.01427; energy -133003.347423
Cl1 0.00031 0.00088 -0.00215
Cl2 0.00065 0.00109 0.00125
Cl3 -0.00072 -0.00207 0.00102
Cl4 0.00223 -0.00025 -0.00159
Cl5 0.00069 0.00033 -0.00221
Cl6 0.00039 -0.00026 -0.00008
Cl7 -0.00007 0.00000 0.00217
Cl8 -0.00061 0.00055 0.00103
Cl9 0.00069 0.00058 -0.00092
Cl10 -0.00092 -0.00038 -0.00045
Cl11 -0.00078 -0.00041 -0.00352
Cl12 -0.00004 -0.00133 0.00118
Cl13 -0.00209 0.00010 0.00137
Cl14 -0.01455 -0.00146 -0.00477
Cl15 -0.00076 -0.00010 0.00296
Cl16 0.00154 0.00060 -0.00252
Cl17 0.00837 -0.00214 -0.03187
Cl18 -0.00143 -0.00023 0.00319
Cl19 -0.00063 -0.00069 -0.00250
Cl20 -0.00076 0.00183 0.00169
Cl21 0.00094 0.00024 0.00102
Cl22 -0.00133 -0.00021 -0.00151
Cl23 0.00110 -0.00007 -0.00069
Cl24 0.00034 0.00047 0.00024
Cl25 0.00024 0.00050 0.00193
Cl26 -0.00123 0.00076 0.00122
Cl27 -0.00003 0.00109 0.00021
Cl28 0.00042 0.00206 0.00182
Cl29 0.00101 -0.00080 -0.00064
Cl30 0.00021 -0.00023 -0.00066
Cl31 0.00256 -0.00163 0.00215
Cl32 -0.01232 -0.00113 -0.00738
Cl33 0.00072 -0.00030 0.00304
Cl34 0.00708 -0.00177 -0.03348
Cl35 -0.00108 -0.00101 -0.00292
Cl36 0.00428 -0.00048 0.00003
Ca1 0.00066 0.00053 -0.00214
Ca2 -0.00091 0.00015 0.00291
Ca3 -0.01013 -0.00042 0.00640
Ca4 -0.00148 0.00117 0.00090
Rb1 -0.00019 -0.00081 -0.00147
Rb2 -0.00259 0.00312 -0.00035
Rb3 -0.00130 -0.00372 -0.00028
Rb4 0.00148 0.00300 0.00158
Rb5 0.00166 -0.00142 0.00205
Rb6 0.00096 0.00105 -0.00088
Rb7 -0.00020 -0.00039 -0.00258
Rb8 0.00258 0.00139 0.00125
Rb9 0.00219 -0.00224 0.00038
Rb10 -0.00209 0.00330 0.00060
Rb11 -0.00180 -0.00203 0.00016
Rb12 -0.00025 -0.00044 -0.00100
Sr1 -0.00046 0.00186 0.00005
Sr2 -0.00167 0.00114 -0.01021
Sr3 -0.00019 -0.00071 -0.00058
Sr4 0.00202 -0.00245 -0.00200
Cd1 0.02255 0.00279 0.09135
Cd2 -0.00230 -0.00071 -0.00084
Cd3 -0.00341 0.00098 -0.01147
Cd4 0.00046 0.00072 -0.00147

Cd2 moved by 0.01500 0.00000 0.00000; energy -133003.347641
Cl1 -0.00067 0.00126 -0.00066
Cl2 0.00040 0.00080 0.00056
Cl3 -0.00433 0.00048 -0.00018
Cl4 0.00200 -0.00016 -0.00054
Cl5 0.00082 0.00042 -0.00135
Cl6 0.00058 -0.00054 -0.00024
Cl7 -0.00015 0.00002 0.00062
Cl8 -0.00059 0.00047 0.00068
Cl9 0.00092 0.00069 -0.00015
Cl10 0.00079 0.00005 -0.00088
Cl11 -0.00017 -0.00049 -0.00045
Cl12 0.00008 0.00092 -0.00010
Cl13 0.00018 -0.00002 -0.00122
Cl14 0.00062 -0.00064 0.00056
Cl15 0.00311 -0.00112 -0.00939
Cl16 0.00384 0.00020 -0.00639
Cl17 0.00114 -0.00099 0.00090
Cl18 0.01727 0.00118 0.00654
Cl19 -0.00006 -0.00077 0.00046
Cl20 -0.00092 -0.00036 0.00035
Cl21 0.00298 -0.00237 0.00074
Cl22 -0.00114 0.00006 -0.00029
Cl23 0.00103 -0.00040 0.00015
Cl24 0.00025 0.00068 -0.00038
Cl25 0.00027 0.00002 0.00030
Cl26 -0.00122 0.00108 0.00051
Cl27 -0.00026 0.00101 0.00102
Cl28 -0.00331 -0.00044 0.00049
Cl29 -0.00002 -0.00113 0.00086
Cl30 -0.00011 0.00009 -0.00144
Cl31 -0.00019 -0.00161 0.00067
Cl32 -0.00046 -0.00057 -0.00130
Cl33 -0.00239 -0.00016 0.00002
Cl34 -0.00355 -0.00028 -0.00035
Cl35 -0.00115 -0.00095 -0.00129
Cl36 0.01895 0.00145 0.00445
Ca1 0.00083 -0.00042 -0.00101
Ca2 -0.00080 -0.00036 0.00125
Ca3 -0.00038 -0.00074 -0.00001
Ca4 -0.00142 0.00133 -0.00073
Rb1 0.00095 0.00171 -0.00211
Rb2 -0.00072 0.00231 0.00205
Rb3 0.00052 -0.00101 0.00025
Rb4 -0.00064 0.00081 0.00039
Rb5 0.00032 0.00245 -0.00117
Rb6 0.00031 0.00340 0.00300
Rb7 0.00019 -0.00285 0.00088
Rb8 0.00136 -0.00205 -0.00176
Rb9 0.00016 -0.00018 -0.00041
Rb10 -0.00031 0.00037 0.00085
Rb11 0.00044 -0.00165 0.00259
Rb12 0.00102 -0.00180 -0.00061
Sr1 -0.00025 0.00118 0.00094
Sr2 -0.00064 0.00092 -0.00177
Sr3 -0.00004 -0.00023 0.00007
Sr4 0.00180 -0.00134 -0.00073
Cd1 0.00016 0.00063 0.00010
Cd2 -0.06264 -0.00023 0.00862
Cd3 0.02406 -0.00094 -0.00452
Cd4 0.00118 0.00077 0.00056

Cd2 moved by -0.01500 0.00000 0.00000; energy -133003.347710
Cl1 -0.00115 0.00050 -0.00103
Cl2 0.00072 0.00081 0.00064
Cl3 0.00270 0.00081 -0.00137
Cl4 0.00195 -0.00047 -0.00060
Cl5 0.00085 0.00031 -0.00138
Cl6 0.00013 0.00019 -0.00041
Cl7 0.00008 0.00045 0.00064
Cl8 -0.00063 0.00055 0.00070
Cl9 0.00093 0.00057 -0.00027
Cl10 -0.00264 -0.00103 -0.00107
Cl11 0.00022 -0.00048 -0.00049
Cl12 -0.00044 -0.00018 -0.00059
Cl13 -0.00068 0.00004 0.00014
Cl14 -0.00016 -0.00066 0.00179
Cl15 -0.00462 0.00078 0.00789
Cl16 -0.00169 0.00111 0.00484
Cl17 0.00107 -0.00099 0.00009
Cl18 -0.01721 -0.00183 -0.00514
Cl19 0.00050 -0.00079 0.00054
Cl20 -0.00129 0.00060 -0.00024
Cl21 -0.00106 0.00330 0.00031
Cl22 -0.00103 -0.00055 -0.00052
Cl23 0.00100 0.00030 0.00021
Cl24 0.00032 0.00016 -0.00037
Cl25 0.00031 0.00056 0.00064
Cl26 -0.00127 0.00046 0.00076
Cl27 -0.00027 0.00113 0.00095
Cl28 0.00357 -0.00068 -0.00067
Cl29 -0.00048 -0.00041 0.00051
Cl30 0.00047 0.00010 -0.00127
Cl31 0.00067 -0.00158 0.00036
Cl32 0.00021 -0.00056 -0.00154
Cl33 0.00389 -0.00050 0.00007
Cl34 0.00226 -0.00062 -0.00094
Cl35 -0.00125 -0.00094 -0.00179
Cl36 -0.01366 -0.00193 -0.00708
Ca1 0.00069 0.00013 -0.00109
Ca2 -0.00074 -0.00002 0.00130
Ca3 0.00099 -0.00099 0.00344
Ca4 -0.00148 0.00093 -0.00078
Rb1 -0.00063 -0.00364 0.00209
Rb2 -0.00075 -0.00223 -0.00223
Rb3 0.00033 -0.00103 0.00051
Rb4 -0.00045 0.00088 0.00031
Rb5 -0.00095 -0.00151 0.00252
Rb6 0.00103 -0.00114 -0.00162
Rb7 -0.00109 0.00195 -0.00277
Rb8 -0.00032 0.00096 0.00115
Rb9 0.00036 -0.00020 -0.00053
Rb10 -0.00047 0.00037 0.00106
Rb11 -0.00024 0.00350 -0.00127
Rb12 -0.00081 0.00087 0.00171
Sr1 -0.00080 0.00084 0.00102
Sr2 0.00092 0.00061 0.00228
Sr3 -0.00030 0.00079 0.00032
Sr4 0.00190 -0.00195 -0.00098
Cd1 -0.00094 0.00071 0.00045
Cd2 0.05806 -0.00116 -0.00729
Cd3 -0.02670 0.00196 0.00557
Cd4 0.00010 0.00081 0.00050

Cd2 moved by 0.00649 0.01352 0.00000; energy -133003.347410
Cl1 -0.00081 0.00118 -0.00101
Cl2 0.00051 0.00075 0.00063
Cl3 -0.00217 -0.00034 -0.00050
Cl4 0.00244 -0.00188 0.00112
Cl5 0.00114 0.00025 -0.00134
Cl6 -0.00293 -0.00292 -0.00036
Cl7 -0.00034 -0.00111 -0.00062
Cl8 -0.00080 0.00038 0.00070
Cl9 0.00091 0.00056 -0.00033
Cl10 -0.00013 0.03317 -0.00399
Cl11 -0.00010 -0.00061 -0.00038
Cl12 0.00003 0.00061 -0.00055
Cl13 -0.00025 0.00038 -0.00083
Cl14 0.00026 -0.00030 0.00090
Cl15 0.00007 0.00155 -0.00091
Cl16 0.00187 0.00231 -0.00192
Cl17 0.00111 -0.00090 0.00049
Cl18 0.00899 0.00258 0.00372
Cl19 0.00009 -0.00097 0.00040
Cl20 -0.00103 0.00033 0.00058
Cl21 -0.00137 0.03654 -0.00285
Cl22 -0.00080 -0.00151 -0.00196
Cl23 0.00065 -0.00056 0.00023
Cl24 0.00372 -0.00213 -0.00048
Cl25 -0.00044 -0.00146 0.00185
Cl26 -0.00092 0.00059 0.00070
Cl27 -0.00027 0.00096 0.00127
Cl28 -0.00129 -0.00134 0.00013
Cl29 -0.00019 -0.00054 0.00111
Cl30 0.00002 -0.00010 -0.00147
Cl31 0.00022 -0.00149 0.00048
Cl32 -0.00015 -0.00042 -0.00148
Cl33 -0.00076 0.00007 0.00008
Cl34 -0.00205 -0.00008 -0.00058
Cl35 -0.00119 -0.00085 -0.00154
Cl36 0.00932 0.00271 0.00124
Ca1 0.00056 0.00010 -0.00054
Ca2 -0.00050 0.00010 0.00205
Ca3 0.00018 -0.00116 0.00151
Ca4 -0.00120 0.00160 -0.00174
Rb1 0.00345 0.00035 -0.00327
Rb2 0.00111 0.00140 0.00254
Rb3 0.00047 -0.00102 0.00032
Rb4 -0.00059 0.00084 0.00036
Rb5 0.00232 0.00145 -0.00242
Rb6 0.00281 0.00264 0.00400
Rb7 -0.00249 -0.00148 -0.00180
Rb8 -0.00113 -0.00089 0.00091
Rb9 0.00023 -0.00020 -0.00044
Rb10 -0.00035 0.00038 0.00089
Rb11 -0.00234 -0.00005 -0.00042
Rb12 -0.00099 -0.00071 0.00127
Sr1 -0.00077 0.01112 0.00188
Sr2 -0.00004 0.00030 0.00014
Sr3 0.00047 0.01017 0.00082
Sr4 0.00171 -0.00112 -0.00171
Cd1 -0.00022 0.00049 0.00025
Cd2 -0.02784 -0.09094 0.00425
Cd3 0.01097 0.00053 -0.00187
Cd4 0.00083 0.00063 0.00048

Cd2 moved by -0.00649 -0.01352 0.00000; energy -133003.347457
Cl1 -0.00102 0.00058 -0.00068
Cl2 0.00061 0.00087 0.00056
Cl3 0.00054 0.00169 -0.00104
Cl4 0.00151 0.00127 -0.00227
Cl5 0.00053 0.00047 -0.00140
Cl6 0.00363 0.00257 -0.00030
Cl7 0.00027 0.00159 0.00189
Cl8 -0.00042 0.00064 0.00068
Cl9 0.00093 0.00070 -0.00009
Cl10 -0.00152 -0.03734 0.00229
Cl11 0.00016 -0.00037 -0.00056
Cl12 -0.00038 0.00012 -0.00013
Cl13 -0.00024 -0.00037 -0.00026
Cl14 0.00019 -0.00100 0.00146
Cl15 -0.00150 -0.00188 -0.00035
Cl16 0.00022 -0.00100 0.00025
Cl17 0.00109 -0.00107 0.00051
Cl18 -0.00695 -0.00299 -0.00190
Cl19 0.00035 -0.00058 0.00060
Cl20 -0.00119 -0.00009 -0.00047
Cl21 0.00281 -0.03266 0.00363
Cl22 -0.00136 0.00100 0.00114
Cl23 0.00139 0.00047 0.00012
Cl24 -0.00315 0.00296 -0.00026
Cl25 0.00102 0.00203 -0.00090
Cl26 -0.00157 0.00096 0.00057
Cl27 -0.00026 0.00118 0.00070
Cl28 0.00155 0.00015 -0.00031
Cl29 -0.00030 -0.00101 0.00025
Cl30 0.00035 0.00028 -0.00124
Cl31 0.00026 -0.00171 0.00055
Cl32 -0.00009 -0.00070 -0.00136
Cl33 0.00225 -0.00073 -0.00004
Cl34 0.00077 -0.00082 -0.00067
Cl35 -0.00122 -0.00104 -0.00155
Cl36 -0.00596 -0.00346 -0.00425
Ca1 0.00096 -0.00040 -0.00156
Ca2 -0.00103 -0.00047 0.00051
Ca3 0.00043 -0.00057 0.00193
Ca4 -0.00171 0.00066 0.00025
Rb1 -0.00308 -0.00230 0.00324
Rb2 -0.00255 -0.00136 -0.00271
Rb3 0.00038 -0.00101 0.00044
Rb4 -0.00051 0.00086 0.00034
Rb5 -0.00299 -0.00049 0.00378
Rb6 -0.00151 -0.00036 -0.00263
Rb7 0.00157 0.00054 -0.00008
Rb8 0.00215 -0.00023 -0.00152
Rb9 0.00028 -0.00018 -0.00049
Rb10 -0.00043 0.00037 0.00102
Rb11 0.00255 0.00194 0.00173
Rb12 0.00121 -0.00019 -0.00016
Sr1 -0.00027 -0.00922 0.00007
Sr2 0.00031 0.00123 0.00037
Sr3 -0.00081 -0.00949 -0.00043
Sr4 0.00200 -0.00217 -0.00002
Cd1 -0.00056 0.00085 0.00027
Cd2 0.02347 0.08978 -0.00304
Cd3 -0.01360 0.00048 0.00292
Cd4 0.00045 0.00095 0.00060

Cd2 moved by 0.00461 0.00009 0.01427; energy -133003.347479
Cl1 -0.00112 -0.00124 -0.00260
Cl2 0.00048 0.00106 -0.00005
Cl3 -0.00242 0.00075 0.00055
Cl4 0.00218 -0.00031 0.00019
Cl5 0.00082 0.00034 -0.00185
Cl6 0.00064 -0.00011 0.00060
Cl7 0.00014 0.00022 0.00132
Cl8 -0.00065 0.00047 0.00002
Cl9 0.00095 0.00040 -0.00175
Cl10 -0.00028 -0.00215 0.00169
Cl11 0.00001 -0.00020 -0.00099
Cl12 -0.00030 -0.00167 -0.00204
Cl13 -0.00259 0.00017 -0.00211
Cl14 -0.00248 -0.00055 -0.00031
Cl15 -0.00816 0.00322 0.03031
Cl16 -0.00550 0.00284 0.03169
Cl17 0.00103 -0.00099 -0.00309
Cl18 0.00854 0.00057 0.00669
Cl19 0.00018 -0.00101 -0.00005
Cl20 -0.00100 0.00188 -0.00141
Cl21 0.00172 -0.00308 0.00330
Cl22 -0.00126 -0.00034 0.00056
Cl23 0.00104 -0.00011 -0.00012
Cl24 0.00002 0.00042 0.00048
Cl25 0.00003 0.00024 0.00102
Cl26 -0.00125 0.00073 0.00025
Cl27 -0.00027 0.00126 -0.00047
Cl28 -0.00143 -0.00046 0.00124
Cl29 -0.00039 0.00129 -0.00085
Cl30 0.00015 -0.00011 -0.00201
Cl31 0.00184 -0.00157 -0.00114
Cl32 0.00220 -0.00051 -0.00343
Cl33 0.00024 -0.00017 0.00144
Cl34 -0.00112 -0.00033 0.00119
Cl35 -0.00138 -0.00095 -0.00513
Cl36 0.00829 0.00049 0.00408
Ca1 0.00081 0.00086 0.00006
Ca2 -0.00088 0.00077 0.00212
Ca3 0.00242 -0.00145 0.01284
Ca4 -0.00140 0.00034 0.00014
Rb1 -0.00209 -0.00306 -0.00122
Rb2 0.00112 0.00266 0.00033
Rb3 0.00014 -0.00093 0.00200
Rb4 -0.00023 0.00073 0.00177
Rb5 -0.00240 -0.00163 -0.00037
Rb6 0.00271 0.00418 0.00145
Rb7 0.00106 -0.00258 -0.00065
Rb8 -0.00157 0.00160 -0.00117
Rb9 0.00054 -0.00019 0.00089
Rb10 -0.00067 0.00029 0.00243
Rb11 0.00200 -0.00173 0.00094
Rb12 -0.00185 0.00146 -0.00008
Sr1 -0.00029 0.00056 -0.00091
Sr2 0.00146 0.00019 0.01030
Sr3 -0.00028 -0.00044 -0.00168
Sr4 0.00192 -0.00225 0.00032
Cd1 -0.00030 0.00063 0.00166
Cd2 -0.01329 -0.00084 -0.08644
Cd3 0.01122 -0.00037 -0.00428
Cd4 0.00093 0.00070 0.00236

Cd2 moved by -0.00461 -0.00009 -0.01427; energy -133003.347485
Cl1 -0.00071 0.00297 0.00090
Cl2 0.00064 0.00055 0.00123
Cl3 0.00079 0.00058 -0.00210
Cl4 0.00176 -0.00031 -0.00131
Cl5 0.00085 0.00039 -0.00088
Cl6 0.00006 -0.00023 -0.00125
Cl7 -0.00020 0.00026 -0.00007
Cl8 -0.00057 0.00055 0.00135
Cl9 0.00090 0.00087 0.00133
Cl10 -0.00159 0.00116 -0.00366
Cl11 0.00004 -0.00077 0.00005
Cl12 -0.00005 0.00243 0.00136
Cl13 0.00212 -0.00015 0.00103
Cl14 0.00290 -0.00075 0.00266
Cl15 0.00761 -0.00386 -0.03423
Cl16 0.00688 -0.00137 -0.03056
Cl17 0.00117 -0.00099 0.00409
Cl18 -0.00652 -0.00112 -0.00471
Cl19 0.00026 -0.00055 0.00106
Cl20 -0.00122 -0.00166 0.00153
Cl21 0.00018 0.00400 -0.00219
Cl22 -0.00090 -0.00015 -0.00135
Cl23 0.00099 0.00002 0.00049
Cl24 0.00055 0.00041 -0.00123
Cl25 0.00056 0.00034 -0.00009
Cl26 -0.00123 0.00081 0.00102
Cl27 -0.00026 0.00088 0.00244
Cl28 0.00169 -0.00070 -0.00142
Cl29 -0.00011 -0.00281 0.00220
Cl30 0.00022 0.00030 -0.00071
Cl31 -0.00138 -0.00162 0.00218
Cl32 -0.00242 -0.00062 0.00058
Cl33 0.00124 -0.00049 -0.00141
Cl34 -0.00016 -0.00057 -0.00243
Cl35 -0.00102 -0.00094 0.00204
Cl36 -0.00495 -0.00110 -0.00725
Ca1 0.00070 -0.00116 -0.00214
Ca2 -0.00066 -0.00113 0.00041
Ca3 -0.00179 -0.00029 -0.00931
Ca4 -0.00151 0.00192 -0.00165
Rb1 0.00243 0.00113 0.00124
Rb2 -0.00256 -0.00259 -0.00054
Rb3 0.00071 -0.00110 -0.00124
Rb4 -0.00086 0.00096 -0.00107
Rb5 0.00174 0.00257 0.00168
Rb6 -0.00142 -0.00193 -0.00004
Rb7 -0.00198 0.00168 -0.00121
Rb8 0.00258 -0.00269 0.00054
Rb9 -0.00003 -0.00019 -0.00183
Rb10 -0.00010 0.00045 -0.00052
Rb11 -0.00178 0.00359 0.00036
Rb12 0.00208 -0.00239 0.00122
Sr1 -0.00075 0.00143 0.00287
Sr2 -0.00119 0.00135 -0.00988
Sr3 -0.00006 0.00103 0.00207
Sr4 0.00178 -0.00103 -0.00202
Cd1 -0.00047 0.00070 -0.00115
Cd2 0.00855 -0.00036 0.08744
Cd3 -0.01387 0.00139 0.00534
Cd4 0.00034 0.00088 -0.00126

Cd3 moved by 0.01500 0.00000 0.00000; energy -133003.347592
Cl1 -0.00112 0.00087 -0.00077
Cl2 0.00075 0.00139 0.00034
Cl3 0.00096 0.00205 -0.00065
Cl4 0.00187 -0.00054 -0.00062
Cl5 0.00082 0.00032 -0.00137
Cl6 0.00063 0.00018 -0.00040
Cl7 0.00009 0.00050 0.00076
Cl8 -0.00059 0.00056 0.00070
Cl9 0.00093 0.00071 -0.00026
Cl10 -0.00421 -0.00024 -0.00165
Cl11 0.00026 0.00019 -0.00073
Cl12 -0.00043 0.00034 -0.00028
Cl13 0.00062 0.00000 0.00013
Cl14 0.00118 -0.00068 0.00179
Cl15 -0.00411 -0.00040 -0.00131
Cl16 -0.00223 0.00050 -0.00079
Cl17 0.00112 -0.00100 0.00047
Cl18 0.02599 -0.00163 -0.00555
Cl19 0.00053 -0.00141 0.00034
Cl20 -0.00133 0.00013 -0.00007
Cl21 -0.00255 0.00005 -0.00006
Cl22 -0.00107 -0.00049 -0.00031
Cl23 0.00103 0.00031 0.00024
Cl24 0.00021 0.00015 -0.00041
Cl25 0.00039 0.00056 0.00037
Cl26 -0.00131 0.00046 0.00076
Cl27 -0.00027 0.00104 0.00093
Cl28 0.00159 0.00088 -0.00001
Cl29 -0.00045 -0.00078 0.00069
Cl30 0.00054 -0.00041 -0.00149
Cl31 -0.00015 -0.00165 0.00026
Cl32 -0.00067 -0.00058 -0.00162
Cl33 0.00395 -0.00067 0.00237
Cl34 0.00213 -0.00073 0.00212
Cl35 -0.00119 -0.00095 -0.00157
Cl36 0.02020 -0.00192 -0.00737
Ca1 0.00070 -0.00037 -0.00117
Ca2 -0.00076 -0.00045 0.00117
Ca3 0.00081 -0.00084 0.00161
Ca4 -0.00148 0.00131 -0.00077
Rb1 0.00112 -0.00337 0.00209
Rb2 -0.00078 -0.00232 -0.00227
Rb3 0.00049 -0.00102 0.00053
Rb4 -0.00062 0.00087 0.00032
Rb5 0.00031 -0.00137 0.00241
Rb6 0.00096 -0.00123 -0.00146
Rb7 -0.00054 0.00236 -0.00335
Rb8 0.00109 0.00101 0.00115
Rb9 0.00019 -0.00019 -0.00051
Rb10 -0.00032 0.00037 0.00107
Rb11 0.00038 0.00356 -0.00145
Rb12 0.00058 0.00111 0.00205
Sr1 -0.00036 0.00108 0.00105
Sr2 0.00072 0.00084 0.00025
Sr3 0.00011 0.00079 0.00027
Sr4 0.00191 -0.00158 -0.00084
Cd1 -0.00123 0.00080 0.00272
Cd2 0.02308 0.00078 0.00556
Cd3 -0.07013 -0.00030 0.00181
Cd4 -0.00031 0.00103 0.00279

Cd3 moved by -0.01500 0.00000 0.00000; energy -133003.347633
Cl1 -0.00071 0.00087 -0.00092
Cl2 0.00037 0.00024 0.00085
Cl3 -0.00263 -0.00094 -0.00092
Cl4 0.00208 -0.00006 -0.00051
Cl5 0.00085 0.00041 -0.00136
Cl6 0.00007 -0.00053 -0.00025
Cl7 -0.00015 -0.00002 0.00050
Cl8 -0.00063 0.00046 0.00068
Cl9 0.00092 0.00055 -0.00016
Cl10 0.00236 -0.00093 -0.00028
Cl11 -0.00020 -0.00118 -0.00020
Cl12 0.00008 0.00041 -0.00040
Cl13 -0.00109 0.00002 -0.00121
Cl14 -0.00076 -0.00062 0.00056
Cl15 0.00274 0.00006 -0.00015
Cl16 0.00426 0.00082 -0.00070
Cl17 0.00108 -0.00098 0.00055
Cl18 -0.02067 0.00096 0.00692
Cl19 -0.00010 -0.00013 0.00066
Cl20 -0.00088 0.00010 0.00019
Cl21 0.00441 0.00106 0.00110
Cl22 -0.00109 -0.00001 -0.00049
Cl23 0.00100 -0.00040 0.00012
Cl24 0.00036 0.00068 -0.00034
Cl25 0.00019 0.00001 0.00057
Cl26 -0.00118 0.00109 0.00051
Cl27 -0.00026 0.00110 0.00104
Cl28 -0.00129 -0.00178 -0.00017
Cl29 -0.00004 -0.00075 0.00067
Cl30 -0.00017 0.00059 -0.00123
Cl31 0.00060 -0.00154 0.00077
Cl32 0.00046 -0.00055 -0.00123
Cl33 -0.00237 0.00000 -0.00225
Cl34 -0.00351 -0.00016 -0.00342
Cl35 -0.00121 -0.00094 -0.00153
Cl36 -0.01989 0.00146 0.00485
Ca1 0.00082 0.00007 -0.00092
Ca2 -0.00078 0.00009 0.00137
Ca3 -0.00018 -0.00090 0.00190
Ca4 -0.00142 0.00094 -0.00073
Rb1 -0.00076 0.00145 -0.00211
Rb2 -0.00066 0.00239 0.00210
Rb3 0.00036 -0.00102 0.00023
Rb4 -0.00047 0.00083 0.00039
Rb5 -0.00098 0.00231 -0.00106
Rb6 0.00034 0.00348 0.00284
Rb7 -0.00040 -0.00326 0.00145
Rb8 -0.00009 -0.00210 -0.00176
Rb9 0.00033 -0.00019 -0.00043
Rb10 -0.00045 0.00038 0.00083
Rb11 -0.00016 -0.00170 0.00277
Rb12 -0.00033 -0.00204 -0.00094
Sr1 -0.00068 0.00080 0.00091
Sr2 -0.00045 0.00069 0.00020
Sr3 -0.00045 -0.00009 0.00013
Sr4 0.00179 -0.00169 -0.00087
Cd1 0.00048 0.00054 -0.00225
Cd2 -0.02767 -0.00211 -0.00438
Cd3 0.06725 0.00123 -0.00079
Cd4 0.00156 0.00056 -0.00166

Cd3 moved by 0.00649 0.01352 0.00000; energy -133003.347367
Cl1 -0.00097 0.00073 -0.00087
Cl2 0.00067 0.00124 0.00066
Cl3 0.00156 0.03893 0.00297
Cl4 0.00151 -0.00209 -0.00225
Cl5 0.00053 0.00021 -0.00138
Cl6 0.00376 -0.00246 -0.00034
Cl7 0.00030 -0.00103 0.00241
Cl8 -0.00039 0.00041 0.00072
Cl9 0.00092 0.00058 -0.00002
Cl10 -0.00232 -0.00139 -0.00138
Cl11 0.00019 0.00010 -0.00032
Cl12 -0.00034 0.00016 -0.00041
Cl13 -0.00005 0.00038 -0.00015
Cl14 0.00052 -0.00029 0.00151
Cl15 -0.00207 0.00004 -0.00095
Cl16 -0.00027 0.00085 -0.00077
Cl17 0.00111 -0.00088 0.00053
Cl18 0.01067 0.00102 -0.00147
Cl19 0.00033 -0.00049 0.00012
Cl20 -0.00112 -0.00005 0.00009
Cl21 -0.00064 -0.00056 0.00020
Cl22 -0.00141 -0.00182 0.00123
Cl23 0.00139 -0.00024 0.00020
Cl24 -0.00321 -0.00248 -0.00035
Cl25 0.00100 -0.00115 -0.00120
Cl26 -0.00165 0.00019 0.00073
Cl27 -0.00026 0.00097 0.00075
Cl28 0.00281 0.03918 0.00060
Cl29 -0.00029 -0.00097 0.00075
Cl30 0.00030 0.00049 -0.00175
Cl31 0.00024 -0.00145 0.00052
Cl32 -0.00021 -0.00042 -0.00143
Cl33 0.00182 0.00210 -0.00007
Cl34 0.00037 0.00125 0.00029
Cl35 -0.00119 -0.00085 -0.00151
Cl36 0.00892 0.00143 -0.00383
Ca1 0.00097 0.00011 -0.00198
Ca2 -0.00099 0.00003 0.00037
Ca3 0.00056 -0.00103 0.00169
Ca4 -0.00175 0.00154 0.00017
Rb1 -0.00203 -0.00149 -0.00101
Rb2 -0.00277 -0.00077 0.00088
Rb3 0.00045 -0.00102 0.00044
Rb4 -0.00056 0.00086 0.00030
Rb5 -0.00215 0.00001 -0.00043
Rb6 -0.00121 0.00030 0.00135
Rb7 0.00209 0.00136 -0.00481
Rb8 0.00296 0.00020 0.00245
Rb9 0.00022 -0.00019 -0.00050
Rb10 -0.00038 0.00037 0.00097
Rb11 0.00287 0.00235 -0.00255
Rb12 0.00229 0.00038 0.00371
Sr1 -0.00054 0.01090 0.00041
Sr2 0.00043 0.00058 0.00029
Sr3 -0.00047 0.01063 0.00009
Sr4 0.00208 -0.00122 0.00003
Cd1 -0.00065 0.00040 0.00083
Cd2 0.00738 0.00061 0.00232
Cd3 -0.03174 -0.09706 0.00042
Cd4 0.00041 0.00052 0.00076

Cd3 moved by -0.00649 -0.01352 0.00000; energy -133003.347369
Cl1 -0.00085 0.00102 -0.00083
Cl2 0.00045 0.00039 0.00053
Cl3 -0.00328 -0.03451 -0.00424
Cl4 0.00244 0.00146 0.00110
Cl5 0.00114 0.00052 -0.00136
Cl6 -0.00306 0.00211 -0.00031
Cl7 -0.00037 0.00150 -0.00113
Cl8 -0.00084 0.00061 0.00066
Cl9 0.00092 0.00069 -0.00040
Cl10 0.00047 0.00015 -0.00054
Cl11 -0.00014 -0.00110 -0.00062
Cl12 -0.00001 0.00058 -0.00027
Cl13 -0.00043 -0.00036 -0.00094
Cl14 -0.00009 -0.00102 0.00085
Cl15 0.00070 -0.00039 -0.00055
Cl16 0.00230 0.00047 -0.00067
Cl17 0.00109 -0.00109 0.00048
Cl18 -0.00789 -0.00173 0.00332
Cl19 0.00011 -0.00105 0.00088
Cl20 -0.00109 0.00029 0.00002
Cl21 0.00251 0.00173 0.00084
Cl22 -0.00075 0.00133 -0.00205
Cl23 0.00064 0.00015 0.00015
Cl24 0.00379 0.00331 -0.00039
Cl25 -0.00042 0.00174 0.00216
Cl26 -0.00084 0.00136 0.00055
Cl27 -0.00027 0.00117 0.00122
Cl28 -0.00244 -0.04374 -0.00080
Cl29 -0.00020 -0.00057 0.00061
Cl30 0.00006 -0.00032 -0.00096
Cl31 0.00022 -0.00174 0.00051
Cl32 -0.00001 -0.00070 -0.00141
Cl33 -0.00029 -0.00277 0.00027
Cl34 -0.00170 -0.00215 -0.00167
Cl35 -0.00121 -0.00104 -0.00158
Cl36 -0.00626 -0.00190 0.00079
Ca1 0.00054 -0.00042 -0.00012
Ca2 -0.00054 -0.00040 0.00219
Ca3 0.00007 -0.00070 0.00179
Ca4 -0.00116 0.00072 -0.00166
Rb1 0.00237 -0.00048 0.00101
Rb2 0.00131 0.00081 -0.00107
Rb3 0.00040 -0.00102 0.00032
Rb4 -0.00053 0.00084 0.00040
Rb5 0.00149 0.00097 0.00177
Rb6 0.00253 0.00199 0.00005
Rb7 -0.00298 -0.00228 0.00289
Rb8 -0.00192 -0.00130 -0.00305
Rb9 0.00029 -0.00020 -0.00043
Rb10 -0.00040 0.00037 0.00094
Rb11 -0.00268 -0.00046 0.00389
Rb12 -0.00208 -0.00129 -0.00262
Sr1 -0.00051 -0.00889 0.00155
Sr2 -0.00016 0.00095 0.00017
Sr3 0.00013 -0.01005 0.00030
Sr4 0.00163 -0.00206 -0.00175
Cd1 -0.00012 0.00093 -0.00036
Cd2 -0.01197 -0.00194 -0.00115
Cd3 0.02903 0.09844 0.00037
Cd4 0.00085 0.00106 0.00037

Cd3 moved by 0.00461 0.00009 0.01427; energy -133003.347628
Cl1 -0.00101 0.00062 -0.00143
Cl2 0.00083 0.00379 -0.00159
Cl3 -0.00012 0.00458 0.00191
Cl4 0.00211 -0.00053 0.00017
Cl5 0.00081 0.00035 -0.00191
Cl6 0.00061 -0.00008 0.00052
Cl7 0.00014 0.00070 0.00164
Cl8 -0.00061 0.00057 0.00002
Cl9 0.00094 0.00105 -0.00193
Cl10 -0.00141 -0.00086 -0.00003
Cl11 0.00036 0.00280 -0.00246
Cl12 -0.00036 0.00014 -0.00086
Cl13 0.00285 0.00003 -0.00176
Cl14 0.00358 -0.00063 -0.00007
Cl15 -0.00223 -0.00019 0.00078
Cl16 -0.00028 0.00062 0.00077
Cl17 0.00118 -0.00102 -0.00220
Cl18 0.00546 -0.00041 0.00277
Cl19 0.00059 -0.00395 -0.00121
Cl20 -0.00130 0.00034 -0.00060
Cl21 0.00035 0.00040 0.00147
Cl22 -0.00126 -0.00031 0.00049
Cl23 0.00103 0.00013 -0.00011
Cl24 0.00014 0.00021 0.00059
Cl25 0.00009 0.00033 0.00125
Cl26 -0.00123 0.00074 0.00031
Cl27 -0.00025 0.00081 -0.00063
Cl28 0.00067 0.00012 0.00216
Cl29 -0.00036 -0.00052 0.00010
Cl30 0.00069 -0.00282 -0.00305
Cl31 -0.00222 -0.00204 -0.00220
Cl32 -0.00326 -0.00066 -0.00397
Cl33 0.00690 -0.00239 0.02077
Cl34 0.00613 -0.00172 0.02028
Cl35 -0.00113 -0.00102 -0.00445
Cl36 0.00424 -0.00053 0.00058
Ca1 0.00079 -0.00143 -0.00013
Ca2 -0.00080 -0.00147 0.00221
Ca3 0.00070 -0.00083 0.00336
Ca4 -0.00138 0.00233 0.00020
Rb1 0.00293 -0.00417 -0.00038
Rb2 -0.00241 0.00114 -0.00089
Rb3 0.00090 -0.00099 0.00231
Rb4 -0.00105 0.00075 0.00191
Rb5 0.00205 -0.00243 0.00049
Rb6 -0.00078 0.00195 -0.00022
Rb7 -0.00269 -0.00255 -0.00208
Rb8 0.00279 0.00242 -0.00012
Rb9 -0.00028 -0.00021 0.00105
Rb10 0.00002 0.00035 0.00270
Rb11 -0.00166 -0.00038 -0.00036
Rb12 0.00231 0.00288 0.00082
Sr1 -0.00034 0.00160 -0.00091
Sr2 0.00059 0.00085 0.00200
Sr3 -0.00017 0.00058 -0.00158
Sr4 0.00182 -0.00058 0.00025
Cd1 -0.00315 0.00114 0.01384
Cd2 0.00070 -0.00044 -0.00114
Cd3 -0.02123 -0.00100 -0.06325
Cd4 -0.00236 0.00181 0.01380

Cd3 moved by -0.00461 -0.00009 -0.01427; energy -133003.347624
Cl1 -0.00081 0.00112 -0.00025
Cl2 0.00029 -0.00219 0.00279
Cl3 -0.00153 -0.00344 -0.00353
Cl4 0.00184 -0.00009 -0.00129
Cl5 0.00087 0.00037 -0.00082
Cl6 0.00009 -0.00026 -0.00117
Cl7 -0.00020 -0.00022 -0.00040
Cl8 -0.00061 0.00045 0.00135
Cl9 0.00091 0.00021 0.00151
Cl10 -0.00044 -0.00037 -0.00188
Cl11 -0.00030 -0.00375 0.00151
Cl12 0.00002 0.00060 0.00017
Cl13 -0.00336 -0.00001 0.00068
Cl14 -0.00311 -0.00067 0.00242
Cl15 0.00087 -0.00016 -0.00231
Cl16 0.00229 0.00069 -0.00218
Cl17 0.00102 -0.00095 0.00320
Cl18 -0.00308 -0.00013 -0.00090
Cl19 -0.00015 0.00237 0.00221
Cl20 -0.00091 -0.00011 0.00071
Cl21 0.00152 0.00075 -0.00044
Cl22 -0.00090 -0.00019 -0.00127
Cl23 0.00100 -0.00022 0.00047
Cl24 0.00043 0.00063 -0.00134
Cl25 0.00049 0.00024 -0.00033
Cl26 -0.00126 0.00081 0.00095
Cl27 -0.00028 0.00132 0.00260
Cl28 -0.00039 -0.00100 -0.00232
Cl29 -0.00014 -0.00101 0.00126
Cl30 -0.00034 0.00303 0.00035
Cl31 0.00269 -0.00115 0.00324
Cl32 0.00301 -0.00046 0.00111
Cl33 -0.00576 0.00193 -0.02338
Cl34 -0.00702 0.00073 -0.01908
Cl35 -0.00127 -0.00087 0.00136
Cl36 -0.00122 -0.00011 -0.00366
Ca1 0.00072 0.00114 -0.00195
Ca2 -0.00074 0.00110 0.00032
Ca3 -0.00007 -0.00090 0.00011
Ca4 -0.00153 -0.00006 -0.00172
Rb1 -0.00261 0.00226 0.00040
Rb2 0.00094 -0.00108 0.00066
Rb3 -0.00005 -0.00104 -0.00155
Rb4 -0.00005 0.00094 -0.00121
Rb5 -0.00268 0.00335 0.00082
Rb6 0.00210 0.00033 0.00165
Rb7 0.00179 0.00164 0.00024
Rb8 -0.00174 -0.00349 -0.00051
Rb9 0.00080 -0.00016 -0.00199
Rb10 -0.00079 0.00039 -0.00079
Rb11 0.00185 0.00226 0.00164
Rb12 -0.00211 -0.00384 0.00032
Sr1 -0.00071 0.00031 0.00287
Sr2 -0.00033 0.00068 -0.00152
Sr3 -0.00018 0.00009 0.00197
Sr4 0.00189 -0.00271 -0.00195
Cd1 0.00235 0.00019 -0.01323
Cd2 -0.00529 -0.00089 0.00232
Cd3 0.01855 0.00182 0.06455
Cd4 0.00365 -0.00023 -0.01278

Cd4 moved by 0.01500 0.00000 0.00000; energy -133003.347383
Cl1 -0.00061 0.00035 -0.00065
Cl2 0.00231 -0.00125 0.00091
Cl3 -0.00048 0.00143 -0.00052
Cl4 0.00196 -0.00024 -0.00053
Cl5 0.00081 0.00071 -0.00146
Cl6 0.00033 -0.00012 -0.00035
Cl7 -0.00003 0.00047 0.00079
Cl8 -0.00081 0.00079 0.00074
Cl9 0.00088 0.00038 -0.00040
Cl10 -0.00110 -0.00063 -0.00104
Cl11 -0.00028 -0.00043 -0.00055
Cl12 -0.00274 0.00033 0.00022
Cl13 0.03851 0.00474 0.01079
Cl14 -0.00023 -0.00064 0.00143
Cl15 -0.00315 0.00006 -0.00062
Cl16 0.00106 0.00065 -0.00038
Cl17 -0.00138 -0.00074 0.00108
Cl18 0.00231 -0.00027 0.00023
Cl19 0.00001 -0.00080 0.00050
Cl20 -0.00382 0.00087 0.00053
Cl21 0.00066 0.00058 0.00039
Cl22 -0.00108 -0.00032 -0.00041
Cl23 0.00105 -0.00015 0.00013
Cl24 0.00025 -0.00010 -0.00040
Cl25 0.00035 0.00062 0.00034
Cl26 -0.00085 0.00026 0.00080
Cl27 -0.00020 0.00082 0.00111
Cl28 0.00037 -0.00127 0.00021
Cl29 0.00008 -0.00026 0.00089
Cl30 0.00228 -0.00241 -0.00117
Cl31 0.03728 0.00397 0.01179
Cl32 0.00023 -0.00050 -0.00221
Cl33 0.00430 -0.00068 -0.00147
Cl34 -0.00066 -0.00044 -0.00067
Cl35 0.00261 -0.00145 -0.00589
Cl36 0.00077 -0.00032 -0.00129
Ca1 0.00095 -0.00059 -0.00131
Ca2 -0.00075 0.00010 0.00145
Ca3 -0.00079 -0.00075 -0.00042
Ca4 -0.00142 0.00094 -0.00074
Rb1 0.00106 -0.00220 -0.00118
Rb2 -0.00064 0.00004 -0.00023
Rb3 0.00076 -0.00367 0.00239
Rb4 0.00028 -0.00065 -0.00092
Rb5 -0.00044 0.00048 0.00077
Rb6 0.00116 -0.00159 0.00278
Rb7 -0.00127 0.00218 0.00171
Rb8 0.00041 -0.00057 -0.00023
Rb9 0.00074 0.00202 -0.00234
Rb10 -0.00061 0.00276 0.00314
Rb11 0.00021 0.00094 0.00054
Rb12 0.00067 0.00205 -0.00163
Sr1 -0.00053 0.00072 0.00106
Sr2 0.02087 -0.00156 -0.00460
Sr3 -0.00020 0.00062 0.00037
Sr4 0.00214 -0.00239 -0.00109
Cd1 0.00034 0.00060 0.00020
Cd2 -0.00175 -0.00071 0.00074
Cd3 -0.00226 0.00071 -0.00234
Cd4 -0.09994 -0.00353 -0.01099

Cd4 moved by -0.01500 0.00000 0.00000; energy -133003.347363
Cl1 -0.00122 0.00140 -0.00105
Cl2 -0.00113 0.00264 0.00030
Cl3 -0.00114 -0.00009 -0.00103
Cl4 0.00198 -0.00038 -0.00062
Cl5 0.00086 0.00001 -0.00127
Cl6 0.00037 -0.00022 -0.00030
Cl7 -0.00004 0.00001 0.00048
Cl8 -0.00041 0.00023 0.00063
Cl9 0.00097 0.00090 -0.00003
Cl10 -0.00075 -0.00058 -0.00088
Cl11 0.00034 -0.00054 -0.00039
Cl12 0.00239 0.00045 -0.00090
Cl13 -0.03557 -0.00436 -0.01096
Cl14 0.00068 -0.00066 0.00093
Cl15 0.00178 -0.00041 -0.00090
Cl16 0.00097 0.00066 -0.00108
Cl17 0.00358 -0.00123 -0.00004
Cl18 0.00018 -0.00027 0.00167
Cl19 0.00044 -0.00076 0.00051
Cl20 0.00161 -0.00068 -0.00042
Cl21 0.00121 0.00056 0.00064
Cl22 -0.00109 -0.00017 -0.00040
Cl23 0.00098 0.00005 0.00023
Cl24 0.00032 0.00093 -0.00034
Cl25 0.00023 -0.00006 0.00062
Cl26 -0.00164 0.00128 0.00047
Cl27 -0.00034 0.00131 0.00085
Cl28 -0.00011 0.00011 -0.00038
Cl29 -0.00058 -0.00128 0.00046
Cl30 -0.00199 0.00281 -0.00157
Cl31 -0.04029 -0.00770 -0.01175
Cl32 -0.00047 -0.00062 -0.00063
Cl33 -0.00273 0.00001 0.00150
Cl34 -0.00062 -0.00046 -0.00059
Cl35 -0.00512 -0.00044 0.00282
Cl36 0.00213 -0.00031 -0.00179
Ca1 0.00055 0.00023 -0.00079
Ca2 -0.00079 -0.00047 0.00109
Ca3 0.00144 -0.00099 0.00393
Ca4 -0.00149 0.00132 -0.00077
Rb1 -0.00071 0.00027 0.00120
Rb2 -0.00082 0.00001 0.00003
Rb3 0.00011 0.00166 -0.00165
Rb4 -0.00138 0.00233 0.00161
Rb5 -0.00022 0.00048 0.00056
Rb6 0.00014 0.00384 -0.00136
Rb7 0.00034 -0.00309 -0.00358
Rb8 0.00062 -0.00053 -0.00039
Rb9 -0.00024 -0.00238 0.00139
Rb10 -0.00016 -0.00204 -0.00124
Rb11 0.00000 0.00095 0.00076
Rb12 -0.00043 -0.00299 0.00277
Sr1 -0.00052 0.00122 0.00089
Sr2 -0.02060 0.00309 0.00507
Sr3 -0.00014 0.00002 0.00002
Sr4 0.00157 -0.00084 -0.00062
Cd1 -0.00113 0.00073 0.00030
Cd2 -0.00284 -0.00062 0.00046
Cd3 -0.00040 0.00030 0.00336
Cd4 0.10132 0.00531 0.01216

Cd4 moved by 0.00649 0.01352 0.00000; energy -133003.347376
Cl1 -0.00082 0.00110 -0.00037
Cl2 -0.00188 0.03494 -0.00291
Cl3 -0.00062 0.00115 -0.00088
Cl4 0.00197 -0.00037 -0.00074
Cl5 0.00118 0.00013 -0.00134
Cl6 0.00058 -0.00027 -0.00025
Cl7 0.00049 -0.00132 -0.00128
Cl8 0.00304 -0.00229 0.00063
Cl9 0.00046 -0.00123 0.00145
Cl10 -0.00097 -0.00068 -0.00089
Cl11 -0.00007 -0.00070 -0.00054
Cl12 -0.00120 -0.00116 -0.00025
Cl13 0.01909 0.00402 0.00524
Cl14 0.00016 -0.00054 0.00116
Cl15 -0.00198 0.00030 -0.00057
Cl16 0.00104 0.00076 -0.00070
Cl17 -0.00015 -0.00052 0.00067
Cl18 0.00145 0.00011 0.00061
Cl19 0.00014 -0.00082 0.00057
Cl20 -0.00170 -0.00079 0.00027
Cl21 0.00075 0.00041 0.00040
Cl22 -0.00107 -0.00036 -0.00011
Cl23 0.00074 -0.00023 0.00021
Cl24 -0.00016 -0.00031 -0.00034
Cl25 0.00078 -0.00135 0.00228
Cl26 -0.00462 -0.00202 0.00043
Cl27 -0.00061 -0.00031 -0.00030
Cl28 0.00017 -0.00022 0.00030
Cl29 -0.00006 -0.00048 0.00050
Cl30 -0.00228 0.03293 -0.00473
Cl31 0.02157 0.00316 0.00700
Cl32 -0.00008 -0.00020 -0.00183
Cl33 0.00195 0.00213 -0.00017
Cl34 -0.00065 -0.00036 -0.00068
Cl35 -0.00009 0.00128 -0.00211
Cl36 0.00139 -0.00020 -0.00157
Ca1 0.00103 0.01079 -0.00032
Ca2 -0.00099 0.00029 0.00031
Ca3 0.00002 -0.00124 0.00145
Ca4 -0.00167 0.00141 -0.00012
Rb1 -0.00106 -0.00128 0.00086
Rb2 -0.00068 0.00002 -0.00017
Rb3 -0.00193 -0.00225 -0.00087
Rb4 -0.00184 0.00064 0.00149
Rb5 -0.00036 0.00047 0.00071
Rb6 -0.00171 -0.00015 -0.00043
Rb7 0.00113 0.00128 0.00276
Rb8 0.00047 -0.00058 -0.00029
Rb9 0.00292 0.00093 -0.00348
Rb10 0.00122 0.00206 0.00353
Rb11 0.00014 0.00095 0.00061
Rb12 0.00304 0.00111 -0.00284
Sr1 -0.00038 0.00131 0.00181
Sr2 0.01083 -0.00049 -0.00237
Sr3 0.00018 0.00079 -0.00075
Sr4 0.00218 0.00818 -0.00004
Cd1 -0.00011 0.00051 0.00032
Cd2 -0.00208 -0.00084 0.00057
Cd3 -0.00152 0.00023 0.00017
Cd4 -0.04677 -0.08984 -0.00210

Cd4 moved by -0.00649 -0.01352 0.00000; energy -133003.347346
Cl1 -0.00101 0.00066 -0.00132
Cl2 0.00258 -0.03066 0.00381
Cl3 -0.00101 0.00020 -0.00067
Cl4 0.00197 -0.00025 -0.00040
Cl5 0.00049 0.00059 -0.00139
Cl6 0.00012 -0.00007 -0.00040
Cl7 -0.00055 0.00179 0.00253
Cl8 -0.00426 0.00331 0.00075
Cl9 0.00138 0.00248 -0.00186
Cl10 -0.00089 -0.00053 -0.00103
Cl11 0.00013 -0.00028 -0.00039
Cl12 0.00085 0.00189 -0.00043
Cl13 -0.01883 -0.00421 -0.00614
Cl14 0.00029 -0.00077 0.00120
Cl15 0.00061 -0.00065 -0.00092
Cl16 0.00099 0.00056 -0.00076
Cl17 0.00236 -0.00145 0.00033
Cl18 0.00105 -0.00064 0.00130
Cl19 0.00030 -0.00073 0.00043
Cl20 -0.00052 0.00104 -0.00016
Cl21 0.00112 0.00073 0.00063
Cl22 -0.00109 -0.00014 -0.00070
Cl23 0.00129 0.00013 0.00015
Cl24 0.00073 0.00115 -0.00042
Cl25 -0.00020 0.00193 -0.00135
Cl26 0.00213 0.00357 0.00083
Cl27 0.00008 0.00245 0.00228
Cl28 0.00009 -0.00096 -0.00047
Cl29 -0.00044 -0.00107 0.00086
Cl30 0.00312 -0.03541 0.00228
Cl31 -0.02204 -0.00618 -0.00622
Cl32 -0.00016 -0.00093 -0.00102
Cl33 -0.00042 -0.00280 0.00010
Cl34 -0.00064 -0.00054 -0.00058
Cl35 -0.00237 -0.00317 -0.00081
Cl36 0.00151 -0.00043 -0.00151
Ca1 0.00048 -0.01104 -0.00177
Ca2 -0.00055 -0.00066 0.00222
Ca3 0.00062 -0.00050 0.00207
Ca4 -0.00124 0.00086 -0.00140
Rb1 0.00140 -0.00068 -0.00085
Rb2 -0.00077 0.00003 -0.00003
Rb3 0.00278 0.00021 0.00162
Rb4 0.00075 0.00107 -0.00080
Rb5 -0.00030 0.00049 0.00062
Rb6 0.00303 0.00245 0.00184
Rb7 -0.00203 -0.00221 -0.00460
Rb8 0.00056 -0.00052 -0.00033
Rb9 -0.00238 -0.00131 0.00252
Rb10 -0.00201 -0.00131 -0.00164
Rb11 0.00007 0.00094 0.00070
Rb12 -0.00284 -0.00203 0.00399
Sr1 -0.00067 0.00064 0.00015
Sr2 -0.01057 0.00202 0.00284
Sr3 -0.00052 -0.00015 0.00116
Sr4 0.00153 -0.01150 -0.00168
Cd1 -0.00068 0.00082 0.00020
Cd2 -0.00251 -0.00049 0.00061
Cd3 -0.00113 0.00079 0.00084
Cd4 0.04820 0.09146 0.00321

Cd4 moved by 0.00461 0.00009 0.01427; energy -133003.347579
Cl1 -0.00101 0.00288 -0.00242
Cl2 0.00146 -0.00291 0.00344
Cl3 -0.00102 -0.00178 -0.00273
Cl4 0.00202 -0.00057 -0.00214
Cl5 0.00079 0.00038 -0.00177
Cl6 0.00036 -0.00020 -0.00094
Cl7 -0.00022 0.00003 0.00189
Cl8 -0.00100 0.00066 0.00156
Cl9 0.00071 0.00064 0.00037
Cl10 -0.00103 -0.00027 -0.00159
Cl11 0.00002 -0.00068 -0.00117
Cl12 -0.00136 0.00039 0.00103
Cl13 0.01956 0.00258 0.00753
Cl14 0.00231 -0.00063 -0.00096
Cl15 -0.00101 0.00004 0.00047
Cl16 0.00095 0.00069 -0.00446
Cl17 0.00094 -0.00083 0.00161
Cl18 -0.00140 -0.00011 -0.00075
Cl19 0.00020 -0.00052 -0.00016
Cl20 -0.00234 0.00062 0.00144
Cl21 0.00086 0.00027 -0.00010
Cl22 -0.00113 -0.00004 -0.00198
Cl23 0.00103 -0.00011 -0.00040
Cl24 0.00033 0.00026 -0.00064
Cl25 0.00048 0.00036 0.00120
Cl26 -0.00078 0.00072 0.00163
Cl27 -0.00002 0.00093 0.00178
Cl28 0.00006 0.00181 -0.00179
Cl29 -0.00044 -0.00277 -0.00104
Cl30 0.00096 -0.00313 0.00142
Cl31 0.02120 0.00166 0.00946
Cl32 -0.00241 -0.00048 -0.00307
Cl33 -0.00349 0.00128 0.01386
Cl34 -0.00062 -0.00045 -0.00373
Cl35 -0.00685 0.00071 0.01878
Cl36 0.00398 -0.00030 -0.00369
Ca1 0.00062 -0.00120 -0.00288
Ca2 -0.00075 -0.00098 0.00240
Ca3 0.00247 -0.00135 0.01261
Ca4 -0.00145 0.00205 0.00029
Rb1 -0.00162 0.00092 -0.00081
Rb2 -0.00103 0.00004 0.00160
Rb3 0.00221 -0.00384 0.00099
Rb4 -0.00228 0.00300 -0.00040
Rb5 -0.00002 0.00041 0.00221
Rb6 0.00236 -0.00150 0.00114
Rb7 0.00124 0.00313 -0.00002
Rb8 0.00086 -0.00055 0.00116
Rb9 -0.00178 -0.00228 -0.00146
Rb10 0.00104 0.00299 0.00176
Rb11 -0.00019 0.00089 0.00226
Rb12 -0.00191 -0.00230 -0.00099
Sr1 -0.00068 0.00192 0.00188
Sr2 0.01015 -0.00060 -0.00504
Sr3 -0.00007 -0.00042 0.00129
Sr4 0.00203 -0.00246 -0.00278
Cd1 -0.00037 0.00062 0.00233
Cd2 -0.00210 -0.00076 0.00242
Cd3 0.00051 -0.00024 0.01229
Cd4 -0.04131 0.00135 -0.06423

Cd4 moved by -0.00461 -0.00009 -0.01427; energy -133003.347556
Cl1 -0.00082 -0.00115 0.00073
Cl2 -0.00030 0.00433 -0.00217
Cl3 -0.00061 0.00310 0.00117
Cl4 0.00193 -0.00004 0.00100
Cl5 0.00089 0.00034 -0.00096
Cl6 0.00034 -0.00014 0.00029
Cl7 0.00015 0.00045 -0.00061
Cl8 -0.00022 0.00036 -0.00020
Cl9 0.00113 0.00063 -0.00081
Cl10 -0.00083 -0.00093 -0.00033
Cl11 0.00004 -0.00029 0.00022
Cl12 0.00101 0.00036 -0.00172
Cl13 -0.01921 -0.00248 -0.00871
Cl14 -0.00188 -0.00068 0.00332
Cl15 -0.00035 -0.00039 -0.00194
Cl16 0.00108 0.00062 0.00301
Cl17 0.00126 -0.00115 -0.00062
Cl18 0.00387 -0.00042 0.00265
Cl19 0.00024 -0.00104 0.00116
Cl20 0.00012 -0.00039 -0.00133
Cl21 0.00101 0.00087 0.00113
Cl22 -0.00103 -0.00046 0.00117
Cl23 0.00100 0.00001 0.00075
Cl24 0.00024 0.00057 -0.00010
Cl25 0.00010 0.00020 -0.00024
Cl26 -0.00170 0.00083 -0.00036
Cl27 -0.00051 0.00120 0.00018
Cl28 0.00020 -0.00296 0.00160
Cl29 -0.00006 0.00125 0.00241
Cl30 -0.00064 0.00353 -0.00421
Cl31 -0.02167 -0.00499 -0.00835
Cl32 0.00219 -0.00064 0.00023
Cl33 0.00451 -0.00182 -0.01224
Cl34 -0.00067 -0.00044 0.00247
Cl35 0.00507 -0.00274 -0.02380
Cl36 -0.00106 -0.00033 0.00060
Ca1 0.00089 0.00086 0.00078
Ca2 -0.00079 0.00061 0.00016
Ca3 -0.00184 -0.00039 -0.00917
Ca4 -0.00146 0.00021 -0.00179
Rb1 0.00196 -0.00285 0.00080
Rb2 -0.00042 0.00001 -0.00180
Rb3 -0.00137 0.00183 -0.00021
Rb4 0.00119 -0.00132 0.00111
Rb5 -0.00063 0.00054 -0.00088
Rb6 -0.00103 0.00376 0.00024
Rb7 -0.00214 -0.00402 -0.00186
Rb8 0.00016 -0.00055 -0.00178
Rb9 0.00230 0.00192 0.00054
Rb10 -0.00183 -0.00227 0.00016
Rb11 0.00040 0.00099 -0.00096
Rb12 0.00213 0.00137 0.00208
Sr1 -0.00037 0.00003 0.00007
Sr2 -0.00988 0.00213 0.00551
Sr3 -0.00027 0.00104 -0.00091
Sr4 0.00168 -0.00078 0.00107
Cd1 -0.00041 0.00072 -0.00180
Cd2 -0.00249 -0.00058 -0.00126
Cd3 -0.00314 0.00125 -0.01118
Cd4 0.04254 0.00027 0.06567
```

The force constants are Φ(iα, jβ) = −ΔF(jβ)/Δu(iα), with the forces at rest taken off. In the first cell the force on Cl1 changes by -0.01398 eV/Å along its shift, so its spring that way is 0.01398/0.015 = 0.932 eV/Å² from this one sense. The two senses are averaged, and symmetry supplies the other atoms.

An exact Φ is symmetric, and each row sums to zero over the atoms, since moving the whole crystal costs nothing. The raw one is asymmetric by 0.00014 eV/Å² in root mean square and 0.0038 at most, and its sums miss zero by up to 0.0031. Both faults were taken out. That repair, weighted by the masses and applied to a mode's eigenvector, measures the mode's noise, which is taken as no less than the root-mean-square asymmetry divided by the mode's mean mass, weighted by the squared displacements. For the lowest mode its size is 8.2e-06 eV/Å²/amu, which is worth 521.47 × √8.2e-06 = 1.5 cm⁻¹. A mode whose frequency is under its own noise can't be told from zero.

Each site's own block of Φ gives the springs that hold it when all other atoms stand still, and the frequencies at which it would rattle alone:

| Site | Atoms | Principal springs (eV/Å²) | Lone frequencies (cm⁻¹) |
| --- | --- | --- | --- |
| Cl1 | 1 | 0.87 1.04 6.44 | 81 89 222 |
| Cl2 | 1 | 0.80 1.26 6.93 | 79 98 231 |
| Cl3 | 1 | 0.90 1.22 6.89 | 83 97 230 |
| Cl4 | 1 | 1.30 1.81 7.04 | 100 118 232 |
| Cl5 | 1 | 1.29 1.97 6.14 | 99 123 217 |
| Cl6 | 1 | 1.00 1.99 7.11 | 88 124 233 |
| Cl7 | 1 | 0.79 1.95 6.47 | 78 122 223 |
| Cl8 | 1 | 1.43 2.22 6.88 | 105 130 230 |
| Cl9 | 1 | 1.43 1.92 6.65 | 105 121 226 |
| Cl10 | 1 | 0.80 0.99 7.14 | 79 87 234 |
| Cl11 | 1 | 1.05 1.09 5.75 | 90 92 210 |
| Cl12 | 1 | 0.67 0.74 7.60 | 72 75 242 |
| Cl13 | 1 | 0.99 1.80 7.14 | 87 118 234 |
| Cl14 | 1 | 1.50 1.70 6.71 | 107 114 227 |
| Cl15 | 1 | 1.24 1.50 7.06 | 97 107 233 |
| Cl16 | 1 | 1.15 1.58 6.78 | 94 110 228 |
| Cl17 | 1 | 1.20 1.33 7.07 | 96 101 233 |
| Cl18 | 1 | 1.31 1.64 5.49 | 100 112 205 |
| Cl19 | 1 | 1.05 1.05 5.84 | 90 90 212 |
| Cl20 | 1 | 0.73 0.80 7.88 | 75 78 246 |
| Cl21 | 1 | 0.72 0.96 6.98 | 74 86 231 |
| Cl22 | 1 | 0.98 1.77 7.07 | 87 116 233 |
| Cl23 | 1 | 1.22 1.74 6.21 | 97 116 218 |
| Cl24 | 1 | 1.24 2.03 7.14 | 98 125 234 |
| Cl25 | 1 | 1.29 1.92 6.82 | 99 121 229 |
| Cl26 | 1 | 0.76 1.66 6.44 | 76 113 222 |
| Cl27 | 1 | 1.11 1.71 6.83 | 92 114 229 |
| Cl28 | 1 | 0.78 0.84 7.18 | 77 80 235 |
| Cl29 | 1 | 0.95 1.01 6.31 | 85 88 220 |
| Cl30 | 1 | 0.85 1.06 7.23 | 81 90 235 |
| Cl31 | 1 | 0.98 1.72 7.25 | 87 115 236 |
| Cl32 | 1 | 1.37 1.40 6.18 | 102 104 218 |
| Cl33 | 1 | 1.47 1.79 5.00 | 106 117 196 |
| Cl34 | 1 | 1.39 1.66 6.22 | 103 113 218 |
| Cl35 | 1 | 1.31 1.66 6.31 | 100 113 220 |
| Cl36 | 1 | 1.36 1.73 5.18 | 102 115 199 |
| Ca1 | 1 | 6.27 6.48 7.09 | 206 210 219 |
| Ca2 | 1 | 5.35 6.21 7.33 | 191 205 223 |
| Ca3 | 1 | 6.08 6.26 6.52 | 203 206 210 |
| Ca4 | 1 | 5.25 6.18 7.55 | 189 205 226 |
| Rb1 | 1 | 0.72 1.60 1.90 | 48 71 78 |
| Rb2 | 1 | 0.42 1.42 1.93 | 36 67 78 |
| Rb3 | 1 | 0.66 1.42 1.59 | 46 67 71 |
| Rb4 | 1 | 0.89 1.04 2.03 | 53 57 80 |
| Rb5 | 1 | 0.82 1.03 1.60 | 51 57 71 |
| Rb6 | 1 | 0.77 1.10 1.63 | 50 59 72 |
| Rb7 | 1 | 0.54 1.53 2.05 | 42 70 81 |
| Rb8 | 1 | 0.49 1.37 1.81 | 40 66 76 |
| Rb9 | 1 | 0.44 1.31 1.63 | 38 65 72 |
| Rb10 | 1 | 0.97 1.04 1.90 | 55 58 78 |
| Rb11 | 1 | 0.80 1.02 1.71 | 51 57 74 |
| Rb12 | 1 | 0.84 1.14 1.75 | 52 60 75 |
| Sr1 | 1 | 5.81 6.71 7.93 | 134 144 157 |
| Sr2 | 1 | 6.34 6.64 7.78 | 140 144 155 |
| Sr3 | 1 | 5.58 7.34 7.79 | 132 151 155 |
| Sr4 | 1 | 6.50 6.78 7.13 | 142 145 149 |
| Cd1 | 1 | 4.77 5.62 6.52 | 107 117 126 |
| Cd2 | 1 | 3.90 6.38 6.70 | 97 124 127 |
| Cd3 | 1 | 4.45 4.64 7.21 | 104 106 132 |
| Cd4 | 1 | 4.05 6.47 7.05 | 99 125 131 |

#### The modes

Dividing Φ by the square roots of the two masses gives the dynamical matrix, whose eigenvalues are the squared frequencies. Three are the crystal's rigid translations, which leaves 177 optical modes. The matrix was first split by the point group's representations, so that each mode has a label however close two frequencies lie. By symmetry the optical modes are 177A, allowed in both Raman and infrared spectra.

For the highest mode the eigenvalue is 0.3105 eV/Å²/amu, and 521.47 × √0.3105 = 290.6 cm⁻¹. These are transverse frequencies, without the field of a long polar wave. The number of atoms that take part is the inverse of the sum of the squares of their shares of the kinetic energy.

| Mode | cm⁻¹ | THz | Symmetry | Allowed in | Atoms taking part | Kinetic energy and motion |
| --- | --- | --- | --- | --- | --- | --- |
| 1 | 14.5 | 0.43 | A | Raman and infrared | 22.8 | Rb 52%, Cl 44% |
| 2 | 16.7 | 0.50 | A | Raman and infrared | 17.0 | Rb 56%, Cl 38% |
| 3 | 17.9 | 0.54 | A | Raman and infrared | 8.7 | Rb 66%, Cl 29% |
| 4 | 20.3 | 0.61 | A | Raman and infrared | 15.1 | Rb 56%, Cl 41% |
| 5 | 20.9 | 0.63 | A | Raman and infrared | 18.9 | Rb 50%, Cl 47% |
| 6 | 22.2 | 0.67 | A | Raman and infrared | 21.7 | Rb 54%, Cl 36% |
| 7 | 26.0 | 0.78 | A | Raman and infrared | 14.4 | Rb 55%, Cl 41% |
| 8 | 27.3 | 0.82 | A | Raman and infrared | 22.7 | Rb 57%, Cl 36% |
| 9 | 28.0 | 0.84 | A | Raman and infrared | 24.7 | Cl 51%, Rb 40% |
| 10 | 30.3 | 0.91 | A | Raman and infrared | 23.3 | Rb 49%, Cl 44% |
| 11 | 32.5 | 0.98 | A | Raman and infrared | 5.9 | Rb 73%, Cl 21% |
| 12 | 33.0 | 0.99 | A | Raman and infrared | 18.9 | Rb 60%, Cl 29% |
| 13 | 34.1 | 1.02 | A | Raman and infrared | 15.4 | Rb 59%, Cl 30% |
| 14 | 35.3 | 1.06 | A | Raman and infrared | 22.4 | Rb 52%, Cl 37% |
| 15 | 36.8 | 1.10 | A | Raman and infrared | 19.6 | Rb 53%, Cl 37% |
| 16 | 37.5 | 1.12 | A | Raman and infrared | 19.5 | Rb 65%, Cl 29% |
| 17 | 37.7 | 1.13 | A | Raman and infrared | 22.9 | Rb 56%, Cl 37% |
| 18 | 38.9 | 1.17 | A | Raman and infrared | 18.6 | Rb 62%, Cl 29% |
| 19 | 39.6 | 1.19 | A | Raman and infrared | 14.1 | Rb 52%, Cl 41% |
| 20 | 40.6 | 1.22 | A | Raman and infrared | 16.1 | Rb 54%, Cl 32% |
| 21 | 42.0 | 1.26 | A | Raman and infrared | 22.8 | Rb 60%, Cl 27% |
| 22 | 43.7 | 1.31 | A | Raman and infrared | 21.3 | Rb 46%, Cl 40% |
| 23 | 44.3 | 1.33 | A | Raman and infrared | 16.9 | Rb 51%, Cl 39% |
| 24 | 44.5 | 1.33 | A | Raman and infrared | 17.6 | Rb 59%, Cl 32% |
| 25 | 45.7 | 1.37 | A | Raman and infrared | 25.7 | Rb 47%, Cl 36% |
| 26 | 47.7 | 1.43 | A | Raman and infrared | 20.5 | Rb 46%, Cl 38% |
| 27 | 48.6 | 1.46 | A | Raman and infrared | 23.1 | Cl 44%, Rb 43% |
| 28 | 48.7 | 1.46 | A | Raman and infrared | 22.7 | Rb 52%, Cl 40% |
| 29 | 49.2 | 1.47 | A | Raman and infrared | 24.1 | Rb 53%, Cl 35% |
| 30 | 50.2 | 1.51 | A | Raman and infrared | 24.0 | Rb 50%, Cl 38% |
| 31 | 50.4 | 1.51 | A | Raman and infrared | 21.4 | Rb 54%, Cl 36% |
| 32 | 50.6 | 1.52 | A | Raman and infrared | 25.8 | Rb 53%, Cl 41% |
| 33 | 51.7 | 1.55 | A | Raman and infrared | 22.1 | Rb 56%, Cl 35% |
| 34 | 52.6 | 1.58 | A | Raman and infrared | 14.5 | Rb 31%, Cd 28%, Cl 27% |
| 35 | 53.2 | 1.59 | A | Raman and infrared | 20.2 | Rb 56%, Cl 33% |
| 36 | 54.6 | 1.64 | A | Raman and infrared | 27.2 | Rb 50%, Cl 33% |
| 37 | 55.4 | 1.66 | A | Raman and infrared | 23.5 | Cl 40%, Rb 39% |
| 38 | 56.9 | 1.71 | A | Raman and infrared | 23.6 | Rb 48%, Cl 42% |
| 39 | 57.8 | 1.73 | A | Raman and infrared | 26.6 | Cl 38%, Rb 36% |
| 40 | 58.1 | 1.74 | A | Raman and infrared | 16.6 | Rb 44%, Cl 39% |
| 41 | 59.0 | 1.77 | A | Raman and infrared | 23.7 | Rb 43%, Cl 39% |
| 42 | 59.3 | 1.78 | A | Raman and infrared | 26.1 | Rb 46%, Cl 31% |
| 43 | 59.8 | 1.79 | A | Raman and infrared | 25.1 | Rb 45%, Cl 39% |
| 44 | 60.3 | 1.81 | A | Raman and infrared | 27.1 | Cl 48%, Rb 38% |
| 45 | 62.2 | 1.86 | A | Raman and infrared | 31.9 | Cl 43%, Rb 35% |
| 46 | 62.4 | 1.87 | A | Raman and infrared | 28.4 | Cl 53%, Rb 28% |
| 47 | 63.6 | 1.91 | A | Raman and infrared | 18.8 | Rb 43%, Cl 40% |
| 48 | 63.8 | 1.91 | A | Raman and infrared | 26.7 | Cl 54%, Rb 33% |
| 49 | 64.5 | 1.93 | A | Raman and infrared | 28.7 | Cl 48%, Rb 42% |
| 50 | 64.8 | 1.94 | A | Raman and infrared | 15.3 | Rb 44%, Cl 33% |
| 51 | 65.8 | 1.97 | A | Raman and infrared | 19.2 | Cl 58%, Rb 28% |
| 52 | 67.1 | 2.01 | A | Raman and infrared | 17.3 | Cl 52%, Rb 33% |
| 53 | 70.0 | 2.10 | A | Raman and infrared | 21.4 | Cl 43%, Rb 41% |
| 54 | 70.9 | 2.12 | A | Raman and infrared | 32.9 | Cl 49%, Rb 24% |
| 55 | 71.5 | 2.14 | A | Raman and infrared | 28.0 | Cl 55%, Rb 24% |
| 56 | 72.3 | 2.17 | A | Raman and infrared | 25.7 | Cl 60%, Rb 26% |
| 57 | 73.5 | 2.20 | A | Raman and infrared | 23.8 | Cl 59%, Rb 27% |
| 58 | 74.3 | 2.23 | A | Raman and infrared | 11.6 | Cl 63%, Rb 19% |
| 59 | 75.0 | 2.25 | A | Raman and infrared | 27.7 | Cl 58%, Rb 26% |
| 60 | 75.6 | 2.27 | A | Raman and infrared | 19.1 | Cl 52%, Rb 30% |
| 61 | 76.4 | 2.29 | A | Raman and infrared | 23.6 | Cl 62%, Rb 24% |
| 62 | 76.9 | 2.30 | A | Raman and infrared | 21.8 | Cl 73%, Rb 19% |
| 63 | 79.1 | 2.37 | A | Raman and infrared | 25.9 | Cl 65%, Rb 22% |
| 64 | 79.6 | 2.39 | A | Raman and infrared | 23.5 | Cl 73% |
| 65 | 80.3 | 2.41 | A | Raman and infrared | 23.8 | Cl 68%, Rb 19% |
| 66 | 82.0 | 2.46 | A | Raman and infrared | 20.3 | Cl 76% |
| 67 | 82.9 | 2.49 | A | Raman and infrared | 20.7 | Cl 68% |
| 68 | 83.9 | 2.51 | A | Raman and infrared | 36.0 | Cl 59%, Rb 20% |
| 69 | 84.6 | 2.54 | A | Raman and infrared | 15.4 | Cl 76% |
| 70 | 85.1 | 2.55 | A | Raman and infrared | 25.7 | Cl 65%, Rb 15% |
| 71 | 87.1 | 2.61 | A | Raman and infrared | 18.3 | Cl 65%, Rb 18% |
| 72 | 89.0 | 2.67 | A | Raman and infrared | 29.4 | Cl 62%, Rb 22% |
| 73 | 89.4 | 2.68 | A | Raman and infrared | 32.6 | Cl 59%, Rb 33% |
| 74 | 90.5 | 2.71 | A | Raman and infrared | 20.7 | Cl 79% |
| 75 | 90.9 | 2.73 | A | Raman and infrared | 18.8 | Cl 72% |
| 76 | 92.3 | 2.77 | A | Raman and infrared | 28.3 | Cl 63%, Cd 16% |
| 77 | 92.8 | 2.78 | A | Raman and infrared | 21.1 | Cl 72%, Rb 16% |
| 78 | 93.5 | 2.80 | A | Raman and infrared | 32.1 | Cl 65%, Rb 19% |
| 79 | 94.1 | 2.82 | A | Raman and infrared | 26.1 | Cl 74% |
| 80 | 95.9 | 2.87 | A | Raman and infrared | 31.6 | Cl 67% |
| 81 | 96.2 | 2.88 | A | Raman and infrared | 19.5 | Cl 72% |
| 82 | 96.9 | 2.91 | A | Raman and infrared | 21.6 | Cl 73% |
| 83 | 97.3 | 2.92 | A | Raman and infrared | 27.5 | Cl 61%, Cd 21% |
| 84 | 97.9 | 2.94 | A | Raman and infrared | 33.5 | Cl 79% |
| 85 | 99.7 | 2.99 | A | Raman and infrared | 20.2 | Cl 75% |
| 86 | 100.2 | 3.00 | A | Raman and infrared | 25.9 | Cl 67%, Cd 16% |
| 87 | 101.7 | 3.05 | A | Raman and infrared | 24.6 | Cl 70% |
| 88 | 102.5 | 3.07 | A | Raman and infrared | 22.7 | Cl 76% |
| 89 | 103.1 | 3.09 | A | Raman and infrared | 24.5 | Cl 72% |
| 90 | 104.1 | 3.12 | A | Raman and infrared | 28.0 | Cl 67% |
| 91 | 104.3 | 3.13 | A | Raman and infrared | 29.9 | Cl 74%, Rb 15% |
| 92 | 105.8 | 3.17 | A | Raman and infrared | 27.8 | Cl 61% |
| 93 | 105.9 | 3.17 | A | Raman and infrared | 29.5 | Cl 71% |
| 94 | 106.4 | 3.19 | A | Raman and infrared | 27.5 | Cl 67%, Rb 16% |
| 95 | 107.7 | 3.23 | A | Raman and infrared | 30.9 | Cl 71% |
| 96 | 108.1 | 3.24 | A | Raman and infrared | 24.0 | Cl 73%, Rb 15% |
| 97 | 108.9 | 3.27 | A | Raman and infrared | 28.0 | Cl 69% |
| 98 | 109.4 | 3.28 | A | Raman and infrared | 26.9 | Cl 72% |
| 99 | 110.2 | 3.30 | A | Raman and infrared | 19.9 | Cl 80% |
| 100 | 112.1 | 3.36 | A | Raman and infrared | 24.8 | Cl 73% |
| 101 | 112.2 | 3.36 | A | Raman and infrared | 20.4 | Cl 70% |
| 102 | 113.0 | 3.39 | A | Raman and infrared | 25.9 | Cl 66%, Cd 16% |
| 103 | 113.2 | 3.39 | A | Raman and infrared | 29.7 | Cl 80% |
| 104 | 113.7 | 3.41 | A | Raman and infrared | 18.4 | Cl 74% |
| 105 | 115.0 | 3.45 | A | Raman and infrared | 20.3 | Cl 61%, Sr 27% |
| 106 | 115.6 | 3.46 | A | Raman and infrared | 21.4 | Cl 76% |
| 107 | 116.7 | 3.50 | A | Raman and infrared | 26.6 | Cl 75% |
| 108 | 117.0 | 3.51 | A | Raman and infrared | 23.4 | Cl 85% |
| 109 | 118.7 | 3.56 | A | Raman and infrared | 17.8 | Cl 81% |
| 110 | 120.9 | 3.62 | A | Raman and infrared | 22.8 | Cl 77% |
| 111 | 121.2 | 3.63 | A | Raman and infrared | 25.3 | Cl 71% |
| 112 | 122.0 | 3.66 | A | Raman and infrared | 16.2 | Cl 91% |
| 113 | 123.2 | 3.69 | A | Raman and infrared | 18.6 | Cl 80% |
| 114 | 123.4 | 3.70 | A | Raman and infrared | 17.9 | Cl 90% |
| 115 | 125.2 | 3.75 | A | Raman and infrared | 19.1 | Cl 84% |
| 116 | 126.9 | 3.80 | A | Raman and infrared | 14.0 | Cl 88% |
| 117 | 128.2 | 3.84 | A | Raman and infrared | 21.4 | Cl 82% |
| 118 | 128.8 | 3.86 | A | Raman and infrared | 21.0 | Cl 87% |
| 119 | 129.6 | 3.89 | A | Raman and infrared | 22.4 | Cl 88% |
| 120 | 130.1 | 3.90 | A | Raman and infrared | 18.6 | Cl 65%, Ca 23% |
| 121 | 132.6 | 3.98 | A | Raman and infrared | 25.1 | Cl 79% |
| 122 | 133.3 | 4.00 | A | Raman and infrared | 13.6 | Cl 68%, Ca 19% |
| 123 | 135.8 | 4.07 | A | Raman and infrared | 12.9 | Cl 80%, Cd 17% |
| 124 | 137.0 | 4.11 | A | Raman and infrared | 13.1 | Cl 50%, Sr 24%, Cd 16% |
| 125 | 138.0 | 4.14 | A | Raman and infrared | 7.8 | Cl 54%, Cd 41% |
| 126 | 139.5 | 4.18 | A | Raman and infrared | 15.2 | Cl 59%, Sr 18% |
| 127 | 146.8 | 4.40 | A | Raman and infrared | 9.3 | Cl 43%, Sr 28%, Cd 23% |
| 128 | 149.1 | 4.47 | A | Raman and infrared | 12.3 | Cl 98% |
| 129 | 151.8 | 4.55 | A | Raman and infrared | 8.2 | Cl 43%, Ca 42% |
| 130 | 155.1 | 4.65 | A | Raman and infrared | 8.5 | Sr 37%, Cd 31%, Cl 25% |
| 131 | 163.7 | 4.91 | A | Raman and infrared | 8.3 | Cl 79%; stretches Cd–Cl |
| 132 | 165.3 | 4.96 | A | Raman and infrared | 5.8 | Cl 42%, Sr 30%, Cd 26% |
| 133 | 169.9 | 5.09 | A | Raman and infrared | 6.6 | Cl 52%, Ca 27%, Cd 16%; stretches Cd–Cl |
| 134 | 175.8 | 5.27 | A | Raman and infrared | 9.9 | Cl 55%, Sr 36% |
| 135 | 185.9 | 5.57 | A | Raman and infrared | 4.3 | Ca 37%, Cl 36%, Cd 26%; stretches Cd–Cl |
| 136 | 187.0 | 5.61 | A | Raman and infrared | 17.2 | Cl 73%; stretches Cd–Cl |
| 137 | 187.5 | 5.62 | A | Raman and infrared | 10.4 | Sr 36%, Cl 32%, Ca 26% |
| 138 | 189.3 | 5.67 | A | Raman and infrared | 14.1 | Cl 46%, Sr 39% |
| 139 | 192.4 | 5.77 | A | Raman and infrared | 11.5 | Cl 51%, Sr 30%, Ca 18% |
| 140 | 197.2 | 5.91 | A | Raman and infrared | 6.5 | Cl 64%, Ca 27%; stretches Cd–Cl and Ca–Cl |
| 141 | 198.2 | 5.94 | A | Raman and infrared | 12.9 | Cl 82%; stretches Cd–Cl |
| 142 | 199.3 | 5.98 | A | Raman and infrared | 10.3 | Cl 80%; stretches Cd–Cl |
| 143 | 203.9 | 6.11 | A | Raman and infrared | 10.2 | Cl 46%, Ca 33%, Sr 20% |
| 144 | 207.0 | 6.21 | A | Raman and infrared | 5.2 | Cl 40%, Sr 37%, Ca 23% |
| 145 | 210.7 | 6.32 | A | Raman and infrared | 14.0 | Cl 83%; stretches Cd–Cl |
| 146 | 214.1 | 6.42 | A | Raman and infrared | 10.8 | Cl 89%; stretches Cd–Cl |
| 147 | 214.5 | 6.43 | A | Raman and infrared | 13.8 | Cl 92%; stretches Ca–Cl |
| 148 | 218.8 | 6.56 | A | Raman and infrared | 20.5 | Cl 81%; stretches Cd–Cl and Ca–Cl |
| 149 | 225.8 | 6.77 | A | Raman and infrared | 12.6 | Cl 64%, Ca 35%; stretches Ca–Cl |
| 150 | 229.1 | 6.87 | A | Raman and infrared | 20.1 | Cl 79% |
| 151 | 232.3 | 6.96 | A | Raman and infrared | 14.3 | Cl 83% |
| 152 | 234.4 | 7.03 | A | Raman and infrared | 9.6 | Cl 84%; stretches Cd–Cl |
| 153 | 235.5 | 7.06 | A | Raman and infrared | 7.8 | Cl 87% |
| 154 | 237.2 | 7.11 | A | Raman and infrared | 4.0 | Ca 71%, Cl 26%; stretches Ca–Cl |
| 155 | 239.0 | 7.16 | A | Raman and infrared | 14.8 | Cl 71%, Ca 22%; stretches Ca–Cl |
| 156 | 247.5 | 7.42 | A | Raman and infrared | 14.7 | Cl 77%; stretches Ca–Cl |
| 157 | 248.0 | 7.44 | A | Raman and infrared | 8.0 | Cl 82%; stretches Cd–Cl |
| 158 | 250.4 | 7.51 | A | Raman and infrared | 14.5 | Cl 72%, Ca 21%; stretches Ca–Cl |
| 159 | 251.9 | 7.55 | A | Raman and infrared | 7.7 | Cl 84%; stretches Cd–Cl |
| 160 | 253.9 | 7.61 | A | Raman and infrared | 17.2 | Cl 78% |
| 161 | 255.1 | 7.65 | A | Raman and infrared | 9.2 | Cl 81%, Sr 15% |
| 162 | 255.9 | 7.67 | A | Raman and infrared | 4.4 | Cl 62%, Ca 35%; stretches Ca–Cl |
| 163 | 256.5 | 7.69 | A | Raman and infrared | 16.8 | Cl 76%, Ca 15%; stretches Ca–Cl and Cd–Cl |
| 164 | 257.3 | 7.71 | A | Raman and infrared | 21.7 | Cl 78%; stretches Ca–Cl |
| 165 | 259.1 | 7.77 | A | Raman and infrared | 6.8 | Cl 65%, Ca 33%; stretches Ca–Cl |
| 166 | 262.4 | 7.87 | A | Raman and infrared | 18.1 | Cl 81% |
| 167 | 264.4 | 7.93 | A | Raman and infrared | 13.8 | Cl 71%, Ca 23%; stretches Ca–Cl |
| 168 | 267.3 | 8.01 | A | Raman and infrared | 13.7 | Cl 86%; stretches Cd–Cl and Ca–Cl |
| 169 | 269.7 | 8.09 | A | Raman and infrared | 13.6 | Cl 74%, Ca 21%; stretches Ca–Cl |
| 170 | 271.0 | 8.13 | A | Raman and infrared | 13.0 | Cl 88%; stretches Cd–Cl |
| 171 | 273.9 | 8.21 | A | Raman and infrared | 8.1 | Cl 70%, Ca 25%; stretches Ca–Cl |
| 172 | 275.4 | 8.26 | A | Raman and infrared | 10.9 | Cl 68%, Ca 29%; stretches Ca–Cl |
| 173 | 278.7 | 8.36 | A | Raman and infrared | 10.5 | Cl 86%; stretches Cd–Cl and Ca–Cl |
| 174 | 282.5 | 8.47 | A | Raman and infrared | 12.3 | Cl 88%; stretches Cd–Cl |
| 175 | 284.1 | 8.52 | A | Raman and infrared | 9.3 | Cl 66%, Ca 30%; stretches Ca–Cl |
| 176 | 288.7 | 8.66 | A | Raman and infrared | 12.6 | Cl 77%, Ca 21%; stretches Ca–Cl and Cd–Cl |
| 177 | 290.6 | 8.71 | A | Raman and infrared | 8.8 | Cl 56%, Ca 43%; stretches Ca–Cl |

The eigenvectors of the lowest and highest modes follow, weighted by mass and of unit length, with one partner of any degenerate set:

| Atom | 14 cm⁻¹ (A) | 17 cm⁻¹ (A) | 18 cm⁻¹ (A) | 289 cm⁻¹ (A) | 291 cm⁻¹ (A) |
| --- | --- | --- | --- | --- | --- |
| Cl1 | -0.012 0.022 -0.062 | -0.050 -0.015 0.032 | 0.072 0.015 0.102 | 0.002 0.015 0.001 | -0.002 -0.021 -0.019 |
| Cl2 | 0.012 0.007 0.169 | -0.016 0.002 0.149 | -0.144 -0.011 0.028 | -0.011 0.327 -0.002 | -0.005 0.074 0.013 |
| Cl3 | 0.065 -0.018 -0.077 | -0.065 0.017 -0.015 | 0.121 -0.009 0.012 | -0.002 -0.040 -0.003 | 0.002 0.107 0.009 |
| Cl4 | -0.063 -0.049 0.021 | 0.016 0.033 0.029 | 0.052 0.059 -0.001 | -0.020 -0.004 0.189 | 0.052 0.005 -0.369 |
| Cl5 | -0.031 0.005 0.002 | -0.049 -0.034 0.005 | -0.001 -0.023 -0.022 | -0.005 0.001 0.000 | -0.009 0.000 -0.009 |
| Cl6 | -0.018 -0.054 -0.047 | 0.026 0.076 0.068 | 0.038 0.044 -0.044 | -0.030 -0.001 0.006 | 0.026 0.001 -0.005 |
| Cl7 | -0.066 0.169 -0.004 | 0.032 0.084 0.025 | -0.031 0.054 0.020 | 0.003 0.001 -0.074 | -0.014 0.001 0.213 |
| Cl8 | 0.039 0.080 0.031 | 0.004 -0.085 -0.012 | -0.033 0.047 0.005 | -0.077 0.000 -0.009 | 0.028 0.001 0.007 |
| Cl9 | -0.028 -0.102 -0.015 | -0.031 -0.082 0.002 | -0.018 0.046 0.026 | 0.017 0.002 0.004 | -0.045 -0.002 -0.122 |
| Cl10 | 0.083 -0.015 0.046 | -0.049 0.024 0.044 | 0.183 0.006 -0.014 | -0.006 0.137 0.000 | 0.004 -0.014 0.011 |
| Cl11 | -0.041 0.011 -0.016 | -0.083 -0.027 -0.025 | -0.018 0.007 -0.007 | 0.003 -0.009 0.003 | -0.003 0.033 -0.018 |
| Cl12 | 0.220 0.004 -0.090 | -0.072 0.001 -0.084 | 0.039 -0.017 0.073 | 0.011 0.259 0.004 | 0.002 0.147 0.019 |
| Cl13 | 0.038 -0.050 -0.018 | 0.027 0.060 0.026 | -0.030 0.008 -0.065 | 0.321 -0.004 0.025 | 0.113 -0.002 0.024 |
| Cl14 | -0.032 0.006 0.006 | -0.046 -0.016 -0.026 | -0.001 -0.016 -0.037 | -0.016 0.000 0.002 | 0.018 -0.002 -0.013 |
| Cl15 | 0.022 -0.038 -0.005 | 0.050 -0.042 -0.019 | -0.019 0.059 -0.022 | -0.011 -0.006 -0.028 | -0.007 0.002 0.068 |
| Cl16 | -0.051 0.012 -0.015 | 0.017 0.096 -0.007 | 0.043 0.077 0.006 | -0.004 -0.003 -0.150 | -0.007 0.002 -0.146 |
| Cl17 | -0.043 -0.079 0.016 | -0.022 -0.088 -0.008 | -0.016 0.016 -0.024 | 0.010 -0.003 0.080 | 0.010 -0.003 -0.013 |
| Cl18 | -0.018 -0.187 0.000 | 0.051 0.156 0.018 | 0.038 -0.135 0.038 | 0.068 0.000 0.010 | 0.061 0.000 0.012 |
| Cl19 | -0.072 0.026 0.125 | -0.118 -0.010 0.000 | -0.040 0.013 -0.067 | 0.001 0.009 0.002 | 0.001 -0.019 -0.016 |
| Cl20 | 0.098 0.007 -0.052 | -0.034 -0.004 -0.118 | -0.093 -0.006 -0.077 | -0.005 -0.060 -0.006 | 0.001 -0.131 0.015 |
| Cl21 | -0.110 -0.029 -0.112 | 0.224 0.005 -0.067 | -0.004 -0.004 -0.031 | 0.000 -0.087 0.007 | -0.002 -0.029 0.015 |
| Cl22 | -0.058 0.009 -0.004 | 0.013 -0.116 -0.019 | 0.058 -0.091 0.003 | 0.015 0.000 0.077 | -0.044 -0.003 -0.269 |
| Cl23 | -0.031 0.051 -0.028 | -0.052 -0.010 0.018 | -0.001 0.097 -0.032 | -0.019 0.000 0.006 | 0.035 0.000 -0.022 |
| Cl24 | -0.018 -0.046 -0.044 | 0.028 0.042 0.075 | 0.036 -0.059 -0.060 | 0.033 0.003 -0.010 | -0.040 -0.003 0.034 |
| Cl25 | -0.060 0.043 0.002 | 0.031 -0.015 -0.029 | -0.020 -0.050 -0.025 | -0.002 0.005 -0.078 | 0.000 0.000 0.161 |
| Cl26 | 0.036 -0.114 0.003 | 0.003 0.091 0.029 | -0.031 -0.180 -0.046 | 0.015 0.003 -0.017 | 0.001 -0.003 0.041 |
| Cl27 | -0.050 0.111 0.011 | -0.052 0.087 0.002 | -0.012 0.010 -0.023 | -0.018 0.000 0.141 | 0.048 0.000 -0.292 |
| Cl28 | -0.128 -0.022 0.149 | 0.184 -0.007 -0.006 | -0.070 -0.009 -0.041 | -0.001 -0.005 -0.002 | -0.002 -0.062 0.007 |
| Cl29 | -0.035 0.030 0.005 | -0.063 0.001 0.018 | 0.014 0.020 -0.004 | 0.000 0.003 0.003 | 0.001 -0.002 -0.018 |
| Cl30 | 0.021 -0.002 -0.080 | 0.128 0.002 -0.037 | -0.083 -0.003 0.067 | 0.018 -0.320 0.018 | 0.005 -0.043 0.022 |
| Cl31 | 0.038 0.041 -0.031 | 0.025 -0.048 0.066 | -0.036 -0.001 -0.040 | -0.356 -0.020 -0.017 | -0.130 -0.004 0.004 |
| Cl32 | -0.033 0.054 0.021 | -0.047 -0.010 -0.021 | -0.001 0.045 -0.035 | -0.014 -0.002 0.000 | -0.021 0.002 -0.014 |
| Cl33 | -0.003 -0.077 0.013 | 0.059 -0.064 0.020 | 0.018 -0.004 0.011 | -0.021 0.004 0.143 | -0.009 0.002 0.075 |
| Cl34 | -0.030 0.103 0.027 | 0.003 -0.021 0.008 | 0.030 -0.066 -0.012 | 0.002 0.000 0.029 | 0.005 -0.001 0.004 |
| Cl35 | -0.020 0.137 -0.013 | -0.023 0.082 0.005 | -0.010 -0.034 0.021 | 0.016 -0.012 -0.299 | -0.003 -0.004 -0.153 |
| Cl36 | -0.019 0.087 0.014 | 0.047 -0.115 0.004 | 0.032 0.085 -0.002 | -0.056 0.000 0.001 | -0.060 -0.002 0.002 |
| Ca1 | 0.048 0.005 0.016 | -0.001 0.012 0.013 | -0.041 -0.013 0.021 | 0.022 -0.296 0.066 | 0.011 -0.104 -0.163 |
| Ca2 | -0.029 0.021 -0.019 | -0.055 -0.021 0.002 | 0.016 0.007 0.020 | -0.017 -0.006 -0.082 | 0.076 0.000 0.325 |
| Ca3 | -0.038 0.024 -0.019 | -0.039 -0.013 -0.003 | 0.017 0.025 0.019 | 0.056 -0.018 0.226 | 0.025 0.009 0.188 |
| Ca4 | -0.046 0.035 0.027 | -0.056 -0.010 0.004 | -0.011 0.009 -0.024 | 0.077 -0.002 -0.224 | -0.144 0.008 0.475 |
| Rb1 | 0.072 0.034 -0.003 | 0.144 -0.025 -0.290 | 0.037 0.006 -0.132 | 0.016 0.001 0.001 | 0.004 -0.001 -0.016 |
| Rb2 | 0.168 0.029 0.070 | -0.400 -0.025 -0.090 | -0.300 0.092 0.061 | 0.005 0.006 -0.003 | 0.000 -0.005 0.013 |
| Rb3 | 0.321 0.061 0.059 | 0.228 -0.071 0.017 | -0.132 0.027 -0.023 | 0.013 -0.007 0.002 | 0.005 0.008 0.008 |
| Rb4 | -0.216 0.058 -0.046 | -0.170 -0.049 0.090 | -0.002 -0.004 -0.130 | -0.011 0.011 -0.002 | -0.005 -0.007 0.007 |
| Rb5 | -0.123 0.043 -0.156 | 0.053 0.045 0.073 | 0.181 0.064 -0.091 | -0.002 -0.007 -0.003 | -0.006 0.004 0.011 |
| Rb6 | 0.170 -0.125 -0.181 | -0.038 0.101 0.140 | -0.023 -0.084 -0.059 | -0.009 -0.001 0.003 | -0.008 0.002 -0.018 |
| Rb7 | 0.158 -0.154 0.061 | -0.018 0.112 0.003 | 0.228 -0.152 0.103 | -0.012 0.001 -0.002 | -0.002 -0.003 -0.022 |
| Rb8 | -0.019 0.045 0.209 | -0.131 -0.012 0.063 | -0.062 0.000 0.076 | -0.007 0.010 -0.003 | 0.000 -0.012 0.011 |
| Rb9 | 0.103 0.019 -0.036 | 0.100 -0.009 -0.091 | -0.063 0.029 0.538 | -0.015 -0.012 0.004 | -0.006 0.014 0.006 |
| Rb10 | -0.239 0.033 0.019 | -0.238 -0.004 -0.020 | 0.008 0.032 -0.119 | 0.007 0.012 0.000 | 0.005 -0.016 0.007 |
| Rb11 | -0.130 0.014 0.013 | 0.145 -0.078 0.004 | 0.170 0.016 -0.025 | 0.001 -0.008 -0.002 | 0.005 0.012 0.010 |
| Rb12 | 0.050 -0.090 -0.039 | 0.085 -0.015 -0.022 | -0.105 -0.005 0.060 | 0.011 0.001 0.004 | 0.009 0.002 -0.018 |
| Sr1 | 0.008 -0.022 0.000 | 0.008 0.034 0.056 | 0.093 -0.022 0.004 | -0.005 -0.025 -0.016 | 0.011 -0.027 -0.005 |
| Sr2 | 0.079 0.022 -0.009 | 0.005 -0.016 -0.015 | -0.034 -0.039 -0.038 | 0.001 -0.034 -0.011 | 0.009 0.008 -0.025 |
| Sr3 | -0.063 -0.047 0.009 | 0.099 -0.007 -0.021 | 0.031 -0.006 -0.014 | -0.006 0.022 0.010 | 0.008 0.021 -0.010 |
| Sr4 | 0.030 -0.008 -0.025 | 0.007 0.008 -0.030 | -0.066 0.013 -0.025 | 0.008 0.094 0.013 | -0.012 0.044 -0.030 |
| Cd1 | -0.056 0.026 0.047 | -0.106 -0.011 -0.015 | -0.027 0.037 -0.042 | 0.008 0.001 -0.024 | 0.003 -0.004 0.016 |
| Cd2 | -0.019 -0.023 -0.013 | 0.101 0.014 -0.020 | 0.084 0.005 0.008 | -0.008 -0.010 0.021 | -0.001 0.012 -0.001 |
| Cd3 | -0.030 -0.047 0.016 | 0.073 0.013 0.032 | 0.044 -0.004 0.014 | -0.006 0.014 -0.031 | -0.003 -0.010 -0.022 |
| Cd4 | 0.044 -0.005 0.024 | 0.073 -0.015 0.026 | -0.091 -0.020 0.016 | 0.005 0.023 0.015 | 0.000 0.002 -0.007 |

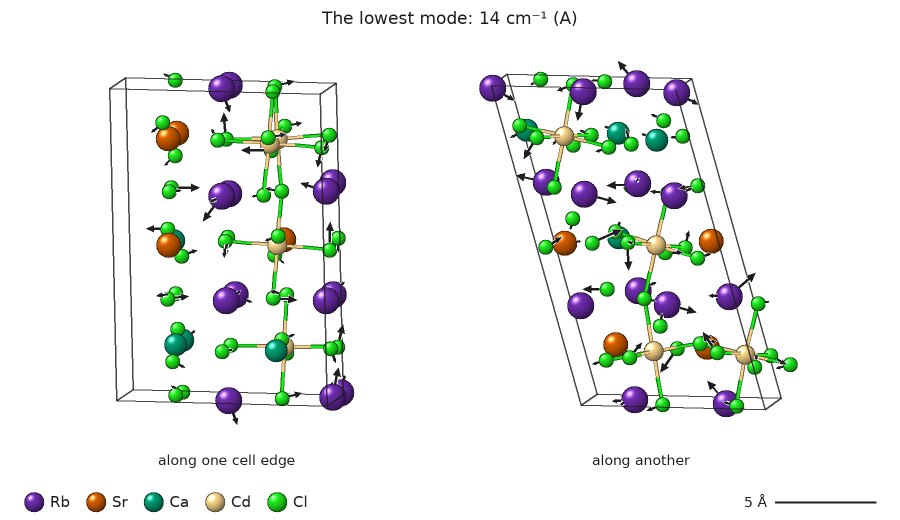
The lowest mode of ordering F4-1518 (P1), at 14 cm⁻¹ (A). Its kinetic energy and motion: Rb 52%, Cl 44%. The arrows give the atoms' displacements, much enlarged and seen along two edges of the cell. Those under 15% of the largest are left out.

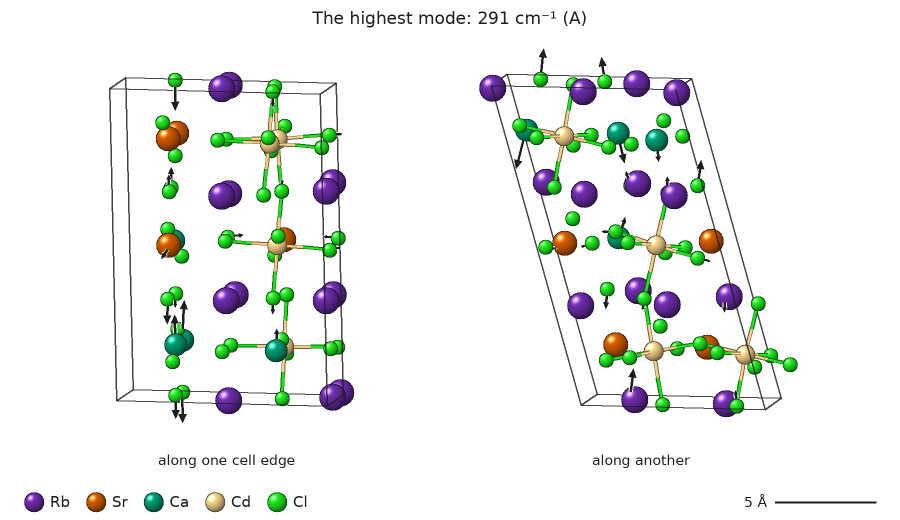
The highest mode of ordering F4-1518 (P1), at 291 cm⁻¹ (A). Its kinetic energy and motion: Cl 56%, Ca 43%; stretches Ca–Cl. The arrows give the atoms' displacements, much enlarged and seen along two edges of the cell. Those under 15% of the largest are left out.

#### Convergence and error bars

To test the settings, a mode was frozen in, by 0.03 Å for the atom that moves most, in both senses. The table has its normal coordinate Q in Å √amu, and the returned forces projected on it, in eV/(Å √amu). The frequency is 521.47 times the root of (F₋ − F₊)/2Q.

| Mode | k-mesh | Cutoff (eV) | Q | F₊ | F₋ | cm⁻¹ |
| --- | --- | --- | --- | --- | --- | --- |
| 14 cm⁻¹ (A) | 3×2×2 | 500 | 0.75140 | -0.000687 | 0.000491 | 14.60 |
| 14 cm⁻¹ (A) | 4×3×2 | 500 | 0.75140 | -0.000687 | 0.000490 | 14.60 |
| 14 cm⁻¹ (A) | 3×2×2 | 650 | 0.75140 | -0.000693 | 0.000487 | 14.61 |
| 291 cm⁻¹ (A) | 3×2×2 | 500 | 0.38294 | -0.117527 | 0.121028 | 291.04 |
| 291 cm⁻¹ (A) | 4×3×2 | 500 | 0.38294 | -0.117526 | 0.121030 | 291.04 |
| 291 cm⁻¹ (A) | 3×2×2 | 650 | 0.38294 | -0.117537 | 0.121073 | 291.07 |

So the mode at 14 cm⁻¹ (A) moves by 0.00 for the finer mesh, 0.02 for the higher cutoff, 0.10 for freezing the mode in place of single atoms and 0.08 for the noise in the force constants, which add in quadrature to ±0.2 cm⁻¹.

So the mode at 291 cm⁻¹ (A) moves by 0.00 for the finer mesh, 0.03 for the higher cutoff, 0.48 for freezing the mode in place of single atoms and 0.02 for the noise in the force constants, which add in quadrature to ±0.5 cm⁻¹.

The error bars are numerical, and rounded up. They leave out the functional's own error, which is usually the larger, and all effects of temperature.

#### Against the learned potential

The search kept no frequencies for this cell, so they can't be compared.
